# Simulated properties of K6Rb6Tl6Hg7Au7F32, polymorph F1 (part 2 of 3)

The nominal charges in K6Rb6Tl6Hg7Au7F32 are K +1, Rb +1, Tl +1, Hg +1, Au +1 and F -1. A structure search gave the polymorphs and their orderings their names. “The learned potential” is the interatomic potential of that search. Our DFT code, like VASP, is a plane-wave DFT code. These logs supplement a report on the compound, whose other calculations supply the inputs that aren't derived here.

F1-27, an ordering of polymorph F1, as relaxed in r²SCAN+rVV10 with no U, in fractional coordinates:
P1; a 6.913, b 11.206, c 16.693, α 70.9, β 79.9, γ 85.5
K 0.315 0.498 0.868
Rb 0.402 0.338 0.630
Rb 0.899 0.728 0.728
Rb 0.917 0.762 0.958
K 0.416 0.161 0.923
Rb 0.103 0.081 0.593
K 0.625 0.714 0.408
Rb 0.099 0.854 0.465
K 0.354 0.826 0.039
K 0.890 0.381 0.795
Rb 0.369 0.890 0.809
K 0.611 0.988 0.543
Tl 0.954 0.509 0.557
Tl 0.444 0.655 0.645
Tl 0.785 0.066 0.780
Tl 0.133 0.680 0.270
Tl 0.831 0.398 0.008
Tl 0.778 0.310 0.445
Hg 0.727 0.923 0.161
Hg 0.920 0.087 0.011
Hg 0.302 0.274 0.386
Hg 0.238 0.060 0.184
Hg 0.335 0.498 0.074
Hg 0.768 0.577 0.181
Hg 0.574 0.066 0.311
Au 0.003 0.143 0.300
Au 0.397 0.500 0.248
Au 0.686 0.319 0.279
Au 0.388 0.269 0.206
Au 0.027 0.413 0.288
Au 0.051 0.327 0.136
Au 0.773 0.166 0.147
F 0.459 0.223 0.500
F 0.302 0.656 0.956
F 0.008 0.919 0.783
F 0.503 0.158 0.768
F 0.429 0.028 0.076
F 0.933 0.550 0.889
F 0.754 0.214 0.580
F 0.661 0.774 0.108
F 0.012 0.674 0.405
F 0.652 0.570 0.041
F 0.446 0.895 0.281
F 0.340 0.640 0.535
F 0.937 0.106 0.445
F 0.083 0.341 0.485
F 0.005 0.207 0.713
F 0.795 0.154 0.882
F 0.064 0.658 0.117
F 0.349 0.047 0.433
F 0.135 0.986 0.943
F 0.601 0.370 0.941
F 0.724 0.743 0.574
F 0.277 0.836 0.621
F 0.080 0.285 0.932
F 0.192 0.536 0.719
F 0.120 0.879 0.182
F 0.627 0.932 0.898
F 0.808 0.729 0.259
F 0.500 0.688 0.759
F 0.622 0.483 0.691
F 0.677 0.478 0.488
F 0.712 0.967 0.693
F 0.749 0.929 0.396
K has 6 to 8 F at 2.51–3.07 Å (uncounted ones from 3.09); Rb has 7 to 9 F at 2.58–3.18 Å (uncounted ones from 3.26); Tl has 3 to 6 F at 2.14–2.87 Å (uncounted ones from 2.76); Hg has 2 to 4 F at 2.17–2.63 Å (uncounted ones from 2.66); Au has 0 or 1 F at 2.29 Å.
By those neighbours, the K polyhedra share corners, edges and faces with one another and form isolated groups and sheets; the Rb polyhedra share corners, edges and faces with one another and form sheets; the Tl polyhedra share corners and edges with one another and form isolated groups; the Hg polyhedra share corners and edges with one another and form isolated groups; no two Au share an anion. All the bonds between cations and anions together form isolated groups and a three-dimensional network.

A calculation below may use another cell or other axes, or relax the structure again.

## The vibrations under pressure: polymorph F1 of K6Rb6Tl6Hg7Au7F32

### Ordering F1-27 (P1)

It stands for 94% of the polymorph at 300 K. Its modes are its own, so what follows isn't averaged with other orderings.

The modes are from r²SCAN+rVV10, in our DFT code. The log of the vibrations tells of the occupations.

Pressure shortens bonds and usually raises their frequencies, and a mode that falls instead may point to a coming distortion. The elastic constants and the atoms' shifts under strain, from strained cells, gave the cell and the atoms for a small pressure of each sign. Each of those cells then had its force constants calculated as the relaxed one had, by displacements of 0.015 Å in r²SCAN+rVV10, in our DFT code.

The relaxed cell was strained in each of the six ways, in both senses, with the atoms held at their fractional places. The stress in GPa, positive in tension, and the forces in eV/Å are from r²SCAN+rVV10 on a mesh of 6×4×3 k-points. Shears are engineering strains, and tensors are listed as xx, yy, zz, yz, xz and xy. Our DFT code returned:

```
strain xx +1%
stress 1.0224 0.4840 0.4703 -0.0256 0.0242 -0.0040
K1 -0.01101 -0.00705 0.00318
K2 0.01016 0.00156 -0.00758
K3 0.02454 0.00244 0.00684
K4 0.01970 0.00177 0.01044
K5 0.00357 0.00431 -0.00020
K6 0.00000 0.00731 -0.01005
Rb1 0.01847 0.00115 -0.00662
Rb2 -0.02226 -0.00471 -0.00721
Rb3 0.00376 0.00846 0.00957
Rb4 -0.01626 0.01319 -0.01413
Rb5 -0.00641 0.00421 -0.00172
Rb6 -0.01892 0.03090 -0.00619
Tl1 -0.03783 -0.01594 -0.02135
Tl2 0.02432 -0.01501 -0.01462
Tl3 -0.07021 0.02282 -0.03061
Tl4 -0.06617 -0.02626 -0.01856
Tl5 -0.06529 0.01484 -0.02445
Tl6 0.00362 -0.01295 0.02517
Hg1 -0.01505 -0.02880 -0.00372
Hg2 0.03125 -0.02760 -0.04522
Hg3 0.00528 0.03018 0.00544
Hg4 0.02245 -0.00546 0.00180
Hg5 0.01846 -0.01692 0.00550
Hg6 -0.01267 -0.00937 0.02738
Hg7 0.00671 -0.00620 0.03906
Au1 -0.00540 0.03100 -0.02281
Au2 -0.01479 -0.04801 -0.00014
Au3 0.01559 0.02500 -0.03712
Au4 -0.01403 0.02065 0.01548
Au5 0.00675 -0.04491 -0.01114
Au6 0.04013 -0.03200 0.02354
Au7 0.02554 0.06293 0.01547
F1 0.00664 0.01519 -0.04656
F2 -0.00618 -0.00618 0.02214
F3 -0.01975 0.04458 -0.00234
F4 0.14075 -0.06365 0.01577
F5 -0.00793 0.01935 0.06052
F6 0.01273 -0.01802 0.01981
F7 0.00237 -0.00022 -0.02613
F8 -0.00398 0.01012 0.00508
F9 -0.01573 0.00024 -0.00693
F10 -0.03903 -0.05262 0.01458
F11 0.02679 0.04301 -0.02264
F12 0.04514 0.02367 0.04119
F13 0.00669 -0.01416 -0.01451
F14 -0.02883 -0.02827 -0.03415
F15 -0.07728 -0.04979 0.03917
F16 -0.02169 -0.02131 0.00203
F17 -0.04919 -0.02450 0.03330
F18 0.00574 -0.00860 -0.03113
F19 -0.01540 0.03102 0.04088
F20 0.08639 0.03792 0.04520
F21 -0.09133 -0.02617 0.05095
F22 0.03351 -0.04253 0.01394
F23 -0.01626 -0.01123 0.02373
F24 0.06881 0.03521 -0.02778
F25 0.00117 0.03595 0.00088
F26 0.00840 -0.00441 -0.04637
F27 0.06386 -0.00701 -0.02255
F28 -0.00402 -0.01897 -0.04009
F29 -0.04916 0.04585 -0.02642
F30 0.03852 0.00026 0.01274
F31 0.03671 0.02409 0.05405
F32 -0.04240 0.04957 -0.05386

strain xx -1%
stress -1.0900 -0.5115 -0.5154 0.0371 -0.0161 -0.0035
K1 0.01398 0.00966 -0.00686
K2 -0.01059 -0.00408 0.00454
K3 -0.02669 -0.00683 -0.00243
K4 -0.02199 -0.00505 -0.01232
K5 -0.00399 -0.00630 -0.00392
K6 0.00138 -0.00240 0.01055
Rb1 -0.01808 -0.00371 0.00227
Rb2 0.02602 0.00715 0.00531
Rb3 -0.00485 -0.00699 -0.00869
Rb4 0.01769 -0.01191 0.01220
Rb5 0.00908 -0.00370 0.00581
Rb6 0.02409 -0.03341 0.00540
Tl1 0.03821 0.01053 0.01962
Tl2 -0.02810 0.01504 0.01115
Tl3 0.07794 -0.03122 0.02437
Tl4 0.08543 0.00696 0.02324
Tl5 0.06270 0.00885 0.02964
Tl6 -0.02299 -0.00423 -0.04821
Hg1 0.02279 0.00980 -0.01014
Hg2 -0.03911 0.01469 0.04715
Hg3 -0.00452 -0.02687 -0.01010
Hg4 -0.02521 -0.00065 -0.01150
Hg5 -0.02329 0.00714 -0.01425
Hg6 0.01488 -0.00923 -0.02770
Hg7 -0.00871 0.02053 -0.00454
Au1 0.00609 -0.02329 0.04623
Au2 0.01903 0.05308 -0.00632
Au3 -0.02060 -0.03541 0.03624
Au4 0.03233 -0.01458 -0.00369
Au5 -0.01310 0.04444 0.02868
Au6 -0.04577 0.03848 -0.03520
Au7 -0.03184 -0.06545 -0.02842
F1 -0.02612 -0.02134 0.05939
F2 0.00780 0.00619 -0.02225
F3 0.01497 -0.04752 0.00397
F4 -0.15433 0.07236 -0.01363
F5 0.00382 -0.01327 -0.05335
F6 -0.01731 0.01205 -0.01140
F7 0.00015 0.00138 0.04149
F8 0.00619 0.00349 -0.00710
F9 0.01867 0.00147 0.00433
F10 0.04220 0.04214 -0.02758
F11 -0.02296 -0.03084 0.01458
F12 -0.04471 -0.02366 -0.04323
F13 0.00079 -0.00356 0.01189
F14 0.03852 0.03952 0.04417
F15 0.07860 0.05341 -0.03784
F16 0.02614 0.02441 -0.00092
F17 0.06789 0.02951 -0.04476
F18 -0.00295 -0.00437 0.02314
F19 0.01765 -0.03073 -0.04302
F20 -0.08003 -0.04275 -0.04358
F21 0.09808 0.02992 -0.05710
F22 -0.03425 0.04333 -0.01348
F23 0.00655 0.01796 -0.01385
F24 -0.07285 -0.03760 0.03453
F25 0.00094 -0.01175 -0.00711
F26 -0.00771 0.00726 0.04933
F27 -0.07265 0.02156 0.02213
F28 -0.00029 0.01895 0.04494
F29 0.05009 -0.04724 0.03063
F30 -0.04113 0.01291 -0.00951
F31 -0.03757 -0.02509 -0.05339
F32 0.03363 -0.04920 0.04043

strain yy +1%
stress 0.4880 1.0207 0.4670 -0.0297 -0.0080 -0.0177
K1 0.00572 0.02002 0.00492
K2 -0.01346 -0.00411 -0.00654
K3 0.02339 0.00805 0.00194
K4 -0.00897 0.01825 0.00613
K5 -0.00462 -0.03301 0.01001
K6 -0.00582 -0.00453 -0.00812
Rb1 0.01886 0.00130 -0.00439
Rb2 0.01204 0.02875 0.00755
Rb3 -0.01091 -0.00632 0.00539
Rb4 -0.00391 0.00425 -0.00075
Rb5 -0.00005 -0.00864 -0.01379
Rb6 0.01744 -0.02901 -0.00479
Tl1 -0.02238 -0.02610 -0.04411
Tl2 -0.00815 0.02284 0.02633
Tl3 0.04717 -0.03901 0.00482
Tl4 -0.00280 -0.02223 -0.05678
Tl5 -0.01453 0.02978 -0.03303
Tl6 0.01105 0.04907 0.06606
Hg1 0.00657 -0.01874 -0.01760
Hg2 0.01566 -0.00629 -0.01201
Hg3 -0.01150 -0.00108 -0.00835
Hg4 -0.02037 -0.02164 0.01192
Hg5 -0.02419 0.01372 0.00522
Hg6 -0.00253 0.05090 -0.00585
Hg7 -0.00779 0.02481 0.02223
Au1 0.01308 0.03223 -0.02544
Au2 -0.02462 -0.02944 0.01519
Au3 -0.03210 -0.00072 -0.02877
Au4 0.01582 -0.00258 0.03499
Au5 0.00051 -0.03433 -0.01789
Au6 0.01243 -0.02008 0.02636
Au7 0.01740 -0.06999 -0.01270
F1 -0.01788 -0.02264 -0.01120
F2 0.00199 -0.03099 0.03427
F3 -0.07123 0.08686 -0.00794
F4 0.05310 -0.03804 0.00204
F5 -0.01267 0.01154 0.04759
F6 -0.00483 -0.04069 0.04156
F7 -0.00063 0.00183 -0.01460
F8 0.04316 0.04112 0.04863
F9 0.01794 0.01948 0.00493
F10 0.01206 -0.05981 0.01050
F11 0.03992 0.06226 -0.02996
F12 0.01804 0.03716 0.03731
F13 -0.01464 0.01412 -0.04456
F14 0.00200 -0.00403 -0.01024
F15 -0.05772 -0.06442 0.03533
F16 -0.00896 -0.03088 -0.02923
F17 0.00396 -0.02477 0.01884
F18 0.01233 0.03061 -0.03967
F19 -0.03250 0.04590 0.04184
F20 0.02406 0.00627 0.00768
F21 -0.02878 -0.00710 0.02084
F22 0.03536 -0.09194 0.00652
F23 -0.03057 0.00426 0.03693
F24 0.02204 0.03579 -0.01913
F25 0.03076 0.01650 0.04893
F26 0.02839 0.03454 -0.04428
F27 0.00329 0.00195 -0.03505
F28 -0.03263 -0.02827 -0.04104
F29 -0.04491 0.07991 -0.03185
F30 0.02746 -0.07984 -0.03475
F31 0.02183 0.05370 0.03474
F32 -0.03813 0.01345 -0.03319

strain yy -1%
stress -0.5074 -1.0974 -0.5100 0.0381 0.0159 0.0138
K1 -0.00526 -0.01955 -0.00811
K2 0.01483 0.00204 0.00297
K3 -0.02457 -0.01425 0.00161
K4 0.00969 -0.02303 -0.00659
K5 0.00441 0.03565 -0.01537
K6 0.00659 0.01022 0.00790
Rb1 -0.01942 -0.00547 -0.00040
Rb2 -0.01269 -0.03130 -0.01048
Rb3 0.01137 0.00909 -0.00360
Rb4 0.00278 -0.00128 -0.00266
Rb5 0.00109 0.00997 0.01904
Rb6 -0.01859 0.03247 0.00421
Tl1 0.02043 0.02207 0.04406
Tl2 0.01003 -0.02699 -0.03281
Tl3 -0.05444 0.04288 -0.01401
Tl4 0.00757 0.00909 0.06604
Tl5 0.00886 -0.01035 0.03471
Tl6 -0.02867 -0.07381 -0.09128
Hg1 -0.00052 -0.00699 0.00695
Hg2 -0.02623 -0.00976 0.01373
Hg3 0.01290 0.01317 0.00089
Hg4 0.02088 0.01408 -0.02240
Hg5 0.02694 -0.02360 -0.01691
Hg6 0.00203 -0.07508 0.00692
Hg7 0.00867 -0.01511 0.01592
Au1 -0.01526 -0.02878 0.04854
Au2 0.03239 0.03590 -0.02332
Au3 0.03436 -0.00299 0.02914
Au4 -0.00020 0.00758 -0.02551
Au5 -0.00460 0.03316 0.03385
Au6 -0.01102 0.02625 -0.03804
Au7 -0.02059 0.08991 0.00251
F1 0.00119 0.02085 0.02032
F2 -0.00267 0.03218 -0.03379
F3 0.07845 -0.09158 0.01103
F4 -0.05392 0.04046 0.00157
F5 0.01204 -0.00206 -0.03783
F6 0.00380 0.03359 -0.03506
F7 0.00376 -0.00089 0.02901
F8 -0.04988 -0.03176 -0.05929
F9 -0.02005 -0.02038 -0.00872
F10 -0.02111 0.05074 -0.02084
F11 -0.03808 -0.05324 0.02043
F12 -0.01768 -0.03691 -0.03902
F13 0.02435 -0.03449 0.04382
F14 0.00200 0.01020 0.01526
F15 0.05896 0.06504 -0.03296
F16 0.01077 0.03487 0.03643
F17 0.00709 0.02956 -0.02677
F18 -0.00903 -0.05109 0.03381
F19 0.03772 -0.04596 -0.04497
F20 -0.01153 -0.00583 -0.00191
F21 0.02988 0.00614 -0.02217
F22 -0.04025 0.09745 -0.00675
F23 0.02436 0.00120 -0.02997
F24 -0.02263 -0.03626 0.02400
F25 -0.03691 0.00577 -0.06057
F26 -0.02994 -0.03526 0.04615
F27 0.00172 0.01138 0.03915
F28 0.03447 0.02542 0.04435
F29 0.05004 -0.08436 0.03737
F30 -0.02839 0.10350 0.04671
F31 -0.02487 -0.05547 -0.03516
F32 0.03264 -0.00808 0.01880

strain zz +1%
stress 0.4832 0.4754 1.0387 -0.0159 -0.0144 -0.0159
K1 0.00340 0.03049 -0.02417
K2 0.02090 -0.04016 0.00762
K3 0.00702 -0.01693 -0.00448
K4 -0.00192 0.00357 -0.01442
K5 0.00354 -0.00504 0.02590
K6 0.00752 0.01285 -0.01018
Rb1 0.03390 -0.02834 -0.00864
Rb2 -0.00166 0.00290 0.00762
Rb3 -0.00899 0.00326 0.00646
Rb4 -0.02547 0.03016 -0.01311
Rb5 -0.00561 -0.00407 0.00608
Rb6 0.02208 0.00231 0.01477
Tl1 -0.01763 -0.00499 -0.04376
Tl2 -0.00635 0.00149 0.02418
Tl3 -0.01512 -0.01823 0.07412
Tl4 -0.05646 0.07284 0.07715
Tl5 0.02784 0.01394 -0.08043
Tl6 0.01264 -0.03990 0.11737
Hg1 0.00716 -0.01755 -0.03652
Hg2 -0.03975 0.00251 0.00805
Hg3 0.01872 0.01485 0.04511
Hg4 0.01890 -0.02593 -0.01939
Hg5 -0.00858 0.01898 -0.03076
Hg6 0.02051 -0.00049 -0.02410
Hg7 0.02076 -0.00375 0.02574
Au1 0.00504 0.02770 -0.00611
Au2 0.00354 -0.06812 -0.00284
Au3 -0.00597 0.00437 0.02164
Au4 0.00212 0.01565 0.03392
Au5 -0.01074 -0.04304 0.04156
Au6 -0.00956 0.01517 0.02693
Au7 -0.00980 -0.03241 -0.01677
F1 -0.02817 0.01299 -0.08562
F2 0.00904 -0.05071 0.09053
F3 -0.02593 0.01734 0.01611
F4 0.02503 0.00744 0.02279
F5 -0.04396 0.05969 0.05021
F6 -0.01958 -0.04972 0.09590
F7 -0.00805 0.02281 -0.16312
F8 0.02696 0.00039 0.03297
F9 0.02553 -0.04072 -0.09125
F10 -0.00953 -0.02095 0.02255
F11 0.02230 0.04439 -0.03361
F12 0.06529 0.04219 0.10568
F13 0.00093 0.01960 -0.08518
F14 -0.00581 -0.02856 -0.05453
F15 -0.03634 -0.02721 0.03023
F16 0.02031 -0.03344 -0.01753
F17 -0.00549 -0.02314 0.01234
F18 0.03800 0.00991 -0.07541
F19 -0.01837 0.02846 0.04472
F20 0.03784 0.01140 0.03538
F21 -0.04369 -0.01255 0.03784
F22 0.01709 -0.03356 0.00465
F23 -0.03212 0.00886 0.04264
F24 0.04064 0.02424 -0.03027
F25 0.00872 0.00726 0.01320
F26 0.01850 0.02532 -0.08611
F27 -0.00707 0.01554 -0.00899
F28 -0.05037 -0.06018 -0.09790
F29 -0.01229 0.03444 -0.03475
F30 0.00974 -0.01839 -0.00149
F31 0.01502 0.03667 0.03550
F32 -0.04612 0.04608 -0.05607

strain zz -1%
stress -0.5023 -0.5014 -1.1332 0.0241 0.0243 0.0125
K1 -0.00254 -0.02986 0.02555
K2 -0.02143 0.04218 -0.01225
K3 -0.00577 0.01316 0.01123
K4 0.00290 -0.00784 0.01494
K5 -0.00423 0.00396 -0.03230
K6 -0.00807 -0.00744 0.00943
Rb1 -0.03568 0.02792 0.00391
Rb2 0.00160 -0.00067 -0.01124
Rb3 0.00915 -0.00286 -0.00638
Rb4 0.02631 -0.02873 0.01073
Rb5 0.00564 0.00507 -0.00312
Rb6 -0.02254 -0.00229 -0.01759
Tl1 0.01617 -0.00270 0.04359
Tl2 0.00707 -0.00245 -0.03130
Tl3 0.01710 0.01927 -0.09231
Tl4 0.06979 -0.09670 -0.08391
Tl5 -0.04067 0.00583 0.08644
Tl6 -0.03250 0.02607 -0.14674
Hg1 -0.00131 -0.00330 0.02521
Hg2 0.04000 -0.01758 -0.01260
Hg3 -0.02070 -0.01161 -0.05113
Hg4 -0.02319 0.02086 0.01117
Hg5 0.00844 -0.03210 0.02240
Hg6 -0.02264 -0.01895 0.02908
Hg7 -0.02333 0.01632 0.01572
Au1 -0.00761 -0.02106 0.02553
Au2 0.00171 0.07521 -0.00261
Au3 0.00274 -0.01328 -0.02922
Au4 0.01189 -0.01184 -0.02611
Au5 0.01025 0.04163 -0.03105
Au6 0.01642 -0.01115 -0.04350
Au7 0.00738 0.04024 0.00162
F1 0.01668 -0.01814 0.10119
F2 -0.01107 0.05643 -0.09642
F3 0.02655 -0.01753 -0.01579
F4 -0.02438 -0.00948 -0.02166
F5 0.04684 -0.05910 -0.04035
F6 0.02156 0.04771 -0.09455
F7 0.01245 -0.02588 0.19825
F8 -0.02988 0.01464 -0.03681
F9 -0.02960 0.04906 0.09726
F10 0.00269 0.00666 -0.03625
F11 -0.01964 -0.03167 0.02603
F12 -0.07159 -0.04514 -0.11256
F13 0.00543 -0.03580 0.09625
F14 0.00853 0.03869 0.06410
F15 0.03621 0.02810 -0.02647
F16 -0.02344 0.04013 0.01778
F17 0.01823 0.02645 -0.02009
F18 -0.03960 -0.02342 0.07154
F19 0.02144 -0.02745 -0.04557
F20 -0.02691 -0.01239 -0.02983
F21 0.04578 0.01354 -0.03966
F22 -0.01746 0.03345 -0.00305
F23 0.02564 -0.00426 -0.03316
F24 -0.04429 -0.02544 0.03387
F25 -0.00924 0.01979 -0.01941
F26 -0.02158 -0.02782 0.09341
F27 0.01281 -0.00534 0.00692
F28 0.05516 0.06569 0.10806
F29 0.01227 -0.03469 0.03835
F30 -0.00807 0.03296 0.00604
F31 -0.01457 -0.03871 -0.03183
F32 0.04067 -0.04641 0.04109

strain yz +2%
stress -0.0692 -0.0883 -0.0725 0.5767 -0.0184 -0.0077
K1 -0.01378 0.00876 0.04359
K2 0.01391 -0.00702 -0.06431
K3 -0.00346 -0.00719 -0.01718
K4 0.01270 0.00762 0.01002
K5 0.00504 0.01314 -0.00374
K6 0.00443 -0.00860 0.01432
Rb1 -0.00365 0.00210 -0.06086
Rb2 -0.00767 0.02232 -0.00553
Rb3 0.01788 0.00751 0.01224
Rb4 -0.01499 0.00640 0.03720
Rb5 -0.00990 -0.02876 0.00343
Rb6 0.02482 -0.01354 0.00091
Tl1 -0.01965 -0.07731 -0.02994
Tl2 -0.00342 0.05481 -0.00395
Tl3 -0.03814 0.01257 -0.04167
Tl4 0.02362 -0.11245 0.14944
Tl5 -0.07364 -0.00589 0.00646
Tl6 0.00925 0.11247 -0.04190
Hg1 -0.04799 -0.03595 -0.01219
Hg2 -0.00290 -0.00256 -0.01118
Hg3 -0.02811 -0.01351 0.07283
Hg4 0.01546 0.03325 0.00349
Hg5 0.05569 0.00666 0.01697
Hg6 0.01021 0.01670 -0.02423
Hg7 -0.04775 0.01738 0.01074
Au1 0.03897 -0.04307 -0.01157
Au2 -0.04103 0.05585 -0.04748
Au3 -0.00185 -0.03578 0.00725
Au4 0.03481 0.00483 0.03218
Au5 -0.02094 -0.02561 0.00140
Au6 -0.04655 -0.00979 0.01364
Au7 0.01776 -0.05249 -0.06169
F1 -0.01537 -0.00888 0.01969
F2 -0.02556 0.05013 -0.08644
F3 0.00417 -0.02228 0.00340
F4 0.01042 -0.00688 0.02814
F5 -0.03691 0.03662 0.09326
F6 0.02485 0.07377 -0.08714
F7 -0.00418 -0.02376 0.06877
F8 0.00368 0.06256 -0.02344
F9 0.02967 0.01289 -0.07127
F10 0.01092 -0.02100 -0.01032
F11 0.00813 0.00526 -0.00618
F12 0.03903 0.03191 0.06144
F13 0.00986 -0.02291 0.00430
F14 0.01794 0.00838 -0.04472
F15 0.03434 0.03392 -0.04161
F16 -0.01913 -0.06483 -0.02528
F17 0.02852 0.01900 -0.01868
F18 0.02245 -0.01018 0.00581
F19 -0.03975 0.05482 0.03301
F20 0.04864 0.00305 0.02089
F21 0.02461 0.01594 -0.00818
F22 -0.01875 0.00229 -0.02087
F23 -0.00764 0.00275 0.01732
F24 -0.02617 -0.01475 0.04219
F25 0.00120 0.09506 -0.06992
F26 -0.03559 -0.04348 0.03793
F27 -0.03391 -0.04632 0.03139
F28 -0.01650 -0.02774 -0.08785
F29 0.01393 -0.05537 0.03634
F30 0.02663 -0.06126 -0.02007
F31 0.01468 0.04965 0.06657
F32 0.04668 -0.03124 0.05277

strain yz -2%
stress 0.0560 0.0473 0.0074 -0.5668 0.0285 0.0064
K1 0.01274 -0.01067 -0.04574
K2 -0.01390 0.00639 0.06157
K3 0.00401 0.00466 0.02211
K4 -0.01036 -0.01240 -0.00995
K5 -0.00583 -0.00988 -0.00458
K6 -0.00474 0.01478 -0.01345
Rb1 0.00196 -0.00133 0.05636
Rb2 0.00694 -0.02095 0.00134
Rb3 -0.01495 -0.00596 -0.01045
Rb4 0.01502 -0.00750 -0.04066
Rb5 0.01071 0.03197 0.00143
Rb6 -0.02477 0.01597 -0.00615
Tl1 0.01744 0.07466 0.03045
Tl2 0.00039 -0.05521 -0.00986
Tl3 0.03860 -0.01620 0.02378
Tl4 -0.01108 0.08255 -0.14205
Tl5 0.06520 0.02711 0.00231
Tl6 -0.02578 -0.13536 0.02391
Hg1 0.05346 0.02619 -0.00200
Hg2 -0.00487 -0.01705 0.00173
Hg3 0.03369 0.01180 -0.07358
Hg4 -0.01613 -0.04291 -0.01584
Hg5 -0.05327 -0.01414 -0.02489
Hg6 -0.01197 -0.03657 0.02550
Hg7 0.04693 -0.00505 0.02732
Au1 -0.04698 0.05964 0.04809
Au2 0.04577 -0.04755 0.03529
Au3 0.00139 0.02348 -0.00713
Au4 -0.02435 0.00030 -0.01916
Au5 0.01736 0.02455 0.01698
Au6 0.04305 0.00922 -0.03289
Au7 -0.02581 0.05979 0.06840
F1 -0.00120 0.00374 -0.01358
F2 0.02289 -0.04266 0.07777
F3 -0.00305 0.02142 -0.00181
F4 -0.01107 0.00758 -0.02461
F5 0.04004 -0.03342 -0.08840
F6 -0.02232 -0.07583 0.08625
F7 0.00708 0.02688 -0.05347
F8 -0.00855 -0.04694 0.01520
F9 -0.03222 -0.01144 0.07024
F10 -0.01710 0.00737 -0.00092
F11 -0.00537 0.00644 -0.00401
F12 -0.04037 -0.03340 -0.06541
F13 -0.00114 0.00358 -0.00634
F14 -0.01545 0.00028 0.05304
F15 -0.03178 -0.02968 0.04557
F16 0.02115 0.07356 0.03852
F17 -0.01535 -0.01665 0.00975
F18 -0.01973 -0.00666 -0.01339
F19 0.04639 -0.05726 -0.03758
F20 -0.03796 -0.00422 -0.01624
F21 -0.02306 -0.01406 0.00649
F22 0.01800 -0.00231 0.02208
F23 0.00171 0.00314 -0.01114
F24 0.02308 0.01446 -0.03716
F25 -0.00356 -0.05647 0.05539
F26 0.03310 0.04182 -0.03048
F27 0.03849 0.05433 -0.02568
F28 0.02258 0.03143 0.09651
F29 -0.01026 0.05079 -0.03130
F30 -0.02726 0.07981 0.02792
F31 -0.01822 -0.05854 -0.06698
F32 -0.04935 0.02853 -0.06447

strain xz +2%
stress 0.0189 -0.0347 -0.0690 -0.0190 0.5582 -0.0459
K1 0.03336 -0.01638 0.01079
K2 0.00895 0.01143 0.02630
K3 0.00978 -0.00308 0.00441
K4 0.01677 0.00937 -0.00137
K5 -0.01654 0.00331 0.01654
K6 -0.01397 0.00977 0.01064
Rb1 -0.00248 -0.00741 0.04855
Rb2 -0.01244 0.01469 0.01192
Rb3 0.01391 0.01720 -0.01381
Rb4 -0.02689 -0.01223 -0.03496
Rb5 -0.00405 -0.01800 -0.00876
Rb6 -0.01269 0.01570 0.02652
Tl1 -0.01764 -0.02755 -0.02382
Tl2 -0.02482 -0.01283 -0.02753
Tl3 -0.08827 -0.02378 0.01441
Tl4 -0.02829 0.00870 -0.06194
Tl5 -0.04771 -0.05275 0.07720
Tl6 -0.00495 -0.01598 0.02640
Hg1 -0.01220 -0.10677 0.03281
Hg2 -0.06345 0.00645 -0.08090
Hg3 0.01217 0.01511 0.01861
Hg4 0.00295 0.00345 -0.00128
Hg5 0.02200 0.02198 -0.03372
Hg6 0.03354 0.01435 0.02435
Hg7 0.03768 -0.04053 0.05109
Au1 -0.04669 0.02163 0.06666
Au2 0.01552 -0.03689 -0.01945
Au3 -0.03194 0.00041 -0.04448
Au4 -0.00595 0.03778 0.02822
Au5 -0.02302 -0.02421 0.00700
Au6 -0.03597 -0.01232 -0.01144
Au7 -0.00348 0.05570 -0.04104
F1 -0.02279 -0.00189 -0.02037
F2 0.01824 -0.02040 0.01354
F3 0.00408 -0.00995 -0.03295
F4 0.02504 0.00000 0.01688
F5 0.05699 -0.02747 -0.09287
F6 0.02384 0.02053 -0.04062
F7 -0.04449 0.00173 -0.02498
F8 -0.01130 0.03819 0.02610
F9 -0.00953 0.03465 0.02687
F10 -0.01620 0.00495 -0.00508
F11 -0.00968 0.01112 0.01725
F12 0.02545 0.04985 0.11548
F13 0.02571 -0.00300 0.00387
F14 0.00966 0.00857 -0.00813
F15 0.07088 0.05607 -0.08122
F16 0.03055 -0.02382 0.04194
F17 0.04291 0.01449 -0.03098
F18 -0.01432 0.00665 0.06867
F19 0.06050 -0.06031 -0.02918
F20 0.06203 0.03866 0.05854
F21 0.07164 0.02608 -0.04550
F22 0.02113 -0.02879 0.01066
F23 0.00208 -0.00023 -0.04626
F24 -0.03625 -0.02212 0.04891
F25 0.00698 0.00014 0.01854
F26 -0.06034 -0.04128 0.03126
F27 -0.00719 -0.01676 -0.02514
F28 -0.04786 -0.01786 -0.08086
F29 -0.02880 0.02298 -0.00408
F30 0.03090 0.02293 0.01740
F31 0.07511 0.00903 0.01235
F32 -0.03812 0.05091 -0.05795

strain xz -2%
stress -0.0619 0.0131 0.0079 0.0279 -0.5551 0.0396
K1 -0.03277 0.01976 -0.01098
K2 -0.00923 -0.01278 -0.02929
K3 -0.00596 -0.00049 -0.00109
K4 -0.01914 -0.01428 0.00257
K5 0.01642 -0.00545 -0.02188
K6 0.01478 -0.00547 -0.01003
Rb1 0.00090 0.00532 -0.05260
Rb2 0.01293 -0.01327 -0.01206
Rb3 -0.01287 -0.01662 0.01186
Rb4 0.02828 0.01401 0.03395
Rb5 0.00526 0.01906 0.00996
Rb6 0.00805 -0.01747 -0.02892
Tl1 0.02098 0.02283 0.02197
Tl2 0.02472 0.01812 0.02854
Tl3 0.08700 0.02075 -0.02403
Tl4 0.03610 -0.02775 0.06296
Tl5 0.03645 0.07968 -0.07886
Tl6 -0.01277 -0.00170 -0.03783
Hg1 0.02197 0.08674 -0.04445
Hg2 0.05575 -0.01667 0.08550
Hg3 -0.01525 -0.01250 -0.02936
Hg4 -0.00799 -0.00959 -0.00785
Hg5 -0.02076 -0.03010 0.02104
Hg6 -0.03693 -0.03315 -0.02218
Hg7 -0.03516 0.05665 -0.01977
Au1 0.04054 -0.00698 -0.04010
Au2 -0.01646 0.04041 0.01681
Au3 0.04217 -0.00598 0.03686
Au4 0.02018 -0.03113 -0.02000
Au5 0.01483 0.02180 -0.00220
Au6 0.03890 0.01246 0.01290
Au7 0.00180 -0.04992 0.02660
F1 0.01186 -0.00268 0.04104
F2 -0.01906 0.02102 -0.01421
F3 -0.00194 0.00977 0.03544
F4 -0.02432 -0.00026 -0.01187
F5 -0.05458 0.02970 0.09490
F6 -0.02453 -0.02697 0.04691
F7 0.04609 -0.00176 0.03735
F8 0.01116 -0.02434 -0.03100
F9 0.00998 -0.03171 -0.02639
F10 0.01040 -0.01806 -0.00593
F11 0.01082 -0.00001 -0.02300
F12 -0.03372 -0.05499 -0.12258
F13 -0.01628 -0.01504 -0.00774
F14 -0.00454 0.00160 0.01717
F15 -0.06708 -0.05069 0.08200
F16 -0.03230 0.02770 -0.04453
F17 -0.02364 -0.00941 0.02232
F18 0.01031 -0.02139 -0.07124
F19 -0.05703 0.05861 0.02367
F20 -0.05919 -0.04417 -0.05761
F21 -0.06567 -0.02292 0.03967
F22 -0.02177 0.03054 -0.01001
F23 -0.00680 0.00440 0.05600
F24 0.03078 0.01920 -0.04425
F25 -0.00795 0.02430 -0.02390
F26 0.06070 0.04276 -0.02490
F27 0.00935 0.02848 0.02426
F28 0.04981 0.02037 0.08769
F29 0.02918 -0.02569 0.00843
F30 -0.03250 -0.00916 -0.01438
F31 -0.07563 -0.01097 -0.01138
F32 0.03539 -0.05455 0.04999

strain xy +2%
stress -0.0233 -0.0531 -0.0482 -0.0019 -0.0382 0.5651
K1 -0.00808 0.01623 -0.02401
K2 0.01166 -0.01396 0.01631
K3 -0.00129 0.03872 0.00768
K4 0.01077 -0.02961 0.01940
K5 0.02121 -0.00917 0.01613
K6 0.01706 -0.00215 0.00254
Rb1 -0.00357 0.02858 -0.01269
Rb2 -0.01693 0.00888 0.00672
Rb3 0.00467 -0.02821 0.02554
Rb4 0.02046 0.00413 -0.01314
Rb5 0.00720 -0.01156 -0.01961
Rb6 0.06330 0.03630 0.02116
Tl1 -0.01166 0.00036 -0.02075
Tl2 -0.02600 -0.01837 -0.01239
Tl3 0.03653 0.08974 -0.03859
Tl4 -0.04701 0.05988 -0.00315
Tl5 -0.03067 -0.02587 -0.04048
Tl6 -0.04002 -0.01596 -0.04257
Hg1 0.00283 0.02503 -0.05771
Hg2 -0.05624 0.04931 0.06344
Hg3 0.06102 -0.00222 -0.00195
Hg4 -0.00697 -0.01864 0.00029
Hg5 -0.06215 -0.07856 0.04369
Hg6 -0.01638 -0.02131 0.00507
Hg7 -0.00077 0.00459 -0.04239
Au1 0.02432 0.00565 0.06389
Au2 0.00029 -0.03203 -0.02845
Au3 0.08174 -0.03571 -0.00535
Au4 0.00510 0.04264 -0.01101
Au5 -0.05458 -0.04689 -0.02870
Au6 -0.02989 -0.00914 -0.04447
Au7 0.08601 0.03687 -0.00693
F1 0.02515 -0.00249 -0.01023
F2 0.00616 0.00156 -0.02162
F3 0.08959 -0.11106 -0.00013
F4 -0.10373 0.07083 0.00087
F5 -0.00246 -0.03838 -0.02359
F6 -0.02514 -0.00415 0.02783
F7 -0.00011 0.00572 0.02108
F8 0.00986 0.07737 0.00726
F9 0.00514 0.01975 0.01558
F10 -0.03818 0.06006 0.01184
F11 0.00958 0.03872 -0.00517
F12 0.02791 0.02399 0.04897
F13 -0.01614 -0.04323 0.01225
F14 -0.06301 0.00493 0.03327
F15 -0.06906 -0.06922 0.04207
F16 -0.02113 -0.02544 -0.03765
F17 -0.00516 0.01133 0.01038
F18 -0.02651 -0.01405 0.04491
F19 0.04925 -0.06581 -0.07397
F20 0.07990 0.02718 0.04053
F21 -0.03356 -0.03557 0.02219
F22 -0.04866 0.05855 -0.01972
F23 -0.01481 -0.01766 -0.01369
F24 0.05354 0.02039 -0.02675
F25 0.00978 0.04701 0.00219
F26 -0.02713 0.03471 -0.02754
F27 0.00180 -0.00226 -0.00373
F28 -0.02018 -0.04628 -0.01749
F29 0.04515 -0.09502 0.01889
F30 0.00946 0.04851 0.02928
F31 0.00811 0.03024 0.01058
F32 0.04265 -0.05782 0.04373

strain xy -2%
stress -0.0218 0.0105 0.0087 0.0123 0.0472 -0.5594
K1 0.00949 -0.01323 0.02198
K2 -0.00722 0.01049 -0.01991
K3 0.00173 -0.04664 -0.00209
K4 -0.00718 0.02408 -0.01924
K5 -0.02390 0.00826 -0.02067
K6 -0.01643 0.00714 -0.00264
Rb1 0.00162 -0.03096 0.00707
Rb2 0.01517 -0.00986 -0.00871
Rb3 -0.00363 0.02883 -0.02487
Rb4 -0.01842 -0.00215 0.01063
Rb5 -0.01044 0.01147 0.02449
Rb6 -0.06615 -0.03712 -0.02392
Tl1 0.01098 -0.00661 0.01859
Tl2 0.02769 0.02035 0.00358
Tl3 -0.04373 -0.08471 0.03603
Tl4 0.05024 -0.06229 0.01109
Tl5 0.02792 0.04461 0.04636
Tl6 0.02146 0.00083 0.01998
Hg1 0.00710 -0.04140 0.04530
Hg2 0.04275 -0.05637 -0.05871
Hg3 -0.05406 0.00852 -0.00403
Hg4 0.00283 0.00814 -0.01250
Hg5 0.07077 0.07494 -0.05903
Hg6 0.01145 -0.00064 -0.00325
Hg7 0.00219 0.00956 0.07774
Au1 -0.01919 0.00084 -0.03584
Au2 0.00545 0.02914 0.01671
Au3 -0.08649 0.02469 0.00537
Au4 0.00276 -0.02354 0.01927
Au5 0.05581 0.04420 0.04531
Au6 0.03513 0.01747 0.03815
Au7 -0.10445 -0.04362 -0.00538
F1 -0.04127 0.00024 0.02052
F2 -0.00431 -0.00142 0.02112
F3 -0.07668 0.09789 0.00262
F4 0.09466 -0.06465 0.00208
F5 0.00402 0.04507 0.02996
F6 0.02423 -0.00136 -0.02064
F7 0.00109 -0.00471 -0.00631
F8 -0.01374 -0.06664 -0.01397
F9 -0.00554 -0.01953 -0.01874
F10 0.03102 -0.06981 -0.02104
F11 -0.00780 -0.03024 -0.00417
F12 -0.02804 -0.02399 -0.05210
F13 0.02571 0.02409 -0.01368
F14 0.06630 0.00475 -0.02370
F15 0.07608 0.07532 -0.04445
F16 0.02073 0.02957 0.04113
F17 0.01749 -0.00750 -0.01921
F18 0.03093 0.00109 -0.05311
F19 -0.04349 0.06161 0.06682
F20 -0.06986 -0.02811 -0.03585
F21 0.03628 0.03684 -0.02513
F22 0.04348 -0.05357 0.01913
F23 0.00594 0.02255 0.02090
F24 -0.05646 -0.02480 0.03372
F25 -0.01198 -0.02460 -0.00920
F26 0.02486 -0.03402 0.03009
F27 -0.00321 0.01326 0.00459
F28 0.02207 0.04769 0.02244
F29 -0.03841 0.08899 -0.01058
F30 -0.00946 -0.03374 -0.02423
F31 -0.01082 -0.03288 -0.01126
F32 -0.04501 0.05813 -0.05468
```

### The squeezed cell

Its vectors, as rows in Å, are:

```
 6.8736  -0.0042  -0.0111
 0.8738  11.1374  -0.0134
 2.8696   5.2095  15.4541
```

It returned this stress in GPa, positive in tension:

```
-0.3537   0.0000  -0.0016
 0.0000  -0.3482  -0.0008
-0.0016  -0.0008  -0.3481
```

So its pressure is +0.3498 GPa from the relaxed cell's 0.0002, at a volume -1.20% from it. The largest force left on an atom is 19.5 meV/Å. Its displaced cells returned these forces in eV/Å, with the shifts in Å:

```
at rest
K1 -0.00016 0.00058 -0.00009
K2 -0.00026 -0.00028 -0.00176
K3 0.00119 -0.00082 -0.00036
K4 0.00045 0.00092 -0.00077
K5 -0.00084 -0.00220 0.00150
K6 -0.00448 -0.00657 -0.00268
Rb1 0.00653 0.00052 -0.00229
Rb2 0.00022 0.00139 -0.00056
Rb3 0.00002 -0.00044 0.00025
Rb4 0.00242 0.00166 -0.00285
Rb5 -0.00177 -0.00041 -0.00105
Rb6 0.00020 -0.00053 0.00002
Tl1 -0.00142 -0.00306 -0.00428
Tl2 0.00314 -0.00273 0.00050
Tl3 0.00179 0.01451 -0.01297
Tl4 -0.00137 0.00882 0.00547
Tl5 -0.00008 -0.00042 -0.00194
Tl6 -0.00331 0.00765 0.00889
Hg1 0.00099 0.00078 -0.00189
Hg2 0.00035 -0.00058 -0.00135
Hg3 0.00284 -0.00214 0.00856
Hg4 -0.00183 0.00122 0.00102
Hg5 0.00038 -0.00194 -0.00072
Hg6 -0.00087 0.00049 -0.00022
Hg7 0.00048 0.00123 0.00225
Au1 -0.00039 0.00002 -0.00063
Au2 -0.00022 -0.00061 0.00109
Au3 -0.00089 -0.00063 -0.00264
Au4 0.00006 0.00034 0.00034
Au5 0.00116 0.00067 -0.00042
Au6 0.00090 0.00100 0.00036
Au7 0.00087 0.00053 0.00022
F1 0.00109 0.00571 -0.00366
F2 -0.00008 -0.00005 0.00081
F3 -0.00031 -0.00161 0.00413
F4 0.00382 -0.00312 0.00184
F5 0.00020 0.00020 0.00013
F6 0.00022 -0.00027 0.00076
F7 -0.00393 -0.00134 0.00183
F8 0.00052 -0.00038 0.00110
F9 0.00128 -0.00459 -0.00664
F10 0.00012 -0.00054 0.00055
F11 -0.00381 -0.00354 0.00125
F12 0.00143 0.00096 0.00071
F13 0.00322 0.00110 -0.00370
F14 0.00083 -0.00386 -0.00126
F15 -0.00618 -0.00697 0.01174
F16 -0.00052 -0.00143 -0.00077
F17 -0.00108 0.00059 0.00060
F18 -0.00073 0.00343 -0.00148
F19 0.00003 0.00049 0.00107
F20 0.00101 0.00011 0.00139
F21 -0.00167 0.00215 0.00174
F22 -0.00035 -0.00101 0.00202
F23 -0.00061 -0.00020 0.00196
F24 0.00285 0.00233 -0.00073
F25 0.00142 -0.00308 0.00131
F26 0.00011 -0.00011 -0.00062
F27 0.00002 -0.00079 0.00014
F28 -0.00054 -0.00182 -0.00231
F29 -0.00394 0.00384 -0.00128
F30 -0.00223 -0.01017 -0.00157
F31 0.00162 0.00501 0.00039
F32 0.00005 0.00003 -0.00246

K1 moved by 0.01500 -0.00001 -0.00002
K1 -0.04959 0.00001 -0.00514
K2 -0.00202 -0.00166 -0.00147
K3 0.00116 -0.00083 -0.00048
K4 0.00043 0.00115 -0.00062
K5 0.00642 -0.00122 0.00208
K6 -0.00446 -0.00643 -0.00284
Rb1 0.00604 0.00062 -0.00217
Rb2 0.00380 0.00042 0.00052
Rb3 0.00066 -0.00186 -0.00040
Rb4 0.00239 0.00167 -0.00284
Rb5 -0.00172 -0.00039 -0.00108
Rb6 -0.00058 0.00038 -0.00001
Tl1 -0.00086 -0.00313 -0.00448
Tl2 -0.00361 -0.00392 -0.00266
Tl3 0.00243 0.01428 -0.01302
Tl4 -0.00148 0.00889 0.00538
Tl5 0.01355 0.00194 -0.00753
Tl6 -0.00331 0.00762 0.00877
Hg1 0.00110 0.00097 -0.00200
Hg2 0.00144 0.00068 -0.00191
Hg3 0.00283 -0.00217 0.00848
Hg4 -0.00192 0.00119 0.00113
Hg5 -0.00119 -0.00117 0.00300
Hg6 -0.00092 0.00061 -0.00017
Hg7 0.00049 0.00112 0.00210
Au1 -0.00042 -0.00011 -0.00056
Au2 -0.00009 -0.00052 0.00124
Au3 -0.00078 -0.00063 -0.00265
Au4 -0.00004 0.00030 0.00034
Au5 0.00113 0.00070 -0.00036
Au6 0.00092 0.00077 0.00074
Au7 0.00093 0.00108 -0.00016
F1 0.00106 0.00567 -0.00364
F2 0.00238 0.00121 0.00057
F3 -0.00037 -0.00113 0.00395
F4 0.00389 -0.00290 0.00194
F5 0.00012 0.00031 -0.00014
F6 0.00849 -0.00531 0.00296
F7 -0.00393 -0.00133 0.00191
F8 0.00039 -0.00052 0.00115
F9 0.00131 -0.00461 -0.00660
F10 -0.00088 -0.00038 0.00013
F11 -0.00390 -0.00358 0.00138
F12 0.00149 0.00090 0.00014
F13 0.00320 0.00111 -0.00360
F14 0.00086 -0.00377 -0.00118
F15 -0.00639 -0.00714 0.01166
F16 -0.00127 -0.00117 -0.00088
F17 -0.00075 0.00039 0.00059
F18 -0.00073 0.00344 -0.00142
F19 0.00032 0.00027 0.00101
F20 0.01094 -0.00752 0.00611
F21 -0.00253 0.00191 0.00251
F22 0.00038 -0.00108 0.00212
F23 0.00096 0.00109 0.00320
F24 0.00916 0.00397 0.00166
F25 0.00154 -0.00318 0.00135
F26 -0.00019 -0.00016 -0.00069
F27 0.00014 -0.00092 0.00026
F28 0.00574 0.00485 -0.00621
F29 -0.00328 0.00441 0.00202
F30 -0.00231 -0.01009 -0.00149
F31 0.00132 0.00495 0.00039
F32 0.00008 -0.00001 -0.00231

K1 moved by -0.01500 0.00001 0.00002
K1 0.04991 0.00141 0.00451
K2 0.00149 0.00113 -0.00207
K3 0.00122 -0.00081 -0.00023
K4 0.00047 0.00068 -0.00093
K5 -0.00813 -0.00326 0.00087
K6 -0.00450 -0.00672 -0.00252
Rb1 0.00703 0.00043 -0.00240
Rb2 -0.00335 0.00240 -0.00168
Rb3 -0.00059 0.00100 0.00091
Rb4 0.00245 0.00164 -0.00287
Rb5 -0.00183 -0.00042 -0.00102
Rb6 0.00098 -0.00146 0.00005
Tl1 -0.00199 -0.00299 -0.00407
Tl2 0.00987 -0.00155 0.00377
Tl3 0.00113 0.01474 -0.01294
Tl4 -0.00127 0.00875 0.00557
Tl5 -0.01376 -0.00283 0.00385
Tl6 -0.00330 0.00768 0.00902
Hg1 0.00088 0.00059 -0.00178
Hg2 -0.00073 -0.00185 -0.00078
Hg3 0.00286 -0.00210 0.00864
Hg4 -0.00175 0.00124 0.00091
Hg5 0.00190 -0.00271 -0.00449
Hg6 -0.00082 0.00036 -0.00026
Hg7 0.00048 0.00134 0.00241
Au1 -0.00036 0.00016 -0.00070
Au2 -0.00036 -0.00070 0.00095
Au3 -0.00099 -0.00063 -0.00262
Au4 0.00016 0.00040 0.00035
Au5 0.00120 0.00064 -0.00048
Au6 0.00089 0.00122 0.00000
Au7 0.00080 -0.00003 0.00062
F1 0.00113 0.00574 -0.00368
F2 -0.00255 -0.00135 0.00107
F3 -0.00026 -0.00209 0.00431
F4 0.00376 -0.00334 0.00173
F5 0.00027 0.00009 0.00041
F6 -0.00925 0.00514 -0.00132
F7 -0.00393 -0.00135 0.00174
F8 0.00065 -0.00024 0.00105
F9 0.00125 -0.00458 -0.00668
F10 0.00113 -0.00071 0.00095
F11 -0.00372 -0.00351 0.00112
F12 0.00136 0.00101 0.00126
F13 0.00323 0.00109 -0.00380
F14 0.00080 -0.00394 -0.00133
F15 -0.00598 -0.00678 0.01183
F16 0.00023 -0.00168 -0.00066
F17 -0.00142 0.00078 0.00062
F18 -0.00074 0.00342 -0.00154
F19 -0.00026 0.00071 0.00114
F20 -0.00803 0.00725 -0.00275
F21 -0.00081 0.00239 0.00096
F22 -0.00110 -0.00094 0.00191
F23 -0.00235 -0.00169 0.00082
F24 -0.00356 0.00065 -0.00338
F25 0.00130 -0.00299 0.00128
F26 0.00042 -0.00007 -0.00054
F27 -0.00011 -0.00065 0.00001
F28 -0.00676 -0.00827 0.00135
F29 -0.00453 0.00325 -0.00459
F30 -0.00215 -0.01024 -0.00165
F31 0.00193 0.00507 0.00039
F32 0.00002 0.00007 -0.00261

K1 moved by 0.00117 0.01495 -0.00002
K1 -0.00493 -0.04319 0.00834
K2 -0.00203 0.00684 -0.00397
K3 0.00119 -0.00095 -0.00049
K4 0.00071 0.00239 -0.00014
K5 0.00090 -0.00248 0.00330
K6 -0.00440 -0.00618 -0.00321
Rb1 0.00655 0.00117 -0.00076
Rb2 0.00002 0.00115 -0.00206
Rb3 -0.00154 0.00179 0.00155
Rb4 0.00232 0.00231 -0.00310
Rb5 -0.00181 -0.00049 -0.00138
Rb6 0.00074 0.00439 -0.00076
Tl1 -0.00146 -0.00336 -0.00383
Tl2 0.00177 -0.01056 -0.00468
Tl3 0.00105 0.01903 -0.01240
Tl4 -0.00144 0.00901 0.00564
Tl5 0.00087 -0.00693 -0.00411
Tl6 -0.00333 0.00795 0.00900
Hg1 0.00111 0.00145 -0.00231
Hg2 0.00133 0.00214 -0.00337
Hg3 0.00287 -0.00196 0.00855
Hg4 -0.00159 0.00117 0.00025
Hg5 0.00196 -0.00528 0.00729
Hg6 -0.00126 0.00043 0.00057
Hg7 0.00046 0.00125 0.00196
Au1 -0.00033 0.00012 -0.00085
Au2 -0.00008 -0.00052 0.00122
Au3 -0.00077 -0.00072 -0.00262
Au4 -0.00001 0.00003 0.00063
Au5 0.00114 0.00069 -0.00027
Au6 0.00071 0.00110 0.00000
Au7 0.00096 0.00062 0.00053
F1 0.00103 0.00542 -0.00373
F2 0.00084 0.01486 0.00253
F3 0.00072 -0.00350 0.00447
F4 0.00462 -0.00552 0.00102
F5 0.00014 -0.00022 0.00151
F6 -0.00236 0.00480 -0.00032
F7 -0.00381 -0.00165 0.00164
F8 0.00043 -0.00087 0.00051
F9 0.00135 -0.00446 -0.00687
F10 -0.00089 0.00059 -0.00059
F11 -0.00382 -0.00357 0.00147
F12 0.00136 0.00136 0.00033
F13 0.00321 0.00090 -0.00348
F14 0.00083 -0.00398 -0.00129
F15 -0.00651 -0.00809 0.01138
F16 -0.00007 -0.00311 -0.00092
F17 -0.00064 0.00046 -0.00063
F18 -0.00079 0.00334 -0.00118
F19 -0.00010 -0.00146 0.00101
F20 -0.00235 0.00546 -0.00005
F21 -0.00228 0.00267 0.00272
F22 0.00016 -0.00135 0.00328
F23 -0.00166 0.00374 0.00424
F24 0.00489 0.00663 -0.00044
F25 0.00152 -0.00336 0.00141
F26 -0.00011 -0.00198 -0.00046
F27 0.00011 -0.00094 0.00021
F28 0.00713 0.01075 -0.00866
F29 -0.00379 0.00708 -0.00410
F30 -0.00220 -0.01016 -0.00176
F31 0.00123 0.00380 0.00052
F32 0.00010 -0.00001 -0.00223

K1 moved by -0.00117 -0.01495 0.00002
K1 0.00429 0.04346 -0.00888
K2 0.00156 -0.00750 0.00050
K3 0.00119 -0.00068 -0.00022
K4 0.00020 -0.00056 -0.00139
K5 -0.00261 -0.00188 -0.00031
K6 -0.00456 -0.00697 -0.00216
Rb1 0.00651 -0.00012 -0.00384
Rb2 0.00044 0.00159 0.00095
Rb3 0.00157 -0.00266 -0.00103
Rb4 0.00252 0.00100 -0.00262
Rb5 -0.00174 -0.00033 -0.00072
Rb6 -0.00033 -0.00540 0.00077
Tl1 -0.00138 -0.00276 -0.00471
Tl2 0.00449 0.00503 0.00577
Tl3 0.00254 0.00999 -0.01356
Tl4 -0.00131 0.00863 0.00532
Tl5 -0.00103 0.00613 0.00017
Tl6 -0.00328 0.00736 0.00878
Hg1 0.00087 0.00013 -0.00146
Hg2 -0.00064 -0.00329 0.00070
Hg3 0.00281 -0.00231 0.00857
Hg4 -0.00208 0.00127 0.00181
Hg5 -0.00119 0.00135 -0.00870
Hg6 -0.00049 0.00054 -0.00100
Hg7 0.00051 0.00120 0.00254
Au1 -0.00045 -0.00007 -0.00041
Au2 -0.00037 -0.00069 0.00096
Au3 -0.00100 -0.00055 -0.00265
Au4 0.00013 0.00066 0.00006
Au5 0.00119 0.00065 -0.00056
Au6 0.00108 0.00089 0.00072
Au7 0.00078 0.00043 -0.00008
F1 0.00115 0.00599 -0.00358
F2 -0.00085 -0.01403 -0.00032
F3 -0.00133 0.00028 0.00380
F4 0.00301 -0.00071 0.00267
F5 0.00025 0.00062 -0.00127
F6 0.00279 -0.00538 0.00188
F7 -0.00404 -0.00103 0.00202
F8 0.00062 0.00011 0.00168
F9 0.00121 -0.00473 -0.00642
F10 0.00113 -0.00166 0.00169
F11 -0.00380 -0.00352 0.00103
F12 0.00150 0.00055 0.00107
F13 0.00322 0.00130 -0.00391
F14 0.00084 -0.00374 -0.00122
F15 -0.00586 -0.00585 0.01211
F16 -0.00098 0.00024 -0.00062
F17 -0.00153 0.00071 0.00182
F18 -0.00068 0.00352 -0.00178
F19 0.00018 0.00244 0.00111
F20 0.00449 -0.00520 0.00290
F21 -0.00107 0.00163 0.00075
F22 -0.00087 -0.00066 0.00076
F23 0.00014 -0.00451 -0.00012
F24 0.00083 -0.00194 -0.00105
F25 0.00132 -0.00280 0.00121
F26 0.00033 0.00175 -0.00077
F27 -0.00008 -0.00063 0.00006
F28 -0.00784 -0.01399 0.00347
F29 -0.00407 0.00057 0.00152
F30 -0.00226 -0.01018 -0.00137
F31 0.00201 0.00624 0.00027
F32 0.00000 0.00007 -0.00269

K1 moved by 0.00260 0.00472 0.01400
K1 -0.01356 -0.00527 -0.05107
K2 -0.00073 -0.00022 -0.00461
K3 0.00092 -0.00085 0.00116
K4 0.00067 0.00189 -0.00092
K5 0.00153 -0.00017 -0.00060
K6 -0.00463 -0.00745 -0.00153
Rb1 0.00650 0.00287 -0.00017
Rb2 0.00140 -0.00088 -0.00103
Rb3 -0.00101 0.00105 -0.00065
Rb4 0.00259 0.00126 -0.00204
Rb5 -0.00145 -0.00106 0.00036
Rb6 0.00030 -0.00061 -0.00197
Tl1 -0.00129 -0.00161 -0.00131
Tl2 -0.00077 -0.00945 0.01761
Tl3 0.00151 0.01540 -0.01490
Tl4 -0.00179 0.00935 0.00703
Tl5 0.00058 -0.00176 -0.00211
Tl6 -0.00343 0.00882 0.01192
Hg1 0.00099 0.00091 -0.00178
Hg2 0.00033 -0.00056 -0.00293
Hg3 0.00290 -0.00208 0.01017
Hg4 -0.00180 0.00093 0.00099
Hg5 0.00225 -0.00059 0.01125
Hg6 -0.00105 0.00081 0.00042
Hg7 0.00045 0.00076 0.00336
Au1 -0.00063 0.00021 -0.00015
Au2 0.00003 -0.00016 0.00160
Au3 -0.00052 -0.00068 -0.00259
Au4 0.00009 -0.00014 0.00051
Au5 0.00097 0.00081 -0.00011
Au6 0.00131 0.00092 0.00009
Au7 0.00086 0.00052 0.00042
F1 0.00119 0.00569 -0.00524
F2 0.00126 0.01161 0.00577
F3 -0.00025 -0.00122 0.00498
F4 0.00457 -0.00449 0.00237
F5 0.00019 0.00025 0.00057
F6 -0.00121 0.00062 0.00501
F7 -0.00391 -0.00161 0.00006
F8 0.00047 -0.00056 0.00096
F9 0.00167 -0.00480 -0.00935
F10 -0.00111 -0.00031 -0.00007
F11 -0.00385 -0.00333 0.00069
F12 0.00051 0.00060 -0.00242
F13 0.00316 0.00154 -0.00488
F14 0.00077 -0.00537 -0.00311
F15 -0.00669 -0.00796 0.01185
F16 -0.00015 -0.00160 0.00116
F17 -0.00042 0.00016 -0.00011
F18 -0.00061 0.00400 -0.00270
F19 -0.00017 0.00029 0.00194
F20 0.00763 -0.00303 0.00693
F21 -0.00037 0.00288 0.00006
F22 -0.00095 0.00133 0.00061
F23 -0.00095 0.00015 0.00550
F24 0.00932 0.00525 0.00790
F25 0.00151 -0.00327 0.00135
F26 0.00004 -0.00080 0.00080
F27 0.00017 -0.00099 -0.00038
F28 -0.00329 -0.00538 0.00498
F29 -0.00096 0.00297 -0.00496
F30 -0.00244 -0.01203 -0.00344
F31 0.00159 0.00569 0.00045
F32 -0.00027 0.00076 -0.00370

K1 moved by -0.00260 -0.00472 -0.01400
K1 0.01331 0.00558 0.05149
K2 0.00021 -0.00028 0.00108
K3 0.00146 -0.00078 -0.00188
K4 0.00023 -0.00005 -0.00063
K5 -0.00325 -0.00423 0.00364
K6 -0.00432 -0.00569 -0.00384
Rb1 0.00656 -0.00185 -0.00443
Rb2 -0.00096 0.00366 -0.00006
Rb3 0.00106 -0.00193 0.00114
Rb4 0.00225 0.00206 -0.00366
Rb5 -0.00210 0.00025 -0.00247
Rb6 0.00011 -0.00047 0.00201
Tl1 -0.00156 -0.00452 -0.00726
Tl2 0.00714 0.00412 -0.01683
Tl3 0.00206 0.01361 -0.01103
Tl4 -0.00096 0.00829 0.00391
Tl5 -0.00072 0.00089 -0.00187
Tl6 -0.00319 0.00647 0.00586
Hg1 0.00099 0.00066 -0.00201
Hg2 0.00039 -0.00057 0.00022
Hg3 0.00279 -0.00220 0.00694
Hg4 -0.00186 0.00150 0.00104
Hg5 -0.00142 -0.00319 -0.01241
Hg6 -0.00070 0.00017 -0.00085
Hg7 0.00052 0.00170 0.00113
Au1 -0.00015 -0.00017 -0.00111
Au2 -0.00047 -0.00105 0.00059
Au3 -0.00125 -0.00058 -0.00268
Au4 0.00003 0.00082 0.00018
Au5 0.00136 0.00053 -0.00072
Au6 0.00048 0.00107 0.00063
Au7 0.00088 0.00053 0.00003
F1 0.00099 0.00573 -0.00207
F2 -0.00131 -0.01090 -0.00376
F3 -0.00038 -0.00199 0.00328
F4 0.00307 -0.00174 0.00129
F5 0.00020 0.00015 -0.00029
F6 0.00170 -0.00119 -0.00349
F7 -0.00395 -0.00107 0.00359
F8 0.00057 -0.00021 0.00124
F9 0.00089 -0.00439 -0.00392
F10 0.00134 -0.00076 0.00117
F11 -0.00377 -0.00375 0.00182
F12 0.00236 0.00131 0.00385
F13 0.00327 0.00065 -0.00251
F14 0.00090 -0.00233 0.00060
F15 -0.00567 -0.00596 0.01162
F16 -0.00088 -0.00127 -0.00270
F17 -0.00175 0.00101 0.00132
F18 -0.00085 0.00286 -0.00026
F19 0.00023 0.00068 0.00021
F20 -0.00534 0.00310 -0.00409
F21 -0.00298 0.00141 0.00341
F22 0.00025 -0.00337 0.00342
F23 -0.00030 -0.00056 -0.00155
F24 -0.00422 -0.00073 -0.01037
F25 0.00133 -0.00289 0.00128
F26 0.00020 0.00057 -0.00204
F27 -0.00014 -0.00058 0.00067
F28 0.00228 0.00186 -0.00966
F29 -0.00693 0.00469 0.00237
F30 -0.00203 -0.00829 0.00032
F31 0.00165 0.00434 0.00032
F32 0.00037 -0.00071 -0.00121

K2 moved by 0.01500 -0.00001 -0.00002
K1 -0.00190 -0.00110 0.00030
K2 -0.05567 0.01260 0.00851
K3 0.00119 -0.00082 -0.00042
K4 -0.00133 0.00164 -0.00114
K5 0.00309 -0.00106 0.00064
K6 -0.00452 -0.00659 -0.00284
Rb1 0.00624 0.00060 -0.00190
Rb2 0.00033 0.00119 -0.00060
Rb3 0.00086 -0.00051 0.00055
Rb4 0.00254 0.00163 -0.00311
Rb5 -0.00177 -0.00040 -0.00113
Rb6 -0.00067 0.00048 0.00064
Tl1 -0.00137 -0.00306 -0.00448
Tl2 0.00272 -0.00271 0.00057
Tl3 0.00557 0.00804 -0.02266
Tl4 -0.00139 0.00882 0.00534
Tl5 0.00490 -0.00127 -0.00197
Tl6 -0.00335 0.00769 0.00850
Hg1 0.00151 0.00084 -0.00194
Hg2 0.01795 -0.00060 -0.00352
Hg3 0.00284 -0.00215 0.00843
Hg4 -0.00255 0.00136 0.00117
Hg5 0.00007 -0.00178 -0.00054
Hg6 -0.00087 0.00044 -0.00013
Hg7 0.00047 0.00127 0.00224
Au1 -0.00051 0.00001 -0.00072
Au2 -0.00015 -0.00059 0.00112
Au3 -0.00084 -0.00069 -0.00266
Au4 -0.00004 0.00037 0.00031
Au5 0.00117 0.00069 -0.00040
Au6 0.00098 0.00098 0.00057
Au7 0.00066 0.00076 0.00020
F1 0.00106 0.00566 -0.00354
F2 0.00005 -0.00005 0.00084
F3 -0.00138 -0.00079 0.00413
F4 0.00636 -0.00398 0.00080
F5 0.00122 -0.00179 0.00494
F6 -0.00043 0.00010 0.00065
F7 -0.00387 -0.00141 0.00226
F8 0.00042 -0.00039 0.00085
F9 0.00127 -0.00459 -0.00650
F10 0.00003 -0.00050 0.00034
F11 -0.00381 -0.00358 0.00131
F12 0.00146 0.00096 0.00074
F13 0.00325 0.00104 -0.00359
F14 0.00084 -0.00380 -0.00109
F15 -0.00801 -0.00755 0.01241
F16 0.01709 -0.00262 -0.00706
F17 -0.00111 0.00047 0.00065
F18 -0.00078 0.00343 -0.00134
F19 0.00072 0.00328 0.00263
F20 0.00102 -0.00112 0.00001
F21 -0.00169 0.00214 0.00182
F22 -0.00039 -0.00091 0.00205
F23 0.00911 -0.00818 0.00364
F24 0.00276 0.00271 -0.00117
F25 0.00154 -0.00288 0.00138
F26 0.00130 0.00221 0.00003
F27 0.00001 -0.00072 0.00015
F28 -0.00034 -0.00184 -0.00247
F29 -0.00357 0.00341 -0.00077
F30 -0.00220 -0.01007 -0.00146
F31 0.00182 0.00532 0.00079
F32 0.00007 0.00000 -0.00239

K2 moved by -0.01500 0.00001 0.00002
K1 0.00161 0.00222 -0.00048
K2 0.05481 -0.01344 -0.01179
K3 0.00119 -0.00081 -0.00029
K4 0.00225 0.00024 -0.00043
K5 -0.00478 -0.00330 0.00232
K6 -0.00443 -0.00656 -0.00252
Rb1 0.00684 0.00044 -0.00268
Rb2 0.00012 0.00159 -0.00051
Rb3 -0.00082 -0.00037 -0.00005
Rb4 0.00230 0.00168 -0.00260
Rb5 -0.00178 -0.00041 -0.00098
Rb6 0.00109 -0.00152 -0.00061
Tl1 -0.00147 -0.00306 -0.00408
Tl2 0.00357 -0.00276 0.00043
Tl3 -0.00209 0.02088 -0.00339
Tl4 -0.00135 0.00882 0.00561
Tl5 -0.00507 0.00046 -0.00191
Tl6 -0.00327 0.00761 0.00929
Hg1 0.00045 0.00072 -0.00183
Hg2 -0.01736 -0.00062 0.00099
Hg3 0.00285 -0.00213 0.00870
Hg4 -0.00109 0.00106 0.00081
Hg5 0.00069 -0.00211 -0.00090
Hg6 -0.00087 0.00053 -0.00030
Hg7 0.00049 0.00118 0.00226
Au1 -0.00027 0.00003 -0.00054
Au2 -0.00029 -0.00062 0.00107
Au3 -0.00094 -0.00057 -0.00261
Au4 0.00017 0.00032 0.00038
Au5 0.00116 0.00065 -0.00044
Au6 0.00082 0.00102 0.00016
Au7 0.00108 0.00030 0.00025
F1 0.00112 0.00576 -0.00378
F2 -0.00020 -0.00005 0.00078
F3 0.00075 -0.00241 0.00413
F4 0.00131 -0.00223 0.00298
F5 -0.00091 0.00222 -0.00469
F6 0.00087 -0.00064 0.00087
F7 -0.00399 -0.00127 0.00139
F8 0.00063 -0.00036 0.00135
F9 0.00129 -0.00459 -0.00678
F10 0.00021 -0.00059 0.00076
F11 -0.00380 -0.00351 0.00119
F12 0.00140 0.00095 0.00067
F13 0.00318 0.00116 -0.00380
F14 0.00082 -0.00391 -0.00142
F15 -0.00436 -0.00638 0.01109
F16 -0.01649 -0.00046 0.00508
F17 -0.00106 0.00070 0.00055
F18 -0.00069 0.00344 -0.00162
F19 -0.00098 -0.00259 -0.00043
F20 0.00111 0.00147 0.00278
F21 -0.00165 0.00216 0.00165
F22 -0.00031 -0.00112 0.00199
F23 -0.01127 0.00850 0.00035
F24 0.00294 0.00194 -0.00029
F25 0.00129 -0.00329 0.00125
F26 -0.00100 -0.00248 -0.00129
F27 0.00002 -0.00084 0.00013
F28 -0.00074 -0.00180 -0.00215
F29 -0.00430 0.00427 -0.00179
F30 -0.00226 -0.01026 -0.00168
F31 0.00142 0.00470 -0.00001
F32 0.00003 0.00006 -0.00253

K2 moved by 0.00117 0.01495 -0.00002
K1 -0.00170 0.00778 -0.00224
K2 0.00858 -0.03218 -0.00140
K3 0.00120 -0.00079 -0.00044
K4 0.00103 0.00598 -0.00519
K5 0.00027 -0.00287 -0.00034
K6 -0.00440 -0.00633 -0.00214
Rb1 0.00651 -0.00057 -0.00214
Rb2 0.00014 0.00276 -0.00060
Rb3 -0.00031 0.00155 -0.00052
Rb4 0.00235 0.00169 -0.00198
Rb5 -0.00177 -0.00028 -0.00099
Rb6 0.00119 0.00346 0.00211
Tl1 -0.00137 -0.00332 -0.00453
Tl2 0.00316 -0.00100 -0.00080
Tl3 -0.00495 0.01380 -0.00489
Tl4 -0.00150 0.00922 0.00475
Tl5 0.00282 0.00320 0.00185
Tl6 -0.00337 0.00738 0.00972
Hg1 0.00041 0.00050 -0.00267
Hg2 0.00288 -0.00781 -0.00359
Hg3 0.00290 -0.00223 0.00893
Hg4 -0.00145 -0.00033 -0.00002
Hg5 -0.00010 -0.00060 -0.00057
Hg6 -0.00063 0.00130 -0.00079
Hg7 0.00040 0.00116 0.00248
Au1 -0.00053 0.00006 -0.00055
Au2 -0.00024 -0.00046 0.00126
Au3 -0.00078 -0.00064 -0.00270
Au4 0.00011 0.00038 0.00025
Au5 0.00103 0.00078 -0.00041
Au6 0.00139 0.00108 0.00078
Au7 0.00073 0.00003 -0.00003
F1 0.00106 0.00585 -0.00410
F2 -0.00007 -0.00224 0.00084
F3 -0.00010 -0.00250 0.00334
F4 0.00395 0.00189 0.00965
F5 -0.00165 0.00440 -0.00749
F6 0.00031 -0.00170 0.00061
F7 -0.00400 -0.00101 0.00077
F8 0.00136 -0.00067 0.00239
F9 0.00130 -0.00466 -0.00654
F10 0.00004 -0.00157 0.00048
F11 -0.00392 -0.00332 0.00147
F12 0.00153 0.00093 0.00101
F13 0.00321 0.00113 -0.00404
F14 0.00080 -0.00368 -0.00149
F15 -0.00578 -0.00565 0.01101
F16 -0.00112 0.00217 0.00057
F17 -0.00128 -0.00025 0.00136
F18 -0.00077 0.00343 -0.00168
F19 -0.00035 0.00703 0.00319
F20 -0.00212 0.00052 -0.00106
F21 -0.00185 0.00183 0.00184
F22 -0.00021 -0.00176 0.00190
F23 -0.00646 0.00731 0.00047
F24 0.00303 0.00164 0.00057
F25 0.00127 -0.00306 0.00223
F26 0.00317 -0.00132 -0.00314
F27 0.00007 -0.00099 0.00030
F28 -0.00084 -0.00355 -0.00200
F29 -0.00399 0.00331 0.00041
F30 -0.00214 -0.01003 -0.00159
F31 0.00157 0.00381 -0.00124
F32 0.00000 0.00008 -0.00263

K2 moved by -0.00117 -0.01495 0.00002
K1 0.00135 -0.00652 0.00201
K2 -0.00866 0.03146 -0.00207
K3 0.00118 -0.00085 -0.00028
K4 -0.00013 -0.00420 0.00371
K5 -0.00195 -0.00155 0.00333
K6 -0.00455 -0.00681 -0.00322
Rb1 0.00656 0.00161 -0.00243
Rb2 0.00031 0.00001 -0.00052
Rb3 0.00036 -0.00242 0.00102
Rb4 0.00248 0.00163 -0.00373
Rb5 -0.00178 -0.00053 -0.00112
Rb6 -0.00079 -0.00455 -0.00212
Tl1 -0.00147 -0.00280 -0.00402
Tl2 0.00313 -0.00447 0.00177
Tl3 0.00853 0.01533 -0.02109
Tl4 -0.00125 0.00842 0.00620
Tl5 -0.00294 -0.00403 -0.00571
Tl6 -0.00325 0.00792 0.00807
Hg1 0.00157 0.00109 -0.00112
Hg2 -0.00217 0.00668 0.00084
Hg3 0.00279 -0.00205 0.00819
Hg4 -0.00220 0.00275 0.00202
Hg5 0.00086 -0.00330 -0.00085
Hg6 -0.00112 -0.00033 0.00036
Hg7 0.00056 0.00130 0.00202
Au1 -0.00025 -0.00002 -0.00071
Au2 -0.00020 -0.00075 0.00093
Au3 -0.00099 -0.00062 -0.00257
Au4 0.00002 0.00031 0.00044
Au5 0.00129 0.00056 -0.00043
Au6 0.00041 0.00091 -0.00005
Au7 0.00101 0.00102 0.00048
F1 0.00112 0.00557 -0.00322
F2 -0.00008 0.00215 0.00075
F3 -0.00052 -0.00073 0.00493
F4 0.00373 -0.00811 -0.00615
F5 0.00205 -0.00389 0.00783
F6 0.00015 0.00116 0.00090
F7 -0.00386 -0.00167 0.00287
F8 -0.00032 -0.00010 -0.00020
F9 0.00126 -0.00453 -0.00674
F10 0.00020 0.00050 0.00061
F11 -0.00369 -0.00376 0.00104
F12 0.00133 0.00099 0.00041
F13 0.00322 0.00107 -0.00335
F14 0.00086 -0.00404 -0.00102
F15 -0.00658 -0.00828 0.01245
F16 0.00000 -0.00503 -0.00208
F17 -0.00088 0.00143 -0.00017
F18 -0.00070 0.00343 -0.00127
F19 0.00008 -0.00637 -0.00100
F20 0.00434 0.00004 0.00387
F21 -0.00150 0.00247 0.00163
F22 -0.00049 -0.00027 0.00214
F23 0.00490 -0.00759 0.00349
F24 0.00269 0.00303 -0.00202
F25 0.00157 -0.00312 0.00040
F26 -0.00288 0.00087 0.00191
F27 -0.00004 -0.00058 -0.00002
F28 -0.00025 -0.00008 -0.00260
F29 -0.00388 0.00438 -0.00295
F30 -0.00232 -0.01030 -0.00154
F31 0.00166 0.00621 0.00203
F32 0.00010 -0.00002 -0.00229

K2 moved by 0.00260 0.00472 0.01400
K1 -0.00062 0.00044 -0.00288
K2 0.00332 -0.00815 -0.06488
K3 0.00111 -0.00093 0.00054
K4 -0.00004 -0.00121 -0.00282
K5 -0.00093 -0.00433 0.00043
K6 -0.00439 -0.00649 -0.00125
Rb1 0.00691 -0.00029 0.00168
Rb2 0.00009 0.00209 -0.00066
Rb3 -0.00014 0.00044 -0.00138
Rb4 0.00239 0.00197 -0.00102
Rb5 -0.00168 -0.00059 -0.00013
Rb6 0.00110 0.00336 0.00016
Tl1 -0.00141 -0.00298 -0.00263
Tl2 0.00336 -0.00365 0.00213
Tl3 -0.01021 0.02196 -0.00945
Tl4 -0.00156 0.00840 0.00673
Tl5 0.00197 0.00129 -0.00293
Tl6 -0.00337 0.00801 0.01245
Hg1 0.00252 -0.00012 -0.00060
Hg2 0.00059 -0.00351 -0.00675
Hg3 0.00292 -0.00209 0.01021
Hg4 -0.00422 0.00224 0.00776
Hg5 0.00016 -0.00102 -0.00165
Hg6 -0.00072 0.00052 -0.00047
Hg7 0.00068 0.00118 0.00330
Au1 -0.00079 0.00037 0.00019
Au2 -0.00022 -0.00049 0.00104
Au3 -0.00069 -0.00060 -0.00252
Au4 0.00010 0.00040 0.00017
Au5 0.00103 0.00069 -0.00031
Au6 0.00107 0.00101 0.00036
Au7 0.00101 0.00051 0.00026
F1 0.00113 0.00574 -0.00555
F2 0.00019 -0.00099 0.00245
F3 -0.00016 -0.00255 0.00428
F4 0.00695 0.00327 0.02348
F5 0.00514 -0.00840 0.02249
F6 -0.00020 -0.00112 0.00257
F7 -0.00392 -0.00121 -0.00154
F8 0.00035 0.00040 0.00155
F9 0.00148 -0.00461 -0.00826
F10 0.00006 -0.00113 0.00097
F11 -0.00426 -0.00337 0.00050
F12 0.00120 0.00107 -0.00029
F13 0.00322 0.00129 -0.00508
F14 0.00076 -0.00452 -0.00286
F15 -0.00609 -0.00665 0.01035
F16 -0.00120 0.00070 0.00509
F17 -0.00101 0.00046 0.00108
F18 -0.00063 0.00356 -0.00263
F19 -0.00020 0.00305 0.00581
F20 0.00026 0.00018 0.00365
F21 -0.00136 0.00228 0.00097
F22 -0.00039 -0.00119 0.00139
F23 -0.00196 0.00177 0.00494
F24 0.00269 0.00319 -0.00099
F25 0.00195 -0.00219 0.00063
F26 0.00142 -0.00193 0.00300
F27 0.00004 -0.00063 -0.00027
F28 -0.00055 -0.00237 -0.00211
F29 -0.00359 0.00544 -0.00265
F30 -0.00212 -0.01101 -0.00299
F31 0.00152 0.00272 -0.00172
F32 -0.00010 0.00034 -0.00331

K2 moved by -0.00260 -0.00472 -0.01400
K1 0.00031 0.00065 0.00271
K2 -0.00445 0.00907 0.06168
K3 0.00127 -0.00070 -0.00126
K4 0.00095 0.00306 0.00124
K5 -0.00077 -0.00007 0.00261
K6 -0.00456 -0.00666 -0.00413
Rb1 0.00615 0.00135 -0.00631
Rb2 0.00036 0.00068 -0.00045
Rb3 0.00019 -0.00131 0.00188
Rb4 0.00244 0.00134 -0.00470
Rb5 -0.00187 -0.00022 -0.00197
Rb6 -0.00070 -0.00446 -0.00012
Tl1 -0.00143 -0.00314 -0.00592
Tl2 0.00292 -0.00182 -0.00113
Tl3 0.01394 0.00699 -0.01647
Tl4 -0.00119 0.00923 0.00422
Tl5 -0.00211 -0.00216 -0.00099
Tl6 -0.00325 0.00729 0.00533
Hg1 -0.00053 0.00169 -0.00318
Hg2 0.00018 0.00235 0.00395
Hg3 0.00277 -0.00219 0.00691
Hg4 0.00054 0.00017 -0.00565
Hg5 0.00060 -0.00287 0.00021
Hg6 -0.00103 0.00045 0.00003
Hg7 0.00029 0.00128 0.00121
Au1 0.00001 -0.00032 -0.00145
Au2 -0.00023 -0.00072 0.00115
Au3 -0.00108 -0.00066 -0.00276
Au4 0.00003 0.00029 0.00052
Au5 0.00129 0.00065 -0.00053
Au6 0.00073 0.00099 0.00036
Au7 0.00074 0.00055 0.00019
F1 0.00105 0.00567 -0.00175
F2 -0.00034 0.00089 -0.00084
F3 -0.00046 -0.00067 0.00397
F4 0.00083 -0.01021 -0.02165
F5 -0.00447 0.00816 -0.02070
F6 0.00064 0.00059 -0.00105
F7 -0.00393 -0.00147 0.00521
F8 0.00070 -0.00116 0.00065
F9 0.00108 -0.00458 -0.00501
F10 0.00018 0.00005 0.00013
F11 -0.00336 -0.00371 0.00201
F12 0.00166 0.00084 0.00171
F13 0.00321 0.00091 -0.00231
F14 0.00091 -0.00319 0.00036
F15 -0.00626 -0.00729 0.01312
F16 0.00007 -0.00358 -0.00661
F17 -0.00116 0.00071 0.00013
F18 -0.00083 0.00330 -0.00033
F19 0.00023 -0.00210 -0.00365
F20 0.00186 0.00016 -0.00083
F21 -0.00199 0.00202 0.00250
F22 -0.00032 -0.00083 0.00264
F23 0.00074 -0.00221 -0.00100
F24 0.00302 0.00146 -0.00048
F25 0.00089 -0.00397 0.00200
F26 -0.00118 0.00167 -0.00429
F27 0.00000 -0.00095 0.00055
F28 -0.00053 -0.00125 -0.00252
F29 -0.00428 0.00223 0.00009
F30 -0.00235 -0.00932 -0.00013
F31 0.00172 0.00732 0.00252
F32 0.00020 -0.00028 -0.00160

K3 moved by 0.01500 -0.00001 -0.00002
K1 -0.00019 0.00058 -0.00038
K2 -0.00026 -0.00027 -0.00185
K3 -0.04117 0.00203 0.01782
K4 0.00048 0.00094 -0.00086
K5 -0.00081 -0.00209 0.00150
K6 -0.00498 -0.00650 -0.00237
Rb1 0.00650 0.00120 -0.00275
Rb2 0.00047 0.00133 -0.00064
Rb3 0.00003 -0.00044 0.00012
Rb4 0.00254 0.00139 -0.00281
Rb5 0.00542 -0.00088 -0.00049
Rb6 0.00018 -0.00062 -0.00012
Tl1 0.00223 -0.00542 0.00050
Tl2 -0.00125 -0.00431 -0.00452
Tl3 0.00171 0.01439 -0.01306
Tl4 0.00633 0.00669 0.00037
Tl5 -0.00011 -0.00043 -0.00224
Tl6 -0.00370 0.00718 0.00927
Hg1 -0.00127 0.00184 -0.00222
Hg2 0.00041 -0.00062 -0.00148
Hg3 0.00299 -0.00227 0.00880
Hg4 -0.00104 0.00081 0.00158
Hg5 0.00040 -0.00184 -0.00083
Hg6 -0.00132 -0.00035 -0.00081
Hg7 -0.00253 0.00019 0.00184
Au1 -0.00022 0.00027 -0.00066
Au2 -0.00023 -0.00106 0.00113
Au3 -0.00095 -0.00078 -0.00267
Au4 0.00007 0.00048 0.00030
Au5 0.00126 0.00079 -0.00045
Au6 0.00090 0.00090 0.00041
Au7 0.00096 0.00060 0.00033
F1 0.00122 0.00570 -0.00388
F2 -0.00006 -0.00008 0.00098
F3 -0.00037 -0.00150 0.00422
F4 0.00392 -0.00319 0.00193
F5 0.00022 0.00021 0.00009
F6 0.00018 -0.00032 0.00102
F7 -0.00388 -0.00131 0.00168
F8 0.00078 -0.00038 0.00134
F9 0.00855 -0.00539 -0.00571
F10 0.00008 -0.00055 0.00061
F11 -0.00034 -0.00296 0.00118
F12 0.01056 0.00248 -0.00607
F13 0.00300 0.00116 -0.00390
F14 0.00061 -0.00356 -0.00117
F15 -0.00622 -0.00682 0.01166
F16 -0.00047 -0.00142 -0.00064
F17 -0.00117 0.00065 0.00059
F18 -0.00047 0.00435 -0.00198
F19 0.00002 0.00050 0.00114
F20 0.00108 0.00013 0.00153
F21 0.00107 0.00234 0.00005
F22 -0.00051 0.00014 0.00257
F23 -0.00069 -0.00023 0.00212
F24 0.00192 0.00180 0.00025
F25 0.00089 -0.00321 0.00165
F26 0.00012 -0.00012 -0.00051
F27 0.00342 -0.00268 -0.00801
F28 -0.00037 -0.00186 -0.00236
F29 -0.00303 0.00340 -0.00099
F30 -0.00053 -0.01413 0.00014
F31 0.00162 0.00507 0.00037
F32 0.00599 0.00805 -0.00262

K3 moved by -0.01500 0.00001 0.00002
K1 -0.00013 0.00057 0.00020
K2 -0.00025 -0.00029 -0.00167
K3 0.04281 -0.00379 -0.01875
K4 0.00043 0.00089 -0.00068
K5 -0.00088 -0.00231 0.00150
K6 -0.00398 -0.00666 -0.00300
Rb1 0.00657 -0.00016 -0.00184
Rb2 -0.00002 0.00145 -0.00047
Rb3 0.00002 -0.00043 0.00038
Rb4 0.00229 0.00193 -0.00289
Rb5 -0.00897 0.00016 -0.00158
Rb6 0.00023 -0.00044 0.00016
Tl1 -0.00509 -0.00075 -0.00897
Tl2 0.00758 -0.00116 0.00548
Tl3 0.00186 0.01463 -0.01288
Tl4 -0.00906 0.01090 0.01042
Tl5 -0.00005 -0.00041 -0.00164
Tl6 -0.00293 0.00817 0.00852
Hg1 0.00326 -0.00029 -0.00153
Hg2 0.00030 -0.00053 -0.00121
Hg3 0.00270 -0.00201 0.00832
Hg4 -0.00262 0.00162 0.00046
Hg5 0.00037 -0.00204 -0.00060
Hg6 -0.00043 0.00134 0.00039
Hg7 0.00352 0.00223 0.00268
Au1 -0.00057 -0.00023 -0.00060
Au2 -0.00021 -0.00016 0.00106
Au3 -0.00082 -0.00048 -0.00261
Au4 0.00005 0.00021 0.00039
Au5 0.00106 0.00054 -0.00039
Au6 0.00090 0.00109 0.00032
Au7 0.00078 0.00046 0.00012
F1 0.00096 0.00572 -0.00344
F2 -0.00009 -0.00002 0.00063
F3 -0.00025 -0.00172 0.00404
F4 0.00372 -0.00305 0.00174
F5 0.00017 0.00019 0.00018
F6 0.00027 -0.00022 0.00050
F7 -0.00397 -0.00138 0.00198
F8 0.00026 -0.00038 0.00085
F9 -0.00484 -0.00398 -0.00757
F10 0.00015 -0.00053 0.00048
F11 -0.00738 -0.00400 0.00115
F12 -0.00805 -0.00061 0.00806
F13 0.00343 0.00103 -0.00348
F14 0.00106 -0.00414 -0.00134
F15 -0.00615 -0.00711 0.01181
F16 -0.00057 -0.00144 -0.00090
F17 -0.00099 0.00052 0.00061
F18 -0.00101 0.00251 -0.00097
F19 0.00005 0.00048 0.00100
F20 0.00094 0.00009 0.00125
F21 -0.00438 0.00198 0.00348
F22 -0.00020 -0.00217 0.00146
F23 -0.00054 -0.00017 0.00181
F24 0.00379 0.00286 -0.00171
F25 0.00195 -0.00295 0.00098
F26 0.00011 -0.00011 -0.00073
F27 -0.00340 0.00106 0.00812
F28 -0.00071 -0.00177 -0.00226
F29 -0.00483 0.00428 -0.00156
F30 -0.00396 -0.00617 -0.00330
F31 0.00163 0.00496 0.00041
F32 -0.00589 -0.00774 -0.00234

K3 moved by 0.00117 0.01495 -0.00002
K1 -0.00017 0.00044 -0.00011
K2 -0.00026 -0.00024 -0.00191
K3 0.00025 -0.05487 0.01171
K4 0.00043 0.00080 -0.00071
K5 -0.00082 -0.00227 0.00117
K6 -0.00411 -0.00378 -0.00080
Rb1 0.00692 0.00140 -0.00376
Rb2 0.00036 0.00118 -0.00019
Rb3 0.00003 -0.00046 0.00037
Rb4 0.00227 0.00254 -0.00262
Rb5 -0.00142 -0.00048 0.00010
Rb6 0.00020 -0.00037 0.00017
Tl1 -0.00512 -0.00448 -0.00760
Tl2 0.00108 -0.00716 0.00219
Tl3 0.00180 0.01528 -0.01316
Tl4 -0.00257 0.00691 0.00747
Tl5 -0.00023 -0.00056 -0.00199
Tl6 -0.00510 0.01605 0.01005
Hg1 0.00194 -0.00045 -0.00356
Hg2 0.00049 -0.00037 -0.00172
Hg3 0.00270 -0.00005 0.00869
Hg4 -0.00260 0.00173 0.00030
Hg5 0.00042 -0.00201 -0.00054
Hg6 -0.00058 0.00099 0.00099
Hg7 -0.00251 0.01011 -0.00458
Au1 0.00025 0.00106 -0.00175
Au2 -0.00046 -0.00033 0.00101
Au3 -0.00056 -0.00036 -0.00231
Au4 0.00003 0.00064 0.00008
Au5 0.00107 0.00067 -0.00048
Au6 0.00104 0.00101 0.00016
Au7 0.00073 0.00030 0.00019
F1 0.00095 0.00456 -0.00382
F2 -0.00007 -0.00002 0.00075
F3 -0.00027 -0.00180 0.00404
F4 0.00403 -0.00343 0.00211
F5 0.00018 0.00027 0.00035
F6 0.00019 -0.00026 0.00090
F7 -0.00367 -0.00246 0.00221
F8 0.00047 -0.00011 0.00097
F9 0.00071 -0.00129 -0.00735
F10 0.00014 -0.00071 0.00035
F11 -0.00492 -0.00223 0.00198
F12 0.00344 0.00370 -0.00011
F13 0.00298 -0.00031 -0.00318
F14 0.00075 -0.00477 -0.00163
F15 -0.00639 -0.00740 0.01199
F16 -0.00049 -0.00145 -0.00056
F17 -0.00095 0.00055 0.00026
F18 0.00024 0.00030 -0.00079
F19 -0.00003 0.00051 0.00114
F20 0.00105 0.00014 0.00143
F21 -0.00119 0.00466 -0.00091
F22 -0.00015 -0.00047 0.00091
F23 -0.00062 -0.00013 0.00205
F24 0.00298 0.00280 -0.00034
F25 0.00162 -0.00252 0.00128
F26 0.00010 -0.00018 -0.00063
F27 -0.00256 0.00132 0.00529
F28 -0.00050 -0.00173 -0.00282
F29 -0.00412 0.00475 -0.00089
F30 -0.00211 0.00268 -0.01109
F31 0.00140 0.00447 -0.00008
F32 0.01125 0.01768 -0.00068

K3 moved by -0.00117 -0.01495 0.00002
K1 -0.00015 0.00071 -0.00008
K2 -0.00025 -0.00031 -0.00162
K3 0.00109 0.05246 -0.01291
K4 0.00048 0.00103 -0.00083
K5 -0.00087 -0.00213 0.00182
K6 -0.00484 -0.00934 -0.00454
Rb1 0.00614 -0.00035 -0.00081
Rb2 0.00009 0.00160 -0.00092
Rb3 0.00002 -0.00042 0.00013
Rb4 0.00257 0.00078 -0.00308
Rb5 -0.00211 -0.00038 -0.00220
Rb6 0.00021 -0.00070 -0.00014
Tl1 0.00230 -0.00160 -0.00095
Tl2 0.00519 0.00166 -0.00127
Tl3 0.00178 0.01375 -0.01279
Tl4 -0.00022 0.01076 0.00353
Tl5 0.00008 -0.00027 -0.00190
Tl6 -0.00149 -0.00081 0.00775
Hg1 0.00004 0.00198 -0.00018
Hg2 0.00021 -0.00079 -0.00098
Hg3 0.00298 -0.00422 0.00843
Hg4 -0.00106 0.00068 0.00175
Hg5 0.00034 -0.00188 -0.00090
Hg6 -0.00115 0.00001 -0.00142
Hg7 0.00343 -0.00755 0.00898
Au1 -0.00103 -0.00101 0.00048
Au2 0.00001 -0.00087 0.00117
Au3 -0.00122 -0.00090 -0.00297
Au4 0.00009 0.00006 0.00060
Au5 0.00126 0.00068 -0.00036
Au6 0.00076 0.00099 0.00057
Au7 0.00101 0.00075 0.00025
F1 0.00123 0.00685 -0.00349
F2 -0.00008 -0.00008 0.00086
F3 -0.00035 -0.00141 0.00422
F4 0.00362 -0.00281 0.00156
F5 0.00021 0.00014 -0.00008
F6 0.00025 -0.00029 0.00063
F7 -0.00419 -0.00023 0.00144
F8 0.00057 -0.00066 0.00122
F9 0.00182 -0.00789 -0.00594
F10 0.00010 -0.00037 0.00074
F11 -0.00277 -0.00476 0.00041
F12 -0.00051 -0.00175 0.00150
F13 0.00344 0.00252 -0.00420
F14 0.00092 -0.00295 -0.00089
F15 -0.00598 -0.00653 0.01149
F16 -0.00055 -0.00141 -0.00098
F17 -0.00122 0.00062 0.00094
F18 -0.00168 0.00654 -0.00216
F19 0.00010 0.00047 0.00100
F20 0.00097 0.00008 0.00135
F21 -0.00213 -0.00031 0.00441
F22 -0.00055 -0.00153 0.00312
F23 -0.00061 -0.00027 0.00187
F24 0.00272 0.00185 -0.00112
F25 0.00123 -0.00364 0.00135
F26 0.00013 -0.00005 -0.00061
F27 0.00261 -0.00281 -0.00501
F28 -0.00058 -0.00190 -0.00180
F29 -0.00375 0.00291 -0.00165
F30 -0.00212 -0.02413 0.00875
F31 0.00184 0.00556 0.00085
F32 -0.01037 -0.01612 -0.00440

K3 moved by 0.00260 0.00472 0.01400
K1 -0.00028 0.00042 0.00145
K2 -0.00032 -0.00033 -0.00089
K3 0.01169 -0.00712 -0.05267
K4 0.00050 0.00100 0.00005
K5 -0.00072 -0.00267 0.00284
K6 -0.00415 -0.00333 -0.00292
Rb1 0.00645 -0.00106 -0.00207
Rb2 0.00051 0.00195 0.00083
Rb3 0.00004 -0.00039 0.00129
Rb4 0.00222 0.00240 -0.00333
Rb5 -0.00144 0.00134 -0.00350
Rb6 0.00013 0.00004 0.00098
Tl1 0.00162 -0.00762 -0.00430
Tl2 -0.00010 -0.00198 0.01393
Tl3 0.00180 0.01501 -0.01122
Tl4 -0.00570 0.00980 0.00460
Tl5 0.00014 -0.00042 -0.00007
Tl6 -0.00338 0.00614 0.00510
Hg1 0.00135 -0.00279 0.00417
Hg2 0.00002 -0.00080 0.00046
Hg3 0.00289 -0.00179 0.00658
Hg4 -0.00148 -0.00006 0.00169
Hg5 0.00036 -0.00204 0.00016
Hg6 -0.00020 0.00353 0.00200
Hg7 -0.00098 -0.00017 -0.00097
Au1 -0.00022 0.00028 -0.00170
Au2 -0.00077 -0.00035 0.00133
Au3 -0.00112 -0.00059 -0.00289
Au4 0.00018 0.00042 0.00025
Au5 0.00123 0.00096 -0.00061
Au6 0.00096 0.00115 0.00043
Au7 0.00091 0.00051 0.00011
F1 0.00092 0.00535 -0.00211
F2 -0.00015 0.00011 -0.00034
F3 -0.00027 -0.00203 0.00350
F4 0.00362 -0.00295 0.00125
F5 0.00009 0.00040 -0.00040
F6 0.00039 0.00022 -0.00108
F7 -0.00386 -0.00106 0.00326
F8 0.00029 -0.00131 0.00016
F9 0.00269 -0.00377 -0.00166
F10 -0.00008 -0.00046 0.00006
F11 -0.00178 -0.00198 0.00413
F12 -0.00563 0.00029 0.00932
F13 0.00327 -0.00013 -0.00228
F14 0.00078 -0.00193 0.00096
F15 -0.00590 -0.00655 0.01125
F16 -0.00088 -0.00157 -0.00220
F17 -0.00069 0.00016 -0.00016
F18 -0.00070 0.00170 0.00058
F19 0.00035 0.00013 0.00021
F20 0.00049 0.00000 0.00036
F21 -0.00245 0.00175 -0.00124
F22 0.00082 -0.00312 0.00125
F23 -0.00024 -0.00009 0.00082
F24 0.00382 0.00297 -0.00238
F25 0.00203 -0.00248 0.00084
F26 0.00015 -0.00008 -0.00160
F27 -0.00738 0.00389 0.02003
F28 -0.00073 -0.00255 -0.00445
F29 -0.00479 0.00538 -0.00290
F30 -0.00178 -0.01145 0.00356
F31 0.00142 0.00414 -0.00019
F32 0.00408 0.00559 0.00041

K3 moved by -0.00260 -0.00472 -0.01400
K1 -0.00003 0.00073 -0.00163
K2 -0.00019 -0.00022 -0.00264
K3 -0.00956 0.00565 0.05308
K4 0.00041 0.00083 -0.00160
K5 -0.00097 -0.00174 0.00016
K6 -0.00480 -0.00979 -0.00245
Rb1 0.00661 0.00210 -0.00253
Rb2 -0.00006 0.00082 -0.00194
Rb3 0.00001 -0.00049 -0.00078
Rb4 0.00262 0.00092 -0.00239
Rb5 -0.00209 -0.00217 0.00137
Rb6 0.00028 -0.00110 -0.00094
Tl1 -0.00444 0.00145 -0.00430
Tl2 0.00630 -0.00350 -0.01280
Tl3 0.00177 0.01402 -0.01473
Tl4 0.00297 0.00784 0.00641
Tl5 -0.00030 -0.00042 -0.00381
Tl6 -0.00324 0.00921 0.01270
Hg1 0.00063 0.00441 -0.00803
Hg2 0.00069 -0.00035 -0.00316
Hg3 0.00280 -0.00248 0.01054
Hg4 -0.00218 0.00249 0.00036
Hg5 0.00040 -0.00186 -0.00159
Hg6 -0.00155 -0.00259 -0.00245
Hg7 0.00198 0.00259 0.00551
Au1 -0.00056 -0.00024 0.00045
Au2 0.00033 -0.00086 0.00086
Au3 -0.00065 -0.00068 -0.00238
Au4 -0.00005 0.00026 0.00044
Au5 0.00109 0.00038 -0.00023
Au6 0.00085 0.00084 0.00030
Au7 0.00082 0.00054 0.00034
F1 0.00126 0.00606 -0.00521
F2 0.00000 -0.00020 0.00195
F3 -0.00035 -0.00119 0.00476
F4 0.00402 -0.00329 0.00242
F5 0.00031 0.00000 0.00066
F6 0.00006 -0.00076 0.00260
F7 -0.00400 -0.00163 0.00040
F8 0.00076 0.00056 0.00204
F9 -0.00014 -0.00543 -0.01166
F10 0.00033 -0.00062 0.00103
F11 -0.00597 -0.00496 -0.00181
F12 0.00809 0.00155 -0.00752
F13 0.00316 0.00233 -0.00511
F14 0.00089 -0.00578 -0.00346
F15 -0.00647 -0.00738 0.01223
F16 -0.00016 -0.00129 0.00067
F17 -0.00148 0.00101 0.00136
F18 -0.00077 0.00517 -0.00353
F19 -0.00029 0.00084 0.00193
F20 0.00153 0.00022 0.00242
F21 -0.00081 0.00264 0.00489
F22 -0.00151 0.00109 0.00279
F23 -0.00099 -0.00031 0.00311
F24 0.00190 0.00169 0.00092
F25 0.00081 -0.00368 0.00179
F26 0.00008 -0.00015 0.00037
F27 0.00813 -0.00576 -0.02114
F28 -0.00035 -0.00108 -0.00018
F29 -0.00308 0.00231 0.00034
F30 -0.00268 -0.00893 -0.00674
F31 0.00182 0.00588 0.00098
F32 -0.00398 -0.00548 -0.00543

K4 moved by 0.01500 -0.00001 -0.00002
K1 -0.00017 0.00083 0.00006
K2 -0.00205 0.00043 -0.00219
K3 0.00122 -0.00085 -0.00031
K4 -0.05800 -0.00252 -0.01606
K5 -0.00076 -0.00216 0.00153
K6 -0.00451 -0.00659 -0.00276
Rb1 0.00650 0.00058 -0.00238
Rb2 0.00031 0.00123 -0.00062
Rb3 0.01031 -0.00018 0.00095
Rb4 0.00248 0.00165 -0.00295
Rb5 -0.00179 -0.00044 -0.00111
Rb6 -0.00167 -0.00029 0.00149
Tl1 -0.00142 -0.00305 -0.00437
Tl2 0.00313 -0.00272 0.00054
Tl3 0.00355 0.01577 -0.01582
Tl4 -0.00211 0.00960 0.00133
Tl5 0.00046 -0.00133 -0.00226
Tl6 -0.00331 0.00770 0.00857
Hg1 0.00681 0.00486 0.00164
Hg2 0.00518 -0.00488 -0.00205
Hg3 0.00281 -0.00215 0.00848
Hg4 -0.00363 0.00040 0.00228
Hg5 -0.00302 0.00034 -0.00134
Hg6 0.00382 -0.00203 0.00112
Hg7 0.00048 0.00145 0.00239
Au1 -0.00050 0.00018 -0.00067
Au2 0.00005 -0.00043 0.00104
Au3 -0.00095 -0.00080 -0.00251
Au4 -0.00015 0.00030 0.00014
Au5 0.00151 0.00074 -0.00015
Au6 0.00086 0.00075 0.00041
Au7 0.00072 0.00055 0.00010
F1 0.00107 0.00569 -0.00358
F2 0.00203 -0.00023 0.00184
F3 -0.00130 -0.00112 0.00403
F4 0.00462 -0.00360 0.00219
F5 0.00311 0.00307 -0.00049
F6 -0.00006 -0.00033 0.00083
F7 -0.00393 -0.00138 0.00196
F8 0.02219 -0.00216 0.01051
F9 0.00113 -0.00456 -0.00639
F10 -0.00014 0.00242 0.00012
F11 -0.00367 -0.00388 0.00105
F12 0.00144 0.00096 0.00073
F13 0.00324 0.00107 -0.00362
F14 0.00083 -0.00387 -0.00118
F15 -0.00629 -0.00700 0.01178
F16 -0.00172 -0.00222 -0.00164
F17 0.00315 0.00256 -0.00058
F18 -0.00076 0.00342 -0.00141
F19 0.00726 -0.00343 0.00946
F20 0.00110 0.00007 0.00138
F21 -0.00166 0.00218 0.00175
F22 -0.00038 -0.00098 0.00202
F23 -0.00062 0.00015 0.00208
F24 0.00282 0.00233 -0.00076
F25 0.00335 -0.00284 0.00167
F26 0.00276 0.00010 -0.00119
F27 -0.00100 -0.00050 -0.00028
F28 -0.00043 -0.00188 -0.00242
F29 -0.00393 0.00378 -0.00126
F30 -0.00223 -0.01015 -0.00150
F31 0.00186 0.00538 0.00089
F32 0.00001 0.00002 -0.00246

K4 moved by -0.01500 0.00001 0.00002
K1 -0.00014 0.00032 -0.00024
K2 0.00153 -0.00102 -0.00132
K3 0.00116 -0.00079 -0.00041
K4 0.05794 0.00433 0.01398
K5 -0.00093 -0.00225 0.00147
K6 -0.00444 -0.00655 -0.00260
Rb1 0.00656 0.00046 -0.00220
Rb2 0.00013 0.00155 -0.00050
Rb3 -0.01027 -0.00078 -0.00054
Rb4 0.00236 0.00167 -0.00275
Rb5 -0.00176 -0.00037 -0.00100
Rb6 0.00210 -0.00076 -0.00141
Tl1 -0.00143 -0.00307 -0.00418
Tl2 0.00316 -0.00275 0.00045
Tl3 0.00002 0.01325 -0.01013
Tl4 -0.00061 0.00805 0.00960
Tl5 -0.00062 0.00048 -0.00163
Tl6 -0.00330 0.00760 0.00922
Hg1 -0.00480 -0.00322 -0.00536
Hg2 -0.00447 0.00375 -0.00068
Hg3 0.00288 -0.00212 0.00865
Hg4 -0.00002 0.00200 -0.00027
Hg5 0.00380 -0.00417 -0.00013
Hg6 -0.00554 0.00295 -0.00150
Hg7 0.00049 0.00101 0.00212
Au1 -0.00028 -0.00013 -0.00059
Au2 -0.00049 -0.00078 0.00115
Au3 -0.00082 -0.00047 -0.00276
Au4 0.00027 0.00039 0.00055
Au5 0.00082 0.00059 -0.00068
Au6 0.00094 0.00124 0.00031
Au7 0.00101 0.00051 0.00035
F1 0.00111 0.00572 -0.00373
F2 -0.00220 0.00007 -0.00022
F3 0.00067 -0.00211 0.00424
F4 0.00302 -0.00264 0.00148
F5 -0.00273 -0.00259 0.00080
F6 0.00051 -0.00020 0.00070
F7 -0.00393 -0.00130 0.00169
F8 -0.01959 0.00121 -0.00744
F9 0.00144 -0.00463 -0.00688
F10 0.00041 -0.00349 0.00097
F11 -0.00394 -0.00320 0.00145
F12 0.00142 0.00095 0.00068
F13 0.00319 0.00113 -0.00378
F14 0.00084 -0.00384 -0.00133
F15 -0.00608 -0.00694 0.01170
F16 0.00068 -0.00063 0.00011
F17 -0.00571 -0.00172 0.00206
F18 -0.00070 0.00345 -0.00155
F19 -0.00762 0.00484 -0.00779
F20 0.00092 0.00016 0.00140
F21 -0.00169 0.00212 0.00172
F22 -0.00032 -0.00104 0.00202
F23 -0.00062 -0.00055 0.00186
F24 0.00289 0.00233 -0.00070
F25 -0.00056 -0.00328 0.00106
F26 -0.00235 -0.00027 -0.00031
F27 0.00103 -0.00106 0.00055
F28 -0.00065 -0.00176 -0.00220
F29 -0.00394 0.00389 -0.00130
F30 -0.00223 -0.01018 -0.00163
F31 0.00139 0.00464 -0.00011
F32 0.00009 0.00004 -0.00246

K4 moved by 0.00117 0.01495 -0.00002
K1 0.00007 0.00205 0.00042
K2 0.00030 0.00484 -0.00594
K3 0.00122 -0.00094 -0.00023
K4 -0.00725 -0.04631 0.00496
K5 -0.00082 -0.00156 0.00125
K6 -0.00450 -0.00663 -0.00269
Rb1 0.00652 0.00067 -0.00262
Rb2 0.00019 0.00131 -0.00020
Rb3 0.00161 -0.00245 0.00195
Rb4 0.00246 0.00155 -0.00300
Rb5 -0.00180 -0.00045 -0.00092
Rb6 0.00028 -0.00283 0.00149
Tl1 -0.00140 -0.00299 -0.00439
Tl2 0.00320 -0.00235 0.00093
Tl3 0.00251 0.01326 -0.01516
Tl4 -0.00113 0.00541 0.00488
Tl5 -0.00114 0.00286 -0.00157
Tl6 -0.00326 0.00760 0.00857
Hg1 0.00365 -0.00042 0.00052
Hg2 -0.00220 0.00257 -0.00103
Hg3 0.00262 -0.00207 0.00833
Hg4 -0.00387 0.00694 0.00757
Hg5 0.00101 0.01071 -0.00607
Hg6 0.00041 0.00052 -0.00267
Hg7 0.00072 0.00165 0.00249
Au1 -0.00058 0.00017 -0.00037
Au2 -0.00021 -0.00066 0.00078
Au3 -0.00112 -0.00041 -0.00267
Au4 0.00018 0.00082 -0.00009
Au5 0.00132 0.00065 -0.00075
Au6 0.00110 0.00104 0.00014
Au7 0.00099 0.00080 0.00023
F1 0.00109 0.00573 -0.00354
F2 0.00105 0.00150 0.00488
F3 -0.00077 -0.00069 0.00404
F4 0.00372 -0.00283 0.00285
F5 0.00481 0.01235 -0.00149
F6 0.00010 -0.00131 0.00091
F7 -0.00392 -0.00135 0.00220
F8 -0.00016 0.00090 0.00125
F9 0.00102 -0.00435 -0.00609
F10 0.00229 -0.00460 0.00183
F11 -0.00417 -0.00386 0.00036
F12 0.00144 0.00093 0.00069
F13 0.00328 0.00103 -0.00373
F14 0.00085 -0.00382 -0.00113
F15 -0.00629 -0.00700 0.01217
F16 -0.00093 -0.00154 0.00017
F17 0.00243 0.00383 -0.00006
F18 -0.00062 0.00321 -0.00158
F19 -0.00477 0.00657 -0.00551
F20 0.00079 -0.00121 0.00114
F21 -0.00163 0.00214 0.00164
F22 -0.00041 -0.00091 0.00190
F23 0.00012 -0.00168 0.00183
F24 0.00275 0.00208 -0.00081
F25 0.00117 -0.00052 0.00057
F26 0.00056 0.00314 -0.00116
F27 -0.00007 0.00018 0.00007
F28 -0.00061 -0.00203 -0.00304
F29 -0.00385 0.00351 -0.00117
F30 -0.00225 -0.01016 -0.00151
F31 0.00181 0.00551 0.00065
F32 0.00010 -0.00011 -0.00244

K4 moved by -0.00117 -0.01495 0.00002
K1 -0.00039 -0.00090 -0.00061
K2 -0.00081 -0.00534 0.00234
K3 0.00116 -0.00070 -0.00048
K4 0.00867 0.04756 -0.00659
K5 -0.00087 -0.00285 0.00175
K6 -0.00445 -0.00652 -0.00267
Rb1 0.00654 0.00037 -0.00196
Rb2 0.00026 0.00147 -0.00091
Rb3 -0.00159 0.00163 -0.00145
Rb4 0.00237 0.00176 -0.00270
Rb5 -0.00175 -0.00037 -0.00118
Rb6 0.00013 0.00180 -0.00142
Tl1 -0.00144 -0.00313 -0.00416
Tl2 0.00309 -0.00311 0.00007
Tl3 0.00106 0.01572 -0.01075
Tl4 -0.00161 0.01224 0.00602
Tl5 0.00100 -0.00370 -0.00232
Tl6 -0.00336 0.00770 0.00922
Hg1 -0.00166 0.00193 -0.00431
Hg2 0.00291 -0.00375 -0.00169
Hg3 0.00306 -0.00221 0.00880
Hg4 0.00018 -0.00447 -0.00546
Hg5 -0.00027 -0.01488 0.00471
Hg6 -0.00216 0.00050 0.00222
Hg7 0.00025 0.00080 0.00202
Au1 -0.00021 -0.00012 -0.00089
Au2 -0.00024 -0.00055 0.00142
Au3 -0.00064 -0.00085 -0.00260
Au4 -0.00006 -0.00013 0.00078
Au5 0.00101 0.00069 -0.00009
Au6 0.00070 0.00095 0.00059
Au7 0.00075 0.00025 0.00022
F1 0.00109 0.00569 -0.00378
F2 -0.00138 -0.00210 -0.00355
F3 0.00015 -0.00253 0.00422
F4 0.00392 -0.00340 0.00083
F5 -0.00400 -0.01073 0.00206
F6 0.00035 0.00076 0.00062
F7 -0.00394 -0.00133 0.00144
F8 0.00109 -0.00165 0.00091
F9 0.00154 -0.00484 -0.00718
F10 -0.00206 0.00351 -0.00074
F11 -0.00345 -0.00322 0.00214
F12 0.00142 0.00098 0.00072
F13 0.00315 0.00117 -0.00367
F14 0.00081 -0.00390 -0.00139
F15 -0.00607 -0.00693 0.01130
F16 -0.00012 -0.00130 -0.00169
F17 -0.00489 -0.00282 0.00146
F18 -0.00084 0.00365 -0.00138
F19 0.00458 -0.00550 0.00746
F20 0.00123 0.00143 0.00164
F21 -0.00172 0.00216 0.00183
F22 -0.00029 -0.00112 0.00213
F23 -0.00134 0.00128 0.00210
F24 0.00296 0.00258 -0.00065
F25 0.00163 -0.00558 0.00216
F26 -0.00030 -0.00336 -0.00014
F27 0.00011 -0.00175 0.00022
F28 -0.00047 -0.00161 -0.00158
F29 -0.00402 0.00416 -0.00138
F30 -0.00221 -0.01017 -0.00162
F31 0.00143 0.00451 0.00012
F32 0.00000 0.00017 -0.00248

K4 moved by 0.00260 0.00472 0.01400
K1 0.00005 0.00165 -0.00027
K2 -0.00068 -0.00271 -0.00369
K3 0.00112 -0.00079 0.00050
K4 -0.02490 -0.00813 -0.04295
K5 -0.00090 -0.00246 0.00142
K6 -0.00445 -0.00664 -0.00150
Rb1 0.00651 0.00029 -0.00136
Rb2 0.00007 0.00226 0.00017
Rb3 0.00243 0.00104 -0.00159
Rb4 0.00246 0.00141 -0.00148
Rb5 -0.00168 -0.00032 -0.00023
Rb6 0.00160 0.00059 0.00754
Tl1 -0.00140 -0.00291 -0.00311
Tl2 0.00332 -0.00165 0.00256
Tl3 0.00016 0.01101 -0.00878
Tl4 -0.00319 0.00616 0.01419
Tl5 -0.00050 0.00069 -0.00431
Tl6 -0.00321 0.00772 0.01072
Hg1 0.00455 0.00422 -0.00007
Hg2 0.00236 -0.00362 -0.00600
Hg3 0.00286 -0.00218 0.00961
Hg4 -0.00217 0.00708 0.00388
Hg5 0.00015 0.00231 -0.00714
Hg6 0.00002 -0.00204 -0.00018
Hg7 0.00077 0.00174 0.00288
Au1 -0.00045 -0.00008 -0.00003
Au2 0.00038 -0.00109 0.00063
Au3 -0.00095 -0.00076 -0.00254
Au4 0.00006 0.00084 0.00028
Au5 0.00113 0.00004 -0.00021
Au6 0.00057 0.00090 0.00031
Au7 0.00088 0.00061 0.00005
F1 0.00116 0.00587 -0.00471
F2 0.00147 -0.00070 0.00805
F3 -0.00087 -0.00151 0.00303
F4 0.00372 -0.00175 0.00096
F5 0.00262 0.00664 0.00224
F6 -0.00011 -0.00179 0.00219
F7 -0.00407 -0.00104 0.00016
F8 0.01388 -0.00114 0.00779
F9 0.00148 -0.00493 -0.00857
F10 0.00087 -0.00203 0.00276
F11 -0.00465 -0.00457 0.00043
F12 0.00126 0.00080 -0.00008
F13 0.00318 0.00138 -0.00453
F14 0.00084 -0.00415 -0.00210
F15 -0.00598 -0.00627 0.01096
F16 0.00017 0.00038 0.00097
F17 -0.00299 0.00020 0.00380
F18 -0.00074 0.00366 -0.00219
F19 0.00464 -0.00096 0.01048
F20 0.00170 0.00015 0.00247
F21 -0.00140 0.00199 0.00095
F22 -0.00043 -0.00128 0.00116
F23 -0.00119 0.00024 0.00317
F24 0.00276 0.00205 -0.00106
F25 0.00068 -0.00164 0.00230
F26 -0.00061 0.00121 0.00240
F27 0.00033 -0.00051 -0.00028
F28 -0.00069 -0.00325 -0.00358
F29 -0.00372 0.00363 -0.00172
F30 -0.00229 -0.01054 -0.00232
F31 0.00199 0.00473 -0.00144
F32 0.00000 -0.00003 -0.00300

K4 moved by -0.00260 -0.00472 -0.01400
K1 -0.00037 -0.00051 0.00009
K2 0.00017 0.00214 0.00020
K3 0.00126 -0.00084 -0.00122
K4 0.02551 0.00957 0.04158
K5 -0.00079 -0.00194 0.00158
K6 -0.00450 -0.00651 -0.00387
Rb1 0.00656 0.00075 -0.00323
Rb2 0.00038 0.00051 -0.00128
Rb3 -0.00242 -0.00191 0.00214
Rb4 0.00238 0.00191 -0.00423
Rb5 -0.00187 -0.00049 -0.00188
Rb6 -0.00122 -0.00166 -0.00767
Tl1 -0.00144 -0.00321 -0.00544
Tl2 0.00297 -0.00383 -0.00158
Tl3 0.00342 0.01803 -0.01715
Tl4 0.00038 0.01144 -0.00313
Tl5 0.00034 -0.00152 0.00043
Tl6 -0.00341 0.00758 0.00706
Hg1 -0.00252 -0.00264 -0.00371
Hg2 -0.00163 0.00244 0.00329
Hg3 0.00282 -0.00210 0.00750
Hg4 -0.00149 -0.00459 -0.00184
Hg5 0.00062 -0.00614 0.00573
Hg6 -0.00174 0.00302 -0.00028
Hg7 0.00020 0.00073 0.00162
Au1 -0.00033 0.00013 -0.00123
Au2 -0.00082 -0.00013 0.00156
Au3 -0.00083 -0.00050 -0.00273
Au4 0.00007 -0.00015 0.00041
Au5 0.00119 0.00129 -0.00063
Au6 0.00123 0.00110 0.00042
Au7 0.00085 0.00045 0.00040
F1 0.00102 0.00554 -0.00260
F2 -0.00174 0.00022 -0.00664
F3 0.00027 -0.00172 0.00523
F4 0.00392 -0.00450 0.00271
F5 -0.00212 -0.00587 -0.00194
F6 0.00056 0.00125 -0.00068
F7 -0.00379 -0.00164 0.00350
F8 -0.01229 0.00026 -0.00549
F9 0.00108 -0.00426 -0.00470
F10 -0.00063 0.00092 -0.00167
F11 -0.00298 -0.00253 0.00206
F12 0.00161 0.00111 0.00150
F13 0.00325 0.00082 -0.00286
F14 0.00083 -0.00356 -0.00040
F15 -0.00639 -0.00767 0.01252
F16 -0.00121 -0.00324 -0.00252
F17 0.00081 0.00095 -0.00260
F18 -0.00072 0.00320 -0.00076
F19 -0.00483 0.00219 -0.00847
F20 0.00032 0.00008 0.00030
F21 -0.00195 0.00231 0.00252
F22 -0.00027 -0.00074 0.00289
F23 -0.00004 -0.00064 0.00075
F24 0.00295 0.00262 -0.00040
F25 0.00199 -0.00433 0.00062
F26 0.00106 -0.00136 -0.00393
F27 -0.00030 -0.00105 0.00057
F28 -0.00039 -0.00036 -0.00103
F29 -0.00415 0.00405 -0.00084
F30 -0.00217 -0.00979 -0.00081
F31 0.00124 0.00529 0.00222
F32 0.00009 0.00009 -0.00191

K5 moved by 0.01500 -0.00001 -0.00002
K1 0.00712 0.00180 0.00075
K2 0.00368 0.00051 -0.00282
K3 0.00123 -0.00080 -0.00024
K4 0.00053 0.00093 -0.00085
K5 -0.03588 -0.01146 -0.00008
K6 -0.00441 -0.00667 -0.00260
Rb1 0.00950 -0.00007 -0.00346
Rb2 -0.00168 0.00190 -0.00072
Rb3 -0.00008 -0.00025 0.00025
Rb4 0.00233 0.00158 -0.00290
Rb5 -0.00187 -0.00045 -0.00107
Rb6 0.00048 -0.00060 -0.00003
Tl1 -0.00351 -0.00304 -0.00313
Tl2 0.01082 -0.00422 0.00078
Tl3 -0.00042 0.01861 -0.01148
Tl4 -0.00135 0.00883 0.00558
Tl5 -0.00602 -0.00003 -0.00041
Tl6 -0.00322 0.00765 0.00913
Hg1 0.00089 0.00073 -0.00172
Hg2 -0.00194 -0.00230 -0.00070
Hg3 0.00281 -0.00211 0.00857
Hg4 -0.00176 0.00121 0.00095
Hg5 0.00065 -0.00214 -0.00091
Hg6 -0.00083 0.00047 -0.00024
Hg7 0.00051 0.00123 0.00229
Au1 -0.00036 0.00006 -0.00063
Au2 -0.00028 -0.00062 0.00106
Au3 -0.00091 -0.00063 -0.00262
Au4 0.00010 0.00033 0.00037
Au5 0.00116 0.00066 -0.00044
Au6 0.00084 0.00103 0.00016
Au7 0.00095 0.00028 0.00025
F1 0.00107 0.00581 -0.00356
F2 -0.00028 -0.00014 0.00081
F3 -0.00015 -0.00164 0.00404
F4 0.00221 -0.00460 0.00160
F5 0.00021 0.00014 0.00041
F6 0.00256 -0.00035 -0.00034
F7 -0.00399 -0.00149 0.00142
F8 0.00058 -0.00029 0.00113
F9 0.00124 -0.00456 -0.00685
F10 0.00037 -0.00060 0.00061
F11 -0.00379 -0.00353 0.00121
F12 0.00109 0.00105 0.00110
F13 0.00323 0.00111 -0.00375
F14 0.00087 -0.00407 -0.00134
F15 -0.00293 -0.00753 0.01068
F16 0.00234 0.00249 -0.00347
F17 -0.00114 0.00062 0.00060
F18 -0.00073 0.00344 -0.00150
F19 0.00007 0.00080 0.00083
F20 0.00467 0.00126 0.00305
F21 -0.00098 0.00272 0.00093
F22 -0.00050 -0.00158 0.00218
F23 0.00589 -0.00069 0.00398
F24 0.00813 0.00517 -0.00292
F25 0.00137 -0.00307 0.00131
F26 -0.00001 -0.00054 -0.00028
F27 -0.00002 -0.00076 0.00008
F28 -0.00189 -0.00071 -0.00251
F29 0.00167 0.00435 0.00133
F30 -0.00207 -0.01022 -0.00159
F31 0.00178 0.00490 0.00030
F32 0.00003 0.00008 -0.00256

K5 moved by -0.01500 0.00001 0.00002
K1 -0.00743 -0.00058 -0.00087
K2 -0.00419 -0.00110 -0.00065
K3 0.00116 -0.00084 -0.00048
K4 0.00037 0.00090 -0.00070
K5 0.03408 0.00646 0.00338
K6 -0.00454 -0.00647 -0.00276
Rb1 0.00356 0.00109 -0.00117
Rb2 0.00213 0.00086 -0.00038
Rb3 0.00012 -0.00062 0.00025
Rb4 0.00250 0.00173 -0.00280
Rb5 -0.00168 -0.00036 -0.00104
Rb6 -0.00008 -0.00046 0.00006
Tl1 0.00068 -0.00309 -0.00540
Tl2 -0.00454 -0.00119 0.00015
Tl3 0.00410 0.01046 -0.01445
Tl4 -0.00139 0.00881 0.00537
Tl5 0.00585 -0.00083 -0.00354
Tl6 -0.00339 0.00765 0.00864
Hg1 0.00109 0.00084 -0.00207
Hg2 0.00261 0.00115 -0.00204
Hg3 0.00287 -0.00217 0.00855
Hg4 -0.00190 0.00122 0.00110
Hg5 0.00012 -0.00175 -0.00052
Hg6 -0.00091 0.00050 -0.00019
Hg7 0.00045 0.00123 0.00221
Au1 -0.00042 -0.00002 -0.00063
Au2 -0.00017 -0.00059 0.00113
Au3 -0.00086 -0.00063 -0.00266
Au4 0.00002 0.00035 0.00032
Au5 0.00116 0.00068 -0.00040
Au6 0.00096 0.00096 0.00057
Au7 0.00079 0.00077 0.00019
F1 0.00111 0.00561 -0.00375
F2 0.00013 0.00004 0.00079
F3 -0.00047 -0.00159 0.00422
F4 0.00540 -0.00159 0.00208
F5 0.00018 0.00027 -0.00015
F6 -0.00209 -0.00018 0.00188
F7 -0.00387 -0.00118 0.00223
F8 0.00046 -0.00047 0.00106
F9 0.00132 -0.00463 -0.00644
F10 -0.00014 -0.00048 0.00049
F11 -0.00382 -0.00356 0.00129
F12 0.00177 0.00086 0.00031
F13 0.00320 0.00109 -0.00365
F14 0.00080 -0.00365 -0.00117
F15 -0.00946 -0.00644 0.01279
F16 -0.00333 -0.00539 0.00196
F17 -0.00103 0.00055 0.00061
F18 -0.00073 0.00342 -0.00146
F19 0.00001 0.00018 0.00131
F20 -0.00278 -0.00099 -0.00012
F21 -0.00238 0.00157 0.00255
F22 -0.00020 -0.00045 0.00186
F23 -0.00687 0.00024 0.00030
F24 -0.00192 -0.00012 0.00111
F25 0.00147 -0.00309 0.00132
F26 0.00022 0.00031 -0.00095
F27 0.00005 -0.00081 0.00021
F28 0.00081 -0.00295 -0.00210
F29 -0.01012 0.00350 -0.00434
F30 -0.00240 -0.01011 -0.00153
F31 0.00146 0.00513 0.00049
F32 0.00007 -0.00002 -0.00236

K5 moved by 0.00117 0.01495 -0.00002
K1 0.00144 0.00027 0.00208
K2 0.00116 -0.00095 -0.00407
K3 0.00130 -0.00090 -0.00084
K4 0.00050 0.00156 -0.00128
K5 -0.01256 -0.05113 0.01391
K6 -0.00439 -0.00567 -0.00266
Rb1 0.00586 -0.00135 -0.00042
Rb2 0.00022 0.00960 -0.00314
Rb3 -0.00002 0.00146 0.00029
Rb4 0.00216 0.00320 -0.00159
Rb5 -0.00186 -0.00006 -0.00161
Rb6 0.00012 0.00191 0.00020
Tl1 -0.00173 -0.00560 -0.00531
Tl2 0.00446 -0.00130 -0.00409
Tl3 0.00765 0.03153 -0.01100
Tl4 -0.00139 0.00893 0.00498
Tl5 0.00008 -0.00355 0.00767
Tl6 -0.00329 0.00708 0.01017
Hg1 0.00120 0.00118 -0.00255
Hg2 -0.00200 -0.00040 -0.00812
Hg3 0.00294 -0.00210 0.00893
Hg4 -0.00172 0.00086 0.00036
Hg5 0.00013 -0.00207 0.00013
Hg6 -0.00084 0.00075 -0.00010
Hg7 0.00035 0.00144 0.00214
Au1 -0.00039 0.00022 -0.00072
Au2 -0.00018 -0.00057 0.00113
Au3 -0.00081 -0.00069 -0.00265
Au4 0.00010 0.00031 0.00037
Au5 0.00108 0.00067 -0.00033
Au6 0.00113 0.00113 0.00048
Au7 0.00084 -0.00003 0.00070
F1 0.00099 0.00562 -0.00424
F2 -0.00022 -0.00080 -0.00010
F3 0.00062 -0.00567 0.00404
F4 0.00225 -0.00450 0.00125
F5 0.00010 0.00038 0.00123
F6 0.00050 0.00229 -0.00420
F7 -0.00433 -0.00140 -0.00041
F8 0.00062 -0.00069 0.00127
F9 0.00128 -0.00454 -0.00628
F10 0.00035 -0.00073 -0.00036
F11 -0.00386 -0.00353 0.00155
F12 0.00186 0.00143 0.00220
F13 0.00318 0.00080 -0.00396
F14 0.00068 -0.00297 -0.00138
F15 -0.00807 -0.00268 0.01314
F16 0.00507 0.01556 -0.00911
F17 -0.00106 0.00038 0.00059
F18 -0.00079 0.00316 -0.00139
F19 0.00022 -0.00035 0.00255
F20 0.00070 0.00336 0.00042
F21 -0.00172 0.00211 0.00285
F22 -0.00032 -0.00283 0.00286
F23 -0.00117 0.00371 0.00169
F24 0.00616 0.00670 -0.00200
F25 0.00153 -0.00321 0.00165
F26 -0.00068 -0.00229 0.00064
F27 0.00005 -0.00093 0.00036
F28 0.00066 -0.00369 -0.00167
F29 -0.00570 0.00720 -0.00173
F30 -0.00173 -0.00937 -0.00142
F31 0.00114 0.00192 -0.00084
F32 0.00012 -0.00017 -0.00224

K5 moved by -0.00117 -0.01495 0.00002
K1 -0.00173 0.00084 -0.00226
K2 -0.00169 0.00042 0.00056
K3 0.00108 -0.00074 0.00013
K4 0.00040 0.00027 -0.00026
K5 0.01080 0.04822 -0.01144
K6 -0.00456 -0.00748 -0.00271
Rb1 0.00720 0.00243 -0.00417
Rb2 0.00023 -0.00671 0.00197
Rb3 0.00007 -0.00234 0.00023
Rb4 0.00268 0.00011 -0.00413
Rb5 -0.00169 -0.00076 -0.00050
Rb6 0.00028 -0.00298 -0.00016
Tl1 -0.00112 -0.00051 -0.00318
Tl2 0.00184 -0.00425 0.00509
Tl3 -0.00418 -0.00274 -0.01499
Tl4 -0.00136 0.00871 0.00598
Tl5 -0.00025 0.00262 -0.01156
Tl6 -0.00333 0.00823 0.00761
Hg1 0.00078 0.00039 -0.00123
Hg2 0.00272 -0.00073 0.00546
Hg3 0.00274 -0.00218 0.00820
Hg4 -0.00194 0.00157 0.00169
Hg5 0.00064 -0.00183 -0.00156
Hg6 -0.00090 0.00022 -0.00033
Hg7 0.00062 0.00101 0.00236
Au1 -0.00039 -0.00018 -0.00054
Au2 -0.00026 -0.00064 0.00105
Au3 -0.00096 -0.00058 -0.00262
Au4 0.00002 0.00038 0.00032
Au5 0.00125 0.00067 -0.00051
Au6 0.00067 0.00086 0.00024
Au7 0.00090 0.00109 -0.00025
F1 0.00119 0.00579 -0.00307
F2 0.00007 0.00072 0.00170
F3 -0.00125 0.00246 0.00422
F4 0.00542 -0.00175 0.00243
F5 0.00029 0.00001 -0.00097
F6 0.00004 -0.00253 0.00587
F7 -0.00352 -0.00129 0.00408
F8 0.00042 -0.00007 0.00092
F9 0.00128 -0.00465 -0.00702
F10 -0.00011 -0.00034 0.00145
F11 -0.00375 -0.00356 0.00096
F12 0.00100 0.00049 -0.00080
F13 0.00325 0.00140 -0.00343
F14 0.00098 -0.00476 -0.00113
F15 -0.00417 -0.01188 0.01002
F16 -0.00647 -0.01957 0.00844
F17 -0.00111 0.00079 0.00061
F18 -0.00067 0.00370 -0.00157
F19 -0.00016 0.00133 -0.00043
F20 0.00133 -0.00312 0.00241
F21 -0.00162 0.00221 0.00063
F22 -0.00039 0.00082 0.00118
F23 -0.00011 -0.00410 0.00222
F24 -0.00016 -0.00189 0.00035
F25 0.00131 -0.00295 0.00098
F26 0.00092 0.00206 -0.00189
F27 -0.00001 -0.00064 -0.00009
F28 -0.00171 0.00008 -0.00292
F29 -0.00218 0.00048 -0.00084
F30 -0.00273 -0.01097 -0.00172
F31 0.00211 0.00811 0.00163
F32 -0.00002 0.00023 -0.00267

K5 moved by 0.00260 0.00472 0.01400
K1 0.00200 0.00230 -0.00208
K2 0.00000 -0.00203 -0.00305
K3 0.00123 -0.00114 0.00095
K4 0.00051 0.00089 -0.00095
K5 -0.01148 -0.00728 -0.04167
K6 -0.00447 -0.00683 -0.00193
Rb1 0.00568 0.00178 -0.00056
Rb2 -0.00016 0.00126 -0.00302
Rb3 0.00003 0.00042 -0.00018
Rb4 0.00234 0.00248 -0.00180
Rb5 -0.00177 -0.00121 -0.00013
Rb6 0.00025 -0.00016 -0.00099
Tl1 -0.00117 -0.00301 0.00589
Tl2 0.00521 -0.00751 0.00082
Tl3 0.00465 0.02116 -0.01948
Tl4 -0.00159 0.00905 0.00759
Tl5 0.00084 0.00589 0.01481
Tl6 -0.00316 0.00922 0.01287
Hg1 0.00078 0.00021 -0.00114
Hg2 -0.00038 -0.00467 0.00123
Hg3 0.00273 -0.00171 0.01038
Hg4 -0.00197 0.00114 0.00147
Hg5 -0.00030 -0.00180 -0.00003
Hg6 -0.00064 0.00064 0.00022
Hg7 0.00044 0.00099 0.00328
Au1 -0.00068 0.00025 -0.00019
Au2 -0.00034 -0.00034 0.00114
Au3 -0.00065 -0.00054 -0.00242
Au4 0.00019 0.00027 0.00024
Au5 0.00102 0.00068 -0.00033
Au6 0.00174 0.00105 0.00085
Au7 0.00055 -0.00002 0.00043
F1 0.00125 0.00553 -0.00526
F2 -0.00017 -0.00053 0.00072
F3 0.00013 -0.00285 0.00512
F4 0.00342 -0.00439 0.00352
F5 0.00044 0.00026 -0.00021
F6 0.00056 -0.00001 0.00064
F7 -0.00425 -0.00220 -0.00100
F8 0.00060 -0.00004 0.00102
F9 0.00182 -0.00408 -0.01094
F10 0.00062 -0.00123 -0.00029
F11 -0.00373 -0.00333 0.00050
F12 0.00147 0.00152 -0.00040
F13 0.00314 0.00138 -0.00490
F14 0.00076 -0.00604 -0.00366
F15 -0.00862 -0.00568 0.01662
F16 -0.00107 -0.00338 0.00534
F17 -0.00104 0.00054 0.00035
F18 -0.00052 0.00363 -0.00254
F19 -0.00023 0.00134 0.00176
F20 -0.00075 -0.00001 0.00175
F21 -0.00152 0.00358 0.00107
F22 -0.00052 -0.00051 0.00194
F23 0.00623 -0.00012 0.00716
F24 0.00128 0.00254 0.00257
F25 0.00127 -0.00294 0.00106
F26 0.00009 -0.00022 0.00063
F27 -0.00019 -0.00067 -0.00064
F28 -0.00021 -0.00083 0.00027
F29 0.00053 0.00487 0.00277
F30 -0.00320 -0.01243 -0.00390
F31 0.00122 0.00423 0.00025
F32 -0.00026 0.00066 -0.00347

K5 moved by -0.00260 -0.00472 -0.01400
K1 -0.00229 -0.00116 0.00186
K2 -0.00050 0.00148 -0.00050
K3 0.00115 -0.00049 -0.00166
K4 0.00040 0.00095 -0.00060
K5 0.00966 0.00284 0.04400
K6 -0.00449 -0.00632 -0.00343
Rb1 0.00738 -0.00074 -0.00401
Rb2 0.00061 0.00147 0.00192
Rb3 0.00002 -0.00129 0.00068
Rb4 0.00249 0.00082 -0.00390
Rb5 -0.00178 0.00040 -0.00197
Rb6 0.00015 -0.00090 0.00102
Tl1 -0.00167 -0.00307 -0.01467
Tl2 0.00105 0.00202 0.00023
Tl3 -0.00107 0.00788 -0.00641
Tl4 -0.00115 0.00858 0.00335
Tl5 -0.00101 -0.00659 -0.01840
Tl6 -0.00346 0.00608 0.00492
Hg1 0.00119 0.00136 -0.00265
Hg2 0.00108 0.00348 -0.00395
Hg3 0.00296 -0.00257 0.00674
Hg4 -0.00170 0.00129 0.00057
Hg5 0.00106 -0.00209 -0.00141
Hg6 -0.00110 0.00033 -0.00066
Hg7 0.00052 0.00146 0.00123
Au1 -0.00010 -0.00021 -0.00107
Au2 -0.00011 -0.00087 0.00105
Au3 -0.00112 -0.00072 -0.00285
Au4 -0.00006 0.00042 0.00045
Au5 0.00131 0.00066 -0.00051
Au6 0.00007 0.00094 -0.00011
Au7 0.00118 0.00107 0.00002
F1 0.00093 0.00588 -0.00206
F2 0.00002 0.00043 0.00091
F3 -0.00075 -0.00036 0.00314
F4 0.00423 -0.00185 0.00013
F5 -0.00004 0.00015 0.00049
F6 -0.00003 -0.00030 0.00105
F7 -0.00361 -0.00047 0.00466
F8 0.00045 -0.00072 0.00119
F9 0.00074 -0.00512 -0.00232
F10 -0.00038 0.00014 0.00139
F11 -0.00389 -0.00375 0.00200
F12 0.00138 0.00038 0.00179
F13 0.00329 0.00083 -0.00250
F14 0.00090 -0.00167 0.00116
F15 -0.00366 -0.00864 0.00667
F16 0.00005 0.00054 -0.00693
F17 -0.00113 0.00063 0.00085
F18 -0.00094 0.00323 -0.00042
F19 0.00029 -0.00036 0.00040
F20 0.00260 0.00032 0.00131
F21 -0.00182 0.00071 0.00239
F22 -0.00018 -0.00150 0.00209
F23 -0.00697 -0.00040 -0.00266
F24 0.00442 0.00213 -0.00402
F25 0.00157 -0.00322 0.00157
F26 0.00013 -0.00002 -0.00186
F27 0.00022 -0.00090 0.00092
F28 -0.00087 -0.00279 -0.00489
F29 -0.00875 0.00294 -0.00554
F30 -0.00126 -0.00790 0.00077
F31 0.00202 0.00580 0.00053
F32 0.00036 -0.00060 -0.00145

K6 moved by 0.01500 -0.00001 -0.00002
K1 -0.00014 0.00065 -0.00029
K2 -0.00030 -0.00020 -0.00169
K3 0.00069 -0.00041 -0.00005
K4 0.00042 0.00090 -0.00074
K5 -0.00078 -0.00212 0.00147
K6 -0.04703 -0.00156 -0.00634
Rb1 0.00619 0.00033 -0.00258
Rb2 0.00167 0.00001 0.00095
Rb3 0.00010 -0.00048 0.00035
Rb4 0.01304 -0.00050 -0.00374
Rb5 0.00406 -0.00224 -0.00184
Rb6 -0.00044 -0.00087 -0.00083
Tl1 -0.00112 -0.00318 -0.00427
Tl2 -0.00025 0.00303 -0.00127
Tl3 0.00317 0.01633 -0.01094
Tl4 -0.00132 0.00878 0.00539
Tl5 -0.00013 -0.00048 -0.00191
Tl6 -0.00547 0.01252 0.00650
Hg1 0.00095 0.00079 -0.00180
Hg2 0.00041 -0.00055 -0.00124
Hg3 0.00475 -0.00527 0.01112
Hg4 -0.00164 0.00102 0.00112
Hg5 0.00034 -0.00197 -0.00078
Hg6 -0.00092 0.00050 -0.00012
Hg7 -0.00198 0.00221 0.00601
Au1 0.00009 0.00009 -0.00379
Au2 -0.00022 -0.00074 0.00125
Au3 -0.00075 -0.00078 -0.00288
Au4 0.00007 0.00044 0.00022
Au5 0.00140 0.00058 -0.00040
Au6 0.00091 0.00112 0.00034
Au7 0.00078 0.00052 0.00047
F1 0.00428 0.00182 -0.00374
F2 -0.00008 -0.00003 0.00088
F3 -0.00139 -0.00123 0.00416
F4 0.00455 -0.00357 0.00176
F5 0.00019 0.00021 0.00007
F6 0.00016 -0.00017 0.00066
F7 -0.00373 -0.00373 0.00254
F8 0.00051 -0.00036 0.00103
F9 0.00130 -0.00432 -0.00649
F10 0.00011 -0.00056 0.00052
F11 -0.00384 -0.00364 0.00099
F12 0.00107 0.00013 0.00026
F13 0.01110 0.00252 -0.00622
F14 0.00017 -0.00369 -0.00116
F15 -0.00676 -0.00709 0.01200
F16 -0.00060 -0.00152 -0.00087
F17 -0.00105 0.00058 0.00056
F18 0.00621 0.00426 0.00000
F19 0.00003 0.00048 0.00103
F20 0.00105 0.00009 0.00141
F21 0.00205 0.00025 0.00173
F22 0.00226 -0.00255 0.00214
F23 -0.00064 -0.00021 0.00198
F24 0.00217 0.00184 -0.00019
F25 0.00141 -0.00301 0.00129
F26 0.00031 -0.00003 -0.00106
F27 0.00006 -0.00075 0.00012
F28 0.00043 -0.00187 -0.00163
F29 -0.00375 0.00387 -0.00137
F30 -0.00200 -0.01047 -0.00158
F31 0.00496 0.00531 0.00477
F32 0.00295 -0.00101 -0.00325

K6 moved by -0.01500 0.00001 0.00002
K1 -0.00018 0.00050 0.00011
K2 -0.00021 -0.00035 -0.00184
K3 0.00170 -0.00122 -0.00066
K4 0.00049 0.00094 -0.00081
K5 -0.00091 -0.00228 0.00153
K6 0.03837 -0.01190 0.00151
Rb1 0.00688 0.00071 -0.00201
Rb2 -0.00124 0.00276 -0.00205
Rb3 -0.00006 -0.00039 0.00015
Rb4 -0.00828 0.00394 -0.00190
Rb5 -0.00761 0.00135 -0.00031
Rb6 0.00086 -0.00019 0.00085
Tl1 -0.00174 -0.00293 -0.00428
Tl2 0.00663 -0.00849 0.00226
Tl3 0.00037 0.01267 -0.01501
Tl4 -0.00143 0.00886 0.00556
Tl5 -0.00002 -0.00036 -0.00197
Tl6 -0.00119 0.00279 0.01129
Hg1 0.00103 0.00077 -0.00198
Hg2 0.00030 -0.00061 -0.00146
Hg3 0.00094 0.00103 0.00598
Hg4 -0.00202 0.00141 0.00092
Hg5 0.00042 -0.00192 -0.00066
Hg6 -0.00082 0.00047 -0.00031
Hg7 0.00300 0.00023 -0.00149
Au1 -0.00087 -0.00004 0.00251
Au2 -0.00022 -0.00047 0.00094
Au3 -0.00102 -0.00048 -0.00239
Au4 0.00006 0.00025 0.00048
Au5 0.00092 0.00076 -0.00044
Au6 0.00089 0.00087 0.00038
Au7 0.00096 0.00054 -0.00002
F1 -0.00208 0.00969 -0.00362
F2 -0.00007 -0.00007 0.00074
F3 0.00078 -0.00199 0.00409
F4 0.00309 -0.00266 0.00192
F5 0.00020 0.00019 0.00019
F6 0.00029 -0.00037 0.00087
F7 -0.00408 0.00105 0.00111
F8 0.00054 -0.00040 0.00117
F9 0.00127 -0.00486 -0.00679
F10 0.00013 -0.00052 0.00057
F11 -0.00378 -0.00344 0.00151
F12 0.00178 0.00179 0.00115
F13 -0.00411 -0.00007 -0.00163
F14 0.00149 -0.00403 -0.00135
F15 -0.00560 -0.00685 0.01147
F16 -0.00044 -0.00134 -0.00066
F17 -0.00111 0.00059 0.00064
F18 -0.00818 0.00263 -0.00339
F19 0.00003 0.00050 0.00111
F20 0.00097 0.00013 0.00137
F21 -0.00544 0.00399 0.00176
F22 -0.00334 0.00036 0.00205
F23 -0.00059 -0.00019 0.00195
F24 0.00354 0.00282 -0.00128
F25 0.00144 -0.00315 0.00134
F26 -0.00008 -0.00020 -0.00017
F27 -0.00002 -0.00083 0.00016
F28 -0.00152 -0.00177 -0.00298
F29 -0.00412 0.00380 -0.00118
F30 -0.00246 -0.00986 -0.00155
F31 -0.00166 0.00480 -0.00375
F32 -0.00287 0.00109 -0.00170

K6 moved by 0.00117 0.01495 -0.00002
K1 -0.00001 0.00096 -0.00120
K2 -0.00027 -0.00003 -0.00175
K3 0.00124 0.00197 0.00215
K4 0.00043 0.00086 -0.00082
K5 -0.00094 -0.00128 0.00094
K6 -0.00262 -0.05320 0.00398
Rb1 0.00607 0.00378 -0.00150
Rb2 -0.00084 0.00068 -0.00289
Rb3 0.00004 -0.00068 -0.00001
Rb4 0.00203 -0.00026 -0.00163
Rb5 -0.00322 -0.00060 0.00128
Rb6 -0.00002 -0.00220 -0.00001
Tl1 -0.00149 0.00064 -0.00327
Tl2 0.00901 0.00860 -0.00773
Tl3 0.00309 0.01468 -0.01010
Tl4 -0.00182 0.00956 0.00693
Tl5 -0.00001 -0.00009 -0.00296
Tl6 0.00131 0.01827 0.00086
Hg1 0.00094 0.00072 -0.00136
Hg2 0.00036 -0.00058 -0.00140
Hg3 -0.00016 -0.00195 0.00434
Hg4 -0.00153 0.00084 0.00120
Hg5 0.00036 -0.00179 -0.00124
Hg6 -0.00077 0.00086 -0.00030
Hg7 0.00228 -0.00202 0.00565
Au1 -0.00058 -0.00093 -0.00162
Au2 -0.00042 -0.00047 0.00118
Au3 -0.00115 -0.00074 -0.00263
Au4 0.00010 0.00015 0.00035
Au5 0.00134 0.00093 -0.00105
Au6 0.00071 0.00108 0.00039
Au7 0.00098 0.00063 0.00007
F1 -0.00383 0.01769 -0.00256
F2 -0.00003 -0.00003 0.00149
F3 -0.00079 -0.00035 0.00392
F4 0.00372 -0.00364 0.00097
F5 0.00016 0.00026 0.00016
F6 0.00014 -0.00064 0.00192
F7 -0.00599 -0.00588 0.00323
F8 0.00055 -0.00068 0.00119
F9 0.00172 -0.00586 -0.00829
F10 0.00007 -0.00052 0.00089
F11 -0.00392 -0.00317 -0.00002
F12 -0.00012 -0.00134 0.00001
F13 0.00680 0.00388 -0.00443
F14 0.00117 -0.00587 -0.00154
F15 -0.00622 -0.00764 0.01122
F16 -0.00060 -0.00176 -0.00092
F17 -0.00123 0.00050 0.00071
F18 -0.00088 0.00731 -0.00189
F19 0.00001 0.00061 0.00110
F20 0.00128 0.00000 0.00194
F21 -0.00500 0.00993 0.00186
F22 -0.00015 0.00172 0.00247
F23 -0.00076 -0.00051 0.00240
F24 0.00199 0.00104 0.00022
F25 0.00152 -0.00307 0.00129
F26 0.00021 0.00016 -0.00091
F27 0.00023 -0.00116 -0.00061
F28 -0.00056 -0.00160 0.00067
F29 -0.00321 0.00129 -0.00030
F30 -0.00249 -0.01269 -0.00186
F31 0.00316 0.00815 0.00340
F32 -0.00137 0.00552 -0.00353

K6 moved by -0.00117 -0.01495 0.00002
K1 -0.00030 0.00019 0.00102
K2 -0.00024 -0.00053 -0.00178
K3 0.00114 -0.00363 -0.00289
K4 0.00048 0.00097 -0.00073
K5 -0.00075 -0.00312 0.00206
K6 -0.00625 0.04026 -0.00911
Rb1 0.00699 -0.00272 -0.00307
Rb2 0.00129 0.00213 0.00178
Rb3 0.00000 -0.00019 0.00051
Rb4 0.00282 0.00351 -0.00408
Rb5 -0.00032 -0.00017 -0.00340
Rb6 0.00043 0.00113 0.00002
Tl1 -0.00134 -0.00677 -0.00528
Tl2 -0.00282 -0.01416 0.00886
Tl3 0.00048 0.01429 -0.01585
Tl4 -0.00093 0.00807 0.00401
Tl5 -0.00014 -0.00074 -0.00092
Tl6 -0.00783 -0.00284 0.01678
Hg1 0.00104 0.00085 -0.00243
Hg2 0.00035 -0.00058 -0.00130
Hg3 0.00583 -0.00235 0.01276
Hg4 -0.00213 0.00159 0.00084
Hg5 0.00041 -0.00210 -0.00020
Hg6 -0.00097 0.00011 -0.00014
Hg7 -0.00131 0.00448 -0.00108
Au1 -0.00020 0.00097 0.00039
Au2 -0.00002 -0.00074 0.00101
Au3 -0.00062 -0.00053 -0.00264
Au4 0.00002 0.00054 0.00033
Au5 0.00099 0.00041 0.00020
Au6 0.00108 0.00092 0.00034
Au7 0.00076 0.00042 0.00039
F1 0.00557 -0.00528 -0.00502
F2 -0.00012 -0.00007 0.00012
F3 0.00017 -0.00287 0.00435
F4 0.00391 -0.00258 0.00269
F5 0.00023 0.00015 0.00011
F6 0.00030 0.00010 -0.00040
F7 -0.00189 0.00322 0.00045
F8 0.00050 -0.00008 0.00101
F9 0.00084 -0.00333 -0.00497
F10 0.00017 -0.00056 0.00021
F11 -0.00370 -0.00392 0.00253
F12 0.00299 0.00326 0.00140
F13 -0.00026 -0.00166 -0.00307
F14 0.00050 -0.00183 -0.00096
F15 -0.00614 -0.00628 0.01225
F16 -0.00044 -0.00110 -0.00061
F17 -0.00094 0.00067 0.00050
F18 -0.00054 -0.00044 -0.00107
F19 0.00006 0.00038 0.00105
F20 0.00074 0.00023 0.00083
F21 0.00195 -0.00666 0.00179
F22 -0.00068 -0.00386 0.00164
F23 -0.00047 0.00012 0.00152
F24 0.00373 0.00361 -0.00169
F25 0.00132 -0.00310 0.00134
F26 0.00001 -0.00039 -0.00031
F27 -0.00020 -0.00041 0.00090
F28 -0.00052 -0.00204 -0.00531
F29 -0.00467 0.00639 -0.00226
F30 -0.00197 -0.00763 -0.00126
F31 0.00011 0.00187 -0.00255
F32 0.00151 -0.00556 -0.00158

K6 moved by 0.00260 0.00472 0.01400
K1 -0.00026 0.00023 0.00087
K2 -0.00042 0.00033 -0.00045
K3 0.00142 0.00184 -0.00039
K4 0.00037 0.00089 0.00042
K5 -0.00079 -0.00188 0.00205
K6 -0.01419 -0.01417 -0.04484
Rb1 0.00621 0.00226 -0.00333
Rb2 0.00204 -0.00172 0.00086
Rb3 0.00016 -0.00092 0.00183
Rb4 0.00326 0.00256 -0.00650
Rb5 -0.00272 0.00113 -0.00263
Rb6 -0.00127 -0.00064 0.00405
Tl1 -0.00137 -0.00257 -0.00581
Tl2 0.00263 -0.00622 -0.00424
Tl3 0.00531 0.02093 -0.00619
Tl4 -0.00135 0.00906 0.00570
Tl5 0.00004 -0.00061 0.00016
Tl6 -0.00361 0.00662 0.00226
Hg1 0.00093 0.00092 -0.00095
Hg2 0.00025 0.00004 0.00093
Hg3 0.00345 -0.00596 0.00764
Hg4 -0.00176 0.00155 0.00177
Hg5 0.00025 -0.00267 0.00059
Hg6 -0.00090 0.00031 0.00037
Hg7 0.00341 0.00000 0.01324
Au1 -0.00139 -0.00081 0.00111
Au2 -0.00018 -0.00076 0.00138
Au3 -0.00101 -0.00068 -0.00306
Au4 0.00024 -0.00004 0.00044
Au5 0.00128 0.00072 -0.00051
Au6 0.00097 0.00104 0.00060
Au7 0.00072 0.00058 0.00058
F1 0.00147 0.00612 -0.00024
F2 -0.00027 0.00108 -0.00116
F3 -0.00127 -0.00121 0.00265
F4 0.00439 -0.00523 0.00059
F5 0.00033 -0.00020 -0.00090
F6 0.00035 0.00063 -0.00114
F7 -0.00463 -0.00507 0.00691
F8 0.00034 -0.00044 0.00038
F9 0.00143 -0.00544 -0.00583
F10 0.00021 -0.00011 -0.00011
F11 -0.00419 -0.00405 0.00000
F12 0.00156 0.00053 0.00262
F13 0.00058 0.00168 0.00014
F14 0.00066 -0.00367 0.00049
F15 -0.00681 -0.00853 0.01187
F16 -0.00125 -0.00242 -0.00291
F17 -0.00096 0.00083 -0.00008
F18 0.00472 0.00588 0.00218
F19 0.00072 -0.00055 -0.00054
F20 0.00045 -0.00017 0.00034
F21 -0.00199 0.00398 0.00492
F22 -0.00048 0.00103 0.00533
F23 -0.00017 -0.00048 0.00085
F24 0.00284 0.00285 -0.00060
F25 0.00135 -0.00307 0.00094
F26 0.00012 -0.00013 -0.00316
F27 0.00007 -0.00088 -0.00026
F28 0.00031 0.00061 -0.00265
F29 -0.00416 0.00381 -0.00076
F30 -0.00215 -0.01022 -0.00016
F31 0.00628 0.00634 0.01225
F32 -0.00157 0.00516 0.00011

K6 moved by -0.00260 -0.00472 -0.01400
K1 -0.00006 0.00092 -0.00106
K2 -0.00010 -0.00088 -0.00307
K3 0.00095 -0.00350 -0.00032
K4 0.00054 0.00094 -0.00196
K5 -0.00090 -0.00252 0.00095
K6 0.00485 0.00107 0.03934
Rb1 0.00685 -0.00121 -0.00127
Rb2 -0.00157 0.00447 -0.00198
Rb3 -0.00011 0.00004 -0.00132
Rb4 0.00163 0.00073 0.00074
Rb5 -0.00084 -0.00193 0.00056
Rb6 0.00165 -0.00043 -0.00397
Tl1 -0.00147 -0.00354 -0.00274
Tl2 0.00368 0.00083 0.00516
Tl3 -0.00168 0.00813 -0.01971
Tl4 -0.00140 0.00857 0.00525
Tl5 -0.00019 -0.00023 -0.00404
Tl6 -0.00304 0.00860 0.01555
Hg1 0.00105 0.00065 -0.00283
Hg2 0.00045 -0.00119 -0.00363
Hg3 0.00224 0.00168 0.00952
Hg4 -0.00191 0.00088 0.00027
Hg5 0.00052 -0.00123 -0.00202
Hg6 -0.00085 0.00066 -0.00080
Hg7 -0.00250 0.00246 -0.00891
Au1 0.00062 0.00087 -0.00235
Au2 -0.00026 -0.00045 0.00081
Au3 -0.00076 -0.00058 -0.00221
Au4 -0.00012 0.00073 0.00025
Au5 0.00105 0.00062 -0.00033
Au6 0.00083 0.00095 0.00012
Au7 0.00102 0.00047 -0.00014
F1 0.00074 0.00525 -0.00709
F2 0.00012 -0.00117 0.00277
F3 0.00065 -0.00200 0.00561
F4 0.00325 -0.00103 0.00307
F5 0.00006 0.00060 0.00117
F6 0.00010 -0.00117 0.00266
F7 -0.00322 0.00240 -0.00320
F8 0.00070 -0.00032 0.00181
F9 0.00113 -0.00375 -0.00746
F10 0.00003 -0.00097 0.00121
F11 -0.00342 -0.00303 0.00250
F12 0.00130 0.00137 -0.00122
F13 0.00590 0.00056 -0.00757
F14 0.00100 -0.00404 -0.00301
F15 -0.00556 -0.00541 0.01162
F16 0.00021 -0.00045 0.00137
F17 -0.00120 0.00034 0.00128
F18 -0.00667 0.00104 -0.00550
F19 -0.00065 0.00153 0.00267
F20 0.00157 0.00039 0.00243
F21 -0.00137 0.00035 -0.00143
F22 -0.00024 -0.00308 -0.00127
F23 -0.00105 0.00008 0.00308
F24 0.00286 0.00180 -0.00085
F25 0.00149 -0.00309 0.00169
F26 0.00011 -0.00010 0.00192
F27 -0.00004 -0.00069 0.00055
F28 -0.00138 -0.00421 -0.00195
F29 -0.00371 0.00386 -0.00178
F30 -0.00231 -0.01012 -0.00297
F31 -0.00242 0.00402 -0.01025
F32 0.00183 -0.00553 -0.00570

Rb1 moved by 0.01500 -0.00001 -0.00002
K1 -0.00065 0.00063 -0.00006
K2 -0.00056 -0.00027 -0.00131
K3 0.00115 -0.00042 -0.00057
K4 0.00042 0.00091 -0.00080
K5 0.00213 -0.00310 0.00036
K6 -0.00482 -0.00701 -0.00281
Rb1 -0.03023 0.00255 -0.00308
Rb2 0.00064 0.00133 -0.00058
Rb3 0.00006 -0.00041 0.00012
Rb4 0.00463 0.00476 -0.00187
Rb5 -0.00168 -0.00047 -0.00088
Rb6 -0.00030 -0.00048 -0.00008
Tl1 0.01163 -0.00580 -0.00220
Tl2 -0.00152 0.00067 -0.00013
Tl3 0.00928 0.01398 -0.01201
Tl4 -0.00134 0.00885 0.00576
Tl5 0.00007 -0.00047 -0.00226
Tl6 0.00006 0.00440 0.00024
Hg1 0.00101 0.00081 -0.00194
Hg2 0.00036 -0.00058 -0.00177
Hg3 0.00244 -0.00115 0.01037
Hg4 -0.00181 0.00118 0.00099
Hg5 0.00037 -0.00197 -0.00081
Hg6 -0.00086 0.00049 -0.00022
Hg7 0.00039 0.00126 0.00243
Au1 -0.00036 -0.00002 -0.00059
Au2 -0.00025 -0.00062 0.00112
Au3 -0.00109 -0.00064 -0.00275
Au4 0.00001 0.00039 0.00040
Au5 0.00129 0.00078 -0.00068
Au6 0.00086 0.00102 0.00040
Au7 0.00094 0.00055 0.00022
F1 0.00279 0.00521 -0.00443
F2 -0.00004 -0.00007 0.00086
F3 -0.00037 -0.00249 0.00454
F4 0.00672 -0.00683 0.00856
F5 0.00019 0.00022 0.00010
F6 0.00017 -0.00024 0.00104
F7 0.00077 -0.00408 0.00352
F8 0.00053 -0.00043 0.00114
F9 0.00127 -0.00452 -0.00731
F10 0.00009 -0.00054 0.00063
F11 -0.00376 -0.00352 0.00124
F12 0.00265 0.00161 0.00066
F13 0.00282 0.00146 -0.00369
F14 -0.00191 -0.00481 -0.00378
F15 -0.00856 -0.00821 0.01237
F16 -0.00108 -0.00119 -0.00003
F17 -0.00109 0.00057 0.00062
F18 -0.00061 0.00337 -0.00176
F19 0.00010 0.00051 0.00132
F20 0.00089 0.00010 0.00140
F21 -0.00238 0.00218 0.00218
F22 -0.00010 -0.00107 0.00202
F23 -0.00064 -0.00013 0.00252
F24 0.00489 0.00417 -0.00090
F25 0.00143 -0.00307 0.00133
F26 -0.00002 0.00007 -0.00090
F27 -0.00003 -0.00081 0.00018
F28 -0.00039 -0.00234 -0.00261
F29 0.00216 0.00656 0.00255
F30 0.00030 -0.00835 -0.00586
F31 0.00094 0.00553 0.00002
F32 0.00002 0.00002 -0.00248

Rb1 moved by -0.01500 0.00001 0.00002
K1 0.00033 0.00052 -0.00013
K2 0.00004 -0.00028 -0.00223
K3 0.00122 -0.00122 -0.00014
K4 0.00048 0.00092 -0.00075
K5 -0.00382 -0.00128 0.00268
K6 -0.00414 -0.00613 -0.00255
Rb1 0.04297 -0.00152 -0.00142
Rb2 -0.00019 0.00144 -0.00053
Rb3 -0.00001 -0.00047 0.00039
Rb4 0.00022 -0.00150 -0.00385
Rb5 -0.00187 -0.00034 -0.00122
Rb6 0.00071 -0.00057 0.00011
Tl1 -0.01465 -0.00013 -0.00649
Tl2 0.00777 -0.00621 0.00112
Tl3 -0.00578 0.01499 -0.01388
Tl4 -0.00140 0.00879 0.00518
Tl5 -0.00022 -0.00037 -0.00162
Tl6 -0.00672 0.01088 0.01746
Hg1 0.00097 0.00076 -0.00184
Hg2 0.00035 -0.00058 -0.00093
Hg3 0.00328 -0.00314 0.00677
Hg4 -0.00185 0.00125 0.00105
Hg5 0.00040 -0.00192 -0.00063
Hg6 -0.00088 0.00048 -0.00021
Hg7 0.00058 0.00120 0.00207
Au1 -0.00042 0.00006 -0.00066
Au2 -0.00019 -0.00059 0.00107
Au3 -0.00069 -0.00062 -0.00253
Au4 0.00011 0.00030 0.00029
Au5 0.00104 0.00055 -0.00015
Au6 0.00094 0.00098 0.00033
Au7 0.00079 0.00050 0.00023
F1 -0.00061 0.00625 -0.00288
F2 -0.00011 -0.00002 0.00075
F3 -0.00025 -0.00071 0.00372
F4 0.00095 0.00047 -0.00473
F5 0.00021 0.00019 0.00017
F6 0.00028 -0.00031 0.00048
F7 -0.00815 0.00106 0.00000
F8 0.00051 -0.00033 0.00106
F9 0.00130 -0.00467 -0.00595
F10 0.00015 -0.00054 0.00047
F11 -0.00385 -0.00357 0.00126
F12 0.00019 0.00031 0.00075
F13 0.00361 0.00074 -0.00369
F14 0.00353 -0.00289 0.00129
F15 -0.00405 -0.00580 0.01122
F16 0.00004 -0.00166 -0.00151
F17 -0.00108 0.00060 0.00058
F18 -0.00086 0.00349 -0.00120
F19 -0.00003 0.00047 0.00082
F20 0.00114 0.00013 0.00138
F21 -0.00095 0.00211 0.00128
F22 -0.00061 -0.00095 0.00201
F23 -0.00060 -0.00027 0.00140
F24 0.00079 0.00052 -0.00056
F25 0.00141 -0.00309 0.00130
F26 0.00026 -0.00030 -0.00033
F27 0.00006 -0.00076 0.00010
F28 -0.00069 -0.00129 -0.00201
F29 -0.00977 0.00145 -0.00492
F30 -0.00457 -0.01188 0.00244
F31 0.00232 0.00450 0.00076
F32 0.00008 0.00004 -0.00244

Rb1 moved by 0.00117 0.01495 -0.00002
K1 -0.00010 0.00122 0.00220
K2 -0.00020 -0.00138 -0.00226
K3 0.00186 0.00003 -0.00247
K4 0.00051 0.00106 -0.00108
K5 -0.00118 -0.00413 0.00348
K6 -0.00468 -0.00335 -0.00191
Rb1 0.00537 -0.04282 -0.00281
Rb2 0.00003 0.00370 -0.00008
Rb3 -0.00005 0.00010 0.00007
Rb4 0.00527 0.00576 -0.00153
Rb5 -0.00213 0.00122 -0.00184
Rb6 0.00027 0.00189 -0.00086
Tl1 -0.00359 -0.00489 -0.00800
Tl2 0.00677 0.01622 0.00144
Tl3 -0.00115 0.01637 -0.01714
Tl4 -0.00108 0.00849 0.00387
Tl5 -0.00004 -0.00055 -0.00069
Tl6 -0.00598 0.00229 0.01462
Hg1 0.00096 0.00092 -0.00226
Hg2 0.00021 -0.00114 -0.00191
Hg3 0.00462 -0.00195 0.01214
Hg4 -0.00188 0.00132 0.00082
Hg5 0.00037 -0.00189 -0.00040
Hg6 -0.00095 0.00034 -0.00030
Hg7 0.00023 0.00190 0.00224
Au1 -0.00036 0.00023 -0.00034
Au2 -0.00007 -0.00078 0.00107
Au3 -0.00080 -0.00055 -0.00271
Au4 0.00005 0.00040 0.00043
Au5 0.00109 0.00052 -0.00005
Au6 0.00099 0.00101 0.00043
Au7 0.00080 0.00042 0.00031
F1 0.00092 0.01371 -0.00133
F2 -0.00011 -0.00056 0.00043
F3 -0.00026 -0.00302 0.00468
F4 0.00129 0.00305 -0.00593
F5 0.00022 0.00024 0.00033
F6 0.00049 -0.00036 -0.00054
F7 -0.00617 0.00303 -0.00070
F8 0.00056 -0.00026 0.00121
F9 0.00098 -0.00465 -0.00425
F10 0.00011 -0.00067 0.00035
F11 -0.00383 -0.00390 0.00178
F12 0.00182 -0.00132 0.00182
F13 0.00322 0.00050 -0.00485
F14 0.00003 -0.00086 -0.00174
F15 -0.00596 -0.00434 0.01170
F16 -0.00001 -0.00004 0.00062
F17 -0.00098 0.00056 0.00069
F18 -0.00085 0.00228 -0.00209
F19 -0.00020 0.00068 0.00172
F20 0.00058 0.00029 0.00048
F21 -0.00328 0.00016 0.00270
F22 0.00059 -0.00499 0.00242
F23 -0.00039 0.00051 0.00110
F24 0.00383 0.00105 -0.00169
F25 0.00137 -0.00312 0.00143
F26 0.00008 -0.00070 0.00050
F27 -0.00004 -0.00067 0.00078
F28 -0.00124 -0.00429 -0.00412
F29 0.00024 0.00861 0.00153
F30 -0.00067 -0.00454 -0.00213
F31 0.00223 0.00257 0.00063
F32 0.00024 -0.00088 -0.00200

Rb1 moved by -0.00117 -0.01495 0.00002
K1 -0.00022 -0.00007 -0.00237
K2 -0.00031 0.00082 -0.00128
K3 0.00052 -0.00167 0.00174
K4 0.00040 0.00078 -0.00047
K5 -0.00050 -0.00030 -0.00048
K6 -0.00426 -0.00981 -0.00347
Rb1 0.00710 0.04361 -0.00177
Rb2 0.00041 -0.00092 -0.00103
Rb3 0.00009 -0.00097 0.00043
Rb4 -0.00050 -0.00246 -0.00419
Rb5 -0.00142 -0.00203 -0.00028
Rb6 0.00013 -0.00294 0.00091
Tl1 0.00074 -0.00130 -0.00057
Tl2 -0.00040 -0.02137 -0.00042
Tl3 0.00473 0.01272 -0.00880
Tl4 -0.00167 0.00914 0.00707
Tl5 -0.00011 -0.00029 -0.00319
Tl6 -0.00064 0.01306 0.00319
Hg1 0.00101 0.00065 -0.00153
Hg2 0.00049 -0.00001 -0.00080
Hg3 0.00106 -0.00232 0.00497
Hg4 -0.00179 0.00111 0.00121
Hg5 0.00040 -0.00200 -0.00103
Hg6 -0.00079 0.00063 -0.00013
Hg7 0.00074 0.00055 0.00226
Au1 -0.00042 -0.00019 -0.00093
Au2 -0.00038 -0.00043 0.00112
Au3 -0.00097 -0.00071 -0.00256
Au4 0.00007 0.00029 0.00026
Au5 0.00124 0.00081 -0.00079
Au6 0.00081 0.00098 0.00030
Au7 0.00093 0.00063 0.00014
F1 0.00129 -0.00268 -0.00643
F2 -0.00004 0.00047 0.00117
F3 -0.00035 -0.00021 0.00357
F4 0.00652 -0.00937 0.00991
F5 0.00017 0.00016 -0.00007
F6 -0.00004 -0.00018 0.00205
F7 -0.00153 -0.00581 0.00429
F8 0.00049 -0.00050 0.00098
F9 0.00159 -0.00453 -0.00902
F10 0.00013 -0.00041 0.00075
F11 -0.00378 -0.00318 0.00073
F12 0.00104 0.00335 -0.00045
F13 0.00321 0.00170 -0.00253
F14 0.00161 -0.00686 -0.00079
F15 -0.00650 -0.00964 0.01183
F16 -0.00102 -0.00282 -0.00214
F17 -0.00119 0.00061 0.00051
F18 -0.00062 0.00457 -0.00086
F19 0.00026 0.00030 0.00042
F20 0.00144 -0.00006 0.00229
F21 -0.00009 0.00414 0.00078
F22 -0.00129 0.00295 0.00162
F23 -0.00084 -0.00091 0.00283
F24 0.00185 0.00376 0.00028
F25 0.00147 -0.00304 0.00120
F26 0.00015 0.00046 -0.00173
F27 0.00007 -0.00090 -0.00049
F28 0.00016 0.00065 -0.00051
F29 -0.00777 -0.00059 -0.00387
F30 -0.00375 -0.01579 -0.00106
F31 0.00099 0.00744 0.00014
F32 -0.00014 0.00094 -0.00291

Rb1 moved by 0.00260 0.00472 0.01400
K1 -0.00010 0.00224 0.00227
K2 0.00009 -0.00052 0.00205
K3 0.00097 -0.00184 -0.00028
K4 0.00039 0.00066 0.00018
K5 -0.00157 -0.00110 0.00325
K6 -0.00486 -0.00487 -0.00368
Rb1 -0.00044 -0.01292 -0.04432
Rb2 0.00026 0.00199 -0.00089
Rb3 0.00013 -0.00077 0.00123
Rb4 0.00427 0.00420 -0.00504
Rb5 -0.00180 -0.00017 -0.00164
Rb6 -0.00014 -0.00150 0.00027
Tl1 0.00128 -0.00724 -0.00847
Tl2 0.00305 0.00594 -0.00707
Tl3 0.00687 0.00923 -0.01242
Tl4 -0.00118 0.00833 0.00584
Tl5 0.00001 0.00014 0.00104
Tl6 -0.01012 0.01158 0.01616
Hg1 0.00098 0.00051 -0.00124
Hg2 0.00034 -0.00045 0.00161
Hg3 0.00476 0.00006 0.01384
Hg4 -0.00215 0.00166 0.00181
Hg5 0.00023 -0.00255 0.00062
Hg6 -0.00090 0.00004 0.00051
Hg7 0.00030 0.00164 0.00239
Au1 -0.00055 0.00040 -0.00067
Au2 -0.00014 -0.00061 0.00106
Au3 -0.00059 -0.00056 -0.00249
Au4 0.00010 0.00029 0.00042
Au5 0.00108 0.00044 -0.00010
Au6 0.00132 0.00098 0.00042
Au7 0.00057 0.00044 0.00033
F1 0.00148 0.01346 0.00099
F2 -0.00028 0.00044 -0.00083
F3 -0.00046 -0.00123 0.00432
F4 0.00658 -0.00826 0.01418
F5 0.00032 -0.00006 -0.00133
F6 0.00054 -0.00018 -0.00105
F7 -0.00444 -0.00047 0.00505
F8 0.00036 0.00003 0.00044
F9 0.00130 -0.00444 -0.00590
F10 0.00028 -0.00040 -0.00023
F11 -0.00380 -0.00366 0.00101
F12 0.00247 0.00273 0.00413
F13 0.00322 0.00072 -0.00378
F14 -0.00214 -0.00370 -0.00279
F15 -0.00631 -0.00580 0.01414
F16 -0.00175 -0.00159 -0.00362
F17 -0.00085 0.00084 -0.00009
F18 -0.00078 0.00234 -0.00175
F19 0.00072 0.00032 -0.00044
F20 -0.00013 -0.00065 -0.00064
F21 -0.00266 0.00177 0.00334
F22 -0.00007 -0.00213 0.00317
F23 0.00071 -0.00063 -0.00095
F24 0.00338 0.00009 0.00147
F25 0.00128 -0.00297 0.00089
F26 0.00007 0.00093 -0.00223
F27 -0.00010 -0.00045 -0.00014
F28 -0.00086 -0.00300 -0.00280
F29 0.00013 0.00604 0.00516
F30 -0.00262 -0.01188 0.00295
F31 0.00179 0.00627 0.00260
F32 0.00017 -0.00011 -0.00223

Rb1 moved by -0.00260 -0.00472 -0.01400
K1 -0.00021 -0.00106 -0.00244
K2 -0.00059 -0.00005 -0.00555
K3 0.00141 0.00021 -0.00042
K4 0.00052 0.00117 -0.00173
K5 -0.00011 -0.00330 -0.00027
K6 -0.00409 -0.00828 -0.00167
Rb1 0.01268 0.01470 0.03990
Rb2 0.00019 0.00079 -0.00023
Rb3 -0.00009 -0.00011 -0.00074
Rb4 0.00056 -0.00089 -0.00063
Rb5 -0.00175 -0.00065 -0.00046
Rb6 0.00055 0.00044 -0.00025
Tl1 -0.00411 0.00113 -0.00003
Tl2 0.00321 -0.01143 0.00800
Tl3 -0.00327 0.01978 -0.01357
Tl4 -0.00157 0.00932 0.00512
Tl5 -0.00017 -0.00097 -0.00492
Tl6 0.00363 0.00370 0.00160
Hg1 0.00100 0.00106 -0.00254
Hg2 0.00036 -0.00071 -0.00431
Hg3 0.00090 -0.00438 0.00322
Hg4 -0.00151 0.00077 0.00023
Hg5 0.00053 -0.00133 -0.00206
Hg6 -0.00084 0.00093 -0.00095
Hg7 0.00067 0.00081 0.00211
Au1 -0.00023 -0.00035 -0.00058
Au2 -0.00031 -0.00059 0.00112
Au3 -0.00118 -0.00070 -0.00279
Au4 0.00002 0.00040 0.00027
Au5 0.00125 0.00090 -0.00075
Au6 0.00048 0.00101 0.00031
Au7 0.00117 0.00062 0.00012
F1 0.00073 -0.00271 -0.00886
F2 0.00013 -0.00054 0.00245
F3 -0.00016 -0.00200 0.00395
F4 0.00134 0.00157 -0.01001
F5 0.00007 0.00047 0.00159
F6 -0.00009 -0.00037 0.00258
F7 -0.00340 -0.00223 -0.00144
F8 0.00069 -0.00079 0.00176
F9 0.00127 -0.00475 -0.00741
F10 -0.00004 -0.00068 0.00133
F11 -0.00382 -0.00343 0.00149
F12 0.00039 -0.00079 -0.00273
F13 0.00321 0.00149 -0.00363
F14 0.00379 -0.00403 0.00023
F15 -0.00610 -0.00816 0.00937
F16 0.00071 -0.00126 0.00211
F17 -0.00132 0.00033 0.00130
F18 -0.00068 0.00453 -0.00121
F19 -0.00065 0.00067 0.00259
F20 0.00214 0.00087 0.00341
F21 -0.00068 0.00254 0.00013
F22 -0.00064 0.00012 0.00087
F23 -0.00192 0.00023 0.00486
F24 0.00230 0.00467 -0.00286
F25 0.00156 -0.00320 0.00174
F26 0.00016 -0.00116 0.00101
F27 0.00013 -0.00112 0.00042
F28 -0.00022 -0.00063 -0.00181
F29 -0.00770 0.00195 -0.00757
F30 -0.00169 -0.00838 -0.00626
F31 0.00145 0.00374 -0.00182
F32 -0.00008 0.00018 -0.00269

Rb2 moved by 0.01500 -0.00001 -0.00002
K1 0.00341 0.00007 0.00070
K2 -0.00015 -0.00038 -0.00189
K3 0.00143 -0.00070 -0.00015
K4 0.00054 0.00088 -0.00095
K5 -0.00275 -0.00203 0.00140
K6 -0.00302 -0.00774 -0.00063
Rb1 0.00694 0.00029 -0.00226
Rb2 -0.04434 0.00585 -0.00320
Rb3 -0.00078 0.00013 0.00146
Rb4 0.00188 0.00341 -0.00382
Rb5 -0.00279 -0.00049 -0.00192
Rb6 0.00553 -0.00176 -0.00058
Tl1 -0.00260 -0.00245 -0.00390
Tl2 0.02487 -0.00201 0.00263
Tl3 -0.00200 0.01374 -0.01453
Tl4 -0.00139 0.00882 0.00553
Tl5 -0.00093 -0.00095 -0.00112
Tl6 -0.00335 0.00759 0.00921
Hg1 0.00099 0.00078 -0.00188
Hg2 0.00029 -0.00062 -0.00134
Hg3 0.00289 -0.00206 0.00858
Hg4 -0.00182 0.00121 0.00099
Hg5 0.00047 -0.00192 -0.00087
Hg6 -0.00089 0.00045 -0.00016
Hg7 0.00064 0.00118 0.00235
Au1 -0.00042 0.00004 -0.00061
Au2 -0.00023 -0.00060 0.00108
Au3 -0.00088 -0.00063 -0.00262
Au4 0.00008 0.00034 0.00035
Au5 0.00115 0.00066 -0.00041
Au6 0.00093 0.00103 0.00033
Au7 0.00085 0.00044 0.00030
F1 0.00091 0.00584 -0.00375
F2 -0.00096 -0.00015 0.00094
F3 0.00416 0.00077 0.00563
F4 0.00324 -0.00258 0.00197
F5 0.00021 0.00021 0.00020
F6 0.00232 -0.00024 0.00087
F7 -0.00377 -0.00112 0.00138
F8 0.00060 -0.00040 0.00101
F9 0.00141 -0.00454 -0.00679
F10 0.00035 -0.00061 0.00061
F11 -0.00384 -0.00354 0.00125
F12 0.00090 0.00169 0.00178
F13 0.00346 0.00113 -0.00379
F14 0.00088 -0.00416 -0.00133
F15 -0.00596 -0.00725 0.01180
F16 -0.00035 -0.00155 -0.00085
F17 -0.00115 0.00062 0.00053
F18 -0.00098 0.00331 -0.00129
F19 -0.00018 0.00046 0.00110
F20 0.00123 -0.00002 0.00186
F21 -0.00093 0.00131 0.00251
F22 -0.00121 0.00171 0.00090
F23 -0.00061 0.00004 0.00179
F24 0.00498 -0.00277 0.00038
F25 0.00141 -0.00308 0.00132
F26 0.00060 0.00054 -0.00032
F27 0.00001 -0.00078 0.00009
F28 0.01005 -0.00227 -0.00790
F29 -0.00531 0.00165 -0.00203
F30 -0.00215 -0.01018 -0.00160
F31 0.00610 0.00328 0.00253
F32 0.00004 0.00013 -0.00287

Rb2 moved by -0.01500 0.00001 0.00002
K1 -0.00374 0.00105 -0.00084
K2 -0.00036 -0.00018 -0.00163
K3 0.00095 -0.00094 -0.00058
K4 0.00036 0.00096 -0.00060
K5 0.00107 -0.00233 0.00160
K6 -0.00593 -0.00539 -0.00476
Rb1 0.00612 0.00074 -0.00233
Rb2 0.04586 -0.00287 0.00227
Rb3 0.00080 -0.00102 -0.00098
Rb4 0.00293 -0.00009 -0.00189
Rb5 -0.00077 -0.00032 -0.00018
Rb6 -0.00514 0.00078 0.00065
Tl1 -0.00024 -0.00367 -0.00465
Tl2 -0.01863 -0.00364 -0.00184
Tl3 0.00561 0.01522 -0.01142
Tl4 -0.00136 0.00882 0.00542
Tl5 0.00079 0.00014 -0.00280
Tl6 -0.00326 0.00771 0.00858
Hg1 0.00099 0.00079 -0.00191
Hg2 0.00041 -0.00053 -0.00136
Hg3 0.00280 -0.00221 0.00854
Hg4 -0.00184 0.00122 0.00105
Hg5 0.00030 -0.00198 -0.00056
Hg6 -0.00086 0.00052 -0.00028
Hg7 0.00033 0.00128 0.00215
Au1 -0.00036 0.00000 -0.00065
Au2 -0.00021 -0.00061 0.00111
Au3 -0.00089 -0.00063 -0.00265
Au4 0.00004 0.00035 0.00034
Au5 0.00118 0.00068 -0.00043
Au6 0.00087 0.00097 0.00040
Au7 0.00089 0.00062 0.00015
F1 0.00128 0.00558 -0.00356
F2 0.00081 0.00005 0.00064
F3 -0.00475 -0.00381 0.00269
F4 0.00439 -0.00366 0.00170
F5 0.00019 0.00019 0.00007
F6 -0.00189 -0.00033 0.00070
F7 -0.00409 -0.00156 0.00227
F8 0.00045 -0.00036 0.00119
F9 0.00115 -0.00465 -0.00649
F10 -0.00011 -0.00047 0.00049
F11 -0.00378 -0.00354 0.00126
F12 0.00198 0.00024 -0.00035
F13 0.00297 0.00107 -0.00360
F14 0.00078 -0.00356 -0.00118
F15 -0.00640 -0.00668 0.01167
F16 -0.00069 -0.00131 -0.00067
F17 -0.00102 0.00055 0.00068
F18 -0.00048 0.00354 -0.00166
F19 0.00025 0.00052 0.00104
F20 0.00077 0.00025 0.00091
F21 -0.00254 0.00294 0.00085
F22 0.00085 -0.00367 0.00294
F23 -0.00061 -0.00044 0.00214
F24 0.00098 0.00710 -0.00187
F25 0.00144 -0.00309 0.00131
F26 -0.00040 -0.00077 -0.00092
F27 0.00003 -0.00080 0.00019
F28 -0.01251 -0.00148 0.00357
F29 -0.00258 0.00607 -0.00052
F30 -0.00232 -0.01015 -0.00153
F31 -0.00292 0.00690 -0.00178
F32 0.00006 -0.00007 -0.00204

Rb2 moved by 0.00117 0.01495 -0.00002
K1 -0.00087 0.00041 -0.00223
K2 -0.00044 0.00111 -0.00145
K3 0.00115 -0.00101 0.00034
K4 0.00030 0.00085 0.00020
K5 -0.00048 0.00587 -0.00142
K6 -0.00575 -0.00730 -0.00537
Rb1 0.00651 0.00282 -0.00242
Rb2 0.00080 -0.04711 0.00187
Rb3 0.00060 -0.00171 0.00361
Rb4 0.00390 0.00482 -0.00666
Rb5 -0.00187 -0.00198 -0.00100
Rb6 -0.00008 -0.00070 0.00174
Tl1 -0.00092 0.00003 -0.00092
Tl2 0.00390 -0.00910 0.00557
Tl3 0.00037 0.03029 -0.00949
Tl4 -0.00147 0.00890 0.00645
Tl5 0.00007 0.00043 -0.00573
Tl6 -0.00330 0.00959 0.00791
Hg1 0.00109 0.00094 -0.00150
Hg2 0.00037 0.00088 -0.00051
Hg3 0.00262 -0.00164 0.00803
Hg4 -0.00187 0.00136 0.00130
Hg5 0.00055 -0.00247 -0.00064
Hg6 -0.00098 0.00020 0.00020
Hg7 0.00062 0.00102 0.00191
Au1 -0.00037 -0.00008 -0.00107
Au2 -0.00027 -0.00054 0.00105
Au3 -0.00089 -0.00066 -0.00257
Au4 0.00002 0.00032 0.00036
Au5 0.00121 0.00068 -0.00049
Au6 0.00077 0.00094 0.00025
Au7 0.00093 0.00084 0.00007
F1 0.00099 0.00497 -0.00277
F2 -0.00026 0.00146 0.00039
F3 0.00505 0.00838 0.00691
F4 0.00500 -0.00570 0.00181
F5 0.00020 -0.00009 -0.00028
F6 -0.00047 0.00219 0.00055
F7 -0.00350 -0.00308 0.00362
F8 0.00044 -0.00044 0.00041
F9 0.00151 -0.00428 -0.00819
F10 0.00010 0.00013 0.00070
F11 -0.00379 -0.00347 0.00109
F12 0.00151 0.00124 -0.00093
F13 0.00329 0.00091 -0.00226
F14 0.00108 -0.00601 -0.00172
F15 -0.00754 -0.01086 0.01256
F16 -0.00109 -0.00406 -0.00184
F17 -0.00118 0.00085 0.00003
F18 -0.00074 0.00356 -0.00065
F19 0.00036 -0.00083 -0.00022
F20 0.00115 -0.00045 0.00301
F21 -0.00138 0.00470 0.00195
F22 -0.00091 0.00447 0.00144
F23 -0.00059 -0.00140 0.00317
F24 0.00072 0.00920 -0.00210
F25 0.00145 -0.00311 0.00110
F26 0.00099 -0.00146 -0.00338
F27 -0.00002 -0.00079 -0.00016
F28 0.00227 0.00213 -0.00254
F29 -0.00572 0.00166 -0.00259
F30 -0.00308 -0.01164 -0.00248
F31 -0.00210 0.01337 -0.00163
F32 0.00001 0.00046 -0.00236

Rb2 moved by -0.00117 -0.01495 0.00002
K1 0.00056 0.00077 0.00204
K2 -0.00007 -0.00166 -0.00207
K3 0.00123 -0.00062 -0.00105
K4 0.00060 0.00098 -0.00174
K5 -0.00122 -0.01038 0.00448
K6 -0.00321 -0.00588 0.00000
Rb1 0.00656 -0.00177 -0.00217
Rb2 -0.00080 0.04859 -0.00324
Rb3 -0.00055 0.00081 -0.00310
Rb4 0.00096 -0.00149 0.00090
Rb5 -0.00169 0.00116 -0.00108
Rb6 0.00050 -0.00040 -0.00169
Tl1 -0.00193 -0.00615 -0.00767
Tl2 0.00241 0.00376 -0.00455
Tl3 0.00317 -0.00108 -0.01640
Tl4 -0.00127 0.00874 0.00450
Tl5 -0.00021 -0.00124 0.00183
Tl6 -0.00332 0.00571 0.00986
Hg1 0.00089 0.00063 -0.00227
Hg2 0.00034 -0.00203 -0.00217
Hg3 0.00307 -0.00264 0.00908
Hg4 -0.00180 0.00107 0.00075
Hg5 0.00021 -0.00142 -0.00080
Hg6 -0.00076 0.00077 -0.00063
Hg7 0.00035 0.00143 0.00260
Au1 -0.00041 0.00012 -0.00019
Au2 -0.00018 -0.00067 0.00114
Au3 -0.00088 -0.00060 -0.00270
Au4 0.00010 0.00037 0.00033
Au5 0.00112 0.00066 -0.00035
Au6 0.00103 0.00105 0.00048
Au7 0.00081 0.00022 0.00038
F1 0.00119 0.00644 -0.00454
F2 0.00011 -0.00155 0.00123
F3 -0.00527 -0.01070 0.00166
F4 0.00265 -0.00055 0.00187
F5 0.00020 0.00049 0.00054
F6 0.00094 -0.00278 0.00113
F7 -0.00435 0.00039 0.00005
F8 0.00061 -0.00032 0.00178
F9 0.00105 -0.00492 -0.00508
F10 0.00014 -0.00121 0.00040
F11 -0.00382 -0.00361 0.00141
F12 0.00134 0.00066 0.00234
F13 0.00314 0.00129 -0.00512
F14 0.00059 -0.00171 -0.00079
F15 -0.00484 -0.00309 0.01092
F16 0.00004 0.00119 0.00028
F17 -0.00099 0.00032 0.00117
F18 -0.00073 0.00331 -0.00231
F19 -0.00030 0.00180 0.00235
F20 0.00087 0.00066 -0.00024
F21 -0.00202 -0.00042 0.00147
F22 0.00023 -0.00647 0.00258
F23 -0.00065 0.00099 0.00075
F24 0.00536 -0.00495 0.00062
F25 0.00139 -0.00305 0.00153
F26 -0.00075 0.00123 0.00211
F27 0.00005 -0.00078 0.00044
F28 -0.00337 -0.00574 -0.00210
F29 -0.00211 0.00598 0.00005
F30 -0.00137 -0.00869 -0.00064
F31 0.00498 -0.00261 0.00225
F32 0.00008 -0.00040 -0.00257

Rb2 moved by 0.00260 0.00472 0.01400
K1 0.00118 -0.00105 -0.00083
K2 -0.00034 0.00011 -0.00177
K3 0.00114 -0.00051 0.00118
K4 0.00037 0.00123 0.00013
K5 -0.00117 -0.00198 -0.00109
K6 -0.00326 -0.00926 -0.00129
Rb1 0.00656 0.00166 -0.00280
Rb2 -0.00890 -0.01053 -0.02778
Rb3 0.00120 0.00164 0.00543
Rb4 0.00228 0.00019 -0.00392
Rb5 -0.00239 -0.00114 0.00281
Rb6 0.00067 0.00037 -0.00103
Tl1 -0.00113 0.00096 -0.00167
Tl2 0.00760 -0.00030 -0.00386
Tl3 -0.00031 0.02123 -0.01623
Tl4 -0.00150 0.00913 0.00740
Tl5 -0.00058 -0.00347 0.00272
Tl6 -0.00319 0.00851 0.01030
Hg1 0.00102 0.00085 -0.00113
Hg2 0.00011 0.00003 -0.00041
Hg3 0.00276 -0.00222 0.00957
Hg4 -0.00192 0.00136 0.00149
Hg5 0.00002 -0.00305 0.00094
Hg6 -0.00091 0.00026 0.00093
Hg7 0.00059 0.00072 0.00362
Au1 -0.00061 0.00009 0.00000
Au2 -0.00027 -0.00046 0.00114
Au3 -0.00076 -0.00061 -0.00253
Au4 0.00013 0.00017 0.00036
Au5 0.00112 0.00069 -0.00033
Au6 0.00120 0.00102 0.00042
Au7 0.00072 0.00032 0.00060
F1 0.00122 0.00604 -0.00425
F2 -0.00068 0.00104 -0.00115
F3 0.00448 0.00429 0.00864
F4 0.00398 -0.00395 0.00260
F5 0.00034 -0.00015 -0.00040
F6 0.00224 -0.00077 0.00648
F7 -0.00397 -0.00162 0.00185
F8 0.00052 -0.00047 -0.00002
F9 0.00153 -0.00523 -0.00891
F10 0.00067 0.00018 -0.00115
F11 -0.00364 -0.00339 0.00029
F12 0.00144 -0.00019 -0.00047
F13 0.00322 0.00210 -0.00493
F14 0.00096 -0.00572 -0.00275
F15 -0.00693 -0.00844 0.01311
F16 -0.00072 -0.00238 -0.00112
F17 -0.00115 0.00088 -0.00059
F18 -0.00048 0.00434 -0.00268
F19 0.00013 -0.00072 0.00038
F20 0.00121 0.00072 0.00090
F21 -0.00203 0.00152 0.00548
F22 -0.00109 -0.00007 0.00466
F23 -0.00060 0.00024 0.00176
F24 0.00144 0.00403 0.00166
F25 0.00136 -0.00309 0.00096
F26 0.00083 -0.00226 -0.00096
F27 -0.00007 -0.00076 -0.00062
F28 -0.00010 -0.00003 0.00184
F29 -0.00470 0.00194 0.00005
F30 -0.00288 -0.01190 -0.00275
F31 0.00261 0.00698 0.00394
F32 -0.00057 0.00093 -0.00415

Rb2 moved by -0.00260 -0.00472 -0.01400
K1 -0.00149 0.00219 0.00063
K2 -0.00017 -0.00066 -0.00176
K3 0.00124 -0.00112 -0.00189
K4 0.00054 0.00061 -0.00167
K5 -0.00051 -0.00238 0.00408
K6 -0.00571 -0.00387 -0.00407
Rb1 0.00650 -0.00062 -0.00178
Rb2 0.00921 0.01324 0.02644
Rb3 -0.00113 -0.00247 -0.00485
Rb4 0.00255 0.00310 -0.00176
Rb5 -0.00113 0.00034 -0.00496
Rb6 -0.00025 -0.00144 0.00103
Tl1 -0.00172 -0.00713 -0.00690
Tl2 -0.00141 -0.00513 0.00497
Tl3 0.00387 0.00777 -0.00977
Tl4 -0.00125 0.00851 0.00355
Tl5 0.00043 0.00261 -0.00660
Tl6 -0.00342 0.00678 0.00750
Hg1 0.00096 0.00072 -0.00265
Hg2 0.00059 -0.00119 -0.00229
Hg3 0.00292 -0.00206 0.00756
Hg4 -0.00174 0.00108 0.00055
Hg5 0.00074 -0.00084 -0.00237
Hg6 -0.00083 0.00071 -0.00136
Hg7 0.00037 0.00174 0.00089
Au1 -0.00017 -0.00005 -0.00126
Au2 -0.00017 -0.00075 0.00105
Au3 -0.00101 -0.00065 -0.00274
Au4 -0.00001 0.00052 0.00033
Au5 0.00121 0.00065 -0.00051
Au6 0.00060 0.00098 0.00031
Au7 0.00102 0.00074 -0.00015
F1 0.00096 0.00538 -0.00307
F2 0.00052 -0.00113 0.00276
F3 -0.00492 -0.00705 -0.00030
F4 0.00366 -0.00228 0.00108
F5 0.00005 0.00055 0.00067
F6 -0.00169 -0.00007 -0.00443
F7 -0.00388 -0.00105 0.00179
F8 0.00053 -0.00029 0.00220
F9 0.00103 -0.00395 -0.00436
F10 -0.00042 -0.00126 0.00223
F11 -0.00398 -0.00370 0.00222
F12 0.00141 0.00210 0.00187
F13 0.00321 0.00010 -0.00246
F14 0.00071 -0.00198 0.00024
F15 -0.00543 -0.00549 0.01037
F16 -0.00032 -0.00049 -0.00040
F17 -0.00102 0.00030 0.00178
F18 -0.00098 0.00252 -0.00029
F19 -0.00007 0.00169 0.00177
F20 0.00081 -0.00050 0.00189
F21 -0.00158 0.00267 -0.00243
F22 0.00045 -0.00195 -0.00065
F23 -0.00063 -0.00064 0.00217
F24 0.00426 0.00065 -0.00311
F25 0.00148 -0.00308 0.00167
F26 -0.00059 0.00200 -0.00026
F27 0.00011 -0.00081 0.00091
F28 -0.00090 -0.00361 -0.00649
F29 -0.00316 0.00573 -0.00263
F30 -0.00157 -0.00842 -0.00038
F31 0.00066 0.00303 -0.00314
F32 0.00067 -0.00087 -0.00076

Rb3 moved by 0.01500 -0.00001 -0.00002
K1 0.00046 -0.00105 -0.00077
K2 0.00058 -0.00068 -0.00196
K3 0.00119 -0.00081 -0.00034
K4 0.01076 0.00175 -0.00031
K5 -0.00094 -0.00224 0.00154
K6 -0.00440 -0.00656 -0.00256
Rb1 0.00657 0.00045 -0.00216
Rb2 -0.00055 0.00203 0.00063
Rb3 -0.04944 0.00489 0.00284
Rb4 0.00228 0.00169 -0.00273
Rb5 -0.00178 -0.00040 -0.00097
Rb6 0.00671 0.00075 -0.00363
Tl1 -0.00143 -0.00306 -0.00416
Tl2 0.00324 -0.00284 0.00028
Tl3 -0.00018 0.01136 -0.00751
Tl4 -0.00132 0.00907 0.00639
Tl5 -0.00176 0.00286 -0.00219
Tl6 -0.00331 0.00764 0.00925
Hg1 -0.00007 -0.00069 -0.00296
Hg2 -0.00213 0.00144 -0.00093
Hg3 0.00288 -0.00212 0.00865
Hg4 -0.00164 0.00127 0.00082
Hg5 0.00575 -0.00488 0.00209
Hg6 -0.00435 0.00126 -0.00233
Hg7 0.00053 0.00109 0.00221
Au1 -0.00041 0.00006 -0.00059
Au2 -0.00036 -0.00062 0.00132
Au3 -0.00081 -0.00056 -0.00270
Au4 0.00015 0.00014 0.00065
Au5 0.00090 0.00073 -0.00053
Au6 0.00100 0.00119 0.00014
Au7 0.00104 0.00061 0.00022
F1 0.00108 0.00572 -0.00378
F2 0.00678 -0.00273 -0.00165
F3 0.00219 -0.00226 0.00332
F4 0.00264 -0.00258 0.00142
F5 -0.00024 0.00047 0.00047
F6 0.00248 0.00007 0.00117
F7 -0.00393 -0.00128 0.00155
F8 0.00427 -0.00178 -0.00117
F9 0.00139 -0.00464 -0.00685
F10 0.00554 0.00328 -0.00258
F11 -0.00391 -0.00344 0.00134
F12 0.00142 0.00096 0.00066
F13 0.00322 0.00109 -0.00382
F14 0.00085 -0.00388 -0.00138
F15 -0.00601 -0.00697 0.01160
F16 0.00051 -0.00030 0.00005
F17 0.00271 0.00108 0.00220
F18 -0.00071 0.00344 -0.00159
F19 0.00335 0.00104 -0.00013
F20 0.00077 0.00003 0.00148
F21 -0.00178 0.00209 0.00167
F22 -0.00024 -0.00098 0.00208
F23 -0.00044 -0.00039 0.00191
F24 0.00305 0.00235 -0.00060
F25 0.00134 -0.00339 0.00101
F26 0.01047 -0.00660 0.00136
F27 0.00049 -0.00102 0.00038
F28 -0.00135 -0.00165 -0.00207
F29 -0.00400 0.00392 -0.00130
F30 -0.00223 -0.01019 -0.00165
F31 0.00109 0.00474 -0.00030
F32 0.00004 0.00007 -0.00251

Rb3 moved by -0.01500 0.00001 0.00002
K1 -0.00079 0.00218 0.00058
K2 -0.00110 0.00013 -0.00157
K3 0.00119 -0.00083 -0.00037
K4 -0.00982 0.00016 -0.00115
K5 -0.00074 -0.00216 0.00146
K6 -0.00456 -0.00659 -0.00281
Rb1 0.00650 0.00059 -0.00243
Rb2 0.00103 0.00076 -0.00171
Rb3 0.04926 -0.00587 -0.00261
Rb4 0.00255 0.00163 -0.00297
Rb5 -0.00177 -0.00041 -0.00113
Rb6 -0.00627 -0.00177 0.00354
Tl1 -0.00141 -0.00306 -0.00440
Tl2 0.00305 -0.00263 0.00070
Tl3 0.00382 0.01763 -0.01844
Tl4 -0.00143 0.00857 0.00457
Tl5 0.00164 -0.00367 -0.00173
Tl6 -0.00331 0.00766 0.00854
Hg1 0.00205 0.00225 -0.00083
Hg2 0.00283 -0.00261 -0.00177
Hg3 0.00280 -0.00216 0.00847
Hg4 -0.00202 0.00116 0.00123
Hg5 -0.00496 0.00092 -0.00345
Hg6 0.00263 -0.00027 0.00186
Hg7 0.00044 0.00136 0.00229
Au1 -0.00037 -0.00001 -0.00067
Au2 -0.00008 -0.00059 0.00087
Au3 -0.00096 -0.00070 -0.00257
Au4 -0.00003 0.00055 0.00005
Au5 0.00142 0.00061 -0.00030
Au6 0.00080 0.00080 0.00058
Au7 0.00070 0.00045 0.00023
F1 0.00111 0.00570 -0.00354
F2 -0.00615 0.00227 0.00323
F3 -0.00282 -0.00093 0.00494
F4 0.00500 -0.00366 0.00225
F5 0.00063 -0.00008 -0.00021
F6 -0.00203 -0.00064 0.00037
F7 -0.00392 -0.00140 0.00210
F8 -0.00329 0.00109 0.00355
F9 0.00118 -0.00455 -0.00643
F10 -0.00558 -0.00470 0.00395
F11 -0.00371 -0.00364 0.00116
F12 0.00144 0.00095 0.00075
F13 0.00321 0.00111 -0.00357
F14 0.00081 -0.00383 -0.00113
F15 -0.00635 -0.00696 0.01187
F16 -0.00155 -0.00256 -0.00159
F17 -0.00479 0.00007 -0.00082
F18 -0.00076 0.00342 -0.00137
F19 -0.00316 0.00013 0.00226
F20 0.00124 0.00020 0.00129
F21 -0.00157 0.00220 0.00180
F22 -0.00046 -0.00105 0.00196
F23 -0.00079 -0.00001 0.00201
F24 0.00267 0.00231 -0.00086
F25 0.00150 -0.00278 0.00161
F26 -0.01083 0.00692 -0.00291
F27 -0.00045 -0.00056 -0.00010
F28 0.00026 -0.00197 -0.00254
F29 -0.00387 0.00376 -0.00125
F30 -0.00223 -0.01014 -0.00148
F31 0.00213 0.00528 0.00108
F32 0.00006 -0.00001 -0.00241

Rb3 moved by 0.00117 0.01495 -0.00002
K1 -0.00152 0.00278 0.00092
K2 -0.00026 0.00168 -0.00150
K3 0.00119 -0.00084 -0.00029
K4 0.00156 -0.00111 0.00147
K5 -0.00066 -0.00032 0.00175
K6 -0.00451 -0.00681 -0.00310
Rb1 0.00657 0.00105 -0.00282
Rb2 0.00074 0.00014 0.00205
Rb3 0.00171 -0.04156 0.01139
Rb4 0.00249 0.00153 -0.00379
Rb5 -0.00181 -0.00047 -0.00107
Rb6 0.00172 -0.00350 -0.00162
Tl1 -0.00141 -0.00282 -0.00436
Tl2 0.00301 -0.00279 0.00142
Tl3 -0.00042 0.01876 -0.02154
Tl4 -0.00110 0.00807 0.00590
Tl5 0.00092 0.01082 -0.00648
Tl6 -0.00325 0.00769 0.00798
Hg1 0.00093 0.00186 0.00055
Hg2 -0.00060 0.00756 0.00229
Hg3 0.00274 -0.00209 0.00805
Hg4 -0.00211 0.00223 0.00218
Hg5 0.00104 0.00004 -0.00372
Hg6 -0.00060 -0.00225 -0.00361
Hg7 0.00062 0.00129 0.00209
Au1 -0.00033 -0.00028 -0.00051
Au2 -0.00014 -0.00076 0.00100
Au3 -0.00110 -0.00043 -0.00259
Au4 0.00008 0.00055 0.00028
Au5 0.00125 0.00058 -0.00057
Au6 0.00066 0.00063 0.00026
Au7 0.00106 0.00165 -0.00007
F1 0.00110 0.00564 -0.00317
F2 -0.00297 0.00273 0.00213
F3 -0.00010 0.00095 0.00284
F4 0.00447 -0.00403 0.00264
F5 0.00043 -0.00085 -0.00139
F6 0.00008 0.00184 0.00486
F7 -0.00383 -0.00155 0.00287
F8 -0.00174 0.00217 0.00219
F9 0.00118 -0.00455 -0.00648
F10 0.00608 0.00411 -0.00193
F11 -0.00353 -0.00384 0.00082
F12 0.00141 0.00090 0.00061
F13 0.00324 0.00115 -0.00331
F14 0.00088 -0.00389 -0.00092
F15 -0.00657 -0.00792 0.01275
F16 -0.00044 -0.00398 -0.00095
F17 -0.00116 0.00217 0.00082
F18 -0.00060 0.00335 -0.00139
F19 0.00415 0.00246 -0.00184
F20 0.00037 -0.00144 0.00136
F21 -0.00172 0.00217 0.00156
F22 -0.00037 -0.00036 0.00197
F23 -0.00045 -0.00284 0.00222
F24 0.00306 0.00191 -0.00147
F25 0.00119 -0.00312 0.00032
F26 -0.00757 0.00596 -0.00251
F27 -0.00026 -0.00020 -0.00020
F28 -0.00073 -0.00123 -0.00319
F29 -0.00385 0.00335 -0.00139
F30 -0.00230 -0.01017 -0.00141
F31 0.00199 0.00634 0.00191
F32 0.00007 -0.00010 -0.00224

Rb3 moved by -0.00117 -0.01495 0.00002
K1 0.00123 -0.00164 -0.00111
K2 -0.00025 -0.00224 -0.00202
K3 0.00119 -0.00080 -0.00042
K4 -0.00065 0.00289 -0.00303
K5 -0.00103 -0.00408 0.00124
K6 -0.00444 -0.00633 -0.00226
Rb1 0.00650 -0.00001 -0.00176
Rb2 -0.00029 0.00266 -0.00317
Rb3 -0.00125 0.04110 -0.01072
Rb4 0.00234 0.00179 -0.00192
Rb5 -0.00174 -0.00035 -0.00104
Rb6 -0.00134 0.00242 0.00167
Tl1 -0.00144 -0.00330 -0.00420
Tl2 0.00328 -0.00267 -0.00043
Tl3 0.00397 0.01021 -0.00446
Tl4 -0.00165 0.00956 0.00503
Tl5 -0.00111 -0.01181 0.00267
Tl6 -0.00336 0.00761 0.00981
Hg1 0.00103 -0.00033 -0.00433
Hg2 0.00133 -0.00862 -0.00495
Hg3 0.00294 -0.00219 0.00908
Hg4 -0.00156 0.00020 -0.00013
Hg5 -0.00028 -0.00389 0.00228
Hg6 -0.00111 0.00328 0.00312
Hg7 0.00035 0.00116 0.00242
Au1 -0.00045 0.00033 -0.00075
Au2 -0.00031 -0.00044 0.00119
Au3 -0.00067 -0.00083 -0.00268
Au4 0.00005 0.00014 0.00041
Au5 0.00107 0.00075 -0.00027
Au6 0.00114 0.00136 0.00047
Au7 0.00067 -0.00060 0.00052
F1 0.00109 0.00578 -0.00415
F2 0.00292 -0.00288 -0.00050
F3 -0.00053 -0.00415 0.00536
F4 0.00317 -0.00220 0.00103
F5 -0.00003 0.00125 0.00165
F6 0.00030 -0.00296 -0.00359
F7 -0.00403 -0.00113 0.00078
F8 0.00275 -0.00294 0.00009
F9 0.00138 -0.00464 -0.00680
F10 -0.00622 -0.00547 0.00330
F11 -0.00408 -0.00324 0.00168
F12 0.00145 0.00101 0.00080
F13 0.00319 0.00105 -0.00409
F14 0.00079 -0.00382 -0.00159
F15 -0.00580 -0.00601 0.01073
F16 -0.00059 0.00111 -0.00056
F17 -0.00103 -0.00103 0.00039
F18 -0.00087 0.00351 -0.00157
F19 -0.00375 -0.00102 0.00392
F20 0.00166 0.00166 0.00141
F21 -0.00163 0.00212 0.00191
F22 -0.00034 -0.00167 0.00207
F23 -0.00078 0.00244 0.00170
F24 0.00265 0.00275 0.00001
F25 0.00164 -0.00304 0.00230
F26 0.00748 -0.00605 0.00112
F27 0.00029 -0.00136 0.00049
F28 -0.00035 -0.00241 -0.00144
F29 -0.00402 0.00433 -0.00116
F30 -0.00216 -0.01016 -0.00172
F31 0.00125 0.00369 -0.00114
F32 0.00002 0.00016 -0.00269

Rb3 moved by 0.00260 0.00472 0.01400
K1 -0.00111 0.00229 -0.00107
K2 0.00014 -0.00047 -0.00314
K3 0.00107 -0.00070 0.00068
K4 0.00305 0.00193 -0.00254
K5 -0.00080 -0.00159 0.00115
K6 -0.00438 -0.00689 -0.00116
Rb1 0.00642 0.00052 -0.00138
Rb2 0.00141 0.00413 0.00430
Rb3 -0.00436 -0.00265 -0.04647
Rb4 0.00235 0.00101 -0.00089
Rb5 -0.00165 -0.00045 0.00005
Rb6 -0.00219 -0.00221 0.00058
Tl1 -0.00132 -0.00251 -0.00281
Tl2 0.00308 -0.00102 0.00324
Tl3 0.00466 0.00492 -0.01021
Tl4 -0.00070 0.00915 0.00819
Tl5 0.00064 0.00206 -0.00853
Tl6 -0.00316 0.00779 0.01140
Hg1 0.00115 0.00480 0.00064
Hg2 -0.00005 0.00194 -0.00392
Hg3 0.00304 -0.00222 0.00998
Hg4 -0.00171 0.00187 0.00115
Hg5 0.00180 -0.00341 -0.00276
Hg6 -0.00373 -0.00494 0.00921
Hg7 0.00050 0.00113 0.00307
Au1 -0.00039 -0.00011 0.00002
Au2 -0.00035 -0.00077 0.00094
Au3 -0.00077 -0.00088 -0.00229
Au4 -0.00005 0.00031 0.00045
Au5 0.00124 0.00042 0.00002
Au6 0.00062 0.00077 0.00028
Au7 0.00095 0.00120 0.00011
F1 0.00126 0.00600 -0.00502
F2 -0.00003 -0.00017 0.00488
F3 -0.00172 -0.00042 0.01051
F4 0.00355 -0.00205 0.00186
F5 0.00032 -0.00047 0.00060
F6 0.00015 0.00004 0.00730
F7 -0.00418 -0.00091 -0.00030
F8 -0.00441 0.00257 0.00720
F9 0.00149 -0.00480 -0.00839
F10 -0.00138 -0.00134 0.00311
F11 -0.00366 -0.00391 0.00059
F12 0.00118 0.00063 -0.00039
F13 0.00311 0.00156 -0.00487
F14 0.00085 -0.00448 -0.00260
F15 -0.00561 -0.00556 0.01090
F16 0.00037 -0.00003 0.00195
F17 0.00326 0.00224 0.00653
F18 -0.00061 0.00385 -0.00263
F19 0.00131 0.00238 0.00351
F20 0.00138 -0.00011 0.00296
F21 -0.00163 0.00179 0.00049
F22 0.00003 -0.00120 0.00069
F23 -0.00115 -0.00111 0.00370
F24 0.00318 0.00140 -0.00132
F25 0.00115 -0.00375 0.00063
F26 0.00324 -0.00160 0.00356
F27 -0.00030 -0.00096 -0.00093
F28 -0.00119 -0.00305 -0.00349
F29 -0.00367 0.00325 -0.00173
F30 -0.00237 -0.01097 -0.00262
F31 0.00082 0.00550 -0.00167
F32 -0.00013 0.00026 -0.00330

Rb3 moved by -0.00260 -0.00472 -0.01400
K1 0.00080 -0.00114 0.00090
K2 -0.00066 -0.00010 -0.00039
K3 0.00131 -0.00093 -0.00140
K4 -0.00210 -0.00011 0.00094
K5 -0.00089 -0.00282 0.00186
K6 -0.00458 -0.00625 -0.00421
Rb1 0.00664 0.00052 -0.00321
Rb2 -0.00098 -0.00139 -0.00549
Rb3 0.00441 0.00164 0.04643
Rb4 0.00249 0.00231 -0.00482
Rb5 -0.00190 -0.00036 -0.00217
Rb6 0.00261 0.00117 -0.00051
Tl1 -0.00152 -0.00362 -0.00574
Tl2 0.00321 -0.00446 -0.00225
Tl3 -0.00111 0.02414 -0.01568
Tl4 -0.00204 0.00848 0.00277
Tl5 -0.00080 -0.00285 0.00465
Tl6 -0.00345 0.00751 0.00638
Hg1 0.00081 -0.00319 -0.00440
Hg2 0.00077 -0.00311 0.00118
Hg3 0.00265 -0.00205 0.00715
Hg4 -0.00195 0.00057 0.00089
Hg5 -0.00101 -0.00047 0.00127
Hg6 0.00193 0.00581 -0.00949
Hg7 0.00047 0.00132 0.00143
Au1 -0.00039 0.00015 -0.00128
Au2 -0.00010 -0.00045 0.00124
Au3 -0.00100 -0.00039 -0.00298
Au4 0.00017 0.00038 0.00024
Au5 0.00109 0.00092 -0.00086
Au6 0.00118 0.00122 0.00044
Au7 0.00078 -0.00014 0.00034
F1 0.00092 0.00542 -0.00230
F2 -0.00016 0.00007 -0.00323
F3 0.00117 -0.00259 -0.00280
F4 0.00409 -0.00418 0.00180
F5 0.00007 0.00088 -0.00032
F6 0.00027 -0.00089 -0.00587
F7 -0.00368 -0.00177 0.00396
F8 0.00511 -0.00313 -0.00448
F9 0.00108 -0.00439 -0.00489
F10 0.00164 0.00026 -0.00204
F11 -0.00396 -0.00318 0.00191
F12 0.00168 0.00129 0.00180
F13 0.00332 0.00064 -0.00252
F14 0.00081 -0.00323 0.00009
F15 -0.00676 -0.00838 0.01257
F16 -0.00141 -0.00282 -0.00348
F17 -0.00508 -0.00116 -0.00476
F18 -0.00085 0.00301 -0.00033
F19 -0.00123 -0.00134 -0.00138
F20 0.00064 0.00034 -0.00019
F21 -0.00172 0.00251 0.00299
F22 -0.00074 -0.00083 0.00336
F23 -0.00008 0.00071 0.00023
F24 0.00253 0.00327 -0.00015
F25 0.00168 -0.00242 0.00199
F26 -0.00304 0.00144 -0.00479
F27 0.00033 -0.00062 0.00120
F28 0.00012 -0.00059 -0.00113
F29 -0.00420 0.00444 -0.00082
F30 -0.00209 -0.00935 -0.00051
F31 0.00243 0.00451 0.00245
F32 0.00023 -0.00020 -0.00162

Rb4 moved by 0.01500 -0.00001 -0.00002
K1 -0.00019 0.00048 0.00013
K2 -0.00013 -0.00036 -0.00179
K3 0.00132 -0.00098 -0.00054
K4 0.00051 0.00096 -0.00076
K5 -0.00093 -0.00246 0.00152
K6 0.00622 -0.00787 -0.00340
Rb1 0.00873 0.00326 -0.00162
Rb2 -0.00029 0.00291 -0.00111
Rb3 -0.00011 -0.00035 0.00016
Rb4 -0.03799 0.01259 0.00161
Rb5 -0.00299 0.00023 -0.00101
Rb6 0.00162 -0.00087 0.00198
Tl1 -0.00184 -0.00396 -0.00427
Tl2 0.00464 -0.00522 0.00100
Tl3 0.00386 0.01067 -0.02453
Tl4 -0.00140 0.00879 0.00540
Tl5 -0.00006 -0.00044 -0.00192
Tl6 0.00321 0.00302 0.01624
Hg1 0.00100 0.00080 -0.00198
Hg2 0.00020 -0.00054 -0.00151
Hg3 0.00053 0.00021 0.00284
Hg4 -0.00194 0.00134 0.00094
Hg5 0.00044 -0.00195 -0.00059
Hg6 -0.00088 0.00049 -0.00032
Hg7 0.00133 0.00090 0.00088
Au1 -0.00042 0.00022 0.00111
Au2 -0.00021 -0.00048 0.00094
Au3 -0.00087 -0.00051 -0.00219
Au4 0.00010 0.00031 0.00032
Au5 0.00086 0.00078 -0.00039
Au6 0.00091 0.00090 0.00035
Au7 0.00090 0.00053 0.00015
F1 0.00378 0.00634 -0.00313
F2 -0.00007 0.00003 0.00058
F3 0.00201 -0.00217 0.00363
F4 0.00172 -0.00270 0.00153
F5 0.00018 0.00020 0.00019
F6 0.00029 -0.00031 0.00077
F7 0.00533 -0.00703 -0.00094
F8 0.00052 -0.00036 0.00114
F9 0.00128 -0.00454 -0.00667
F10 0.00011 -0.00054 0.00053
F11 -0.00382 -0.00353 0.00144
F12 0.00172 0.00138 0.00120
F13 0.00774 0.00257 -0.00017
F14 0.00282 -0.00404 -0.00159
F15 -0.00426 -0.00755 0.01121
F16 -0.00040 -0.00117 -0.00043
F17 -0.00109 0.00059 0.00063
F18 0.00021 0.00302 0.00012
F19 0.00014 0.00039 0.00098
F20 0.00094 0.00016 0.00135
F21 -0.00270 0.00213 0.00186
F22 0.00115 -0.00233 0.00218
F23 -0.00055 -0.00015 0.00192
F24 0.00334 0.00254 -0.00111
F25 0.00143 -0.00315 0.00136
F26 -0.00040 -0.00043 -0.00003
F27 0.00001 -0.00080 0.00019
F28 -0.00117 -0.00173 -0.00285
F29 -0.00432 0.00391 -0.00139
F30 -0.00265 -0.00936 -0.00155
F31 0.00103 0.00528 0.00169
F32 -0.00046 -0.00004 -0.00224

Rb4 moved by -0.01500 0.00001 0.00002
K1 -0.00013 0.00067 -0.00031
K2 -0.00038 -0.00020 -0.00173
K3 0.00106 -0.00066 -0.00017
K4 0.00039 0.00088 -0.00079
K5 -0.00075 -0.00195 0.00148
K6 -0.01511 -0.00540 -0.00203
Rb1 0.00432 -0.00217 -0.00295
Rb2 0.00076 -0.00013 0.00000
Rb3 0.00016 -0.00053 0.00033
Rb4 0.04354 -0.00975 -0.00678
Rb5 -0.00054 -0.00102 -0.00108
Rb6 -0.00123 -0.00020 -0.00193
Tl1 -0.00099 -0.00216 -0.00429
Tl2 0.00162 -0.00023 0.00000
Tl3 -0.00015 0.01838 -0.00131
Tl4 -0.00134 0.00885 0.00556
Tl5 -0.00010 -0.00039 -0.00197
Tl6 -0.00983 0.01237 0.00141
Hg1 0.00098 0.00077 -0.00180
Hg2 0.00050 -0.00062 -0.00120
Hg3 0.00509 -0.00449 0.01428
Hg4 -0.00172 0.00109 0.00110
Hg5 0.00033 -0.00194 -0.00085
Hg6 -0.00086 0.00049 -0.00011
Hg7 -0.00036 0.00156 0.00361
Au1 -0.00036 -0.00018 -0.00236
Au2 -0.00024 -0.00073 0.00125
Au3 -0.00090 -0.00075 -0.00308
Au4 0.00003 0.00038 0.00037
Au5 0.00146 0.00056 -0.00046
Au6 0.00088 0.00109 0.00038
Au7 0.00083 0.00052 0.00030
F1 -0.00123 0.00524 -0.00440
F2 -0.00008 -0.00013 0.00103
F3 -0.00266 -0.00103 0.00466
F4 0.00592 -0.00355 0.00213
F5 0.00021 0.00020 0.00008
F6 0.00016 -0.00024 0.00076
F7 -0.01394 0.00490 0.00458
F8 0.00052 -0.00041 0.00106
F9 0.00128 -0.00465 -0.00661
F10 0.00012 -0.00055 0.00057
F11 -0.00380 -0.00355 0.00106
F12 0.00115 0.00052 0.00021
F13 -0.00146 -0.00042 -0.00753
F14 -0.00116 -0.00371 -0.00092
F15 -0.00813 -0.00642 0.01224
F16 -0.00064 -0.00169 -0.00108
F17 -0.00108 0.00059 0.00057
F18 -0.00164 0.00382 -0.00313
F19 -0.00008 0.00059 0.00116
F20 0.00108 0.00006 0.00143
F21 -0.00064 0.00218 0.00161
F22 -0.00182 0.00017 0.00187
F23 -0.00068 -0.00025 0.00201
F24 0.00236 0.00211 -0.00035
F25 0.00141 -0.00302 0.00127
F26 0.00062 0.00020 -0.00121
F27 0.00002 -0.00077 0.00009
F28 0.00009 -0.00189 -0.00177
F29 -0.00355 0.00376 -0.00116
F30 -0.00181 -0.01098 -0.00158
F31 0.00193 0.00469 -0.00081
F32 0.00056 0.00011 -0.00267

Rb4 moved by 0.00117 0.01495 -0.00002
K1 -0.00015 0.00122 -0.00072
K2 -0.00027 -0.00025 -0.00144
K3 0.00093 0.00007 0.00016
K4 0.00045 0.00081 -0.00100
K5 -0.00093 -0.00067 0.00188
K6 -0.00585 -0.00835 -0.00077
Rb1 0.00987 0.00461 -0.00140
Rb2 0.00191 0.00452 -0.00347
Rb3 0.00004 -0.00056 -0.00041
Rb4 0.01030 -0.04436 -0.00417
Rb5 -0.00006 0.00435 0.00299
Rb6 -0.00051 -0.00211 -0.00161
Tl1 -0.00183 0.00146 -0.00414
Tl2 0.00053 0.00592 -0.00081
Tl3 -0.00292 0.00461 -0.00722
Tl4 -0.00145 0.00931 0.00580
Tl5 0.00001 0.00015 -0.00261
Tl6 -0.00747 0.00742 0.00164
Hg1 0.00088 0.00077 -0.00171
Hg2 0.00058 -0.00080 -0.00096
Hg3 0.00431 -0.00587 0.00188
Hg4 -0.00176 0.00114 0.00110
Hg5 0.00036 -0.00159 -0.00123
Hg6 -0.00078 0.00075 -0.00049
Hg7 -0.00001 0.00081 0.00463
Au1 -0.00032 -0.00034 0.00115
Au2 -0.00028 -0.00064 0.00125
Au3 -0.00099 -0.00070 -0.00319
Au4 0.00010 0.00027 0.00014
Au5 0.00134 0.00078 -0.00052
Au6 0.00074 0.00091 0.00047
Au7 0.00099 0.00061 0.00031
F1 0.00371 0.00910 -0.00361
F2 0.00000 -0.00035 0.00157
F3 -0.00137 0.00258 0.00485
F4 0.00349 -0.00213 0.00088
F5 0.00021 0.00024 0.00009
F6 0.00018 -0.00099 0.00191
F7 -0.00887 0.00391 0.00406
F8 0.00055 -0.00056 0.00130
F9 0.00099 -0.00603 -0.00665
F10 0.00007 -0.00063 0.00088
F11 -0.00366 -0.00348 0.00051
F12 0.00090 -0.00146 -0.00014
F13 0.00422 0.00432 -0.00373
F14 0.00144 0.00207 -0.00157
F15 -0.00485 0.00423 0.01681
F16 -0.00056 -0.00175 -0.00221
F17 -0.00120 0.00050 0.00085
F18 0.00010 0.00643 -0.00441
F19 -0.00008 0.00098 0.00114
F20 0.00112 -0.00013 0.00156
F21 -0.00129 -0.00008 0.00130
F22 -0.00175 0.00475 0.00126
F23 -0.00067 -0.00051 0.00191
F24 0.00230 0.00013 -0.00017
F25 0.00143 -0.00307 0.00132
F26 0.00025 0.00064 -0.00023
F27 0.00010 -0.00096 -0.00003
F28 -0.00026 -0.00249 -0.00096
F29 -0.00351 0.00182 -0.00133
F30 -0.00240 -0.01099 -0.00086
F31 0.00206 0.00937 0.00221
F32 -0.00042 0.00029 -0.00403

Rb4 moved by -0.00117 -0.01495 0.00002
K1 -0.00017 -0.00007 0.00055
K2 -0.00024 -0.00031 -0.00209
K3 0.00145 -0.00171 -0.00088
K4 0.00046 0.00102 -0.00055
K5 -0.00076 -0.00374 0.00113
K6 -0.00310 -0.00473 -0.00460
Rb1 0.00327 -0.00354 -0.00317
Rb2 -0.00149 -0.00176 0.00240
Rb3 0.00001 -0.00031 0.00091
Rb4 -0.00554 0.04752 -0.00166
Rb5 -0.00352 -0.00521 -0.00517
Rb6 0.00091 0.00107 0.00163
Tl1 -0.00103 -0.00756 -0.00443
Tl2 0.00578 -0.01142 0.00182
Tl3 0.00652 0.02429 -0.01881
Tl4 -0.00129 0.00832 0.00513
Tl5 -0.00016 -0.00098 -0.00126
Tl6 0.00081 0.00781 0.01614
Hg1 0.00109 0.00080 -0.00208
Hg2 0.00012 -0.00036 -0.00173
Hg3 0.00138 0.00153 0.01525
Hg4 -0.00190 0.00130 0.00094
Hg5 0.00040 -0.00230 -0.00020
Hg6 -0.00096 0.00022 0.00006
Hg7 0.00097 0.00166 -0.00012
Au1 -0.00046 0.00038 -0.00238
Au2 -0.00016 -0.00058 0.00094
Au3 -0.00078 -0.00056 -0.00209
Au4 0.00003 0.00042 0.00054
Au5 0.00099 0.00055 -0.00032
Au6 0.00106 0.00108 0.00026
Au7 0.00075 0.00044 0.00014
F1 -0.00141 0.00236 -0.00380
F2 -0.00015 0.00025 0.00004
F3 0.00073 -0.00581 0.00345
F4 0.00415 -0.00409 0.00279
F5 0.00018 0.00016 0.00017
F6 0.00026 0.00045 -0.00041
F7 0.00076 -0.00645 -0.00043
F8 0.00050 -0.00020 0.00090
F9 0.00157 -0.00315 -0.00660
F10 0.00017 -0.00045 0.00021
F11 -0.00396 -0.00361 0.00199
F12 0.00196 0.00337 0.00155
F13 0.00219 -0.00209 -0.00372
F14 0.00018 -0.00931 -0.00125
F15 -0.00759 -0.01767 0.00716
F16 -0.00047 -0.00111 0.00067
F17 -0.00097 0.00067 0.00035
F18 -0.00153 0.00039 0.00139
F19 0.00014 0.00000 0.00101
F20 0.00090 0.00035 0.00121
F21 -0.00204 0.00438 0.00217
F22 0.00139 -0.00756 0.00291
F23 -0.00056 0.00012 0.00201
F24 0.00340 0.00453 -0.00130
F25 0.00141 -0.00310 0.00131
F26 -0.00003 -0.00087 -0.00100
F27 -0.00007 -0.00061 0.00032
F28 -0.00082 -0.00114 -0.00367
F29 -0.00436 0.00585 -0.00122
F30 -0.00206 -0.00932 -0.00225
F31 0.00114 0.00064 -0.00138
F32 0.00053 -0.00025 -0.00089

Rb4 moved by 0.00260 0.00472 0.01400
K1 -0.00014 0.00054 0.00062
K2 -0.00047 0.00056 -0.00006
K3 0.00116 -0.00035 -0.00077
K4 0.00037 0.00076 0.00059
K5 -0.00093 -0.00055 0.00228
K6 -0.00421 -0.00611 -0.00602
Rb1 0.00883 0.00338 -0.00470
Rb2 -0.00022 -0.00086 -0.00133
Rb3 0.00013 -0.00135 0.00227
Rb4 0.00305 -0.01301 -0.05398
Rb5 -0.00080 0.00473 0.00002
Rb6 0.00234 -0.00265 0.00276
Tl1 -0.00144 -0.00274 -0.00648
Tl2 0.00293 -0.00198 -0.00235
Tl3 -0.01225 0.01842 0.00215
Tl4 -0.00107 0.00862 0.00565
Tl5 0.00001 -0.00037 0.00025
Tl6 0.00067 0.00150 0.00834
Hg1 0.00091 0.00075 -0.00116
Hg2 0.00054 0.00036 0.00192
Hg3 -0.00026 -0.00771 0.01595
Hg4 -0.00215 0.00187 0.00173
Hg5 0.00026 -0.00271 0.00068
Hg6 -0.00097 -0.00006 0.00054
Hg7 -0.00064 0.00184 0.00480
Au1 -0.00028 0.00038 0.00297
Au2 -0.00015 -0.00087 0.00148
Au3 -0.00100 -0.00044 -0.00269
Au4 0.00014 0.00024 0.00037
Au5 0.00118 0.00077 -0.00047
Au6 0.00111 0.00087 0.00060
Au7 0.00076 0.00058 0.00057
F1 0.00085 0.00643 -0.00134
F2 -0.00035 0.00124 -0.00114
F3 0.00078 -0.00096 0.00531
F4 0.00367 -0.00426 0.00105
F5 0.00042 -0.00032 -0.00117
F6 0.00037 0.00045 -0.00076
F7 -0.00306 -0.00115 0.00667
F8 0.00034 -0.00015 0.00021
F9 0.00093 -0.00542 -0.00572
F10 0.00029 -0.00009 -0.00026
F11 -0.00366 -0.00384 0.00059
F12 0.00175 0.00034 0.00185
F13 0.00813 0.00505 0.00190
F14 0.00075 -0.00441 0.00151
F15 -0.00521 0.00201 0.02015
F16 -0.00133 -0.00347 -0.00501
F17 -0.00089 0.00095 -0.00027
F18 0.00038 0.00499 -0.00221
F19 0.00063 -0.00061 -0.00118
F20 0.00043 -0.00044 0.00019
F21 -0.00222 0.00140 0.00298
F22 -0.00066 0.00049 0.00435
F23 -0.00014 -0.00082 0.00049
F24 0.00259 0.00195 -0.00032
F25 0.00125 -0.00302 0.00083
F26 0.00069 0.00035 -0.00323
F27 -0.00012 -0.00055 -0.00003
F28 -0.00027 -0.00074 -0.00162
F29 -0.00404 0.00305 -0.00065
F30 -0.00225 -0.00955 -0.00025
F31 0.00278 0.00719 0.00352
F32 -0.00025 -0.00048 -0.00298

Rb4 moved by -0.00260 -0.00472 -0.01400
K1 -0.00017 0.00061 -0.00081
K2 -0.00004 -0.00111 -0.00346
K3 0.00122 -0.00129 0.00006
K4 0.00054 0.00107 -0.00214
K5 -0.00076 -0.00383 0.00072
K6 -0.00478 -0.00701 0.00070
Rb1 0.00425 -0.00234 0.00008
Rb2 0.00067 0.00365 0.00019
Rb3 -0.00008 0.00047 -0.00177
Rb4 0.00251 0.01577 0.04826
Rb5 -0.00276 -0.00563 -0.00213
Rb6 -0.00190 0.00156 -0.00272
Tl1 -0.00140 -0.00340 -0.00207
Tl2 0.00334 -0.00344 0.00333
Tl3 0.01556 0.01062 -0.02792
Tl4 -0.00168 0.00902 0.00530
Tl5 -0.00017 -0.00046 -0.00414
Tl6 -0.00732 0.01385 0.00951
Hg1 0.00107 0.00082 -0.00261
Hg2 0.00017 -0.00152 -0.00461
Hg3 0.00602 0.00356 0.00110
Hg4 -0.00152 0.00056 0.00032
Hg5 0.00050 -0.00118 -0.00211
Hg6 -0.00077 0.00104 -0.00097
Hg7 0.00161 0.00061 -0.00030
Au1 -0.00051 -0.00034 -0.00426
Au2 -0.00030 -0.00034 0.00070
Au3 -0.00077 -0.00082 -0.00258
Au4 -0.00002 0.00045 0.00032
Au5 0.00115 0.00057 -0.00037
Au6 0.00069 0.00112 0.00012
Au7 0.00097 0.00048 -0.00012
F1 0.00133 0.00499 -0.00601
F2 0.00020 -0.00133 0.00275
F3 -0.00144 -0.00232 0.00327
F4 0.00397 -0.00198 0.00263
F5 -0.00003 0.00072 0.00143
F6 0.00008 -0.00099 0.00229
F7 -0.00473 -0.00156 -0.00303
F8 0.00070 -0.00061 0.00199
F9 0.00164 -0.00377 -0.00756
F10 -0.00005 -0.00099 0.00135
F11 -0.00396 -0.00324 0.00191
F12 0.00110 0.00157 -0.00045
F13 -0.00222 -0.00302 -0.01001
F14 0.00091 -0.00325 -0.00406
F15 -0.00727 -0.01522 0.00391
F16 0.00029 0.00059 0.00346
F17 -0.00128 0.00023 0.00147
F18 -0.00173 0.00173 -0.00103
F19 -0.00056 0.00159 0.00331
F20 0.00159 0.00066 0.00259
F21 -0.00112 0.00289 0.00048
F22 -0.00004 -0.00251 -0.00030
F23 -0.00108 0.00042 0.00343
F24 0.00311 0.00270 -0.00113
F25 0.00159 -0.00315 0.00180
F26 -0.00046 -0.00058 0.00199
F27 0.00015 -0.00102 0.00031
F28 -0.00081 -0.00289 -0.00298
F29 -0.00383 0.00462 -0.00189
F30 -0.00221 -0.01077 -0.00289
F31 0.00046 0.00286 -0.00268
F32 0.00036 0.00054 -0.00194

Rb5 moved by 0.01500 -0.00001 -0.00002
K1 -0.00011 0.00054 0.00026
K2 -0.00025 -0.00027 -0.00166
K3 0.00838 -0.00108 -0.00128
K4 0.00043 0.00089 -0.00066
K5 -0.00094 -0.00227 0.00155
K6 0.00135 -0.00845 -0.00410
Rb1 0.00663 0.00016 -0.00222
Rb2 -0.00078 0.00138 -0.00105
Rb3 0.00002 -0.00047 0.00039
Rb4 0.00118 0.00347 -0.00220
Rb5 -0.04280 -0.00860 -0.01184
Rb6 0.00038 -0.00035 0.00031
Tl1 -0.00242 -0.00037 -0.00600
Tl2 0.01193 -0.00499 0.00498
Tl3 0.00154 0.01457 -0.01293
Tl4 -0.00263 0.00976 0.00778
Tl5 -0.00004 -0.00037 -0.00160
Tl6 -0.00285 0.00686 0.00859
Hg1 0.00181 0.00056 -0.00210
Hg2 0.00033 -0.00053 -0.00121
Hg3 0.00269 0.00007 0.00783
Hg4 -0.00243 0.00163 0.00066
Hg5 0.00035 -0.00209 -0.00052
Hg6 -0.00077 0.00049 -0.00011
Hg7 0.00712 0.00088 0.00075
Au1 -0.00145 -0.00206 0.00183
Au2 -0.00028 -0.00038 0.00095
Au3 -0.00097 -0.00046 -0.00258
Au4 0.00005 0.00003 0.00063
Au5 0.00106 0.00064 -0.00045
Au6 0.00088 0.00095 0.00047
Au7 0.00087 0.00052 -0.00008
F1 0.00055 0.00542 -0.00355
F2 -0.00010 0.00004 0.00055
F3 -0.00005 -0.00180 0.00390
F4 0.00370 -0.00307 0.00179
F5 0.00023 0.00011 0.00006
F6 0.00029 -0.00022 0.00048
F7 -0.00388 -0.00130 0.00207
F8 0.00049 -0.00033 0.00107
F9 0.00510 0.00157 -0.00436
F10 0.00019 -0.00048 0.00048
F11 -0.00485 -0.00425 0.00395
F12 0.00445 -0.00306 0.00149
F13 0.00557 -0.00061 -0.00390
F14 0.00105 -0.00430 -0.00133
F15 -0.00607 -0.00719 0.01168
F16 -0.00055 -0.00147 -0.00091
F17 -0.00114 0.00063 0.00052
F18 0.00602 0.01085 -0.00062
F19 0.00005 0.00046 0.00098
F20 0.00093 0.00008 0.00122
F21 -0.00383 0.00119 0.00312
F22 0.00008 0.00015 0.00166
F23 -0.00055 -0.00023 0.00180
F24 0.00374 0.00311 -0.00183
F25 0.00163 -0.00311 0.00107
F26 0.00010 -0.00012 -0.00072
F27 -0.00045 -0.00094 -0.00021
F28 -0.00118 -0.00167 -0.00242
F29 -0.00457 0.00385 -0.00121
F30 -0.00269 -0.00984 -0.00132
F31 0.00168 0.00533 0.00089
F32 0.00570 0.00059 -0.00073

Rb5 moved by -0.01500 0.00001 0.00002
K1 -0.00021 0.00061 -0.00044
K2 -0.00026 -0.00028 -0.00186
K3 -0.00601 -0.00064 0.00053
K4 0.00047 0.00094 -0.00088
K5 -0.00075 -0.00213 0.00145
K6 -0.01032 -0.00461 -0.00121
Rb1 0.00644 0.00088 -0.00237
Rb2 0.00124 0.00140 -0.00007
Rb3 0.00003 -0.00040 0.00011
Rb4 0.00364 -0.00018 -0.00352
Rb5 0.03966 0.00749 0.00986
Rb6 0.00002 -0.00071 -0.00028
Tl1 -0.00038 -0.00574 -0.00257
Tl2 -0.00567 -0.00053 -0.00392
Tl3 0.00204 0.01445 -0.01301
Tl4 -0.00011 0.00790 0.00322
Tl5 -0.00012 -0.00047 -0.00228
Tl6 -0.00376 0.00843 0.00919
Hg1 0.00016 0.00101 -0.00169
Hg2 0.00037 -0.00063 -0.00149
Hg3 0.00299 -0.00434 0.00929
Hg4 -0.00124 0.00080 0.00139
Hg5 0.00041 -0.00180 -0.00092
Hg6 -0.00097 0.00048 -0.00033
Hg7 -0.00618 0.00162 0.00367
Au1 0.00070 0.00210 -0.00307
Au2 -0.00017 -0.00082 0.00124
Au3 -0.00080 -0.00080 -0.00269
Au4 0.00007 0.00066 0.00006
Au5 0.00127 0.00070 -0.00039
Au6 0.00092 0.00103 0.00026
Au7 0.00087 0.00053 0.00052
F1 0.00164 0.00599 -0.00376
F2 -0.00005 -0.00014 0.00106
F3 -0.00058 -0.00142 0.00436
F4 0.00394 -0.00317 0.00188
F5 0.00016 0.00029 0.00021
F6 0.00015 -0.00033 0.00105
F7 -0.00398 -0.00138 0.00158
F8 0.00055 -0.00043 0.00113
F9 -0.00252 -0.01090 -0.00899
F10 0.00005 -0.00060 0.00062
F11 -0.00272 -0.00284 -0.00147
F12 -0.00141 0.00471 0.00009
F13 0.00084 0.00289 -0.00353
F14 0.00061 -0.00341 -0.00118
F15 -0.00630 -0.00675 0.01180
F16 -0.00049 -0.00139 -0.00062
F17 -0.00104 0.00054 0.00068
F18 -0.00716 -0.00349 -0.00244
F19 0.00002 0.00052 0.00116
F20 0.00109 0.00015 0.00156
F21 0.00023 0.00306 0.00048
F22 -0.00068 -0.00213 0.00252
F23 -0.00068 -0.00017 0.00213
F24 0.00197 0.00155 0.00037
F25 0.00121 -0.00305 0.00155
F26 0.00013 -0.00011 -0.00052
F27 0.00047 -0.00062 0.00050
F28 0.00010 -0.00197 -0.00221
F29 -0.00330 0.00383 -0.00134
F30 -0.00178 -0.01048 -0.00182
F31 0.00155 0.00470 -0.00011
F32 -0.00640 -0.00039 -0.00452

Rb5 moved by 0.00117 0.01495 -0.00002
K1 -0.00014 0.00049 -0.00074
K2 -0.00025 -0.00015 -0.00200
K3 0.00123 -0.00082 0.00155
K4 0.00042 0.00088 -0.00066
K5 -0.00089 -0.00185 0.00053
K6 -0.00581 -0.00683 -0.00080
Rb1 0.00647 0.00212 -0.00257
Rb2 0.00007 -0.00018 -0.00086
Rb3 0.00003 -0.00050 0.00023
Rb4 0.00296 0.00656 0.00106
Rb5 -0.01307 -0.06544 -0.00055
Rb6 0.00029 -0.00077 0.00020
Tl1 0.00205 0.00533 -0.00835
Tl2 0.00207 -0.00727 -0.00490
Tl3 0.00167 0.01568 -0.01233
Tl4 -0.00241 0.01212 0.01478
Tl5 -0.00015 -0.00034 -0.00261
Tl6 -0.00395 0.01327 0.00955
Hg1 0.00115 0.00012 -0.00110
Hg2 0.00032 -0.00061 -0.00159
Hg3 0.00297 0.00195 0.00768
Hg4 -0.00170 0.00000 0.00129
Hg5 0.00038 -0.00208 -0.00092
Hg6 -0.00057 0.00116 0.00001
Hg7 0.00308 0.00000 -0.00159
Au1 -0.00188 0.00316 -0.00869
Au2 -0.00085 0.00036 0.00073
Au3 -0.00090 -0.00065 -0.00227
Au4 0.00002 0.00030 0.00032
Au5 0.00121 0.00100 -0.00050
Au6 0.00108 0.00131 -0.00026
Au7 0.00088 0.00054 -0.00024
F1 0.00065 0.00429 -0.00352
F2 -0.00003 -0.00005 0.00115
F3 -0.00024 -0.00147 0.00368
F4 0.00406 -0.00363 0.00198
F5 0.00001 0.00055 0.00039
F6 0.00013 -0.00035 0.00141
F7 -0.00359 -0.00297 0.00143
F8 0.00057 -0.00052 0.00101
F9 0.01025 0.01335 -0.00298
F10 0.00016 -0.00062 0.00067
F11 -0.00319 -0.00144 0.00032
F12 -0.00125 0.00815 0.00091
F13 0.00204 0.00533 -0.00061
F14 0.00107 -0.00684 -0.00251
F15 -0.00625 -0.00835 0.01168
F16 -0.00046 -0.00162 -0.00048
F17 -0.00136 0.00033 0.00029
F18 0.00727 0.01284 -0.00023
F19 -0.00004 0.00056 0.00115
F20 0.00128 0.00013 0.00184
F21 -0.00176 0.00465 0.00249
F22 -0.00118 0.00418 0.00159
F23 -0.00075 -0.00027 0.00244
F24 0.00266 0.00244 0.00074
F25 0.00165 -0.00309 0.00103
F26 0.00015 -0.00013 -0.00071
F27 -0.00043 -0.00107 -0.00158
F28 -0.00061 -0.00110 -0.00180
F29 -0.00395 0.00334 0.00010
F30 -0.00289 -0.01328 -0.00274
F31 0.00179 0.00468 -0.00084
F32 -0.00153 0.00312 -0.00266

Rb5 moved by -0.00117 -0.01495 0.00002
K1 -0.00018 0.00066 0.00056
K2 -0.00026 -0.00041 -0.00153
K3 0.00113 -0.00077 -0.00226
K4 0.00049 0.00096 -0.00089
K5 -0.00079 -0.00255 0.00247
K6 -0.00314 -0.00637 -0.00456
Rb1 0.00660 -0.00108 -0.00201
Rb2 0.00039 0.00295 -0.00029
Rb3 0.00002 -0.00038 0.00027
Rb4 0.00189 -0.00319 -0.00669
Rb5 0.00949 0.06515 -0.00089
Rb6 0.00012 -0.00030 -0.00017
Tl1 -0.00496 -0.01158 -0.00009
Tl2 0.00422 0.00188 0.00585
Tl3 0.00190 0.01333 -0.01361
Tl4 -0.00034 0.00551 -0.00392
Tl5 0.00000 -0.00049 -0.00128
Tl6 -0.00267 0.00204 0.00823
Hg1 0.00082 0.00146 -0.00267
Hg2 0.00038 -0.00054 -0.00111
Hg3 0.00273 -0.00621 0.00942
Hg4 -0.00196 0.00242 0.00076
Hg5 0.00039 -0.00181 -0.00052
Hg6 -0.00118 -0.00019 -0.00045
Hg7 -0.00207 0.00241 0.00610
Au1 0.00106 -0.00308 0.00731
Au2 0.00040 -0.00157 0.00146
Au3 -0.00087 -0.00061 -0.00300
Au4 0.00010 0.00039 0.00037
Au5 0.00112 0.00034 -0.00034
Au6 0.00072 0.00068 0.00099
Au7 0.00086 0.00052 0.00068
F1 0.00153 0.00712 -0.00379
F2 -0.00012 -0.00005 0.00046
F3 -0.00039 -0.00174 0.00459
F4 0.00359 -0.00261 0.00169
F5 0.00038 -0.00015 -0.00012
F6 0.00031 -0.00020 0.00012
F7 -0.00426 0.00029 0.00223
F8 0.00048 -0.00025 0.00119
F9 -0.00830 -0.02390 -0.01091
F10 0.00008 -0.00046 0.00043
F11 -0.00441 -0.00565 0.00215
F12 0.00441 -0.00657 0.00069
F13 0.00417 -0.00252 -0.00683
F14 0.00059 -0.00087 0.00001
F15 -0.00611 -0.00558 0.01179
F16 -0.00058 -0.00125 -0.00105
F17 -0.00080 0.00084 0.00092
F18 -0.00812 -0.00537 -0.00290
F19 0.00011 0.00042 0.00099
F20 0.00074 0.00009 0.00094
F21 -0.00165 -0.00040 0.00102
F22 0.00052 -0.00620 0.00250
F23 -0.00048 -0.00013 0.00148
F24 0.00304 0.00220 -0.00220
F25 0.00119 -0.00307 0.00160
F26 0.00008 -0.00010 -0.00053
F27 0.00047 -0.00051 0.00187
F28 -0.00047 -0.00253 -0.00280
F29 -0.00390 0.00431 -0.00265
F30 -0.00156 -0.00704 -0.00039
F31 0.00145 0.00536 0.00162
F32 0.00162 -0.00303 -0.00229

Rb5 moved by 0.00260 0.00472 0.01400
K1 -0.00017 0.00023 0.00128
K2 -0.00032 -0.00017 -0.00091
K3 0.00276 0.00018 -0.00276
K4 0.00039 0.00102 0.00007
K5 -0.00089 -0.00262 0.00229
K6 -0.00474 -0.00469 -0.00454
Rb1 0.00669 0.00023 -0.00274
Rb2 -0.00079 0.00099 0.00331
Rb3 0.00010 -0.00048 0.00137
Rb4 0.00244 0.00733 -0.00175
Rb5 -0.02152 -0.02097 -0.02694
Rb6 0.00028 0.00010 0.00133
Tl1 -0.00184 -0.00398 -0.00860
Tl2 0.00789 -0.00957 0.00421
Tl3 0.00155 0.01652 -0.01079
Tl4 -0.00162 0.01335 0.01114
Tl5 0.00003 -0.00060 0.00004
Tl6 -0.00352 0.00858 0.00591
Hg1 0.00070 0.00059 -0.00047
Hg2 0.00022 -0.00052 0.00025
Hg3 0.00289 -0.00100 0.00627
Hg4 -0.00188 0.00019 0.00281
Hg5 0.00023 -0.00242 0.00027
Hg6 -0.00062 0.00082 0.00026
Hg7 0.00147 -0.00160 0.00160
Au1 -0.00025 -0.00320 -0.00010
Au2 -0.00057 -0.00016 0.00115
Au3 -0.00096 -0.00080 -0.00267
Au4 0.00000 0.00000 0.00044
Au5 0.00125 0.00080 -0.00050
Au6 0.00101 0.00091 0.00063
Au7 0.00103 0.00056 0.00016
F1 0.00062 0.00474 -0.00184
F2 -0.00020 0.00040 -0.00058
F3 -0.00013 -0.00247 0.00298
F4 0.00385 -0.00347 0.00142
F5 0.00044 -0.00007 -0.00071
F6 0.00035 0.00055 -0.00140
F7 -0.00345 -0.00214 0.00352
F8 0.00051 -0.00070 0.00061
F9 0.00813 0.00904 -0.00048
F10 0.00016 -0.00025 0.00008
F11 -0.00151 -0.00210 -0.00104
F12 0.00352 0.00113 0.00408
F13 0.00357 0.00130 -0.00052
F14 0.00093 -0.00353 0.00042
F15 -0.00601 -0.00762 0.01129
F16 -0.00086 -0.00179 -0.00215
F17 -0.00123 0.00050 -0.00009
F18 -0.00028 0.00409 0.00171
F19 0.00035 -0.00002 0.00014
F20 0.00055 0.00001 0.00041
F21 -0.00286 0.00352 0.00435
F22 0.00007 0.00188 0.00480
F23 -0.00029 -0.00019 0.00097
F24 0.00321 0.00390 -0.00189
F25 0.00146 -0.00329 0.00052
F26 0.00019 -0.00020 -0.00176
F27 -0.00036 -0.00125 -0.00070
F28 -0.00082 -0.00176 -0.00414
F29 -0.00467 0.00497 -0.00147
F30 -0.00207 -0.00962 0.00003
F31 0.00190 0.00336 -0.00093
F32 0.00370 0.00146 0.00038

Rb5 moved by -0.00260 -0.00472 -0.01400
K1 -0.00014 0.00091 -0.00146
K2 -0.00019 -0.00038 -0.00262
K3 -0.00041 -0.00181 0.00207
K4 0.00052 0.00081 -0.00162
K5 -0.00080 -0.00178 0.00070
K6 -0.00419 -0.00847 -0.00086
Rb1 0.00638 0.00081 -0.00185
Rb2 0.00122 0.00178 -0.00438
Rb3 -0.00006 -0.00039 -0.00087
Rb4 0.00240 -0.00393 -0.00395
Rb5 0.01819 0.02078 0.02464
Rb6 0.00013 -0.00116 -0.00130
Tl1 -0.00099 -0.00211 0.00004
Tl2 -0.00153 0.00403 -0.00323
Tl3 0.00202 0.01252 -0.01515
Tl4 -0.00112 0.00421 -0.00025
Tl5 -0.00018 -0.00024 -0.00392
Tl6 -0.00309 0.00671 0.01187
Hg1 0.00127 0.00098 -0.00331
Hg2 0.00049 -0.00064 -0.00294
Hg3 0.00279 -0.00330 0.01086
Hg4 -0.00178 0.00226 -0.00080
Hg5 0.00053 -0.00148 -0.00170
Hg6 -0.00112 0.00014 -0.00069
Hg7 -0.00051 0.00405 0.00295
Au1 -0.00054 0.00328 -0.00114
Au2 0.00013 -0.00106 0.00104
Au3 -0.00081 -0.00047 -0.00261
Au4 0.00013 0.00069 0.00025
Au5 0.00108 0.00054 -0.00033
Au6 0.00079 0.00108 0.00010
Au7 0.00071 0.00049 0.00029
F1 0.00156 0.00668 -0.00547
F2 0.00005 -0.00049 0.00218
F3 -0.00049 -0.00075 0.00528
F4 0.00379 -0.00278 0.00225
F5 -0.00004 0.00047 0.00098
F6 0.00010 -0.00109 0.00291
F7 -0.00440 -0.00055 0.00014
F8 0.00053 -0.00006 0.00159
F9 -0.00586 -0.01896 -0.01290
F10 0.00008 -0.00083 0.00102
F11 -0.00609 -0.00501 0.00348
F12 -0.00066 0.00078 -0.00267
F13 0.00285 0.00092 -0.00690
F14 0.00074 -0.00419 -0.00293
F15 -0.00636 -0.00632 0.01219
F16 -0.00018 -0.00107 0.00061
F17 -0.00094 0.00067 0.00129
F18 -0.00120 0.00275 -0.00469
F19 -0.00028 0.00100 0.00200
F20 0.00146 0.00021 0.00236
F21 -0.00056 0.00075 -0.00083
F22 -0.00049 -0.00379 -0.00035
F23 -0.00093 -0.00021 0.00295
F24 0.00249 0.00077 0.00042
F25 0.00137 -0.00286 0.00212
F26 0.00004 -0.00003 0.00052
F27 0.00040 -0.00031 0.00099
F28 -0.00026 -0.00187 -0.00048
F29 -0.00320 0.00270 -0.00107
F30 -0.00239 -0.01072 -0.00317
F31 0.00135 0.00666 0.00171
F32 -0.00380 -0.00134 -0.00535

Rb6 moved by 0.01500 -0.00001 -0.00002
K1 -0.00093 0.00119 -0.00005
K2 -0.00114 0.00078 -0.00100
K3 0.00116 -0.00082 -0.00044
K4 -0.00144 0.00113 0.00098
K5 -0.00056 -0.00230 0.00154
K6 -0.00513 -0.00675 -0.00407
Rb1 0.00603 0.00063 -0.00261
Rb2 0.00555 0.00064 -0.00083
Rb3 0.00650 0.00056 -0.00381
Rb4 0.00385 0.00084 -0.00060
Rb5 -0.00159 -0.00033 -0.00104
Rb6 -0.09044 -0.00918 -0.00384
Tl1 -0.00130 -0.00317 -0.00441
Tl2 0.00119 -0.00227 -0.00056
Tl3 0.02655 0.02210 -0.01634
Tl4 -0.00140 0.00879 0.00541
Tl5 0.00026 -0.00036 -0.00193
Tl6 -0.00323 0.00769 0.00833
Hg1 0.00111 0.00088 -0.00186
Hg2 0.00197 -0.00209 -0.00188
Hg3 0.00277 -0.00219 0.00858
Hg4 -0.00191 0.00125 0.00115
Hg5 0.00013 -0.00188 -0.00081
Hg6 -0.00074 0.00054 -0.00036
Hg7 0.00043 0.00127 0.00220
Au1 -0.00039 0.00002 -0.00065
Au2 -0.00021 -0.00061 0.00109
Au3 -0.00090 -0.00066 -0.00266
Au4 0.00003 0.00037 0.00033
Au5 0.00118 0.00068 -0.00044
Au6 0.00088 0.00100 0.00040
Au7 0.00083 0.00049 0.00015
F1 0.00133 0.00569 -0.00353
F2 0.00197 -0.00021 0.00109
F3 0.03083 -0.00128 0.01015
F4 0.00631 -0.00365 0.00196
F5 0.00026 0.00001 -0.00029
F6 -0.00059 -0.00077 0.00083
F7 -0.00430 -0.00170 0.00277
F8 0.00018 -0.00025 0.00115
F9 0.00125 -0.00461 -0.00654
F10 -0.00021 -0.00050 0.00037
F11 -0.00385 -0.00353 0.00131
F12 0.00139 0.00073 0.00060
F13 0.00299 0.00104 -0.00370
F14 0.00075 -0.00366 -0.00127
F15 -0.00778 -0.00568 0.01148
F16 -0.00205 -0.00203 -0.00139
F17 -0.00091 0.00053 0.00092
F18 -0.00060 0.00342 -0.00154
F19 0.00134 0.00146 0.00190
F20 0.00084 0.00005 0.00119
F21 -0.00164 0.00246 0.00208
F22 0.00065 -0.00295 0.00064
F23 -0.00048 -0.00004 0.00188
F24 0.00300 0.00228 -0.00087
F25 0.00150 -0.00309 0.00129
F26 0.01491 0.00637 0.01280
F27 0.00002 -0.00080 0.00018
F28 0.00190 -0.00566 -0.00286
F29 -0.00408 0.00406 -0.00116
F30 -0.00224 -0.01015 -0.00143
F31 0.00817 0.00419 -0.00770
F32 0.00006 0.00002 -0.00229

Rb6 moved by -0.01500 0.00001 0.00002
K1 0.00063 -0.00001 -0.00014
K2 0.00062 -0.00134 -0.00253
K3 0.00122 -0.00082 -0.00028
K4 0.00233 0.00068 -0.00257
K5 -0.00113 -0.00209 0.00146
K6 -0.00383 -0.00640 -0.00128
Rb1 0.00704 0.00041 -0.00198
Rb2 -0.00512 0.00206 -0.00032
Rb3 -0.00648 -0.00149 0.00444
Rb4 0.00100 0.00248 -0.00516
Rb5 -0.00195 -0.00048 -0.00107
Rb6 0.09202 0.00701 0.00418
Tl1 -0.00154 -0.00295 -0.00414
Tl2 0.00512 -0.00315 0.00162
Tl3 -0.02295 0.00728 -0.00969
Tl4 -0.00135 0.00884 0.00554
Tl5 -0.00041 -0.00049 -0.00194
Tl6 -0.00339 0.00762 0.00945
Hg1 0.00087 0.00069 -0.00192
Hg2 -0.00125 0.00093 -0.00080
Hg3 0.00292 -0.00208 0.00854
Hg4 -0.00175 0.00118 0.00090
Hg5 0.00062 -0.00199 -0.00067
Hg6 -0.00100 0.00043 -0.00007
Hg7 0.00054 0.00118 0.00230
Au1 -0.00039 0.00002 -0.00061
Au2 -0.00024 -0.00060 0.00109
Au3 -0.00087 -0.00061 -0.00261
Au4 0.00009 0.00032 0.00036
Au5 0.00115 0.00066 -0.00040
Au6 0.00092 0.00100 0.00033
Au7 0.00090 0.00057 0.00030
F1 0.00085 0.00573 -0.00378
F2 -0.00213 0.00007 0.00058
F3 -0.03403 -0.00170 -0.00236
F4 0.00139 -0.00255 0.00170
F5 0.00014 0.00039 0.00055
F6 0.00103 0.00025 0.00067
F7 -0.00355 -0.00099 0.00089
F8 0.00087 -0.00051 0.00104
F9 0.00131 -0.00458 -0.00674
F10 0.00047 -0.00057 0.00072
F11 -0.00376 -0.00355 0.00119
F12 0.00147 0.00118 0.00081
F13 0.00344 0.00116 -0.00369
F14 0.00092 -0.00406 -0.00124
F15 -0.00460 -0.00829 0.01202
F16 0.00101 -0.00086 -0.00018
F17 -0.00127 0.00064 0.00028
F18 -0.00087 0.00345 -0.00142
F19 -0.00132 -0.00043 0.00028
F20 0.00118 0.00017 0.00159
F21 -0.00169 0.00184 0.00139
F22 -0.00140 0.00093 0.00338
F23 -0.00076 -0.00036 0.00205
F24 0.00268 0.00238 -0.00059
F25 0.00134 -0.00307 0.00134
F26 -0.01372 -0.00609 -0.01331
F27 0.00001 -0.00077 0.00010
F28 -0.00303 0.00198 -0.00181
F29 -0.00378 0.00360 -0.00139
F30 -0.00222 -0.01019 -0.00170
F31 -0.00436 0.00593 0.00792
F32 0.00004 0.00004 -0.00263

Rb6 moved by 0.00117 0.01495 -0.00002
K1 0.00069 0.00541 -0.00194
K2 0.00069 0.00375 0.00098
K3 0.00110 -0.00065 0.00020
K4 0.00054 -0.00141 0.00128
K5 -0.00089 0.00024 0.00109
K6 -0.00486 -0.00822 -0.00228
Rb1 0.00653 0.00294 -0.00418
Rb2 -0.00061 0.00130 0.00064
Rb3 0.00180 -0.00340 -0.00109
Rb4 0.00219 0.00002 -0.00432
Rb5 -0.00158 -0.00064 -0.00033
Rb6 -0.01555 -0.04155 -0.01088
Tl1 -0.00142 -0.00181 -0.00388
Tl2 0.00410 0.00508 0.00795
Tl3 0.01432 0.01416 -0.01642
Tl4 -0.00135 0.00864 0.00601
Tl5 -0.00027 0.00149 -0.00339
Tl6 -0.00324 0.00802 0.00782
Hg1 0.00098 0.00036 -0.00133
Hg2 -0.00099 0.00221 0.00174
Hg3 0.00270 -0.00229 0.00824
Hg4 -0.00204 0.00165 0.00184
Hg5 -0.00006 -0.00023 -0.00393
Hg6 -0.00076 0.00022 -0.00042
Hg7 0.00058 0.00105 0.00259
Au1 -0.00040 -0.00014 -0.00047
Au2 -0.00030 -0.00067 0.00100
Au3 -0.00101 -0.00055 -0.00262
Au4 0.00010 0.00049 0.00020
Au5 0.00125 0.00064 -0.00053
Au6 0.00078 0.00087 0.00040
Au7 0.00089 0.00083 0.00019
F1 0.00116 0.00583 -0.00287
F2 0.00026 0.00131 0.00327
F3 -0.00221 0.00035 0.00465
F4 0.00169 -0.00022 0.00211
F5 0.00019 -0.00016 -0.00130
F6 -0.00044 -0.00191 0.00281
F7 -0.00407 -0.00157 0.00366
F8 0.00024 0.00002 0.00093
F9 0.00127 -0.00479 -0.00701
F10 0.00069 -0.00085 0.00134
F11 -0.00370 -0.00356 0.00081
F12 0.00112 0.00016 -0.00007
F13 0.00328 0.00146 -0.00358
F14 0.00089 -0.00436 -0.00117
F15 -0.00525 -0.00831 0.01314
F16 -0.00143 -0.00322 -0.00268
F17 -0.00127 0.00101 0.00103
F18 -0.00065 0.00382 -0.00180
F19 0.00153 0.00148 -0.00057
F20 0.00128 -0.00119 0.00185
F21 -0.00042 0.00183 -0.00002
F22 -0.00166 -0.00014 -0.00107
F23 -0.00033 -0.00211 0.00178
F24 0.00158 -0.00002 -0.00079
F25 0.00136 -0.00295 0.00088
F26 0.00844 0.00562 0.00565
F27 -0.00006 -0.00060 -0.00011
F28 -0.00580 0.01542 0.00037
F29 -0.00298 0.00082 -0.00115
F30 -0.00247 -0.01081 -0.00159
F31 0.00391 0.00955 0.00024
F32 -0.00006 0.00027 -0.00286

Rb6 moved by -0.00117 -0.01495 0.00002
K1 -0.00103 -0.00432 0.00179
K2 -0.00118 -0.00427 -0.00447
K3 0.00129 -0.00099 -0.00092
K4 0.00036 0.00322 -0.00287
K5 -0.00080 -0.00464 0.00191
K6 -0.00409 -0.00491 -0.00306
Rb1 0.00653 -0.00190 -0.00042
Rb2 0.00107 0.00151 -0.00176
Rb3 -0.00173 0.00256 0.00156
Rb4 0.00265 0.00328 -0.00136
Rb5 -0.00197 -0.00016 -0.00177
Rb6 0.01492 0.04164 0.01101
Tl1 -0.00143 -0.00432 -0.00468
Tl2 0.00218 -0.01060 -0.00706
Tl3 -0.01056 0.01471 -0.00954
Tl4 -0.00140 0.00900 0.00493
Tl5 0.00012 -0.00232 -0.00046
Tl6 -0.00338 0.00727 0.00997
Hg1 0.00100 0.00120 -0.00246
Hg2 0.00170 -0.00339 -0.00443
Hg3 0.00299 -0.00199 0.00889
Hg4 -0.00163 0.00078 0.00020
Hg5 0.00082 -0.00365 0.00250
Hg6 -0.00098 0.00076 -0.00001
Hg7 0.00039 0.00140 0.00192
Au1 -0.00038 0.00018 -0.00078
Au2 -0.00015 -0.00054 0.00119
Au3 -0.00076 -0.00071 -0.00265
Au4 0.00002 0.00020 0.00049
Au5 0.00108 0.00070 -0.00030
Au6 0.00102 0.00112 0.00033
Au7 0.00084 0.00023 0.00026
F1 0.00102 0.00560 -0.00445
F2 -0.00041 -0.00158 -0.00148
F3 0.00177 -0.00359 0.00365
F4 0.00610 -0.00555 0.00146
F5 0.00020 0.00057 0.00155
F6 0.00090 0.00136 -0.00131
F7 -0.00380 -0.00111 -0.00001
F8 0.00081 -0.00078 0.00127
F9 0.00129 -0.00440 -0.00626
F10 -0.00046 -0.00024 -0.00025
F11 -0.00392 -0.00353 0.00169
F12 0.00174 0.00175 0.00149
F13 0.00315 0.00074 -0.00382
F14 0.00077 -0.00334 -0.00134
F15 -0.00709 -0.00559 0.01034
F16 0.00038 0.00037 0.00114
F17 -0.00089 0.00016 0.00018
F18 -0.00081 0.00304 -0.00116
F19 -0.00155 -0.00036 0.00287
F20 0.00073 0.00141 0.00091
F21 -0.00293 0.00246 0.00350
F22 0.00097 -0.00194 0.00511
F23 -0.00089 0.00171 0.00213
F24 0.00413 0.00469 -0.00066
F25 0.00148 -0.00321 0.00175
F26 -0.00800 -0.00586 -0.00674
F27 0.00009 -0.00097 0.00039
F28 0.00510 -0.02040 -0.00546
F29 -0.00490 0.00686 -0.00139
F30 -0.00199 -0.00951 -0.00154
F31 -0.00068 0.00046 0.00057
F32 0.00016 -0.00022 -0.00206

Rb6 moved by 0.00260 0.00472 0.01400
K1 -0.00003 0.00149 -0.00242
K2 0.00050 0.00310 -0.00142
K3 0.00103 -0.00061 0.00074
K4 0.00158 0.00149 0.00716
K5 -0.00086 -0.00128 0.00031
K6 -0.00546 -0.00706 0.00136
Rb1 0.00637 0.00048 -0.00237
Rb2 0.00017 0.00291 -0.00168
Rb3 -0.00180 -0.00251 0.00080
Rb4 0.00438 -0.00063 -0.00002
Rb5 -0.00141 -0.00032 0.00039
Rb6 -0.02245 -0.02492 -0.03771
Tl1 -0.00133 -0.00222 -0.00326
Tl2 0.00289 0.00569 0.00430
Tl3 0.00764 0.01202 -0.02553
Tl4 -0.00140 0.00876 0.00725
Tl5 0.00008 -0.00052 -0.00276
Tl6 -0.00333 0.00747 0.01141
Hg1 0.00117 0.00097 -0.00093
Hg2 -0.00182 0.00281 0.00051
Hg3 0.00301 -0.00241 0.01017
Hg4 -0.00209 0.00193 0.00199
Hg5 0.00050 -0.00374 0.00124
Hg6 -0.00110 -0.00015 0.00079
Hg7 0.00051 0.00097 0.00357
Au1 -0.00055 0.00008 0.00023
Au2 -0.00020 -0.00056 0.00111
Au3 -0.00075 -0.00057 -0.00251
Au4 0.00010 0.00018 0.00040
Au5 0.00113 0.00061 -0.00023
Au6 0.00101 0.00089 0.00033
Au7 0.00084 0.00079 0.00042
F1 0.00136 0.00654 -0.00553
F2 0.00012 0.00135 0.00269
F3 0.00969 -0.00052 0.00748
F4 0.00383 -0.00261 0.00500
F5 0.00014 -0.00093 -0.00127
F6 0.00005 -0.00034 0.00261
F7 -0.00416 -0.00051 0.00041
F8 -0.00033 -0.00015 -0.00024
F9 0.00145 -0.00497 -0.00815
F10 -0.00008 0.00048 -0.00013
F11 -0.00373 -0.00361 0.00043
F12 0.00097 -0.00003 -0.00055
F13 0.00315 0.00174 -0.00552
F14 0.00072 -0.00426 -0.00257
F15 -0.00658 -0.00591 0.01281
F16 -0.00075 -0.00249 0.00017
F17 -0.00052 0.00134 -0.00075
F18 -0.00057 0.00397 -0.00337
F19 0.00150 0.00016 0.00236
F20 0.00102 -0.00024 0.00189
F21 -0.00064 0.00122 0.00032
F22 -0.00155 -0.00414 -0.00147
F23 -0.00043 -0.00136 0.00238
F24 0.00194 0.00061 0.00003
F25 0.00148 -0.00324 0.00047
F26 0.01511 0.00646 0.01495
F27 -0.00005 -0.00066 -0.00049
F28 -0.00343 0.00776 0.00128
F29 -0.00319 0.00219 -0.00095
F30 -0.00230 -0.01109 -0.00249
F31 -0.00235 0.00774 0.00837
F32 -0.00021 0.00038 -0.00378

Rb6 moved by -0.00260 -0.00472 -0.01400
K1 -0.00028 -0.00032 0.00223
K2 -0.00100 -0.00362 -0.00212
K3 0.00135 -0.00103 -0.00146
K4 -0.00065 0.00035 -0.00854
K5 -0.00083 -0.00313 0.00268
K6 -0.00348 -0.00608 -0.00675
Rb1 0.00670 0.00055 -0.00220
Rb2 0.00027 -0.00012 0.00059
Rb3 0.00185 0.00162 -0.00033
Rb4 0.00044 0.00397 -0.00569
Rb5 -0.00214 -0.00050 -0.00250
Rb6 0.02187 0.02372 0.03693
Tl1 -0.00151 -0.00391 -0.00529
Tl2 0.00341 -0.01124 -0.00329
Tl3 -0.00408 0.01692 -0.00049
Tl4 -0.00135 0.00888 0.00371
Tl5 -0.00024 -0.00032 -0.00113
Tl6 -0.00329 0.00784 0.00639
Hg1 0.00081 0.00060 -0.00285
Hg2 0.00251 -0.00395 -0.00321
Hg3 0.00268 -0.00187 0.00695
Hg4 -0.00158 0.00051 0.00006
Hg5 0.00026 -0.00015 -0.00269
Hg6 -0.00065 0.00111 -0.00122
Hg7 0.00046 0.00148 0.00093
Au1 -0.00023 -0.00004 -0.00148
Au2 -0.00025 -0.00065 0.00108
Au3 -0.00102 -0.00069 -0.00276
Au4 0.00002 0.00051 0.00029
Au5 0.00120 0.00073 -0.00061
Au6 0.00079 0.00110 0.00040
Au7 0.00089 0.00027 0.00003
F1 0.00082 0.00487 -0.00179
F2 -0.00028 -0.00157 -0.00093
F3 -0.01043 -0.00261 0.00089
F4 0.00384 -0.00362 -0.00131
F5 0.00025 0.00131 0.00153
F6 0.00039 -0.00021 -0.00107
F7 -0.00369 -0.00217 0.00323
F8 0.00136 -0.00061 0.00243
F9 0.00112 -0.00422 -0.00513
F10 0.00032 -0.00155 0.00123
F11 -0.00389 -0.00347 0.00208
F12 0.00190 0.00195 0.00197
F13 0.00327 0.00046 -0.00188
F14 0.00094 -0.00345 0.00005
F15 -0.00579 -0.00800 0.01065
F16 -0.00029 -0.00036 -0.00168
F17 -0.00165 -0.00016 0.00194
F18 -0.00090 0.00289 0.00041
F19 -0.00157 0.00105 0.00004
F20 0.00100 0.00046 0.00089
F21 -0.00271 0.00309 0.00315
F22 0.00084 0.00213 0.00550
F23 -0.00080 0.00096 0.00156
F24 0.00377 0.00405 -0.00150
F25 0.00137 -0.00293 0.00216
F26 -0.01400 -0.00635 -0.01576
F27 0.00008 -0.00091 0.00077
F28 0.00247 -0.01182 -0.00594
F29 -0.00468 0.00548 -0.00161
F30 -0.00216 -0.00924 -0.00065
F31 0.00581 0.00233 -0.00772
F32 0.00031 -0.00032 -0.00113

Tl1 moved by 0.01500 -0.00001 -0.00002
K1 0.00041 0.00049 -0.00002
K2 -0.00021 -0.00023 -0.00177
K3 0.00486 -0.00478 0.00351
K4 0.00046 0.00094 -0.00076
K5 -0.00294 -0.00234 0.00217
K6 -0.00416 -0.00667 -0.00265
Rb1 0.01974 -0.00278 -0.00068
Rb2 -0.00096 0.00198 -0.00023
Rb3 0.00002 -0.00042 0.00036
Rb4 0.00199 0.00130 -0.00268
Rb5 -0.00282 0.00318 -0.00254
Rb6 0.00032 -0.00053 0.00009
Tl1 -0.04719 -0.00343 -0.01834
Tl2 0.01913 -0.00556 0.00284
Tl3 0.00080 0.01458 -0.01317
Tl4 -0.00156 0.00849 0.00278
Tl5 -0.00017 -0.00055 -0.00167
Tl6 -0.00708 0.02349 0.01561
Hg1 0.00105 0.00080 -0.00182
Hg2 0.00038 -0.00051 -0.00110
Hg3 0.00435 -0.00396 0.00639
Hg4 -0.00186 0.00134 0.00107
Hg5 0.00046 -0.00177 -0.00055
Hg6 -0.00081 0.00047 -0.00011
Hg7 0.00077 0.00118 0.00189
Au1 -0.00047 0.00014 -0.00090
Au2 -0.00004 -0.00071 0.00112
Au3 -0.00042 -0.00076 -0.00257
Au4 0.00019 0.00023 0.00023
Au5 0.00099 0.00019 -0.00008
Au6 0.00090 0.00098 0.00031
Au7 0.00063 0.00042 0.00023
F1 -0.00023 0.00557 -0.00369
F2 -0.00011 -0.00009 0.00077
F3 -0.00028 -0.00158 0.00398
F4 0.00360 -0.00324 0.00179
F5 0.00016 0.00021 0.00015
F6 0.00035 -0.00021 0.00035
F7 -0.00320 -0.00448 0.00165
F8 0.00045 -0.00040 0.00107
F9 0.00490 -0.00512 -0.00199
F10 0.00011 -0.00053 0.00044
F11 -0.00420 -0.00357 0.00129
F12 -0.00426 -0.00084 -0.00278
F13 0.00363 0.00075 -0.00337
F14 0.00394 -0.00196 0.00072
F15 -0.00495 -0.00599 0.01088
F16 -0.00048 -0.00153 -0.00109
F17 -0.00096 0.00061 0.00062
F18 -0.00108 0.00326 -0.00114
F19 0.00008 0.00039 0.00094
F20 0.00099 0.00014 0.00141
F21 -0.00107 0.00146 0.00302
F22 -0.00086 -0.00237 0.00164
F23 -0.00053 -0.00012 0.00171
F24 0.00066 0.00124 -0.00271
F25 0.00143 -0.00321 0.00143
F26 0.00014 -0.00013 -0.00065
F27 0.00061 -0.00074 -0.00003
F28 -0.00094 -0.00104 -0.00167
F29 -0.00260 0.00648 -0.00350
F30 0.01573 -0.01334 0.00368
F31 0.00180 0.00488 0.00068
F32 0.00044 0.00036 -0.00256

Tl1 moved by -0.01500 0.00001 0.00002
K1 -0.00072 0.00066 -0.00014
K2 -0.00031 -0.00032 -0.00174
K3 -0.00245 0.00322 -0.00433
K4 0.00045 0.00089 -0.00078
K5 0.00125 -0.00206 0.00080
K6 -0.00479 -0.00647 -0.00272
Rb1 -0.00654 0.00360 -0.00376
Rb2 0.00141 0.00079 -0.00089
Rb3 0.00003 -0.00045 0.00015
Rb4 0.00284 0.00204 -0.00304
Rb5 -0.00078 -0.00401 0.00041
Rb6 0.00008 -0.00052 -0.00006
Tl1 0.04578 -0.00218 0.01042
Tl2 -0.01278 0.00030 -0.00168
Tl3 0.00281 0.01445 -0.01277
Tl4 -0.00120 0.00916 0.00825
Tl5 0.00002 -0.00029 -0.00220
Tl6 0.00059 -0.00836 0.00211
Hg1 0.00093 0.00077 -0.00197
Hg2 0.00033 -0.00065 -0.00159
Hg3 0.00130 -0.00029 0.01075
Hg4 -0.00181 0.00109 0.00097
Hg5 0.00030 -0.00213 -0.00088
Hg6 -0.00093 0.00050 -0.00032
Hg7 0.00020 0.00129 0.00260
Au1 -0.00031 -0.00009 -0.00036
Au2 -0.00041 -0.00050 0.00106
Au3 -0.00135 -0.00050 -0.00270
Au4 -0.00007 0.00046 0.00046
Au5 0.00134 0.00115 -0.00077
Au6 0.00090 0.00101 0.00042
Au7 0.00111 0.00063 0.00022
F1 0.00242 0.00586 -0.00359
F2 -0.00005 0.00000 0.00083
F3 -0.00034 -0.00165 0.00428
F4 0.00402 -0.00299 0.00186
F5 0.00024 0.00019 0.00011
F6 0.00010 -0.00033 0.00115
F7 -0.00470 0.00181 0.00201
F8 0.00059 -0.00036 0.00112
F9 -0.00228 -0.00407 -0.01136
F10 0.00014 -0.00055 0.00065
F11 -0.00341 -0.00352 0.00122
F12 0.00729 0.00275 0.00408
F13 0.00280 0.00145 -0.00402
F14 -0.00225 -0.00583 -0.00329
F15 -0.00740 -0.00796 0.01261
F16 -0.00056 -0.00133 -0.00045
F17 -0.00121 0.00056 0.00058
F18 -0.00038 0.00359 -0.00181
F19 -0.00001 0.00059 0.00120
F20 0.00103 0.00008 0.00136
F21 -0.00239 0.00294 0.00047
F22 0.00017 0.00031 0.00240
F23 -0.00069 -0.00028 0.00221
F24 0.00511 0.00343 0.00122
F25 0.00141 -0.00296 0.00120
F26 0.00009 -0.00010 -0.00059
F27 -0.00060 -0.00083 0.00031
F28 -0.00015 -0.00260 -0.00296
F29 -0.00551 0.00122 0.00116
F30 -0.02178 -0.00746 -0.00764
F31 0.00144 0.00514 0.00010
F32 -0.00034 -0.00031 -0.00235

Tl1 moved by 0.00117 0.01495 -0.00002
K1 -0.00018 0.00027 0.00157
K2 -0.00025 -0.00053 -0.00159
K3 -0.00086 -0.00241 -0.00403
K4 0.00047 0.00099 -0.00064
K5 -0.00099 -0.00475 0.00239
K6 -0.00458 -0.00286 -0.00339
Rb1 0.00474 -0.00127 -0.00557
Rb2 0.00075 0.00448 0.00267
Rb3 0.00003 -0.00019 0.00077
Rb4 0.00150 0.00618 -0.00385
Rb5 0.00085 0.00818 -0.00548
Rb6 0.00010 0.00073 0.00052
Tl1 -0.00572 -0.04357 -0.01417
Tl2 -0.00173 -0.00225 0.00831
Tl3 0.00291 0.01759 -0.01530
Tl4 -0.00019 0.00666 -0.00101
Tl5 -0.00010 -0.00090 -0.00025
Tl6 0.00634 0.02000 0.02058
Hg1 0.00099 0.00112 -0.00248
Hg2 0.00032 -0.00046 -0.00106
Hg3 -0.00006 0.00323 0.01416
Hg4 -0.00202 0.00182 0.00088
Hg5 0.00041 -0.00224 0.00011
Hg6 -0.00111 -0.00039 0.00007
Hg7 -0.00002 0.00292 0.00047
Au1 -0.00038 0.00081 -0.00115
Au2 0.00032 -0.00113 0.00099
Au3 -0.00078 -0.00043 -0.00164
Au4 0.00009 0.00050 0.00057
Au5 0.00069 0.00041 -0.00051
Au6 0.00110 0.00107 0.00042
Au7 0.00056 0.00036 0.00031
F1 0.00147 0.00416 -0.00405
F2 -0.00017 0.00006 -0.00023
F3 -0.00007 -0.00331 0.00410
F4 0.00369 -0.00335 0.00249
F5 0.00024 0.00005 -0.00005
F6 0.00038 0.00027 -0.00113
F7 -0.00640 -0.00557 0.00079
F8 0.00043 0.00003 0.00093
F9 0.00004 0.00168 -0.00441
F10 0.00017 -0.00050 -0.00003
F11 -0.00411 -0.00436 0.00258
F12 0.00089 0.00251 -0.00006
F13 0.00319 -0.00108 -0.00353
F14 -0.00293 0.00612 0.00018
F15 -0.00666 -0.00800 0.01425
F16 -0.00058 -0.00098 -0.00048
F17 -0.00059 0.00087 0.00047
F18 -0.00109 0.00112 -0.00050
F19 0.00019 0.00017 0.00087
F20 0.00055 0.00022 0.00048
F21 0.00177 0.00187 -0.00099
F22 0.00043 -0.00459 0.00179
F23 -0.00035 0.00021 0.00115
F24 0.00239 0.00326 -0.00270
F25 0.00126 -0.00311 0.00136
F26 -0.00001 -0.00047 -0.00072
F27 0.00026 -0.00027 0.00154
F28 -0.00044 -0.00290 -0.00481
F29 -0.00391 0.00830 -0.00285
F30 0.00429 -0.00679 0.00058
F31 0.00121 0.00269 0.00029
F32 0.00123 -0.00221 0.00006

Tl1 moved by -0.00117 -0.01495 0.00002
K1 -0.00013 0.00087 -0.00177
K2 -0.00026 -0.00002 -0.00194
K3 0.00325 0.00073 0.00333
K4 0.00044 0.00084 -0.00091
K5 -0.00071 0.00036 0.00053
K6 -0.00438 -0.01028 -0.00198
Rb1 0.00836 0.00238 0.00101
Rb2 -0.00030 -0.00170 -0.00374
Rb3 0.00002 -0.00068 -0.00027
Rb4 0.00335 -0.00291 -0.00184
Rb5 -0.00434 -0.00887 0.00329
Rb6 0.00030 -0.00179 -0.00048
Tl1 0.00284 0.03827 0.00677
Tl2 0.00799 -0.00338 -0.00722
Tl3 0.00065 0.01144 -0.01061
Tl4 -0.00257 0.01099 0.01201
Tl5 -0.00006 0.00006 -0.00365
Tl6 -0.01319 -0.00475 -0.00300
Hg1 0.00099 0.00045 -0.00130
Hg2 0.00039 -0.00070 -0.00164
Hg3 0.00578 -0.00755 0.00289
Hg4 -0.00164 0.00061 0.00116
Hg5 0.00035 -0.00165 -0.00155
Hg6 -0.00063 0.00137 -0.00050
Hg7 0.00098 -0.00047 0.00402
Au1 -0.00040 -0.00076 -0.00012
Au2 -0.00076 -0.00007 0.00120
Au3 -0.00099 -0.00083 -0.00365
Au4 0.00003 0.00019 0.00011
Au5 0.00164 0.00093 -0.00033
Au6 0.00070 0.00092 0.00030
Au7 0.00118 0.00070 0.00013
F1 0.00071 0.00725 -0.00325
F2 0.00002 -0.00015 0.00185
F3 -0.00056 0.00009 0.00415
F4 0.00396 -0.00290 0.00118
F5 0.00015 0.00035 0.00032
F6 0.00006 -0.00081 0.00266
F7 -0.00140 0.00289 0.00289
F8 0.00061 -0.00080 0.00126
F9 0.00256 -0.01083 -0.00913
F10 0.00007 -0.00058 0.00113
F11 -0.00350 -0.00272 -0.00007
F12 0.00204 -0.00055 0.00145
F13 0.00324 0.00328 -0.00384
F14 0.00495 -0.01491 -0.00328
F15 -0.00571 -0.00598 0.00922
F16 -0.00046 -0.00189 -0.00105
F17 -0.00158 0.00030 0.00074
F18 -0.00037 0.00573 -0.00245
F19 -0.00012 0.00081 0.00127
F20 0.00147 0.00000 0.00231
F21 -0.00519 0.00273 0.00442
F22 -0.00115 0.00258 0.00224
F23 -0.00088 -0.00061 0.00279
F24 0.00333 0.00143 0.00126
F25 0.00158 -0.00306 0.00126
F26 0.00024 0.00024 -0.00052
F27 -0.00024 -0.00130 -0.00127
F28 -0.00064 -0.00070 0.00019
F29 -0.00406 -0.00057 0.00035
F30 -0.00893 -0.01360 -0.00384
F31 0.00203 0.00733 0.00047
F32 -0.00112 0.00227 -0.00496

Tl1 moved by 0.00260 0.00472 0.01400
K1 -0.00027 0.00090 0.00333
K2 -0.00043 -0.00058 0.00005
K3 0.00548 -0.00535 -0.00059
K4 0.00037 0.00084 0.00049
K5 -0.00012 -0.00412 0.01247
K6 -0.00446 -0.00448 -0.00476
Rb1 0.00991 -0.00417 -0.00650
Rb2 0.00057 0.00562 0.00201
Rb3 0.00014 -0.00044 0.00191
Rb4 0.00207 0.00317 -0.00540
Rb5 -0.00272 -0.00094 -0.00541
Rb6 0.00007 0.00026 0.00110
Tl1 -0.02276 -0.02454 -0.05796
Tl2 -0.00106 0.00548 -0.00273
Tl3 0.00050 0.01274 -0.01110
Tl4 -0.00291 0.00896 0.01500
Tl5 0.00014 -0.00041 0.00266
Tl6 0.00324 0.02369 0.01187
Hg1 0.00125 0.00004 -0.00083
Hg2 0.00039 -0.00063 0.00172
Hg3 0.00084 0.00164 0.01073
Hg4 -0.00223 0.00127 0.00184
Hg5 0.00017 -0.00260 0.00137
Hg6 -0.00052 0.00032 0.00090
Hg7 0.00045 0.00146 0.00136
Au1 -0.00052 0.00048 -0.00135
Au2 -0.00053 0.00014 0.00091
Au3 -0.00082 -0.00045 -0.00180
Au4 0.00023 0.00014 0.00038
Au5 0.00095 0.00084 -0.00047
Au6 0.00131 0.00115 0.00056
Au7 0.00062 0.00031 0.00030
F1 0.00110 0.00473 -0.00165
F2 -0.00032 0.00041 -0.00164
F3 -0.00049 -0.00203 0.00352
F4 0.00369 -0.00222 0.00125
F5 0.00037 -0.00005 -0.00109
F6 0.00052 0.00031 -0.00319
F7 -0.00419 -0.00214 0.00657
F8 0.00038 -0.00017 0.00023
F9 0.00404 -0.00631 0.00306
F10 0.00025 -0.00036 -0.00065
F11 -0.00369 -0.00319 0.00100
F12 -0.00095 0.00066 0.00681
F13 0.00327 -0.00013 -0.00242
F14 -0.00222 0.00554 0.00505
F15 -0.00544 -0.00290 0.01072
F16 -0.00108 -0.00107 -0.00386
F17 -0.00097 0.00063 -0.00071
F18 -0.00076 0.00234 -0.00008
F19 0.00053 -0.00008 -0.00042
F20 -0.00012 -0.00035 -0.00144
F21 0.00101 -0.00224 0.00470
F22 0.00035 -0.00406 0.00339
F23 0.00003 0.00008 -0.00100
F24 0.00106 0.00080 -0.00224
F25 0.00134 -0.00276 0.00076
F26 0.00026 0.00011 -0.00205
F27 -0.00070 -0.00029 -0.00144
F28 -0.00059 -0.00436 -0.00501
F29 -0.00088 0.00254 -0.00058
F30 0.01298 -0.00851 0.01038
F31 0.00176 0.00398 0.00101
F32 0.00012 0.00037 -0.00101

Tl1 moved by -0.00260 -0.00472 -0.01400
K1 -0.00004 0.00026 -0.00348
K2 -0.00008 0.00002 -0.00356
K3 -0.00315 0.00376 -0.00012
K4 0.00053 0.00099 -0.00203
K5 -0.00157 -0.00033 -0.00922
K6 -0.00449 -0.00867 -0.00061
Rb1 0.00315 0.00521 0.00186
Rb2 -0.00013 -0.00278 -0.00310
Rb3 -0.00009 -0.00044 -0.00140
Rb4 0.00277 0.00015 -0.00031
Rb5 -0.00084 0.00010 0.00332
Rb6 0.00034 -0.00131 -0.00106
Tl1 0.02077 0.01908 0.05065
Tl2 0.00738 -0.01088 0.00356
Tl3 0.00307 0.01628 -0.01486
Tl4 0.00019 0.00869 -0.00412
Tl5 -0.00029 -0.00042 -0.00650
Tl6 -0.00996 -0.00857 0.00591
Hg1 0.00073 0.00153 -0.00295
Hg2 0.00032 -0.00053 -0.00440
Hg3 0.00485 -0.00593 0.00638
Hg4 -0.00143 0.00117 0.00020
Hg5 0.00059 -0.00132 -0.00279
Hg6 -0.00123 0.00064 -0.00132
Hg7 0.00051 0.00099 0.00313
Au1 -0.00026 -0.00043 0.00009
Au2 0.00009 -0.00135 0.00128
Au3 -0.00095 -0.00082 -0.00348
Au4 -0.00011 0.00055 0.00030
Au5 0.00139 0.00050 -0.00038
Au6 0.00051 0.00084 0.00016
Au7 0.00111 0.00075 0.00015
F1 0.00110 0.00668 -0.00566
F2 0.00017 -0.00050 0.00323
F3 -0.00014 -0.00120 0.00474
F4 0.00395 -0.00402 0.00242
F5 0.00002 0.00044 0.00135
F6 -0.00007 -0.00085 0.00467
F7 -0.00369 -0.00058 -0.00293
F8 0.00066 -0.00059 0.00196
F9 -0.00143 -0.00247 -0.01727
F10 0.00000 -0.00072 0.00174
F11 -0.00392 -0.00390 0.00151
F12 0.00385 0.00129 -0.00532
F13 0.00315 0.00233 -0.00497
F14 0.00412 -0.01395 -0.00780
F15 -0.00692 -0.01100 0.01278
F16 0.00004 -0.00178 0.00231
F17 -0.00120 0.00055 0.00191
F18 -0.00070 0.00452 -0.00288
F19 -0.00046 0.00105 0.00256
F20 0.00213 0.00057 0.00419
F21 -0.00435 0.00656 -0.00116
F22 -0.00107 0.00204 0.00067
F23 -0.00126 -0.00047 0.00490
F24 0.00461 0.00384 0.00082
F25 0.00150 -0.00341 0.00187
F26 -0.00003 -0.00034 0.00081
F27 0.00072 -0.00129 0.00173
F28 -0.00049 0.00071 0.00039
F29 -0.00703 0.00513 -0.00184
F30 -0.01842 -0.01209 -0.01387
F31 0.00149 0.00604 -0.00022
F32 -0.00002 -0.00032 -0.00391

Tl2 moved by 0.01500 -0.00001 -0.00002
K1 -0.00687 -0.00023 -0.00287
K2 -0.00068 -0.00023 -0.00147
K3 -0.00325 -0.00254 -0.00239
K4 0.00044 0.00097 -0.00061
K5 0.00682 -0.00150 0.00208
K6 -0.00794 -0.00037 -0.00469
Rb1 0.00192 0.00450 -0.00284
Rb2 0.02197 0.00049 0.00062
Rb3 0.00012 -0.00058 0.00020
Rb4 0.00394 -0.00110 -0.00242
Rb5 0.00704 -0.00215 0.00293
Rb6 -0.00176 0.00055 -0.00029
Tl1 0.01452 -0.00924 -0.00973
Tl2 -0.27055 -0.01803 -0.04526
Tl3 0.00360 0.01420 -0.01249
Tl4 -0.00111 0.00886 0.00560
Tl5 0.00083 -0.00017 -0.00272
Tl6 -0.00365 0.00762 0.00860
Hg1 0.00093 0.00080 -0.00184
Hg2 0.00051 -0.00029 -0.00136
Hg3 0.00302 -0.00260 0.00860
Hg4 -0.00182 0.00115 0.00110
Hg5 0.00038 -0.00207 -0.00047
Hg6 -0.00089 0.00052 -0.00018
Hg7 -0.00067 0.00158 0.00201
Au1 -0.00026 0.00006 -0.00062
Au2 -0.00024 -0.00062 0.00115
Au3 -0.00085 -0.00065 -0.00269
Au4 0.00004 0.00038 0.00028
Au5 0.00122 0.00070 -0.00037
Au6 0.00089 0.00095 0.00041
Au7 0.00089 0.00061 0.00025
F1 0.00152 0.00523 -0.00393
F2 0.00030 0.00029 0.00013
F3 -0.00129 -0.00067 0.00491
F4 0.00448 -0.00281 0.00192
F5 0.00019 0.00019 0.00005
F6 -0.00134 -0.00002 0.00283
F7 -0.00402 -0.00109 0.00217
F8 0.00049 -0.00042 0.00106
F9 -0.00020 -0.00486 -0.00552
F10 -0.00006 -0.00045 0.00053
F11 -0.00353 -0.00331 0.00085
F12 0.03829 0.02228 0.04993
F13 0.00252 0.00118 -0.00370
F14 0.00057 -0.00147 0.00000
F15 -0.00716 -0.00681 0.01186
F16 -0.00083 -0.00147 -0.00087
F17 -0.00106 0.00055 0.00052
F18 0.00011 0.00423 -0.00288
F19 0.00019 0.00031 0.00094
F20 0.00078 0.00005 0.00065
F21 0.06379 0.02423 -0.03614
F22 0.02829 -0.03472 0.01001
F23 -0.00096 -0.00062 0.00291
F24 0.05566 0.02803 -0.03162
F25 0.00142 -0.00306 0.00129
F26 -0.00009 -0.00023 -0.00080
F27 0.00003 -0.00079 0.00009
F28 0.02353 0.01840 0.03539
F29 0.03153 -0.03552 0.02058
F30 -0.00220 -0.01005 -0.00139
F31 0.00015 0.00298 -0.00065
F32 0.00033 -0.00114 0.00036

Tl2 moved by -0.01500 0.00001 0.00002
K1 0.00661 0.00142 0.00260
K2 0.00017 -0.00032 -0.00206
K3 0.00557 0.00090 0.00173
K4 0.00047 0.00086 -0.00094
K5 -0.00854 -0.00294 0.00096
K6 -0.00107 -0.01279 -0.00067
Rb1 0.01120 -0.00340 -0.00174
Rb2 -0.02153 0.00241 -0.00162
Rb3 -0.00007 -0.00029 0.00030
Rb4 0.00092 0.00441 -0.00329
Rb5 -0.01056 0.00135 -0.00508
Rb6 0.00217 -0.00165 0.00030
Tl1 -0.01736 0.00305 0.00109
Tl2 0.27580 0.01406 0.04771
Tl3 -0.00004 0.01484 -0.01344
Tl4 -0.00163 0.00877 0.00534
Tl5 -0.00100 -0.00067 -0.00116
Tl6 -0.00298 0.00767 0.00918
Hg1 0.00104 0.00077 -0.00194
Hg2 0.00020 -0.00087 -0.00134
Hg3 0.00267 -0.00169 0.00851
Hg4 -0.00184 0.00128 0.00094
Hg5 0.00038 -0.00181 -0.00098
Hg6 -0.00086 0.00046 -0.00025
Hg7 0.00163 0.00087 0.00249
Au1 -0.00052 -0.00002 -0.00064
Au2 -0.00021 -0.00059 0.00104
Au3 -0.00092 -0.00061 -0.00258
Au4 0.00009 0.00031 0.00041
Au5 0.00111 0.00064 -0.00047
Au6 0.00091 0.00104 0.00032
Au7 0.00085 0.00044 0.00019
F1 0.00066 0.00619 -0.00339
F2 -0.00046 -0.00039 0.00151
F3 0.00065 -0.00257 0.00335
F4 0.00317 -0.00344 0.00175
F5 0.00020 0.00022 0.00022
F6 0.00178 -0.00051 -0.00136
F7 -0.00383 -0.00159 0.00148
F8 0.00055 -0.00034 0.00114
F9 0.00274 -0.00434 -0.00771
F10 0.00030 -0.00064 0.00056
F11 -0.00409 -0.00377 0.00164
F12 -0.03593 -0.02146 -0.05097
F13 0.00391 0.00102 -0.00370
F14 0.00108 -0.00616 -0.00246
F15 -0.00521 -0.00711 0.01161
F16 -0.00020 -0.00139 -0.00067
F17 -0.00112 0.00062 0.00068
F18 -0.00158 0.00264 -0.00009
F19 -0.00013 0.00067 0.00121
F20 0.00125 0.00018 0.00213
F21 -0.06261 -0.01804 0.03609
F22 -0.02930 0.03444 -0.00634
F23 -0.00027 0.00022 0.00101
F24 -0.05308 -0.02569 0.03304
F25 0.00142 -0.00311 0.00134
F26 0.00033 0.00000 -0.00044
F27 0.00001 -0.00078 0.00019
F28 -0.02496 -0.02153 -0.03911
F29 -0.03866 0.04089 -0.02204
F30 -0.00219 -0.01029 -0.00173
F31 0.00311 0.00701 0.00142
F32 -0.00022 0.00120 -0.00526

Tl2 moved by 0.00117 0.01495 -0.00002
K1 -0.00188 -0.00716 -0.00480
K2 -0.00027 0.00146 -0.00330
K3 -0.00073 -0.00522 0.00205
K4 0.00047 0.00129 0.00028
K5 -0.00175 -0.00053 -0.00380
K6 0.00104 0.00488 -0.01141
Rb1 0.00959 0.01923 0.00005
Rb2 0.00274 -0.00524 0.00416
Rb3 -0.00007 -0.00051 0.00212
Rb4 0.00004 0.01032 -0.00457
Rb5 -0.00333 -0.00497 -0.00610
Rb6 0.00051 0.00736 0.00635
Tl1 -0.00307 -0.00269 0.00431
Tl2 -0.03371 -0.26271 -0.00874
Tl3 0.00107 0.02768 -0.01161
Tl4 -0.00164 0.00877 0.00754
Tl5 -0.00029 -0.00226 -0.00303
Tl6 -0.00417 0.01574 0.01129
Hg1 0.00121 0.00079 -0.00174
Hg2 0.00003 0.00097 -0.00192
Hg3 0.00244 0.00088 0.00836
Hg4 -0.00187 0.00117 0.00098
Hg5 0.00057 -0.00321 0.00064
Hg6 -0.00091 0.00039 0.00046
Hg7 0.00044 0.00162 -0.00116
Au1 -0.00031 0.00039 -0.00246
Au2 -0.00033 -0.00027 0.00094
Au3 -0.00064 -0.00071 -0.00223
Au4 0.00000 0.00032 0.00037
Au5 0.00110 0.00060 -0.00044
Au6 0.00099 0.00103 0.00003
Au7 0.00082 0.00055 0.00019
F1 0.00104 0.00157 -0.00382
F2 0.00010 0.00178 -0.00218
F3 0.00210 -0.00585 0.00193
F4 0.00580 -0.00890 0.00360
F5 0.00014 -0.00001 0.00033
F6 -0.00049 0.00262 0.00066
F7 -0.00223 -0.00576 0.00145
F8 0.00042 -0.00047 0.00050
F9 0.00142 -0.00207 -0.01075
F10 0.00004 0.00008 0.00002
F11 -0.00389 -0.00306 0.00157
F12 0.02752 0.02850 0.03913
F13 0.00286 -0.00090 -0.00029
F14 0.00060 -0.00798 -0.00295
F15 -0.00808 -0.01260 0.01253
F16 -0.00038 -0.00379 0.00019
F17 -0.00103 0.00070 -0.00015
F18 -0.00065 0.00056 0.00383
F19 0.00063 -0.00135 0.00001
F20 0.00174 0.00109 0.00331
F21 0.02275 0.02309 -0.01299
F22 -0.03373 0.07269 -0.00930
F23 -0.00101 -0.00049 0.00452
F24 0.03211 0.03257 -0.02106
F25 0.00150 -0.00312 0.00116
F26 -0.00065 -0.00205 -0.00192
F27 -0.00004 -0.00076 -0.00057
F28 0.02118 0.03834 0.04661
F29 -0.03644 0.06481 -0.02859
F30 -0.00047 -0.01737 -0.00828
F31 -0.00139 -0.00180 -0.00254
F32 0.00046 -0.00002 0.00127

Tl2 moved by -0.00117 -0.01495 0.00002
K1 0.00156 0.00837 0.00453
K2 -0.00025 -0.00201 -0.00021
K3 0.00309 0.00361 -0.00268
K4 0.00044 0.00053 -0.00182
K5 0.00009 -0.00383 0.00681
K6 -0.00991 -0.01795 0.00593
Rb1 0.00342 -0.01844 -0.00467
Rb2 -0.00229 0.00790 -0.00527
Rb3 0.00012 -0.00038 -0.00162
Rb4 0.00477 -0.00698 -0.00115
Rb5 -0.00023 0.00410 0.00401
Rb6 -0.00009 -0.00842 -0.00625
Tl1 0.00026 -0.00332 -0.01287
Tl2 0.04106 0.25530 0.00703
Tl3 0.00253 0.00134 -0.01429
Tl4 -0.00111 0.00887 0.00343
Tl5 0.00013 0.00143 -0.00088
Tl6 -0.00243 -0.00044 0.00644
Hg1 0.00077 0.00077 -0.00203
Hg2 0.00068 -0.00212 -0.00076
Hg3 0.00324 -0.00516 0.00873
Hg4 -0.00179 0.00126 0.00106
Hg5 0.00019 -0.00068 -0.00209
Hg6 -0.00083 0.00058 -0.00089
Hg7 0.00054 0.00082 0.00565
Au1 -0.00047 -0.00035 0.00120
Au2 -0.00012 -0.00094 0.00125
Au3 -0.00114 -0.00055 -0.00304
Au4 0.00012 0.00037 0.00032
Au5 0.00123 0.00074 -0.00040
Au6 0.00081 0.00096 0.00070
Au7 0.00091 0.00051 0.00026
F1 0.00115 0.00984 -0.00344
F2 -0.00026 -0.00187 0.00381
F3 -0.00271 0.00264 0.00631
F4 0.00182 0.00268 0.00004
F5 0.00025 0.00041 -0.00007
F6 0.00092 -0.00317 0.00090
F7 -0.00564 0.00307 0.00224
F8 0.00063 -0.00029 0.00169
F9 0.00115 -0.00714 -0.00254
F10 0.00021 -0.00116 0.00109
F11 -0.00373 -0.00401 0.00092
F12 -0.02528 -0.02613 -0.03874
F13 0.00356 0.00311 -0.00708
F14 0.00107 0.00026 0.00045
F15 -0.00427 -0.00134 0.01093
F16 -0.00067 0.00091 -0.00174
F17 -0.00114 0.00047 0.00135
F18 -0.00080 0.00631 -0.00674
F19 -0.00056 0.00232 0.00212
F20 0.00028 -0.00088 -0.00052
F21 -0.02554 -0.01912 0.01610
F22 0.02964 -0.07003 0.01209
F23 -0.00022 0.00008 -0.00060
F24 -0.02784 -0.02806 0.02066
F25 0.00134 -0.00304 0.00147
F26 0.00088 0.00183 0.00066
F27 0.00008 -0.00081 0.00084
F28 -0.02137 -0.04167 -0.04894
F29 0.03155 -0.06007 0.02803
F30 -0.00404 -0.00295 0.00522
F31 0.00459 0.01180 0.00330
F32 -0.00037 0.00011 -0.00620

Tl2 moved by 0.00260 0.00472 0.01400
K1 -0.00472 -0.00671 0.01747
K2 -0.00025 -0.00093 -0.00019
K3 -0.00467 -0.00046 0.01356
K4 0.00050 0.00145 0.00151
K5 0.00031 -0.00589 0.00157
K6 -0.00493 -0.00973 -0.00751
Rb1 0.00623 0.00798 -0.00932
Rb2 0.00638 0.00372 -0.00530
Rb3 -0.00019 0.00041 0.00332
Rb4 0.00237 0.00269 -0.00583
Rb5 0.00317 -0.00742 0.00271
Rb6 -0.00101 0.00928 0.00355
Tl1 0.00250 0.00326 -0.00823
Tl2 -0.09256 -0.09197 -0.30190
Tl3 0.00276 0.02015 -0.01443
Tl4 -0.00204 0.00972 0.01085
Tl5 0.00065 -0.00187 0.00595
Tl6 -0.00435 0.01396 0.01059
Hg1 0.00091 0.00008 0.00054
Hg2 -0.00039 -0.00033 0.00215
Hg3 0.00274 -0.00189 0.00946
Hg4 -0.00196 0.00115 0.00254
Hg5 0.00016 -0.00440 0.00461
Hg6 -0.00072 0.00068 0.00180
Hg7 0.00095 -0.00113 0.00503
Au1 -0.00099 0.00003 -0.00016
Au2 -0.00045 -0.00003 0.00131
Au3 -0.00049 -0.00063 -0.00243
Au4 0.00025 -0.00022 0.00040
Au5 0.00107 0.00074 -0.00032
Au6 0.00176 0.00103 0.00054
Au7 0.00052 0.00023 0.00063
F1 0.00120 0.00514 -0.00362
F2 -0.00039 0.00092 -0.00741
F3 0.00138 -0.00503 0.00434
F4 0.00415 -0.00465 0.00338
F5 0.00044 -0.00035 -0.00163
F6 0.00164 0.00220 -0.00583
F7 -0.00343 -0.00333 0.00393
F8 0.00023 -0.00038 -0.00051
F9 0.00156 -0.00677 -0.01061
F10 0.00011 0.00019 -0.00183
F11 -0.00372 -0.00205 -0.00213
F12 0.05967 0.04339 0.10382
F13 0.00308 0.00255 -0.00381
F14 0.00063 -0.00652 -0.00276
F15 -0.00740 -0.00853 0.01413
F16 -0.00119 -0.00146 -0.00248
F17 -0.00066 0.00072 -0.00150
F18 -0.00036 0.00578 -0.00232
F19 0.00127 -0.00145 -0.00128
F20 -0.00226 0.00090 -0.00326
F21 -0.01692 0.00031 0.02396
F22 0.00167 0.00430 0.01584
F23 0.00144 0.00136 -0.00140
F24 -0.01016 -0.00168 0.02164
F25 0.00138 -0.00293 0.00044
F26 -0.00086 -0.00164 -0.00210
F27 0.00052 -0.00107 -0.00310
F28 0.04598 0.06050 0.11098
F29 0.00685 -0.00765 0.01920
F30 0.00123 -0.02056 -0.00553
F31 -0.00019 0.00091 0.00292
F32 -0.00043 0.00394 -0.00590

Tl2 moved by -0.00260 -0.00472 -0.01400
K1 0.00432 0.00772 -0.01747
K2 -0.00026 0.00038 -0.00336
K3 0.00714 -0.00116 -0.01444
K4 0.00041 0.00039 -0.00306
K5 -0.00198 0.00149 0.00136
K6 -0.00405 -0.00350 0.00220
Rb1 0.00685 -0.00690 0.00483
Rb2 -0.00582 -0.00098 0.00407
Rb3 0.00023 -0.00127 -0.00282
Rb4 0.00249 0.00059 0.00013
Rb5 -0.00679 0.00667 -0.00479
Rb6 0.00141 -0.01025 -0.00351
Tl1 -0.00540 -0.00932 -0.00018
Tl2 0.10039 0.08513 0.30244
Tl3 0.00083 0.00892 -0.01156
Tl4 -0.00071 0.00791 0.00010
Tl5 -0.00079 0.00102 -0.00983
Tl6 -0.00225 0.00128 0.00723
Hg1 0.00107 0.00150 -0.00433
Hg2 0.00109 -0.00082 -0.00487
Hg3 0.00295 -0.00239 0.00769
Hg4 -0.00170 0.00128 -0.00050
Hg5 0.00061 0.00050 -0.00602
Hg6 -0.00103 0.00029 -0.00223
Hg7 0.00002 0.00359 -0.00052
Au1 0.00021 0.00001 -0.00109
Au2 0.00000 -0.00118 0.00088
Au3 -0.00128 -0.00063 -0.00284
Au4 -0.00013 0.00090 0.00029
Au5 0.00125 0.00060 -0.00051
Au6 0.00004 0.00096 0.00019
Au7 0.00122 0.00082 -0.00017
F1 0.00098 0.00629 -0.00373
F2 0.00024 -0.00102 0.00896
F3 -0.00199 0.00180 0.00394
F4 0.00349 -0.00161 0.00031
F5 -0.00005 0.00075 0.00190
F6 -0.00118 -0.00273 0.00736
F7 -0.00443 0.00065 -0.00030
F8 0.00081 -0.00038 0.00271
F9 0.00100 -0.00241 -0.00271
F10 0.00012 -0.00127 0.00292
F11 -0.00389 -0.00505 0.00466
F12 -0.06258 -0.04512 -0.11033
F13 0.00335 -0.00034 -0.00362
F14 0.00103 -0.00121 0.00022
F15 -0.00498 -0.00543 0.00936
F16 0.00015 -0.00141 0.00097
F17 -0.00150 0.00045 0.00270
F18 -0.00111 0.00109 -0.00067
F19 -0.00120 0.00242 0.00342
F20 0.00425 -0.00066 0.00603
F21 0.01382 0.00416 -0.02017
F22 -0.00221 -0.00666 -0.01175
F23 -0.00266 -0.00174 0.00534
F24 0.01569 0.00619 -0.02339
F25 0.00146 -0.00324 0.00219
F26 0.00107 0.00139 0.00088
F27 -0.00050 -0.00049 0.00341
F28 -0.04293 -0.05885 -0.10709
F29 -0.01476 0.01534 -0.02207
F30 -0.00577 0.00035 0.00241
F31 0.00341 0.00910 -0.00210
F32 0.00051 -0.00390 0.00096

Tl3 moved by 0.01500 -0.00001 -0.00002
K1 0.00049 -0.00023 -0.00023
K2 0.00360 -0.00733 -0.01298
K3 0.00112 -0.00080 -0.00034
K4 0.00223 0.00150 -0.00304
K5 -0.00312 0.00388 0.00294
K6 -0.00307 -0.00538 0.00038
Rb1 0.01406 -0.00298 0.00290
Rb2 -0.00359 0.00028 -0.00171
Rb3 -0.00201 -0.00246 0.00440
Rb4 0.00438 -0.00327 -0.01655
Rb5 -0.00203 -0.00050 -0.00123
Rb6 0.02490 0.00988 -0.00180
Tl1 -0.00243 -0.00185 -0.00588
Tl2 0.00497 -0.00362 0.00148
Tl3 -0.30815 0.03781 0.03535
Tl4 -0.00128 0.00879 0.00500
Tl5 -0.00045 -0.00033 -0.00126
Tl6 -0.00404 0.00716 0.01118
Hg1 0.00039 0.00034 -0.00210
Hg2 0.00184 0.00103 0.00421
Hg3 0.00341 -0.00206 0.00794
Hg4 -0.00140 0.00095 0.00027
Hg5 0.00037 -0.00156 -0.00120
Hg6 -0.00098 0.00060 -0.00026
Hg7 0.00068 0.00113 0.00219
Au1 -0.00037 -0.00006 -0.00079
Au2 -0.00024 -0.00063 0.00104
Au3 -0.00083 -0.00055 -0.00254
Au4 0.00012 0.00036 0.00033
Au5 0.00114 0.00060 -0.00031
Au6 0.00091 0.00097 0.00034
Au7 0.00075 0.00061 0.00021
F1 -0.00012 0.00552 -0.00433
F2 -0.00068 -0.00096 0.00171
F3 0.05527 -0.05924 0.00489
F4 0.10936 -0.04914 0.00957
F5 0.00034 0.00044 0.00251
F6 0.00026 0.00001 0.00004
F7 0.00083 0.00002 -0.00344
F8 0.00111 -0.00053 0.00153
F9 0.00117 -0.00473 -0.00557
F10 0.00056 -0.00066 0.00053
F11 -0.00371 -0.00356 0.00126
F12 0.00112 0.00135 0.00070
F13 0.00422 0.00106 -0.00322
F14 0.00144 -0.00404 0.00019
F15 0.05433 0.03668 -0.02244
F16 0.01007 0.00671 0.00369
F17 -0.00143 0.00053 0.00055
F18 -0.00140 0.00359 -0.00080
F19 -0.00563 -0.00036 -0.00282
F20 0.00230 0.00032 0.00135
F21 -0.00124 0.00128 0.00147
F22 -0.00221 0.00072 0.00246
F23 -0.00280 -0.00029 0.00142
F24 0.00152 0.00220 -0.00048
F25 0.00115 -0.00306 0.00145
F26 0.02337 0.01023 -0.02754
F27 0.00003 -0.00069 0.00018
F28 -0.00095 -0.00347 -0.00305
F29 -0.00285 0.00557 -0.00217
F30 -0.00150 -0.00953 -0.00185
F31 0.02462 0.02180 0.01705
F32 0.00007 -0.00005 -0.00275

Tl3 moved by -0.01500 0.00001 0.00002
K1 -0.00081 0.00138 0.00005
K2 -0.00405 0.00684 0.00956
K3 0.00126 -0.00083 -0.00038
K4 -0.00130 0.00033 0.00151
K5 0.00140 -0.00831 0.00007
K6 -0.00587 -0.00778 -0.00574
Rb1 -0.00101 0.00408 -0.00755
Rb2 0.00402 0.00252 0.00060
Rb3 0.00200 0.00160 -0.00390
Rb4 0.00038 0.00656 0.01074
Rb5 -0.00153 -0.00031 -0.00087
Rb6 -0.02460 -0.01121 0.00189
Tl1 -0.00042 -0.00427 -0.00267
Tl2 0.00133 -0.00185 -0.00050
Tl3 0.31567 -0.01188 -0.05808
Tl4 -0.00147 0.00885 0.00595
Tl5 0.00029 -0.00052 -0.00262
Tl6 -0.00258 0.00814 0.00661
Hg1 0.00160 0.00123 -0.00168
Hg2 -0.00128 -0.00213 -0.00697
Hg3 0.00227 -0.00222 0.00917
Hg4 -0.00227 0.00148 0.00177
Hg5 0.00039 -0.00233 -0.00023
Hg6 -0.00077 0.00037 -0.00018
Hg7 0.00029 0.00132 0.00231
Au1 -0.00041 0.00011 -0.00047
Au2 -0.00021 -0.00058 0.00114
Au3 -0.00094 -0.00071 -0.00273
Au4 0.00001 0.00032 0.00036
Au5 0.00119 0.00074 -0.00053
Au6 0.00089 0.00102 0.00039
Au7 0.00099 0.00044 0.00024
F1 0.00229 0.00589 -0.00296
F2 0.00053 0.00088 -0.00013
F3 -0.05380 0.05221 0.00358
F4 -0.11029 0.04789 -0.00669
F5 0.00004 -0.00004 -0.00226
F6 0.00019 -0.00056 0.00148
F7 -0.00873 -0.00269 0.00705
F8 -0.00006 -0.00023 0.00067
F9 0.00140 -0.00446 -0.00771
F10 -0.00032 -0.00042 0.00057
F11 -0.00391 -0.00352 0.00124
F12 0.00174 0.00056 0.00071
F13 0.00222 0.00114 -0.00417
F14 0.00023 -0.00368 -0.00269
F15 -0.06382 -0.04727 0.04324
F16 -0.01125 -0.00965 -0.00524
F17 -0.00074 0.00064 0.00065
F18 -0.00007 0.00327 -0.00215
F19 0.00574 0.00129 0.00482
F20 -0.00030 -0.00008 0.00143
F21 -0.00212 0.00301 0.00200
F22 0.00151 -0.00273 0.00159
F23 0.00160 -0.00012 0.00250
F24 0.00420 0.00246 -0.00098
F25 0.00169 -0.00310 0.00118
F26 -0.02308 -0.01092 0.02722
F27 0.00001 -0.00088 0.00011
F28 -0.00015 -0.00013 -0.00155
F29 -0.00503 0.00210 -0.00038
F30 -0.00297 -0.01079 -0.00128
F31 -0.02129 -0.01258 -0.01692
F32 0.00003 0.00011 -0.00217

Tl3 moved by 0.00117 0.01495 -0.00002
K1 -0.00034 0.00505 -0.00062
K2 -0.00635 -0.00113 0.00663
K3 0.00106 -0.00004 -0.00007
K4 0.00185 -0.00036 -0.00449
K5 0.00310 0.01518 0.00230
K6 -0.00253 -0.00641 0.00402
Rb1 0.00661 0.00208 -0.00805
Rb2 -0.00078 0.01698 0.00136
Rb3 -0.00327 0.00393 -0.01061
Rb4 -0.00127 -0.00822 0.00420
Rb5 -0.00173 0.00076 0.00065
Rb6 0.00947 -0.00052 -0.00380
Tl1 -0.00143 0.00009 -0.00735
Tl2 0.00297 0.01040 0.00216
Tl3 -0.00039 -0.27603 -0.02525
Tl4 -0.00129 0.00857 0.00466
Tl5 0.00071 0.00565 -0.00098
Tl6 -0.00360 0.00550 0.00667
Hg1 -0.00023 -0.00149 -0.00164
Hg2 0.01015 -0.00503 0.01270
Hg3 0.00304 -0.00345 0.00891
Hg4 -0.00189 0.00129 0.00180
Hg5 0.00016 0.00067 -0.00348
Hg6 -0.00043 0.00127 -0.00210
Hg7 0.00060 0.00092 0.00385
Au1 -0.00058 -0.00025 0.00058
Au2 -0.00028 -0.00072 0.00119
Au3 -0.00106 -0.00040 -0.00285
Au4 0.00012 0.00052 0.00017
Au5 0.00127 0.00072 -0.00064
Au6 0.00106 0.00091 0.00066
Au7 0.00047 0.00079 -0.00047
F1 0.00180 0.00809 -0.00412
F2 0.00077 -0.00414 0.00507
F3 -0.04833 0.06686 0.00202
F4 -0.04127 0.02843 -0.00074
F5 0.00040 0.00139 -0.00122
F6 -0.00022 -0.00566 0.00334
F7 -0.00290 0.00493 0.00733
F8 0.00097 0.00047 0.00378
F9 0.00096 -0.00547 -0.00497
F10 -0.00028 -0.00290 0.00227
F11 -0.00369 -0.00350 0.00068
F12 0.00084 -0.00120 0.00040
F13 0.00330 0.00247 -0.00621
F14 0.00086 -0.00271 -0.00009
F15 0.04185 0.04170 -0.01566
F16 0.00648 0.04210 0.02440
F17 -0.00102 -0.00008 0.00290
F18 -0.00076 0.00402 -0.00379
F19 -0.00257 0.00901 0.00249
F20 0.00032 -0.00378 -0.00121
F21 -0.00212 -0.00179 0.00013
F22 0.00095 -0.00481 -0.00077
F23 -0.00087 -0.00345 -0.00187
F24 0.00217 -0.00318 0.00028
F25 0.00092 -0.00243 0.00126
F26 0.01302 0.02794 -0.02817
F27 0.00004 -0.00039 0.00010
F28 -0.00289 -0.00848 -0.00431
F29 -0.00142 -0.00348 0.00153
F30 -0.00234 -0.00987 -0.00018
F31 0.02002 0.05275 0.02934
F32 -0.00016 -0.00006 -0.00402

Tl3 moved by -0.00117 -0.01495 0.00002
K1 0.00002 -0.00390 0.00046
K2 0.00581 0.00050 -0.01013
K3 0.00132 -0.00159 -0.00065
K4 -0.00093 0.00221 0.00294
K5 -0.00470 -0.01940 0.00072
K6 -0.00643 -0.00672 -0.00940
Rb1 0.00645 -0.00108 0.00346
Rb2 0.00125 -0.01433 -0.00250
Rb3 0.00334 -0.00479 0.01116
Rb4 0.00606 0.01162 -0.00982
Rb5 -0.00182 -0.00157 -0.00277
Rb6 -0.00917 -0.00047 0.00387
Tl1 -0.00140 -0.00623 -0.00123
Tl2 0.00331 -0.01585 -0.00121
Tl3 -0.00051 0.30832 -0.00018
Tl4 -0.00146 0.00907 0.00628
Tl5 -0.00086 -0.00650 -0.00286
Tl6 -0.00301 0.00978 0.01115
Hg1 0.00220 0.00306 -0.00214
Hg2 -0.00947 0.00384 -0.01541
Hg3 0.00265 -0.00083 0.00822
Hg4 -0.00177 0.00114 0.00024
Hg5 0.00061 -0.00456 0.00206
Hg6 -0.00132 -0.00030 0.00167
Hg7 0.00036 0.00154 0.00065
Au1 -0.00020 0.00030 -0.00183
Au2 -0.00016 -0.00049 0.00100
Au3 -0.00071 -0.00086 -0.00242
Au4 0.00000 0.00017 0.00053
Au5 0.00106 0.00062 -0.00019
Au6 0.00075 0.00108 0.00007
Au7 0.00127 0.00026 0.00093
F1 0.00038 0.00333 -0.00320
F2 -0.00092 0.00405 -0.00348
F3 0.05176 -0.07351 0.00635
F4 0.04804 -0.03512 0.00441
F5 -0.00001 -0.00098 0.00149
F6 0.00066 0.00513 -0.00187
F7 -0.00496 -0.00758 -0.00373
F8 0.00008 -0.00124 -0.00158
F9 0.00161 -0.00372 -0.00828
F10 0.00053 0.00182 -0.00119
F11 -0.00393 -0.00359 0.00183
F12 0.00203 0.00311 0.00103
F13 0.00313 -0.00028 -0.00118
F14 0.00080 -0.00498 -0.00242
F15 -0.05131 -0.05432 0.03724
F16 -0.00674 -0.04300 -0.02298
F17 -0.00115 0.00125 -0.00170
F18 -0.00070 0.00284 0.00083
F19 0.00264 -0.00804 -0.00033
F20 0.00169 0.00400 0.00395
F21 -0.00122 0.00608 0.00336
F22 -0.00166 0.00276 0.00483
F23 -0.00035 0.00308 0.00576
F24 0.00352 0.00784 -0.00172
F25 0.00192 -0.00373 0.00137
F26 -0.01333 -0.02816 0.02820
F27 0.00000 -0.00118 0.00019
F28 0.00184 0.00485 -0.00031
F29 -0.00642 0.01112 -0.00403
F30 -0.00211 -0.01044 -0.00294
F31 -0.01857 -0.04554 -0.03162
F32 0.00026 0.00012 -0.00089

Tl3 moved by 0.00260 0.00472 0.01400
K1 -0.00016 0.00242 -0.00240
K2 -0.01066 0.00672 0.00157
K3 0.00106 -0.00074 0.00157
K4 -0.00149 -0.00126 0.00301
K5 0.00143 0.00591 -0.00546
K6 -0.00176 -0.00382 0.00542
Rb1 0.00853 -0.00348 -0.00153
Rb2 -0.00210 0.00951 -0.00419
Rb3 0.00379 -0.00776 0.00201
Rb4 -0.00914 0.00407 0.01221
Rb5 -0.00176 0.00054 0.00144
Rb6 0.00370 -0.00191 -0.01240
Tl1 -0.00175 -0.00406 -0.00281
Tl2 0.00380 0.00248 -0.00073
Tl3 -0.00004 -0.08889 -0.19848
Tl4 -0.00113 0.00811 0.00875
Tl5 0.00072 0.00299 0.00001
Tl6 -0.00240 0.00453 0.02542
Hg1 0.00044 -0.00059 0.00140
Hg2 0.01193 0.00339 0.02083
Hg3 0.00332 -0.00237 0.01389
Hg4 -0.00274 0.00306 0.00423
Hg5 -0.00017 -0.00285 0.00035
Hg6 -0.00096 -0.00105 0.00146
Hg7 0.00049 0.00105 0.00539
Au1 -0.00105 0.00038 0.00198
Au2 -0.00016 -0.00054 0.00096
Au3 -0.00038 -0.00012 -0.00177
Au4 0.00026 0.00021 0.00026
Au5 0.00084 0.00040 0.00040
Au6 0.00160 0.00062 0.00050
Au7 0.00001 0.00136 0.00020
F1 0.00047 0.00741 -0.00978
F2 -0.00024 0.00143 0.00132
F3 -0.00607 0.00903 0.01483
F4 0.01060 -0.00089 0.01364
F5 0.00128 -0.00167 -0.00474
F6 0.00010 -0.00133 0.00323
F7 -0.00642 0.00567 -0.01976
F8 -0.00036 0.00142 -0.00164
F9 0.00162 -0.00509 -0.00961
F10 0.00073 0.00018 -0.00060
F11 -0.00350 -0.00389 -0.00082
F12 0.00123 0.00045 -0.00027
F13 0.00329 0.00177 -0.01012
F14 0.00148 -0.00345 -0.00554
F15 -0.01474 -0.00903 0.02675
F16 0.00747 0.04462 0.04542
F17 -0.00072 0.00175 -0.00107
F18 -0.00012 0.00356 -0.00633
F19 -0.00335 0.00174 -0.00261
F20 0.00030 -0.00398 -0.00040
F21 -0.00218 -0.00024 0.00079
F22 0.00034 -0.00461 0.00185
F23 -0.00114 -0.00498 0.00023
F24 0.00211 0.00050 0.00135
F25 0.00081 -0.00260 -0.00055
F26 -0.01322 -0.01140 0.04917
F27 -0.00047 0.00024 -0.00146
F28 -0.00189 -0.00410 0.00001
F29 -0.00280 0.00308 0.00080
F30 -0.00218 -0.01020 -0.00432
F31 0.02400 0.04599 0.04203
F32 -0.00047 0.00030 -0.00524

Tl3 moved by -0.00260 -0.00472 -0.01400
K1 -0.00016 -0.00126 0.00220
K2 0.01001 -0.00724 -0.00515
K3 0.00132 -0.00090 -0.00228
K4 0.00240 0.00308 -0.00458
K5 -0.00311 -0.01031 0.00838
K6 -0.00723 -0.00937 -0.01083
Rb1 0.00451 0.00451 -0.00295
Rb2 0.00258 -0.00673 0.00312
Rb3 -0.00374 0.00687 -0.00158
Rb4 0.01422 -0.00080 -0.01803
Rb5 -0.00179 -0.00136 -0.00354
Rb6 -0.00329 0.00096 0.01245
Tl1 -0.00108 -0.00206 -0.00570
Tl2 0.00248 -0.00797 0.00177
Tl3 0.00606 0.11902 0.16829
Tl4 -0.00162 0.00953 0.00221
Tl5 -0.00087 -0.00380 -0.00392
Tl6 -0.00423 0.01082 -0.00776
Hg1 0.00153 0.00214 -0.00517
Hg2 -0.01113 -0.00450 -0.02338
Hg3 0.00236 -0.00191 0.00322
Hg4 -0.00092 -0.00063 -0.00218
Hg5 0.00094 -0.00103 -0.00181
Hg6 -0.00077 0.00203 -0.00190
Hg7 0.00048 0.00140 -0.00089
Au1 0.00027 -0.00034 -0.00324
Au2 -0.00029 -0.00067 0.00123
Au3 -0.00140 -0.00114 -0.00351
Au4 -0.00014 0.00049 0.00043
Au5 0.00149 0.00094 -0.00126
Au6 0.00020 0.00137 0.00023
Au7 0.00172 -0.00030 0.00026
F1 0.00172 0.00398 0.00248
F2 0.00010 -0.00155 0.00033
F3 0.00509 -0.01192 -0.00646
F4 -0.00243 -0.00552 -0.00983
F5 -0.00088 0.00206 0.00500
F6 0.00034 0.00076 -0.00168
F7 -0.00142 -0.00850 0.02362
F8 0.00141 -0.00218 0.00385
F9 0.00095 -0.00410 -0.00369
F10 -0.00049 -0.00128 0.00171
F11 -0.00412 -0.00320 0.00332
F12 0.00163 0.00146 0.00167
F13 0.00314 0.00043 0.00276
F14 0.00017 -0.00429 0.00302
F15 0.00187 -0.00516 -0.00276
F16 -0.00731 -0.04295 -0.04259
F17 -0.00145 -0.00058 0.00229
F18 -0.00134 0.00330 0.00338
F19 0.00335 -0.00073 0.00476
F20 0.00173 0.00419 0.00318
F21 -0.00116 0.00455 0.00266
F22 -0.00104 0.00259 0.00216
F23 -0.00009 0.00458 0.00371
F24 0.00359 0.00417 -0.00282
F25 0.00203 -0.00356 0.00318
F26 0.01220 0.00981 -0.04850
F27 0.00050 -0.00181 0.00174
F28 0.00082 0.00046 -0.00464
F29 -0.00507 0.00463 -0.00337
F30 -0.00228 -0.01015 0.00118
F31 -0.02295 -0.04009 -0.04409
F32 0.00057 -0.00023 0.00032

Tl4 moved by 0.01500 -0.00001 -0.00002
K1 -0.00026 0.00052 -0.00050
K2 -0.00027 -0.00040 -0.00192
K3 0.00887 -0.00258 -0.00575
K4 -0.00031 0.00122 -0.00266
K5 -0.00083 -0.00221 0.00126
K6 -0.00442 -0.00702 -0.00252
Rb1 0.00656 0.00081 -0.00218
Rb2 0.00021 0.00129 -0.00066
Rb3 0.00008 -0.00017 0.00086
Rb4 0.00239 0.00158 -0.00249
Rb5 -0.00305 -0.00137 -0.00079
Rb6 0.00018 -0.00051 -0.00002
Tl1 -0.00159 -0.00183 -0.00636
Tl2 0.00340 -0.00302 -0.00017
Tl3 0.00189 0.01459 -0.01277
Tl4 -0.10853 0.08932 0.02288
Tl5 0.00057 -0.00019 -0.00240
Tl6 -0.00308 0.01003 0.00993
Hg1 0.01369 -0.01241 0.00928
Hg2 -0.00010 -0.00085 -0.00047
Hg3 0.00232 -0.00189 0.00954
Hg4 -0.00296 0.00000 -0.00101
Hg5 0.00009 0.00041 -0.00203
Hg6 0.01187 0.01516 0.00733
Hg7 0.00288 0.00063 0.00315
Au1 -0.00092 -0.00080 0.00123
Au2 0.03065 -0.04579 -0.00669
Au3 -0.00072 -0.00046 -0.00387
Au4 0.00024 0.00237 0.00115
Au5 -0.00165 -0.00458 0.00014
Au6 0.00024 0.00136 0.00021
Au7 0.00000 0.00003 -0.00031
F1 0.00084 0.00550 -0.00436
F2 0.00021 -0.00098 0.00136
F3 -0.00030 -0.00157 0.00404
F4 0.00380 -0.00314 0.00183
F5 -0.00014 0.00064 0.00062
F6 0.00020 -0.00033 0.00081
F7 -0.00399 -0.00161 0.00142
F8 -0.00287 -0.00226 -0.00112
F9 0.01395 -0.01358 -0.02922
F10 -0.00099 -0.00083 0.00056
F11 -0.01053 -0.00752 0.00240
F12 0.00102 0.00084 0.00098
F13 0.00329 0.00176 -0.00461
F14 0.00100 -0.00432 -0.00178
F15 -0.00620 -0.00715 0.01173
F16 -0.00062 -0.00144 -0.00092
F17 0.00349 -0.00275 0.00550
F18 -0.00102 0.00459 -0.00200
F19 0.00018 0.00055 0.00095
F20 0.00092 0.00033 0.00184
F21 -0.00172 0.00241 0.00222
F22 -0.00040 -0.00073 0.00201
F23 -0.00045 0.00008 0.00191
F24 0.00291 0.00237 -0.00053
F25 0.00722 -0.00857 0.00805
F26 0.00000 -0.00011 -0.00064
F27 0.03930 -0.01329 -0.00775
F28 -0.00054 -0.00173 -0.00208
F29 -0.00412 0.00384 -0.00103
F30 -0.00261 -0.01205 -0.00104
F31 0.00161 0.00506 0.00029
F32 -0.00090 0.00278 -0.00281

Tl4 moved by -0.01500 0.00001 0.00002
K1 -0.00005 0.00063 0.00032
K2 -0.00024 -0.00015 -0.00161
K3 -0.00652 0.00100 0.00519
K4 0.00119 0.00062 0.00111
K5 -0.00086 -0.00219 0.00174
K6 -0.00453 -0.00612 -0.00285
Rb1 0.00650 0.00023 -0.00240
Rb2 0.00024 0.00149 -0.00046
Rb3 -0.00003 -0.00071 -0.00036
Rb4 0.00245 0.00174 -0.00322
Rb5 -0.00052 0.00054 -0.00133
Rb6 0.00023 -0.00056 0.00005
Tl1 -0.00123 -0.00427 -0.00224
Tl2 0.00289 -0.00245 0.00118
Tl3 0.00169 0.01443 -0.01319
Tl4 0.10981 -0.07076 -0.01152
Tl5 -0.00073 -0.00066 -0.00149
Tl6 -0.00353 0.00524 0.00783
Hg1 -0.01179 0.01419 -0.01325
Hg2 0.00082 -0.00030 -0.00225
Hg3 0.00333 -0.00238 0.00758
Hg4 -0.00079 0.00237 0.00307
Hg5 0.00066 -0.00431 0.00061
Hg6 -0.01373 -0.01448 -0.00793
Hg7 -0.00191 0.00188 0.00135
Au1 0.00016 0.00087 -0.00250
Au2 -0.03043 0.04287 0.00863
Au3 -0.00101 -0.00088 -0.00136
Au4 -0.00013 -0.00167 -0.00047
Au5 0.00404 0.00607 -0.00096
Au6 0.00156 0.00062 0.00050
Au7 0.00174 0.00104 0.00076
F1 0.00133 0.00592 -0.00296
F2 -0.00036 0.00089 0.00024
F3 -0.00032 -0.00164 0.00422
F4 0.00384 -0.00310 0.00184
F5 0.00057 -0.00025 -0.00037
F6 0.00024 -0.00021 0.00072
F7 -0.00387 -0.00107 0.00223
F8 0.00391 0.00152 0.00334
F9 -0.01104 0.00438 0.01606
F10 0.00125 -0.00024 0.00055
F11 0.00293 0.00030 0.00013
F12 0.00186 0.00107 0.00041
F13 0.00314 0.00043 -0.00277
F14 0.00066 -0.00341 -0.00072
F15 -0.00617 -0.00679 0.01175
F16 -0.00041 -0.00142 -0.00060
F17 -0.00564 0.00392 -0.00443
F18 -0.00043 0.00227 -0.00097
F19 -0.00012 0.00043 0.00120
F20 0.00110 -0.00011 0.00094
F21 -0.00164 0.00189 0.00125
F22 -0.00030 -0.00130 0.00203
F23 -0.00078 -0.00048 0.00202
F24 0.00280 0.00229 -0.00093
F25 -0.00417 0.00200 -0.00512
F26 0.00023 -0.00012 -0.00059
F27 -0.04431 0.01304 0.00781
F28 -0.00054 -0.00190 -0.00254
F29 -0.00376 0.00384 -0.00152
F30 -0.00187 -0.00826 -0.00211
F31 0.00163 0.00497 0.00049
F32 0.00098 -0.00275 -0.00212

Tl4 moved by 0.00117 0.01495 -0.00002
K1 -0.00009 0.00076 0.00036
K2 -0.00026 0.00012 -0.00236
K3 -0.00028 -0.00274 0.00123
K4 0.00117 -0.00254 -0.00272
K5 -0.00083 -0.00209 0.00169
K6 -0.00451 -0.00586 -0.00265
Rb1 0.00657 0.00022 -0.00271
Rb2 0.00022 0.00145 -0.00026
Rb3 0.00028 -0.00119 0.00087
Rb4 0.00238 0.00215 -0.00320
Rb5 -0.00094 0.00273 0.00260
Rb6 0.00018 -0.00071 0.00001
Tl1 -0.00176 -0.00508 -0.00356
Tl2 0.00321 -0.00281 0.00140
Tl3 0.00177 0.01427 -0.01364
Tl4 0.06899 -0.15144 0.01289
Tl5 -0.00040 -0.00002 -0.00126
Tl6 -0.00290 0.00758 0.00614
Hg1 -0.00409 0.00164 -0.00536
Hg2 0.00031 0.00064 -0.00293
Hg3 0.00054 0.00164 0.00594
Hg4 0.00293 0.02015 -0.00133
Hg5 -0.00059 -0.00038 0.00212
Hg6 0.00622 -0.00105 0.00219
Hg7 0.00140 0.00610 0.00183
Au1 0.00017 -0.00040 -0.00108
Au2 -0.04494 0.05478 0.01038
Au3 -0.00059 -0.00038 -0.00207
Au4 0.00064 0.00321 0.00038
Au5 0.00914 0.01389 -0.00230
Au6 0.00104 0.00178 -0.00018
Au7 0.00053 0.00066 0.00031
F1 0.00067 0.00526 -0.00313
F2 0.00006 0.00047 -0.00016
F3 -0.00034 -0.00150 0.00410
F4 0.00386 -0.00309 0.00207
F5 -0.00183 -0.00126 0.00200
F6 0.00021 -0.00037 0.00064
F7 -0.00382 -0.00135 0.00291
F8 0.00006 0.00199 0.00089
F9 -0.00623 0.00897 0.01566
F10 0.00045 -0.00110 -0.00022
F11 -0.01126 -0.00870 0.00234
F12 0.00122 0.00140 -0.00002
F13 0.00342 -0.00013 -0.00344
F14 0.00020 -0.00327 0.00049
F15 -0.00623 -0.00685 0.01192
F16 -0.00035 -0.00138 -0.00008
F17 -0.00094 0.00099 0.00049
F18 -0.00062 0.00187 -0.00122
F19 0.00029 0.00062 0.00163
F20 0.00081 -0.00038 0.00084
F21 -0.00148 0.00223 0.00125
F22 -0.00051 -0.00129 0.00170
F23 -0.00057 -0.00094 0.00173
F24 0.00287 0.00237 -0.00100
F25 -0.01087 0.04413 -0.03636
F26 -0.00010 0.00013 -0.00038
F27 -0.01123 0.00880 -0.00061
F28 -0.00057 -0.00187 -0.00265
F29 -0.00383 0.00395 -0.00146
F30 -0.00185 -0.00877 -0.00087
F31 0.00160 0.00490 0.00049
F32 0.00139 -0.00288 -0.00227

Tl4 moved by -0.00117 -0.01495 0.00002
K1 -0.00022 0.00040 -0.00055
K2 -0.00025 -0.00067 -0.00117
K3 0.00269 0.00106 -0.00197
K4 -0.00026 0.00436 0.00117
K5 -0.00085 -0.00231 0.00130
K6 -0.00444 -0.00729 -0.00271
Rb1 0.00650 0.00083 -0.00188
Rb2 0.00023 0.00132 -0.00085
Rb3 -0.00023 0.00031 -0.00037
Rb4 0.00245 0.00116 -0.00251
Rb5 -0.00261 -0.00357 -0.00467
Rb6 0.00023 -0.00035 0.00002
Tl1 -0.00107 -0.00100 -0.00507
Tl2 0.00308 -0.00267 -0.00043
Tl3 0.00181 0.01475 -0.01232
Tl4 -0.07331 0.16986 0.00161
Tl5 0.00024 -0.00081 -0.00263
Tl6 -0.00375 0.00774 0.01170
Hg1 0.00607 -0.00016 0.00163
Hg2 0.00038 -0.00180 0.00022
Hg3 0.00518 -0.00597 0.01125
Hg4 -0.00659 -0.01758 0.00332
Hg5 0.00136 -0.00358 -0.00360
Hg6 -0.00806 0.00215 -0.00262
Hg7 -0.00044 -0.00366 0.00268
Au1 -0.00095 0.00043 -0.00017
Au2 0.04704 -0.05848 -0.00871
Au3 -0.00114 -0.00092 -0.00317
Au4 -0.00051 -0.00256 0.00026
Au5 -0.00719 -0.01339 0.00158
Au6 0.00077 0.00021 0.00089
Au7 0.00122 0.00041 0.00014
F1 0.00152 0.00616 -0.00419
F2 -0.00021 -0.00056 0.00177
F3 -0.00028 -0.00172 0.00416
F4 0.00378 -0.00315 0.00160
F5 0.00222 0.00166 -0.00173
F6 0.00024 -0.00018 0.00089
F7 -0.00403 -0.00134 0.00072
F8 0.00099 -0.00276 0.00127
F9 0.00876 -0.01850 -0.02884
F10 -0.00020 0.00002 0.00132
F11 0.00361 0.00170 0.00016
F12 0.00165 0.00052 0.00146
F13 0.00301 0.00233 -0.00396
F14 0.00147 -0.00447 -0.00303
F15 -0.00614 -0.00709 0.01156
F16 -0.00068 -0.00148 -0.00145
F17 -0.00117 0.00021 0.00074
F18 -0.00084 0.00499 -0.00175
F19 -0.00022 0.00036 0.00051
F20 0.00121 0.00060 0.00194
F21 -0.00186 0.00208 0.00223
F22 -0.00020 -0.00073 0.00234
F23 -0.00066 0.00054 0.00220
F24 0.00283 0.00229 -0.00045
F25 0.01296 -0.04724 0.03591
F26 0.00033 -0.00036 -0.00085
F27 0.01140 -0.01056 0.00079
F28 -0.00051 -0.00176 -0.00196
F29 -0.00405 0.00373 -0.00108
F30 -0.00261 -0.01161 -0.00226
F31 0.00164 0.00513 0.00029
F32 -0.00128 0.00295 -0.00268

Tl4 moved by 0.00260 0.00472 0.01400
K1 -0.00024 0.00078 0.00153
K2 -0.00038 -0.00084 -0.00047
K3 -0.00284 0.00053 -0.00147
K4 -0.00324 -0.00032 0.00773
K5 -0.00073 -0.00264 0.00380
K6 -0.00456 -0.00503 -0.00288
Rb1 0.00682 -0.00106 -0.00159
Rb2 0.00028 0.00231 0.00114
Rb3 0.00096 -0.00029 0.00296
Rb4 0.00233 0.00212 -0.00283
Rb5 0.00045 0.00910 0.00256
Rb6 0.00014 -0.00007 0.00162
Tl1 -0.00411 -0.00943 0.00772
Tl2 0.00334 -0.00087 0.00541
Tl3 0.00135 0.01373 -0.00955
Tl4 0.02181 -0.02713 -0.10631
Tl5 0.00005 0.00051 -0.00043
Tl6 -0.00432 0.00275 0.00402
Hg1 0.00647 -0.00485 -0.00255
Hg2 0.00109 -0.00163 0.00020
Hg3 0.00253 -0.00265 0.00545
Hg4 -0.00592 -0.00655 -0.00175
Hg5 -0.00182 0.00478 0.00135
Hg6 0.01247 0.00856 -0.00207
Hg7 0.00027 0.00454 -0.00078
Au1 0.00011 0.00071 -0.00181
Au2 -0.01557 0.01747 0.00074
Au3 -0.00065 -0.00067 -0.00319
Au4 -0.00039 0.00149 0.00049
Au5 0.00411 0.00408 -0.00267
Au6 0.00039 0.00118 0.00068
Au7 0.00023 0.00021 -0.00018
F1 0.00040 0.00561 -0.00213
F2 0.00035 -0.00196 -0.00073
F3 -0.00036 -0.00168 0.00293
F4 0.00352 -0.00259 0.00078
F5 0.00145 0.00219 -0.00052
F6 0.00027 -0.00041 -0.00097
F7 -0.00360 -0.00045 0.00342
F8 0.00119 -0.00014 0.00175
F9 -0.01849 0.02212 0.05814
F10 -0.00036 -0.00168 0.00010
F11 -0.00724 -0.00687 0.00779
F12 -0.00054 0.00038 -0.00291
F13 0.00362 -0.00104 -0.00179
F14 0.00116 0.00078 0.00168
F15 -0.00561 -0.00559 0.01038
F16 -0.00087 -0.00135 -0.00259
F17 -0.00389 -0.00961 0.00356
F18 -0.00142 0.00099 0.00047
F19 -0.00076 0.00169 -0.00014
F20 0.00073 0.00006 0.00050
F21 -0.00072 0.00088 -0.00007
F22 -0.00045 -0.00257 0.00102
F23 -0.00035 0.00027 0.00074
F24 0.00294 0.00220 -0.00277
F25 0.00566 -0.00832 0.01751
F26 0.00054 0.00053 -0.00285
F27 0.00281 -0.00103 0.00830
F28 -0.00075 -0.00276 -0.00428
F29 -0.00293 0.00388 -0.00333
F30 -0.00083 -0.00407 -0.00057
F31 0.00158 0.00434 -0.00049
F32 0.00253 -0.00461 0.00024

Tl4 moved by -0.00260 -0.00472 -0.01400
K1 -0.00007 0.00037 -0.00169
K2 -0.00013 0.00029 -0.00305
K3 0.00519 -0.00216 0.00070
K4 0.00423 0.00222 -0.00939
K5 -0.00095 -0.00176 -0.00078
K6 -0.00440 -0.00810 -0.00250
Rb1 0.00625 0.00209 -0.00300
Rb2 0.00017 0.00047 -0.00224
Rb3 -0.00093 -0.00058 -0.00249
Rb4 0.00251 0.00120 -0.00288
Rb5 -0.00398 -0.00979 -0.00462
Rb6 0.00027 -0.00099 -0.00158
Tl1 0.00124 0.00326 -0.01618
Tl2 0.00295 -0.00458 -0.00438
Tl3 0.00222 0.01530 -0.01639
Tl4 -0.02248 0.04277 0.11180
Tl5 -0.00020 -0.00137 -0.00343
Tl6 -0.00231 0.01252 0.01372
Hg1 -0.00445 0.00638 -0.00114
Hg2 -0.00040 0.00048 -0.00287
Hg3 0.00317 -0.00161 0.01163
Hg4 0.00221 0.00888 0.00381
Hg5 0.00263 -0.00881 -0.00281
Hg6 -0.01447 -0.00766 0.00177
Hg7 0.00068 -0.00209 0.00525
Au1 -0.00089 -0.00066 0.00054
Au2 0.01510 -0.01852 0.00166
Au3 -0.00114 -0.00058 -0.00208
Au4 0.00051 -0.00084 0.00018
Au5 -0.00177 -0.00271 0.00188
Au6 0.00142 0.00081 0.00004
Au7 0.00151 0.00085 0.00063
F1 0.00178 0.00581 -0.00517
F2 -0.00051 0.00190 0.00233
F3 -0.00026 -0.00154 0.00534
F4 0.00412 -0.00365 0.00289
F5 -0.00105 -0.00180 0.00076
F6 0.00018 -0.00011 0.00246
F7 -0.00425 -0.00223 0.00025
F8 -0.00014 -0.00066 0.00040
F9 0.01911 -0.02979 -0.06573
F10 0.00061 0.00062 0.00099
F11 -0.00036 -0.00015 -0.00522
F12 0.00337 0.00152 0.00428
F13 0.00282 0.00322 -0.00558
F14 0.00051 -0.00845 -0.00416
F15 -0.00676 -0.00834 0.01309
F16 -0.00017 -0.00151 0.00103
F17 0.00164 0.01079 -0.00287
F18 -0.00006 0.00585 -0.00341
F19 0.00084 -0.00074 0.00228
F20 0.00129 0.00017 0.00226
F21 -0.00262 0.00341 0.00353
F22 -0.00026 0.00053 0.00301
F23 -0.00087 -0.00067 0.00317
F24 0.00277 0.00246 0.00129
F25 -0.00287 0.00262 -0.01498
F26 -0.00031 -0.00077 0.00162
F27 -0.00264 -0.00058 -0.00799
F28 -0.00033 -0.00087 -0.00035
F29 -0.00494 0.00380 0.00077
F30 -0.00362 -0.01621 -0.00255
F31 0.00166 0.00568 0.00127
F32 -0.00240 0.00463 -0.00513

Tl5 moved by 0.01500 -0.00001 -0.00002
K1 0.01351 0.00049 -0.00196
K2 0.00474 0.00219 -0.00135
K3 0.00116 -0.00097 -0.00007
K4 0.00100 -0.00020 -0.00095
K5 -0.00677 -0.00156 0.00337
K6 -0.00453 -0.00650 -0.00258
Rb1 0.00668 0.00054 -0.00224
Rb2 -0.00063 0.00159 -0.00100
Rb3 -0.00169 0.00069 0.00095
Rb4 0.00244 0.00174 -0.00279
Rb5 -0.00173 -0.00048 -0.00092
Rb6 0.00054 -0.00075 0.00020
Tl1 -0.00152 -0.00307 -0.00403
Tl2 0.00406 -0.00301 0.00117
Tl3 0.00142 0.01531 -0.01234
Tl4 -0.00073 0.00844 0.00562
Tl5 -0.14687 -0.00189 -0.05888
Tl6 -0.00342 0.00778 0.00925
Hg1 -0.00030 -0.00048 -0.00233
Hg2 -0.00492 -0.00631 0.00007
Hg3 0.00321 -0.00190 0.00873
Hg4 -0.00061 0.00145 0.00062
Hg5 0.01943 -0.00527 -0.00632
Hg6 -0.00206 -0.00086 -0.00363
Hg7 0.00040 0.00256 0.00267
Au1 0.00095 0.00133 -0.00113
Au2 -0.00112 -0.00137 0.00059
Au3 -0.00188 -0.00093 -0.00270
Au4 0.00215 0.00011 0.00151
Au5 0.00139 0.00094 -0.00080
Au6 0.03210 -0.00155 0.03707
Au7 -0.00109 -0.00249 0.00270
F1 0.00137 0.00565 -0.00350
F2 -0.00362 -0.00004 0.00063
F3 -0.00021 -0.00200 0.00414
F4 0.00361 -0.00335 0.00160
F5 0.00028 -0.00050 0.00127
F6 0.01082 0.00644 -0.01236
F7 -0.00390 -0.00139 0.00174
F8 0.00131 0.00110 0.00227
F9 0.00108 -0.00443 -0.00658
F10 0.00520 -0.01298 0.00485
F11 -0.00303 -0.00333 0.00077
F12 0.00140 0.00103 0.00063
F13 0.00307 0.00070 -0.00400
F14 0.00081 -0.00397 -0.00150
F15 -0.00593 -0.00706 0.01165
F16 0.00170 -0.00336 -0.00048
F17 -0.00205 0.00141 0.00072
F18 -0.00081 0.00315 -0.00137
F19 -0.00073 0.00153 0.00127
F20 0.07204 0.02040 0.04432
F21 -0.00140 0.00233 0.00155
F22 -0.00056 -0.00098 0.00197
F23 0.00732 -0.00314 -0.00824
F24 0.00226 0.00238 -0.00004
F25 0.00073 -0.00246 0.00119
F26 0.00030 -0.00008 -0.00071
F27 -0.00066 0.00026 -0.00046
F28 -0.00103 -0.00160 -0.00313
F29 -0.00426 0.00411 -0.00243
F30 -0.00225 -0.01013 -0.00167
F31 0.00172 0.00481 0.00027
F32 0.00013 -0.00009 -0.00286

Tl5 moved by -0.01500 0.00001 0.00002
K1 -0.01382 0.00072 0.00164
K2 -0.00525 -0.00279 -0.00219
K3 0.00122 -0.00067 -0.00064
K4 -0.00008 0.00203 -0.00060
K5 0.00510 -0.00280 -0.00033
K6 -0.00442 -0.00664 -0.00279
Rb1 0.00639 0.00050 -0.00235
Rb2 0.00109 0.00117 -0.00008
Rb3 0.00171 -0.00162 -0.00045
Rb4 0.00239 0.00157 -0.00291
Rb5 -0.00182 -0.00033 -0.00118
Rb6 -0.00013 -0.00031 -0.00017
Tl1 -0.00132 -0.00305 -0.00452
Tl2 0.00222 -0.00245 -0.00019
Tl3 0.00216 0.01368 -0.01362
Tl4 -0.00203 0.00919 0.00534
Tl5 0.15094 0.00333 0.05703
Tl6 -0.00319 0.00752 0.00853
Hg1 0.00229 0.00202 -0.00145
Hg2 0.00558 0.00518 -0.00272
Hg3 0.00248 -0.00238 0.00840
Hg4 -0.00306 0.00097 0.00143
Hg5 -0.01870 0.00153 0.00495
Hg6 0.00029 0.00180 0.00315
Hg7 0.00058 -0.00010 0.00185
Au1 -0.00173 -0.00125 -0.00015
Au2 0.00068 0.00018 0.00160
Au3 0.00011 -0.00034 -0.00259
Au4 -0.00198 0.00055 -0.00080
Au5 0.00093 0.00040 -0.00003
Au6 -0.02930 0.00339 -0.03451
Au7 0.00283 0.00363 -0.00234
F1 0.00081 0.00577 -0.00381
F2 0.00347 -0.00008 0.00096
F3 -0.00042 -0.00120 0.00411
F4 0.00403 -0.00288 0.00208
F5 0.00011 0.00091 -0.00102
F6 -0.01062 -0.00713 0.01397
F7 -0.00396 -0.00129 0.00192
F8 -0.00027 -0.00186 -0.00007
F9 0.00148 -0.00476 -0.00670
F10 -0.00508 0.01244 -0.00358
F11 -0.00459 -0.00375 0.00173
F12 0.00147 0.00088 0.00078
F13 0.00337 0.00148 -0.00340
F14 0.00087 -0.00375 -0.00101
F15 -0.00644 -0.00688 0.01183
F16 -0.00275 0.00051 -0.00105
F17 -0.00009 -0.00027 0.00048
F18 -0.00066 0.00371 -0.00159
F19 0.00080 -0.00054 0.00086
F20 -0.07520 -0.02239 -0.04518
F21 -0.00195 0.00197 0.00192
F22 -0.00014 -0.00105 0.00206
F23 -0.00825 0.00225 0.01180
F24 0.00347 0.00227 -0.00143
F25 0.00211 -0.00370 0.00143
F26 -0.00007 -0.00014 -0.00053
F27 0.00069 -0.00182 0.00074
F28 -0.00006 -0.00204 -0.00147
F29 -0.00361 0.00357 -0.00011
F30 -0.00221 -0.01020 -0.00146
F31 0.00152 0.00522 0.00051
F32 -0.00003 0.00014 -0.00206

Tl5 moved by 0.00117 0.01495 -0.00002
K1 0.00328 -0.00616 0.00019
K2 -0.00072 0.00361 -0.00097
K3 0.00118 -0.00097 -0.00029
K4 -0.00040 0.00418 -0.00056
K5 -0.00090 -0.00523 0.00927
K6 -0.00454 -0.00624 -0.00298
Rb1 0.00650 0.00040 -0.00164
Rb2 -0.00039 0.00227 -0.00404
Rb3 0.00318 0.01079 -0.00143
Rb4 0.00240 0.00223 -0.00299
Rb5 -0.00172 -0.00034 -0.00127
Rb6 0.00029 0.00135 -0.00074
Tl1 -0.00156 -0.00353 -0.00407
Tl2 0.00346 -0.00463 -0.00042
Tl3 0.00186 0.02064 -0.01139
Tl4 -0.00108 0.00916 0.00633
Tl5 -0.01350 -0.12934 0.03467
Tl6 -0.00301 0.00814 0.00857
Hg1 0.00210 0.00409 -0.00443
Hg2 0.00160 0.02040 -0.00496
Hg3 0.00298 -0.00204 0.00895
Hg4 -0.00150 0.00214 -0.00130
Hg5 -0.01340 -0.00746 0.00581
Hg6 0.00029 0.00465 0.01058
Hg7 0.00005 0.00263 0.00224
Au1 0.00005 0.00167 -0.00187
Au2 0.00037 -0.00067 0.00046
Au3 -0.00083 -0.00174 -0.00237
Au4 0.00037 -0.00069 0.00016
Au5 0.00194 0.00084 0.00124
Au6 -0.00570 -0.00349 -0.00330
Au7 0.00420 0.01607 -0.01836
F1 0.00090 0.00548 -0.00369
F2 0.00007 0.00043 0.00027
F3 0.00017 -0.00405 0.00516
F4 0.00400 -0.00445 0.00082
F5 -0.00009 -0.00099 0.00245
F6 0.00807 0.03604 -0.04391
F7 -0.00394 -0.00160 0.00176
F8 -0.00022 -0.00304 -0.00161
F9 0.00137 -0.00447 -0.00704
F10 -0.00713 0.03492 -0.00717
F11 -0.00338 -0.00357 0.00113
F12 0.00147 0.00124 0.00079
F13 0.00333 0.00014 -0.00388
F14 0.00113 -0.00383 -0.00116
F15 -0.00614 -0.00782 0.01081
F16 -0.00114 -0.00582 -0.00331
F17 -0.00162 0.00015 -0.00177
F18 -0.00142 0.00380 -0.00050
F19 0.00038 -0.00406 0.00048
F20 0.02698 0.01820 0.01953
F21 -0.00150 0.00256 0.00212
F22 -0.00058 -0.00117 0.00254
F23 -0.00689 0.00410 0.01218
F24 0.00238 0.00414 -0.00021
F25 0.00153 -0.00347 0.00178
F26 0.00039 -0.00347 0.00077
F27 -0.00012 -0.00055 -0.00026
F28 0.00027 -0.00095 -0.00110
F29 -0.00457 0.00515 -0.00227
F30 -0.00230 -0.00961 -0.00140
F31 0.00168 0.00387 0.00052
F32 0.00009 -0.00002 -0.00292

Tl5 moved by -0.00117 -0.01495 0.00002
K1 -0.00362 0.00729 -0.00034
K2 0.00022 -0.00414 -0.00256
K3 0.00120 -0.00066 -0.00042
K4 0.00131 -0.00234 -0.00098
K5 -0.00079 0.00091 -0.00627
K6 -0.00441 -0.00691 -0.00239
Rb1 0.00657 0.00065 -0.00294
Rb2 0.00084 0.00048 0.00293
Rb3 -0.00307 -0.01152 0.00188
Rb4 0.00244 0.00108 -0.00272
Rb5 -0.00183 -0.00047 -0.00084
Rb6 0.00011 -0.00242 0.00075
Tl1 -0.00128 -0.00259 -0.00447
Tl2 0.00282 -0.00085 0.00143
Tl3 0.00171 0.00838 -0.01461
Tl4 -0.00166 0.00847 0.00464
Tl5 0.01481 0.12675 -0.03695
Tl6 -0.00360 0.00716 0.00920
Hg1 -0.00014 -0.00255 0.00071
Hg2 -0.00086 -0.02195 0.00225
Hg3 0.00271 -0.00224 0.00817
Hg4 -0.00216 0.00030 0.00337
Hg5 0.01403 0.00347 -0.00719
Hg6 -0.00203 -0.00363 -0.01088
Hg7 0.00092 -0.00019 0.00225
Au1 -0.00084 -0.00164 0.00061
Au2 -0.00081 -0.00054 0.00171
Au3 -0.00094 0.00047 -0.00291
Au4 -0.00022 0.00139 0.00052
Au5 0.00039 0.00050 -0.00207
Au6 0.00716 0.00552 0.00370
Au7 -0.00255 -0.01568 0.01996
F1 0.00129 0.00593 -0.00362
F2 -0.00021 -0.00050 0.00133
F3 -0.00079 0.00084 0.00312
F4 0.00365 -0.00179 0.00286
F5 0.00049 0.00139 -0.00221
F6 -0.00719 -0.03600 0.04332
F7 -0.00392 -0.00109 0.00190
F8 0.00126 0.00227 0.00376
F9 0.00119 -0.00472 -0.00624
F10 0.00600 -0.03349 0.00880
F11 -0.00424 -0.00352 0.00138
F12 0.00139 0.00067 0.00061
F13 0.00310 0.00207 -0.00351
F14 0.00054 -0.00389 -0.00136
F15 -0.00624 -0.00612 0.01268
F16 0.00011 0.00297 0.00180
F17 -0.00057 0.00103 0.00294
F18 -0.00003 0.00306 -0.00247
F19 -0.00034 0.00503 0.00168
F20 -0.02565 -0.01783 -0.01715
F21 -0.00185 0.00174 0.00135
F22 -0.00012 -0.00085 0.00150
F23 0.00626 -0.00506 -0.00881
F24 0.00334 0.00052 -0.00127
F25 0.00131 -0.00270 0.00083
F26 -0.00015 0.00323 -0.00199
F27 0.00015 -0.00103 0.00054
F28 -0.00135 -0.00267 -0.00352
F29 -0.00330 0.00252 -0.00029
F30 -0.00217 -0.01073 -0.00173
F31 0.00156 0.00617 0.00028
F32 0.00001 0.00008 -0.00199

Tl5 moved by 0.00260 0.00472 0.01400
K1 -0.00236 -0.00314 0.00115
K2 0.00030 0.00485 -0.00360
K3 0.00091 -0.00091 0.00163
K4 -0.00003 0.00215 -0.00317
K5 -0.00026 0.00577 0.01742
K6 -0.00447 -0.00741 -0.00035
Rb1 0.00625 0.00168 0.00055
Rb2 0.00070 -0.00189 0.00401
Rb3 0.00053 -0.00104 -0.00528
Rb4 0.00244 0.00121 -0.00049
Rb5 -0.00143 -0.00104 0.00103
Rb6 0.00029 -0.00134 -0.00054
Tl1 -0.00122 -0.00164 -0.00018
Tl2 0.00266 -0.00430 0.00864
Tl3 0.00239 0.01738 -0.01080
Tl4 -0.00161 0.00955 0.00711
Tl5 -0.08097 -0.00339 -0.21879
Tl6 -0.00315 0.00893 0.01407
Hg1 0.00071 0.00095 -0.00420
Hg2 0.00263 0.00954 -0.01450
Hg3 0.00268 -0.00207 0.01153
Hg4 -0.00057 -0.00016 -0.00124
Hg5 -0.00502 -0.00207 -0.00754
Hg6 0.00014 0.00605 0.00434
Hg7 -0.00037 0.00087 0.00501
Au1 0.00087 0.00020 0.00091
Au2 -0.00035 -0.00022 0.00079
Au3 -0.00101 -0.00006 0.00053
Au4 -0.00161 0.00023 0.00101
Au5 0.00173 0.00134 0.00113
Au6 0.04546 -0.00249 0.04578
Au7 -0.00330 -0.02062 0.02015
F1 0.00124 0.00589 -0.00638
F2 0.00185 -0.00003 0.00839
F3 -0.00020 -0.00083 0.00417
F4 0.00404 -0.00425 0.00066
F5 0.00018 0.00009 0.00468
F6 -0.00808 -0.02501 0.06413
F7 -0.00420 -0.00132 -0.00198
F8 0.00066 -0.00050 0.00213
F9 0.00175 -0.00475 -0.01043
F10 -0.00041 0.00821 0.00323
F11 -0.00358 -0.00330 0.00043
F12 0.00074 0.00065 -0.00228
F13 0.00292 0.00156 -0.00565
F14 0.00071 -0.00568 -0.00404
F15 -0.00604 -0.00868 0.00973
F16 0.00050 -0.00667 0.00130
F17 -0.00178 -0.00040 0.00180
F18 -0.00075 0.00428 -0.00311
F19 -0.00116 -0.00013 0.00383
F20 0.06225 0.02290 0.05270
F21 -0.00093 0.00246 -0.00077
F22 -0.00041 0.00036 -0.00002
F23 -0.01045 0.00264 0.02444
F24 0.00476 0.00292 -0.00565
F25 0.00138 -0.00313 0.00221
F26 -0.00030 -0.00125 0.00130
F27 -0.00011 -0.00084 -0.00085
F28 -0.00123 -0.00033 -0.00501
F29 -0.00452 0.00386 -0.00533
F30 -0.00263 -0.01236 -0.00409
F31 0.00131 0.00564 -0.00098
F32 -0.00043 0.00107 -0.00467

Tl5 moved by -0.00260 -0.00472 -0.01400
K1 0.00202 0.00432 -0.00129
K2 -0.00082 -0.00542 0.00009
K3 0.00147 -0.00073 -0.00235
K4 0.00094 -0.00032 0.00163
K5 -0.00144 -0.01029 -0.01470
K6 -0.00448 -0.00573 -0.00502
Rb1 0.00681 -0.00064 -0.00514
Rb2 -0.00024 0.00468 -0.00512
Rb3 -0.00049 0.00012 0.00578
Rb4 0.00239 0.00210 -0.00522
Rb5 -0.00212 0.00023 -0.00315
Rb6 0.00012 0.00028 0.00058
Tl1 -0.00162 -0.00449 -0.00839
Tl2 0.00362 -0.00114 -0.00767
Tl3 0.00117 0.01160 -0.01515
Tl4 -0.00114 0.00810 0.00383
Tl5 0.08112 0.00310 0.21694
Tl6 -0.00346 0.00636 0.00370
Hg1 0.00127 0.00061 0.00042
Hg2 -0.00192 -0.01061 0.01188
Hg3 0.00301 -0.00222 0.00559
Hg4 -0.00308 0.00257 0.00328
Hg5 0.00582 -0.00184 0.00603
Hg6 -0.00189 -0.00496 -0.00471
Hg7 0.00134 0.00156 -0.00051
Au1 -0.00163 -0.00018 -0.00215
Au2 -0.00009 -0.00099 0.00140
Au3 -0.00077 -0.00120 -0.00576
Au4 0.00176 0.00044 -0.00031
Au5 0.00061 0.00002 -0.00194
Au6 -0.04120 0.00407 -0.04287
Au7 0.00493 0.02112 -0.01946
F1 0.00094 0.00553 -0.00093
F2 -0.00198 -0.00007 -0.00677
F3 -0.00043 -0.00238 0.00409
F4 0.00360 -0.00198 0.00301
F5 0.00020 0.00031 -0.00442
F6 0.00951 0.02663 -0.06507
F7 -0.00365 -0.00136 0.00564
F8 0.00038 -0.00028 0.00006
F9 0.00081 -0.00445 -0.00283
F10 0.00052 -0.00914 -0.00217
F11 -0.00404 -0.00378 0.00209
F12 0.00212 0.00126 0.00370
F13 0.00351 0.00064 -0.00174
F14 0.00096 -0.00203 0.00153
F15 -0.00633 -0.00523 0.01375
F16 -0.00154 0.00386 -0.00286
F17 -0.00039 0.00156 -0.00059
F18 -0.00071 0.00258 0.00015
F19 0.00123 0.00110 -0.00171
F20 -0.06441 -0.02391 -0.05146
F21 -0.00242 0.00183 0.00424
F22 -0.00029 -0.00239 0.00406
F23 0.00984 -0.00368 -0.02089
F24 0.00093 0.00172 0.00420
F25 0.00147 -0.00304 0.00043
F26 0.00053 0.00103 -0.00255
F27 0.00015 -0.00076 0.00114
F28 0.00015 -0.00331 0.00039
F29 -0.00333 0.00381 0.00281
F30 -0.00183 -0.00796 0.00097
F31 0.00194 0.00439 0.00176
F32 0.00053 -0.00101 -0.00024

Tl6 moved by 0.01500 -0.00001 -0.00002
K1 -0.00016 0.00055 -0.00021
K2 -0.00029 -0.00034 -0.00180
K3 0.00081 -0.00262 0.00025
K4 0.00045 0.00097 -0.00069
K5 -0.00076 -0.00219 0.00163
K6 -0.00658 -0.00182 -0.00418
Rb1 0.00996 -0.00241 -0.00926
Rb2 0.00018 0.00141 -0.00043
Rb3 0.00002 -0.00038 0.00038
Rb4 0.00891 -0.00303 0.00184
Rb5 -0.00132 -0.00109 -0.00114
Rb6 0.00028 -0.00047 -0.00004
Tl1 -0.00534 0.00706 0.00012
Tl2 0.00281 -0.00360 -0.00028
Tl3 0.00104 0.01429 -0.01183
Tl4 -0.00117 0.00924 0.00422
Tl5 -0.00019 -0.00011 -0.00187
Tl6 -0.09878 0.01990 0.01860
Hg1 0.00118 0.00047 -0.00181
Hg2 0.00045 -0.00087 -0.00110
Hg3 0.03630 -0.00972 0.01049
Hg4 -0.00163 0.00070 0.00138
Hg5 0.00049 -0.00135 -0.00050
Hg6 -0.00090 0.00049 0.00033
Hg7 0.00029 0.00249 0.00318
Au1 -0.00092 -0.00308 -0.00730
Au2 0.00142 -0.00078 0.00158
Au3 0.00229 -0.00007 -0.00197
Au4 0.00008 0.00032 0.00081
Au5 0.00639 0.00058 -0.01271
Au6 0.00095 0.00146 0.00021
Au7 0.00061 -0.00022 -0.00003
F1 0.01318 0.01207 -0.02545
F2 -0.00005 -0.00023 0.00086
F3 -0.00027 -0.00151 0.00382
F4 0.00455 -0.00348 0.00209
F5 0.00008 0.00034 0.00014
F6 0.00019 -0.00035 0.00079
F7 0.00357 -0.00390 0.00762
F8 0.00032 -0.00022 0.00096
F9 0.00156 -0.00521 -0.00545
F10 -0.00036 -0.00091 0.00044
F11 -0.00373 -0.00319 0.00109
F12 0.00076 0.00182 0.00116
F13 0.00690 -0.00548 0.00268
F14 0.01640 0.00510 0.01657
F15 -0.00644 -0.00703 0.01089
F16 -0.00051 -0.00144 -0.00098
F17 -0.00068 0.00052 0.00028
F18 -0.00281 0.00147 -0.00258
F19 0.00015 0.00034 0.00087
F20 0.00119 0.00016 0.00151
F21 -0.00067 0.00120 0.00188
F22 -0.00094 -0.00067 0.00212
F23 -0.00072 0.00002 0.00205
F24 0.00249 0.00263 -0.00062
F25 0.00144 -0.00281 0.00119
F26 0.00019 -0.00012 -0.00069
F27 0.00024 -0.00032 -0.00006
F28 -0.00050 -0.00183 -0.00230
F29 -0.00284 0.00422 -0.00130
F30 0.00712 -0.02264 -0.00554
F31 0.00224 0.00537 0.00042
F32 0.00111 0.00036 -0.00232

Tl6 moved by -0.01500 0.00001 0.00002
K1 -0.00015 0.00060 0.00004
K2 -0.00022 -0.00022 -0.00172
K3 0.00158 0.00095 -0.00096
K4 0.00046 0.00086 -0.00086
K5 -0.00093 -0.00221 0.00137
K6 -0.00231 -0.01133 -0.00118
Rb1 0.00318 0.00350 0.00476
Rb2 0.00027 0.00137 -0.00068
Rb3 0.00003 -0.00050 0.00012
Rb4 -0.00412 0.00626 -0.00744
Rb5 -0.00223 0.00027 -0.00098
Rb6 0.00013 -0.00059 0.00008
Tl1 0.00234 -0.01309 -0.00863
Tl2 0.00348 -0.00188 0.00127
Tl3 0.00250 0.01475 -0.01417
Tl4 -0.00160 0.00841 0.00672
Tl5 0.00004 -0.00073 -0.00202
Tl6 0.09182 -0.00400 -0.00126
Hg1 0.00081 0.00112 -0.00196
Hg2 0.00026 -0.00028 -0.00160
Hg3 -0.03059 0.00518 0.00616
Hg4 -0.00205 0.00174 0.00066
Hg5 0.00027 -0.00255 -0.00094
Hg6 -0.00078 0.00044 -0.00076
Hg7 0.00069 -0.00004 0.00128
Au1 0.00011 0.00313 0.00607
Au2 -0.00184 -0.00038 0.00058
Au3 -0.00404 -0.00126 -0.00352
Au4 0.00003 0.00034 -0.00018
Au5 -0.00405 0.00083 0.01134
Au6 0.00084 0.00056 0.00054
Au7 0.00113 0.00128 0.00049
F1 -0.01330 -0.00156 0.01949
F2 -0.00010 0.00014 0.00075
F3 -0.00034 -0.00171 0.00444
F4 0.00307 -0.00275 0.00159
F5 0.00031 0.00006 0.00013
F6 0.00025 -0.00018 0.00072
F7 -0.01157 0.00129 -0.00473
F8 0.00072 -0.00057 0.00126
F9 0.00102 -0.00398 -0.00782
F10 0.00061 -0.00015 0.00067
F11 -0.00389 -0.00390 0.00141
F12 0.00210 0.00010 0.00026
F13 -0.00054 0.00756 -0.01013
F14 -0.01214 -0.01209 -0.01807
F15 -0.00589 -0.00690 0.01258
F16 -0.00052 -0.00142 -0.00056
F17 -0.00148 0.00066 0.00091
F18 0.00135 0.00544 -0.00034
F19 -0.00008 0.00064 0.00128
F20 0.00082 0.00006 0.00126
F21 -0.00266 0.00309 0.00159
F22 0.00023 -0.00134 0.00191
F23 -0.00051 -0.00042 0.00187
F24 0.00321 0.00203 -0.00085
F25 0.00140 -0.00337 0.00144
F26 0.00004 -0.00011 -0.00054
F27 -0.00021 -0.00126 0.00034
F28 -0.00058 -0.00180 -0.00233
F29 -0.00503 0.00346 -0.00126
F30 -0.01133 0.00214 0.00235
F31 0.00100 0.00463 0.00037
F32 -0.00101 -0.00030 -0.00259

Tl6 moved by 0.00117 0.01495 -0.00002
K1 -0.00019 0.00087 0.00106
K2 -0.00022 -0.00056 -0.00129
K3 0.00066 0.00755 -0.00473
K4 0.00051 0.00087 -0.00069
K5 -0.00083 -0.00278 0.00338
K6 0.00015 0.00392 -0.00812
Rb1 0.00359 -0.00489 0.00369
Rb2 0.00016 0.00334 -0.00026
Rb3 0.00001 -0.00039 0.00040
Rb4 -0.00175 0.00151 -0.00826
Rb5 -0.00251 0.00520 -0.00183
Rb6 0.00024 -0.00015 -0.00032
Tl1 0.01427 0.00890 0.00667
Tl2 0.00310 0.00530 0.00451
Tl3 0.00122 0.01241 -0.01549
Tl4 0.00103 0.00858 -0.00023
Tl5 0.00004 0.00009 -0.00074
Tl6 0.00159 -0.13218 -0.00896
Hg1 0.00054 0.00124 -0.00277
Hg2 0.00028 -0.00092 -0.00106
Hg3 0.00863 -0.00983 0.01194
Hg4 -0.00258 0.00256 0.00069
Hg5 0.00049 -0.00138 -0.00021
Hg6 -0.00136 -0.00025 -0.00202
Hg7 0.00126 0.00340 0.00598
Au1 -0.00246 0.00452 0.01847
Au2 0.00102 -0.00154 0.00117
Au3 0.00096 0.00085 0.00027
Au4 -0.00059 0.00071 0.00118
Au5 0.00140 -0.00063 -0.00258
Au6 0.00052 0.00085 0.00198
Au7 0.00199 0.00093 0.00078
F1 0.00513 0.01635 -0.01313
F2 -0.00020 -0.00004 0.00003
F3 -0.00024 -0.00189 0.00471
F4 0.00282 -0.00169 0.00164
F5 0.00053 -0.00024 -0.00035
F6 0.00035 -0.00027 -0.00037
F7 -0.00607 0.01234 -0.00871
F8 0.00050 0.00045 0.00099
F9 -0.00227 -0.00743 -0.00081
F10 0.00008 -0.00073 0.00017
F11 -0.00328 -0.00434 0.00208
F12 0.00143 -0.00376 -0.00101
F13 -0.00071 0.01728 -0.02230
F14 0.00545 0.00821 0.00576
F15 -0.00492 -0.00443 0.01167
F16 -0.00051 -0.00101 -0.00111
F17 -0.00092 0.00076 0.00080
F18 0.00034 0.00209 -0.00423
F19 -0.00004 0.00074 0.00106
F20 0.00073 -0.00002 0.00063
F21 -0.00189 -0.00227 0.00172
F22 0.00018 -0.00502 0.00292
F23 -0.00049 -0.00030 0.00120
F24 0.00240 0.00119 -0.00269
F25 0.00102 -0.00291 0.00116
F26 0.00008 0.00001 -0.00050
F27 -0.00060 -0.00099 0.00272
F28 -0.00078 -0.00318 -0.00325
F29 -0.00340 0.00273 -0.00385
F30 -0.02632 0.05892 0.02112
F31 0.00201 0.00515 0.00303
F32 -0.00159 -0.00382 -0.00370

Tl6 moved by -0.00117 -0.01495 0.00002
K1 -0.00013 0.00028 -0.00123
K2 -0.00029 0.00000 -0.00223
K3 0.00171 -0.00910 0.00396
K4 0.00040 0.00096 -0.00086
K5 -0.00086 -0.00164 -0.00036
K6 -0.00921 -0.01718 0.00288
Rb1 0.00949 0.00583 -0.00827
Rb2 0.00029 -0.00055 -0.00083
Rb3 0.00003 -0.00049 0.00011
Rb4 0.00658 0.00189 0.00259
Rb5 -0.00102 -0.00603 -0.00029
Rb6 0.00016 -0.00090 0.00036
Tl1 -0.01692 -0.01494 -0.01507
Tl2 0.00318 -0.01075 -0.00345
Tl3 0.00233 0.01665 -0.01052
Tl4 -0.00375 0.00905 0.01110
Tl5 -0.00020 -0.00093 -0.00312
Tl6 -0.00721 0.14374 0.02452
Hg1 0.00144 0.00034 -0.00103
Hg2 0.00043 -0.00023 -0.00164
Hg3 -0.00297 0.00566 0.00525
Hg4 -0.00108 -0.00013 0.00135
Hg5 0.00027 -0.00252 -0.00122
Hg6 -0.00038 0.00117 0.00160
Hg7 -0.00033 -0.00092 -0.00157
Au1 0.00172 -0.00450 -0.02004
Au2 -0.00142 0.00032 0.00103
Au3 -0.00268 -0.00206 -0.00557
Au4 0.00070 -0.00002 -0.00050
Au5 0.00082 0.00189 0.00186
Au6 0.00129 0.00117 -0.00125
Au7 -0.00029 0.00010 -0.00034
F1 -0.00330 -0.00497 0.00591
F2 0.00004 -0.00006 0.00157
F3 -0.00038 -0.00134 0.00355
F4 0.00481 -0.00454 0.00204
F5 -0.00014 0.00064 0.00062
F6 0.00010 -0.00027 0.00187
F7 -0.00179 -0.01481 0.01195
F8 0.00055 -0.00122 0.00121
F9 0.00479 -0.00178 -0.01238
F10 0.00016 -0.00035 0.00092
F11 -0.00434 -0.00277 0.00045
F12 0.00142 0.00564 0.00239
F13 0.00794 -0.01704 0.01519
F14 -0.00359 -0.01594 -0.00828
F15 -0.00743 -0.00948 0.01181
F16 -0.00053 -0.00185 -0.00043
F17 -0.00124 0.00042 0.00040
F18 -0.00182 0.00473 0.00132
F19 0.00011 0.00023 0.00107
F20 0.00129 0.00024 0.00214
F21 -0.00145 0.00656 0.00174
F22 -0.00087 0.00298 0.00110
F23 -0.00073 -0.00009 0.00272
F24 0.00330 0.00347 0.00120
F25 0.00182 -0.00326 0.00147
F26 0.00015 -0.00025 -0.00073
F27 0.00062 -0.00059 -0.00240
F28 -0.00031 -0.00046 -0.00139
F29 -0.00446 0.00495 0.00127
F30 0.02019 -0.07365 -0.02209
F31 0.00122 0.00483 -0.00226
F32 0.00172 0.00387 -0.00115

Tl6 moved by 0.00260 0.00472 0.01400
K1 -0.00028 0.00078 0.00328
K2 -0.00061 0.00043 0.00175
K3 0.00131 0.00259 -0.00587
K4 0.00017 0.00063 0.00126
K5 -0.00059 -0.00119 0.00566
K6 -0.00556 -0.00981 -0.00844
Rb1 -0.00198 0.00440 0.00534
Rb2 0.00050 0.00107 0.00122
Rb3 0.00036 -0.00130 0.00307
Rb4 0.00902 -0.00646 -0.00329
Rb5 -0.00223 0.00191 -0.00447
Rb6 -0.00030 -0.00137 0.00284
Tl1 0.00927 0.01284 -0.00197
Tl2 0.00281 0.00199 0.00259
Tl3 0.00367 0.01154 0.00342
Tl4 0.00039 0.00613 -0.00065
Tl5 0.00029 -0.00053 0.00370
Tl6 -0.00755 -0.05069 -0.23762
Hg1 0.00121 0.00129 -0.00180
Hg2 0.00079 0.00048 0.00389
Hg3 0.00701 -0.00729 -0.00814
Hg4 -0.00303 0.00294 0.00205
Hg5 0.00031 -0.00306 0.00272
Hg6 0.00087 -0.00314 0.00338
Hg7 0.00131 0.00473 -0.00143
Au1 -0.00307 0.00660 0.00258
Au2 0.00200 -0.00122 0.00254
Au3 0.01533 0.00941 0.02329
Au4 -0.00058 -0.00016 -0.00012
Au5 -0.02264 -0.00598 0.03099
Au6 0.00101 0.00169 0.00188
Au7 0.00031 -0.00016 0.00050
F1 -0.00357 0.00585 0.01318
F2 -0.00054 0.00145 -0.00291
F3 -0.00115 -0.00021 0.00168
F4 0.00359 -0.00240 -0.00326
F5 0.00040 -0.00050 -0.00199
F6 0.00062 0.00098 -0.00365
F7 0.00410 -0.01243 0.12432
F8 0.00028 -0.00061 0.00025
F9 -0.00111 -0.00533 0.00349
F10 0.00093 0.00040 -0.00072
F11 -0.00362 -0.00478 0.00292
F12 0.00103 -0.00213 0.00186
F13 0.00297 0.00341 0.00138
F14 0.01205 0.00613 0.02122
F15 -0.00644 -0.00607 0.00675
F16 -0.00212 -0.00311 -0.00703
F17 -0.00034 0.00160 -0.00116
F18 -0.00098 0.00283 0.00355
F19 0.00112 -0.00088 -0.00197
F20 -0.00058 -0.00080 -0.00188
F21 -0.00158 -0.00016 0.00270
F22 -0.00029 -0.00080 0.00262
F23 0.00054 -0.00074 -0.00169
F24 0.00277 0.00103 -0.00317
F25 0.00085 -0.00309 0.00058
F26 0.00054 0.00084 -0.00455
F27 -0.00084 0.00019 0.00179
F28 -0.00061 -0.00238 -0.00459
F29 -0.00373 0.00116 -0.00344
F30 -0.01648 0.03579 0.02147
F31 0.00211 0.00863 -0.00309
F32 0.00057 -0.00293 0.00121

Tl6 moved by -0.00260 -0.00472 -0.01400
K1 -0.00004 0.00037 -0.00344
K2 0.00010 -0.00099 -0.00525
K3 0.00107 -0.00422 0.00513
K4 0.00074 0.00120 -0.00279
K5 -0.00110 -0.00320 -0.00262
K6 -0.00339 -0.00332 0.00302
Rb1 0.01493 -0.00332 -0.00986
Rb2 -0.00005 0.00170 -0.00232
Rb3 -0.00031 0.00042 -0.00255
Rb4 -0.00413 0.00970 -0.00244
Rb5 -0.00132 -0.00270 0.00234
Rb6 0.00070 0.00030 -0.00279
Tl1 -0.01203 -0.01877 -0.00664
Tl2 0.00348 -0.00741 -0.00160
Tl3 -0.00009 0.01744 -0.02927
Tl4 -0.00313 0.01152 0.01156
Tl5 -0.00045 -0.00031 -0.00754
Tl6 0.00028 0.06603 0.25000
Hg1 0.00077 0.00029 -0.00198
Hg2 -0.00008 -0.00162 -0.00654
Hg3 -0.00139 0.00303 0.02532
Hg4 -0.00064 -0.00051 0.00000
Hg5 0.00045 -0.00085 -0.00413
Hg6 -0.00264 0.00414 -0.00383
Hg7 -0.00037 -0.00230 0.00588
Au1 0.00233 -0.00664 -0.00392
Au2 -0.00243 0.00005 -0.00036
Au3 -0.01811 -0.01135 -0.03080
Au4 0.00068 0.00082 0.00077
Au5 0.02598 0.00771 -0.03309
Au6 0.00082 0.00030 -0.00118
Au7 0.00140 0.00120 -0.00005
F1 0.00590 0.00555 -0.02064
F2 0.00038 -0.00154 0.00448
F3 0.00052 -0.00300 0.00657
F4 0.00404 -0.00382 0.00689
F5 -0.00001 0.00089 0.00224
F6 -0.00017 -0.00151 0.00514
F7 -0.01140 0.00779 -0.11151
F8 0.00077 -0.00014 0.00194
F9 0.00367 -0.00386 -0.01667
F10 -0.00067 -0.00148 0.00181
F11 -0.00400 -0.00233 -0.00040
F12 0.00180 0.00402 -0.00043
F13 0.00338 -0.00103 -0.00874
F14 -0.00968 -0.01370 -0.02364
F15 -0.00591 -0.00783 0.01668
F16 0.00107 0.00023 0.00544
F17 -0.00183 -0.00042 0.00237
F18 -0.00049 0.00402 -0.00648
F19 -0.00104 0.00184 0.00408
F20 0.00259 0.00102 0.00463
F21 -0.00175 0.00443 0.00078
F22 -0.00042 -0.00122 0.00143
F23 -0.00175 0.00035 0.00558
F24 0.00293 0.00362 0.00169
F25 0.00199 -0.00308 0.00205
F26 -0.00031 -0.00107 0.00329
F27 0.00087 -0.00176 -0.00151
F28 -0.00047 -0.00126 -0.00005
F29 -0.00413 0.00648 0.00087
F30 0.01141 -0.05425 -0.02462
F31 0.00113 0.00141 0.00385
F32 -0.00046 0.00297 -0.00610

Hg1 moved by 0.01500 -0.00001 -0.00002
K1 -0.00005 0.00069 -0.00015
K2 0.00027 -0.00089 -0.00004
K3 -0.00107 0.00032 0.00005
K4 0.00626 0.00308 0.00115
K5 -0.00095 -0.00198 0.00123
K6 -0.00452 -0.00662 -0.00272
Rb1 0.00655 0.00049 -0.00230
Rb2 0.00022 0.00149 -0.00056
Rb3 -0.00105 -0.00040 0.00062
Rb4 0.00242 0.00155 -0.00291
Rb5 -0.00095 -0.00031 -0.00154
Rb6 0.00032 -0.00055 0.00019
Tl1 -0.00136 -0.00307 -0.00401
Tl2 0.00309 -0.00251 0.00035
Tl3 0.00119 0.01334 -0.01305
Tl4 0.01135 0.00262 0.01112
Tl5 -0.00136 0.00081 -0.00241
Tl6 -0.00312 0.00719 0.00926
Hg1 -0.04983 -0.03676 0.00920
Hg2 0.00545 0.00611 -0.02389
Hg3 0.00270 -0.00235 0.00873
Hg4 0.01515 -0.00184 -0.00318
Hg5 0.00088 -0.00125 -0.00116
Hg6 -0.00565 0.00166 -0.00541
Hg7 -0.00500 -0.00538 -0.00005
Au1 0.00039 -0.00070 -0.00047
Au2 -0.00044 -0.00155 0.00091
Au3 -0.00147 -0.00047 -0.00264
Au4 0.00098 0.00043 0.00031
Au5 0.00107 0.00057 -0.00088
Au6 0.00226 0.00187 0.00072
Au7 0.00154 0.01809 -0.00038
F1 0.00112 0.00579 -0.00374
F2 -0.00017 -0.00059 0.00098
F3 -0.00031 -0.00141 0.00402
F4 0.00404 -0.00309 0.00167
F5 0.00270 0.00522 0.00655
F6 0.00029 -0.00061 0.00104
F7 -0.00393 -0.00128 0.00197
F8 0.01349 0.01321 0.01040
F9 0.00016 -0.00448 -0.00739
F10 -0.00006 -0.00210 0.00057
F11 0.00255 0.00410 -0.00206
F12 0.00153 0.00082 0.00080
F13 0.00303 0.00130 -0.00391
F14 0.00080 -0.00368 -0.00116
F15 -0.00633 -0.00692 0.01198
F16 0.00155 -0.00042 0.00234
F17 -0.00096 0.00271 0.00095
F18 -0.00042 0.00414 -0.00163
F19 -0.00070 0.00066 0.00065
F20 0.00092 -0.00008 0.00116
F21 -0.00172 0.00205 0.00175
F22 -0.00030 -0.00106 0.00211
F23 -0.00229 -0.00256 0.00304
F24 0.00279 0.00223 -0.00064
F25 -0.00004 -0.00708 0.00114
F26 0.00052 0.00017 -0.00206
F27 0.00014 0.00326 0.00101
F28 -0.00056 -0.00190 -0.00231
F29 -0.00386 0.00376 -0.00123
F30 -0.00226 -0.01008 -0.00177
F31 0.00162 0.00501 0.00032
F32 0.00131 -0.00076 -0.00265

Hg1 moved by -0.01500 0.00001 0.00002
K1 -0.00027 0.00046 -0.00003
K2 -0.00079 0.00035 -0.00352
K3 0.00346 -0.00196 -0.00079
K4 -0.00534 -0.00134 -0.00278
K5 -0.00074 -0.00242 0.00178
K6 -0.00444 -0.00652 -0.00264
Rb1 0.00652 0.00055 -0.00228
Rb2 0.00023 0.00129 -0.00055
Rb3 0.00107 -0.00047 -0.00010
Rb4 0.00241 0.00176 -0.00280
Rb5 -0.00260 -0.00051 -0.00055
Rb6 0.00008 -0.00051 -0.00016
Tl1 -0.00148 -0.00306 -0.00454
Tl2 0.00320 -0.00296 0.00065
Tl3 0.00239 0.01568 -0.01289
Tl4 -0.01411 0.01478 0.00004
Tl5 0.00123 -0.00163 -0.00147
Tl6 -0.00349 0.00812 0.00853
Hg1 0.05241 0.03849 -0.01280
Hg2 -0.00490 -0.00712 0.02095
Hg3 0.00298 -0.00192 0.00840
Hg4 -0.01890 0.00465 0.00533
Hg5 -0.00009 -0.00264 -0.00029
Hg6 0.00386 -0.00054 0.00493
Hg7 0.00602 0.00784 0.00450
Au1 -0.00119 0.00075 -0.00078
Au2 0.00001 0.00033 0.00126
Au3 -0.00030 -0.00079 -0.00264
Au4 -0.00083 0.00027 0.00038
Au5 0.00125 0.00075 0.00003
Au6 -0.00045 0.00015 -0.00001
Au7 -0.00009 -0.01708 0.00085
F1 0.00105 0.00562 -0.00359
F2 0.00002 0.00050 0.00064
F3 -0.00032 -0.00180 0.00424
F4 0.00360 -0.00314 0.00200
F5 -0.00278 -0.00473 -0.00670
F6 0.00016 0.00008 0.00045
F7 -0.00393 -0.00140 0.00168
F8 -0.01235 -0.01450 -0.00844
F9 0.00241 -0.00470 -0.00588
F10 0.00028 0.00101 0.00053
F11 -0.01073 -0.01114 0.00521
F12 0.00133 0.00110 0.00060
F13 0.00340 0.00089 -0.00349
F14 0.00087 -0.00403 -0.00135
F15 -0.00604 -0.00701 0.01149
F16 -0.00259 -0.00244 -0.00388
F17 -0.00118 -0.00151 0.00025
F18 -0.00105 0.00272 -0.00134
F19 0.00081 0.00027 0.00147
F20 0.00108 0.00030 0.00162
F21 -0.00162 0.00224 0.00172
F22 -0.00040 -0.00097 0.00192
F23 0.00109 0.00219 0.00085
F24 0.00292 0.00243 -0.00083
F25 0.00344 0.00078 0.00147
F26 -0.00031 -0.00040 0.00083
F27 0.00006 -0.00485 -0.00070
F28 -0.00053 -0.00173 -0.00231
F29 -0.00401 0.00392 -0.00132
F30 -0.00220 -0.01025 -0.00136
F31 0.00162 0.00502 0.00046
F32 -0.00121 0.00081 -0.00228

Hg1 moved by 0.00117 0.01495 -0.00002
K1 0.00004 0.00123 -0.00022
K2 -0.00016 -0.00062 -0.00250
K3 0.00207 -0.00202 -0.00394
K4 0.00492 -0.00039 0.00278
K5 -0.00091 -0.00179 0.00074
K6 -0.00447 -0.00665 -0.00252
Rb1 0.00656 0.00065 -0.00263
Rb2 0.00022 0.00155 -0.00054
Rb3 -0.00151 0.00077 0.00438
Rb4 0.00243 0.00163 -0.00289
Rb5 -0.00193 -0.00105 -0.00105
Rb6 0.00030 -0.00096 0.00035
Tl1 -0.00140 -0.00272 -0.00517
Tl2 0.00315 -0.00271 -0.00028
Tl3 0.00130 0.01219 -0.01360
Tl4 -0.01364 0.01030 0.00174
Tl5 -0.00141 0.00311 -0.00272
Tl6 -0.00362 0.00809 0.00936
Hg1 -0.04067 -0.20909 0.02666
Hg2 0.01378 0.00349 -0.03372
Hg3 0.00246 -0.00172 0.00828
Hg4 -0.00509 0.00088 0.00334
Hg5 0.00062 0.00016 -0.00101
Hg6 -0.00193 0.02594 -0.00577
Hg7 -0.00129 0.00627 0.01234
Au1 -0.00005 0.00032 -0.00016
Au2 -0.00171 0.00063 0.00184
Au3 -0.00064 0.00142 -0.00290
Au4 -0.00078 0.00191 0.00008
Au5 0.00035 0.00141 -0.00180
Au6 0.00106 0.00150 0.00067
Au7 0.01698 0.08552 -0.00970
F1 0.00124 0.00569 -0.00346
F2 0.00007 -0.00122 0.00054
F3 -0.00033 -0.00100 0.00371
F4 0.00390 -0.00279 0.00219
F5 -0.00007 0.00203 -0.00257
F6 -0.00004 -0.00200 0.00249
F7 -0.00385 -0.00142 0.00216
F8 0.02660 0.05749 0.02910
F9 0.00269 -0.00451 -0.00466
F10 0.00040 -0.00498 -0.00010
F11 -0.00231 -0.00076 -0.00081
F12 0.00131 0.00103 0.00142
F13 0.00326 0.00097 -0.00411
F14 0.00053 -0.00395 -0.00125
F15 -0.00642 -0.00697 0.01230
F16 0.00118 -0.00048 0.00312
F17 0.00187 -0.00351 0.00076
F18 -0.00001 0.00270 -0.00237
F19 -0.00294 0.00544 0.00301
F20 0.00135 -0.00070 0.00149
F21 -0.00164 0.00231 0.00198
F22 -0.00039 -0.00087 0.00205
F23 -0.00118 -0.00195 0.00286
F24 0.00271 0.00216 -0.00035
F25 0.00232 0.00041 0.00033
F26 0.00026 0.00136 -0.00267
F27 -0.00051 0.01972 -0.01947
F28 -0.00056 -0.00192 -0.00227
F29 -0.00390 0.00367 -0.00089
F30 -0.00201 -0.01120 -0.00134
F31 0.00160 0.00509 0.00032
F32 -0.00022 0.00093 -0.00293

Hg1 moved by -0.00117 -0.01495 0.00002
K1 -0.00036 -0.00008 0.00004
K2 -0.00036 0.00007 -0.00102
K3 0.00031 0.00041 0.00321
K4 -0.00405 0.00224 -0.00435
K5 -0.00078 -0.00262 0.00227
K6 -0.00448 -0.00650 -0.00284
Rb1 0.00651 0.00039 -0.00195
Rb2 0.00023 0.00123 -0.00057
Rb3 0.00157 -0.00166 -0.00392
Rb4 0.00240 0.00169 -0.00281
Rb5 -0.00162 0.00024 -0.00107
Rb6 0.00010 -0.00010 -0.00032
Tl1 -0.00144 -0.00339 -0.00338
Tl2 0.00313 -0.00276 0.00128
Tl3 0.00228 0.01686 -0.01234
Tl4 0.01093 0.00737 0.00924
Tl5 0.00129 -0.00392 -0.00118
Tl6 -0.00300 0.00721 0.00843
Hg1 0.04262 0.21106 -0.02833
Hg2 -0.01285 -0.00471 0.03052
Hg3 0.00323 -0.00256 0.00884
Hg4 0.00143 0.00148 -0.00130
Hg5 0.00017 -0.00406 -0.00043
Hg6 0.00019 -0.02535 0.00541
Hg7 0.00216 -0.00382 -0.00759
Au1 -0.00073 -0.00026 -0.00110
Au2 0.00127 -0.00182 0.00033
Au3 -0.00114 -0.00268 -0.00236
Au4 0.00089 -0.00121 0.00062
Au5 0.00198 -0.00007 0.00097
Au6 0.00077 0.00056 0.00005
Au7 -0.01408 -0.07849 0.00934
F1 0.00095 0.00573 -0.00386
F2 -0.00023 0.00113 0.00108
F3 -0.00029 -0.00222 0.00456
F4 0.00374 -0.00346 0.00148
F5 0.00052 -0.00165 0.00286
F6 0.00049 0.00147 -0.00099
F7 -0.00401 -0.00126 0.00148
F8 -0.02771 -0.06319 -0.02950
F9 -0.00013 -0.00468 -0.00861
F10 -0.00017 0.00394 0.00120
F11 -0.00532 -0.00622 0.00331
F12 0.00155 0.00088 -0.00001
F13 0.00317 0.00124 -0.00328
F14 0.00114 -0.00377 -0.00128
F15 -0.00594 -0.00697 0.01117
F16 -0.00224 -0.00240 -0.00471
F17 -0.00408 0.00472 0.00043
F18 -0.00143 0.00418 -0.00062
F19 0.00302 -0.00450 -0.00088
F20 0.00067 0.00093 0.00130
F21 -0.00171 0.00198 0.00149
F22 -0.00032 -0.00116 0.00199
F23 -0.00002 0.00163 0.00102
F24 0.00300 0.00250 -0.00112
F25 0.00043 -0.00657 0.00229
F26 -0.00003 -0.00161 0.00146
F27 0.00135 -0.02261 0.02136
F28 -0.00052 -0.00171 -0.00235
F29 -0.00397 0.00401 -0.00166
F30 -0.00245 -0.00914 -0.00179
F31 0.00164 0.00493 0.00046
F32 0.00032 -0.00086 -0.00198

Hg1 moved by 0.00260 0.00472 0.01400
K1 -0.00018 0.00041 0.00013
K2 -0.00020 -0.00119 -0.00020
K3 0.00081 -0.00260 0.00528
K4 0.00596 0.00282 0.00118
K5 -0.00072 -0.00267 0.00216
K6 -0.00439 -0.00610 -0.00188
Rb1 0.00650 0.00022 -0.00163
Rb2 0.00024 0.00181 0.00008
Rb3 -0.00160 0.00230 0.00351
Rb4 0.00234 0.00181 -0.00220
Rb5 -0.00189 0.00016 0.00008
Rb6 0.00028 -0.00014 0.00092
Tl1 -0.00134 -0.00351 -0.00329
Tl2 0.00319 -0.00256 0.00261
Tl3 0.00135 0.01387 -0.00995
Tl4 0.00714 0.00428 0.00382
Tl5 -0.00111 -0.00151 -0.00368
Tl6 -0.00331 0.00690 0.00945
Hg1 -0.00902 -0.04509 -0.07167
Hg2 -0.01085 -0.01354 0.02749
Hg3 0.00253 -0.00168 0.00862
Hg4 0.00006 0.00190 -0.00809
Hg5 0.00112 -0.00009 -0.00207
Hg6 -0.00561 0.01011 -0.01178
Hg7 0.00061 0.01380 0.00837
Au1 0.00098 0.00027 -0.00089
Au2 -0.00015 -0.00124 0.00113
Au3 -0.00043 0.00027 -0.00294
Au4 -0.00050 0.00165 0.00043
Au5 0.00010 0.00112 -0.00162
Au6 0.00075 0.00172 0.00061
Au7 0.00407 0.01461 -0.01063
F1 0.00110 0.00560 -0.00385
F2 0.00013 -0.00178 0.00149
F3 -0.00018 -0.00168 0.00319
F4 0.00359 -0.00286 0.00101
F5 0.00191 0.00421 0.00670
F6 -0.00006 -0.00151 0.00225
F7 -0.00395 -0.00116 0.00129
F8 0.01850 0.02970 0.02215
F9 -0.00017 -0.00346 -0.00686
F10 0.00031 -0.00426 0.00086
F11 -0.01022 -0.01053 0.01389
F12 0.00154 0.00105 -0.00060
F13 0.00298 0.00075 -0.00319
F14 0.00066 -0.00357 -0.00120
F15 -0.00595 -0.00664 0.01104
F16 -0.00036 -0.00155 -0.00053
F17 0.00042 -0.00146 0.00298
F18 -0.00030 0.00217 -0.00188
F19 -0.00315 0.00252 0.00262
F20 0.00175 0.00086 0.00184
F21 -0.00159 0.00213 0.00084
F22 -0.00033 -0.00128 0.00143
F23 0.00034 0.00509 0.00026
F24 0.00300 0.00245 -0.00133
F25 -0.00003 -0.00399 0.00457
F26 0.00011 0.00018 -0.00357
F27 -0.00151 -0.00348 0.01148
F28 -0.00062 -0.00218 -0.00299
F29 -0.00395 0.00404 -0.00187
F30 -0.00243 -0.00912 -0.00214
F31 0.00148 0.00454 -0.00058
F32 0.00022 -0.00288 -0.00262

Hg1 moved by -0.00260 -0.00472 -0.01400
K1 -0.00014 0.00074 -0.00031
K2 -0.00032 0.00065 -0.00334
K3 0.00156 0.00093 -0.00595
K4 -0.00513 -0.00102 -0.00273
K5 -0.00097 -0.00174 0.00084
K6 -0.00456 -0.00704 -0.00349
Rb1 0.00657 0.00082 -0.00296
Rb2 0.00021 0.00096 -0.00120
Rb3 0.00167 -0.00322 -0.00303
Rb4 0.00249 0.00150 -0.00351
Rb5 -0.00166 -0.00097 -0.00218
Rb6 0.00012 -0.00092 -0.00089
Tl1 -0.00151 -0.00261 -0.00527
Tl2 0.00310 -0.00291 -0.00161
Tl3 0.00223 0.01518 -0.01601
Tl4 -0.00992 0.01337 0.00709
Tl5 0.00095 0.00066 -0.00019
Tl6 -0.00331 0.00840 0.00833
Hg1 0.01212 0.04893 0.06897
Hg2 0.01223 0.01318 -0.03116
Hg3 0.00316 -0.00259 0.00849
Hg4 -0.00374 0.00050 0.01015
Hg5 -0.00036 -0.00381 0.00064
Hg6 0.00389 -0.00913 0.01140
Hg7 0.00031 -0.01113 -0.00371
Au1 -0.00176 -0.00021 -0.00037
Au2 -0.00029 0.00003 0.00105
Au3 -0.00134 -0.00153 -0.00233
Au4 0.00062 -0.00095 0.00026
Au5 0.00223 0.00022 0.00079
Au6 0.00105 0.00028 0.00011
Au7 -0.00238 -0.01377 0.01075
F1 0.00109 0.00581 -0.00346
F2 -0.00028 0.00170 0.00011
F3 -0.00044 -0.00154 0.00508
F4 0.00405 -0.00339 0.00266
F5 -0.00170 -0.00373 -0.00652
F6 0.00050 0.00098 -0.00073
F7 -0.00391 -0.00152 0.00237
F8 -0.01843 -0.03304 -0.02054
F9 0.00273 -0.00572 -0.00641
F10 -0.00007 0.00319 0.00022
F11 0.00191 0.00341 -0.01080
F12 0.00132 0.00086 0.00201
F13 0.00345 0.00144 -0.00420
F14 0.00101 -0.00415 -0.00131
F15 -0.00642 -0.00729 0.01244
F16 -0.00071 -0.00132 -0.00106
F17 -0.00259 0.00263 -0.00180
F18 -0.00115 0.00468 -0.00109
F19 0.00326 -0.00159 -0.00050
F20 0.00026 -0.00064 0.00093
F21 -0.00176 0.00217 0.00263
F22 -0.00038 -0.00075 0.00261
F23 -0.00156 -0.00548 0.00366
F24 0.00271 0.00221 -0.00014
F25 0.00293 -0.00217 -0.00192
F26 0.00012 -0.00042 0.00238
F27 0.00168 0.00148 -0.01104
F28 -0.00046 -0.00145 -0.00163
F29 -0.00392 0.00364 -0.00068
F30 -0.00203 -0.01120 -0.00099
F31 0.00176 0.00549 0.00137
F32 -0.00010 0.00291 -0.00227

Hg2 moved by 0.01500 -0.00001 -0.00002
K1 0.00092 0.00148 -0.00063
K2 0.01743 0.00090 -0.00528
K3 0.00125 -0.00068 -0.00078
K4 0.00528 -0.00205 0.00147
K5 -0.00311 -0.00438 0.00188
K6 -0.00442 -0.00657 -0.00281
Rb1 0.00654 0.00038 -0.00226
Rb2 0.00017 0.00141 -0.00081
Rb3 -0.00244 -0.00121 0.00054
Rb4 0.00227 0.00190 -0.00272
Rb5 -0.00179 -0.00043 -0.00119
Rb6 0.00181 -0.00202 -0.00210
Tl1 -0.00139 -0.00310 -0.00423
Tl2 0.00330 -0.00307 -0.00022
Tl3 0.00337 0.02419 -0.00426
Tl4 -0.00183 0.00882 0.00636
Tl5 -0.00529 0.00119 0.00093
Tl6 -0.00321 0.00757 0.00935
Hg1 0.00627 0.01371 -0.01944
Hg2 -0.06753 0.02945 0.05423
Hg3 0.00270 -0.00235 0.00855
Hg4 -0.00081 0.00202 0.00292
Hg5 0.00086 -0.00254 0.00015
Hg6 -0.00090 0.00103 0.00051
Hg7 0.00080 0.00043 0.00085
Au1 0.00035 0.00068 -0.00037
Au2 -0.00046 -0.00045 0.00101
Au3 -0.00093 -0.00045 -0.00274
Au4 0.00112 -0.00015 0.00016
Au5 0.00096 0.00043 -0.00065
Au6 0.00127 0.00192 0.00021
Au7 0.00382 -0.01681 -0.01803
F1 0.00127 0.00578 -0.00383
F2 -0.00043 0.00117 0.00006
F3 0.00164 -0.00313 0.00500
F4 -0.00016 -0.00286 0.00189
F5 -0.00151 -0.00035 -0.00090
F6 0.00098 -0.00049 0.00009
F7 -0.00404 -0.00133 0.00119
F8 0.00026 0.00001 0.00076
F9 0.00136 -0.00464 -0.00650
F10 0.00029 0.00018 0.00033
F11 -0.00566 -0.00298 0.00221
F12 0.00145 0.00099 0.00088
F13 0.00295 0.00137 -0.00311
F14 0.00071 -0.00395 -0.00150
F15 -0.00386 -0.00665 0.00963
F16 0.00405 -0.00583 0.00426
F17 -0.00067 0.00127 -0.00055
F18 -0.00071 0.00348 -0.00145
F19 0.02893 -0.02754 -0.02486
F20 0.00065 0.00218 0.00173
F21 -0.00175 0.00218 0.00191
F22 -0.00027 -0.00106 0.00224
F23 0.00987 0.00275 -0.00496
F24 0.00303 0.00235 -0.00031
F25 0.00272 -0.00418 0.00054
F26 -0.00324 -0.00355 -0.00005
F27 0.00142 -0.00364 0.00126
F28 -0.00068 -0.00140 -0.00173
F29 -0.00421 0.00421 -0.00132
F30 -0.00220 -0.01050 -0.00170
F31 0.00132 0.00467 0.00050
F32 0.00012 0.00030 -0.00228

Hg2 moved by -0.01500 0.00001 0.00002
K1 -0.00125 -0.00033 0.00045
K2 -0.01788 -0.00141 0.00159
K3 0.00113 -0.00095 0.00006
K4 -0.00439 0.00383 -0.00302
K5 0.00144 -0.00002 0.00113
K6 -0.00453 -0.00658 -0.00256
Rb1 0.00652 0.00066 -0.00233
Rb2 0.00028 0.00137 -0.00030
Rb3 0.00251 0.00035 -0.00004
Rb4 0.00257 0.00141 -0.00299
Rb5 -0.00175 -0.00038 -0.00092
Rb6 -0.00141 0.00096 0.00214
Tl1 -0.00145 -0.00302 -0.00432
Tl2 0.00299 -0.00239 0.00121
Tl3 0.00023 0.00478 -0.02176
Tl4 -0.00092 0.00881 0.00459
Tl5 0.00520 -0.00210 -0.00482
Tl6 -0.00340 0.00774 0.00842
Hg1 -0.00411 -0.01224 0.01603
Hg2 0.06673 -0.02912 -0.05511
Hg3 0.00298 -0.00193 0.00857
Hg4 -0.00289 0.00045 -0.00080
Hg5 -0.00010 -0.00135 -0.00158
Hg6 -0.00084 -0.00006 -0.00093
Hg7 0.00017 0.00202 0.00365
Au1 -0.00113 -0.00062 -0.00089
Au2 0.00001 -0.00076 0.00118
Au3 -0.00084 -0.00081 -0.00253
Au4 -0.00099 0.00084 0.00053
Au5 0.00136 0.00091 -0.00019
Au6 0.00052 0.00007 0.00052
Au7 -0.00169 0.01775 0.01840
F1 0.00091 0.00564 -0.00348
F2 0.00028 -0.00127 0.00155
F3 -0.00228 -0.00008 0.00326
F4 0.00781 -0.00337 0.00180
F5 0.00186 0.00072 0.00103
F6 -0.00054 -0.00005 0.00143
F7 -0.00382 -0.00135 0.00248
F8 0.00078 -0.00075 0.00142
F9 0.00120 -0.00455 -0.00677
F10 -0.00005 -0.00126 0.00077
F11 -0.00199 -0.00410 0.00032
F12 0.00141 0.00092 0.00054
F13 0.00348 0.00082 -0.00428
F14 0.00096 -0.00376 -0.00101
F15 -0.00852 -0.00728 0.01387
F16 -0.00520 0.00300 -0.00623
F17 -0.00150 -0.00010 0.00176
F18 -0.00076 0.00339 -0.00150
F19 -0.02799 0.02676 0.02579
F20 0.00135 -0.00201 0.00104
F21 -0.00160 0.00211 0.00157
F22 -0.00043 -0.00096 0.00180
F23 -0.01095 -0.00261 0.00862
F24 0.00268 0.00231 -0.00116
F25 0.00014 -0.00199 0.00209
F26 0.00347 0.00336 -0.00116
F27 -0.00138 0.00207 -0.00098
F28 -0.00040 -0.00224 -0.00290
F29 -0.00366 0.00346 -0.00122
F30 -0.00226 -0.00982 -0.00143
F31 0.00192 0.00537 0.00029
F32 -0.00002 -0.00024 -0.00264

Hg2 moved by 0.00117 0.01495 -0.00002
K1 0.00119 0.00327 -0.00125
K2 0.00115 -0.00745 -0.00271
K3 0.00115 -0.00059 -0.00070
K4 -0.00346 0.00418 -0.00421
K5 -0.00276 -0.00208 -0.00262
K6 -0.00445 -0.00657 -0.00204
Rb1 0.00654 -0.00006 -0.00197
Rb2 0.00018 0.00285 -0.00041
Rb3 0.00185 0.00739 -0.00008
Rb4 0.00244 0.00145 -0.00177
Rb5 -0.00172 -0.00045 -0.00100
Rb6 -0.00117 0.00228 0.00275
Tl1 -0.00135 -0.00295 -0.00438
Tl2 0.00345 -0.00124 0.00013
Tl3 0.00350 0.01076 -0.00682
Tl4 -0.00169 0.01006 0.00405
Tl5 -0.00627 0.02159 0.00284
Tl6 -0.00359 0.00732 0.01021
Hg1 0.00792 0.00550 -0.01989
Hg2 0.02294 -0.11070 -0.04675
Hg3 0.00281 -0.00226 0.00895
Hg4 -0.00085 -0.00156 0.00040
Hg5 0.00020 0.00021 -0.00169
Hg6 0.00031 0.00261 -0.00163
Hg7 0.00060 0.00072 0.00227
Au1 -0.00057 0.00032 -0.00072
Au2 -0.00058 -0.00028 0.00127
Au3 -0.00075 -0.00086 -0.00304
Au4 0.00050 0.00032 0.00022
Au5 0.00088 0.00091 -0.00074
Au6 0.00300 0.00356 0.00149
Au7 -0.00978 0.02065 0.03738
F1 0.00139 0.00596 -0.00424
F2 0.00049 -0.00332 0.00190
F3 -0.00130 -0.00211 0.00189
F4 0.00416 -0.00161 0.00108
F5 0.00181 0.00263 0.00188
F6 0.00052 -0.00364 0.00085
F7 -0.00404 -0.00096 0.00043
F8 0.00267 0.00189 0.00430
F9 0.00121 -0.00472 -0.00622
F10 0.00059 -0.00282 0.00112
F11 -0.00622 -0.00222 0.00354
F12 0.00143 0.00082 0.00088
F13 0.00309 0.00164 -0.00375
F14 0.00036 -0.00388 -0.00173
F15 -0.00611 -0.00553 0.01103
F16 0.00083 0.00396 0.00256
F17 -0.00143 -0.00163 0.00267
F18 -0.00065 0.00338 -0.00197
F19 -0.02769 0.04233 0.03403
F20 0.00159 -0.00127 0.00104
F21 -0.00168 0.00188 0.00164
F22 -0.00026 -0.00164 0.00171
F23 0.00939 0.01020 -0.01209
F24 0.00249 0.00156 0.00036
F25 0.00029 -0.00195 0.00219
F26 -0.00022 0.00002 -0.00389
F27 0.00051 -0.00206 0.00008
F28 -0.00076 -0.00346 -0.00243
F29 -0.00366 0.00362 -0.00071
F30 -0.00205 -0.01079 -0.00192
F31 0.00161 0.00445 -0.00114
F32 -0.00002 0.00036 -0.00259

Hg2 moved by -0.00117 -0.01495 0.00002
K1 -0.00150 -0.00211 0.00106
K2 -0.00163 0.00685 -0.00081
K3 0.00123 -0.00104 -0.00002
K4 0.00439 -0.00235 0.00267
K5 0.00104 -0.00235 0.00559
K6 -0.00451 -0.00657 -0.00332
Rb1 0.00653 0.00109 -0.00262
Rb2 0.00027 -0.00007 -0.00071
Rb3 -0.00181 -0.00834 0.00056
Rb4 0.00239 0.00186 -0.00393
Rb5 -0.00182 -0.00037 -0.00111
Rb6 0.00158 -0.00333 -0.00273
Tl1 -0.00149 -0.00317 -0.00417
Tl2 0.00284 -0.00423 0.00086
Tl3 0.00010 0.01838 -0.01906
Tl4 -0.00107 0.00758 0.00690
Tl5 0.00598 -0.02194 -0.00670
Tl6 -0.00303 0.00798 0.00758
Hg1 -0.00609 -0.00373 0.01635
Hg2 -0.02454 0.10876 0.04467
Hg3 0.00288 -0.00203 0.00819
Hg4 -0.00279 0.00396 0.00163
Hg5 0.00055 -0.00410 0.00026
Hg6 -0.00206 -0.00163 0.00121
Hg7 0.00036 0.00173 0.00223
Au1 -0.00021 -0.00027 -0.00054
Au2 0.00013 -0.00093 0.00092
Au3 -0.00103 -0.00038 -0.00223
Au4 -0.00038 0.00038 0.00048
Au5 0.00144 0.00043 -0.00009
Au6 -0.00118 -0.00155 -0.00074
Au7 0.01100 -0.01886 -0.03507
F1 0.00078 0.00546 -0.00308
F2 -0.00065 0.00322 -0.00029
F3 0.00069 -0.00113 0.00639
F4 0.00346 -0.00463 0.00258
F5 -0.00149 -0.00221 -0.00159
F6 -0.00007 0.00309 0.00067
F7 -0.00382 -0.00172 0.00322
F8 -0.00166 -0.00274 -0.00213
F9 0.00135 -0.00447 -0.00706
F10 -0.00034 0.00172 -0.00004
F11 -0.00139 -0.00486 -0.00104
F12 0.00144 0.00109 0.00053
F13 0.00334 0.00055 -0.00365
F14 0.00132 -0.00384 -0.00078
F15 -0.00624 -0.00840 0.01242
F16 -0.00176 -0.00680 -0.00395
F17 -0.00073 0.00281 -0.00148
F18 -0.00082 0.00349 -0.00098
F19 0.02984 -0.04298 -0.03376
F20 0.00042 0.00150 0.00174
F21 -0.00167 0.00241 0.00183
F22 -0.00045 -0.00039 0.00233
F23 -0.00974 -0.00951 0.01495
F24 0.00321 0.00310 -0.00181
F25 0.00257 -0.00422 0.00045
F26 0.00045 -0.00028 0.00268
F27 -0.00048 0.00048 0.00021
F28 -0.00032 -0.00018 -0.00219
F29 -0.00421 0.00406 -0.00184
F30 -0.00241 -0.00954 -0.00121
F31 0.00163 0.00557 0.00192
F32 0.00012 -0.00030 -0.00233

Hg2 moved by 0.00260 0.00472 0.01400
K1 -0.00011 -0.00031 -0.00138
K2 0.00065 -0.00427 -0.00686
K3 0.00106 -0.00106 0.00141
K4 -0.00072 0.00187 -0.00617
K5 -0.00115 -0.00885 0.00488
K6 -0.00435 -0.00662 -0.00023
Rb1 0.00615 -0.00017 0.00100
Rb2 0.00021 0.00263 0.00013
Rb3 0.00063 0.00527 -0.00355
Rb4 0.00226 0.00200 0.00066
Rb5 -0.00163 -0.00066 0.00059
Rb6 -0.00049 0.00305 0.00154
Tl1 -0.00116 -0.00278 -0.00138
Tl2 0.00326 -0.00285 0.00396
Tl3 0.00775 0.02746 0.00698
Tl4 -0.00071 0.00767 0.00706
Tl5 -0.00150 0.00318 -0.01230
Tl6 -0.00314 0.00780 0.01444
Hg1 -0.01727 -0.02463 0.03310
Hg2 0.04952 -0.07815 -0.19370
Hg3 0.00259 -0.00179 0.01107
Hg4 0.00072 0.00203 0.00209
Hg5 0.00056 0.00016 -0.00402
Hg6 -0.00035 0.00041 -0.00175
Hg7 0.00005 0.00222 0.00535
Au1 -0.00002 0.00006 0.00074
Au2 -0.00032 -0.00038 0.00094
Au3 -0.00100 -0.00075 -0.00271
Au4 0.00081 0.00036 0.00039
Au5 0.00130 0.00051 -0.00049
Au6 0.00204 0.00234 0.00032
Au7 -0.01592 0.04827 0.05876
F1 0.00149 0.00599 -0.00643
F2 0.00071 -0.00304 0.00452
F3 0.00024 -0.00506 0.00215
F4 0.00137 -0.00276 -0.00127
F5 0.00245 0.00123 0.00483
F6 -0.00019 -0.00148 0.00438
F7 -0.00441 -0.00088 -0.00334
F8 0.00167 0.00258 0.00410
F9 0.00134 -0.00447 -0.00905
F10 -0.00001 -0.00232 0.00242
F11 -0.00211 -0.00417 -0.00149
F12 0.00110 0.00088 -0.00106
F13 0.00294 0.00182 -0.00558
F14 0.00036 -0.00484 -0.00377
F15 -0.00425 -0.00602 0.00573
F16 0.01531 -0.00481 0.03223
F17 -0.00176 -0.00018 0.00286
F18 -0.00030 0.00357 -0.00358
F19 -0.03530 0.04773 0.04659
F20 0.00323 0.00327 0.00620
F21 -0.00124 0.00222 0.00029
F22 -0.00027 -0.00139 0.00065
F23 -0.00531 -0.00262 0.01574
F24 0.00343 0.00302 -0.00171
F25 0.00061 -0.00238 0.00097
F26 -0.00279 -0.00520 0.00079
F27 -0.00145 0.00163 -0.00148
F28 -0.00070 -0.00284 -0.00291
F29 -0.00423 0.00483 -0.00302
F30 -0.00229 -0.01193 -0.00392
F31 0.00113 0.00321 -0.00271
F32 -0.00048 0.00039 -0.00401

Hg2 moved by -0.00260 -0.00472 -0.01400
K1 -0.00022 0.00146 0.00121
K2 -0.00124 0.00374 0.00339
K3 0.00132 -0.00058 -0.00214
K4 0.00162 -0.00003 0.00463
K5 -0.00053 0.00452 -0.00191
K6 -0.00460 -0.00652 -0.00515
Rb1 0.00692 0.00121 -0.00561
Rb2 0.00024 0.00014 -0.00124
Rb3 -0.00057 -0.00617 0.00408
Rb4 0.00257 0.00131 -0.00639
Rb5 -0.00192 -0.00015 -0.00270
Rb6 0.00090 -0.00413 -0.00150
Tl1 -0.00168 -0.00335 -0.00719
Tl2 0.00303 -0.00261 -0.00299
Tl3 -0.00430 0.00143 -0.03317
Tl4 -0.00205 0.00996 0.00390
Tl5 0.00136 -0.00406 0.00835
Tl6 -0.00348 0.00751 0.00330
Hg1 0.01855 0.02542 -0.03577
Hg2 -0.04697 0.07649 0.19005
Hg3 0.00310 -0.00250 0.00605
Hg4 -0.00431 0.00041 0.00001
Hg5 0.00019 -0.00407 0.00259
Hg6 -0.00139 0.00056 0.00133
Hg7 0.00090 0.00024 -0.00081
Au1 -0.00075 0.00001 -0.00199
Au2 -0.00012 -0.00082 0.00124
Au3 -0.00077 -0.00051 -0.00255
Au4 -0.00068 0.00034 0.00030
Au5 0.00102 0.00083 -0.00035
Au6 -0.00022 -0.00033 0.00042
Au7 0.01637 -0.04423 -0.05471
F1 0.00068 0.00543 -0.00087
F2 -0.00086 0.00296 -0.00293
F3 -0.00086 0.00186 0.00613
F4 0.00627 -0.00347 0.00495
F5 -0.00205 -0.00083 -0.00459
F6 0.00063 0.00095 -0.00287
F7 -0.00344 -0.00180 0.00703
F8 -0.00063 -0.00333 -0.00190
F9 0.00122 -0.00472 -0.00421
F10 0.00027 0.00123 -0.00134
F11 -0.00555 -0.00291 0.00403
F12 0.00176 0.00103 0.00248
F13 0.00349 0.00037 -0.00179
F14 0.00131 -0.00286 0.00127
F15 -0.00811 -0.00790 0.01779
F16 -0.01838 0.00232 -0.03687
F17 -0.00041 0.00135 -0.00166
F18 -0.00118 0.00330 0.00066
F19 0.03757 -0.04894 -0.04520
F20 -0.00122 -0.00306 -0.00345
F21 -0.00211 0.00208 0.00319
F22 -0.00044 -0.00063 0.00339
F23 0.00413 0.00235 -0.01170
F24 0.00227 0.00163 0.00025
F25 0.00226 -0.00381 0.00164
F26 0.00306 0.00501 -0.00203
F27 0.00150 -0.00325 0.00178
F28 -0.00038 -0.00079 -0.00172
F29 -0.00364 0.00284 0.00048
F30 -0.00217 -0.00838 0.00081
F31 0.00212 0.00683 0.00351
F32 0.00058 -0.00032 -0.00091

Hg3 moved by 0.01500 -0.00001 -0.00002
K1 -0.00017 0.00060 -0.00004
K2 -0.00026 -0.00022 -0.00170
K3 0.00133 -0.00096 -0.00029
K4 0.00042 0.00070 -0.00067
K5 -0.00087 -0.00209 0.00134
K6 -0.00258 -0.00973 -0.00132
Rb1 0.00611 0.00234 -0.00076
Rb2 0.00027 0.00116 -0.00058
Rb3 0.00007 -0.00054 0.00048
Rb4 0.00016 0.00331 -0.00636
Rb5 -0.00192 -0.00028 -0.00101
Rb6 0.00013 -0.00067 0.00025
Tl1 0.00011 -0.00612 -0.00568
Tl2 0.00332 -0.00315 0.00049
Tl3 0.00236 0.01466 -0.01262
Tl4 -0.00188 0.00653 0.00600
Tl5 0.00028 -0.00031 -0.00223
Tl6 0.03012 0.01092 0.00625
Hg1 0.00085 0.00041 -0.00208
Hg2 0.00022 -0.00060 -0.00159
Hg3 -0.10346 0.03619 -0.01182
Hg4 -0.00153 0.00164 0.00075
Hg5 -0.00013 -0.00174 -0.00067
Hg6 -0.00104 -0.00059 -0.00094
Hg7 0.00187 -0.00551 -0.00057
Au1 0.00162 0.00428 0.00325
Au2 -0.00545 0.00347 -0.00040
Au3 0.02097 -0.00010 -0.01416
Au4 -0.00321 0.00029 -0.00117
Au5 0.02939 -0.01359 0.01843
Au6 -0.00003 0.00213 0.00255
Au7 0.00191 0.00009 -0.00025
F1 0.02435 0.00055 0.04236
F2 -0.00003 -0.00003 0.00062
F3 -0.00038 -0.00155 0.00413
F4 0.00357 -0.00310 0.00151
F5 0.00010 0.00026 0.00020
F6 0.00021 -0.00026 0.00076
F7 -0.00749 -0.00209 0.00201
F8 0.00064 0.00054 0.00093
F9 0.00135 -0.00403 -0.00763
F10 -0.00015 -0.00098 0.00002
F11 -0.00402 -0.00336 0.00130
F12 0.00172 0.00098 0.00072
F13 0.00078 0.00045 -0.00610
F14 0.01141 -0.01958 -0.02702
F15 -0.00616 -0.00712 0.01199
F16 -0.00058 -0.00149 -0.00082
F17 -0.00010 0.00117 -0.00007
F18 0.00109 -0.00100 0.00163
F19 0.00002 0.00061 0.00109
F20 0.00105 0.00010 0.00150
F21 -0.00214 0.00312 0.00166
F22 -0.00009 -0.00068 0.00186
F23 -0.00063 -0.00042 0.00188
F24 0.00307 0.00227 -0.00064
F25 0.00161 -0.00271 0.00159
F26 0.00009 -0.00003 -0.00081
F27 0.00006 -0.00071 0.00010
F28 -0.00054 -0.00167 -0.00231
F29 -0.00454 0.00369 -0.00100
F30 -0.00386 -0.01082 -0.00160
F31 0.00120 0.00499 -0.00008
F32 -0.00061 0.00040 -0.00263

Hg3 moved by -0.01500 0.00001 0.00002
K1 -0.00014 0.00055 -0.00014
K2 -0.00025 -0.00033 -0.00182
K3 0.00105 -0.00066 -0.00043
K4 0.00049 0.00113 -0.00088
K5 -0.00082 -0.00230 0.00166
K6 -0.00639 -0.00344 -0.00403
Rb1 0.00695 -0.00129 -0.00382
Rb2 0.00018 0.00161 -0.00054
Rb3 -0.00002 -0.00034 0.00002
Rb4 0.00472 0.00000 0.00065
Rb5 -0.00161 -0.00054 -0.00110
Rb6 0.00028 -0.00039 -0.00022
Tl1 -0.00295 0.00001 -0.00287
Tl2 0.00297 -0.00232 0.00050
Tl3 0.00121 0.01436 -0.01332
Tl4 -0.00086 0.01110 0.00495
Tl5 -0.00045 -0.00052 -0.00165
Tl6 -0.03677 0.00455 0.01176
Hg1 0.00113 0.00116 -0.00170
Hg2 0.00049 -0.00055 -0.00111
Hg3 0.10899 -0.04211 0.02820
Hg4 -0.00213 0.00079 0.00128
Hg5 0.00089 -0.00219 -0.00078
Hg6 -0.00068 0.00155 0.00052
Hg7 -0.00098 0.00793 0.00511
Au1 -0.00244 -0.00434 -0.00459
Au2 0.00489 -0.00479 0.00268
Au3 -0.02142 -0.00125 0.00772
Au4 0.00329 0.00049 0.00201
Au5 -0.02863 0.01601 -0.02086
Au6 0.00183 -0.00012 -0.00181
Au7 -0.00018 0.00096 0.00070
F1 -0.02133 0.01075 -0.04748
F2 -0.00012 -0.00005 0.00098
F3 -0.00024 -0.00167 0.00413
F4 0.00407 -0.00314 0.00216
F5 0.00030 0.00013 0.00005
F6 0.00023 -0.00028 0.00077
F7 -0.00036 -0.00060 0.00165
F8 0.00040 -0.00132 0.00127
F9 0.00121 -0.00516 -0.00565
F10 0.00040 -0.00009 0.00109
F11 -0.00359 -0.00372 0.00120
F12 0.00114 0.00092 0.00070
F13 0.00559 0.00172 -0.00121
F14 -0.00992 0.01258 0.02541
F15 -0.00621 -0.00681 0.01148
F16 -0.00045 -0.00137 -0.00072
F17 -0.00205 0.00002 0.00126
F18 -0.00260 0.00800 -0.00467
F19 0.00004 0.00037 0.00105
F20 0.00098 0.00012 0.00127
F21 -0.00121 0.00118 0.00181
F22 -0.00061 -0.00135 0.00219
F23 -0.00061 0.00001 0.00205
F24 0.00263 0.00239 -0.00082
F25 0.00123 -0.00346 0.00105
F26 0.00014 -0.00020 -0.00043
F27 -0.00002 -0.00086 0.00019
F28 -0.00054 -0.00196 -0.00231
F29 -0.00333 0.00398 -0.00155
F30 -0.00061 -0.00952 -0.00154
F31 0.00204 0.00504 0.00086
F32 0.00073 -0.00034 -0.00229

Hg3 moved by 0.00117 0.01495 -0.00002
K1 -0.00019 0.00075 -0.00007
K2 -0.00027 -0.00036 -0.00167
K3 0.00107 0.00126 -0.00067
K4 0.00044 0.00097 -0.00083
K5 -0.00082 -0.00216 0.00193
K6 -0.00746 -0.00636 -0.00620
Rb1 0.00749 0.00075 -0.00003
Rb2 0.00030 0.00186 -0.00082
Rb3 0.00005 -0.00039 0.00016
Rb4 0.00458 -0.00206 -0.00827
Rb5 0.00039 0.00348 -0.00154
Rb6 0.00014 -0.00068 -0.00020
Tl1 -0.00313 0.00222 -0.00187
Tl2 0.00271 0.00028 -0.00017
Tl3 0.00191 0.01321 -0.01277
Tl4 -0.00116 0.01245 0.00362
Tl5 0.00019 -0.00032 -0.00196
Tl6 -0.00818 0.00070 0.00699
Hg1 0.00077 0.00118 -0.00153
Hg2 0.00014 -0.00068 -0.00092
Hg3 0.03386 -0.06933 0.02721
Hg4 -0.00149 0.00168 0.00175
Hg5 -0.00017 -0.00112 -0.00128
Hg6 -0.00047 0.00154 -0.00196
Hg7 -0.01149 0.01206 0.01818
Au1 0.00212 0.00082 0.00477
Au2 0.00548 0.01405 -0.01839
Au3 -0.00192 -0.00419 -0.00340
Au4 0.00163 -0.00130 0.00329
Au5 -0.01428 0.00379 -0.01006
Au6 0.00030 0.00117 0.00139
Au7 0.00091 0.00058 0.00202
F1 -0.00206 0.01048 -0.00706
F2 -0.00012 0.00001 0.00032
F3 -0.00044 -0.00141 0.00443
F4 0.00356 -0.00265 0.00144
F5 -0.00002 0.00052 0.00048
F6 0.00022 -0.00035 0.00068
F7 -0.00292 0.00031 0.00093
F8 0.00047 -0.00077 0.00110
F9 0.00119 -0.00661 -0.00571
F10 -0.00005 -0.00061 0.00060
F11 -0.00413 -0.00450 -0.00052
F12 0.00106 -0.00070 0.00067
F13 0.00027 0.00394 -0.00749
F14 -0.00609 0.00995 0.02040
F15 -0.00589 -0.00603 0.01124
F16 -0.00062 -0.00140 -0.00115
F17 -0.00104 0.00042 0.00115
F18 0.00313 0.02121 -0.02091
F19 0.00008 0.00055 0.00102
F20 0.00090 0.00012 0.00149
F21 -0.00139 0.00034 0.00229
F22 -0.00011 -0.00264 0.00369
F23 -0.00052 -0.00017 0.00179
F24 0.00255 0.00171 -0.00090
F25 0.00132 -0.00205 0.00084
F26 0.00012 0.00000 -0.00060
F27 0.00019 -0.00127 0.00037
F28 -0.00047 -0.00213 -0.00213
F29 -0.00342 0.00316 -0.00174
F30 -0.00291 -0.00970 -0.00108
F31 0.00179 0.00572 0.00118
F32 0.00192 -0.00129 -0.00350

Hg3 moved by -0.00117 -0.01495 0.00002
K1 -0.00012 0.00040 -0.00010
K2 -0.00024 -0.00019 -0.00185
K3 0.00132 -0.00291 -0.00006
K4 0.00047 0.00086 -0.00071
K5 -0.00087 -0.00225 0.00107
K6 -0.00145 -0.00676 0.00088
Rb1 0.00558 0.00026 -0.00456
Rb2 0.00015 0.00091 -0.00029
Rb3 0.00000 -0.00048 0.00035
Rb4 0.00026 0.00545 0.00259
Rb5 -0.00398 -0.00435 -0.00056
Rb6 0.00026 -0.00037 0.00023
Tl1 0.00027 -0.00836 -0.00668
Tl2 0.00359 -0.00577 0.00119
Tl3 0.00166 0.01582 -0.01318
Tl4 -0.00158 0.00523 0.00728
Tl5 -0.00034 -0.00051 -0.00192
Tl6 0.00146 0.01453 0.01081
Hg1 0.00121 0.00037 -0.00225
Hg2 0.00058 -0.00048 -0.00178
Hg3 -0.02760 0.06673 -0.01015
Hg4 -0.00220 0.00073 0.00029
Hg5 0.00095 -0.00276 -0.00014
Hg6 -0.00129 -0.00058 0.00152
Hg7 0.01275 -0.00983 -0.01402
Au1 -0.00296 -0.00075 -0.00613
Au2 -0.00574 -0.01486 0.01969
Au3 0.00003 0.00297 -0.00179
Au4 -0.00151 0.00202 -0.00274
Au5 0.01642 -0.00251 0.00910
Au6 0.00150 0.00084 -0.00065
Au7 0.00084 0.00047 -0.00159
F1 0.00406 0.00105 -0.00060
F2 -0.00003 -0.00011 0.00129
F3 -0.00018 -0.00180 0.00383
F4 0.00409 -0.00359 0.00223
F5 0.00042 -0.00012 -0.00022
F6 0.00022 -0.00019 0.00084
F7 -0.00489 -0.00299 0.00274
F8 0.00058 0.00004 0.00109
F9 0.00137 -0.00257 -0.00753
F10 0.00029 -0.00048 0.00048
F11 -0.00347 -0.00256 0.00306
F12 0.00180 0.00262 0.00073
F13 0.00619 -0.00180 0.00018
F14 0.00718 -0.01741 -0.02218
F15 -0.00648 -0.00790 0.01224
F16 -0.00042 -0.00146 -0.00038
F17 -0.00111 0.00075 0.00004
F18 -0.00447 -0.01663 0.01900
F19 -0.00002 0.00043 0.00112
F20 0.00111 0.00010 0.00128
F21 -0.00196 0.00397 0.00117
F22 -0.00059 0.00062 0.00032
F23 -0.00071 -0.00024 0.00213
F24 0.00316 0.00296 -0.00057
F25 0.00151 -0.00409 0.00177
F26 0.00011 -0.00022 -0.00064
F27 -0.00017 -0.00029 -0.00008
F28 -0.00061 -0.00151 -0.00250
F29 -0.00445 0.00452 -0.00082
F30 -0.00155 -0.01061 -0.00205
F31 0.00145 0.00430 -0.00040
F32 -0.00185 0.00135 -0.00140

Hg3 moved by 0.00260 0.00472 0.01400
K1 -0.00024 0.00063 0.00156
K2 -0.00039 0.00006 -0.00017
K3 0.00139 -0.00007 -0.00251
K4 0.00036 0.00069 0.00037
K5 -0.00083 -0.00182 0.00332
K6 -0.00274 -0.01113 -0.00360
Rb1 0.00848 0.00412 0.00259
Rb2 0.00028 0.00101 0.00053
Rb3 0.00012 -0.00093 0.00182
Rb4 -0.00261 -0.00517 0.00534
Rb5 -0.00179 0.00010 -0.00312
Rb6 0.00019 -0.00090 0.00170
Tl1 -0.00377 0.00361 -0.00301
Tl2 0.00307 -0.00201 0.00121
Tl3 0.00134 0.01449 -0.00753
Tl4 -0.00047 0.00706 0.00257
Tl5 0.00021 -0.00001 0.00084
Tl6 0.00218 0.00888 -0.01027
Hg1 0.00105 0.00058 -0.00168
Hg2 0.00026 -0.00026 0.00114
Hg3 -0.02288 0.00017 -0.16750
Hg4 -0.00232 0.00282 0.00224
Hg5 -0.00004 -0.00202 0.00205
Hg6 -0.00104 -0.00218 0.00155
Hg7 -0.00391 0.01026 0.00183
Au1 0.00328 0.00248 -0.00297
Au2 -0.00488 -0.02077 0.01849
Au3 -0.02025 -0.00014 0.00532
Au4 0.00044 0.00815 0.01862
Au5 0.03145 -0.01398 0.01342
Au6 0.00083 0.00220 0.00252
Au7 0.00128 0.00083 0.00094
F1 0.03097 -0.00034 0.06381
F2 -0.00016 0.00059 -0.00105
F3 -0.00033 -0.00111 0.00236
F4 0.00317 -0.00282 -0.00007
F5 0.00041 -0.00007 -0.00090
F6 0.00044 0.00040 -0.00156
F7 -0.00477 -0.00189 0.00381
F8 0.00042 -0.00012 0.00049
F9 0.00060 -0.00496 -0.00179
F10 -0.00013 -0.00039 -0.00052
F11 -0.00350 -0.00401 0.00179
F12 0.00119 0.00005 0.00157
F13 0.00437 0.00081 0.00072
F14 -0.01151 0.01711 0.03709
F15 -0.00489 -0.00702 0.00923
F16 -0.00114 -0.00219 -0.00349
F17 -0.00017 0.00136 -0.00065
F18 0.00042 0.00063 0.00488
F19 0.00040 0.00009 -0.00026
F20 0.00018 -0.00033 -0.00003
F21 -0.00140 0.00160 0.00223
F22 -0.00049 0.00038 0.00211
F23 -0.00018 -0.00079 0.00034
F24 0.00293 0.00185 -0.00184
F25 0.00104 -0.00315 0.00075
F26 0.00029 0.00027 -0.00250
F27 -0.00041 -0.00004 0.00080
F28 -0.00061 -0.00195 -0.00355
F29 -0.00387 0.00297 -0.00229
F30 -0.00359 -0.00793 0.00212
F31 0.00174 0.00528 -0.00118
F32 0.00051 -0.00101 -0.00005

Hg3 moved by -0.00260 -0.00472 -0.01400
K1 -0.00007 0.00052 -0.00173
K2 -0.00013 -0.00062 -0.00335
K3 0.00099 -0.00155 0.00178
K4 0.00054 0.00114 -0.00191
K5 -0.00086 -0.00257 -0.00031
K6 -0.00620 -0.00205 -0.00179
Rb1 0.00463 -0.00304 -0.00711
Rb2 0.00017 0.00176 -0.00164
Rb3 -0.00007 0.00005 -0.00131
Rb4 0.00736 0.00837 -0.01096
Rb5 -0.00175 -0.00089 0.00100
Rb6 0.00021 -0.00016 -0.00165
Tl1 0.00091 -0.00970 -0.00555
Tl2 0.00322 -0.00344 -0.00022
Tl3 0.00222 0.01452 -0.01839
Tl4 -0.00227 0.01058 0.00838
Tl5 -0.00038 -0.00081 -0.00471
Tl6 -0.00870 0.00638 0.02797
Hg1 0.00093 0.00098 -0.00210
Hg2 0.00045 -0.00091 -0.00383
Hg3 0.02723 -0.00604 0.18109
Hg4 -0.00136 -0.00041 -0.00021
Hg5 0.00079 -0.00192 -0.00352
Hg6 -0.00071 0.00313 -0.00195
Hg7 0.00491 -0.00787 0.00279
Au1 -0.00416 -0.00250 0.00175
Au2 0.00462 0.02019 -0.01666
Au3 0.01888 -0.00109 -0.01066
Au4 -0.00028 -0.00797 -0.01938
Au5 -0.02998 0.01594 -0.01454
Au6 0.00099 -0.00020 -0.00182
Au7 0.00046 0.00021 -0.00049
F1 -0.02545 0.01122 -0.06720
F2 0.00001 -0.00066 0.00263
F3 -0.00030 -0.00210 0.00589
F4 0.00446 -0.00341 0.00373
F5 -0.00002 0.00046 0.00115
F6 0.00001 -0.00094 0.00307
F7 -0.00308 -0.00080 -0.00006
F8 0.00063 -0.00063 0.00169
F9 0.00196 -0.00424 -0.01145
F10 0.00037 -0.00069 0.00161
F11 -0.00410 -0.00306 0.00071
F12 0.00167 0.00185 -0.00015
F13 0.00203 0.00136 -0.00809
F14 0.01145 -0.02329 -0.03796
F15 -0.00746 -0.00691 0.01422
F16 0.00009 -0.00067 0.00194
F17 -0.00198 -0.00017 0.00184
F18 -0.00188 0.00631 -0.00797
F19 -0.00033 0.00089 0.00239
F20 0.00184 0.00055 0.00280
F21 -0.00195 0.00269 0.00125
F22 -0.00022 -0.00240 0.00194
F23 -0.00105 0.00039 0.00359
F24 0.00278 0.00280 0.00037
F25 0.00179 -0.00302 0.00187
F26 -0.00006 -0.00050 0.00125
F27 0.00045 -0.00152 -0.00051
F28 -0.00047 -0.00168 -0.00108
F29 -0.00400 0.00469 -0.00027
F30 -0.00089 -0.01235 -0.00522
F31 0.00151 0.00475 0.00196
F32 -0.00040 0.00106 -0.00487

Hg4 moved by 0.01500 -0.00001 -0.00002
K1 -0.00024 0.00083 -0.00013
K2 -0.00099 0.00015 -0.00431
K3 0.00198 -0.00165 0.00015
K4 -0.00135 -0.00097 -0.00016
K5 -0.00078 -0.00209 0.00131
K6 -0.00429 -0.00628 -0.00274
Rb1 0.00655 0.00047 -0.00262
Rb2 0.00023 0.00135 -0.00064
Rb3 0.00022 -0.00073 0.00044
Rb4 0.00231 0.00174 -0.00320
Rb5 -0.00237 -0.00023 -0.00106
Rb6 0.00012 -0.00073 -0.00018
Tl1 -0.00145 -0.00325 -0.00464
Tl2 0.00315 -0.00278 0.00037
Tl3 0.00221 0.01441 -0.01400
Tl4 -0.00245 0.01369 -0.00033
Tl5 0.00114 -0.00017 -0.00092
Tl6 -0.00310 0.00688 0.00784
Hg1 0.01803 -0.00390 -0.00146
Hg2 0.00140 0.00030 0.00080
Hg3 0.00314 -0.00181 0.00787
Hg4 -0.08377 0.01725 0.05770
Hg5 0.00020 -0.00150 -0.00043
Hg6 -0.00022 -0.00011 0.00064
Hg7 0.00932 0.00579 0.00935
Au1 0.01341 -0.01858 -0.03573
Au2 -0.00076 -0.00198 0.00114
Au3 0.00062 -0.00015 -0.00214
Au4 0.00464 0.01778 0.00407
Au5 0.00096 0.00100 -0.00059
Au6 0.00055 -0.00589 0.00407
Au7 0.00547 -0.00001 0.00000
F1 0.00096 0.00556 -0.00310
F2 -0.00009 0.00024 0.00047
F3 -0.00036 -0.00152 0.00427
F4 0.00369 -0.00294 0.00243
F5 0.02315 -0.02466 -0.04219
F6 0.00020 -0.00024 0.00055
F7 -0.00389 -0.00129 0.00243
F8 -0.00032 0.00127 0.00059
F9 0.00108 -0.00431 -0.00590
F10 0.00036 -0.00056 0.00019
F11 -0.00173 -0.01112 0.00519
F12 0.00152 0.00107 0.00063
F13 0.00261 0.00031 0.00018
F14 0.00127 -0.00388 -0.00129
F15 -0.00624 -0.00700 0.01200
F16 -0.00130 -0.00150 -0.00123
F17 -0.00088 -0.00006 -0.00010
F18 -0.00004 0.00246 -0.00205
F19 0.00066 0.00089 0.00117
F20 0.00033 -0.00061 0.00144
F21 -0.00174 0.00217 0.00172
F22 -0.00034 -0.00108 0.00207
F23 -0.00004 -0.00063 0.00168
F24 0.00288 0.00233 -0.00062
F25 0.01267 0.01823 0.00544
F26 -0.00020 0.00029 0.00010
F27 -0.00189 -0.00024 0.00015
F28 -0.00053 -0.00177 -0.00222
F29 -0.00399 0.00385 -0.00109
F30 -0.00228 -0.00955 -0.00126
F31 0.00163 0.00512 0.00071
F32 -0.00104 0.00036 -0.00283

Hg4 moved by -0.01500 0.00001 0.00002
K1 -0.00007 0.00032 -0.00005
K2 0.00048 -0.00071 0.00083
K3 0.00040 0.00001 -0.00086
K4 0.00226 0.00284 -0.00137
K5 -0.00091 -0.00231 0.00169
K6 -0.00467 -0.00686 -0.00262
Rb1 0.00652 0.00057 -0.00196
Rb2 0.00022 0.00142 -0.00047
Rb3 -0.00017 -0.00014 0.00006
Rb4 0.00253 0.00158 -0.00251
Rb5 -0.00118 -0.00059 -0.00105
Rb6 0.00029 -0.00033 0.00021
Tl1 -0.00139 -0.00287 -0.00391
Tl2 0.00313 -0.00269 0.00063
Tl3 0.00135 0.01461 -0.01194
Tl4 -0.00028 0.00400 0.01123
Tl5 -0.00132 -0.00065 -0.00300
Tl6 -0.00351 0.00842 0.00996
Hg1 -0.01603 0.00532 -0.00234
Hg2 -0.00068 -0.00149 -0.00360
Hg3 0.00255 -0.00246 0.00925
Hg4 0.07946 -0.01439 -0.05544
Hg5 0.00055 -0.00239 -0.00101
Hg6 -0.00152 0.00109 -0.00108
Hg7 -0.00829 -0.00329 -0.00468
Au1 -0.01425 0.01949 0.03533
Au2 0.00033 0.00077 0.00107
Au3 -0.00235 -0.00109 -0.00312
Au4 -0.00444 -0.01630 -0.00325
Au5 0.00137 0.00033 -0.00026
Au6 0.00133 0.00794 -0.00332
Au7 -0.00382 0.00111 0.00042
F1 0.00123 0.00585 -0.00421
F2 -0.00006 -0.00034 0.00114
F3 -0.00026 -0.00169 0.00399
F4 0.00396 -0.00330 0.00123
F5 -0.02251 0.02410 0.04077
F6 0.00025 -0.00031 0.00097
F7 -0.00397 -0.00140 0.00122
F8 0.00138 -0.00203 0.00161
F9 0.00148 -0.00488 -0.00737
F10 -0.00012 -0.00052 0.00092
F11 -0.00567 0.00364 -0.00229
F12 0.00135 0.00084 0.00078
F13 0.00385 0.00187 -0.00754
F14 0.00040 -0.00383 -0.00122
F15 -0.00613 -0.00693 0.01148
F16 0.00027 -0.00136 -0.00029
F17 -0.00131 0.00123 0.00130
F18 -0.00142 0.00440 -0.00091
F19 -0.00062 0.00010 0.00098
F20 0.00169 0.00083 0.00134
F21 -0.00161 0.00213 0.00174
F22 -0.00037 -0.00095 0.00197
F23 -0.00121 0.00023 0.00226
F24 0.00283 0.00233 -0.00084
F25 -0.00981 -0.02522 -0.00283
F26 0.00043 -0.00052 -0.00135
F27 0.00190 -0.00132 0.00013
F28 -0.00055 -0.00186 -0.00241
F29 -0.00388 0.00383 -0.00146
F30 -0.00218 -0.01078 -0.00187
F31 0.00162 0.00490 0.00007
F32 0.00113 -0.00029 -0.00211

Hg4 moved by 0.00117 0.01495 -0.00002
K1 -0.00019 0.00054 -0.00038
K2 -0.00016 -0.00180 -0.00035
K3 0.00084 -0.00033 -0.00179
K4 -0.00046 0.00652 0.00367
K5 -0.00085 -0.00255 0.00152
K6 -0.00466 -0.00691 -0.00218
Rb1 0.00650 0.00062 -0.00187
Rb2 0.00022 0.00153 -0.00046
Rb3 0.00009 0.00055 0.00060
Rb4 0.00253 0.00158 -0.00218
Rb5 -0.00140 -0.00164 -0.00182
Rb6 0.00023 -0.00011 0.00060
Tl1 -0.00130 -0.00249 -0.00448
Tl2 0.00308 -0.00278 0.00044
Tl3 0.00156 0.01460 -0.01107
Tl4 -0.00264 0.02803 -0.00929
Tl5 0.00025 0.00050 -0.00368
Tl6 -0.00381 0.00897 0.01028
Hg1 -0.00096 0.00041 -0.00050
Hg2 0.00122 -0.00332 0.00049
Hg3 0.00330 -0.00166 0.01001
Hg4 0.00787 -0.19946 -0.08675
Hg5 0.00105 0.00107 -0.00257
Hg6 0.00048 0.00442 -0.00146
Hg7 0.00125 -0.00548 0.00461
Au1 -0.02530 0.02628 0.04843
Au2 -0.00181 0.00118 0.00190
Au3 -0.00118 0.00007 -0.00245
Au4 0.02716 0.04458 0.00626
Au5 0.00084 0.00414 -0.00028
Au6 -0.00765 0.01807 -0.00826
Au7 -0.00201 -0.00076 -0.00181
F1 0.00115 0.00581 -0.00414
F2 -0.00005 -0.00164 0.00159
F3 -0.00027 -0.00178 0.00372
F4 0.00379 -0.00310 0.00121
F5 -0.02286 0.03223 0.04300
F6 0.00007 -0.00074 0.00121
F7 -0.00392 -0.00144 0.00091
F8 0.00222 -0.00293 0.00183
F9 0.00157 -0.00518 -0.00608
F10 -0.00026 -0.00131 0.00092
F11 -0.00210 0.00680 -0.00058
F12 0.00138 0.00090 0.00107
F13 0.00293 0.00036 -0.00819
F14 0.00076 -0.00451 -0.00203
F15 -0.00603 -0.00687 0.01125
F16 -0.00047 -0.00127 -0.00167
F17 -0.00193 -0.00252 0.00101
F18 -0.00107 0.00379 -0.00180
F19 -0.00135 0.00104 0.00015
F20 0.00182 0.00066 0.00251
F21 -0.00160 0.00226 0.00173
F22 -0.00034 -0.00083 0.00190
F23 -0.00082 0.00127 0.00241
F24 0.00283 0.00233 -0.00071
F25 0.02591 0.04916 0.01300
F26 0.00062 -0.00025 -0.00187
F27 -0.00171 -0.00414 0.00123
F28 -0.00056 -0.00200 -0.00238
F29 -0.00392 0.00384 -0.00134
F30 -0.00214 -0.01134 -0.00187
F31 0.00159 0.00481 -0.00021
F32 0.00066 0.00222 -0.00298

Hg4 moved by -0.00117 -0.01495 0.00002
K1 -0.00012 0.00060 0.00019
K2 -0.00035 0.00124 -0.00313
K3 0.00153 -0.00131 0.00108
K4 0.00140 -0.00472 -0.00529
K5 -0.00084 -0.00186 0.00148
K6 -0.00429 -0.00624 -0.00319
Rb1 0.00657 0.00041 -0.00271
Rb2 0.00023 0.00124 -0.00065
Rb3 -0.00005 -0.00143 -0.00011
Rb4 0.00230 0.00174 -0.00353
Rb5 -0.00214 0.00083 -0.00028
Rb6 0.00017 -0.00095 -0.00057
Tl1 -0.00155 -0.00364 -0.00408
Tl2 0.00321 -0.00269 0.00055
Tl3 0.00201 0.01443 -0.01487
Tl4 -0.00009 -0.01061 0.02042
Tl5 -0.00042 -0.00134 -0.00023
Tl6 -0.00281 0.00632 0.00750
Hg1 0.00284 0.00122 -0.00332
Hg2 -0.00051 0.00218 -0.00319
Hg3 0.00241 -0.00259 0.00712
Hg4 -0.01015 0.20332 0.08833
Hg5 -0.00027 -0.00493 0.00109
Hg6 -0.00222 -0.00345 0.00102
Hg7 -0.00032 0.00786 -0.00012
Au1 0.02346 -0.02553 -0.04812
Au2 0.00141 -0.00241 0.00031
Au3 -0.00058 -0.00131 -0.00283
Au4 -0.02534 -0.04130 -0.00508
Au5 0.00148 -0.00281 -0.00055
Au6 0.00892 -0.01526 0.00872
Au7 0.00374 0.00179 0.00227
F1 0.00103 0.00560 -0.00317
F2 -0.00010 0.00154 0.00003
F3 -0.00035 -0.00143 0.00454
F4 0.00386 -0.00314 0.00246
F5 0.02426 -0.03188 -0.04425
F6 0.00038 0.00020 0.00031
F7 -0.00393 -0.00124 0.00275
F8 -0.00120 0.00216 0.00036
F9 0.00099 -0.00401 -0.00719
F10 0.00048 0.00023 0.00018
F11 -0.00526 -0.01407 0.00337
F12 0.00148 0.00102 0.00034
F13 0.00351 0.00179 0.00084
F14 0.00091 -0.00321 -0.00048
F15 -0.00633 -0.00706 0.01223
F16 -0.00056 -0.00159 0.00013
F17 -0.00023 0.00370 0.00018
F18 -0.00039 0.00308 -0.00117
F19 0.00142 -0.00008 0.00200
F20 0.00020 -0.00043 0.00027
F21 -0.00175 0.00204 0.00174
F22 -0.00036 -0.00119 0.00214
F23 -0.00042 -0.00165 0.00152
F24 0.00288 0.00233 -0.00076
F25 -0.02579 -0.06034 -0.01059
F26 -0.00039 0.00001 0.00064
F27 0.00174 0.00258 -0.00095
F28 -0.00052 -0.00163 -0.00224
F29 -0.00395 0.00384 -0.00121
F30 -0.00232 -0.00898 -0.00125
F31 0.00165 0.00521 0.00099
F32 -0.00055 -0.00215 -0.00195

Hg4 moved by 0.00260 0.00472 0.01400
K1 -0.00008 -0.00013 0.00002
K2 -0.00015 -0.00165 0.00526
K3 0.00172 -0.00151 0.00007
K4 0.00109 0.00838 0.00134
K5 -0.00090 -0.00291 0.00215
K6 -0.00441 -0.00647 -0.00185
Rb1 0.00650 0.00037 -0.00135
Rb2 0.00020 0.00169 -0.00015
Rb3 -0.00011 0.00092 0.00019
Rb4 0.00236 0.00172 -0.00200
Rb5 -0.00209 -0.00049 0.00049
Rb6 0.00032 0.00033 0.00086
Tl1 -0.00134 -0.00304 -0.00354
Tl2 0.00321 -0.00280 0.00198
Tl3 0.00109 0.01531 -0.00947
Tl4 -0.00386 0.01366 -0.00187
Tl5 -0.00018 -0.00225 -0.00378
Tl6 -0.00309 0.00761 0.01025
Hg1 -0.00105 0.00244 -0.01058
Hg2 0.00251 -0.00202 0.00051
Hg3 0.00278 -0.00123 0.00995
Hg4 0.04071 -0.14599 -0.14506
Hg5 0.00091 -0.00131 -0.00222
Hg6 -0.00118 0.00308 -0.00119
Hg7 0.00847 0.00426 0.00689
Au1 -0.03330 0.04100 0.05849
Au2 -0.00068 0.00024 0.00088
Au3 -0.00003 -0.00001 -0.00221
Au4 0.01191 0.02427 0.00214
Au5 0.00093 0.00242 -0.00031
Au6 -0.00184 0.00664 -0.00336
Au7 -0.00045 -0.00018 -0.00234
F1 0.00126 0.00575 -0.00436
F2 0.00002 -0.00196 0.00231
F3 -0.00018 -0.00209 0.00353
F4 0.00390 -0.00340 0.00025
F5 -0.03311 0.04239 0.07205
F6 0.00010 -0.00061 0.00161
F7 -0.00405 -0.00113 0.00050
F8 0.00240 -0.00278 0.00268
F9 0.00164 -0.00416 -0.00707
F10 0.00004 -0.00159 0.00100
F11 -0.00534 -0.00762 0.00730
F12 0.00130 0.00102 0.00002
F13 0.00186 0.00219 -0.00276
F14 0.00059 -0.00408 -0.00172
F15 -0.00587 -0.00673 0.01075
F16 0.00012 -0.00145 -0.00238
F17 -0.00125 -0.00141 0.00186
F18 -0.00058 0.00292 -0.00166
F19 -0.00253 0.00038 0.00040
F20 0.00288 0.00198 0.00221
F21 -0.00148 0.00222 0.00115
F22 -0.00039 -0.00108 0.00148
F23 -0.00260 0.00224 0.00236
F24 0.00295 0.00250 -0.00121
F25 0.01389 0.02115 0.01066
F26 0.00087 -0.00101 -0.00254
F27 -0.00055 -0.00199 0.00187
F28 -0.00059 -0.00210 -0.00277
F29 -0.00395 0.00408 -0.00189
F30 -0.00224 -0.01069 -0.00221
F31 0.00153 0.00449 -0.00063
F32 -0.00061 0.00021 -0.00295

Hg4 moved by -0.00260 -0.00472 -0.01400
K1 -0.00023 0.00129 -0.00020
K2 -0.00035 0.00110 -0.00885
K3 0.00066 -0.00013 -0.00079
K4 -0.00018 -0.00662 -0.00289
K5 -0.00078 -0.00149 0.00085
K6 -0.00454 -0.00667 -0.00352
Rb1 0.00657 0.00067 -0.00324
Rb2 0.00025 0.00109 -0.00096
Rb3 0.00016 -0.00181 0.00032
Rb4 0.00247 0.00159 -0.00371
Rb5 -0.00147 -0.00032 -0.00257
Rb6 0.00009 -0.00139 -0.00083
Tl1 -0.00150 -0.00308 -0.00502
Tl2 0.00308 -0.00267 -0.00099
Tl3 0.00249 0.01371 -0.01650
Tl4 0.00108 0.00408 0.01271
Tl5 0.00001 0.00142 -0.00008
Tl6 -0.00352 0.00768 0.00753
Hg1 0.00305 -0.00088 0.00684
Hg2 -0.00183 0.00088 -0.00322
Hg3 0.00291 -0.00303 0.00718
Hg4 -0.04600 0.14903 0.14824
Hg5 -0.00015 -0.00261 0.00080
Hg6 -0.00057 -0.00211 0.00076
Hg7 -0.00732 -0.00177 -0.00232
Au1 0.03027 -0.03851 -0.05721
Au2 0.00025 -0.00141 0.00133
Au3 -0.00172 -0.00125 -0.00305
Au4 -0.01138 -0.02274 -0.00164
Au5 0.00140 -0.00108 -0.00053
Au6 0.00371 -0.00481 0.00411
Au7 0.00222 0.00124 0.00282
F1 0.00093 0.00567 -0.00294
F2 -0.00017 0.00188 -0.00071
F3 -0.00045 -0.00113 0.00474
F4 0.00374 -0.00284 0.00343
F5 0.03695 -0.04470 -0.07600
F6 0.00035 0.00007 -0.00010
F7 -0.00381 -0.00155 0.00316
F8 -0.00137 0.00202 -0.00050
F9 0.00093 -0.00503 -0.00620
F10 0.00020 0.00052 0.00009
F11 -0.00216 0.00032 -0.00467
F12 0.00156 0.00089 0.00139
F13 0.00456 0.00002 -0.00454
F14 0.00108 -0.00363 -0.00078
F15 -0.00650 -0.00720 0.01273
F16 -0.00116 -0.00141 0.00086
F17 -0.00093 0.00258 -0.00066
F18 -0.00088 0.00393 -0.00129
F19 0.00263 0.00060 0.00174
F20 -0.00088 -0.00177 0.00055
F21 -0.00187 0.00208 0.00232
F22 -0.00031 -0.00094 0.00256
F23 0.00139 -0.00266 0.00156
F24 0.00276 0.00216 -0.00025
F25 -0.01140 -0.02823 -0.00757
F26 -0.00065 0.00078 0.00131
F27 0.00055 0.00041 -0.00158
F28 -0.00049 -0.00153 -0.00185
F29 -0.00393 0.00359 -0.00066
F30 -0.00222 -0.00964 -0.00092
F31 0.00171 0.00554 0.00141
F32 0.00071 -0.00015 -0.00197

Hg5 moved by 0.01500 -0.00001 -0.00002
K1 -0.00168 0.00229 0.00160
K2 -0.00057 -0.00074 -0.00179
K3 0.00121 -0.00078 -0.00039
K4 -0.00297 0.00180 -0.00070
K5 -0.00058 -0.00248 0.00081
K6 -0.00452 -0.00660 -0.00281
Rb1 0.00652 0.00050 -0.00245
Rb2 0.00031 0.00155 -0.00102
Rb3 0.00540 -0.00017 0.00066
Rb4 0.00247 0.00164 -0.00299
Rb5 -0.00181 -0.00041 -0.00121
Rb6 -0.00005 -0.00096 0.00034
Tl1 -0.00134 -0.00304 -0.00452
Tl2 0.00315 -0.00254 0.00019
Tl3 0.00178 0.01428 -0.01350
Tl4 -0.00165 0.00786 0.00347
Tl5 0.01910 -0.01586 -0.00622
Tl6 -0.00320 0.00775 0.00875
Hg1 0.00148 0.00097 -0.00125
Hg2 0.00083 -0.00080 -0.00116
Hg3 0.00233 -0.00265 0.00838
Hg4 -0.00201 0.00189 0.00140
Hg5 -0.11079 -0.03758 0.01765
Hg6 0.01064 0.00460 0.00360
Hg7 0.00033 0.00143 0.00233
Au1 0.00085 0.00034 -0.00089
Au2 -0.00039 0.00177 0.00459
Au3 0.00036 -0.00098 -0.00143
Au4 -0.00034 -0.00402 0.00314
Au5 0.00207 -0.00026 -0.00174
Au6 0.03989 0.03647 -0.02105
Au7 0.00092 -0.00089 0.00112
F1 0.00128 0.00578 -0.00351
F2 0.00643 -0.00795 0.01027
F3 -0.00051 -0.00157 0.00427
F4 0.00392 -0.00301 0.00198
F5 0.00072 -0.00008 -0.00021
F6 -0.00249 0.00022 0.00161
F7 -0.00396 -0.00135 0.00180
F8 -0.00078 -0.00150 -0.00023
F9 0.00093 -0.00443 -0.00595
F10 0.03905 0.02340 -0.01821
F11 -0.00344 -0.00383 0.00086
F12 0.00150 0.00095 0.00088
F13 0.00291 0.00148 -0.00347
F14 0.00062 -0.00376 -0.00099
F15 -0.00624 -0.00689 0.01191
F16 -0.00068 -0.00106 -0.00076
F17 -0.00145 -0.00473 0.00466
F18 -0.00078 0.00353 -0.00107
F19 -0.00019 0.00071 0.00108
F20 -0.00037 0.00262 0.00237
F21 -0.00170 0.00214 0.00188
F22 -0.00039 -0.00106 0.00211
F23 -0.00121 0.00028 0.00220
F24 0.00266 0.00227 -0.00053
F25 0.00125 -0.00225 0.00131
F26 0.00020 -0.00029 -0.00030
F27 -0.00078 -0.00047 -0.00006
F28 -0.00024 -0.00201 -0.00241
F29 -0.00386 0.00376 -0.00098
F30 -0.00223 -0.01028 -0.00153
F31 0.00175 0.00506 0.00049
F32 0.00032 -0.00004 -0.00234

Hg5 moved by -0.01500 0.00001 0.00002
K1 0.00141 -0.00109 -0.00173
K2 0.00006 0.00018 -0.00174
K3 0.00118 -0.00086 -0.00032
K4 0.00385 -0.00001 -0.00087
K5 -0.00111 -0.00192 0.00218
K6 -0.00443 -0.00655 -0.00255
Rb1 0.00655 0.00054 -0.00214
Rb2 0.00014 0.00123 -0.00010
Rb3 -0.00531 -0.00066 -0.00021
Rb4 0.00236 0.00168 -0.00272
Rb5 -0.00174 -0.00041 -0.00089
Rb6 0.00045 -0.00012 -0.00029
Tl1 -0.00150 -0.00309 -0.00403
Tl2 0.00314 -0.00292 0.00081
Tl3 0.00179 0.01473 -0.01246
Tl4 -0.00108 0.00978 0.00750
Tl5 -0.01903 0.01467 0.00215
Tl6 -0.00341 0.00755 0.00902
Hg1 0.00051 0.00060 -0.00253
Hg2 -0.00012 -0.00038 -0.00153
Hg3 0.00335 -0.00161 0.00874
Hg4 -0.00165 0.00054 0.00064
Hg5 0.10900 0.03413 -0.01958
Hg6 -0.01238 -0.00356 -0.00387
Hg7 0.00067 0.00102 0.00218
Au1 -0.00165 -0.00029 -0.00037
Au2 -0.00008 -0.00297 -0.00230
Au3 -0.00217 -0.00030 -0.00384
Au4 0.00033 0.00457 -0.00226
Au5 0.00028 0.00158 0.00091
Au6 -0.03957 -0.03638 0.02309
Au7 0.00076 0.00192 -0.00065
F1 0.00090 0.00564 -0.00381
F2 -0.00633 0.00789 -0.00862
F3 -0.00012 -0.00165 0.00400
F4 0.00372 -0.00322 0.00169
F5 -0.00032 0.00048 0.00048
F6 0.00291 -0.00075 -0.00006
F7 -0.00390 -0.00133 0.00185
F8 0.00181 0.00071 0.00240
F9 0.00163 -0.00475 -0.00733
F10 -0.03491 -0.02297 0.01808
F11 -0.00417 -0.00324 0.00164
F12 0.00137 0.00096 0.00053
F13 0.00353 0.00072 -0.00393
F14 0.00105 -0.00396 -0.00152
F15 -0.00613 -0.00704 0.01157
F16 -0.00035 -0.00179 -0.00077
F17 -0.00092 0.00627 -0.00338
F18 -0.00068 0.00333 -0.00190
F19 0.00025 0.00027 0.00106
F20 0.00242 -0.00240 0.00040
F21 -0.00165 0.00216 0.00159
F22 -0.00032 -0.00096 0.00192
F23 -0.00005 -0.00065 0.00176
F24 0.00305 0.00238 -0.00093
F25 0.00158 -0.00391 0.00131
F26 0.00004 0.00006 -0.00093
F27 0.00079 -0.00110 0.00033
F28 -0.00084 -0.00163 -0.00223
F29 -0.00401 0.00392 -0.00157
F30 -0.00223 -0.01005 -0.00160
F31 0.00149 0.00497 0.00029
F32 -0.00022 0.00009 -0.00256

Hg5 moved by 0.00117 0.01495 -0.00002
K1 0.00048 -0.00265 0.00240
K2 -0.00011 0.00102 -0.00126
K3 0.00129 -0.00089 -0.00045
K4 0.00246 0.01374 -0.00095
K5 -0.00101 -0.00233 0.00166
K6 -0.00451 -0.00642 -0.00351
Rb1 0.00651 0.00058 -0.00298
Rb2 0.00026 0.00087 -0.00160
Rb3 -0.00246 0.00177 -0.00149
Rb4 0.00242 0.00201 -0.00380
Rb5 -0.00192 -0.00054 -0.00150
Rb6 0.00023 0.00114 -0.00247
Tl1 -0.00123 -0.00337 -0.00492
Tl2 0.00301 -0.00397 -0.00171
Tl3 0.00217 0.01707 -0.01495
Tl4 0.00098 0.01018 0.01170
Tl5 -0.00195 -0.00675 -0.00001
Tl6 -0.00270 0.00818 0.00741
Hg1 0.00173 0.00285 -0.00067
Hg2 -0.00020 0.00161 0.00030
Hg3 0.00303 -0.00137 0.00817
Hg4 -0.00140 0.00421 0.00068
Hg5 -0.04282 -0.11297 0.08610
Hg6 -0.00516 -0.00239 0.00729
Hg7 0.00173 0.00181 0.00084
Au1 0.00057 0.00120 -0.00149
Au2 -0.00242 -0.00412 -0.00117
Au3 -0.00221 -0.00110 -0.00175
Au4 -0.00941 0.02015 -0.01881
Au5 0.00207 -0.00137 -0.00194
Au6 0.03984 0.03213 -0.01436
Au7 -0.00116 -0.00026 0.00066
F1 0.00187 0.00542 -0.00256
F2 -0.00754 0.02991 -0.03846
F3 0.00018 -0.00241 0.00524
F4 0.00390 -0.00391 0.00221
F5 0.00035 -0.00204 -0.00119
F6 0.00088 0.00265 -0.00027
F7 -0.00392 -0.00164 0.00265
F8 -0.00082 -0.00186 -0.00179
F9 0.00073 -0.00400 -0.00543
F10 0.02212 0.01459 -0.00939
F11 -0.00368 -0.00360 0.00076
F12 0.00167 0.00120 0.00125
F13 0.00322 0.00073 -0.00373
F14 0.00042 -0.00356 -0.00013
F15 -0.00637 -0.00752 0.01226
F16 -0.00083 -0.00254 -0.00169
F17 0.00026 0.01186 -0.00754
F18 -0.00079 0.00325 -0.00136
F19 0.00167 -0.00291 0.00040
F20 0.00335 0.00020 0.00005
F21 -0.00202 0.00236 0.00246
F22 -0.00027 -0.00100 0.00274
F23 -0.00046 -0.00058 0.00111
F24 0.00306 0.00279 -0.00023
F25 0.00125 -0.00234 -0.00061
F26 -0.00056 -0.00223 0.00124
F27 -0.00087 -0.00091 -0.00120
F28 -0.00042 -0.00066 -0.00027
F29 -0.00433 0.00432 -0.00087
F30 -0.00235 -0.00994 -0.00116
F31 0.00146 0.00495 0.00147
F32 0.00074 -0.00059 -0.00136

Hg5 moved by -0.00117 -0.01495 0.00002
K1 -0.00080 0.00385 -0.00262
K2 -0.00040 -0.00159 -0.00228
K3 0.00109 -0.00075 -0.00026
K4 -0.00152 -0.01166 -0.00066
K5 -0.00067 -0.00208 0.00132
K6 -0.00445 -0.00673 -0.00186
Rb1 0.00656 0.00046 -0.00162
Rb2 0.00019 0.00190 0.00049
Rb3 0.00249 -0.00266 0.00197
Rb4 0.00242 0.00130 -0.00191
Rb5 -0.00163 -0.00028 -0.00061
Rb6 0.00017 -0.00221 0.00250
Tl1 -0.00161 -0.00275 -0.00365
Tl2 0.00328 -0.00149 0.00269
Tl3 0.00140 0.01194 -0.01103
Tl4 -0.00370 0.00749 -0.00066
Tl5 0.00183 0.00604 -0.00389
Tl6 -0.00391 0.00713 0.01037
Hg1 0.00026 -0.00129 -0.00309
Hg2 0.00090 -0.00276 -0.00300
Hg3 0.00266 -0.00289 0.00894
Hg4 -0.00227 -0.00182 0.00139
Hg5 0.04569 0.11044 -0.08801
Hg6 0.00336 0.00329 -0.00770
Hg7 -0.00072 0.00061 0.00369
Au1 -0.00135 -0.00114 0.00024
Au2 0.00189 0.00274 0.00320
Au3 0.00041 -0.00016 -0.00354
Au4 0.00992 -0.02030 0.02080
Au5 0.00028 0.00269 0.00105
Au6 -0.04006 -0.03131 0.01616
Au7 0.00283 0.00128 -0.00019
F1 0.00032 0.00599 -0.00475
F2 0.00686 -0.02973 0.03834
F3 -0.00081 -0.00081 0.00303
F4 0.00375 -0.00233 0.00148
F5 0.00006 0.00242 0.00143
F6 -0.00043 -0.00322 0.00180
F7 -0.00393 -0.00104 0.00101
F8 0.00185 0.00111 0.00397
F9 0.00182 -0.00518 -0.00782
F10 -0.02127 -0.01595 0.01038
F11 -0.00392 -0.00347 0.00173
F12 0.00119 0.00071 0.00017
F13 0.00322 0.00147 -0.00366
F14 0.00124 -0.00415 -0.00238
F15 -0.00600 -0.00641 0.01122
F16 -0.00021 -0.00032 0.00016
F17 -0.00281 -0.01015 0.00884
F18 -0.00067 0.00361 -0.00161
F19 -0.00160 0.00388 0.00175
F20 -0.00139 0.00001 0.00276
F21 -0.00133 0.00194 0.00101
F22 -0.00044 -0.00103 0.00130
F23 -0.00075 0.00020 0.00282
F24 0.00265 0.00186 -0.00123
F25 0.00157 -0.00380 0.00319
F26 0.00079 0.00200 -0.00245
F27 0.00087 -0.00064 0.00146
F28 -0.00066 -0.00297 -0.00435
F29 -0.00354 0.00335 -0.00167
F30 -0.00211 -0.01038 -0.00197
F31 0.00179 0.00508 -0.00068
F32 -0.00063 0.00064 -0.00354

Hg5 moved by 0.00260 0.00472 0.01400
K1 0.00329 0.00698 0.00956
K2 -0.00009 0.00018 -0.00261
K3 0.00112 -0.00066 0.00044
K4 0.00000 0.00002 -0.00545
K5 -0.00104 -0.00148 0.00190
K6 -0.00455 -0.00701 -0.00148
Rb1 0.00644 0.00084 -0.00127
Rb2 0.00011 0.00134 0.00070
Rb3 0.00261 -0.00273 -0.00170
Rb4 0.00255 0.00127 -0.00163
Rb5 -0.00164 -0.00064 -0.00020
Rb6 0.00011 -0.00306 0.00227
Tl1 -0.00119 -0.00239 -0.00272
Tl2 0.00335 -0.00183 0.00460
Tl3 0.00146 0.01273 -0.01164
Tl4 -0.00192 0.01191 0.00852
Tl5 -0.00313 0.00186 -0.00991
Tl6 -0.00288 0.00829 0.01164
Hg1 0.00089 0.00122 -0.00261
Hg2 0.00106 -0.00090 -0.00393
Hg3 0.00288 -0.00251 0.01138
Hg4 -0.00145 0.00053 -0.00001
Hg5 -0.01289 0.03664 -0.10453
Hg6 -0.00268 0.00158 0.00019
Hg7 0.00066 0.00070 0.00259
Au1 0.00078 -0.00116 0.00075
Au2 0.00548 0.00703 0.01482
Au3 -0.00006 -0.00135 -0.00049
Au4 0.00678 -0.02042 0.02024
Au5 -0.00065 0.00098 0.00191
Au6 -0.01059 -0.00370 0.00073
Au7 0.00150 0.00016 -0.00003
F1 0.00211 0.00589 -0.00449
F2 0.00628 -0.02620 0.05191
F3 -0.00101 -0.00068 0.00349
F4 0.00399 -0.00268 0.00146
F5 0.00010 0.00077 0.00166
F6 -0.00167 -0.00240 0.00309
F7 -0.00412 -0.00117 -0.00023
F8 0.00095 -0.00083 0.00254
F9 0.00141 -0.00462 -0.00802
F10 0.00029 -0.00046 0.00489
F11 -0.00389 -0.00349 0.00111
F12 0.00121 0.00072 -0.00038
F13 0.00273 0.00207 -0.00473
F14 0.00020 -0.00442 -0.00207
F15 -0.00608 -0.00677 0.01115
F16 0.00001 -0.00130 0.00033
F17 0.00002 0.00246 0.00189
F18 -0.00082 0.00384 -0.00213
F19 -0.00085 0.00227 0.00244
F20 0.00661 -0.00173 0.00478
F21 -0.00117 0.00216 0.00059
F22 -0.00061 -0.00058 0.00092
F23 -0.00203 -0.00110 0.00390
F24 0.00242 0.00191 -0.00223
F25 0.00148 -0.00313 0.00181
F26 0.00055 0.00136 -0.00082
F27 0.00021 -0.00144 -0.00019
F28 -0.00051 -0.00240 -0.00562
F29 -0.00354 0.00320 -0.00232
F30 -0.00242 -0.01151 -0.00282
F31 0.00192 0.00537 -0.00072
F32 -0.00010 0.00053 -0.00321

Hg5 moved by -0.00260 -0.00472 -0.01400
K1 -0.00369 -0.00592 -0.01001
K2 -0.00042 -0.00074 -0.00092
K3 0.00126 -0.00097 -0.00116
K4 0.00091 0.00176 0.00390
K5 -0.00064 -0.00293 0.00109
K6 -0.00440 -0.00614 -0.00388
Rb1 0.00663 0.00020 -0.00331
Rb2 0.00034 0.00144 -0.00181
Rb3 -0.00258 0.00183 0.00222
Rb4 0.00228 0.00204 -0.00407
Rb5 -0.00191 -0.00017 -0.00191
Rb6 0.00029 0.00201 -0.00223
Tl1 -0.00165 -0.00373 -0.00583
Tl2 0.00294 -0.00363 -0.00362
Tl3 0.00212 0.01629 -0.01430
Tl4 -0.00085 0.00580 0.00247
Tl5 0.00294 -0.00255 0.00612
Tl6 -0.00372 0.00701 0.00615
Hg1 0.00109 0.00034 -0.00117
Hg2 -0.00034 -0.00026 0.00123
Hg3 0.00281 -0.00178 0.00578
Hg4 -0.00221 0.00190 0.00205
Hg5 0.01335 -0.04225 0.10418
Hg6 0.00093 -0.00063 -0.00069
Hg7 0.00033 0.00174 0.00192
Au1 -0.00155 0.00120 -0.00201
Au2 -0.00540 -0.00776 -0.01138
Au3 -0.00171 0.00007 -0.00477
Au4 -0.00653 0.02031 -0.01918
Au5 0.00293 0.00034 -0.00272
Au6 0.01269 0.00578 -0.00016
Au7 0.00021 0.00087 0.00047
F1 0.00008 0.00552 -0.00282
F2 -0.00692 0.02820 -0.05276
F3 0.00039 -0.00253 0.00477
F4 0.00366 -0.00356 0.00221
F5 0.00030 -0.00036 -0.00139
F6 0.00213 0.00185 -0.00159
F7 -0.00374 -0.00151 0.00389
F8 0.00010 0.00009 -0.00033
F9 0.00115 -0.00457 -0.00524
F10 -0.00006 -0.00075 -0.00371
F11 -0.00372 -0.00359 0.00139
F12 0.00166 0.00119 0.00179
F13 0.00370 0.00014 -0.00266
F14 0.00146 -0.00329 -0.00044
F15 -0.00629 -0.00716 0.01233
F16 -0.00105 -0.00156 -0.00187
F17 -0.00219 -0.00128 -0.00070
F18 -0.00064 0.00302 -0.00084
F19 0.00091 -0.00129 -0.00030
F20 -0.00460 0.00193 -0.00206
F21 -0.00218 0.00214 0.00288
F22 -0.00010 -0.00145 0.00312
F23 0.00081 0.00071 0.00001
F24 0.00329 0.00275 0.00078
F25 0.00136 -0.00301 0.00081
F26 -0.00032 -0.00158 -0.00043
F27 -0.00019 -0.00012 0.00047
F28 -0.00057 -0.00124 0.00102
F29 -0.00433 0.00447 -0.00022
F30 -0.00205 -0.00882 -0.00031
F31 0.00132 0.00466 0.00150
F32 0.00021 -0.00047 -0.00170

Hg6 moved by 0.01500 -0.00001 -0.00002
K1 -0.00021 0.00019 -0.00014
K2 -0.00026 -0.00003 -0.00168
K3 0.00075 -0.00050 0.00032
K4 0.00515 0.00186 -0.00102
K5 -0.00080 -0.00217 0.00173
K6 -0.00453 -0.00647 -0.00274
Rb1 0.00654 0.00044 -0.00230
Rb2 0.00021 0.00128 -0.00056
Rb3 -0.00348 0.00010 -0.00233
Rb4 0.00241 0.00175 -0.00299
Rb5 -0.00167 -0.00011 -0.00091
Rb6 0.00033 -0.00043 -0.00029
Tl1 -0.00137 -0.00331 -0.00382
Tl2 0.00313 -0.00278 0.00067
Tl3 0.00168 0.01497 -0.01322
Tl4 0.01145 0.01509 0.01556
Tl5 -0.00124 0.00081 -0.00107
Tl6 -0.00338 0.00717 0.01093
Hg1 -0.00377 0.00004 -0.00585
Hg2 0.00032 0.00061 -0.00118
Hg3 0.00267 -0.00172 0.00828
Hg4 -0.00119 0.00253 0.00013
Hg5 0.01189 -0.00719 -0.00308
Hg6 -0.15212 -0.02058 0.02457
Hg7 0.00099 0.00109 0.00135
Au1 0.00018 0.00001 0.00018
Au2 0.05976 0.00974 -0.02309
Au3 -0.00514 0.00500 -0.00613
Au4 0.00257 0.00148 0.00136
Au5 0.01392 -0.00982 0.01020
Au6 0.00003 0.00062 -0.00034
Au7 0.00063 0.00033 0.00023
F1 0.00145 0.00565 -0.00373
F2 -0.00169 0.00136 0.00217
F3 -0.00024 -0.00182 0.00446
F4 0.00380 -0.00321 0.00186
F5 -0.00029 0.00021 0.00007
F6 0.00070 0.00032 0.00012
F7 -0.00389 -0.00143 0.00261
F8 0.01005 -0.01515 0.01375
F9 0.00132 -0.00499 -0.00811
F10 0.00210 -0.00178 0.00800
F11 -0.00440 -0.00375 0.00165
F12 0.00146 0.00096 0.00046
F13 0.00291 0.00057 -0.00405
F14 0.00067 -0.00304 -0.00071
F15 -0.00618 -0.00702 0.01177
F16 -0.00055 -0.00166 -0.00088
F17 0.04934 0.02502 -0.03381
F18 -0.00051 0.00287 -0.00133
F19 0.00023 -0.00051 0.00121
F20 0.00028 0.00001 0.00119
F21 -0.00170 0.00211 0.00167
F22 -0.00035 -0.00109 0.00205
F23 -0.00029 -0.00059 0.00127
F24 0.00292 0.00239 -0.00084
F25 0.00057 -0.00402 0.00054
F26 0.00017 -0.00043 -0.00054
F27 0.00112 0.00191 0.00324
F28 -0.00056 -0.00171 -0.00224
F29 -0.00395 0.00390 -0.00138
F30 -0.00232 -0.00958 -0.00175
F31 0.00161 0.00497 0.00052
F32 0.00074 -0.00046 -0.00200

Hg6 moved by -0.01500 0.00001 0.00002
K1 -0.00011 0.00096 -0.00004
K2 -0.00025 -0.00052 -0.00185
K3 0.00164 -0.00114 -0.00106
K4 -0.00421 0.00001 -0.00055
K5 -0.00089 -0.00223 0.00127
K6 -0.00443 -0.00668 -0.00263
Rb1 0.00653 0.00060 -0.00229
Rb2 0.00024 0.00149 -0.00056
Rb3 0.00350 -0.00097 0.00283
Rb4 0.00242 0.00157 -0.00272
Rb5 -0.00188 -0.00070 -0.00120
Rb6 0.00007 -0.00063 0.00031
Tl1 -0.00148 -0.00282 -0.00473
Tl2 0.00316 -0.00269 0.00031
Tl3 0.00189 0.01406 -0.01274
Tl4 -0.01414 0.00275 -0.00439
Tl5 0.00109 -0.00167 -0.00281
Tl6 -0.00326 0.00813 0.00683
Hg1 0.00574 0.00145 0.00207
Hg2 0.00038 -0.00176 -0.00151
Hg3 0.00301 -0.00258 0.00886
Hg4 -0.00248 -0.00008 0.00191
Hg5 -0.01110 0.00318 0.00156
Hg6 0.14964 0.02118 -0.02497
Hg7 -0.00001 0.00138 0.00315
Au1 -0.00097 0.00004 -0.00145
Au2 -0.06435 -0.01192 0.02735
Au3 0.00346 -0.00610 0.00076
Au4 -0.00245 -0.00082 -0.00068
Au5 -0.01078 0.01046 -0.01013
Au6 0.00178 0.00134 0.00107
Au7 0.00111 0.00073 0.00023
F1 0.00073 0.00577 -0.00358
F2 0.00152 -0.00143 -0.00056
F3 -0.00038 -0.00140 0.00381
F4 0.00384 -0.00303 0.00182
F5 0.00067 0.00019 0.00019
F6 -0.00025 -0.00086 0.00140
F7 -0.00397 -0.00126 0.00105
F8 -0.00885 0.01478 -0.01180
F9 0.00127 -0.00421 -0.00518
F10 -0.00187 0.00062 -0.00716
F11 -0.00322 -0.00334 0.00086
F12 0.00140 0.00096 0.00095
F13 0.00352 0.00163 -0.00333
F14 0.00099 -0.00467 -0.00179
F15 -0.00619 -0.00691 0.01171
F16 -0.00049 -0.00121 -0.00066
F17 -0.04768 -0.02231 0.03247
F18 -0.00096 0.00400 -0.00162
F19 -0.00016 0.00147 0.00094
F20 0.00173 0.00022 0.00159
F21 -0.00165 0.00219 0.00181
F22 -0.00036 -0.00094 0.00199
F23 -0.00094 0.00020 0.00266
F24 0.00278 0.00227 -0.00062
F25 0.00227 -0.00217 0.00207
F26 0.00006 0.00019 -0.00069
F27 -0.00111 -0.00343 -0.00293
F28 -0.00052 -0.00192 -0.00237
F29 -0.00392 0.00378 -0.00117
F30 -0.00213 -0.01075 -0.00137
F31 0.00163 0.00506 0.00027
F32 -0.00063 0.00052 -0.00291

Hg6 moved by 0.00117 0.01495 -0.00002
K1 -0.00004 0.00048 0.00025
K2 -0.00030 0.00056 -0.00199
K3 0.00032 -0.00023 0.00295
K4 -0.00169 0.00119 -0.00310
K5 -0.00086 -0.00193 0.00160
K6 -0.00447 -0.00619 -0.00301
Rb1 0.00654 0.00036 -0.00272
Rb2 0.00019 0.00110 -0.00070
Rb3 0.00052 -0.00325 -0.00487
Rb4 0.00242 0.00193 -0.00354
Rb5 -0.00176 0.00030 -0.00091
Rb6 0.00027 -0.00080 -0.00060
Tl1 -0.00144 -0.00396 -0.00411
Tl2 0.00317 -0.00283 0.00075
Tl3 0.00189 0.01532 -0.01493
Tl4 0.01450 0.00652 0.01311
Tl5 -0.00148 0.00389 0.00278
Tl6 -0.00331 0.00689 0.00541
Hg1 0.00171 0.02650 -0.00077
Hg2 0.00090 0.00159 -0.00223
Hg3 0.00177 -0.00097 0.00551
Hg4 -0.00238 0.00531 0.00249
Hg5 0.00532 -0.00548 0.00060
Hg6 -0.03318 -0.12568 0.06384
Hg7 0.00037 0.00284 0.00130
Au1 -0.00063 0.00108 -0.00143
Au2 0.02690 0.00153 -0.00772
Au3 0.00543 0.02332 -0.01674
Au4 0.00126 0.00214 0.00105
Au5 -0.01502 0.00612 -0.01333
Au6 -0.00024 0.00213 0.00169
Au7 0.00098 0.00317 0.00095
F1 0.00104 0.00540 -0.00301
F2 -0.00141 0.00245 0.00014
F3 -0.00034 -0.00176 0.00493
F4 0.00401 -0.00341 0.00223
F5 0.00139 -0.00271 -0.00098
F6 0.00065 0.00031 0.00019
F7 -0.00390 -0.00136 0.00278
F8 -0.01577 0.03053 -0.02433
F9 0.00010 -0.00414 -0.00789
F10 -0.00144 -0.00095 -0.00101
F11 -0.00299 -0.00726 0.00035
F12 0.00163 0.00104 0.00019
F13 0.00313 0.00058 -0.00297
F14 0.00036 -0.00262 0.00049
F15 -0.00632 -0.00715 0.01216
F16 -0.00052 -0.00191 -0.00048
F17 0.01833 0.01625 -0.01277
F18 -0.00008 0.00274 -0.00151
F19 0.00061 -0.00105 0.00141
F20 0.00044 -0.00043 0.00068
F21 -0.00179 0.00210 0.00161
F22 -0.00034 -0.00115 0.00215
F23 -0.00046 -0.00157 0.00174
F24 0.00289 0.00240 -0.00082
F25 -0.00077 -0.00492 0.00018
F26 0.00012 -0.00070 0.00133
F27 -0.00143 0.01898 0.00752
F28 -0.00053 -0.00158 -0.00228
F29 -0.00398 0.00392 -0.00127
F30 -0.00224 -0.00872 -0.00142
F31 0.00168 0.00515 0.00099
F32 0.00028 -0.00140 -0.00192

Hg6 moved by -0.00117 -0.01495 0.00002
K1 -0.00028 0.00067 -0.00043
K2 -0.00021 -0.00112 -0.00154
K3 0.00205 -0.00140 -0.00362
K4 0.00256 0.00062 0.00155
K5 -0.00083 -0.00247 0.00140
K6 -0.00449 -0.00695 -0.00236
Rb1 0.00653 0.00067 -0.00187
Rb2 0.00026 0.00168 -0.00041
Rb3 -0.00045 0.00233 0.00541
Rb4 0.00242 0.00138 -0.00217
Rb5 -0.00179 -0.00110 -0.00120
Rb6 0.00014 -0.00026 0.00063
Tl1 -0.00141 -0.00217 -0.00444
Tl2 0.00312 -0.00263 0.00025
Tl3 0.00168 0.01370 -0.01103
Tl4 -0.01706 0.01106 -0.00215
Tl5 0.00133 -0.00477 -0.00675
Tl6 -0.00333 0.00840 0.01240
Hg1 0.00021 -0.02453 -0.00308
Hg2 -0.00018 -0.00274 -0.00050
Hg3 0.00394 -0.00332 0.01161
Hg4 -0.00129 -0.00286 -0.00045
Hg5 -0.00461 0.00167 -0.00202
Hg6 0.03197 0.12378 -0.06440
Hg7 0.00061 -0.00038 0.00321
Au1 -0.00014 -0.00104 0.00018
Au2 -0.02763 -0.00242 0.01001
Au3 -0.00759 -0.02592 0.01257
Au4 -0.00115 -0.00142 -0.00035
Au5 0.01755 -0.00470 0.01268
Au6 0.00210 -0.00021 -0.00102
Au7 0.00076 -0.00212 -0.00051
F1 0.00115 0.00602 -0.00428
F2 0.00127 -0.00255 0.00145
F3 -0.00028 -0.00146 0.00334
F4 0.00364 -0.00283 0.00144
F5 -0.00098 0.00310 0.00124
F6 -0.00020 -0.00086 0.00133
F7 -0.00395 -0.00132 0.00089
F8 0.01549 -0.02901 0.02477
F9 0.00244 -0.00504 -0.00538
F10 0.00168 -0.00015 0.00212
F11 -0.00462 0.00015 0.00215
F12 0.00123 0.00087 0.00121
F13 0.00330 0.00162 -0.00443
F14 0.00130 -0.00509 -0.00301
F15 -0.00604 -0.00679 0.01132
F16 -0.00051 -0.00095 -0.00104
F17 -0.01974 -0.01516 0.01360
F18 -0.00138 0.00410 -0.00144
F19 -0.00055 0.00204 0.00074
F20 0.00158 0.00065 0.00210
F21 -0.00156 0.00219 0.00186
F22 -0.00036 -0.00088 0.00189
F23 -0.00077 0.00116 0.00218
F24 0.00281 0.00225 -0.00065
F25 0.00358 -0.00124 0.00244
F26 0.00011 0.00047 -0.00256
F27 0.00183 -0.01916 -0.00633
F28 -0.00055 -0.00205 -0.00234
F29 -0.00389 0.00376 -0.00128
F30 -0.00222 -0.01160 -0.00171
F31 0.00156 0.00487 -0.00021
F32 -0.00017 0.00144 -0.00299

Hg6 moved by 0.00260 0.00472 0.01400
K1 -0.00008 0.00122 0.00040
K2 -0.00019 -0.00052 -0.00190
K3 0.00029 0.00060 0.00274
K4 0.00169 -0.00124 -0.00090
K5 -0.00086 -0.00201 0.00197
K6 -0.00439 -0.00652 -0.00220
Rb1 0.00653 0.00038 -0.00167
Rb2 0.00027 0.00167 0.00040
Rb3 -0.00225 -0.00417 0.00892
Rb4 0.00232 0.00151 -0.00223
Rb5 -0.00165 0.00007 -0.00060
Rb6 0.00011 -0.00078 0.00087
Tl1 -0.00131 -0.00312 -0.00315
Tl2 0.00318 -0.00214 0.00241
Tl3 0.00177 0.01307 -0.01134
Tl4 0.01276 0.01072 0.00550
Tl5 -0.00382 0.01131 0.00129
Tl6 -0.00280 0.00560 0.01220
Hg1 -0.00437 0.00385 -0.01125
Hg2 0.00119 -0.00110 -0.00280
Hg3 0.00181 -0.00328 0.00995
Hg4 -0.00111 0.00148 0.00063
Hg5 0.00704 0.00292 -0.00309
Hg6 -0.01085 0.01579 -0.07454
Hg7 0.00049 0.00219 0.00213
Au1 -0.00003 -0.00060 -0.00023
Au2 -0.01040 -0.00200 0.00693
Au3 -0.00401 -0.01098 0.00108
Au4 -0.00083 0.00099 -0.00003
Au5 0.01602 -0.00741 0.00868
Au6 0.00197 -0.00044 -0.00100
Au7 0.00133 0.00152 0.00016
F1 0.00039 0.00582 -0.00473
F2 -0.00042 -0.00140 0.00103
F3 -0.00042 -0.00100 0.00295
F4 0.00367 -0.00276 0.00147
F5 -0.00008 0.00117 0.00096
F6 0.00062 -0.00225 0.00061
F7 -0.00400 -0.00112 0.00195
F8 0.00803 -0.00904 0.01751
F9 -0.00003 -0.00454 -0.00767
F10 -0.00093 -0.00803 0.01026
F11 -0.00312 -0.00502 0.00207
F12 0.00145 0.00077 -0.00028
F13 0.00314 0.00103 -0.00342
F14 0.00133 -0.00351 -0.00176
F15 -0.00599 -0.00663 0.01128
F16 -0.00025 -0.00108 -0.00024
F17 -0.00887 -0.00190 0.01363
F18 -0.00059 0.00351 -0.00160
F19 -0.00044 0.00229 0.00151
F20 0.00126 -0.00068 0.00156
F21 -0.00159 0.00192 0.00107
F22 -0.00031 -0.00117 0.00153
F23 -0.00062 -0.00028 0.00229
F24 0.00295 0.00217 -0.00137
F25 0.00010 -0.00416 0.00297
F26 -0.00019 0.00114 -0.00190
F27 0.00047 0.01009 0.00939
F28 -0.00071 -0.00220 -0.00321
F29 -0.00383 0.00373 -0.00183
F30 -0.00261 -0.00921 -0.00259
F31 0.00153 0.00492 -0.00031
F32 0.00023 -0.00112 -0.00245

Hg6 moved by -0.00260 -0.00472 -0.01400
K1 -0.00023 -0.00007 -0.00057
K2 -0.00032 -0.00004 -0.00162
K3 0.00208 -0.00221 -0.00341
K4 -0.00080 0.00308 -0.00062
K5 -0.00082 -0.00240 0.00103
K6 -0.00456 -0.00663 -0.00317
Rb1 0.00653 0.00066 -0.00291
Rb2 0.00018 0.00111 -0.00152
Rb3 0.00237 0.00340 -0.00852
Rb4 0.00252 0.00181 -0.00348
Rb5 -0.00190 -0.00088 -0.00151
Rb6 0.00030 -0.00028 -0.00084
Tl1 -0.00153 -0.00301 -0.00540
Tl2 0.00310 -0.00332 -0.00141
Tl3 0.00180 0.01596 -0.01460
Tl4 -0.01526 0.00695 0.00535
Tl5 0.00373 -0.01239 -0.00526
Tl6 -0.00383 0.00967 0.00561
Hg1 0.00626 -0.00232 0.00732
Hg2 -0.00048 -0.00005 0.00010
Hg3 0.00390 -0.00101 0.00715
Hg4 -0.00255 0.00096 0.00139
Hg5 -0.00648 -0.00677 0.00173
Hg6 0.00864 -0.01553 0.07465
Hg7 0.00048 0.00026 0.00236
Au1 -0.00074 0.00067 -0.00104
Au2 0.01001 0.00071 -0.00491
Au3 0.00221 0.00974 -0.00648
Au4 0.00097 -0.00026 0.00073
Au5 -0.01327 0.00831 -0.00926
Au6 -0.00022 0.00249 0.00177
Au7 0.00040 -0.00049 0.00029
F1 0.00180 0.00560 -0.00256
F2 0.00029 0.00129 0.00056
F3 -0.00020 -0.00222 0.00532
F4 0.00397 -0.00348 0.00220
F5 0.00047 -0.00075 -0.00070
F6 -0.00018 0.00174 0.00090
F7 -0.00385 -0.00156 0.00171
F8 -0.00707 0.00867 -0.01519
F9 0.00256 -0.00465 -0.00560
F10 0.00075 0.00682 -0.01003
F11 -0.00449 -0.00208 0.00045
F12 0.00142 0.00114 0.00168
F13 0.00329 0.00117 -0.00397
F14 0.00033 -0.00419 -0.00075
F15 -0.00637 -0.00730 0.01220
F16 -0.00079 -0.00178 -0.00131
F17 0.00697 0.00312 -0.01235
F18 -0.00087 0.00334 -0.00135
F19 0.00050 -0.00132 0.00063
F20 0.00075 0.00091 0.00121
F21 -0.00176 0.00237 0.00240
F22 -0.00040 -0.00086 0.00251
F23 -0.00061 -0.00011 0.00162
F24 0.00276 0.00249 -0.00009
F25 0.00272 -0.00200 -0.00031
F26 0.00042 -0.00138 0.00065
F27 -0.00024 -0.01077 -0.00870
F28 -0.00036 -0.00143 -0.00141
F29 -0.00404 0.00395 -0.00072
F30 -0.00186 -0.01110 -0.00056
F31 0.00171 0.00510 0.00109
F32 -0.00013 0.00117 -0.00246

Hg7 moved by 0.01500 -0.00001 -0.00002
K1 -0.00015 0.00055 -0.00012
K2 -0.00026 -0.00036 -0.00153
K3 -0.00184 -0.00353 -0.00046
K4 0.00045 0.00115 -0.00055
K5 -0.00081 -0.00234 0.00150
K6 -0.00698 -0.00458 0.00024
Rb1 0.00644 0.00027 -0.00239
Rb2 0.00038 0.00151 -0.00051
Rb3 0.00007 -0.00031 0.00022
Rb4 0.00326 0.00109 -0.00404
Rb5 0.00487 0.00165 -0.00191
Rb6 0.00015 -0.00043 0.00002
Tl1 -0.00114 -0.00358 -0.00418
Tl2 0.00199 -0.00268 0.00119
Tl3 0.00198 0.01461 -0.01304
Tl4 0.00102 0.00954 0.00457
Tl5 -0.00017 -0.00084 -0.00271
Tl6 -0.00352 0.00847 0.00956
Hg1 -0.00454 -0.00051 -0.00025
Hg2 0.00067 -0.00048 -0.00191
Hg3 0.00429 -0.01443 0.00772
Hg4 0.00695 0.00127 0.00773
Hg5 0.00021 -0.00069 -0.00093
Hg6 -0.00037 0.00033 -0.00025
Hg7 -0.10109 0.03606 -0.01024
Au1 0.01308 0.00527 -0.00350
Au2 -0.00082 -0.00149 0.00147
Au3 -0.00200 0.01076 -0.00398
Au4 0.01375 -0.01972 0.01850
Au5 0.00241 0.00167 -0.00025
Au6 0.00323 0.00061 0.00012
Au7 0.00492 0.00352 -0.02340
F1 0.00275 0.00703 -0.00318
F2 -0.00017 0.00006 0.00021
F3 -0.00037 -0.00170 0.00426
F4 0.00385 -0.00313 0.00181
F5 0.00111 -0.00032 -0.00073
F6 0.00012 -0.00048 0.00134
F7 -0.00395 -0.00132 0.00164
F8 0.00109 -0.00052 0.00117
F9 0.00000 -0.00359 -0.00616
F10 0.00023 -0.00086 0.00060
F11 0.00461 0.00903 -0.00248
F12 0.00179 0.00095 0.00063
F13 0.00055 -0.00077 -0.00355
F14 0.00034 -0.00350 -0.00111
F15 -0.00626 -0.00679 0.01189
F16 -0.00056 -0.00141 -0.00088
F17 -0.00120 0.00044 0.00036
F18 0.01499 0.00539 -0.02761
F19 -0.00016 0.00051 0.00116
F20 0.00115 0.00036 0.00154
F21 -0.00146 0.00298 -0.00006
F22 0.00008 -0.00182 0.00262
F23 -0.00062 0.00016 0.00185
F24 0.00285 0.00234 -0.00071
F25 0.00014 -0.00317 0.00128
F26 0.00015 -0.00018 -0.00065
F27 0.00003 -0.00056 0.00088
F28 -0.00045 -0.00191 -0.00245
F29 -0.00398 0.00409 -0.00140
F30 -0.00228 -0.00972 -0.00174
F31 0.00140 0.00479 0.00019
F32 0.03783 -0.03870 0.04259

Hg7 moved by -0.01500 0.00001 0.00002
K1 -0.00016 0.00060 -0.00006
K2 -0.00025 -0.00020 -0.00199
K3 0.00421 0.00193 -0.00027
K4 0.00046 0.00068 -0.00100
K5 -0.00087 -0.00206 0.00150
K6 -0.00200 -0.00857 -0.00563
Rb1 0.00663 0.00077 -0.00220
Rb2 0.00007 0.00126 -0.00060
Rb3 -0.00002 -0.00057 0.00029
Rb4 0.00157 0.00222 -0.00168
Rb5 -0.00843 -0.00248 -0.00017
Rb6 0.00026 -0.00063 0.00001
Tl1 -0.00170 -0.00254 -0.00437
Tl2 0.00430 -0.00278 -0.00020
Tl3 0.00160 0.01440 -0.01291
Tl4 -0.00377 0.00808 0.00638
Tl5 0.00002 0.00002 -0.00119
Tl6 -0.00311 0.00685 0.00823
Hg1 0.00647 0.00212 -0.00347
Hg2 0.00004 -0.00067 -0.00079
Hg3 0.00145 0.01018 0.00942
Hg4 -0.01065 0.00106 -0.00583
Hg5 0.00055 -0.00318 -0.00051
Hg6 -0.00138 0.00065 -0.00018
Hg7 0.10143 -0.03265 0.01249
Au1 -0.01345 -0.00508 0.00222
Au2 0.00038 0.00028 0.00071
Au3 0.00009 -0.01182 -0.00137
Au4 -0.01374 0.02129 -0.01855
Au5 -0.00008 -0.00033 -0.00059
Au6 -0.00143 0.00140 0.00058
Au7 -0.00346 -0.00233 0.02343
F1 -0.00057 0.00440 -0.00414
F2 0.00002 -0.00015 0.00139
F3 -0.00025 -0.00152 0.00400
F4 0.00380 -0.00311 0.00186
F5 -0.00073 0.00072 0.00099
F6 0.00033 -0.00006 0.00017
F7 -0.00390 -0.00136 0.00201
F8 -0.00005 -0.00022 0.00102
F9 0.00257 -0.00559 -0.00712
F10 0.00000 -0.00023 0.00050
F11 -0.01237 -0.01682 0.00486
F12 0.00107 0.00096 0.00078
F13 0.00589 0.00297 -0.00380
F14 0.00133 -0.00421 -0.00140
F15 -0.00611 -0.00715 0.01159
F16 -0.00048 -0.00145 -0.00064
F17 -0.00096 0.00073 0.00084
F18 -0.01689 0.00178 0.02598
F19 0.00022 0.00047 0.00098
F20 0.00086 -0.00014 0.00124
F21 -0.00188 0.00132 0.00353
F22 -0.00078 -0.00021 0.00142
F23 -0.00061 -0.00057 0.00208
F24 0.00286 0.00232 -0.00076
F25 0.00270 -0.00296 0.00135
F26 0.00008 -0.00005 -0.00058
F27 0.00002 -0.00101 -0.00059
F28 -0.00063 -0.00172 -0.00217
F29 -0.00389 0.00358 -0.00115
F30 -0.00218 -0.01061 -0.00139
F31 0.00185 0.00524 0.00059
F32 -0.03633 0.03679 -0.04510

Hg7 moved by 0.00117 0.01495 -0.00002
K1 -0.00027 0.00061 -0.00059
K2 -0.00021 -0.00036 -0.00179
K3 -0.00004 0.00784 -0.00461
K4 0.00067 0.00134 -0.00040
K5 -0.00084 -0.00200 0.00117
K6 -0.00370 -0.00976 -0.00287
Rb1 0.00655 0.00117 -0.00209
Rb2 0.00018 0.00120 -0.00102
Rb3 -0.00011 -0.00036 0.00014
Rb4 0.00216 0.00120 -0.00211
Rb5 -0.00164 -0.00140 -0.00366
Rb6 0.00025 -0.00071 -0.00021
Tl1 -0.00145 -0.00140 -0.00457
Tl2 0.00341 -0.00235 -0.00216
Tl3 0.00171 0.01421 -0.01306
Tl4 -0.00180 0.01380 0.00741
Tl5 0.00124 0.00086 -0.00307
Tl6 -0.00205 0.00978 0.01179
Hg1 -0.00595 0.00623 0.01079
Hg2 -0.00041 -0.00101 -0.00005
Hg3 -0.00381 0.00840 0.01566
Hg4 0.00339 -0.00575 0.00630
Hg5 0.00055 -0.00126 -0.00154
Hg6 -0.00098 0.00208 0.00029
Hg7 0.02691 -0.13093 0.06304
Au1 0.00305 -0.00331 0.00075
Au2 -0.00116 0.00204 0.00042
Au3 0.01355 0.03266 -0.00616
Au4 -0.02478 0.02363 -0.02524
Au5 0.00102 0.00191 -0.00009
Au6 0.00286 0.00110 -0.00053
Au7 0.00625 -0.00637 -0.01160
F1 0.00069 0.00535 -0.00511
F2 0.00009 -0.00067 0.00193
F3 -0.00030 -0.00141 0.00421
F4 0.00384 -0.00313 0.00186
F5 -0.00008 0.00089 -0.00021
F6 0.00023 -0.00014 0.00047
F7 -0.00405 -0.00143 0.00104
F8 0.00086 -0.00293 0.00096
F9 0.00232 -0.00673 -0.00748
F10 -0.00073 -0.00016 0.00090
F11 0.01083 0.02649 -0.00679
F12 0.00114 0.00017 0.00246
F13 0.00376 0.00349 -0.00396
F14 0.00127 -0.00502 -0.00268
F15 -0.00620 -0.00713 0.01171
F16 -0.00032 -0.00138 -0.00043
F17 -0.00155 -0.00016 0.00055
F18 -0.00272 0.00499 0.00331
F19 -0.00046 0.00114 0.00145
F20 0.00121 0.00016 0.00199
F21 -0.00178 0.00156 0.00359
F22 -0.00046 -0.00021 0.00251
F23 -0.00068 -0.00068 0.00220
F24 0.00264 0.00207 -0.00025
F25 0.00085 -0.00353 0.00068
F26 0.00014 -0.00009 -0.00058
F27 0.00173 -0.00368 -0.00183
F28 -0.00052 -0.00164 -0.00169
F29 -0.00374 0.00331 -0.00085
F30 -0.00200 -0.01287 -0.00171
F31 0.00174 0.00542 0.00057
F32 -0.03234 0.03485 -0.03912

Hg7 moved by -0.00117 -0.01495 0.00002
K1 -0.00005 0.00055 0.00041
K2 -0.00030 -0.00020 -0.00174
K3 0.00246 -0.00956 0.00398
K4 0.00023 0.00048 -0.00115
K5 -0.00085 -0.00240 0.00183
K6 -0.00528 -0.00341 -0.00256
Rb1 0.00651 -0.00014 -0.00250
Rb2 0.00026 0.00158 -0.00010
Rb3 0.00016 -0.00052 0.00035
Rb4 0.00268 0.00209 -0.00362
Rb5 -0.00193 0.00063 0.00157
Rb6 0.00016 -0.00036 0.00023
Tl1 -0.00139 -0.00472 -0.00397
Tl2 0.00288 -0.00309 0.00316
Tl3 0.00187 0.01480 -0.01290
Tl4 -0.00095 0.00382 0.00355
Tl5 -0.00139 -0.00168 -0.00083
Tl6 -0.00454 0.00553 0.00603
Hg1 0.00804 -0.00470 -0.01476
Hg2 0.00112 -0.00015 -0.00267
Hg3 0.00933 -0.01259 0.00167
Hg4 -0.00703 0.00828 -0.00425
Hg5 0.00017 -0.00262 0.00007
Hg6 -0.00077 -0.00114 -0.00072
Hg7 -0.02575 0.13273 -0.05768
Au1 -0.00380 0.00327 -0.00196
Au2 0.00070 -0.00324 0.00174
Au3 -0.01439 -0.03177 0.00045
Au4 0.02388 -0.02202 0.02472
Au5 0.00131 -0.00055 -0.00074
Au6 -0.00105 0.00089 0.00125
Au7 -0.00458 0.00738 0.01212
F1 0.00150 0.00610 -0.00221
F2 -0.00024 0.00060 -0.00035
F3 -0.00033 -0.00181 0.00406
F4 0.00380 -0.00310 0.00181
F5 0.00048 -0.00051 0.00046
F6 0.00022 -0.00040 0.00104
F7 -0.00381 -0.00124 0.00261
F8 0.00020 0.00221 0.00125
F9 0.00024 -0.00247 -0.00581
F10 0.00097 -0.00092 0.00021
F11 -0.02001 -0.03589 0.00893
F12 0.00172 0.00174 -0.00107
F13 0.00267 -0.00126 -0.00344
F14 0.00043 -0.00271 0.00013
F15 -0.00617 -0.00680 0.01177
F16 -0.00071 -0.00148 -0.00109
F17 -0.00063 0.00135 0.00067
F18 0.00133 0.00184 -0.00644
F19 0.00052 -0.00016 0.00070
F20 0.00081 0.00006 0.00078
F21 -0.00157 0.00272 -0.00012
F22 -0.00024 -0.00184 0.00154
F23 -0.00056 0.00028 0.00174
F24 0.00307 0.00258 -0.00122
F25 0.00200 -0.00264 0.00195
F26 0.00009 -0.00014 -0.00065
F27 -0.00172 0.00212 0.00213
F28 -0.00056 -0.00199 -0.00293
F29 -0.00413 0.00436 -0.00170
F30 -0.00247 -0.00744 -0.00142
F31 0.00150 0.00461 0.00022
F32 0.03388 -0.03495 0.03546

Hg7 moved by 0.00260 0.00472 0.01400
K1 -0.00033 0.00033 0.00098
K2 -0.00025 -0.00009 -0.00076
K3 -0.00005 -0.00478 -0.00277
K4 0.00065 0.00129 -0.00009
K5 -0.00080 -0.00226 0.00245
K6 -0.00105 -0.00440 0.00723
Rb1 0.00670 0.00067 -0.00213
Rb2 0.00033 0.00102 0.00076
Rb3 -0.00005 -0.00054 0.00110
Rb4 0.00119 0.00377 -0.00079
Rb5 -0.00212 -0.00392 -0.00126
Rb6 0.00016 -0.00025 0.00117
Tl1 -0.00173 -0.00425 -0.00463
Tl2 0.00284 -0.00579 0.00364
Tl3 0.00174 0.01594 -0.01037
Tl4 -0.00032 0.01003 0.00295
Tl5 0.00072 -0.00010 0.00029
Tl6 -0.00205 0.01192 0.00489
Hg1 -0.00411 0.01165 0.00554
Hg2 -0.00113 -0.00058 0.00223
Hg3 -0.00170 0.01468 0.00546
Hg4 0.00760 0.00072 0.00648
Hg5 0.00047 -0.00288 -0.00024
Hg6 -0.00167 0.00013 0.00026
Hg7 -0.01703 0.02228 -0.16426
Au1 0.00292 0.00229 -0.00815
Au2 -0.00014 -0.00022 0.00001
Au3 -0.00062 0.00121 -0.00615
Au4 0.01472 -0.01972 0.01666
Au5 0.00138 0.00130 -0.00014
Au6 0.00122 0.00092 0.00024
Au7 -0.01756 -0.00614 0.04563
F1 -0.00112 0.00130 -0.00245
F2 -0.00006 0.00017 0.00023
F3 -0.00030 -0.00176 0.00316
F4 0.00381 -0.00339 0.00121
F5 -0.00028 0.00019 -0.00074
F6 0.00049 0.00073 -0.00182
F7 -0.00384 -0.00247 0.00355
F8 0.00048 -0.00277 0.00092
F9 0.00049 -0.00240 -0.00429
F10 -0.00076 0.00025 0.00050
F11 0.00400 0.01096 0.00128
F12 0.00164 0.00238 0.00041
F13 0.00356 -0.00414 -0.00027
F14 0.00235 -0.00374 0.00017
F15 -0.00592 -0.00740 0.01102
F16 -0.00076 -0.00180 -0.00211
F17 -0.00116 0.00044 0.00049
F18 -0.02417 0.00162 0.04727
F19 0.00017 0.00041 0.00038
F20 0.00052 0.00001 0.00059
F21 -0.00155 0.00429 -0.00022
F22 -0.00012 0.00046 -0.00021
F23 -0.00047 -0.00076 0.00124
F24 0.00332 0.00288 -0.00161
F25 0.00110 -0.00404 0.00165
F26 0.00017 -0.00014 -0.00174
F27 0.00086 -0.00165 0.00163
F28 -0.00068 -0.00179 -0.00370
F29 -0.00430 0.00452 -0.00188
F30 -0.00255 -0.00769 -0.00011
F31 0.00102 0.00385 -0.00162
F32 0.03411 -0.03268 0.04083

Hg7 moved by -0.00260 -0.00472 -0.01400
K1 0.00002 0.00083 -0.00115
K2 -0.00026 -0.00046 -0.00276
K3 0.00244 0.00318 0.00204
K4 0.00026 0.00053 -0.00146
K5 -0.00089 -0.00214 0.00055
K6 -0.00785 -0.00875 -0.01245
Rb1 0.00637 0.00038 -0.00246
Rb2 0.00012 0.00175 -0.00187
Rb3 0.00010 -0.00034 -0.00059
Rb4 0.00364 -0.00044 -0.00492
Rb5 -0.00145 0.00309 -0.00087
Rb6 0.00024 -0.00081 -0.00114
Tl1 -0.00112 -0.00187 -0.00393
Tl2 0.00345 0.00030 -0.00265
Tl3 0.00184 0.01309 -0.01558
Tl4 -0.00243 0.00760 0.00802
Tl5 -0.00087 -0.00072 -0.00418
Tl6 -0.00455 0.00341 0.01286
Hg1 0.00616 -0.01042 -0.00948
Hg2 0.00186 -0.00059 -0.00499
Hg3 0.00733 -0.01886 0.01158
Hg4 -0.01142 0.00170 -0.00449
Hg5 0.00027 -0.00101 -0.00121
Hg6 -0.00007 0.00082 -0.00068
Hg7 0.01811 -0.01909 0.16855
Au1 -0.00379 -0.00228 0.00686
Au2 -0.00031 -0.00100 0.00216
Au3 -0.00121 -0.00260 0.00078
Au4 -0.01498 0.02126 -0.01615
Au5 0.00095 0.00004 -0.00070
Au6 0.00059 0.00109 0.00049
Au7 0.02059 0.00787 -0.04773
F1 0.00329 0.01008 -0.00484
F2 -0.00010 -0.00024 0.00134
F3 -0.00032 -0.00145 0.00510
F4 0.00384 -0.00285 0.00246
F5 0.00069 0.00019 0.00098
F6 -0.00005 -0.00127 0.00334
F7 -0.00402 -0.00022 0.00012
F8 0.00058 0.00206 0.00127
F9 0.00208 -0.00679 -0.00899
F10 0.00101 -0.00133 0.00059
F11 -0.01197 -0.01871 0.00133
F12 0.00123 -0.00047 0.00101
F13 0.00286 0.00633 -0.00708
F14 -0.00067 -0.00397 -0.00269
F15 -0.00645 -0.00654 0.01246
F16 -0.00028 -0.00106 0.00059
F17 -0.00102 0.00075 0.00072
F18 0.02061 0.00567 -0.04781
F19 -0.00010 0.00057 0.00176
F20 0.00150 0.00021 0.00218
F21 -0.00181 0.00002 0.00370
F22 -0.00058 -0.00247 0.00423
F23 -0.00077 0.00034 0.00269
F24 0.00239 0.00178 0.00015
F25 0.00173 -0.00211 0.00096
F26 0.00006 -0.00009 0.00050
F27 -0.00084 0.00008 -0.00137
F28 -0.00040 -0.00183 -0.00092
F29 -0.00357 0.00315 -0.00067
F30 -0.00192 -0.01263 -0.00301
F31 0.00221 0.00617 0.00239
F32 -0.03240 0.03109 -0.04491

Au1 moved by 0.01500 -0.00001 -0.00002
K1 -0.00019 0.00064 -0.00037
K2 -0.00037 -0.00041 -0.00212
K3 0.00137 -0.00019 -0.00042
K4 0.00035 0.00074 -0.00075
K5 -0.00082 -0.00221 0.00118
K6 -0.00398 -0.00679 -0.00377
Rb1 0.00657 0.00055 -0.00249
Rb2 0.00020 0.00141 -0.00079
Rb3 0.00000 -0.00037 0.00023
Rb4 0.00238 0.00173 -0.00276
Rb5 -0.00286 -0.00178 -0.00023
Rb6 0.00020 -0.00053 -0.00016
Tl1 -0.00150 -0.00305 -0.00441
Tl2 0.00327 -0.00266 -0.00020
Tl3 0.00180 0.01432 -0.01364
Tl4 -0.00191 0.00942 0.00592
Tl5 0.00125 -0.00008 -0.00098
Tl6 -0.00377 0.00551 0.00678
Hg1 0.00177 0.00105 -0.00067
Hg2 0.00109 -0.00082 -0.00103
Hg3 0.00487 0.00030 0.01144
Hg4 0.01210 -0.02476 -0.02744
Hg5 0.00164 -0.00107 0.00000
Hg6 -0.00031 0.00020 0.00016
Hg7 0.01355 0.00350 0.00261
Au1 -0.04403 0.02717 0.04025
Au2 -0.00152 0.00096 -0.00040
Au3 0.01750 -0.01846 -0.00194
Au4 0.01076 0.00470 -0.00337
Au5 -0.00216 0.00276 0.00039
Au6 -0.00471 0.00419 -0.00288
Au7 -0.00378 0.00193 0.00098
F1 0.00026 0.00575 -0.00402
F2 -0.00015 -0.00046 0.00130
F3 -0.00031 -0.00160 0.00427
F4 0.00385 -0.00309 0.00206
F5 -0.00294 0.00254 0.00370
F6 0.00006 -0.00049 0.00112
F7 -0.00395 -0.00135 0.00204
F8 0.00039 -0.00028 0.00111
F9 0.00158 -0.00491 -0.00690
F10 0.00111 -0.00074 0.00005
F11 -0.00351 -0.00515 0.00100
F12 0.00141 0.00093 0.00091
F13 0.00560 0.00139 -0.01560
F14 0.00096 -0.00374 -0.00107
F15 -0.00625 -0.00698 0.01197
F16 -0.00044 -0.00129 -0.00027
F17 -0.00059 0.00056 0.00021
F18 -0.00181 0.00307 0.00064
F19 0.00028 0.00028 0.00085
F20 0.00152 0.00011 0.00201
F21 -0.00175 0.00200 0.00214
F22 -0.00039 -0.00100 0.00215
F23 -0.00068 -0.00005 0.00199
F24 0.00281 0.00230 -0.00048
F25 0.00125 -0.00479 0.00076
F26 0.00009 -0.00006 -0.00043
F27 0.00008 -0.00106 -0.00017
F28 -0.00053 -0.00179 -0.00203
F29 -0.00393 0.00379 -0.00103
F30 -0.00222 -0.01007 -0.00135
F31 0.00167 0.00509 0.00066
F32 -0.00221 0.00324 -0.00669

Au1 moved by -0.01500 0.00001 0.00002
K1 -0.00013 0.00051 0.00017
K2 -0.00013 -0.00015 -0.00140
K3 0.00102 -0.00146 -0.00029
K4 0.00057 0.00110 -0.00079
K5 -0.00087 -0.00220 0.00181
K6 -0.00494 -0.00634 -0.00159
Rb1 0.00650 0.00049 -0.00210
Rb2 0.00025 0.00137 -0.00033
Rb3 0.00004 -0.00050 0.00026
Rb4 0.00244 0.00159 -0.00296
Rb5 -0.00071 0.00098 -0.00187
Rb6 0.00021 -0.00052 0.00018
Tl1 -0.00135 -0.00308 -0.00415
Tl2 0.00301 -0.00281 0.00119
Tl3 0.00177 0.01470 -0.01233
Tl4 -0.00083 0.00821 0.00505
Tl5 -0.00143 -0.00077 -0.00292
Tl6 -0.00276 0.00969 0.01099
Hg1 0.00019 0.00049 -0.00313
Hg2 -0.00040 -0.00034 -0.00168
Hg3 0.00082 -0.00447 0.00581
Hg4 -0.01558 0.02658 0.02873
Hg5 -0.00086 -0.00281 -0.00144
Hg6 -0.00145 0.00078 -0.00058
Hg7 -0.01299 -0.00129 0.00193
Au1 0.04368 -0.02749 -0.04011
Au2 0.00111 -0.00216 0.00257
Au3 -0.02034 0.01845 -0.00357
Au4 -0.01018 -0.00378 0.00363
Au5 0.00447 -0.00148 -0.00122
Au6 0.00653 -0.00219 0.00368
Au7 0.00562 -0.00092 -0.00059
F1 0.00190 0.00568 -0.00333
F2 0.00000 0.00035 0.00034
F3 -0.00031 -0.00162 0.00400
F4 0.00380 -0.00315 0.00162
F5 0.00337 -0.00222 -0.00356
F6 0.00039 -0.00006 0.00042
F7 -0.00391 -0.00132 0.00162
F8 0.00065 -0.00047 0.00108
F9 0.00098 -0.00427 -0.00638
F10 -0.00088 -0.00036 0.00104
F11 -0.00407 -0.00192 0.00153
F12 0.00145 0.00098 0.00050
F13 0.00106 0.00084 0.00802
F14 0.00072 -0.00395 -0.00143
F15 -0.00612 -0.00695 0.01152
F16 -0.00060 -0.00157 -0.00127
F17 -0.00157 0.00059 0.00098
F18 0.00037 0.00374 -0.00357
F19 -0.00022 0.00070 0.00130
F20 0.00050 0.00012 0.00077
F21 -0.00160 0.00229 0.00133
F22 -0.00031 -0.00103 0.00188
F23 -0.00055 -0.00033 0.00194
F24 0.00290 0.00236 -0.00098
F25 0.00158 -0.00131 0.00186
F26 0.00014 -0.00017 -0.00080
F27 -0.00006 -0.00049 0.00045
F28 -0.00055 -0.00184 -0.00259
F29 -0.00395 0.00389 -0.00152
F30 -0.00225 -0.01024 -0.00178
F31 0.00157 0.00493 0.00013
F32 0.00232 -0.00335 0.00192

Au1 moved by 0.00117 0.01495 -0.00002
K1 -0.00029 0.00068 0.00008
K2 -0.00028 -0.00025 -0.00143
K3 0.00145 0.00024 -0.00047
K4 0.00060 0.00104 -0.00096
K5 -0.00080 -0.00201 0.00165
K6 -0.00436 -0.00754 -0.00336
Rb1 0.00649 0.00073 -0.00197
Rb2 0.00025 0.00129 -0.00047
Rb3 0.00006 -0.00074 0.00020
Rb4 0.00261 0.00128 -0.00238
Rb5 -0.00392 0.00277 -0.00512
Rb6 0.00021 -0.00069 0.00012
Tl1 -0.00131 -0.00228 -0.00408
Tl2 0.00319 -0.00236 0.00033
Tl3 0.00171 0.01422 -0.01254
Tl4 -0.00227 0.00852 0.00650
Tl5 0.00132 0.00115 -0.00243
Tl6 -0.00643 0.01217 0.01483
Hg1 0.00033 0.00115 -0.00153
Hg2 0.00106 -0.00035 -0.00150
Hg3 0.00735 -0.00153 0.01055
Hg4 -0.01921 0.02630 0.03485
Hg5 0.00081 -0.00072 -0.00238
Hg6 -0.00086 0.00153 -0.00123
Hg7 0.00661 -0.00224 0.00498
Au1 0.02321 -0.06699 -0.02473
Au2 0.00087 -0.00134 0.00114
Au3 -0.02180 0.01223 -0.00422
Au4 0.00579 -0.00428 -0.00154
Au5 0.00565 0.02178 -0.00076
Au6 -0.00162 0.00109 -0.01290
Au7 0.00041 -0.00036 0.00018
F1 0.00117 0.00599 -0.00401
F2 -0.00023 0.00047 -0.00001
F3 -0.00035 -0.00144 0.00402
F4 0.00386 -0.00311 0.00165
F5 0.00392 -0.00457 -0.00601
F6 0.00019 0.00009 -0.00036
F7 -0.00386 -0.00132 0.00147
F8 0.00056 -0.00028 0.00128
F9 0.00132 -0.00516 -0.00662
F10 -0.00006 0.00015 0.00111
F11 -0.00534 -0.00335 0.00012
F12 0.00144 0.00056 0.00091
F13 0.00434 0.00291 0.01121
F14 0.00067 -0.00455 -0.00236
F15 -0.00616 -0.00698 0.01155
F16 -0.00031 -0.00145 -0.00043
F17 -0.00143 0.00080 0.00091
F18 -0.00118 0.00465 -0.00166
F19 -0.00025 0.00064 0.00117
F20 0.00139 0.00002 0.00171
F21 -0.00173 0.00182 0.00216
F22 -0.00031 -0.00082 0.00217
F23 -0.00070 -0.00091 0.00184
F24 0.00282 0.00220 -0.00086
F25 0.00260 0.00134 0.00199
F26 0.00018 -0.00004 -0.00079
F27 -0.00002 -0.00086 -0.00011
F28 -0.00054 -0.00181 -0.00239
F29 -0.00385 0.00361 -0.00136
F30 -0.00214 -0.01105 -0.00196
F31 0.00168 0.00520 0.00028
F32 -0.00448 0.00273 -0.00598

Au1 moved by -0.00117 -0.01495 0.00002
K1 -0.00002 0.00046 -0.00027
K2 -0.00024 -0.00031 -0.00209
K3 0.00092 -0.00189 -0.00024
K4 0.00031 0.00080 -0.00059
K5 -0.00089 -0.00240 0.00135
K6 -0.00457 -0.00558 -0.00201
Rb1 0.00657 0.00030 -0.00261
Rb2 0.00020 0.00149 -0.00064
Rb3 -0.00001 -0.00013 0.00029
Rb4 0.00221 0.00202 -0.00335
Rb5 0.00042 -0.00359 0.00311
Rb6 0.00020 -0.00037 -0.00009
Tl1 -0.00153 -0.00384 -0.00446
Tl2 0.00309 -0.00310 0.00067
Tl3 0.00187 0.01479 -0.01341
Tl4 -0.00052 0.00913 0.00443
Tl5 -0.00147 -0.00201 -0.00146
Tl6 -0.00019 0.00302 0.00307
Hg1 0.00165 0.00042 -0.00227
Hg2 -0.00035 -0.00081 -0.00119
Hg3 -0.00155 -0.00279 0.00667
Hg4 0.01636 -0.02445 -0.03409
Hg5 -0.00002 -0.00315 0.00092
Hg6 -0.00092 -0.00054 0.00079
Hg7 -0.00578 0.00477 -0.00054
Au1 -0.02416 0.06611 0.02528
Au2 -0.00130 0.00014 0.00102
Au3 0.01904 -0.01301 -0.00116
Au4 -0.00554 0.00489 0.00215
Au5 -0.00307 -0.01893 -0.00017
Au6 0.00335 0.00096 0.01322
Au7 0.00131 0.00141 0.00028
F1 0.00101 0.00544 -0.00332
F2 0.00008 -0.00058 0.00163
F3 -0.00027 -0.00178 0.00425
F4 0.00379 -0.00313 0.00203
F5 -0.00349 0.00498 0.00623
F6 0.00026 -0.00063 0.00188
F7 -0.00400 -0.00133 0.00218
F8 0.00048 -0.00048 0.00091
F9 0.00124 -0.00402 -0.00666
F10 0.00031 -0.00124 -0.00002
F11 -0.00225 -0.00377 0.00242
F12 0.00142 0.00135 0.00050
F13 0.00205 -0.00091 -0.01859
F14 0.00099 -0.00315 -0.00018
F15 -0.00621 -0.00694 0.01193
F16 -0.00073 -0.00141 -0.00111
F17 -0.00074 0.00035 0.00029
F18 -0.00024 0.00220 -0.00132
F19 0.00031 0.00033 0.00096
F20 0.00064 0.00021 0.00108
F21 -0.00162 0.00247 0.00130
F22 -0.00039 -0.00122 0.00188
F23 -0.00053 0.00052 0.00209
F24 0.00289 0.00246 -0.00060
F25 0.00021 -0.00764 0.00067
F26 0.00005 -0.00020 -0.00044
F27 0.00004 -0.00071 0.00040
F28 -0.00054 -0.00182 -0.00223
F29 -0.00402 0.00407 -0.00119
F30 -0.00232 -0.00929 -0.00119
F31 0.00155 0.00482 0.00052
F32 0.00462 -0.00275 0.00112

Au1 moved by 0.00260 0.00472 0.01400
K1 -0.00014 0.00041 0.00047
K2 -0.00036 -0.00021 -0.00090
K3 0.00127 -0.00144 -0.00112
K4 0.00045 0.00118 -0.00030
K5 -0.00082 -0.00222 0.00197
K6 -0.00733 -0.00763 -0.00053
Rb1 0.00656 0.00087 -0.00237
Rb2 0.00025 0.00094 0.00021
Rb3 0.00007 -0.00042 0.00084
Rb4 0.00411 0.00309 0.00014
Rb5 -0.00033 -0.00733 0.00046
Rb6 0.00019 -0.00043 0.00084
Tl1 -0.00165 -0.00328 -0.00475
Tl2 0.00319 -0.00433 0.00139
Tl3 0.00162 0.01554 -0.01066
Tl4 0.00002 0.00824 0.00455
Tl5 0.00010 -0.00098 0.00002
Tl6 -0.01068 0.02748 0.00863
Hg1 0.00104 0.00136 -0.00203
Hg2 0.00093 -0.00065 0.00000
Hg3 0.00826 0.00327 0.00490
Hg4 -0.03737 0.05212 0.05429
Hg5 0.00046 -0.00222 0.00056
Hg6 -0.00001 -0.00004 0.00006
Hg7 0.00175 0.00195 -0.00433
Au1 0.03710 -0.04303 -0.14066
Au2 0.00007 -0.00139 0.00158
Au3 -0.00118 -0.00177 -0.00605
Au4 -0.00764 -0.00520 0.00056
Au5 0.00178 0.00453 -0.00316
Au6 0.00228 -0.01501 0.02793
Au7 0.00302 0.00234 0.00248
F1 0.00063 0.00376 -0.00128
F2 -0.00017 -0.00004 0.00029
F3 -0.00030 -0.00162 0.00328
F4 0.00390 -0.00338 0.00133
F5 0.00314 -0.00304 -0.00530
F6 0.00026 -0.00009 0.00023
F7 -0.00301 -0.00391 0.00282
F8 0.00063 -0.00100 0.00120
F9 0.00111 -0.00359 -0.00478
F10 0.00065 -0.00041 0.00027
F11 -0.00441 -0.00371 0.00165
F12 0.00128 0.00173 0.00080
F13 0.00082 -0.00388 0.05156
F14 0.00140 -0.00471 0.00030
F15 -0.00600 -0.00751 0.01107
F16 -0.00068 -0.00169 -0.00167
F17 -0.00094 0.00072 -0.00002
F18 -0.00393 0.00222 0.00312
F19 0.00033 -0.00009 0.00023
F20 0.00098 0.00006 0.00098
F21 -0.00136 0.00326 0.00146
F22 -0.00063 0.00016 0.00124
F23 -0.00070 0.00002 0.00138
F24 0.00304 0.00264 -0.00107
F25 0.00207 0.00075 0.00126
F26 0.00024 -0.00013 -0.00148
F27 -0.00022 -0.00062 0.00043
F28 -0.00056 -0.00171 -0.00294
F29 -0.00412 0.00410 -0.00147
F30 -0.00236 -0.00898 -0.00048
F31 0.00159 0.00440 -0.00116
F32 0.00033 0.00053 0.00175

Au1 moved by -0.00260 -0.00472 -0.01400
K1 -0.00018 0.00074 -0.00064
K2 -0.00015 -0.00035 -0.00261
K3 0.00111 -0.00021 0.00040
K4 0.00046 0.00066 -0.00124
K5 -0.00087 -0.00218 0.00104
K6 -0.00166 -0.00553 -0.00480
Rb1 0.00651 0.00018 -0.00222
Rb2 0.00020 0.00183 -0.00131
Rb3 -0.00002 -0.00046 -0.00034
Rb4 0.00074 0.00025 -0.00579
Rb5 -0.00321 0.00641 -0.00255
Rb6 0.00022 -0.00063 -0.00079
Tl1 -0.00120 -0.00285 -0.00380
Tl2 0.00310 -0.00116 -0.00038
Tl3 0.00195 0.01349 -0.01526
Tl4 -0.00275 0.00939 0.00638
Tl5 -0.00026 0.00016 -0.00394
Tl6 0.00391 -0.01184 0.00921
Hg1 0.00093 0.00019 -0.00177
Hg2 -0.00023 -0.00051 -0.00271
Hg3 -0.00247 -0.00746 0.01216
Hg4 0.03594 -0.05205 -0.05491
Hg5 0.00031 -0.00165 -0.00200
Hg6 -0.00171 0.00100 -0.00050
Hg7 -0.00075 0.00051 0.00884
Au1 -0.03945 0.04392 0.13847
Au2 -0.00054 0.00018 0.00061
Au3 -0.00051 0.00037 0.00080
Au4 0.00778 0.00593 0.00014
Au5 0.00053 -0.00309 0.00221
Au6 -0.00042 0.01793 -0.02854
Au7 -0.00150 -0.00136 -0.00222
F1 0.00152 0.00762 -0.00600
F2 0.00001 -0.00005 0.00130
F3 -0.00032 -0.00159 0.00497
F4 0.00374 -0.00286 0.00233
F5 -0.00270 0.00339 0.00555
F6 0.00019 -0.00044 0.00127
F7 -0.00483 0.00119 0.00087
F8 0.00042 0.00022 0.00100
F9 0.00145 -0.00558 -0.00847
F10 -0.00041 -0.00066 0.00084
F11 -0.00321 -0.00336 0.00087
F12 0.00158 0.00019 0.00061
F13 0.00508 0.00653 -0.05396
F14 0.00029 -0.00301 -0.00280
F15 -0.00637 -0.00644 0.01239
F16 -0.00036 -0.00117 0.00012
F17 -0.00124 0.00046 0.00122
F18 0.00246 0.00460 -0.00599
F19 -0.00026 0.00107 0.00191
F20 0.00104 0.00016 0.00180
F21 -0.00198 0.00105 0.00201
F22 -0.00008 -0.00217 0.00279
F23 -0.00052 -0.00043 0.00254
F24 0.00268 0.00202 -0.00040
F25 0.00075 -0.00694 0.00137
F26 -0.00001 -0.00010 0.00023
F27 0.00024 -0.00095 -0.00015
F28 -0.00052 -0.00192 -0.00169
F29 -0.00375 0.00358 -0.00109
F30 -0.00211 -0.01133 -0.00264
F31 0.00165 0.00562 0.00192
F32 -0.00025 -0.00049 -0.00665

Au2 moved by 0.01500 -0.00001 -0.00002
K1 -0.00002 0.00071 0.00011
K2 -0.00019 -0.00030 -0.00176
K3 0.00118 -0.00105 -0.00086
K4 0.00072 0.00092 -0.00019
K5 -0.00090 -0.00216 0.00137
K6 -0.00448 -0.00678 -0.00257
Rb1 0.00650 0.00068 -0.00225
Rb2 0.00021 0.00134 -0.00060
Rb3 -0.00011 -0.00034 0.00011
Rb4 0.00243 0.00159 -0.00276
Rb5 -0.00183 -0.00103 -0.00121
Rb6 0.00022 -0.00061 0.00007
Tl1 -0.00123 -0.00253 -0.00482
Tl2 0.00313 -0.00284 0.00029
Tl3 0.00178 0.01445 -0.01288
Tl4 0.02877 -0.03879 -0.00013
Tl5 -0.00097 0.00023 -0.00214
Tl6 -0.00167 0.00875 0.01061
Hg1 0.00077 -0.00068 -0.00127
Hg2 0.00012 -0.00092 -0.00130
Hg3 -0.00229 0.00394 0.00230
Hg4 -0.00240 -0.00036 0.00115
Hg5 0.00024 -0.00412 0.00576
Hg6 0.06329 0.02345 -0.03129
Hg7 -0.00011 0.00034 0.00275
Au1 -0.00170 0.00118 -0.00046
Au2 -0.17169 0.03327 0.04076
Au3 0.02867 -0.03554 0.00697
Au4 -0.00389 -0.00046 -0.00166
Au5 0.06479 0.01616 -0.01426
Au6 0.00408 0.00273 0.00070
Au7 0.00133 0.00056 0.00034
F1 0.00171 0.00588 -0.00415
F2 -0.00009 0.00114 0.00057
F3 -0.00032 -0.00158 0.00413
F4 0.00382 -0.00312 0.00182
F5 0.00019 0.00067 0.00018
F6 0.00023 -0.00051 0.00103
F7 -0.00397 -0.00143 0.00170
F8 0.00062 0.00364 -0.00194
F9 0.00031 -0.00435 -0.00267
F10 -0.00039 -0.00150 -0.00145
F11 -0.00321 -0.00198 0.00103
F12 0.00150 0.00099 0.00100
F13 0.00306 0.00167 -0.00333
F14 0.00104 -0.00436 -0.00176
F15 -0.00620 -0.00703 0.01175
F16 -0.00046 -0.00140 -0.00071
F17 -0.00727 -0.00373 0.00580
F18 -0.00076 0.00350 -0.00169
F19 -0.00013 0.00071 0.00116
F20 0.00149 -0.00011 0.00130
F21 -0.00168 0.00225 0.00182
F22 -0.00036 -0.00086 0.00202
F23 -0.00079 0.00008 0.00236
F24 0.00282 0.00231 -0.00065
F25 0.00094 0.00011 -0.00142
F26 0.00017 -0.00006 -0.00073
F27 -0.00155 0.00069 -0.00030
F28 -0.00053 -0.00179 -0.00231
F29 -0.00399 0.00380 -0.00119
F30 -0.00235 -0.01097 -0.00176
F31 0.00163 0.00505 0.00033
F32 -0.00020 0.00051 -0.00280

Au2 moved by -0.01500 0.00001 0.00002
K1 -0.00029 0.00044 -0.00029
K2 -0.00033 -0.00025 -0.00176
K3 0.00121 -0.00057 0.00016
K4 0.00018 0.00093 -0.00137
K5 -0.00079 -0.00224 0.00163
K6 -0.00448 -0.00637 -0.00279
Rb1 0.00656 0.00036 -0.00234
Rb2 0.00023 0.00143 -0.00052
Rb3 0.00016 -0.00053 0.00039
Rb4 0.00240 0.00172 -0.00296
Rb5 -0.00172 0.00022 -0.00090
Rb6 0.00019 -0.00045 -0.00004
Tl1 -0.00160 -0.00359 -0.00374
Tl2 0.00316 -0.00263 0.00070
Tl3 0.00180 0.01457 -0.01307
Tl4 -0.03231 0.05835 0.01136
Tl5 0.00083 -0.00109 -0.00175
Tl6 -0.00494 0.00655 0.00721
Hg1 0.00122 0.00227 -0.00250
Hg2 0.00059 -0.00024 -0.00140
Hg3 0.00806 -0.00816 0.01467
Hg4 -0.00131 0.00279 0.00089
Hg5 0.00054 0.00016 -0.00733
Hg6 -0.06082 -0.02150 0.02882
Hg7 0.00108 0.00211 0.00175
Au1 0.00093 -0.00120 -0.00080
Au2 0.17102 -0.03408 -0.03856
Au3 -0.02913 0.03238 -0.01173
Au4 0.00404 0.00131 0.00242
Au5 -0.06686 -0.01636 0.01483
Au6 -0.00228 -0.00079 -0.00001
Au7 0.00040 0.00050 0.00012
F1 0.00048 0.00554 -0.00316
F2 -0.00005 -0.00124 0.00104
F3 -0.00030 -0.00164 0.00414
F4 0.00382 -0.00312 0.00185
F5 0.00020 -0.00027 0.00009
F6 0.00022 -0.00003 0.00049
F7 -0.00389 -0.00125 0.00196
F8 0.00037 -0.00439 0.00413
F9 0.00225 -0.00481 -0.01056
F10 0.00061 0.00043 0.00256
F11 -0.00441 -0.00512 0.00147
F12 0.00137 0.00092 0.00041
F13 0.00336 0.00054 -0.00406
F14 0.00061 -0.00334 -0.00072
F15 -0.00617 -0.00690 0.01173
F16 -0.00058 -0.00146 -0.00083
F17 0.00503 0.00491 -0.00466
F18 -0.00070 0.00335 -0.00126
F19 0.00020 0.00026 0.00098
F20 0.00053 0.00033 0.00148
F21 -0.00167 0.00204 0.00165
F22 -0.00034 -0.00116 0.00202
F23 -0.00044 -0.00048 0.00156
F24 0.00288 0.00235 -0.00081
F25 0.00190 -0.00629 0.00406
F26 0.00006 -0.00017 -0.00050
F27 0.00151 -0.00221 0.00058
F28 -0.00055 -0.00184 -0.00231
F29 -0.00388 0.00387 -0.00136
F30 -0.00212 -0.00936 -0.00137
F31 0.00162 0.00498 0.00046
F32 0.00029 -0.00046 -0.00212

Au2 moved by 0.00117 0.01495 -0.00002
K1 -0.00006 0.00066 0.00036
K2 -0.00024 -0.00014 -0.00169
K3 0.00074 -0.00053 -0.00014
K4 0.00064 0.00085 -0.00125
K5 -0.00086 -0.00216 0.00176
K6 -0.00461 -0.00644 -0.00287
Rb1 0.00652 0.00036 -0.00224
Rb2 0.00023 0.00145 -0.00042
Rb3 0.00000 -0.00059 0.00012
Rb4 0.00254 0.00161 -0.00314
Rb5 -0.00156 0.00049 -0.00095
Rb6 0.00020 -0.00060 0.00009
Tl1 -0.00151 -0.00353 -0.00333
Tl2 0.00313 -0.00240 0.00098
Tl3 0.00176 0.01440 -0.01286
Tl4 -0.04435 0.06634 0.01246
Tl5 -0.00091 -0.00038 -0.00141
Tl6 -0.00337 0.00684 0.00871
Hg1 0.00003 0.00197 -0.00277
Hg2 0.00049 -0.00029 -0.00125
Hg3 0.00644 0.01220 -0.01880
Hg4 -0.00325 0.00298 0.00153
Hg5 0.00271 -0.00566 0.00837
Hg6 0.01483 0.00322 -0.00640
Hg7 -0.00045 0.00385 0.00197
Au1 0.00108 -0.00077 -0.00145
Au2 0.02081 -0.13210 0.02449
Au3 -0.03975 0.02657 -0.01149
Au4 0.00589 0.03053 0.00781
Au5 0.02609 0.00204 -0.00562
Au6 0.00343 0.00219 0.00151
Au7 0.00058 0.00167 0.00073
F1 0.00239 0.00626 -0.00327
F2 -0.00009 0.00111 0.00040
F3 -0.00034 -0.00158 0.00413
F4 0.00382 -0.00308 0.00177
F5 -0.00003 0.00022 0.00049
F6 0.00024 -0.00021 0.00059
F7 -0.00385 -0.00117 0.00182
F8 0.00091 0.00195 -0.00068
F9 0.00238 -0.00582 -0.01295
F10 -0.00001 -0.00056 0.00086
F11 -0.00433 -0.00451 0.00148
F12 0.00130 0.00081 0.00035
F13 0.00257 0.00163 -0.00354
F14 0.00072 -0.00325 -0.00135
F15 -0.00616 -0.00682 0.01165
F16 -0.00048 -0.00149 -0.00077
F17 -0.00189 0.00040 0.00243
F18 -0.00040 0.00149 -0.00088
F19 0.00001 0.00046 0.00113
F20 0.00123 -0.00013 0.00096
F21 -0.00159 0.00194 0.00158
F22 -0.00034 -0.00122 0.00202
F23 -0.00063 -0.00027 0.00193
F24 0.00282 0.00228 -0.00097
F25 0.00093 -0.00856 0.00401
F26 0.00012 -0.00009 -0.00062
F27 0.00806 -0.00068 0.00247
F28 -0.00055 -0.00188 -0.00253
F29 -0.00381 0.00379 -0.00151
F30 -0.00213 -0.01005 -0.00187
F31 0.00164 0.00503 0.00040
F32 0.00027 -0.00061 -0.00234

Au2 moved by -0.00117 -0.01495 0.00002
K1 -0.00026 0.00049 -0.00054
K2 -0.00027 -0.00042 -0.00183
K3 0.00164 -0.00110 -0.00057
K4 0.00025 0.00099 -0.00030
K5 -0.00083 -0.00224 0.00123
K6 -0.00434 -0.00671 -0.00250
Rb1 0.00655 0.00069 -0.00235
Rb2 0.00022 0.00133 -0.00069
Rb3 0.00005 -0.00029 0.00038
Rb4 0.00230 0.00170 -0.00256
Rb5 -0.00199 -0.00131 -0.00116
Rb6 0.00021 -0.00046 -0.00006
Tl1 -0.00133 -0.00258 -0.00523
Tl2 0.00316 -0.00306 0.00001
Tl3 0.00181 0.01462 -0.01309
Tl4 0.03918 -0.04625 -0.00098
Tl5 0.00078 -0.00047 -0.00249
Tl6 -0.00323 0.00849 0.00912
Hg1 0.00194 -0.00039 -0.00099
Hg2 0.00022 -0.00087 -0.00145
Hg3 -0.00091 -0.01700 0.03702
Hg4 -0.00043 -0.00058 0.00052
Hg5 -0.00201 0.00188 -0.00995
Hg6 -0.01648 -0.00256 0.00598
Hg7 0.00141 -0.00143 0.00255
Au1 -0.00183 0.00077 0.00021
Au2 -0.01944 0.13251 -0.02377
Au3 0.03973 -0.02884 0.00665
Au4 -0.00618 -0.03226 -0.00774
Au5 -0.02441 -0.00063 0.00487
Au6 -0.00165 -0.00018 -0.00079
Au7 0.00117 -0.00062 -0.00028
F1 -0.00020 0.00516 -0.00403
F2 -0.00006 -0.00122 0.00120
F3 -0.00028 -0.00163 0.00413
F4 0.00382 -0.00316 0.00190
F5 0.00043 0.00017 -0.00024
F6 0.00021 -0.00033 0.00093
F7 -0.00401 -0.00152 0.00184
F8 0.00015 -0.00275 0.00287
F9 0.00014 -0.00334 -0.00024
F10 0.00025 -0.00050 0.00028
F11 -0.00326 -0.00254 0.00103
F12 0.00157 0.00110 0.00106
F13 0.00385 0.00058 -0.00387
F14 0.00095 -0.00448 -0.00117
F15 -0.00620 -0.00711 0.01183
F16 -0.00056 -0.00137 -0.00076
F17 -0.00022 0.00079 -0.00127
F18 -0.00106 0.00534 -0.00207
F19 0.00006 0.00052 0.00101
F20 0.00079 0.00036 0.00183
F21 -0.00176 0.00235 0.00190
F22 -0.00036 -0.00080 0.00202
F23 -0.00060 -0.00014 0.00199
F24 0.00289 0.00238 -0.00050
F25 0.00188 0.00244 -0.00142
F26 0.00011 -0.00014 -0.00062
F27 -0.00805 -0.00090 -0.00220
F28 -0.00053 -0.00175 -0.00209
F29 -0.00407 0.00389 -0.00104
F30 -0.00233 -0.01029 -0.00126
F31 0.00160 0.00499 0.00038
F32 -0.00018 0.00068 -0.00259

Au2 moved by 0.00260 0.00472 0.01400
K1 0.00003 0.00073 0.00051
K2 -0.00022 -0.00008 -0.00185
K3 0.00108 -0.00083 -0.00011
K4 0.00050 0.00060 -0.00119
K5 -0.00089 -0.00214 0.00160
K6 -0.00438 -0.00649 -0.00249
Rb1 0.00655 0.00046 -0.00230
Rb2 0.00021 0.00136 -0.00046
Rb3 0.00021 -0.00058 0.00004
Rb4 0.00232 0.00179 -0.00256
Rb5 -0.00185 -0.00055 -0.00085
Rb6 0.00020 -0.00065 0.00009
Tl1 -0.00139 -0.00323 -0.00422
Tl2 0.00319 -0.00280 0.00087
Tl3 0.00173 0.01456 -0.01308
Tl4 -0.01718 0.02887 0.00431
Tl5 -0.00093 -0.00086 -0.00184
Tl6 -0.00261 0.00759 0.01046
Hg1 0.00050 0.00166 -0.00224
Hg2 0.00028 -0.00036 -0.00150
Hg3 0.00178 -0.01456 0.02278
Hg4 -0.00234 0.00227 0.00072
Hg5 0.00411 -0.00585 0.01578
Hg6 -0.01028 -0.00176 0.00595
Hg7 0.00045 0.00129 0.00131
Au1 -0.00149 0.00011 -0.00018
Au2 0.01793 -0.01720 -0.03954
Au3 -0.00083 -0.00123 -0.00841
Au4 0.00236 0.01360 -0.00082
Au5 -0.00156 -0.00035 -0.00166
Au6 0.00401 0.00345 0.00060
Au7 0.00123 0.00138 0.00064
F1 0.00080 0.00499 -0.00301
F2 0.00024 0.00233 0.00004
F3 -0.00033 -0.00159 0.00412
F4 0.00383 -0.00313 0.00186
F5 -0.00023 0.00037 0.00064
F6 0.00016 -0.00023 0.00081
F7 -0.00386 -0.00144 0.00276
F8 0.00039 -0.00184 0.00170
F9 0.00094 -0.00421 -0.00711
F10 -0.00166 0.00013 0.00574
F11 -0.00446 -0.00395 0.00129
F12 0.00140 0.00096 0.00054
F13 0.00363 0.00108 -0.00378
F14 0.00055 -0.00379 -0.00033
F15 -0.00615 -0.00698 0.01173
F16 -0.00045 -0.00149 -0.00065
F17 0.00197 0.00067 0.00205
F18 -0.00155 0.00598 -0.00171
F19 -0.00001 0.00057 0.00125
F20 0.00143 -0.00030 0.00089
F21 -0.00165 0.00219 0.00163
F22 -0.00038 -0.00095 0.00187
F23 -0.00069 -0.00028 0.00210
F24 0.00284 0.00234 -0.00088
F25 0.00156 -0.00775 0.00371
F26 0.00011 -0.00009 -0.00052
F27 0.00405 -0.00068 0.00079
F28 -0.00054 -0.00182 -0.00252
F29 -0.00392 0.00384 -0.00139
F30 -0.00243 -0.00992 -0.00188
F31 0.00163 0.00496 0.00034
F32 0.00006 -0.00015 -0.00240

Au2 moved by -0.00260 -0.00472 -0.01400
K1 -0.00035 0.00041 -0.00071
K2 -0.00029 -0.00047 -0.00168
K3 0.00131 -0.00079 -0.00060
K4 0.00040 0.00124 -0.00036
K5 -0.00080 -0.00226 0.00139
K6 -0.00458 -0.00665 -0.00288
Rb1 0.00652 0.00058 -0.00229
Rb2 0.00024 0.00142 -0.00065
Rb3 -0.00016 -0.00030 0.00046
Rb4 0.00252 0.00153 -0.00315
Rb5 -0.00170 -0.00028 -0.00126
Rb6 0.00020 -0.00041 -0.00006
Tl1 -0.00144 -0.00288 -0.00435
Tl2 0.00310 -0.00267 0.00011
Tl3 0.00184 0.01446 -0.01287
Tl4 0.01440 -0.01122 0.00645
Tl5 0.00082 0.00000 -0.00206
Tl6 -0.00399 0.00772 0.00738
Hg1 0.00149 -0.00008 -0.00152
Hg2 0.00043 -0.00078 -0.00120
Hg3 0.00382 0.00981 -0.00540
Hg4 -0.00136 0.00014 0.00133
Hg5 -0.00383 0.00172 -0.01851
Hg6 0.00843 0.00263 -0.00614
Hg7 0.00052 0.00117 0.00319
Au1 0.00075 -0.00009 -0.00108
Au2 -0.01770 0.01701 0.04280
Au3 -0.00122 0.00024 0.00308
Au4 -0.00227 -0.01356 0.00152
Au5 0.00412 0.00177 0.00067
Au6 -0.00227 -0.00149 0.00016
Au7 0.00051 -0.00032 -0.00017
F1 0.00146 0.00642 -0.00425
F2 -0.00040 -0.00249 0.00157
F3 -0.00029 -0.00163 0.00414
F4 0.00381 -0.00312 0.00182
F5 0.00063 0.00004 -0.00037
F6 0.00029 -0.00031 0.00071
F7 -0.00400 -0.00125 0.00089
F8 0.00065 0.00102 0.00053
F9 0.00157 -0.00495 -0.00604
F10 0.00202 -0.00117 -0.00473
F11 -0.00314 -0.00311 0.00121
F12 0.00146 0.00095 0.00088
F13 0.00279 0.00113 -0.00363
F14 0.00107 -0.00391 -0.00214
F15 -0.00622 -0.00695 0.01175
F16 -0.00059 -0.00137 -0.00088
F17 -0.00403 0.00059 -0.00092
F18 0.00008 0.00089 -0.00125
F19 0.00007 0.00041 0.00089
F20 0.00058 0.00053 0.00190
F21 -0.00170 0.00211 0.00185
F22 -0.00032 -0.00107 0.00218
F23 -0.00053 -0.00012 0.00182
F24 0.00287 0.00232 -0.00058
F25 0.00126 0.00160 -0.00111
F26 0.00012 -0.00014 -0.00071
F27 -0.00408 -0.00091 -0.00054
F28 -0.00054 -0.00181 -0.00209
F29 -0.00395 0.00383 -0.00116
F30 -0.00204 -0.01042 -0.00126
F31 0.00161 0.00506 0.00044
F32 0.00004 0.00022 -0.00251

Au3 moved by 0.01500 -0.00001 -0.00002
K1 -0.00005 0.00068 0.00024
K2 -0.00021 -0.00017 -0.00160
K3 0.00112 -0.00048 -0.00071
K4 0.00039 0.00068 -0.00075
K5 -0.00087 -0.00212 0.00173
K6 -0.00434 -0.00685 -0.00275
Rb1 0.00633 0.00062 -0.00198
Rb2 0.00023 0.00138 -0.00042
Rb3 0.00010 -0.00066 0.00044
Rb4 0.00243 0.00155 -0.00295
Rb5 -0.00186 -0.00042 -0.00111
Rb6 0.00019 -0.00065 0.00020
Tl1 -0.00096 -0.00299 -0.00432
Tl2 0.00318 -0.00249 0.00082
Tl3 0.00184 0.01433 -0.01238
Tl4 -0.00124 0.00909 0.00562
Tl5 -0.00108 -0.00030 -0.00195
Tl6 -0.00013 0.00929 0.02577
Hg1 0.00041 0.00107 -0.00138
Hg2 0.00031 -0.00043 -0.00151
Hg3 0.02334 -0.00475 -0.01485
Hg4 -0.00035 0.00078 0.00178
Hg5 0.00167 -0.00334 0.00040
Hg6 -0.00522 0.00734 -0.00505
Hg7 -0.00051 0.01517 -0.00198
Au1 0.01906 -0.02260 0.00303
Au2 0.02805 -0.04172 0.00989
Au3 -0.18557 -0.01118 -0.01972
Au4 0.03920 0.01944 0.02355
Au5 0.07397 0.03512 0.00176
Au6 0.00763 -0.00054 -0.00933
Au7 -0.00025 0.00291 0.00205
F1 0.00075 0.00607 -0.00667
F2 -0.00030 0.00035 0.00022
F3 -0.00036 -0.00152 0.00401
F4 0.00381 -0.00308 0.00162
F5 0.00027 -0.00003 -0.00047
F6 0.00026 -0.00026 0.00066
F7 -0.00426 -0.00079 0.00048
F8 0.00084 -0.00066 0.00144
F9 0.00124 -0.00486 -0.00616
F10 0.00127 -0.00029 0.00008
F11 -0.00402 -0.00474 0.00142
F12 0.00142 0.00077 0.00070
F13 0.00351 0.00174 0.00099
F14 -0.00145 -0.00175 0.00089
F15 -0.00618 -0.00692 0.01158
F16 -0.00048 -0.00151 -0.00084
F17 -0.00046 0.00154 0.00060
F18 -0.00008 0.00449 -0.00175
F19 -0.00022 0.00082 0.00122
F20 0.00099 -0.00015 0.00089
F21 -0.00169 0.00209 0.00173
F22 -0.00035 -0.00100 0.00196
F23 -0.00051 -0.00034 0.00191
F24 0.00284 0.00226 -0.00092
F25 0.00124 -0.00421 0.00130
F26 0.00015 0.00000 -0.00081
F27 0.00026 -0.00067 0.00022
F28 -0.00055 -0.00186 -0.00253
F29 -0.00393 0.00372 -0.00144
F30 -0.00202 -0.01241 -0.00264
F31 0.00162 0.00514 0.00023
F32 -0.00042 0.00027 -0.00247

Au3 moved by -0.01500 0.00001 0.00002
K1 -0.00027 0.00047 -0.00043
K2 -0.00031 -0.00038 -0.00193
K3 0.00126 -0.00115 -0.00001
K4 0.00052 0.00115 -0.00080
K5 -0.00082 -0.00228 0.00127
K6 -0.00461 -0.00630 -0.00261
Rb1 0.00673 0.00041 -0.00261
Rb2 0.00022 0.00139 -0.00070
Rb3 -0.00006 -0.00021 0.00006
Rb4 0.00240 0.00176 -0.00276
Rb5 -0.00169 -0.00040 -0.00099
Rb6 0.00022 -0.00040 -0.00018
Tl1 -0.00189 -0.00313 -0.00424
Tl2 0.00311 -0.00298 0.00016
Tl3 0.00174 0.01469 -0.01357
Tl4 -0.00153 0.00857 0.00533
Tl5 0.00091 -0.00056 -0.00196
Tl6 -0.00651 0.00612 -0.00766
Hg1 0.00157 0.00048 -0.00238
Hg2 0.00040 -0.00072 -0.00119
Hg3 -0.01901 0.00057 0.03319
Hg4 -0.00332 0.00162 0.00024
Hg5 -0.00086 -0.00051 -0.00185
Hg6 0.00338 -0.00640 0.00465
Hg7 0.00159 -0.01296 0.00647
Au1 -0.01879 0.02135 -0.00404
Au2 -0.02974 0.04253 -0.00822
Au3 0.18329 0.00827 0.01478
Au4 -0.04164 -0.02005 -0.02444
Au5 -0.06721 -0.03134 -0.00238
Au6 -0.00569 0.00239 0.00965
Au7 0.00199 -0.00185 -0.00153
F1 0.00145 0.00534 -0.00063
F2 0.00015 -0.00046 0.00141
F3 -0.00026 -0.00170 0.00425
F4 0.00384 -0.00316 0.00205
F5 0.00012 0.00043 0.00075
F6 0.00019 -0.00029 0.00086
F7 -0.00359 -0.00189 0.00319
F8 0.00019 -0.00010 0.00075
F9 0.00132 -0.00432 -0.00711
F10 -0.00103 -0.00079 0.00101
F11 -0.00361 -0.00235 0.00107
F12 0.00145 0.00114 0.00072
F13 0.00293 0.00043 -0.00832
F14 0.00315 -0.00599 -0.00341
F15 -0.00619 -0.00701 0.01190
F16 -0.00056 -0.00135 -0.00070
F17 -0.00168 -0.00038 0.00057
F18 -0.00138 0.00234 -0.00118
F19 0.00029 0.00016 0.00092
F20 0.00102 0.00037 0.00188
F21 -0.00166 0.00220 0.00174
F22 -0.00036 -0.00103 0.00208
F23 -0.00071 -0.00004 0.00202
F24 0.00287 0.00240 -0.00054
F25 0.00160 -0.00192 0.00131
F26 0.00008 -0.00023 -0.00042
F27 -0.00024 -0.00088 0.00006
F28 -0.00053 -0.00178 -0.00208
F29 -0.00394 0.00396 -0.00111
F30 -0.00245 -0.00790 -0.00048
F31 0.00162 0.00489 0.00056
F32 0.00054 -0.00022 -0.00242

Au3 moved by 0.00117 0.01495 -0.00002
K1 -0.00015 0.00050 -0.00009
K2 -0.00031 -0.00028 -0.00171
K3 0.00103 -0.00051 -0.00040
K4 0.00028 0.00113 -0.00096
K5 -0.00084 -0.00225 0.00163
K6 -0.00461 -0.00669 -0.00268
Rb1 0.00651 0.00061 -0.00222
Rb2 0.00023 0.00136 -0.00052
Rb3 0.00010 -0.00026 -0.00007
Rb4 0.00253 0.00157 -0.00265
Rb5 -0.00161 -0.00044 -0.00125
Rb6 0.00018 -0.00046 0.00008
Tl1 -0.00152 -0.00285 -0.00413
Tl2 0.00312 -0.00279 0.00055
Tl3 0.00187 0.01472 -0.01247
Tl4 -0.00116 0.00910 0.00532
Tl5 -0.00045 -0.00148 -0.00092
Tl6 -0.00243 0.00916 0.02073
Hg1 0.00111 0.00283 -0.00162
Hg2 0.00052 -0.00083 -0.00143
Hg3 0.00515 -0.00597 0.00824
Hg4 -0.00125 0.00182 0.00143
Hg5 0.00014 -0.00249 -0.00118
Hg6 0.00448 0.02588 -0.02141
Hg7 0.01122 0.03254 -0.00847
Au1 -0.01681 0.01212 -0.00274
Au2 -0.03260 0.02694 -0.00316
Au3 -0.02478 -0.10422 0.00671
Au4 0.02450 0.00047 0.01406
Au5 0.03913 0.01249 0.00210
Au6 -0.00237 -0.00116 0.00121
Au7 -0.00150 0.00301 0.00572
F1 0.00065 0.00536 -0.00365
F2 -0.00005 0.00002 0.00087
F3 -0.00032 -0.00166 0.00407
F4 0.00381 -0.00314 0.00170
F5 -0.00002 0.00035 0.00069
F6 0.00026 -0.00023 0.00082
F7 -0.00365 -0.00124 0.00043
F8 0.00178 -0.00326 0.00240
F9 0.00121 -0.00453 -0.00691
F10 0.00023 0.00000 0.00094
F11 -0.00640 -0.00781 -0.00017
F12 0.00141 0.00096 0.00071
F13 0.00234 0.00207 -0.00635
F14 0.00019 -0.00457 -0.00184
F15 -0.00615 -0.00698 0.01156
F16 -0.00077 -0.00152 -0.00130
F17 -0.00276 0.00074 0.00046
F18 0.00015 0.00432 -0.00178
F19 0.00079 -0.00045 0.00047
F20 0.00076 0.00016 0.00121
F21 -0.00164 0.00216 0.00171
F22 -0.00037 -0.00095 0.00200
F23 -0.00053 0.00022 0.00184
F24 0.00287 0.00235 -0.00078
F25 0.00170 -0.00219 0.00156
F26 0.00010 -0.00023 -0.00058
F27 -0.00044 -0.00242 -0.00027
F28 -0.00054 -0.00182 -0.00235
F29 -0.00393 0.00384 -0.00133
F30 -0.00198 -0.00995 -0.00127
F31 0.00163 0.00503 0.00026
F32 -0.00007 0.00182 -0.00280

Au3 moved by -0.00117 -0.01495 0.00002
K1 -0.00016 0.00065 -0.00010
K2 -0.00020 -0.00028 -0.00182
K3 0.00135 -0.00113 -0.00031
K4 0.00062 0.00070 -0.00059
K5 -0.00085 -0.00215 0.00136
K6 -0.00434 -0.00646 -0.00268
Rb1 0.00656 0.00043 -0.00237
Rb2 0.00022 0.00142 -0.00060
Rb3 -0.00005 -0.00061 0.00057
Rb4 0.00230 0.00175 -0.00305
Rb5 -0.00194 -0.00038 -0.00085
Rb6 0.00023 -0.00060 -0.00005
Tl1 -0.00133 -0.00327 -0.00443
Tl2 0.00317 -0.00267 0.00043
Tl3 0.00170 0.01431 -0.01347
Tl4 -0.00160 0.00855 0.00564
Tl5 0.00028 0.00066 -0.00296
Tl6 -0.00415 0.00608 -0.00281
Hg1 0.00089 -0.00129 -0.00219
Hg2 0.00017 -0.00034 -0.00125
Hg3 0.00068 0.00169 0.00877
Hg4 -0.00242 0.00058 0.00060
Hg5 0.00063 -0.00138 -0.00025
Hg6 -0.00590 -0.02355 0.01985
Hg7 -0.01115 -0.03231 0.01340
Au1 0.01701 -0.01256 0.00164
Au2 0.03059 -0.02721 0.00489
Au3 0.02349 0.10335 -0.01063
Au4 -0.02506 0.00038 -0.01372
Au5 -0.03563 -0.01104 -0.00281
Au6 0.00416 0.00319 -0.00048
Au7 0.00325 -0.00220 -0.00552
F1 0.00151 0.00605 -0.00368
F2 -0.00010 -0.00013 0.00075
F3 -0.00030 -0.00155 0.00419
F4 0.00383 -0.00310 0.00197
F5 0.00041 0.00006 -0.00041
F6 0.00019 -0.00032 0.00071
F7 -0.00420 -0.00144 0.00323
F8 -0.00072 0.00249 -0.00022
F9 0.00135 -0.00466 -0.00636
F10 -0.00002 -0.00109 0.00014
F11 -0.00120 0.00078 0.00268
F12 0.00145 0.00095 0.00070
F13 0.00409 0.00012 -0.00105
F14 0.00148 -0.00314 -0.00067
F15 -0.00621 -0.00696 0.01192
F16 -0.00027 -0.00134 -0.00024
F17 0.00060 0.00044 0.00073
F18 -0.00165 0.00255 -0.00113
F19 -0.00071 0.00142 0.00166
F20 0.00126 0.00006 0.00158
F21 -0.00171 0.00214 0.00176
F22 -0.00034 -0.00107 0.00204
F23 -0.00070 -0.00059 0.00209
F24 0.00284 0.00231 -0.00068
F25 0.00114 -0.00396 0.00106
F26 0.00013 0.00000 -0.00065
F27 0.00047 0.00088 0.00055
F28 -0.00054 -0.00182 -0.00227
F29 -0.00394 0.00383 -0.00122
F30 -0.00248 -0.01036 -0.00185
F31 0.00161 0.00499 0.00052
F32 0.00021 -0.00182 -0.00207

Au3 moved by 0.00260 0.00472 0.01400
K1 -0.00016 0.00058 0.00000
K2 -0.00028 -0.00033 -0.00158
K3 0.00110 -0.00037 -0.00077
K4 0.00051 0.00091 -0.00074
K5 -0.00083 -0.00222 0.00179
K6 -0.00473 -0.00663 -0.00308
Rb1 0.00640 0.00050 -0.00204
Rb2 0.00024 0.00144 -0.00045
Rb3 -0.00001 -0.00036 0.00052
Rb4 0.00287 0.00107 -0.00275
Rb5 -0.00168 -0.00008 -0.00128
Rb6 0.00017 -0.00051 0.00019
Tl1 -0.00132 -0.00205 -0.00372
Tl2 0.00309 -0.00234 0.00064
Tl3 0.00191 0.01435 -0.01181
Tl4 -0.00245 0.00956 0.00492
Tl5 -0.00038 -0.00047 0.00141
Tl6 -0.00134 0.01140 0.04220
Hg1 0.00095 0.00122 -0.00196
Hg2 0.00030 -0.00101 -0.00133
Hg3 -0.00363 -0.00368 0.01482
Hg4 -0.00098 0.00149 0.00156
Hg5 0.00162 -0.00156 0.00098
Hg6 -0.00308 -0.00417 0.00154
Hg7 0.00264 0.01056 -0.00403
Au1 -0.00215 -0.00079 -0.00385
Au2 0.00294 -0.00761 -0.00308
Au3 -0.05190 -0.02532 -0.04780
Au4 0.03319 0.01265 0.01555
Au5 0.02780 0.01332 -0.01163
Au6 -0.00403 -0.00010 0.00272
Au7 0.00015 0.00439 0.00414
F1 -0.00013 0.00584 0.00239
F2 -0.00016 -0.00043 0.00095
F3 -0.00036 -0.00156 0.00395
F4 0.00382 -0.00307 0.00150
F5 -0.00027 0.00055 0.00039
F6 0.00021 -0.00054 0.00088
F7 -0.00308 0.00028 -0.00335
F8 -0.00008 0.00016 0.00044
F9 0.00136 -0.00505 -0.00650
F10 0.00070 -0.00027 0.00060
F11 -0.00463 -0.00482 0.00119
F12 0.00138 0.00071 0.00073
F13 0.00518 0.00166 -0.00080
F14 -0.00302 -0.00583 -0.00408
F15 -0.00618 -0.00686 0.01137
F16 -0.00075 -0.00150 -0.00140
F17 -0.00095 0.00054 0.00066
F18 -0.00160 0.00277 -0.00031
F19 0.00056 -0.00002 0.00057
F20 0.00102 0.00017 0.00121
F21 -0.00159 0.00186 0.00180
F22 -0.00035 -0.00110 0.00211
F23 -0.00056 0.00026 0.00180
F24 0.00282 0.00226 -0.00089
F25 0.00190 -0.00359 0.00176
F26 0.00011 -0.00008 -0.00090
F27 0.00083 -0.00030 0.00093
F28 -0.00055 -0.00189 -0.00244
F29 -0.00385 0.00372 -0.00147
F30 -0.00066 -0.01280 -0.00219
F31 0.00168 0.00524 0.00020
F32 0.00026 -0.00015 -0.00217

Au3 moved by -0.00260 -0.00472 -0.01400
K1 -0.00016 0.00057 -0.00019
K2 -0.00023 -0.00023 -0.00195
K3 0.00128 -0.00128 0.00006
K4 0.00040 0.00092 -0.00080
K5 -0.00086 -0.00218 0.00120
K6 -0.00422 -0.00652 -0.00228
Rb1 0.00667 0.00054 -0.00256
Rb2 0.00021 0.00134 -0.00067
Rb3 0.00005 -0.00051 -0.00002
Rb4 0.00196 0.00225 -0.00296
Rb5 -0.00187 -0.00073 -0.00083
Rb6 0.00024 -0.00055 -0.00016
Tl1 -0.00153 -0.00408 -0.00484
Tl2 0.00320 -0.00314 0.00034
Tl3 0.00166 0.01468 -0.01415
Tl4 -0.00029 0.00810 0.00605
Tl5 0.00023 -0.00036 -0.00538
Tl6 -0.00439 0.00453 -0.02222
Hg1 0.00105 0.00033 -0.00184
Hg2 0.00040 -0.00016 -0.00135
Hg3 0.00905 -0.00058 0.00238
Hg4 -0.00272 0.00093 0.00049
Hg5 -0.00085 -0.00229 -0.00242
Hg6 0.00135 0.00510 -0.00185
Hg7 -0.00165 -0.00808 0.00859
Au1 0.00139 0.00093 0.00261
Au2 -0.00314 0.00617 0.00532
Au3 0.05049 0.02445 0.04108
Au4 -0.03474 -0.01254 -0.01534
Au5 -0.02517 -0.01193 0.01042
Au6 0.00600 0.00212 -0.00208
Au7 0.00157 -0.00367 -0.00386
F1 0.00222 0.00552 -0.00956
F2 0.00002 0.00031 0.00068
F3 -0.00026 -0.00166 0.00432
F4 0.00382 -0.00317 0.00218
F5 0.00066 -0.00014 -0.00011
F6 0.00023 0.00000 0.00064
F7 -0.00476 -0.00295 0.00696
F8 0.00111 -0.00092 0.00176
F9 0.00120 -0.00413 -0.00677
F10 -0.00047 -0.00082 0.00048
F11 -0.00299 -0.00228 0.00130
F12 0.00149 0.00120 0.00068
F13 0.00130 0.00044 -0.00662
F14 0.00464 -0.00189 0.00157
F15 -0.00619 -0.00708 0.01211
F16 -0.00029 -0.00136 -0.00014
F17 -0.00119 0.00063 0.00053
F18 0.00016 0.00407 -0.00266
F19 -0.00049 0.00099 0.00156
F20 0.00101 0.00006 0.00159
F21 -0.00175 0.00244 0.00168
F22 -0.00036 -0.00092 0.00193
F23 -0.00067 -0.00064 0.00213
F24 0.00288 0.00240 -0.00057
F25 0.00094 -0.00256 0.00086
F26 0.00011 -0.00015 -0.00033
F27 -0.00082 -0.00126 -0.00066
F28 -0.00053 -0.00174 -0.00217
F29 -0.00403 0.00396 -0.00108
F30 -0.00379 -0.00747 -0.00090
F31 0.00156 0.00478 0.00059
F32 -0.00017 0.00023 -0.00275

Au4 moved by 0.01500 -0.00001 -0.00002
K1 -0.00026 0.00052 -0.00001
K2 -0.00036 -0.00023 -0.00172
K3 0.00120 -0.00085 -0.00023
K4 0.00025 0.00105 -0.00079
K5 -0.00081 -0.00216 0.00161
K6 -0.00447 -0.00654 -0.00251
Rb1 0.00648 0.00051 -0.00223
Rb2 0.00024 0.00135 -0.00047
Rb3 0.00011 -0.00043 0.00011
Rb4 0.00245 0.00169 -0.00279
Rb5 -0.00179 -0.00045 -0.00111
Rb6 0.00017 -0.00049 0.00005
Tl1 -0.00129 -0.00304 -0.00413
Tl2 0.00312 -0.00279 0.00072
Tl3 0.00184 0.01457 -0.01279
Tl4 -0.00120 0.00939 0.00477
Tl5 0.00197 -0.00028 -0.00420
Tl6 -0.00328 0.00700 0.00845
Hg1 0.00190 -0.00013 -0.00235
Hg2 0.00142 -0.00022 -0.00087
Hg3 -0.00040 -0.00033 0.00885
Hg4 0.00263 0.02678 0.00387
Hg5 0.00016 -0.01155 0.00973
Hg6 0.00162 0.00151 -0.00198
Hg7 0.01435 -0.02456 0.02447
Au1 0.00981 0.00467 -0.01218
Au2 -0.00422 0.00568 0.00215
Au3 0.04079 0.02167 0.01969
Au4 -0.13711 0.00232 -0.05438
Au5 0.00588 -0.00451 -0.00375
Au6 0.05590 -0.00634 0.02936
Au7 0.01434 -0.01088 -0.01167
F1 0.00184 0.00546 -0.00317
F2 -0.00066 0.00004 0.00072
F3 -0.00033 -0.00161 0.00409
F4 0.00385 -0.00314 0.00177
F5 0.00034 0.00119 0.00157
F6 0.00035 0.00033 -0.00009
F7 -0.00388 -0.00117 0.00111
F8 0.00035 -0.00160 0.00168
F9 0.00112 -0.00454 -0.00661
F10 0.00053 -0.00046 0.00094
F11 -0.00397 -0.00389 0.00093
F12 0.00145 0.00096 0.00061
F13 0.00383 0.00113 -0.00459
F14 0.00006 -0.00380 -0.00118
F15 -0.00620 -0.00699 0.01168
F16 -0.00050 -0.00153 -0.00075
F17 -0.00091 0.00039 0.00033
F18 -0.00095 0.00364 -0.00137
F19 0.00022 0.00003 0.00071
F20 0.00070 -0.00009 0.00142
F21 -0.00167 0.00219 0.00164
F22 -0.00034 -0.00098 0.00194
F23 -0.00061 -0.00033 0.00169
F24 0.00290 0.00235 -0.00083
F25 0.00018 -0.00685 0.00193
F26 0.00011 -0.00014 -0.00059
F27 -0.00056 -0.00132 0.00027
F28 -0.00054 -0.00180 -0.00237
F29 -0.00396 0.00385 -0.00135
F30 -0.00220 -0.01056 -0.00185
F31 0.00161 0.00502 0.00031
F32 -0.00364 0.00130 -0.00426

Au4 moved by -0.01500 0.00001 0.00002
K1 -0.00006 0.00064 -0.00016
K2 -0.00015 -0.00033 -0.00180
K3 0.00118 -0.00078 -0.00049
K4 0.00066 0.00077 -0.00076
K5 -0.00088 -0.00224 0.00139
K6 -0.00448 -0.00662 -0.00286
Rb1 0.00658 0.00053 -0.00235
Rb2 0.00021 0.00143 -0.00064
Rb3 -0.00006 -0.00044 0.00039
Rb4 0.00238 0.00162 -0.00292
Rb5 -0.00176 -0.00036 -0.00101
Rb6 0.00023 -0.00057 -0.00001
Tl1 -0.00155 -0.00307 -0.00442
Tl2 0.00317 -0.00268 0.00027
Tl3 0.00173 0.01445 -0.01315
Tl4 -0.00156 0.00828 0.00617
Tl5 -0.00215 -0.00054 0.00026
Tl6 -0.00332 0.00830 0.00937
Hg1 0.00009 0.00169 -0.00143
Hg2 -0.00069 -0.00094 -0.00183
Hg3 0.00608 -0.00398 0.00818
Hg4 -0.00646 -0.02507 -0.00189
Hg5 0.00080 0.00772 -0.01110
Hg6 -0.00339 -0.00050 0.00155
Hg7 -0.01314 0.02630 -0.01937
Au1 -0.01111 -0.00504 0.01150
Au2 0.00370 -0.00697 0.00000
Au3 -0.04005 -0.02174 -0.02341
Au4 0.13820 -0.00095 0.05491
Au5 -0.00365 0.00616 0.00308
Au6 -0.05802 0.00886 -0.03070
Au7 -0.01170 0.01108 0.01161
F1 0.00034 0.00596 -0.00415
F2 0.00049 -0.00011 0.00083
F3 -0.00029 -0.00161 0.00416
F4 0.00380 -0.00310 0.00190
F5 0.00006 -0.00077 -0.00129
F6 0.00010 -0.00087 0.00161
F7 -0.00398 -0.00151 0.00253
F8 0.00070 0.00084 0.00052
F9 0.00144 -0.00465 -0.00665
F10 -0.00026 -0.00060 0.00014
F11 -0.00364 -0.00319 0.00158
F12 0.00141 0.00094 0.00080
F13 0.00257 0.00109 -0.00278
F14 0.00160 -0.00392 -0.00133
F15 -0.00617 -0.00694 0.01180
F16 -0.00054 -0.00133 -0.00079
F17 -0.00130 0.00079 0.00089
F18 -0.00050 0.00323 -0.00161
F19 -0.00015 0.00094 0.00142
F20 0.00132 0.00031 0.00135
F21 -0.00168 0.00211 0.00183
F22 -0.00037 -0.00104 0.00209
F23 -0.00062 -0.00006 0.00224
F24 0.00281 0.00231 -0.00063
F25 0.00265 0.00063 0.00069
F26 0.00012 -0.00009 -0.00065
F27 0.00058 -0.00026 0.00001
F28 -0.00054 -0.00183 -0.00225
F29 -0.00391 0.00382 -0.00121
F30 -0.00226 -0.00979 -0.00128
F31 0.00163 0.00501 0.00047
F32 0.00379 -0.00129 -0.00059

Au4 moved by 0.00117 0.01495 -0.00002
K1 -0.00021 0.00026 -0.00048
K2 -0.00024 -0.00024 -0.00172
K3 0.00133 -0.00054 -0.00038
K4 0.00040 0.00140 -0.00040
K5 -0.00085 -0.00223 0.00144
K6 -0.00438 -0.00677 -0.00303
Rb1 0.00657 0.00057 -0.00237
Rb2 0.00022 0.00136 -0.00073
Rb3 -0.00017 -0.00022 0.00016
Rb4 0.00238 0.00159 -0.00293
Rb5 -0.00209 -0.00043 -0.00137
Rb6 0.00023 -0.00039 -0.00021
Tl1 -0.00153 -0.00289 -0.00452
Tl2 0.00318 -0.00277 -0.00008
Tl3 0.00181 0.01469 -0.01317
Tl4 0.00068 0.01162 0.00539
Tl5 -0.00014 -0.00144 -0.00186
Tl6 -0.00332 0.00797 0.00822
Hg1 0.00113 0.00227 -0.00107
Hg2 -0.00006 -0.00054 -0.00123
Hg3 0.00252 -0.00366 0.01779
Hg4 0.01478 0.04351 0.00897
Hg5 -0.00417 0.01822 -0.02842
Hg6 0.00049 0.00226 -0.00049
Hg7 -0.01848 0.02324 -0.02189
Au1 0.00459 -0.00448 -0.00657
Au2 -0.00125 0.03253 0.00553
Au3 0.02214 -0.00051 0.00948
Au4 -0.00916 -0.10624 0.00757
Au5 -0.00362 0.00234 0.00222
Au6 -0.00565 -0.00850 0.00122
Au7 -0.00623 0.00632 0.00668
F1 0.00058 0.00599 -0.00363
F2 0.00047 -0.00298 0.00549
F3 -0.00024 -0.00167 0.00423
F4 0.00381 -0.00318 0.00189
F5 -0.00090 0.00234 0.00275
F6 0.00035 -0.00012 0.00079
F7 -0.00391 -0.00129 0.00166
F8 0.00073 -0.00073 0.00116
F9 0.00100 -0.00487 -0.00624
F10 0.00233 0.00016 0.00019
F11 -0.00335 -0.00089 0.00102
F12 0.00145 0.00092 0.00091
F13 0.00356 0.00184 -0.00394
F14 0.00182 -0.00439 -0.00172
F15 -0.00620 -0.00702 0.01179
F16 -0.00064 -0.00147 -0.00097
F17 -0.00061 -0.00013 0.00014
F18 0.00016 0.00307 -0.00370
F19 0.00001 0.00049 0.00116
F20 0.00073 0.00039 0.00129
F21 -0.00175 0.00205 0.00205
F22 -0.00035 -0.00098 0.00218
F23 -0.00047 -0.00030 0.00187
F24 0.00286 0.00235 -0.00057
F25 -0.00081 -0.00995 0.00140
F26 0.00007 -0.00026 -0.00049
F27 0.00021 -0.00160 0.00001
F28 -0.00054 -0.00172 -0.00199
F29 -0.00394 0.00384 -0.00115
F30 -0.00226 -0.00998 -0.00122
F31 0.00162 0.00505 0.00055
F32 0.00330 -0.00324 0.00135

Au4 moved by -0.00117 -0.01495 0.00002
K1 -0.00010 0.00089 0.00030
K2 -0.00027 -0.00031 -0.00182
K3 0.00105 -0.00109 -0.00034
K4 0.00051 0.00042 -0.00115
K5 -0.00084 -0.00217 0.00156
K6 -0.00457 -0.00638 -0.00234
Rb1 0.00650 0.00047 -0.00221
Rb2 0.00023 0.00142 -0.00038
Rb3 0.00022 -0.00066 0.00033
Rb4 0.00245 0.00172 -0.00278
Rb5 -0.00146 -0.00039 -0.00074
Rb6 0.00018 -0.00068 0.00024
Tl1 -0.00131 -0.00323 -0.00404
Tl2 0.00311 -0.00270 0.00107
Tl3 0.00176 0.01433 -0.01278
Tl4 -0.00337 0.00608 0.00559
Tl5 -0.00003 0.00058 -0.00205
Tl6 -0.00329 0.00734 0.00958
Hg1 0.00083 -0.00070 -0.00270
Hg2 0.00076 -0.00062 -0.00150
Hg3 0.00320 -0.00066 -0.00057
Hg4 -0.02000 -0.04377 -0.00734
Hg5 0.00453 -0.02138 0.02578
Hg6 -0.00219 -0.00127 0.00001
Hg7 0.02036 -0.02165 0.02736
Au1 -0.00548 0.00460 0.00541
Au2 0.00107 -0.03137 -0.00278
Au3 -0.02351 -0.00090 -0.01447
Au4 0.00910 0.10756 -0.00735
Au5 0.00579 -0.00097 -0.00298
Au6 0.00777 0.01047 -0.00030
Au7 0.00830 -0.00532 -0.00633
F1 0.00160 0.00542 -0.00367
F2 -0.00062 0.00287 -0.00388
F3 -0.00038 -0.00154 0.00403
F4 0.00384 -0.00306 0.00178
F5 0.00133 -0.00197 -0.00257
F6 0.00010 -0.00043 0.00074
F7 -0.00395 -0.00140 0.00199
F8 0.00032 -0.00006 0.00106
F9 0.00154 -0.00432 -0.00701
F10 -0.00205 -0.00123 0.00092
F11 -0.00426 -0.00626 0.00150
F12 0.00141 0.00099 0.00050
F13 0.00287 0.00035 -0.00346
F14 -0.00014 -0.00334 -0.00080
F15 -0.00617 -0.00692 0.01169
F16 -0.00041 -0.00139 -0.00057
F17 -0.00160 0.00132 0.00108
F18 -0.00162 0.00379 0.00073
F19 0.00006 0.00048 0.00098
F20 0.00127 -0.00017 0.00148
F21 -0.00160 0.00225 0.00142
F22 -0.00036 -0.00105 0.00186
F23 -0.00075 -0.00010 0.00206
F24 0.00285 0.00231 -0.00089
F25 0.00365 0.00389 0.00120
F26 0.00016 0.00003 -0.00075
F27 -0.00019 -0.00001 0.00026
F28 -0.00054 -0.00191 -0.00264
F29 -0.00393 0.00384 -0.00140
F30 -0.00220 -0.01034 -0.00190
F31 0.00162 0.00497 0.00023
F32 -0.00318 0.00332 -0.00623

Au4 moved by 0.00260 0.00472 0.01400
K1 -0.00019 0.00074 -0.00012
K2 -0.00030 -0.00035 -0.00188
K3 0.00119 -0.00097 -0.00035
K4 0.00021 0.00069 -0.00056
K5 -0.00082 -0.00219 0.00139
K6 -0.00457 -0.00661 -0.00266
Rb1 0.00659 0.00061 -0.00227
Rb2 0.00023 0.00139 -0.00059
Rb3 0.00026 -0.00045 0.00028
Rb4 0.00239 0.00145 -0.00277
Rb5 -0.00161 -0.00047 -0.00110
Rb6 0.00019 -0.00061 0.00005
Tl1 -0.00154 -0.00278 -0.00434
Tl2 0.00309 -0.00272 0.00041
Tl3 0.00179 0.01441 -0.01303
Tl4 0.00004 0.00980 0.00535
Tl5 0.00127 -0.00098 -0.00171
Tl6 -0.00283 0.00841 0.00784
Hg1 0.00114 0.00087 -0.00152
Hg2 0.00021 -0.00062 -0.00113
Hg3 0.00075 0.00083 0.03047
Hg4 0.00758 0.02355 0.00366
Hg5 0.00145 -0.01554 0.01763
Hg6 0.00089 0.00177 -0.00133
Hg7 0.01388 -0.02053 0.01931
Au1 -0.00050 -0.00218 -0.00300
Au2 -0.00305 0.01820 -0.00077
Au3 0.03563 0.01421 0.01206
Au4 -0.07472 -0.02281 -0.07703
Au5 -0.00376 0.00206 -0.00210
Au6 0.02936 -0.00110 0.01181
Au7 -0.00166 0.00146 -0.00100
F1 -0.00017 0.00655 -0.00426
F2 -0.00029 0.00064 -0.00263
F3 -0.00033 -0.00157 0.00413
F4 0.00382 -0.00309 0.00186
F5 -0.00079 0.00202 0.00185
F6 0.00011 -0.00041 0.00097
F7 -0.00390 -0.00134 0.00169
F8 0.00056 -0.00077 0.00121
F9 0.00077 -0.00428 -0.00572
F10 -0.00158 -0.00161 0.00166
F11 -0.00382 -0.00367 0.00076
F12 0.00146 0.00097 0.00079
F13 0.00327 0.00079 -0.00337
F14 0.00354 -0.00524 -0.00261
F15 -0.00619 -0.00698 0.01176
F16 -0.00056 -0.00136 -0.00072
F17 -0.00203 0.00129 0.00092
F18 -0.00123 0.00272 0.00158
F19 -0.00006 0.00074 0.00115
F20 0.00093 0.00029 0.00186
F21 -0.00165 0.00218 0.00171
F22 -0.00034 -0.00101 0.00209
F23 -0.00073 -0.00027 0.00203
F24 0.00283 0.00231 -0.00068
F25 0.00025 -0.00531 0.00072
F26 0.00013 -0.00005 -0.00062
F27 -0.00035 -0.00112 0.00004
F28 -0.00052 -0.00183 -0.00234
F29 -0.00395 0.00382 -0.00121
F30 -0.00240 -0.00979 -0.00116
F31 0.00163 0.00505 0.00039
F32 -0.00101 0.00083 -0.00483

Au4 moved by -0.00260 -0.00472 -0.01400
K1 -0.00012 0.00042 -0.00005
K2 -0.00022 -0.00021 -0.00165
K3 0.00119 -0.00065 -0.00036
K4 0.00069 0.00113 -0.00099
K5 -0.00087 -0.00221 0.00162
K6 -0.00439 -0.00654 -0.00271
Rb1 0.00648 0.00043 -0.00231
Rb2 0.00022 0.00139 -0.00052
Rb3 -0.00021 -0.00042 0.00021
Rb4 0.00244 0.00186 -0.00293
Rb5 -0.00194 -0.00035 -0.00101
Rb6 0.00021 -0.00045 -0.00001
Tl1 -0.00130 -0.00334 -0.00421
Tl2 0.00320 -0.00274 0.00059
Tl3 0.00178 0.01461 -0.01291
Tl4 -0.00280 0.00789 0.00559
Tl5 -0.00147 0.00013 -0.00220
Tl6 -0.00376 0.00691 0.00997
Hg1 0.00084 0.00071 -0.00226
Hg2 0.00050 -0.00054 -0.00159
Hg3 0.00484 -0.00471 -0.01199
Hg4 -0.01159 -0.02176 -0.00146
Hg5 -0.00082 0.01225 -0.01949
Hg6 -0.00261 -0.00080 0.00086
Hg7 -0.01258 0.02232 -0.01474
Au1 -0.00027 0.00218 0.00167
Au2 0.00266 -0.01868 0.00293
Au3 -0.03564 -0.01489 -0.01689
Au4 0.07418 0.02234 0.07624
Au5 0.00596 -0.00067 0.00118
Au6 -0.02853 0.00333 -0.01115
Au7 0.00346 -0.00040 0.00160
F1 0.00233 0.00489 -0.00306
F2 0.00012 -0.00068 0.00419
F3 -0.00029 -0.00165 0.00413
F4 0.00382 -0.00314 0.00181
F5 0.00119 -0.00161 -0.00158
F6 0.00034 -0.00013 0.00055
F7 -0.00396 -0.00134 0.00197
F8 0.00049 -0.00002 0.00100
F9 0.00179 -0.00492 -0.00756
F10 0.00186 0.00055 -0.00054
F11 -0.00380 -0.00342 0.00175
F12 0.00140 0.00094 0.00062
F13 0.00317 0.00143 -0.00404
F14 -0.00180 -0.00251 0.00006
F15 -0.00618 -0.00695 0.01172
F16 -0.00049 -0.00151 -0.00082
F17 -0.00015 -0.00012 0.00029
F18 -0.00022 0.00407 -0.00451
F19 0.00013 0.00023 0.00098
F20 0.00107 -0.00009 0.00089
F21 -0.00170 0.00212 0.00176
F22 -0.00036 -0.00101 0.00195
F23 -0.00050 -0.00012 0.00190
F24 0.00287 0.00235 -0.00079
F25 0.00258 -0.00089 0.00192
F26 0.00010 -0.00018 -0.00061
F27 0.00037 -0.00048 0.00024
F28 -0.00056 -0.00180 -0.00229
F29 -0.00392 0.00385 -0.00134
F30 -0.00207 -0.01053 -0.00197
F31 0.00161 0.00498 0.00039
F32 0.00118 -0.00083 -0.00002

Au5 moved by 0.01500 -0.00001 -0.00002
K1 -0.00019 0.00056 -0.00029
K2 -0.00025 -0.00041 -0.00186
K3 0.00129 -0.00092 -0.00026
K4 0.00080 0.00104 -0.00092
K5 -0.00084 -0.00228 0.00137
K6 -0.00424 -0.00641 -0.00266
Rb1 0.00666 0.00043 -0.00238
Rb2 0.00021 0.00144 -0.00062
Rb3 -0.00024 -0.00033 0.00034
Rb4 0.00212 0.00186 -0.00285
Rb5 -0.00188 -0.00036 -0.00095
Rb6 0.00021 -0.00044 -0.00006
Tl1 -0.00160 -0.00353 -0.00432
Tl2 0.00320 -0.00280 0.00041
Tl3 0.00176 0.01462 -0.01337
Tl4 -0.00425 0.01731 0.00631
Tl5 0.00014 0.00034 -0.00165
Tl6 0.00183 0.00745 -0.01776
Hg1 0.00090 -0.00003 -0.00274
Hg2 0.00015 -0.00084 -0.00108
Hg3 0.03266 -0.02028 0.04282
Hg4 -0.00203 0.00091 0.00090
Hg5 0.00127 -0.00112 -0.00311
Hg6 0.01114 -0.01641 0.01850
Hg7 0.00173 0.00099 0.00233
Au1 -0.00371 0.00467 -0.00087
Au2 0.06782 0.02033 -0.02163
Au3 0.06749 0.03014 0.00176
Au4 0.00487 -0.00488 -0.00409
Au5 -0.17139 -0.02577 -0.00691
Au6 -0.00242 0.00247 0.00302
Au7 -0.00028 0.00059 0.00091
F1 -0.00384 0.00443 -0.00675
F2 -0.00012 -0.00029 0.00118
F3 -0.00028 -0.00168 0.00417
F4 0.00377 -0.00310 0.00196
F5 -0.00002 0.00045 0.00038
F6 0.00025 -0.00045 0.00091
F7 -0.00355 -0.00147 0.00416
F8 0.00010 0.00328 -0.00043
F9 0.00180 -0.00458 -0.00712
F10 -0.00079 -0.00182 -0.00114
F11 -0.00390 -0.00356 0.00125
F12 0.00142 0.00099 0.00064
F13 0.00414 -0.00033 -0.00422
F14 -0.00052 -0.00177 0.00280
F15 -0.00613 -0.00695 0.01186
F16 -0.00055 -0.00134 -0.00080
F17 -0.00333 -0.00091 0.00280
F18 -0.00027 0.00437 -0.00205
F19 0.00019 0.00035 0.00098
F20 0.00119 0.00025 0.00175
F21 -0.00171 0.00220 0.00173
F22 -0.00034 -0.00104 0.00199
F23 -0.00066 0.00014 0.00212
F24 0.00287 0.00235 -0.00065
F25 0.00169 -0.00387 0.00150
F26 0.00007 -0.00015 -0.00058
F27 0.00057 -0.00139 0.00013
F28 -0.00055 -0.00183 -0.00221
F29 -0.00395 0.00390 -0.00120
F30 -0.00188 -0.00926 -0.00152
F31 0.00159 0.00489 0.00049
F32 -0.00019 -0.00011 -0.00242

Au5 moved by -0.01500 0.00001 0.00002
K1 -0.00012 0.00060 0.00011
K2 -0.00026 -0.00015 -0.00167
K3 0.00109 -0.00072 -0.00044
K4 0.00011 0.00079 -0.00064
K5 -0.00085 -0.00212 0.00163
K6 -0.00472 -0.00673 -0.00271
Rb1 0.00641 0.00060 -0.00221
Rb2 0.00024 0.00134 -0.00050
Rb3 0.00029 -0.00055 0.00016
Rb4 0.00272 0.00146 -0.00286
Rb5 -0.00167 -0.00046 -0.00115
Rb6 0.00019 -0.00062 0.00009
Tl1 -0.00125 -0.00260 -0.00423
Tl2 0.00309 -0.00267 0.00058
Tl3 0.00181 0.01440 -0.01260
Tl4 0.00142 0.00049 0.00462
Tl5 -0.00032 -0.00117 -0.00224
Tl6 -0.00855 0.00774 0.03627
Hg1 0.00108 0.00159 -0.00104
Hg2 0.00056 -0.00031 -0.00163
Hg3 -0.02540 0.01496 -0.02408
Hg4 -0.00162 0.00153 0.00112
Hg5 -0.00052 -0.00278 0.00163
Hg6 -0.01358 0.01813 -0.01992
Hg7 -0.00076 0.00147 0.00217
Au1 0.00292 -0.00457 -0.00033
Au2 -0.06381 -0.02001 0.02249
Au3 -0.07369 -0.03382 -0.00729
Au4 -0.00466 0.00533 0.00465
Au5 0.17287 0.02837 0.00637
Au6 0.00424 -0.00043 -0.00221
Au7 0.00203 0.00045 -0.00047
F1 0.00599 0.00697 -0.00057
F2 -0.00002 0.00019 0.00043
F3 -0.00035 -0.00154 0.00409
F4 0.00387 -0.00314 0.00172
F5 0.00041 -0.00005 -0.00010
F6 0.00020 -0.00010 0.00061
F7 -0.00431 -0.00122 -0.00049
F8 0.00094 -0.00405 0.00264
F9 0.00077 -0.00461 -0.00616
F10 0.00102 0.00073 0.00222
F11 -0.00373 -0.00354 0.00125
F12 0.00144 0.00093 0.00077
F13 0.00232 0.00248 -0.00320
F14 0.00217 -0.00592 -0.00533
F15 -0.00624 -0.00699 0.01162
F16 -0.00049 -0.00152 -0.00073
F17 0.00125 0.00208 -0.00160
F18 -0.00118 0.00248 -0.00092
F19 -0.00013 0.00064 0.00117
F20 0.00083 -0.00003 0.00102
F21 -0.00163 0.00210 0.00174
F22 -0.00036 -0.00098 0.00205
F23 -0.00057 -0.00053 0.00181
F24 0.00284 0.00231 -0.00081
F25 0.00117 -0.00229 0.00114
F26 0.00016 -0.00008 -0.00065
F27 -0.00054 -0.00014 0.00016
F28 -0.00053 -0.00180 -0.00241
F29 -0.00392 0.00378 -0.00135
F30 -0.00259 -0.01102 -0.00158
F31 0.00165 0.00513 0.00030
F32 0.00029 0.00016 -0.00250

Au5 moved by 0.00117 0.01495 -0.00002
K1 -0.00013 0.00059 0.00003
K2 -0.00024 -0.00018 -0.00179
K3 0.00132 -0.00084 -0.00006
K4 0.00056 0.00090 -0.00146
K5 -0.00085 -0.00221 0.00150
K6 -0.00455 -0.00629 -0.00270
Rb1 0.00666 0.00036 -0.00252
Rb2 0.00022 0.00140 -0.00055
Rb3 0.00006 -0.00052 0.00001
Rb4 0.00250 0.00178 -0.00281
Rb5 -0.00181 -0.00007 -0.00101
Rb6 0.00021 -0.00055 -0.00005
Tl1 -0.00192 -0.00332 -0.00393
Tl2 0.00318 -0.00281 0.00059
Tl3 0.00171 0.01458 -0.01330
Tl4 -0.00681 0.02396 0.00537
Tl5 0.00021 -0.00022 -0.00133
Tl6 -0.00302 0.00642 -0.00018
Hg1 0.00089 0.00146 -0.00171
Hg2 0.00010 -0.00034 -0.00154
Hg3 -0.00954 0.00085 -0.00347
Hg4 -0.00150 0.00462 0.00164
Hg5 -0.00046 -0.00383 0.00026
Hg6 -0.01020 0.00530 -0.00742
Hg7 0.00157 0.00236 0.00235
Au1 0.00138 0.01981 -0.00368
Au2 0.02142 0.00096 -0.00481
Au3 0.03713 0.01103 0.00195
Au4 -0.00481 0.00200 0.00172
Au5 -0.03890 -0.06601 0.01462
Au6 0.00417 0.00561 0.01509
Au7 0.00234 0.00029 0.00071
F1 0.00171 0.00517 -0.00098
F2 -0.00007 0.00032 0.00051
F3 -0.00030 -0.00163 0.00419
F4 0.00385 -0.00314 0.00194
F5 0.00000 -0.00028 0.00017
F6 0.00022 -0.00028 0.00078
F7 -0.00342 -0.00171 0.00259
F8 -0.00005 -0.00132 0.00115
F9 0.00290 -0.00430 -0.00844
F10 0.00118 0.00026 0.00110
F11 -0.00432 -0.00442 0.00151
F12 0.00133 0.00103 0.00051
F13 0.00417 0.00223 -0.00741
F14 0.00133 -0.00497 -0.00173
F15 -0.00618 -0.00694 0.01180
F16 -0.00050 -0.00143 -0.00071
F17 0.00010 0.00304 -0.00200
F18 -0.00111 0.00403 -0.00166
F19 0.00002 0.00051 0.00127
F20 0.00120 0.00006 0.00136
F21 -0.00162 0.00211 0.00168
F22 -0.00037 -0.00106 0.00197
F23 -0.00080 -0.00010 0.00216
F24 0.00284 0.00236 -0.00076
F25 0.00263 -0.00775 0.00367
F26 0.00008 -0.00015 -0.00046
F27 -0.00044 0.00283 0.00004
F28 -0.00054 -0.00182 -0.00234
F29 -0.00385 0.00389 -0.00130
F30 -0.00230 -0.00813 -0.00049
F31 0.00164 0.00494 0.00047
F32 -0.00022 -0.00043 -0.00210

Au5 moved by -0.00117 -0.01495 0.00002
K1 -0.00018 0.00056 -0.00021
K2 -0.00027 -0.00037 -0.00174
K3 0.00106 -0.00080 -0.00065
K4 0.00036 0.00093 -0.00010
K5 -0.00084 -0.00219 0.00150
K6 -0.00440 -0.00684 -0.00267
Rb1 0.00641 0.00068 -0.00207
Rb2 0.00023 0.00137 -0.00057
Rb3 -0.00001 -0.00036 0.00049
Rb4 0.00233 0.00153 -0.00291
Rb5 -0.00174 -0.00074 -0.00108
Rb6 0.00019 -0.00051 0.00008
Tl1 -0.00093 -0.00280 -0.00462
Tl2 0.00311 -0.00266 0.00041
Tl3 0.00186 0.01444 -0.01266
Tl4 0.00423 -0.00548 0.00548
Tl5 -0.00037 -0.00063 -0.00258
Tl6 -0.00358 0.00895 0.01784
Hg1 0.00108 0.00009 -0.00207
Hg2 0.00062 -0.00081 -0.00116
Hg3 0.01549 -0.00500 0.02070
Hg4 -0.00214 -0.00223 0.00037
Hg5 0.00123 -0.00005 -0.00170
Hg6 0.00812 -0.00440 0.00680
Hg7 -0.00061 0.00009 0.00214
Au1 -0.00236 -0.02129 0.00261
Au2 -0.02127 -0.00232 0.00696
Au3 -0.04014 -0.01231 -0.00727
Au4 0.00506 -0.00134 -0.00109
Au5 0.04196 0.06831 -0.01463
Au6 -0.00248 -0.00381 -0.01494
Au7 -0.00064 0.00077 -0.00026
F1 0.00046 0.00625 -0.00629
F2 -0.00008 -0.00042 0.00111
F3 -0.00032 -0.00159 0.00407
F4 0.00380 -0.00310 0.00173
F5 0.00039 0.00067 0.00009
F6 0.00023 -0.00026 0.00074
F7 -0.00443 -0.00097 0.00110
F8 0.00109 0.00062 0.00102
F9 -0.00033 -0.00486 -0.00482
F10 -0.00093 -0.00134 0.00000
F11 -0.00332 -0.00268 0.00100
F12 0.00153 0.00089 0.00090
F13 0.00226 -0.00008 0.00015
F14 0.00034 -0.00277 -0.00085
F15 -0.00619 -0.00699 0.01168
F16 -0.00054 -0.00143 -0.00082
F17 -0.00225 -0.00186 0.00314
F18 -0.00035 0.00279 -0.00131
F19 0.00004 0.00047 0.00088
F20 0.00081 0.00016 0.00142
F21 -0.00172 0.00219 0.00179
F22 -0.00033 -0.00097 0.00207
F23 -0.00042 -0.00030 0.00176
F24 0.00287 0.00230 -0.00071
F25 0.00024 0.00153 -0.00099
F26 0.00015 -0.00008 -0.00077
F27 0.00040 -0.00432 0.00023
F28 -0.00054 -0.00181 -0.00228
F29 -0.00402 0.00379 -0.00125
F30 -0.00215 -0.01218 -0.00263
F31 0.00160 0.00509 0.00031
F32 0.00035 0.00049 -0.00283

Au5 moved by 0.00260 0.00472 0.01400
K1 -0.00010 0.00071 0.00017
K2 -0.00023 -0.00026 -0.00168
K3 0.00122 -0.00090 -0.00041
K4 0.00079 0.00060 -0.00074
K5 -0.00087 -0.00213 0.00154
K6 -0.00444 -0.00705 -0.00258
Rb1 0.00635 0.00082 -0.00213
Rb2 0.00023 0.00134 -0.00045
Rb3 -0.00011 -0.00058 0.00070
Rb4 0.00243 0.00163 -0.00286
Rb5 -0.00183 -0.00036 -0.00108
Rb6 0.00019 -0.00063 0.00021
Tl1 -0.00129 -0.00331 -0.00424
Tl2 0.00321 -0.00279 0.00061
Tl3 0.00186 0.01433 -0.01225
Tl4 -0.00300 0.01287 0.00379
Tl5 -0.00031 0.00133 -0.00064
Tl6 -0.01413 0.00590 0.03715
Hg1 0.00052 -0.00038 -0.00266
Hg2 0.00003 -0.00083 -0.00130
Hg3 0.02204 -0.01454 0.02395
Hg4 -0.00191 0.00238 0.00128
Hg5 -0.00096 -0.00369 0.00221
Hg6 0.00730 -0.01328 0.01182
Hg7 0.00118 0.00183 0.00245
Au1 0.00045 0.00684 -0.00429
Au2 0.00257 -0.00099 -0.00130
Au3 0.02350 0.00990 -0.01249
Au4 -0.00393 0.00279 -0.00178
Au5 -0.04287 -0.00966 -0.06649
Au6 0.00570 0.01032 0.01666
Au7 0.00221 0.00025 0.00064
F1 0.00447 0.00604 -0.00624
F2 -0.00017 0.00027 0.00043
F3 -0.00035 -0.00151 0.00396
F4 0.00382 -0.00310 0.00166
F5 -0.00005 0.00050 0.00048
F6 0.00027 -0.00058 0.00077
F7 -0.00550 -0.00127 -0.00198
F8 0.00035 0.00418 -0.00103
F9 0.00166 -0.00435 -0.00666
F10 0.00011 -0.00141 -0.00088
F11 -0.00373 -0.00324 0.00146
F12 0.00139 0.00097 0.00067
F13 0.00213 0.00044 -0.00370
F14 0.00212 0.00053 0.01033
F15 -0.00624 -0.00700 0.01159
F16 -0.00054 -0.00143 -0.00092
F17 -0.00317 -0.00202 0.00512
F18 -0.00012 0.00398 -0.00139
F19 0.00001 0.00071 0.00107
F20 0.00142 -0.00009 0.00137
F21 -0.00172 0.00229 0.00172
F22 -0.00036 -0.00088 0.00193
F23 -0.00088 0.00007 0.00231
F24 0.00287 0.00229 -0.00079
F25 0.00183 -0.00439 0.00205
F26 0.00012 0.00004 -0.00091
F27 0.00067 0.00005 0.00035
F28 -0.00055 -0.00182 -0.00245
F29 -0.00397 0.00376 -0.00128
F30 -0.00309 -0.01041 -0.00076
F31 0.00161 0.00512 0.00015
F32 -0.00018 -0.00019 -0.00223

Au5 moved by -0.00260 -0.00472 -0.01400
K1 -0.00021 0.00044 -0.00035
K2 -0.00028 -0.00030 -0.00185
K3 0.00116 -0.00074 -0.00030
K4 0.00012 0.00123 -0.00081
K5 -0.00082 -0.00227 0.00145
K6 -0.00451 -0.00609 -0.00279
Rb1 0.00672 0.00021 -0.00246
Rb2 0.00022 0.00144 -0.00066
Rb3 0.00016 -0.00029 -0.00019
Rb4 0.00240 0.00168 -0.00284
Rb5 -0.00172 -0.00045 -0.00102
Rb6 0.00022 -0.00043 -0.00018
Tl1 -0.00157 -0.00280 -0.00430
Tl2 0.00308 -0.00268 0.00038
Tl3 0.00171 0.01469 -0.01371
Tl4 0.00031 0.00480 0.00707
Tl5 0.00015 -0.00219 -0.00327
Tl6 0.00651 0.00908 -0.01818
Hg1 0.00145 0.00196 -0.00112
Hg2 0.00068 -0.00032 -0.00141
Hg3 -0.01539 0.00965 -0.00654
Hg4 -0.00174 0.00003 0.00073
Hg5 0.00178 -0.00013 -0.00368
Hg6 -0.00958 0.01462 -0.01253
Hg7 -0.00020 0.00061 0.00205
Au1 -0.00124 -0.00682 0.00319
Au2 -0.00332 -0.00033 0.00367
Au3 -0.02568 -0.01124 0.00748
Au4 0.00414 -0.00211 0.00254
Au5 0.04638 0.01253 0.06491
Au6 -0.00419 -0.00930 -0.01719
Au7 -0.00048 0.00079 -0.00019
F1 -0.00222 0.00538 -0.00100
F2 0.00002 -0.00038 0.00119
F3 -0.00027 -0.00171 0.00430
F4 0.00382 -0.00314 0.00201
F5 0.00044 -0.00009 -0.00021
F6 0.00018 0.00004 0.00075
F7 -0.00236 -0.00142 0.00564
F8 0.00070 -0.00492 0.00323
F9 0.00089 -0.00484 -0.00659
F10 0.00012 0.00031 0.00195
F11 -0.00390 -0.00384 0.00104
F12 0.00147 0.00094 0.00074
F13 0.00432 0.00170 -0.00371
F14 -0.00034 -0.00816 -0.01261
F15 -0.00613 -0.00693 0.01189
F16 -0.00050 -0.00143 -0.00061
F17 0.00106 0.00327 -0.00398
F18 -0.00134 0.00286 -0.00157
F19 0.00005 0.00027 0.00107
F20 0.00059 0.00031 0.00141
F21 -0.00162 0.00201 0.00176
F22 -0.00035 -0.00115 0.00210
F23 -0.00034 -0.00047 0.00161
F24 0.00284 0.00237 -0.00067
F25 0.00102 -0.00175 0.00059
F26 0.00011 -0.00027 -0.00032
F27 -0.00064 -0.00166 -0.00007
F28 -0.00053 -0.00181 -0.00217
F29 -0.00390 0.00392 -0.00127
F30 -0.00139 -0.00982 -0.00231
F31 0.00163 0.00491 0.00063
F32 0.00029 0.00025 -0.00269

Au6 moved by 0.01500 -0.00001 -0.00002
K1 -0.00014 0.00039 0.00042
K2 -0.00017 0.00021 -0.00176
K3 0.00119 -0.00068 -0.00035
K4 0.00041 0.00112 -0.00119
K5 -0.00090 -0.00196 0.00233
K6 -0.00447 -0.00676 -0.00255
Rb1 0.00650 0.00062 -0.00187
Rb2 0.00025 0.00125 -0.00019
Rb3 0.00012 -0.00069 0.00001
Rb4 0.00243 0.00150 -0.00258
Rb5 -0.00179 -0.00022 -0.00100
Rb6 0.00018 -0.00065 0.00018
Tl1 -0.00142 -0.00286 -0.00391
Tl2 0.00314 -0.00264 0.00139
Tl3 0.00180 0.01466 -0.01228
Tl4 -0.00204 0.00902 0.00498
Tl5 0.03001 -0.00915 0.04069
Tl6 -0.00326 0.00726 0.00913
Hg1 0.00234 0.00083 -0.00231
Hg2 0.00073 0.00149 -0.00091
Hg3 0.00191 -0.00268 0.00883
Hg4 -0.00226 -0.00715 0.00095
Hg5 0.04098 0.03601 -0.03370
Hg6 -0.00175 -0.00059 0.00149
Hg7 0.00283 0.00300 0.00157
Au1 -0.00603 -0.00197 0.00235
Au2 0.00296 0.00171 0.00309
Au3 0.00571 -0.00440 -0.00780
Au4 0.05897 -0.01110 0.02552
Au5 -0.00217 0.00424 0.00423
Au6 -0.16383 -0.05601 -0.03106
Au7 0.04014 0.04347 -0.00535
F1 0.00103 0.00591 -0.00439
F2 0.00078 0.00226 -0.00076
F3 -0.00035 -0.00153 0.00400
F4 0.00383 -0.00317 0.00157
F5 0.00081 -0.00032 0.00063
F6 0.00099 0.00115 -0.00016
F7 -0.00400 -0.00119 0.00109
F8 0.00040 0.00053 0.00095
F9 0.00161 -0.00496 -0.00731
F10 -0.00436 0.00080 0.00261
F11 -0.00407 -0.00326 0.00075
F12 0.00132 0.00082 0.00043
F13 0.00278 0.00181 -0.00374
F14 0.00042 -0.00372 -0.00140
F15 -0.00612 -0.00698 0.01141
F16 -0.00050 -0.00188 -0.00099
F17 -0.00137 0.00067 0.00148
F18 -0.00073 0.00375 -0.00154
F19 -0.00007 0.00034 0.00112
F20 -0.00406 -0.00155 -0.00118
F21 -0.00157 0.00208 0.00153
F22 -0.00036 -0.00093 0.00182
F23 0.00060 -0.00181 0.00164
F24 0.00290 0.00231 -0.00123
F25 0.00190 -0.00368 0.00185
F26 0.00010 -0.00015 -0.00061
F27 0.00075 -0.00043 0.00060
F28 -0.00056 -0.00179 -0.00274
F29 -0.00388 0.00378 -0.00173
F30 -0.00215 -0.01076 -0.00196
F31 0.00162 0.00507 0.00014
F32 -0.00007 -0.00040 -0.00221

Au6 moved by -0.01500 0.00001 0.00002
K1 -0.00017 0.00076 -0.00060
K2 -0.00034 -0.00076 -0.00177
K3 0.00119 -0.00095 -0.00037
K4 0.00050 0.00071 -0.00036
K5 -0.00079 -0.00243 0.00068
K6 -0.00449 -0.00639 -0.00282
Rb1 0.00657 0.00043 -0.00271
Rb2 0.00020 0.00152 -0.00092
Rb3 -0.00008 -0.00019 0.00049
Rb4 0.00240 0.00181 -0.00313
Rb5 -0.00176 -0.00059 -0.00111
Rb6 0.00022 -0.00041 -0.00014
Tl1 -0.00142 -0.00326 -0.00464
Tl2 0.00315 -0.00282 -0.00039
Tl3 0.00177 0.01436 -0.01366
Tl4 -0.00072 0.00864 0.00596
Tl5 -0.03141 0.00845 -0.04653
Tl6 -0.00337 0.00804 0.00869
Hg1 -0.00036 0.00076 -0.00146
Hg2 -0.00002 -0.00264 -0.00180
Hg3 0.00377 -0.00161 0.00831
Hg4 -0.00147 0.00940 0.00117
Hg5 -0.03845 -0.03784 0.03088
Hg6 -0.00001 0.00162 -0.00193
Hg7 -0.00183 -0.00056 0.00296
Au1 0.00520 0.00209 -0.00392
Au2 -0.00341 -0.00288 -0.00090
Au3 -0.00762 0.00321 0.00287
Au4 -0.05493 0.01124 -0.02290
Au5 0.00447 -0.00292 -0.00511
Au6 0.16375 0.05886 0.03300
Au7 -0.04068 -0.04504 0.00594
F1 0.00115 0.00551 -0.00293
F2 -0.00093 -0.00232 0.00233
F3 -0.00027 -0.00169 0.00426
F4 0.00382 -0.00307 0.00210
F5 -0.00042 0.00072 -0.00036
F6 -0.00054 -0.00169 0.00168
F7 -0.00386 -0.00149 0.00256
F8 0.00065 -0.00130 0.00126
F9 0.00096 -0.00424 -0.00598
F10 0.00461 -0.00176 -0.00152
F11 -0.00355 -0.00382 0.00176
F12 0.00154 0.00109 0.00098
F13 0.00365 0.00041 -0.00363
F14 0.00124 -0.00400 -0.00113
F15 -0.00625 -0.00695 0.01207
F16 -0.00053 -0.00099 -0.00054
F17 -0.00082 0.00050 -0.00027
F18 -0.00074 0.00311 -0.00141
F19 0.00014 0.00064 0.00102
F20 0.00605 0.00176 0.00391
F21 -0.00177 0.00222 0.00194
F22 -0.00034 -0.00110 0.00221
F23 -0.00180 0.00140 0.00228
F24 0.00281 0.00235 -0.00024
F25 0.00095 -0.00253 0.00079
F26 0.00013 -0.00008 -0.00063
F27 -0.00071 -0.00116 -0.00031
F28 -0.00052 -0.00185 -0.00189
F29 -0.00399 0.00390 -0.00083
F30 -0.00231 -0.00958 -0.00118
F31 0.00162 0.00496 0.00064
F32 0.00017 0.00045 -0.00270

Au6 moved by 0.00117 0.01495 -0.00002
K1 -0.00038 0.00068 -0.00014
K2 -0.00027 -0.00016 -0.00178
K3 0.00110 -0.00079 -0.00017
K4 0.00021 0.00100 -0.00089
K5 -0.00082 -0.00205 0.00158
K6 -0.00435 -0.00652 -0.00267
Rb1 0.00655 0.00054 -0.00228
Rb2 0.00026 0.00132 -0.00049
Rb3 0.00023 -0.00083 0.00008
Rb4 0.00232 0.00157 -0.00293
Rb5 -0.00182 -0.00007 -0.00124
Rb6 0.00020 -0.00066 -0.00004
Tl1 -0.00144 -0.00296 -0.00411
Tl2 0.00310 -0.00269 0.00060
Tl3 0.00176 0.01444 -0.01329
Tl4 -0.00104 0.00961 0.00531
Tl5 -0.00006 -0.00545 -0.00003
Tl6 -0.00284 0.00742 0.00964
Hg1 0.00196 0.00117 -0.00145
Hg2 0.00130 0.00205 -0.00091
Hg3 0.00390 -0.00211 0.00964
Hg4 -0.00856 0.01739 0.00269
Hg5 0.04080 0.03033 -0.02525
Hg6 -0.00132 0.00163 -0.00201
Hg7 0.00028 0.00150 0.00214
Au1 0.00233 -0.00036 -0.01827
Au2 0.00178 0.00062 0.00321
Au3 -0.00181 -0.00301 -0.00332
Au4 -0.00315 -0.00937 0.00421
Au5 0.00240 0.00562 0.00881
Au6 -0.06912 -0.08378 0.02410
Au7 0.04124 0.03536 -0.00172
F1 0.00138 0.00571 -0.00353
F2 0.00065 0.00155 -0.00138
F3 -0.00033 -0.00153 0.00421
F4 0.00385 -0.00313 0.00189
F5 0.00081 0.00027 0.00043
F6 0.00045 0.00021 -0.00047
F7 -0.00399 -0.00126 0.00186
F8 0.00078 0.00077 0.00162
F9 0.00120 -0.00462 -0.00684
F10 -0.00897 0.00078 0.00215
F11 -0.00117 -0.00460 0.00160
F12 0.00145 0.00092 0.00065
F13 0.00207 0.00308 -0.00071
F14 0.00137 -0.00413 -0.00159
F15 -0.00620 -0.00698 0.01179
F16 -0.00041 -0.00161 -0.00052
F17 -0.00090 0.00412 0.00065
F18 -0.00036 0.00366 -0.00175
F19 -0.00062 0.00080 0.00151
F20 0.00019 -0.00029 0.00119
F21 -0.00168 0.00212 0.00167
F22 -0.00032 -0.00101 0.00202
F23 -0.00058 -0.00027 0.00285
F24 0.00289 0.00230 -0.00080
F25 0.00018 -0.00463 0.00098
F26 0.00013 -0.00009 -0.00043
F27 -0.00060 -0.00088 -0.00033
F28 -0.00054 -0.00180 -0.00235
F29 -0.00393 0.00381 -0.00131
F30 -0.00236 -0.00997 -0.00150
F31 0.00163 0.00508 0.00048
F32 -0.00079 0.00024 -0.00304

Au6 moved by -0.00117 -0.01495 0.00002
K1 0.00007 0.00047 -0.00005
K2 -0.00024 -0.00040 -0.00175
K3 0.00128 -0.00084 -0.00054
K4 0.00070 0.00084 -0.00066
K5 -0.00088 -0.00235 0.00143
K6 -0.00460 -0.00663 -0.00269
Rb1 0.00652 0.00050 -0.00230
Rb2 0.00019 0.00146 -0.00062
Rb3 -0.00018 -0.00004 0.00041
Rb4 0.00251 0.00174 -0.00278
Rb5 -0.00174 -0.00074 -0.00087
Rb6 0.00020 -0.00040 0.00007
Tl1 -0.00140 -0.00315 -0.00444
Tl2 0.00319 -0.00278 0.00039
Tl3 0.00181 0.01458 -0.01266
Tl4 -0.00168 0.00806 0.00564
Tl5 0.00015 0.00454 -0.00358
Tl6 -0.00375 0.00788 0.00816
Hg1 0.00003 0.00036 -0.00233
Hg2 -0.00060 -0.00323 -0.00182
Hg3 0.00180 -0.00218 0.00751
Hg4 0.00528 -0.01574 -0.00048
Hg5 -0.03805 -0.03317 0.02288
Hg6 -0.00045 -0.00058 0.00152
Hg7 0.00070 0.00094 0.00238
Au1 -0.00309 0.00034 0.01753
Au2 -0.00223 -0.00183 -0.00102
Au3 0.00004 0.00171 -0.00203
Au4 0.00316 0.01015 -0.00363
Au5 0.00001 -0.00412 -0.00918
Au6 0.07095 0.08695 -0.02359
Au7 -0.04212 -0.03583 0.00228
F1 0.00081 0.00571 -0.00379
F2 -0.00081 -0.00165 0.00298
F3 -0.00029 -0.00169 0.00405
F4 0.00380 -0.00311 0.00178
F5 -0.00037 0.00009 -0.00019
F6 0.00000 -0.00073 0.00199
F7 -0.00386 -0.00142 0.00180
F8 0.00027 -0.00159 0.00060
F9 0.00136 -0.00457 -0.00643
F10 0.00918 -0.00186 -0.00106
F11 -0.00647 -0.00247 0.00087
F12 0.00141 0.00099 0.00076
F13 0.00436 -0.00086 -0.00670
F14 0.00031 -0.00359 -0.00094
F15 -0.00617 -0.00695 0.01169
F16 -0.00062 -0.00126 -0.00101
F17 -0.00126 -0.00284 0.00052
F18 -0.00111 0.00321 -0.00121
F19 0.00070 0.00017 0.00063
F20 0.00175 0.00049 0.00155
F21 -0.00167 0.00218 0.00181
F22 -0.00038 -0.00101 0.00202
F23 -0.00062 -0.00016 0.00106
F24 0.00282 0.00236 -0.00066
F25 0.00266 -0.00155 0.00166
F26 0.00010 -0.00014 -0.00081
F27 0.00061 -0.00072 0.00060
F28 -0.00054 -0.00183 -0.00226
F29 -0.00394 0.00387 -0.00125
F30 -0.00210 -0.01035 -0.00163
F31 0.00161 0.00495 0.00031
F32 0.00088 -0.00018 -0.00188

Au6 moved by 0.00260 0.00472 0.01400
K1 0.00012 0.00021 -0.00024
K2 -0.00006 0.00021 -0.00193
K3 0.00120 -0.00098 -0.00018
K4 0.00042 0.00075 -0.00086
K5 -0.00103 -0.00198 0.00212
K6 -0.00445 -0.00656 -0.00242
Rb1 0.00657 0.00060 -0.00219
Rb2 0.00021 0.00124 -0.00038
Rb3 -0.00010 -0.00069 0.00015
Rb4 0.00238 0.00170 -0.00262
Rb5 -0.00169 -0.00087 -0.00066
Rb6 0.00024 -0.00056 -0.00003
Tl1 -0.00148 -0.00294 -0.00398
Tl2 0.00317 -0.00302 0.00094
Tl3 0.00176 0.01479 -0.01292
Tl4 -0.00150 0.00861 0.00586
Tl5 0.03668 -0.00902 0.04409
Tl6 -0.00332 0.00904 0.01024
Hg1 0.00185 0.00118 -0.00170
Hg2 0.00058 0.00163 -0.00152
Hg3 0.00509 -0.00143 0.01048
Hg4 -0.00064 -0.00296 -0.00011
Hg5 -0.00203 0.00077 -0.00449
Hg6 -0.00180 0.00201 -0.00225
Hg7 0.00056 0.00075 0.00229
Au1 -0.00341 -0.01282 0.02770
Au2 0.00123 0.00119 0.00186
Au3 -0.00920 -0.00045 -0.00004
Au4 0.03613 -0.00604 0.01195
Au5 0.00364 0.01721 0.01553
Au6 -0.07461 -0.00984 -0.09248
Au7 0.01462 0.01795 -0.00923
F1 0.00139 0.00552 -0.00328
F2 0.00013 -0.00111 0.00146
F3 -0.00028 -0.00159 0.00412
F4 0.00385 -0.00324 0.00178
F5 0.00020 0.00032 0.00058
F6 0.00173 0.00053 0.00083
F7 -0.00388 -0.00155 0.00192
F8 0.00063 0.00008 0.00151
F9 0.00116 -0.00412 -0.00648
F10 -0.00098 0.00164 0.00093
F11 -0.00333 -0.00346 0.00145
F12 0.00139 0.00107 0.00054
F13 0.00395 -0.00105 -0.00422
F14 0.00180 -0.00450 -0.00188
F15 -0.00617 -0.00710 0.01166
F16 -0.00033 -0.00191 -0.00055
F17 -0.00146 0.00175 0.00046
F18 -0.00088 0.00335 -0.00194
F19 -0.00043 0.00080 0.00148
F20 -0.00692 -0.00250 -0.00271
F21 -0.00161 0.00226 0.00157
F22 -0.00039 -0.00089 0.00185
F23 0.00032 0.00036 0.00369
F24 0.00294 0.00242 -0.00093
F25 0.00128 -0.00309 0.00130
F26 0.00009 -0.00016 -0.00049
F27 -0.00043 -0.00124 0.00000
F28 -0.00058 -0.00170 -0.00246
F29 -0.00402 0.00392 -0.00151
F30 -0.00245 -0.00972 -0.00137
F31 0.00160 0.00498 0.00031
F32 0.00062 0.00026 -0.00254

Au6 moved by -0.00260 -0.00472 -0.01400
K1 -0.00043 0.00093 0.00006
K2 -0.00045 -0.00076 -0.00160
K3 0.00118 -0.00065 -0.00054
K4 0.00049 0.00108 -0.00069
K5 -0.00066 -0.00241 0.00089
K6 -0.00450 -0.00659 -0.00294
Rb1 0.00650 0.00044 -0.00239
Rb2 0.00024 0.00153 -0.00072
Rb3 0.00015 -0.00019 0.00035
Rb4 0.00246 0.00160 -0.00308
Rb5 -0.00186 0.00005 -0.00145
Rb6 0.00017 -0.00050 0.00006
Tl1 -0.00136 -0.00317 -0.00456
Tl2 0.00311 -0.00244 0.00007
Tl3 0.00181 0.01424 -0.01302
Tl4 -0.00124 0.00906 0.00509
Tl5 -0.03937 0.00847 -0.05021
Tl6 -0.00331 0.00625 0.00762
Hg1 0.00016 0.00039 -0.00205
Hg2 0.00014 -0.00276 -0.00118
Hg3 0.00063 -0.00288 0.00668
Hg4 -0.00305 0.00548 0.00213
Hg5 0.00248 -0.00492 0.00322
Hg6 0.00005 -0.00099 0.00176
Hg7 0.00042 0.00168 0.00219
Au1 0.00258 0.01194 -0.02762
Au2 -0.00165 -0.00237 0.00032
Au3 0.00711 -0.00081 -0.00514
Au4 -0.03487 0.00640 -0.01127
Au5 -0.00107 -0.01472 -0.01513
Au6 0.07836 0.01195 0.09252
Au7 -0.01315 -0.01702 0.00988
F1 0.00080 0.00590 -0.00405
F2 -0.00029 0.00100 0.00018
F3 -0.00034 -0.00162 0.00414
F4 0.00380 -0.00300 0.00189
F5 0.00022 0.00006 -0.00033
F6 -0.00127 -0.00102 0.00061
F7 -0.00397 -0.00113 0.00173
F8 0.00042 -0.00086 0.00070
F9 0.00139 -0.00507 -0.00678
F10 0.00127 -0.00267 0.00018
F11 -0.00429 -0.00363 0.00105
F12 0.00147 0.00084 0.00087
F13 0.00247 0.00327 -0.00309
F14 -0.00012 -0.00323 -0.00067
F15 -0.00620 -0.00683 0.01182
F16 -0.00071 -0.00096 -0.00098
F17 -0.00071 -0.00058 0.00074
F18 -0.00058 0.00352 -0.00102
F19 0.00049 0.00018 0.00067
F20 0.00887 0.00274 0.00545
F21 -0.00174 0.00204 0.00190
F22 -0.00031 -0.00114 0.00218
F23 -0.00147 -0.00087 0.00013
F24 0.00277 0.00224 -0.00055
F25 0.00156 -0.00309 0.00134
F26 0.00014 -0.00007 -0.00075
F27 0.00045 -0.00036 0.00029
F28 -0.00050 -0.00193 -0.00217
F29 -0.00385 0.00375 -0.00104
F30 -0.00201 -0.01062 -0.00177
F31 0.00164 0.00505 0.00047
F32 -0.00050 -0.00020 -0.00237

Au7 moved by 0.01500 -0.00001 -0.00002
K1 -0.00009 0.00066 -0.00015
K2 -0.00047 -0.00040 -0.00155
K3 0.00128 -0.00096 -0.00027
K4 0.00031 0.00104 -0.00078
K5 -0.00077 -0.00223 0.00116
K6 -0.00457 -0.00645 -0.00286
Rb1 0.00661 0.00045 -0.00260
Rb2 0.00020 0.00145 -0.00073
Rb3 0.00019 -0.00026 0.00025
Rb4 0.00245 0.00177 -0.00301
Rb5 -0.00177 -0.00040 -0.00088
Rb6 0.00017 -0.00050 -0.00001
Tl1 -0.00166 -0.00335 -0.00439
Tl2 0.00316 -0.00278 0.00014
Tl3 0.00167 0.01411 -0.01374
Tl4 -0.00225 0.00854 0.00505
Tl5 -0.00207 0.00310 -0.00713
Tl6 -0.00355 0.00882 0.00797
Hg1 0.00197 0.01635 -0.00384
Hg2 0.00296 -0.01130 -0.01559
Hg3 0.00388 -0.00220 0.00884
Hg4 0.00283 -0.00211 -0.00017
Hg5 0.00048 -0.00392 0.00063
Hg6 -0.00112 0.00061 0.00028
Hg7 0.00475 0.00629 -0.02057
Au1 -0.00515 -0.00004 0.00275
Au2 0.00025 -0.00093 0.00150
Au3 -0.00202 -0.00290 -0.00240
Au4 0.01269 -0.00761 -0.00179
Au5 0.00001 0.00225 0.00070
Au6 0.04239 0.04085 -0.00538
Au7 -0.06615 -0.03699 0.04429
F1 0.00075 0.00553 -0.00326
F2 -0.00009 0.00025 0.00054
F3 -0.00036 -0.00158 0.00421
F4 0.00399 -0.00312 0.00201
F5 0.00257 0.00062 0.00131
F6 -0.00017 -0.00057 0.00131
F7 -0.00382 -0.00153 0.00242
F8 0.00002 0.00087 0.00107
F9 0.00171 -0.00470 -0.00749
F10 0.00169 -0.00262 -0.00026
F11 -0.00348 -0.00230 0.00012
F12 0.00142 0.00107 0.00077
F13 0.00482 -0.00007 -0.00491
F14 0.00153 -0.00398 -0.00112
F15 -0.00631 -0.00697 0.01202
F16 0.00029 -0.00143 0.00110
F17 -0.00124 0.00093 0.00078
F18 -0.00252 0.00385 -0.00036
F19 -0.00027 -0.00068 0.00002
F20 0.00357 0.00063 0.00303
F21 -0.00168 0.00217 0.00181
F22 -0.00038 -0.00107 0.00210
F23 -0.00087 0.00135 0.00087
F24 0.00280 0.00235 -0.00053
F25 0.00280 -0.00499 0.00219
F26 0.00024 -0.00002 -0.00060
F27 0.00093 -0.00225 0.00155
F28 -0.00051 -0.00184 -0.00218
F29 -0.00391 0.00386 -0.00108
F30 -0.00227 -0.00914 -0.00090
F31 0.00165 0.00498 0.00055
F32 0.00050 -0.00054 -0.00275

Au7 moved by -0.01500 0.00001 0.00002
K1 -0.00023 0.00050 -0.00003
K2 -0.00005 -0.00016 -0.00200
K3 0.00110 -0.00068 -0.00043
K4 0.00060 0.00078 -0.00078
K5 -0.00092 -0.00216 0.00184
K6 -0.00439 -0.00669 -0.00250
Rb1 0.00646 0.00059 -0.00198
Rb2 0.00025 0.00132 -0.00037
Rb3 -0.00014 -0.00062 0.00025
Rb4 0.00238 0.00154 -0.00269
Rb5 -0.00177 -0.00042 -0.00121
Rb6 0.00023 -0.00056 0.00005
Tl1 -0.00118 -0.00277 -0.00416
Tl2 0.00312 -0.00269 0.00087
Tl3 0.00191 0.01490 -0.01221
Tl4 -0.00051 0.00909 0.00590
Tl5 0.00188 -0.00401 0.00339
Tl6 -0.00303 0.00650 0.00983
Hg1 0.00034 -0.01458 -0.00005
Hg2 -0.00258 0.01015 0.01303
Hg3 0.00179 -0.00210 0.00831
Hg4 -0.00646 0.00438 0.00222
Hg5 0.00032 0.00009 -0.00208
Hg6 -0.00065 0.00036 -0.00072
Hg7 -0.00365 -0.00392 0.02544
Au1 0.00425 0.00011 -0.00387
Au2 -0.00068 -0.00026 0.00067
Au3 0.00023 0.00171 -0.00282
Au4 -0.01338 0.00906 0.00294
Au5 0.00231 -0.00093 -0.00154
Au6 -0.03843 -0.03638 0.00588
Au7 0.06659 0.03489 -0.04463
F1 0.00143 0.00590 -0.00407
F2 -0.00006 -0.00035 0.00108
F3 -0.00026 -0.00163 0.00404
F4 0.00366 -0.00312 0.00166
F5 -0.00216 -0.00022 -0.00106
F6 0.00063 0.00007 0.00012
F7 -0.00404 -0.00116 0.00124
F8 0.00100 -0.00168 0.00111
F9 0.00086 -0.00449 -0.00579
F10 -0.00149 0.00158 0.00137
F11 -0.00414 -0.00479 0.00234
F12 0.00144 0.00084 0.00064
F13 0.00164 0.00224 -0.00253
F14 0.00016 -0.00374 -0.00139
F15 -0.00606 -0.00696 0.01146
F16 -0.00133 -0.00142 -0.00262
F17 -0.00094 0.00024 0.00043
F18 0.00100 0.00305 -0.00251
F19 0.00040 0.00162 0.00209
F20 -0.00159 -0.00043 -0.00026
F21 -0.00167 0.00213 0.00165
F22 -0.00033 -0.00095 0.00194
F23 -0.00035 -0.00182 0.00305
F24 0.00291 0.00231 -0.00094
F25 0.00006 -0.00124 0.00046
F26 -0.00001 -0.00020 -0.00064
F27 -0.00090 0.00070 -0.00126
F28 -0.00057 -0.00179 -0.00245
F29 -0.00396 0.00381 -0.00147
F30 -0.00220 -0.01118 -0.00223
F31 0.00159 0.00504 0.00023
F32 -0.00043 0.00063 -0.00221

Au7 moved by 0.00117 0.01495 -0.00002
K1 0.00040 0.00063 -0.00022
K2 -0.00004 -0.00080 -0.00164
K3 0.00127 -0.00106 -0.00030
K4 0.00046 0.00121 -0.00079
K5 -0.00108 -0.00275 0.00112
K6 -0.00449 -0.00646 -0.00267
Rb1 0.00657 0.00040 -0.00238
Rb2 0.00013 0.00171 -0.00088
Rb3 0.00012 0.00070 0.00057
Rb4 0.00242 0.00175 -0.00284
Rb5 -0.00178 -0.00039 -0.00100
Rb6 0.00016 -0.00022 0.00020
Tl1 -0.00154 -0.00325 -0.00444
Tl2 0.00323 -0.00273 0.00013
Tl3 0.00187 0.01474 -0.01224
Tl4 -0.00195 0.00896 0.00513
Tl5 -0.00327 0.01631 -0.03010
Tl6 -0.00408 0.00822 0.00808
Hg1 0.01811 0.07960 -0.01698
Hg2 -0.01636 0.01929 0.04215
Hg3 0.00249 -0.00205 0.00896
Hg4 -0.00203 -0.00027 0.00070
Hg5 -0.00099 -0.00276 -0.00052
Hg6 -0.00109 0.00318 0.00002
Hg7 0.00379 -0.00542 -0.00539
Au1 0.00066 -0.00100 0.00168
Au2 -0.00017 0.00051 0.00164
Au3 0.00142 0.00173 0.00055
Au4 -0.01004 0.00641 0.00102
Au5 0.00114 0.00055 -0.00055
Au6 0.04947 0.03689 -0.00049
Au7 -0.04116 -0.14650 0.00138
F1 0.00081 0.00559 -0.00360
F2 0.00001 -0.00002 0.00028
F3 -0.00031 -0.00188 0.00400
F4 0.00372 -0.00302 0.00173
F5 0.00163 0.00118 0.00225
F6 -0.00057 -0.00294 0.00563
F7 -0.00390 -0.00135 0.00163
F8 -0.00176 -0.00596 -0.00165
F9 0.00142 -0.00460 -0.00653
F10 0.00174 -0.00278 -0.00024
F11 -0.00110 -0.00343 -0.00125
F12 0.00145 0.00104 0.00080
F13 0.00337 0.00082 -0.00372
F14 0.00081 -0.00381 -0.00112
F15 -0.00610 -0.00682 0.01162
F16 -0.00125 -0.00049 -0.00186
F17 -0.00132 0.00043 0.00085
F18 -0.00140 0.00340 -0.00074
F19 0.00352 -0.00248 -0.00059
F20 0.00118 0.00073 0.00046
F21 -0.00167 0.00218 0.00180
F22 -0.00037 -0.00114 0.00207
F23 -0.00228 0.00043 0.00363
F24 0.00271 0.00238 -0.00038
F25 0.00086 -0.00215 0.00174
F26 0.00009 -0.00028 -0.00098
F27 0.00044 0.00012 0.00153
F28 -0.00050 -0.00197 -0.00218
F29 -0.00394 0.00394 -0.00114
F30 -0.00214 -0.00974 -0.00120
F31 0.00163 0.00481 0.00028
F32 -0.00040 0.00066 -0.00297

Au7 moved by -0.00117 -0.01495 0.00002
K1 -0.00071 0.00052 0.00004
K2 -0.00047 0.00024 -0.00189
K3 0.00111 -0.00058 -0.00041
K4 0.00045 0.00063 -0.00077
K5 -0.00061 -0.00166 0.00188
K6 -0.00446 -0.00668 -0.00269
Rb1 0.00650 0.00063 -0.00220
Rb2 0.00032 0.00107 -0.00023
Rb3 -0.00007 -0.00156 -0.00007
Rb4 0.00241 0.00156 -0.00286
Rb5 -0.00177 -0.00042 -0.00110
Rb6 0.00024 -0.00083 -0.00016
Tl1 -0.00130 -0.00288 -0.00410
Tl2 0.00306 -0.00274 0.00087
Tl3 0.00171 0.01429 -0.01369
Tl4 -0.00081 0.00868 0.00581
Tl5 0.00320 -0.01645 0.02508
Tl6 -0.00254 0.00709 0.00972
Hg1 -0.01717 -0.08407 0.01382
Hg2 0.01746 -0.02126 -0.04638
Hg3 0.00319 -0.00222 0.00817
Hg4 -0.00164 0.00269 0.00135
Hg5 0.00180 -0.00112 -0.00093
Hg6 -0.00066 -0.00217 -0.00048
Hg7 -0.00272 0.00798 0.00956
Au1 -0.00144 0.00100 -0.00293
Au2 -0.00029 -0.00172 0.00055
Au3 -0.00316 -0.00274 -0.00557
Au4 0.00976 -0.00564 -0.00016
Au5 0.00119 0.00079 -0.00028
Au6 -0.04515 -0.03342 0.00106
Au7 0.04120 0.15196 0.00115
F1 0.00137 0.00582 -0.00371
F2 -0.00016 -0.00009 0.00134
F3 -0.00032 -0.00134 0.00426
F4 0.00393 -0.00322 0.00193
F5 -0.00129 -0.00074 -0.00199
F6 0.00100 0.00237 -0.00407
F7 -0.00396 -0.00133 0.00202
F8 0.00278 0.00513 0.00389
F9 0.00115 -0.00460 -0.00676
F10 -0.00149 0.00172 0.00134
F11 -0.00656 -0.00365 0.00381
F12 0.00141 0.00087 0.00061
F13 0.00306 0.00138 -0.00367
F14 0.00086 -0.00390 -0.00139
F15 -0.00626 -0.00711 0.01185
F16 0.00022 -0.00236 0.00030
F17 -0.00085 0.00073 0.00037
F18 -0.00004 0.00345 -0.00224
F19 -0.00336 0.00341 0.00264
F20 0.00082 -0.00053 0.00230
F21 -0.00168 0.00211 0.00167
F22 -0.00033 -0.00089 0.00196
F23 0.00105 -0.00083 0.00030
F24 0.00300 0.00228 -0.00109
F25 0.00204 -0.00405 0.00093
F26 0.00014 0.00004 -0.00027
F27 -0.00039 -0.00174 -0.00122
F28 -0.00058 -0.00166 -0.00244
F29 -0.00393 0.00374 -0.00142
F30 -0.00232 -0.01058 -0.00194
F31 0.00161 0.00521 0.00050
F32 0.00048 -0.00060 -0.00196

Au7 moved by 0.00260 0.00472 0.01400
K1 -0.00034 0.00092 0.00002
K2 -0.00024 -0.00070 -0.00158
K3 0.00132 -0.00095 -0.00044
K4 0.00032 0.00103 -0.00093
K5 -0.00088 -0.00194 0.00138
K6 -0.00427 -0.00669 -0.00233
Rb1 0.00655 0.00055 -0.00229
Rb2 0.00026 0.00135 -0.00028
Rb3 0.00007 -0.00033 0.00033
Rb4 0.00236 0.00179 -0.00254
Rb5 -0.00206 -0.00081 -0.00089
Rb6 0.00012 -0.00046 0.00029
Tl1 -0.00149 -0.00308 -0.00430
Tl2 0.00320 -0.00277 0.00073
Tl3 0.00178 0.01387 -0.01266
Tl4 -0.00218 0.00894 0.00495
Tl5 0.00103 -0.01257 0.01388
Tl6 -0.00384 0.00856 0.00864
Hg1 0.00614 0.02006 -0.01454
Hg2 -0.02086 0.03803 0.05677
Hg3 0.00244 -0.00039 0.00895
Hg4 -0.00140 -0.00163 -0.00117
Hg5 0.00078 -0.00217 -0.00098
Hg6 -0.00098 0.00204 -0.00036
Hg7 -0.02032 -0.00975 0.05164
Au1 0.00005 -0.00041 0.00294
Au2 -0.00003 0.00016 0.00156
Au3 0.00136 0.00503 0.00042
Au4 -0.01209 0.00798 -0.00150
Au5 0.00164 0.00128 -0.00014
Au6 0.01667 0.01640 -0.00894
Au7 0.01922 -0.05389 -0.10549
F1 0.00098 0.00526 -0.00357
F2 -0.00001 -0.00012 0.00077
F3 -0.00041 -0.00147 0.00389
F4 0.00394 -0.00302 0.00177
F5 0.00135 0.00114 0.00172
F6 0.00076 0.00077 -0.00288
F7 -0.00390 -0.00143 0.00165
F8 0.00007 -0.00078 0.00051
F9 0.00152 -0.00457 -0.00670
F10 -0.00071 0.00027 0.00109
F11 -0.00427 -0.00459 0.00005
F12 0.00139 0.00103 0.00066
F13 0.00422 0.00062 -0.00422
F14 0.00059 -0.00385 -0.00109
F15 -0.00624 -0.00694 0.01172
F16 -0.00008 -0.00005 0.00094
F17 -0.00136 0.00027 0.00106
F18 0.00201 0.00138 -0.00587
F19 0.00509 -0.00381 -0.00216
F20 0.00321 -0.00010 0.00329
F21 -0.00168 0.00219 0.00170
F22 -0.00037 -0.00086 0.00178
F23 -0.00311 -0.00385 0.00509
F24 0.00292 0.00224 -0.00082
F25 0.00221 -0.00352 0.00212
F26 0.00016 0.00007 -0.00104
F27 0.00097 -0.00157 0.00197
F28 -0.00061 -0.00193 -0.00247
F29 -0.00391 0.00378 -0.00127
F30 -0.00215 -0.01011 -0.00141
F31 0.00161 0.00500 0.00016
F32 0.00143 -0.00090 0.00042

Au7 moved by -0.00260 -0.00472 -0.01400
K1 0.00002 0.00023 -0.00020
K2 -0.00027 0.00014 -0.00196
K3 0.00106 -0.00068 -0.00026
K4 0.00059 0.00079 -0.00062
K5 -0.00081 -0.00246 0.00162
K6 -0.00469 -0.00646 -0.00303
Rb1 0.00652 0.00049 -0.00229
Rb2 0.00019 0.00143 -0.00084
Rb3 -0.00003 -0.00054 0.00017
Rb4 0.00248 0.00152 -0.00316
Rb5 -0.00149 0.00000 -0.00122
Rb6 0.00029 -0.00060 -0.00026
Tl1 -0.00135 -0.00304 -0.00425
Tl2 0.00308 -0.00270 0.00026
Tl3 0.00179 0.01516 -0.01328
Tl4 -0.00056 0.00869 0.00600
Tl5 -0.00110 0.01223 -0.01809
Tl6 -0.00279 0.00676 0.00916
Hg1 -0.00404 -0.01841 0.01093
Hg2 0.02285 -0.04226 -0.06294
Hg3 0.00323 -0.00388 0.00819
Hg4 -0.00226 0.00406 0.00321
Hg5 -0.00001 -0.00172 -0.00048
Hg6 -0.00078 -0.00105 -0.00009
Hg7 0.01997 0.01165 -0.04461
Au1 -0.00069 0.00045 -0.00400
Au2 -0.00041 -0.00137 0.00064
Au3 -0.00310 -0.00597 -0.00550
Au4 0.01202 -0.00724 0.00208
Au5 0.00070 0.00007 -0.00070
Au6 -0.01462 -0.01432 0.00939
Au7 -0.01780 0.05755 0.10721
F1 0.00119 0.00615 -0.00375
F2 -0.00014 0.00002 0.00085
F3 -0.00021 -0.00175 0.00438
F4 0.00369 -0.00322 0.00190
F5 -0.00097 -0.00072 -0.00146
F6 -0.00031 -0.00130 0.00441
F7 -0.00396 -0.00126 0.00200
F8 0.00094 -0.00007 0.00167
F9 0.00105 -0.00462 -0.00659
F10 0.00095 -0.00134 0.00001
F11 -0.00336 -0.00254 0.00240
F12 0.00147 0.00089 0.00075
F13 0.00223 0.00159 -0.00316
F14 0.00107 -0.00386 -0.00142
F15 -0.00613 -0.00699 0.01175
F16 -0.00100 -0.00282 -0.00257
F17 -0.00081 0.00090 0.00015
F18 -0.00347 0.00548 0.00289
F19 -0.00502 0.00482 0.00431
F20 -0.00126 0.00031 -0.00055
F21 -0.00167 0.00211 0.00177
F22 -0.00033 -0.00116 0.00226
F23 0.00195 0.00346 -0.00121
F24 0.00279 0.00242 -0.00065
F25 0.00062 -0.00263 0.00051
F26 0.00006 -0.00031 -0.00019
F27 -0.00097 0.00005 -0.00171
F28 -0.00048 -0.00170 -0.00215
F29 -0.00396 0.00389 -0.00128
F30 -0.00231 -0.01021 -0.00171
F31 0.00163 0.00502 0.00062
F32 -0.00128 0.00092 -0.00528

F1 moved by 0.01500 -0.00001 -0.00002
K1 -0.00019 0.00052 0.00005
K2 -0.00029 -0.00031 -0.00170
K3 0.00132 -0.00097 -0.00052
K4 0.00043 0.00092 -0.00070
K5 -0.00087 -0.00230 0.00171
K6 -0.00129 -0.01162 -0.00120
Rb1 0.00825 0.00018 -0.00211
Rb2 0.00004 0.00131 -0.00035
Rb3 0.00001 -0.00043 0.00044
Rb4 0.00472 0.00394 -0.00427
Rb5 -0.00232 -0.00081 -0.00133
Rb6 0.00044 -0.00048 0.00025
Tl1 -0.00275 -0.00259 -0.00421
Tl2 0.00358 -0.00281 0.00057
Tl3 0.00059 0.01531 -0.01370
Tl4 -0.00162 0.00841 0.00492
Tl5 0.00020 -0.00064 -0.00175
Tl6 0.01096 0.01122 -0.00027
Hg1 0.00103 0.00093 -0.00194
Hg2 0.00054 -0.00029 -0.00104
Hg3 0.02519 -0.00690 0.03506
Hg4 -0.00197 0.00129 0.00120
Hg5 0.00057 -0.00119 0.00009
Hg6 -0.00052 0.00039 -0.00101
Hg7 0.00214 0.00069 -0.00025
Au1 -0.00122 0.00017 -0.00101
Au2 0.00040 0.00064 0.00020
Au3 -0.00124 -0.00103 -0.00373
Au4 0.00081 -0.00023 -0.00094
Au5 -0.00377 0.00169 0.00374
Au6 0.00084 0.00129 0.00060
Au7 0.00053 0.00027 0.00027
F1 -0.07695 0.00162 -0.03602
F2 -0.00006 -0.00032 0.00086
F3 0.00002 -0.00172 0.00345
F4 0.00351 -0.00305 0.00200
F5 -0.00001 0.00036 0.00028
F6 0.00025 -0.00015 0.00046
F7 0.01638 0.00285 0.01258
F8 0.00041 -0.00014 0.00110
F9 0.00138 -0.00444 -0.00611
F10 0.00014 -0.00065 0.00028
F11 -0.00416 -0.00377 0.00164
F12 0.00133 0.00101 0.00081
F13 0.00432 0.00215 -0.00346
F14 0.01730 -0.01106 0.00115
F15 -0.00503 -0.00727 0.01141
F16 -0.00060 -0.00151 -0.00110
F17 -0.00101 0.00071 0.00041
F18 -0.00060 0.01288 0.00369
F19 0.00013 0.00026 0.00085
F20 0.00085 0.00019 0.00137
F21 -0.00151 0.00141 0.00192
F22 -0.00098 -0.00021 0.00183
F23 -0.00042 -0.00006 0.00164
F24 0.00287 0.00237 -0.00093
F25 0.00153 -0.00323 0.00147
F26 0.00011 -0.00017 -0.00071
F27 -0.00008 -0.00094 0.00019
F28 -0.00062 -0.00188 -0.00249
F29 -0.00395 0.00379 -0.00149
F30 -0.00147 -0.01012 -0.00250
F31 0.00239 0.00461 0.00072
F32 -0.00003 -0.00009 -0.00235

F1 moved by -0.01500 0.00001 0.00002
K1 -0.00012 0.00063 -0.00022
K2 -0.00022 -0.00025 -0.00182
K3 0.00106 -0.00067 -0.00020
K4 0.00047 0.00091 -0.00085
K5 -0.00082 -0.00210 0.00129
K6 -0.00766 -0.00170 -0.00413
Rb1 0.00484 0.00084 -0.00248
Rb2 0.00041 0.00147 -0.00076
Rb3 0.00004 -0.00044 0.00007
Rb4 -0.00028 -0.00080 -0.00121
Rb5 -0.00123 0.00000 -0.00078
Rb6 -0.00004 -0.00058 -0.00021
Tl1 -0.00010 -0.00356 -0.00436
Tl2 0.00271 -0.00264 0.00043
Tl3 0.00300 0.01371 -0.01228
Tl4 -0.00113 0.00922 0.00603
Tl5 -0.00036 -0.00020 -0.00213
Tl6 -0.01556 0.00482 0.01703
Hg1 0.00095 0.00064 -0.00184
Hg2 0.00017 -0.00087 -0.00165
Hg3 -0.02043 0.00275 -0.01990
Hg4 -0.00170 0.00114 0.00084
Hg5 0.00019 -0.00270 -0.00152
Hg6 -0.00124 0.00057 0.00057
Hg7 -0.00117 0.00176 0.00473
Au1 0.00042 -0.00011 -0.00025
Au2 -0.00083 -0.00185 0.00199
Au3 -0.00054 -0.00023 -0.00158
Au4 -0.00069 0.00092 0.00163
Au5 0.00604 -0.00034 -0.00457
Au6 0.00096 0.00071 0.00014
Au7 0.00121 0.00078 0.00019
F1 0.07819 0.00895 0.03086
F2 -0.00010 0.00023 0.00074
F3 -0.00064 -0.00150 0.00482
F4 0.00411 -0.00318 0.00166
F5 0.00040 0.00004 -0.00002
F6 0.00020 -0.00039 0.00105
F7 -0.02361 -0.00537 -0.00830
F8 0.00064 -0.00062 0.00110
F9 0.00118 -0.00475 -0.00716
F10 0.00010 -0.00043 0.00081
F11 -0.00346 -0.00332 0.00087
F12 0.00154 0.00090 0.00061
F13 0.00213 0.00003 -0.00395
F14 -0.01602 0.00361 -0.00365
F15 -0.00731 -0.00665 0.01208
F16 -0.00045 -0.00135 -0.00044
F17 -0.00116 0.00047 0.00079
F18 -0.00078 -0.00612 -0.00662
F19 -0.00006 0.00072 0.00129
F20 0.00117 0.00003 0.00140
F21 -0.00185 0.00290 0.00155
F22 0.00029 -0.00182 0.00221
F23 -0.00081 -0.00034 0.00228
F24 0.00285 0.00228 -0.00054
F25 0.00131 -0.00294 0.00117
F26 0.00011 -0.00005 -0.00053
F27 0.00011 -0.00063 0.00009
F28 -0.00046 -0.00175 -0.00214
F29 -0.00394 0.00388 -0.00107
F30 -0.00302 -0.01017 -0.00062
F31 0.00082 0.00541 0.00006
F32 0.00014 0.00015 -0.00255

F1 moved by 0.00117 0.01495 -0.00002
K1 -0.00019 0.00029 -0.00001
K2 -0.00031 -0.00013 -0.00176
K3 0.00119 -0.00198 -0.00035
K4 0.00044 0.00094 -0.00060
K5 -0.00075 -0.00230 0.00134
K6 -0.00795 0.00437 -0.00522
Rb1 0.00616 0.00890 0.00388
Rb2 0.00034 0.00064 0.00003
Rb3 0.00003 -0.00051 0.00060
Rb4 0.00312 0.00515 -0.00340
Rb5 -0.00210 -0.00183 -0.00158
Rb6 0.00020 -0.00041 0.00089
Tl1 -0.00168 -0.00455 -0.00477
Tl2 0.00270 -0.00683 0.00135
Tl3 0.00151 0.01696 -0.01198
Tl4 -0.00161 0.00836 0.00552
Tl5 -0.00012 -0.00066 -0.00166
Tl6 0.00463 0.01803 0.00365
Hg1 0.00108 0.00077 -0.00201
Hg2 0.00044 -0.00031 -0.00113
Hg3 -0.00034 0.00253 0.00393
Hg4 -0.00199 0.00134 0.00107
Hg5 0.00047 -0.00217 -0.00037
Hg6 -0.00091 0.00018 -0.00005
Hg7 0.00191 0.00070 -0.00268
Au1 -0.00042 0.00030 -0.00280
Au2 -0.00001 0.00003 0.00005
Au3 -0.00056 -0.00104 -0.00248
Au4 -0.00013 0.00060 0.00107
Au5 -0.00050 0.00032 0.00063
Au6 0.00109 0.00100 0.00015
Au7 0.00066 0.00040 -0.00018
F1 -0.00890 -0.03790 -0.00606
F2 -0.00009 0.00010 0.00058
F3 -0.00024 -0.00177 0.00336
F4 0.00445 -0.00427 0.00227
F5 0.00019 0.00013 0.00004
F6 0.00023 -0.00001 0.00044
F7 0.00151 -0.00541 0.00535
F8 0.00045 -0.00017 0.00097
F9 0.00144 -0.00390 -0.00673
F10 0.00008 -0.00049 0.00032
F11 -0.00385 -0.00348 0.00190
F12 0.00169 0.00231 0.00094
F13 0.00204 0.00000 -0.00052
F14 -0.00356 -0.00365 -0.00173
F15 -0.00649 -0.00815 0.01179
F16 -0.00057 -0.00163 -0.00093
F17 -0.00093 0.00071 0.00037
F18 0.00515 0.01444 0.00940
F19 0.00014 0.00019 0.00080
F20 0.00094 0.00015 0.00128
F21 -0.00173 0.00483 0.00125
F22 -0.00002 0.00118 0.00108
F23 -0.00057 -0.00016 0.00190
F24 0.00293 0.00345 -0.00070
F25 0.00145 -0.00336 0.00140
F26 0.00013 -0.00028 -0.00102
F27 -0.00001 -0.00064 0.00016
F28 -0.00050 -0.00132 -0.00271
F29 -0.00365 0.00508 -0.00114
F30 0.00107 -0.00927 -0.00293
F31 0.00096 0.00377 -0.00172
F32 -0.00017 0.00044 -0.00050

F1 moved by -0.00117 -0.01495 0.00002
K1 -0.00012 0.00086 -0.00019
K2 -0.00020 -0.00042 -0.00177
K3 0.00119 0.00034 -0.00034
K4 0.00047 0.00089 -0.00096
K5 -0.00094 -0.00210 0.00165
K6 -0.00059 -0.01843 0.00012
Rb1 0.00690 -0.00752 -0.00805
Rb2 0.00011 0.00214 -0.00116
Rb3 0.00002 -0.00037 -0.00010
Rb4 0.00163 -0.00188 -0.00224
Rb5 -0.00145 0.00102 -0.00051
Rb6 0.00020 -0.00065 -0.00087
Tl1 -0.00118 -0.00155 -0.00378
Tl2 0.00360 0.00137 -0.00038
Tl3 0.00206 0.01204 -0.01399
Tl4 -0.00115 0.00929 0.00545
Tl5 -0.00004 -0.00018 -0.00225
Tl6 -0.01105 -0.00272 0.01407
Hg1 0.00090 0.00080 -0.00177
Hg2 0.00027 -0.00085 -0.00159
Hg3 0.00637 -0.00695 0.01365
Hg4 -0.00167 0.00109 0.00097
Hg5 0.00030 -0.00171 -0.00107
Hg6 -0.00084 0.00080 -0.00040
Hg7 -0.00095 0.00174 0.00725
Au1 -0.00036 -0.00026 0.00158
Au2 -0.00044 -0.00123 0.00214
Au3 -0.00124 -0.00023 -0.00276
Au4 0.00026 0.00008 -0.00039
Au5 0.00279 0.00105 -0.00150
Au6 0.00070 0.00099 0.00058
Au7 0.00108 0.00065 0.00063
F1 0.01049 0.05042 -0.00209
F2 -0.00006 -0.00020 0.00105
F3 -0.00038 -0.00145 0.00491
F4 0.00320 -0.00198 0.00141
F5 0.00021 0.00027 0.00024
F6 0.00021 -0.00053 0.00110
F7 -0.00941 0.00266 -0.00172
F8 0.00059 -0.00060 0.00123
F9 0.00113 -0.00529 -0.00658
F10 0.00016 -0.00059 0.00078
F11 -0.00377 -0.00361 0.00059
F12 0.00116 -0.00040 0.00047
F13 0.00440 0.00222 -0.00691
F14 0.00519 -0.00414 -0.00083
F15 -0.00588 -0.00578 0.01169
F16 -0.00047 -0.00123 -0.00059
F17 -0.00124 0.00046 0.00084
F18 -0.00684 -0.00789 -0.01265
F19 -0.00008 0.00079 0.00135
F20 0.00108 0.00008 0.00151
F21 -0.00161 -0.00057 0.00222
F22 -0.00069 -0.00322 0.00297
F23 -0.00067 -0.00024 0.00204
F24 0.00277 0.00121 -0.00075
F25 0.00139 -0.00281 0.00123
F26 0.00010 0.00005 -0.00020
F27 0.00004 -0.00094 0.00012
F28 -0.00058 -0.00231 -0.00189
F29 -0.00421 0.00260 -0.00141
F30 -0.00543 -0.01099 -0.00022
F31 0.00229 0.00627 0.00253
F32 0.00027 -0.00038 -0.00445

F1 moved by 0.00260 0.00472 0.01400
K1 -0.00016 0.00040 -0.00161
K2 -0.00016 -0.00066 -0.00354
K3 0.00100 -0.00134 0.00125
K4 0.00052 0.00103 -0.00181
K5 -0.00073 -0.00280 0.00004
K6 -0.00522 -0.00252 -0.00026
Rb1 0.00593 0.00582 0.00412
Rb2 0.00015 0.00197 -0.00120
Rb3 -0.00009 0.00001 -0.00111
Rb4 0.00362 0.00316 -0.00104
Rb5 -0.00186 -0.00080 0.00049
Rb6 0.00035 0.00024 -0.00181
Tl1 -0.00174 -0.00383 -0.00227
Tl2 0.00281 -0.00422 0.00094
Tl3 0.00086 0.01503 -0.01865
Tl4 -0.00213 0.00917 0.00687
Tl5 0.00009 -0.00057 -0.00456
Tl6 -0.01973 0.00421 0.02932
Hg1 0.00095 0.00100 -0.00218
Hg2 0.00024 -0.00098 -0.00381
Hg3 0.04565 -0.00730 0.06916
Hg4 -0.00139 0.00077 0.00042
Hg5 0.00057 -0.00090 -0.00170
Hg6 -0.00090 0.00098 -0.00155
Hg7 0.00163 -0.00041 0.00190
Au1 -0.00083 -0.00016 0.00114
Au2 -0.00053 0.00018 0.00119
Au3 -0.00360 -0.00057 0.00360
Au4 0.00056 0.00032 -0.00031
Au5 -0.00291 0.00338 -0.00246
Au6 0.00028 0.00121 0.00078
Au7 0.00112 0.00047 0.00012
F1 -0.04360 -0.00883 -0.08866
F2 0.00016 -0.00107 0.00275
F3 -0.00016 -0.00224 0.00547
F4 0.00517 -0.00368 0.00442
F5 -0.00009 0.00062 0.00135
F6 0.00004 -0.00078 0.00261
F7 0.01430 0.00227 0.00261
F8 0.00071 -0.00079 0.00189
F9 0.00186 -0.00462 -0.00964
F10 0.00002 -0.00087 0.00126
F11 -0.00422 -0.00339 0.00093
F12 0.00119 0.00183 -0.00053
F13 0.00348 0.00157 -0.00754
F14 0.00114 -0.00754 -0.00956
F15 -0.00748 -0.00694 0.01361
F16 0.00022 -0.00058 0.00204
F17 -0.00139 0.00039 0.00123
F18 0.00267 0.01455 -0.00041
F19 -0.00045 0.00105 0.00252
F20 0.00168 0.00061 0.00292
F21 -0.00121 0.00193 0.00108
F22 -0.00041 -0.00216 0.00164
F23 -0.00111 0.00011 0.00352
F24 0.00244 0.00347 -0.00001
F25 0.00175 -0.00331 0.00191
F26 -0.00002 -0.00059 0.00132
F27 0.00021 -0.00148 -0.00034
F28 -0.00049 -0.00182 -0.00146
F29 -0.00272 0.00553 -0.00091
F30 0.00026 -0.01037 -0.00514
F31 0.00202 0.00414 0.00182
F32 -0.00035 0.00071 -0.00413

F1 moved by -0.00260 -0.00472 -0.01400
K1 -0.00016 0.00075 0.00142
K2 -0.00035 0.00010 0.00000
K3 0.00137 -0.00029 -0.00196
K4 0.00039 0.00080 0.00026
K5 -0.00095 -0.00160 0.00295
K6 -0.00376 -0.01056 -0.00509
Rb1 0.00710 -0.00417 -0.00817
Rb2 0.00030 0.00080 0.00009
Rb3 0.00014 -0.00088 0.00161
Rb4 0.00121 0.00016 -0.00465
Rb5 -0.00169 -0.00002 -0.00260
Rb6 0.00005 -0.00130 0.00184
Tl1 -0.00110 -0.00229 -0.00626
Tl2 0.00347 -0.00129 0.00007
Tl3 0.00270 0.01401 -0.00731
Tl4 -0.00061 0.00848 0.00409
Tl5 -0.00025 -0.00027 0.00066
Tl6 0.01326 0.01121 -0.01133
Hg1 0.00103 0.00057 -0.00160
Hg2 0.00047 -0.00018 0.00110
Hg3 -0.04314 0.00366 -0.05563
Hg4 -0.00228 0.00166 0.00162
Hg5 0.00019 -0.00300 0.00025
Hg6 -0.00085 0.00000 0.00113
Hg7 -0.00067 0.00286 0.00260
Au1 0.00007 0.00021 -0.00241
Au2 0.00008 -0.00138 0.00097
Au3 0.00191 -0.00069 -0.00901
Au4 -0.00045 0.00036 0.00096
Au5 0.00536 -0.00210 0.00163
Au6 0.00153 0.00078 -0.00006
Au7 0.00061 0.00059 0.00034
F1 0.04836 0.01912 0.08422
F2 -0.00031 0.00098 -0.00114
F3 -0.00046 -0.00098 0.00279
F4 0.00249 -0.00257 -0.00073
F5 0.00048 -0.00022 -0.00108
F6 0.00041 0.00024 -0.00108
F7 -0.02176 -0.00494 0.00111
F8 0.00033 0.00001 0.00031
F9 0.00071 -0.00457 -0.00365
F10 0.00022 -0.00020 -0.00015
F11 -0.00339 -0.00369 0.00157
F12 0.00167 0.00009 0.00193
F13 0.00294 0.00061 0.00016
F14 0.00055 -0.00015 0.00712
F15 -0.00490 -0.00701 0.00987
F16 -0.00126 -0.00228 -0.00355
F17 -0.00079 0.00078 -0.00002
F18 -0.00421 -0.00799 -0.00254
F19 0.00051 -0.00007 -0.00037
F20 0.00035 -0.00039 -0.00014
F21 -0.00214 0.00239 0.00239
F22 -0.00029 0.00014 0.00239
F23 -0.00013 -0.00051 0.00042
F24 0.00327 0.00122 -0.00145
F25 0.00109 -0.00286 0.00072
F26 0.00025 0.00036 -0.00255
F27 -0.00018 -0.00010 0.00062
F28 -0.00059 -0.00180 -0.00316
F29 -0.00513 0.00217 -0.00164
F30 -0.00473 -0.00993 0.00200
F31 0.00122 0.00588 -0.00106
F32 0.00045 -0.00065 -0.00078

F2 moved by 0.01500 -0.00001 -0.00002
K1 0.00231 0.00125 0.00062
K2 -0.00013 -0.00029 -0.00150
K3 0.00121 -0.00082 -0.00044
K4 0.00257 0.00198 0.00019
K5 -0.00105 -0.00233 0.00148
K6 -0.00449 -0.00653 -0.00290
Rb1 0.00657 0.00048 -0.00250
Rb2 -0.00066 0.00128 -0.00098
Rb3 0.00613 -0.00373 0.00028
Rb4 0.00242 0.00173 -0.00317
Rb5 -0.00180 -0.00036 -0.00119
Rb6 0.00225 -0.00037 -0.00020
Tl1 -0.00145 -0.00315 -0.00450
Tl2 0.00353 -0.00258 0.00005
Tl3 0.00118 0.01539 -0.01333
Tl4 -0.00109 0.00894 0.00584
Tl5 -0.00361 0.00005 0.00059
Tl6 -0.00328 0.00753 0.00845
Hg1 0.00089 0.00094 -0.00171
Hg2 0.00000 0.00002 -0.00066
Hg3 0.00288 -0.00218 0.00848
Hg4 -0.00184 0.00124 0.00111
Hg5 0.00667 -0.00953 0.00754
Hg6 -0.00248 -0.00073 0.00009
Hg7 0.00039 0.00139 0.00223
Au1 -0.00047 -0.00012 -0.00066
Au2 -0.00024 -0.00062 0.00145
Au3 -0.00111 -0.00059 -0.00271
Au4 -0.00052 0.00090 0.00007
Au5 0.00111 0.00068 -0.00052
Au6 0.00177 0.00168 0.00020
Au7 0.00086 0.00062 0.00027
F1 0.00111 0.00569 -0.00341
F2 -0.03024 0.01037 -0.00963
F3 0.00003 -0.00256 0.00516
F4 0.00377 -0.00323 0.00190
F5 0.00032 0.00047 0.00007
F6 0.00419 0.00253 0.00028
F7 -0.00389 -0.00137 0.00219
F8 0.00127 -0.00036 0.00026
F9 0.00127 -0.00457 -0.00646
F10 0.01128 -0.00301 0.00534
F11 -0.00373 -0.00363 0.00122
F12 0.00149 0.00099 0.00092
F13 0.00325 0.00107 -0.00349
F14 0.00087 -0.00375 -0.00106
F15 -0.00626 -0.00715 0.01193
F16 -0.00048 -0.00160 -0.00101
F17 -0.00071 0.00000 -0.00519
F18 -0.00075 0.00333 -0.00129
F19 -0.00036 -0.00078 0.00055
F20 0.00139 -0.00073 0.00110
F21 -0.00162 0.00217 0.00183
F22 -0.00049 -0.00093 0.00221
F23 -0.00034 -0.00003 0.00148
F24 0.00275 0.00241 -0.00022
F25 0.00123 -0.00316 0.00133
F26 0.00201 -0.00024 -0.00056
F27 -0.00001 -0.00074 0.00002
F28 -0.00140 -0.00215 -0.00323
F29 -0.00399 0.00377 -0.00107
F30 -0.00222 -0.01001 -0.00140
F31 0.00171 0.00508 0.00069
F32 0.00001 -0.00005 -0.00239

F2 moved by -0.01500 0.00001 0.00002
K1 -0.00262 -0.00003 -0.00075
K2 -0.00038 -0.00027 -0.00203
K3 0.00117 -0.00082 -0.00028
K4 -0.00166 -0.00011 -0.00173
K5 -0.00064 -0.00207 0.00152
K6 -0.00447 -0.00662 -0.00246
Rb1 0.00650 0.00056 -0.00208
Rb2 0.00111 0.00150 -0.00011
Rb3 -0.00680 0.00321 0.00023
Rb4 0.00241 0.00158 -0.00253
Rb5 -0.00175 -0.00045 -0.00091
Rb6 -0.00185 -0.00070 0.00025
Tl1 -0.00139 -0.00297 -0.00405
Tl2 0.00276 -0.00289 0.00095
Tl3 0.00240 0.01360 -0.01258
Tl4 -0.00167 0.00870 0.00510
Tl5 0.00346 -0.00080 -0.00452
Tl6 -0.00333 0.00777 0.00935
Hg1 0.00108 0.00062 -0.00208
Hg2 0.00071 -0.00119 -0.00205
Hg3 0.00280 -0.00209 0.00865
Hg4 -0.00182 0.00119 0.00092
Hg5 -0.00609 0.00580 -0.00925
Hg6 0.00073 0.00170 -0.00056
Hg7 0.00058 0.00105 0.00227
Au1 -0.00032 0.00017 -0.00060
Au2 -0.00020 -0.00059 0.00076
Au3 -0.00066 -0.00067 -0.00257
Au4 0.00063 -0.00027 0.00068
Au5 0.00121 0.00066 -0.00032
Au6 0.00006 0.00034 0.00052
Au7 0.00088 0.00045 0.00018
F1 0.00107 0.00573 -0.00392
F2 0.03078 -0.01100 0.01123
F3 -0.00065 -0.00064 0.00308
F4 0.00386 -0.00301 0.00177
F5 0.00007 -0.00006 0.00020
F6 -0.00380 -0.00315 0.00123
F7 -0.00397 -0.00131 0.00146
F8 -0.00023 -0.00040 0.00197
F9 0.00130 -0.00462 -0.00682
F10 -0.01084 0.00182 -0.00405
F11 -0.00389 -0.00345 0.00129
F12 0.00137 0.00092 0.00049
F13 0.00318 0.00113 -0.00391
F14 0.00080 -0.00396 -0.00146
F15 -0.00610 -0.00678 0.01154
F16 -0.00055 -0.00125 -0.00051
F17 -0.00141 0.00118 0.00644
F18 -0.00071 0.00353 -0.00168
F19 0.00043 0.00177 0.00160
F20 0.00062 0.00094 0.00168
F21 -0.00173 0.00213 0.00163
F22 -0.00021 -0.00110 0.00183
F23 -0.00089 -0.00037 0.00245
F24 0.00297 0.00225 -0.00124
F25 0.00161 -0.00301 0.00131
F26 -0.00181 0.00006 -0.00071
F27 0.00005 -0.00083 0.00026
F28 0.00031 -0.00148 -0.00138
F29 -0.00388 0.00390 -0.00148
F30 -0.00224 -0.01033 -0.00173
F31 0.00152 0.00495 0.00009
F32 0.00009 0.00011 -0.00253

F2 moved by 0.00117 0.01495 -0.00002
K1 0.00127 0.01451 0.00659
K2 -0.00025 -0.00247 -0.00201
K3 0.00116 -0.00079 -0.00020
K4 0.00054 0.00303 -0.00164
K5 -0.00095 -0.00297 0.00126
K6 -0.00445 -0.00655 -0.00151
Rb1 0.00651 0.00001 -0.00160
Rb2 0.00006 0.00290 0.00008
Rb3 -0.00200 0.00231 -0.00043
Rb4 0.00250 0.00136 -0.00141
Rb5 -0.00169 -0.00041 -0.00060
Rb6 0.00024 0.00101 0.00101
Tl1 -0.00147 -0.00296 -0.00383
Tl2 0.00351 -0.00093 0.00084
Tl3 0.00082 0.01055 -0.00988
Tl4 -0.00229 0.00942 0.00342
Tl5 -0.00033 0.00005 -0.00190
Tl6 -0.00349 0.00767 0.01049
Hg1 0.00043 -0.00034 -0.00326
Hg2 0.00155 -0.00391 -0.00360
Hg3 0.00286 -0.00207 0.00921
Hg4 -0.00155 -0.00041 -0.00054
Hg5 -0.00685 0.02770 -0.03716
Hg6 0.00039 0.00279 -0.00268
Hg7 0.00059 0.00059 0.00266
Au1 -0.00080 0.00057 -0.00074
Au2 0.00096 0.00046 0.00309
Au3 -0.00050 -0.00058 -0.00312
Au4 0.00010 -0.00255 0.00204
Au5 0.00092 0.00106 -0.00017
Au6 0.00323 0.00247 -0.00167
Au7 0.00116 0.00054 0.00010
F1 0.00082 0.00588 -0.00474
F2 0.00804 -0.05060 0.02399
F3 -0.00160 -0.00094 0.00268
F4 0.00388 -0.00147 0.00121
F5 0.00037 0.00277 0.00199
F6 0.00173 -0.00160 0.00154
F7 -0.00404 -0.00098 0.00040
F8 0.00217 -0.00039 0.00397
F9 0.00148 -0.00478 -0.00718
F10 -0.00308 -0.00434 0.00220
F11 -0.00397 -0.00301 0.00166
F12 0.00132 0.00080 0.00045
F13 0.00327 0.00102 -0.00457
F14 0.00088 -0.00405 -0.00204
F15 -0.00589 -0.00595 0.01097
F16 -0.00006 0.00031 0.00033
F17 -0.00427 -0.00165 0.00774
F18 -0.00068 0.00369 -0.00228
F19 -0.00257 0.00558 0.00255
F20 -0.00008 0.00114 0.00104
F21 -0.00154 0.00189 0.00124
F22 -0.00034 -0.00168 0.00128
F23 -0.00024 0.00132 0.00186
F24 0.00315 0.00187 0.00036
F25 0.00139 -0.00281 0.00304
F26 0.00195 0.00306 -0.00293
F27 0.00043 -0.00110 0.00074
F28 -0.00096 -0.00444 -0.00278
F29 -0.00394 0.00369 -0.00102
F30 -0.00218 -0.01041 -0.00197
F31 0.00241 0.00479 -0.00154
F32 -0.00006 0.00035 -0.00294

F2 moved by -0.00117 -0.01495 0.00002
K1 -0.00171 -0.01428 -0.00741
K2 -0.00026 0.00191 -0.00152
K3 0.00122 -0.00085 -0.00051
K4 0.00051 -0.00073 0.00036
K5 -0.00074 -0.00144 0.00174
K6 -0.00450 -0.00659 -0.00385
Rb1 0.00656 0.00103 -0.00297
Rb2 0.00039 -0.00012 -0.00120
Rb3 0.00196 -0.00314 0.00093
Rb4 0.00234 0.00195 -0.00428
Rb5 -0.00186 -0.00040 -0.00150
Rb6 0.00018 -0.00193 -0.00114
Tl1 -0.00137 -0.00316 -0.00472
Tl2 0.00277 -0.00456 0.00015
Tl3 0.00274 0.01846 -0.01605
Tl4 -0.00046 0.00823 0.00753
Tl5 0.00018 -0.00094 -0.00200
Tl6 -0.00313 0.00763 0.00731
Hg1 0.00154 0.00191 -0.00054
Hg2 -0.00082 0.00273 0.00088
Hg3 0.00283 -0.00220 0.00793
Hg4 -0.00211 0.00282 0.00256
Hg5 0.00806 -0.03199 0.03730
Hg6 -0.00214 -0.00180 0.00227
Hg7 0.00039 0.00185 0.00184
Au1 0.00002 -0.00052 -0.00052
Au2 -0.00143 -0.00169 -0.00094
Au3 -0.00127 -0.00068 -0.00215
Au4 0.00003 0.00322 -0.00129
Au5 0.00141 0.00028 -0.00067
Au6 -0.00146 -0.00049 0.00242
Au7 0.00057 0.00051 0.00036
F1 0.00137 0.00554 -0.00258
F2 -0.00852 0.05120 -0.02340
F3 0.00097 -0.00229 0.00559
F4 0.00377 -0.00476 0.00245
F5 0.00003 -0.00234 -0.00170
F6 -0.00129 0.00108 -0.00002
F7 -0.00382 -0.00170 0.00324
F8 -0.00109 -0.00038 -0.00176
F9 0.00108 -0.00441 -0.00610
F10 0.00326 0.00329 -0.00115
F11 -0.00365 -0.00406 0.00085
F12 0.00154 0.00111 0.00096
F13 0.00316 0.00117 -0.00283
F14 0.00078 -0.00366 -0.00048
F15 -0.00648 -0.00798 0.01250
F16 -0.00098 -0.00316 -0.00186
F17 0.00211 0.00276 -0.00658
F18 -0.00078 0.00317 -0.00068
F19 0.00260 -0.00456 -0.00040
F20 0.00213 -0.00092 0.00175
F21 -0.00181 0.00241 0.00223
F22 -0.00037 -0.00035 0.00276
F23 -0.00100 -0.00171 0.00208
F24 0.00255 0.00280 -0.00184
F25 0.00145 -0.00335 -0.00040
F26 -0.00169 -0.00329 0.00168
F27 -0.00040 -0.00047 -0.00045
F28 -0.00012 0.00082 -0.00180
F29 -0.00393 0.00399 -0.00153
F30 -0.00228 -0.00993 -0.00116
F31 0.00084 0.00523 0.00231
F32 0.00016 -0.00029 -0.00198

F2 moved by 0.00260 0.00472 0.01400
K1 0.00041 0.00621 0.00638
K2 -0.00021 -0.00092 -0.00018
K3 0.00135 -0.00087 -0.00147
K4 0.00181 0.00575 0.00501
K5 -0.00090 -0.00330 0.00161
K6 -0.00441 -0.00593 -0.00453
Rb1 0.00658 0.00000 -0.00364
Rb2 0.00018 0.00143 -0.00226
Rb3 -0.00189 0.00131 0.00404
Rb4 0.00223 0.00230 -0.00460
Rb5 -0.00199 -0.00006 -0.00238
Rb6 0.00076 0.00220 0.00128
Tl1 -0.00148 -0.00402 -0.00627
Tl2 0.00266 -0.00489 -0.00657
Tl3 0.00225 0.01733 -0.01306
Tl4 -0.00110 0.00808 0.00357
Tl5 -0.00082 -0.00069 0.00622
Tl6 -0.00332 0.00691 0.00587
Hg1 0.00096 0.00019 -0.00154
Hg2 -0.00002 -0.00045 0.00154
Hg3 0.00268 -0.00257 0.00709
Hg4 -0.00205 0.00147 0.00186
Hg5 0.00812 -0.03131 0.05304
Hg6 0.00057 0.00032 -0.00070
Hg7 -0.00005 0.00216 0.00156
Au1 -0.00008 -0.00063 -0.00098
Au2 -0.00006 -0.00062 0.00119
Au3 -0.00135 -0.00051 -0.00260
Au4 -0.00007 0.00391 -0.00408
Au5 0.00143 0.00049 -0.00069
Au6 0.00032 -0.00038 0.00125
Au7 0.00071 0.00007 0.00036
F1 0.00106 0.00554 -0.00196
F2 -0.01212 0.00950 -0.07556
F3 0.00128 -0.00343 0.00458
F4 0.00323 -0.00391 0.00198
F5 0.00059 0.00071 -0.00075
F6 0.00417 0.00317 -0.00342
F7 -0.00377 -0.00156 0.00407
F8 0.00098 -0.00009 0.00030
F9 0.00093 -0.00436 -0.00457
F10 0.00930 -0.00181 -0.00082
F11 -0.00352 -0.00392 0.00137
F12 0.00185 0.00132 0.00229
F13 0.00321 0.00088 -0.00209
F14 0.00090 -0.00285 0.00034
F15 -0.00630 -0.00735 0.01235
F16 -0.00114 -0.00179 -0.00259
F17 -0.00756 0.00349 0.00856
F18 -0.00087 0.00280 0.00013
F19 0.00040 -0.00083 -0.00122
F20 -0.00179 0.00101 -0.00195
F21 -0.00269 0.00219 0.00367
F22 0.00021 -0.00183 0.00390
F23 0.00127 0.00109 -0.00091
F24 0.00386 0.00326 0.00143
F25 0.00106 -0.00287 0.00128
F26 -0.00020 -0.00122 -0.00223
F27 -0.00038 -0.00024 0.00048
F28 -0.00125 0.00010 0.00484
F29 -0.00488 0.00521 0.00011
F30 -0.00209 -0.00888 -0.00020
F31 0.00085 0.00422 0.00181
F32 0.00016 -0.00054 -0.00150

F2 moved by -0.00260 -0.00472 -0.01400
K1 -0.00081 -0.00578 -0.00695
K2 -0.00030 0.00038 -0.00336
K3 0.00103 -0.00076 0.00076
K4 -0.00078 -0.00350 -0.00637
K5 -0.00078 -0.00109 0.00139
K6 -0.00455 -0.00722 -0.00083
Rb1 0.00649 0.00105 -0.00094
Rb2 0.00028 0.00133 0.00115
Rb3 0.00198 -0.00221 -0.00356
Rb4 0.00260 0.00101 -0.00111
Rb5 -0.00156 -0.00075 0.00028
Rb6 -0.00035 -0.00319 -0.00138
Tl1 -0.00137 -0.00210 -0.00227
Tl2 0.00363 -0.00056 0.00762
Tl3 0.00132 0.01170 -0.01292
Tl4 -0.00165 0.00956 0.00738
Tl5 0.00067 -0.00017 -0.01012
Tl6 -0.00330 0.00839 0.01192
Hg1 0.00102 0.00138 -0.00224
Hg2 0.00072 -0.00069 -0.00424
Hg3 0.00300 -0.00171 0.01004
Hg4 -0.00161 0.00096 0.00018
Hg5 -0.00688 0.02534 -0.05206
Hg6 -0.00230 0.00066 0.00028
Hg7 0.00102 0.00029 0.00296
Au1 -0.00070 0.00068 -0.00027
Au2 -0.00037 -0.00058 0.00103
Au3 -0.00042 -0.00075 -0.00268
Au4 0.00019 -0.00321 0.00472
Au5 0.00090 0.00085 -0.00014
Au6 0.00147 0.00235 -0.00053
Au7 0.00103 0.00099 0.00009
F1 0.00112 0.00588 -0.00537
F2 0.01143 -0.00731 0.07499
F3 -0.00191 0.00022 0.00369
F4 0.00442 -0.00234 0.00170
F5 -0.00019 -0.00030 0.00102
F6 -0.00376 -0.00372 0.00497
F7 -0.00409 -0.00112 -0.00042
F8 0.00007 -0.00067 0.00188
F9 0.00164 -0.00484 -0.00872
F10 -0.00894 0.00074 0.00186
F11 -0.00410 -0.00317 0.00113
F12 0.00101 0.00058 -0.00089
F13 0.00322 0.00132 -0.00531
F14 0.00076 -0.00487 -0.00286
F15 -0.00607 -0.00658 0.01113
F16 0.00010 -0.00108 0.00106
F17 0.00520 -0.00222 -0.00715
F18 -0.00060 0.00407 -0.00309
F19 -0.00033 0.00178 0.00336
F20 0.00383 -0.00078 0.00474
F21 -0.00064 0.00211 -0.00021
F22 -0.00092 -0.00018 0.00013
F23 -0.00252 -0.00150 0.00485
F24 0.00183 0.00140 -0.00291
F25 0.00178 -0.00330 0.00135
F26 0.00043 0.00095 0.00103
F27 0.00041 -0.00133 -0.00019
F28 0.00020 -0.00376 -0.00956
F29 -0.00298 0.00245 -0.00267
F30 -0.00237 -0.01146 -0.00294
F31 0.00239 0.00581 -0.00102
F32 -0.00006 0.00060 -0.00342

F3 moved by 0.01500 -0.00001 -0.00002
K1 -0.00021 0.00162 -0.00036
K2 -0.00132 0.00001 -0.00150
K3 0.00113 -0.00077 -0.00032
K4 -0.00053 0.00053 -0.00108
K5 -0.00068 -0.00127 0.00163
K6 -0.00556 -0.00697 -0.00336
Rb1 0.00648 0.00057 -0.00246
Rb2 0.00467 0.00614 0.00199
Rb3 0.00253 -0.00042 -0.00179
Rb4 0.00476 0.00042 -0.00169
Rb5 -0.00151 -0.00035 -0.00093
Rb6 0.03386 -0.00520 0.00654
Tl1 -0.00139 -0.00282 -0.00455
Tl2 0.00218 -0.00023 0.00165
Tl3 0.05519 -0.03821 -0.01079
Tl4 -0.00136 0.00879 0.00543
Tl5 0.00003 0.00005 -0.00199
Tl6 -0.00328 0.00771 0.00798
Hg1 0.00099 0.00077 -0.00175
Hg2 0.00232 -0.00173 -0.00073
Hg3 0.00277 -0.00226 0.00860
Hg4 -0.00188 0.00125 0.00116
Hg5 0.00018 -0.00143 -0.00161
Hg6 -0.00080 0.00045 -0.00033
Hg7 0.00042 0.00124 0.00227
Au1 -0.00039 -0.00002 -0.00060
Au2 -0.00024 -0.00064 0.00108
Au3 -0.00093 -0.00064 -0.00268
Au4 0.00004 0.00041 0.00030
Au5 0.00120 0.00068 -0.00047
Au6 0.00086 0.00098 0.00041
Au7 0.00082 0.00054 0.00012
F1 0.00142 0.00575 -0.00357
F2 0.00026 -0.00137 0.00291
F3 -0.12013 0.05218 -0.01310
F4 0.00378 -0.00271 0.00143
F5 0.00032 0.00009 -0.00021
F6 -0.00020 -0.00073 0.00088
F7 -0.00404 -0.00183 0.00347
F8 0.00040 -0.00022 0.00110
F9 0.00123 -0.00467 -0.00646
F10 0.00015 -0.00071 0.00073
F11 -0.00382 -0.00353 0.00123
F12 0.00130 0.00057 0.00047
F13 0.00290 0.00108 -0.00376
F14 0.00072 -0.00362 -0.00118
F15 -0.01337 -0.01036 0.01480
F16 -0.00128 -0.00447 -0.00379
F17 -0.00115 0.00062 0.00077
F18 -0.00052 0.00346 -0.00164
F19 -0.00029 0.00308 0.00410
F20 0.00107 -0.00030 0.00126
F21 -0.00094 0.00240 0.00153
F22 0.00031 -0.00308 -0.00013
F23 -0.00073 -0.00037 0.00179
F24 0.00213 0.00178 -0.00063
F25 0.00141 -0.00303 0.00128
F26 0.01113 0.00213 -0.01013
F27 0.00000 -0.00076 0.00013
F28 0.00050 -0.00378 -0.00355
F29 -0.00359 0.00320 -0.00119
F30 -0.00219 -0.01025 -0.00140
F31 0.02283 0.01020 0.01507
F32 0.00004 0.00007 -0.00235

F3 moved by -0.01500 0.00001 0.00002
K1 -0.00010 -0.00046 0.00018
K2 0.00081 -0.00058 -0.00203
K3 0.00125 -0.00086 -0.00040
K4 0.00144 0.00130 -0.00050
K5 -0.00101 -0.00313 0.00137
K6 -0.00339 -0.00617 -0.00198
Rb1 0.00660 0.00047 -0.00212
Rb2 -0.00425 -0.00349 -0.00316
Rb3 -0.00247 -0.00045 0.00227
Rb4 0.00008 0.00290 -0.00404
Rb5 -0.00204 -0.00046 -0.00118
Rb6 -0.03099 0.00388 -0.00605
Tl1 -0.00145 -0.00330 -0.00400
Tl2 0.00412 -0.00522 -0.00064
Tl3 -0.05389 0.07080 -0.01526
Tl4 -0.00139 0.00885 0.00552
Tl5 -0.00018 -0.00089 -0.00188
Tl6 -0.00334 0.00758 0.00981
Hg1 0.00098 0.00080 -0.00203
Hg2 -0.00161 0.00057 -0.00196
Hg3 0.00291 -0.00201 0.00852
Hg4 -0.00178 0.00117 0.00088
Hg5 0.00058 -0.00245 0.00016
Hg6 -0.00094 0.00052 -0.00009
Hg7 0.00054 0.00121 0.00223
Au1 -0.00039 0.00006 -0.00065
Au2 -0.00021 -0.00057 0.00110
Au3 -0.00084 -0.00062 -0.00259
Au4 0.00008 0.00028 0.00039
Au5 0.00113 0.00066 -0.00036
Au6 0.00094 0.00101 0.00032
Au7 0.00092 0.00052 0.00033
F1 0.00076 0.00567 -0.00374
F2 -0.00042 0.00125 -0.00127
F3 0.11975 -0.05861 0.02144
F4 0.00394 -0.00347 0.00224
F5 0.00007 0.00032 0.00048
F6 0.00065 0.00020 0.00063
F7 -0.00380 -0.00085 0.00017
F8 0.00065 -0.00055 0.00109
F9 0.00134 -0.00452 -0.00681
F10 0.00010 -0.00037 0.00037
F11 -0.00380 -0.00355 0.00127
F12 0.00156 0.00134 0.00094
F13 0.00354 0.00112 -0.00363
F14 0.00095 -0.00410 -0.00133
F15 0.00103 -0.00360 0.00867
F16 0.00025 0.00162 0.00223
F17 -0.00102 0.00055 0.00043
F18 -0.00094 0.00340 -0.00131
F19 0.00032 -0.00209 -0.00195
F20 0.00095 0.00053 0.00152
F21 -0.00239 0.00190 0.00194
F22 -0.00104 0.00105 0.00415
F23 -0.00050 -0.00003 0.00213
F24 0.00356 0.00288 -0.00083
F25 0.00143 -0.00313 0.00135
F26 -0.01093 -0.00230 0.00913
F27 0.00003 -0.00081 0.00015
F28 -0.00157 0.00010 -0.00110
F29 -0.00427 0.00447 -0.00136
F30 -0.00227 -0.01008 -0.00173
F31 -0.02007 -0.00023 -0.01483
F32 0.00006 -0.00001 -0.00257

F3 moved by 0.00117 0.01495 -0.00002
K1 0.00032 -0.00126 0.00085
K2 0.00047 -0.00119 -0.00258
K3 0.00129 -0.00102 -0.00075
K4 0.00087 0.00177 -0.00107
K5 -0.00086 -0.00618 0.00155
K6 -0.00418 -0.00538 -0.00281
Rb1 0.00564 -0.00080 -0.00128
Rb2 0.00268 0.01070 0.00196
Rb3 -0.00044 0.00215 0.00051
Rb4 0.00204 0.00580 -0.00339
Rb5 -0.00194 -0.00026 -0.00197
Rb6 0.00283 0.00106 0.00090
Tl1 -0.00138 -0.00474 -0.00416
Tl2 0.00400 -0.00686 -0.00177
Tl3 -0.05147 0.08645 -0.01655
Tl4 -0.00134 0.00892 0.00536
Tl5 -0.00047 -0.00279 -0.00025
Tl6 -0.00320 0.00738 0.01039
Hg1 0.00118 0.00138 -0.00218
Hg2 -0.00103 -0.00102 -0.00459
Hg3 0.00290 -0.00196 0.00902
Hg4 -0.00175 0.00104 0.00057
Hg5 0.00041 -0.00271 0.00046
Hg6 -0.00107 0.00035 0.00051
Hg7 0.00039 0.00144 0.00204
Au1 -0.00038 0.00019 -0.00070
Au2 -0.00020 -0.00059 0.00110
Au3 -0.00080 -0.00069 -0.00258
Au4 0.00006 0.00028 0.00041
Au5 0.00110 0.00065 -0.00030
Au6 0.00098 0.00107 0.00034
Au7 0.00089 0.00025 0.00045
F1 0.00101 0.00556 -0.00425
F2 -0.00101 0.00061 -0.00105
F3 0.04758 -0.08726 0.00381
F4 0.00714 -0.00479 0.00212
F5 0.00010 0.00035 0.00086
F6 0.00066 0.00276 -0.00242
F7 -0.00446 -0.00125 -0.00051
F8 0.00093 -0.00091 0.00046
F9 0.00135 -0.00434 -0.00672
F10 0.00052 0.00010 -0.00032
F11 -0.00386 -0.00359 0.00151
F12 0.00181 0.00184 0.00151
F13 0.00313 0.00075 -0.00394
F14 0.00075 -0.00349 -0.00167
F15 -0.00033 0.00674 0.00370
F16 -0.00037 0.00420 0.00616
F17 -0.00140 0.00067 -0.00032
F18 -0.00078 0.00304 -0.00133
F19 0.00069 -0.00016 0.00327
F20 0.00102 0.00126 0.00139
F21 -0.00128 0.00277 0.00332
F22 -0.00235 -0.00013 0.00510
F23 -0.00053 0.00114 0.00237
F24 0.00227 0.00485 -0.00059
F25 0.00149 -0.00322 0.00152
F26 -0.00526 -0.00664 0.00708
F27 0.00000 -0.00090 0.00024
F28 0.00042 -0.00103 -0.00185
F29 -0.00435 0.00584 -0.00139
F30 -0.00209 -0.00972 -0.00173
F31 -0.00050 -0.00826 -0.00365
F32 0.00016 -0.00020 -0.00216

F3 moved by -0.00117 -0.01495 0.00002
K1 -0.00064 0.00243 -0.00104
K2 -0.00097 0.00066 -0.00094
K3 0.00109 -0.00062 0.00004
K4 0.00004 0.00006 -0.00046
K5 -0.00082 0.00179 0.00144
K6 -0.00477 -0.00778 -0.00257
Rb1 0.00742 0.00186 -0.00331
Rb2 -0.00260 -0.00877 -0.00339
Rb3 0.00049 -0.00306 0.00004
Rb4 0.00280 -0.00247 -0.00238
Rb5 -0.00161 -0.00056 -0.00012
Rb6 -0.00266 -0.00214 -0.00091
Tl1 -0.00146 -0.00137 -0.00437
Tl2 0.00228 0.00139 0.00279
Tl3 0.05105 -0.05411 -0.00961
Tl4 -0.00141 0.00871 0.00560
Tl5 0.00032 0.00196 -0.00366
Tl6 -0.00341 0.00794 0.00739
Hg1 0.00080 0.00019 -0.00159
Hg2 0.00171 -0.00010 0.00188
Hg3 0.00279 -0.00232 0.00810
Hg4 -0.00191 0.00139 0.00148
Hg5 0.00036 -0.00118 -0.00190
Hg6 -0.00067 0.00062 -0.00094
Hg7 0.00058 0.00102 0.00246
Au1 -0.00040 -0.00015 -0.00056
Au2 -0.00025 -0.00062 0.00109
Au3 -0.00097 -0.00057 -0.00269
Au4 0.00006 0.00040 0.00028
Au5 0.00123 0.00069 -0.00054
Au6 0.00082 0.00093 0.00039
Au7 0.00085 0.00080 0.00000
F1 0.00117 0.00585 -0.00305
F2 0.00086 -0.00069 0.00266
F3 -0.04405 0.08147 0.00500
F4 0.00068 -0.00155 0.00157
F5 0.00029 0.00005 -0.00060
F6 -0.00022 -0.00333 0.00399
F7 -0.00340 -0.00145 0.00417
F8 0.00011 0.00015 0.00173
F9 0.00122 -0.00485 -0.00657
F10 -0.00028 -0.00118 0.00141
F11 -0.00375 -0.00350 0.00099
F12 0.00105 0.00007 -0.00011
F13 0.00330 0.00145 -0.00344
F14 0.00091 -0.00425 -0.00084
F15 -0.01190 -0.02037 0.01959
F16 -0.00067 -0.00699 -0.00758
F17 -0.00077 0.00051 0.00151
F18 -0.00068 0.00383 -0.00162
F19 -0.00061 0.00110 -0.00115
F20 0.00099 -0.00104 0.00140
F21 -0.00209 0.00153 0.00012
F22 0.00166 -0.00187 -0.00109
F23 -0.00069 -0.00155 0.00157
F24 0.00346 -0.00021 -0.00089
F25 0.00135 -0.00294 0.00110
F26 0.00549 0.00631 -0.00827
F27 0.00003 -0.00067 0.00004
F28 -0.00152 -0.00257 -0.00276
F29 -0.00352 0.00182 -0.00116
F30 -0.00238 -0.01063 -0.00141
F31 0.00389 0.01822 0.00450
F32 -0.00006 0.00026 -0.00276

F3 moved by 0.00260 0.00472 0.01400
K1 -0.00018 0.00047 0.00094
K2 -0.00019 -0.00127 -0.00157
K3 0.00129 -0.00096 -0.00109
K4 0.00033 0.00105 -0.00196
K5 -0.00090 -0.00339 0.00257
K6 -0.00452 -0.00646 -0.00424
Rb1 0.00663 0.00060 -0.00206
Rb2 0.00303 0.00734 0.00406
Rb3 -0.00052 -0.00083 0.00744
Rb4 0.00218 0.00350 -0.00210
Rb5 -0.00200 -0.00076 -0.00230
Rb6 0.01172 -0.00071 0.00339
Tl1 -0.00155 -0.00357 -0.00487
Tl2 0.00399 -0.00576 0.00072
Tl3 -0.00544 0.02626 -0.00257
Tl4 -0.00145 0.00882 0.00425
Tl5 -0.00017 -0.00014 -0.00169
Tl6 -0.00356 0.00813 0.00664
Hg1 0.00094 0.00058 -0.00276
Hg2 0.00104 -0.00308 -0.00368
Hg3 0.00285 -0.00182 0.00686
Hg4 -0.00168 0.00077 0.00040
Hg5 0.00048 -0.00109 -0.00148
Hg6 -0.00062 0.00116 -0.00149
Hg7 0.00056 0.00135 0.00117
Au1 -0.00026 -0.00005 -0.00147
Au2 -0.00022 -0.00061 0.00109
Au3 -0.00098 -0.00070 -0.00277
Au4 0.00003 0.00043 0.00033
Au5 0.00118 0.00072 -0.00058
Au6 0.00080 0.00110 0.00035
Au7 0.00094 0.00031 0.00006
F1 0.00048 0.00500 -0.00215
F2 0.00065 -0.00147 0.00128
F3 -0.01978 -0.01882 -0.02799
F4 0.00471 -0.00364 0.00023
F5 0.00008 0.00075 0.00091
F6 0.00002 -0.00066 -0.00086
F7 -0.00334 -0.00240 0.00304
F8 0.00051 -0.00032 0.00261
F9 0.00119 -0.00431 -0.00561
F10 -0.00064 -0.00166 0.00131
F11 -0.00392 -0.00346 0.00189
F12 0.00170 0.00164 0.00150
F13 0.00365 0.00065 -0.00170
F14 0.00100 -0.00406 0.00006
F15 -0.00542 -0.00755 0.00866
F16 -0.00046 0.00163 0.00070
F17 -0.00081 0.00004 0.00207
F18 -0.00112 0.00322 0.00029
F19 0.00127 0.00404 0.00503
F20 0.00100 0.00046 0.00123
F21 -0.00149 0.00285 0.00252
F22 -0.00255 0.00196 0.00378
F23 -0.00059 0.00061 0.00182
F24 0.00255 0.00348 -0.00124
F25 0.00152 -0.00305 0.00179
F26 -0.00575 0.00085 0.00124
F27 0.00013 -0.00092 0.00065
F28 0.00007 -0.00215 -0.00377
F29 -0.00408 0.00451 -0.00156
F30 -0.00215 -0.00961 -0.00093
F31 0.01755 0.00116 0.00322
F32 0.00026 -0.00018 -0.00155

F3 moved by -0.00260 -0.00472 -0.01400
K1 -0.00013 0.00068 -0.00112
K2 -0.00033 0.00072 -0.00194
K3 0.00109 -0.00067 0.00038
K4 0.00056 0.00078 0.00043
K5 -0.00078 -0.00099 0.00043
K6 -0.00444 -0.00669 -0.00113
Rb1 0.00644 0.00045 -0.00254
Rb2 -0.00273 -0.00494 -0.00523
Rb3 0.00052 -0.00024 -0.00644
Rb4 0.00269 -0.00013 -0.00389
Rb5 -0.00154 -0.00005 0.00020
Rb6 -0.01131 -0.00040 -0.00348
Tl1 -0.00130 -0.00255 -0.00369
Tl2 0.00228 0.00032 0.00026
Tl3 0.00943 0.00222 -0.02351
Tl4 -0.00130 0.00881 0.00670
Tl5 0.00002 -0.00069 -0.00218
Tl6 -0.00305 0.00716 0.01113
Hg1 0.00103 0.00099 -0.00102
Hg2 -0.00030 0.00190 0.00099
Hg3 0.00284 -0.00246 0.01027
Hg4 -0.00198 0.00166 0.00164
Hg5 0.00028 -0.00280 0.00005
Hg6 -0.00112 -0.00018 0.00105
Hg7 0.00040 0.00110 0.00333
Au1 -0.00052 0.00009 0.00022
Au2 -0.00022 -0.00060 0.00110
Au3 -0.00079 -0.00056 -0.00250
Au4 0.00010 0.00025 0.00036
Au5 0.00114 0.00062 -0.00026
Au6 0.00100 0.00089 0.00038
Au7 0.00079 0.00074 0.00038
F1 0.00171 0.00642 -0.00516
F2 -0.00080 0.00138 0.00032
F3 0.01929 0.01662 0.03634
F4 0.00291 -0.00260 0.00343
F5 0.00032 -0.00035 -0.00065
F6 0.00042 0.00011 0.00238
F7 -0.00452 -0.00028 0.00064
F8 0.00053 -0.00044 -0.00041
F9 0.00138 -0.00488 -0.00767
F10 0.00087 0.00057 -0.00021
F11 -0.00370 -0.00363 0.00061
F12 0.00116 0.00027 -0.00009
F13 0.00277 0.00155 -0.00570
F14 0.00066 -0.00364 -0.00258
F15 -0.00701 -0.00648 0.01488
F16 -0.00060 -0.00452 -0.00229
F17 -0.00135 0.00113 -0.00086
F18 -0.00033 0.00364 -0.00326
F19 -0.00116 -0.00300 -0.00281
F20 0.00102 -0.00024 0.00154
F21 -0.00185 0.00144 0.00095
F22 0.00188 -0.00402 0.00024
F23 -0.00063 -0.00101 0.00210
F24 0.00316 0.00117 -0.00022
F25 0.00132 -0.00311 0.00083
F26 0.00594 -0.00106 -0.00256
F27 -0.00010 -0.00065 -0.00036
F28 -0.00116 -0.00147 -0.00084
F29 -0.00379 0.00315 -0.00099
F30 -0.00231 -0.01072 -0.00220
F31 -0.01464 0.00900 -0.00241
F32 -0.00016 0.00024 -0.00337

F4 moved by 0.01500 -0.00001 -0.00002
K1 -0.00009 0.00139 0.00043
K2 0.00227 -0.00040 0.00099
K3 0.00129 -0.00062 -0.00065
K4 0.00125 0.00075 -0.00097
K5 -0.00242 -0.00367 0.00185
K6 -0.00375 -0.00672 -0.00215
Rb1 0.00940 -0.00228 0.00086
Rb2 -0.00035 0.00261 -0.00069
Rb3 -0.00116 0.00031 -0.00007
Rb4 0.00032 0.00151 -0.00255
Rb5 -0.00189 -0.00016 -0.00108
Rb6 0.00264 -0.00296 0.00036
Tl1 -0.00163 -0.00318 -0.00434
Tl2 0.00380 -0.00078 0.00006
Tl3 0.11581 -0.04146 -0.00808
Tl4 -0.00139 0.00886 0.00514
Tl5 -0.00029 -0.00022 -0.00173
Tl6 -0.00257 0.00660 0.00887
Hg1 0.00121 0.00085 -0.00220
Hg2 -0.00365 0.00008 -0.00348
Hg3 0.00259 -0.00238 0.00800
Hg4 -0.00197 0.00119 0.00114
Hg5 0.00048 -0.00188 -0.00058
Hg6 -0.00089 0.00067 -0.00043
Hg7 0.00051 0.00124 0.00223
Au1 -0.00036 0.00006 -0.00055
Au2 -0.00022 -0.00060 0.00110
Au3 -0.00090 -0.00064 -0.00263
Au4 0.00009 0.00033 0.00035
Au5 0.00111 0.00070 -0.00042
Au6 0.00091 0.00102 0.00038
Au7 0.00103 0.00041 0.00037
F1 0.00080 0.00636 -0.00239
F2 -0.00012 0.00001 0.00016
F3 -0.00047 0.00175 0.00402
F4 -0.12461 0.05869 -0.01465
F5 -0.00009 0.00066 -0.00068
F6 0.00042 -0.00048 0.00071
F7 -0.00499 -0.00048 -0.00098
F8 0.00061 -0.00050 0.00152
F9 0.00123 -0.00464 -0.00634
F10 0.00004 -0.00075 0.00065
F11 -0.00385 -0.00355 0.00136
F12 0.00147 0.00019 0.00100
F13 0.00329 0.00110 -0.00389
F14 0.00134 -0.00349 -0.00097
F15 0.00922 -0.00208 0.00706
F16 0.00661 0.00559 0.01237
F17 -0.00107 0.00047 0.00075
F18 -0.00080 0.00351 -0.00147
F19 0.00251 0.00039 -0.00132
F20 0.00034 0.00020 0.00131
F21 -0.00205 0.00157 0.00181
F22 -0.00014 -0.00136 0.00222
F23 0.00120 -0.00036 0.00082
F24 0.00337 0.00121 -0.00074
F25 0.00156 -0.00311 0.00145
F26 -0.00455 -0.00640 0.00986
F27 0.00007 -0.00090 0.00033
F28 -0.00113 -0.00164 -0.00192
F29 -0.00507 0.00321 -0.00136
F30 -0.00314 -0.00970 -0.00054
F31 -0.00324 -0.00597 -0.00717
F32 0.00006 -0.00008 -0.00249

F4 moved by -0.01500 0.00001 0.00002
K1 -0.00023 -0.00023 -0.00061
K2 -0.00279 -0.00020 -0.00461
K3 0.00109 -0.00101 -0.00006
K4 -0.00035 0.00108 -0.00057
K5 0.00077 -0.00075 0.00115
K6 -0.00521 -0.00643 -0.00321
Rb1 0.00364 0.00339 -0.00556
Rb2 0.00080 0.00016 -0.00043
Rb3 0.00120 -0.00118 0.00057
Rb4 0.00452 0.00183 -0.00313
Rb5 -0.00166 -0.00065 -0.00103
Rb6 -0.00227 0.00185 -0.00032
Tl1 -0.00121 -0.00295 -0.00421
Tl2 0.00248 -0.00467 0.00092
Tl3 -0.10383 0.06549 -0.01727
Tl4 -0.00136 0.00878 0.00581
Tl5 0.00014 -0.00062 -0.00216
Tl6 -0.00405 0.00871 0.00890
Hg1 0.00077 0.00072 -0.00158
Hg2 0.00433 -0.00124 0.00073
Hg3 0.00309 -0.00190 0.00912
Hg4 -0.00170 0.00124 0.00091
Hg5 0.00028 -0.00201 -0.00085
Hg6 -0.00085 0.00030 0.00000
Hg7 0.00046 0.00121 0.00228
Au1 -0.00042 -0.00001 -0.00070
Au2 -0.00022 -0.00061 0.00109
Au3 -0.00087 -0.00062 -0.00264
Au4 0.00004 0.00036 0.00034
Au5 0.00122 0.00064 -0.00042
Au6 0.00090 0.00097 0.00035
Au7 0.00070 0.00065 0.00008
F1 0.00139 0.00506 -0.00493
F2 -0.00003 -0.00011 0.00145
F3 -0.00031 -0.00475 0.00425
F4 0.12410 -0.06024 0.01771
F5 0.00048 -0.00025 0.00092
F6 0.00003 -0.00007 0.00081
F7 -0.00289 -0.00219 0.00466
F8 0.00043 -0.00026 0.00068
F9 0.00134 -0.00455 -0.00694
F10 0.00020 -0.00033 0.00045
F11 -0.00377 -0.00353 0.00114
F12 0.00139 0.00172 0.00041
F13 0.00313 0.00110 -0.00351
F14 0.00032 -0.00423 -0.00154
F15 -0.02136 -0.01170 0.01627
F16 -0.00755 -0.00827 -0.01360
F17 -0.00110 0.00070 0.00046
F18 -0.00066 0.00335 -0.00149
F19 -0.00243 0.00058 0.00348
F20 0.00166 0.00002 0.00147
F21 -0.00130 0.00273 0.00167
F22 -0.00056 -0.00067 0.00182
F23 -0.00240 -0.00003 0.00312
F24 0.00234 0.00345 -0.00073
F25 0.00128 -0.00306 0.00118
F26 0.00462 0.00612 -0.01093
F27 -0.00004 -0.00067 -0.00005
F28 0.00005 -0.00200 -0.00270
F29 -0.00281 0.00444 -0.00117
F30 -0.00132 -0.01063 -0.00260
F31 0.00631 0.01584 0.00781
F32 0.00004 0.00014 -0.00243

F4 moved by 0.00117 0.01495 -0.00002
K1 0.00007 -0.00179 -0.00075
K2 -0.00093 0.00477 0.00414
K3 0.00113 -0.00111 -0.00008
K4 0.00004 0.00122 0.00066
K5 -0.00248 -0.00357 0.00086
K6 -0.00488 -0.00708 -0.00462
Rb1 0.00305 0.00683 -0.00893
Rb2 0.00071 -0.00113 -0.00067
Rb3 0.00047 -0.00134 0.00158
Rb4 0.00268 0.00258 -0.00445
Rb5 -0.00174 -0.00090 -0.00126
Rb6 -0.00023 0.00177 -0.00018
Tl1 -0.00156 -0.00328 -0.00322
Tl2 0.00351 -0.00841 0.00076
Tl3 -0.03746 0.04603 -0.01316
Tl4 -0.00140 0.00885 0.00601
Tl5 -0.00033 -0.00171 -0.00265
Tl6 -0.00362 0.00903 0.00922
Hg1 0.00103 0.00112 -0.00175
Hg2 0.00030 0.00097 -0.00167
Hg3 0.00285 -0.00169 0.00867
Hg4 -0.00166 0.00122 0.00070
Hg5 0.00050 -0.00273 0.00001
Hg6 -0.00096 0.00022 0.00027
Hg7 0.00047 0.00121 0.00197
Au1 -0.00036 0.00003 -0.00091
Au2 -0.00022 -0.00057 0.00108
Au3 -0.00085 -0.00066 -0.00257
Au4 0.00004 0.00029 0.00039
Au5 0.00118 0.00065 -0.00039
Au6 0.00085 0.00099 0.00025
Au7 0.00088 0.00062 0.00031
F1 0.00114 0.00461 -0.00378
F2 -0.00019 0.00161 -0.00061
F3 0.00007 -0.00300 0.00406
F4 0.05295 -0.05114 0.00748
F5 0.00046 -0.00052 0.00143
F6 0.00021 0.00078 0.00062
F7 -0.00347 -0.00349 0.00227
F8 0.00032 -0.00046 0.00035
F9 0.00140 -0.00439 -0.00738
F10 0.00012 0.00006 0.00021
F11 -0.00377 -0.00354 0.00122
F12 0.00135 0.00187 0.00028
F13 0.00319 0.00088 -0.00304
F14 0.00049 -0.00461 -0.00167
F15 -0.00829 -0.01005 0.01207
F16 0.00178 -0.00623 -0.00071
F17 -0.00102 0.00081 0.00003
F18 -0.00068 0.00335 -0.00100
F19 0.00056 -0.00162 -0.00011
F20 0.00199 0.00105 0.00249
F21 -0.00129 0.00347 0.00173
F22 -0.00048 0.00038 0.00251
F23 -0.00201 0.00016 0.00343
F24 0.00245 0.00422 -0.00098
F25 0.00141 -0.00322 0.00119
F26 -0.00262 0.00353 -0.00981
F27 -0.00002 -0.00078 -0.00002
F28 -0.00018 0.00118 -0.00103
F29 -0.00388 0.00836 -0.00348
F30 -0.00169 -0.01075 -0.00265
F31 -0.00148 0.01493 0.00754
F32 0.00006 0.00019 -0.00221

F4 moved by -0.00117 -0.01495 0.00002
K1 -0.00038 0.00293 0.00055
K2 0.00040 -0.00535 -0.00753
K3 0.00125 -0.00052 -0.00063
K4 0.00087 0.00060 -0.00221
K5 0.00077 -0.00082 0.00212
K6 -0.00407 -0.00607 -0.00074
Rb1 0.00990 -0.00572 0.00411
Rb2 -0.00026 0.00391 -0.00044
Rb3 -0.00042 0.00045 -0.00108
Rb4 0.00216 0.00072 -0.00127
Rb5 -0.00181 0.00009 -0.00085
Rb6 0.00047 -0.00326 0.00032
Tl1 -0.00128 -0.00283 -0.00532
Tl2 0.00279 0.00292 0.00027
Tl3 0.04196 -0.01674 -0.01275
Tl4 -0.00135 0.00878 0.00494
Tl5 0.00018 0.00088 -0.00124
Tl6 -0.00300 0.00628 0.00855
Hg1 0.00095 0.00045 -0.00203
Hg2 0.00042 -0.00212 -0.00100
Hg3 0.00284 -0.00259 0.00845
Hg4 -0.00200 0.00121 0.00135
Hg5 0.00027 -0.00115 -0.00145
Hg6 -0.00078 0.00075 -0.00070
Hg7 0.00049 0.00124 0.00254
Au1 -0.00042 0.00001 -0.00035
Au2 -0.00023 -0.00064 0.00111
Au3 -0.00092 -0.00061 -0.00270
Au4 0.00008 0.00040 0.00030
Au5 0.00115 0.00069 -0.00045
Au6 0.00095 0.00100 0.00048
Au7 0.00085 0.00044 0.00014
F1 0.00105 0.00681 -0.00353
F2 0.00004 -0.00171 0.00224
F3 -0.00067 -0.00021 0.00421
F4 -0.04605 0.04527 -0.00384
F5 -0.00007 0.00092 -0.00116
F6 0.00023 -0.00133 0.00092
F7 -0.00440 0.00081 0.00144
F8 0.00072 -0.00030 0.00185
F9 0.00117 -0.00480 -0.00591
F10 0.00012 -0.00114 0.00089
F11 -0.00385 -0.00355 0.00128
F12 0.00150 0.00004 0.00113
F13 0.00324 0.00132 -0.00435
F14 0.00117 -0.00311 -0.00085
F15 -0.00415 -0.00395 0.01147
F16 -0.00284 0.00330 -0.00088
F17 -0.00115 0.00036 0.00117
F18 -0.00078 0.00352 -0.00196
F19 -0.00050 0.00260 0.00225
F20 0.00003 -0.00083 0.00030
F21 -0.00205 0.00084 0.00173
F22 -0.00023 -0.00240 0.00152
F23 0.00077 -0.00057 0.00050
F24 0.00324 0.00045 -0.00048
F25 0.00142 -0.00294 0.00144
F26 0.00291 -0.00374 0.00863
F27 0.00005 -0.00079 0.00030
F28 -0.00090 -0.00482 -0.00359
F29 -0.00398 -0.00063 0.00089
F30 -0.00277 -0.00959 -0.00049
F31 0.00485 -0.00501 -0.00684
F32 0.00004 -0.00013 -0.00271

F4 moved by 0.00260 0.00472 0.01400
K1 0.00002 -0.00084 0.00057
K2 -0.00116 0.00916 0.02161
K3 0.00127 -0.00063 -0.00100
K4 0.00077 0.00191 -0.00159
K5 -0.00181 -0.00337 0.00328
K6 -0.00458 -0.00755 -0.00418
Rb1 0.01198 -0.00560 0.00951
Rb2 0.00042 0.00073 0.00013
Rb3 -0.00039 0.00017 0.00047
Rb4 0.00192 0.00105 -0.00377
Rb5 -0.00182 -0.00039 -0.00158
Rb6 0.00058 0.00020 0.00302
Tl1 -0.00153 -0.00253 -0.00475
Tl2 0.00343 -0.00258 0.00146
Tl3 0.01278 0.01364 -0.00108
Tl4 -0.00139 0.00906 0.00447
Tl5 -0.00042 -0.00174 -0.00295
Tl6 -0.00307 0.00771 0.00395
Hg1 0.00088 0.00125 -0.00281
Hg2 -0.00022 -0.00070 -0.00464
Hg3 0.00250 -0.00238 0.00679
Hg4 -0.00124 0.00058 -0.00055
Hg5 0.00057 -0.00186 -0.00098
Hg6 -0.00089 0.00080 -0.00059
Hg7 0.00046 0.00125 0.00153
Au1 -0.00017 -0.00016 -0.00118
Au2 -0.00023 -0.00066 0.00113
Au3 -0.00108 -0.00075 -0.00288
Au4 0.00000 0.00038 0.00038
Au5 0.00127 0.00076 -0.00064
Au6 0.00064 0.00107 0.00030
Au7 0.00106 0.00043 0.00022
F1 0.00122 0.00585 -0.00110
F2 -0.00006 -0.00010 0.00058
F3 -0.00057 -0.00130 0.00246
F4 -0.01376 -0.00371 -0.05529
F5 0.00039 -0.00002 0.00365
F6 0.00026 0.00013 0.00029
F7 -0.00583 -0.00157 0.00882
F8 0.00075 -0.00091 0.00159
F9 0.00113 -0.00457 -0.00562
F10 -0.00002 -0.00053 0.00082
F11 -0.00381 -0.00350 0.00183
F12 0.00137 0.00026 0.00094
F13 0.00314 0.00110 -0.00240
F14 0.00094 -0.00364 0.00014
F15 -0.00451 -0.00749 0.00930
F16 0.00689 -0.00059 0.00368
F17 -0.00121 0.00034 0.00093
F18 -0.00083 0.00350 -0.00049
F19 -0.00124 -0.00058 0.00180
F20 0.00230 0.00177 0.00223
F21 -0.00164 0.00226 0.00181
F22 -0.00031 -0.00053 0.00203
F23 -0.00247 0.00140 0.00287
F24 0.00309 0.00226 -0.00173
F25 0.00147 -0.00331 0.00185
F26 0.00252 -0.00682 0.00173
F27 0.00012 -0.00104 0.00059
F28 -0.00047 -0.00142 -0.00289
F29 -0.00448 0.00374 -0.00276
F30 -0.00286 -0.00983 -0.00006
F31 -0.00226 0.01059 0.00060
F32 0.00017 -0.00012 -0.00184

F4 moved by -0.00260 -0.00472 -0.01400
K1 -0.00034 0.00197 -0.00075
K2 0.00047 -0.00901 -0.02337
K3 0.00111 -0.00101 0.00028
K4 0.00013 -0.00007 0.00006
K5 0.00013 -0.00101 -0.00026
K6 -0.00438 -0.00558 -0.00120
Rb1 0.00084 0.00706 -0.01454
Rb2 0.00003 0.00203 -0.00125
Rb3 0.00045 -0.00106 0.00005
Rb4 0.00294 0.00226 -0.00196
Rb5 -0.00173 -0.00043 -0.00053
Rb6 -0.00019 -0.00127 -0.00299
Tl1 -0.00131 -0.00359 -0.00382
Tl2 0.00285 -0.00290 -0.00049
Tl3 -0.00996 0.01568 -0.02500
Tl4 -0.00136 0.00858 0.00648
Tl5 0.00026 0.00089 -0.00094
Tl6 -0.00354 0.00758 0.01384
Hg1 0.00109 0.00033 -0.00097
Hg2 0.00094 -0.00045 0.00195
Hg3 0.00318 -0.00189 0.01034
Hg4 -0.00242 0.00185 0.00258
Hg5 0.00019 -0.00204 -0.00045
Hg6 -0.00086 0.00017 0.00016
Hg7 0.00051 0.00121 0.00297
Au1 -0.00061 0.00021 -0.00008
Au2 -0.00021 -0.00055 0.00105
Au3 -0.00069 -0.00051 -0.00239
Au4 0.00012 0.00031 0.00031
Au5 0.00106 0.00058 -0.00020
Au6 0.00116 0.00092 0.00043
Au7 0.00067 0.00062 0.00023
F1 0.00096 0.00556 -0.00623
F2 -0.00009 0.00001 0.00102
F3 -0.00003 -0.00194 0.00580
F4 0.02229 -0.00378 0.05779
F5 0.00001 0.00040 -0.00334
F6 0.00019 -0.00067 0.00122
F7 -0.00197 -0.00111 -0.00524
F8 0.00029 0.00015 0.00060
F9 0.00144 -0.00462 -0.00765
F10 0.00026 -0.00054 0.00027
F11 -0.00380 -0.00358 0.00068
F12 0.00149 0.00167 0.00048
F13 0.00329 0.00110 -0.00498
F14 0.00073 -0.00407 -0.00265
F15 -0.00796 -0.00648 0.01422
F16 -0.00780 -0.00233 -0.00524
F17 -0.00096 0.00083 0.00027
F18 -0.00063 0.00336 -0.00246
F19 0.00130 0.00154 0.00032
F20 -0.00026 -0.00154 0.00055
F21 -0.00170 0.00204 0.00167
F22 -0.00040 -0.00149 0.00202
F23 0.00121 -0.00179 0.00105
F24 0.00262 0.00241 0.00027
F25 0.00137 -0.00285 0.00078
F26 -0.00224 0.00655 -0.00305
F27 -0.00009 -0.00053 -0.00031
F28 -0.00061 -0.00220 -0.00172
F29 -0.00339 0.00393 0.00022
F30 -0.00159 -0.01049 -0.00307
F31 0.00561 -0.00056 0.00027
F32 -0.00007 0.00018 -0.00307

F5 moved by 0.01500 -0.00001 -0.00002
K1 -0.00023 0.00053 -0.00007
K2 0.00085 -0.00221 0.00384
K3 0.00122 -0.00084 -0.00047
K4 0.00338 0.00505 -0.00020
K5 -0.00082 -0.00230 0.00179
K6 -0.00448 -0.00661 -0.00252
Rb1 0.00652 0.00055 -0.00217
Rb2 0.00023 0.00139 -0.00040
Rb3 -0.00041 -0.00017 0.00037
Rb4 0.00240 0.00167 -0.00262
Rb5 -0.00174 -0.00060 -0.00074
Rb6 0.00026 -0.00054 -0.00005
Tl1 -0.00146 -0.00301 -0.00410
Tl2 0.00314 -0.00279 0.00078
Tl3 0.00195 0.01471 -0.01190
Tl4 -0.00174 0.00681 0.00756
Tl5 0.00002 -0.00071 -0.00187
Tl6 -0.00342 0.00799 0.00902
Hg1 0.00392 0.00019 -0.00014
Hg2 -0.00127 0.00122 0.00077
Hg3 0.00274 -0.00236 0.00889
Hg4 0.02086 -0.02393 -0.03156
Hg5 0.00090 -0.00184 -0.00096
Hg6 -0.00136 0.00172 -0.00084
Hg7 0.00141 0.00088 0.00168
Au1 -0.00355 0.00404 0.00178
Au2 -0.00023 -0.00084 0.00071
Au3 -0.00081 -0.00086 -0.00307
Au4 0.00019 -0.00081 -0.00036
Au5 0.00095 0.00049 -0.00058
Au6 0.00151 0.00155 0.00005
Au7 0.00326 0.00185 0.00060
F1 0.00089 0.00571 -0.00393
F2 0.00005 0.00011 0.00115
F3 -0.00019 -0.00171 0.00401
F4 0.00353 -0.00283 0.00200
F5 -0.04128 0.01423 0.02954
F6 0.00030 -0.00007 0.00031
F7 -0.00393 -0.00139 0.00167
F8 0.00141 -0.00444 0.00155
F9 0.00135 -0.00448 -0.00666
F10 -0.00029 -0.00014 0.00074
F11 -0.00539 -0.00245 0.00159
F12 0.00138 0.00098 0.00061
F13 0.00366 0.00045 -0.00393
F14 0.00107 -0.00401 -0.00154
F15 -0.00606 -0.00695 0.01148
F16 -0.00050 -0.00154 -0.00147
F17 -0.00066 0.00065 0.00064
F18 -0.00101 0.00341 -0.00161
F19 0.00267 -0.00073 0.00089
F20 0.00089 0.00046 0.00122
F21 -0.00163 0.00218 0.00163
F22 -0.00037 -0.00098 0.00190
F23 0.00030 0.00090 0.00095
F24 0.00292 0.00236 -0.00087
F25 0.01044 0.00564 -0.00703
F26 -0.00017 -0.00061 -0.00143
F27 0.00106 -0.00198 0.00101
F28 -0.00057 -0.00182 -0.00241
F29 -0.00396 0.00385 -0.00139
F30 -0.00225 -0.01012 -0.00156
F31 0.00157 0.00495 0.00019
F32 0.00053 0.00013 -0.00245

F5 moved by -0.01500 0.00001 0.00002
K1 -0.00009 0.00063 -0.00011
K2 -0.00128 0.00163 -0.00729
K3 0.00116 -0.00080 -0.00024
K4 -0.00246 -0.00331 -0.00137
K5 -0.00086 -0.00210 0.00121
K6 -0.00447 -0.00654 -0.00284
Rb1 0.00654 0.00049 -0.00242
Rb2 0.00022 0.00139 -0.00071
Rb3 0.00046 -0.00070 0.00013
Rb4 0.00243 0.00164 -0.00309
Rb5 -0.00181 -0.00022 -0.00137
Rb6 0.00014 -0.00052 0.00008
Tl1 -0.00138 -0.00311 -0.00446
Tl2 0.00315 -0.00268 0.00021
Tl3 0.00165 0.01431 -0.01405
Tl4 -0.00103 0.01082 0.00340
Tl5 -0.00015 -0.00012 -0.00200
Tl6 -0.00319 0.00731 0.00876
Hg1 -0.00154 0.00120 -0.00330
Hg2 0.00209 -0.00235 -0.00345
Hg3 0.00295 -0.00192 0.00824
Hg4 -0.02483 0.02718 0.03501
Hg5 -0.00013 -0.00205 -0.00048
Hg6 -0.00039 -0.00074 0.00041
Hg7 -0.00043 0.00158 0.00282
Au1 0.00276 -0.00392 -0.00299
Au2 -0.00022 -0.00037 0.00147
Au3 -0.00096 -0.00041 -0.00220
Au4 -0.00008 0.00146 0.00106
Au5 0.00138 0.00085 -0.00026
Au6 0.00029 0.00047 0.00067
Au7 -0.00147 -0.00071 -0.00014
F1 0.00129 0.00570 -0.00338
F2 -0.00020 -0.00020 0.00047
F3 -0.00044 -0.00150 0.00425
F4 0.00410 -0.00340 0.00169
F5 0.04144 -0.01431 -0.03123
F6 0.00015 -0.00047 0.00120
F7 -0.00392 -0.00129 0.00198
F8 -0.00039 0.00359 0.00062
F9 0.00122 -0.00471 -0.00661
F10 0.00052 -0.00094 0.00036
F11 -0.00225 -0.00463 0.00092
F12 0.00148 0.00093 0.00081
F13 0.00277 0.00174 -0.00343
F14 0.00060 -0.00371 -0.00098
F15 -0.00631 -0.00698 0.01200
F16 -0.00056 -0.00132 -0.00010
F17 -0.00150 0.00053 0.00055
F18 -0.00045 0.00346 -0.00135
F19 -0.00259 0.00165 0.00121
F20 0.00111 -0.00025 0.00156
F21 -0.00172 0.00212 0.00184
F22 -0.00034 -0.00105 0.00214
F23 -0.00150 -0.00127 0.00294
F24 0.00279 0.00230 -0.00059
F25 -0.00769 -0.01195 0.00983
F26 0.00038 0.00038 0.00021
F27 -0.00103 0.00040 -0.00073
F28 -0.00051 -0.00181 -0.00221
F29 -0.00391 0.00382 -0.00116
F30 -0.00221 -0.01021 -0.00157
F31 0.00167 0.00508 0.00060
F32 -0.00042 -0.00007 -0.00247

F5 moved by 0.00117 0.01495 -0.00002
K1 -0.00005 0.00015 0.00009
K2 -0.00219 0.00381 -0.01127
K3 0.00121 -0.00075 -0.00018
K4 0.00333 0.01200 0.00147
K5 -0.00091 -0.00202 0.00153
K6 -0.00447 -0.00652 -0.00312
Rb1 0.00655 0.00056 -0.00258
Rb2 0.00024 0.00110 -0.00082
Rb3 0.00026 -0.00149 -0.00015
Rb4 0.00242 0.00170 -0.00340
Rb5 -0.00187 -0.00006 -0.00142
Rb6 0.00002 -0.00088 -0.00102
Tl1 -0.00141 -0.00321 -0.00447
Tl2 0.00313 -0.00294 0.00001
Tl3 0.00203 0.01568 -0.01531
Tl4 -0.00095 0.00717 0.00818
Tl5 -0.00079 -0.00157 -0.00155
Tl6 -0.00318 0.00723 0.00829
Hg1 0.00612 0.00218 0.00103
Hg2 -0.00031 0.00201 -0.00083
Hg3 0.00290 -0.00184 0.00819
Hg4 -0.02453 0.03315 0.03836
Hg5 0.00015 -0.00413 0.00065
Hg6 -0.00090 -0.00231 0.00172
Hg7 0.00004 0.00194 0.00206
Au1 0.00169 -0.00461 -0.00261
Au2 0.00024 -0.00064 0.00116
Au3 -0.00111 -0.00049 -0.00231
Au4 0.00105 0.00234 0.00135
Au5 0.00139 0.00016 0.00000
Au6 0.00042 0.00117 0.00053
Au7 0.00147 0.00155 0.00085
F1 0.00124 0.00563 -0.00323
F2 0.00019 0.00247 0.00047
F3 -0.00041 -0.00146 0.00468
F4 0.00425 -0.00385 0.00180
F5 0.01164 -0.04787 -0.02799
F6 0.00036 0.00026 0.00055
F7 -0.00391 -0.00135 0.00232
F8 -0.00396 0.00446 -0.00171
F9 0.00122 -0.00475 -0.00678
F10 0.00010 0.00057 0.00006
F11 -0.00340 -0.00516 -0.00012
F12 0.00150 0.00096 0.00083
F13 0.00285 0.00183 -0.00293
F14 0.00056 -0.00357 -0.00072
F15 -0.00629 -0.00719 0.01211
F16 -0.00048 -0.00227 -0.00066
F17 -0.00013 0.00223 -0.00090
F18 -0.00052 0.00358 -0.00106
F19 0.00269 -0.00136 0.00171
F20 0.00149 0.00078 0.00076
F21 -0.00176 0.00214 0.00195
F22 -0.00034 -0.00099 0.00229
F23 -0.00113 -0.00091 0.00203
F24 0.00284 0.00240 -0.00065
F25 0.00589 -0.00374 -0.00577
F26 -0.00101 -0.00018 0.00256
F27 -0.00008 -0.00040 -0.00026
F28 -0.00049 -0.00147 -0.00202
F29 -0.00397 0.00388 -0.00119
F30 -0.00223 -0.00999 -0.00142
F31 0.00167 0.00522 0.00108
F32 -0.00041 -0.00031 -0.00217

F5 moved by -0.00117 -0.01495 0.00002
K1 -0.00026 0.00101 -0.00027
K2 0.00168 -0.00449 0.00773
K3 0.00118 -0.00088 -0.00054
K4 -0.00280 -0.01130 -0.00330
K5 -0.00078 -0.00238 0.00147
K6 -0.00449 -0.00662 -0.00225
Rb1 0.00652 0.00048 -0.00201
Rb2 0.00021 0.00168 -0.00029
Rb3 -0.00021 0.00062 0.00066
Rb4 0.00242 0.00162 -0.00231
Rb5 -0.00168 -0.00075 -0.00069
Rb6 0.00039 -0.00018 0.00107
Tl1 -0.00143 -0.00291 -0.00408
Tl2 0.00316 -0.00252 0.00099
Tl3 0.00154 0.01332 -0.01063
Tl4 -0.00179 0.01047 0.00275
Tl5 0.00062 0.00075 -0.00234
Tl6 -0.00343 0.00807 0.00950
Hg1 -0.00423 -0.00066 -0.00486
Hg2 0.00101 -0.00319 -0.00189
Hg3 0.00279 -0.00244 0.00894
Hg4 0.02024 -0.03077 -0.03534
Hg5 0.00062 0.00026 -0.00211
Hg6 -0.00085 0.00331 -0.00218
Hg7 0.00093 0.00051 0.00245
Au1 -0.00254 0.00468 0.00140
Au2 -0.00069 -0.00057 0.00103
Au3 -0.00066 -0.00077 -0.00296
Au4 -0.00092 -0.00163 -0.00065
Au5 0.00093 0.00118 -0.00084
Au6 0.00136 0.00082 0.00020
Au7 0.00027 -0.00049 -0.00041
F1 0.00094 0.00579 -0.00409
F2 -0.00035 -0.00262 0.00114
F3 -0.00021 -0.00175 0.00358
F4 0.00339 -0.00238 0.00188
F5 -0.01012 0.04961 0.02750
F6 0.00009 -0.00081 0.00098
F7 -0.00395 -0.00133 0.00133
F8 0.00510 -0.00535 0.00396
F9 0.00135 -0.00444 -0.00650
F10 0.00015 -0.00167 0.00104
F11 -0.00422 -0.00191 0.00263
F12 0.00136 0.00095 0.00058
F13 0.00358 0.00038 -0.00443
F14 0.00111 -0.00414 -0.00180
F15 -0.00608 -0.00674 0.01137
F16 -0.00056 -0.00058 -0.00086
F17 -0.00206 -0.00108 0.00213
F18 -0.00094 0.00328 -0.00190
F19 -0.00263 0.00238 0.00043
F20 0.00053 -0.00055 0.00201
F21 -0.00159 0.00215 0.00152
F22 -0.00037 -0.00104 0.00175
F23 -0.00010 0.00050 0.00190
F24 0.00287 0.00226 -0.00082
F25 -0.00312 -0.00236 0.00844
F26 0.00126 -0.00004 -0.00384
F27 0.00012 -0.00116 0.00055
F28 -0.00060 -0.00217 -0.00260
F29 -0.00390 0.00379 -0.00136
F30 -0.00223 -0.01035 -0.00171
F31 0.00158 0.00481 -0.00030
F32 0.00050 0.00037 -0.00275

F5 moved by 0.00260 0.00472 0.01400
K1 -0.00039 0.00175 0.00000
K2 0.00369 -0.00647 0.01863
K3 0.00115 -0.00060 -0.00091
K4 0.00120 0.00342 0.00279
K5 -0.00060 -0.00115 0.00081
K6 -0.00453 -0.00653 -0.00383
Rb1 0.00650 0.00072 -0.00387
Rb2 0.00029 0.00091 -0.00103
Rb3 0.00035 -0.00217 0.00102
Rb4 0.00246 0.00163 -0.00428
Rb5 -0.00187 -0.00008 -0.00203
Rb6 -0.00024 -0.00194 -0.00121
Tl1 -0.00141 -0.00328 -0.00547
Tl2 0.00305 -0.00261 -0.00143
Tl3 0.00409 0.01347 -0.01833
Tl4 -0.00083 0.00970 0.00535
Tl5 0.00079 0.00128 0.00183
Tl6 -0.00328 0.00711 0.00677
Hg1 0.00938 -0.00195 0.00582
Hg2 -0.00100 0.00218 0.00338
Hg3 0.00291 -0.00176 0.00735
Hg4 -0.04576 0.05288 0.07619
Hg5 0.00006 -0.00382 0.00167
Hg6 -0.00101 -0.00126 0.00150
Hg7 -0.00032 0.00115 0.00149
Au1 0.00318 -0.00689 -0.00495
Au2 -0.00003 -0.00031 0.00144
Au3 -0.00151 -0.00006 -0.00243
Au4 0.00175 0.00323 0.00121
Au5 0.00143 0.00050 -0.00001
Au6 0.00130 0.00139 0.00066
Au7 0.00255 0.00297 0.00123
F1 0.00125 0.00558 -0.00234
F2 -0.00003 0.00251 -0.00071
F3 -0.00064 -0.00087 0.00489
F4 0.00318 -0.00204 0.00504
F5 0.02734 -0.04278 -0.10799
F6 0.00043 0.00023 -0.00070
F7 -0.00386 -0.00145 0.00377
F8 -0.00179 0.00098 -0.00235
F9 0.00113 -0.00479 -0.00574
F10 -0.00001 0.00074 -0.00056
F11 -0.00175 -0.00418 0.00265
F12 0.00164 0.00095 0.00152
F13 0.00282 0.00172 -0.00325
F14 0.00047 -0.00321 0.00008
F15 -0.00659 -0.00730 0.01309
F16 -0.00335 -0.00182 -0.00089
F17 0.00004 0.00184 -0.00141
F18 -0.00047 0.00349 -0.00056
F19 0.00606 -0.00013 0.00037
F20 -0.00158 -0.00243 -0.00040
F21 -0.00195 0.00210 0.00246
F22 -0.00031 -0.00097 0.00272
F23 0.00294 -0.00265 -0.00014
F24 0.00280 0.00208 -0.00012
F25 -0.00334 -0.01056 0.00086
F26 -0.00169 0.00199 0.00308
F27 -0.00079 -0.00038 -0.00016
F28 -0.00048 -0.00139 -0.00172
F29 -0.00401 0.00343 -0.00034
F30 -0.00219 -0.00970 -0.00077
F31 0.00174 0.00593 0.00202
F32 -0.00037 -0.00029 -0.00171

F5 moved by -0.00260 -0.00472 -0.01400
K1 0.00008 -0.00061 -0.00018
K2 -0.00446 0.00650 -0.02361
K3 0.00122 -0.00104 0.00020
K4 -0.00039 -0.00194 -0.00439
K5 -0.00109 -0.00326 0.00219
K6 -0.00442 -0.00661 -0.00153
Rb1 0.00657 0.00031 -0.00070
Rb2 0.00016 0.00187 -0.00008
Rb3 -0.00031 0.00131 -0.00054
Rb4 0.00237 0.00168 -0.00142
Rb5 -0.00168 -0.00073 -0.00007
Rb6 0.00065 0.00089 0.00125
Tl1 -0.00143 -0.00284 -0.00307
Tl2 0.00323 -0.00285 0.00243
Tl3 -0.00055 0.01556 -0.00758
Tl4 -0.00191 0.00791 0.00563
Tl5 -0.00095 -0.00211 -0.00574
Tl6 -0.00333 0.00819 0.01103
Hg1 -0.00708 0.00335 -0.00946
Hg2 0.00170 -0.00339 -0.00619
Hg3 0.00277 -0.00252 0.00978
Hg4 0.03884 -0.04769 -0.07002
Hg5 0.00070 -0.00007 -0.00312
Hg6 -0.00074 0.00221 -0.00193
Hg7 0.00129 0.00131 0.00303
Au1 -0.00398 0.00686 0.00367
Au2 -0.00041 -0.00090 0.00075
Au3 -0.00026 -0.00120 -0.00284
Au4 -0.00159 -0.00247 -0.00052
Au5 0.00090 0.00083 -0.00082
Au6 0.00049 0.00061 0.00007
Au7 -0.00075 -0.00186 -0.00077
F1 0.00093 0.00584 -0.00498
F2 -0.00012 -0.00261 0.00233
F3 0.00003 -0.00235 0.00337
F4 0.00448 -0.00421 -0.00140
F5 -0.02367 0.04042 0.10559
F6 0.00001 -0.00078 0.00223
F7 -0.00400 -0.00123 -0.00014
F8 0.00281 -0.00169 0.00455
F9 0.00144 -0.00440 -0.00756
F10 0.00025 -0.00182 0.00167
F11 -0.00584 -0.00293 -0.00008
F12 0.00122 0.00096 -0.00011
F13 0.00361 0.00049 -0.00415
F14 0.00120 -0.00450 -0.00260
F15 -0.00578 -0.00663 0.01038
F16 0.00234 -0.00103 -0.00064
F17 -0.00222 -0.00067 0.00263
F18 -0.00099 0.00338 -0.00240
F19 -0.00605 0.00110 0.00178
F20 0.00361 0.00265 0.00320
F21 -0.00139 0.00220 0.00100
F22 -0.00039 -0.00106 0.00132
F23 -0.00420 0.00226 0.00410
F24 0.00290 0.00258 -0.00135
F25 0.00618 0.00433 0.00168
F26 0.00194 -0.00225 -0.00436
F27 0.00083 -0.00116 0.00043
F28 -0.00060 -0.00224 -0.00290
F29 -0.00386 0.00425 -0.00221
F30 -0.00227 -0.01063 -0.00237
F31 0.00150 0.00409 -0.00125
F32 0.00046 0.00034 -0.00321

F6 moved by 0.01500 -0.00001 -0.00002
K1 0.00927 -0.00289 -0.00229
K2 -0.00091 -0.00014 -0.00214
K3 0.00114 -0.00085 -0.00016
K4 0.00017 0.00081 -0.00105
K5 0.00147 -0.00215 0.00136
K6 -0.00454 -0.00665 -0.00251
Rb1 0.00648 0.00080 -0.00203
Rb2 0.00234 0.00051 0.00146
Rb3 0.00228 -0.00076 -0.00015
Rb4 0.00248 0.00161 -0.00269
Rb5 -0.00170 -0.00050 -0.00090
Rb6 -0.00061 -0.00115 0.00019
Tl1 -0.00130 -0.00290 -0.00402
Tl2 0.00158 -0.00332 0.00254
Tl3 0.00182 0.01407 -0.01296
Tl4 -0.00139 0.00880 0.00553
Tl5 0.01074 0.00648 -0.01585
Tl6 -0.00334 0.00778 0.00929
Hg1 0.00105 0.00051 -0.00212
Hg2 0.00111 -0.00034 -0.00202
Hg3 0.00283 -0.00214 0.00880
Hg4 -0.00186 0.00106 0.00093
Hg5 -0.00232 -0.00107 -0.00258
Hg6 -0.00039 0.00087 -0.00001
Hg7 0.00038 0.00125 0.00257
Au1 -0.00056 0.00001 -0.00055
Au2 -0.00022 -0.00059 0.00102
Au3 -0.00085 -0.00060 -0.00267
Au4 0.00019 0.00046 0.00015
Au5 0.00119 0.00066 -0.00038
Au6 0.00166 0.00117 0.00176
Au7 0.00047 -0.00026 0.00116
F1 0.00111 0.00572 -0.00387
F2 0.00395 0.00118 0.00395
F3 -0.00074 -0.00113 0.00384
F4 0.00402 -0.00315 0.00185
F5 0.00028 0.00033 0.00031
F6 -0.03677 -0.00357 0.02068
F7 -0.00392 -0.00135 0.00158
F8 0.00040 -0.00050 0.00137
F9 0.00129 -0.00459 -0.00688
F10 0.00235 -0.00244 -0.00508
F11 -0.00374 -0.00347 0.00110
F12 0.00133 0.00091 0.00015
F13 0.00324 0.00115 -0.00388
F14 0.00079 -0.00401 -0.00146
F15 -0.00625 -0.00669 0.01178
F16 -0.00062 -0.00102 -0.00067
F17 -0.00122 0.00055 0.00118
F18 -0.00074 0.00349 -0.00160
F19 -0.00004 0.00075 0.00133
F20 0.00853 0.00557 -0.00142
F21 -0.00143 0.00223 0.00158
F22 -0.00058 -0.00070 0.00173
F23 -0.00233 -0.00459 0.00448
F24 0.00323 0.00164 -0.00420
F25 0.00139 -0.00300 0.00137
F26 0.00000 -0.00010 -0.00064
F27 -0.00004 -0.00074 0.00006
F28 0.00146 -0.00122 -0.00271
F29 -0.00305 0.00361 -0.00135
F30 -0.00225 -0.01041 -0.00181
F31 0.00170 0.00489 0.00025
F32 -0.00004 0.00014 -0.00268

F6 moved by -0.01500 0.00001 0.00002
K1 -0.00846 0.00369 0.00193
K2 0.00040 -0.00040 -0.00139
K3 0.00123 -0.00079 -0.00055
K4 0.00074 0.00102 -0.00051
K5 -0.00318 -0.00226 0.00163
K6 -0.00441 -0.00650 -0.00285
Rb1 0.00659 0.00025 -0.00254
Rb2 -0.00187 0.00225 -0.00254
Rb3 -0.00223 -0.00016 0.00063
Rb4 0.00235 0.00170 -0.00302
Rb5 -0.00184 -0.00031 -0.00120
Rb6 0.00101 0.00007 -0.00016
Tl1 -0.00154 -0.00321 -0.00452
Tl2 0.00471 -0.00215 -0.00148
Tl3 0.00175 0.01495 -0.01299
Tl4 -0.00135 0.00883 0.00542
Tl5 -0.01070 -0.00721 0.01176
Tl6 -0.00328 0.00752 0.00851
Hg1 0.00092 0.00105 -0.00167
Hg2 -0.00040 -0.00082 -0.00070
Hg3 0.00285 -0.00214 0.00833
Hg4 -0.00180 0.00137 0.00110
Hg5 0.00308 -0.00280 0.00107
Hg6 -0.00135 0.00010 -0.00043
Hg7 0.00059 0.00121 0.00195
Au1 -0.00022 0.00004 -0.00071
Au2 -0.00023 -0.00062 0.00117
Au3 -0.00092 -0.00066 -0.00261
Au4 -0.00006 0.00023 0.00053
Au5 0.00114 0.00068 -0.00046
Au6 0.00014 0.00083 -0.00105
Au7 0.00127 0.00127 -0.00066
F1 0.00107 0.00570 -0.00345
F2 -0.00405 -0.00123 -0.00226
F3 0.00011 -0.00209 0.00443
F4 0.00363 -0.00309 0.00182
F5 0.00012 0.00007 -0.00003
F6 0.03595 0.00344 -0.01895
F7 -0.00393 -0.00133 0.00207
F8 0.00065 -0.00026 0.00083
F9 0.00127 -0.00460 -0.00641
F10 -0.00210 0.00140 0.00626
F11 -0.00387 -0.00361 0.00139
F12 0.00153 0.00100 0.00125
F13 0.00319 0.00105 -0.00352
F14 0.00087 -0.00371 -0.00106
F15 -0.00612 -0.00724 0.01169
F16 -0.00041 -0.00184 -0.00085
F17 -0.00096 0.00063 0.00003
F18 -0.00072 0.00337 -0.00136
F19 0.00009 0.00023 0.00083
F20 -0.00658 -0.00552 0.00433
F21 -0.00190 0.00207 0.00188
F22 -0.00013 -0.00132 0.00229
F23 0.00104 0.00417 -0.00055
F24 0.00245 0.00301 0.00271
F25 0.00144 -0.00316 0.00126
F26 0.00024 -0.00013 -0.00059
F27 0.00007 -0.00082 0.00022
F28 -0.00254 -0.00239 -0.00196
F29 -0.00481 0.00406 -0.00123
F30 -0.00221 -0.00993 -0.00133
F31 0.00154 0.00514 0.00053
F32 0.00013 -0.00008 -0.00225

F6 moved by 0.00117 0.01495 -0.00002
K1 -0.00467 0.00584 -0.00018
K2 0.00006 -0.00173 -0.00229
K3 0.00114 -0.00080 0.00019
K4 0.00036 -0.00013 -0.00207
K5 -0.00079 0.00007 0.00076
K6 -0.00438 -0.00696 -0.00159
Rb1 0.00656 0.00045 -0.00214
Rb2 0.00042 0.00382 -0.00167
Rb3 0.00059 0.00216 -0.00005
Rb4 0.00239 0.00094 -0.00182
Rb5 -0.00171 -0.00049 -0.00015
Rb6 -0.00037 -0.00217 0.00059
Tl1 -0.00135 -0.00251 -0.00382
Tl2 0.00327 0.00011 0.00227
Tl3 0.00208 0.00904 -0.01230
Tl4 -0.00144 0.00873 0.00536
Tl5 0.00730 0.03534 -0.04291
Tl6 -0.00339 0.00767 0.01027
Hg1 0.00065 -0.00096 -0.00261
Hg2 0.00021 -0.00391 -0.00156
Hg3 0.00285 -0.00222 0.00933
Hg4 -0.00180 0.00072 0.00080
Hg5 0.00065 0.00103 -0.00420
Hg6 -0.00025 0.00106 -0.00263
Hg7 0.00027 0.00137 0.00334
Au1 -0.00062 0.00040 -0.00052
Au2 -0.00047 -0.00053 0.00115
Au3 -0.00087 -0.00059 -0.00295
Au4 0.00067 0.00046 0.00003
Au5 0.00099 0.00067 -0.00071
Au6 0.00238 0.00138 0.00092
Au7 0.00051 -0.00217 0.00237
F1 0.00122 0.00596 -0.00433
F2 0.00309 -0.00153 0.00474
F3 -0.00081 0.00152 0.00273
F4 0.00363 -0.00205 0.00194
F5 0.00041 0.00073 0.00048
F6 -0.00588 -0.05573 0.04152
F7 -0.00403 -0.00101 0.00084
F8 0.00041 0.00028 0.00341
F9 0.00128 -0.00471 -0.00713
F10 -0.00304 -0.00238 0.00622
F11 -0.00356 -0.00319 0.00079
F12 0.00129 0.00060 0.00024
F13 0.00322 0.00130 -0.00470
F14 0.00075 -0.00416 -0.00195
F15 -0.00591 -0.00536 0.01173
F16 -0.00002 0.00064 0.00020
F17 -0.00086 0.00002 0.00283
F18 -0.00068 0.00355 -0.00214
F19 0.00003 0.00367 0.00198
F20 0.00671 0.00228 -0.00070
F21 -0.00208 0.00150 0.00056
F22 0.00026 -0.00109 0.00092
F23 -0.00340 0.00846 -0.00196
F24 0.00219 0.00015 0.00023
F25 0.00124 -0.00268 0.00153
F26 -0.00073 0.00222 -0.00108
F27 -0.00017 -0.00051 -0.00005
F28 -0.00146 -0.00326 -0.00354
F29 -0.00321 0.00273 -0.00073
F30 -0.00225 -0.01067 -0.00207
F31 0.00131 0.00628 -0.00039
F32 -0.00021 0.00035 -0.00332

F6 moved by -0.00117 -0.01495 0.00002
K1 0.00435 -0.00464 0.00000
K2 -0.00057 0.00117 -0.00124
K3 0.00124 -0.00083 -0.00090
K4 0.00054 0.00196 0.00051
K5 -0.00099 -0.00478 0.00207
K6 -0.00457 -0.00619 -0.00377
Rb1 0.00650 0.00058 -0.00244
Rb2 0.00001 -0.00100 0.00046
Rb3 -0.00048 -0.00251 0.00075
Rb4 0.00244 0.00238 -0.00388
Rb5 -0.00184 -0.00032 -0.00196
Rb6 0.00077 0.00111 -0.00055
Tl1 -0.00149 -0.00362 -0.00473
Tl2 0.00303 -0.00556 -0.00129
Tl3 0.00151 0.01995 -0.01361
Tl4 -0.00131 0.00891 0.00558
Tl5 -0.00786 -0.03671 0.04097
Tl6 -0.00322 0.00763 0.00752
Hg1 0.00133 0.00251 -0.00119
Hg2 0.00052 0.00275 -0.00118
Hg3 0.00283 -0.00206 0.00780
Hg4 -0.00186 0.00170 0.00123
Hg5 0.00011 -0.00490 0.00276
Hg6 -0.00149 -0.00008 0.00218
Hg7 0.00070 0.00108 0.00117
Au1 -0.00016 -0.00035 -0.00073
Au2 0.00002 -0.00068 0.00104
Au3 -0.00090 -0.00068 -0.00233
Au4 -0.00054 0.00022 0.00066
Au5 0.00134 0.00067 -0.00013
Au6 -0.00058 0.00063 -0.00019
Au7 0.00122 0.00321 -0.00189
F1 0.00097 0.00546 -0.00299
F2 -0.00321 0.00140 -0.00311
F3 0.00018 -0.00472 0.00550
F4 0.00401 -0.00419 0.00173
F5 -0.00001 -0.00033 -0.00020
F6 0.00680 0.05571 -0.04202
F7 -0.00383 -0.00167 0.00280
F8 0.00063 -0.00104 -0.00118
F9 0.00128 -0.00447 -0.00615
F10 0.00327 0.00127 -0.00514
F11 -0.00405 -0.00389 0.00171
F12 0.00157 0.00131 0.00117
F13 0.00321 0.00090 -0.00270
F14 0.00091 -0.00355 -0.00056
F15 -0.00646 -0.00857 0.01174
F16 -0.00102 -0.00349 -0.00173
F17 -0.00130 0.00114 -0.00160
F18 -0.00078 0.00331 -0.00082
F19 0.00004 -0.00266 0.00017
F20 -0.00483 -0.00207 0.00349
F21 -0.00127 0.00279 0.00291
F22 -0.00096 -0.00094 0.00311
F23 0.00230 -0.00914 0.00598
F24 0.00350 0.00452 -0.00165
F25 0.00160 -0.00348 0.00110
F26 0.00094 -0.00243 -0.00016
F27 0.00020 -0.00105 0.00033
F28 0.00038 -0.00039 -0.00107
F29 -0.00467 0.00495 -0.00182
F30 -0.00221 -0.00966 -0.00106
F31 0.00193 0.00374 0.00116
F32 0.00030 -0.00029 -0.00160

F6 moved by 0.00260 0.00472 0.01400
K1 0.00171 0.00057 0.00383
K2 -0.00035 -0.00085 -0.00011
K3 0.00140 -0.00071 -0.00207
K4 0.00045 0.00071 0.00016
K5 -0.00154 -0.00616 0.00274
K6 -0.00456 -0.00561 -0.00456
Rb1 0.00679 -0.00069 -0.00366
Rb2 0.00065 0.00186 0.00470
Rb3 0.00092 0.00434 0.00530
Rb4 0.00242 0.00250 -0.00439
Rb5 -0.00201 0.00018 -0.00306
Rb6 -0.00002 0.00079 0.00139
Tl1 -0.00176 -0.00460 -0.00736
Tl2 0.00489 -0.00221 -0.00550
Tl3 0.00122 0.01522 -0.01104
Tl4 -0.00136 0.00867 0.00377
Tl5 -0.00873 -0.02883 0.06422
Tl6 -0.00332 0.00662 0.00535
Hg1 0.00117 0.00180 -0.00124
Hg2 -0.00022 -0.00146 0.00219
Hg3 0.00284 -0.00224 0.00655
Hg4 -0.00202 0.00148 0.00168
Hg5 0.00085 -0.00191 0.00047
Hg6 -0.00120 0.00024 -0.00081
Hg7 0.00094 0.00096 0.00007
Au1 -0.00017 -0.00094 -0.00080
Au2 -0.00005 -0.00075 0.00117
Au3 -0.00096 -0.00055 -0.00262
Au4 -0.00052 0.00049 0.00054
Au5 0.00125 0.00067 -0.00052
Au6 0.00065 0.00005 0.00141
Au7 0.00124 0.00408 -0.00426
F1 0.00086 0.00551 -0.00191
F2 0.00106 0.00043 -0.00188
F3 -0.00041 -0.00357 0.00303
F4 0.00374 -0.00292 0.00146
F5 -0.00015 0.00022 -0.00107
F6 0.01175 0.01995 -0.07647
F7 -0.00376 -0.00139 0.00415
F8 0.00036 -0.00041 0.00095
F9 0.00101 -0.00449 -0.00391
F10 -0.00387 0.00017 0.00529
F11 -0.00431 -0.00396 0.00238
F12 0.00201 0.00141 0.00338
F13 0.00323 0.00080 -0.00174
F14 0.00090 -0.00232 0.00081
F15 -0.00611 -0.00571 0.01226
F16 -0.00096 -0.00046 -0.00362
F17 -0.00083 0.00065 0.00057
F18 -0.00079 0.00291 -0.00010
F19 0.00090 0.00044 -0.00052
F20 -0.00053 0.00076 -0.00555
F21 -0.00154 0.00237 0.00403
F22 -0.00098 -0.00240 0.00387
F23 -0.00035 0.00301 -0.00343
F24 -0.00181 0.00398 0.00567
F25 0.00172 -0.00339 0.00129
F26 -0.00002 0.00015 -0.00259
F27 0.00037 -0.00129 0.00107
F28 0.00084 -0.00260 -0.00171
F29 -0.00386 0.00491 0.00041
F30 -0.00184 -0.00833 0.00032
F31 0.00214 0.00273 0.00056
F32 0.00059 -0.00081 -0.00053

F6 moved by -0.00260 -0.00472 -0.01400
K1 -0.00208 0.00060 -0.00404
K2 -0.00015 0.00028 -0.00342
K3 0.00098 -0.00092 0.00137
K4 0.00046 0.00113 -0.00171
K5 -0.00022 0.00155 0.00009
K6 -0.00440 -0.00754 -0.00079
Rb1 0.00627 0.00174 -0.00092
Rb2 -0.00028 0.00114 -0.00629
Rb3 -0.00085 -0.00491 -0.00472
Rb4 0.00241 0.00080 -0.00131
Rb5 -0.00154 -0.00099 0.00096
Rb6 0.00043 -0.00185 -0.00138
Tl1 -0.00108 -0.00151 -0.00117
Tl2 0.00138 -0.00327 0.00650
Tl3 0.00236 0.01381 -0.01493
Tl4 -0.00139 0.00898 0.00719
Tl5 0.00771 0.02601 -0.06585
Tl6 -0.00330 0.00869 0.01245
Hg1 0.00081 -0.00024 -0.00253
Hg2 0.00091 0.00029 -0.00488
Hg3 0.00285 -0.00204 0.01058
Hg4 -0.00164 0.00095 0.00036
Hg5 -0.00008 -0.00198 -0.00188
Hg6 -0.00054 0.00074 0.00038
Hg7 0.00003 0.00149 0.00444
Au1 -0.00062 0.00098 -0.00046
Au2 -0.00040 -0.00046 0.00103
Au3 -0.00080 -0.00071 -0.00265
Au4 0.00065 0.00020 0.00014
Au5 0.00107 0.00066 -0.00032
Au6 0.00120 0.00193 -0.00062
Au7 0.00048 -0.00299 0.00466
F1 0.00132 0.00591 -0.00541
F2 -0.00122 -0.00053 0.00346
F3 -0.00020 0.00035 0.00525
F4 0.00390 -0.00332 0.00221
F5 0.00054 0.00018 0.00133
F6 -0.01022 -0.01901 0.07635
F7 -0.00410 -0.00129 -0.00051
F8 0.00069 -0.00035 0.00124
F9 0.00155 -0.00470 -0.00938
F10 0.00397 -0.00118 -0.00409
F11 -0.00331 -0.00312 0.00012
F12 0.00085 0.00050 -0.00198
F13 0.00320 0.00140 -0.00566
F14 0.00076 -0.00540 -0.00333
F15 -0.00626 -0.00824 0.01122
F16 -0.00007 -0.00241 0.00211
F17 -0.00134 0.00052 0.00063
F18 -0.00067 0.00396 -0.00287
F19 -0.00084 0.00054 0.00266
F20 0.00256 -0.00048 0.00827
F21 -0.00182 0.00193 -0.00057
F22 0.00029 0.00038 0.00016
F23 -0.00087 -0.00331 0.00733
F24 0.00761 0.00064 -0.00723
F25 0.00112 -0.00278 0.00134
F26 0.00024 -0.00039 0.00136
F27 -0.00033 -0.00028 -0.00079
F28 -0.00193 -0.00102 -0.00288
F29 -0.00402 0.00276 -0.00296
F30 -0.00263 -0.01202 -0.00346
F31 0.00109 0.00732 0.00023
F32 -0.00049 0.00087 -0.00440

F7 moved by 0.01500 -0.00001 -0.00002
K1 -0.00016 0.00069 -0.00011
K2 -0.00020 -0.00035 -0.00174
K3 0.00123 -0.00055 -0.00038
K4 0.00045 0.00092 -0.00092
K5 -0.00090 -0.00260 0.00130
K6 -0.00433 -0.00865 -0.00277
Rb1 0.01078 -0.00202 -0.00272
Rb2 0.00039 0.00180 -0.00078
Rb3 0.00002 -0.00034 -0.00005
Rb4 0.01241 -0.00419 -0.00184
Rb5 -0.00172 -0.00007 -0.00066
Rb6 -0.00017 -0.00064 -0.00014
Tl1 -0.00065 -0.00562 -0.00382
Tl2 0.00304 -0.00101 0.00047
Tl3 0.00659 0.01516 -0.01674
Tl4 -0.00143 0.00893 0.00580
Tl5 -0.00005 -0.00043 -0.00224
Tl6 0.00433 0.00490 0.01684
Hg1 0.00099 0.00087 -0.00194
Hg2 0.00024 -0.00068 -0.00182
Hg3 -0.00071 -0.00087 0.00795
Hg4 -0.00179 0.00122 0.00089
Hg5 0.00035 -0.00194 -0.00092
Hg6 -0.00083 0.00051 -0.00031
Hg7 0.00046 0.00111 0.00240
Au1 -0.00041 0.00010 0.00032
Au2 -0.00027 -0.00052 0.00115
Au3 -0.00122 -0.00033 -0.00179
Au4 0.00011 0.00036 0.00036
Au5 0.00154 0.00114 -0.00234
Au6 0.00083 0.00094 0.00045
Au7 0.00098 0.00055 0.00023
F1 0.02080 0.00956 0.01038
F2 -0.00004 -0.00016 0.00101
F3 -0.00044 -0.00213 0.00497
F4 0.00278 -0.00257 -0.00022
F5 0.00019 0.00022 0.00020
F6 0.00023 -0.00037 0.00098
F7 -0.05783 0.00647 -0.00692
F8 0.00057 -0.00055 0.00126
F9 0.00121 -0.00463 -0.00736
F10 0.00016 -0.00052 0.00072
F11 -0.00381 -0.00355 0.00122
F12 0.00170 0.00038 0.00059
F13 0.00234 -0.00022 -0.00685
F14 0.01319 0.00067 -0.01320
F15 -0.00268 -0.00566 0.01725
F16 -0.00064 -0.00113 0.00001
F17 -0.00114 0.00056 0.00073
F18 -0.00007 0.00410 -0.00203
F19 0.00003 0.00063 0.00134
F20 0.00101 0.00015 0.00151
F21 -0.00197 0.00237 0.00164
F22 0.00047 -0.00284 0.00217
F23 -0.00059 -0.00017 0.00210
F24 0.00305 0.00161 -0.00080
F25 0.00145 -0.00311 0.00138
F26 -0.00010 -0.00008 -0.00041
F27 -0.00003 -0.00090 0.00013
F28 -0.00053 -0.00199 -0.00219
F29 -0.00453 0.00322 -0.00140
F30 -0.00376 -0.01339 0.00050
F31 -0.00080 0.00565 -0.00027
F32 -0.00016 0.00003 -0.00256

F7 moved by -0.01500 0.00001 0.00002
K1 -0.00016 0.00046 -0.00009
K2 -0.00032 -0.00021 -0.00179
K3 0.00115 -0.00107 -0.00033
K4 0.00046 0.00091 -0.00063
K5 -0.00078 -0.00181 0.00169
K6 -0.00467 -0.00451 -0.00258
Rb1 0.00187 0.00335 -0.00174
Rb2 0.00007 0.00098 -0.00034
Rb3 0.00003 -0.00054 0.00054
Rb4 -0.00686 0.00700 -0.00380
Rb5 -0.00183 -0.00074 -0.00143
Rb6 0.00057 -0.00042 0.00015
Tl1 -0.00215 -0.00050 -0.00472
Tl2 0.00323 -0.00445 0.00053
Tl3 -0.00298 0.01387 -0.00923
Tl4 -0.00131 0.00871 0.00516
Tl5 -0.00010 -0.00041 -0.00166
Tl6 -0.01081 0.01035 0.00161
Hg1 0.00099 0.00070 -0.00184
Hg2 0.00046 -0.00048 -0.00090
Hg3 0.00642 -0.00340 0.00929
Hg4 -0.00187 0.00121 0.00115
Hg5 0.00041 -0.00195 -0.00053
Hg6 -0.00091 0.00047 -0.00012
Hg7 0.00050 0.00134 0.00213
Au1 -0.00037 -0.00006 -0.00158
Au2 -0.00018 -0.00069 0.00104
Au3 -0.00056 -0.00094 -0.00353
Au4 0.00001 0.00033 0.00033
Au5 0.00080 0.00020 0.00146
Au6 0.00096 0.00106 0.00028
Au7 0.00076 0.00050 0.00022
F1 -0.01921 0.00171 -0.01820
F2 -0.00011 0.00006 0.00061
F3 -0.00019 -0.00109 0.00331
F4 0.00488 -0.00367 0.00391
F5 0.00020 0.00018 0.00007
F6 0.00022 -0.00018 0.00056
F7 0.04972 -0.00888 0.01037
F8 0.00048 -0.00022 0.00094
F9 0.00135 -0.00456 -0.00594
F10 0.00008 -0.00056 0.00039
F11 -0.00380 -0.00353 0.00128
F12 0.00116 0.00153 0.00080
F13 0.00405 0.00244 -0.00054
F14 -0.01126 -0.00822 0.01036
F15 -0.00964 -0.00824 0.00636
F16 -0.00040 -0.00173 -0.00152
F17 -0.00103 0.00061 0.00048
F18 -0.00139 0.00274 -0.00096
F19 0.00003 0.00036 0.00081
F20 0.00101 0.00007 0.00128
F21 -0.00137 0.00193 0.00183
F22 -0.00116 0.00077 0.00187
F23 -0.00065 -0.00023 0.00184
F24 0.00266 0.00306 -0.00066
F25 0.00139 -0.00305 0.00125
F26 0.00033 -0.00015 -0.00081
F27 0.00007 -0.00067 0.00015
F28 -0.00055 -0.00164 -0.00242
F29 -0.00333 0.00446 -0.00115
F30 -0.00067 -0.00699 -0.00361
F31 0.00405 0.00441 0.00101
F32 0.00026 0.00003 -0.00237

F7 moved by 0.00117 0.01495 -0.00002
K1 -0.00015 0.00027 -0.00028
K2 -0.00032 0.00005 -0.00172
K3 0.00123 -0.00192 0.00032
K4 0.00041 0.00091 -0.00045
K5 -0.00101 -0.00227 0.00060
K6 -0.00685 -0.01112 -0.00476
Rb1 0.00425 0.00498 -0.00246
Rb2 0.00046 -0.00033 -0.00033
Rb3 0.00008 -0.00064 0.00075
Rb4 -0.00265 0.00681 -0.00335
Rb5 -0.00174 -0.00201 -0.00132
Rb6 -0.00018 -0.00074 0.00102
Tl1 -0.00452 -0.00725 -0.00314
Tl2 0.00338 -0.00703 -0.00019
Tl3 0.00353 0.02068 -0.00800
Tl4 -0.00164 0.00885 0.00650
Tl5 -0.00012 -0.00067 -0.00185
Tl6 -0.00533 0.02112 -0.00528
Hg1 0.00105 0.00071 -0.00168
Hg2 0.00036 -0.00021 -0.00102
Hg3 0.00181 -0.00034 0.00749
Hg4 -0.00177 0.00111 0.00126
Hg5 0.00037 -0.00224 -0.00046
Hg6 -0.00095 0.00048 0.00004
Hg7 0.00050 0.00112 0.00110
Au1 -0.00041 0.00003 -0.00326
Au2 -0.00032 -0.00041 0.00095
Au3 -0.00036 -0.00055 -0.00097
Au4 0.00023 0.00039 0.00030
Au5 0.00108 0.00035 -0.00037
Au6 0.00104 0.00106 0.00010
Au7 0.00070 0.00053 0.00016
F1 0.00679 0.00170 0.00203
F2 -0.00011 0.00030 0.00048
F3 -0.00081 -0.00151 0.00311
F4 0.00460 -0.00529 0.00200
F5 0.00015 0.00019 0.00003
F6 0.00021 0.00005 0.00062
F7 -0.00049 -0.03015 0.02189
F8 0.00047 -0.00032 0.00086
F9 0.00176 -0.00405 -0.00860
F10 0.00015 -0.00042 0.00038
F11 -0.00388 -0.00344 0.00120
F12 0.00205 0.00242 0.00105
F13 0.00158 0.00351 0.00492
F14 0.00748 -0.00596 -0.00677
F15 -0.00575 -0.01007 0.01358
F16 -0.00068 -0.00193 -0.00093
F17 -0.00107 0.00064 0.00038
F18 -0.00089 0.00350 0.00014
F19 0.00019 0.00010 0.00069
F20 0.00098 0.00012 0.00145
F21 -0.00194 0.00428 0.00184
F22 -0.00069 0.00151 0.00175
F23 -0.00056 -0.00028 0.00204
F24 0.00296 0.00332 -0.00020
F25 0.00146 -0.00312 0.00124
F26 0.00023 -0.00025 -0.00157
F27 0.00002 -0.00074 -0.00022
F28 -0.00029 -0.00073 -0.00207
F29 -0.00433 0.00539 -0.00063
F30 -0.00401 -0.00286 -0.00941
F31 0.00197 0.01171 -0.00927
F32 0.00030 0.00068 -0.00169

F7 moved by -0.00117 -0.01495 0.00002
K1 -0.00017 0.00088 0.00009
K2 -0.00019 -0.00061 -0.00181
K3 0.00115 0.00028 -0.00102
K4 0.00050 0.00092 -0.00110
K5 -0.00068 -0.00212 0.00238
K6 -0.00210 -0.00206 -0.00059
Rb1 0.00867 -0.00385 -0.00209
Rb2 -0.00001 0.00311 -0.00079
Rb3 -0.00003 -0.00023 -0.00025
Rb4 0.00772 -0.00360 -0.00233
Rb5 -0.00182 0.00120 -0.00077
Rb6 0.00059 -0.00032 -0.00100
Tl1 0.00163 0.00111 -0.00538
Tl2 0.00291 0.00157 0.00117
Tl3 0.00004 0.00828 -0.01794
Tl4 -0.00111 0.00880 0.00447
Tl5 -0.00003 -0.00016 -0.00205
Tl6 -0.00129 -0.00601 0.02365
Hg1 0.00093 0.00086 -0.00210
Hg2 0.00035 -0.00095 -0.00168
Hg3 0.00386 -0.00395 0.00963
Hg4 -0.00189 0.00132 0.00078
Hg5 0.00039 -0.00165 -0.00099
Hg6 -0.00079 0.00050 -0.00047
Hg7 0.00047 0.00133 0.00343
Au1 -0.00037 0.00001 0.00204
Au2 -0.00013 -0.00079 0.00124
Au3 -0.00141 -0.00072 -0.00433
Au4 -0.00011 0.00030 0.00039
Au5 0.00127 0.00099 -0.00052
Au6 0.00076 0.00093 0.00063
Au7 0.00104 0.00052 0.00028
F1 -0.00453 0.00979 -0.00931
F2 -0.00004 -0.00041 0.00115
F3 0.00019 -0.00171 0.00516
F4 0.00305 -0.00094 0.00165
F5 0.00025 0.00021 0.00024
F6 0.00023 -0.00060 0.00092
F7 -0.00743 0.02781 -0.01875
F8 0.00057 -0.00046 0.00134
F9 0.00081 -0.00514 -0.00473
F10 0.00009 -0.00066 0.00073
F11 -0.00373 -0.00364 0.00130
F12 0.00081 -0.00050 0.00036
F13 0.00490 -0.00135 -0.01246
F14 -0.00579 -0.00184 0.00423
F15 -0.00664 -0.00387 0.00988
F16 -0.00035 -0.00093 -0.00059
F17 -0.00110 0.00053 0.00083
F18 -0.00057 0.00338 -0.00312
F19 -0.00013 0.00088 0.00146
F20 0.00104 0.00011 0.00134
F21 -0.00141 0.00002 0.00164
F22 -0.00002 -0.00354 0.00229
F23 -0.00068 -0.00012 0.00189
F24 0.00275 0.00133 -0.00125
F25 0.00138 -0.00305 0.00139
F26 0.00000 0.00003 0.00034
F27 0.00001 -0.00084 0.00049
F28 -0.00079 -0.00290 -0.00254
F29 -0.00355 0.00229 -0.00191
F30 -0.00054 -0.01726 0.00605
F31 0.00124 -0.00186 0.01031
F32 -0.00020 -0.00061 -0.00325

F7 moved by 0.00260 0.00472 0.01400
K1 -0.00008 0.00031 -0.00187
K2 0.00014 -0.00121 -0.00486
K3 0.00107 -0.00075 0.00117
K4 0.00057 0.00126 -0.00251
K5 -0.00129 -0.00437 -0.00087
K6 -0.00454 -0.00710 0.00113
Rb1 0.00813 -0.00093 0.00138
Rb2 -0.00009 0.00261 -0.00098
Rb3 -0.00022 0.00051 -0.00206
Rb4 -0.00037 0.00478 0.00170
Rb5 -0.00152 -0.00126 0.00069
Rb6 0.00091 0.00104 -0.00181
Tl1 -0.00244 -0.00570 0.00127
Tl2 0.00354 -0.00423 0.00248
Tl3 -0.00190 0.02220 -0.03470
Tl4 -0.00184 0.00990 0.00714
Tl5 -0.00018 -0.00056 -0.00573
Tl6 0.00292 0.00234 0.12130
Hg1 0.00114 0.00108 -0.00251
Hg2 -0.00027 -0.00174 -0.00598
Hg3 0.00217 -0.00225 0.01028
Hg4 -0.00124 0.00027 -0.00006
Hg5 0.00035 -0.00127 -0.00298
Hg6 -0.00016 0.00132 -0.00045
Hg7 0.00032 0.00046 0.00389
Au1 -0.00021 -0.00031 -0.00027
Au2 -0.00038 -0.00053 0.00201
Au3 -0.00203 -0.00176 -0.00649
Au4 -0.00054 0.00026 0.00035
Au5 0.00332 0.00116 -0.00503
Au6 0.00025 0.00109 0.00049
Au7 0.00138 0.00030 0.00001
F1 0.01541 0.00753 -0.00163
F2 0.00026 -0.00131 0.00337
F3 0.00106 -0.00398 0.00561
F4 0.00123 -0.00312 0.00896
F5 0.00004 0.00068 0.00194
F6 0.00000 -0.00108 0.00342
F7 -0.01870 0.00937 -0.11548
F8 0.00091 -0.00182 0.00250
F9 0.00168 -0.00460 -0.01080
F10 0.00004 -0.00075 0.00221
F11 -0.00369 -0.00292 0.00091
F12 0.00163 0.00144 -0.00103
F13 0.00114 0.00552 -0.00165
F14 -0.00325 -0.00805 -0.00486
F15 0.00135 -0.00614 0.01932
F16 0.00103 0.00055 0.00510
F17 -0.00156 0.00011 0.00156
F18 -0.00060 0.00438 -0.00334
F19 -0.00079 0.00145 0.00364
F20 0.00218 0.00097 0.00359
F21 -0.00156 0.00282 0.00047
F22 -0.00012 -0.00163 0.00111
F23 -0.00160 0.00046 0.00463
F24 0.00284 0.00309 -0.00037
F25 0.00163 -0.00313 0.00185
F26 -0.00044 -0.00142 0.00307
F27 0.00010 -0.00142 -0.00022
F28 -0.00074 -0.00215 -0.00169
F29 -0.00408 0.00634 -0.00165
F30 -0.00227 -0.01509 -0.00539
F31 0.00011 -0.00386 0.00258
F32 -0.00014 0.00086 -0.00385

F7 moved by -0.00260 -0.00472 -0.01400
K1 -0.00024 0.00084 0.00169
K2 -0.00065 0.00064 0.00132
K3 0.00131 -0.00088 -0.00190
K4 0.00034 0.00057 0.00095
K5 -0.00040 -0.00006 0.00387
K6 -0.00445 -0.00614 -0.00654
Rb1 0.00490 0.00201 -0.00590
Rb2 0.00054 0.00017 -0.00012
Rb3 0.00026 -0.00138 0.00255
Rb4 0.00518 -0.00145 -0.00737
Rb5 -0.00203 0.00044 -0.00281
Rb6 -0.00050 -0.00209 0.00186
Tl1 -0.00039 -0.00038 -0.00979
Tl2 0.00276 -0.00125 -0.00146
Tl3 0.00544 0.00702 0.00858
Tl4 -0.00091 0.00774 0.00380
Tl5 0.00002 -0.00028 0.00184
Tl6 -0.00998 0.01465 -0.11234
Hg1 0.00084 0.00049 -0.00128
Hg2 0.00098 0.00058 0.00325
Hg3 0.00353 -0.00204 0.00677
Hg4 -0.00242 0.00216 0.00209
Hg5 0.00042 -0.00262 0.00154
Hg6 -0.00158 -0.00034 0.00001
Hg7 0.00066 0.00200 0.00060
Au1 -0.00058 0.00036 -0.00099
Au2 -0.00007 -0.00068 0.00017
Au3 0.00028 0.00053 0.00122
Au4 0.00067 0.00043 0.00034
Au5 -0.00105 0.00018 0.00426
Au6 0.00155 0.00090 0.00024
Au7 0.00035 0.00075 0.00044
F1 -0.01359 0.00383 -0.00562
F2 -0.00041 0.00121 -0.00175
F3 -0.00167 0.00073 0.00264
F4 0.00629 -0.00311 -0.00517
F5 0.00036 -0.00027 -0.00166
F6 0.00045 0.00054 -0.00190
F7 0.01164 -0.01373 0.12757
F8 0.00013 0.00106 -0.00030
F9 0.00088 -0.00458 -0.00246
F10 0.00020 -0.00034 -0.00111
F11 -0.00392 -0.00417 0.00160
F12 0.00123 0.00047 0.00244
F13 0.00537 -0.00349 -0.00579
F14 0.00487 0.00033 0.00252
F15 -0.01343 -0.00775 0.00430
F16 -0.00205 -0.00340 -0.00659
F17 -0.00061 0.00106 -0.00036
F18 -0.00087 0.00249 0.00040
F19 0.00085 -0.00047 -0.00149
F20 -0.00016 -0.00074 -0.00081
F21 -0.00178 0.00149 0.00300
F22 -0.00058 -0.00037 0.00292
F23 0.00037 -0.00085 -0.00069
F24 0.00287 0.00157 -0.00111
F25 0.00122 -0.00303 0.00078
F26 0.00067 0.00118 -0.00430
F27 -0.00007 -0.00015 0.00050
F28 -0.00034 -0.00148 -0.00294
F29 -0.00381 0.00135 -0.00091
F30 -0.00220 -0.00521 0.00240
F31 0.00309 0.01380 -0.00194
F32 0.00024 -0.00081 -0.00106

F8 moved by 0.01500 -0.00001 -0.00002
K1 -0.00029 0.00049 -0.00009
K2 -0.00037 0.00056 -0.00221
K3 0.00145 -0.00089 -0.00063
K4 0.02061 -0.00126 0.00970
K5 -0.00078 -0.00210 0.00154
K6 -0.00449 -0.00655 -0.00288
Rb1 0.00654 0.00055 -0.00248
Rb2 0.00030 0.00130 -0.00054
Rb3 0.00383 -0.00302 -0.00478
Rb4 0.00242 0.00168 -0.00305
Rb5 -0.00180 -0.00036 -0.00107
Rb6 -0.00014 -0.00079 -0.00073
Tl1 -0.00149 -0.00315 -0.00438
Tl2 0.00311 -0.00283 0.00023
Tl3 0.00237 0.01490 -0.01415
Tl4 -0.00475 0.00862 0.00685
Tl5 0.00071 -0.00121 -0.00168
Tl6 -0.00351 0.00764 0.00867
Hg1 0.01382 0.02705 0.00673
Hg2 0.00010 0.00159 -0.00083
Hg3 0.00296 -0.00220 0.00845
Hg4 -0.00268 0.00298 0.00259
Hg5 -0.00092 -0.00315 0.00038
Hg6 0.00851 -0.01605 0.01171
Hg7 0.00105 0.00152 0.00200
Au1 -0.00052 0.00007 -0.00051
Au2 -0.00009 -0.00022 0.00080
Au3 -0.00056 0.00060 -0.00375
Au4 -0.00012 0.00056 0.00034
Au5 0.00076 0.00012 -0.00032
Au6 0.00078 0.00125 0.00041
Au7 0.00037 -0.00168 0.00060
F1 0.00098 0.00565 -0.00342
F2 0.00068 0.00150 0.00062
F3 -0.00044 -0.00119 0.00399
F4 0.00391 -0.00333 0.00213
F5 0.00110 -0.00438 -0.00093
F6 0.00009 -0.00038 0.00065
F7 -0.00388 -0.00139 0.00225
F8 -0.05587 -0.00188 -0.03489
F9 0.00172 -0.00492 -0.00709
F10 -0.00119 0.00346 0.00080
F11 -0.00465 -0.00433 0.00092
F12 0.00141 0.00097 0.00081
F13 0.00331 0.00102 -0.00361
F14 0.00085 -0.00374 -0.00107
F15 -0.00619 -0.00702 0.01188
F16 -0.00085 -0.00195 -0.00115
F17 0.00744 -0.00257 0.00044
F18 -0.00095 0.00340 -0.00123
F19 0.00224 -0.00123 0.00187
F20 0.00077 0.00006 0.00122
F21 -0.00170 0.00216 0.00184
F22 -0.00034 -0.00099 0.00212
F23 -0.00001 0.00026 0.00129
F24 0.00287 0.00234 -0.00070
F25 0.00267 -0.00304 0.00003
F26 -0.00109 -0.00053 0.00162
F27 0.00492 -0.00136 0.00910
F28 -0.00052 -0.00165 -0.00216
F29 -0.00395 0.00383 -0.00121
F30 -0.00220 -0.01000 -0.00137
F31 0.00159 0.00516 0.00074
F32 0.00009 0.00002 -0.00235

F8 moved by -0.01500 0.00001 0.00002
K1 -0.00003 0.00066 -0.00009
K2 -0.00015 -0.00113 -0.00131
K3 0.00093 -0.00074 -0.00009
K4 -0.02118 0.00325 -0.01210
K5 -0.00091 -0.00230 0.00146
K6 -0.00446 -0.00660 -0.00248
Rb1 0.00652 0.00049 -0.00210
Rb2 0.00015 0.00148 -0.00057
Rb3 -0.00373 0.00209 0.00513
Rb4 0.00242 0.00163 -0.00265
Rb5 -0.00175 -0.00046 -0.00104
Rb6 0.00055 -0.00027 0.00078
Tl1 -0.00135 -0.00297 -0.00417
Tl2 0.00318 -0.00263 0.00077
Tl3 0.00120 0.01411 -0.01178
Tl4 0.00202 0.00902 0.00403
Tl5 -0.00087 0.00038 -0.00222
Tl6 -0.00311 0.00766 0.00911
Hg1 -0.01203 -0.02519 -0.01030
Hg2 0.00062 -0.00278 -0.00190
Hg3 0.00273 -0.00208 0.00867
Hg4 -0.00098 -0.00059 -0.00056
Hg5 0.00167 -0.00069 -0.00183
Hg6 -0.01038 0.01668 -0.01195
Hg7 -0.00009 0.00094 0.00251
Au1 -0.00026 -0.00003 -0.00075
Au2 -0.00034 -0.00097 0.00137
Au3 -0.00121 -0.00186 -0.00153
Au4 0.00023 0.00013 0.00034
Au5 0.00160 0.00121 -0.00048
Au6 0.00103 0.00073 0.00032
Au7 0.00135 0.00278 -0.00016
F1 0.00120 0.00577 -0.00390
F2 -0.00083 -0.00164 0.00099
F3 -0.00019 -0.00203 0.00426
F4 0.00373 -0.00291 0.00153
F5 -0.00070 0.00484 0.00121
F6 0.00035 -0.00017 0.00088
F7 -0.00398 -0.00129 0.00140
F8 0.05844 0.00103 0.03762
F9 0.00084 -0.00427 -0.00617
F10 0.00146 -0.00454 0.00029
F11 -0.00295 -0.00276 0.00158
F12 0.00146 0.00094 0.00060
F13 0.00312 0.00118 -0.00378
F14 0.00081 -0.00398 -0.00145
F15 -0.00618 -0.00691 0.01159
F16 -0.00019 -0.00090 -0.00038
F17 -0.00942 0.00358 0.00081
F18 -0.00051 0.00346 -0.00173
F19 -0.00222 0.00227 0.00026
F20 0.00125 0.00016 0.00156
F21 -0.00165 0.00214 0.00163
F22 -0.00036 -0.00103 0.00192
F23 -0.00123 -0.00066 0.00265
F24 0.00283 0.00232 -0.00076
F25 0.00016 -0.00311 0.00263
F26 0.00134 0.00031 -0.00287
F27 -0.00491 -0.00017 -0.00869
F28 -0.00056 -0.00199 -0.00247
F29 -0.00392 0.00384 -0.00135
F30 -0.00226 -0.01034 -0.00176
F31 0.00165 0.00487 0.00003
F32 0.00001 0.00004 -0.00257

F8 moved by 0.00117 0.01495 -0.00002
K1 -0.00031 0.00008 -0.00009
K2 -0.00028 -0.00049 -0.00086
K3 0.00121 -0.00055 -0.00146
K4 0.00044 0.00215 -0.00081
K5 -0.00075 -0.00250 0.00196
K6 -0.00446 -0.00687 -0.00267
Rb1 0.00649 0.00065 -0.00191
Rb2 0.00021 0.00132 -0.00063
Rb3 -0.00108 0.00201 0.00222
Rb4 0.00244 0.00148 -0.00257
Rb5 -0.00173 -0.00054 -0.00137
Rb6 0.00031 -0.00016 0.00003
Tl1 -0.00144 -0.00265 -0.00420
Tl2 0.00310 -0.00283 0.00051
Tl3 0.00169 0.01543 -0.01143
Tl4 -0.00352 0.01132 0.00539
Tl5 0.00145 -0.00324 -0.00137
Tl6 -0.00315 0.00847 0.00831
Hg1 0.01681 0.06448 0.01081
Hg2 0.00074 0.00194 0.00099
Hg3 0.00378 -0.00262 0.00881
Hg4 -0.00026 -0.00131 -0.00082
Hg5 -0.00080 -0.00346 -0.00043
Hg6 -0.01454 0.02910 -0.01564
Hg7 0.00038 -0.00133 0.00052
Au1 -0.00030 0.00012 -0.00132
Au2 0.00375 0.00146 -0.00187
Au3 -0.00113 -0.00341 -0.00112
Au4 -0.00117 0.00013 0.00026
Au5 0.00475 -0.00061 0.00415
Au6 0.00180 0.00213 0.00033
Au7 0.00212 -0.00528 0.00157
F1 0.00132 0.00590 -0.00417
F2 0.00000 0.00010 0.00109
F3 -0.00016 -0.00212 0.00434
F4 0.00371 -0.00321 0.00135
F5 -0.00378 0.00509 0.00043
F6 0.00010 0.00040 0.00050
F7 -0.00410 -0.00126 0.00034
F8 -0.00692 -0.09894 -0.01088
F9 0.00189 -0.00487 -0.00665
F10 0.00146 0.01222 0.00340
F11 -0.00577 -0.00167 0.00414
F12 0.00134 0.00087 0.00086
F13 0.00301 0.00203 -0.00283
F14 0.00097 -0.00469 -0.00209
F15 -0.00606 -0.00699 0.01126
F16 -0.00096 -0.00193 -0.00232
F17 -0.00725 0.00007 0.00159
F18 -0.00134 0.00478 -0.00098
F19 0.00024 -0.00081 0.00064
F20 0.00115 0.00082 0.00147
F21 -0.00161 0.00213 0.00180
F22 -0.00036 -0.00090 0.00200
F23 0.00031 0.00273 0.00055
F24 0.00288 0.00241 -0.00088
F25 0.00218 -0.00386 0.00219
F26 0.00014 -0.00096 -0.00138
F27 0.00600 -0.00852 0.00659
F28 -0.00051 -0.00177 -0.00229
F29 -0.00394 0.00387 -0.00145
F30 -0.00217 -0.01104 -0.00158
F31 0.00162 0.00494 0.00012
F32 0.00002 0.00081 -0.00239

F8 moved by -0.00117 -0.01495 0.00002
K1 -0.00001 0.00106 -0.00009
K2 -0.00024 -0.00004 -0.00266
K3 0.00117 -0.00108 0.00075
K4 0.00055 -0.00032 -0.00068
K5 -0.00094 -0.00189 0.00105
K6 -0.00450 -0.00627 -0.00271
Rb1 0.00658 0.00039 -0.00268
Rb2 0.00024 0.00144 -0.00049
Rb3 0.00118 -0.00293 -0.00181
Rb4 0.00239 0.00184 -0.00315
Rb5 -0.00182 -0.00027 -0.00075
Rb6 0.00010 -0.00090 -0.00002
Tl1 -0.00140 -0.00347 -0.00436
Tl2 0.00318 -0.00264 0.00047
Tl3 0.00189 0.01363 -0.01457
Tl4 0.00077 0.00631 0.00562
Tl5 -0.00162 0.00242 -0.00249
Tl6 -0.00347 0.00683 0.00947
Hg1 -0.01297 -0.05807 -0.01246
Hg2 0.00001 -0.00297 -0.00372
Hg3 0.00191 -0.00166 0.00830
Hg4 -0.00341 0.00377 0.00287
Hg5 0.00160 -0.00047 -0.00098
Hg6 0.01389 -0.03024 0.01680
Hg7 0.00060 0.00375 0.00394
Au1 -0.00047 -0.00007 0.00006
Au2 -0.00427 -0.00267 0.00409
Au3 -0.00062 0.00211 -0.00413
Au4 0.00130 0.00058 0.00045
Au5 -0.00250 0.00198 -0.00508
Au6 0.00000 -0.00012 0.00041
Au7 -0.00035 0.00636 -0.00107
F1 0.00086 0.00552 -0.00313
F2 -0.00016 -0.00013 0.00050
F3 -0.00046 -0.00110 0.00394
F4 0.00394 -0.00304 0.00233
F5 0.00408 -0.00463 -0.00023
F6 0.00036 -0.00092 0.00100
F7 -0.00376 -0.00142 0.00334
F8 0.00501 0.09568 0.00969
F9 0.00067 -0.00433 -0.00663
F10 -0.00131 -0.01366 -0.00253
F11 -0.00191 -0.00542 -0.00157
F12 0.00152 0.00104 0.00056
F13 0.00342 0.00017 -0.00455
F14 0.00070 -0.00302 -0.00041
F15 -0.00631 -0.00695 0.01223
F16 -0.00009 -0.00096 0.00078
F17 0.00515 0.00122 -0.00048
F18 -0.00012 0.00208 -0.00197
F19 -0.00015 0.00173 0.00152
F20 0.00086 -0.00061 0.00129
F21 -0.00174 0.00217 0.00168
F22 -0.00035 -0.00112 0.00204
F23 -0.00152 -0.00311 0.00335
F24 0.00283 0.00225 -0.00059
F25 0.00068 -0.00232 0.00042
F26 0.00009 0.00070 0.00022
F27 -0.00600 0.00681 -0.00633
F28 -0.00057 -0.00185 -0.00232
F29 -0.00393 0.00381 -0.00109
F30 -0.00229 -0.00928 -0.00154
F31 0.00162 0.00509 0.00068
F32 0.00009 -0.00075 -0.00251

F8 moved by 0.00260 0.00472 0.01400
K1 -0.00018 -0.00014 -0.00005
K2 -0.00051 0.00100 -0.00147
K3 0.00146 -0.00088 -0.00169
K4 0.01168 0.00053 0.00603
K5 -0.00077 -0.00212 0.00150
K6 -0.00454 -0.00658 -0.00344
Rb1 0.00656 0.00067 -0.00290
Rb2 0.00015 0.00072 -0.00145
Rb3 -0.00183 0.00104 0.00578
Rb4 0.00246 0.00179 -0.00375
Rb5 -0.00179 -0.00053 -0.00161
Rb6 0.00023 -0.00062 -0.00136
Tl1 -0.00146 -0.00310 -0.00507
Tl2 0.00308 -0.00333 -0.00095
Tl3 0.00224 0.01731 -0.01629
Tl4 -0.00467 0.00958 0.00672
Tl5 0.00161 -0.00400 -0.00003
Tl6 -0.00343 0.00783 0.00789
Hg1 0.01690 0.05209 0.01397
Hg2 0.00013 0.00355 0.00149
Hg3 0.00300 -0.00228 0.00805
Hg4 -0.00193 0.00140 0.00211
Hg5 -0.00140 -0.00519 0.00205
Hg6 0.00801 -0.01663 0.01856
Hg7 0.00060 0.00031 0.00153
Au1 -0.00037 0.00023 -0.00079
Au2 -0.00176 -0.00133 0.00169
Au3 -0.00060 -0.00013 -0.00344
Au4 0.00019 0.00031 0.00032
Au5 0.00083 0.00034 -0.00085
Au6 0.00102 0.00188 0.00063
Au7 0.00116 -0.00426 0.00099
F1 0.00115 0.00564 -0.00296
F2 -0.00073 0.00295 -0.00068
F3 -0.00028 -0.00230 0.00587
F4 0.00419 -0.00391 0.00239
F5 -0.00049 -0.00164 -0.00255
F6 0.00042 0.00204 -0.00024
F7 -0.00383 -0.00155 0.00285
F8 -0.04434 -0.03935 -0.06102
F9 0.00191 -0.00471 -0.00576
F10 0.00151 0.01171 0.00100
F11 -0.00519 -0.00153 0.00289
F12 0.00149 0.00104 0.00136
F13 0.00324 0.00099 -0.00324
F14 0.00081 -0.00371 -0.00074
F15 -0.00637 -0.00747 0.01228
F16 -0.00122 -0.00279 -0.00214
F17 -0.00055 0.00209 -0.00337
F18 -0.00095 0.00345 -0.00086
F19 0.00163 -0.00333 0.00069
F20 0.00042 0.00027 0.00067
F21 -0.00178 0.00227 0.00231
F22 -0.00039 -0.00085 0.00257
F23 0.00012 0.00005 0.00074
F24 0.00282 0.00252 -0.00041
F25 0.00242 -0.00311 0.00005
F26 0.00020 -0.00221 0.00391
F27 0.01231 -0.00429 0.01432
F28 -0.00038 -0.00120 -0.00162
F29 -0.00404 0.00393 -0.00094
F30 -0.00217 -0.01011 -0.00102
F31 0.00178 0.00533 0.00161
F32 0.00020 0.00033 -0.00213

F8 moved by -0.00260 -0.00472 -0.01400
K1 -0.00014 0.00129 -0.00013
K2 0.00000 -0.00157 -0.00206
K3 0.00092 -0.00076 0.00097
K4 -0.01125 0.00140 -0.00768
K5 -0.00092 -0.00228 0.00150
K6 -0.00441 -0.00657 -0.00192
Rb1 0.00651 0.00037 -0.00168
Rb2 0.00030 0.00206 0.00035
Rb3 0.00216 -0.00209 -0.00573
Rb4 0.00238 0.00152 -0.00195
Rb5 -0.00175 -0.00029 -0.00050
Rb6 0.00017 -0.00044 0.00141
Tl1 -0.00138 -0.00302 -0.00347
Tl2 0.00320 -0.00213 0.00196
Tl3 0.00133 0.01167 -0.00962
Tl4 0.00185 0.00808 0.00425
Tl5 -0.00178 0.00321 -0.00387
Tl6 -0.00318 0.00749 0.00990
Hg1 -0.01400 -0.04784 -0.01730
Hg2 0.00058 -0.00473 -0.00422
Hg3 0.00270 -0.00200 0.00908
Hg4 -0.00173 0.00102 -0.00006
Hg5 0.00219 0.00132 -0.00353
Hg6 -0.00973 0.01730 -0.01912
Hg7 0.00036 0.00212 0.00297
Au1 -0.00041 -0.00019 -0.00047
Au2 0.00134 0.00013 0.00047
Au3 -0.00117 -0.00116 -0.00181
Au4 -0.00007 0.00038 0.00037
Au5 0.00154 0.00098 0.00005
Au6 0.00078 0.00011 0.00010
Au7 0.00058 0.00526 -0.00054
F1 0.00104 0.00578 -0.00436
F2 0.00059 -0.00308 0.00232
F3 -0.00035 -0.00091 0.00237
F4 0.00345 -0.00232 0.00127
F5 0.00087 0.00204 0.00282
F6 0.00003 -0.00261 0.00177
F7 -0.00403 -0.00112 0.00078
F8 0.04431 0.03655 0.06295
F9 0.00067 -0.00448 -0.00752
F10 -0.00130 -0.01302 0.00008
F11 -0.00247 -0.00552 -0.00034
F12 0.00137 0.00087 0.00005
F13 0.00319 0.00122 -0.00415
F14 0.00086 -0.00401 -0.00179
F15 -0.00600 -0.00646 0.01119
F16 0.00019 -0.00006 0.00062
F17 -0.00170 -0.00090 0.00460
F18 -0.00052 0.00343 -0.00211
F19 -0.00158 0.00434 0.00146
F20 0.00160 -0.00005 0.00212
F21 -0.00156 0.00203 0.00115
F22 -0.00031 -0.00117 0.00146
F23 -0.00135 -0.00045 0.00319
F24 0.00289 0.00213 -0.00105
F25 0.00045 -0.00306 0.00259
F26 0.00002 0.00201 -0.00521
F27 -0.01184 0.00265 -0.01354
F28 -0.00070 -0.00244 -0.00301
F29 -0.00383 0.00374 -0.00162
F30 -0.00229 -0.01023 -0.00211
F31 0.00146 0.00470 -0.00084
F32 -0.00010 -0.00026 -0.00280

F9 moved by 0.01500 -0.00001 -0.00002
K1 -0.00013 0.00064 0.00030
K2 -0.00027 -0.00026 -0.00155
K3 0.00736 -0.00181 0.00027
K4 0.00030 0.00067 -0.00044
K5 -0.00088 -0.00220 0.00210
K6 -0.00446 -0.00614 -0.00268
Rb1 0.00652 0.00022 -0.00218
Rb2 0.00036 0.00161 -0.00038
Rb3 0.00013 -0.00054 0.00049
Rb4 0.00242 0.00136 -0.00313
Rb5 0.00202 0.00862 0.00270
Rb6 0.00017 -0.00053 0.00020
Tl1 0.00214 -0.00458 -0.00157
Tl2 0.00167 -0.00248 0.00096
Tl3 0.00167 0.01419 -0.01248
Tl4 0.01096 0.00029 -0.01420
Tl5 -0.00027 -0.00031 -0.00143
Tl6 -0.00305 0.00410 0.00748
Hg1 -0.00013 0.00228 -0.00373
Hg2 0.00043 -0.00065 -0.00127
Hg3 0.00291 -0.00224 0.00785
Hg4 -0.00203 0.00152 0.00134
Hg5 0.00003 -0.00246 -0.00034
Hg6 -0.00085 -0.00068 -0.00120
Hg7 -0.00080 0.00236 0.00125
Au1 -0.00009 0.00004 -0.00088
Au2 -0.00119 0.00058 0.00053
Au3 -0.00093 -0.00070 -0.00252
Au4 -0.00009 0.00008 -0.00009
Au5 0.00168 0.00225 -0.00064
Au6 0.00122 0.00089 0.00022
Au7 0.00129 0.00063 0.00036
F1 0.00119 0.00585 -0.00311
F2 -0.00009 0.00015 0.00036
F3 -0.00037 -0.00154 0.00402
F4 0.00377 -0.00300 0.00164
F5 0.00026 0.00013 -0.00002
F6 0.00024 -0.00027 0.00047
F7 -0.00400 -0.00086 0.00212
F8 0.00096 0.00019 0.00149
F9 -0.03082 -0.00385 0.00250
F10 0.00039 -0.00053 0.00045
F11 -0.00242 -0.00420 0.00148
F12 0.00413 0.00130 0.00250
F13 0.00287 0.00137 -0.00366
F14 0.00051 -0.00310 -0.00016
F15 -0.00601 -0.00644 0.01140
F16 -0.00056 -0.00144 -0.00107
F17 -0.00295 0.00002 -0.00131
F18 -0.00011 0.00323 -0.00148
F19 0.00003 0.00054 0.00093
F20 0.00100 -0.00003 0.00104
F21 -0.00101 0.00141 -0.00016
F22 0.00005 -0.00119 0.00230
F23 -0.00059 -0.00026 0.00174
F24 0.00235 0.00191 -0.00092
F25 0.00126 -0.00378 0.00223
F26 0.00015 -0.00002 -0.00086
F27 0.00368 -0.00008 0.00979
F28 -0.00053 -0.00204 -0.00276
F29 -0.00379 0.00378 -0.00132
F30 -0.00013 -0.00535 -0.00394
F31 0.00160 0.00500 0.00035
F32 0.00083 -0.00362 -0.00135

F9 moved by -0.01500 0.00001 0.00002
K1 -0.00019 0.00051 -0.00049
K2 -0.00025 -0.00030 -0.00198
K3 -0.00604 0.00036 -0.00098
K4 0.00061 0.00117 -0.00111
K5 -0.00081 -0.00220 0.00091
K6 -0.00449 -0.00702 -0.00269
Rb1 0.00655 0.00083 -0.00242
Rb2 0.00009 0.00117 -0.00073
Rb3 -0.00008 -0.00033 0.00001
Rb4 0.00242 0.00195 -0.00257
Rb5 -0.00561 -0.00935 -0.00477
Rb6 0.00023 -0.00053 -0.00017
Tl1 -0.00503 -0.00148 -0.00711
Tl2 0.00461 -0.00299 -0.00003
Tl3 0.00190 0.01482 -0.01347
Tl4 -0.01404 0.01742 0.02514
Tl5 0.00012 -0.00053 -0.00245
Tl6 -0.00358 0.01124 0.01032
Hg1 0.00211 -0.00072 -0.00003
Hg2 0.00027 -0.00050 -0.00143
Hg3 0.00277 -0.00204 0.00928
Hg4 -0.00163 0.00091 0.00071
Hg5 0.00074 -0.00142 -0.00110
Hg6 -0.00090 0.00167 0.00078
Hg7 0.00177 0.00006 0.00327
Au1 -0.00069 0.00001 -0.00038
Au2 0.00077 -0.00185 0.00166
Au3 -0.00084 -0.00056 -0.00275
Au4 0.00022 0.00060 0.00078
Au5 0.00065 -0.00091 -0.00020
Au6 0.00057 0.00110 0.00051
Au7 0.00044 0.00042 0.00009
F1 0.00099 0.00556 -0.00421
F2 -0.00006 -0.00025 0.00126
F3 -0.00026 -0.00168 0.00425
F4 0.00388 -0.00324 0.00203
F5 0.00013 0.00027 0.00029
F6 0.00021 -0.00027 0.00106
F7 -0.00386 -0.00182 0.00154
F8 0.00008 -0.00096 0.00071
F9 0.03486 -0.00569 -0.01566
F10 -0.00015 -0.00055 0.00065
F11 -0.00519 -0.00284 0.00097
F12 -0.00123 0.00064 -0.00097
F13 0.00356 0.00083 -0.00374
F14 0.00115 -0.00461 -0.00236
F15 -0.00635 -0.00748 0.01207
F16 -0.00048 -0.00142 -0.00046
F17 0.00080 0.00115 0.00252
F18 -0.00136 0.00364 -0.00148
F19 0.00004 0.00043 0.00121
F20 0.00102 0.00026 0.00174
F21 -0.00233 0.00289 0.00365
F22 -0.00076 -0.00082 0.00174
F23 -0.00064 -0.00014 0.00218
F24 0.00334 0.00274 -0.00053
F25 0.00159 -0.00240 0.00040
F26 0.00008 -0.00021 -0.00038
F27 -0.00369 -0.00148 -0.00967
F28 -0.00055 -0.00160 -0.00185
F29 -0.00405 0.00388 -0.00123
F30 -0.00437 -0.01508 0.00086
F31 0.00164 0.00503 0.00044
F32 -0.00073 0.00373 -0.00359

F9 moved by 0.00117 0.01495 -0.00002
K1 -0.00017 0.00072 -0.00032
K2 -0.00026 -0.00034 -0.00174
K3 0.00104 0.00246 -0.00042
K4 0.00047 0.00114 -0.00119
K5 -0.00081 -0.00214 0.00208
K6 -0.00421 -0.00783 -0.00321
Rb1 0.00661 0.00042 -0.00211
Rb2 0.00029 0.00172 -0.00135
Rb3 -0.00001 -0.00040 0.00004
Rb4 0.00247 0.00018 -0.00329
Rb5 0.00504 0.01907 0.00722
Rb6 0.00019 -0.00072 -0.00031
Tl1 -0.00168 0.00310 -0.00807
Tl2 0.00277 -0.00014 -0.00261
Tl3 0.00164 0.01361 -0.01315
Tl4 -0.00927 0.02277 0.02831
Tl5 0.00007 -0.00030 -0.00213
Tl6 -0.00389 0.00459 0.00904
Hg1 0.00101 0.00098 -0.00087
Hg2 0.00031 -0.00070 -0.00116
Hg3 0.00341 -0.00421 0.00872
Hg4 -0.00157 0.00063 0.00166
Hg5 0.00051 -0.00141 -0.00094
Hg6 -0.00126 0.00087 -0.00033
Hg7 0.00139 -0.00089 0.00509
Au1 -0.00069 -0.00053 0.00067
Au2 -0.00005 -0.00179 0.00182
Au3 -0.00115 -0.00055 -0.00309
Au4 0.00011 0.00004 0.00074
Au5 0.00121 0.00106 -0.00027
Au6 0.00056 0.00099 0.00092
Au7 0.00080 0.00054 0.00028
F1 0.00125 0.00641 -0.00390
F2 -0.00005 -0.00022 0.00109
F3 -0.00039 -0.00133 0.00435
F4 0.00377 -0.00290 0.00179
F5 0.00032 0.00003 -0.00006
F6 0.00023 -0.00039 0.00089
F7 -0.00397 -0.00075 0.00167
F8 0.00023 -0.00058 0.00115
F9 -0.00076 -0.04561 -0.03214
F10 -0.00013 -0.00053 0.00057
F11 -0.00260 -0.00272 -0.00123
F12 0.00224 -0.00074 0.00270
F13 0.00265 0.00358 -0.00493
F14 0.00106 -0.00244 -0.00198
F15 -0.00608 -0.00622 0.01151
F16 -0.00051 -0.00133 -0.00085
F17 -0.00053 0.00073 0.00097
F18 0.00062 0.00639 -0.00319
F19 0.00007 0.00047 0.00110
F20 0.00098 0.00015 0.00149
F21 -0.00292 0.00109 0.00408
F22 0.00063 -0.00108 0.00372
F23 -0.00064 -0.00019 0.00193
F24 0.00200 0.00143 -0.00056
F25 0.00226 -0.00500 0.00065
F26 0.00011 -0.00008 -0.00044
F27 0.00012 -0.00311 -0.00012
F28 -0.00049 -0.00201 -0.00171
F29 -0.00220 0.00258 -0.00157
F30 -0.00017 -0.00878 -0.00310
F31 0.00172 0.00556 0.00089
F32 -0.00370 0.00468 -0.00482

F9 moved by -0.00117 -0.01495 0.00002
K1 -0.00014 0.00044 0.00013
K2 -0.00025 -0.00021 -0.00179
K3 0.00139 -0.00409 -0.00028
K4 0.00044 0.00070 -0.00036
K5 -0.00088 -0.00225 0.00092
K6 -0.00474 -0.00533 -0.00217
Rb1 0.00646 0.00061 -0.00247
Rb2 0.00016 0.00106 0.00022
Rb3 0.00006 -0.00048 0.00046
Rb4 0.00236 0.00312 -0.00243
Rb5 -0.00804 -0.01862 -0.00873
Rb6 0.00022 -0.00034 0.00033
Tl1 -0.00118 -0.00924 -0.00035
Tl2 0.00351 -0.00529 0.00359
Tl3 0.00193 0.01540 -0.01281
Tl4 0.00653 -0.00477 -0.01744
Tl5 -0.00022 -0.00054 -0.00176
Tl6 -0.00271 0.01071 0.00875
Hg1 0.00096 0.00060 -0.00291
Hg2 0.00040 -0.00045 -0.00154
Hg3 0.00227 -0.00007 0.00842
Hg4 -0.00210 0.00180 0.00038
Hg5 0.00026 -0.00248 -0.00050
Hg6 -0.00049 0.00009 -0.00010
Hg7 -0.00041 0.00333 -0.00055
Au1 -0.00009 0.00056 -0.00190
Au2 -0.00035 0.00052 0.00036
Au3 -0.00061 -0.00071 -0.00217
Au4 0.00001 0.00065 -0.00004
Au5 0.00111 0.00025 -0.00056
Au6 0.00123 0.00100 -0.00019
Au7 0.00093 0.00051 0.00017
F1 0.00093 0.00502 -0.00343
F2 -0.00010 0.00013 0.00053
F3 -0.00023 -0.00188 0.00391
F4 0.00387 -0.00334 0.00188
F5 0.00008 0.00036 0.00032
F6 0.00022 -0.00015 0.00063
F7 -0.00389 -0.00192 0.00199
F8 0.00081 -0.00018 0.00105
F9 0.00272 0.03482 0.01808
F10 0.00037 -0.00055 0.00052
F11 -0.00499 -0.00437 0.00371
F12 0.00062 0.00262 -0.00130
F13 0.00377 -0.00135 -0.00249
F14 0.00061 -0.00531 -0.00050
F15 -0.00628 -0.00770 0.01196
F16 -0.00053 -0.00153 -0.00068
F17 -0.00161 0.00046 0.00027
F18 -0.00205 0.00052 0.00019
F19 -0.00001 0.00051 0.00105
F20 0.00104 0.00008 0.00129
F21 -0.00044 0.00319 -0.00060
F22 -0.00131 -0.00096 0.00035
F23 -0.00059 -0.00021 0.00199
F24 0.00370 0.00323 -0.00090
F25 0.00057 -0.00114 0.00195
F26 0.00012 -0.00015 -0.00080
F27 -0.00005 0.00155 0.00046
F28 -0.00059 -0.00163 -0.00290
F29 -0.00566 0.00508 -0.00098
F30 -0.00433 -0.01155 0.00001
F31 0.00152 0.00447 -0.00010
F32 0.00373 -0.00456 -0.00013

F9 moved by 0.00260 0.00472 0.01400
K1 -0.00013 0.00041 -0.00275
K2 -0.00013 -0.00021 -0.00340
K3 0.00299 -0.00065 0.00481
K4 0.00066 0.00144 -0.00300
K5 -0.00104 -0.00183 -0.00263
K6 -0.00425 -0.00846 -0.00152
Rb1 0.00592 0.00273 -0.00211
Rb2 0.00012 0.00008 -0.00254
Rb3 -0.00017 -0.00028 -0.00155
Rb4 0.00241 0.00114 -0.00210
Rb5 0.00317 0.01080 0.00671
Rb6 0.00028 -0.00095 -0.00146
Tl1 0.00342 0.00038 0.00402
Tl2 0.00383 -0.00581 -0.00320
Tl3 0.00272 0.01565 -0.01660
Tl4 -0.02215 0.03374 0.06532
Tl5 -0.00001 -0.00075 -0.00561
Tl6 -0.00234 0.01145 0.01681
Hg1 0.00013 0.00296 -0.00259
Hg2 0.00048 -0.00025 -0.00386
Hg3 0.00211 -0.00188 0.01319
Hg4 -0.00110 0.00155 0.00055
Hg5 0.00101 -0.00080 -0.00260
Hg6 -0.00236 -0.00063 -0.00082
Hg7 0.00102 -0.00006 0.00552
Au1 -0.00067 -0.00011 0.00162
Au2 0.00336 -0.00702 0.00209
Au3 -0.00052 -0.00092 -0.00261
Au4 0.00007 0.00057 0.00119
Au5 0.00081 -0.00065 0.00019
Au6 0.00023 0.00083 0.00083
Au7 0.00012 0.00072 0.00030
F1 0.00164 0.00584 -0.00670
F2 0.00010 -0.00058 0.00304
F3 -0.00018 -0.00160 0.00521
F4 0.00408 -0.00374 0.00300
F5 0.00022 0.00001 0.00101
F6 0.00001 -0.00075 0.00368
F7 -0.00462 -0.00285 -0.00164
F8 0.00007 -0.00033 0.00212
F9 0.00328 -0.04093 -0.09283
F10 -0.00028 -0.00066 0.00129
F11 -0.00333 -0.00281 -0.00143
F12 0.00435 0.00145 0.00246
F13 0.00240 0.00395 -0.00664
F14 0.00089 -0.00898 -0.00707
F15 -0.00698 -0.00986 0.01389
F16 0.00004 -0.00128 0.00206
F17 0.00164 0.00154 0.00369
F18 0.00083 0.00679 -0.00480
F19 -0.00029 0.00074 0.00249
F20 0.00169 0.00065 0.00356
F21 -0.00348 0.00422 0.00358
F22 -0.00021 0.00092 0.00275
F23 -0.00110 -0.00021 0.00409
F24 0.00351 0.00316 0.00186
F25 0.00145 -0.00289 0.00031
F26 -0.00010 -0.00048 0.00119
F27 0.00641 -0.00140 0.00742
F28 -0.00030 -0.00051 0.00019
F29 -0.00717 0.00486 0.00182
F30 -0.00419 -0.01587 -0.00626
F31 0.00152 0.00564 0.00086
F32 -0.00190 0.00279 -0.00639

F9 moved by -0.00260 -0.00472 -0.01400
K1 -0.00019 0.00074 0.00257
K2 -0.00038 -0.00034 -0.00013
K3 -0.00064 -0.00095 -0.00549
K4 0.00025 0.00039 0.00146
K5 -0.00065 -0.00258 0.00562
K6 -0.00470 -0.00468 -0.00383
Rb1 0.00715 -0.00169 -0.00246
Rb2 0.00033 0.00270 0.00143
Rb3 0.00022 -0.00060 0.00205
Rb4 0.00243 0.00218 -0.00360
Rb5 -0.00644 -0.01085 -0.00866
Rb6 0.00012 -0.00011 0.00149
Tl1 -0.00627 -0.00680 -0.01180
Tl2 0.00247 0.00034 0.00424
Tl3 0.00086 0.01338 -0.00936
Tl4 0.02126 -0.01757 -0.05983
Tl5 -0.00015 -0.00009 0.00172
Tl6 -0.00429 0.00377 0.00098
Hg1 0.00186 -0.00141 -0.00121
Hg2 0.00023 -0.00091 0.00115
Hg3 0.00357 -0.00241 0.00392
Hg4 -0.00258 0.00090 0.00148
Hg5 -0.00025 -0.00312 0.00116
Hg6 0.00060 0.00160 0.00039
Hg7 -0.00007 0.00256 -0.00105
Au1 -0.00010 0.00015 -0.00288
Au2 -0.00380 0.00583 0.00003
Au3 -0.00123 -0.00036 -0.00266
Au4 0.00005 0.00011 -0.00052
Au5 0.00152 0.00195 -0.00105
Au6 0.00158 0.00116 -0.00012
Au7 0.00162 0.00034 0.00015
F1 0.00054 0.00558 -0.00061
F2 -0.00026 0.00050 -0.00144
F3 -0.00044 -0.00163 0.00305
F4 0.00356 -0.00250 0.00067
F5 0.00017 0.00039 -0.00074
F6 0.00044 0.00020 -0.00216
F7 -0.00324 0.00016 0.00529
F8 0.00098 -0.00042 0.00007
F9 -0.00258 0.03275 0.08438
F10 0.00053 -0.00042 -0.00019
F11 -0.00431 -0.00432 0.00399
F12 -0.00146 0.00045 -0.00109
F13 0.00402 -0.00176 -0.00075
F14 0.00078 0.00132 0.00455
F15 -0.00539 -0.00409 0.00960
F16 -0.00107 -0.00158 -0.00358
F17 -0.00380 -0.00034 -0.00245
F18 -0.00228 0.00006 0.00184
F19 0.00035 0.00024 -0.00035
F20 0.00033 -0.00043 -0.00079
F21 0.00011 0.00009 -0.00010
F22 -0.00050 -0.00295 0.00128
F23 -0.00013 -0.00019 -0.00016
F24 0.00220 0.00151 -0.00334
F25 0.00140 -0.00329 0.00230
F26 0.00033 0.00025 -0.00243
F27 -0.00668 -0.00012 -0.00733
F28 -0.00078 -0.00312 -0.00481
F29 -0.00072 0.00283 -0.00438
F30 -0.00024 -0.00437 0.00307
F31 0.00172 0.00438 -0.00008
F32 0.00204 -0.00283 0.00150

F10 moved by 0.01500 -0.00001 -0.00002
K1 -0.00117 -0.00035 -0.00090
K2 -0.00035 -0.00035 -0.00178
K3 0.00115 -0.00079 -0.00058
K4 0.00015 0.00313 -0.00067
K5 -0.00059 -0.00199 0.00191
K6 -0.00449 -0.00662 -0.00257
Rb1 0.00650 0.00051 -0.00211
Rb2 0.00046 0.00135 -0.00001
Rb3 0.00573 0.00546 -0.00446
Rb4 0.00241 0.00160 -0.00265
Rb5 -0.00170 -0.00037 -0.00104
Rb6 -0.00015 0.00007 -0.00034
Tl1 -0.00144 -0.00301 -0.00415
Tl2 0.00297 -0.00280 0.00055
Tl3 0.00223 0.01406 -0.01225
Tl4 -0.00249 0.00923 0.00502
Tl5 0.00517 -0.00773 -0.00113
Tl6 -0.00378 0.00765 0.00984
Hg1 0.00083 0.00109 -0.00175
Hg2 0.00053 -0.00013 -0.00168
Hg3 0.00257 -0.00229 0.00839
Hg4 -0.00159 0.00082 0.00102
Hg5 0.03558 0.01623 -0.01316
Hg6 0.00116 -0.00120 -0.00082
Hg7 0.00060 0.00036 0.00157
Au1 0.00060 -0.00024 -0.00016
Au2 -0.00071 -0.00069 -0.00074
Au3 0.00026 -0.00060 -0.00223
Au4 0.00045 0.00247 -0.00227
Au5 0.00026 0.00179 -0.00062
Au6 -0.00354 -0.00770 0.00295
Au7 0.00244 0.00202 -0.00146
F1 0.00111 0.00567 -0.00376
F2 0.01086 -0.00400 0.00970
F3 -0.00029 -0.00121 0.00318
F4 0.00374 -0.00311 0.00170
F5 -0.00021 0.00021 0.00007
F6 0.00243 -0.00363 -0.00278
F7 -0.00389 -0.00132 0.00172
F8 -0.00083 0.00107 0.00231
F9 0.00155 -0.00487 -0.00702
F10 -0.05936 -0.00844 0.01434
F11 -0.00424 -0.00356 0.00191
F12 0.00136 0.00089 0.00061
F13 0.00284 0.00138 -0.00367
F14 0.00041 -0.00364 -0.00125
F15 -0.00611 -0.00688 0.01151
F16 -0.00065 -0.00144 -0.00079
F17 0.00112 -0.00025 0.00118
F18 -0.00061 0.00341 -0.00157
F19 0.00070 0.00125 0.00133
F20 0.00057 0.00180 0.00218
F21 -0.00171 0.00209 0.00168
F22 -0.00025 -0.00105 0.00195
F23 0.00115 -0.00092 0.00053
F24 0.00314 0.00232 -0.00101
F25 0.00188 -0.00353 0.00157
F26 -0.00077 0.00001 -0.00073
F27 0.00095 -0.00030 0.00053
F28 -0.00062 -0.00172 -0.00190
F29 -0.00395 0.00388 -0.00139
F30 -0.00212 -0.01037 -0.00171
F31 0.00142 0.00498 0.00020
F32 0.00030 0.00031 -0.00230

F10 moved by -0.01500 0.00001 0.00002
K1 0.00085 0.00152 0.00072
K2 -0.00016 -0.00021 -0.00174
K3 0.00123 -0.00084 -0.00014
K4 0.00071 -0.00128 -0.00088
K5 -0.00110 -0.00241 0.00108
K6 -0.00447 -0.00652 -0.00280
Rb1 0.00656 0.00053 -0.00248
Rb2 0.00000 0.00143 -0.00112
Rb3 -0.00538 -0.00599 0.00470
Rb4 0.00242 0.00171 -0.00305
Rb5 -0.00185 -0.00045 -0.00107
Rb6 0.00054 -0.00113 0.00037
Tl1 -0.00141 -0.00311 -0.00440
Tl2 0.00332 -0.00266 0.00044
Tl3 0.00135 0.01495 -0.01370
Tl4 -0.00025 0.00840 0.00592
Tl5 -0.00511 0.00623 -0.00291
Tl6 -0.00283 0.00765 0.00794
Hg1 0.00116 0.00048 -0.00201
Hg2 0.00018 -0.00104 -0.00101
Hg3 0.00312 -0.00199 0.00872
Hg4 -0.00207 0.00160 0.00102
Hg5 -0.03839 -0.02152 0.01294
Hg6 -0.00279 0.00224 0.00060
Hg7 0.00037 0.00209 0.00293
Au1 -0.00139 0.00029 -0.00111
Au2 0.00029 -0.00050 0.00297
Au3 -0.00204 -0.00067 -0.00303
Au4 -0.00033 -0.00185 0.00302
Au5 0.00207 -0.00047 -0.00020
Au6 0.00544 0.00980 -0.00220
Au7 -0.00075 -0.00098 0.00191
F1 0.00107 0.00575 -0.00356
F2 -0.01128 0.00408 -0.00846
F3 -0.00034 -0.00200 0.00508
F4 0.00390 -0.00313 0.00197
F5 0.00061 0.00019 0.00020
F6 -0.00202 0.00308 0.00421
F7 -0.00396 -0.00137 0.00193
F8 0.00182 -0.00190 -0.00018
F9 0.00101 -0.00432 -0.00625
F10 0.06289 0.00877 -0.01391
F11 -0.00337 -0.00353 0.00059
F12 0.00150 0.00102 0.00080
F13 0.00360 0.00082 -0.00371
F14 0.00125 -0.00408 -0.00126
F15 -0.00626 -0.00705 0.01197
F16 -0.00039 -0.00141 -0.00074
F17 -0.00328 0.00145 0.00006
F18 -0.00085 0.00345 -0.00139
F19 -0.00063 -0.00026 0.00082
F20 0.00143 -0.00155 0.00058
F21 -0.00164 0.00221 0.00179
F22 -0.00046 -0.00098 0.00209
F23 -0.00240 0.00058 0.00344
F24 0.00256 0.00234 -0.00045
F25 0.00095 -0.00263 0.00106
F26 0.00100 -0.00025 -0.00050
F27 -0.00092 -0.00128 -0.00026
F28 -0.00045 -0.00192 -0.00272
F29 -0.00392 0.00380 -0.00116
F30 -0.00234 -0.00996 -0.00142
F31 0.00182 0.00505 0.00058
F32 -0.00020 -0.00026 -0.00261

F10 moved by 0.00117 0.01495 -0.00002
K1 -0.00008 0.00160 -0.00032
K2 -0.00022 -0.00133 -0.00205
K3 0.00118 -0.00098 -0.00023
K4 0.00339 -0.00319 -0.00144
K5 -0.00088 -0.00238 0.00088
K6 -0.00450 -0.00656 -0.00222
Rb1 0.00653 0.00038 -0.00208
Rb2 0.00017 0.00206 0.00004
Rb3 0.00460 0.00462 -0.00333
Rb4 0.00242 0.00156 -0.00233
Rb5 -0.00171 -0.00049 -0.00072
Rb6 0.00021 -0.00079 0.00117
Tl1 -0.00141 -0.00302 -0.00409
Tl2 0.00323 -0.00213 0.00105
Tl3 0.00171 0.01212 -0.01131
Tl4 -0.00176 0.00832 0.00444
Tl5 -0.01167 0.03303 -0.00241
Tl6 -0.00372 0.00750 0.01009
Hg1 -0.00060 -0.00357 -0.00413
Hg2 0.00108 -0.00287 -0.00262
Hg3 0.00238 -0.00218 0.00881
Hg4 -0.00183 0.00041 0.00016
Hg5 0.02608 0.01308 -0.01035
Hg6 -0.00195 0.00009 -0.00791
Hg7 0.00018 0.00156 0.00296
Au1 -0.00050 0.00071 -0.00066
Au2 -0.00122 -0.00056 0.00177
Au3 -0.00054 -0.00011 -0.00253
Au4 0.00016 0.00119 -0.00126
Au5 -0.00017 0.00166 -0.00141
Au6 0.00180 0.00150 0.00225
Au7 -0.00108 -0.00144 0.00205
F1 0.00098 0.00577 -0.00402
F2 -0.00158 -0.00402 0.00186
F3 -0.00048 -0.00092 0.00267
F4 0.00360 -0.00250 0.00166
F5 0.00056 0.00130 0.00105
F6 -0.00151 -0.00218 0.00211
F7 -0.00391 -0.00122 0.00155
F8 0.00448 0.01258 0.00950
F9 0.00131 -0.00461 -0.00680
F10 -0.01386 -0.06090 0.00843
F11 -0.00374 -0.00294 0.00086
F12 0.00138 0.00090 0.00053
F13 0.00324 0.00087 -0.00437
F14 0.00055 -0.00372 -0.00144
F15 -0.00605 -0.00651 0.01153
F16 -0.00015 -0.00027 0.00011
F17 -0.00002 -0.00073 0.00250
F18 -0.00072 0.00312 -0.00163
F19 -0.00067 0.00336 0.00177
F20 0.00124 0.00150 0.00170
F21 -0.00160 0.00208 0.00145
F22 -0.00033 -0.00116 0.00172
F23 -0.00291 0.00269 0.00521
F24 0.00275 0.00210 -0.00063
F25 0.00107 -0.00245 0.00184
F26 -0.00002 0.00199 -0.00252
F27 0.00019 -0.00001 0.00033
F28 -0.00071 -0.00242 -0.00281
F29 -0.00381 0.00369 -0.00125
F30 -0.00214 -0.01031 -0.00182
F31 0.00154 0.00489 -0.00033
F32 0.00002 0.00025 -0.00297

F10 moved by -0.00117 -0.01495 0.00002
K1 -0.00024 -0.00047 0.00013
K2 -0.00029 0.00077 -0.00147
K3 0.00120 -0.00065 -0.00049
K4 -0.00245 0.00503 -0.00009
K5 -0.00081 -0.00203 0.00212
K6 -0.00446 -0.00659 -0.00315
Rb1 0.00653 0.00065 -0.00250
Rb2 0.00028 0.00072 -0.00116
Rb3 -0.00422 -0.00523 0.00359
Rb4 0.00241 0.00176 -0.00338
Rb5 -0.00184 -0.00032 -0.00139
Rb6 0.00019 -0.00026 -0.00114
Tl1 -0.00143 -0.00310 -0.00446
Tl2 0.00306 -0.00334 -0.00007
Tl3 0.00187 0.01689 -0.01462
Tl4 -0.00099 0.00933 0.00650
Tl5 0.01286 -0.03630 -0.00207
Tl6 -0.00289 0.00781 0.00769
Hg1 0.00254 0.00507 0.00030
Hg2 -0.00037 0.00171 -0.00007
Hg3 0.00331 -0.00210 0.00832
Hg4 -0.00182 0.00201 0.00188
Hg5 -0.02593 -0.01678 0.00904
Hg6 0.00017 0.00098 0.00744
Hg7 0.00079 0.00089 0.00154
Au1 -0.00028 -0.00067 -0.00060
Au2 0.00078 -0.00065 0.00036
Au3 -0.00122 -0.00117 -0.00274
Au4 -0.00003 -0.00052 0.00195
Au5 0.00251 -0.00031 0.00058
Au6 -0.00005 0.00042 -0.00147
Au7 0.00285 0.00248 -0.00159
F1 0.00120 0.00565 -0.00329
F2 0.00152 0.00387 -0.00019
F3 -0.00014 -0.00229 0.00558
F4 0.00404 -0.00373 0.00201
F5 -0.00018 -0.00089 -0.00079
F6 0.00195 0.00171 -0.00061
F7 -0.00395 -0.00147 0.00210
F8 -0.00334 -0.01291 -0.00711
F9 0.00125 -0.00458 -0.00647
F10 0.01287 0.06151 -0.00674
F11 -0.00388 -0.00414 0.00166
F12 0.00148 0.00101 0.00088
F13 0.00319 0.00133 -0.00302
F14 0.00111 -0.00399 -0.00107
F15 -0.00631 -0.00743 0.01195
F16 -0.00089 -0.00259 -0.00164
F17 -0.00214 0.00189 -0.00130
F18 -0.00075 0.00374 -0.00134
F19 0.00073 -0.00237 0.00037
F20 0.00075 -0.00136 0.00104
F21 -0.00175 0.00222 0.00202
F22 -0.00037 -0.00087 0.00232
F23 0.00169 -0.00308 -0.00131
F24 0.00295 0.00256 -0.00083
F25 0.00177 -0.00371 0.00080
F26 0.00025 -0.00222 0.00126
F27 -0.00015 -0.00160 -0.00003
F28 -0.00037 -0.00121 -0.00180
F29 -0.00406 0.00399 -0.00130
F30 -0.00232 -0.01002 -0.00132
F31 0.00170 0.00513 0.00111
F32 0.00008 -0.00019 -0.00195

F10 moved by 0.00260 0.00472 0.01400
K1 -0.00066 -0.00027 -0.00048
K2 -0.00045 -0.00066 -0.00139
K3 0.00124 -0.00105 -0.00078
K4 0.00093 0.00120 0.00091
K5 -0.00076 -0.00307 0.00080
K6 -0.00451 -0.00626 -0.00328
Rb1 0.00660 0.00028 -0.00293
Rb2 0.00029 0.00172 -0.00203
Rb3 -0.00081 -0.00025 0.00238
Rb4 0.00240 0.00193 -0.00357
Rb5 -0.00181 -0.00031 -0.00144
Rb6 -0.00001 0.00023 -0.00058
Tl1 -0.00152 -0.00358 -0.00519
Tl2 0.00313 -0.00306 -0.00151
Tl3 0.00180 0.01532 -0.01405
Tl4 -0.00166 0.00799 0.00488
Tl5 0.00085 0.00153 0.00270
Tl6 -0.00362 0.00726 0.00829
Hg1 0.00048 -0.00116 -0.00205
Hg2 0.00041 -0.00066 -0.00007
Hg3 0.00215 -0.00208 0.00760
Hg4 -0.00214 0.00128 0.00114
Hg5 -0.00275 -0.00230 0.00434
Hg6 0.00648 -0.00186 0.00713
Hg7 0.00045 0.00152 0.00221
Au1 -0.00074 0.00077 -0.00096
Au2 -0.00254 -0.00018 0.00654
Au3 -0.00104 -0.00006 -0.00252
Au4 0.00053 0.00058 0.00060
Au5 -0.00099 0.00181 -0.00212
Au6 0.00243 0.00119 0.00092
Au7 -0.00029 -0.00056 0.00147
F1 0.00081 0.00552 -0.00297
F2 0.00544 -0.00065 -0.00006
F3 -0.00019 -0.00216 0.00454
F4 0.00384 -0.00325 0.00213
F5 0.00043 0.00007 -0.00058
F6 -0.00520 0.00434 0.00432
F7 -0.00376 -0.00147 0.00342
F8 0.00180 0.00674 0.00339
F9 0.00124 -0.00461 -0.00600
F10 -0.00045 -0.01510 -0.02718
F11 -0.00378 -0.00328 0.00106
F12 0.00157 0.00110 0.00132
F13 0.00337 0.00029 -0.00358
F14 0.00075 -0.00301 -0.00036
F15 -0.00627 -0.00698 0.01218
F16 -0.00077 -0.00127 -0.00121
F17 0.00079 0.00075 -0.00113
F18 -0.00058 0.00264 -0.00104
F19 0.00001 -0.00028 0.00053
F20 0.00043 0.00365 0.00059
F21 -0.00185 0.00219 0.00235
F22 -0.00033 -0.00130 0.00260
F23 -0.00070 0.00079 0.00191
F24 0.00265 0.00258 0.00015
F25 0.00123 -0.00277 0.00092
F26 0.00017 -0.00096 -0.00049
F27 -0.00006 0.00143 0.00014
F28 -0.00017 -0.00164 -0.00108
F29 -0.00402 0.00412 -0.00065
F30 -0.00208 -0.00938 -0.00094
F31 0.00163 0.00474 0.00098
F32 0.00014 -0.00011 -0.00219

F10 moved by -0.00260 -0.00472 -0.01400
K1 0.00036 0.00142 0.00030
K2 -0.00006 0.00011 -0.00213
K3 0.00114 -0.00058 0.00007
K4 -0.00004 0.00066 -0.00245
K5 -0.00093 -0.00132 0.00220
K6 -0.00444 -0.00689 -0.00209
Rb1 0.00647 0.00076 -0.00166
Rb2 0.00015 0.00104 0.00092
Rb3 0.00084 -0.00065 -0.00184
Rb4 0.00244 0.00138 -0.00214
Rb5 -0.00174 -0.00050 -0.00066
Rb6 0.00042 -0.00130 0.00060
Tl1 -0.00133 -0.00255 -0.00336
Tl2 0.00316 -0.00241 0.00252
Tl3 0.00177 0.01371 -0.01191
Tl4 -0.00109 0.00963 0.00608
Tl5 -0.00083 -0.00269 -0.00664
Tl6 -0.00300 0.00805 0.00951
Hg1 0.00149 0.00271 -0.00173
Hg2 0.00030 -0.00048 -0.00263
Hg3 0.00353 -0.00220 0.00950
Hg4 -0.00153 0.00116 0.00090
Hg5 0.00369 -0.00149 -0.00589
Hg6 -0.00765 0.00295 -0.00684
Hg7 0.00052 0.00093 0.00228
Au1 -0.00003 -0.00072 -0.00030
Au2 0.00197 -0.00103 -0.00424
Au3 -0.00072 -0.00122 -0.00272
Au4 -0.00040 0.00014 0.00008
Au5 0.00327 -0.00043 0.00125
Au6 -0.00067 0.00075 -0.00014
Au7 0.00201 0.00159 -0.00100
F1 0.00137 0.00589 -0.00434
F2 -0.00563 0.00059 0.00172
F3 -0.00043 -0.00106 0.00373
F4 0.00381 -0.00299 0.00155
F5 -0.00003 0.00032 0.00084
F6 0.00581 -0.00492 -0.00297
F7 -0.00409 -0.00121 0.00024
F8 -0.00075 -0.00726 -0.00119
F9 0.00132 -0.00458 -0.00728
F10 -0.00010 0.01399 0.02770
F11 -0.00384 -0.00381 0.00144
F12 0.00129 0.00081 0.00009
F13 0.00306 0.00191 -0.00382
F14 0.00090 -0.00469 -0.00215
F15 -0.00610 -0.00696 0.01130
F16 -0.00026 -0.00160 -0.00032
F17 -0.00291 0.00043 0.00229
F18 -0.00088 0.00421 -0.00191
F19 0.00005 0.00124 0.00161
F20 0.00156 -0.00354 0.00215
F21 -0.00150 0.00211 0.00112
F22 -0.00038 -0.00072 0.00144
F23 -0.00056 -0.00117 0.00205
F24 0.00306 0.00208 -0.00162
F25 0.00160 -0.00339 0.00170
F26 0.00007 0.00071 -0.00073
F27 0.00006 -0.00300 0.00013
F28 -0.00092 -0.00199 -0.00355
F29 -0.00385 0.00355 -0.00190
F30 -0.00238 -0.01095 -0.00219
F31 0.00161 0.00529 -0.00020
F32 -0.00004 0.00017 -0.00272

F11 moved by 0.01500 -0.00001 -0.00002
K1 -0.00025 0.00057 -0.00012
K2 -0.00026 -0.00039 -0.00220
K3 0.00478 -0.00223 0.00177
K4 0.00058 0.00055 -0.00156
K5 -0.00083 -0.00226 0.00161
K6 -0.00451 -0.00668 -0.00306
Rb1 0.00658 0.00049 -0.00228
Rb2 0.00020 0.00141 -0.00037
Rb3 -0.00008 -0.00015 0.00034
Rb4 0.00240 0.00181 -0.00274
Rb5 -0.00286 0.00030 0.00137
Rb6 0.00016 -0.00041 0.00008
Tl1 -0.00182 -0.00334 -0.00399
Tl2 0.00343 -0.00284 0.00058
Tl3 0.00189 0.01462 -0.01269
Tl4 -0.00811 0.00195 0.00536
Tl5 0.00070 -0.00005 -0.00196
Tl6 -0.00322 0.00817 0.00891
Hg1 0.00789 0.00176 -0.01029
Hg2 -0.00148 -0.00287 0.00162
Hg3 0.00263 -0.00245 0.00903
Hg4 0.00003 0.00273 -0.00161
Hg5 0.00075 -0.00185 -0.00091
Hg6 -0.00146 0.00136 0.00034
Hg7 0.00909 0.01634 0.00428
Au1 -0.00012 -0.00154 -0.00079
Au2 0.00038 -0.00118 0.00048
Au3 -0.00109 -0.00322 -0.00260
Au4 -0.00010 0.00082 0.00021
Au5 0.00108 0.00017 -0.00015
Au6 0.00065 0.00367 0.00002
Au7 0.00120 0.00326 -0.00124
F1 0.00074 0.00570 -0.00403
F2 0.00000 -0.00022 0.00116
F3 -0.00032 -0.00166 0.00403
F4 0.00378 -0.00307 0.00182
F5 -0.00136 0.00074 0.00242
F6 0.00028 -0.00003 0.00013
F7 -0.00393 -0.00141 0.00197
F8 -0.00034 -0.00227 0.00043
F9 0.00266 -0.00351 -0.00673
F10 -0.00032 -0.00044 0.00063
F11 -0.03163 -0.01095 -0.00284
F12 0.00086 0.00118 0.00057
F13 0.00358 0.00086 -0.00374
F14 0.00111 -0.00367 -0.00111
F15 -0.00614 -0.00693 0.01162
F16 -0.00067 -0.00134 -0.00118
F17 -0.00046 0.00053 0.00111
F18 -0.00231 0.00352 -0.00048
F19 0.00117 -0.00018 0.00025
F20 0.00082 0.00006 0.00151
F21 -0.00136 0.00221 0.00191
F22 -0.00062 -0.00106 0.00177
F23 -0.00050 -0.00053 0.00192
F24 0.00290 0.00237 -0.00083
F25 0.00789 -0.00015 0.00502
F26 0.00000 -0.00015 -0.00062
F27 0.00610 -0.00581 0.00019
F28 -0.00057 -0.00186 -0.00237
F29 -0.00392 0.00387 -0.00134
F30 -0.00207 -0.01044 -0.00115
F31 0.00164 0.00496 0.00035
F32 0.00476 0.00118 0.00022

F11 moved by -0.01500 0.00001 0.00002
K1 -0.00007 0.00058 -0.00006
K2 -0.00025 -0.00016 -0.00132
K3 -0.00227 0.00047 -0.00231
K4 0.00032 0.00129 0.00001
K5 -0.00086 -0.00214 0.00140
K6 -0.00444 -0.00647 -0.00231
Rb1 0.00649 0.00055 -0.00230
Rb2 0.00025 0.00137 -0.00074
Rb3 0.00012 -0.00072 0.00017
Rb4 0.00243 0.00151 -0.00296
Rb5 -0.00073 -0.00110 -0.00347
Rb6 0.00025 -0.00064 -0.00004
Tl1 -0.00103 -0.00278 -0.00457
Tl2 0.00287 -0.00263 0.00043
Tl3 0.00169 0.01440 -0.01325
Tl4 0.00535 0.01580 0.00558
Tl5 -0.00086 -0.00079 -0.00192
Tl6 -0.00339 0.00713 0.00888
Hg1 -0.00537 -0.00021 0.00588
Hg2 0.00218 0.00169 -0.00430
Hg3 0.00306 -0.00182 0.00809
Hg4 -0.00390 -0.00011 0.00350
Hg5 0.00002 -0.00204 -0.00053
Hg6 -0.00028 -0.00038 -0.00077
Hg7 -0.00792 -0.01323 0.00031
Au1 -0.00068 0.00160 -0.00045
Au2 -0.00082 -0.00002 0.00171
Au3 -0.00068 0.00196 -0.00267
Au4 0.00023 -0.00012 0.00048
Au5 0.00125 0.00116 -0.00069
Au6 0.00115 -0.00170 0.00071
Au7 0.00055 -0.00217 0.00168
F1 0.00144 0.00572 -0.00328
F2 -0.00015 0.00012 0.00045
F3 -0.00030 -0.00155 0.00423
F4 0.00386 -0.00317 0.00185
F5 0.00177 -0.00035 -0.00217
F6 0.00016 -0.00051 0.00139
F7 -0.00393 -0.00127 0.00168
F8 0.00137 0.00149 0.00177
F9 -0.00011 -0.00570 -0.00654
F10 0.00055 -0.00064 0.00047
F11 0.02348 0.00326 0.00591
F12 0.00200 0.00073 0.00083
F13 0.00285 0.00134 -0.00365
F14 0.00056 -0.00404 -0.00140
F15 -0.00623 -0.00701 0.01185
F16 -0.00037 -0.00152 -0.00036
F17 -0.00171 0.00063 0.00010
F18 0.00085 0.00331 -0.00248
F19 -0.00110 0.00115 0.00188
F20 0.00120 0.00016 0.00127
F21 -0.00199 0.00209 0.00156
F22 -0.00008 -0.00097 0.00227
F23 -0.00074 0.00014 0.00200
F24 0.00281 0.00229 -0.00063
F25 -0.00523 -0.00610 -0.00255
F26 0.00023 -0.00008 -0.00062
F27 -0.00599 0.00411 0.00012
F28 -0.00051 -0.00178 -0.00225
F29 -0.00395 0.00381 -0.00122
F30 -0.00239 -0.00989 -0.00198
F31 0.00160 0.00507 0.00043
F32 -0.00461 -0.00110 -0.00506

F11 moved by 0.00117 0.01495 -0.00002
K1 -0.00020 0.00056 0.00015
K2 -0.00029 -0.00006 -0.00169
K3 0.00202 0.00026 0.00093
K4 0.00013 0.00059 -0.00175
K5 -0.00083 -0.00219 0.00172
K6 -0.00458 -0.00619 -0.00337
Rb1 0.00656 0.00016 -0.00230
Rb2 0.00022 0.00146 -0.00040
Rb3 0.00011 -0.00073 -0.00004
Rb4 0.00243 0.00174 -0.00319
Rb5 -0.00257 0.00181 0.00011
Rb6 0.00021 -0.00054 -0.00005
Tl1 -0.00148 -0.00391 -0.00360
Tl2 0.00340 -0.00229 0.00191
Tl3 0.00177 0.01456 -0.01334
Tl4 -0.00574 0.00338 0.00426
Tl5 0.00019 -0.00043 -0.00171
Tl6 -0.00295 0.00688 0.00778
Hg1 0.00911 0.00291 -0.01210
Hg2 0.00078 0.00053 -0.00234
Hg3 0.00301 -0.00315 0.00838
Hg4 -0.00922 0.01245 -0.00594
Hg5 0.00012 -0.00198 -0.00061
Hg6 -0.00113 -0.00314 -0.00045
Hg7 0.01474 0.03370 0.00587
Au1 -0.00200 0.00024 -0.00065
Au2 0.00138 -0.00176 0.00068
Au3 -0.00210 -0.00508 -0.00234
Au4 -0.00031 0.00314 -0.00067
Au5 0.00115 -0.00022 0.00022
Au6 0.00115 0.00012 0.00075
Au7 0.00216 0.00074 -0.00126
F1 0.00084 0.00579 -0.00351
F2 -0.00016 0.00047 0.00027
F3 -0.00030 -0.00166 0.00423
F4 0.00381 -0.00311 0.00188
F5 0.00116 -0.00147 0.00002
F6 0.00029 0.00009 0.00014
F7 -0.00393 -0.00125 0.00248
F8 -0.00032 0.00141 0.00266
F9 0.00071 -0.00362 -0.00600
F10 0.00007 0.00006 0.00064
F11 -0.01369 -0.04542 0.00847
F12 0.00158 0.00096 -0.00096
F13 0.00351 0.00073 -0.00363
F14 0.00127 -0.00312 -0.00054
F15 -0.00616 -0.00686 0.01180
F16 -0.00053 -0.00152 -0.00075
F17 -0.00105 0.00156 0.00139
F18 -0.00208 0.00541 0.00081
F19 -0.00004 0.00041 0.00134
F20 0.00072 0.00002 0.00113
F21 -0.00189 0.00176 0.00135
F22 -0.00032 -0.00154 0.00198
F23 -0.00054 -0.00063 0.00173
F24 0.00301 0.00241 -0.00110
F25 0.00338 -0.00297 0.00242
F26 0.00007 -0.00018 -0.00038
F27 -0.00513 0.00244 0.00152
F28 -0.00056 -0.00187 -0.00251
F29 -0.00401 0.00399 -0.00153
F30 -0.00271 -0.00750 -0.00147
F31 0.00164 0.00497 0.00057
F32 0.00411 -0.00330 0.00062

F11 moved by -0.00117 -0.01495 0.00002
K1 -0.00011 0.00060 -0.00033
K2 -0.00022 -0.00049 -0.00184
K3 0.00043 -0.00198 -0.00155
K4 0.00079 0.00123 0.00021
K5 -0.00086 -0.00221 0.00127
K6 -0.00437 -0.00695 -0.00201
Rb1 0.00650 0.00088 -0.00229
Rb2 0.00022 0.00131 -0.00071
Rb3 -0.00007 -0.00016 0.00055
Rb4 0.00241 0.00158 -0.00252
Rb5 -0.00101 -0.00262 -0.00219
Rb6 0.00020 -0.00052 0.00008
Tl1 -0.00136 -0.00222 -0.00496
Tl2 0.00289 -0.00318 -0.00091
Tl3 0.00180 0.01445 -0.01263
Tl4 0.00313 0.01425 0.00672
Tl5 -0.00035 -0.00041 -0.00217
Tl6 -0.00367 0.00842 0.00998
Hg1 -0.00710 -0.00150 0.00833
Hg2 -0.00005 -0.00165 -0.00040
Hg3 0.00268 -0.00114 0.00873
Hg4 0.00520 -0.00979 0.00764
Hg5 0.00064 -0.00192 -0.00082
Hg6 -0.00062 0.00411 0.00004
Hg7 -0.01244 -0.02900 -0.00101
Au1 0.00118 -0.00018 -0.00062
Au2 -0.00184 0.00055 0.00151
Au3 0.00032 0.00372 -0.00291
Au4 0.00041 -0.00236 0.00131
Au5 0.00119 0.00160 -0.00106
Au6 0.00064 0.00187 -0.00002
Au7 -0.00038 0.00029 0.00163
F1 0.00134 0.00563 -0.00380
F2 0.00001 -0.00056 0.00133
F3 -0.00032 -0.00156 0.00404
F4 0.00383 -0.00313 0.00180
F5 -0.00076 0.00186 0.00025
F6 0.00015 -0.00063 0.00139
F7 -0.00392 -0.00144 0.00119
F8 0.00137 -0.00216 -0.00048
F9 0.00185 -0.00556 -0.00727
F10 0.00017 -0.00115 0.00046
F11 0.00483 0.03608 -0.00614
F12 0.00129 0.00096 0.00237
F13 0.00293 0.00146 -0.00375
F14 0.00041 -0.00460 -0.00197
F15 -0.00621 -0.00707 0.01168
F16 -0.00051 -0.00134 -0.00077
F17 -0.00111 -0.00038 -0.00020
F18 0.00058 0.00146 -0.00369
F19 0.00009 0.00058 0.00082
F20 0.00131 0.00020 0.00165
F21 -0.00145 0.00254 0.00212
F22 -0.00039 -0.00048 0.00205
F23 -0.00069 0.00023 0.00220
F24 0.00270 0.00226 -0.00037
F25 -0.00055 -0.00317 0.00019
F26 0.00016 -0.00005 -0.00086
F27 0.00520 -0.00399 -0.00125
F28 -0.00052 -0.00176 -0.00211
F29 -0.00386 0.00368 -0.00101
F30 -0.00175 -0.01281 -0.00165
F31 0.00160 0.00506 0.00021
F32 -0.00396 0.00327 -0.00547

F11 moved by 0.00260 0.00472 0.01400
K1 -0.00007 0.00077 -0.00068
K2 -0.00021 -0.00003 -0.00264
K3 0.00206 0.00001 0.00314
K4 0.00019 -0.00005 -0.00170
K5 -0.00088 -0.00193 0.00074
K6 -0.00476 -0.00765 -0.00376
Rb1 0.00654 0.00090 -0.00270
Rb2 0.00021 0.00126 -0.00140
Rb3 0.00012 -0.00090 -0.00037
Rb4 0.00260 0.00099 -0.00340
Rb5 0.00035 -0.00065 -0.00268
Rb6 0.00025 -0.00093 -0.00069
Tl1 -0.00147 -0.00213 -0.00470
Tl2 0.00289 -0.00227 -0.00250
Tl3 0.00180 0.01400 -0.01493
Tl4 -0.00272 0.00701 0.01104
Tl5 -0.00033 -0.00045 -0.00259
Tl6 -0.00333 0.00826 0.00998
Hg1 0.00135 -0.00002 0.00699
Hg2 0.00110 0.00150 -0.00484
Hg3 0.00291 -0.00420 0.00969
Hg4 -0.00039 0.00290 0.00447
Hg5 -0.00001 -0.00237 -0.00064
Hg6 -0.00067 -0.00139 0.00082
Hg7 0.00272 0.00645 0.00663
Au1 -0.00110 -0.00121 0.00014
Au2 0.00017 -0.00083 0.00087
Au3 -0.00113 -0.00376 -0.00217
Au4 -0.00038 0.00109 -0.00036
Au5 0.00114 0.00055 -0.00005
Au6 0.00047 0.00150 0.00059
Au7 0.00028 -0.00128 -0.00066
F1 0.00132 0.00633 -0.00425
F2 -0.00012 0.00047 0.00070
F3 -0.00033 -0.00139 0.00471
F4 0.00392 -0.00314 0.00241
F5 0.00057 -0.00154 0.00214
F6 0.00012 -0.00054 0.00177
F7 -0.00396 -0.00137 0.00172
F8 -0.00017 0.00257 0.00224
F9 0.00155 -0.00646 -0.00843
F10 0.00065 -0.00076 0.00043
F11 -0.01522 -0.01056 -0.02209
F12 0.00143 0.00024 0.00253
F13 0.00316 0.00254 -0.00468
F14 0.00088 -0.00426 -0.00181
F15 -0.00640 -0.00707 0.01233
F16 -0.00028 -0.00138 0.00052
F17 -0.00119 0.00135 0.00041
F18 -0.00134 0.00881 -0.00039
F19 -0.00068 0.00122 0.00235
F20 0.00123 -0.00005 0.00171
F21 -0.00187 0.00180 0.00295
F22 -0.00024 -0.00079 0.00302
F23 -0.00069 -0.00051 0.00250
F24 0.00252 0.00205 0.00008
F25 0.00568 -0.00120 0.00161
F26 0.00004 -0.00003 0.00023
F27 -0.00162 0.00094 -0.00291
F28 -0.00044 -0.00159 -0.00146
F29 -0.00371 0.00340 -0.00062
F30 -0.00197 -0.01201 -0.00142
F31 0.00174 0.00550 0.00115
F32 0.00570 0.00234 -0.00108

F11 moved by -0.00260 -0.00472 -0.01400
K1 -0.00025 0.00038 0.00049
K2 -0.00030 -0.00052 -0.00089
K3 0.00047 -0.00177 -0.00368
K4 0.00073 0.00190 0.00016
K5 -0.00081 -0.00247 0.00225
K6 -0.00420 -0.00551 -0.00161
Rb1 0.00652 0.00014 -0.00188
Rb2 0.00023 0.00152 0.00028
Rb3 -0.00007 0.00003 0.00087
Rb4 0.00224 0.00231 -0.00231
Rb5 -0.00390 -0.00014 0.00063
Rb6 0.00016 -0.00013 0.00072
Tl1 -0.00137 -0.00399 -0.00385
Tl2 0.00340 -0.00319 0.00347
Tl3 0.00177 0.01502 -0.01101
Tl4 -0.00006 0.01060 -0.00013
Tl5 0.00017 -0.00039 -0.00130
Tl6 -0.00329 0.00704 0.00782
Hg1 0.00100 0.00160 -0.01123
Hg2 -0.00037 -0.00266 0.00214
Hg3 0.00278 -0.00011 0.00745
Hg4 -0.00341 -0.00032 -0.00258
Hg5 0.00078 -0.00152 -0.00080
Hg6 -0.00108 0.00238 -0.00126
Hg7 -0.00152 -0.00354 -0.00214
Au1 0.00032 0.00124 -0.00138
Au2 -0.00061 -0.00038 0.00132
Au3 -0.00064 0.00248 -0.00310
Au4 0.00050 -0.00039 0.00105
Au5 0.00118 0.00079 -0.00079
Au6 0.00132 0.00049 0.00014
Au7 0.00146 0.00234 0.00111
F1 0.00087 0.00510 -0.00307
F2 -0.00003 -0.00057 0.00092
F3 -0.00030 -0.00183 0.00355
F4 0.00373 -0.00310 0.00126
F5 -0.00020 0.00198 -0.00197
F6 0.00033 -0.00001 -0.00024
F7 -0.00390 -0.00131 0.00192
F8 0.00123 -0.00339 -0.00007
F9 0.00103 -0.00273 -0.00486
F10 -0.00042 -0.00033 0.00067
F11 0.00705 0.00298 0.02503
F12 0.00143 0.00166 -0.00111
F13 0.00326 -0.00032 -0.00272
F14 0.00078 -0.00345 -0.00071
F15 -0.00596 -0.00686 0.01115
F16 -0.00075 -0.00148 -0.00206
F17 -0.00097 -0.00019 0.00080
F18 -0.00014 -0.00185 -0.00251
F19 0.00074 -0.00025 -0.00021
F20 0.00079 0.00028 0.00108
F21 -0.00148 0.00249 0.00052
F22 -0.00047 -0.00124 0.00103
F23 -0.00054 0.00013 0.00143
F24 0.00318 0.00261 -0.00154
F25 -0.00297 -0.00500 0.00100
F26 0.00019 -0.00020 -0.00147
F27 0.00163 -0.00251 0.00323
F28 -0.00064 -0.00204 -0.00315
F29 -0.00415 0.00427 -0.00193
F30 -0.00249 -0.00834 -0.00171
F31 0.00150 0.00453 -0.00037
F32 -0.00548 -0.00226 -0.00381

F12 moved by 0.01500 -0.00001 -0.00002
K1 -0.00009 0.00050 -0.00106
K2 -0.00023 -0.00018 -0.00204
K3 0.01067 0.00045 -0.01017
K4 0.00047 0.00092 -0.00096
K5 -0.00119 -0.00175 0.00146
K6 -0.00482 -0.00810 -0.00197
Rb1 0.00777 0.00080 -0.00150
Rb2 -0.00032 0.00152 -0.00049
Rb3 0.00001 -0.00045 -0.00001
Rb4 0.00270 0.00111 -0.00238
Rb5 0.00108 -0.00336 0.00159
Rb6 0.00017 -0.00083 -0.00036
Tl1 -0.00724 -0.00320 -0.00572
Tl2 0.04051 0.02132 0.05201
Tl3 0.00148 0.01395 -0.01294
Tl4 -0.00180 0.00863 0.00353
Tl5 -0.00011 -0.00038 -0.00268
Tl6 -0.00397 0.00773 0.00859
Hg1 0.00109 0.00066 -0.00175
Hg2 0.00037 -0.00058 -0.00169
Hg3 0.00313 -0.00253 0.00838
Hg4 -0.00175 0.00116 0.00088
Hg5 0.00045 -0.00171 -0.00105
Hg6 -0.00084 0.00069 -0.00027
Hg7 0.00084 0.00091 0.00251
Au1 -0.00041 0.00003 -0.00079
Au2 -0.00016 -0.00074 0.00110
Au3 -0.00090 -0.00065 -0.00269
Au4 0.00009 0.00036 0.00036
Au5 0.00115 0.00057 -0.00042
Au6 0.00079 0.00103 0.00033
Au7 0.00085 0.00055 0.00017
F1 0.00099 0.00598 -0.00399
F2 -0.00001 -0.00016 0.00127
F3 -0.00043 -0.00122 0.00431
F4 0.00386 -0.00320 0.00179
F5 0.00015 0.00027 0.00034
F6 0.00013 -0.00040 0.00143
F7 -0.00366 -0.00075 0.00179
F8 0.00050 -0.00046 0.00119
F9 0.00394 -0.00400 -0.00426
F10 0.00005 -0.00059 0.00072
F11 -0.00438 -0.00335 0.00129
F12 -0.05872 -0.01751 -0.04144
F13 0.00362 0.00044 -0.00375
F14 0.00050 -0.00259 -0.00039
F15 -0.00611 -0.00644 0.01122
F16 -0.00042 -0.00153 -0.00054
F17 -0.00102 0.00053 0.00078
F18 -0.00139 0.00320 -0.00169
F19 -0.00005 0.00060 0.00126
F20 0.00123 0.00016 0.00187
F21 0.01053 0.00590 -0.00033
F22 -0.00605 0.00381 0.00065
F23 -0.00075 -0.00028 0.00237
F24 -0.00298 0.00001 -0.00078
F25 0.00149 -0.00309 0.00141
F26 0.00013 -0.00009 -0.00040
F27 0.00078 -0.00120 -0.00081
F28 -0.00163 -0.00308 -0.00406
F29 0.00255 -0.00212 0.00183
F30 0.00455 -0.01359 -0.00059
F31 0.00179 0.00554 0.00057
F32 0.00104 0.00084 -0.00306

F12 moved by -0.01500 0.00001 0.00002
K1 -0.00022 0.00065 0.00089
K2 -0.00028 -0.00037 -0.00148
K3 -0.00793 -0.00204 0.00886
K4 0.00044 0.00091 -0.00058
K5 -0.00051 -0.00266 0.00154
K6 -0.00412 -0.00504 -0.00340
Rb1 0.00531 0.00020 -0.00307
Rb2 0.00076 0.00126 -0.00063
Rb3 0.00003 -0.00042 0.00052
Rb4 0.00213 0.00221 -0.00334
Rb5 -0.00479 0.00279 -0.00386
Rb6 0.00024 -0.00022 0.00040
Tl1 0.00430 -0.00295 -0.00278
Tl2 -0.03371 -0.02579 -0.04875
Tl3 0.00210 0.01509 -0.01301
Tl4 -0.00095 0.00901 0.00743
Tl5 -0.00004 -0.00046 -0.00119
Tl6 -0.00263 0.00760 0.00921
Hg1 0.00089 0.00091 -0.00203
Hg2 0.00034 -0.00057 -0.00100
Hg3 0.00255 -0.00174 0.00874
Hg4 -0.00192 0.00127 0.00116
Hg5 0.00032 -0.00218 -0.00038
Hg6 -0.00090 0.00028 -0.00016
Hg7 0.00013 0.00155 0.00199
Au1 -0.00037 0.00001 -0.00047
Au2 -0.00029 -0.00046 0.00109
Au3 -0.00087 -0.00061 -0.00258
Au4 0.00004 0.00033 0.00032
Au5 0.00117 0.00077 -0.00042
Au6 0.00101 0.00097 0.00039
Au7 0.00088 0.00050 0.00028
F1 0.00120 0.00543 -0.00332
F2 -0.00014 0.00007 0.00033
F3 -0.00018 -0.00200 0.00395
F4 0.00378 -0.00304 0.00188
F5 0.00025 0.00013 -0.00007
F6 0.00032 -0.00014 0.00007
F7 -0.00420 -0.00195 0.00186
F8 0.00055 -0.00030 0.00100
F9 -0.00142 -0.00520 -0.00907
F10 0.00019 -0.00049 0.00037
F11 -0.00324 -0.00374 0.00122
F12 0.06095 0.01838 0.04148
F13 0.00281 0.00177 -0.00364
F14 0.00118 -0.00514 -0.00213
F15 -0.00625 -0.00750 0.01226
F16 -0.00062 -0.00134 -0.00099
F17 -0.00115 0.00064 0.00042
F18 -0.00007 0.00365 -0.00125
F19 0.00011 0.00038 0.00087
F20 0.00078 0.00006 0.00090
F21 -0.01378 -0.00152 0.00380
F22 0.00535 -0.00592 0.00335
F23 -0.00047 -0.00012 0.00155
F24 0.00874 0.00466 -0.00074
F25 0.00135 -0.00307 0.00122
F26 0.00010 -0.00014 -0.00084
F27 -0.00075 -0.00037 0.00109
F28 0.00050 -0.00059 -0.00062
F29 -0.01044 0.00977 -0.00433
F30 -0.00905 -0.00684 -0.00263
F31 0.00145 0.00448 0.00022
F32 -0.00095 -0.00078 -0.00186

F12 moved by 0.00117 0.01495 -0.00002
K1 -0.00021 0.00098 -0.00066
K2 -0.00025 -0.00030 -0.00165
K3 0.00344 0.00186 -0.00292
K4 0.00046 0.00089 -0.00094
K5 -0.00078 -0.00171 0.00194
K6 -0.00534 -0.00893 -0.00218
Rb1 0.00728 -0.00190 0.00034
Rb2 0.00090 0.00164 -0.00198
Rb3 0.00003 -0.00049 -0.00010
Rb4 0.00287 -0.00083 -0.00273
Rb5 -0.00556 0.00716 -0.00262
Rb6 -0.00003 -0.00133 -0.00077
Tl1 -0.00366 -0.00141 -0.00498
Tl2 0.02814 0.02456 0.03935
Tl3 0.00215 0.01228 -0.01285
Tl4 -0.00152 0.00925 0.00458
Tl5 -0.00001 -0.00013 -0.00242
Tl6 -0.00252 0.00290 0.00704
Hg1 0.00086 0.00086 -0.00178
Hg2 0.00039 -0.00072 -0.00141
Hg3 0.00289 -0.00383 0.00815
Hg4 -0.00171 0.00114 0.00108
Hg5 0.00038 -0.00168 -0.00107
Hg6 -0.00087 0.00058 -0.00044
Hg7 0.00051 0.00042 0.00406
Au1 -0.00042 -0.00037 0.00032
Au2 -0.00019 -0.00077 0.00115
Au3 -0.00107 -0.00062 -0.00287
Au4 0.00007 0.00031 0.00037
Au5 0.00119 0.00073 -0.00043
Au6 0.00076 0.00097 0.00051
Au7 0.00098 0.00061 0.00025
F1 0.00114 0.00708 -0.00322
F2 -0.00003 -0.00022 0.00128
F3 -0.00071 -0.00066 0.00464
F4 0.00307 -0.00216 0.00090
F5 0.00022 0.00020 0.00014
F6 0.00017 -0.00063 0.00141
F7 -0.00447 0.00021 0.00194
F8 0.00053 -0.00047 0.00122
F9 0.00181 -0.00625 -0.00540
F10 0.00005 -0.00059 0.00074
F11 -0.00363 -0.00355 0.00047
F12 -0.02131 -0.04019 -0.03976
F13 0.00301 0.00255 -0.00476
F14 0.00111 -0.00260 -0.00057
F15 -0.00561 -0.00587 0.01120
F16 -0.00055 -0.00139 -0.00090
F17 -0.00109 0.00055 0.00080
F18 -0.00033 0.00536 -0.00316
F19 -0.00003 0.00072 0.00122
F20 0.00109 0.00002 0.00154
F21 0.00527 0.00119 0.00081
F22 -0.00218 0.01104 0.00756
F23 -0.00068 -0.00034 0.00204
F24 0.00018 -0.00276 -0.00026
F25 0.00142 -0.00314 0.00136
F26 0.00015 0.00017 -0.00046
F27 0.00025 -0.00098 0.00004
F28 -0.00067 -0.00358 -0.00265
F29 -0.00234 0.00094 -0.00196
F30 -0.00600 -0.00369 0.00286
F31 0.00182 0.00625 0.00100
F32 -0.00086 0.00067 -0.00435

F12 moved by -0.00117 -0.01495 0.00002
K1 -0.00010 0.00017 0.00050
K2 -0.00027 -0.00026 -0.00187
K3 -0.00111 -0.00354 0.00226
K4 0.00045 0.00094 -0.00061
K5 -0.00091 -0.00270 0.00107
K6 -0.00363 -0.00421 -0.00319
Rb1 0.00579 0.00283 -0.00490
Rb2 -0.00045 0.00116 0.00087
Rb3 0.00002 -0.00038 0.00061
Rb4 0.00197 0.00415 -0.00298
Rb5 0.00172 -0.00768 0.00032
Rb6 0.00043 0.00027 0.00080
Tl1 0.00083 -0.00474 -0.00360
Tl2 -0.02130 -0.03034 -0.03738
Tl3 0.00142 0.01674 -0.01311
Tl4 -0.00122 0.00838 0.00636
Tl5 -0.00015 -0.00070 -0.00145
Tl6 -0.00411 0.01242 0.01077
Hg1 0.00112 0.00071 -0.00201
Hg2 0.00032 -0.00044 -0.00128
Hg3 0.00279 -0.00045 0.00899
Hg4 -0.00196 0.00129 0.00096
Hg5 0.00038 -0.00221 -0.00036
Hg6 -0.00087 0.00038 0.00001
Hg7 0.00046 0.00204 0.00045
Au1 -0.00036 0.00041 -0.00157
Au2 -0.00026 -0.00044 0.00104
Au3 -0.00070 -0.00065 -0.00240
Au4 0.00005 0.00038 0.00032
Au5 0.00113 0.00061 -0.00041
Au6 0.00105 0.00102 0.00021
Au7 0.00075 0.00045 0.00020
F1 0.00104 0.00433 -0.00410
F2 -0.00012 0.00012 0.00033
F3 0.00008 -0.00256 0.00363
F4 0.00459 -0.00409 0.00279
F5 0.00017 0.00020 0.00013
F6 0.00027 0.00009 0.00009
F7 -0.00338 -0.00289 0.00171
F8 0.00051 -0.00029 0.00098
F9 0.00074 -0.00293 -0.00787
F10 0.00019 -0.00049 0.00035
F11 -0.00398 -0.00354 0.00204
F12 0.02389 0.04206 0.04021
F13 0.00342 -0.00035 -0.00263
F14 0.00054 -0.00510 -0.00193
F15 -0.00676 -0.00805 0.01229
F16 -0.00049 -0.00147 -0.00063
F17 -0.00108 0.00062 0.00040
F18 -0.00113 0.00151 0.00020
F19 0.00010 0.00026 0.00092
F20 0.00092 0.00020 0.00123
F21 -0.00863 0.00308 0.00267
F22 0.00149 -0.01287 -0.00333
F23 -0.00055 -0.00005 0.00187
F24 0.00557 0.00746 -0.00129
F25 0.00142 -0.00303 0.00127
F26 0.00008 -0.00040 -0.00078
F27 -0.00022 -0.00059 0.00025
F28 -0.00041 -0.00007 -0.00196
F29 -0.00560 0.00683 -0.00061
F30 0.00164 -0.01668 -0.00603
F31 0.00142 0.00377 -0.00022
F32 0.00095 -0.00062 -0.00057

F12 moved by 0.00260 0.00472 0.01400
K1 -0.00070 0.00038 -0.00336
K2 -0.00021 0.00001 -0.00287
K3 -0.00310 0.00003 0.00696
K4 0.00048 0.00089 -0.00164
K5 -0.00051 -0.00059 0.00001
K6 -0.00521 -0.00816 -0.00020
Rb1 0.00692 0.00086 0.00175
Rb2 0.00135 -0.00013 -0.00181
Rb3 -0.00002 -0.00054 -0.00096
Rb4 0.00307 -0.00004 -0.00140
Rb5 -0.00184 0.00154 0.00212
Rb6 0.00002 -0.00155 -0.00129
Tl1 -0.00617 -0.00301 0.00207
Tl2 0.06666 0.04419 0.11145
Tl3 0.00185 0.01342 -0.01379
Tl4 -0.00122 0.00821 0.00152
Tl5 -0.00013 -0.00024 -0.00522
Tl6 -0.00273 0.00451 0.00986
Hg1 0.00106 0.00145 -0.00338
Hg2 0.00052 -0.00048 -0.00327
Hg3 0.00291 -0.00275 0.00926
Hg4 -0.00185 0.00153 0.00023
Hg5 0.00055 -0.00133 -0.00216
Hg6 -0.00110 0.00009 -0.00108
Hg7 0.00048 0.00258 0.00201
Au1 -0.00021 0.00008 -0.00036
Au2 0.00007 -0.00103 0.00101
Au3 -0.00096 -0.00062 -0.00269
Au4 -0.00002 0.00053 0.00039
Au5 0.00111 0.00050 -0.00039
Au6 0.00058 0.00097 0.00030
Au7 0.00096 0.00064 0.00014
F1 0.00118 0.00639 -0.00488
F2 0.00015 -0.00037 0.00266
F3 -0.00067 -0.00047 0.00489
F4 0.00386 -0.00325 0.00185
F5 0.00010 0.00034 0.00095
F6 -0.00032 -0.00080 0.00398
F7 -0.00416 -0.00043 0.00003
F8 0.00062 -0.00029 0.00175
F9 0.00343 -0.00328 -0.00502
F10 0.00000 -0.00072 0.00132
F11 -0.00395 -0.00506 0.00337
F12 -0.05653 -0.05111 -0.13426
F13 0.00340 0.00069 -0.00473
F14 0.00115 -0.00386 -0.00220
F15 -0.00620 -0.00689 0.01131
F16 -0.00015 -0.00164 0.00072
F17 -0.00111 0.00063 0.00145
F18 -0.00097 0.00308 -0.00275
F19 -0.00033 0.00096 0.00204
F20 0.00188 0.00027 0.00321
F21 0.01104 0.00505 -0.00545
F22 -0.00614 0.01636 0.00071
F23 -0.00124 -0.00058 0.00392
F24 -0.00836 -0.00427 0.01412
F25 0.00140 -0.00329 0.00172
F26 0.00010 -0.00006 0.00035
F27 -0.00039 -0.00045 0.00254
F28 -0.00124 -0.00376 -0.00512
F29 0.00525 -0.00407 0.00262
F30 -0.00623 -0.00542 -0.00206
F31 0.00172 0.00629 0.00044
F32 0.00005 -0.00191 -0.00268

F12 moved by -0.00260 -0.00472 -0.01400
K1 0.00037 0.00076 0.00317
K2 -0.00030 -0.00056 -0.00066
K3 0.00587 -0.00159 -0.00803
K4 0.00043 0.00094 0.00010
K5 -0.00118 -0.00380 0.00299
K6 -0.00374 -0.00498 -0.00515
Rb1 0.00615 0.00013 -0.00630
Rb2 -0.00089 0.00290 0.00070
Rb3 0.00006 -0.00033 0.00146
Rb4 0.00177 0.00335 -0.00430
Rb5 -0.00174 -0.00235 -0.00424
Rb6 0.00038 0.00049 0.00132
Tl1 0.00334 -0.00312 -0.01069
Tl2 -0.05465 -0.04597 -0.10232
Tl3 0.00173 0.01560 -0.01215
Tl4 -0.00152 0.00943 0.00947
Tl5 -0.00002 -0.00060 0.00133
Tl6 -0.00388 0.01075 0.00790
Hg1 0.00092 0.00012 -0.00040
Hg2 0.00019 -0.00068 0.00057
Hg3 0.00277 -0.00152 0.00785
Hg4 -0.00181 0.00089 0.00181
Hg5 0.00021 -0.00256 0.00072
Hg6 -0.00065 0.00089 0.00065
Hg7 0.00049 -0.00013 0.00248
Au1 -0.00057 -0.00003 -0.00090
Au2 -0.00052 -0.00018 0.00118
Au3 -0.00082 -0.00064 -0.00258
Au4 0.00014 0.00016 0.00030
Au5 0.00122 0.00084 -0.00045
Au6 0.00122 0.00103 0.00043
Au7 0.00077 0.00041 0.00031
F1 0.00100 0.00503 -0.00243
F2 -0.00030 0.00027 -0.00105
F3 0.00005 -0.00274 0.00337
F4 0.00378 -0.00299 0.00182
F5 0.00029 0.00006 -0.00069
F6 0.00076 0.00025 -0.00245
F7 -0.00370 -0.00224 0.00362
F8 0.00042 -0.00047 0.00045
F9 -0.00095 -0.00591 -0.00829
F10 0.00024 -0.00036 -0.00023
F11 -0.00366 -0.00202 -0.00087
F12 0.05350 0.04935 0.12789
F13 0.00303 0.00151 -0.00266
F14 0.00051 -0.00383 -0.00030
F15 -0.00616 -0.00704 0.01216
F16 -0.00088 -0.00122 -0.00225
F17 -0.00106 0.00054 -0.00025
F18 -0.00049 0.00377 -0.00021
F19 0.00040 0.00002 0.00010
F20 0.00014 -0.00005 -0.00042
F21 -0.01418 -0.00070 0.00878
F22 0.00527 -0.01803 0.00324
F23 0.00001 0.00018 0.00001
F24 0.01376 0.00875 -0.01524
F25 0.00144 -0.00287 0.00090
F26 0.00013 -0.00017 -0.00159
F27 0.00042 -0.00112 -0.00227
F28 0.00009 -0.00004 0.00024
F29 -0.01295 0.01157 -0.00508
F30 0.00179 -0.01484 -0.00099
F31 0.00152 0.00374 0.00034
F32 0.00005 0.00198 -0.00222

F13 moved by 0.01500 -0.00001 -0.00002
K1 -0.00018 0.00057 -0.00014
K2 -0.00022 -0.00029 -0.00176
K3 0.00097 -0.00103 -0.00018
K4 0.00048 0.00098 -0.00084
K5 -0.00083 -0.00224 0.00143
K6 0.00287 -0.00375 -0.00774
Rb1 0.00613 0.00056 -0.00223
Rb2 0.00047 0.00145 -0.00062
Rb3 0.00003 -0.00042 0.00013
Rb4 0.00709 0.00234 0.00172
Rb5 0.00060 -0.00169 -0.00068
Rb6 -0.00003 -0.00045 -0.00003
Tl1 -0.00100 -0.00312 -0.00427
Tl2 0.00245 -0.00302 0.00058
Tl3 0.00279 0.01452 -0.01308
Tl4 -0.00130 0.00902 0.00582
Tl5 -0.00023 -0.00029 -0.00227
Tl6 0.00042 0.00312 0.00954
Hg1 0.00080 0.00085 -0.00213
Hg2 0.00009 -0.00068 -0.00156
Hg3 0.00045 -0.00496 0.01122
Hg4 -0.00244 0.00096 -0.00023
Hg5 0.00007 -0.00192 -0.00119
Hg6 -0.00118 0.00043 -0.00022
Hg7 -0.00219 0.00199 0.00290
Au1 0.00182 0.00102 -0.00362
Au2 -0.00037 -0.00124 0.00180
Au3 -0.00060 -0.00153 -0.00034
Au4 0.00069 0.00064 0.00019
Au5 0.00207 0.00155 -0.00206
Au6 0.00047 -0.00011 0.00161
Au7 0.00246 0.00056 0.00099
F1 0.00217 0.00446 -0.00314
F2 -0.00004 0.00001 0.00078
F3 -0.00063 -0.00167 0.00468
F4 0.00390 -0.00315 0.00175
F5 0.00065 -0.00020 -0.00024
F6 0.00025 -0.00027 0.00078
F7 -0.00477 -0.00296 0.00026
F8 0.00062 -0.00059 0.00118
F9 0.00094 -0.00513 -0.00726
F10 -0.00026 -0.00049 0.00077
F11 -0.00344 -0.00329 0.00104
F12 0.00183 0.00072 0.00091
F13 -0.03109 0.00656 -0.00262
F14 0.00134 -0.00212 -0.00215
F15 -0.00667 -0.00643 0.01225
F16 -0.00052 -0.00136 -0.00063
F17 -0.00115 0.00056 0.00073
F18 0.01233 0.00078 -0.00484
F19 -0.00002 0.00060 0.00123
F20 0.00100 0.00014 0.00143
F21 -0.00187 0.00301 0.00148
F22 0.00097 -0.00127 0.00213
F23 -0.00067 -0.00026 0.00211
F24 0.00286 0.00230 -0.00066
F25 0.00137 -0.00312 0.00144
F26 0.00008 -0.00013 -0.00058
F27 0.00004 -0.00076 0.00019
F28 -0.00047 -0.00177 -0.00232
F29 -0.00399 0.00388 -0.00126
F30 -0.00154 -0.01137 -0.00250
F31 0.00084 0.00465 -0.00040
F32 0.00331 0.00487 0.00076

F13 moved by -0.01500 0.00001 0.00002
K1 -0.00014 0.00058 -0.00004
K2 -0.00029 -0.00027 -0.00177
K3 0.00141 -0.00060 -0.00053
K4 0.00043 0.00085 -0.00071
K5 -0.00086 -0.00216 0.00156
K6 -0.01233 -0.00963 0.00278
Rb1 0.00693 0.00048 -0.00236
Rb2 -0.00002 0.00133 -0.00050
Rb3 0.00002 -0.00046 0.00037
Rb4 -0.00212 0.00102 -0.00718
Rb5 -0.00413 0.00082 -0.00142
Rb6 0.00043 -0.00061 0.00006
Tl1 -0.00183 -0.00300 -0.00428
Tl2 0.00384 -0.00242 0.00041
Tl3 0.00079 0.01449 -0.01289
Tl4 -0.00145 0.00862 0.00514
Tl5 0.00007 -0.00055 -0.00161
Tl6 -0.00700 0.01231 0.00829
Hg1 0.00117 0.00072 -0.00164
Hg2 0.00062 -0.00047 -0.00114
Hg3 0.00524 0.00059 0.00596
Hg4 -0.00119 0.00142 0.00228
Hg5 0.00069 -0.00197 -0.00025
Hg6 -0.00057 0.00055 -0.00021
Hg7 0.00314 0.00048 0.00168
Au1 -0.00275 -0.00086 0.00258
Au2 -0.00006 0.00003 0.00041
Au3 -0.00117 0.00026 -0.00498
Au4 -0.00057 0.00005 0.00051
Au5 0.00025 -0.00024 0.00122
Au6 0.00133 0.00213 -0.00090
Au7 -0.00073 0.00049 -0.00053
F1 -0.00002 0.00701 -0.00419
F2 -0.00011 -0.00011 0.00084
F3 0.00001 -0.00155 0.00359
F4 0.00374 -0.00309 0.00192
F5 -0.00025 0.00060 0.00050
F6 0.00020 -0.00028 0.00075
F7 -0.00306 0.00027 0.00340
F8 0.00043 -0.00016 0.00101
F9 0.00163 -0.00406 -0.00602
F10 0.00050 -0.00060 0.00033
F11 -0.00417 -0.00380 0.00145
F12 0.00102 0.00119 0.00050
F13 0.03756 -0.00402 -0.00567
F14 0.00032 -0.00556 -0.00036
F15 -0.00570 -0.00750 0.01124
F16 -0.00052 -0.00150 -0.00090
F17 -0.00101 0.00061 0.00047
F18 -0.01336 0.00593 0.00177
F19 0.00009 0.00038 0.00092
F20 0.00102 0.00009 0.00135
F21 -0.00147 0.00128 0.00199
F22 -0.00169 -0.00078 0.00192
F23 -0.00056 -0.00014 0.00182
F24 0.00284 0.00235 -0.00080
F25 0.00147 -0.00304 0.00119
F26 0.00015 -0.00009 -0.00065
F27 0.00000 -0.00080 0.00009
F28 -0.00061 -0.00187 -0.00229
F29 -0.00388 0.00379 -0.00129
F30 -0.00293 -0.00901 -0.00066
F31 0.00241 0.00538 0.00120
F32 -0.00319 -0.00492 -0.00572

F13 moved by 0.00117 0.01495 -0.00002
K1 -0.00015 0.00037 0.00045
K2 -0.00031 -0.00024 -0.00156
K3 0.00124 -0.00225 -0.00120
K4 0.00043 0.00085 -0.00045
K5 -0.00084 -0.00250 0.00189
K6 -0.00264 -0.00369 -0.00360
Rb1 0.00686 -0.00010 -0.00255
Rb2 0.00028 0.00120 0.00056
Rb3 0.00001 -0.00038 0.00072
Rb4 0.00428 0.00479 0.00050
Rb5 -0.00322 0.00325 -0.00185
Rb6 0.00013 -0.00016 0.00059
Tl1 -0.00173 -0.00521 -0.00480
Tl2 0.00317 -0.00477 0.00270
Tl3 0.00182 0.01590 -0.01271
Tl4 -0.00071 0.00755 0.00354
Tl5 -0.00048 -0.00134 -0.00109
Tl6 -0.00993 0.02587 0.00658
Hg1 0.00118 0.00064 -0.00226
Hg2 0.00061 -0.00005 -0.00081
Hg3 0.00204 0.00058 0.00757
Hg4 -0.00263 0.00052 0.00246
Hg5 0.00074 -0.00235 0.00034
Hg6 -0.00142 0.00000 -0.00003
Hg7 -0.00158 0.00378 -0.00381
Au1 0.00001 0.00200 -0.00715
Au2 0.00033 -0.00017 0.00086
Au3 -0.00020 0.00022 -0.00225
Au4 0.00012 0.00110 -0.00027
Au5 -0.00016 0.00203 -0.00145
Au6 0.00156 0.00283 -0.00262
Au7 -0.00017 0.00033 0.00004
F1 0.00225 0.00441 -0.00289
F2 -0.00011 -0.00011 0.00060
F3 -0.00036 -0.00196 0.00381
F4 0.00383 -0.00335 0.00190
F5 -0.00041 0.00094 0.00060
F6 0.00027 -0.00008 0.00036
F7 -0.00533 0.00107 0.00598
F8 0.00045 0.00054 0.00068
F9 0.00152 -0.00220 -0.00451
F10 0.00037 -0.00079 -0.00027
F11 -0.00402 -0.00387 0.00292
F12 0.00081 0.00243 -0.00009
F13 0.00623 -0.04652 -0.00168
F14 0.00021 -0.00133 -0.00105
F15 -0.00601 -0.00715 0.01176
F16 -0.00070 -0.00156 -0.00127
F17 -0.00079 0.00047 0.00025
F18 -0.00400 0.00040 0.00132
F19 0.00017 0.00016 0.00070
F20 0.00063 0.00014 0.00086
F21 -0.00092 0.00392 0.00070
F22 -0.00056 -0.00060 0.00069
F23 -0.00032 0.00015 0.00140
F24 0.00313 0.00286 -0.00125
F25 0.00123 -0.00323 0.00110
F26 0.00010 -0.00020 -0.00103
F27 -0.00025 -0.00036 0.00071
F28 -0.00059 -0.00182 -0.00315
F29 -0.00425 0.00461 -0.00163
F30 -0.00191 -0.00713 0.00019
F31 0.00124 0.00362 -0.00091
F32 0.00942 0.00593 0.00485

F13 moved by -0.00117 -0.01495 0.00002
K1 -0.00016 0.00078 -0.00063
K2 -0.00020 -0.00031 -0.00196
K3 0.00114 0.00063 0.00048
K4 0.00048 0.00098 -0.00110
K5 -0.00085 -0.00190 0.00111
K6 -0.00642 -0.00948 -0.00169
Rb1 0.00621 0.00114 -0.00203
Rb2 0.00017 0.00157 -0.00168
Rb3 0.00004 -0.00049 -0.00022
Rb4 0.00057 -0.00150 -0.00616
Rb5 -0.00010 -0.00466 -0.00022
Rb6 0.00028 -0.00090 -0.00055
Tl1 -0.00109 -0.00090 -0.00375
Tl2 0.00311 -0.00070 -0.00172
Tl3 0.00175 0.01314 -0.01323
Tl4 -0.00204 0.01009 0.00742
Tl5 0.00032 0.00050 -0.00279
Tl6 0.00252 -0.00878 0.01124
Hg1 0.00080 0.00093 -0.00151
Hg2 0.00010 -0.00109 -0.00188
Hg3 0.00367 -0.00482 0.00949
Hg4 -0.00097 0.00185 -0.00040
Hg5 0.00003 -0.00155 -0.00177
Hg6 -0.00033 0.00097 -0.00040
Hg7 0.00258 -0.00136 0.00829
Au1 -0.00090 -0.00188 0.00594
Au2 -0.00076 -0.00103 0.00133
Au3 -0.00155 -0.00150 -0.00304
Au4 -0.00002 -0.00042 0.00095
Au5 0.00250 -0.00066 0.00049
Au6 0.00025 -0.00081 0.00334
Au7 0.00188 0.00071 0.00040
F1 -0.00004 0.00700 -0.00442
F2 -0.00005 0.00002 0.00101
F3 -0.00027 -0.00125 0.00444
F4 0.00382 -0.00290 0.00177
F5 0.00081 -0.00054 -0.00036
F6 0.00017 -0.00047 0.00116
F7 -0.00256 -0.00374 -0.00217
F8 0.00059 -0.00129 0.00151
F9 0.00103 -0.00701 -0.00877
F10 -0.00012 -0.00029 0.00136
F11 -0.00360 -0.00322 -0.00043
F12 0.00207 -0.00054 0.00152
F13 0.00107 0.04767 -0.00576
F14 0.00147 -0.00630 -0.00146
F15 -0.00635 -0.00680 0.01171
F16 -0.00034 -0.00131 -0.00026
F17 -0.00138 0.00070 0.00095
F18 0.00246 0.00651 -0.00423
F19 -0.00011 0.00081 0.00144
F20 0.00139 0.00008 0.00191
F21 -0.00244 0.00039 0.00278
F22 -0.00014 -0.00140 0.00335
F23 -0.00091 -0.00055 0.00252
F24 0.00258 0.00180 -0.00022
F25 0.00161 -0.00293 0.00152
F26 0.00013 -0.00003 -0.00021
F27 0.00027 -0.00121 -0.00043
F28 -0.00049 -0.00181 -0.00147
F29 -0.00362 0.00306 -0.00092
F30 -0.00252 -0.01332 -0.00338
F31 0.00200 0.00640 0.00167
F32 -0.00954 -0.00604 -0.00988

F13 moved by 0.00260 0.00472 0.01400
K1 -0.00007 0.00070 -0.00119
K2 -0.00017 -0.00060 -0.00299
K3 0.00098 -0.00081 0.00069
K4 0.00052 0.00087 -0.00152
K5 -0.00089 -0.00255 0.00050
K6 -0.00492 -0.00569 0.00067
Rb1 0.00658 -0.00076 -0.00207
Rb2 0.00019 0.00269 -0.00188
Rb3 -0.00010 -0.00004 -0.00091
Rb4 0.00739 0.00256 0.00461
Rb5 -0.00208 0.00356 0.00100
Rb6 0.00013 -0.00029 -0.00167
Tl1 -0.00115 -0.00364 -0.00326
Tl2 0.00305 -0.00024 0.00005
Tl3 0.00239 0.01255 -0.01865
Tl4 -0.00201 0.00876 0.00686
Tl5 -0.00051 -0.00084 -0.00358
Tl6 0.00128 -0.00553 0.01839
Hg1 0.00083 0.00038 -0.00139
Hg2 0.00093 -0.00053 -0.00319
Hg3 -0.00003 -0.00506 0.01465
Hg4 0.00141 -0.00350 0.00298
Hg5 0.00066 -0.00211 -0.00152
Hg6 -0.00142 0.00103 -0.00006
Hg7 -0.00047 0.00190 0.00387
Au1 -0.01054 0.01531 0.04437
Au2 0.00027 -0.00044 0.00094
Au3 0.00369 -0.00329 0.00087
Au4 -0.00066 0.00047 0.00065
Au5 0.00041 -0.00225 0.00030
Au6 0.00100 0.00419 -0.00191
Au7 -0.00034 0.00053 -0.00007
F1 0.00182 0.00807 -0.00825
F2 0.00012 -0.00089 0.00259
F3 -0.00043 -0.00196 0.00621
F4 0.00366 -0.00256 0.00296
F5 -0.00015 0.00108 0.00048
F6 0.00008 -0.00113 0.00294
F7 -0.00747 0.00765 0.00276
F8 0.00059 0.00066 0.00116
F9 0.00134 -0.00505 -0.00862
F10 0.00016 -0.00124 0.00066
F11 -0.00386 -0.00355 0.00076
F12 0.00124 0.00040 -0.00021
F13 -0.00018 -0.01112 -0.07096
F14 0.00033 -0.00140 -0.00492
F15 -0.00675 -0.00540 0.01355
F16 0.00008 -0.00066 0.00165
F17 -0.00093 0.00015 0.00073
F18 0.00071 0.00270 -0.00698
F19 -0.00055 0.00120 0.00235
F20 0.00155 0.00039 0.00234
F21 -0.00181 0.00076 0.00142
F22 0.00020 -0.00395 0.00265
F23 -0.00105 0.00033 0.00302
F24 0.00262 0.00196 -0.00018
F25 0.00149 -0.00289 0.00143
F26 -0.00007 -0.00024 0.00107
F27 0.00018 -0.00065 -0.00019
F28 -0.00054 -0.00218 -0.00133
F29 -0.00374 0.00381 -0.00107
F30 -0.00175 -0.01212 -0.00343
F31 0.00120 0.00558 0.00338
F32 0.00559 0.00496 -0.00347

F13 moved by -0.00260 -0.00472 -0.01400
K1 -0.00025 0.00045 0.00101
K2 -0.00034 0.00004 -0.00054
K3 0.00140 -0.00083 -0.00140
K4 0.00039 0.00097 -0.00003
K5 -0.00080 -0.00186 0.00250
K6 -0.00410 -0.00747 -0.00599
Rb1 0.00649 0.00179 -0.00251
Rb2 0.00027 0.00010 0.00077
Rb3 0.00015 -0.00083 0.00140
Rb4 -0.00204 0.00092 -0.00963
Rb5 -0.00146 -0.00442 -0.00307
Rb6 0.00027 -0.00076 0.00169
Tl1 -0.00169 -0.00250 -0.00528
Tl2 0.00323 -0.00523 0.00097
Tl3 0.00120 0.01647 -0.00735
Tl4 -0.00074 0.00888 0.00408
Tl5 0.00036 0.00001 -0.00031
Tl6 -0.00787 0.02094 -0.00038
Hg1 0.00115 0.00120 -0.00241
Hg2 -0.00023 -0.00065 0.00047
Hg3 0.00575 0.00087 0.00252
Hg4 -0.00509 0.00600 -0.00104
Hg5 0.00011 -0.00176 0.00007
Hg6 -0.00032 -0.00006 -0.00037
Hg7 0.00139 0.00055 0.00057
Au1 0.01040 -0.01596 -0.05019
Au2 -0.00072 -0.00078 0.00125
Au3 -0.00551 0.00207 -0.00619
Au4 0.00080 0.00021 0.00000
Au5 0.00194 0.00363 -0.00115
Au6 0.00081 -0.00224 0.00261
Au7 0.00206 0.00051 0.00050
F1 0.00033 0.00333 0.00091
F2 -0.00027 0.00079 -0.00098
F3 -0.00020 -0.00127 0.00207
F4 0.00398 -0.00367 0.00072
F5 0.00056 -0.00071 -0.00022
F6 0.00037 0.00059 -0.00142
F7 -0.00047 -0.01014 0.00107
F8 0.00046 -0.00145 0.00105
F9 0.00123 -0.00412 -0.00466
F10 0.00008 0.00017 0.00045
F11 -0.00375 -0.00354 0.00175
F12 0.00162 0.00152 0.00161
F13 0.00578 0.01359 0.06722
F14 0.00140 -0.00626 0.00239
F15 -0.00563 -0.00851 0.00994
F16 -0.00112 -0.00220 -0.00317
F17 -0.00124 0.00102 0.00049
F18 -0.00229 0.00417 0.00406
F19 0.00062 -0.00023 -0.00020
F20 0.00047 -0.00016 0.00045
F21 -0.00153 0.00355 0.00204
F22 -0.00090 0.00190 0.00137
F23 -0.00018 -0.00073 0.00092
F24 0.00309 0.00270 -0.00128
F25 0.00135 -0.00328 0.00121
F26 0.00030 0.00001 -0.00230
F27 -0.00014 -0.00093 0.00047
F28 -0.00054 -0.00145 -0.00330
F29 -0.00413 0.00388 -0.00149
F30 -0.00271 -0.00824 0.00026
F31 0.00202 0.00443 -0.00259
F32 -0.00557 -0.00499 -0.00139

F14 moved by 0.01500 -0.00001 -0.00002
K1 -0.00013 0.00057 -0.00015
K2 -0.00024 -0.00031 -0.00183
K3 0.00096 -0.00088 -0.00036
K4 0.00045 0.00093 -0.00077
K5 -0.00081 -0.00236 0.00148
K6 -0.00514 -0.00617 -0.00288
Rb1 0.00385 -0.00007 -0.00477
Rb2 0.00028 0.00163 -0.00050
Rb3 0.00005 -0.00039 0.00026
Rb4 0.00441 0.00212 -0.00347
Rb5 -0.00155 -0.00017 -0.00108
Rb6 0.00012 -0.00046 -0.00010
Tl1 0.00163 -0.00723 -0.00684
Tl2 0.00288 -0.00294 0.00041
Tl3 0.00237 0.01449 -0.01237
Tl4 -0.00120 0.00817 0.00598
Tl5 -0.00011 -0.00012 -0.00216
Tl6 0.00978 0.01076 0.01631
Hg1 0.00096 0.00048 -0.00197
Hg2 0.00023 -0.00105 -0.00166
Hg3 0.01368 -0.00998 -0.00364
Hg4 -0.00140 0.00111 0.00072
Hg5 0.00017 -0.00234 -0.00121
Hg6 -0.00103 0.00002 0.00051
Hg7 -0.00001 0.00170 0.00379
Au1 -0.00027 -0.00015 -0.00001
Au2 0.00000 -0.00073 0.00081
Au3 -0.00317 -0.00111 -0.00615
Au4 -0.00071 0.00139 0.00300
Au5 -0.00017 0.00127 0.00090
Au6 0.00050 0.00156 0.00127
Au7 0.00155 0.00045 -0.00013
F1 0.01795 -0.00010 -0.00446
F2 -0.00004 0.00000 0.00085
F3 -0.00042 -0.00168 0.00435
F4 0.00433 -0.00350 0.00199
F5 0.00043 -0.00009 -0.00021
F6 0.00019 -0.00035 0.00086
F7 0.00818 0.00425 -0.00648
F8 0.00054 -0.00024 0.00102
F9 0.00096 -0.00435 -0.00657
F10 -0.00030 -0.00079 0.00062
F11 -0.00353 -0.00314 0.00112
F12 0.00109 0.00128 0.00101
F13 0.00373 0.00042 -0.00412
F14 -0.05289 0.00627 0.01488
F15 -0.00716 -0.00711 0.01229
F16 -0.00044 -0.00129 -0.00045
F17 -0.00050 0.00074 0.00012
F18 -0.00075 0.00194 -0.00199
F19 0.00002 0.00057 0.00115
F20 0.00133 0.00012 0.00148
F21 -0.00099 0.00169 0.00171
F22 -0.00024 -0.00143 0.00214
F23 -0.00088 -0.00025 0.00220
F24 0.00234 0.00243 -0.00084
F25 0.00136 -0.00288 0.00130
F26 0.00013 -0.00013 -0.00058
F27 0.00006 -0.00045 0.00012
F28 -0.00049 -0.00183 -0.00228
F29 -0.00353 0.00437 -0.00110
F30 -0.00001 -0.01015 -0.00098
F31 0.00153 0.00541 0.00014
F32 0.00010 0.00007 -0.00267

F14 moved by -0.01500 0.00001 0.00002
K1 -0.00019 0.00058 -0.00002
K2 -0.00027 -0.00025 -0.00169
K3 0.00141 -0.00076 -0.00036
K4 0.00046 0.00090 -0.00078
K5 -0.00088 -0.00205 0.00153
K6 -0.00382 -0.00695 -0.00249
Rb1 0.00929 0.00110 0.00018
Rb2 0.00017 0.00115 -0.00060
Rb3 0.00000 -0.00048 0.00025
Rb4 0.00043 0.00119 -0.00224
Rb5 -0.00199 -0.00063 -0.00104
Rb6 0.00029 -0.00060 0.00014
Tl1 -0.00452 0.00118 -0.00171
Tl2 0.00339 -0.00252 0.00059
Tl3 0.00116 0.01453 -0.01359
Tl4 -0.00154 0.00947 0.00493
Tl5 -0.00005 -0.00071 -0.00171
Tl6 -0.01871 0.00393 0.00068
Hg1 0.00102 0.00109 -0.00181
Hg2 0.00048 -0.00011 -0.00102
Hg3 -0.00771 0.00513 0.01997
Hg4 -0.00227 0.00133 0.00133
Hg5 0.00060 -0.00155 -0.00021
Hg6 -0.00071 0.00095 -0.00094
Hg7 0.00097 0.00077 0.00070
Au1 -0.00052 0.00019 -0.00127
Au2 -0.00044 -0.00046 0.00136
Au3 0.00146 -0.00017 0.00088
Au4 0.00082 -0.00070 -0.00231
Au5 0.00253 0.00006 -0.00178
Au6 0.00131 0.00043 -0.00055
Au7 0.00018 0.00060 0.00058
F1 -0.01536 0.01129 -0.00279
F2 -0.00011 -0.00010 0.00075
F3 -0.00019 -0.00154 0.00390
F4 0.00331 -0.00274 0.00170
F5 -0.00004 0.00050 0.00047
F6 0.00026 -0.00020 0.00065
F7 -0.01629 -0.00714 0.01059
F8 0.00050 -0.00052 0.00118
F9 0.00160 -0.00485 -0.00666
F10 0.00055 -0.00029 0.00047
F11 -0.00408 -0.00396 0.00139
F12 0.00177 0.00065 0.00041
F13 0.00272 0.00177 -0.00325
F14 0.05638 -0.01249 -0.01627
F15 -0.00519 -0.00681 0.01116
F16 -0.00060 -0.00157 -0.00110
F17 -0.00167 0.00043 0.00109
F18 -0.00072 0.00491 -0.00096
F19 0.00004 0.00040 0.00099
F20 0.00069 0.00010 0.00128
F21 -0.00233 0.00256 0.00176
F22 -0.00047 -0.00059 0.00190
F23 -0.00035 -0.00014 0.00171
F24 0.00335 0.00223 -0.00064
F25 0.00148 -0.00330 0.00133
F26 0.00010 -0.00010 -0.00066
F27 -0.00002 -0.00112 0.00016
F28 -0.00059 -0.00181 -0.00236
F29 -0.00430 0.00331 -0.00147
F30 -0.00453 -0.01006 -0.00214
F31 0.00172 0.00459 0.00065
F32 0.00001 -0.00002 -0.00224

F14 moved by 0.00117 0.01495 -0.00002
K1 -0.00007 0.00045 -0.00170
K2 -0.00020 -0.00010 -0.00255
K3 0.00147 -0.00175 0.00196
K4 0.00044 0.00096 -0.00110
K5 -0.00106 -0.00130 -0.00111
K6 -0.00436 -0.00859 -0.00184
Rb1 0.00538 0.00357 -0.00315
Rb2 -0.00007 -0.00073 -0.00179
Rb3 0.00000 -0.00047 -0.00041
Rb4 0.00243 0.00716 -0.00525
Rb5 -0.00220 -0.00334 0.00038
Rb6 0.00039 -0.00106 -0.00029
Tl1 0.00065 0.00740 0.00230
Tl2 0.00548 -0.00706 -0.00134
Tl3 0.00166 0.01565 -0.01283
Tl4 -0.00181 0.00941 0.01033
Tl5 -0.00019 -0.00036 -0.00391
Tl6 0.00621 0.01935 0.01460
Hg1 0.00116 0.00065 -0.00158
Hg2 0.00025 -0.00063 -0.00241
Hg3 -0.01202 0.01207 0.02670
Hg4 -0.00183 0.00056 0.00098
Hg5 0.00046 -0.00169 -0.00148
Hg6 -0.00006 0.00162 -0.00034
Hg7 0.00080 0.00008 0.00284
Au1 -0.00028 -0.00071 -0.00125
Au2 -0.00071 0.00005 0.00101
Au3 0.00103 -0.00155 -0.00512
Au4 0.00006 -0.00011 -0.00075
Au5 0.00313 -0.00053 0.00438
Au6 0.00100 0.00076 -0.00017
Au7 0.00081 0.00058 0.00020
F1 -0.00489 0.00611 -0.00657
F2 0.00003 -0.00025 0.00194
F3 -0.00008 -0.00125 0.00376
F4 0.00423 -0.00392 0.00227
F5 0.00007 0.00047 0.00072
F6 0.00007 -0.00057 0.00255
F7 0.00148 -0.00326 -0.00332
F8 0.00065 -0.00122 0.00151
F9 0.00200 -0.00319 -0.01275
F10 0.00031 -0.00044 0.00138
F11 -0.00360 -0.00278 0.00052
F12 0.00267 0.00212 0.00008
F13 0.00494 0.00336 -0.00227
F14 0.00581 -0.04555 -0.02219
F15 -0.00661 -0.00901 0.01199
F16 -0.00028 -0.00166 0.00035
F17 -0.00190 0.00020 0.00088
F18 -0.00093 0.00516 -0.00125
F19 -0.00018 0.00072 0.00160
F20 0.00158 0.00028 0.00264
F21 -0.00497 0.00763 0.00164
F22 -0.00135 0.00225 0.00161
F23 -0.00093 -0.00030 0.00330
F24 0.00402 0.00307 0.00119
F25 0.00154 -0.00279 0.00118
F26 0.00012 -0.00021 -0.00014
F27 -0.00021 -0.00121 -0.00095
F28 -0.00048 -0.00047 -0.00070
F29 -0.00742 0.00394 0.00202
F30 -0.00512 -0.01467 -0.00448
F31 0.00188 0.00566 -0.00017
F32 -0.00039 0.00148 -0.00368

F14 moved by -0.00117 -0.01495 0.00002
K1 -0.00024 0.00070 0.00150
K2 -0.00031 -0.00045 -0.00098
K3 0.00091 0.00011 -0.00265
K4 0.00047 0.00087 -0.00045
K5 -0.00064 -0.00309 0.00408
K6 -0.00459 -0.00459 -0.00351
Rb1 0.00771 -0.00249 -0.00140
Rb2 0.00052 0.00348 0.00065
Rb3 0.00005 -0.00041 0.00090
Rb4 0.00245 -0.00432 -0.00012
Rb5 -0.00135 0.00252 -0.00246
Rb6 0.00001 -0.00001 0.00031
Tl1 -0.00370 -0.01267 -0.01040
Tl2 0.00085 0.00158 0.00231
Tl3 0.00192 0.01335 -0.01312
Tl4 -0.00095 0.00824 0.00067
Tl5 0.00004 -0.00047 0.00000
Tl6 -0.01312 -0.00399 0.00312
Hg1 0.00082 0.00091 -0.00220
Hg2 0.00046 -0.00053 -0.00030
Hg3 0.01824 -0.01662 -0.01036
Hg4 -0.00184 0.00187 0.00106
Hg5 0.00030 -0.00219 0.00003
Hg6 -0.00167 -0.00064 -0.00010
Hg7 0.00017 0.00236 0.00169
Au1 -0.00051 0.00073 0.00003
Au2 0.00027 -0.00125 0.00118
Au3 -0.00283 0.00028 -0.00017
Au4 0.00007 0.00079 0.00142
Au5 -0.00080 0.00190 -0.00516
Au6 0.00079 0.00124 0.00090
Au7 0.00094 0.00047 0.00024
F1 0.00715 0.00536 -0.00073
F2 -0.00018 0.00015 -0.00031
F3 -0.00055 -0.00196 0.00451
F4 0.00341 -0.00232 0.00140
F5 0.00033 -0.00007 -0.00045
F6 0.00037 0.00002 -0.00100
F7 -0.00930 0.00067 0.00698
F8 0.00040 0.00045 0.00069
F9 0.00056 -0.00597 -0.00057
F10 -0.00007 -0.00064 -0.00027
F11 -0.00401 -0.00429 0.00197
F12 0.00019 -0.00022 0.00131
F13 0.00142 -0.00124 -0.00518
F14 -0.00422 0.03759 0.01966
F15 -0.00575 -0.00492 0.01146
F16 -0.00075 -0.00121 -0.00187
F17 -0.00027 0.00098 0.00033
F18 -0.00051 0.00167 -0.00174
F19 0.00024 0.00027 0.00055
F20 0.00045 -0.00006 0.00015
F21 0.00158 -0.00326 0.00182
F22 0.00064 -0.00427 0.00242
F23 -0.00030 -0.00011 0.00064
F24 0.00170 0.00159 -0.00263
F25 0.00131 -0.00336 0.00144
F26 0.00011 -0.00002 -0.00109
F27 0.00024 -0.00036 0.00122
F28 -0.00060 -0.00315 -0.00390
F29 -0.00051 0.00372 -0.00453
F30 0.00065 -0.00570 0.00135
F31 0.00135 0.00439 0.00096
F32 0.00048 -0.00141 -0.00127

F14 moved by 0.00260 0.00472 0.01400
K1 -0.00006 0.00049 -0.00246
K2 -0.00008 -0.00046 -0.00358
K3 0.00133 -0.00146 0.00269
K4 0.00052 0.00105 -0.00178
K5 -0.00099 -0.00205 -0.00169
K6 -0.00445 -0.00743 -0.00062
Rb1 0.00340 0.00114 -0.00389
Rb2 0.00006 0.00032 -0.00228
Rb3 -0.00010 -0.00012 -0.00139
Rb4 0.00241 0.00340 -0.00085
Rb5 -0.00195 -0.00248 0.00148
Rb6 0.00023 -0.00060 -0.00143
Tl1 0.00155 0.00118 0.00303
Tl2 0.00500 -0.00582 -0.00124
Tl3 0.00318 0.01586 -0.01769
Tl4 -0.00198 0.01060 0.00951
Tl5 -0.00035 -0.00025 -0.00537
Tl6 0.01751 0.01707 0.02945
Hg1 0.00113 0.00071 -0.00177
Hg2 0.00007 -0.00109 -0.00407
Hg3 -0.02389 0.02242 0.04654
Hg4 -0.00180 0.00027 0.00074
Hg5 0.00062 -0.00090 -0.00224
Hg6 -0.00013 0.00237 -0.00128
Hg7 0.00065 -0.00038 0.00452
Au1 -0.00017 -0.00127 0.00113
Au2 -0.00082 -0.00045 0.00202
Au3 0.00136 -0.00171 -0.00688
Au4 0.00002 -0.00009 -0.00082
Au5 0.00533 -0.00030 0.01210
Au6 0.00074 0.00072 -0.00014
Au7 0.00108 0.00064 0.00027
F1 0.00385 0.00439 -0.01323
F2 0.00015 -0.00085 0.00298
F3 -0.00018 -0.00190 0.00548
F4 0.00430 -0.00384 0.00347
F5 -0.00007 0.00077 0.00148
F6 -0.00001 -0.00101 0.00366
F7 -0.01138 -0.00541 -0.00132
F8 0.00074 -0.00143 0.00198
F9 0.00248 -0.00492 -0.01430
F10 0.00012 -0.00072 0.00177
F11 -0.00357 -0.00258 0.00021
F12 0.00258 0.00194 -0.00074
F13 0.00301 0.00198 -0.00688
F14 0.00854 -0.03576 -0.05950
F15 -0.00804 -0.00868 0.01544
F16 0.00016 -0.00082 0.00254
F17 -0.00218 -0.00010 0.00160
F18 0.00006 0.00493 -0.00431
F19 -0.00051 0.00122 0.00264
F20 0.00192 0.00056 0.00346
F21 -0.00479 0.00724 0.00143
F22 -0.00037 -0.00033 0.00167
F23 -0.00121 -0.00004 0.00427
F24 0.00361 0.00303 0.00133
F25 0.00162 -0.00275 0.00130
F26 -0.00008 -0.00046 0.00117
F27 -0.00005 -0.00152 -0.00100
F28 -0.00044 -0.00080 -0.00022
F29 -0.00625 0.00440 0.00165
F30 -0.00400 -0.01446 -0.00608
F31 0.00122 0.00505 0.00080
F32 -0.00067 0.00149 -0.00474

F14 moved by -0.00260 -0.00472 -0.01400
K1 -0.00025 0.00066 0.00228
K2 -0.00043 -0.00009 0.00005
K3 0.00105 -0.00016 -0.00340
K4 0.00039 0.00078 0.00023
K5 -0.00070 -0.00235 0.00468
K6 -0.00451 -0.00573 -0.00474
Rb1 0.00968 -0.00008 -0.00064
Rb2 0.00038 0.00244 0.00116
Rb3 0.00015 -0.00076 0.00189
Rb4 0.00244 -0.00013 -0.00481
Rb5 -0.00161 0.00165 -0.00358
Rb6 0.00017 -0.00046 0.00147
Tl1 -0.00450 -0.00685 -0.01138
Tl2 0.00132 0.00034 0.00222
Tl3 0.00041 0.01318 -0.00824
Tl4 -0.00078 0.00705 0.00142
Tl5 0.00020 -0.00059 0.00148
Tl6 -0.02522 -0.00197 -0.01177
Hg1 0.00085 0.00087 -0.00201
Hg2 0.00064 -0.00007 0.00136
Hg3 0.03134 -0.02821 -0.03105
Hg4 -0.00186 0.00216 0.00130
Hg5 0.00014 -0.00300 0.00080
Hg6 -0.00160 -0.00142 0.00086
Hg7 0.00032 0.00285 -0.00001
Au1 -0.00062 0.00130 -0.00240
Au2 0.00039 -0.00073 0.00013
Au3 -0.00318 0.00043 0.00164
Au4 0.00011 0.00077 0.00148
Au5 -0.00314 0.00169 -0.01332
Au6 0.00105 0.00129 0.00089
Au7 0.00067 0.00041 0.00018
F1 -0.00175 0.00706 0.00597
F2 -0.00030 0.00075 -0.00137
F3 -0.00044 -0.00132 0.00277
F4 0.00335 -0.00241 0.00020
F5 0.00046 -0.00037 -0.00121
F6 0.00046 0.00047 -0.00213
F7 0.00358 0.00271 0.00489
F8 0.00030 0.00066 0.00022
F9 0.00009 -0.00431 0.00101
F10 0.00012 -0.00036 -0.00067
F11 -0.00405 -0.00450 0.00230
F12 0.00028 -0.00004 0.00214
F13 0.00343 0.00022 -0.00050
F14 -0.00731 0.02931 0.05880
F15 -0.00435 -0.00528 0.00808
F16 -0.00120 -0.00204 -0.00407
F17 0.00003 0.00128 -0.00040
F18 -0.00153 0.00192 0.00136
F19 0.00057 -0.00024 -0.00050
F20 0.00011 -0.00034 -0.00068
F21 0.00140 -0.00288 0.00204
F22 -0.00034 -0.00168 0.00236
F23 -0.00002 -0.00036 -0.00033
F24 0.00210 0.00163 -0.00279
F25 0.00122 -0.00343 0.00134
F26 0.00030 0.00023 -0.00241
F27 0.00008 -0.00005 0.00129
F28 -0.00064 -0.00283 -0.00439
F29 -0.00162 0.00326 -0.00419
F30 -0.00042 -0.00590 0.00293
F31 0.00202 0.00498 -0.00003
F32 0.00077 -0.00143 -0.00018

F15 moved by 0.01500 -0.00001 -0.00002
K1 -0.00036 0.00026 -0.00050
K2 -0.00209 0.00027 -0.00153
K3 0.00115 -0.00102 0.00002
K4 0.00035 0.00081 -0.00050
K5 0.00244 -0.00441 -0.00102
K6 -0.00506 -0.00657 -0.00324
Rb1 0.00439 0.00101 -0.00219
Rb2 0.00044 0.00002 -0.00094
Rb3 0.00019 -0.00084 0.00097
Rb4 0.00436 0.00288 -0.00252
Rb5 -0.00166 -0.00048 -0.00086
Rb6 -0.00139 0.00053 -0.00048
Tl1 -0.00020 -0.00363 -0.00353
Tl2 0.00217 -0.00458 0.00000
Tl3 0.05947 0.05500 -0.04576
Tl4 -0.00138 0.00878 0.00610
Tl5 0.00018 -0.00039 -0.00184
Tl6 -0.00359 0.00893 0.00824
Hg1 0.00085 0.00055 -0.00153
Hg2 0.00269 -0.00069 0.00034
Hg3 0.00287 -0.00185 0.00984
Hg4 -0.00189 0.00137 0.00132
Hg5 0.00033 -0.00213 -0.00053
Hg6 -0.00087 0.00034 0.00004
Hg7 0.00041 0.00122 0.00255
Au1 -0.00046 0.00005 -0.00043
Au2 -0.00023 -0.00059 0.00112
Au3 -0.00088 -0.00060 -0.00264
Au4 0.00005 0.00033 0.00034
Au5 0.00122 0.00067 -0.00049
Au6 0.00097 0.00097 0.00037
Au7 0.00074 0.00062 0.00016
F1 0.00222 0.00531 -0.00513
F2 -0.00015 0.00025 0.00060
F3 -0.00748 0.00475 0.00417
F4 0.01904 -0.00637 0.00197
F5 0.00032 0.00008 -0.00029
F6 0.00016 0.00001 0.00075
F7 -0.00045 -0.00117 0.00896
F8 0.00051 -0.00026 0.00086
F9 0.00145 -0.00451 -0.00755
F10 0.00020 -0.00042 0.00040
F11 -0.00376 -0.00353 0.00100
F12 0.00150 0.00153 0.00047
F13 0.00273 0.00131 -0.00428
F14 -0.00016 -0.00421 -0.00292
F15 -0.07811 -0.05022 0.04874
F16 -0.00319 -0.00667 -0.01272
F17 -0.00108 0.00068 0.00037
F18 -0.00046 0.00330 -0.00203
F19 -0.00035 0.00039 0.00166
F20 0.00095 -0.00038 0.00132
F21 -0.00166 0.00277 0.00193
F22 -0.00026 -0.00107 0.00236
F23 -0.00104 -0.00034 0.00283
F24 0.00302 0.00395 -0.00058
F25 0.00131 -0.00299 0.00111
F26 0.00008 -0.00018 0.00033
F27 -0.00005 -0.00066 -0.00011
F28 -0.00015 -0.00116 -0.00189
F29 -0.00311 0.00407 -0.00048
F30 -0.00170 -0.01104 -0.00293
F31 0.00445 0.00976 0.00280
F32 0.00000 0.00016 -0.00258

F15 moved by -0.01500 0.00001 0.00002
K1 0.00005 0.00088 0.00031
K2 0.00156 -0.00083 -0.00202
K3 0.00123 -0.00062 -0.00073
K4 0.00056 0.00102 -0.00105
K5 -0.00409 0.00003 0.00403
K6 -0.00389 -0.00658 -0.00212
Rb1 0.00890 0.00012 -0.00249
Rb2 0.00000 0.00276 -0.00018
Rb3 -0.00014 -0.00004 -0.00047
Rb4 0.00048 0.00047 -0.00315
Rb5 -0.00189 -0.00033 -0.00125
Rb6 0.00180 -0.00156 0.00049
Tl1 -0.00265 -0.00248 -0.00505
Tl2 0.00412 -0.00091 0.00100
Tl3 -0.05868 -0.02915 0.02242
Tl4 -0.00136 0.00886 0.00484
Tl5 -0.00033 -0.00045 -0.00204
Tl6 -0.00304 0.00637 0.00956
Hg1 0.00113 0.00102 -0.00225
Hg2 -0.00198 -0.00046 -0.00303
Hg3 0.00282 -0.00243 0.00728
Hg4 -0.00178 0.00106 0.00073
Hg5 0.00044 -0.00176 -0.00090
Hg6 -0.00088 0.00063 -0.00047
Hg7 0.00056 0.00124 0.00195
Au1 -0.00032 -0.00001 -0.00083
Au2 -0.00021 -0.00063 0.00107
Au3 -0.00089 -0.00066 -0.00263
Au4 0.00007 0.00035 0.00034
Au5 0.00111 0.00067 -0.00035
Au6 0.00083 0.00102 0.00036
Au7 0.00100 0.00043 0.00029
F1 -0.00005 0.00610 -0.00220
F2 0.00000 -0.00035 0.00102
F3 0.00692 -0.00799 0.00408
F4 -0.01155 0.00018 0.00173
F5 0.00007 0.00032 0.00056
F6 0.00028 -0.00055 0.00076
F7 -0.00742 -0.00154 -0.00543
F8 0.00053 -0.00050 0.00134
F9 0.00111 -0.00468 -0.00571
F10 0.00004 -0.00067 0.00070
F11 -0.00385 -0.00356 0.00150
F12 0.00136 0.00039 0.00093
F13 0.00370 0.00089 -0.00311
F14 0.00182 -0.00350 0.00043
F15 0.06827 0.03926 -0.02761
F16 0.00225 0.00388 0.01125
F17 -0.00109 0.00049 0.00083
F18 -0.00101 0.00356 -0.00092
F19 0.00040 0.00058 0.00049
F20 0.00107 0.00060 0.00146
F21 -0.00168 0.00153 0.00153
F22 -0.00045 -0.00094 0.00168
F23 -0.00020 -0.00005 0.00110
F24 0.00268 0.00072 -0.00088
F25 0.00153 -0.00317 0.00152
F26 0.00019 -0.00002 -0.00166
F27 0.00008 -0.00091 0.00040
F28 -0.00093 -0.00248 -0.00274
F29 -0.00474 0.00363 -0.00207
F30 -0.00274 -0.00928 -0.00022
F31 -0.00124 0.00017 -0.00206
F32 0.00010 -0.00010 -0.00234

F15 moved by 0.00117 0.01495 -0.00002
K1 -0.00036 -0.00055 -0.00079
K2 -0.00099 0.00114 -0.00174
K3 0.00133 -0.00128 0.00025
K4 0.00042 0.00087 0.00002
K5 -0.00119 0.00257 0.00157
K6 -0.00464 -0.00725 -0.00414
Rb1 0.00518 0.00333 -0.00175
Rb2 -0.00004 -0.00259 -0.00081
Rb3 0.00003 -0.00143 0.00213
Rb4 0.00206 0.01250 0.00250
Rb5 -0.00199 -0.00178 -0.00123
Rb6 0.00137 -0.00193 0.00135
Tl1 -0.00033 -0.00418 0.00032
Tl2 0.00321 -0.00853 0.00068
Tl3 0.04680 0.06183 -0.03960
Tl4 -0.00155 0.00896 0.00699
Tl5 -0.00015 -0.00126 -0.00349
Tl6 -0.00339 0.01029 0.00892
Hg1 0.00102 0.00076 -0.00152
Hg2 0.00087 0.00083 -0.00072
Hg3 0.00269 -0.00117 0.00831
Hg4 -0.00188 0.00133 0.00128
Hg5 0.00045 -0.00252 -0.00032
Hg6 -0.00092 0.00030 0.00024
Hg7 0.00066 0.00104 0.00185
Au1 -0.00041 0.00001 -0.00117
Au2 -0.00029 -0.00045 0.00104
Au3 -0.00084 -0.00064 -0.00252
Au4 0.00004 0.00030 0.00035
Au5 0.00119 0.00069 -0.00048
Au6 0.00089 0.00098 0.00023
Au7 0.00085 0.00068 0.00020
F1 0.00088 0.00452 -0.00328
F2 -0.00026 0.00101 0.00007
F3 -0.00422 0.01259 -0.00041
F4 0.00981 -0.00681 0.00158
F5 0.00022 -0.00003 -0.00019
F6 0.00050 0.00134 0.00153
F7 -0.00235 -0.00452 0.00413
F8 0.00046 -0.00039 0.00055
F9 0.00181 -0.00389 -0.01014
F10 0.00021 -0.00008 0.00036
F11 -0.00376 -0.00344 0.00107
F12 0.00197 0.00205 0.00031
F13 0.00371 0.00091 -0.00211
F14 0.00060 -0.00593 -0.00248
F15 -0.05515 -0.07477 0.03117
F16 -0.00309 -0.00971 -0.00391
F17 -0.00114 0.00078 0.00008
F18 -0.00106 0.00357 -0.00019
F19 0.00019 -0.00077 -0.00015
F20 0.00089 0.00019 0.00278
F21 -0.00200 0.00423 0.00204
F22 -0.00129 0.00193 0.00231
F23 -0.00053 -0.00066 0.00417
F24 0.00418 0.00531 -0.00131
F25 0.00141 -0.00309 0.00107
F26 0.00037 -0.00111 -0.00098
F27 -0.00010 -0.00073 -0.00026
F28 -0.00010 0.00046 -0.00146
F29 -0.00530 0.00597 -0.00197
F30 -0.00286 -0.01201 -0.00327
F31 0.00593 0.00983 0.00332
F32 -0.00001 0.00043 -0.00233

F15 moved by -0.00117 -0.01495 0.00002
K1 0.00004 0.00170 0.00060
K2 0.00047 -0.00168 -0.00177
K3 0.00105 -0.00036 -0.00095
K4 0.00049 0.00095 -0.00156
K5 -0.00062 -0.00636 0.00173
K6 -0.00431 -0.00590 -0.00122
Rb1 0.00794 -0.00223 -0.00288
Rb2 0.00050 0.00535 -0.00031
Rb3 0.00002 0.00054 -0.00164
Rb4 0.00285 -0.00968 -0.00873
Rb5 -0.00156 0.00096 -0.00087
Rb6 -0.00098 0.00083 -0.00132
Tl1 -0.00250 -0.00192 -0.00882
Tl2 0.00307 0.00304 0.00033
Tl3 -0.04616 -0.03420 0.01562
Tl4 -0.00120 0.00868 0.00397
Tl5 -0.00001 0.00043 -0.00043
Tl6 -0.00323 0.00503 0.00882
Hg1 0.00095 0.00081 -0.00226
Hg2 -0.00014 -0.00197 -0.00194
Hg3 0.00300 -0.00311 0.00881
Hg4 -0.00179 0.00111 0.00077
Hg5 0.00031 -0.00137 -0.00112
Hg6 -0.00082 0.00067 -0.00067
Hg7 0.00031 0.00141 0.00266
Au1 -0.00037 0.00004 -0.00008
Au2 -0.00016 -0.00076 0.00115
Au3 -0.00093 -0.00062 -0.00275
Au4 0.00009 0.00039 0.00034
Au5 0.00114 0.00065 -0.00036
Au6 0.00091 0.00101 0.00050
Au7 0.00088 0.00037 0.00025
F1 0.00131 0.00690 -0.00402
F2 0.00011 -0.00110 0.00155
F3 0.00365 -0.01605 0.00878
F4 -0.00217 0.00055 0.00211
F5 0.00017 0.00043 0.00045
F6 -0.00005 -0.00187 0.00001
F7 -0.00546 0.00185 -0.00038
F8 0.00058 -0.00037 0.00164
F9 0.00076 -0.00529 -0.00317
F10 0.00003 -0.00100 0.00074
F11 -0.00385 -0.00365 0.00143
F12 0.00090 -0.00014 0.00109
F13 0.00271 0.00130 -0.00528
F14 0.00107 -0.00180 -0.00002
F15 0.04559 0.06232 -0.00943
F16 0.00210 0.00682 0.00226
F17 -0.00103 0.00039 0.00112
F18 -0.00040 0.00329 -0.00278
F19 -0.00012 0.00176 0.00227
F20 0.00113 0.00003 0.00002
F21 -0.00135 0.00007 0.00143
F22 0.00058 -0.00395 0.00172
F23 -0.00070 0.00024 -0.00023
F24 0.00155 -0.00063 -0.00017
F25 0.00143 -0.00308 0.00155
F26 -0.00014 0.00093 -0.00032
F27 0.00014 -0.00083 0.00053
F28 -0.00098 -0.00409 -0.00315
F29 -0.00258 0.00171 -0.00059
F30 -0.00161 -0.00835 0.00013
F31 -0.00274 0.00015 -0.00258
F32 0.00011 -0.00036 -0.00259

F15 moved by 0.00260 0.00472 0.01400
K1 -0.00033 -0.00017 -0.00012
K2 -0.00015 -0.00047 -0.00297
K3 0.00116 -0.00075 -0.00067
K4 0.00046 0.00129 -0.00140
K5 -0.00147 0.00060 0.00582
K6 -0.00437 -0.00729 -0.00299
Rb1 0.00630 0.00137 0.00022
Rb2 0.00024 0.00068 0.00041
Rb3 -0.00008 0.00014 -0.00017
Rb4 0.00216 0.00957 0.00536
Rb5 -0.00188 -0.00089 -0.00151
Rb6 0.00009 0.00052 0.00105
Tl1 -0.00171 -0.00109 -0.00442
Tl2 0.00314 -0.00409 0.00258
Tl3 -0.00520 0.01371 0.00104
Tl4 -0.00144 0.00902 0.00464
Tl5 -0.00015 -0.00155 -0.00411
Tl6 -0.00417 0.00865 0.00400
Hg1 0.00121 0.00126 -0.00263
Hg2 -0.00113 -0.00065 -0.00641
Hg3 0.00303 -0.00228 0.00631
Hg4 -0.00161 0.00080 0.00027
Hg5 0.00055 -0.00168 -0.00134
Hg6 -0.00086 0.00079 -0.00063
Hg7 0.00067 0.00113 0.00144
Au1 -0.00020 -0.00017 -0.00140
Au2 -0.00024 -0.00064 0.00110
Au3 -0.00102 -0.00078 -0.00289
Au4 0.00000 0.00038 0.00036
Au5 0.00129 0.00072 -0.00063
Au6 0.00060 0.00106 0.00028
Au7 0.00111 0.00046 0.00018
F1 0.00088 0.00535 -0.00185
F2 0.00003 -0.00040 0.00136
F3 0.00021 -0.00375 0.00162
F4 0.00372 -0.00416 -0.00011
F5 -0.00002 0.00047 0.00124
F6 0.00034 0.00027 0.00151
F7 0.00209 -0.00099 0.00966
F8 0.00064 -0.00083 0.00157
F9 0.00116 -0.00455 -0.00560
F10 -0.00006 -0.00055 0.00100
F11 -0.00389 -0.00344 0.00175
F12 0.00112 0.00091 0.00037
F13 0.00377 0.00105 -0.00157
F14 0.00114 -0.00434 0.00160
F15 0.00257 -0.01910 -0.03102
F16 -0.00573 -0.00031 0.01396
F17 -0.00120 0.00036 0.00102
F18 -0.00138 0.00372 0.00031
F19 0.00016 -0.00004 0.00272
F20 0.00126 0.00112 0.00280
F21 -0.00132 0.00214 0.00136
F22 -0.00104 0.00087 0.00123
F23 -0.00075 0.00093 0.00427
F24 0.00375 0.00335 -0.00211
F25 0.00161 -0.00322 0.00175
F26 -0.00065 -0.00153 -0.00055
F27 0.00017 -0.00107 0.00052
F28 -0.00060 -0.00171 -0.00303
F29 -0.00452 0.00410 -0.00284
F30 -0.00217 -0.01023 -0.00098
F31 0.00257 0.00594 -0.00071
F32 0.00016 0.00002 -0.00202

F15 moved by -0.00260 -0.00472 -0.01400
K1 0.00001 0.00131 -0.00005
K2 -0.00038 -0.00007 -0.00054
K3 0.00122 -0.00088 -0.00005
K4 0.00044 0.00054 -0.00014
K5 -0.00030 -0.00464 -0.00266
K6 -0.00459 -0.00585 -0.00239
Rb1 0.00676 -0.00032 -0.00483
Rb2 0.00021 0.00207 -0.00153
Rb3 0.00012 -0.00102 0.00069
Rb4 0.00277 -0.00692 -0.01162
Rb5 -0.00166 0.00009 -0.00060
Rb6 0.00032 -0.00159 -0.00101
Tl1 -0.00113 -0.00504 -0.00415
Tl2 0.00314 -0.00137 -0.00160
Tl3 0.00915 0.01556 -0.02737
Tl4 -0.00130 0.00861 0.00631
Tl5 0.00000 0.00071 0.00023
Tl6 -0.00244 0.00663 0.01380
Hg1 0.00077 0.00032 -0.00115
Hg2 0.00184 -0.00050 0.00370
Hg3 0.00265 -0.00200 0.01083
Hg4 -0.00205 0.00163 0.00177
Hg5 0.00021 -0.00221 -0.00009
Hg6 -0.00088 0.00018 0.00020
Hg7 0.00030 0.00133 0.00307
Au1 -0.00058 0.00022 0.00015
Au2 -0.00020 -0.00058 0.00109
Au3 -0.00075 -0.00048 -0.00238
Au4 0.00013 0.00031 0.00033
Au5 0.00103 0.00062 -0.00021
Au6 0.00120 0.00093 0.00045
Au7 0.00063 0.00059 0.00027
F1 0.00130 0.00607 -0.00547
F2 -0.00019 0.00031 0.00024
F3 -0.00087 0.00065 0.00662
F4 0.00400 -0.00210 0.00376
F5 0.00041 -0.00007 -0.00098
F6 0.00010 -0.00080 0.00001
F7 -0.01012 -0.00171 -0.00613
F8 0.00041 0.00007 0.00062
F9 0.00140 -0.00464 -0.00766
F10 0.00030 -0.00052 0.00009
F11 -0.00372 -0.00364 0.00075
F12 0.00174 0.00100 0.00104
F13 0.00265 0.00115 -0.00584
F14 0.00052 -0.00336 -0.00415
F15 -0.01499 0.00517 0.05514
F16 0.00447 -0.00260 -0.01524
F17 -0.00096 0.00081 0.00017
F18 -0.00008 0.00314 -0.00329
F19 -0.00008 0.00100 -0.00059
F20 0.00076 -0.00090 -0.00003
F21 -0.00202 0.00216 0.00212
F22 0.00035 -0.00292 0.00283
F23 -0.00047 -0.00132 -0.00034
F24 0.00196 0.00131 0.00065
F25 0.00123 -0.00294 0.00088
F26 0.00087 0.00129 -0.00069
F27 -0.00013 -0.00050 -0.00024
F28 -0.00047 -0.00191 -0.00159
F29 -0.00335 0.00357 0.00029
F30 -0.00229 -0.01009 -0.00215
F31 0.00070 0.00415 0.00155
F32 -0.00006 0.00004 -0.00289

F16 moved by 0.01500 -0.00001 -0.00002
K1 -0.00091 0.00108 0.00027
K2 0.01576 -0.00205 -0.00471
K3 0.00124 -0.00079 -0.00076
K4 -0.00075 0.00061 0.00028
K5 0.00196 0.00336 -0.00149
K6 -0.00456 -0.00665 -0.00342
Rb1 0.00597 0.00107 -0.00368
Rb2 0.00040 0.00081 -0.00061
Rb3 0.00106 -0.00044 0.00101
Rb4 0.00253 0.00160 -0.00373
Rb5 -0.00180 -0.00034 -0.00143
Rb6 -0.00133 -0.00131 0.00032
Tl1 -0.00138 -0.00312 -0.00486
Tl2 0.00283 -0.00257 -0.00022
Tl3 0.01249 0.02030 -0.00902
Tl4 -0.00148 0.00899 0.00506
Tl5 0.00216 -0.00122 -0.00099
Tl6 -0.00331 0.00766 0.00718
Hg1 0.00306 0.00233 -0.00261
Hg2 0.00506 0.00037 0.01580
Hg3 0.00278 -0.00223 0.00795
Hg4 -0.00261 0.00132 0.00181
Hg5 0.00022 -0.00224 -0.00002
Hg6 -0.00090 0.00048 0.00008
Hg7 0.00044 0.00143 0.00193
Au1 -0.00031 0.00022 -0.00088
Au2 -0.00016 -0.00057 0.00115
Au3 -0.00084 -0.00088 -0.00281
Au4 0.00008 0.00023 0.00034
Au5 0.00113 0.00069 -0.00044
Au6 0.00091 0.00110 0.00053
Au7 0.00167 -0.00028 0.00083
F1 0.00102 0.00566 -0.00284
F2 -0.00004 0.00041 -0.00002
F3 -0.00109 -0.00138 0.00427
F4 0.01086 -0.00139 0.00771
F5 0.00023 0.00024 -0.00292
F6 0.00012 0.00023 0.00013
F7 -0.00404 -0.00150 0.00355
F8 0.00019 -0.00079 0.00055
F9 0.00124 -0.00458 -0.00604
F10 -0.00001 -0.00016 0.00017
F11 -0.00396 -0.00354 0.00153
F12 0.00153 0.00091 0.00109
F13 0.00322 0.00092 -0.00300
F14 0.00091 -0.00362 -0.00062
F15 -0.00894 -0.00936 0.00757
F16 -0.05655 -0.01938 -0.01678
F17 -0.00100 0.00057 0.00034
F18 -0.00094 0.00345 -0.00078
F19 0.00917 -0.00566 0.00250
F20 -0.00063 -0.00304 -0.00063
F21 -0.00183 0.00215 0.00209
F22 -0.00034 -0.00088 0.00231
F23 0.00640 0.00484 0.00355
F24 0.00318 0.00236 -0.00082
F25 0.00222 -0.00332 0.00166
F26 0.00293 0.01149 -0.00338
F27 0.00011 -0.00119 0.00047
F28 -0.00045 -0.00157 -0.00223
F29 -0.00415 0.00309 -0.00068
F30 -0.00232 -0.00976 -0.00090
F31 0.00142 0.00593 0.00142
F32 0.00014 -0.00007 -0.00214

F16 moved by -0.01500 0.00001 0.00002
K1 0.00059 0.00005 -0.00044
K2 -0.01783 0.00172 0.00164
K3 0.00114 -0.00085 0.00004
K4 0.00165 0.00124 -0.00183
K5 -0.00371 -0.00776 0.00452
K6 -0.00439 -0.00650 -0.00195
Rb1 0.00710 -0.00003 -0.00090
Rb2 0.00005 0.00196 -0.00050
Rb3 -0.00100 -0.00044 -0.00050
Rb4 0.00230 0.00171 -0.00200
Rb5 -0.00175 -0.00047 -0.00068
Rb6 0.00173 0.00026 -0.00028
Tl1 -0.00146 -0.00300 -0.00371
Tl2 0.00346 -0.00290 0.00121
Tl3 -0.00883 0.00885 -0.01679
Tl4 -0.00127 0.00865 0.00588
Tl5 -0.00229 0.00037 -0.00289
Tl6 -0.00331 0.00764 0.01058
Hg1 -0.00107 -0.00076 -0.00118
Hg2 -0.00423 -0.00152 -0.01778
Hg3 0.00291 -0.00205 0.00917
Hg4 -0.00105 0.00111 0.00021
Hg5 0.00055 -0.00165 -0.00142
Hg6 -0.00085 0.00049 -0.00051
Hg7 0.00053 0.00103 0.00256
Au1 -0.00046 -0.00018 -0.00038
Au2 -0.00028 -0.00064 0.00104
Au3 -0.00093 -0.00038 -0.00247
Au4 0.00004 0.00046 0.00035
Au5 0.00119 0.00065 -0.00040
Au6 0.00088 0.00089 0.00020
Au7 0.00006 0.00132 -0.00038
F1 0.00116 0.00575 -0.00447
F2 -0.00011 -0.00050 0.00163
F3 0.00042 -0.00177 0.00399
F4 -0.00327 -0.00494 -0.00419
F5 0.00017 0.00016 0.00322
F6 0.00033 -0.00077 0.00138
F7 -0.00381 -0.00119 0.00012
F8 0.00086 0.00002 0.00165
F9 0.00132 -0.00461 -0.00723
F10 0.00025 -0.00092 0.00092
F11 -0.00366 -0.00354 0.00098
F12 0.00133 0.00100 0.00032
F13 0.00321 0.00127 -0.00439
F14 0.00075 -0.00408 -0.00188
F15 -0.00353 -0.00460 0.01594
F16 0.05676 0.01632 0.01392
F17 -0.00117 0.00060 0.00086
F18 -0.00052 0.00341 -0.00217
F19 -0.00896 0.00645 -0.00030
F20 0.00268 0.00326 0.00340
F21 -0.00152 0.00214 0.00138
F22 -0.00037 -0.00114 0.00173
F23 -0.00757 -0.00504 0.00043
F24 0.00252 0.00230 -0.00065
F25 0.00062 -0.00284 0.00097
F26 -0.00262 -0.01180 0.00210
F27 -0.00008 -0.00038 -0.00019
F28 -0.00063 -0.00206 -0.00240
F29 -0.00371 0.00459 -0.00187
F30 -0.00214 -0.01056 -0.00222
F31 0.00183 0.00410 -0.00064
F32 -0.00004 0.00012 -0.00277

F16 moved by 0.00117 0.01495 -0.00002
K1 0.00004 -0.00108 0.00027
K2 0.00005 0.00325 -0.00079
K3 0.00121 -0.00084 -0.00053
K4 -0.00042 0.00083 0.00140
K5 0.00349 0.01604 -0.00780
K6 -0.00457 -0.00690 -0.00366
Rb1 0.00672 0.00194 -0.00308
Rb2 0.00012 -0.00127 -0.00066
Rb3 0.00122 -0.00306 0.00246
Rb4 0.00268 0.00131 -0.00501
Rb5 -0.00181 -0.00059 -0.00139
Rb6 -0.00050 -0.00235 -0.00040
Tl1 -0.00152 -0.00260 -0.00406
Tl2 0.00308 -0.00507 0.00123
Tl3 0.01052 0.05597 0.01706
Tl4 -0.00139 0.00888 0.00552
Tl5 -0.00186 -0.00474 -0.00574
Tl6 -0.00332 0.00807 0.00685
Hg1 0.00215 0.00177 -0.00255
Hg2 -0.00371 0.00523 -0.00510
Hg3 0.00278 -0.00211 0.00771
Hg4 -0.00196 0.00140 0.00102
Hg5 0.00074 -0.00310 -0.00022
Hg6 -0.00110 0.00003 0.00038
Hg7 0.00050 0.00128 0.00182
Au1 -0.00025 0.00001 -0.00094
Au2 -0.00019 -0.00066 0.00105
Au3 -0.00096 -0.00073 -0.00267
Au4 -0.00004 0.00030 0.00045
Au5 0.00125 0.00066 -0.00043
Au6 0.00045 0.00086 0.00000
Au7 0.00092 0.00142 0.00143
F1 0.00101 0.00551 -0.00262
F2 -0.00025 0.00173 -0.00018
F3 -0.00336 0.00419 0.00601
F4 0.01124 -0.00825 0.00374
F5 0.00009 -0.00063 -0.00024
F6 0.00063 0.00180 0.00102
F7 -0.00364 -0.00188 0.00418
F8 -0.00003 -0.00085 -0.00015
F9 0.00127 -0.00450 -0.00647
F10 0.00009 0.00065 0.00031
F11 -0.00372 -0.00364 0.00134
F12 0.00134 0.00100 0.00050
F13 0.00328 0.00096 -0.00280
F14 0.00098 -0.00408 -0.00051
F15 -0.01162 -0.01496 0.01626
F16 -0.02256 -0.08338 -0.02287
F17 -0.00104 0.00101 -0.00017
F18 -0.00088 0.00348 -0.00072
F19 -0.00231 -0.00134 -0.00236
F20 0.00025 0.00695 0.00564
F21 -0.00155 0.00257 0.00183
F22 -0.00065 0.00012 0.00241
F23 0.00469 0.00302 0.00582
F24 0.00441 0.00364 -0.00218
F25 0.00188 -0.00345 0.00143
F26 0.01217 0.01743 -0.00673
F27 0.00004 -0.00094 0.00029
F28 -0.00034 -0.00012 -0.00203
F29 -0.00516 0.00435 -0.00288
F30 -0.00245 -0.01015 -0.00115
F31 0.00172 0.00567 0.00180
F32 0.00013 -0.00002 -0.00211

F16 moved by -0.00117 -0.01495 0.00002
K1 -0.00035 0.00223 -0.00047
K2 -0.00045 -0.00381 -0.00277
K3 0.00117 -0.00080 -0.00018
K4 0.00134 0.00099 -0.00296
K5 -0.00483 -0.01935 0.00998
K6 -0.00438 -0.00625 -0.00170
Rb1 0.00634 -0.00089 -0.00150
Rb2 0.00034 0.00404 -0.00044
Rb3 -0.00119 0.00220 -0.00198
Rb4 0.00215 0.00200 -0.00069
Rb5 -0.00174 -0.00023 -0.00071
Rb6 0.00091 0.00127 0.00043
Tl1 -0.00132 -0.00351 -0.00447
Tl2 0.00321 -0.00040 -0.00020
Tl3 -0.00762 -0.02877 -0.04561
Tl4 -0.00135 0.00875 0.00544
Tl5 0.00167 0.00388 0.00178
Tl6 -0.00330 0.00723 0.01095
Hg1 -0.00019 -0.00023 -0.00122
Hg2 0.00439 -0.00634 0.00217
Hg3 0.00291 -0.00217 0.00942
Hg4 -0.00170 0.00104 0.00103
Hg5 0.00004 -0.00078 -0.00123
Hg6 -0.00065 0.00095 -0.00081
Hg7 0.00047 0.00117 0.00269
Au1 -0.00054 0.00003 -0.00031
Au2 -0.00026 -0.00055 0.00114
Au3 -0.00081 -0.00053 -0.00259
Au4 0.00016 0.00039 0.00024
Au5 0.00108 0.00067 -0.00041
Au6 0.00134 0.00113 0.00072
Au7 0.00080 -0.00034 -0.00098
F1 0.00118 0.00591 -0.00471
F2 0.00010 -0.00183 0.00181
F3 0.00281 -0.00749 0.00222
F4 -0.00365 0.00208 -0.00005
F5 0.00031 0.00103 0.00048
F6 -0.00018 -0.00234 0.00054
F7 -0.00422 -0.00080 -0.00053
F8 0.00107 0.00010 0.00236
F9 0.00130 -0.00469 -0.00682
F10 0.00014 -0.00173 0.00080
F11 -0.00389 -0.00345 0.00115
F12 0.00152 0.00091 0.00089
F13 0.00315 0.00125 -0.00460
F14 0.00068 -0.00364 -0.00201
F15 -0.00071 0.00110 0.00727
F16 0.02207 0.08139 0.02471
F17 -0.00113 0.00016 0.00138
F18 -0.00058 0.00339 -0.00225
F19 0.00237 0.00239 0.00453
F20 0.00172 -0.00656 -0.00276
F21 -0.00180 0.00173 0.00163
F22 -0.00005 -0.00214 0.00162
F23 -0.00578 -0.00339 -0.00183
F24 0.00133 0.00103 0.00070
F25 0.00095 -0.00270 0.00119
F26 -0.01237 -0.01820 0.00564
F27 0.00000 -0.00062 -0.00001
F28 -0.00074 -0.00351 -0.00259
F29 -0.00273 0.00332 0.00031
F30 -0.00201 -0.01020 -0.00199
F31 0.00155 0.00442 -0.00099
F32 -0.00003 0.00009 -0.00281

F16 moved by 0.00260 0.00472 0.01400
K1 -0.00031 0.00001 0.00208
K2 -0.00333 0.00224 0.00440
K3 0.00132 -0.00063 -0.00200
K4 -0.00082 0.00178 0.00167
K5 -0.00162 -0.00378 0.00756
K6 -0.00462 -0.00682 -0.00518
Rb1 0.00719 0.00227 -0.00616
Rb2 0.00013 -0.00052 -0.00061
Rb3 0.00133 -0.00152 0.00373
Rb4 0.00281 0.00017 -0.00749
Rb5 -0.00193 -0.00017 -0.00267
Rb6 -0.00081 -0.00296 0.00154
Tl1 -0.00175 -0.00265 -0.00744
Tl2 0.00298 -0.00253 -0.00142
Tl3 0.00991 0.04841 0.03117
Tl4 -0.00155 0.00952 0.00342
Tl5 -0.00002 -0.00429 -0.00011
Tl6 -0.00352 0.00748 0.00189
Hg1 0.00459 0.00478 -0.00361
Hg2 0.00550 0.00402 0.03423
Hg3 0.00276 -0.00251 0.00561
Hg4 -0.00245 0.00048 -0.00012
Hg5 0.00048 -0.00323 0.00095
Hg6 -0.00104 0.00061 0.00048
Hg7 0.00037 0.00159 0.00062
Au1 0.00014 0.00033 -0.00184
Au2 -0.00014 -0.00063 0.00120
Au3 -0.00097 -0.00119 -0.00313
Au4 0.00005 0.00013 0.00049
Au5 0.00115 0.00072 -0.00059
Au6 0.00056 0.00121 0.00044
Au7 0.00276 -0.00045 0.00257
F1 0.00075 0.00551 -0.00031
F2 -0.00036 0.00163 -0.00177
F3 -0.00418 0.00686 0.00452
F4 0.01916 -0.00530 0.00581
F5 -0.00047 0.00008 -0.00052
F6 0.00041 0.00135 -0.00245
F7 -0.00313 -0.00174 0.00862
F8 -0.00007 -0.00202 -0.00022
F9 0.00099 -0.00462 -0.00360
F10 0.00007 0.00072 -0.00031
F11 -0.00419 -0.00353 0.00268
F12 0.00163 0.00083 0.00220
F13 0.00337 0.00055 -0.00076
F14 0.00120 -0.00287 0.00198
F15 -0.01928 -0.01175 0.02970
F16 -0.03090 -0.04923 -0.09861
F17 -0.00098 0.00065 -0.00027
F18 -0.00146 0.00342 0.00123
F19 0.00720 -0.00773 -0.00401
F20 -0.00057 0.00386 0.00053
F21 -0.00192 0.00201 0.00290
F22 -0.00067 -0.00015 0.00312
F23 0.00518 0.00542 0.00019
F24 0.00253 0.00181 -0.00084
F25 0.00320 -0.00434 0.00277
F26 0.00689 0.00976 -0.01492
F27 0.00043 -0.00217 0.00143
F28 -0.00032 -0.00092 -0.00267
F29 -0.00383 0.00231 -0.00043
F30 -0.00227 -0.00850 0.00109
F31 0.00200 0.00667 0.00235
F32 0.00041 -0.00040 -0.00108

F16 moved by -0.00260 -0.00472 -0.01400
K1 -0.00001 0.00117 -0.00225
K2 0.00282 -0.00281 -0.00794
K3 0.00106 -0.00100 0.00127
K4 0.00172 0.00005 -0.00319
K5 -0.00003 -0.00059 -0.00455
K6 -0.00433 -0.00632 -0.00020
Rb1 0.00587 -0.00125 0.00158
Rb2 0.00032 0.00331 -0.00051
Rb3 -0.00128 0.00062 -0.00321
Rb4 0.00202 0.00316 0.00179
Rb5 -0.00162 -0.00064 0.00056
Rb6 0.00121 0.00190 -0.00152
Tl1 -0.00109 -0.00349 -0.00113
Tl2 0.00330 -0.00292 0.00238
Tl3 -0.00749 -0.02391 -0.06149
Tl4 -0.00120 0.00812 0.00752
Tl5 -0.00011 0.00348 -0.00370
Tl6 -0.00310 0.00782 0.01589
Hg1 -0.00257 -0.00318 -0.00012
Hg2 -0.00327 -0.00532 -0.03394
Hg3 0.00292 -0.00177 0.01151
Hg4 -0.00124 0.00195 0.00217
Hg5 0.00028 -0.00067 -0.00236
Hg6 -0.00070 0.00036 -0.00090
Hg7 0.00060 0.00086 0.00387
Au1 -0.00091 -0.00028 0.00058
Au2 -0.00030 -0.00058 0.00099
Au3 -0.00080 -0.00007 -0.00214
Au4 0.00007 0.00057 0.00020
Au5 0.00118 0.00061 -0.00025
Au6 0.00125 0.00078 0.00029
Au7 -0.00100 0.00153 -0.00202
F1 0.00143 0.00591 -0.00700
F2 0.00021 -0.00171 0.00336
F3 0.00361 -0.01020 0.00373
F4 -0.01190 -0.00082 -0.00216
F5 0.00087 0.00031 0.00073
F6 0.00003 -0.00190 0.00394
F7 -0.00473 -0.00094 -0.00496
F8 0.00111 0.00125 0.00240
F9 0.00157 -0.00457 -0.00967
F10 0.00017 -0.00179 0.00139
F11 -0.00344 -0.00355 -0.00016
F12 0.00123 0.00109 -0.00077
F13 0.00306 0.00165 -0.00663
F14 0.00047 -0.00484 -0.00449
F15 0.00731 -0.00199 -0.00661
F16 0.02907 0.05066 0.09861
F17 -0.00118 0.00052 0.00147
F18 -0.00001 0.00344 -0.00418
F19 -0.00707 0.00861 0.00599
F20 0.00254 -0.00366 0.00218
F21 -0.00143 0.00229 0.00059
F22 -0.00004 -0.00189 0.00093
F23 -0.00628 -0.00575 0.00362
F24 0.00315 0.00284 -0.00059
F25 -0.00033 -0.00185 -0.00012
F26 -0.00664 -0.00989 0.01395
F27 -0.00039 0.00058 -0.00114
F28 -0.00076 -0.00272 -0.00195
F29 -0.00403 0.00535 -0.00208
F30 -0.00218 -0.01181 -0.00421
F31 0.00131 0.00347 -0.00146
F32 -0.00030 0.00046 -0.00383

F17 moved by 0.01500 -0.00001 -0.00002
K1 0.00018 0.00099 0.00042
K2 -0.00028 -0.00048 -0.00161
K3 0.00110 -0.00067 0.00004
K4 0.00509 0.00441 -0.00491
K5 -0.00090 -0.00217 0.00155
K6 -0.00445 -0.00672 -0.00251
Rb1 0.00653 0.00063 -0.00208
Rb2 0.00016 0.00130 -0.00058
Rb3 0.00372 -0.00078 0.00402
Rb4 0.00241 0.00154 -0.00261
Rb5 -0.00183 -0.00068 -0.00110
Rb6 0.00038 -0.00073 0.00066
Tl1 -0.00130 -0.00258 -0.00434
Tl2 0.00317 -0.00268 0.00092
Tl3 0.00144 0.01460 -0.01255
Tl4 0.00321 0.00860 0.00184
Tl5 -0.00107 -0.00087 -0.00235
Tl6 -0.00291 0.00778 0.00957
Hg1 0.00108 0.00376 -0.00131
Hg2 0.00076 -0.00096 -0.00202
Hg3 0.00381 -0.00218 0.00936
Hg4 -0.00161 0.00036 0.00110
Hg5 0.00024 -0.00050 -0.00003
Hg6 0.04584 0.01505 -0.02178
Hg7 0.00037 0.00078 0.00235
Au1 0.00010 -0.00036 -0.00043
Au2 -0.00632 -0.00098 0.00559
Au3 -0.00029 -0.00235 -0.00203
Au4 0.00026 0.00082 -0.00086
Au5 -0.00113 0.00203 -0.00272
Au6 0.00063 0.00120 -0.00005
Au7 0.00072 0.00030 0.00004
F1 0.00117 0.00586 -0.00405
F2 0.00023 -0.00328 -0.00505
F3 -0.00038 -0.00192 0.00454
F4 0.00383 -0.00306 0.00168
F5 0.00062 0.00114 0.00095
F6 0.00009 -0.00004 0.00098
F7 -0.00398 -0.00132 0.00132
F8 0.00885 -0.00716 0.00245
F9 -0.00058 -0.00390 -0.00361
F10 0.00231 0.00032 0.00180
F11 -0.00319 -0.00357 0.00102
F12 0.00149 0.00095 0.00067
F13 0.00315 0.00140 -0.00362
F14 0.00142 -0.00472 -0.00226
F15 -0.00618 -0.00702 0.01163
F16 -0.00043 -0.00139 -0.00069
F17 -0.06502 -0.01002 0.02526
F18 -0.00077 0.00394 -0.00157
F19 -0.00118 0.00122 0.00081
F20 0.00205 -0.00027 0.00106
F21 -0.00163 0.00217 0.00165
F22 -0.00040 -0.00089 0.00191
F23 -0.00096 -0.00028 0.00227
F24 0.00279 0.00231 -0.00086
F25 0.00123 -0.00194 0.00295
F26 0.00133 -0.00015 -0.00150
F27 0.00004 -0.00336 -0.00301
F28 -0.00050 -0.00192 -0.00273
F29 -0.00392 0.00377 -0.00139
F30 -0.00242 -0.01049 -0.00181
F31 0.00172 0.00502 0.00021
F32 0.00008 0.00013 -0.00257

F17 moved by -0.01500 0.00001 0.00002
K1 -0.00049 0.00016 -0.00060
K2 -0.00023 -0.00008 -0.00191
K3 0.00128 -0.00096 -0.00075
K4 -0.00377 -0.00223 0.00306
K5 -0.00079 -0.00223 0.00145
K6 -0.00451 -0.00643 -0.00286
Rb1 0.00654 0.00041 -0.00251
Rb2 0.00029 0.00147 -0.00053
Rb3 -0.00378 -0.00006 -0.00375
Rb4 0.00242 0.00178 -0.00310
Rb5 -0.00172 -0.00013 -0.00100
Rb6 0.00003 -0.00032 -0.00063
Tl1 -0.00154 -0.00355 -0.00422
Tl2 0.00311 -0.00279 0.00007
Tl3 0.00213 0.01443 -0.01340
Tl4 -0.00590 0.00909 0.00930
Tl5 0.00090 0.00003 -0.00152
Tl6 -0.00371 0.00752 0.00821
Hg1 0.00085 -0.00219 -0.00248
Hg2 -0.00006 -0.00019 -0.00067
Hg3 0.00185 -0.00210 0.00776
Hg4 -0.00204 0.00209 0.00094
Hg5 0.00076 -0.00364 -0.00143
Hg6 -0.05120 -0.01553 0.02359
Hg7 0.00061 0.00168 0.00215
Au1 -0.00089 0.00041 -0.00084
Au2 0.00598 -0.00027 -0.00335
Au3 -0.00151 0.00110 -0.00324
Au4 -0.00013 -0.00014 0.00155
Au5 0.00346 -0.00068 0.00188
Au6 0.00118 0.00080 0.00078
Au7 0.00102 0.00075 0.00041
F1 0.00101 0.00556 -0.00327
F2 -0.00046 0.00321 0.00659
F3 -0.00025 -0.00130 0.00373
F4 0.00381 -0.00318 0.00199
F5 -0.00023 -0.00073 -0.00068
F6 0.00036 -0.00049 0.00054
F7 -0.00387 -0.00136 0.00233
F8 -0.00801 0.00661 -0.00030
F9 0.00315 -0.00528 -0.00966
F10 -0.00210 -0.00146 -0.00075
F11 -0.00443 -0.00352 0.00148
F12 0.00137 0.00096 0.00074
F13 0.00328 0.00080 -0.00377
F14 0.00025 -0.00299 -0.00025
F15 -0.00619 -0.00691 0.01185
F16 -0.00061 -0.00148 -0.00084
F17 0.06614 0.01225 -0.02583
F18 -0.00069 0.00292 -0.00138
F19 0.00123 -0.00027 0.00133
F20 -0.00003 0.00050 0.00171
F21 -0.00172 0.00213 0.00183
F22 -0.00030 -0.00113 0.00213
F23 -0.00027 -0.00012 0.00166
F24 0.00292 0.00235 -0.00060
F25 0.00157 -0.00427 -0.00035
F26 -0.00109 -0.00009 0.00026
F27 0.00002 0.00185 0.00331
F28 -0.00058 -0.00171 -0.00189
F29 -0.00395 0.00390 -0.00116
F30 -0.00204 -0.00983 -0.00132
F31 0.00152 0.00501 0.00058
F32 0.00002 -0.00008 -0.00234

F17 moved by 0.00117 0.01495 -0.00002
K1 -0.00033 0.00049 -0.00043
K2 -0.00037 -0.00113 -0.00158
K3 0.00125 -0.00085 -0.00078
K4 0.00306 0.00441 -0.00303
K5 -0.00081 -0.00241 0.00152
K6 -0.00448 -0.00667 -0.00238
Rb1 0.00652 0.00051 -0.00200
Rb2 0.00025 0.00165 -0.00035
Rb3 0.00083 0.00111 0.00176
Rb4 0.00242 0.00156 -0.00242
Rb5 -0.00174 -0.00069 -0.00107
Rb6 0.00016 -0.00012 0.00073
Tl1 -0.00139 -0.00274 -0.00433
Tl2 0.00311 -0.00261 0.00064
Tl3 0.00170 0.01386 -0.01145
Tl4 -0.00439 0.00948 -0.00534
Tl5 0.00068 -0.00096 -0.00300
Tl6 -0.00334 0.00783 0.00998
Hg1 0.00312 -0.00327 -0.00298
Hg2 0.00107 -0.00290 -0.00158
Hg3 0.00349 -0.00235 0.00941
Hg4 -0.00247 -0.00193 0.00005
Hg5 -0.00486 0.00934 -0.00158
Hg6 0.02628 0.01561 -0.01361
Hg7 0.00033 0.00044 0.00237
Au1 -0.00036 0.00022 -0.00055
Au2 -0.00504 -0.00048 0.00225
Au3 0.00012 -0.00070 -0.00283
Au4 -0.00012 -0.00033 0.00128
Au5 -0.00052 0.00334 -0.00400
Au6 0.00095 0.00443 0.00040
Au7 0.00120 0.00032 -0.00013
F1 0.00122 0.00583 -0.00395
F2 -0.00064 -0.00243 0.00422
F3 -0.00028 -0.00156 0.00355
F4 0.00371 -0.00288 0.00151
F5 0.00029 0.00193 0.00097
F6 0.00017 -0.00081 0.00104
F7 -0.00396 -0.00129 0.00126
F8 -0.00188 -0.00128 0.00349
F9 0.00059 -0.00436 -0.00538
F10 -0.00055 -0.00171 0.00139
F11 -0.00381 -0.00257 0.00174
F12 0.00138 0.00093 0.00076
F13 0.00318 0.00101 -0.00411
F14 0.00104 -0.00433 -0.00197
F15 -0.00609 -0.00679 0.01141
F16 -0.00053 -0.00100 -0.00084
F17 -0.01747 -0.03390 0.01442
F18 -0.00082 0.00358 -0.00169
F19 -0.00102 0.00275 0.00036
F20 0.00066 0.00067 0.00209
F21 -0.00162 0.00214 0.00165
F22 -0.00033 -0.00102 0.00187
F23 -0.00063 0.00051 0.00212
F24 0.00287 0.00229 -0.00075
F25 0.00422 0.00255 0.00633
F26 0.00067 0.00040 -0.00224
F27 -0.00145 0.00021 0.00417
F28 -0.00059 -0.00203 -0.00235
F29 -0.00390 0.00383 -0.00135
F30 -0.00224 -0.01064 -0.00176
F31 0.00157 0.00485 -0.00010
F32 -0.00010 0.00064 -0.00282

F17 moved by -0.00117 -0.01495 0.00002
K1 0.00001 0.00065 0.00025
K2 -0.00014 0.00057 -0.00194
K3 0.00113 -0.00079 0.00006
K4 -0.00189 -0.00242 0.00131
K5 -0.00087 -0.00200 0.00148
K6 -0.00448 -0.00648 -0.00299
Rb1 0.00655 0.00053 -0.00259
Rb2 0.00020 0.00113 -0.00077
Rb3 -0.00077 -0.00196 -0.00123
Rb4 0.00242 0.00175 -0.00329
Rb5 -0.00181 -0.00012 -0.00104
Rb6 0.00025 -0.00094 -0.00070
Tl1 -0.00146 -0.00339 -0.00422
Tl2 0.00318 -0.00285 0.00035
Tl3 0.00187 0.01517 -0.01449
Tl4 0.00159 0.00824 0.01624
Tl5 -0.00084 0.00012 -0.00087
Tl6 -0.00327 0.00746 0.00780
Hg1 -0.00110 0.00482 -0.00080
Hg2 -0.00036 0.00172 -0.00111
Hg3 0.00219 -0.00193 0.00772
Hg4 -0.00121 0.00432 0.00199
Hg5 0.00615 -0.01379 -0.00001
Hg6 -0.02850 -0.01448 0.01344
Hg7 0.00064 0.00200 0.00213
Au1 -0.00041 -0.00017 -0.00071
Au2 0.00455 -0.00071 -0.00004
Au3 -0.00189 -0.00058 -0.00242
Au4 0.00025 0.00101 -0.00058
Au5 0.00284 -0.00201 0.00320
Au6 0.00082 -0.00255 0.00034
Au7 0.00053 0.00072 0.00058
F1 0.00097 0.00558 -0.00336
F2 0.00046 0.00240 -0.00261
F3 -0.00034 -0.00166 0.00472
F4 0.00393 -0.00336 0.00216
F5 0.00011 -0.00152 -0.00071
F6 0.00027 0.00028 0.00048
F7 -0.00390 -0.00140 0.00239
F8 0.00292 0.00047 -0.00129
F9 0.00200 -0.00483 -0.00794
F10 0.00080 0.00065 -0.00030
F11 -0.00381 -0.00452 0.00077
F12 0.00148 0.00098 0.00065
F13 0.00325 0.00119 -0.00328
F14 0.00063 -0.00339 -0.00055
F15 -0.00628 -0.00715 0.01207
F16 -0.00051 -0.00186 -0.00070
F17 0.01501 0.03517 -0.01333
F18 -0.00064 0.00329 -0.00127
F19 0.00108 -0.00176 0.00177
F20 0.00136 -0.00044 0.00069
F21 -0.00172 0.00215 0.00182
F22 -0.00037 -0.00100 0.00217
F23 -0.00059 -0.00090 0.00181
F24 0.00284 0.00237 -0.00071
F25 -0.00130 -0.00848 -0.00360
F26 -0.00043 -0.00064 0.00100
F27 0.00143 -0.00178 -0.00383
F28 -0.00049 -0.00160 -0.00227
F29 -0.00397 0.00384 -0.00120
F30 -0.00222 -0.00969 -0.00137
F31 0.00168 0.00517 0.00088
F32 0.00020 -0.00059 -0.00210

F17 moved by 0.00260 0.00472 0.01400
K1 -0.00018 -0.00052 -0.00045
K2 -0.00025 0.00014 -0.00146
K3 0.00118 -0.00112 -0.00109
K4 0.00067 0.00187 0.00158
K5 -0.00085 -0.00227 0.00127
K6 -0.00451 -0.00653 -0.00326
Rb1 0.00654 0.00061 -0.00289
Rb2 0.00015 0.00093 -0.00148
Rb3 0.00209 0.00012 0.00638
Rb4 0.00244 0.00184 -0.00363
Rb5 -0.00185 -0.00083 -0.00164
Rb6 0.00051 -0.00006 -0.00119
Tl1 -0.00137 -0.00302 -0.00557
Tl2 0.00306 -0.00338 -0.00124
Tl3 0.00166 0.01646 -0.01482
Tl4 0.00313 0.00862 0.00424
Tl5 0.00013 -0.00285 -0.00043
Tl6 -0.00356 0.00794 0.00756
Hg1 0.00200 0.00009 0.00015
Hg2 -0.00044 0.00066 0.00025
Hg3 0.00257 -0.00164 0.00763
Hg4 -0.00265 0.00054 0.00197
Hg5 0.00239 -0.00605 0.00239
Hg6 -0.01592 -0.00241 0.01415
Hg7 0.00019 0.00087 0.00225
Au1 -0.00066 0.00034 -0.00124
Au2 0.00222 0.00072 0.00227
Au3 -0.00045 -0.00105 -0.00249
Au4 -0.00022 -0.00022 0.00097
Au5 0.00234 -0.00087 0.00315
Au6 0.00169 0.00213 0.00001
Au7 0.00112 0.00065 0.00044
F1 0.00096 0.00557 -0.00308
F2 -0.00553 0.00581 0.00736
F3 -0.00015 -0.00250 0.00573
F4 0.00392 -0.00358 0.00220
F5 0.00033 -0.00054 -0.00103
F6 0.00072 0.00161 0.00007
F7 -0.00383 -0.00154 0.00258
F8 0.00086 -0.00072 -0.00223
F9 -0.00102 -0.00395 -0.00254
F10 0.00075 0.00095 -0.00139
F11 -0.00324 -0.00252 0.00085
F12 0.00160 0.00112 0.00148
F13 0.00332 0.00078 -0.00361
F14 0.00053 -0.00384 -0.00065
F15 -0.00636 -0.00739 0.01224
F16 -0.00075 -0.00199 -0.00136
F17 0.00779 -0.00097 -0.03809
F18 -0.00062 0.00312 -0.00125
F19 0.00046 -0.00193 0.00057
F20 0.00048 0.00032 0.00093
F21 -0.00184 0.00232 0.00232
F22 -0.00035 -0.00091 0.00256
F23 -0.00033 -0.00022 0.00144
F24 0.00284 0.00253 -0.00022
F25 0.00256 -0.00112 0.00193
F26 0.00087 -0.00177 0.00046
F27 -0.00210 0.00168 0.00333
F28 -0.00043 -0.00127 -0.00128
F29 -0.00410 0.00401 -0.00082
F30 -0.00208 -0.01028 -0.00107
F31 0.00168 0.00508 0.00122
F32 -0.00012 0.00044 -0.00240

F17 moved by -0.00260 -0.00472 -0.01400
K1 -0.00014 0.00169 0.00027
K2 -0.00026 -0.00069 -0.00207
K3 0.00119 -0.00051 0.00037
K4 0.00024 -0.00005 -0.00314
K5 -0.00084 -0.00213 0.00173
K6 -0.00444 -0.00662 -0.00210
Rb1 0.00652 0.00043 -0.00169
Rb2 0.00030 0.00185 0.00038
Rb3 -0.00236 -0.00093 -0.00642
Rb4 0.00239 0.00147 -0.00207
Rb5 -0.00170 0.00001 -0.00047
Rb6 -0.00011 -0.00101 0.00122
Tl1 -0.00147 -0.00310 -0.00298
Tl2 0.00323 -0.00208 0.00225
Tl3 0.00192 0.01254 -0.01111
Tl4 -0.00563 0.00925 0.00712
Tl5 -0.00028 0.00204 -0.00347
Tl6 -0.00306 0.00737 0.01023
Hg1 -0.00002 0.00150 -0.00390
Hg2 0.00114 -0.00182 -0.00296
Hg3 0.00312 -0.00263 0.00950
Hg4 -0.00102 0.00189 0.00009
Hg5 -0.00158 0.00210 -0.00388
Hg6 0.01416 0.00335 -0.01472
Hg7 0.00077 0.00157 0.00226
Au1 -0.00011 -0.00030 -0.00002
Au2 -0.00270 -0.00195 -0.00003
Au3 -0.00130 -0.00024 -0.00276
Au4 0.00035 0.00090 -0.00027
Au5 -0.00004 0.00217 -0.00397
Au6 0.00010 -0.00013 0.00071
Au7 0.00063 0.00041 0.00001
F1 0.00122 0.00585 -0.00424
F2 0.00555 -0.00599 -0.00599
F3 -0.00047 -0.00070 0.00252
F4 0.00372 -0.00266 0.00147
F5 0.00006 0.00094 0.00129
F6 -0.00028 -0.00218 0.00146
F7 -0.00403 -0.00114 0.00106
F8 0.00023 -0.00008 0.00443
F9 0.00355 -0.00525 -0.01073
F10 -0.00052 -0.00204 0.00249
F11 -0.00437 -0.00455 0.00165
F12 0.00126 0.00079 -0.00007
F13 0.00311 0.00142 -0.00379
F14 0.00113 -0.00388 -0.00187
F15 -0.00600 -0.00654 0.01124
F16 -0.00028 -0.00086 -0.00017
F17 -0.00999 0.00198 0.03962
F18 -0.00084 0.00374 -0.00171
F19 -0.00038 0.00291 0.00159
F20 0.00153 -0.00009 0.00186
F21 -0.00150 0.00198 0.00114
F22 -0.00035 -0.00112 0.00147
F23 -0.00090 -0.00019 0.00250
F24 0.00286 0.00213 -0.00125
F25 0.00031 -0.00502 0.00071
F26 -0.00066 0.00156 -0.00169
F27 0.00204 -0.00316 -0.00294
F28 -0.00065 -0.00236 -0.00335
F29 -0.00377 0.00366 -0.00173
F30 -0.00238 -0.01006 -0.00207
F31 0.00156 0.00495 -0.00045
F32 0.00022 -0.00037 -0.00252

F18 moved by 0.01500 -0.00001 -0.00002
K1 -0.00015 0.00052 0.00006
K2 -0.00030 -0.00031 -0.00163
K3 0.00147 0.00013 -0.00069
K4 0.00042 0.00103 -0.00082
K5 -0.00084 -0.00226 0.00175
K6 0.00298 -0.00733 0.00255
Rb1 0.00666 0.00040 -0.00233
Rb2 -0.00003 0.00140 -0.00025
Rb3 0.00005 -0.00030 0.00033
Rb4 0.00332 0.00242 -0.00212
Rb5 0.00466 0.00656 -0.00415
Rb6 0.00034 -0.00046 0.00015
Tl1 -0.00177 -0.00339 -0.00414
Tl2 0.00400 -0.00273 0.00074
Tl3 0.00112 0.01453 -0.01220
Tl4 -0.00167 0.00896 0.00476
Tl5 -0.00015 -0.00111 -0.00172
Tl6 -0.00537 0.00888 0.00859
Hg1 0.00131 0.00148 -0.00172
Hg2 0.00038 -0.00050 -0.00091
Hg3 0.00469 0.00151 0.00823
Hg4 -0.00115 0.00082 0.00118
Hg5 0.00033 -0.00200 -0.00079
Hg6 -0.00065 0.00112 -0.00033
Hg7 0.01661 -0.00220 -0.02421
Au1 -0.00148 -0.00038 -0.00369
Au2 -0.00025 -0.00026 0.00010
Au3 -0.00023 0.00023 -0.00399
Au4 -0.00016 0.00126 -0.00047
Au5 0.00161 0.00025 0.00029
Au6 0.00090 0.00137 0.00008
Au7 -0.00089 -0.00002 0.00368
F1 0.00113 0.01170 -0.00200
F2 -0.00010 0.00000 0.00065
F3 -0.00010 -0.00168 0.00369
F4 0.00375 -0.00307 0.00172
F5 -0.00008 0.00043 0.00038
F6 0.00022 -0.00022 0.00068
F7 -0.00327 -0.00155 0.00192
F8 0.00030 -0.00098 0.00111
F9 0.00191 -0.00331 -0.00553
F10 0.00024 -0.00053 0.00068
F11 -0.00540 -0.00476 0.00131
F12 0.00078 0.00141 0.00042
F13 0.01585 -0.00306 -0.00301
F14 0.00083 -0.00407 -0.00033
F15 -0.00591 -0.00732 0.01111
F16 -0.00073 -0.00156 -0.00146
F17 -0.00113 0.00050 0.00076
F18 -0.05196 -0.00323 0.02133
F19 0.00039 0.00000 0.00065
F20 0.00092 0.00019 0.00128
F21 -0.00098 0.00143 0.00186
F22 -0.00180 -0.00051 0.00131
F23 -0.00045 0.00024 0.00166
F24 0.00291 0.00246 -0.00097
F25 0.00157 -0.00331 0.00156
F26 0.00013 -0.00017 -0.00072
F27 0.00026 -0.00107 0.00024
F28 -0.00065 -0.00192 -0.00253
F29 -0.00392 0.00388 -0.00141
F30 -0.00211 -0.00996 -0.00135
F31 0.00244 0.00550 0.00122
F32 0.00924 -0.00506 -0.00252

F18 moved by -0.01500 0.00001 0.00002
K1 -0.00016 0.00063 -0.00024
K2 -0.00021 -0.00025 -0.00189
K3 0.00092 -0.00176 -0.00002
K4 0.00048 0.00080 -0.00073
K5 -0.00085 -0.00214 0.00125
K6 -0.01142 -0.00586 -0.00746
Rb1 0.00641 0.00065 -0.00225
Rb2 0.00047 0.00138 -0.00087
Rb3 0.00000 -0.00057 0.00017
Rb4 0.00147 0.00092 -0.00354
Rb5 -0.00851 -0.00782 0.00217
Rb6 0.00007 -0.00060 -0.00012
Tl1 -0.00107 -0.00272 -0.00442
Tl2 0.00230 -0.00274 0.00025
Tl3 0.00245 0.01448 -0.01375
Tl4 -0.00109 0.00869 0.00621
Tl5 0.00000 0.00027 -0.00217
Tl6 -0.00122 0.00637 0.00920
Hg1 0.00067 0.00010 -0.00206
Hg2 0.00033 -0.00066 -0.00180
Hg3 0.00101 -0.00587 0.00895
Hg4 -0.00252 0.00161 0.00085
Hg5 0.00043 -0.00189 -0.00065
Hg6 -0.00109 -0.00014 -0.00011
Hg7 -0.01527 0.00444 0.02758
Au1 0.00072 0.00041 0.00251
Au2 -0.00019 -0.00093 0.00206
Au3 -0.00153 -0.00147 -0.00129
Au4 0.00029 -0.00057 0.00116
Au5 0.00070 0.00108 -0.00114
Au6 0.00089 0.00062 0.00066
Au7 0.00262 0.00107 -0.00322
F1 0.00097 -0.00026 -0.00530
F2 -0.00005 -0.00010 0.00097
F3 -0.00052 -0.00154 0.00457
F4 0.00389 -0.00317 0.00195
F5 0.00047 -0.00004 -0.00012
F6 0.00023 -0.00032 0.00084
F7 -0.00459 -0.00112 0.00173
F8 0.00074 0.00021 0.00109
F9 0.00066 -0.00590 -0.00776
F10 0.00000 -0.00055 0.00042
F11 -0.00224 -0.00233 0.00120
F12 0.00209 0.00050 0.00099
F13 -0.00986 0.00544 -0.00434
F14 0.00085 -0.00365 -0.00219
F15 -0.00646 -0.00661 0.01237
F16 -0.00031 -0.00130 -0.00007
F17 -0.00104 0.00067 0.00045
F18 0.05028 0.01083 -0.02391
F19 -0.00032 0.00097 0.00150
F20 0.00110 0.00003 0.00150
F21 -0.00238 0.00285 0.00162
F22 0.00109 -0.00150 0.00270
F23 -0.00077 -0.00064 0.00227
F24 0.00280 0.00220 -0.00050
F25 0.00128 -0.00287 0.00107
F26 0.00010 -0.00006 -0.00051
F27 -0.00023 -0.00051 0.00004
F28 -0.00044 -0.00172 -0.00209
F29 -0.00395 0.00379 -0.00114
F30 -0.00235 -0.01038 -0.00178
F31 0.00081 0.00454 -0.00041
F32 -0.00899 0.00499 -0.00244

F18 moved by 0.00117 0.01495 -0.00002
K1 -0.00015 0.00048 0.00056
K2 -0.00026 -0.00028 -0.00161
K3 0.00212 -0.00393 -0.00132
K4 0.00044 0.00070 -0.00045
K5 -0.00083 -0.00247 0.00182
K6 -0.00311 -0.00282 -0.00116
Rb1 0.00649 -0.00063 -0.00308
Rb2 0.00009 0.00152 0.00041
Rb3 0.00003 -0.00051 0.00074
Rb4 0.00207 0.00479 -0.00198
Rb5 0.00558 0.00840 -0.00470
Rb6 0.00020 -0.00013 0.00047
Tl1 -0.00161 -0.00538 -0.00464
Tl2 0.00401 -0.00569 0.00385
Tl3 0.00189 0.01510 -0.01299
Tl4 -0.00024 0.00718 0.00318
Tl5 -0.00036 -0.00007 -0.00109
Tl6 -0.00547 0.00660 0.00900
Hg1 0.00171 0.00003 -0.00307
Hg2 0.00040 -0.00063 -0.00116
Hg3 -0.00169 0.01848 -0.00062
Hg4 -0.00275 0.00161 0.00054
Hg5 0.00048 -0.00214 -0.00024
Hg6 -0.00142 -0.00010 0.00019
Hg7 0.00351 0.00237 -0.00273
Au1 -0.00082 0.00123 -0.00252
Au2 -0.00015 -0.00252 0.00440
Au3 0.00026 0.00024 -0.00393
Au4 0.00025 0.00003 -0.00036
Au5 0.00214 0.00120 -0.00013
Au6 0.00122 0.00123 0.00012
Au7 0.00113 0.00043 -0.00178
F1 0.01076 0.01674 0.00341
F2 -0.00018 0.00022 0.00005
F3 -0.00027 -0.00201 0.00399
F4 0.00390 -0.00321 0.00192
F5 0.00015 0.00037 0.00016
F6 0.00028 -0.00016 0.00014
F7 -0.00318 -0.00136 0.00272
F8 0.00048 0.00094 0.00066
F9 0.00113 -0.00155 -0.00392
F10 0.00011 -0.00085 -0.00018
F11 -0.00380 -0.00167 0.00623
F12 0.00116 0.00293 -0.00029
F13 0.00169 -0.00212 -0.00297
F14 -0.00066 -0.00199 0.00008
F15 -0.00629 -0.00685 0.01197
F16 -0.00052 -0.00140 -0.00085
F17 -0.00057 0.00068 0.00015
F18 -0.01143 -0.04598 0.00517
F19 0.00000 0.00056 0.00093
F20 0.00092 -0.00002 0.00095
F21 -0.00119 0.00327 0.00034
F22 -0.00063 -0.00031 -0.00176
F23 -0.00059 -0.00021 0.00172
F24 0.00328 0.00303 -0.00140
F25 0.00118 -0.00202 0.00069
F26 0.00011 -0.00011 -0.00094
F27 -0.00049 0.00030 0.00095
F28 -0.00078 -0.00195 -0.00339
F29 -0.00427 0.00471 -0.00164
F30 -0.00188 -0.00864 -0.00120
F31 0.00132 0.00416 -0.00012
F32 -0.00492 0.00017 0.00072

F18 moved by -0.00117 -0.01495 0.00002
K1 -0.00017 0.00067 -0.00075
K2 -0.00025 -0.00027 -0.00192
K3 0.00024 0.00231 0.00062
K4 0.00047 0.00113 -0.00109
K5 -0.00086 -0.00192 0.00117
K6 -0.00586 -0.01034 -0.00423
Rb1 0.00658 0.00167 -0.00152
Rb2 0.00036 0.00125 -0.00153
Rb3 0.00001 -0.00037 -0.00023
Rb4 0.00272 -0.00143 -0.00366
Rb5 -0.00975 -0.00980 0.00278
Rb6 0.00021 -0.00093 -0.00044
Tl1 -0.00122 -0.00074 -0.00393
Tl2 0.00228 0.00019 -0.00289
Tl3 0.00168 0.01393 -0.01296
Tl4 -0.00250 0.01047 0.00780
Tl5 0.00021 -0.00075 -0.00279
Tl6 -0.00118 0.00873 0.00881
Hg1 0.00026 0.00152 -0.00069
Hg2 0.00031 -0.00053 -0.00154
Hg3 0.00702 -0.02066 0.01686
Hg4 -0.00092 0.00081 0.00152
Hg5 0.00029 -0.00176 -0.00119
Hg6 -0.00033 0.00107 -0.00061
Hg7 -0.00264 0.00004 0.00740
Au1 0.00003 -0.00120 0.00122
Au2 -0.00030 0.00129 -0.00215
Au3 -0.00198 -0.00150 -0.00138
Au4 -0.00012 0.00063 0.00104
Au5 0.00019 0.00017 -0.00071
Au6 0.00059 0.00077 0.00060
Au7 0.00062 0.00064 0.00216
F1 -0.00822 -0.00502 -0.01039
F2 0.00003 -0.00032 0.00157
F3 -0.00036 -0.00120 0.00426
F4 0.00375 -0.00304 0.00176
F5 0.00024 0.00004 0.00010
F6 0.00016 -0.00039 0.00138
F7 -0.00465 -0.00134 0.00094
F8 0.00057 -0.00168 0.00153
F9 0.00143 -0.00766 -0.00937
F10 0.00013 -0.00023 0.00127
F11 -0.00379 -0.00542 -0.00379
F12 0.00171 -0.00103 0.00172
F13 0.00481 0.00426 -0.00440
F14 0.00229 -0.00568 -0.00258
F15 -0.00608 -0.00709 0.01151
F16 -0.00052 -0.00146 -0.00067
F17 -0.00159 0.00049 0.00105
F18 0.01069 0.05094 -0.00789
F19 0.00006 0.00043 0.00122
F20 0.00110 0.00024 0.00183
F21 -0.00218 0.00105 0.00315
F22 -0.00008 -0.00167 0.00580
F23 -0.00064 -0.00020 0.00221
F24 0.00243 0.00163 -0.00006
F25 0.00165 -0.00413 0.00192
F26 0.00012 -0.00012 -0.00030
F27 0.00051 -0.00187 -0.00068
F28 -0.00030 -0.00168 -0.00123
F29 -0.00360 0.00296 -0.00090
F30 -0.00258 -0.01170 -0.00193
F31 0.00192 0.00586 0.00088
F32 0.00501 -0.00003 -0.00567

F18 moved by 0.00260 0.00472 0.01400
K1 -0.00010 0.00082 -0.00119
K2 -0.00014 -0.00049 -0.00280
K3 0.00106 -0.00099 0.00120
K4 0.00051 0.00076 -0.00138
K5 -0.00086 -0.00221 0.00055
K6 -0.00117 -0.00602 0.00243
Rb1 0.00627 -0.00042 -0.00257
Rb2 0.00032 0.00220 -0.00169
Rb3 -0.00008 -0.00035 -0.00075
Rb4 0.00391 -0.00003 -0.00227
Rb5 0.00248 0.00473 -0.00004
Rb6 0.00016 -0.00069 -0.00161
Tl1 -0.00122 -0.00295 -0.00332
Tl2 0.00224 0.00140 -0.00068
Tl3 0.00235 0.01248 -0.01711
Tl4 -0.00154 0.00861 0.00657
Tl5 -0.00008 0.00049 -0.00361
Tl6 -0.00534 0.00500 0.01496
Hg1 0.00113 -0.00015 -0.00233
Hg2 0.00039 -0.00105 -0.00320
Hg3 0.00472 -0.01432 0.01810
Hg4 -0.00255 0.00103 0.00088
Hg5 0.00079 -0.00193 -0.00133
Hg6 -0.00087 0.00035 -0.00025
Hg7 -0.02024 0.00750 0.04566
Au1 0.00125 0.00005 0.00259
Au2 -0.00040 -0.00058 0.00158
Au3 -0.00070 -0.00051 -0.00192
Au4 0.00020 -0.00166 0.00369
Au5 0.00101 0.00064 0.00001
Au6 0.00094 0.00087 -0.00012
Au7 0.00170 0.00103 -0.00463
F1 0.00899 0.02011 -0.00443
F2 0.00008 -0.00072 0.00238
F3 -0.00042 -0.00160 0.00578
F4 0.00385 -0.00269 0.00268
F5 0.00003 0.00069 0.00098
F6 0.00013 -0.00084 0.00217
F7 -0.00411 0.00020 -0.00019
F8 0.00071 0.00038 0.00140
F9 0.00132 -0.00502 -0.00840
F10 0.00005 -0.00076 0.00084
F11 -0.00313 -0.00113 0.00303
F12 0.00104 0.00009 -0.00037
F13 0.00158 0.00228 -0.00928
F14 -0.00012 -0.00304 -0.00354
F15 -0.00669 -0.00571 0.01320
F16 0.00010 -0.00077 0.00147
F17 -0.00102 0.00041 0.00080
F18 0.00806 -0.00848 -0.06073
F19 -0.00062 0.00149 0.00238
F20 0.00151 0.00014 0.00228
F21 -0.00101 0.00052 0.00136
F22 -0.00025 -0.00580 0.00583
F23 -0.00107 -0.00053 0.00316
F24 0.00242 0.00169 0.00000
F25 0.00145 -0.00286 0.00114
F26 0.00001 -0.00010 0.00077
F27 -0.00011 -0.00061 -0.00025
F28 -0.00028 -0.00207 -0.00098
F29 -0.00360 0.00354 -0.00100
F30 -0.00203 -0.01104 -0.00299
F31 0.00193 0.00611 0.00294
F32 -0.00493 0.00252 -0.00782

F18 moved by -0.00260 -0.00472 -0.01400
K1 -0.00022 0.00033 0.00100
K2 -0.00037 -0.00007 -0.00073
K3 0.00132 -0.00066 -0.00192
K4 0.00040 0.00107 -0.00018
K5 -0.00083 -0.00219 0.00244
K6 -0.00735 -0.00717 -0.00746
Rb1 0.00679 0.00145 -0.00201
Rb2 0.00013 0.00058 0.00057
Rb3 0.00013 -0.00053 0.00124
Rb4 0.00081 0.00345 -0.00318
Rb5 -0.00602 -0.00553 -0.00202
Rb6 0.00024 -0.00037 0.00163
Tl1 -0.00162 -0.00318 -0.00522
Tl2 0.00405 -0.00684 0.00169
Tl3 0.00124 0.01653 -0.00887
Tl4 -0.00121 0.00903 0.00438
Tl5 -0.00007 -0.00134 -0.00029
Tl6 -0.00129 0.01031 0.00288
Hg1 0.00084 0.00173 -0.00144
Hg2 0.00031 -0.00011 0.00048
Hg3 0.00102 0.01004 -0.00079
Hg4 -0.00111 0.00140 0.00114
Hg5 -0.00003 -0.00196 -0.00012
Hg6 -0.00086 0.00062 -0.00019
Hg7 0.02298 -0.00542 -0.04342
Au1 -0.00210 0.00001 -0.00390
Au2 -0.00004 -0.00063 0.00058
Au3 -0.00107 -0.00075 -0.00335
Au4 -0.00009 0.00242 -0.00308
Au5 0.00131 0.00069 -0.00085
Au6 0.00086 0.00112 0.00085
Au7 0.00006 0.00002 0.00514
F1 -0.00665 -0.00842 -0.00290
F2 -0.00023 0.00062 -0.00076
F3 -0.00021 -0.00163 0.00250
F4 0.00380 -0.00355 0.00100
F5 0.00037 -0.00029 -0.00072
F6 0.00032 0.00029 -0.00064
F7 -0.00376 -0.00286 0.00382
F8 0.00033 -0.00116 0.00081
F9 0.00124 -0.00416 -0.00488
F10 0.00019 -0.00032 0.00027
F11 -0.00451 -0.00602 -0.00056
F12 0.00182 0.00182 0.00176
F13 0.00494 -0.00011 0.00188
F14 0.00178 -0.00467 0.00102
F15 -0.00568 -0.00820 0.01029
F16 -0.00114 -0.00208 -0.00300
F17 -0.00115 0.00076 0.00041
F18 -0.01184 0.01543 0.05923
F19 0.00068 -0.00051 -0.00023
F20 0.00051 0.00009 0.00050
F21 -0.00233 0.00377 0.00210
F22 -0.00046 0.00371 -0.00176
F23 -0.00015 0.00014 0.00077
F24 0.00328 0.00297 -0.00146
F25 0.00139 -0.00332 0.00150
F26 0.00022 -0.00014 -0.00200
F27 0.00015 -0.00097 0.00053
F28 -0.00080 -0.00157 -0.00364
F29 -0.00427 0.00414 -0.00155
F30 -0.00243 -0.00929 -0.00014
F31 0.00130 0.00392 -0.00214
F32 0.00506 -0.00248 0.00299

F19 moved by 0.01500 -0.00001 -0.00002
K1 0.00013 0.00041 -0.00031
K2 0.00072 -0.00044 -0.00209
K3 0.00118 -0.00088 0.00001
K4 0.00807 -0.00453 0.00489
K5 -0.00082 -0.00202 0.00115
K6 -0.00448 -0.00660 -0.00193
Rb1 0.00660 0.00028 -0.00149
Rb2 0.00001 0.00174 -0.00053
Rb3 0.00323 0.00317 -0.00024
Rb4 0.00253 0.00154 -0.00219
Rb5 -0.00176 -0.00048 -0.00069
Rb6 0.00156 0.00089 0.00090
Tl1 -0.00138 -0.00291 -0.00381
Tl2 0.00331 -0.00215 0.00160
Tl3 -0.00392 0.01234 -0.01473
Tl4 -0.00122 0.00906 0.00451
Tl5 -0.00085 0.00001 -0.00323
Tl6 -0.00319 0.00757 0.01006
Hg1 0.00022 -0.00216 -0.00417
Hg2 0.02841 -0.03095 -0.03463
Hg3 0.00283 -0.00209 0.00894
Hg4 -0.00120 -0.00023 -0.00138
Hg5 0.00016 -0.00028 -0.00218
Hg6 -0.00067 0.00106 -0.00095
Hg7 0.00029 0.00075 0.00260
Au1 -0.00014 -0.00028 -0.00026
Au2 -0.00039 -0.00062 0.00108
Au3 -0.00114 0.00015 -0.00229
Au4 0.00025 0.00030 0.00022
Au5 0.00133 0.00065 -0.00047
Au6 0.00080 0.00034 0.00011
Au7 0.00056 0.00402 0.00452
F1 0.00119 0.00581 -0.00423
F2 -0.00047 -0.00261 0.00214
F3 -0.00061 -0.00094 0.00526
F4 0.00629 -0.00278 -0.00011
F5 0.00286 0.00268 0.00532
F6 0.00016 -0.00027 0.00171
F7 -0.00393 -0.00118 0.00089
F8 0.00276 -0.00035 0.00240
F9 0.00128 -0.00455 -0.00700
F10 0.00079 -0.00130 0.00066
F11 -0.00268 -0.00370 0.00033
F12 0.00135 0.00090 0.00035
F13 0.00316 0.00125 -0.00437
F14 0.00082 -0.00407 -0.00176
F15 -0.00655 -0.00678 0.01187
F16 0.00850 -0.00442 0.00618
F17 -0.00229 -0.00037 0.00160
F18 -0.00038 0.00337 -0.00223
F19 -0.05550 0.03712 0.01983
F20 0.00232 0.00081 0.00213
F21 -0.00148 0.00209 0.00134
F22 -0.00050 -0.00117 0.00153
F23 -0.00329 -0.00111 0.00356
F24 0.00264 0.00224 -0.00080
F25 0.00070 -0.00285 0.00300
F26 0.00626 -0.00038 -0.00269
F27 -0.00028 -0.00019 0.00006
F28 -0.00047 -0.00311 -0.00296
F29 -0.00373 0.00380 -0.00153
F30 -0.00223 -0.01056 -0.00207
F31 0.00238 0.00481 -0.00065
F32 -0.00010 0.00017 -0.00279

F19 moved by -0.01500 0.00001 0.00002
K1 -0.00044 0.00073 0.00012
K2 -0.00096 0.00014 -0.00149
K3 0.00120 -0.00076 -0.00072
K4 -0.00680 0.00598 -0.00601
K5 -0.00088 -0.00239 0.00185
K6 -0.00448 -0.00655 -0.00343
Rb1 0.00647 0.00076 -0.00310
Rb2 0.00044 0.00104 -0.00059
Rb3 -0.00329 -0.00425 0.00076
Rb4 0.00231 0.00178 -0.00352
Rb5 -0.00179 -0.00033 -0.00141
Rb6 -0.00110 -0.00199 -0.00092
Tl1 -0.00147 -0.00322 -0.00475
Tl2 0.00298 -0.00332 -0.00060
Tl3 0.00744 0.01669 -0.01114
Tl4 -0.00152 0.00857 0.00644
Tl5 0.00069 -0.00084 -0.00066
Tl6 -0.00342 0.00773 0.00773
Hg1 0.00174 0.00371 0.00044
Hg2 -0.02848 0.03146 0.03319
Hg3 0.00285 -0.00219 0.00819
Hg4 -0.00246 0.00265 0.00341
Hg5 0.00061 -0.00360 0.00074
Hg6 -0.00107 -0.00008 0.00052
Hg7 0.00068 0.00170 0.00191
Au1 -0.00064 0.00032 -0.00100
Au2 -0.00006 -0.00059 0.00110
Au3 -0.00063 -0.00140 -0.00298
Au4 -0.00013 0.00039 0.00047
Au5 0.00100 0.00069 -0.00037
Au6 0.00101 0.00165 0.00061
Au7 0.00120 -0.00296 -0.00409
F1 0.00099 0.00560 -0.00309
F2 0.00031 0.00252 -0.00053
F3 0.00001 -0.00229 0.00301
F4 0.00134 -0.00346 0.00375
F5 -0.00243 -0.00226 -0.00501
F6 0.00029 -0.00027 -0.00019
F7 -0.00393 -0.00150 0.00276
F8 -0.00170 -0.00040 -0.00020
F9 0.00129 -0.00464 -0.00628
F10 -0.00054 0.00022 0.00044
F11 -0.00495 -0.00339 0.00218
F12 0.00151 0.00101 0.00106
F13 0.00327 0.00095 -0.00303
F14 0.00084 -0.00364 -0.00075
F15 -0.00580 -0.00716 0.01161
F16 -0.00965 0.00167 -0.00783
F17 0.00011 0.00155 -0.00040
F18 -0.00108 0.00349 -0.00074
F19 0.05575 -0.03755 -0.01924
F20 -0.00029 -0.00058 0.00065
F21 -0.00187 0.00221 0.00213
F22 -0.00020 -0.00086 0.00250
F23 0.00207 0.00070 0.00036
F24 0.00307 0.00242 -0.00067
F25 0.00213 -0.00331 -0.00037
F26 -0.00597 0.00012 0.00141
F27 0.00031 -0.00138 0.00022
F28 -0.00061 -0.00052 -0.00166
F29 -0.00414 0.00388 -0.00102
F30 -0.00223 -0.00978 -0.00106
F31 0.00086 0.00521 0.00142
F32 0.00020 -0.00011 -0.00213

F19 moved by 0.00117 0.01495 -0.00002
K1 -0.00036 -0.00137 0.00038
K2 0.00291 0.00632 -0.00179
K3 0.00120 -0.00080 -0.00071
K4 -0.00299 0.00682 -0.00333
K5 -0.00053 -0.00305 0.00262
K6 -0.00449 -0.00646 -0.00377
Rb1 0.00655 0.00069 -0.00248
Rb2 0.00017 0.00010 -0.00139
Rb3 0.00060 0.00136 0.00155
Rb4 0.00233 0.00215 -0.00412
Rb5 -0.00180 -0.00034 -0.00159
Rb6 0.00128 0.00037 -0.00092
Tl1 -0.00152 -0.00336 -0.00472
Tl2 0.00298 -0.00450 -0.00083
Tl3 0.00051 0.02291 -0.01456
Tl4 -0.00130 0.00896 0.00665
Tl5 0.00090 -0.00500 -0.00135
Tl6 -0.00345 0.00791 0.00748
Hg1 0.00112 0.00550 -0.00159
Hg2 -0.02534 0.04260 0.03845
Hg3 0.00296 -0.00208 0.00813
Hg4 -0.00139 0.00164 0.00047
Hg5 0.00059 -0.00521 0.00216
Hg6 -0.00184 -0.00093 0.00232
Hg7 0.00049 0.00183 0.00198
Au1 -0.00058 0.00016 -0.00124
Au2 -0.00001 -0.00065 0.00115
Au3 -0.00058 -0.00153 -0.00288
Au4 -0.00038 0.00038 0.00068
Au5 0.00103 0.00070 -0.00017
Au6 0.00074 0.00126 0.00059
Au7 -0.00033 -0.00204 -0.00285
F1 0.00087 0.00543 -0.00297
F2 -0.00137 0.00489 -0.00197
F3 0.00224 -0.00238 0.00777
F4 0.00391 -0.00520 0.00128
F5 -0.00079 -0.00139 0.00069
F6 0.00047 0.00286 -0.00032
F7 -0.00379 -0.00173 0.00289
F8 -0.00106 -0.00151 -0.00218
F9 0.00134 -0.00461 -0.00641
F10 0.00092 0.00219 -0.00133
F11 -0.00438 -0.00358 0.00209
F12 0.00153 0.00117 0.00108
F13 0.00332 0.00078 -0.00290
F14 0.00092 -0.00366 -0.00061
F15 -0.00630 -0.00821 0.01164
F16 -0.00588 -0.00308 -0.00738
F17 -0.00044 0.00270 -0.00277
F18 -0.00119 0.00353 -0.00042
F19 0.03367 -0.06682 -0.02733
F20 0.00123 0.00139 0.00123
F21 -0.00184 0.00241 0.00230
F22 -0.00035 -0.00055 0.00284
F23 -0.00114 0.00678 0.00151
F24 0.00305 0.00305 -0.00090
F25 0.00183 -0.00399 0.00016
F26 -0.00088 -0.00311 0.00127
F27 0.00011 -0.00128 0.00007
F28 -0.00039 0.00023 -0.00129
F29 -0.00421 0.00443 -0.00140
F30 -0.00221 -0.00957 -0.00100
F31 0.00112 0.00468 0.00208
F32 0.00020 -0.00016 -0.00206

F19 moved by -0.00117 -0.01495 0.00002
K1 0.00004 0.00252 -0.00056
K2 -0.00307 -0.00657 -0.00179
K3 0.00118 -0.00083 0.00000
K4 0.00410 -0.00507 0.00195
K5 -0.00116 -0.00134 0.00039
K6 -0.00446 -0.00669 -0.00160
Rb1 0.00651 0.00035 -0.00211
Rb2 0.00028 0.00267 0.00029
Rb3 -0.00083 -0.00264 -0.00102
Rb4 0.00251 0.00116 -0.00159
Rb5 -0.00175 -0.00047 -0.00052
Rb6 -0.00081 -0.00155 0.00082
Tl1 -0.00133 -0.00276 -0.00384
Tl2 0.00331 -0.00095 0.00183
Tl3 0.00304 0.00607 -0.01143
Tl4 -0.00145 0.00867 0.00430
Tl5 -0.00104 0.00418 -0.00256
Tl6 -0.00316 0.00740 0.01031
Hg1 0.00084 -0.00395 -0.00221
Hg2 0.02410 -0.04209 -0.03923
Hg3 0.00272 -0.00219 0.00900
Hg4 -0.00228 0.00080 0.00159
Hg5 0.00018 0.00135 -0.00363
Hg6 0.00010 0.00191 -0.00277
Hg7 0.00048 0.00061 0.00253
Au1 -0.00020 -0.00012 -0.00002
Au2 -0.00043 -0.00056 0.00104
Au3 -0.00119 0.00028 -0.00239
Au4 0.00050 0.00031 0.00002
Au5 0.00129 0.00064 -0.00066
Au6 0.00105 0.00072 0.00013
Au7 0.00203 0.00312 0.00333
F1 0.00131 0.00598 -0.00435
F2 0.00124 -0.00503 0.00361
F3 -0.00287 -0.00081 0.00047
F4 0.00371 -0.00104 0.00240
F5 0.00117 0.00177 -0.00044
F6 -0.00003 -0.00342 0.00185
F7 -0.00406 -0.00096 0.00077
F8 0.00210 0.00076 0.00439
F9 0.00123 -0.00458 -0.00687
F10 -0.00069 -0.00330 0.00245
F11 -0.00324 -0.00350 0.00040
F12 0.00133 0.00074 0.00032
F13 0.00311 0.00142 -0.00450
F14 0.00075 -0.00406 -0.00190
F15 -0.00606 -0.00572 0.01185
F16 0.00481 0.00018 0.00578
F17 -0.00173 -0.00153 0.00400
F18 -0.00028 0.00333 -0.00254
F19 -0.03186 0.06633 0.02762
F20 0.00079 -0.00118 0.00155
F21 -0.00151 0.00189 0.00117
F22 -0.00036 -0.00147 0.00119
F23 -0.00007 -0.00705 0.00238
F24 0.00265 0.00161 -0.00057
F25 0.00101 -0.00217 0.00245
F26 0.00109 0.00292 -0.00250
F27 -0.00007 -0.00028 0.00021
F28 -0.00069 -0.00387 -0.00334
F29 -0.00366 0.00324 -0.00116
F30 -0.00226 -0.01076 -0.00213
F31 0.00213 0.00536 -0.00130
F32 -0.00010 0.00022 -0.00286

F19 moved by 0.00260 0.00472 0.01400
K1 -0.00024 -0.00010 0.00091
K2 0.00227 0.00358 0.00201
K3 0.00126 -0.00076 -0.00131
K4 0.00864 -0.00482 0.00950
K5 -0.00096 -0.00103 0.00204
K6 -0.00452 -0.00652 -0.00451
Rb1 0.00678 0.00113 -0.00399
Rb2 0.00021 -0.00017 -0.00111
Rb3 -0.00038 -0.00188 0.00411
Rb4 0.00232 0.00186 -0.00540
Rb5 -0.00187 -0.00032 -0.00211
Rb6 0.00154 -0.00177 0.00135
Tl1 -0.00157 -0.00332 -0.00575
Tl2 0.00298 -0.00418 -0.00175
Tl3 -0.00299 0.01841 -0.01731
Tl4 -0.00145 0.00943 0.00434
Tl5 0.00031 -0.00238 0.00099
Tl6 -0.00353 0.00773 0.00563
Hg1 0.00052 0.00370 -0.00110
Hg2 -0.02771 0.04274 0.04524
Hg3 0.00290 -0.00217 0.00717
Hg4 -0.00151 0.00026 0.00010
Hg5 0.00042 -0.00337 0.00156
Hg6 -0.00102 0.00042 0.00080
Hg7 0.00054 0.00169 0.00140
Au1 -0.00063 0.00014 -0.00160
Au2 -0.00010 -0.00057 0.00126
Au3 -0.00068 -0.00137 -0.00299
Au4 -0.00038 0.00046 0.00054
Au5 0.00105 0.00086 -0.00039
Au6 0.00088 0.00139 0.00066
Au7 -0.00054 -0.00118 -0.00266
F1 0.00084 0.00540 -0.00197
F2 -0.00104 0.00256 -0.00255
F3 0.00324 0.00007 0.00818
F4 0.00199 -0.00464 0.00284
F5 0.00014 0.00068 0.00019
F6 0.00052 0.00155 -0.00135
F7 -0.00364 -0.00181 0.00466
F8 0.00110 -0.00120 -0.00012
F9 0.00117 -0.00456 -0.00519
F10 0.00071 0.00085 -0.00083
F11 -0.00458 -0.00327 0.00270
F12 0.00163 0.00114 0.00166
F13 0.00339 0.00067 -0.00218
F14 0.00094 -0.00334 0.00026
F15 -0.00573 -0.00850 0.01367
F16 0.00044 -0.00572 -0.00590
F17 -0.00130 0.00048 -0.00057
F18 -0.00122 0.00335 0.00015
F19 0.02101 -0.04292 -0.05479
F20 0.00031 0.00010 -0.00009
F21 -0.00198 0.00234 0.00270
F22 -0.00037 -0.00038 0.00320
F23 0.00038 0.00120 -0.00081
F24 0.00291 0.00260 -0.00060
F25 0.00170 -0.00322 0.00197
F26 -0.00017 -0.00043 -0.00229
F27 0.00018 -0.00147 0.00058
F28 -0.00045 0.00056 -0.00136
F29 -0.00416 0.00393 -0.00083
F30 -0.00219 -0.00920 -0.00027
F31 0.00138 0.00556 0.00289
F32 0.00029 -0.00026 -0.00159

F19 moved by -0.00260 -0.00472 -0.01400
K1 -0.00008 0.00126 -0.00110
K2 -0.00274 -0.00411 -0.00557
K3 0.00112 -0.00087 0.00060
K4 -0.00746 0.00638 -0.01094
K5 -0.00073 -0.00337 0.00095
K6 -0.00444 -0.00663 -0.00084
Rb1 0.00629 -0.00009 -0.00059
Rb2 0.00024 0.00296 0.00000
Rb3 0.00042 0.00098 -0.00362
Rb4 0.00252 0.00145 -0.00029
Rb5 -0.00168 -0.00049 0.00001
Rb6 -0.00103 0.00053 -0.00154
Tl1 -0.00128 -0.00281 -0.00280
Tl2 0.00331 -0.00127 0.00275
Tl3 0.00664 0.01054 -0.00866
Tl4 -0.00130 0.00821 0.00662
Tl5 -0.00047 0.00154 -0.00487
Tl6 -0.00308 0.00757 0.01217
Hg1 0.00143 -0.00213 -0.00263
Hg2 0.02658 -0.04200 -0.04713
Hg3 0.00279 -0.00212 0.00996
Hg4 -0.00215 0.00217 0.00195
Hg5 0.00034 -0.00053 -0.00299
Hg6 -0.00072 0.00054 -0.00122
Hg7 0.00043 0.00076 0.00311
Au1 -0.00016 -0.00009 0.00035
Au2 -0.00035 -0.00064 0.00093
Au3 -0.00109 0.00011 -0.00228
Au4 0.00050 0.00023 0.00015
Au5 0.00127 0.00047 -0.00044
Au6 0.00092 0.00060 0.00007
Au7 0.00224 0.00229 0.00315
F1 0.00135 0.00602 -0.00536
F2 0.00088 -0.00265 0.00418
F3 -0.00394 -0.00334 0.00000
F4 0.00567 -0.00158 0.00084
F5 0.00028 -0.00028 0.00007
F6 -0.00008 -0.00209 0.00288
F7 -0.00422 -0.00086 -0.00102
F8 -0.00006 0.00045 0.00230
F9 0.00139 -0.00463 -0.00810
F10 -0.00047 -0.00193 0.00192
F11 -0.00304 -0.00381 -0.00020
F12 0.00123 0.00077 -0.00026
F13 0.00304 0.00153 -0.00523
F14 0.00073 -0.00438 -0.00278
F15 -0.00664 -0.00542 0.00980
F16 -0.00148 0.00288 0.00441
F17 -0.00086 0.00071 0.00176
F18 -0.00025 0.00351 -0.00312
F19 -0.01945 0.04244 0.05622
F20 0.00170 0.00012 0.00286
F21 -0.00136 0.00195 0.00076
F22 -0.00034 -0.00165 0.00083
F23 -0.00158 -0.00161 0.00471
F24 0.00279 0.00206 -0.00086
F25 0.00113 -0.00294 0.00066
F26 0.00039 0.00021 0.00111
F27 -0.00014 -0.00011 -0.00030
F28 -0.00063 -0.00422 -0.00327
F29 -0.00371 0.00374 -0.00172
F30 -0.00227 -0.01114 -0.00287
F31 0.00187 0.00447 -0.00212
F32 -0.00019 0.00032 -0.00333

F20 moved by 0.01500 -0.00001 -0.00002
K1 0.00891 -0.00335 0.00623
K2 -0.00036 -0.00357 -0.00153
K3 0.00126 -0.00078 -0.00094
K4 0.00054 0.00069 0.00002
K5 0.00295 -0.00284 -0.00088
K6 -0.00443 -0.00631 -0.00338
Rb1 0.00641 0.00010 -0.00334
Rb2 0.00046 0.00151 -0.00042
Rb3 -0.00021 -0.00107 0.00090
Rb4 0.00235 0.00177 -0.00350
Rb5 -0.00186 -0.00013 -0.00162
Rb6 0.00003 -0.00025 -0.00004
Tl1 -0.00144 -0.00352 -0.00532
Tl2 0.00290 -0.00199 -0.00318
Tl3 0.00308 0.01371 -0.01372
Tl4 -0.00146 0.00862 0.00526
Tl5 0.07603 0.02124 0.04697
Tl6 -0.00313 0.00735 0.00727
Hg1 0.00091 0.00113 -0.00120
Hg2 0.00003 0.00003 0.00089
Hg3 0.00287 -0.00225 0.00771
Hg4 -0.00251 0.00209 0.00287
Hg5 -0.00103 0.00054 0.00469
Hg6 -0.00160 -0.00003 0.00037
Hg7 0.00062 0.00141 0.00164
Au1 0.00012 0.00036 -0.00087
Au2 0.00026 -0.00042 0.00139
Au3 -0.00090 -0.00088 -0.00255
Au4 -0.00024 0.00009 0.00041
Au5 0.00135 0.00085 -0.00007
Au6 -0.00420 0.00062 -0.00705
Au7 0.00345 0.00049 0.00217
F1 0.00093 0.00565 -0.00290
F2 0.00031 -0.00118 -0.00189
F3 -0.00025 -0.00159 0.00410
F4 0.00317 -0.00209 0.00298
F5 0.00009 0.00069 -0.00279
F6 0.00781 0.00500 -0.00410
F7 -0.00392 -0.00137 0.00309
F8 0.00028 -0.00022 0.00046
F9 0.00127 -0.00462 -0.00590
F10 -0.00033 -0.00025 -0.00008
F11 -0.00400 -0.00382 0.00161
F12 0.00166 0.00102 0.00157
F13 0.00320 0.00072 -0.00299
F14 0.00115 -0.00332 -0.00053
F15 -0.00625 -0.00708 0.01206
F16 -0.00219 -0.00202 -0.00191
F17 -0.00004 0.00015 -0.00001
F18 -0.00082 0.00335 -0.00090
F19 0.00133 0.00061 0.00005
F20 -0.09756 -0.02041 -0.04704
F21 -0.00220 0.00194 0.00250
F22 -0.00006 -0.00153 0.00261
F23 0.00556 -0.00038 0.00036
F24 0.00414 0.00245 0.00115
F25 0.00155 -0.00311 0.00101
F26 -0.00034 0.00045 -0.00084
F27 0.00033 -0.00054 0.00041
F28 -0.00111 -0.00295 -0.00031
F29 -0.00449 0.00378 0.00073
F30 -0.00224 -0.00929 -0.00072
F31 0.00153 0.00510 0.00088
F32 0.00031 -0.00034 -0.00183

F20 moved by -0.01500 0.00001 0.00002
K1 -0.01008 0.00499 -0.00695
K2 -0.00027 0.00290 -0.00201
K3 0.00112 -0.00085 0.00023
K4 0.00036 0.00114 -0.00157
K5 -0.00449 -0.00161 0.00367
K6 -0.00452 -0.00684 -0.00199
Rb1 0.00666 0.00094 -0.00124
Rb2 0.00000 0.00127 -0.00069
Rb3 0.00026 0.00018 -0.00040
Rb4 0.00248 0.00154 -0.00221
Rb5 -0.00169 -0.00068 -0.00049
Rb6 0.00037 -0.00082 0.00007
Tl1 -0.00140 -0.00260 -0.00324
Tl2 0.00337 -0.00347 0.00419
Tl3 0.00048 0.01528 -0.01225
Tl4 -0.00128 0.00901 0.00569
Tl5 -0.07121 -0.02009 -0.04730
Tl6 -0.00349 0.00794 0.01051
Hg1 0.00106 0.00043 -0.00258
Hg2 0.00073 -0.00120 -0.00357
Hg3 0.00281 -0.00203 0.00941
Hg4 -0.00116 0.00035 -0.00082
Hg5 0.00175 -0.00445 -0.00614
Hg6 -0.00015 0.00100 -0.00079
Hg7 0.00034 0.00104 0.00287
Au1 -0.00090 -0.00032 -0.00039
Au2 -0.00070 -0.00079 0.00079
Au3 -0.00087 -0.00039 -0.00273
Au4 0.00037 0.00059 0.00028
Au5 0.00098 0.00049 -0.00077
Au6 0.00593 0.00141 0.00771
Au7 -0.00171 0.00053 -0.00167
F1 0.00125 0.00577 -0.00442
F2 -0.00045 0.00110 0.00350
F3 -0.00038 -0.00161 0.00416
F4 0.00448 -0.00415 0.00070
F5 0.00032 -0.00029 0.00305
F6 -0.00729 -0.00538 0.00549
F7 -0.00393 -0.00131 0.00057
F8 0.00076 -0.00054 0.00173
F9 0.00129 -0.00457 -0.00737
F10 0.00054 -0.00080 0.00116
F11 -0.00361 -0.00326 0.00089
F12 0.00120 0.00089 -0.00016
F13 0.00323 0.00148 -0.00440
F14 0.00051 -0.00439 -0.00198
F15 -0.00613 -0.00685 0.01143
F16 0.00112 -0.00078 0.00039
F17 -0.00212 0.00101 0.00121
F18 -0.00064 0.00352 -0.00206
F19 -0.00127 0.00037 0.00209
F20 0.09538 0.01818 0.04720
F21 -0.00115 0.00235 0.00097
F22 -0.00064 -0.00049 0.00142
F23 -0.00677 -0.00008 0.00357
F24 0.00156 0.00219 -0.00264
F25 0.00129 -0.00305 0.00161
F26 0.00058 -0.00067 -0.00040
F27 -0.00030 -0.00102 -0.00013
F28 0.00006 -0.00068 -0.00432
F29 -0.00336 0.00389 -0.00326
F30 -0.00222 -0.01104 -0.00241
F31 0.00171 0.00493 -0.00009
F32 -0.00021 0.00040 -0.00309

F20 moved by 0.00117 0.01495 -0.00002
K1 -0.00683 0.00613 -0.00350
K2 -0.00163 -0.00033 -0.00163
K3 0.00121 -0.00078 -0.00053
K4 0.00042 -0.00041 -0.00023
K5 0.00056 0.00089 -0.00013
K6 -0.00450 -0.00667 -0.00299
Rb1 0.00651 0.00066 -0.00323
Rb2 0.00011 0.00086 0.00032
Rb3 -0.00008 -0.00203 0.00059
Rb4 0.00246 0.00142 -0.00341
Rb5 -0.00182 -0.00036 -0.00120
Rb6 0.00013 -0.00180 0.00009
Tl1 -0.00139 -0.00299 -0.00489
Tl2 0.00306 -0.00168 0.00072
Tl3 0.00208 0.01056 -0.01609
Tl4 -0.00117 0.00830 0.00553
Tl5 0.02725 0.01746 0.01740
Tl6 -0.00325 0.00749 0.00784
Hg1 0.00080 0.00002 -0.00074
Hg2 0.00240 -0.00208 0.00231
Hg3 0.00284 -0.00214 0.00803
Hg4 -0.00259 0.00188 0.00308
Hg5 0.00278 -0.00184 -0.00270
Hg6 -0.00104 -0.00008 -0.00083
Hg7 0.00075 0.00127 0.00204
Au1 -0.00036 -0.00005 -0.00066
Au2 -0.00041 -0.00082 0.00080
Au3 -0.00114 -0.00058 -0.00254
Au4 -0.00016 0.00062 0.00049
Au5 0.00131 0.00062 -0.00061
Au6 -0.00113 0.00070 -0.00260
Au7 0.00159 0.00111 -0.00015
F1 0.00116 0.00573 -0.00309
F2 -0.00088 0.00096 0.00134
F3 -0.00072 -0.00043 0.00418
F4 0.00386 -0.00210 0.00335
F5 0.00054 0.00087 -0.00307
F6 0.00641 0.00189 -0.00059
F7 -0.00389 -0.00134 0.00282
F8 0.00046 0.00035 0.00099
F9 0.00114 -0.00455 -0.00600
F10 0.00177 0.00083 0.00364
F11 -0.00387 -0.00365 0.00114
F12 0.00150 0.00087 0.00097
F13 0.00324 0.00110 -0.00336
F14 0.00087 -0.00365 -0.00078
F15 -0.00667 -0.00685 0.01288
F16 -0.00374 0.00544 0.00135
F17 -0.00139 0.00114 0.00065
F18 -0.00066 0.00329 -0.00137
F19 0.00082 0.00172 0.00045
F20 -0.02598 -0.03278 -0.01252
F21 -0.00174 0.00199 0.00180
F22 -0.00038 -0.00084 0.00201
F23 0.00024 -0.00200 0.00006
F24 0.00254 0.00148 -0.00093
F25 0.00132 -0.00264 0.00071
F26 0.00023 0.00171 -0.00115
F27 -0.00007 -0.00047 0.00009
F28 -0.00096 -0.00178 -0.00339
F29 -0.00358 0.00275 -0.00032
F30 -0.00224 -0.00995 -0.00118
F31 0.00172 0.00577 0.00092
F32 0.00018 -0.00017 -0.00212

F20 moved by -0.00117 -0.01495 0.00002
K1 0.00642 -0.00503 0.00327
K2 0.00095 -0.00052 -0.00193
K3 0.00117 -0.00085 -0.00018
K4 0.00049 0.00225 -0.00133
K5 -0.00225 -0.00532 0.00312
K6 -0.00446 -0.00648 -0.00237
Rb1 0.00656 0.00038 -0.00135
Rb2 0.00034 0.00193 -0.00143
Rb3 0.00013 0.00116 -0.00010
Rb4 0.00237 0.00189 -0.00229
Rb5 -0.00173 -0.00045 -0.00090
Rb6 0.00028 0.00075 -0.00005
Tl1 -0.00145 -0.00313 -0.00366
Tl2 0.00322 -0.00378 0.00027
Tl3 0.00149 0.01849 -0.00981
Tl4 -0.00159 0.00934 0.00542
Tl5 -0.02683 -0.01846 -0.02091
Tl6 -0.00337 0.00781 0.00996
Hg1 0.00118 0.00156 -0.00306
Hg2 -0.00173 0.00092 -0.00505
Hg3 0.00285 -0.00214 0.00910
Hg4 -0.00106 0.00054 -0.00106
Hg5 -0.00200 -0.00203 0.00124
Hg6 -0.00071 0.00106 0.00038
Hg7 0.00022 0.00118 0.00246
Au1 -0.00043 0.00009 -0.00059
Au2 -0.00004 -0.00039 0.00139
Au3 -0.00062 -0.00068 -0.00273
Au4 0.00029 0.00007 0.00020
Au5 0.00101 0.00071 -0.00023
Au6 0.00296 0.00129 0.00335
Au7 0.00013 -0.00006 0.00058
F1 0.00102 0.00569 -0.00423
F2 0.00071 -0.00106 0.00028
F3 0.00010 -0.00280 0.00408
F4 0.00378 -0.00414 0.00030
F5 -0.00015 -0.00047 0.00337
F6 -0.00584 -0.00241 0.00205
F7 -0.00397 -0.00134 0.00082
F8 0.00059 -0.00111 0.00122
F9 0.00143 -0.00464 -0.00728
F10 -0.00151 -0.00182 -0.00245
F11 -0.00374 -0.00343 0.00136
F12 0.00136 0.00105 0.00044
F13 0.00319 0.00111 -0.00403
F14 0.00080 -0.00407 -0.00173
F15 -0.00569 -0.00707 0.01058
F16 0.00278 -0.00846 -0.00296
F17 -0.00078 0.00003 0.00056
F18 -0.00081 0.00357 -0.00159
F19 -0.00077 -0.00075 0.00171
F20 0.02752 0.03356 0.01510
F21 -0.00161 0.00231 0.00167
F22 -0.00032 -0.00119 0.00203
F23 -0.00148 0.00163 0.00386
F24 0.00317 0.00318 -0.00053
F25 0.00152 -0.00353 0.00193
F26 -0.00001 -0.00195 -0.00009
F27 0.00011 -0.00111 0.00020
F28 -0.00013 -0.00187 -0.00124
F29 -0.00428 0.00493 -0.00222
F30 -0.00222 -0.01038 -0.00196
F31 0.00152 0.00425 -0.00015
F32 -0.00008 0.00023 -0.00281

F20 moved by 0.00260 0.00472 0.01400
K1 0.00320 0.00008 0.00510
K2 -0.00199 -0.00298 0.00152
K3 0.00134 -0.00078 -0.00156
K4 0.00044 0.00023 0.00068
K5 0.00170 -0.00239 0.00082
K6 -0.00446 -0.00605 -0.00411
Rb1 0.00651 -0.00034 -0.00448
Rb2 0.00067 0.00272 -0.00134
Rb3 0.00005 -0.00106 0.00203
Rb4 0.00238 0.00177 -0.00438
Rb5 -0.00196 0.00008 -0.00227
Rb6 -0.00003 -0.00044 0.00041
Tl1 -0.00140 -0.00397 -0.00714
Tl2 0.00239 -0.00047 -0.00511
Tl3 0.00203 0.01074 -0.01505
Tl4 -0.00091 0.00807 0.00469
Tl5 0.06317 0.02284 0.05151
Tl6 -0.00315 0.00684 0.00529
Hg1 0.00070 0.00070 -0.00096
Hg2 0.00129 -0.00132 0.00503
Hg3 0.00295 -0.00207 0.00680
Hg4 -0.00213 0.00260 0.00242
Hg5 0.00183 -0.00285 0.00320
Hg6 -0.00122 -0.00042 0.00010
Hg7 0.00073 0.00182 0.00109
Au1 0.00027 0.00030 -0.00128
Au2 -0.00029 -0.00105 0.00069
Au3 -0.00143 -0.00079 -0.00265
Au4 -0.00001 0.00030 0.00092
Au5 0.00158 0.00062 -0.00049
Au6 -0.00288 0.00086 -0.00533
Au7 0.00303 -0.00029 0.00239
F1 0.00108 0.00560 -0.00180
F2 -0.00054 -0.00022 -0.00262
F3 -0.00055 -0.00123 0.00401
F4 0.00367 -0.00162 0.00299
F5 0.00013 -0.00009 -0.00290
F6 0.00054 -0.00059 -0.00620
F7 -0.00381 -0.00130 0.00450
F8 0.00031 -0.00003 0.00024
F9 0.00091 -0.00446 -0.00414
F10 0.00132 0.00019 0.00042
F11 -0.00375 -0.00387 0.00165
F12 0.00194 0.00105 0.00260
F13 0.00326 0.00055 -0.00238
F14 0.00099 -0.00255 0.00066
F15 -0.00641 -0.00566 0.01314
F16 -0.00366 0.00473 -0.00209
F17 -0.00133 0.00138 -0.00011
F18 -0.00082 0.00297 -0.00032
F19 0.00116 0.00069 -0.00081
F20 -0.06767 -0.02331 -0.05227
F21 -0.00247 0.00166 0.00327
F22 -0.00007 -0.00190 0.00313
F23 0.00080 -0.00019 -0.00332
F24 0.00262 0.00138 0.00167
F25 0.00127 -0.00279 0.00071
F26 0.00025 0.00121 -0.00185
F27 -0.00007 -0.00028 0.00043
F28 -0.00040 -0.00346 -0.00065
F29 -0.00325 0.00298 0.00321
F30 -0.00205 -0.00852 0.00023
F31 0.00172 0.00513 0.00132
F32 0.00045 -0.00072 -0.00122

F20 moved by -0.00260 -0.00472 -0.01400
K1 -0.00372 0.00120 -0.00535
K2 0.00142 0.00233 -0.00510
K3 0.00104 -0.00086 0.00085
K4 0.00046 0.00160 -0.00223
K5 -0.00325 -0.00208 0.00193
K6 -0.00449 -0.00710 -0.00126
Rb1 0.00656 0.00139 -0.00009
Rb2 -0.00022 0.00005 0.00022
Rb3 0.00000 0.00019 -0.00152
Rb4 0.00245 0.00155 -0.00133
Rb5 -0.00159 -0.00089 0.00017
Rb6 0.00044 -0.00062 -0.00038
Tl1 -0.00145 -0.00215 -0.00139
Tl2 0.00391 -0.00503 0.00612
Tl3 0.00154 0.01830 -0.01091
Tl4 -0.00184 0.00956 0.00627
Tl5 -0.05948 -0.02254 -0.05387
Tl6 -0.00347 0.00847 0.01251
Hg1 0.00127 0.00086 -0.00281
Hg2 -0.00057 0.00013 -0.00774
Hg3 0.00273 -0.00221 0.01033
Hg4 -0.00154 -0.00017 -0.00037
Hg5 -0.00111 -0.00097 -0.00456
Hg6 -0.00052 0.00139 -0.00054
Hg7 0.00024 0.00063 0.00342
Au1 -0.00105 -0.00025 0.00002
Au2 -0.00015 -0.00016 0.00150
Au3 -0.00034 -0.00047 -0.00263
Au4 0.00015 0.00038 -0.00021
Au5 0.00075 0.00071 -0.00035
Au6 0.00468 0.00114 0.00603
Au7 -0.00127 0.00130 -0.00187
F1 0.00111 0.00581 -0.00552
F2 0.00040 0.00012 0.00423
F3 -0.00007 -0.00199 0.00426
F4 0.00398 -0.00464 0.00068
F5 0.00027 0.00050 0.00316
F6 -0.00018 0.00003 0.00770
F7 -0.00405 -0.00138 -0.00085
F8 0.00074 -0.00073 0.00196
F9 0.00165 -0.00472 -0.00915
F10 -0.00108 -0.00122 0.00069
F11 -0.00387 -0.00321 0.00085
F12 0.00092 0.00086 -0.00120
F13 0.00317 0.00165 -0.00501
F14 0.00068 -0.00517 -0.00318
F15 -0.00596 -0.00829 0.01034
F16 0.00265 -0.00762 0.00059
F17 -0.00084 -0.00020 0.00131
F18 -0.00064 0.00390 -0.00265
F19 -0.00110 0.00029 0.00296
F20 0.06600 0.02243 0.05377
F21 -0.00088 0.00264 0.00019
F22 -0.00064 -0.00012 0.00091
F23 -0.00205 -0.00020 0.00726
F24 0.00309 0.00330 -0.00313
F25 0.00157 -0.00336 0.00191
F26 -0.00002 -0.00144 0.00063
F27 0.00010 -0.00128 -0.00015
F28 -0.00068 -0.00016 -0.00396
F29 -0.00463 0.00471 -0.00580
F30 -0.00241 -0.01182 -0.00337
F31 0.00152 0.00489 -0.00054
F32 -0.00035 0.00078 -0.00371

F21 moved by 0.01500 -0.00001 -0.00002
K1 -0.00101 0.00004 0.00165
K2 -0.00028 -0.00046 -0.00136
K3 0.00389 -0.00058 -0.00186
K4 0.00047 0.00096 -0.00050
K5 -0.00014 -0.00231 0.00157
K6 -0.00072 -0.01032 -0.00245
Rb1 0.00581 -0.00103 -0.00270
Rb2 0.00109 0.00166 -0.00098
Rb3 -0.00008 -0.00048 0.00033
Rb4 0.00139 0.00211 -0.00341
Rb5 -0.00370 -0.00028 -0.00201
Rb6 0.00023 0.00073 0.00070
Tl1 -0.00072 0.00038 -0.00269
Tl2 0.06404 0.01559 -0.03254
Tl3 0.00223 0.01403 -0.01343
Tl4 -0.00141 0.00902 0.00644
Tl5 0.00020 -0.00027 -0.00125
Tl6 -0.00231 0.00736 0.00890
Hg1 0.00094 0.00083 -0.00181
Hg2 0.00028 -0.00058 -0.00087
Hg3 0.00237 -0.00182 0.00883
Hg4 -0.00190 0.00129 0.00122
Hg5 0.00036 -0.00229 -0.00006
Hg6 -0.00090 0.00037 -0.00008
Hg7 0.00069 0.00110 0.00239
Au1 -0.00046 -0.00003 -0.00027
Au2 -0.00023 -0.00052 0.00110
Au3 -0.00090 -0.00060 -0.00256
Au4 0.00007 0.00027 0.00039
Au5 0.00112 0.00072 -0.00048
Au6 0.00100 0.00098 0.00042
Au7 0.00087 0.00053 0.00022
F1 0.00127 0.00562 -0.00316
F2 -0.00003 0.00009 -0.00035
F3 0.00041 -0.00126 0.00407
F4 0.00345 -0.00271 0.00180
F5 0.00024 0.00011 -0.00014
F6 0.00046 -0.00070 0.00101
F7 -0.00423 -0.00158 0.00208
F8 0.00050 -0.00032 0.00096
F9 0.00193 -0.00590 -0.00826
F10 0.00008 -0.00047 0.00034
F11 -0.00349 -0.00378 0.00106
F12 0.01351 0.00691 0.00983
F13 0.00301 0.00188 -0.00407
F14 0.00150 -0.00720 -0.00358
F15 -0.00618 -0.00730 0.01223
F16 -0.00067 -0.00129 -0.00105
F17 -0.00104 0.00063 0.00040
F18 -0.00002 0.00388 -0.00105
F19 0.00023 0.00031 0.00076
F20 0.00048 0.00009 0.00064
F21 -0.08012 -0.01497 0.04171
F22 0.00999 -0.01007 0.00218
F23 -0.00031 -0.00009 0.00141
F24 0.00476 0.00245 -0.00084
F25 0.00139 -0.00311 0.00122
F26 -0.00014 -0.00017 -0.00073
F27 -0.00028 -0.00070 0.00039
F28 -0.00390 -0.00630 -0.01250
F29 -0.01027 0.01229 -0.00575
F30 -0.00392 -0.00900 -0.00139
F31 0.00095 0.00590 0.00116
F32 -0.00188 0.00034 -0.00319

F21 moved by -0.01500 0.00001 0.00002
K1 0.00070 0.00112 -0.00184
K2 -0.00023 -0.00010 -0.00217
K3 -0.00156 -0.00109 0.00107
K4 0.00044 0.00087 -0.00105
K5 -0.00155 -0.00210 0.00144
K6 -0.00821 -0.00276 -0.00293
Rb1 0.00725 0.00207 -0.00189
Rb2 -0.00052 0.00116 -0.00001
Rb3 0.00013 -0.00040 0.00017
Rb4 0.00345 0.00119 -0.00230
Rb5 0.00038 -0.00049 -0.00023
Rb6 0.00017 -0.00179 -0.00066
Tl1 -0.00204 -0.00652 -0.00587
Tl2 -0.06236 -0.02293 0.03698
Tl3 0.00136 0.01499 -0.01251
Tl4 -0.00134 0.00862 0.00452
Tl5 -0.00035 -0.00057 -0.00264
Tl6 -0.00430 0.00795 0.00889
Hg1 0.00104 0.00074 -0.00198
Hg2 0.00043 -0.00058 -0.00183
Hg3 0.00331 -0.00246 0.00829
Hg4 -0.00177 0.00114 0.00083
Hg5 0.00041 -0.00160 -0.00138
Hg6 -0.00085 0.00060 -0.00035
Hg7 0.00026 0.00136 0.00210
Au1 -0.00032 0.00007 -0.00099
Au2 -0.00022 -0.00069 0.00109
Au3 -0.00087 -0.00067 -0.00271
Au4 0.00006 0.00042 0.00030
Au5 0.00120 0.00062 -0.00036
Au6 0.00080 0.00101 0.00030
Au7 0.00087 0.00052 0.00023
F1 0.00092 0.00578 -0.00415
F2 -0.00012 -0.00018 0.00196
F3 -0.00104 -0.00195 0.00419
F4 0.00420 -0.00353 0.00187
F5 0.00015 0.00029 0.00041
F6 -0.00001 0.00015 0.00052
F7 -0.00363 -0.00110 0.00157
F8 0.00055 -0.00045 0.00124
F9 0.00061 -0.00330 -0.00503
F10 0.00016 -0.00062 0.00076
F11 -0.00412 -0.00330 0.00143
F12 -0.01085 -0.00516 -0.00863
F13 0.00340 0.00032 -0.00332
F14 0.00017 -0.00051 0.00106
F15 -0.00619 -0.00664 0.01125
F16 -0.00037 -0.00157 -0.00049
F17 -0.00113 0.00054 0.00081
F18 -0.00142 0.00300 -0.00191
F19 -0.00016 0.00067 0.00138
F20 0.00154 0.00014 0.00214
F21 0.08097 0.02097 -0.04150
F22 -0.01081 0.00824 0.00187
F23 -0.00091 -0.00031 0.00252
F24 0.00107 0.00228 -0.00070
F25 0.00145 -0.00305 0.00141
F26 0.00037 -0.00005 -0.00050
F27 0.00031 -0.00087 -0.00010
F28 0.00292 0.00274 0.00799
F29 0.00252 -0.00467 0.00322
F30 -0.00055 -0.01132 -0.00175
F31 0.00228 0.00411 -0.00040
F32 0.00198 -0.00032 -0.00165

F21 moved by 0.00117 0.01495 -0.00002
K1 -0.00047 0.00106 0.00071
K2 -0.00027 -0.00061 -0.00148
K3 0.00158 0.00166 -0.00185
K4 0.00048 0.00091 -0.00092
K5 -0.00021 -0.00231 0.00297
K6 -0.00618 0.00206 -0.00332
Rb1 0.00651 -0.00160 -0.00207
Rb2 -0.00051 0.00404 -0.00194
Rb3 -0.00004 -0.00041 -0.00012
Rb4 0.00231 -0.00053 -0.00294
Rb5 -0.00286 0.00221 -0.00036
Rb6 0.00052 -0.00076 -0.00088
Tl1 -0.00207 -0.00328 -0.00859
Tl2 0.02890 0.01836 -0.01460
Tl3 0.00095 0.01061 -0.01412
Tl4 -0.00112 0.00888 0.00413
Tl5 0.00013 -0.00002 -0.00170
Tl6 -0.00418 0.00328 0.00809
Hg1 0.00089 0.00096 -0.00195
Hg2 0.00038 -0.00085 -0.00115
Hg3 0.00378 -0.00401 0.00847
Hg4 -0.00182 0.00133 0.00107
Hg5 0.00037 -0.00176 -0.00072
Hg6 -0.00091 0.00043 -0.00042
Hg7 0.00133 0.00057 0.00461
Au1 -0.00054 -0.00029 0.00071
Au2 -0.00012 -0.00081 0.00119
Au3 -0.00094 -0.00061 -0.00293
Au4 0.00010 0.00023 0.00041
Au5 0.00121 0.00063 -0.00027
Au6 0.00084 0.00097 0.00051
Au7 0.00089 0.00056 0.00025
F1 0.00036 0.00848 -0.00466
F2 -0.00005 -0.00030 0.00084
F3 0.00000 -0.00099 0.00463
F4 0.00321 -0.00172 0.00160
F5 0.00023 0.00018 0.00005
F6 0.00032 -0.00095 0.00121
F7 -0.00373 0.00076 0.00180
F8 0.00053 -0.00039 0.00122
F9 0.00060 -0.00568 -0.00408
F10 0.00006 -0.00060 0.00060
F11 -0.00372 -0.00396 0.00099
F12 0.00610 0.00023 0.00424
F13 0.00407 0.00286 -0.00596
F14 0.00045 0.00135 0.00219
F15 -0.00557 -0.00496 0.01097
F16 -0.00053 -0.00100 -0.00108
F17 -0.00106 0.00058 0.00076
F18 -0.00139 0.00462 -0.00345
F19 -0.00001 0.00073 0.00118
F20 0.00076 -0.00003 0.00089
F21 -0.02557 -0.03726 0.02446
F22 -0.00109 -0.00511 0.00350
F23 -0.00054 -0.00016 0.00149
F24 0.00299 0.00073 -0.00130
F25 0.00138 -0.00312 0.00135
F26 0.00007 0.00013 -0.00013
F27 -0.00003 -0.00079 0.00067
F28 -0.00260 -0.00610 -0.00352
F29 -0.00420 0.00964 -0.00730
F30 -0.00181 -0.00720 0.00029
F31 0.00278 0.00844 0.00358
F32 -0.00097 0.00072 -0.00777

F21 moved by -0.00117 -0.01495 0.00002
K1 0.00015 0.00008 -0.00087
K2 -0.00024 0.00006 -0.00204
K3 0.00078 -0.00333 0.00106
K4 0.00043 0.00093 -0.00063
K5 -0.00148 -0.00210 0.00004
K6 -0.00304 -0.01424 -0.00223
Rb1 0.00655 0.00263 -0.00252
Rb2 0.00098 -0.00124 0.00084
Rb3 0.00009 -0.00046 0.00063
Rb4 0.00252 0.00385 -0.00277
Rb5 -0.00068 -0.00299 -0.00177
Rb6 -0.00011 -0.00028 0.00091
Tl1 -0.00067 -0.00308 0.00005
Tl2 -0.02313 -0.02356 0.01594
Tl3 0.00261 0.01841 -0.01186
Tl4 -0.00163 0.00875 0.00681
Tl5 -0.00028 -0.00083 -0.00216
Tl6 -0.00244 0.01201 0.00971
Hg1 0.00109 0.00061 -0.00184
Hg2 0.00032 -0.00031 -0.00155
Hg3 0.00191 -0.00027 0.00868
Hg4 -0.00185 0.00110 0.00097
Hg5 0.00039 -0.00213 -0.00070
Hg6 -0.00083 0.00053 -0.00001
Hg7 -0.00037 0.00189 -0.00010
Au1 -0.00024 0.00034 -0.00196
Au2 -0.00033 -0.00040 0.00100
Au3 -0.00083 -0.00065 -0.00234
Au4 0.00002 0.00046 0.00028
Au5 0.00111 0.00071 -0.00057
Au6 0.00097 0.00102 0.00022
Au7 0.00085 0.00049 0.00020
F1 0.00181 0.00298 -0.00268
F2 -0.00010 0.00021 0.00076
F3 -0.00061 -0.00225 0.00364
F4 0.00443 -0.00451 0.00207
F5 0.00016 0.00021 0.00021
F6 0.00012 0.00042 0.00030
F7 -0.00413 -0.00343 0.00185
F8 0.00052 -0.00037 0.00098
F9 0.00196 -0.00350 -0.00918
F10 0.00018 -0.00048 0.00049
F11 -0.00389 -0.00313 0.00151
F12 -0.00321 0.00174 -0.00281
F13 0.00237 -0.00065 -0.00145
F14 0.00121 -0.00909 -0.00473
F15 -0.00680 -0.00897 0.01252
F16 -0.00051 -0.00186 -0.00045
F17 -0.00111 0.00059 0.00044
F18 -0.00008 0.00223 0.00048
F19 0.00007 0.00024 0.00096
F20 0.00126 0.00026 0.00188
F21 0.02287 0.04067 -0.02113
F22 0.00041 0.00297 0.00057
F23 -0.00069 -0.00024 0.00243
F24 0.00273 0.00396 -0.00017
F25 0.00146 -0.00305 0.00128
F26 0.00016 -0.00036 -0.00110
F27 0.00007 -0.00078 -0.00038
F28 0.00153 0.00242 -0.00120
F29 -0.00373 -0.00200 0.00484
F30 -0.00264 -0.01313 -0.00342
F31 0.00048 0.00160 -0.00275
F32 0.00107 -0.00070 0.00285

F21 moved by 0.00260 0.00472 0.01400
K1 0.00033 0.00151 -0.00168
K2 -0.00018 -0.00032 -0.00242
K3 0.00009 -0.00239 -0.00308
K4 0.00048 0.00083 -0.00153
K5 -0.00129 -0.00115 0.00109
K6 -0.00442 -0.00455 0.00034
Rb1 0.00684 0.00048 -0.00104
Rb2 0.00102 0.00248 0.00288
Rb3 -0.00007 -0.00060 -0.00104
Rb4 0.00234 0.00062 -0.00159
Rb5 -0.00117 0.00102 0.00119
Rb6 0.00063 -0.00210 -0.00108
Tl1 -0.00037 -0.00520 -0.00184
Tl2 -0.01293 -0.00426 0.02238
Tl3 0.00134 0.01170 -0.01378
Tl4 -0.00085 0.00838 0.00348
Tl5 -0.00015 0.00011 -0.00436
Tl6 -0.00330 0.00621 0.00957
Hg1 0.00096 0.00107 -0.00287
Hg2 0.00051 -0.00077 -0.00265
Hg3 0.00300 -0.00215 0.00889
Hg4 -0.00185 0.00126 0.00048
Hg5 0.00051 -0.00127 -0.00202
Hg6 -0.00096 0.00034 -0.00088
Hg7 -0.00089 0.00286 0.00073
Au1 -0.00007 0.00028 -0.00063
Au2 -0.00011 -0.00081 0.00105
Au3 -0.00091 -0.00065 -0.00265
Au4 -0.00001 0.00060 0.00026
Au5 0.00117 0.00062 -0.00039
Au6 0.00070 0.00093 0.00031
Au7 0.00095 0.00059 0.00017
F1 0.00106 0.00609 -0.00442
F2 0.00004 -0.00058 0.00272
F3 -0.00030 0.00017 0.00459
F4 0.00364 -0.00262 0.00182
F5 0.00012 0.00039 0.00074
F6 0.00015 -0.00164 0.00364
F7 -0.00400 -0.00062 0.00058
F8 0.00062 -0.00032 0.00166
F9 -0.00059 -0.00281 -0.00471
F10 0.00004 -0.00081 0.00124
F11 -0.00357 -0.00408 0.00245
F12 0.00278 0.00090 -0.00326
F13 0.00321 0.00081 -0.00440
F14 0.00079 -0.00277 -0.00077
F15 -0.00580 -0.00611 0.01106
F16 -0.00021 -0.00121 0.00016
F17 -0.00115 0.00052 0.00125
F18 -0.00073 0.00255 -0.00197
F19 -0.00031 0.00110 0.00191
F20 0.00157 0.00006 0.00253
F21 0.01740 0.00546 -0.03416
F22 -0.00208 0.00036 -0.00095
F23 -0.00099 -0.00039 0.00290
F24 0.00311 0.00095 -0.00183
F25 0.00140 -0.00312 0.00160
F26 0.00014 0.00023 0.00031
F27 -0.00034 -0.00058 0.00150
F28 -0.00397 -0.00097 0.00535
F29 -0.00349 -0.00186 -0.00114
F30 -0.00272 -0.00805 -0.00198
F31 0.00197 0.00786 0.00080
F32 0.00089 -0.00459 0.00352

F21 moved by -0.00260 -0.00472 -0.01400
K1 -0.00065 -0.00036 0.00151
K2 -0.00033 -0.00024 -0.00110
K3 0.00223 0.00069 0.00222
K4 0.00043 0.00100 -0.00001
K5 -0.00039 -0.00325 0.00192
K6 -0.00452 -0.00864 -0.00572
Rb1 0.00622 0.00055 -0.00354
Rb2 -0.00032 0.00040 -0.00361
Rb3 0.00012 -0.00028 0.00154
Rb4 0.00248 0.00270 -0.00411
Rb5 -0.00236 -0.00183 -0.00332
Rb6 -0.00022 0.00103 0.00111
Tl1 -0.00251 -0.00091 -0.00677
Tl2 0.01916 -0.00131 -0.02170
Tl3 0.00223 0.01730 -0.01216
Tl4 -0.00190 0.00927 0.00748
Tl5 -0.00001 -0.00094 0.00048
Tl6 -0.00332 0.00910 0.00819
Hg1 0.00102 0.00049 -0.00091
Hg2 0.00020 -0.00039 -0.00004
Hg3 0.00269 -0.00213 0.00822
Hg4 -0.00182 0.00117 0.00156
Hg5 0.00026 -0.00262 0.00058
Hg6 -0.00079 0.00064 0.00045
Hg7 0.00187 -0.00042 0.00377
Au1 -0.00071 -0.00024 -0.00064
Au2 -0.00034 -0.00039 0.00114
Au3 -0.00086 -0.00062 -0.00262
Au4 0.00014 0.00009 0.00043
Au5 0.00116 0.00072 -0.00045
Au6 0.00110 0.00106 0.00042
Au7 0.00079 0.00046 0.00028
F1 0.00112 0.00531 -0.00288
F2 -0.00019 0.00048 -0.00111
F3 -0.00032 -0.00336 0.00367
F4 0.00400 -0.00361 0.00185
F5 0.00027 0.00001 -0.00048
F6 0.00029 0.00109 -0.00211
F7 -0.00386 -0.00206 0.00308
F8 0.00043 -0.00044 0.00054
F9 0.00319 -0.00640 -0.00860
F10 0.00019 -0.00027 -0.00015
F11 -0.00405 -0.00300 0.00005
F12 0.00010 0.00104 0.00479
F13 0.00322 0.00138 -0.00298
F14 0.00087 -0.00491 -0.00172
F15 -0.00656 -0.00781 0.01241
F16 -0.00083 -0.00165 -0.00170
F17 -0.00102 0.00065 -0.00005
F18 -0.00074 0.00431 -0.00097
F19 0.00038 -0.00012 0.00023
F20 0.00045 0.00016 0.00025
F21 -0.02086 -0.00111 0.03778
F22 0.00143 -0.00243 0.00496
F23 -0.00024 -0.00001 0.00102
F24 0.00262 0.00371 0.00035
F25 0.00144 -0.00304 0.00103
F26 0.00009 -0.00045 -0.00155
F27 0.00038 -0.00100 -0.00123
F28 0.00277 -0.00270 -0.00989
F29 -0.00441 0.00956 -0.00146
F30 -0.00173 -0.01230 -0.00113
F31 0.00127 0.00218 -0.00002
F32 -0.00079 0.00473 -0.00854

F22 moved by 0.01500 -0.00001 -0.00002
K1 0.00058 0.00103 -0.00102
K2 -0.00030 -0.00014 -0.00184
K3 0.00104 -0.00060 0.00085
K4 0.00042 0.00086 -0.00083
K5 -0.00100 -0.00215 0.00133
K6 -0.00150 -0.00643 -0.00344
Rb1 0.00679 0.00144 -0.00235
Rb2 -0.00093 0.00087 -0.00095
Rb3 0.00013 -0.00046 0.00065
Rb4 0.00389 0.00001 -0.00291
Rb5 -0.00144 -0.00130 -0.00060
Rb6 0.00124 -0.00192 -0.00096
Tl1 -0.00194 -0.00222 -0.00370
Tl2 0.03212 -0.03758 0.00886
Tl3 -0.00007 0.01596 -0.01239
Tl4 -0.00143 0.00867 0.00544
Tl5 -0.00029 -0.00063 -0.00189
Tl6 -0.00389 0.00821 0.00888
Hg1 0.00104 0.00075 -0.00186
Hg2 0.00043 -0.00049 -0.00130
Hg3 0.00310 -0.00192 0.00829
Hg4 -0.00182 0.00122 0.00097
Hg5 0.00035 -0.00186 -0.00101
Hg6 -0.00086 0.00049 -0.00017
Hg7 0.00092 0.00108 0.00246
Au1 -0.00043 0.00006 -0.00093
Au2 -0.00024 -0.00060 0.00106
Au3 -0.00088 -0.00064 -0.00263
Au4 0.00008 0.00035 0.00035
Au5 0.00117 0.00065 -0.00042
Au6 0.00089 0.00102 0.00031
Au7 0.00084 0.00051 0.00022
F1 0.00046 0.00610 -0.00373
F2 -0.00022 -0.00002 0.00143
F3 0.00037 -0.00368 0.00233
F4 0.00403 -0.00326 0.00189
F5 0.00018 0.00021 0.00017
F6 0.00000 0.00036 -0.00009
F7 -0.00311 -0.00174 0.00206
F8 0.00053 -0.00039 0.00105
F9 0.00169 -0.00366 -0.00687
F10 0.00022 -0.00053 0.00055
F11 -0.00408 -0.00349 0.00140
F12 -0.00428 -0.00042 -0.00385
F13 0.00455 0.00079 -0.00325
F14 0.00094 -0.00486 -0.00095
F15 -0.00609 -0.00791 0.01130
F16 -0.00050 -0.00173 -0.00101
F17 -0.00113 0.00061 0.00060
F18 -0.00217 0.00327 -0.00103
F19 -0.00012 0.00051 0.00107
F20 0.00130 0.00006 0.00166
F21 0.00876 0.00054 -0.00156
F22 -0.04410 0.04114 -0.00795
F23 -0.00078 -0.00031 0.00214
F24 -0.00120 0.00219 0.00063
F25 0.00143 -0.00306 0.00132
F26 0.00058 -0.00006 -0.00085
F27 0.00008 -0.00080 -0.00003
F28 0.00569 -0.00198 0.00893
F29 -0.00401 0.00353 -0.00148
F30 -0.00208 -0.01092 -0.00193
F31 0.00421 0.00524 0.00093
F32 0.00081 0.00006 -0.00336

F22 moved by -0.01500 0.00001 0.00002
K1 -0.00089 0.00012 0.00085
K2 -0.00021 -0.00042 -0.00169
K3 0.00135 -0.00103 -0.00157
K4 0.00048 0.00097 -0.00072
K5 -0.00070 -0.00225 0.00167
K6 -0.00710 -0.00652 -0.00210
Rb1 0.00628 -0.00041 -0.00224
Rb2 0.00113 0.00185 0.00000
Rb3 -0.00009 -0.00042 -0.00015
Rb4 0.00093 0.00340 -0.00281
Rb5 -0.00220 0.00047 -0.00164
Rb6 -0.00081 0.00087 0.00102
Tl1 -0.00091 -0.00389 -0.00485
Tl2 -0.02547 0.03048 -0.00749
Tl3 0.00364 0.01304 -0.01357
Tl4 -0.00132 0.00897 0.00551
Tl5 0.00014 -0.00020 -0.00199
Tl6 -0.00272 0.00707 0.00891
Hg1 0.00094 0.00082 -0.00192
Hg2 0.00027 -0.00067 -0.00140
Hg3 0.00258 -0.00235 0.00883
Hg4 -0.00185 0.00121 0.00107
Hg5 0.00042 -0.00203 -0.00042
Hg6 -0.00088 0.00048 -0.00026
Hg7 0.00006 0.00137 0.00204
Au1 -0.00035 -0.00002 -0.00032
Au2 -0.00021 -0.00061 0.00113
Au3 -0.00089 -0.00062 -0.00264
Au4 0.00005 0.00034 0.00034
Au5 0.00115 0.00069 -0.00042
Au6 0.00091 0.00097 0.00042
Au7 0.00089 0.00054 0.00023
F1 0.00172 0.00533 -0.00358
F2 0.00007 -0.00008 0.00018
F3 -0.00097 0.00046 0.00594
F4 0.00361 -0.00297 0.00178
F5 0.00021 0.00019 0.00009
F6 0.00045 -0.00091 0.00162
F7 -0.00475 -0.00094 0.00159
F8 0.00051 -0.00037 0.00114
F9 0.00087 -0.00554 -0.00640
F10 0.00002 -0.00056 0.00055
F11 -0.00354 -0.00360 0.00110
F12 0.00714 0.00241 0.00531
F13 0.00189 0.00142 -0.00416
F14 0.00072 -0.00285 -0.00156
F15 -0.00628 -0.00601 0.01218
F16 -0.00053 -0.00113 -0.00053
F17 -0.00104 0.00056 0.00060
F18 0.00071 0.00358 -0.00189
F19 0.00018 0.00047 0.00107
F20 0.00072 0.00017 0.00112
F21 -0.01204 0.00368 0.00499
F22 0.04296 -0.04177 0.01164
F23 -0.00045 -0.00009 0.00178
F24 0.00697 0.00249 -0.00214
F25 0.00141 -0.00310 0.00131
F26 -0.00036 -0.00017 -0.00038
F27 -0.00005 -0.00077 0.00031
F28 -0.00680 -0.00168 -0.01346
F29 -0.00390 0.00417 -0.00109
F30 -0.00239 -0.00940 -0.00120
F31 -0.00098 0.00482 -0.00012
F32 -0.00072 0.00000 -0.00157

F22 moved by 0.00117 0.01495 -0.00002
K1 -0.00017 0.00027 0.00248
K2 -0.00016 -0.00102 -0.00173
K3 0.00232 -0.00037 -0.00288
K4 0.00048 0.00101 -0.00111
K5 -0.00142 -0.00398 0.00272
K6 -0.00563 -0.00361 -0.00129
Rb1 0.00649 -0.00338 -0.00216
Rb2 0.00279 0.00661 -0.00184
Rb3 0.00007 0.00021 -0.00014
Rb4 0.00113 0.00816 -0.00320
Rb5 -0.00063 0.00463 0.00005
Rb6 -0.00165 0.00043 -0.00340
Tl1 -0.00279 -0.00649 -0.00607
Tl2 -0.02743 0.06629 -0.01097
Tl3 0.00336 0.01071 -0.01578
Tl4 -0.00110 0.00850 0.00386
Tl5 -0.00005 -0.00060 -0.00041
Tl6 -0.00302 0.00367 0.01042
Hg1 0.00095 0.00093 -0.00221
Hg2 0.00031 -0.00119 -0.00153
Hg3 0.00320 -0.00377 0.01053
Hg4 -0.00190 0.00140 0.00089
Hg5 0.00033 -0.00192 -0.00027
Hg6 -0.00095 0.00036 -0.00032
Hg7 -0.00028 0.00210 0.00368
Au1 -0.00037 0.00022 0.00052
Au2 -0.00008 -0.00083 0.00120
Au3 -0.00087 -0.00057 -0.00275
Au4 0.00009 0.00038 0.00033
Au5 0.00113 0.00063 -0.00025
Au6 0.00098 0.00099 0.00048
Au7 0.00081 0.00041 0.00043
F1 0.00185 0.00787 -0.00577
F2 0.00000 -0.00072 0.00018
F3 -0.00231 -0.00075 0.00722
F4 0.00349 -0.00171 0.00194
F5 0.00023 0.00023 0.00017
F6 0.00051 -0.00032 -0.00083
F7 -0.00568 0.00131 0.00060
F8 0.00054 -0.00027 0.00122
F9 0.00114 -0.00456 -0.00454
F10 0.00010 -0.00068 0.00029
F11 -0.00388 -0.00406 0.00170
F12 0.00581 0.01230 0.01374
F13 0.00307 0.00149 -0.00689
F14 0.00042 -0.00063 -0.00155
F15 -0.00624 -0.00409 0.01276
F16 -0.00039 -0.00033 -0.00026
F17 -0.00097 0.00057 0.00070
F18 -0.00036 0.00404 -0.00684
F19 -0.00013 0.00096 0.00162
F20 0.00051 0.00032 0.00048
F21 -0.00993 -0.00126 0.00576
F22 0.03616 -0.09738 0.01728
F23 -0.00030 0.00044 0.00106
F24 0.00859 0.00912 -0.00741
F25 0.00136 -0.00310 0.00140
F26 0.00013 -0.00006 0.00040
F27 -0.00007 -0.00065 0.00081
F28 -0.00599 -0.00890 -0.01283
F29 -0.00406 0.00417 -0.00130
F30 -0.00212 -0.00711 -0.00011
F31 0.00204 0.00503 0.00230
F32 0.00052 -0.00141 -0.00259

F22 moved by -0.00117 -0.01495 0.00002
K1 -0.00015 0.00087 -0.00265
K2 -0.00036 0.00046 -0.00180
K3 0.00005 -0.00128 0.00216
K4 0.00043 0.00082 -0.00044
K5 -0.00026 -0.00043 0.00028
K6 -0.00318 -0.00943 -0.00414
Rb1 0.00657 0.00441 -0.00244
Rb2 -0.00241 -0.00383 0.00078
Rb3 -0.00002 -0.00108 0.00065
Rb4 0.00339 -0.00409 -0.00263
Rb5 -0.00296 -0.00545 -0.00221
Rb6 0.00206 -0.00145 0.00344
Tl1 -0.00003 0.00035 -0.00249
Tl2 0.03704 -0.07651 0.01321
Tl3 0.00023 0.01832 -0.01019
Tl4 -0.00165 0.00913 0.00708
Tl5 -0.00010 -0.00025 -0.00346
Tl6 -0.00359 0.01163 0.00739
Hg1 0.00103 0.00064 -0.00157
Hg2 0.00040 0.00003 -0.00117
Hg3 0.00249 -0.00050 0.00661
Hg4 -0.00177 0.00103 0.00115
Hg5 0.00043 -0.00197 -0.00117
Hg6 -0.00080 0.00062 -0.00011
Hg7 0.00125 0.00036 0.00080
Au1 -0.00041 -0.00017 -0.00178
Au2 -0.00037 -0.00038 0.00098
Au3 -0.00090 -0.00069 -0.00252
Au4 0.00003 0.00031 0.00036
Au5 0.00119 0.00071 -0.00058
Au6 0.00082 0.00100 0.00025
Au7 0.00093 0.00065 0.00002
F1 0.00034 0.00355 -0.00157
F2 -0.00015 0.00062 0.00143
F3 0.00168 -0.00249 0.00106
F4 0.00415 -0.00453 0.00173
F5 0.00016 0.00017 0.00010
F6 -0.00007 -0.00021 0.00233
F7 -0.00221 -0.00397 0.00304
F8 0.00050 -0.00049 0.00097
F9 0.00143 -0.00461 -0.00873
F10 0.00014 -0.00040 0.00080
F11 -0.00374 -0.00302 0.00082
F12 -0.00306 -0.01065 -0.01267
F13 0.00336 0.00070 -0.00052
F14 0.00124 -0.00706 -0.00098
F15 -0.00614 -0.00983 0.01074
F16 -0.00065 -0.00253 -0.00127
F17 -0.00120 0.00060 0.00051
F18 -0.00110 0.00278 0.00388
F19 0.00020 0.00002 0.00053
F20 0.00151 -0.00009 0.00230
F21 0.00669 0.00563 -0.00234
F22 -0.03972 0.09925 -0.01407
F23 -0.00093 -0.00084 0.00287
F24 -0.00301 -0.00456 0.00608
F25 0.00149 -0.00306 0.00123
F26 0.00009 -0.00017 -0.00163
F27 0.00011 -0.00092 -0.00053
F28 0.00495 0.00543 0.00831
F29 -0.00391 0.00366 -0.00132
F30 -0.00233 -0.01323 -0.00303
F31 0.00120 0.00497 -0.00151
F32 -0.00041 0.00146 -0.00231

F22 moved by 0.00260 0.00472 0.01400
K1 0.00005 0.00172 -0.00123
K2 -0.00021 -0.00061 -0.00235
K3 0.00204 -0.00171 -0.00148
K4 0.00045 0.00083 -0.00172
K5 -0.00090 -0.00199 0.00150
K6 -0.00441 -0.00526 0.00083
Rb1 0.00656 -0.00020 -0.00123
Rb2 -0.00007 0.00251 0.00196
Rb3 0.00011 -0.00029 -0.00114
Rb4 0.00244 0.00253 -0.00038
Rb5 -0.00186 0.00062 0.00197
Rb6 -0.00152 -0.00324 -0.00352
Tl1 -0.00228 -0.00420 -0.00328
Tl2 0.00475 0.00444 0.01380
Tl3 0.00242 0.01086 -0.01309
Tl4 -0.00131 0.00840 0.00407
Tl5 -0.00015 -0.00002 -0.00364
Tl6 -0.00320 0.00732 0.00965
Hg1 0.00107 0.00084 -0.00260
Hg2 0.00055 -0.00107 -0.00270
Hg3 0.00284 -0.00104 0.00872
Hg4 -0.00181 0.00116 0.00047
Hg5 0.00045 -0.00126 -0.00196
Hg6 -0.00087 0.00056 -0.00077
Hg7 0.00086 0.00188 0.00028
Au1 -0.00027 0.00021 -0.00115
Au2 -0.00018 -0.00068 0.00097
Au3 -0.00094 -0.00063 -0.00257
Au4 0.00000 0.00051 0.00037
Au5 0.00113 0.00061 -0.00043
Au6 0.00074 0.00101 0.00026
Au7 0.00092 0.00053 0.00002
F1 0.00105 0.00557 -0.00438
F2 0.00011 -0.00096 0.00279
F3 -0.00286 0.00144 0.00596
F4 0.00393 -0.00224 0.00169
F5 0.00009 0.00047 0.00078
F6 0.00002 -0.00120 0.00237
F7 -0.00421 -0.00083 0.00064
F8 0.00063 -0.00037 0.00168
F9 0.00155 -0.00290 -0.00585
F10 0.00007 -0.00086 0.00116
F11 -0.00410 -0.00371 0.00245
F12 0.00076 0.00948 0.00145
F13 0.00346 -0.00007 -0.00359
F14 0.00084 -0.00338 -0.00153
F15 -0.00587 -0.00595 0.01105
F16 -0.00020 -0.00077 0.00029
F17 -0.00116 0.00045 0.00124
F18 -0.00147 0.00014 0.00197
F19 -0.00049 0.00146 0.00224
F20 0.00145 0.00012 0.00217
F21 -0.00264 0.00219 -0.00089
F22 -0.00380 -0.01062 -0.02181
F23 -0.00094 -0.00019 0.00264
F24 0.00272 0.00059 -0.00247
F25 0.00146 -0.00310 0.00162
F26 0.00049 0.00041 0.00054
F27 0.00002 -0.00076 0.00072
F28 0.00461 -0.00735 0.00137
F29 -0.00365 0.00299 -0.00244
F30 -0.00242 -0.00926 -0.00160
F31 0.00224 0.00585 -0.00066
F32 0.00086 -0.00099 -0.00115

F22 moved by -0.00260 -0.00472 -0.01400
K1 -0.00036 -0.00056 0.00106
K2 -0.00031 0.00005 -0.00117
K3 0.00034 0.00009 0.00076
K4 0.00045 0.00100 0.00017
K5 -0.00079 -0.00242 0.00151
K6 -0.00456 -0.00789 -0.00620
Rb1 0.00650 0.00122 -0.00335
Rb2 0.00049 0.00027 -0.00305
Rb3 -0.00006 -0.00058 0.00164
Rb4 0.00241 0.00074 -0.00532
Rb5 -0.00193 -0.00151 -0.00446
Rb6 0.00191 0.00217 0.00355
Tl1 -0.00056 -0.00193 -0.00529
Tl2 0.00122 -0.00933 -0.01290
Tl3 0.00116 0.01814 -0.01284
Tl4 -0.00144 0.00924 0.00688
Tl5 -0.00001 -0.00082 -0.00023
Tl6 -0.00341 0.00797 0.00812
Hg1 0.00091 0.00072 -0.00118
Hg2 0.00015 -0.00009 0.00001
Hg3 0.00285 -0.00325 0.00840
Hg4 -0.00186 0.00127 0.00158
Hg5 0.00031 -0.00263 0.00052
Hg6 -0.00087 0.00041 0.00034
Hg7 0.00010 0.00056 0.00423
Au1 -0.00051 -0.00017 -0.00010
Au2 -0.00027 -0.00053 0.00122
Au3 -0.00083 -0.00063 -0.00270
Au4 0.00012 0.00018 0.00032
Au5 0.00120 0.00073 -0.00041
Au6 0.00106 0.00098 0.00047
Au7 0.00082 0.00052 0.00043
F1 0.00113 0.00584 -0.00293
F2 -0.00026 0.00086 -0.00118
F3 0.00219 -0.00462 0.00233
F4 0.00371 -0.00399 0.00197
F5 0.00030 -0.00007 -0.00052
F6 0.00042 0.00066 -0.00087
F7 -0.00364 -0.00185 0.00302
F8 0.00042 -0.00039 0.00052
F9 0.00100 -0.00631 -0.00742
F10 0.00017 -0.00022 -0.00006
F11 -0.00351 -0.00337 0.00004
F12 0.00218 -0.00773 0.00004
F13 0.00296 0.00228 -0.00379
F14 0.00083 -0.00433 -0.00097
F15 -0.00650 -0.00798 0.01242
F16 -0.00083 -0.00208 -0.00182
F17 -0.00101 0.00072 -0.00004
F18 0.00001 0.00676 -0.00496
F19 0.00056 -0.00047 -0.00009
F20 0.00057 0.00011 0.00061
F21 -0.00078 0.00211 0.00441
F22 0.00359 0.00838 0.02623
F23 -0.00029 -0.00021 0.00128
F24 0.00302 0.00412 0.00096
F25 0.00138 -0.00306 0.00101
F26 -0.00025 -0.00063 -0.00177
F27 0.00002 -0.00081 -0.00044
F28 -0.00559 0.00355 -0.00600
F29 -0.00422 0.00468 -0.00011
F30 -0.00204 -0.01106 -0.00152
F31 0.00100 0.00416 0.00143
F32 -0.00078 0.00106 -0.00378

F23 moved by 0.01500 -0.00001 -0.00002
K1 0.00157 -0.00038 -0.00044
K2 0.01037 -0.00712 -0.00295
K3 0.00112 -0.00081 0.00006
K4 0.00045 0.00165 -0.00164
K5 0.00542 -0.00320 0.00754
K6 -0.00450 -0.00672 -0.00215
Rb1 0.00652 0.00075 -0.00095
Rb2 0.00023 0.00142 -0.00055
Rb3 0.00020 -0.00029 -0.00041
Rb4 0.00248 0.00159 -0.00234
Rb5 -0.00171 -0.00055 -0.00067
Rb6 0.00035 -0.00026 0.00010
Tl1 -0.00134 -0.00280 -0.00368
Tl2 0.00280 -0.00310 0.00290
Tl3 -0.00043 0.01444 -0.01308
Tl4 -0.00121 0.00886 0.00571
Tl5 0.00751 -0.00735 -0.01164
Tl6 -0.00341 0.00778 0.01011
Hg1 -0.00070 0.00033 -0.00040
Hg2 0.01069 0.00799 -0.01119
Hg3 0.00283 -0.00204 0.00900
Hg4 -0.00125 0.00096 -0.00115
Hg5 -0.00020 -0.00176 -0.00220
Hg6 -0.00054 0.00061 -0.00033
Hg7 0.00048 0.00117 0.00244
Au1 -0.00045 -0.00006 -0.00068
Au2 -0.00040 -0.00061 0.00104
Au3 -0.00079 -0.00055 -0.00262
Au4 0.00007 0.00048 0.00017
Au5 0.00112 0.00048 -0.00064
Au6 0.00210 0.00091 0.00111
Au7 0.00061 -0.00114 -0.00187
F1 0.00129 0.00574 -0.00423
F2 0.00020 0.00032 0.00267
F3 -0.00043 -0.00152 0.00415
F4 0.00562 -0.00467 0.00003
F5 0.00111 -0.00039 0.00401
F6 -0.00144 -0.00301 0.00227
F7 -0.00390 -0.00128 0.00074
F8 0.00114 0.00049 0.00148
F9 0.00130 -0.00462 -0.00716
F10 0.00190 -0.00301 0.00097
F11 -0.00369 -0.00347 0.00112
F12 0.00129 0.00090 0.00008
F13 0.00316 0.00140 -0.00426
F14 0.00057 -0.00416 -0.00175
F15 -0.00659 -0.00685 0.01162
F16 0.00645 0.00321 0.00246
F17 -0.00143 0.00059 0.00097
F18 -0.00057 0.00344 -0.00201
F19 -0.00266 0.00018 0.00273
F20 0.00716 0.00053 0.00167
F21 -0.00137 0.00220 0.00126
F22 -0.00052 -0.00068 0.00159
F23 -0.04901 0.00893 0.01392
F24 0.00208 0.00285 -0.00232
F25 0.00073 -0.00308 0.00133
F26 0.00107 -0.00085 -0.00076
F27 -0.00017 -0.00067 -0.00028
F28 0.00011 -0.00107 -0.00378
F29 -0.00283 0.00373 -0.00195
F30 -0.00216 -0.01079 -0.00221
F31 0.00168 0.00472 -0.00012
F32 -0.00006 0.00020 -0.00280

F23 moved by -0.01500 0.00001 0.00002
K1 -0.00173 0.00171 0.00017
K2 -0.01001 0.00590 -0.00065
K3 0.00126 -0.00082 -0.00077
K4 0.00046 0.00019 0.00009
K5 -0.00735 -0.00115 -0.00491
K6 -0.00446 -0.00643 -0.00321
Rb1 0.00655 0.00029 -0.00363
Rb2 0.00022 0.00136 -0.00056
Rb3 -0.00015 -0.00059 0.00091
Rb4 0.00235 0.00172 -0.00337
Rb5 -0.00184 -0.00027 -0.00143
Rb6 0.00006 -0.00080 -0.00007
Tl1 -0.00150 -0.00332 -0.00486
Tl2 0.00349 -0.00236 -0.00188
Tl3 0.00397 0.01460 -0.01284
Tl4 -0.00154 0.00878 0.00524
Tl5 -0.00805 0.00711 0.00819
Tl6 -0.00320 0.00752 0.00769
Hg1 0.00267 0.00122 -0.00336
Hg2 -0.01013 -0.00956 0.00875
Hg3 0.00285 -0.00223 0.00813
Hg4 -0.00241 0.00146 0.00317
Hg5 0.00096 -0.00214 0.00075
Hg6 -0.00120 0.00036 -0.00010
Hg7 0.00049 0.00129 0.00207
Au1 -0.00032 0.00011 -0.00057
Au2 -0.00004 -0.00060 0.00114
Au3 -0.00098 -0.00071 -0.00265
Au4 0.00006 0.00021 0.00052
Au5 0.00121 0.00086 -0.00020
Au6 -0.00030 0.00107 -0.00041
Au7 0.00114 0.00218 0.00234
F1 0.00090 0.00567 -0.00309
F2 -0.00035 -0.00041 -0.00105
F3 -0.00019 -0.00170 0.00412
F4 0.00202 -0.00158 0.00361
F5 -0.00070 0.00078 -0.00371
F6 0.00193 0.00244 -0.00077
F7 -0.00396 -0.00140 0.00291
F8 -0.00009 -0.00124 0.00072
F9 0.00126 -0.00456 -0.00612
F10 -0.00165 0.00190 0.00012
F11 -0.00393 -0.00361 0.00138
F12 0.00157 0.00101 0.00133
F13 0.00327 0.00080 -0.00314
F14 0.00110 -0.00356 -0.00077
F15 -0.00576 -0.00708 0.01185
F16 -0.00753 -0.00619 -0.00406
F17 -0.00075 0.00058 0.00023
F18 -0.00089 0.00342 -0.00095
F19 0.00270 0.00084 -0.00059
F20 -0.00517 -0.00024 0.00115
F21 -0.00197 0.00210 0.00221
F22 -0.00019 -0.00134 0.00244
F23 0.04752 -0.00897 -0.01012
F24 0.00362 0.00181 0.00086
F25 0.00211 -0.00309 0.00131
F26 -0.00083 0.00060 -0.00048
F27 0.00020 -0.00090 0.00056
F28 -0.00119 -0.00255 -0.00086
F29 -0.00504 0.00395 -0.00061
F30 -0.00230 -0.00954 -0.00093
F31 0.00156 0.00530 0.00090
F32 0.00016 -0.00014 -0.00212

F23 moved by 0.00117 0.01495 -0.00002
K1 0.00151 0.00470 -0.00145
K2 -0.00759 0.00724 -0.00092
K3 0.00115 -0.00075 -0.00022
K4 0.00079 -0.00053 0.00007
K5 -0.00082 0.00166 0.00089
K6 -0.00449 -0.00690 -0.00284
Rb1 0.00660 0.00124 -0.00290
Rb2 0.00046 0.00018 0.00028
Rb3 -0.00015 -0.00305 0.00014
Rb4 0.00247 0.00133 -0.00338
Rb5 -0.00180 -0.00048 -0.00098
Rb6 0.00036 -0.00243 -0.00059
Tl1 -0.00134 -0.00263 -0.00409
Tl2 0.00271 -0.00300 0.00250
Tl3 0.00153 0.01124 -0.01696
Tl4 -0.00109 0.00806 0.00619
Tl5 -0.00242 0.00409 -0.00026
Tl6 -0.00310 0.00753 0.00841
Hg1 -0.00149 -0.00085 0.00482
Hg2 0.00353 0.00929 -0.00808
Hg3 0.00263 -0.00208 0.00799
Hg4 -0.00221 0.00268 0.00305
Hg5 0.00079 -0.00235 -0.00175
Hg6 -0.00124 -0.00083 0.00021
Hg7 0.00085 0.00071 0.00178
Au1 -0.00025 -0.00072 -0.00017
Au2 0.00004 -0.00069 0.00098
Au3 -0.00102 -0.00021 -0.00227
Au4 -0.00007 0.00027 0.00031
Au5 0.00149 0.00073 -0.00024
Au6 -0.00059 0.00106 0.00138
Au7 0.00242 0.00091 -0.00429
F1 0.00125 0.00574 -0.00341
F2 0.00012 0.00148 0.00180
F3 -0.00049 -0.00024 0.00457
F4 0.00379 -0.00285 0.00330
F5 0.00134 -0.00063 -0.00213
F6 -0.00434 0.00882 0.00192
F7 -0.00390 -0.00141 0.00246
F8 0.00102 0.00255 0.00034
F9 0.00122 -0.00458 -0.00668
F10 -0.00046 0.00218 0.00078
F11 -0.00413 -0.00394 0.00110
F12 0.00134 0.00081 0.00032
F13 0.00315 0.00148 -0.00329
F14 0.00076 -0.00397 -0.00109
F15 -0.00635 -0.00739 0.01310
F16 0.00488 0.00175 0.00353
F17 -0.00119 0.00129 0.00039
F18 -0.00028 0.00339 -0.00195
F19 -0.00104 0.00735 0.00050
F20 0.00133 -0.00168 0.00204
F21 -0.00154 0.00218 0.00147
F22 -0.00048 -0.00034 0.00179
F23 0.00483 -0.04617 0.00298
F24 0.00293 0.00226 -0.00261
F25 0.00053 -0.00280 0.00021
F26 0.00020 0.00150 -0.00053
F27 0.00009 -0.00016 -0.00033
F28 -0.00011 -0.00053 -0.00378
F29 -0.00369 0.00320 -0.00175
F30 -0.00233 -0.01060 -0.00170
F31 0.00171 0.00603 0.00109
F32 0.00014 -0.00012 -0.00205

F23 moved by -0.00117 -0.01495 0.00002
K1 -0.00152 -0.00316 0.00107
K2 0.00744 -0.00795 -0.00261
K3 0.00123 -0.00089 -0.00050
K4 0.00010 0.00237 -0.00162
K5 -0.00089 -0.00606 0.00211
K6 -0.00447 -0.00625 -0.00253
Rb1 0.00647 -0.00021 -0.00170
Rb2 -0.00001 0.00260 -0.00138
Rb3 0.00020 0.00218 0.00035
Rb4 0.00236 0.00198 -0.00233
Rb5 -0.00175 -0.00033 -0.00113
Rb6 0.00004 0.00137 0.00063
Tl1 -0.00151 -0.00349 -0.00447
Tl2 0.00359 -0.00244 -0.00151
Tl3 0.00206 0.01776 -0.00896
Tl4 -0.00167 0.00958 0.00475
Tl5 0.00171 -0.00434 -0.00318
Tl6 -0.00352 0.00776 0.00937
Hg1 0.00349 0.00243 -0.00866
Hg2 -0.00346 -0.01140 0.00634
Hg3 0.00306 -0.00220 0.00913
Hg4 -0.00145 -0.00027 -0.00100
Hg5 -0.00004 -0.00153 0.00030
Hg6 -0.00050 0.00182 -0.00065
Hg7 0.00012 0.00174 0.00272
Au1 -0.00053 0.00075 -0.00108
Au2 -0.00049 -0.00052 0.00121
Au3 -0.00074 -0.00105 -0.00301
Au4 0.00020 0.00042 0.00038
Au5 0.00083 0.00061 -0.00061
Au6 0.00241 0.00093 -0.00059
Au7 -0.00069 0.00017 0.00477
F1 0.00093 0.00568 -0.00391
F2 -0.00027 -0.00158 -0.00018
F3 -0.00014 -0.00297 0.00368
F4 0.00384 -0.00337 0.00037
F5 -0.00096 0.00105 0.00237
F6 0.00465 -0.00905 -0.00053
F7 -0.00396 -0.00127 0.00119
F8 0.00001 -0.00335 0.00186
F9 0.00134 -0.00461 -0.00659
F10 0.00075 -0.00332 0.00032
F11 -0.00349 -0.00314 0.00141
F12 0.00153 0.00110 0.00110
F13 0.00328 0.00072 -0.00410
F14 0.00091 -0.00374 -0.00142
F15 -0.00600 -0.00652 0.01037
F16 -0.00607 -0.00463 -0.00519
F17 -0.00098 -0.00013 0.00081
F18 -0.00118 0.00347 -0.00101
F19 0.00118 -0.00657 0.00160
F20 0.00066 0.00186 0.00071
F21 -0.00181 0.00211 0.00201
F22 -0.00023 -0.00169 0.00224
F23 -0.00536 0.04590 0.00003
F24 0.00277 0.00237 0.00116
F25 0.00232 -0.00337 0.00243
F26 0.00003 -0.00173 -0.00072
F27 -0.00006 -0.00142 0.00063
F28 -0.00097 -0.00310 -0.00086
F29 -0.00417 0.00446 -0.00078
F30 -0.00213 -0.00973 -0.00142
F31 0.00153 0.00400 -0.00031
F32 -0.00004 0.00018 -0.00286

F23 moved by 0.00260 0.00472 0.01400
K1 0.00168 0.00361 0.00211
K2 0.00039 -0.00035 0.00153
K3 0.00131 -0.00072 -0.00145
K4 0.00067 0.00043 0.00061
K5 0.00163 -0.00146 0.00668
K6 -0.00447 -0.00629 -0.00391
Rb1 0.00707 -0.00007 -0.00499
Rb2 0.00014 0.00215 -0.00086
Rb3 -0.00005 -0.00099 0.00178
Rb4 0.00240 0.00150 -0.00438
Rb5 -0.00193 0.00001 -0.00209
Rb6 0.00020 -0.00124 0.00031
Tl1 -0.00162 -0.00364 -0.00677
Tl2 0.00383 -0.00057 -0.00283
Tl3 0.00088 0.00995 -0.01472
Tl4 -0.00131 0.00837 0.00461
Tl5 -0.00925 0.01074 0.01806
Tl6 -0.00318 0.00691 0.00552
Hg1 0.00096 0.00097 -0.00167
Hg2 -0.00334 -0.00820 0.01382
Hg3 0.00269 -0.00226 0.00689
Hg4 -0.00214 0.00209 0.00165
Hg5 0.00063 -0.00286 0.00093
Hg6 -0.00159 -0.00007 0.00042
Hg7 0.00049 0.00128 0.00135
Au1 -0.00033 -0.00034 -0.00104
Au2 0.00021 -0.00069 0.00114
Au3 -0.00097 -0.00060 -0.00263
Au4 -0.00023 0.00027 0.00044
Au5 0.00141 0.00084 -0.00013
Au6 0.00032 0.00188 0.00238
Au7 0.00029 0.00202 0.00128
F1 0.00087 0.00568 -0.00205
F2 -0.00043 0.00041 -0.00138
F3 -0.00054 -0.00078 0.00403
F4 0.00301 -0.00181 0.00266
F5 -0.00024 -0.00002 -0.00200
F6 0.00091 -0.00180 -0.00312
F7 -0.00379 -0.00129 0.00448
F8 0.00014 -0.00057 0.00023
F9 0.00106 -0.00460 -0.00457
F10 -0.00116 0.00313 -0.00020
F11 -0.00393 -0.00388 0.00180
F12 0.00177 0.00095 0.00235
F13 0.00332 0.00073 -0.00245
F14 0.00100 -0.00271 0.00056
F15 -0.00550 -0.00510 0.01363
F16 0.00366 0.00372 -0.00204
F17 -0.00088 0.00093 -0.00004
F18 -0.00085 0.00321 -0.00039
F19 0.00077 0.00212 -0.00170
F20 0.00052 -0.00207 -0.00282
F21 -0.00210 0.00177 0.00275
F22 -0.00025 -0.00161 0.00283
F23 0.00566 -0.01325 -0.03667
F24 0.00162 0.00001 0.00186
F25 0.00154 -0.00314 0.00091
F26 0.00038 0.00129 -0.00207
F27 0.00028 -0.00064 0.00068
F28 -0.00070 -0.00241 -0.00232
F29 -0.00302 0.00277 0.00103
F30 -0.00207 -0.00879 0.00005
F31 0.00183 0.00556 0.00136
F32 0.00032 -0.00048 -0.00141

F23 moved by -0.00260 -0.00472 -0.01400
K1 -0.00201 -0.00248 -0.00232
K2 -0.00098 -0.00015 -0.00506
K3 0.00107 -0.00091 0.00074
K4 0.00024 0.00140 -0.00215
K5 -0.00375 -0.00283 -0.00422
K6 -0.00448 -0.00686 -0.00145
Rb1 0.00599 0.00112 0.00042
Rb2 0.00031 0.00062 -0.00027
Rb3 0.00010 0.00012 -0.00128
Rb4 0.00244 0.00182 -0.00132
Rb5 -0.00162 -0.00082 -0.00001
Rb6 0.00021 0.00019 -0.00029
Tl1 -0.00122 -0.00248 -0.00176
Tl2 0.00245 -0.00493 0.00383
Tl3 0.00271 0.01911 -0.01125
Tl4 -0.00144 0.00927 0.00635
Tl5 0.00838 -0.01094 -0.02160
Tl6 -0.00344 0.00839 0.01228
Hg1 0.00099 0.00058 -0.00205
Hg2 0.00399 0.00695 -0.01666
Hg3 0.00299 -0.00202 0.01024
Hg4 -0.00153 0.00035 0.00041
Hg5 0.00013 -0.00103 -0.00235
Hg6 -0.00016 0.00104 -0.00084
Hg7 0.00048 0.00117 0.00316
Au1 -0.00045 0.00038 -0.00022
Au2 -0.00065 -0.00052 0.00105
Au3 -0.00080 -0.00066 -0.00264
Au4 0.00036 0.00041 0.00024
Au5 0.00092 0.00050 -0.00071
Au6 0.00150 0.00014 -0.00155
Au7 0.00142 -0.00100 -0.00081
F1 0.00131 0.00573 -0.00528
F2 0.00028 -0.00051 0.00298
F3 -0.00008 -0.00245 0.00424
F4 0.00464 -0.00444 0.00103
F5 0.00064 0.00042 0.00225
F6 -0.00043 0.00119 0.00466
F7 -0.00407 -0.00139 -0.00083
F8 0.00091 -0.00017 0.00196
F9 0.00150 -0.00459 -0.00872
F10 0.00141 -0.00420 0.00129
F11 -0.00369 -0.00321 0.00070
F12 0.00109 0.00096 -0.00095
F13 0.00311 0.00147 -0.00495
F14 0.00066 -0.00501 -0.00308
F15 -0.00688 -0.00886 0.00984
F16 -0.00478 -0.00663 0.00055
F17 -0.00129 0.00024 0.00124
F18 -0.00061 0.00365 -0.00257
F19 -0.00071 -0.00111 0.00387
F20 0.00149 0.00227 0.00559
F21 -0.00124 0.00253 0.00072
F22 -0.00046 -0.00041 0.00121
F23 -0.00553 0.01226 0.04074
F24 0.00411 0.00467 -0.00334
F25 0.00129 -0.00302 0.00171
F26 -0.00016 -0.00152 0.00084
F27 -0.00024 -0.00093 -0.00040
F28 -0.00039 -0.00122 -0.00228
F29 -0.00487 0.00492 -0.00360
F30 -0.00239 -0.01155 -0.00319
F31 0.00141 0.00446 -0.00058
F32 -0.00022 0.00054 -0.00351

F24 moved by 0.01500 -0.00001 -0.00002
K1 0.00626 0.00214 0.00560
K2 -0.00034 -0.00011 -0.00198
K3 0.00026 -0.00062 0.00078
K4 0.00042 0.00081 -0.00084
K5 0.00392 0.00040 -0.00189
K6 -0.00516 -0.00739 -0.00229
Rb1 0.00860 0.00132 -0.00240
Rb2 0.00212 -0.00095 -0.00160
Rb3 0.00021 -0.00024 0.00050
Rb4 0.00291 0.00107 -0.00302
Rb5 -0.00089 -0.00067 -0.00075
Rb6 0.00036 -0.00182 -0.00056
Tl1 -0.00366 -0.00335 -0.00564
Tl2 0.05914 0.02419 -0.03362
Tl3 0.00045 0.01394 -0.01332
Tl4 -0.00132 0.00883 0.00556
Tl5 -0.00068 -0.00086 0.00038
Tl6 -0.00367 0.00723 0.00902
Hg1 0.00092 0.00065 -0.00168
Hg2 0.00052 -0.00096 -0.00063
Hg3 0.00306 -0.00246 0.00871
Hg4 -0.00181 0.00119 0.00113
Hg5 0.00019 -0.00173 -0.00122
Hg6 -0.00080 0.00052 -0.00014
Hg7 0.00048 0.00101 0.00282
Au1 -0.00044 -0.00001 -0.00042
Au2 -0.00025 -0.00063 0.00109
Au3 -0.00090 -0.00062 -0.00267
Au4 0.00011 0.00034 0.00031
Au5 0.00118 0.00066 -0.00040
Au6 0.00095 0.00103 0.00044
Au7 0.00081 0.00039 0.00035
F1 0.00110 0.00579 -0.00413
F2 -0.00019 0.00026 0.00180
F3 -0.00102 -0.00215 0.00412
F4 0.00433 -0.00355 0.00214
F5 0.00026 0.00018 0.00007
F6 0.00063 -0.00096 -0.00413
F7 -0.00374 -0.00125 0.00175
F8 0.00054 -0.00036 0.00105
F9 0.00079 -0.00540 -0.00558
F10 0.00041 -0.00066 0.00031
F11 -0.00376 -0.00339 0.00084
F12 -0.00450 -0.00132 -0.00932
F13 0.00323 0.00138 -0.00404
F14 0.00033 -0.00266 -0.00077
F15 -0.00601 -0.00567 0.01222
F16 -0.00019 0.00007 -0.00166
F17 -0.00115 0.00061 0.00060
F18 -0.00068 0.00385 -0.00209
F19 -0.00018 0.00071 0.00110
F20 0.00229 -0.00030 0.00104
F21 0.00011 0.00213 0.00169
F22 -0.00446 0.00514 0.00055
F23 -0.00137 -0.00005 0.00071
F24 -0.08572 -0.02778 0.03846
F25 0.00138 -0.00302 0.00127
F26 0.00052 0.00009 -0.00061
F27 0.00009 -0.00078 -0.00011
F28 0.00730 0.00649 0.00491
F29 0.01366 -0.00528 -0.00046
F30 0.00046 -0.00995 -0.00108
F31 0.00262 0.00418 0.00078
F32 -0.00003 0.00037 -0.00301

F24 moved by -0.01500 0.00001 0.00002
K1 -0.00647 -0.00094 -0.00547
K2 -0.00016 -0.00046 -0.00154
K3 0.00213 -0.00102 -0.00149
K4 0.00049 0.00102 -0.00071
K5 -0.00612 -0.00515 0.00522
K6 -0.00379 -0.00575 -0.00307
Rb1 0.00450 -0.00034 -0.00222
Rb2 -0.00189 0.00402 0.00051
Rb3 -0.00017 -0.00063 0.00000
Rb4 0.00192 0.00225 -0.00268
Rb5 -0.00267 -0.00014 -0.00137
Rb6 0.00005 0.00076 0.00060
Tl1 0.00079 -0.00276 -0.00287
Tl2 -0.04960 -0.02740 0.03177
Tl3 0.00313 0.01509 -0.01262
Tl4 -0.00143 0.00880 0.00539
Tl5 0.00052 0.00001 -0.00426
Tl6 -0.00294 0.00807 0.00876
Hg1 0.00106 0.00092 -0.00210
Hg2 0.00017 -0.00021 -0.00207
Hg3 0.00262 -0.00181 0.00841
Hg4 -0.00185 0.00124 0.00092
Hg5 0.00058 -0.00216 -0.00021
Hg6 -0.00094 0.00045 -0.00029
Hg7 0.00049 0.00145 0.00168
Au1 -0.00034 0.00005 -0.00084
Au2 -0.00019 -0.00058 0.00109
Au3 -0.00087 -0.00065 -0.00260
Au4 0.00002 0.00034 0.00037
Au5 0.00115 0.00068 -0.00044
Au6 0.00085 0.00096 0.00029
Au7 0.00093 0.00066 0.00010
F1 0.00108 0.00563 -0.00318
F2 0.00003 -0.00036 -0.00020
F3 0.00041 -0.00106 0.00414
F4 0.00330 -0.00268 0.00153
F5 0.00013 0.00022 0.00019
F6 -0.00015 0.00042 0.00566
F7 -0.00413 -0.00143 0.00191
F8 0.00050 -0.00040 0.00115
F9 0.00178 -0.00378 -0.00771
F10 -0.00017 -0.00042 0.00079
F11 -0.00385 -0.00369 0.00166
F12 0.00725 0.00318 0.01071
F13 0.00320 0.00082 -0.00335
F14 0.00134 -0.00507 -0.00175
F15 -0.00635 -0.00827 0.01125
F16 -0.00085 -0.00296 0.00014
F17 -0.00102 0.00056 0.00061
F18 -0.00078 0.00300 -0.00086
F19 0.00025 0.00027 0.00104
F20 -0.00028 0.00053 0.00175
F21 -0.00357 0.00215 0.00183
F22 0.00372 -0.00715 0.00349
F23 0.00017 -0.00033 0.00320
F24 0.08863 0.03035 -0.03787
F25 0.00146 -0.00314 0.00136
F26 -0.00029 -0.00031 -0.00063
F27 -0.00005 -0.00079 0.00040
F28 -0.00832 -0.00999 -0.00938
F29 -0.02119 0.01275 -0.00211
F30 -0.00494 -0.01039 -0.00206
F31 0.00061 0.00586 0.00000
F32 0.00013 -0.00031 -0.00191

F24 moved by 0.00117 0.01495 -0.00002
K1 0.00200 0.00483 0.00181
K2 0.00012 -0.00099 -0.00069
K3 0.00059 -0.00028 0.00034
K4 0.00045 0.00066 -0.00100
K5 0.00206 0.00203 -0.00035
K6 -0.00502 -0.00788 -0.00158
Rb1 0.00852 -0.00098 -0.00460
Rb2 -0.00472 0.00884 -0.00042
Rb3 0.00005 -0.00084 -0.00059
Rb4 0.00267 -0.00060 -0.00255
Rb5 -0.00092 -0.00036 0.00048
Rb6 0.00016 -0.00299 -0.00106
Tl1 -0.00269 -0.00210 -0.00614
Tl2 0.03486 0.02759 -0.02125
Tl3 0.00155 0.00897 -0.01309
Tl4 -0.00133 0.00886 0.00532
Tl5 -0.00007 0.00135 -0.00173
Tl6 -0.00304 0.00645 0.00787
Hg1 0.00088 0.00061 -0.00167
Hg2 0.00038 -0.00138 -0.00030
Hg3 0.00280 -0.00279 0.00829
Hg4 -0.00183 0.00121 0.00121
Hg5 0.00031 -0.00146 -0.00135
Hg6 -0.00080 0.00056 -0.00041
Hg7 0.00049 0.00096 0.00297
Au1 -0.00042 -0.00011 -0.00023
Au2 -0.00024 -0.00066 0.00112
Au3 -0.00096 -0.00060 -0.00271
Au4 0.00009 0.00036 0.00031
Au5 0.00119 0.00069 -0.00047
Au6 0.00089 0.00097 0.00048
Au7 0.00088 0.00057 0.00012
F1 0.00114 0.00683 -0.00289
F2 -0.00001 -0.00050 0.00202
F3 -0.00091 0.00092 0.00460
F4 0.00275 -0.00119 0.00133
F5 0.00023 0.00027 -0.00017
F6 -0.00041 -0.00246 0.00298
F7 -0.00463 -0.00028 0.00240
F8 0.00054 -0.00030 0.00127
F9 0.00083 -0.00552 -0.00531
F10 0.00013 -0.00078 0.00088
F11 -0.00377 -0.00346 0.00089
F12 -0.00137 -0.00417 -0.00492
F13 0.00319 0.00165 -0.00429
F14 0.00089 -0.00302 -0.00073
F15 -0.00457 -0.00403 0.01162
F16 -0.00046 -0.00001 -0.00182
F17 -0.00111 0.00055 0.00083
F18 -0.00060 0.00415 -0.00248
F19 -0.00007 0.00124 0.00113
F20 0.00123 -0.00077 0.00060
F21 -0.00147 0.00052 0.00080
F22 -0.00082 0.00636 -0.00230
F23 -0.00016 -0.00028 -0.00068
F24 -0.03331 -0.04040 0.02350
F25 0.00139 -0.00302 0.00129
F26 0.00032 0.00086 -0.00041
F27 0.00010 -0.00082 0.00003
F28 0.00501 0.00139 0.00253
F29 -0.00354 -0.00379 0.00187
F30 -0.00112 -0.00966 -0.00019
F31 0.00180 0.00797 0.00072
F32 -0.00011 0.00029 -0.00316

F24 moved by -0.00117 -0.01495 0.00002
K1 -0.00232 -0.00372 -0.00200
K2 -0.00064 0.00043 -0.00285
K3 0.00180 -0.00135 -0.00106
K4 0.00046 0.00117 -0.00055
K5 -0.00401 -0.00658 0.00352
K6 -0.00394 -0.00526 -0.00378
Rb1 0.00457 0.00189 -0.00002
Rb2 0.00481 -0.00569 -0.00066
Rb3 -0.00001 -0.00003 0.00109
Rb4 0.00216 0.00392 -0.00315
Rb5 -0.00263 -0.00044 -0.00259
Rb6 0.00024 0.00193 0.00109
Tl1 -0.00015 -0.00405 -0.00242
Tl2 -0.02720 -0.03288 0.02129
Tl3 0.00203 0.02006 -0.01287
Tl4 -0.00142 0.00878 0.00563
Tl5 -0.00009 -0.00220 -0.00214
Tl6 -0.00358 0.00884 0.00993
Hg1 0.00110 0.00096 -0.00211
Hg2 0.00032 0.00022 -0.00241
Hg3 0.00288 -0.00149 0.00884
Hg4 -0.00183 0.00122 0.00082
Hg5 0.00045 -0.00243 -0.00008
Hg6 -0.00094 0.00041 -0.00002
Hg7 0.00047 0.00150 0.00154
Au1 -0.00036 0.00015 -0.00103
Au2 -0.00020 -0.00055 0.00106
Au3 -0.00082 -0.00066 -0.00256
Au4 0.00004 0.00033 0.00038
Au5 0.00114 0.00065 -0.00037
Au6 0.00091 0.00102 0.00024
Au7 0.00086 0.00049 0.00033
F1 0.00104 0.00458 -0.00445
F2 -0.00015 0.00039 -0.00041
F3 0.00029 -0.00414 0.00367
F4 0.00491 -0.00506 0.00235
F5 0.00017 0.00014 0.00044
F6 0.00088 0.00190 -0.00150
F7 -0.00322 -0.00240 0.00124
F8 0.00051 -0.00046 0.00093
F9 0.00174 -0.00366 -0.00797
F10 0.00011 -0.00030 0.00022
F11 -0.00385 -0.00363 0.00162
F12 0.00420 0.00605 0.00640
F13 0.00324 0.00055 -0.00310
F14 0.00077 -0.00467 -0.00177
F15 -0.00782 -0.00992 0.01186
F16 -0.00057 -0.00285 0.00031
F17 -0.00106 0.00062 0.00037
F18 -0.00087 0.00270 -0.00049
F19 0.00014 -0.00026 0.00102
F20 0.00078 0.00101 0.00218
F21 -0.00193 0.00376 0.00269
F22 0.00013 -0.00831 0.00627
F23 -0.00107 -0.00011 0.00462
F24 0.03830 0.04475 -0.02419
F25 0.00145 -0.00315 0.00134
F26 -0.00009 -0.00109 -0.00081
F27 -0.00007 -0.00075 0.00026
F28 -0.00602 -0.00501 -0.00710
F29 -0.00439 0.01152 -0.00442
F30 -0.00333 -0.01066 -0.00294
F31 0.00144 0.00206 0.00005
F32 0.00021 -0.00023 -0.00176

F24 moved by 0.00260 0.00472 0.01400
K1 0.00411 0.00232 0.01048
K2 -0.00056 0.00077 -0.00205
K3 0.00178 -0.00033 -0.00189
K4 0.00041 0.00075 -0.00115
K5 -0.00100 -0.00138 0.00432
K6 -0.00424 -0.00625 -0.00254
Rb1 0.00732 -0.00076 -0.00055
Rb2 0.00008 0.00195 0.00197
Rb3 0.00018 -0.00125 -0.00034
Rb4 0.00222 0.00142 -0.00251
Rb5 -0.00241 0.00102 -0.00199
Rb6 0.00008 -0.00155 0.00040
Tl1 -0.00398 -0.00452 -0.00571
Tl2 -0.00912 -0.00647 0.02298
Tl3 0.00175 0.01360 -0.01132
Tl4 -0.00117 0.00856 0.00346
Tl5 0.00048 0.00053 -0.00673
Tl6 -0.00318 0.00538 0.00675
Hg1 0.00103 0.00106 -0.00252
Hg2 0.00079 0.00010 -0.00229
Hg3 0.00294 -0.00255 0.00743
Hg4 -0.00173 0.00123 0.00059
Hg5 0.00051 -0.00131 -0.00269
Hg6 -0.00094 0.00044 -0.00086
Hg7 0.00051 0.00156 0.00152
Au1 -0.00017 -0.00017 -0.00081
Au2 -0.00016 -0.00085 0.00102
Au3 -0.00108 -0.00066 -0.00278
Au4 -0.00002 0.00051 0.00035
Au5 0.00125 0.00064 -0.00050
Au6 0.00044 0.00096 0.00032
Au7 0.00105 0.00084 -0.00002
F1 0.00093 0.00611 -0.00274
F2 0.00041 0.00086 0.00309
F3 -0.00052 -0.00076 0.00370
F4 0.00355 -0.00281 0.00080
F5 0.00009 0.00031 0.00063
F6 -0.00317 0.00009 0.00745
F7 -0.00418 -0.00050 0.00222
F8 0.00056 -0.00049 0.00151
F9 0.00089 -0.00483 -0.00348
F10 -0.00009 -0.00052 0.00152
F11 -0.00388 -0.00383 0.00201
F12 -0.00025 -0.00045 0.01185
F13 0.00327 0.00083 -0.00323
F14 0.00069 -0.00162 0.00046
F15 -0.00551 -0.00639 0.01055
F16 -0.00053 -0.00210 -0.00090
F17 -0.00122 0.00057 0.00122
F18 -0.00090 0.00311 -0.00090
F19 -0.00009 0.00061 0.00128
F20 0.00306 -0.00057 0.00327
F21 -0.00140 0.00111 0.00054
F22 0.00019 -0.00424 0.00068
F23 -0.00207 -0.00186 0.00437
F24 0.01384 0.00397 -0.04570
F25 0.00147 -0.00314 0.00158
F26 0.00014 0.00014 -0.00081
F27 0.00009 -0.00082 0.00093
F28 0.00178 -0.00078 -0.00664
F29 -0.00566 0.00449 -0.00646
F30 -0.00049 -0.00715 0.00090
F31 0.00153 0.00572 -0.00022
F32 0.00028 -0.00067 -0.00176

F24 moved by -0.00260 -0.00472 -0.01400
K1 -0.00389 -0.00106 -0.00970
K2 0.00004 -0.00131 -0.00147
K3 0.00061 -0.00131 0.00117
K4 0.00049 0.00108 -0.00039
K5 -0.00066 -0.00302 -0.00133
K6 -0.00471 -0.00688 -0.00284
Rb1 0.00578 0.00171 -0.00409
Rb2 0.00038 0.00081 -0.00308
Rb3 -0.00013 0.00036 0.00085
Rb4 0.00262 0.00191 -0.00321
Rb5 -0.00115 -0.00183 -0.00014
Rb6 0.00032 0.00049 -0.00035
Tl1 0.00115 -0.00162 -0.00290
Tl2 0.01538 0.00104 -0.02169
Tl3 0.00182 0.01543 -0.01461
Tl4 -0.00158 0.00908 0.00748
Tl5 -0.00063 -0.00135 0.00283
Tl6 -0.00344 0.00993 0.01102
Hg1 0.00095 0.00051 -0.00127
Hg2 -0.00008 -0.00125 -0.00040
Hg3 0.00274 -0.00172 0.00969
Hg4 -0.00194 0.00120 0.00145
Hg5 0.00025 -0.00258 0.00124
Hg6 -0.00080 0.00053 0.00043
Hg7 0.00046 0.00090 0.00297
Au1 -0.00061 0.00021 -0.00045
Au2 -0.00029 -0.00036 0.00117
Au3 -0.00069 -0.00061 -0.00249
Au4 0.00014 0.00018 0.00034
Au5 0.00108 0.00069 -0.00034
Au6 0.00136 0.00103 0.00041
Au7 0.00068 0.00022 0.00047
F1 0.00125 0.00530 -0.00457
F2 -0.00056 -0.00093 -0.00147
F3 -0.00011 -0.00246 0.00455
F4 0.00409 -0.00343 0.00287
F5 0.00031 0.00009 -0.00037
F6 0.00355 -0.00061 -0.00584
F7 -0.00367 -0.00219 0.00145
F8 0.00049 -0.00027 0.00069
F9 0.00168 -0.00436 -0.00979
F10 0.00033 -0.00056 -0.00042
F11 -0.00374 -0.00326 0.00049
F12 0.00325 0.00245 -0.01065
F13 0.00316 0.00137 -0.00415
F14 0.00098 -0.00610 -0.00296
F15 -0.00686 -0.00754 0.01293
F16 -0.00051 -0.00076 -0.00065
F17 -0.00095 0.00060 -0.00001
F18 -0.00057 0.00374 -0.00204
F19 0.00016 0.00037 0.00086
F20 -0.00101 0.00077 -0.00049
F21 -0.00195 0.00319 0.00296
F22 -0.00088 0.00215 0.00340
F23 0.00083 0.00144 -0.00045
F24 -0.00871 0.00054 0.04330
F25 0.00137 -0.00302 0.00105
F26 0.00009 -0.00037 -0.00044
F27 -0.00006 -0.00075 -0.00065
F28 -0.00285 -0.00287 0.00190
F29 -0.00231 0.00324 0.00392
F30 -0.00400 -0.01319 -0.00404
F31 0.00171 0.00429 0.00101
F32 -0.00018 0.00072 -0.00315

F25 moved by 0.01500 -0.00001 -0.00002
K1 -0.00004 0.00067 -0.00005
K2 -0.00013 -0.00044 -0.00116
K3 0.00066 -0.00058 0.00031
K4 0.00243 0.00051 -0.00175
K5 -0.00090 -0.00209 0.00132
K6 -0.00449 -0.00648 -0.00278
Rb1 0.00655 0.00046 -0.00242
Rb2 0.00021 0.00142 -0.00063
Rb3 -0.00006 -0.00065 0.00005
Rb4 0.00243 0.00167 -0.00304
Rb5 -0.00157 -0.00019 -0.00111
Rb6 0.00028 -0.00059 0.00009
Tl1 -0.00141 -0.00322 -0.00431
Tl2 0.00314 -0.00265 0.00043
Tl3 0.00152 0.01404 -0.01341
Tl4 0.00418 -0.00340 0.01308
Tl5 -0.00076 -0.00026 -0.00192
Tl6 -0.00329 0.00725 0.00842
Hg1 -0.00099 0.00189 -0.00352
Hg2 0.00163 -0.00180 -0.00206
Hg3 0.00303 -0.00225 0.00817
Hg4 0.00940 0.02654 0.00403
Hg5 0.00022 -0.00209 -0.00058
Hg6 -0.00172 -0.00160 -0.00075
Hg7 -0.00080 0.00074 0.00231
Au1 -0.00055 0.00121 -0.00030
Au2 -0.00068 -0.00106 0.00147
Au3 -0.00107 -0.00034 -0.00219
Au4 -0.00117 -0.00177 0.00005
Au5 0.00142 0.00183 -0.00043
Au6 0.00138 -0.00028 0.00055
Au7 0.00222 -0.00014 0.00105
F1 0.00120 0.00573 -0.00334
F2 -0.00027 -0.00007 0.00046
F3 -0.00032 -0.00154 0.00421
F4 0.00396 -0.00314 0.00187
F5 0.00931 0.00408 -0.00802
F6 0.00020 -0.00045 0.00114
F7 -0.00390 -0.00130 0.00202
F8 0.00178 0.00025 0.00169
F9 0.00111 -0.00374 -0.00686
F10 0.00058 -0.00093 0.00040
F11 0.00283 -0.00204 0.00424
F12 0.00150 0.00095 0.00067
F13 0.00317 0.00092 -0.00356
F14 0.00078 -0.00374 -0.00107
F15 -0.00629 -0.00697 0.01196
F16 0.00028 -0.00103 0.00082
F17 -0.00125 0.00336 0.00090
F18 -0.00059 0.00319 -0.00139
F19 -0.00068 0.00095 0.00135
F20 0.00114 0.00000 0.00125
F21 -0.00170 0.00211 0.00173
F22 -0.00034 -0.00108 0.00208
F23 -0.00130 -0.00103 0.00250
F24 0.00281 0.00230 -0.00066
F25 -0.04141 -0.02925 0.00232
F26 0.00047 0.00005 -0.00100
F27 0.01056 0.00939 -0.00759
F28 -0.00053 -0.00183 -0.00230
F29 -0.00391 0.00382 -0.00122
F30 -0.00224 -0.00991 -0.00154
F31 0.00164 0.00503 0.00048
F32 0.00035 -0.00038 -0.00246

F25 moved by -0.01500 0.00001 0.00002
K1 -0.00028 0.00048 -0.00013
K2 -0.00038 -0.00011 -0.00237
K3 0.00172 -0.00105 -0.00104
K4 -0.00148 0.00129 0.00012
K5 -0.00079 -0.00231 0.00169
K6 -0.00446 -0.00667 -0.00258
Rb1 0.00652 0.00058 -0.00216
Rb2 0.00024 0.00136 -0.00049
Rb3 0.00010 -0.00022 0.00045
Rb4 0.00240 0.00165 -0.00266
Rb5 -0.00198 -0.00062 -0.00099
Rb6 0.00012 -0.00047 -0.00005
Tl1 -0.00143 -0.00290 -0.00424
Tl2 0.00314 -0.00281 0.00057
Tl3 0.00206 0.01499 -0.01252
Tl4 -0.00719 0.02130 -0.00222
Tl5 0.00063 -0.00058 -0.00197
Tl6 -0.00333 0.00806 0.00938
Hg1 0.00249 -0.00028 -0.00026
Hg2 -0.00095 0.00070 -0.00066
Hg3 0.00265 -0.00203 0.00897
Hg4 -0.01307 -0.02339 -0.00200
Hg5 0.00055 -0.00179 -0.00087
Hg6 -0.00002 0.00262 0.00032
Hg7 0.00176 0.00169 0.00218
Au1 -0.00023 -0.00119 -0.00096
Au2 0.00028 -0.00019 0.00068
Au3 -0.00070 -0.00093 -0.00309
Au4 0.00131 0.00250 0.00064
Au5 0.00090 -0.00052 -0.00041
Au6 0.00043 0.00228 0.00017
Au7 -0.00053 0.00126 -0.00062
F1 0.00098 0.00568 -0.00399
F2 0.00012 -0.00003 0.00116
F3 -0.00030 -0.00168 0.00405
F4 0.00368 -0.00310 0.00180
F5 -0.00881 -0.00355 0.00811
F6 0.00025 -0.00009 0.00036
F7 -0.00396 -0.00138 0.00162
F8 -0.00074 -0.00105 0.00048
F9 0.00146 -0.00546 -0.00640
F10 -0.00035 -0.00015 0.00070
F11 -0.01029 -0.00496 -0.00161
F12 0.00136 0.00096 0.00074
F13 0.00326 0.00129 -0.00384
F14 0.00089 -0.00398 -0.00144
F15 -0.00607 -0.00696 0.01151
F16 -0.00133 -0.00184 -0.00238
F17 -0.00091 -0.00219 0.00030
F18 -0.00088 0.00369 -0.00156
F19 0.00076 0.00001 0.00079
F20 0.00088 0.00023 0.00154
F21 -0.00164 0.00219 0.00174
F22 -0.00036 -0.00095 0.00195
F23 0.00008 0.00066 0.00141
F24 0.00290 0.00236 -0.00081
F25 0.04496 0.02219 0.00039
F26 -0.00024 -0.00029 -0.00024
F27 -0.01080 -0.01133 0.00819
F28 -0.00055 -0.00180 -0.00233
F29 -0.00396 0.00385 -0.00134
F30 -0.00222 -0.01043 -0.00159
F31 0.00160 0.00499 0.00030
F32 -0.00025 0.00045 -0.00246

F25 moved by 0.00117 0.01495 -0.00002
K1 -0.00024 0.00031 -0.00018
K2 -0.00004 -0.00027 -0.00082
K3 0.00101 -0.00024 0.00018
K4 0.00086 0.00335 -0.00037
K5 -0.00084 -0.00232 0.00167
K6 -0.00441 -0.00655 -0.00270
Rb1 0.00655 0.00048 -0.00217
Rb2 0.00023 0.00136 -0.00056
Rb3 -0.00028 -0.00048 -0.00041
Rb4 0.00235 0.00168 -0.00280
Rb5 -0.00179 -0.00039 -0.00127
Rb6 0.00020 -0.00041 -0.00019
Tl1 -0.00154 -0.00310 -0.00390
Tl2 0.00317 -0.00277 0.00066
Tl3 0.00178 0.01512 -0.01273
Tl4 -0.00593 0.05252 -0.01309
Tl5 0.00048 -0.00084 -0.00195
Tl6 -0.00303 0.00776 0.00873
Hg1 -0.00314 0.00466 -0.00356
Hg2 -0.00065 0.00056 -0.00087
Hg3 0.00323 -0.00115 0.00806
Hg4 0.02190 0.05861 0.00587
Hg5 0.00119 -0.00130 -0.00114
Hg6 -0.00186 -0.00148 -0.00063
Hg7 0.00027 0.00078 0.00139
Au1 -0.00216 0.00481 0.00230
Au2 0.00295 -0.00644 -0.00251
Au3 -0.00202 0.00037 -0.00325
Au4 -0.00380 -0.00652 0.00086
Au5 0.00042 -0.00380 -0.00013
Au6 0.00037 -0.00059 0.00099
Au7 -0.00091 0.00159 -0.00021
F1 0.00094 0.00545 -0.00375
F2 -0.00016 0.00024 0.00093
F3 -0.00026 -0.00174 0.00421
F4 0.00381 -0.00326 0.00165
F5 0.00975 -0.00098 -0.00972
F6 0.00030 0.00011 0.00032
F7 -0.00396 -0.00137 0.00181
F8 0.00065 -0.00108 0.00137
F9 0.00058 -0.00640 -0.00568
F10 -0.00029 0.00009 0.00072
F11 -0.00034 -0.00361 0.00300
F12 0.00143 0.00090 0.00050
F13 0.00318 0.00092 -0.00340
F14 0.00105 -0.00358 -0.00100
F15 -0.00611 -0.00698 0.01160
F16 -0.00069 -0.00176 -0.00179
F17 0.00005 0.00614 0.00062
F18 -0.00094 0.00447 -0.00155
F19 0.00021 -0.00040 0.00123
F20 0.00099 0.00055 0.00154
F21 -0.00171 0.00212 0.00171
F22 -0.00033 -0.00104 0.00201
F23 -0.00067 0.00001 0.00185
F24 0.00291 0.00239 -0.00082
F25 -0.02890 -0.10639 0.03005
F26 -0.00011 -0.00064 -0.00024
F27 0.00939 0.00318 -0.00522
F28 -0.00054 -0.00177 -0.00228
F29 -0.00395 0.00390 -0.00138
F30 -0.00239 -0.00959 -0.00150
F31 0.00160 0.00496 0.00040
F32 0.00019 -0.00010 -0.00240

F25 moved by -0.00117 -0.01495 0.00002
K1 -0.00007 0.00084 0.00000
K2 -0.00046 -0.00028 -0.00272
K3 0.00136 -0.00141 -0.00088
K4 0.00012 -0.00162 -0.00132
K5 -0.00085 -0.00208 0.00132
K6 -0.00455 -0.00659 -0.00267
Rb1 0.00652 0.00056 -0.00242
Rb2 0.00022 0.00142 -0.00056
Rb3 0.00033 -0.00041 0.00091
Rb4 0.00248 0.00164 -0.00292
Rb5 -0.00176 -0.00041 -0.00082
Rb6 0.00020 -0.00066 0.00021
Tl1 -0.00130 -0.00304 -0.00465
Tl2 0.00312 -0.00270 0.00032
Tl3 0.00179 0.01389 -0.01325
Tl4 0.00376 -0.03779 0.02661
Tl5 -0.00065 0.00000 -0.00192
Tl6 -0.00359 0.00752 0.00901
Hg1 0.00496 -0.00309 -0.00024
Hg2 0.00133 -0.00169 -0.00188
Hg3 0.00245 -0.00312 0.00907
Hg4 -0.02331 -0.05139 -0.00355
Hg5 -0.00044 -0.00261 -0.00028
Hg6 0.00012 0.00239 0.00022
Hg7 0.00069 0.00172 0.00312
Au1 0.00132 -0.00463 -0.00349
Au2 -0.00335 0.00514 0.00473
Au3 0.00030 -0.00163 -0.00199
Au4 0.00386 0.00706 -0.00023
Au5 0.00196 0.00517 -0.00069
Au6 0.00144 0.00260 -0.00027
Au7 0.00260 -0.00049 0.00065
F1 0.00122 0.00596 -0.00355
F2 0.00001 -0.00031 0.00067
F3 -0.00036 -0.00147 0.00406
F4 0.00384 -0.00298 0.00203
F5 -0.00919 0.00118 0.00977
F6 0.00015 -0.00065 0.00121
F7 -0.00390 -0.00131 0.00186
F8 0.00037 0.00037 0.00082
F9 0.00198 -0.00279 -0.00759
F10 0.00054 -0.00118 0.00036
F11 -0.00730 -0.00357 -0.00050
F12 0.00143 0.00101 0.00091
F13 0.00326 0.00124 -0.00396
F14 0.00063 -0.00414 -0.00150
F15 -0.00626 -0.00696 0.01189
F16 -0.00033 -0.00110 0.00029
F17 -0.00226 -0.00514 0.00049
F18 -0.00052 0.00237 -0.00142
F19 -0.00013 0.00138 0.00094
F20 0.00103 -0.00033 0.00124
F21 -0.00164 0.00218 0.00176
F22 -0.00037 -0.00099 0.00203
F23 -0.00057 -0.00043 0.00208
F24 0.00280 0.00227 -0.00064
F25 0.02921 0.09890 -0.02999
F26 0.00034 0.00042 -0.00099
F27 -0.00960 -0.00465 0.00558
F28 -0.00054 -0.00186 -0.00234
F29 -0.00392 0.00377 -0.00117
F30 -0.00207 -0.01071 -0.00162
F31 0.00164 0.00507 0.00040
F32 -0.00009 0.00014 -0.00253

F25 moved by 0.00260 0.00472 0.01400
K1 -0.00013 0.00060 -0.00011
K2 -0.00011 0.00054 -0.00236
K3 0.00137 -0.00065 -0.00061
K4 0.00121 0.00080 0.00015
K5 -0.00086 -0.00191 0.00116
K6 -0.00448 -0.00658 -0.00306
Rb1 0.00655 0.00060 -0.00273
Rb2 0.00023 0.00118 -0.00085
Rb3 -0.00036 -0.00138 -0.00031
Rb4 0.00244 0.00167 -0.00335
Rb5 -0.00198 -0.00062 -0.00181
Rb6 0.00019 -0.00090 -0.00074
Tl1 -0.00135 -0.00305 -0.00475
Tl2 0.00313 -0.00288 -0.00028
Tl3 0.00187 0.01457 -0.01482
Tl4 0.00412 -0.01328 0.02703
Tl5 -0.00011 -0.00007 -0.00119
Tl6 -0.00334 0.00750 0.00812
Hg1 -0.00067 0.00127 0.00092
Hg2 -0.00047 0.00045 -0.00179
Hg3 0.00324 -0.00230 0.00790
Hg4 0.01094 0.03324 0.00755
Hg5 0.00061 -0.00353 0.00026
Hg6 -0.00201 -0.00143 0.00166
Hg7 0.00020 0.00040 0.00254
Au1 -0.00148 0.00234 0.00016
Au2 -0.00185 0.00024 0.00196
Au3 -0.00128 -0.00004 -0.00240
Au4 -0.00074 -0.00205 -0.00026
Au5 0.00113 0.00159 -0.00037
Au6 0.00130 -0.00006 0.00059
Au7 0.00133 0.00106 0.00076
F1 0.00120 0.00570 -0.00310
F2 -0.00012 0.00163 0.00022
F3 -0.00033 -0.00144 0.00458
F4 0.00397 -0.00329 0.00233
F5 -0.00333 -0.00559 -0.00101
F6 0.00029 0.00001 0.00058
F7 -0.00387 -0.00142 0.00240
F8 -0.00047 0.00041 -0.00007
F9 0.00188 -0.00574 -0.00728
F10 0.00030 0.00006 -0.00001
F11 0.00186 -0.00255 0.00165
F12 0.00153 0.00098 0.00101
F13 0.00331 0.00082 -0.00343
F14 0.00087 -0.00387 -0.00113
F15 -0.00637 -0.00718 0.01227
F16 -0.00013 -0.00139 0.00050
F17 0.00077 0.00724 -0.00053
F18 -0.00055 0.00314 -0.00151
F19 0.00154 -0.00090 0.00191
F20 0.00074 -0.00031 0.00105
F21 -0.00178 0.00217 0.00202
F22 -0.00034 -0.00095 0.00230
F23 -0.00072 -0.00129 0.00195
F24 0.00282 0.00232 -0.00047
F25 -0.01361 -0.01118 -0.02773
F26 -0.00047 -0.00034 0.00066
F27 -0.00231 -0.00221 -0.00245
F28 -0.00050 -0.00157 -0.00198
F29 -0.00400 0.00381 -0.00097
F30 -0.00225 -0.01011 -0.00135
F31 0.00166 0.00523 0.00095
F32 -0.00026 0.00049 -0.00232

F25 moved by -0.00260 -0.00472 -0.01400
K1 -0.00018 0.00055 -0.00007
K2 -0.00040 -0.00111 -0.00117
K3 0.00101 -0.00098 -0.00011
K4 -0.00018 0.00087 -0.00195
K5 -0.00083 -0.00249 0.00184
K6 -0.00447 -0.00657 -0.00230
Rb1 0.00652 0.00044 -0.00185
Rb2 0.00022 0.00160 -0.00026
Rb3 0.00042 0.00052 0.00082
Rb4 0.00240 0.00164 -0.00235
Rb5 -0.00158 -0.00020 -0.00031
Rb6 0.00022 -0.00015 0.00078
Tl1 -0.00149 -0.00306 -0.00380
Tl2 0.00316 -0.00259 0.00127
Tl3 0.00170 0.01444 -0.01111
Tl4 -0.00686 0.03045 -0.01606
Tl5 -0.00004 -0.00076 -0.00271
Tl6 -0.00328 0.00781 0.00968
Hg1 0.00270 0.00030 -0.00471
Hg2 0.00122 -0.00164 -0.00091
Hg3 0.00244 -0.00198 0.00924
Hg4 -0.01439 -0.03037 -0.00588
Hg5 0.00015 -0.00034 -0.00171
Hg6 0.00029 0.00242 -0.00213
Hg7 0.00077 0.00203 0.00197
Au1 0.00069 -0.00231 -0.00141
Au2 0.00142 -0.00146 0.00021
Au3 -0.00049 -0.00123 -0.00287
Au4 0.00089 0.00277 0.00093
Au5 0.00120 -0.00026 -0.00047
Au6 0.00051 0.00205 0.00013
Au7 0.00041 -0.00001 -0.00031
F1 0.00098 0.00572 -0.00423
F2 -0.00003 -0.00175 0.00139
F3 -0.00030 -0.00177 0.00367
F4 0.00367 -0.00295 0.00134
F5 0.00374 0.00603 0.00137
F6 0.00015 -0.00056 0.00095
F7 -0.00399 -0.00126 0.00125
F8 0.00151 -0.00118 0.00229
F9 0.00067 -0.00350 -0.00596
F10 -0.00006 -0.00116 0.00111
F11 -0.00935 -0.00450 0.00089
F12 0.00133 0.00093 0.00040
F13 0.00312 0.00139 -0.00397
F14 0.00079 -0.00384 -0.00139
F15 -0.00600 -0.00675 0.01120
F16 -0.00091 -0.00147 -0.00203
F17 -0.00298 -0.00620 0.00174
F18 -0.00092 0.00373 -0.00145
F19 -0.00150 0.00191 0.00020
F20 0.00128 0.00054 0.00173
F21 -0.00157 0.00213 0.00145
F22 -0.00037 -0.00107 0.00173
F23 -0.00051 0.00090 0.00198
F24 0.00288 0.00233 -0.00099
F25 0.01583 0.00526 0.03096
F26 0.00071 0.00012 -0.00191
F27 0.00241 0.00067 0.00268
F28 -0.00058 -0.00207 -0.00264
F29 -0.00387 0.00387 -0.00158
F30 -0.00222 -0.01022 -0.00179
F31 0.00159 0.00480 -0.00018
F32 0.00035 -0.00042 -0.00260

F26 moved by 0.01500 -0.00001 -0.00002
K1 -0.00046 0.00038 -0.00005
K2 0.00086 0.00269 -0.00157
K3 0.00120 -0.00083 -0.00032
K4 0.00293 0.00112 -0.00210
K5 -0.00096 -0.00299 0.00176
K6 -0.00429 -0.00649 -0.00274
Rb1 0.00639 0.00050 -0.00231
Rb2 0.00073 0.00222 -0.00017
Rb3 0.01094 -0.00909 0.00462
Rb4 0.00191 0.00184 -0.00220
Rb5 -0.00179 -0.00037 -0.00098
Rb6 0.01409 0.00636 0.01019
Tl1 -0.00139 -0.00319 -0.00409
Tl2 0.00293 -0.00347 -0.00024
Tl3 0.02502 0.02609 -0.03522
Tl4 -0.00149 0.00862 0.00602
Tl5 0.00011 -0.00016 -0.00250
Tl6 -0.00323 0.00761 0.00935
Hg1 0.00141 0.00090 -0.00200
Hg2 -0.00298 -0.00067 -0.00383
Hg3 0.00282 -0.00213 0.00876
Hg4 -0.00215 0.00175 0.00172
Hg5 0.00046 -0.00262 -0.00004
Hg6 -0.00081 0.00049 -0.00056
Hg7 0.00052 0.00125 0.00230
Au1 -0.00041 0.00009 -0.00052
Au2 -0.00017 -0.00060 0.00108
Au3 -0.00085 -0.00065 -0.00264
Au4 0.00006 0.00030 0.00038
Au5 0.00112 0.00064 -0.00040
Au6 0.00089 0.00101 0.00033
Au7 0.00099 0.00049 0.00027
F1 0.00109 0.00573 -0.00381
F2 0.00185 0.00162 -0.00044
F3 0.01073 -0.00788 -0.00213
F4 -0.00072 -0.00552 0.00604
F5 -0.00008 -0.00092 -0.00139
F6 0.00010 -0.00111 0.00092
F7 -0.00415 -0.00121 0.00123
F8 -0.00070 -0.00025 0.00137
F9 0.00132 -0.00460 -0.00687
F10 -0.00077 -0.00061 0.00079
F11 -0.00392 -0.00358 0.00120
F12 0.00145 0.00099 0.00067
F13 0.00318 0.00109 -0.00388
F14 0.00085 -0.00385 -0.00147
F15 -0.00624 -0.00670 0.01084
F16 0.00223 0.01070 0.00188
F17 0.00013 0.00104 0.00105
F18 -0.00072 0.00342 -0.00159
F19 0.00612 -0.00095 0.00015
F20 0.00055 0.00026 0.00156
F21 -0.00193 0.00212 0.00182
F22 0.00012 -0.00104 0.00233
F23 0.00034 -0.00019 0.00207
F24 0.00326 0.00250 -0.00084
F25 0.00177 -0.00334 0.00071
F26 -0.06160 -0.01510 0.01291
F27 0.00010 -0.00082 0.00015
F28 -0.00091 -0.00016 -0.00133
F29 -0.00418 0.00414 -0.00132
F30 -0.00227 -0.01017 -0.00166
F31 -0.00146 0.00330 -0.00071
F32 0.00005 0.00003 -0.00251

F26 moved by -0.01500 0.00001 0.00002
K1 0.00015 0.00078 -0.00012
K2 -0.00143 -0.00320 -0.00194
K3 0.00118 -0.00080 -0.00040
K4 -0.00218 0.00066 0.00080
K5 -0.00073 -0.00140 0.00123
K6 -0.00468 -0.00666 -0.00263
Rb1 0.00667 0.00055 -0.00228
Rb2 -0.00027 0.00055 -0.00095
Rb3 -0.01036 0.00768 -0.00380
Rb4 0.00293 0.00147 -0.00351
Rb5 -0.00176 -0.00044 -0.00113
Rb6 -0.01453 -0.00789 -0.01083
Tl1 -0.00145 -0.00293 -0.00447
Tl2 0.00336 -0.00197 0.00124
Tl3 -0.02144 0.00329 0.00847
Tl4 -0.00126 0.00902 0.00492
Tl5 -0.00026 -0.00067 -0.00138
Tl6 -0.00338 0.00769 0.00842
Hg1 0.00057 0.00067 -0.00177
Hg2 0.00373 -0.00053 0.00114
Hg3 0.00286 -0.00215 0.00836
Hg4 -0.00152 0.00068 0.00032
Hg5 0.00030 -0.00125 -0.00141
Hg6 -0.00092 0.00049 0.00012
Hg7 0.00045 0.00120 0.00220
Au1 -0.00037 -0.00005 -0.00074
Au2 -0.00027 -0.00061 0.00111
Au3 -0.00092 -0.00061 -0.00263
Au4 0.00006 0.00039 0.00031
Au5 0.00121 0.00070 -0.00044
Au6 0.00091 0.00098 0.00040
Au7 0.00075 0.00056 0.00018
F1 0.00109 0.00569 -0.00350
F2 -0.00198 -0.00174 0.00207
F3 -0.01132 0.00466 0.01026
F4 0.00847 -0.00073 -0.00238
F5 0.00048 0.00132 0.00165
F6 0.00034 0.00056 0.00059
F7 -0.00371 -0.00147 0.00244
F8 0.00174 -0.00050 0.00082
F9 0.00124 -0.00459 -0.00640
F10 0.00100 -0.00048 0.00031
F11 -0.00370 -0.00351 0.00131
F12 0.00142 0.00092 0.00074
F13 0.00325 0.00111 -0.00350
F14 0.00082 -0.00386 -0.00104
F15 -0.00613 -0.00722 0.01262
F16 -0.00335 -0.01348 -0.00347
F17 -0.00230 0.00012 0.00017
F18 -0.00074 0.00344 -0.00136
F19 -0.00612 0.00199 0.00203
F20 0.00147 -0.00005 0.00121
F21 -0.00142 0.00218 0.00165
F22 -0.00083 -0.00100 0.00170
F23 -0.00156 -0.00021 0.00185
F24 0.00245 0.00216 -0.00063
F25 0.00107 -0.00282 0.00193
F26 0.06224 0.01541 -0.01310
F27 -0.00007 -0.00075 0.00014
F28 -0.00016 -0.00349 -0.00330
F29 -0.00369 0.00352 -0.00123
F30 -0.00219 -0.01016 -0.00147
F31 0.00472 0.00677 0.00155
F32 0.00005 0.00003 -0.00241

F26 moved by 0.00117 0.01495 -0.00002
K1 -0.00023 -0.00130 -0.00018
K2 0.00214 -0.00123 -0.00366
K3 0.00119 -0.00088 -0.00030
K4 0.00084 0.00416 -0.00064
K5 -0.00128 -0.00440 0.00222
K6 -0.00437 -0.00630 -0.00282
Rb1 0.00671 -0.00008 -0.00101
Rb2 0.00090 0.00006 -0.00244
Rb3 -0.00574 0.00538 -0.00193
Rb4 0.00207 0.00245 -0.00251
Rb5 -0.00178 -0.00042 -0.00113
Rb6 0.00745 0.00529 0.00469
Tl1 -0.00144 -0.00343 -0.00390
Tl2 0.00301 -0.00473 -0.00050
Tl3 0.01438 0.04267 -0.03772
Tl4 -0.00137 0.00905 0.00613
Tl5 -0.00004 -0.00375 -0.00209
Tl6 -0.00330 0.00778 0.00990
Hg1 0.00131 0.00226 -0.00212
Hg2 -0.00338 -0.00015 -0.00651
Hg3 0.00292 -0.00203 0.00894
Hg4 -0.00145 0.00110 0.00010
Hg5 0.00022 -0.00409 0.00163
Hg6 -0.00117 -0.00008 0.00135
Hg7 0.00042 0.00126 0.00223
Au1 -0.00034 0.00010 -0.00067
Au2 -0.00016 -0.00058 0.00110
Au3 -0.00077 -0.00076 -0.00258
Au4 0.00003 0.00020 0.00047
Au5 0.00113 0.00063 -0.00024
Au6 0.00086 0.00103 0.00030
Au7 0.00097 0.00036 0.00047
F1 0.00103 0.00555 -0.00411
F2 -0.00008 0.00326 -0.00149
F3 0.00274 -0.00872 0.00651
F4 -0.00283 0.00082 -0.00526
F5 -0.00031 0.00008 0.00237
F6 0.00023 0.00198 0.00028
F7 -0.00391 -0.00148 0.00044
F8 0.00000 -0.00117 -0.00079
F9 0.00138 -0.00457 -0.00708
F10 0.00018 0.00155 -0.00105
F11 -0.00385 -0.00361 0.00136
F12 0.00146 0.00124 0.00066
F13 0.00319 0.00102 -0.00381
F14 0.00082 -0.00395 -0.00161
F15 -0.00627 -0.00797 0.01051
F16 0.01152 0.01668 0.00207
F17 -0.00102 0.00115 -0.00131
F18 -0.00079 0.00344 -0.00146
F19 0.00028 -0.00264 0.00170
F20 0.00154 0.00191 0.00211
F21 -0.00175 0.00240 0.00203
F22 -0.00026 -0.00096 0.00257
F23 -0.00127 0.00148 0.00305
F24 0.00309 0.00330 -0.00083
F25 0.00162 -0.00365 0.00117
F26 -0.02031 -0.05164 0.03181
F27 0.00001 -0.00103 0.00002
F28 -0.00002 -0.00015 -0.00078
F29 -0.00424 0.00510 -0.00172
F30 -0.00214 -0.01018 -0.00190
F31 0.00022 0.00113 0.00046
F32 0.00005 0.00005 -0.00249

F26 moved by -0.00117 -0.01495 0.00002
K1 -0.00008 0.00245 0.00001
K2 -0.00271 0.00087 0.00016
K3 0.00120 -0.00075 -0.00042
K4 0.00006 -0.00234 -0.00090
K5 -0.00041 0.00000 0.00079
K6 -0.00458 -0.00685 -0.00256
Rb1 0.00636 0.00112 -0.00358
Rb2 -0.00047 0.00271 0.00135
Rb3 0.00606 -0.00638 0.00257
Rb4 0.00277 0.00087 -0.00321
Rb5 -0.00177 -0.00039 -0.00098
Rb6 -0.00720 -0.00633 -0.00477
Tl1 -0.00141 -0.00269 -0.00465
Tl2 0.00328 -0.00074 0.00150
Tl3 -0.01035 -0.01358 0.01072
Tl4 -0.00138 0.00858 0.00482
Tl5 -0.00013 0.00292 -0.00181
Tl6 -0.00331 0.00752 0.00787
Hg1 0.00067 -0.00069 -0.00166
Hg2 0.00406 -0.00098 0.00379
Hg3 0.00276 -0.00224 0.00818
Hg4 -0.00221 0.00134 0.00194
Hg5 0.00055 0.00021 -0.00309
Hg6 -0.00057 0.00104 -0.00179
Hg7 0.00055 0.00119 0.00227
Au1 -0.00044 -0.00006 -0.00058
Au2 -0.00028 -0.00063 0.00108
Au3 -0.00100 -0.00050 -0.00270
Au4 0.00009 0.00049 0.00022
Au5 0.00120 0.00071 -0.00060
Au6 0.00094 0.00096 0.00042
Au7 0.00077 0.00070 -0.00002
F1 0.00115 0.00586 -0.00320
F2 -0.00008 -0.00338 0.00312
F3 -0.00342 0.00557 0.00178
F4 0.01042 -0.00706 0.00883
F5 0.00071 0.00032 -0.00211
F6 0.00022 -0.00253 0.00125
F7 -0.00394 -0.00121 0.00323
F8 0.00103 0.00041 0.00298
F9 0.00118 -0.00462 -0.00620
F10 0.00006 -0.00264 0.00216
F11 -0.00377 -0.00347 0.00114
F12 0.00141 0.00067 0.00075
F13 0.00324 0.00118 -0.00357
F14 0.00085 -0.00377 -0.00090
F15 -0.00610 -0.00599 0.01296
F16 -0.01218 -0.01903 -0.00365
F17 -0.00114 0.00003 0.00252
F18 -0.00068 0.00342 -0.00150
F19 -0.00019 0.00359 0.00042
F20 0.00049 -0.00169 0.00067
F21 -0.00159 0.00190 0.00144
F22 -0.00045 -0.00105 0.00147
F23 0.00003 -0.00187 0.00088
F24 0.00262 0.00136 -0.00063
F25 0.00122 -0.00252 0.00146
F26 0.01978 0.05064 -0.03192
F27 0.00002 -0.00054 0.00026
F28 -0.00107 -0.00348 -0.00386
F29 -0.00363 0.00257 -0.00083
F30 -0.00232 -0.01015 -0.00122
F31 0.00304 0.00894 0.00036
F32 0.00005 0.00001 -0.00243

F26 moved by 0.00260 0.00472 0.01400
K1 -0.00029 0.00011 0.00127
K2 0.00129 -0.00256 0.00203
K3 0.00129 -0.00086 -0.00133
K4 0.00046 0.00151 0.00258
K5 -0.00068 -0.00184 0.00255
K6 -0.00483 -0.00672 -0.00511
Rb1 0.00630 0.00139 -0.00382
Rb2 0.00079 -0.00149 -0.00063
Rb3 0.00175 -0.00169 0.00459
Rb4 0.00278 0.00225 -0.00547
Rb5 -0.00187 -0.00048 -0.00217
Rb6 0.01640 0.00704 0.01433
Tl1 -0.00146 -0.00329 -0.00553
Tl2 0.00290 -0.00467 -0.00099
Tl3 -0.01568 0.00146 0.03701
Tl4 -0.00142 0.00908 0.00345
Tl5 -0.00012 -0.00014 -0.00056
Tl6 -0.00338 0.00779 0.00534
Hg1 -0.00021 -0.00057 -0.00410
Hg2 -0.00081 -0.00358 -0.00095
Hg3 0.00269 -0.00208 0.00686
Hg4 -0.00108 0.00002 -0.00081
Hg5 0.00063 -0.00102 -0.00069
Hg6 -0.00089 0.00213 -0.00167
Hg7 0.00044 0.00127 0.00113
Au1 -0.00021 -0.00012 -0.00145
Au2 -0.00030 -0.00059 0.00121
Au3 -0.00102 -0.00063 -0.00289
Au4 0.00008 0.00041 0.00034
Au5 0.00118 0.00080 -0.00071
Au6 0.00089 0.00119 0.00041
Au7 0.00094 0.00013 -0.00001
F1 0.00099 0.00529 -0.00175
F2 0.00028 -0.00091 -0.00103
F3 -0.00666 0.00308 0.00488
F4 0.01071 -0.01158 0.00401
F5 -0.00078 0.00308 0.00347
F6 0.00018 -0.00011 -0.00120
F7 -0.00376 -0.00227 0.00526
F8 0.00229 -0.00154 0.00505
F9 0.00110 -0.00440 -0.00502
F10 -0.00010 -0.00165 0.00080
F11 -0.00383 -0.00334 0.00205
F12 0.00165 0.00118 0.00158
F13 0.00324 0.00069 -0.00195
F14 0.00087 -0.00344 0.00023
F15 -0.00533 -0.00764 0.01127
F16 0.00103 0.00037 -0.01157
F17 -0.00171 -0.00062 0.00177
F18 -0.00085 0.00314 0.00001
F19 -0.00089 0.00119 -0.00087
F20 0.00090 0.00022 0.00060
F21 -0.00184 0.00268 0.00263
F22 -0.00047 -0.00003 0.00311
F23 -0.00081 0.00043 0.00085
F24 0.00300 0.00285 -0.00103
F25 0.00118 -0.00292 0.00241
F26 -0.00342 0.00983 -0.07406
F27 0.00027 -0.00101 0.00093
F28 -0.00020 0.00013 -0.00209
F29 -0.00426 0.00391 -0.00115
F30 -0.00226 -0.00948 -0.00039
F31 0.00267 0.00884 0.00842
F32 0.00024 -0.00019 -0.00141

F26 moved by -0.00260 -0.00472 -0.01400
K1 -0.00002 0.00104 -0.00145
K2 -0.00182 0.00205 -0.00551
K3 0.00109 -0.00078 0.00062
K4 0.00027 0.00027 -0.00386
K5 -0.00100 -0.00254 0.00044
K6 -0.00412 -0.00642 -0.00025
Rb1 0.00677 -0.00035 -0.00077
Rb2 -0.00035 0.00428 -0.00049
Rb3 -0.00169 0.00079 -0.00410
Rb4 0.00205 0.00106 -0.00025
Rb5 -0.00168 -0.00033 0.00006
Rb6 -0.01690 -0.00847 -0.01470
Tl1 -0.00139 -0.00283 -0.00303
Tl2 0.00339 -0.00079 0.00198
Tl3 0.02059 0.02899 -0.06481
Tl4 -0.00133 0.00856 0.00749
Tl5 -0.00003 -0.00070 -0.00331
Tl6 -0.00324 0.00750 0.01244
Hg1 0.00217 0.00213 0.00030
Hg2 0.00150 0.00241 -0.00170
Hg3 0.00300 -0.00220 0.01026
Hg4 -0.00257 0.00240 0.00283
Hg5 0.00013 -0.00287 -0.00073
Hg6 -0.00085 -0.00114 0.00124
Hg7 0.00053 0.00118 0.00337
Au1 -0.00057 0.00016 0.00020
Au2 -0.00014 -0.00062 0.00098
Au3 -0.00075 -0.00063 -0.00239
Au4 0.00005 0.00028 0.00035
Au5 0.00115 0.00054 -0.00013
Au6 0.00091 0.00081 0.00032
Au7 0.00080 0.00092 0.00045
F1 0.00119 0.00613 -0.00557
F2 -0.00043 0.00083 0.00262
F3 0.00609 -0.00634 0.00341
F4 -0.00316 0.00543 -0.00031
F5 0.00115 -0.00264 -0.00316
F6 0.00026 -0.00043 0.00271
F7 -0.00409 -0.00041 -0.00159
F8 -0.00123 0.00075 -0.00280
F9 0.00147 -0.00479 -0.00825
F10 0.00034 0.00057 0.00028
F11 -0.00378 -0.00374 0.00045
F12 0.00121 0.00073 -0.00016
F13 0.00319 0.00151 -0.00544
F14 0.00079 -0.00427 -0.00274
F15 -0.00711 -0.00634 0.01225
F16 -0.00211 -0.00329 0.00998
F17 -0.00047 0.00179 -0.00058
F18 -0.00062 0.00372 -0.00297
F19 0.00098 -0.00023 0.00298
F20 0.00112 0.00000 0.00217
F21 -0.00151 0.00161 0.00084
F22 -0.00024 -0.00200 0.00093
F23 -0.00042 -0.00083 0.00306
F24 0.00271 0.00181 -0.00043
F25 0.00166 -0.00324 0.00023
F26 0.00358 -0.01097 0.07484
F27 -0.00023 -0.00056 -0.00065
F28 -0.00088 -0.00376 -0.00253
F29 -0.00361 0.00376 -0.00139
F30 -0.00220 -0.01085 -0.00273
F31 0.00056 0.00113 -0.00777
F32 -0.00014 0.00025 -0.00351

F27 moved by 0.01500 -0.00001 -0.00002
K1 -0.00004 0.00066 0.00002
K2 -0.00026 -0.00022 -0.00176
K3 0.00461 -0.00368 -0.00827
K4 -0.00056 0.00090 -0.00024
K5 -0.00088 -0.00217 0.00127
K6 -0.00444 -0.00635 -0.00270
Rb1 0.00649 0.00047 -0.00239
Rb2 0.00022 0.00136 -0.00064
Rb3 0.00050 -0.00075 -0.00007
Rb4 0.00241 0.00174 -0.00303
Rb5 -0.00223 -0.00082 -0.00123
Rb6 0.00021 -0.00060 -0.00003
Tl1 -0.00081 -0.00286 -0.00522
Tl2 0.00316 -0.00280 0.00107
Tl3 0.00180 0.01453 -0.01350
Tl4 0.04271 -0.00650 0.00569
Tl5 -0.00075 -0.00050 -0.00193
Tl6 -0.00308 0.00701 0.00814
Hg1 0.00092 -0.00006 -0.00341
Hg2 0.00176 -0.00019 -0.00333
Hg3 0.00288 -0.00196 0.00803
Hg4 -0.00374 -0.00038 0.00133
Hg5 -0.00041 -0.00276 -0.00008
Hg6 0.00024 -0.00131 0.00049
Hg7 0.00048 0.00296 0.00257
Au1 -0.00032 -0.00001 -0.00088
Au2 -0.00177 0.00767 0.00299
Au3 -0.00062 -0.00112 -0.00163
Au4 -0.00050 0.00059 -0.00002
Au5 0.00173 0.00020 0.00033
Au6 0.00163 0.00033 -0.00003
Au7 0.00180 0.00088 0.00098
F1 0.00099 0.00569 -0.00342
F2 -0.00010 0.00037 0.00024
F3 -0.00032 -0.00162 0.00426
F4 0.00388 -0.00316 0.00195
F5 0.00126 0.00002 -0.00088
F6 0.00017 -0.00045 0.00121
F7 -0.00398 -0.00133 0.00193
F8 0.00546 0.00526 0.01110
F9 0.00496 -0.00478 -0.00015
F10 0.00106 -0.00045 0.00029
F11 0.00220 -0.00914 0.00031
F12 0.00220 0.00113 0.00007
F13 0.00324 0.00083 -0.00344
F14 0.00087 -0.00408 -0.00125
F15 -0.00625 -0.00708 0.01195
F16 -0.00042 -0.00142 -0.00034
F17 -0.00108 -0.00086 -0.00114
F18 -0.00048 0.00291 -0.00149
F19 -0.00027 0.00061 0.00126
F20 0.00133 0.00000 0.00127
F21 -0.00197 0.00212 0.00141
F22 -0.00028 -0.00111 0.00204
F23 -0.00080 -0.00011 0.00225
F24 0.00292 0.00241 -0.00069
F25 0.01222 0.00578 -0.00628
F26 0.00020 -0.00012 -0.00036
F27 -0.07372 0.00721 0.00251
F28 -0.00053 -0.00178 -0.00231
F29 -0.00417 0.00398 -0.00117
F30 -0.00268 -0.00934 -0.00192
F31 0.00163 0.00502 0.00050
F32 -0.00065 -0.00075 -0.00221

F27 moved by -0.01500 0.00001 0.00002
K1 -0.00028 0.00049 -0.00020
K2 -0.00025 -0.00034 -0.00177
K3 -0.00221 0.00208 0.00774
K4 0.00147 0.00093 -0.00130
K5 -0.00081 -0.00223 0.00172
K6 -0.00452 -0.00679 -0.00266
Rb1 0.00658 0.00057 -0.00220
Rb2 0.00023 0.00142 -0.00047
Rb3 -0.00045 -0.00012 0.00056
Rb4 0.00242 0.00157 -0.00268
Rb5 -0.00132 0.00000 -0.00087
Rb6 0.00020 -0.00046 0.00006
Tl1 -0.00202 -0.00326 -0.00334
Tl2 0.00313 -0.00267 -0.00008
Tl3 0.00178 0.01449 -0.01245
Tl4 -0.04092 0.02281 0.00551
Tl5 0.00059 -0.00034 -0.00196
Tl6 -0.00353 0.00828 0.00964
Hg1 0.00085 0.00176 -0.00055
Hg2 -0.00103 -0.00097 0.00061
Hg3 0.00280 -0.00231 0.00909
Hg4 0.00005 0.00278 0.00073
Hg5 0.00116 -0.00115 -0.00135
Hg6 -0.00198 0.00220 -0.00098
Hg7 0.00046 -0.00051 0.00193
Au1 -0.00045 0.00006 -0.00038
Au2 0.00128 -0.00872 -0.00075
Au3 -0.00113 -0.00017 -0.00361
Au4 0.00063 0.00010 0.00071
Au5 0.00061 0.00114 -0.00118
Au6 0.00018 0.00165 0.00074
Au7 -0.00003 0.00018 -0.00052
F1 0.00119 0.00572 -0.00389
F2 -0.00005 -0.00046 0.00136
F3 -0.00030 -0.00159 0.00400
F4 0.00377 -0.00308 0.00172
F5 -0.00083 0.00038 0.00112
F6 0.00027 -0.00010 0.00032
F7 -0.00388 -0.00135 0.00173
F8 -0.00438 -0.00602 -0.00909
F9 -0.00239 -0.00440 -0.01291
F10 -0.00080 -0.00064 0.00083
F11 -0.00989 0.00218 0.00222
F12 0.00067 0.00078 0.00134
F13 0.00319 0.00136 -0.00395
F14 0.00079 -0.00363 -0.00126
F15 -0.00612 -0.00685 0.01153
F16 -0.00061 -0.00144 -0.00117
F17 -0.00111 0.00205 0.00233
F18 -0.00098 0.00395 -0.00147
F19 0.00032 0.00038 0.00089
F20 0.00069 0.00022 0.00150
F21 -0.00138 0.00218 0.00206
F22 -0.00042 -0.00092 0.00200
F23 -0.00043 -0.00029 0.00169
F24 0.00278 0.00225 -0.00077
F25 -0.00914 -0.01159 0.00859
F26 0.00003 -0.00010 -0.00087
F27 0.06912 -0.00810 -0.00223
F28 -0.00055 -0.00185 -0.00231
F29 -0.00370 0.00369 -0.00138
F30 -0.00178 -0.01098 -0.00122
F31 0.00161 0.00501 0.00028
F32 0.00075 0.00079 -0.00271

F27 moved by 0.00117 0.01495 -0.00002
K1 -0.00028 0.00044 -0.00023
K2 -0.00020 -0.00048 -0.00153
K3 -0.00038 0.00113 0.00373
K4 0.00065 0.00186 -0.00082
K5 -0.00083 -0.00234 0.00165
K6 -0.00443 -0.00693 -0.00267
Rb1 0.00651 0.00063 -0.00198
Rb2 0.00023 0.00138 -0.00053
Rb3 -0.00017 0.00014 -0.00011
Rb4 0.00240 0.00149 -0.00255
Rb5 -0.00197 -0.00069 -0.00145
Rb6 0.00019 -0.00035 0.00009
Tl1 -0.00133 -0.00254 -0.00398
Tl2 0.00314 -0.00271 0.00024
Tl3 0.00189 0.01490 -0.01206
Tl4 -0.01111 0.01845 0.00405
Tl5 0.00092 -0.00027 -0.00223
Tl6 -0.00282 0.00736 0.00986
Hg1 0.00477 0.02215 -0.01308
Hg2 -0.00239 -0.00159 0.00199
Hg3 0.00293 -0.00262 0.00945
Hg4 -0.00144 -0.00231 0.00080
Hg5 0.00064 -0.00217 -0.00138
Hg6 0.00169 0.01856 0.00376
Hg7 0.00071 -0.00156 0.00229
Au1 -0.00067 -0.00003 -0.00040
Au2 0.00109 -0.00003 0.00109
Au3 -0.00076 -0.00233 -0.00152
Au4 -0.00050 -0.00039 0.00033
Au5 0.00061 0.00420 -0.00053
Au6 0.00131 0.00085 -0.00016
Au7 -0.00054 0.00164 -0.00067
F1 0.00093 0.00587 -0.00440
F2 -0.00003 -0.00034 0.00145
F3 -0.00029 -0.00173 0.00403
F4 0.00371 -0.00311 0.00159
F5 -0.00090 0.00066 0.00054
F6 0.00026 -0.00001 0.00015
F7 -0.00405 -0.00128 0.00116
F8 0.00030 -0.00756 0.00087
F9 0.00221 -0.00699 -0.00619
F10 0.00068 0.00023 0.00255
F11 -0.00831 -0.00038 0.00276
F12 0.00108 0.00081 0.00113
F13 0.00324 0.00151 -0.00367
F14 0.00117 -0.00432 -0.00194
F15 -0.00606 -0.00693 0.01141
F16 -0.00092 -0.00156 -0.00210
F17 -0.00364 0.00168 0.00310
F18 -0.00099 0.00449 -0.00160
F19 0.00061 -0.00005 0.00043
F20 0.00127 0.00040 0.00177
F21 -0.00161 0.00213 0.00192
F22 -0.00036 -0.00089 0.00201
F23 -0.00051 0.00043 0.00190
F24 0.00286 0.00231 -0.00076
F25 0.01266 0.00069 -0.00382
F26 0.00008 -0.00036 -0.00075
F27 0.00236 -0.04998 0.00277
F28 -0.00055 -0.00184 -0.00227
F29 -0.00392 0.00378 -0.00133
F30 -0.00229 -0.01080 -0.00203
F31 0.00161 0.00501 0.00021
F32 -0.00044 0.00231 -0.00232

F27 moved by -0.00117 -0.01495 0.00002
K1 -0.00003 0.00071 0.00005
K2 -0.00031 -0.00007 -0.00199
K3 0.00277 -0.00283 -0.00447
K4 0.00025 -0.00003 -0.00074
K5 -0.00086 -0.00206 0.00135
K6 -0.00452 -0.00621 -0.00270
Rb1 0.00656 0.00040 -0.00260
Rb2 0.00022 0.00140 -0.00057
Rb3 0.00022 -0.00101 0.00061
Rb4 0.00244 0.00182 -0.00316
Rb5 -0.00158 -0.00010 -0.00066
Rb6 0.00022 -0.00071 -0.00005
Tl1 -0.00152 -0.00360 -0.00455
Tl2 0.00315 -0.00275 0.00078
Tl3 0.00169 0.01412 -0.01388
Tl4 0.00854 -0.00067 0.00689
Tl5 -0.00106 -0.00058 -0.00165
Tl6 -0.00380 0.00793 0.00791
Hg1 -0.00330 -0.01942 0.00804
Hg2 0.00307 0.00044 -0.00468
Hg3 0.00276 -0.00166 0.00765
Hg4 -0.00223 0.00475 0.00123
Hg5 0.00013 -0.00172 -0.00006
Hg6 -0.00384 -0.01887 -0.00493
Hg7 0.00027 0.00401 0.00220
Au1 -0.00011 0.00008 -0.00087
Au2 -0.00156 -0.00130 0.00108
Au3 -0.00102 0.00105 -0.00377
Au4 0.00064 0.00108 0.00037
Au5 0.00176 -0.00297 -0.00027
Au6 0.00047 0.00117 0.00090
Au7 0.00226 -0.00051 0.00110
F1 0.00125 0.00555 -0.00291
F2 -0.00012 0.00024 0.00016
F3 -0.00034 -0.00149 0.00423
F4 0.00393 -0.00313 0.00208
F5 0.00131 -0.00027 -0.00026
F6 0.00019 -0.00052 0.00136
F7 -0.00381 -0.00140 0.00249
F8 0.00075 0.00681 0.00138
F9 0.00025 -0.00220 -0.00716
F10 -0.00045 -0.00130 -0.00145
F11 0.00062 -0.00670 -0.00019
F12 0.00179 0.00110 0.00025
F13 0.00319 0.00070 -0.00372
F14 0.00049 -0.00338 -0.00056
F15 -0.00630 -0.00700 0.01206
F16 -0.00013 -0.00131 0.00054
F17 0.00154 -0.00049 -0.00195
F18 -0.00048 0.00236 -0.00135
F19 -0.00053 0.00102 0.00171
F20 0.00074 -0.00018 0.00101
F21 -0.00174 0.00216 0.00155
F22 -0.00034 -0.00114 0.00203
F23 -0.00071 -0.00082 0.00201
F24 0.00285 0.00236 -0.00071
F25 -0.00967 -0.00688 0.00634
F26 0.00014 0.00012 -0.00048
F27 -0.00164 0.04854 -0.00032
F28 -0.00053 -0.00180 -0.00236
F29 -0.00395 0.00390 -0.00122
F30 -0.00217 -0.00950 -0.00111
F31 0.00163 0.00502 0.00057
F32 0.00053 -0.00225 -0.00257

F27 moved by 0.00260 0.00472 0.01400
K1 -0.00006 0.00061 -0.00069
K2 -0.00023 -0.00019 -0.00216
K3 -0.00663 0.00499 0.02057
K4 -0.00002 0.00117 -0.00105
K5 -0.00091 -0.00203 0.00066
K6 -0.00448 -0.00737 -0.00284
Rb1 0.00655 0.00114 -0.00269
Rb2 0.00018 0.00110 -0.00123
Rb3 0.00025 -0.00065 -0.00090
Rb4 0.00246 0.00145 -0.00291
Rb5 -0.00224 -0.00216 -0.00145
Rb6 0.00023 -0.00072 -0.00053
Tl1 -0.00146 -0.00153 -0.00634
Tl2 0.00309 -0.00340 -0.00255
Tl3 0.00185 0.01459 -0.01436
Tl4 -0.00562 0.00962 0.01461
Tl5 -0.00043 -0.00072 -0.00282
Tl6 -0.00331 0.00989 0.00998
Hg1 0.00298 -0.01170 0.01203
Hg2 0.00075 -0.00098 -0.00238
Hg3 0.00283 -0.00205 0.00936
Hg4 -0.00197 0.00090 0.00238
Hg5 0.00016 -0.00336 -0.00072
Hg6 0.00292 0.01193 0.00748
Hg7 0.00126 -0.00131 0.00435
Au1 -0.00076 -0.00021 -0.00018
Au2 -0.00044 0.00301 0.00136
Au3 -0.00073 -0.00162 -0.00123
Au4 -0.00008 0.00002 0.00020
Au5 0.00106 0.00165 -0.00011
Au6 0.00156 0.00038 0.00007
Au7 0.00187 0.00209 0.00125
F1 0.00107 0.00577 -0.00435
F2 -0.00018 0.00049 0.00109
F3 -0.00032 -0.00155 0.00459
F4 0.00397 -0.00329 0.00225
F5 0.00082 -0.00012 -0.00019
F6 0.00016 -0.00039 0.00165
F7 -0.00398 -0.00165 0.00138
F8 0.00932 0.00360 0.01284
F9 0.01136 -0.00638 0.00062
F10 0.00081 -0.00015 0.00104
F11 -0.00429 -0.00211 -0.00195
F12 0.00054 0.00091 0.00335
F13 0.00327 0.00172 -0.00417
F14 0.00092 -0.00506 -0.00228
F15 -0.00639 -0.00733 0.01221
F16 -0.00032 -0.00135 0.00007
F17 -0.00478 0.00465 0.00342
F18 -0.00069 0.00445 -0.00219
F19 0.00009 0.00029 0.00138
F20 0.00139 0.00012 0.00176
F21 -0.00147 0.00262 0.00292
F22 -0.00050 -0.00034 0.00241
F23 -0.00100 -0.00040 0.00274
F24 0.00263 0.00225 0.00014
F25 -0.00088 -0.00510 -0.00105
F26 0.00012 -0.00030 0.00020
F27 -0.00716 -0.01387 -0.07142
F28 -0.00045 -0.00151 -0.00153
F29 -0.00397 0.00362 -0.00050
F30 -0.00185 -0.01349 -0.00108
F31 0.00169 0.00531 0.00080
F32 -0.00058 0.00407 -0.00332

F27 moved by -0.00260 -0.00472 -0.01400
K1 -0.00025 0.00055 0.00050
K2 -0.00028 -0.00037 -0.00138
K3 0.00836 -0.00629 -0.01995
K4 0.00093 0.00065 -0.00050
K5 -0.00078 -0.00237 0.00233
K6 -0.00448 -0.00579 -0.00252
Rb1 0.00651 -0.00010 -0.00189
Rb2 0.00027 0.00167 0.00011
Rb3 -0.00021 -0.00023 0.00141
Rb4 0.00238 0.00186 -0.00280
Rb5 -0.00132 0.00133 -0.00066
Rb6 0.00017 -0.00034 0.00055
Tl1 -0.00138 -0.00457 -0.00224
Tl2 0.00319 -0.00208 0.00350
Tl3 0.00173 0.01443 -0.01160
Tl4 0.00268 0.00808 -0.00357
Tl5 0.00027 -0.00012 -0.00108
Tl6 -0.00331 0.00544 0.00784
Hg1 -0.00120 0.01376 -0.01602
Hg2 -0.00002 -0.00016 -0.00036
Hg3 0.00285 -0.00223 0.00777
Hg4 -0.00169 0.00155 -0.00034
Hg5 0.00060 -0.00051 -0.00072
Hg6 -0.00494 -0.01189 -0.00827
Hg7 -0.00026 0.00375 0.00018
Au1 -0.00003 0.00026 -0.00107
Au2 -0.00001 -0.00427 0.00081
Au3 -0.00103 0.00036 -0.00405
Au4 0.00020 0.00067 0.00049
Au5 0.00128 -0.00031 -0.00073
Au6 0.00023 0.00161 0.00066
Au7 -0.00015 -0.00107 -0.00080
F1 0.00111 0.00564 -0.00297
F2 0.00003 -0.00059 0.00052
F3 -0.00031 -0.00167 0.00367
F4 0.00367 -0.00295 0.00142
F5 -0.00042 0.00053 0.00046
F6 0.00029 -0.00016 -0.00011
F7 -0.00388 -0.00103 0.00227
F8 -0.00866 -0.00436 -0.01114
F9 -0.00854 -0.00285 -0.01361
F10 -0.00056 -0.00094 0.00007
F11 -0.00332 -0.00501 0.00443
F12 0.00230 0.00100 -0.00190
F13 0.00316 0.00049 -0.00323
F14 0.00074 -0.00267 -0.00024
F15 -0.00598 -0.00661 0.01127
F16 -0.00072 -0.00151 -0.00159
F17 0.00275 -0.00358 -0.00234
F18 -0.00078 0.00242 -0.00078
F19 -0.00003 0.00070 0.00077
F20 0.00063 0.00011 0.00102
F21 -0.00188 0.00169 0.00057
F22 -0.00020 -0.00168 0.00163
F23 -0.00023 0.00001 0.00119
F24 0.00308 0.00241 -0.00159
F25 0.00363 -0.00111 0.00374
F26 0.00011 0.00007 -0.00144
F27 0.00858 0.01258 0.07114
F28 -0.00063 -0.00212 -0.00308
F29 -0.00390 0.00405 -0.00204
F30 -0.00260 -0.00688 -0.00206
F31 0.00156 0.00472 -0.00002
F32 0.00067 -0.00396 -0.00161

F28 moved by 0.01500 -0.00001 -0.00002
K1 0.00607 0.00749 -0.00651
K2 -0.00006 -0.00059 -0.00170
K3 0.00136 -0.00079 -0.00060
K4 0.00057 0.00084 -0.00093
K5 -0.00218 -0.00089 0.00167
K6 -0.00350 -0.00666 -0.00193
Rb1 0.00668 -0.00020 -0.00243
Rb2 0.01215 0.00340 -0.00300
Rb3 -0.00079 -0.00057 -0.00027
Rb4 0.00179 0.00198 -0.00255
Rb5 -0.00241 -0.00043 -0.00122
Rb6 0.00270 -0.00622 -0.00171
Tl1 -0.00181 -0.00293 -0.00430
Tl2 0.02751 0.01646 0.03647
Tl3 0.00140 0.01215 -0.01357
Tl4 -0.00137 0.00879 0.00526
Tl5 -0.00056 0.00044 -0.00289
Tl6 -0.00326 0.00741 0.00889
Hg1 0.00097 0.00076 -0.00197
Hg2 0.00021 -0.00079 -0.00142
Hg3 0.00285 -0.00207 0.00846
Hg4 -0.00183 0.00120 0.00097
Hg5 0.00069 -0.00185 -0.00076
Hg6 -0.00089 0.00050 -0.00040
Hg7 0.00057 0.00124 0.00208
Au1 -0.00038 0.00002 -0.00065
Au2 -0.00021 -0.00061 0.00110
Au3 -0.00090 -0.00063 -0.00264
Au4 0.00006 0.00034 0.00037
Au5 0.00115 0.00067 -0.00043
Au6 0.00088 0.00099 0.00033
Au7 0.00090 0.00056 0.00014
F1 0.00101 0.00575 -0.00360
F2 -0.00092 -0.00040 0.00029
F3 0.00073 -0.00069 0.00430
F4 0.00323 -0.00271 0.00188
F5 0.00017 0.00026 0.00018
F6 0.00223 -0.00136 0.00226
F7 -0.00392 -0.00109 0.00153
F8 0.00054 -0.00035 0.00125
F9 0.00129 -0.00455 -0.00640
F10 0.00003 -0.00071 0.00102
F11 -0.00384 -0.00356 0.00137
F12 0.00037 0.00090 0.00020
F13 0.00328 0.00105 -0.00369
F14 0.00088 -0.00380 -0.00118
F15 -0.00579 -0.00655 0.01146
F16 -0.00043 -0.00123 -0.00061
F17 -0.00105 0.00054 0.00073
F18 -0.00084 0.00320 -0.00111
F19 0.00011 0.00063 0.00111
F20 0.00042 -0.00026 0.00177
F21 -0.00513 0.00033 -0.00064
F22 0.00592 -0.00696 0.00827
F23 0.00004 0.00018 0.00155
F24 0.01065 0.00719 -0.00138
F25 0.00143 -0.00308 0.00136
F26 -0.00026 0.00044 -0.00037
F27 0.00003 -0.00079 0.00023
F28 -0.04957 -0.02411 -0.02764
F29 -0.00893 0.00330 -0.00433
F30 -0.00223 -0.00984 -0.00136
F31 0.00212 0.00832 0.00017
F32 0.00006 -0.00003 -0.00244

F28 moved by -0.01500 0.00001 0.00002
K1 -0.00642 -0.00653 0.00653
K2 -0.00045 0.00003 -0.00182
K3 0.00102 -0.00084 -0.00012
K4 0.00034 0.00099 -0.00062
K5 0.00051 -0.00348 0.00134
K6 -0.00545 -0.00647 -0.00344
Rb1 0.00637 0.00123 -0.00216
Rb2 -0.01042 -0.00048 0.00166
Rb3 0.00083 -0.00032 0.00075
Rb4 0.00304 0.00133 -0.00315
Rb5 -0.00113 -0.00038 -0.00088
Rb6 -0.00223 0.00512 0.00174
Tl1 -0.00102 -0.00320 -0.00426
Tl2 -0.02097 -0.02229 -0.03615
Tl3 0.00219 0.01682 -0.01238
Tl4 -0.00137 0.00885 0.00568
Tl5 0.00041 -0.00126 -0.00102
Tl6 -0.00335 0.00788 0.00889
Hg1 0.00100 0.00081 -0.00182
Hg2 0.00049 -0.00037 -0.00128
Hg3 0.00284 -0.00221 0.00866
Hg4 -0.00184 0.00123 0.00107
Hg5 0.00008 -0.00204 -0.00067
Hg6 -0.00085 0.00047 -0.00003
Hg7 0.00040 0.00121 0.00242
Au1 -0.00040 0.00003 -0.00060
Au2 -0.00023 -0.00060 0.00109
Au3 -0.00087 -0.00064 -0.00263
Au4 0.00006 0.00035 0.00032
Au5 0.00118 0.00067 -0.00041
Au6 0.00092 0.00100 0.00040
Au7 0.00084 0.00049 0.00031
F1 0.00117 0.00566 -0.00371
F2 0.00078 0.00030 0.00131
F3 -0.00135 -0.00247 0.00397
F4 0.00441 -0.00352 0.00179
F5 0.00022 0.00014 0.00009
F6 -0.00177 0.00079 -0.00069
F7 -0.00394 -0.00159 0.00212
F8 0.00050 -0.00041 0.00094
F9 0.00127 -0.00464 -0.00686
F10 0.00020 -0.00038 0.00008
F11 -0.00378 -0.00352 0.00113
F12 0.00250 0.00099 0.00119
F13 0.00314 0.00115 -0.00370
F14 0.00078 -0.00391 -0.00133
F15 -0.00657 -0.00737 0.01201
F16 -0.00061 -0.00163 -0.00092
F17 -0.00112 0.00063 0.00048
F18 -0.00063 0.00366 -0.00185
F19 -0.00004 0.00035 0.00103
F20 0.00159 0.00048 0.00101
F21 0.00167 0.00393 0.00414
F22 -0.00655 0.00493 -0.00435
F23 -0.00127 -0.00058 0.00238
F24 -0.00494 -0.00263 -0.00015
F25 0.00141 -0.00308 0.00127
F26 0.00048 -0.00066 -0.00086
F27 0.00000 -0.00078 0.00005
F28 0.04700 0.02091 0.02389
F29 0.00098 0.00449 0.00178
F30 -0.00223 -0.01049 -0.00176
F31 0.00110 0.00174 0.00060
F32 0.00004 0.00008 -0.00247

F28 moved by 0.00117 0.01495 -0.00002
K1 0.00668 0.01280 -0.00939
K2 -0.00026 -0.00204 -0.00177
K3 0.00116 -0.00073 -0.00119
K4 0.00040 0.00070 -0.00226
K5 0.00017 -0.00408 0.00301
K6 -0.00444 -0.00635 -0.00011
Rb1 0.00603 -0.00197 -0.00264
Rb2 0.00069 0.00551 -0.00009
Rb3 0.00012 0.00014 -0.00133
Rb4 0.00245 0.00101 -0.00146
Rb5 -0.00168 0.00030 -0.00128
Rb6 -0.00356 0.01788 0.00514
Tl1 -0.00069 -0.00422 -0.00674
Tl2 0.02460 0.03705 0.04920
Tl3 0.00007 0.00778 -0.01294
Tl4 -0.00129 0.00875 0.00445
Tl5 0.00011 0.00048 -0.00074
Tl6 -0.00332 0.00627 0.00876
Hg1 0.00090 0.00069 -0.00225
Hg2 0.00076 -0.00228 -0.00197
Hg3 0.00299 -0.00245 0.00849
Hg4 -0.00179 0.00103 0.00076
Hg5 0.00021 -0.00077 -0.00169
Hg6 -0.00077 0.00071 -0.00074
Hg7 0.00039 0.00141 0.00221
Au1 -0.00036 0.00003 -0.00053
Au2 -0.00020 -0.00067 0.00111
Au3 -0.00093 -0.00063 -0.00271
Au4 0.00008 0.00044 0.00030
Au5 0.00115 0.00067 -0.00043
Au6 0.00093 0.00101 0.00048
Au7 0.00084 0.00037 0.00015
F1 0.00102 0.00621 -0.00382
F2 -0.00047 -0.00268 0.00375
F3 -0.00218 -0.00063 0.00383
F4 0.00396 -0.00009 0.00122
F5 0.00019 0.00055 0.00048
F6 0.00096 -0.00183 0.00041
F7 -0.00410 -0.00022 0.00110
F8 0.00070 -0.00035 0.00174
F9 0.00106 -0.00476 -0.00512
F10 0.00021 -0.00117 0.00096
F11 -0.00385 -0.00359 0.00153
F12 0.00013 -0.00068 -0.00050
F13 0.00327 0.00108 -0.00409
F14 0.00083 -0.00251 -0.00062
F15 -0.00549 -0.00471 0.01095
F16 -0.00026 0.00026 -0.00040
F17 -0.00118 0.00037 0.00128
F18 -0.00084 0.00328 -0.00166
F19 -0.00126 0.00267 0.00316
F20 -0.00017 0.00022 -0.00018
F21 -0.00644 -0.00189 0.00464
F22 -0.00002 -0.00866 -0.00086
F23 0.00017 0.00106 0.00074
F24 0.01163 0.00527 -0.00204
F25 0.00141 -0.00304 0.00157
F26 0.00176 0.00147 0.00066
F27 0.00005 -0.00081 0.00048
F28 -0.02611 -0.08241 -0.05045
F29 -0.00945 0.01911 0.00327
F30 -0.00196 -0.00889 -0.00054
F31 0.00480 0.00898 -0.00105
F32 0.00017 -0.00041 -0.00222

F28 moved by -0.00117 -0.01495 0.00002
K1 -0.00737 -0.01201 0.00981
K2 -0.00025 0.00147 -0.00176
K3 0.00122 -0.00091 0.00046
K4 0.00051 0.00113 0.00069
K5 -0.00186 -0.00034 -0.00001
K6 -0.00451 -0.00678 -0.00524
Rb1 0.00705 0.00300 -0.00193
Rb2 -0.00030 -0.00272 -0.00101
Rb3 -0.00007 -0.00100 0.00182
Rb4 0.00238 0.00232 -0.00423
Rb5 -0.00188 -0.00110 -0.00085
Rb6 0.00364 -0.01766 -0.00464
Tl1 -0.00216 -0.00192 -0.00181
Tl2 -0.01913 -0.04287 -0.05027
Tl3 0.00347 0.02121 -0.01300
Tl4 -0.00146 0.00889 0.00649
Tl5 -0.00026 -0.00133 -0.00313
Tl6 -0.00329 0.00902 0.00903
Hg1 0.00108 0.00088 -0.00154
Hg2 -0.00005 0.00110 -0.00074
Hg3 0.00270 -0.00182 0.00863
Hg4 -0.00188 0.00140 0.00127
Hg5 0.00055 -0.00312 0.00026
Hg6 -0.00097 0.00026 0.00030
Hg7 0.00057 0.00105 0.00228
Au1 -0.00042 0.00002 -0.00073
Au2 -0.00025 -0.00054 0.00108
Au3 -0.00084 -0.00064 -0.00256
Au4 0.00005 0.00025 0.00039
Au5 0.00118 0.00067 -0.00041
Au6 0.00087 0.00099 0.00025
Au7 0.00089 0.00068 0.00030
F1 0.00116 0.00521 -0.00350
F2 0.00032 0.00256 -0.00215
F3 0.00153 -0.00261 0.00442
F4 0.00369 -0.00612 0.00245
F5 0.00020 -0.00015 -0.00020
F6 -0.00052 0.00130 0.00109
F7 -0.00375 -0.00246 0.00254
F8 0.00035 -0.00041 0.00046
F9 0.00150 -0.00442 -0.00814
F10 0.00003 0.00008 0.00014
F11 -0.00377 -0.00349 0.00098
F12 0.00278 0.00264 0.00197
F13 0.00316 0.00111 -0.00330
F14 0.00084 -0.00519 -0.00189
F15 -0.00687 -0.00921 0.01252
F16 -0.00077 -0.00311 -0.00113
F17 -0.00099 0.00080 -0.00007
F18 -0.00063 0.00357 -0.00129
F19 0.00130 -0.00166 -0.00098
F20 0.00219 0.00001 0.00295
F21 0.00307 0.00621 -0.00112
F22 -0.00066 0.00655 0.00493
F23 -0.00140 -0.00145 0.00318
F24 -0.00600 -0.00060 0.00058
F25 0.00144 -0.00313 0.00106
F26 -0.00151 -0.00169 -0.00188
F27 -0.00002 -0.00076 -0.00019
F28 0.02652 0.07852 0.04691
F29 0.00167 -0.01178 -0.00601
F30 -0.00249 -0.01143 -0.00259
F31 -0.00150 0.00110 0.00179
F32 -0.00007 0.00046 -0.00269

F28 moved by 0.00260 0.00472 0.01400
K1 -0.00057 0.00008 0.00574
K2 -0.00037 -0.00058 -0.00162
K3 0.00116 -0.00126 -0.00262
K4 0.00035 0.00016 -0.00229
K5 -0.00091 -0.00201 0.00442
K6 -0.00369 -0.00377 -0.00317
Rb1 0.00611 -0.00204 -0.00231
Rb2 -0.00332 0.00319 0.00434
Rb3 0.00015 -0.00112 -0.00126
Rb4 0.00183 0.00281 -0.00205
Rb5 -0.00194 0.00029 -0.00312
Rb6 -0.00111 0.00720 0.00410
Tl1 -0.00066 -0.00579 -0.00706
Tl2 0.04657 0.05236 0.10570
Tl3 0.00050 0.01024 -0.00997
Tl4 -0.00113 0.00845 0.00323
Tl5 -0.00088 0.00119 -0.00465
Tl6 -0.00330 0.00631 0.00686
Hg1 0.00096 0.00078 -0.00270
Hg2 0.00100 -0.00130 -0.00219
Hg3 0.00289 -0.00206 0.00723
Hg4 -0.00173 0.00108 0.00048
Hg5 0.00029 0.00036 -0.00499
Hg6 -0.00078 0.00058 -0.00133
Hg7 0.00034 0.00187 0.00065
Au1 -0.00012 -0.00007 -0.00125
Au2 -0.00022 -0.00083 0.00095
Au3 -0.00111 -0.00065 -0.00275
Au4 0.00001 0.00068 0.00022
Au5 0.00125 0.00063 -0.00057
Au6 0.00051 0.00099 0.00033
Au7 0.00099 0.00060 -0.00003
F1 0.00090 0.00550 -0.00270
F2 -0.00120 -0.00132 0.00920
F3 -0.00189 -0.00067 0.00263
F4 0.00414 -0.00094 0.00060
F5 0.00010 0.00060 0.00076
F6 0.00041 -0.00205 0.00189
F7 -0.00387 -0.00074 0.00209
F8 0.00073 -0.00036 0.00199
F9 0.00079 -0.00405 -0.00374
F10 0.00052 -0.00127 0.00209
F11 -0.00388 -0.00374 0.00227
F12 -0.00066 0.00027 -0.00193
F13 0.00323 0.00031 -0.00257
F14 0.00088 -0.00193 0.00053
F15 -0.00552 -0.00544 0.01041
F16 -0.00035 -0.00061 -0.00109
F17 -0.00150 0.00051 0.00195
F18 -0.00098 0.00236 0.00022
F19 -0.00096 0.00220 0.00246
F20 0.00242 -0.00106 0.00264
F21 -0.01307 0.00031 0.01168
F22 0.01101 -0.01483 0.00738
F23 -0.00163 -0.00100 0.00218
F24 0.01336 0.00792 -0.00800
F25 0.00143 -0.00304 0.00172
F26 0.00150 0.00184 -0.00060
F27 0.00003 -0.00075 0.00102
F28 -0.03824 -0.07206 -0.12478
F29 -0.01204 0.01919 -0.00575
F30 -0.00193 -0.00787 0.00013
F31 0.00258 0.00552 -0.00253
F32 0.00060 -0.00117 -0.00043

F28 moved by -0.00260 -0.00472 -0.01400
K1 0.00018 0.00095 -0.00585
K2 -0.00014 0.00003 -0.00190
K3 0.00123 -0.00037 0.00191
K4 0.00056 0.00166 0.00074
K5 -0.00077 -0.00241 -0.00142
K6 -0.00526 -0.00938 -0.00222
Rb1 0.00696 0.00308 -0.00228
Rb2 0.00371 -0.00042 -0.00543
Rb3 -0.00011 0.00024 0.00177
Rb4 0.00300 0.00051 -0.00367
Rb5 -0.00162 -0.00109 0.00101
Rb6 0.00140 -0.00786 -0.00402
Tl1 -0.00220 -0.00032 -0.00149
Tl2 -0.04446 -0.06298 -0.11333
Tl3 0.00308 0.01881 -0.01595
Tl4 -0.00162 0.00919 0.00771
Tl5 0.00071 -0.00202 0.00078
Tl6 -0.00332 0.00899 0.01092
Hg1 0.00102 0.00078 -0.00108
Hg2 -0.00030 0.00014 -0.00050
Hg3 0.00280 -0.00222 0.00989
Hg4 -0.00194 0.00135 0.00156
Hg5 0.00048 -0.00424 0.00354
Hg6 -0.00096 0.00039 0.00090
Hg7 0.00063 0.00058 0.00385
Au1 -0.00066 0.00011 -0.00001
Au2 -0.00023 -0.00038 0.00123
Au3 -0.00066 -0.00061 -0.00252
Au4 0.00012 0.00001 0.00047
Au5 0.00108 0.00071 -0.00027
Au6 0.00129 0.00100 0.00040
Au7 0.00075 0.00046 0.00048
F1 0.00129 0.00591 -0.00462
F2 0.00101 0.00122 -0.00749
F3 0.00126 -0.00258 0.00562
F4 0.00351 -0.00530 0.00307
F5 0.00029 -0.00020 -0.00049
F6 0.00005 0.00151 -0.00040
F7 -0.00399 -0.00194 0.00157
F8 0.00032 -0.00040 0.00020
F9 0.00177 -0.00514 -0.00953
F10 -0.00028 0.00018 -0.00098
F11 -0.00373 -0.00335 0.00023
F12 0.00371 0.00173 0.00363
F13 0.00320 0.00190 -0.00483
F14 0.00079 -0.00578 -0.00304
F15 -0.00686 -0.00850 0.01308
F16 -0.00069 -0.00225 -0.00044
F17 -0.00067 0.00067 -0.00074
F18 -0.00048 0.00450 -0.00318
F19 0.00103 -0.00122 -0.00032
F20 -0.00041 0.00128 0.00013
F21 0.01005 0.00406 -0.00844
F22 -0.01196 0.01317 -0.00339
F23 0.00041 0.00061 0.00175
F24 -0.00786 -0.00335 0.00671
F25 0.00141 -0.00313 0.00091
F26 -0.00127 -0.00206 -0.00065
F27 0.00000 -0.00082 -0.00074
F28 0.04135 0.07319 0.12823
F29 0.00438 -0.01179 0.00339
F30 -0.00253 -0.01245 -0.00326
F31 0.00064 0.00444 0.00331
F32 -0.00050 0.00123 -0.00450

F29 moved by 0.01500 -0.00001 -0.00002
K1 0.00044 0.00068 0.00299
K2 0.00011 -0.00037 -0.00142
K3 0.00209 -0.00108 -0.00136
K4 0.00046 0.00100 -0.00057
K5 0.00534 -0.00451 0.00635
K6 -0.00429 -0.00584 -0.00320
Rb1 0.01237 0.00391 -0.00050
Rb2 -0.00112 -0.00032 -0.00055
Rb3 -0.00004 -0.00035 0.00052
Rb4 0.00203 0.00212 -0.00305
Rb5 -0.00241 -0.00039 -0.00174
Rb6 0.00005 0.00045 0.00051
Tl1 0.00012 -0.00311 -0.00128
Tl2 0.03781 -0.03846 0.01743
Tl3 0.00290 0.01693 -0.01278
Tl4 -0.00155 0.00894 0.00655
Tl5 -0.00040 -0.00103 -0.00231
Tl6 -0.00221 0.00810 0.00876
Hg1 0.00106 0.00082 -0.00193
Hg2 0.00008 -0.00027 -0.00172
Hg3 0.00224 -0.00157 0.00856
Hg4 -0.00189 0.00124 0.00101
Hg5 0.00045 -0.00235 -0.00017
Hg6 -0.00089 0.00044 -0.00008
Hg7 0.00044 0.00142 0.00180
Au1 -0.00038 0.00011 -0.00086
Au2 -0.00028 -0.00047 0.00107
Au3 -0.00088 -0.00063 -0.00254
Au4 0.00004 0.00034 0.00034
Au5 0.00114 0.00075 -0.00048
Au6 0.00095 0.00100 0.00026
Au7 0.00090 0.00052 0.00024
F1 0.00109 0.00599 -0.00246
F2 -0.00013 -0.00005 -0.00021
F3 0.00003 -0.00205 0.00407
F4 0.00269 -0.00297 0.00141
F5 0.00017 0.00016 0.00007
F6 0.00110 0.00039 0.00046
F7 -0.00453 -0.00168 0.00191
F8 0.00051 -0.00038 0.00098
F9 0.00140 -0.00286 -0.01073
F10 0.00010 -0.00041 0.00042
F11 -0.00379 -0.00362 0.00151
F12 0.00793 0.00209 0.00883
F13 0.00316 0.00079 -0.00337
F14 0.00121 -0.00738 -0.00264
F15 -0.00537 -0.00840 0.01145
F16 -0.00075 -0.00264 -0.00021
F17 -0.00107 0.00062 0.00041
F18 -0.00072 0.00309 -0.00101
F19 0.00024 0.00019 0.00089
F20 0.00043 0.00051 0.00209
F21 -0.00809 0.00241 0.00334
F22 -0.00038 -0.00111 0.00236
F23 0.00050 -0.00004 0.00270
F24 0.02012 0.00144 -0.00541
F25 0.00144 -0.00310 0.00124
F26 -0.00013 -0.00040 -0.00082
F27 -0.00022 -0.00075 0.00013
F28 -0.00548 -0.00707 -0.00843
F29 -0.06355 0.04500 -0.02618
F30 -0.00396 -0.01000 -0.00102
F31 0.00122 0.00445 0.00029
F32 0.00010 -0.00019 -0.00193

F29 moved by -0.01500 0.00001 0.00002
K1 -0.00081 0.00048 -0.00313
K2 -0.00062 -0.00019 -0.00209
K3 0.00029 -0.00056 0.00063
K4 0.00045 0.00083 -0.00098
K5 -0.00646 -0.00006 -0.00289
K6 -0.00466 -0.00729 -0.00217
Rb1 0.00044 -0.00318 -0.00425
Rb2 0.00160 0.00308 -0.00056
Rb3 0.00009 -0.00053 -0.00002
Rb4 0.00280 0.00120 -0.00266
Rb5 -0.00114 -0.00043 -0.00038
Rb6 0.00035 -0.00150 -0.00047
Tl1 -0.00280 -0.00303 -0.00736
Tl2 -0.03237 0.03515 -0.01746
Tl3 0.00071 0.01210 -0.01316
Tl4 -0.00120 0.00870 0.00441
Tl5 0.00026 0.00019 -0.00158
Tl6 -0.00440 0.00720 0.00902
Hg1 0.00092 0.00075 -0.00185
Hg2 0.00063 -0.00088 -0.00098
Hg3 0.00344 -0.00270 0.00857
Hg4 -0.00178 0.00119 0.00103
Hg5 0.00031 -0.00154 -0.00126
Hg6 -0.00086 0.00053 -0.00035
Hg7 0.00053 0.00103 0.00269
Au1 -0.00040 -0.00007 -0.00040
Au2 -0.00017 -0.00074 0.00111
Au3 -0.00089 -0.00063 -0.00273
Au4 0.00008 0.00035 0.00035
Au5 0.00118 0.00059 -0.00036
Au6 0.00085 0.00099 0.00047
Au7 0.00084 0.00053 0.00020
F1 0.00109 0.00542 -0.00486
F2 -0.00002 -0.00005 0.00181
F3 -0.00065 -0.00117 0.00420
F4 0.00495 -0.00325 0.00225
F5 0.00022 0.00024 0.00019
F6 -0.00065 -0.00093 0.00107
F7 -0.00333 -0.00099 0.00175
F8 0.00053 -0.00038 0.00121
F9 0.00116 -0.00630 -0.00260
F10 0.00013 -0.00067 0.00068
F11 -0.00382 -0.00347 0.00099
F12 -0.00508 -0.00019 -0.00748
F13 0.00327 0.00141 -0.00402
F14 0.00045 -0.00037 0.00012
F15 -0.00700 -0.00555 0.01203
F16 -0.00030 -0.00024 -0.00132
F17 -0.00110 0.00055 0.00079
F18 -0.00074 0.00376 -0.00194
F19 -0.00017 0.00078 0.00125
F20 0.00157 -0.00028 0.00068
F21 0.00469 0.00186 0.00017
F22 -0.00028 -0.00097 0.00169
F23 -0.00171 -0.00036 0.00125
F24 -0.01473 0.00333 0.00400
F25 0.00140 -0.00307 0.00138
F26 0.00036 0.00017 -0.00042
F27 0.00025 -0.00082 0.00015
F28 0.00446 0.00335 0.00380
F29 0.05634 -0.03891 0.02437
F30 -0.00052 -0.01032 -0.00208
F31 0.00201 0.00558 0.00049
F32 0.00000 0.00025 -0.00298

F29 moved by 0.00117 0.01495 -0.00002
K1 0.00046 0.00381 -0.00193
K2 -0.00065 -0.00079 0.00022
K3 0.00083 0.00012 0.00097
K4 0.00040 0.00060 -0.00087
K5 0.00003 0.00095 0.00168
K6 -0.00442 -0.00907 -0.00189
Rb1 0.00938 0.00504 -0.00201
Rb2 -0.00209 -0.00071 -0.00150
Rb3 0.00010 -0.00093 -0.00021
Rb4 0.00246 -0.00033 -0.00304
Rb5 -0.00182 -0.00088 0.00027
Rb6 0.00042 -0.00349 -0.00073
Tl1 0.00130 0.00114 -0.00734
Tl2 -0.03372 0.06136 -0.02643
Tl3 0.00359 0.00728 -0.01162
Tl4 -0.00138 0.00894 0.00556
Tl5 0.00017 0.00083 -0.00242
Tl6 -0.00286 0.00654 0.00637
Hg1 0.00092 0.00062 -0.00161
Hg2 0.00071 -0.00081 -0.00030
Hg3 0.00265 -0.00277 0.00790
Hg4 -0.00183 0.00122 0.00128
Hg5 0.00031 -0.00149 -0.00150
Hg6 -0.00081 0.00056 -0.00036
Hg7 0.00074 0.00070 0.00309
Au1 -0.00044 -0.00019 -0.00028
Au2 -0.00026 -0.00064 0.00112
Au3 -0.00100 -0.00062 -0.00274
Au4 0.00008 0.00035 0.00032
Au5 0.00122 0.00072 -0.00053
Au6 0.00084 0.00097 0.00046
Au7 0.00089 0.00062 0.00013
F1 0.00105 0.00697 -0.00220
F2 -0.00014 -0.00020 0.00226
F3 -0.00092 0.00041 0.00428
F4 0.00312 0.00140 0.00030
F5 0.00021 0.00024 -0.00032
F6 0.00007 -0.00132 0.00229
F7 -0.00459 0.00023 0.00406
F8 0.00052 -0.00035 0.00118
F9 0.00125 -0.00571 -0.00543
F10 0.00016 -0.00069 0.00089
F11 -0.00378 -0.00340 0.00075
F12 -0.00403 -0.00145 -0.00508
F13 0.00326 0.00185 -0.00398
F14 0.00139 -0.00404 -0.00087
F15 -0.00590 -0.00497 0.01125
F16 -0.00128 -0.00094 -0.00239
F17 -0.00115 0.00059 0.00079
F18 -0.00069 0.00427 -0.00207
F19 0.00001 0.00107 0.00097
F20 0.00090 -0.00094 0.00088
F21 0.00634 0.00737 -0.00764
F22 -0.00066 -0.00080 0.00111
F23 -0.00064 -0.00080 0.00109
F24 -0.00477 -0.00474 0.00361
F25 0.00141 -0.00302 0.00126
F26 0.00041 0.00110 -0.00102
F27 0.00014 -0.00085 -0.00009
F28 -0.00152 0.01347 0.00879
F29 0.03489 -0.08286 0.02547
F30 -0.00317 -0.01027 0.00056
F31 0.00222 0.00796 0.00111
F32 -0.00028 0.00076 -0.00383

F29 moved by -0.00117 -0.01495 0.00002
K1 -0.00079 -0.00262 0.00179
K2 0.00015 0.00022 -0.00376
K3 0.00156 -0.00175 -0.00169
K4 0.00051 0.00123 -0.00069
K5 -0.00174 -0.00536 0.00131
K6 -0.00453 -0.00408 -0.00346
Rb1 0.00337 -0.00431 -0.00275
Rb2 0.00253 0.00352 0.00039
Rb3 -0.00005 0.00005 0.00071
Rb4 0.00237 0.00365 -0.00266
Rb5 -0.00174 0.00008 -0.00237
Rb6 -0.00001 0.00243 0.00075
Tl1 -0.00418 -0.00731 -0.00122
Tl2 0.03706 -0.06375 0.02543
Tl3 -0.00005 0.02178 -0.01436
Tl4 -0.00136 0.00870 0.00537
Tl5 -0.00032 -0.00166 -0.00145
Tl6 -0.00377 0.00874 0.01144
Hg1 0.00106 0.00095 -0.00218
Hg2 0.00000 -0.00035 -0.00241
Hg3 0.00304 -0.00152 0.00923
Hg4 -0.00183 0.00121 0.00076
Hg5 0.00046 -0.00240 0.00006
Hg6 -0.00093 0.00042 -0.00007
Hg7 0.00023 0.00176 0.00142
Au1 -0.00034 0.00024 -0.00098
Au2 -0.00018 -0.00057 0.00107
Au3 -0.00077 -0.00065 -0.00253
Au4 0.00005 0.00034 0.00037
Au5 0.00111 0.00062 -0.00030
Au6 0.00096 0.00102 0.00027
Au7 0.00084 0.00043 0.00032
F1 0.00113 0.00444 -0.00514
F2 -0.00001 0.00009 -0.00064
F3 0.00030 -0.00364 0.00399
F4 0.00452 -0.00770 0.00339
F5 0.00018 0.00016 0.00059
F6 0.00038 0.00077 -0.00077
F7 -0.00326 -0.00292 -0.00044
F8 0.00053 -0.00041 0.00102
F9 0.00132 -0.00349 -0.00781
F10 0.00008 -0.00040 0.00021
F11 -0.00384 -0.00369 0.00175
F12 0.00684 0.00335 0.00647
F13 0.00317 0.00035 -0.00342
F14 0.00027 -0.00362 -0.00163
F15 -0.00646 -0.00897 0.01223
F16 0.00025 -0.00190 0.00088
F17 -0.00102 0.00058 0.00042
F18 -0.00078 0.00259 -0.00089
F19 0.00005 -0.00009 0.00118
F20 0.00111 0.00117 0.00188
F21 -0.00955 -0.00298 0.01093
F22 -0.00001 -0.00134 0.00292
F23 -0.00059 0.00041 0.00282
F24 0.01047 0.00930 -0.00503
F25 0.00143 -0.00315 0.00137
F26 -0.00017 -0.00134 -0.00020
F27 -0.00011 -0.00072 0.00037
F28 0.00039 -0.01672 -0.01313
F29 -0.03946 0.08749 -0.02599
F30 -0.00127 -0.01003 -0.00369
F31 0.00103 0.00205 -0.00034
F32 0.00038 -0.00070 -0.00110

F29 moved by 0.00260 0.00472 0.01400
K1 0.00322 -0.00128 -0.00347
K2 0.00015 0.00109 -0.00306
K3 0.00147 -0.00023 -0.00187
K4 0.00046 0.00092 -0.00125
K5 0.00312 -0.00222 0.00621
K6 -0.00452 -0.00632 -0.00230
Rb1 0.01172 0.00463 0.00301
Rb2 -0.00141 -0.00071 0.00103
Rb3 0.00002 -0.00069 -0.00027
Rb4 0.00227 0.00106 -0.00229
Rb5 -0.00182 0.00073 -0.00138
Rb6 0.00035 -0.00121 0.00013
Tl1 -0.00248 -0.00308 -0.00337
Tl2 0.01720 -0.01650 0.02151
Tl3 0.00169 0.01526 -0.01117
Tl4 -0.00118 0.00867 0.00363
Tl5 -0.00114 -0.00097 -0.00574
Tl6 -0.00303 0.00498 0.00673
Hg1 0.00102 0.00109 -0.00253
Hg2 0.00038 -0.00007 -0.00299
Hg3 0.00295 -0.00270 0.00744
Hg4 -0.00167 0.00115 0.00048
Hg5 0.00064 -0.00151 -0.00211
Hg6 -0.00095 0.00051 -0.00078
Hg7 0.00044 0.00150 0.00172
Au1 -0.00018 -0.00013 -0.00075
Au2 -0.00016 -0.00083 0.00105
Au3 -0.00107 -0.00067 -0.00281
Au4 0.00000 0.00046 0.00037
Au5 0.00125 0.00067 -0.00047
Au6 0.00047 0.00099 0.00022
Au7 0.00106 0.00067 0.00013
F1 0.00088 0.00629 -0.00266
F2 0.00009 0.00013 0.00239
F3 -0.00038 -0.00115 0.00390
F4 0.00334 -0.00370 0.00049
F5 0.00009 0.00030 0.00090
F6 0.00025 0.00002 0.00272
F7 -0.00434 -0.00029 0.00200
F8 0.00058 -0.00054 0.00149
F9 0.00125 -0.00496 -0.00366
F10 0.00002 -0.00053 0.00127
F11 -0.00385 -0.00375 0.00188
F12 0.00358 -0.00047 0.00371
F13 0.00323 0.00096 -0.00341
F14 0.00124 -0.00138 0.00052
F15 -0.00524 -0.00725 0.01007
F16 -0.00024 -0.00300 0.00004
F17 -0.00121 0.00053 0.00113
F18 -0.00084 0.00331 -0.00118
F19 -0.00018 0.00053 0.00153
F20 0.00277 0.00058 0.00527
F21 -0.00432 -0.00154 0.00182
F22 -0.00064 -0.00092 0.00065
F23 -0.00108 -0.00077 0.00437
F24 0.00386 0.00286 -0.00640
F25 0.00148 -0.00316 0.00161
F26 0.00013 -0.00019 -0.00051
F27 0.00012 -0.00086 0.00084
F28 -0.00449 0.00679 -0.00540
F29 -0.02492 0.00927 -0.02998
F30 -0.00330 -0.00716 0.00180
F31 0.00161 0.00537 -0.00038
F32 0.00025 -0.00059 -0.00184

F29 moved by -0.00260 -0.00472 -0.01400
K1 -0.00351 0.00242 0.00333
K2 -0.00065 -0.00163 -0.00046
K3 0.00091 -0.00141 0.00115
K4 0.00045 0.00091 -0.00030
K5 -0.00449 -0.00231 -0.00302
K6 -0.00443 -0.00681 -0.00307
Rb1 0.00106 -0.00389 -0.00770
Rb2 0.00186 0.00349 -0.00211
Rb3 0.00003 -0.00019 0.00077
Rb4 0.00257 0.00226 -0.00342
Rb5 -0.00172 -0.00154 -0.00073
Rb6 0.00005 0.00016 -0.00009
Tl1 -0.00029 -0.00308 -0.00529
Tl2 -0.01075 0.01101 -0.02011
Tl3 0.00189 0.01377 -0.01477
Tl4 -0.00157 0.00896 0.00731
Tl5 0.00097 0.00013 0.00184
Tl6 -0.00359 0.01034 0.01106
Hg1 0.00096 0.00048 -0.00125
Hg2 0.00033 -0.00108 0.00029
Hg3 0.00274 -0.00157 0.00968
Hg4 -0.00200 0.00129 0.00156
Hg5 0.00012 -0.00238 0.00067
Hg6 -0.00079 0.00046 0.00035
Hg7 0.00053 0.00096 0.00277
Au1 -0.00060 0.00018 -0.00051
Au2 -0.00028 -0.00038 0.00114
Au3 -0.00070 -0.00059 -0.00247
Au4 0.00013 0.00022 0.00032
Au5 0.00108 0.00067 -0.00037
Au6 0.00133 0.00100 0.00051
Au7 0.00067 0.00038 0.00032
F1 0.00130 0.00512 -0.00466
F2 -0.00024 -0.00023 -0.00078
F3 -0.00024 -0.00207 0.00435
F4 0.00431 -0.00253 0.00317
F5 0.00030 0.00010 -0.00064
F6 0.00020 -0.00056 -0.00120
F7 -0.00352 -0.00240 0.00166
F8 0.00046 -0.00022 0.00070
F9 0.00131 -0.00423 -0.00960
F10 0.00022 -0.00055 -0.00017
F11 -0.00376 -0.00334 0.00063
F12 -0.00069 0.00241 -0.00226
F13 0.00320 0.00124 -0.00397
F14 0.00042 -0.00632 -0.00302
F15 -0.00714 -0.00668 0.01340
F16 -0.00080 0.00012 -0.00157
F17 -0.00096 0.00064 0.00007
F18 -0.00062 0.00355 -0.00177
F19 0.00025 0.00044 0.00061
F20 -0.00073 -0.00036 -0.00245
F21 0.00093 0.00582 0.00172
F22 -0.00006 -0.00112 0.00340
F23 -0.00015 0.00037 -0.00044
F24 0.00197 0.00181 0.00488
F25 0.00136 -0.00300 0.00102
F26 0.00010 -0.00004 -0.00073
F27 -0.00009 -0.00071 -0.00056
F28 0.00332 -0.01032 0.00065
F29 0.01671 -0.00124 0.02709
F30 -0.00114 -0.01320 -0.00500
F31 0.00163 0.00465 0.00116
F32 -0.00015 0.00064 -0.00306

F30 moved by 0.01500 -0.00001 -0.00002
K1 -0.00024 0.00061 -0.00031
K2 -0.00023 -0.00019 -0.00168
K3 0.00292 -0.00097 -0.00013
K4 0.00045 0.00090 -0.00083
K5 -0.00068 -0.00171 0.00025
K6 -0.00425 -0.00686 -0.00254
Rb1 0.00889 0.00184 -0.00360
Rb2 0.00031 0.00051 -0.00099
Rb3 0.00002 -0.00051 0.00013
Rb4 0.00200 0.00152 -0.00275
Rb5 -0.00223 -0.00104 -0.00058
Rb6 0.00019 -0.00077 0.00002
Tl1 0.01803 0.00236 0.00770
Tl2 0.00311 -0.00093 0.00364
Tl3 0.00252 0.01434 -0.01300
Tl4 -0.00174 0.00923 0.00690
Tl5 -0.00010 -0.00048 -0.00235
Tl6 0.00575 -0.01651 0.00032
Hg1 0.00096 0.00101 -0.00218
Hg2 0.00039 -0.00040 -0.00148
Hg3 0.00122 -0.00268 0.00762
Hg4 -0.00188 0.00131 0.00099
Hg5 0.00038 -0.00207 -0.00088
Hg6 -0.00097 0.00048 -0.00060
Hg7 0.00043 0.00147 0.00184
Au1 -0.00038 0.00011 -0.00080
Au2 -0.00034 -0.00050 0.00087
Au3 -0.00067 -0.00039 -0.00109
Au4 0.00009 0.00031 0.00017
Au5 0.00152 0.00057 -0.00137
Au6 0.00098 0.00086 0.00016
Au7 0.00083 0.00062 0.00028
F1 0.00186 0.00888 -0.00220
F2 -0.00006 0.00001 0.00094
F3 -0.00027 -0.00146 0.00416
F4 0.00292 -0.00251 0.00112
F5 0.00018 0.00021 0.00018
F6 0.00020 -0.00029 0.00120
F7 -0.00549 -0.00292 0.00261
F8 0.00055 -0.00032 0.00114
F9 0.00342 -0.00266 -0.00981
F10 0.00023 -0.00046 0.00067
F11 -0.00365 -0.00403 0.00167
F12 0.00822 -0.00336 -0.00337
F13 0.00390 0.00137 -0.00340
F14 0.00313 -0.00696 -0.00255
F15 -0.00567 -0.00764 0.01193
F16 -0.00061 -0.00165 -0.00072
F17 -0.00127 0.00059 0.00080
F18 -0.00061 0.00377 -0.00140
F19 0.00003 0.00052 0.00111
F20 0.00100 0.00011 0.00159
F21 -0.00336 0.00270 0.00132
F22 -0.00020 -0.00091 0.00176
F23 -0.00055 -0.00031 0.00216
F24 0.00558 0.00324 0.00036
F25 0.00141 -0.00324 0.00135
F26 0.00008 -0.00002 -0.00067
F27 -0.00044 -0.00081 0.00064
F28 -0.00054 -0.00155 -0.00208
F29 -0.00566 0.00301 -0.00185
F30 -0.04284 0.01014 -0.00048
F31 0.00152 0.00526 0.00044
F32 -0.00034 -0.00071 -0.00235

F30 moved by -0.01500 0.00001 0.00002
K1 -0.00008 0.00054 0.00011
K2 -0.00028 -0.00037 -0.00186
K3 -0.00051 -0.00074 -0.00053
K4 0.00046 0.00094 -0.00072
K5 -0.00100 -0.00268 0.00272
K6 -0.00471 -0.00630 -0.00282
Rb1 0.00401 -0.00086 -0.00077
Rb2 0.00014 0.00224 -0.00014
Rb3 0.00003 -0.00037 0.00037
Rb4 0.00284 0.00179 -0.00295
Rb5 -0.00132 0.00021 -0.00150
Rb6 0.00022 -0.00029 0.00000
Tl1 -0.01950 -0.00799 -0.01545
Tl2 0.00311 -0.00455 -0.00265
Tl3 0.00106 0.01469 -0.01296
Tl4 -0.00100 0.00841 0.00407
Tl5 -0.00006 -0.00035 -0.00156
Tl6 -0.01266 0.03171 0.01750
Hg1 0.00101 0.00056 -0.00161
Hg2 0.00032 -0.00076 -0.00124
Hg3 0.00447 -0.00156 0.00956
Hg4 -0.00178 0.00112 0.00105
Hg5 0.00038 -0.00182 -0.00057
Hg6 -0.00078 0.00050 0.00016
Hg7 0.00053 0.00098 0.00267
Au1 -0.00040 -0.00007 -0.00046
Au2 -0.00011 -0.00072 0.00133
Au3 -0.00112 -0.00086 -0.00421
Au4 0.00003 0.00038 0.00052
Au5 0.00082 0.00078 0.00051
Au6 0.00082 0.00114 0.00057
Au7 0.00091 0.00044 0.00016
F1 0.00030 0.00247 -0.00512
F2 -0.00008 -0.00010 0.00069
F3 -0.00035 -0.00175 0.00411
F4 0.00474 -0.00374 0.00256
F5 0.00022 0.00020 0.00009
F6 0.00024 -0.00026 0.00034
F7 -0.00240 0.00030 0.00101
F8 0.00050 -0.00045 0.00106
F9 -0.00082 -0.00649 -0.00352
F10 0.00001 -0.00062 0.00044
F11 -0.00396 -0.00305 0.00083
F12 -0.00536 0.00540 0.00480
F13 0.00251 0.00088 -0.00401
F14 -0.00138 -0.00083 0.00003
F15 -0.00671 -0.00632 0.01155
F16 -0.00042 -0.00122 -0.00079
F17 -0.00090 0.00058 0.00041
F18 -0.00085 0.00309 -0.00157
F19 0.00003 0.00047 0.00104
F20 0.00103 0.00012 0.00121
F21 0.00001 0.00161 0.00213
F22 -0.00051 -0.00109 0.00228
F23 -0.00069 -0.00010 0.00178
F24 0.00017 0.00145 -0.00178
F25 0.00143 -0.00292 0.00128
F26 0.00015 -0.00021 -0.00056
F27 0.00046 -0.00076 -0.00035
F28 -0.00054 -0.00208 -0.00253
F29 -0.00221 0.00465 -0.00071
F30 0.03741 -0.03090 -0.00374
F31 0.00172 0.00478 0.00033
F32 0.00043 0.00077 -0.00258

F30 moved by 0.00117 0.01495 -0.00002
K1 -0.00009 0.00058 -0.00211
K2 -0.00016 -0.00014 -0.00271
K3 -0.00277 0.01345 -0.00596
K4 0.00047 0.00092 -0.00118
K5 -0.00089 -0.00136 -0.00126
K6 -0.00476 -0.00910 -0.00183
Rb1 0.00845 0.00610 -0.00639
Rb2 0.00021 -0.00015 -0.00194
Rb3 -0.00001 -0.00045 -0.00061
Rb4 0.00319 0.00074 -0.00204
Rb5 -0.00149 -0.00359 0.00056
Rb6 0.00022 -0.00120 -0.00075
Tl1 -0.00282 0.00102 -0.00213
Tl2 0.00327 -0.00979 -0.00803
Tl3 0.00247 0.01472 -0.01320
Tl4 -0.00328 0.01043 0.01187
Tl5 -0.00005 0.00013 -0.00451
Tl6 -0.01411 0.07032 0.03485
Hg1 0.00108 -0.00023 -0.00046
Hg2 0.00001 -0.00116 -0.00298
Hg3 0.00207 -0.00169 0.01078
Hg4 -0.00122 0.00000 0.00076
Hg5 0.00026 -0.00173 -0.00222
Hg6 -0.00029 0.00188 0.00018
Hg7 0.00093 -0.00151 0.00570
Au1 -0.00031 -0.00085 0.00088
Au2 -0.00103 -0.00041 0.00143
Au3 -0.00311 -0.00024 -0.00509
Au4 -0.00032 0.00055 0.00072
Au5 0.00207 0.00261 -0.00165
Au6 0.00032 0.00122 0.00086
Au7 0.00188 0.00087 -0.00002
F1 0.00115 0.00679 -0.00406
F2 0.00009 -0.00029 0.00224
F3 -0.00039 -0.00113 0.00458
F4 0.00420 -0.00368 0.00225
F5 0.00024 0.00038 0.00056
F6 -0.00002 -0.00076 0.00296
F7 -0.00720 0.00589 -0.00513
F8 0.00069 -0.00127 0.00143
F9 0.00631 -0.00346 -0.01425
F10 -0.00007 -0.00067 0.00148
F11 -0.00408 -0.00090 -0.00154
F12 -0.00147 0.00737 0.00378
F13 0.00208 0.00434 -0.00657
F14 0.00097 -0.00855 -0.00439
F15 -0.00701 -0.00877 0.01243
F16 -0.00013 -0.00145 0.00092
F17 -0.00143 0.00014 0.00071
F18 -0.00052 0.00497 -0.00295
F19 -0.00035 0.00111 0.00197
F20 0.00188 0.00026 0.00295
F21 -0.00063 0.00507 0.00281
F22 -0.00110 0.00211 0.00205
F23 -0.00122 -0.00059 0.00369
F24 0.00328 0.00287 0.00236
F25 0.00168 -0.00256 0.00115
F26 0.00011 -0.00012 0.00011
F27 0.00080 -0.00151 -0.00326
F28 -0.00021 -0.00055 -0.00033
F29 -0.00390 0.00363 0.00191
F30 0.01437 -0.11110 -0.00612
F31 0.00169 0.00626 -0.00004
F32 0.00000 0.00427 -0.00517

F30 moved by -0.00117 -0.01495 0.00002
K1 -0.00022 0.00057 0.00194
K2 -0.00035 -0.00041 -0.00081
K3 0.00491 -0.01397 0.00449
K4 0.00044 0.00091 -0.00036
K5 -0.00080 -0.00304 0.00428
K6 -0.00419 -0.00405 -0.00354
Rb1 0.00455 -0.00508 0.00193
Rb2 0.00023 0.00294 0.00083
Rb3 0.00005 -0.00042 0.00112
Rb4 0.00164 0.00257 -0.00367
Rb5 -0.00206 0.00279 -0.00268
Rb6 0.00019 0.00014 0.00079
Tl1 0.00013 -0.00706 -0.00637
Tl2 0.00306 0.00437 0.00898
Tl3 0.00110 0.01428 -0.01276
Tl4 0.00054 0.00722 -0.00095
Tl5 -0.00011 -0.00097 0.00064
Tl6 0.00903 -0.06043 -0.01923
Hg1 0.00090 0.00180 -0.00331
Hg2 0.00069 0.00001 0.00029
Hg3 0.00362 -0.00262 0.00631
Hg4 -0.00244 0.00243 0.00129
Hg5 0.00050 -0.00217 0.00079
Hg6 -0.00145 -0.00091 -0.00062
Hg7 0.00004 0.00395 -0.00120
Au1 -0.00048 0.00091 -0.00217
Au2 0.00059 -0.00080 0.00076
Au3 0.00136 -0.00105 -0.00022
Au4 0.00044 0.00014 -0.00004
Au5 0.00026 -0.00129 0.00077
Au6 0.00148 0.00077 -0.00013
Au7 -0.00015 0.00018 0.00047
F1 0.00098 0.00457 -0.00324
F2 -0.00024 0.00020 -0.00064
F3 -0.00023 -0.00208 0.00368
F4 0.00342 -0.00254 0.00141
F5 0.00015 0.00002 -0.00030
F6 0.00046 0.00021 -0.00146
F7 -0.00056 -0.00876 0.00913
F8 0.00035 0.00051 0.00076
F9 -0.00371 -0.00575 0.00099
F10 0.00032 -0.00042 -0.00039
F11 -0.00355 -0.00618 0.00402
F12 0.00418 -0.00546 -0.00234
F13 0.00432 -0.00206 -0.00077
F14 0.00072 0.00090 0.00190
F15 -0.00534 -0.00515 0.01104
F16 -0.00092 -0.00141 -0.00247
F17 -0.00074 0.00104 0.00049
F18 -0.00095 0.00189 0.00000
F19 0.00042 -0.00014 0.00017
F20 0.00014 -0.00003 -0.00018
F21 -0.00269 -0.00076 0.00070
F22 0.00039 -0.00414 0.00200
F23 0.00000 0.00019 0.00022
F24 0.00241 0.00177 -0.00384
F25 0.00116 -0.00361 0.00148
F26 0.00012 -0.00010 -0.00135
F27 -0.00076 -0.00007 0.00355
F28 -0.00087 -0.00309 -0.00430
F29 -0.00396 0.00402 -0.00447
F30 -0.02019 0.09518 0.00549
F31 0.00155 0.00376 0.00083
F32 0.00012 -0.00419 0.00026

F30 moved by 0.00260 0.00472 0.01400
K1 -0.00008 0.00040 -0.00260
K2 -0.00012 -0.00025 -0.00349
K3 0.00186 -0.00590 0.00608
K4 0.00052 0.00096 -0.00169
K5 -0.00087 -0.00172 -0.00193
K6 -0.00455 -0.00770 -0.00089
Rb1 0.00357 0.00225 0.00166
Rb2 0.00020 -0.00009 -0.00195
Rb3 -0.00007 -0.00030 -0.00113
Rb4 0.00262 0.00200 -0.00148
Rb5 -0.00152 -0.00263 0.00146
Rb6 0.00033 -0.00081 -0.00116
Tl1 0.00655 0.00076 0.00886
Tl2 0.00334 -0.01106 -0.00358
Tl3 0.00184 0.01587 -0.01618
Tl4 -0.00153 0.01000 0.00839
Tl5 -0.00017 -0.00010 -0.00538
Tl6 -0.00895 0.04430 0.03292
Hg1 0.00082 0.00072 -0.00210
Hg2 0.00012 -0.00106 -0.00412
Hg3 0.00233 -0.00162 0.01262
Hg4 -0.00136 0.00053 0.00034
Hg5 0.00038 -0.00152 -0.00261
Hg6 -0.00088 0.00107 -0.00118
Hg7 0.00046 0.00029 0.00479
Au1 -0.00016 -0.00061 0.00099
Au2 -0.00067 -0.00080 0.00099
Au3 -0.00257 -0.00013 -0.00379
Au4 -0.00032 0.00074 0.00078
Au5 0.00154 0.00226 -0.00054
Au6 0.00037 0.00113 0.00072
Au7 0.00180 0.00094 0.00009
F1 0.00036 0.00533 -0.00656
F2 0.00013 -0.00051 0.00275
F3 -0.00017 -0.00159 0.00493
F4 0.00477 -0.00429 0.00355
F5 0.00021 0.00039 0.00103
F6 -0.00007 -0.00088 0.00361
F7 -0.00331 -0.00663 -0.00208
F8 0.00076 -0.00069 0.00173
F9 0.00091 -0.00524 -0.01332
F10 -0.00006 -0.00079 0.00158
F11 -0.00348 -0.00273 0.00050
F12 0.00251 0.00642 -0.00105
F13 0.00209 0.00391 -0.00683
F14 0.00172 -0.00857 -0.00610
F15 -0.00764 -0.00913 0.01330
F16 0.00021 -0.00112 0.00219
F17 -0.00144 0.00028 0.00126
F18 -0.00045 0.00429 -0.00350
F19 -0.00056 0.00125 0.00256
F20 0.00208 0.00046 0.00346
F21 -0.00143 0.00488 0.00097
F22 -0.00090 0.00139 0.00154
F23 -0.00139 -0.00042 0.00430
F24 0.00385 0.00389 0.00237
F25 0.00152 -0.00289 0.00147
F26 0.00002 -0.00041 0.00089
F27 -0.00013 -0.00142 -0.00017
F28 -0.00025 -0.00042 -0.00031
F29 -0.00368 0.00562 0.00234
F30 -0.00181 -0.04443 -0.03723
F31 0.00152 0.00515 0.00039
F32 -0.00073 0.00099 -0.00446

F30 moved by -0.00260 -0.00472 -0.01400
K1 -0.00024 0.00075 0.00241
K2 -0.00039 -0.00030 -0.00004
K3 0.00054 0.00429 -0.00673
K4 0.00039 0.00087 0.00015
K5 -0.00082 -0.00268 0.00493
K6 -0.00441 -0.00546 -0.00447
Rb1 0.00934 -0.00129 -0.00607
Rb2 0.00025 0.00286 0.00083
Rb3 0.00012 -0.00057 0.00163
Rb4 0.00223 0.00131 -0.00422
Rb5 -0.00203 0.00181 -0.00356
Rb6 0.00007 -0.00025 0.00119
Tl1 -0.00870 -0.00666 -0.01710
Tl2 0.00298 0.00554 0.00458
Tl3 0.00173 0.01316 -0.00974
Tl4 -0.00121 0.00764 0.00253
Tl5 0.00002 -0.00074 0.00149
Tl6 0.00290 -0.03083 -0.01521
Hg1 0.00116 0.00085 -0.00169
Hg2 0.00059 -0.00010 0.00142
Hg3 0.00335 -0.00267 0.00446
Hg4 -0.00230 0.00190 0.00170
Hg5 0.00039 -0.00238 0.00117
Hg6 -0.00086 -0.00010 0.00075
Hg7 0.00051 0.00218 -0.00031
Au1 -0.00062 0.00067 -0.00227
Au2 0.00024 -0.00041 0.00121
Au3 0.00080 -0.00115 -0.00156
Au4 0.00044 -0.00006 -0.00009
Au5 0.00081 -0.00094 -0.00036
Au6 0.00143 0.00086 0.00000
Au7 -0.00007 0.00010 0.00036
F1 0.00184 0.00609 -0.00073
F2 -0.00028 0.00041 -0.00114
F3 -0.00045 -0.00162 0.00333
F4 0.00287 -0.00195 0.00012
F5 0.00018 0.00001 -0.00076
F6 0.00052 0.00034 -0.00208
F7 -0.00457 0.00400 0.00571
F8 0.00028 -0.00008 0.00047
F9 0.00161 -0.00397 0.00007
F10 0.00030 -0.00029 -0.00049
F11 -0.00413 -0.00436 0.00202
F12 0.00037 -0.00450 0.00241
F13 0.00431 -0.00166 -0.00055
F14 -0.00010 0.00088 0.00361
F15 -0.00474 -0.00481 0.01017
F16 -0.00125 -0.00174 -0.00373
F17 -0.00072 0.00089 -0.00006
F18 -0.00102 0.00257 0.00055
F19 0.00063 -0.00028 -0.00042
F20 -0.00006 -0.00024 -0.00068
F21 -0.00191 -0.00057 0.00249
F22 0.00020 -0.00340 0.00250
F23 0.00016 0.00002 -0.00038
F24 0.00185 0.00077 -0.00383
F25 0.00132 -0.00328 0.00116
F26 0.00021 0.00018 -0.00213
F27 0.00016 -0.00015 0.00046
F28 -0.00083 -0.00320 -0.00431
F29 -0.00418 0.00209 -0.00481
F30 -0.00372 0.02572 0.03372
F31 0.00172 0.00488 0.00039
F32 0.00083 -0.00095 -0.00045

F31 moved by 0.01500 -0.00001 -0.00002
K1 -0.00046 0.00021 0.00006
K2 -0.00006 -0.00033 -0.00187
K3 0.00119 -0.00103 -0.00049
K4 0.00068 0.00109 -0.00048
K5 -0.00068 -0.00269 0.00121
K6 -0.00119 -0.00533 0.00082
Rb1 0.00584 0.00119 -0.00222
Rb2 0.00474 -0.00259 0.00098
Rb3 -0.00048 -0.00003 -0.00066
Rb4 0.00210 0.00217 -0.00176
Rb5 -0.00170 -0.00024 -0.00082
Rb6 0.00623 0.00123 -0.00591
Tl1 -0.00124 -0.00349 -0.00403
Tl2 0.00166 -0.00559 -0.00019
Tl3 0.02471 0.03230 0.00219
Tl4 -0.00138 0.00880 0.00544
Tl5 0.00002 -0.00037 -0.00231
Tl6 -0.00269 0.00799 0.00918
Hg1 0.00099 0.00076 -0.00203
Hg2 0.00006 -0.00056 -0.00182
Hg3 0.00243 -0.00194 0.00870
Hg4 -0.00183 0.00119 0.00094
Hg5 0.00051 -0.00212 -0.00036
Hg6 -0.00088 0.00055 -0.00033
Hg7 0.00026 0.00136 0.00162
Au1 -0.00034 0.00008 -0.00068
Au2 -0.00022 -0.00059 0.00110
Au3 -0.00089 -0.00062 -0.00258
Au4 0.00005 0.00035 0.00035
Au5 0.00113 0.00069 -0.00043
Au6 0.00090 0.00100 0.00034
Au7 0.00090 0.00054 0.00020
F1 0.00189 0.00499 -0.00314
F2 0.00002 0.00072 -0.00029
F3 0.02138 -0.00546 0.01894
F4 -0.00088 -0.00595 -0.00054
F5 0.00015 0.00025 0.00025
F6 0.00030 -0.00059 0.00141
F7 -0.00636 -0.00081 0.00053
F8 0.00049 -0.00038 0.00127
F9 0.00127 -0.00449 -0.00678
F10 -0.00008 -0.00060 0.00062
F11 -0.00379 -0.00352 0.00137
F12 0.00160 0.00114 0.00072
F13 0.00243 0.00079 -0.00389
F14 0.00073 -0.00358 -0.00176
F15 -0.00335 -0.00283 0.01082
F16 -0.00073 -0.00134 -0.00041
F17 -0.00099 0.00052 0.00067
F18 0.00008 0.00307 -0.00118
F19 0.00079 -0.00007 0.00086
F20 0.00092 0.00022 0.00147
F21 -0.00233 0.00335 0.00183
F22 0.00224 -0.00082 0.00213
F23 -0.00055 -0.00011 0.00215
F24 0.00385 0.00243 -0.00105
F25 0.00144 -0.00310 0.00135
F26 -0.00296 -0.00128 0.00144
F27 0.00002 -0.00079 0.00021
F28 -0.00002 0.00129 -0.00241
F29 -0.00433 0.00446 -0.00142
F30 -0.00233 -0.01009 -0.00168
F31 -0.05121 -0.01164 -0.02619
F32 -0.00004 0.00023 -0.00146

F31 moved by -0.01500 0.00001 0.00002
K1 0.00014 0.00095 -0.00024
K2 -0.00046 -0.00022 -0.00164
K3 0.00119 -0.00060 -0.00022
K4 0.00021 0.00074 -0.00107
K5 -0.00100 -0.00171 0.00179
K6 -0.00780 -0.00786 -0.00636
Rb1 0.00722 -0.00016 -0.00237
Rb2 -0.00427 0.00522 -0.00206
Rb3 0.00055 -0.00085 0.00115
Rb4 0.00300 0.00119 -0.00406
Rb5 -0.00184 -0.00057 -0.00128
Rb6 -0.00631 -0.00237 0.00641
Tl1 -0.00160 -0.00263 -0.00453
Tl2 0.00462 0.00016 0.00118
Tl3 -0.02119 -0.00265 -0.02756
Tl4 -0.00136 0.00884 0.00551
Tl5 -0.00017 -0.00047 -0.00157
Tl6 -0.00393 0.00730 0.00858
Hg1 0.00099 0.00081 -0.00175
Hg2 0.00066 -0.00060 -0.00087
Hg3 0.00326 -0.00235 0.00843
Hg4 -0.00184 0.00124 0.00111
Hg5 0.00025 -0.00177 -0.00108
Hg6 -0.00086 0.00043 -0.00011
Hg7 0.00071 0.00109 0.00289
Au1 -0.00044 -0.00004 -0.00057
Au2 -0.00023 -0.00062 0.00109
Au3 -0.00089 -0.00064 -0.00269
Au4 0.00007 0.00034 0.00033
Au5 0.00120 0.00065 -0.00041
Au6 0.00090 0.00099 0.00039
Au7 0.00084 0.00052 0.00024
F1 0.00031 0.00644 -0.00419
F2 -0.00017 -0.00084 0.00192
F3 -0.02152 0.00225 -0.01018
F4 0.00864 -0.00030 0.00423
F5 0.00025 0.00015 0.00001
F6 0.00014 0.00005 0.00010
F7 -0.00151 -0.00194 0.00321
F8 0.00055 -0.00038 0.00092
F9 0.00130 -0.00470 -0.00650
F10 0.00032 -0.00048 0.00048
F11 -0.00383 -0.00356 0.00114
F12 0.00126 0.00077 0.00069
F13 0.00399 0.00142 -0.00350
F14 0.00093 -0.00412 -0.00076
F15 -0.00902 -0.01107 0.01265
F16 -0.00032 -0.00154 -0.00115
F17 -0.00118 0.00065 0.00053
F18 -0.00154 0.00379 -0.00179
F19 -0.00073 0.00107 0.00129
F20 0.00110 0.00000 0.00130
F21 -0.00100 0.00095 0.00164
F22 -0.00295 -0.00124 0.00190
F23 -0.00067 -0.00029 0.00177
F24 0.00184 0.00223 -0.00041
F25 0.00140 -0.00306 0.00128
F26 0.00321 0.00106 -0.00273
F27 0.00001 -0.00078 0.00007
F28 -0.00105 -0.00495 -0.00221
F29 -0.00354 0.00321 -0.00113
F30 -0.00213 -0.01024 -0.00144
F31 0.05415 0.02132 0.02568
F32 0.00014 -0.00018 -0.00347

F31 moved by 0.00117 0.01495 -0.00002
K1 -0.00024 -0.00067 0.00106
K2 0.00006 -0.00150 -0.00388
K3 0.00125 -0.00139 -0.00112
K4 0.00084 0.00140 -0.00127
K5 -0.00095 -0.00532 0.00169
K6 -0.00398 -0.00336 -0.00231
Rb1 0.00699 -0.00189 -0.00019
Rb2 -0.00106 0.00886 -0.00066
Rb3 -0.00028 0.00093 0.00032
Rb4 0.00270 0.00605 -0.00199
Rb5 -0.00146 -0.00076 -0.00273
Rb6 -0.00015 0.00423 0.00100
Tl1 -0.00154 -0.00539 -0.00454
Tl2 0.00103 -0.00959 -0.00130
Tl3 0.02164 0.06502 0.01620
Tl4 -0.00133 0.00870 0.00480
Tl5 -0.00027 -0.00154 -0.00089
Tl6 -0.00288 0.00782 0.01265
Hg1 0.00098 0.00086 -0.00243
Hg2 -0.00002 -0.00110 -0.00307
Hg3 0.00278 -0.00141 0.00862
Hg4 -0.00172 0.00101 0.00051
Hg5 0.00044 -0.00203 -0.00029
Hg6 -0.00092 0.00064 -0.00036
Hg7 0.00024 0.00165 0.00086
Au1 -0.00031 0.00021 -0.00137
Au2 -0.00018 -0.00059 0.00103
Au3 -0.00076 -0.00062 -0.00241
Au4 0.00007 0.00038 0.00037
Au5 0.00104 0.00061 -0.00026
Au6 0.00096 0.00106 0.00029
Au7 0.00084 0.00033 0.00029
F1 0.00075 0.00443 -0.00405
F2 0.00000 -0.00021 -0.00007
F3 0.00649 -0.01562 0.00465
F4 -0.00753 0.00758 0.00602
F5 0.00013 0.00041 0.00106
F6 0.00010 0.00098 -0.00203
F7 -0.00350 0.00550 -0.01020
F8 0.00066 -0.00046 0.00145
F9 0.00126 -0.00404 -0.00617
F10 0.00007 -0.00066 0.00030
F11 -0.00386 -0.00358 0.00180
F12 0.00197 0.00217 0.00156
F13 0.00279 -0.00028 -0.00256
F14 0.00124 -0.00324 -0.00154
F15 -0.00112 -0.00215 0.01021
F16 0.00037 -0.00091 0.00058
F17 -0.00107 0.00042 0.00072
F18 -0.00019 0.00252 -0.00008
F19 -0.00011 0.00011 0.00177
F20 0.00109 0.00088 0.00125
F21 -0.00083 0.00558 0.00346
F22 0.00006 -0.00096 0.00288
F23 -0.00090 0.00084 0.00227
F24 0.00211 0.00534 -0.00086
F25 0.00144 -0.00314 0.00156
F26 -0.00186 -0.00400 0.00525
F27 0.00002 -0.00079 0.00046
F28 0.00275 0.00209 -0.00357
F29 -0.00453 0.00688 -0.00181
F30 -0.00200 -0.00893 -0.00189
F31 -0.01991 -0.06916 -0.03028
F32 0.00028 -0.00016 -0.00077

F31 moved by -0.00117 -0.01495 0.00002
K1 -0.00007 0.00182 -0.00125
K2 -0.00058 0.00096 0.00034
K3 0.00113 -0.00025 0.00041
K4 0.00007 0.00043 -0.00027
K5 -0.00074 0.00093 0.00129
K6 -0.00500 -0.00980 -0.00312
Rb1 0.00607 0.00295 -0.00437
Rb2 0.00185 -0.00679 -0.00029
Rb3 0.00033 -0.00182 0.00019
Rb4 0.00218 -0.00272 -0.00376
Rb5 -0.00209 -0.00006 0.00063
Rb6 0.00059 -0.00529 -0.00101
Tl1 -0.00130 -0.00071 -0.00399
Tl2 0.00528 0.00414 0.00233
Tl3 -0.01637 -0.03330 -0.03936
Tl4 -0.00142 0.00894 0.00616
Tl5 0.00012 0.00071 -0.00301
Tl6 -0.00373 0.00751 0.00512
Hg1 0.00100 0.00070 -0.00135
Hg2 0.00073 -0.00005 0.00037
Hg3 0.00290 -0.00286 0.00849
Hg4 -0.00194 0.00142 0.00153
Hg5 0.00033 -0.00186 -0.00114
Hg6 -0.00082 0.00034 -0.00007
Hg7 0.00073 0.00080 0.00364
Au1 -0.00047 -0.00017 0.00010
Au2 -0.00026 -0.00062 0.00116
Au3 -0.00101 -0.00064 -0.00286
Au4 0.00006 0.00031 0.00032
Au5 0.00129 0.00073 -0.00058
Au6 0.00084 0.00093 0.00043
Au7 0.00090 0.00072 0.00016
F1 0.00143 0.00697 -0.00324
F2 -0.00015 0.00013 0.00167
F3 -0.00721 0.01228 0.00348
F4 0.01492 -0.01362 -0.00225
F5 0.00026 -0.00001 -0.00080
F6 0.00034 -0.00153 0.00359
F7 -0.00434 -0.00805 0.01364
F8 0.00038 -0.00030 0.00075
F9 0.00130 -0.00515 -0.00712
F10 0.00017 -0.00042 0.00079
F11 -0.00376 -0.00350 0.00070
F12 0.00089 -0.00026 -0.00016
F13 0.00363 0.00248 -0.00480
F14 0.00043 -0.00449 -0.00097
F15 -0.01113 -0.01171 0.01323
F16 -0.00142 -0.00203 -0.00219
F17 -0.00110 0.00075 0.00048
F18 -0.00128 0.00434 -0.00287
F19 0.00017 0.00085 0.00036
F20 0.00093 -0.00065 0.00153
F21 -0.00253 -0.00130 -0.00002
F22 -0.00076 -0.00102 0.00114
F23 -0.00034 -0.00124 0.00167
F24 0.00362 -0.00071 -0.00061
F25 0.00140 -0.00303 0.00107
F26 0.00207 0.00372 -0.00646
F27 0.00001 -0.00078 -0.00018
F28 -0.00389 -0.00577 -0.00101
F29 -0.00334 0.00079 -0.00075
F30 -0.00246 -0.01141 -0.00125
F31 0.02133 0.07707 0.02850
F32 -0.00018 0.00022 -0.00414

F31 moved by 0.00260 0.00472 0.01400
K1 -0.00023 0.00024 0.00033
K2 0.00025 -0.00224 -0.00411
K3 0.00119 -0.00146 -0.00106
K4 0.00108 0.00130 -0.00288
K5 -0.00094 -0.00441 0.00178
K6 -0.00012 -0.00304 0.00706
Rb1 0.00623 0.00012 0.00057
Rb2 0.00245 0.00131 0.00343
Rb3 -0.00080 0.00154 -0.00230
Rb4 0.00363 0.00470 -0.00008
Rb5 -0.00120 -0.00167 -0.00255
Rb6 -0.00638 0.00165 0.00874
Tl1 -0.00116 -0.00396 -0.00373
Tl2 0.00130 -0.00798 0.00338
Tl3 0.02830 0.06212 0.03034
Tl4 -0.00146 0.00888 0.00436
Tl5 -0.00024 -0.00065 -0.00304
Tl6 -0.00307 0.01021 0.00580
Hg1 0.00092 0.00075 -0.00302
Hg2 0.00028 -0.00219 -0.00460
Hg3 0.00232 -0.00112 0.00685
Hg4 -0.00150 0.00056 -0.00003
Hg5 0.00051 -0.00100 -0.00199
Hg6 -0.00077 0.00110 -0.00118
Hg7 0.00018 0.00156 -0.00030
Au1 -0.00012 -0.00005 -0.00240
Au2 -0.00027 -0.00058 0.00103
Au3 -0.00100 -0.00073 -0.00269
Au4 -0.00001 0.00052 0.00031
Au5 0.00121 0.00072 -0.00065
Au6 0.00069 0.00112 0.00027
Au7 0.00101 0.00035 0.00002
F1 0.00140 0.00320 -0.00164
F2 0.00024 -0.00180 0.00233
F3 0.01920 -0.01162 0.00836
F4 -0.00754 0.00715 0.00177
F5 -0.00002 0.00094 0.00189
F6 0.00007 -0.00063 0.00039
F7 -0.00475 -0.00825 0.00338
F8 0.00090 -0.00069 0.00249
F9 0.00123 -0.00394 -0.00619
F10 -0.00011 -0.00125 0.00133
F11 -0.00386 -0.00338 0.00215
F12 0.00179 0.00192 0.00081
F13 0.00223 -0.00052 0.00013
F14 0.00071 -0.00413 -0.00078
F15 -0.00190 -0.00224 0.00871
F16 0.00069 -0.00004 0.00098
F17 -0.00124 0.00008 0.00167
F18 0.00031 0.00257 0.00156
F19 -0.00086 0.00194 0.00338
F20 0.00148 0.00084 0.00204
F21 -0.00078 0.00630 0.00161
F22 0.00064 0.00077 0.00060
F23 -0.00117 0.00084 0.00291
F24 0.00312 0.00359 -0.00159
F25 0.00151 -0.00311 0.00195
F26 -0.00204 -0.00139 0.00989
F27 0.00012 -0.00096 0.00070
F28 0.00039 -0.00141 -0.00516
F29 -0.00427 0.00558 -0.00244
F30 -0.00212 -0.01018 -0.00155
F31 -0.03789 -0.04811 -0.07971
F32 0.00024 0.00030 0.00039

F31 moved by -0.00260 -0.00472 -0.01400
K1 -0.00009 0.00090 -0.00050
K2 -0.00076 0.00168 0.00058
K3 0.00119 -0.00017 0.00034
K4 -0.00016 0.00053 0.00133
K5 -0.00075 0.00000 0.00122
K6 -0.00943 -0.01043 -0.01362
Rb1 0.00683 0.00093 -0.00515
Rb2 -0.00200 0.00148 -0.00457
Rb3 0.00084 -0.00240 0.00281
Rb4 0.00125 -0.00139 -0.00568
Rb5 -0.00236 0.00088 0.00045
Rb6 0.00654 -0.00275 -0.00858
Tl1 -0.00168 -0.00215 -0.00483
Tl2 0.00501 0.00252 -0.00245
Tl3 -0.02241 -0.02881 -0.05345
Tl4 -0.00129 0.00876 0.00659
Tl5 0.00009 -0.00019 -0.00082
Tl6 -0.00356 0.00507 0.01195
Hg1 0.00106 0.00082 -0.00076
Hg2 0.00043 0.00103 0.00191
Hg3 0.00337 -0.00318 0.01027
Hg4 -0.00217 0.00187 0.00207
Hg5 0.00026 -0.00289 0.00056
Hg6 -0.00097 -0.00012 0.00075
Hg7 0.00079 0.00089 0.00483
Au1 -0.00066 0.00009 0.00116
Au2 -0.00018 -0.00063 0.00116
Au3 -0.00077 -0.00053 -0.00259
Au4 0.00014 0.00017 0.00038
Au5 0.00112 0.00062 -0.00019
Au6 0.00112 0.00088 0.00046
Au7 0.00073 0.00070 0.00043
F1 0.00077 0.00824 -0.00567
F2 -0.00040 0.00171 -0.00074
F3 -0.01941 0.00815 -0.00010
F4 0.01494 -0.01326 0.00185
F5 0.00041 -0.00053 -0.00163
F6 0.00038 0.00010 0.00111
F7 -0.00310 0.00554 0.00041
F8 0.00015 -0.00007 -0.00030
F9 0.00133 -0.00526 -0.00709
F10 0.00035 0.00017 -0.00023
F11 -0.00376 -0.00370 0.00035
F12 0.00107 -0.00002 0.00060
F13 0.00422 0.00274 -0.00754
F14 0.00095 -0.00359 -0.00172
F15 -0.01044 -0.01165 0.01477
F16 -0.00174 -0.00289 -0.00262
F17 -0.00093 0.00109 -0.00047
F18 -0.00180 0.00430 -0.00455
F19 0.00093 -0.00097 -0.00125
F20 0.00054 -0.00061 0.00073
F21 -0.00257 -0.00205 0.00188
F22 -0.00137 -0.00280 0.00347
F23 -0.00006 -0.00124 0.00101
F24 0.00258 0.00108 0.00013
F25 0.00132 -0.00306 0.00068
F26 0.00220 0.00112 -0.01092
F27 -0.00009 -0.00061 -0.00042
F28 -0.00144 -0.00218 0.00056
F29 -0.00360 0.00210 -0.00010
F30 -0.00234 -0.01016 -0.00157
F31 0.03952 0.05438 0.07867
F32 -0.00014 -0.00024 -0.00534

F32 moved by 0.01500 -0.00001 -0.00002
K1 -0.00013 0.00062 -0.00045
K2 -0.00023 -0.00033 -0.00191
K3 0.00713 0.00939 -0.00063
K4 0.00042 0.00096 -0.00083
K5 -0.00087 -0.00213 0.00115
K6 -0.00156 -0.00824 -0.00447
Rb1 0.00650 0.00071 -0.00222
Rb2 0.00021 0.00135 -0.00120
Rb3 0.00002 -0.00041 0.00005
Rb4 0.00191 0.00122 -0.00294
Rb5 0.00466 -0.00253 0.00271
Rb6 0.00021 -0.00064 -0.00022
Tl1 -0.00103 -0.00191 -0.00466
Tl2 0.00340 -0.00234 -0.00018
Tl3 0.00180 0.01431 -0.01346
Tl4 -0.00230 0.01024 0.00782
Tl5 0.00000 -0.00039 -0.00248
Tl6 -0.00224 0.00590 0.00983
Hg1 0.00224 0.00041 -0.00183
Hg2 0.00043 -0.00066 -0.00190
Hg3 0.00217 -0.00020 0.00851
Hg4 -0.00291 0.00191 0.00028
Hg5 0.00065 -0.00127 -0.00116
Hg6 -0.00019 0.00066 -0.00021
Hg7 0.03684 -0.03385 0.04196
Au1 -0.00266 -0.00440 0.00157
Au2 -0.00047 -0.00036 0.00107
Au3 -0.00137 -0.00073 -0.00228
Au4 -0.00364 0.00388 -0.00133
Au5 0.00092 0.00040 -0.00054
Au6 0.00078 0.00017 0.00127
Au7 0.00133 0.00005 0.00175
F1 0.00101 0.00549 -0.00399
F2 -0.00011 -0.00015 0.00096
F3 -0.00032 -0.00150 0.00432
F4 0.00383 -0.00311 0.00196
F5 0.00067 -0.00030 -0.00024
F6 0.00014 -0.00052 0.00144
F7 -0.00414 -0.00108 0.00158
F8 0.00056 -0.00042 0.00126
F9 0.00205 -0.00840 -0.00762
F10 0.00037 -0.00059 0.00062
F11 0.00086 0.00010 0.00509
F12 0.00244 -0.00004 0.00086
F13 0.00646 0.01042 -0.00139
F14 0.00088 -0.00430 -0.00188
F15 -0.00623 -0.00702 0.01189
F16 -0.00043 -0.00136 -0.00043
F17 -0.00106 0.00043 0.00046
F18 0.00832 -0.00220 -0.00655
F19 -0.00011 0.00065 0.00130
F20 0.00127 0.00022 0.00173
F21 -0.00361 0.00131 0.00325
F22 0.00043 -0.00060 0.00263
F23 -0.00072 -0.00010 0.00224
F24 0.00278 0.00218 -0.00042
F25 0.00172 -0.00296 0.00089
F26 0.00012 -0.00012 -0.00041
F27 -0.00069 -0.00121 -0.00025
F28 -0.00052 -0.00170 -0.00177
F29 -0.00388 0.00350 -0.00096
F30 -0.00262 -0.01019 -0.00232
F31 0.00152 0.00525 0.00052
F32 -0.06300 0.02653 -0.04780

F32 moved by -0.01500 0.00001 0.00002
K1 -0.00019 0.00053 0.00027
K2 -0.00028 -0.00023 -0.00161
K3 -0.00475 -0.01131 -0.00006
K4 0.00049 0.00087 -0.00072
K5 -0.00082 -0.00227 0.00185
K6 -0.00738 -0.00488 -0.00086
Rb1 0.00657 0.00033 -0.00237
Rb2 0.00024 0.00142 0.00009
Rb3 0.00003 -0.00046 0.00045
Rb4 0.00292 0.00209 -0.00277
Rb5 -0.00744 0.00157 -0.00446
Rb6 0.00019 -0.00042 0.00026
Tl1 -0.00180 -0.00421 -0.00389
Tl2 0.00285 -0.00313 0.00118
Tl3 0.00177 0.01472 -0.01249
Tl4 -0.00043 0.00741 0.00314
Tl5 -0.00016 -0.00045 -0.00140
Tl6 -0.00436 0.00938 0.00795
Hg1 -0.00028 0.00115 -0.00197
Hg2 0.00028 -0.00050 -0.00079
Hg3 0.00351 -0.00410 0.00861
Hg4 -0.00075 0.00052 0.00176
Hg5 0.00011 -0.00260 -0.00028
Hg6 -0.00155 0.00031 -0.00023
Hg7 -0.03732 0.03823 -0.03974
Au1 0.00186 0.00435 -0.00283
Au2 0.00002 -0.00085 0.00112
Au3 -0.00041 -0.00052 -0.00299
Au4 0.00378 -0.00319 0.00202
Au5 0.00141 0.00093 -0.00030
Au6 0.00102 0.00182 -0.00053
Au7 0.00040 0.00100 -0.00129
F1 0.00118 0.00592 -0.00331
F2 -0.00004 0.00006 0.00064
F3 -0.00030 -0.00172 0.00394
F4 0.00381 -0.00313 0.00171
F5 -0.00027 0.00069 0.00049
F6 0.00031 -0.00002 0.00008
F7 -0.00372 -0.00161 0.00208
F8 0.00048 -0.00034 0.00093
F9 0.00050 -0.00083 -0.00566
F10 -0.00013 -0.00049 0.00048
F11 -0.00853 -0.00726 -0.00266
F12 0.00045 0.00192 0.00057
F13 -0.00004 -0.00807 -0.00591
F14 0.00079 -0.00341 -0.00063
F15 -0.00613 -0.00691 0.01159
F16 -0.00061 -0.00150 -0.00110
F17 -0.00111 0.00074 0.00074
F18 -0.00990 0.00921 0.00367
F19 0.00018 0.00033 0.00084
F20 0.00075 0.00000 0.00105
F21 0.00025 0.00302 0.00016
F22 -0.00110 -0.00142 0.00144
F23 -0.00051 -0.00030 0.00168
F24 0.00293 0.00248 -0.00104
F25 0.00112 -0.00320 0.00173
F26 0.00011 -0.00011 -0.00083
F27 0.00071 -0.00034 0.00055
F28 -0.00055 -0.00194 -0.00286
F29 -0.00399 0.00417 -0.00160
F30 -0.00184 -0.01013 -0.00082
F31 0.00171 0.00477 0.00025
F32 0.06395 -0.02810 0.04469

F32 moved by 0.00117 0.01495 -0.00002
K1 -0.00019 0.00054 0.00069
K2 -0.00028 -0.00023 -0.00145
K3 0.00917 0.01552 -0.00135
K4 0.00044 0.00078 -0.00080
K5 -0.00079 -0.00240 0.00221
K6 -0.00531 -0.00104 0.00128
Rb1 0.00652 -0.00037 -0.00213
Rb2 0.00032 0.00181 0.00019
Rb3 0.00006 -0.00057 0.00052
Rb4 0.00230 0.00191 -0.00349
Rb5 -0.00083 0.00246 -0.00040
Rb6 0.00020 -0.00029 0.00029
Tl1 -0.00106 -0.00524 -0.00324
Tl2 0.00200 -0.00269 0.00483
Tl3 0.00171 0.01442 -0.01268
Tl4 0.00129 0.00580 0.00129
Tl5 -0.00019 -0.00046 -0.00084
Tl6 -0.00290 0.00365 0.00706
Hg1 0.00031 0.00170 -0.00514
Hg2 0.00063 -0.00028 -0.00117
Hg3 0.00316 -0.00333 0.00783
Hg4 -0.00159 0.00342 0.00037
Hg5 0.00034 -0.00250 0.00000
Hg6 -0.00130 -0.00087 -0.00088
Hg7 -0.03495 0.03635 -0.03499
Au1 0.00278 0.00220 -0.00141
Au2 0.00024 -0.00127 0.00103
Au3 -0.00068 0.00118 -0.00347
Au4 0.00104 -0.00275 0.00199
Au5 0.00101 0.00020 -0.00049
Au6 0.00047 0.00118 0.00068
Au7 0.00032 0.00117 -0.00075
F1 0.00097 0.00610 -0.00307
F2 -0.00016 0.00027 0.00011
F3 -0.00027 -0.00183 0.00399
F4 0.00371 -0.00295 0.00165
F5 0.00034 -0.00019 -0.00013
F6 0.00032 0.00002 -0.00021
F7 -0.00395 -0.00068 0.00248
F8 0.00052 0.00040 0.00116
F9 -0.00228 -0.00001 -0.00469
F10 0.00043 -0.00035 0.00029
F11 -0.00231 -0.00661 0.00493
F12 0.00231 0.00147 -0.00169
F13 0.00845 0.00751 -0.00093
F14 0.00089 -0.00245 -0.00024
F15 -0.00606 -0.00659 0.01158
F16 -0.00061 -0.00147 -0.00117
F17 -0.00098 0.00118 0.00080
F18 -0.00502 0.00345 0.00157
F19 0.00016 0.00030 0.00082
F20 0.00066 -0.00005 0.00074
F21 -0.00150 0.00278 -0.00341
F22 -0.00026 -0.00242 0.00145
F23 -0.00045 -0.00035 0.00146
F24 0.00318 0.00255 -0.00159
F25 0.00103 -0.00316 0.00187
F26 0.00011 -0.00009 -0.00085
F27 -0.00079 0.00152 0.00373
F28 -0.00060 -0.00224 -0.00340
F29 -0.00415 0.00456 -0.00211
F30 -0.00299 -0.00590 -0.00189
F31 0.00182 0.00482 0.00072
F32 0.02326 -0.06961 0.03046

F32 moved by -0.00117 -0.01495 0.00002
K1 -0.00012 0.00061 -0.00087
K2 -0.00023 -0.00032 -0.00208
K3 -0.00754 -0.01866 0.00077
K4 0.00046 0.00105 -0.00075
K5 -0.00089 -0.00200 0.00079
K6 -0.00369 -0.01202 -0.00643
Rb1 0.00655 0.00142 -0.00246
Rb2 0.00013 0.00097 -0.00130
Rb3 -0.00002 -0.00031 -0.00001
Rb4 0.00253 0.00142 -0.00222
Rb5 -0.00276 -0.00329 -0.00172
Rb6 0.00021 -0.00077 -0.00026
Tl1 -0.00179 -0.00088 -0.00533
Tl2 0.00428 -0.00280 -0.00386
Tl3 0.00187 0.01461 -0.01327
Tl4 -0.00407 0.01185 0.00970
Tl5 0.00003 -0.00038 -0.00304
Tl6 -0.00371 0.01167 0.01073
Hg1 0.00168 -0.00015 0.00139
Hg2 0.00008 -0.00088 -0.00154
Hg3 0.00252 -0.00093 0.00929
Hg4 -0.00207 -0.00100 0.00167
Hg5 0.00042 -0.00138 -0.00144
Hg6 -0.00043 0.00186 0.00045
Hg7 0.03466 -0.03372 0.03834
Au1 -0.00345 -0.00208 0.00007
Au2 -0.00069 0.00006 0.00115
Au3 -0.00110 -0.00241 -0.00182
Au4 -0.00096 0.00346 -0.00133
Au5 0.00132 0.00114 -0.00035
Au6 0.00133 0.00082 0.00005
Au7 0.00141 -0.00011 0.00120
F1 0.00121 0.00530 -0.00424
F2 0.00001 -0.00036 0.00150
F3 -0.00035 -0.00138 0.00427
F4 0.00393 -0.00329 0.00202
F5 0.00006 0.00059 0.00040
F6 0.00012 -0.00057 0.00173
F7 -0.00391 -0.00201 0.00117
F8 0.00053 -0.00116 0.00103
F9 0.00491 -0.00924 -0.00859
F10 -0.00018 -0.00074 0.00081
F11 -0.00532 -0.00044 -0.00244
F12 0.00054 0.00046 0.00313
F13 -0.00183 -0.00513 -0.00633
F14 0.00078 -0.00527 -0.00228
F15 -0.00631 -0.00735 0.01190
F16 -0.00043 -0.00139 -0.00036
F17 -0.00119 -0.00001 0.00040
F18 0.00356 0.00336 -0.00451
F19 -0.00009 0.00068 0.00132
F20 0.00136 0.00028 0.00203
F21 -0.00184 0.00155 0.00690
F22 -0.00044 0.00040 0.00258
F23 -0.00078 -0.00004 0.00247
F24 0.00252 0.00211 0.00013
F25 0.00181 -0.00300 0.00075
F26 0.00012 -0.00014 -0.00039
F27 0.00084 -0.00311 -0.00349
F28 -0.00048 -0.00139 -0.00122
F29 -0.00372 0.00312 -0.00043
F30 -0.00145 -0.01448 -0.00122
F31 0.00142 0.00520 0.00006
F32 -0.02137 0.07061 -0.03461

F32 moved by 0.00260 0.00472 0.01400
K1 -0.00003 0.00077 -0.00124
K2 -0.00019 -0.00044 -0.00250
K3 0.00457 0.00785 0.00168
K4 0.00045 0.00090 -0.00134
K5 -0.00093 -0.00205 0.00060
K6 -0.00510 -0.00575 0.00191
Rb1 0.00651 0.00069 -0.00214
Rb2 -0.00014 0.00165 -0.00209
Rb3 -0.00001 -0.00026 -0.00060
Rb4 0.00251 0.00018 -0.00312
Rb5 0.00128 -0.00013 0.00235
Rb6 0.00036 -0.00086 -0.00116
Tl1 -0.00135 -0.00122 -0.00332
Tl2 0.00546 0.00065 -0.00326
Tl3 0.00149 0.01299 -0.01521
Tl4 -0.00098 0.00829 0.00716
Tl5 -0.00048 -0.00083 -0.00369
Tl6 -0.00289 0.00491 0.01251
Hg1 0.00079 0.00059 -0.00291
Hg2 0.00061 -0.00063 -0.00292
Hg3 0.00269 -0.00320 0.01110
Hg4 -0.00225 0.00155 0.00043
Hg5 0.00051 -0.00101 -0.00167
Hg6 -0.00049 0.00055 -0.00066
Hg7 0.03533 -0.03043 0.04452
Au1 -0.00375 -0.00293 0.00545
Au2 -0.00043 -0.00064 0.00113
Au3 -0.00091 -0.00042 -0.00243
Au4 -0.00190 0.00359 -0.00269
Au5 0.00112 0.00083 -0.00035
Au6 0.00097 0.00037 0.00066
Au7 0.00053 0.00020 0.00317
F1 0.00113 0.00765 -0.00585
F2 -0.00004 -0.00042 0.00172
F3 -0.00019 -0.00139 0.00492
F4 0.00376 -0.00283 0.00234
F5 0.00032 0.00028 0.00065
F6 0.00004 -0.00101 0.00280
F7 -0.00405 -0.00035 0.00036
F8 0.00063 -0.00010 0.00145
F9 0.00129 -0.00597 -0.00954
F10 0.00040 -0.00098 0.00088
F11 -0.00020 -0.00133 0.00299
F12 0.00130 -0.00076 0.00041
F13 0.00839 0.01119 -0.00638
F14 0.00065 -0.00459 -0.00290
F15 -0.00626 -0.00672 0.01212
F16 -0.00024 -0.00112 0.00038
F17 -0.00116 0.00042 0.00083
F18 -0.00077 0.00557 -0.00770
F19 -0.00026 0.00085 0.00182
F20 0.00153 0.00035 0.00228
F21 -0.00262 -0.00274 0.00821
F22 -0.00105 -0.00147 0.00342
F23 -0.00090 0.00017 0.00282
F24 0.00243 0.00176 0.00005
F25 0.00134 -0.00303 0.00155
F26 0.00007 -0.00013 0.00041
F27 -0.00011 -0.00003 0.00028
F28 -0.00054 -0.00171 -0.00061
F29 -0.00351 0.00269 -0.00053
F30 -0.00242 -0.01137 -0.00296
F31 0.00262 0.00650 0.00272
F32 -0.04495 0.01483 -0.05831

F32 moved by -0.00260 -0.00472 -0.01400
K1 -0.00029 0.00038 0.00105
K2 -0.00032 -0.00012 -0.00103
K3 -0.00221 -0.00952 -0.00228
K4 0.00046 0.00094 -0.00021
K5 -0.00076 -0.00235 0.00239
K6 -0.00401 -0.00702 -0.00665
Rb1 0.00656 0.00035 -0.00244
Rb2 0.00058 0.00113 0.00096
Rb3 0.00006 -0.00061 0.00110
Rb4 0.00233 0.00313 -0.00259
Rb5 -0.00467 -0.00072 -0.00441
Rb6 0.00005 -0.00020 0.00118
Tl1 -0.00150 -0.00490 -0.00521
Tl2 0.00086 -0.00608 0.00425
Tl3 0.00208 0.01601 -0.01076
Tl4 -0.00176 0.00934 0.00378
Tl5 0.00032 0.00000 -0.00021
Tl6 -0.00373 0.01036 0.00531
Hg1 0.00120 0.00097 -0.00088
Hg2 0.00009 -0.00053 0.00021
Hg3 0.00300 -0.00108 0.00605
Hg4 -0.00141 0.00087 0.00161
Hg5 0.00025 -0.00288 0.00023
Hg6 -0.00126 0.00042 0.00023
Hg7 -0.03569 0.03435 -0.04072
Au1 0.00299 0.00302 -0.00666
Au2 -0.00001 -0.00057 0.00105
Au3 -0.00086 -0.00085 -0.00283
Au4 0.00201 -0.00286 0.00341
Au5 0.00121 0.00052 -0.00049
Au6 0.00083 0.00162 0.00006
Au7 0.00123 0.00085 -0.00276
F1 0.00105 0.00378 -0.00150
F2 -0.00011 0.00032 -0.00010
F3 -0.00043 -0.00183 0.00335
F4 0.00388 -0.00341 0.00134
F5 0.00007 0.00013 -0.00038
F6 0.00041 0.00046 -0.00127
F7 -0.00380 -0.00232 0.00328
F8 0.00041 -0.00067 0.00075
F9 0.00125 -0.00319 -0.00375
F10 -0.00016 -0.00011 0.00022
F11 -0.00748 -0.00579 -0.00051
F12 0.00156 0.00266 0.00098
F13 -0.00186 -0.00886 -0.00107
F14 0.00101 -0.00312 0.00038
F15 -0.00610 -0.00721 0.01136
F16 -0.00080 -0.00173 -0.00190
F17 -0.00102 0.00075 0.00037
F18 -0.00067 0.00126 0.00471
F19 0.00032 0.00013 0.00033
F20 0.00050 -0.00013 0.00050
F21 -0.00074 0.00694 -0.00463
F22 0.00033 -0.00057 0.00062
F23 -0.00034 -0.00057 0.00111
F24 0.00327 0.00290 -0.00151
F25 0.00150 -0.00314 0.00108
F26 0.00016 -0.00010 -0.00164
F27 0.00014 -0.00156 0.00000
F28 -0.00054 -0.00192 -0.00400
F29 -0.00436 0.00497 -0.00202
F30 -0.00204 -0.00896 -0.00019
F31 0.00064 0.00354 -0.00190
F32 0.04632 -0.01662 0.05330
```

### The stretched cell

Its vectors, as rows in Å, are:

```
 6.9266   0.0109   0.0080
 0.9050  11.1911   0.0106
 2.9465   5.2701  15.6539
```

It returned this stress in GPa, positive in tension:

```
 0.3384   0.0006   0.0006
 0.0006   0.3407  -0.0003
 0.0006  -0.0003   0.3440
```

So its pressure is -0.3413 GPa from the relaxed cell's 0.0002, at a volume +1.20% from it. The largest force left on an atom is 20.6 meV/Å. Its displaced cells returned these forces in eV/Å, with the shifts in Å:

```
at rest
K1 -0.00009 0.00047 -0.00032
K2 -0.00032 -0.00021 -0.00155
K3 0.00095 -0.00084 -0.00026
K4 0.00041 0.00098 -0.00073
K5 -0.00079 -0.00202 0.00125
K6 -0.00610 -0.01062 -0.00310
Rb1 0.00492 -0.00002 -0.00284
Rb2 0.00027 0.00129 -0.00060
Rb3 -0.00001 -0.00035 0.00030
Rb4 0.00182 0.00155 -0.00204
Rb5 -0.00155 -0.00045 -0.00109
Rb6 0.00023 -0.00047 -0.00003
Tl1 -0.00166 -0.00309 -0.00398
Tl2 0.00312 -0.00255 0.00003
Tl3 0.00082 0.01456 -0.01448
Tl4 -0.00045 0.00941 0.00539
Tl5 -0.00038 -0.00039 -0.00155
Tl6 -0.00262 0.00765 0.00916
Hg1 0.00091 0.00062 -0.00169
Hg2 0.00044 -0.00082 -0.00109
Hg3 0.00303 -0.00151 0.00877
Hg4 -0.00199 0.00107 0.00089
Hg5 0.00066 -0.00135 -0.00072
Hg6 0.00011 0.00063 -0.00018
Hg7 0.00021 0.00099 0.00280
Au1 0.00034 -0.00058 -0.00057
Au2 -0.00002 0.00016 0.00077
Au3 -0.00112 -0.00043 -0.00252
Au4 0.00042 -0.00085 0.00028
Au5 0.00049 0.00038 -0.00041
Au6 0.00079 0.00156 0.00113
Au7 0.00015 0.00045 -0.00031
F1 0.00069 0.00413 -0.00369
F2 -0.00010 -0.00030 0.00096
F3 -0.00032 -0.00109 0.00329
F4 0.00381 -0.00346 0.00220
F5 0.00033 0.00017 0.00017
F6 0.00024 -0.00027 0.00074
F7 -0.00083 0.00400 0.00385
F8 0.00046 -0.00053 0.00098
F9 0.00089 -0.00504 -0.00651
F10 -0.00033 -0.00050 0.00045
F11 -0.00349 -0.00334 0.00103
F12 0.00125 0.00088 0.00090
F13 0.00327 0.00060 -0.00339
F14 0.00324 -0.00353 -0.00045
F15 -0.00559 -0.00698 0.01123
F16 -0.00062 -0.00149 -0.00099
F17 -0.00081 0.00070 0.00027
F18 -0.00108 0.00371 -0.00226
F19 0.00011 0.00044 0.00088
F20 0.00101 0.00003 0.00142
F21 -0.00150 0.00143 0.00178
F22 -0.00032 -0.00134 0.00193
F23 -0.00072 -0.00020 0.00205
F24 0.00250 0.00217 -0.00072
F25 0.00103 -0.00299 0.00109
F26 0.00019 -0.00008 -0.00065
F27 0.00036 -0.00067 0.00002
F28 -0.00047 -0.00153 -0.00222
F29 -0.00397 0.00366 -0.00091
F30 -0.00338 -0.00860 -0.00167
F31 0.00136 0.00451 0.00064
F32 -0.00023 0.00026 -0.00307

K1 moved by 0.01500 0.00002 0.00002
K1 -0.04558 0.00017 -0.00441
K2 -0.00195 -0.00154 -0.00124
K3 0.00092 -0.00085 -0.00038
K4 0.00039 0.00121 -0.00058
K5 0.00601 -0.00107 0.00184
K6 -0.00608 -0.01048 -0.00325
Rb1 0.00444 0.00006 -0.00275
Rb2 0.00375 0.00036 0.00048
Rb3 0.00062 -0.00175 -0.00038
Rb4 0.00180 0.00156 -0.00203
Rb5 -0.00149 -0.00043 -0.00112
Rb6 -0.00056 0.00046 -0.00005
Tl1 -0.00119 -0.00317 -0.00422
Tl2 -0.00326 -0.00385 -0.00304
Tl3 0.00148 0.01431 -0.01451
Tl4 -0.00056 0.00948 0.00528
Tl5 0.01288 0.00213 -0.00699
Tl6 -0.00263 0.00762 0.00904
Hg1 0.00104 0.00081 -0.00181
Hg2 0.00149 0.00043 -0.00165
Hg3 0.00301 -0.00155 0.00870
Hg4 -0.00207 0.00105 0.00099
Hg5 -0.00087 -0.00067 0.00294
Hg6 0.00006 0.00076 -0.00013
Hg7 0.00021 0.00088 0.00264
Au1 0.00031 -0.00071 -0.00049
Au2 0.00011 0.00025 0.00091
Au3 -0.00100 -0.00044 -0.00254
Au4 0.00032 -0.00091 0.00027
Au5 0.00046 0.00040 -0.00036
Au6 0.00082 0.00133 0.00149
Au7 0.00023 0.00099 -0.00071
F1 0.00065 0.00411 -0.00367
F2 0.00240 0.00080 0.00063
F3 -0.00040 -0.00057 0.00310
F4 0.00389 -0.00321 0.00230
F5 0.00026 0.00027 -0.00009
F6 0.00831 -0.00515 0.00308
F7 -0.00082 0.00399 0.00393
F8 0.00032 -0.00067 0.00103
F9 0.00092 -0.00507 -0.00647
F10 -0.00133 -0.00034 0.00001
F11 -0.00357 -0.00336 0.00116
F12 0.00130 0.00083 0.00033
F13 0.00326 0.00061 -0.00329
F14 0.00327 -0.00345 -0.00038
F15 -0.00578 -0.00713 0.01116
F16 -0.00135 -0.00124 -0.00111
F17 -0.00050 0.00053 0.00027
F18 -0.00108 0.00373 -0.00220
F19 0.00038 0.00020 0.00081
F20 0.00885 -0.00642 0.00472
F21 -0.00232 0.00117 0.00252
F22 0.00040 -0.00141 0.00203
F23 0.00019 0.00010 0.00376
F24 0.00853 0.00380 0.00121
F25 0.00114 -0.00309 0.00113
F26 -0.00011 -0.00013 -0.00073
F27 0.00048 -0.00081 0.00014
F28 0.00575 0.00476 -0.00568
F29 -0.00355 0.00422 0.00225
F30 -0.00344 -0.00853 -0.00159
F31 0.00106 0.00445 0.00064
F32 -0.00020 0.00023 -0.00293

K1 moved by -0.01500 -0.00002 -0.00002
K1 0.04610 0.00098 0.00338
K2 0.00129 0.00114 -0.00186
K3 0.00098 -0.00083 -0.00014
K4 0.00043 0.00074 -0.00089
K5 -0.00760 -0.00304 0.00062
K6 -0.00612 -0.01076 -0.00295
Rb1 0.00539 -0.00010 -0.00293
Rb2 -0.00321 0.00225 -0.00173
Rb3 -0.00064 0.00107 0.00098
Rb4 0.00185 0.00153 -0.00205
Rb5 -0.00161 -0.00046 -0.00105
Rb6 0.00102 -0.00142 0.00000
Tl1 -0.00213 -0.00301 -0.00374
Tl2 0.00947 -0.00125 0.00321
Tl3 0.00016 0.01481 -0.01446
Tl4 -0.00034 0.00934 0.00550
Tl5 -0.01369 -0.00295 0.00410
Tl6 -0.00261 0.00768 0.00928
Hg1 0.00077 0.00042 -0.00156
Hg2 -0.00061 -0.00207 -0.00052
Hg3 0.00304 -0.00148 0.00885
Hg4 -0.00191 0.00110 0.00079
Hg5 0.00214 -0.00201 -0.00445
Hg6 0.00017 0.00050 -0.00022
Hg7 0.00022 0.00110 0.00295
Au1 0.00037 -0.00044 -0.00064
Au2 -0.00015 0.00006 0.00062
Au3 -0.00123 -0.00043 -0.00250
Au4 0.00052 -0.00079 0.00028
Au5 0.00053 0.00036 -0.00047
Au6 0.00077 0.00180 0.00077
Au7 0.00007 -0.00010 0.00009
F1 0.00073 0.00416 -0.00371
F2 -0.00261 -0.00145 0.00131
F3 -0.00025 -0.00162 0.00348
F4 0.00374 -0.00371 0.00209
F5 0.00041 0.00006 0.00044
F6 -0.00903 0.00497 -0.00149
F7 -0.00083 0.00401 0.00377
F8 0.00059 -0.00039 0.00093
F9 0.00086 -0.00502 -0.00654
F10 0.00068 -0.00065 0.00087
F11 -0.00340 -0.00332 0.00090
F12 0.00118 0.00093 0.00147
F13 0.00329 0.00058 -0.00349
F14 0.00320 -0.00362 -0.00052
F15 -0.00539 -0.00682 0.01131
F16 0.00012 -0.00173 -0.00088
F17 -0.00114 0.00088 0.00027
F18 -0.00108 0.00370 -0.00233
F19 -0.00018 0.00068 0.00095
F20 -0.00603 0.00605 -0.00137
F21 -0.00067 0.00170 0.00104
F22 -0.00105 -0.00126 0.00182
F23 -0.00175 -0.00062 0.00041
F24 -0.00363 0.00050 -0.00287
F25 0.00092 -0.00288 0.00104
F26 0.00050 -0.00002 -0.00058
F27 0.00023 -0.00053 -0.00011
F28 -0.00663 -0.00763 0.00100
F29 -0.00434 0.00309 -0.00408
F30 -0.00332 -0.00868 -0.00176
F31 0.00166 0.00458 0.00064
F32 -0.00025 0.00030 -0.00322

K1 moved by 0.00121 0.01495 0.00001
K1 -0.00431 -0.03965 0.00683
K2 -0.00200 0.00640 -0.00372
K3 0.00095 -0.00097 -0.00041
K4 0.00066 0.00239 -0.00009
K5 0.00089 -0.00224 0.00302
K6 -0.00602 -0.01022 -0.00359
Rb1 0.00490 0.00059 -0.00134
Rb2 0.00010 0.00101 -0.00205
Rb3 -0.00157 0.00178 0.00163
Rb4 0.00172 0.00216 -0.00226
Rb5 -0.00158 -0.00052 -0.00142
Rb6 0.00079 0.00437 -0.00077
Tl1 -0.00171 -0.00334 -0.00360
Tl2 0.00169 -0.00986 -0.00519
Tl3 0.00001 0.01910 -0.01396
Tl4 -0.00052 0.00959 0.00554
Tl5 0.00058 -0.00663 -0.00374
Tl6 -0.00265 0.00792 0.00923
Hg1 0.00106 0.00128 -0.00212
Hg2 0.00144 0.00189 -0.00308
Hg3 0.00305 -0.00135 0.00875
Hg4 -0.00177 0.00103 0.00017
Hg5 0.00220 -0.00479 0.00700
Hg6 -0.00027 0.00058 0.00057
Hg7 0.00018 0.00101 0.00251
Au1 0.00041 -0.00050 -0.00078
Au2 0.00012 0.00024 0.00089
Au3 -0.00099 -0.00052 -0.00252
Au4 0.00034 -0.00117 0.00057
Au5 0.00047 0.00040 -0.00027
Au6 0.00060 0.00169 0.00079
Au7 0.00024 0.00054 -0.00003
F1 0.00063 0.00388 -0.00377
F2 0.00059 0.01347 0.00214
F3 0.00074 -0.00301 0.00360
F4 0.00467 -0.00589 0.00141
F5 0.00026 -0.00024 0.00148
F6 -0.00214 0.00467 -0.00028
F7 -0.00072 0.00368 0.00372
F8 0.00036 -0.00103 0.00041
F9 0.00095 -0.00493 -0.00670
F10 -0.00132 0.00063 -0.00065
F11 -0.00349 -0.00335 0.00126
F12 0.00118 0.00127 0.00056
F13 0.00327 0.00042 -0.00318
F14 0.00325 -0.00363 -0.00046
F15 -0.00584 -0.00805 0.01089
F16 -0.00024 -0.00316 -0.00118
F17 -0.00038 0.00060 -0.00091
F18 -0.00114 0.00363 -0.00197
F19 0.00001 -0.00148 0.00080
F20 -0.00133 0.00507 0.00059
F21 -0.00210 0.00186 0.00278
F22 0.00018 -0.00167 0.00315
F23 -0.00277 0.00243 0.00500
F24 0.00448 0.00660 -0.00064
F25 0.00113 -0.00326 0.00118
F26 -0.00004 -0.00191 -0.00052
F27 0.00045 -0.00083 0.00010
F28 0.00681 0.01044 -0.00801
F29 -0.00388 0.00663 -0.00341
F30 -0.00335 -0.00859 -0.00186
F31 0.00096 0.00331 0.00075
F32 -0.00018 0.00021 -0.00284

K1 moved by -0.00121 -0.01495 -0.00001
K1 0.00382 0.03978 -0.00778
K2 0.00139 -0.00692 0.00067
K3 0.00095 -0.00071 -0.00012
K4 0.00017 -0.00043 -0.00136
K5 -0.00249 -0.00175 -0.00052
K6 -0.00618 -0.01102 -0.00262
Rb1 0.00493 -0.00063 -0.00436
Rb2 0.00046 0.00153 0.00084
Rb3 0.00153 -0.00247 -0.00101
Rb4 0.00192 0.00094 -0.00182
Rb5 -0.00152 -0.00038 -0.00076
Rb6 -0.00031 -0.00526 0.00069
Tl1 -0.00162 -0.00285 -0.00435
Tl2 0.00451 0.00470 0.00533
Tl3 0.00165 0.01002 -0.01503
Tl4 -0.00039 0.00922 0.00525
Tl5 -0.00133 0.00589 0.00059
Tl6 -0.00260 0.00737 0.00908
Hg1 0.00076 -0.00005 -0.00124
Hg2 -0.00058 -0.00353 0.00093
Hg3 0.00300 -0.00168 0.00880
Hg4 -0.00222 0.00112 0.00162
Hg5 -0.00087 0.00205 -0.00842
Hg6 0.00050 0.00067 -0.00092
Hg7 0.00024 0.00096 0.00309
Au1 0.00027 -0.00066 -0.00035
Au2 -0.00015 0.00007 0.00065
Au3 -0.00124 -0.00035 -0.00252
Au4 0.00049 -0.00054 -0.00001
Au5 0.00052 0.00037 -0.00055
Au6 0.00099 0.00143 0.00147
Au7 0.00007 0.00037 -0.00060
F1 0.00075 0.00439 -0.00361
F2 -0.00067 -0.01323 0.00034
F3 -0.00137 0.00081 0.00298
F4 0.00294 -0.00101 0.00301
F5 0.00040 0.00057 -0.00115
F6 0.00261 -0.00524 0.00179
F7 -0.00094 0.00431 0.00398
F8 0.00055 -0.00003 0.00154
F9 0.00084 -0.00516 -0.00631
F10 0.00066 -0.00161 0.00155
F11 -0.00349 -0.00333 0.00080
F12 0.00131 0.00049 0.00123
F13 0.00328 0.00078 -0.00359
F14 0.00323 -0.00344 -0.00044
F15 -0.00534 -0.00592 0.01159
F16 -0.00101 0.00016 -0.00082
F17 -0.00124 0.00081 0.00144
F18 -0.00102 0.00380 -0.00256
F19 0.00022 0.00235 0.00094
F20 0.00345 -0.00498 0.00232
F21 -0.00089 0.00101 0.00078
F22 -0.00082 -0.00099 0.00071
F23 0.00112 -0.00311 -0.00075
F24 0.00053 -0.00224 -0.00082
F25 0.00094 -0.00271 0.00098
F26 0.00042 0.00175 -0.00079
F27 0.00027 -0.00051 -0.00006
F28 -0.00739 -0.01313 0.00303
F29 -0.00404 0.00067 0.00156
F30 -0.00341 -0.00862 -0.00150
F31 0.00175 0.00573 0.00055
F32 -0.00028 0.00031 -0.00331

K1 moved by 0.00263 0.00471 0.01400
K1 -0.01180 -0.00533 -0.04818
K2 -0.00074 -0.00021 -0.00426
K3 0.00066 -0.00088 0.00124
K4 0.00063 0.00194 -0.00086
K5 0.00151 -0.00001 -0.00077
K6 -0.00625 -0.01148 -0.00197
Rb1 0.00482 0.00230 -0.00072
Rb2 0.00147 -0.00094 -0.00105
Rb3 -0.00106 0.00112 -0.00059
Rb4 0.00200 0.00115 -0.00120
Rb5 -0.00124 -0.00109 0.00032
Rb6 0.00033 -0.00055 -0.00204
Tl1 -0.00155 -0.00166 -0.00105
Tl2 -0.00085 -0.00912 0.01606
Tl3 0.00050 0.01545 -0.01655
Tl4 -0.00084 0.01001 0.00691
Tl5 0.00034 -0.00167 -0.00188
Tl6 -0.00264 0.00876 0.01214
Hg1 0.00091 0.00077 -0.00159
Hg2 0.00044 -0.00079 -0.00267
Hg3 0.00309 -0.00148 0.01035
Hg4 -0.00195 0.00079 0.00086
Hg5 0.00250 -0.00037 0.01103
Hg6 -0.00007 0.00097 0.00044
Hg7 0.00016 0.00051 0.00391
Au1 0.00011 -0.00038 -0.00012
Au2 0.00024 0.00061 0.00128
Au3 -0.00073 -0.00048 -0.00249
Au4 0.00043 -0.00134 0.00046
Au5 0.00028 0.00052 -0.00010
Au6 0.00122 0.00149 0.00087
Au7 0.00015 0.00046 -0.00014
F1 0.00078 0.00407 -0.00529
F2 0.00104 0.01044 0.00547
F3 -0.00027 -0.00072 0.00418
F4 0.00458 -0.00489 0.00277
F5 0.00031 0.00021 0.00060
F6 -0.00108 0.00056 0.00507
F7 -0.00080 0.00382 0.00212
F8 0.00041 -0.00072 0.00086
F9 0.00121 -0.00530 -0.00915
F10 -0.00154 -0.00028 -0.00015
F11 -0.00352 -0.00311 0.00050
F12 0.00037 0.00055 -0.00223
F13 0.00321 0.00099 -0.00456
F14 0.00314 -0.00504 -0.00226
F15 -0.00600 -0.00793 0.01134
F16 -0.00026 -0.00162 0.00091
F17 -0.00018 0.00030 -0.00042
F18 -0.00096 0.00431 -0.00348
F19 -0.00009 0.00024 0.00175
F20 0.00639 -0.00237 0.00645
F21 -0.00028 0.00221 0.00013
F22 -0.00092 0.00101 0.00056
F23 -0.00105 0.00019 0.00569
F24 0.00851 0.00510 0.00716
F25 0.00112 -0.00318 0.00112
F26 0.00008 -0.00076 0.00078
F27 0.00052 -0.00090 -0.00049
F28 -0.00297 -0.00477 0.00482
F29 -0.00102 0.00271 -0.00470
F30 -0.00365 -0.01042 -0.00354
F31 0.00134 0.00518 0.00071
F32 -0.00053 0.00100 -0.00433

K1 moved by -0.00263 -0.00471 -0.01400
K1 0.01170 0.00548 0.04807
K2 0.00010 -0.00017 0.00116
K3 0.00124 -0.00080 -0.00178
K4 0.00019 0.00002 -0.00060
K5 -0.00313 -0.00403 0.00331
K6 -0.00595 -0.00975 -0.00424
Rb1 0.00502 -0.00237 -0.00499
Rb2 -0.00094 0.00353 -0.00013
Rb3 0.00103 -0.00182 0.00118
Rb4 0.00165 0.00195 -0.00288
Rb5 -0.00187 0.00020 -0.00250
Rb6 0.00013 -0.00040 0.00199
Tl1 -0.00178 -0.00454 -0.00693
Tl2 0.00716 0.00416 -0.01619
Tl3 0.00115 0.01367 -0.01239
Tl4 -0.00007 0.00881 0.00386
Tl5 -0.00108 0.00087 -0.00131
Tl6 -0.00260 0.00652 0.00617
Hg1 0.00091 0.00047 -0.00179
Hg2 0.00044 -0.00083 0.00048
Hg3 0.00296 -0.00155 0.00719
Hg4 -0.00204 0.00135 0.00092
Hg5 -0.00112 -0.00222 -0.01221
Hg6 0.00030 0.00030 -0.00080
Hg7 0.00026 0.00146 0.00168
Au1 0.00057 -0.00077 -0.00102
Au2 -0.00026 -0.00029 0.00026
Au3 -0.00150 -0.00039 -0.00256
Au4 0.00040 -0.00037 0.00010
Au5 0.00071 0.00024 -0.00073
Au6 0.00036 0.00164 0.00139
Au7 0.00016 0.00045 -0.00049
F1 0.00060 0.00420 -0.00208
F2 -0.00115 -0.01027 -0.00315
F3 -0.00037 -0.00147 0.00239
F4 0.00303 -0.00202 0.00161
F5 0.00035 0.00012 -0.00025
F6 0.00159 -0.00113 -0.00359
F7 -0.00086 0.00417 0.00558
F8 0.00050 -0.00035 0.00111
F9 0.00058 -0.00479 -0.00385
F10 0.00087 -0.00071 0.00106
F11 -0.00346 -0.00357 0.00156
F12 0.00213 0.00121 0.00405
F13 0.00334 0.00020 -0.00221
F14 0.00334 -0.00202 0.00136
F15 -0.00517 -0.00602 0.01112
F16 -0.00097 -0.00138 -0.00290
F17 -0.00144 0.00110 0.00096
F18 -0.00120 0.00312 -0.00104
F19 0.00030 0.00063 0.00001
F20 -0.00413 0.00230 -0.00353
F21 -0.00273 0.00065 0.00343
F22 0.00028 -0.00370 0.00330
F23 -0.00042 -0.00060 -0.00155
F24 -0.00409 -0.00090 -0.00957
F25 0.00095 -0.00280 0.00106
F26 0.00031 0.00061 -0.00208
F27 0.00019 -0.00044 0.00053
F28 0.00210 0.00181 -0.00932
F29 -0.00694 0.00460 0.00286
F30 -0.00311 -0.00678 0.00020
F31 0.00138 0.00385 0.00057
F32 0.00008 -0.00048 -0.00182

K2 moved by 0.01500 0.00002 0.00002
K1 -0.00170 -0.00110 0.00006
K2 -0.05036 0.01182 0.00816
K3 0.00095 -0.00085 -0.00033
K4 -0.00128 0.00179 -0.00116
K5 0.00286 -0.00093 0.00045
K6 -0.00614 -0.01063 -0.00327
Rb1 0.00464 0.00006 -0.00253
Rb2 0.00037 0.00109 -0.00065
Rb3 0.00081 -0.00045 0.00061
Rb4 0.00194 0.00151 -0.00232
Rb5 -0.00155 -0.00045 -0.00117
Rb6 -0.00058 0.00053 0.00062
Tl1 -0.00163 -0.00310 -0.00419
Tl2 0.00273 -0.00255 0.00010
Tl3 0.00446 0.00791 -0.02400
Tl4 -0.00046 0.00940 0.00525
Tl5 0.00449 -0.00121 -0.00152
Tl6 -0.00266 0.00769 0.00879
Hg1 0.00143 0.00067 -0.00170
Hg2 0.01748 -0.00083 -0.00320
Hg3 0.00302 -0.00152 0.00863
Hg4 -0.00266 0.00121 0.00101
Hg5 0.00035 -0.00119 -0.00054
Hg6 0.00011 0.00057 -0.00008
Hg7 0.00020 0.00104 0.00278
Au1 0.00022 -0.00059 -0.00066
Au2 0.00005 0.00017 0.00079
Au3 -0.00106 -0.00049 -0.00254
Au4 0.00032 -0.00083 0.00025
Au5 0.00051 0.00039 -0.00040
Au6 0.00088 0.00154 0.00132
Au7 -0.00006 0.00067 -0.00036
F1 0.00065 0.00409 -0.00356
F2 0.00001 -0.00032 0.00097
F3 -0.00142 -0.00022 0.00328
F4 0.00656 -0.00429 0.00117
F5 0.00130 -0.00162 0.00437
F6 -0.00040 0.00010 0.00063
F7 -0.00076 0.00393 0.00423
F8 0.00036 -0.00052 0.00071
F9 0.00088 -0.00504 -0.00636
F10 -0.00042 -0.00044 0.00024
F11 -0.00348 -0.00338 0.00109
F12 0.00127 0.00089 0.00094
F13 0.00331 0.00055 -0.00329
F14 0.00326 -0.00347 -0.00028
F15 -0.00717 -0.00749 0.01204
F16 0.01434 -0.00227 -0.00661
F17 -0.00085 0.00059 0.00032
F18 -0.00112 0.00371 -0.00213
F19 0.00017 0.00259 0.00252
F20 0.00075 -0.00160 -0.00001
F21 -0.00151 0.00143 0.00187
F22 -0.00037 -0.00123 0.00196
F23 0.00738 -0.00685 0.00406
F24 0.00242 0.00254 -0.00113
F25 0.00113 -0.00281 0.00115
F26 0.00157 0.00205 -0.00003
F27 0.00034 -0.00060 0.00002
F28 -0.00027 -0.00155 -0.00236
F29 -0.00366 0.00330 -0.00048
F30 -0.00334 -0.00850 -0.00156
F31 0.00157 0.00485 0.00106
F32 -0.00021 0.00023 -0.00300

K2 moved by -0.01500 -0.00002 -0.00002
K1 0.00154 0.00202 -0.00070
K2 0.04944 -0.01248 -0.01098
K3 0.00095 -0.00084 -0.00019
K4 0.00213 0.00020 -0.00033
K5 -0.00444 -0.00308 0.00202
K6 -0.00605 -0.01060 -0.00293
Rb1 0.00521 -0.00011 -0.00314
Rb2 0.00018 0.00149 -0.00056
Rb3 -0.00084 -0.00025 -0.00002
Rb4 0.00171 0.00158 -0.00177
Rb5 -0.00156 -0.00045 -0.00101
Rb6 0.00107 -0.00145 -0.00067
Tl1 -0.00169 -0.00309 -0.00377
Tl2 0.00351 -0.00254 -0.00004
Tl3 -0.00291 0.02112 -0.00506
Tl4 -0.00044 0.00942 0.00553
Tl5 -0.00526 0.00046 -0.00157
Tl6 -0.00258 0.00761 0.00953
Hg1 0.00036 0.00055 -0.00166
Hg2 -0.01673 -0.00087 0.00119
Hg3 0.00304 -0.00151 0.00891
Hg4 -0.00131 0.00093 0.00072
Hg5 0.00097 -0.00151 -0.00091
Hg6 0.00012 0.00069 -0.00027
Hg7 0.00023 0.00094 0.00281
Au1 0.00046 -0.00056 -0.00048
Au2 -0.00009 0.00014 0.00074
Au3 -0.00117 -0.00038 -0.00250
Au4 0.00052 -0.00087 0.00031
Au5 0.00048 0.00037 -0.00043
Au6 0.00070 0.00159 0.00094
Au7 0.00036 0.00023 -0.00028
F1 0.00073 0.00418 -0.00382
F2 -0.00021 -0.00029 0.00095
F3 0.00077 -0.00196 0.00330
F4 0.00108 -0.00260 0.00331
F5 -0.00071 0.00199 -0.00405
F6 0.00088 -0.00064 0.00085
F7 -0.00089 0.00407 0.00346
F8 0.00056 -0.00053 0.00125
F9 0.00090 -0.00504 -0.00665
F10 -0.00024 -0.00055 0.00067
F11 -0.00349 -0.00331 0.00096
F12 0.00122 0.00087 0.00086
F13 0.00324 0.00065 -0.00349
F14 0.00322 -0.00360 -0.00062
F15 -0.00400 -0.00646 0.01045
F16 -0.01410 -0.00090 0.00421
F17 -0.00078 0.00081 0.00022
F18 -0.00104 0.00372 -0.00241
F19 -0.00027 -0.00198 -0.00072
F20 0.00136 0.00177 0.00287
F21 -0.00149 0.00144 0.00170
F22 -0.00028 -0.00144 0.00190
F23 -0.00968 0.00710 0.00009
F24 0.00257 0.00179 -0.00030
F25 0.00092 -0.00316 0.00102
F26 -0.00111 -0.00224 -0.00129
F27 0.00037 -0.00073 0.00001
F28 -0.00067 -0.00152 -0.00208
F29 -0.00427 0.00402 -0.00135
F30 -0.00341 -0.00870 -0.00179
F31 0.00114 0.00417 0.00021
F32 -0.00025 0.00029 -0.00315

K2 moved by 0.00121 0.01495 0.00001
K1 -0.00158 0.00717 -0.00237
K2 0.00799 -0.02929 -0.00009
K3 0.00096 -0.00081 -0.00033
K4 0.00108 0.00586 -0.00500
K5 0.00028 -0.00270 -0.00054
K6 -0.00602 -0.01041 -0.00256
Rb1 0.00490 -0.00104 -0.00270
Rb2 0.00018 0.00261 -0.00063
Rb3 -0.00038 0.00159 -0.00047
Rb4 0.00175 0.00157 -0.00121
Rb5 -0.00154 -0.00034 -0.00102
Rb6 0.00121 0.00331 0.00204
Tl1 -0.00162 -0.00332 -0.00418
Tl2 0.00317 -0.00093 -0.00111
Tl3 -0.00594 0.01381 -0.00635
Tl4 -0.00057 0.00983 0.00471
Tl5 0.00256 0.00314 0.00216
Tl6 -0.00269 0.00741 0.00992
Hg1 0.00025 0.00033 -0.00249
Hg2 0.00294 -0.00795 -0.00320
Hg3 0.00308 -0.00160 0.00913
Hg4 -0.00158 -0.00046 -0.00024
Hg5 0.00019 -0.00004 -0.00061
Hg6 0.00036 0.00146 -0.00076
Hg7 0.00012 0.00089 0.00302
Au1 0.00019 -0.00053 -0.00051
Au2 -0.00004 0.00029 0.00094
Au3 -0.00102 -0.00044 -0.00260
Au4 0.00046 -0.00081 0.00017
Au5 0.00036 0.00050 -0.00041
Au6 0.00130 0.00162 0.00154
Au7 0.00002 -0.00007 -0.00058
F1 0.00066 0.00425 -0.00410
F2 -0.00009 -0.00243 0.00102
F3 -0.00006 -0.00201 0.00254
F4 0.00382 0.00116 0.00873
F5 -0.00126 0.00444 -0.00700
F6 0.00030 -0.00165 0.00059
F7 -0.00090 0.00428 0.00296
F8 0.00129 -0.00084 0.00229
F9 0.00091 -0.00511 -0.00645
F10 -0.00041 -0.00152 0.00039
F11 -0.00361 -0.00310 0.00128
F12 0.00133 0.00084 0.00116
F13 0.00328 0.00062 -0.00371
F14 0.00322 -0.00339 -0.00068
F15 -0.00518 -0.00573 0.01052
F16 -0.00100 0.00229 0.00026
F17 -0.00101 -0.00009 0.00101
F18 -0.00111 0.00372 -0.00246
F19 -0.00101 0.00632 0.00310
F20 -0.00263 -0.00029 -0.00115
F21 -0.00165 0.00112 0.00185
F22 -0.00018 -0.00205 0.00179
F23 -0.00521 0.00657 0.00035
F24 0.00263 0.00148 0.00054
F25 0.00087 -0.00297 0.00197
F26 0.00319 -0.00094 -0.00328
F27 0.00042 -0.00087 0.00017
F28 -0.00075 -0.00320 -0.00191
F29 -0.00400 0.00325 0.00048
F30 -0.00330 -0.00851 -0.00172
F31 0.00131 0.00337 -0.00100
F32 -0.00027 0.00032 -0.00324

K2 moved by -0.00121 -0.01495 -0.00001
K1 0.00136 -0.00612 0.00168
K2 -0.00828 0.02876 -0.00296
K3 0.00094 -0.00087 -0.00020
K4 -0.00027 -0.00396 0.00360
K5 -0.00185 -0.00137 0.00304
K6 -0.00617 -0.01082 -0.00365
Rb1 0.00493 0.00098 -0.00297
Rb2 0.00036 -0.00003 -0.00058
Rb3 0.00035 -0.00229 0.00107
Rb4 0.00190 0.00153 -0.00287
Rb5 -0.00156 -0.00056 -0.00116
Rb6 -0.00075 -0.00427 -0.00213
Tl1 -0.00170 -0.00288 -0.00378
Tl2 0.00306 -0.00417 0.00115
Tl3 0.00760 0.01543 -0.02265
Tl4 -0.00034 0.00899 0.00607
Tl5 -0.00328 -0.00391 -0.00523
Tl6 -0.00256 0.00788 0.00840
Hg1 0.00155 0.00092 -0.00089
Hg2 -0.00206 0.00634 0.00099
Hg3 0.00297 -0.00143 0.00842
Hg4 -0.00239 0.00260 0.00198
Hg5 0.00113 -0.00265 -0.00082
Hg6 -0.00014 -0.00020 0.00041
Hg7 0.00030 0.00108 0.00257
Au1 0.00048 -0.00062 -0.00063
Au2 0.00000 0.00002 0.00059
Au3 -0.00121 -0.00043 -0.00245
Au4 0.00037 -0.00089 0.00038
Au5 0.00063 0.00027 -0.00042
Au6 0.00029 0.00151 0.00072
Au7 0.00029 0.00097 -0.00005
F1 0.00071 0.00402 -0.00328
F2 -0.00011 0.00183 0.00088
F3 -0.00057 -0.00018 0.00404
F4 0.00384 -0.00806 -0.00447
F5 0.00194 -0.00399 0.00743
F6 0.00018 0.00112 0.00088
F7 -0.00076 0.00371 0.00473
F8 -0.00039 -0.00023 -0.00034
F9 0.00087 -0.00498 -0.00656
F10 -0.00025 0.00054 0.00051
F11 -0.00337 -0.00359 0.00079
F12 0.00117 0.00092 0.00064
F13 0.00327 0.00058 -0.00306
F14 0.00326 -0.00368 -0.00022
F15 -0.00599 -0.00823 0.01194
F16 -0.00031 -0.00529 -0.00222
F17 -0.00061 0.00150 -0.00048
F18 -0.00105 0.00371 -0.00206
F19 0.00092 -0.00573 -0.00130
F20 0.00482 0.00066 0.00402
F21 -0.00135 0.00175 0.00172
F22 -0.00046 -0.00062 0.00207
F23 0.00348 -0.00686 0.00378
F24 0.00238 0.00286 -0.00196
F25 0.00119 -0.00301 0.00021
F26 -0.00274 0.00054 0.00197
F27 0.00029 -0.00047 -0.00014
F28 -0.00020 0.00013 -0.00251
F29 -0.00393 0.00408 -0.00230
F30 -0.00346 -0.00869 -0.00163
F31 0.00140 0.00564 0.00228
F32 -0.00018 0.00021 -0.00290

K2 moved by 0.00263 0.00471 0.01400
K1 -0.00050 0.00023 -0.00296
K2 0.00345 -0.00618 -0.06160
K3 0.00087 -0.00096 0.00063
K4 -0.00010 -0.00106 -0.00276
K5 -0.00090 -0.00413 0.00026
K6 -0.00601 -0.01055 -0.00167
Rb1 0.00522 -0.00080 0.00096
Rb2 0.00014 0.00198 -0.00068
Rb3 -0.00018 0.00052 -0.00134
Rb4 0.00178 0.00182 -0.00022
Rb5 -0.00146 -0.00063 -0.00017
Rb6 0.00114 0.00330 0.00014
Tl1 -0.00165 -0.00294 -0.00233
Tl2 0.00328 -0.00335 0.00164
Tl3 -0.01118 0.02213 -0.01126
Tl4 -0.00062 0.00903 0.00661
Tl5 0.00162 0.00119 -0.00267
Tl6 -0.00262 0.00799 0.01249
Hg1 0.00253 -0.00030 -0.00038
Hg2 0.00078 -0.00365 -0.00655
Hg3 0.00310 -0.00148 0.01034
Hg4 -0.00429 0.00210 0.00747
Hg5 0.00045 -0.00044 -0.00170
Hg6 0.00026 0.00066 -0.00042
Hg7 0.00039 0.00095 0.00384
Au1 -0.00006 -0.00022 0.00022
Au2 0.00000 0.00028 0.00073
Au3 -0.00091 -0.00042 -0.00244
Au4 0.00044 -0.00080 0.00009
Au5 0.00036 0.00042 -0.00029
Au6 0.00095 0.00157 0.00111
Au7 0.00025 0.00044 -0.00031
F1 0.00072 0.00412 -0.00554
F2 0.00017 -0.00124 0.00262
F3 -0.00017 -0.00204 0.00350
F4 0.00683 0.00143 0.02179
F5 0.00459 -0.00813 0.02126
F6 -0.00020 -0.00110 0.00257
F7 -0.00084 0.00413 0.00088
F8 0.00028 0.00027 0.00144
F9 0.00105 -0.00507 -0.00811
F10 -0.00039 -0.00108 0.00089
F11 -0.00397 -0.00320 0.00029
F12 0.00101 0.00097 -0.00009
F13 0.00327 0.00074 -0.00473
F14 0.00317 -0.00420 -0.00195
F15 -0.00518 -0.00657 0.00979
F16 -0.00098 0.00065 0.00490
F17 -0.00077 0.00057 0.00077
F18 -0.00097 0.00385 -0.00338
F19 -0.00032 0.00284 0.00573
F20 0.00014 -0.00018 0.00374
F21 -0.00120 0.00155 0.00102
F22 -0.00035 -0.00152 0.00130
F23 -0.00168 0.00151 0.00530
F24 0.00239 0.00304 -0.00100
F25 0.00156 -0.00210 0.00042
F26 0.00144 -0.00178 0.00296
F27 0.00037 -0.00051 -0.00038
F28 -0.00048 -0.00211 -0.00206
F29 -0.00366 0.00503 -0.00217
F30 -0.00333 -0.00944 -0.00309
F31 0.00128 0.00225 -0.00150
F32 -0.00038 0.00057 -0.00392

K2 moved by -0.00263 -0.00471 -0.01400
K1 0.00032 0.00067 0.00233
K2 -0.00467 0.00710 0.05877
K3 0.00103 -0.00072 -0.00116
K4 0.00092 0.00303 0.00127
K5 -0.00069 0.00009 0.00228
K6 -0.00619 -0.01069 -0.00454
Rb1 0.00462 0.00077 -0.00668
Rb2 0.00040 0.00059 -0.00052
Rb3 0.00016 -0.00121 0.00194
Rb4 0.00187 0.00127 -0.00387
Rb5 -0.00165 -0.00026 -0.00200
Rb6 -0.00068 -0.00427 -0.00020
Tl1 -0.00168 -0.00325 -0.00564
Tl2 0.00295 -0.00174 -0.00157
Tl3 0.01298 0.00693 -0.01767
Tl4 -0.00029 0.00978 0.00417
Tl5 -0.00236 -0.00199 -0.00047
Tl6 -0.00263 0.00731 0.00582
Hg1 -0.00070 0.00153 -0.00299
Hg2 0.00016 0.00201 0.00429
Hg3 0.00295 -0.00155 0.00720
Hg4 0.00029 0.00003 -0.00563
Hg5 0.00087 -0.00226 0.00024
Hg6 -0.00003 0.00061 0.00006
Hg7 0.00003 0.00102 0.00175
Au1 0.00073 -0.00093 -0.00136
Au2 -0.00003 0.00004 0.00081
Au3 -0.00132 -0.00045 -0.00261
Au4 0.00039 -0.00091 0.00046
Au5 0.00063 0.00035 -0.00054
Au6 0.00064 0.00156 0.00115
Au7 0.00005 0.00047 -0.00031
F1 0.00065 0.00415 -0.00183
F2 -0.00037 0.00064 -0.00070
F3 -0.00047 -0.00015 0.00307
F4 0.00093 -0.00894 -0.01911
F5 -0.00369 0.00785 -0.01946
F6 0.00067 0.00058 -0.00109
F7 -0.00082 0.00386 0.00683
F8 0.00064 -0.00134 0.00053
F9 0.00073 -0.00502 -0.00490
F10 -0.00027 0.00009 0.00002
F11 -0.00301 -0.00348 0.00177
F12 0.00148 0.00079 0.00190
F13 0.00327 0.00045 -0.00205
F14 0.00331 -0.00287 0.00106
F15 -0.00599 -0.00739 0.01267
F16 -0.00034 -0.00365 -0.00688
F17 -0.00086 0.00084 -0.00022
F18 -0.00119 0.00358 -0.00114
F19 0.00049 -0.00199 -0.00396
F20 0.00196 0.00036 -0.00086
F21 -0.00180 0.00132 0.00255
F22 -0.00030 -0.00115 0.00255
F23 0.00024 -0.00193 -0.00117
F24 0.00261 0.00129 -0.00045
F25 0.00051 -0.00387 0.00175
F26 -0.00104 0.00159 -0.00432
F27 0.00034 -0.00083 0.00042
F28 -0.00046 -0.00095 -0.00238
F29 -0.00428 0.00228 0.00034
F30 -0.00343 -0.00776 -0.00026
F31 0.00144 0.00679 0.00279
F32 -0.00008 -0.00005 -0.00222

K3 moved by 0.01500 0.00002 0.00002
K1 -0.00012 0.00048 -0.00062
K2 -0.00032 -0.00020 -0.00163
K3 -0.03923 0.00180 0.01680
K4 0.00045 0.00101 -0.00084
K5 -0.00075 -0.00191 0.00124
K6 -0.00655 -0.01056 -0.00280
Rb1 0.00486 0.00064 -0.00327
Rb2 0.00051 0.00122 -0.00070
Rb3 -0.00002 -0.00035 0.00016
Rb4 0.00196 0.00127 -0.00199
Rb5 0.00550 -0.00086 -0.00051
Rb6 0.00021 -0.00056 -0.00018
Tl1 0.00182 -0.00551 0.00069
Tl2 -0.00125 -0.00414 -0.00477
Tl3 0.00075 0.01444 -0.01458
Tl4 0.00649 0.00678 -0.00020
Tl5 -0.00039 -0.00040 -0.00186
Tl6 -0.00309 0.00729 0.00951
Hg1 -0.00122 0.00159 -0.00179
Hg2 0.00049 -0.00087 -0.00121
Hg3 0.00321 -0.00172 0.00902
Hg4 -0.00114 0.00071 0.00143
Hg5 0.00069 -0.00122 -0.00085
Hg6 -0.00031 -0.00005 -0.00066
Hg7 -0.00281 -0.00012 0.00233
Au1 0.00050 -0.00031 -0.00063
Au2 0.00002 -0.00035 0.00078
Au3 -0.00119 -0.00059 -0.00257
Au4 0.00043 -0.00069 0.00024
Au5 0.00056 0.00048 -0.00040
Au6 0.00078 0.00148 0.00118
Au7 0.00023 0.00052 -0.00022
F1 0.00081 0.00410 -0.00392
F2 -0.00008 -0.00034 0.00115
F3 -0.00038 -0.00098 0.00338
F4 0.00391 -0.00352 0.00229
F5 0.00034 0.00019 0.00013
F6 0.00019 -0.00032 0.00100
F7 -0.00079 0.00403 0.00368
F8 0.00068 -0.00057 0.00119
F9 0.00829 -0.00556 -0.00568
F10 -0.00038 -0.00051 0.00052
F11 -0.00028 -0.00233 0.00050
F12 0.00996 0.00225 -0.00535
F13 0.00305 0.00065 -0.00361
F14 0.00310 -0.00316 -0.00033
F15 -0.00560 -0.00683 0.01114
F16 -0.00057 -0.00148 -0.00087
F17 -0.00085 0.00077 0.00031
F18 -0.00081 0.00472 -0.00280
F19 0.00010 0.00044 0.00095
F20 0.00108 0.00006 0.00158
F21 0.00096 0.00142 -0.00019
F22 -0.00048 -0.00018 0.00247
F23 -0.00079 -0.00022 0.00221
F24 0.00164 0.00164 0.00029
F25 0.00052 -0.00313 0.00148
F26 0.00020 -0.00008 -0.00054
F27 0.00305 -0.00230 -0.00637
F28 -0.00030 -0.00156 -0.00225
F29 -0.00301 0.00318 -0.00066
F30 -0.00148 -0.01208 -0.00032
F31 0.00136 0.00458 0.00063
F32 0.00552 0.00783 -0.00309

K3 moved by -0.01500 -0.00002 -0.00002
K1 -0.00006 0.00047 -0.00002
K2 -0.00032 -0.00022 -0.00145
K3 0.04035 -0.00357 -0.01759
K4 0.00038 0.00095 -0.00063
K5 -0.00083 -0.00213 0.00127
K6 -0.00565 -0.01068 -0.00341
Rb1 0.00499 -0.00069 -0.00243
Rb2 0.00003 0.00136 -0.00051
Rb3 -0.00001 -0.00035 0.00043
Rb4 0.00169 0.00183 -0.00209
Rb5 -0.00860 0.00005 -0.00163
Rb6 0.00026 -0.00037 0.00012
Tl1 -0.00516 -0.00074 -0.00858
Tl2 0.00751 -0.00096 0.00480
Tl3 0.00090 0.01469 -0.01438
Tl4 -0.00737 0.01198 0.01083
Tl5 -0.00036 -0.00038 -0.00123
Tl6 -0.00217 0.00805 0.00881
Hg1 0.00303 -0.00038 -0.00155
Hg2 0.00039 -0.00077 -0.00096
Hg3 0.00285 -0.00131 0.00852
Hg4 -0.00284 0.00144 0.00035
Hg5 0.00064 -0.00147 -0.00059
Hg6 0.00054 0.00133 0.00032
Hg7 0.00326 0.00205 0.00328
Au1 0.00017 -0.00084 -0.00051
Au2 -0.00005 0.00065 0.00076
Au3 -0.00104 -0.00028 -0.00248
Au4 0.00040 -0.00101 0.00032
Au5 0.00043 0.00028 -0.00043
Au6 0.00081 0.00165 0.00108
Au7 0.00007 0.00038 -0.00041
F1 0.00057 0.00417 -0.00347
F2 -0.00012 -0.00027 0.00077
F3 -0.00026 -0.00121 0.00320
F4 0.00371 -0.00339 0.00211
F5 0.00032 0.00015 0.00021
F6 0.00028 -0.00022 0.00047
F7 -0.00087 0.00396 0.00403
F8 0.00023 -0.00049 0.00076
F9 -0.00536 -0.00470 -0.00734
F10 -0.00028 -0.00048 0.00038
F11 -0.00679 -0.00424 0.00141
F12 -0.00778 -0.00053 0.00769
F13 0.00350 0.00054 -0.00316
F14 0.00339 -0.00389 -0.00057
F15 -0.00557 -0.00713 0.01133
F16 -0.00066 -0.00151 -0.00112
F17 -0.00078 0.00063 0.00023
F18 -0.00136 0.00271 -0.00172
F19 0.00012 0.00043 0.00081
F20 0.00094 0.00001 0.00127
F21 -0.00392 0.00147 0.00380
F22 -0.00017 -0.00250 0.00139
F23 -0.00065 -0.00017 0.00190
F24 0.00336 0.00269 -0.00172
F25 0.00155 -0.00283 0.00069
F26 0.00019 -0.00007 -0.00076
F27 -0.00236 0.00092 0.00629
F28 -0.00064 -0.00151 -0.00218
F29 -0.00491 0.00414 -0.00116
F30 -0.00530 -0.00510 -0.00305
F31 0.00136 0.00445 0.00065
F32 -0.00597 -0.00707 -0.00309

K3 moved by 0.00121 0.01495 0.00001
K1 -0.00010 0.00035 -0.00035
K2 -0.00032 -0.00018 -0.00169
K3 0.00000 -0.05145 0.00929
K4 0.00039 0.00087 -0.00066
K5 -0.00077 -0.00209 0.00092
K6 -0.00574 -0.00800 -0.00141
Rb1 0.00525 0.00085 -0.00433
Rb2 0.00041 0.00108 -0.00025
Rb3 -0.00001 -0.00036 0.00041
Rb4 0.00167 0.00241 -0.00182
Rb5 -0.00112 -0.00059 0.00002
Rb6 0.00023 -0.00031 0.00011
Tl1 -0.00547 -0.00433 -0.00729
Tl2 0.00111 -0.00686 0.00177
Tl3 0.00083 0.01527 -0.01464
Tl4 -0.00209 0.00785 0.00758
Tl5 -0.00051 -0.00050 -0.00161
Tl6 -0.00403 0.01608 0.01054
Hg1 0.00190 -0.00079 -0.00312
Hg2 0.00055 -0.00063 -0.00143
Hg3 0.00285 0.00062 0.00891
Hg4 -0.00278 0.00150 0.00018
Hg5 0.00070 -0.00142 -0.00058
Hg6 0.00044 0.00123 0.00102
Hg7 -0.00280 0.00985 -0.00414
Au1 0.00099 0.00047 -0.00169
Au2 -0.00029 0.00045 0.00069
Au3 -0.00077 -0.00018 -0.00218
Au4 0.00037 -0.00060 0.00001
Au5 0.00038 0.00037 -0.00045
Au6 0.00094 0.00156 0.00090
Au7 0.00003 0.00023 -0.00034
F1 0.00056 0.00298 -0.00394
F2 -0.00009 -0.00029 0.00092
F3 -0.00028 -0.00128 0.00321
F4 0.00401 -0.00377 0.00248
F5 0.00031 0.00025 0.00040
F6 0.00020 -0.00026 0.00087
F7 -0.00065 0.00279 0.00413
F8 0.00039 -0.00030 0.00084
F9 0.00035 -0.00180 -0.00724
F10 -0.00031 -0.00065 0.00027
F11 -0.00433 -0.00220 0.00211
F12 0.00306 0.00372 0.00028
F13 0.00307 -0.00082 -0.00288
F14 0.00330 -0.00456 -0.00088
F15 -0.00577 -0.00742 0.01149
F16 -0.00058 -0.00151 -0.00078
F17 -0.00069 0.00064 -0.00007
F18 -0.00006 0.00051 -0.00156
F19 0.00004 0.00047 0.00095
F20 0.00106 0.00007 0.00147
F21 -0.00116 0.00353 -0.00122
F22 -0.00013 -0.00083 0.00089
F23 -0.00073 -0.00013 0.00215
F24 0.00259 0.00263 -0.00035
F25 0.00124 -0.00241 0.00107
F26 0.00018 -0.00014 -0.00066
F27 -0.00174 0.00180 0.00492
F28 -0.00043 -0.00144 -0.00271
F29 -0.00418 0.00465 -0.00048
F30 -0.00309 0.00168 -0.00928
F31 0.00118 0.00402 0.00024
F32 0.01043 0.01731 -0.00099

K3 moved by -0.00121 -0.01495 -0.00001
K1 -0.00008 0.00060 -0.00030
K2 -0.00032 -0.00024 -0.00140
K3 0.00091 0.04897 -0.01017
K4 0.00043 0.00109 -0.00080
K5 -0.00081 -0.00194 0.00158
K6 -0.00645 -0.01322 -0.00477
Rb1 0.00458 -0.00089 -0.00134
Rb2 0.00014 0.00149 -0.00096
Rb3 -0.00002 -0.00033 0.00018
Rb4 0.00198 0.00068 -0.00225
Rb5 -0.00196 -0.00035 -0.00219
Rb6 0.00024 -0.00063 -0.00017
Tl1 0.00217 -0.00181 -0.00066
Tl2 0.00511 0.00173 -0.00178
Tl3 0.00082 0.01385 -0.01432
Tl4 0.00114 0.01101 0.00324
Tl5 -0.00024 -0.00027 -0.00149
Tl6 -0.00120 -0.00084 0.00779
Hg1 -0.00008 0.00198 -0.00021
Hg2 0.00031 -0.00101 -0.00074
Hg3 0.00320 -0.00364 0.00864
Hg4 -0.00120 0.00063 0.00160
Hg5 0.00062 -0.00127 -0.00087
Hg6 -0.00020 0.00006 -0.00137
Hg7 0.00318 -0.00776 0.00962
Au1 -0.00031 -0.00162 0.00055
Au2 0.00025 -0.00013 0.00084
Au3 -0.00146 -0.00069 -0.00287
Au4 0.00046 -0.00110 0.00053
Au5 0.00061 0.00039 -0.00038
Au6 0.00065 0.00157 0.00137
Au7 0.00028 0.00067 -0.00029
F1 0.00082 0.00528 -0.00344
F2 -0.00011 -0.00032 0.00099
F3 -0.00036 -0.00091 0.00337
F4 0.00361 -0.00315 0.00191
F5 0.00035 0.00009 -0.00005
F6 0.00027 -0.00028 0.00061
F7 -0.00101 0.00520 0.00357
F8 0.00052 -0.00077 0.00112
F9 0.00139 -0.00828 -0.00579
F10 -0.00035 -0.00034 0.00064
F11 -0.00271 -0.00438 -0.00016
F12 -0.00050 -0.00193 0.00150
F13 0.00348 0.00202 -0.00389
F14 0.00318 -0.00251 -0.00003
F15 -0.00540 -0.00654 0.01098
F16 -0.00066 -0.00148 -0.00120
F17 -0.00094 0.00076 0.00060
F18 -0.00208 0.00689 -0.00296
F19 0.00017 0.00041 0.00081
F20 0.00095 0.00000 0.00138
F21 -0.00181 -0.00062 0.00480
F22 -0.00051 -0.00183 0.00296
F23 -0.00071 -0.00026 0.00196
F24 0.00240 0.00170 -0.00107
F25 0.00084 -0.00356 0.00110
F26 0.00021 -0.00002 -0.00065
F27 0.00249 -0.00307 -0.00491
F28 -0.00051 -0.00163 -0.00172
F29 -0.00374 0.00267 -0.00135
F30 -0.00346 -0.01990 0.00660
F31 0.00154 0.00501 0.00104
F32 -0.01012 -0.01527 -0.00529

K3 moved by 0.00263 0.00471 0.01400
K1 -0.00022 0.00031 0.00120
K2 -0.00039 -0.00026 -0.00068
K3 0.01085 -0.00829 -0.04836
K4 0.00045 0.00107 0.00008
K5 -0.00068 -0.00248 0.00257
K6 -0.00579 -0.00759 -0.00341
Rb1 0.00486 -0.00161 -0.00263
Rb2 0.00055 0.00182 0.00079
Rb3 0.00000 -0.00030 0.00132
Rb4 0.00162 0.00227 -0.00252
Rb5 -0.00116 0.00124 -0.00351
Rb6 0.00016 0.00009 0.00094
Tl1 0.00110 -0.00746 -0.00443
Tl2 0.00019 -0.00176 0.01312
Tl3 0.00085 0.01506 -0.01265
Tl4 -0.00557 0.01070 0.00464
Tl5 -0.00017 -0.00041 0.00029
Tl6 -0.00292 0.00643 0.00540
Hg1 0.00122 -0.00269 0.00429
Hg2 0.00009 -0.00102 0.00069
Hg3 0.00308 -0.00111 0.00684
Hg4 -0.00156 -0.00023 0.00160
Hg5 0.00065 -0.00147 0.00012
Hg6 0.00083 0.00355 0.00194
Hg7 -0.00131 -0.00057 -0.00059
Au1 0.00048 -0.00032 -0.00165
Au2 -0.00055 0.00039 0.00098
Au3 -0.00135 -0.00042 -0.00276
Au4 0.00051 -0.00074 0.00017
Au5 0.00057 0.00061 -0.00060
Au6 0.00088 0.00167 0.00117
Au7 0.00021 0.00044 -0.00041
F1 0.00050 0.00386 -0.00216
F2 -0.00017 -0.00014 -0.00017
F3 -0.00027 -0.00150 0.00264
F4 0.00363 -0.00328 0.00159
F5 0.00022 0.00037 -0.00037
F6 0.00041 0.00023 -0.00109
F7 -0.00076 0.00408 0.00531
F8 0.00021 -0.00144 0.00006
F9 0.00229 -0.00419 -0.00167
F10 -0.00053 -0.00041 -0.00003
F11 -0.00175 -0.00123 0.00337
F12 -0.00564 0.00037 0.00953
F13 0.00335 -0.00054 -0.00197
F14 0.00323 -0.00162 0.00175
F15 -0.00535 -0.00658 0.01074
F16 -0.00097 -0.00167 -0.00242
F17 -0.00042 0.00028 -0.00045
F18 -0.00102 0.00194 -0.00017
F19 0.00042 0.00007 0.00002
F20 0.00049 -0.00007 0.00040
F21 -0.00262 0.00038 -0.00195
F22 0.00083 -0.00344 0.00115
F23 -0.00035 -0.00007 0.00093
F24 0.00346 0.00285 -0.00239
F25 0.00165 -0.00246 0.00065
F26 0.00024 -0.00004 -0.00163
F27 -0.00513 0.00395 0.01799
F28 -0.00065 -0.00222 -0.00434
F29 -0.00489 0.00523 -0.00247
F30 -0.00280 -0.00896 0.00313
F31 0.00117 0.00366 0.00007
F32 0.00369 0.00564 0.00003

K3 moved by -0.00263 -0.00471 -0.01400
K1 0.00003 0.00064 -0.00184
K2 -0.00025 -0.00017 -0.00241
K3 -0.00909 0.00682 0.04896
K4 0.00037 0.00089 -0.00154
K5 -0.00090 -0.00156 -0.00007
K6 -0.00641 -0.01362 -0.00280
Rb1 0.00497 0.00156 -0.00307
Rb2 0.00000 0.00075 -0.00199
Rb3 -0.00003 -0.00040 -0.00073
Rb4 0.00202 0.00083 -0.00156
Rb5 -0.00193 -0.00215 0.00130
Rb6 0.00031 -0.00103 -0.00100
Tl1 -0.00442 0.00124 -0.00357
Tl2 0.00596 -0.00335 -0.01293
Tl3 0.00080 0.01407 -0.01632
Tl4 0.00470 0.00813 0.00619
Tl5 -0.00059 -0.00037 -0.00338
Tl6 -0.00233 0.00892 0.01293
Hg1 0.00060 0.00397 -0.00773
Hg2 0.00079 -0.00062 -0.00286
Hg3 0.00298 -0.00192 0.01071
Hg4 -0.00243 0.00238 0.00018
Hg5 0.00067 -0.00123 -0.00157
Hg6 -0.00061 -0.00232 -0.00231
Hg7 0.00176 0.00251 0.00622
Au1 0.00019 -0.00084 0.00052
Au2 0.00052 -0.00008 0.00055
Au3 -0.00088 -0.00045 -0.00229
Au4 0.00032 -0.00097 0.00038
Au5 0.00042 0.00015 -0.00023
Au6 0.00071 0.00146 0.00110
Au7 0.00010 0.00047 -0.00022
F1 0.00088 0.00440 -0.00522
F2 -0.00003 -0.00046 0.00208
F3 -0.00037 -0.00069 0.00394
F4 0.00399 -0.00363 0.00280
F5 0.00045 -0.00004 0.00071
F6 0.00006 -0.00076 0.00256
F7 -0.00089 0.00390 0.00239
F8 0.00070 0.00039 0.00191
F9 -0.00052 -0.00592 -0.01139
F10 -0.00012 -0.00058 0.00093
F11 -0.00536 -0.00532 -0.00149
F12 0.00772 0.00132 -0.00732
F13 0.00319 0.00174 -0.00481
F14 0.00325 -0.00545 -0.00265
F15 -0.00583 -0.00738 0.01174
F16 -0.00027 -0.00132 0.00043
F17 -0.00121 0.00112 0.00099
F18 -0.00114 0.00550 -0.00435
F19 -0.00021 0.00080 0.00174
F20 0.00152 0.00014 0.00244
F21 -0.00033 0.00256 0.00562
F22 -0.00146 0.00076 0.00270
F23 -0.00109 -0.00032 0.00318
F24 0.00154 0.00149 0.00097
F25 0.00041 -0.00352 0.00152
F26 0.00015 -0.00011 0.00033
F27 0.00646 -0.00563 -0.01930
F28 -0.00029 -0.00086 -0.00010
F29 -0.00305 0.00211 0.00064
F30 -0.00395 -0.00829 -0.00653
F31 0.00154 0.00536 0.00121
F32 -0.00415 -0.00505 -0.00628

K4 moved by 0.01500 0.00002 0.00002
K1 -0.00011 0.00073 -0.00016
K2 -0.00203 0.00059 -0.00204
K3 0.00098 -0.00087 -0.00022
K4 -0.05436 -0.00172 -0.01664
K5 -0.00071 -0.00198 0.00128
K6 -0.00613 -0.01064 -0.00318
Rb1 0.00489 0.00003 -0.00293
Rb2 0.00036 0.00113 -0.00066
Rb3 0.00982 -0.00005 0.00105
Rb4 0.00188 0.00154 -0.00214
Rb5 -0.00157 -0.00048 -0.00114
Rb6 -0.00152 -0.00026 0.00131
Tl1 -0.00166 -0.00308 -0.00408
Tl2 0.00310 -0.00254 0.00008
Tl3 0.00269 0.01579 -0.01722
Tl4 -0.00103 0.01018 0.00124
Tl5 0.00017 -0.00127 -0.00186
Tl6 -0.00261 0.00770 0.00883
Hg1 0.00664 0.00470 0.00169
Hg2 0.00504 -0.00519 -0.00176
Hg3 0.00298 -0.00152 0.00870
Hg4 -0.00379 0.00041 0.00225
Hg5 -0.00263 0.00081 -0.00139
Hg6 0.00476 -0.00211 0.00133
Hg7 0.00022 0.00120 0.00292
Au1 0.00022 -0.00043 -0.00060
Au2 0.00027 0.00038 0.00068
Au3 -0.00117 -0.00062 -0.00237
Au4 0.00022 -0.00089 0.00005
Au5 0.00087 0.00048 -0.00018
Au6 0.00075 0.00135 0.00120
Au7 0.00002 0.00044 -0.00046
F1 0.00066 0.00412 -0.00363
F2 0.00199 -0.00073 0.00196
F3 -0.00131 -0.00059 0.00316
F4 0.00456 -0.00395 0.00256
F5 0.00331 0.00280 -0.00053
F6 -0.00004 -0.00033 0.00080
F7 -0.00083 0.00396 0.00396
F8 0.02110 -0.00164 0.00934
F9 0.00075 -0.00499 -0.00623
F10 -0.00062 0.00244 0.00005
F11 -0.00344 -0.00371 0.00085
F12 0.00126 0.00089 0.00093
F13 0.00330 0.00056 -0.00332
F14 0.00324 -0.00355 -0.00038
F15 -0.00568 -0.00700 0.01126
F16 -0.00182 -0.00227 -0.00187
F17 0.00210 0.00171 0.00011
F18 -0.00110 0.00371 -0.00220
F19 0.00688 -0.00315 0.00899
F20 0.00109 0.00000 0.00141
F21 -0.00148 0.00146 0.00180
F22 -0.00035 -0.00131 0.00193
F23 -0.00071 0.00019 0.00215
F24 0.00247 0.00216 -0.00075
F25 0.00290 -0.00273 0.00157
F26 0.00223 -0.00008 -0.00029
F27 -0.00062 -0.00040 -0.00040
F28 -0.00036 -0.00159 -0.00233
F29 -0.00396 0.00361 -0.00089
F30 -0.00338 -0.00858 -0.00161
F31 0.00158 0.00487 0.00115
F32 -0.00027 0.00026 -0.00307

K4 moved by -0.01500 -0.00002 -0.00002
K1 -0.00007 0.00023 -0.00048
K2 0.00138 -0.00105 -0.00103
K3 0.00091 -0.00082 -0.00031
K4 0.05418 0.00360 0.01469
K5 -0.00087 -0.00206 0.00122
K6 -0.00607 -0.01060 -0.00302
Rb1 0.00495 -0.00008 -0.00275
Rb2 0.00019 0.00144 -0.00055
Rb3 -0.00986 -0.00072 -0.00053
Rb4 0.00177 0.00155 -0.00194
Rb5 -0.00153 -0.00042 -0.00104
Rb6 0.00201 -0.00067 -0.00133
Tl1 -0.00167 -0.00311 -0.00389
Tl2 0.00313 -0.00255 -0.00002
Tl3 -0.00105 0.01334 -0.01175
Tl4 0.00015 0.00865 0.00952
Tl5 -0.00092 0.00049 -0.00123
Tl6 -0.00263 0.00759 0.00948
Hg1 -0.00480 -0.00340 -0.00500
Hg2 -0.00416 0.00357 -0.00044
Hg3 0.00308 -0.00151 0.00885
Hg4 -0.00019 0.00170 -0.00050
Hg5 0.00396 -0.00345 -0.00009
Hg6 -0.00451 0.00332 -0.00164
Hg7 0.00020 0.00078 0.00267
Au1 0.00046 -0.00073 -0.00054
Au2 -0.00030 -0.00007 0.00086
Au3 -0.00106 -0.00024 -0.00267
Au4 0.00061 -0.00081 0.00049
Au5 0.00013 0.00028 -0.00065
Au6 0.00084 0.00177 0.00107
Au7 0.00028 0.00047 -0.00017
F1 0.00071 0.00415 -0.00375
F2 -0.00221 0.00006 -0.00005
F3 0.00068 -0.00161 0.00343
F4 0.00307 -0.00296 0.00183
F5 -0.00265 -0.00238 0.00092
F6 0.00051 -0.00019 0.00068
F7 -0.00083 0.00403 0.00374
F8 -0.01865 0.00044 -0.00656
F9 0.00103 -0.00510 -0.00678
F10 -0.00001 -0.00342 0.00085
F11 -0.00353 -0.00297 0.00120
F12 0.00123 0.00087 0.00088
F13 0.00324 0.00063 -0.00346
F14 0.00324 -0.00352 -0.00052
F15 -0.00550 -0.00696 0.01121
F16 0.00058 -0.00071 -0.00011
F17 -0.00408 -0.00059 0.00067
F18 -0.00106 0.00372 -0.00233
F19 -0.00707 0.00443 -0.00769
F20 0.00093 0.00008 0.00144
F21 -0.00151 0.00141 0.00176
F22 -0.00029 -0.00137 0.00193
F23 -0.00074 -0.00058 0.00197
F24 0.00253 0.00217 -0.00068
F25 -0.00088 -0.00320 0.00069
F26 -0.00167 -0.00002 -0.00124
F27 0.00132 -0.00093 0.00043
F28 -0.00058 -0.00149 -0.00211
F29 -0.00397 0.00371 -0.00093
F30 -0.00337 -0.00862 -0.00174
F31 0.00114 0.00415 0.00013
F32 -0.00019 0.00027 -0.00308

K4 moved by 0.00121 0.01495 0.00001
K1 0.00013 0.00189 0.00020
K2 0.00034 0.00473 -0.00559
K3 0.00098 -0.00096 -0.00013
K4 -0.00636 -0.04367 0.00439
K5 -0.00077 -0.00140 0.00101
K6 -0.00612 -0.01066 -0.00313
Rb1 0.00491 0.00011 -0.00316
Rb2 0.00024 0.00121 -0.00028
Rb3 0.00159 -0.00228 0.00195
Rb4 0.00186 0.00146 -0.00220
Rb5 -0.00158 -0.00048 -0.00096
Rb6 0.00029 -0.00263 0.00129
Tl1 -0.00164 -0.00305 -0.00410
Tl2 0.00317 -0.00221 0.00045
Tl3 0.00155 0.01333 -0.01662
Tl4 -0.00025 0.00597 0.00472
Tl5 -0.00144 0.00278 -0.00116
Tl6 -0.00257 0.00759 0.00884
Hg1 0.00362 -0.00052 0.00071
Hg2 -0.00224 0.00237 -0.00081
Hg3 0.00281 -0.00144 0.00853
Hg4 -0.00395 0.00677 0.00742
Hg5 0.00122 0.01098 -0.00587
Hg6 0.00135 0.00052 -0.00254
Hg7 0.00047 0.00146 0.00304
Au1 0.00013 -0.00040 -0.00030
Au2 0.00002 0.00012 0.00047
Au3 -0.00137 -0.00022 -0.00254
Au4 0.00054 -0.00037 -0.00017
Au5 0.00066 0.00038 -0.00075
Au6 0.00100 0.00161 0.00087
Au7 0.00025 0.00077 -0.00030
F1 0.00068 0.00416 -0.00357
F2 0.00086 0.00067 0.00480
F3 -0.00078 -0.00017 0.00319
F4 0.00371 -0.00322 0.00318
F5 0.00474 0.01129 -0.00174
F6 0.00011 -0.00127 0.00089
F7 -0.00082 0.00398 0.00418
F8 0.00026 0.00093 0.00132
F9 0.00067 -0.00473 -0.00597
F10 0.00181 -0.00452 0.00165
F11 -0.00388 -0.00375 0.00013
F12 0.00125 0.00086 0.00088
F13 0.00333 0.00051 -0.00342
F14 0.00325 -0.00349 -0.00032
F15 -0.00571 -0.00701 0.01166
F16 -0.00098 -0.00159 -0.00008
F17 0.00147 0.00323 0.00042
F18 -0.00096 0.00348 -0.00235
F19 -0.00442 0.00654 -0.00570
F20 0.00081 -0.00124 0.00118
F21 -0.00145 0.00143 0.00169
F22 -0.00038 -0.00124 0.00183
F23 -0.00002 -0.00166 0.00193
F24 0.00240 0.00193 -0.00079
F25 0.00095 -0.00050 0.00018
F26 0.00043 0.00312 -0.00085
F27 0.00024 0.00030 -0.00007
F28 -0.00053 -0.00172 -0.00291
F29 -0.00389 0.00336 -0.00083
F30 -0.00340 -0.00858 -0.00161
F31 0.00154 0.00500 0.00092
F32 -0.00019 0.00012 -0.00306

K4 moved by -0.00121 -0.01495 -0.00001
K1 -0.00032 -0.00094 -0.00085
K2 -0.00097 -0.00510 0.00242
K3 0.00092 -0.00073 -0.00040
K4 0.00762 0.04505 -0.00588
K5 -0.00081 -0.00264 0.00149
K6 -0.00607 -0.01057 -0.00307
Rb1 0.00492 -0.00016 -0.00252
Rb2 0.00030 0.00138 -0.00093
Rb3 -0.00164 0.00163 -0.00135
Rb4 0.00178 0.00164 -0.00187
Rb5 -0.00152 -0.00042 -0.00121
Rb6 0.00019 0.00171 -0.00132
Tl1 -0.00168 -0.00314 -0.00386
Tl2 0.00306 -0.00288 -0.00039
Tl3 0.00009 0.01576 -0.01231
Tl4 -0.00065 0.01287 0.00601
Tl5 0.00069 -0.00356 -0.00194
Tl6 -0.00267 0.00771 0.00949
Hg1 -0.00179 0.00169 -0.00408
Hg2 0.00310 -0.00403 -0.00138
Hg3 0.00324 -0.00159 0.00902
Hg4 -0.00006 -0.00457 -0.00557
Hg5 0.00008 -0.01394 0.00449
Hg6 -0.00112 0.00079 0.00217
Hg7 -0.00004 0.00052 0.00255
Au1 0.00054 -0.00075 -0.00083
Au2 -0.00005 0.00020 0.00108
Au3 -0.00085 -0.00065 -0.00250
Au4 0.00029 -0.00134 0.00072
Au5 0.00032 0.00038 -0.00008
Au6 0.00058 0.00152 0.00139
Au7 0.00005 0.00013 -0.00033
F1 0.00069 0.00411 -0.00382
F2 -0.00122 -0.00174 -0.00316
F3 0.00014 -0.00203 0.00338
F4 0.00390 -0.00368 0.00122
F5 -0.00367 -0.00979 0.00237
F6 0.00036 0.00073 0.00059
F7 -0.00084 0.00401 0.00351
F8 0.00055 -0.00199 0.00061
F9 0.00111 -0.00535 -0.00704
F10 -0.00248 0.00352 -0.00075
F11 -0.00310 -0.00293 0.00193
F12 0.00124 0.00090 0.00092
F13 0.00321 0.00068 -0.00336
F14 0.00323 -0.00358 -0.00058
F15 -0.00547 -0.00694 0.01081
F16 -0.00027 -0.00137 -0.00190
F17 -0.00335 -0.00197 0.00027
F18 -0.00120 0.00395 -0.00218
F19 0.00438 -0.00556 0.00726
F20 0.00120 0.00131 0.00167
F21 -0.00154 0.00144 0.00187
F22 -0.00026 -0.00144 0.00203
F23 -0.00141 0.00127 0.00218
F24 0.00260 0.00240 -0.00064
F25 0.00108 -0.00541 0.00209
F26 0.00000 -0.00326 -0.00051
F27 0.00048 -0.00164 0.00011
F28 -0.00041 -0.00136 -0.00152
F29 -0.00404 0.00396 -0.00100
F30 -0.00336 -0.00863 -0.00174
F31 0.00117 0.00402 0.00035
F32 -0.00027 0.00040 -0.00309

K4 moved by 0.00263 0.00471 0.01400
K1 0.00012 0.00153 -0.00048
K2 -0.00075 -0.00255 -0.00347
K3 0.00087 -0.00081 0.00059
K4 -0.02463 -0.00756 -0.03997
K5 -0.00084 -0.00229 0.00118
K6 -0.00607 -0.01071 -0.00197
Rb1 0.00489 -0.00023 -0.00192
Rb2 0.00013 0.00211 0.00010
Rb3 0.00244 0.00109 -0.00146
Rb4 0.00185 0.00132 -0.00073
Rb5 -0.00147 -0.00038 -0.00029
Rb6 0.00143 0.00055 0.00692
Tl1 -0.00164 -0.00293 -0.00282
Tl2 0.00327 -0.00152 0.00206
Tl3 -0.00078 0.01116 -0.01049
Tl4 -0.00231 0.00663 0.01367
Tl5 -0.00080 0.00072 -0.00386
Tl6 -0.00249 0.00771 0.01086
Hg1 0.00442 0.00399 -0.00006
Hg2 0.00248 -0.00394 -0.00566
Hg3 0.00304 -0.00156 0.00977
Hg4 -0.00228 0.00695 0.00376
Hg5 0.00040 0.00315 -0.00704
Hg6 0.00107 -0.00194 -0.00013
Hg7 0.00048 0.00148 0.00341
Au1 0.00030 -0.00068 0.00002
Au2 0.00058 -0.00024 0.00032
Au3 -0.00118 -0.00058 -0.00244
Au4 0.00042 -0.00035 0.00019
Au5 0.00048 -0.00026 -0.00021
Au6 0.00044 0.00150 0.00107
Au7 0.00015 0.00051 -0.00052
F1 0.00076 0.00425 -0.00469
F2 0.00132 -0.00151 0.00803
F3 -0.00082 -0.00105 0.00226
F4 0.00367 -0.00213 0.00138
F5 0.00267 0.00592 0.00219
F6 -0.00010 -0.00176 0.00216
F7 -0.00096 0.00429 0.00234
F8 0.01281 -0.00080 0.00711
F9 0.00100 -0.00538 -0.00833
F10 0.00043 -0.00205 0.00261
F11 -0.00436 -0.00439 0.00032
F12 0.00107 0.00073 0.00012
F13 0.00324 0.00085 -0.00417
F14 0.00324 -0.00382 -0.00124
F15 -0.00538 -0.00632 0.01045
F16 0.00003 0.00031 0.00071
F17 -0.00238 0.00057 0.00340
F18 -0.00109 0.00395 -0.00296
F19 0.00444 -0.00087 0.01034
F20 0.00170 0.00007 0.00250
F21 -0.00124 0.00130 0.00101
F22 -0.00039 -0.00159 0.00109
F23 -0.00128 0.00028 0.00325
F24 0.00242 0.00191 -0.00104
F25 0.00063 -0.00170 0.00177
F26 0.00026 0.00146 0.00140
F27 0.00067 -0.00042 -0.00037
F28 -0.00061 -0.00290 -0.00347
F29 -0.00374 0.00345 -0.00137
F30 -0.00346 -0.00897 -0.00241
F31 0.00169 0.00424 -0.00114
F32 -0.00028 0.00020 -0.00360

K4 moved by -0.00263 -0.00471 -0.01400
K1 -0.00030 -0.00060 -0.00016
K2 0.00011 0.00210 0.00041
K3 0.00103 -0.00087 -0.00111
K4 0.02520 0.00912 0.03866
K5 -0.00074 -0.00175 0.00133
K6 -0.00612 -0.01053 -0.00424
Rb1 0.00495 0.00019 -0.00377
Rb2 0.00042 0.00046 -0.00131
Rb3 -0.00250 -0.00178 0.00210
Rb4 0.00180 0.00178 -0.00335
Rb5 -0.00164 -0.00052 -0.00189
Rb6 -0.00098 -0.00149 -0.00712
Tl1 -0.00168 -0.00326 -0.00514
Tl2 0.00296 -0.00358 -0.00201
Tl3 0.00244 0.01798 -0.01845
Tl4 0.00134 0.01216 -0.00280
Tl5 0.00004 -0.00149 0.00077
Tl6 -0.00276 0.00758 0.00745
Hg1 -0.00256 -0.00275 -0.00332
Hg2 -0.00159 0.00228 0.00348
Hg3 0.00302 -0.00147 0.00778
Hg4 -0.00171 -0.00474 -0.00198
Hg5 0.00093 -0.00579 0.00562
Hg6 -0.00081 0.00321 -0.00026
Hg7 -0.00006 0.00050 0.00218
Au1 0.00037 -0.00048 -0.00116
Au2 -0.00061 0.00055 0.00122
Au3 -0.00105 -0.00028 -0.00261
Au4 0.00041 -0.00135 0.00036
Au5 0.00051 0.00102 -0.00062
Au6 0.00115 0.00163 0.00119
Au7 0.00015 0.00040 -0.00011
F1 0.00062 0.00402 -0.00268
F2 -0.00164 0.00053 -0.00632
F3 0.00020 -0.00115 0.00432
F4 0.00395 -0.00479 0.00301
F5 -0.00190 -0.00523 -0.00181
F6 0.00057 0.00123 -0.00068
F7 -0.00070 0.00370 0.00537
F8 -0.01139 -0.00035 -0.00505
F9 0.00078 -0.00470 -0.00469
F10 -0.00108 0.00103 -0.00171
F11 -0.00263 -0.00231 0.00173
F12 0.00142 0.00104 0.00169
F13 0.00331 0.00034 -0.00260
F14 0.00324 -0.00324 0.00035
F15 -0.00580 -0.00764 0.01201
F16 -0.00127 -0.00329 -0.00271
F17 0.00074 0.00082 -0.00286
F18 -0.00107 0.00348 -0.00157
F19 -0.00449 0.00200 -0.00872
F20 0.00032 0.00000 0.00034
F21 -0.00176 0.00157 0.00256
F22 -0.00025 -0.00108 0.00277
F23 -0.00016 -0.00066 0.00086
F24 0.00258 0.00243 -0.00040
F25 0.00128 -0.00409 0.00069
F26 0.00032 -0.00155 -0.00296
F27 0.00005 -0.00092 0.00042
F28 -0.00033 -0.00016 -0.00096
F29 -0.00419 0.00388 -0.00046
F30 -0.00330 -0.00823 -0.00094
F31 0.00101 0.00478 0.00243
F32 -0.00018 0.00032 -0.00255

K5 moved by 0.01500 0.00002 0.00002
K1 0.00672 0.00165 0.00053
K2 0.00334 0.00054 -0.00259
K3 0.00099 -0.00083 -0.00016
K4 0.00050 0.00099 -0.00081
K5 -0.02871 -0.00955 0.00011
K6 -0.00603 -0.01070 -0.00302
Rb1 0.00783 -0.00055 -0.00384
Rb2 -0.00157 0.00178 -0.00076
Rb3 -0.00012 -0.00016 0.00029
Rb4 0.00172 0.00150 -0.00206
Rb5 -0.00165 -0.00048 -0.00110
Rb6 0.00051 -0.00052 -0.00008
Tl1 -0.00335 -0.00306 -0.00281
Tl2 0.01049 -0.00384 0.00006
Tl3 -0.00117 0.01871 -0.01325
Tl4 -0.00043 0.00942 0.00549
Tl5 -0.00605 -0.00007 -0.00013
Tl6 -0.00253 0.00765 0.00935
Hg1 0.00080 0.00056 -0.00151
Hg2 -0.00177 -0.00252 -0.00044
Hg3 0.00300 -0.00149 0.00879
Hg4 -0.00193 0.00107 0.00082
Hg5 0.00092 -0.00153 -0.00091
Hg6 0.00016 0.00061 -0.00020
Hg7 0.00024 0.00099 0.00284
Au1 0.00037 -0.00053 -0.00056
Au2 -0.00007 0.00014 0.00074
Au3 -0.00114 -0.00043 -0.00250
Au4 0.00045 -0.00086 0.00030
Au5 0.00050 0.00038 -0.00044
Au6 0.00073 0.00160 0.00094
Au7 0.00022 0.00022 -0.00028
F1 0.00069 0.00422 -0.00361
F2 -0.00030 -0.00040 0.00096
F3 -0.00012 -0.00121 0.00322
F4 0.00204 -0.00511 0.00198
F5 0.00035 0.00011 0.00044
F6 0.00250 -0.00053 -0.00049
F7 -0.00094 0.00394 0.00354
F8 0.00052 -0.00044 0.00102
F9 0.00085 -0.00501 -0.00669
F10 -0.00008 -0.00055 0.00052
F11 -0.00348 -0.00333 0.00099
F12 0.00087 0.00095 0.00133
F13 0.00328 0.00061 -0.00344
F14 0.00324 -0.00372 -0.00055
F15 -0.00247 -0.00729 0.01038
F16 0.00223 0.00161 -0.00314
F17 -0.00086 0.00073 0.00026
F18 -0.00108 0.00372 -0.00229
F19 0.00014 0.00077 0.00065
F20 0.00436 0.00127 0.00359
F21 -0.00086 0.00206 0.00104
F22 -0.00044 -0.00194 0.00209
F23 0.00482 -0.00042 0.00277
F24 0.00528 0.00310 -0.00121
F25 0.00098 -0.00297 0.00108
F26 0.00005 -0.00050 -0.00030
F27 0.00032 -0.00065 -0.00004
F28 -0.00184 -0.00053 -0.00248
F29 -0.00102 0.00479 -0.00004
F30 -0.00325 -0.00866 -0.00171
F31 0.00149 0.00436 0.00052
F32 -0.00025 0.00031 -0.00317

K5 moved by -0.01500 -0.00002 -0.00002
K1 -0.00689 -0.00063 -0.00112
K2 -0.00397 -0.00100 -0.00046
K3 0.00091 -0.00086 -0.00037
K4 0.00033 0.00096 -0.00066
K5 0.02697 0.00503 0.00256
K6 -0.00616 -0.01053 -0.00319
Rb1 0.00200 0.00048 -0.00189
Rb2 0.00211 0.00077 -0.00043
Rb3 0.00009 -0.00054 0.00031
Rb4 0.00192 0.00160 -0.00202
Rb5 -0.00145 -0.00042 -0.00108
Rb6 -0.00004 -0.00041 0.00002
Tl1 0.00004 -0.00314 -0.00513
Tl2 -0.00426 -0.00120 -0.00006
Tl3 0.00292 0.01047 -0.01570
Tl4 -0.00048 0.00940 0.00529
Tl5 0.00529 -0.00072 -0.00303
Tl6 -0.00271 0.00764 0.00896
Hg1 0.00102 0.00068 -0.00186
Hg2 0.00261 0.00088 -0.00177
Hg3 0.00305 -0.00154 0.00875
Hg4 -0.00206 0.00108 0.00096
Hg5 0.00040 -0.00117 -0.00052
Hg6 0.00007 0.00065 -0.00015
Hg7 0.00018 0.00099 0.00275
Au1 0.00031 -0.00062 -0.00057
Au2 0.00004 0.00017 0.00080
Au3 -0.00109 -0.00044 -0.00254
Au4 0.00038 -0.00085 0.00025
Au5 0.00049 0.00038 -0.00039
Au6 0.00086 0.00153 0.00132
Au7 0.00008 0.00069 -0.00035
F1 0.00069 0.00406 -0.00377
F2 0.00010 -0.00022 0.00094
F3 -0.00051 -0.00099 0.00336
F4 0.00555 -0.00174 0.00241
F5 0.00031 0.00023 -0.00010
F6 -0.00200 0.00001 0.00199
F7 -0.00072 0.00405 0.00416
F8 0.00039 -0.00062 0.00094
F9 0.00093 -0.00508 -0.00633
F10 -0.00058 -0.00044 0.00038
F11 -0.00350 -0.00335 0.00107
F12 0.00162 0.00081 0.00048
F13 0.00326 0.00059 -0.00334
F14 0.00325 -0.00335 -0.00035
F15 -0.00873 -0.00669 0.01208
F16 -0.00343 -0.00464 0.00118
F17 -0.00076 0.00067 0.00027
F18 -0.00108 0.00371 -0.00224
F19 0.00008 0.00010 0.00110
F20 -0.00246 -0.00116 -0.00061
F21 -0.00215 0.00081 0.00253
F22 -0.00019 -0.00075 0.00177
F23 -0.00604 -0.00001 0.00164
F24 0.00013 0.00154 -0.00048
F25 0.00108 -0.00300 0.00110
F26 0.00033 0.00034 -0.00101
F27 0.00039 -0.00069 0.00008
F28 0.00090 -0.00256 -0.00194
F29 -0.00733 0.00267 -0.00213
F30 -0.00351 -0.00854 -0.00163
F31 0.00122 0.00466 0.00076
F32 -0.00021 0.00022 -0.00297

K5 moved by 0.00121 0.01495 0.00001
K1 0.00145 0.00022 0.00181
K2 0.00104 -0.00089 -0.00383
K3 0.00107 -0.00093 -0.00074
K4 0.00046 0.00160 -0.00124
K5 -0.01026 -0.04537 0.01104
K6 -0.00600 -0.00973 -0.00302
Rb1 0.00439 -0.00192 -0.00103
Rb2 0.00026 0.00926 -0.00303
Rb3 -0.00007 0.00149 0.00031
Rb4 0.00158 0.00307 -0.00072
Rb5 -0.00163 -0.00010 -0.00163
Rb6 0.00014 0.00195 0.00016
Tl1 -0.00190 -0.00531 -0.00481
Tl2 0.00438 -0.00090 -0.00444
Tl3 0.00648 0.03135 -0.01323
Tl4 -0.00047 0.00951 0.00494
Tl5 -0.00026 -0.00343 0.00765
Tl6 -0.00263 0.00713 0.01026
Hg1 0.00112 0.00100 -0.00233
Hg2 -0.00177 -0.00084 -0.00755
Hg3 0.00313 -0.00146 0.00913
Hg4 -0.00188 0.00072 0.00024
Hg5 0.00042 -0.00147 0.00008
Hg6 0.00015 0.00090 -0.00008
Hg7 0.00006 0.00118 0.00269
Au1 0.00034 -0.00038 -0.00067
Au2 0.00002 0.00019 0.00081
Au3 -0.00104 -0.00049 -0.00255
Au4 0.00045 -0.00088 0.00029
Au5 0.00041 0.00038 -0.00034
Au6 0.00103 0.00170 0.00125
Au7 0.00011 -0.00013 0.00013
F1 0.00063 0.00406 -0.00428
F2 -0.00024 -0.00104 0.00009
F3 0.00062 -0.00511 0.00322
F4 0.00211 -0.00485 0.00166
F5 0.00024 0.00035 0.00126
F6 0.00030 0.00160 -0.00466
F7 -0.00116 0.00392 0.00207
F8 0.00056 -0.00083 0.00117
F9 0.00090 -0.00496 -0.00623
F10 -0.00011 -0.00068 -0.00040
F11 -0.00355 -0.00331 0.00133
F12 0.00165 0.00132 0.00242
F13 0.00324 0.00032 -0.00365
F14 0.00314 -0.00270 -0.00053
F15 -0.00717 -0.00348 0.01251
F16 0.00400 0.01262 -0.00756
F17 -0.00079 0.00051 0.00027
F18 -0.00113 0.00345 -0.00218
F19 0.00027 -0.00032 0.00239
F20 0.00083 0.00320 0.00025
F21 -0.00150 0.00127 0.00287
F22 -0.00027 -0.00317 0.00272
F23 -0.00111 0.00376 0.00198
F24 0.00381 0.00547 -0.00082
F25 0.00113 -0.00310 0.00141
F26 -0.00062 -0.00219 0.00060
F27 0.00038 -0.00081 0.00023
F28 0.00068 -0.00345 -0.00165
F29 -0.00519 0.00715 -0.00095
F30 -0.00294 -0.00790 -0.00156
F31 0.00084 0.00138 -0.00066
F32 -0.00016 0.00006 -0.00286

K5 moved by -0.00121 -0.01495 -0.00001
K1 -0.00161 0.00069 -0.00246
K2 -0.00170 0.00049 0.00075
K3 0.00083 -0.00076 0.00021
K4 0.00036 0.00036 -0.00022
K5 0.00866 0.04267 -0.00898
K6 -0.00620 -0.01151 -0.00320
Rb1 0.00544 0.00190 -0.00466
Rb2 0.00029 -0.00658 0.00177
Rb3 0.00004 -0.00219 0.00030
Rb4 0.00207 0.00003 -0.00338
Rb5 -0.00147 -0.00080 -0.00054
Rb6 0.00033 -0.00289 -0.00022
Tl1 -0.00142 -0.00087 -0.00310
Tl2 0.00187 -0.00427 0.00450
Tl3 -0.00493 -0.00244 -0.01576
Tl4 -0.00044 0.00931 0.00585
Tl5 -0.00051 0.00258 -0.01075
Tl6 -0.00261 0.00817 0.00805
Hg1 0.00069 0.00023 -0.00104
Hg2 0.00266 -0.00078 0.00542
Hg3 0.00293 -0.00156 0.00841
Hg4 -0.00211 0.00142 0.00154
Hg5 0.00091 -0.00124 -0.00152
Hg6 0.00008 0.00036 -0.00027
Hg7 0.00036 0.00079 0.00290
Au1 0.00033 -0.00078 -0.00047
Au2 -0.00005 0.00012 0.00072
Au3 -0.00119 -0.00038 -0.00249
Au4 0.00038 -0.00083 0.00026
Au5 0.00058 0.00038 -0.00049
Au6 0.00055 0.00143 0.00101
Au7 0.00019 0.00104 -0.00075
F1 0.00075 0.00420 -0.00310
F2 0.00004 0.00044 0.00182
F3 -0.00127 0.00293 0.00335
F4 0.00554 -0.00207 0.00274
F5 0.00043 -0.00002 -0.00092
F6 0.00025 -0.00187 0.00625
F7 -0.00049 0.00407 0.00564
F8 0.00035 -0.00023 0.00078
F9 0.00088 -0.00512 -0.00680
F10 -0.00055 -0.00031 0.00130
F11 -0.00343 -0.00337 0.00072
F12 0.00083 0.00044 -0.00063
F13 0.00331 0.00087 -0.00312
F14 0.00334 -0.00438 -0.00038
F15 -0.00392 -0.01108 0.00965
F16 -0.00555 -0.01661 0.00633
F17 -0.00083 0.00090 0.00027
F18 -0.00103 0.00398 -0.00234
F19 -0.00005 0.00119 -0.00065
F20 0.00118 -0.00311 0.00265
F21 -0.00149 0.00162 0.00069
F22 -0.00038 0.00051 0.00114
F23 -0.00037 -0.00416 0.00213
F24 0.00143 -0.00098 -0.00075
F25 0.00094 -0.00287 0.00076
F26 0.00102 0.00204 -0.00192
F27 0.00033 -0.00053 -0.00020
F28 -0.00159 0.00040 -0.00276
F29 -0.00276 0.00018 -0.00091
F30 -0.00382 -0.00932 -0.00180
F31 0.00189 0.00764 0.00195
F32 -0.00030 0.00046 -0.00329

K5 moved by 0.00263 0.00471 0.01400
K1 0.00199 0.00218 -0.00223
K2 -0.00006 -0.00193 -0.00277
K3 0.00098 -0.00118 0.00103
K4 0.00047 0.00095 -0.00091
K5 -0.00913 -0.00747 -0.03546
K6 -0.00608 -0.01085 -0.00233
Rb1 0.00423 0.00121 -0.00113
Rb2 -0.00011 0.00118 -0.00304
Rb3 -0.00001 0.00050 -0.00014
Rb4 0.00176 0.00240 -0.00090
Rb5 -0.00154 -0.00124 -0.00017
Rb6 0.00029 -0.00009 -0.00106
Tl1 -0.00134 -0.00267 0.00463
Tl2 0.00526 -0.00731 0.00022
Tl3 0.00351 0.02094 -0.02148
Tl4 -0.00061 0.00973 0.00749
Tl5 0.00046 0.00548 0.01433
Tl6 -0.00238 0.00914 0.01295
Hg1 0.00066 0.00005 -0.00093
Hg2 -0.00034 -0.00480 0.00142
Hg3 0.00293 -0.00110 0.01056
Hg4 -0.00211 0.00097 0.00132
Hg5 -0.00001 -0.00122 -0.00007
Hg6 0.00035 0.00079 0.00026
Hg7 0.00017 0.00074 0.00384
Au1 0.00005 -0.00032 -0.00013
Au2 -0.00013 0.00042 0.00082
Au3 -0.00089 -0.00034 -0.00232
Au4 0.00054 -0.00092 0.00018
Au5 0.00033 0.00040 -0.00033
Au6 0.00163 0.00159 0.00160
Au7 -0.00016 -0.00007 -0.00008
F1 0.00088 0.00392 -0.00534
F2 -0.00019 -0.00077 0.00087
F3 0.00012 -0.00235 0.00434
F4 0.00324 -0.00478 0.00401
F5 0.00056 0.00023 -0.00015
F6 0.00037 -0.00063 0.00012
F7 -0.00110 0.00333 0.00133
F8 0.00054 -0.00019 0.00091
F9 0.00131 -0.00458 -0.01067
F10 0.00018 -0.00117 -0.00035
F11 -0.00341 -0.00314 0.00028
F12 0.00119 0.00144 -0.00020
F13 0.00319 0.00081 -0.00462
F14 0.00308 -0.00573 -0.00283
F15 -0.00770 -0.00642 0.01618
F16 -0.00093 -0.00280 0.00521
F17 -0.00078 0.00066 0.00003
F18 -0.00087 0.00392 -0.00333
F19 -0.00016 0.00131 0.00156
F20 -0.00022 -0.00027 0.00108
F21 -0.00124 0.00283 0.00110
F22 -0.00047 -0.00090 0.00187
F23 0.00469 0.00027 0.00563
F24 0.00160 0.00286 0.00255
F25 0.00090 -0.00283 0.00082
F26 0.00018 -0.00017 0.00057
F27 0.00018 -0.00057 -0.00075
F28 -0.00016 -0.00062 0.00038
F29 -0.00166 0.00538 0.00191
F30 -0.00444 -0.01085 -0.00402
F31 0.00093 0.00368 0.00046
F32 -0.00053 0.00090 -0.00410

K5 moved by -0.00263 -0.00471 -0.01400
K1 -0.00215 -0.00124 0.00155
K2 -0.00057 0.00150 -0.00035
K3 0.00092 -0.00051 -0.00156
K4 0.00035 0.00101 -0.00056
K5 0.00742 0.00346 0.03736
K6 -0.00611 -0.01039 -0.00387
Rb1 0.00560 -0.00125 -0.00454
Rb2 0.00065 0.00135 0.00184
Rb3 -0.00002 -0.00119 0.00073
Rb4 0.00189 0.00068 -0.00317
Rb5 -0.00156 0.00034 -0.00200
Rb6 0.00018 -0.00085 0.00099
Tl1 -0.00199 -0.00349 -0.01276
Tl2 0.00094 0.00220 -0.00011
Tl3 -0.00186 0.00820 -0.00743
Tl4 -0.00029 0.00909 0.00328
Tl5 -0.00123 -0.00613 -0.01716
Tl6 -0.00287 0.00614 0.00537
Hg1 0.00115 0.00118 -0.00245
Hg2 0.00120 0.00312 -0.00361
Hg3 0.00312 -0.00193 0.00699
Hg4 -0.00188 0.00117 0.00046
Hg5 0.00133 -0.00147 -0.00138
Hg6 -0.00012 0.00047 -0.00061
Hg7 0.00025 0.00123 0.00175
Au1 0.00063 -0.00083 -0.00100
Au2 0.00010 -0.00011 0.00071
Au3 -0.00134 -0.00053 -0.00273
Au4 0.00029 -0.00078 0.00037
Au5 0.00066 0.00036 -0.00050
Au6 -0.00004 0.00154 0.00067
Au7 0.00046 0.00096 -0.00054
F1 0.00050 0.00435 -0.00204
F2 -0.00001 0.00016 0.00105
F3 -0.00076 0.00016 0.00224
F4 0.00439 -0.00213 0.00037
F5 0.00010 0.00011 0.00051
F6 0.00017 0.00030 0.00151
F7 -0.00056 0.00467 0.00637
F8 0.00037 -0.00087 0.00105
F9 0.00047 -0.00552 -0.00232
F10 -0.00083 0.00017 0.00126
F11 -0.00357 -0.00354 0.00178
F12 0.00129 0.00032 0.00198
F13 0.00336 0.00039 -0.00216
F14 0.00340 -0.00133 0.00193
F15 -0.00341 -0.00793 0.00609
F16 -0.00031 -0.00019 -0.00724
F17 -0.00084 0.00074 0.00051
F18 -0.00129 0.00351 -0.00121
F19 0.00037 -0.00044 0.00021
F20 0.00209 0.00041 0.00201
F21 -0.00175 0.00004 0.00245
F22 -0.00017 -0.00177 0.00198
F23 -0.00571 -0.00077 -0.00101
F24 0.00341 0.00149 -0.00398
F25 0.00116 -0.00314 0.00135
F26 0.00021 0.00000 -0.00187
F27 0.00054 -0.00077 0.00079
F28 -0.00079 -0.00244 -0.00481
F29 -0.00655 0.00205 -0.00395
F30 -0.00231 -0.00635 0.00067
F31 0.00179 0.00535 0.00081
F32 0.00007 -0.00037 -0.00205

K6 moved by 0.01500 0.00002 0.00002
K1 -0.00007 0.00055 -0.00051
K2 -0.00037 -0.00014 -0.00147
K3 0.00050 -0.00044 0.00003
K4 0.00038 0.00096 -0.00069
K5 -0.00073 -0.00192 0.00122
K6 -0.04313 -0.00699 -0.00596
Rb1 0.00449 -0.00020 -0.00312
Rb2 0.00159 0.00002 0.00068
Rb3 0.00006 -0.00040 0.00040
Rb4 0.01264 -0.00005 -0.00261
Rb5 0.00369 -0.00224 -0.00185
Rb6 -0.00039 -0.00078 -0.00084
Tl1 -0.00140 -0.00314 -0.00397
Tl2 -0.00029 0.00287 -0.00156
Tl3 0.00217 0.01628 -0.01246
Tl4 -0.00043 0.00937 0.00531
Tl5 -0.00042 -0.00043 -0.00152
Tl6 -0.00509 0.01262 0.00620
Hg1 0.00087 0.00062 -0.00159
Hg2 0.00049 -0.00079 -0.00096
Hg3 0.00529 -0.00445 0.01143
Hg4 -0.00181 0.00090 0.00101
Hg5 0.00062 -0.00137 -0.00078
Hg6 0.00006 0.00064 -0.00007
Hg7 -0.00209 0.00195 0.00637
Au1 0.00059 -0.00063 -0.00358
Au2 -0.00001 0.00003 0.00089
Au3 -0.00098 -0.00058 -0.00279
Au4 0.00040 -0.00077 0.00015
Au5 0.00075 0.00028 -0.00039
Au6 0.00081 0.00169 0.00111
Au7 0.00006 0.00044 -0.00009
F1 0.00383 0.00174 -0.00411
F2 -0.00011 -0.00028 0.00102
F3 -0.00137 -0.00068 0.00328
F4 0.00451 -0.00393 0.00211
F5 0.00033 0.00018 0.00011
F6 0.00018 -0.00019 0.00067
F7 0.00035 0.00240 0.00511
F8 0.00044 -0.00050 0.00090
F9 0.00093 -0.00480 -0.00636
F10 -0.00034 -0.00052 0.00042
F11 -0.00350 -0.00344 0.00077
F12 0.00093 0.00006 0.00047
F13 0.00871 0.00099 -0.00413
F14 0.00250 -0.00347 -0.00028
F15 -0.00618 -0.00715 0.01148
F16 -0.00070 -0.00158 -0.00111
F17 -0.00078 0.00070 0.00023
F18 0.00445 0.00495 -0.00194
F19 0.00011 0.00042 0.00084
F20 0.00105 0.00001 0.00144
F21 0.00232 0.00007 0.00174
F22 0.00117 -0.00358 0.00270
F23 -0.00074 -0.00021 0.00206
F24 0.00187 0.00166 -0.00019
F25 0.00102 -0.00293 0.00106
F26 0.00040 0.00002 -0.00111
F27 0.00040 -0.00064 -0.00001
F28 0.00042 -0.00158 -0.00158
F29 -0.00379 0.00371 -0.00101
F30 -0.00318 -0.00901 -0.00169
F31 0.00385 0.00408 0.00253
F32 0.00261 -0.00044 -0.00339

K6 moved by -0.01500 -0.00002 -0.00002
K1 -0.00011 0.00040 -0.00013
K2 -0.00027 -0.00029 -0.00163
K3 0.00140 -0.00124 -0.00055
K4 0.00044 0.00100 -0.00078
K5 -0.00085 -0.00212 0.00128
K6 0.03117 -0.01452 0.00024
Rb1 0.00535 0.00015 -0.00257
Rb2 -0.00106 0.00254 -0.00188
Rb3 -0.00009 -0.00030 0.00020
Rb4 -0.00906 0.00326 -0.00140
Rb5 -0.00680 0.00128 -0.00036
Rb6 0.00088 -0.00016 0.00077
Tl1 -0.00194 -0.00304 -0.00399
Tl2 0.00660 -0.00796 0.00161
Tl3 -0.00056 0.01282 -0.01651
Tl4 -0.00048 0.00945 0.00546
Tl5 -0.00033 -0.00034 -0.00158
Tl6 -0.00020 0.00267 0.01214
Hg1 0.00094 0.00061 -0.00178
Hg2 0.00038 -0.00085 -0.00121
Hg3 0.00076 0.00146 0.00610
Hg4 -0.00218 0.00124 0.00077
Hg5 0.00070 -0.00132 -0.00067
Hg6 0.00017 0.00063 -0.00028
Hg7 0.00255 0.00001 -0.00077
Au1 0.00008 -0.00053 0.00242
Au2 -0.00002 0.00028 0.00064
Au3 -0.00125 -0.00029 -0.00225
Au4 0.00043 -0.00094 0.00040
Au5 0.00023 0.00048 -0.00044
Au6 0.00078 0.00144 0.00115
Au7 0.00025 0.00046 -0.00055
F1 -0.00247 0.00664 -0.00332
F2 -0.00009 -0.00033 0.00090
F3 0.00074 -0.00152 0.00329
F4 0.00311 -0.00297 0.00229
F5 0.00034 0.00016 0.00024
F6 0.00030 -0.00035 0.00081
F7 -0.00195 0.00565 0.00259
F8 0.00047 -0.00056 0.00106
F9 0.00086 -0.00528 -0.00665
F10 -0.00032 -0.00048 0.00048
F11 -0.00348 -0.00324 0.00129
F12 0.00155 0.00171 0.00133
F13 -0.00173 0.00038 -0.00300
F14 0.00398 -0.00361 -0.00061
F15 -0.00499 -0.00681 0.01098
F16 -0.00053 -0.00141 -0.00088
F17 -0.00084 0.00070 0.00031
F18 -0.00705 0.00248 -0.00296
F19 0.00010 0.00045 0.00092
F20 0.00097 0.00006 0.00141
F21 -0.00535 0.00274 0.00184
F22 -0.00211 0.00078 0.00127
F23 -0.00070 -0.00018 0.00205
F24 0.00312 0.00268 -0.00125
F25 0.00104 -0.00304 0.00111
F26 -0.00001 -0.00017 -0.00019
F27 0.00031 -0.00070 0.00004
F28 -0.00137 -0.00150 -0.00285
F29 -0.00414 0.00360 -0.00081
F30 -0.00358 -0.00820 -0.00166
F31 -0.00107 0.00501 -0.00106
F32 -0.00308 0.00097 -0.00279

K6 moved by 0.00121 0.01495 0.00001
K1 0.00005 0.00087 -0.00141
K2 -0.00034 0.00000 -0.00153
K3 0.00096 0.00178 0.00208
K4 0.00039 0.00093 -0.00081
K5 -0.00087 -0.00111 0.00072
K6 -0.00531 -0.05087 0.00366
Rb1 0.00444 0.00345 -0.00191
Rb2 -0.00070 0.00071 -0.00288
Rb3 0.00001 -0.00056 0.00001
Rb4 0.00216 -0.00063 -0.00094
Rb5 -0.00304 -0.00047 0.00122
Rb6 0.00005 -0.00209 -0.00021
Tl1 -0.00155 0.00035 -0.00284
Tl2 0.00861 0.00859 -0.00783
Tl3 0.00199 0.01439 -0.01195
Tl4 -0.00086 0.01022 0.00675
Tl5 -0.00032 -0.00007 -0.00255
Tl6 0.00185 0.01875 -0.00055
Hg1 0.00085 0.00060 -0.00117
Hg2 0.00044 -0.00084 -0.00116
Hg3 0.00033 -0.00212 0.00488
Hg4 -0.00170 0.00074 0.00106
Hg5 0.00064 -0.00116 -0.00125
Hg6 0.00024 0.00099 -0.00028
Hg7 0.00198 -0.00201 0.00654
Au1 0.00007 -0.00159 -0.00125
Au2 -0.00023 0.00023 0.00088
Au3 -0.00142 -0.00055 -0.00259
Au4 0.00046 -0.00104 0.00028
Au5 0.00076 0.00063 -0.00109
Au6 0.00059 0.00164 0.00118
Au7 0.00027 0.00055 -0.00046
F1 -0.00237 0.01165 -0.00156
F2 -0.00006 -0.00033 0.00165
F3 -0.00079 0.00011 0.00319
F4 0.00363 -0.00389 0.00132
F5 0.00030 0.00022 0.00021
F6 0.00015 -0.00065 0.00189
F7 -0.00192 0.00175 0.00674
F8 0.00047 -0.00085 0.00109
F9 0.00124 -0.00634 -0.00808
F10 -0.00039 -0.00048 0.00079
F11 -0.00360 -0.00299 -0.00019
F12 -0.00023 -0.00145 0.00015
F13 0.00536 0.00317 -0.00330
F14 0.00332 -0.00552 -0.00063
F15 -0.00556 -0.00756 0.01065
F16 -0.00070 -0.00178 -0.00113
F17 -0.00094 0.00063 0.00039
F18 -0.00097 0.00783 -0.00278
F19 0.00007 0.00057 0.00093
F20 0.00126 -0.00008 0.00197
F21 -0.00438 0.00721 0.00219
F22 -0.00097 0.00085 0.00286
F23 -0.00086 -0.00049 0.00248
F24 0.00168 0.00082 0.00023
F25 0.00112 -0.00299 0.00106
F26 0.00030 0.00020 -0.00088
F27 0.00058 -0.00105 -0.00066
F28 -0.00046 -0.00138 0.00071
F29 -0.00321 0.00102 -0.00006
F30 -0.00370 -0.01115 -0.00193
F31 0.00207 0.00758 0.00170
F32 -0.00134 0.00502 -0.00556

K6 moved by -0.00121 -0.01495 -0.00001
K1 -0.00023 0.00008 0.00077
K2 -0.00030 -0.00043 -0.00156
K3 0.00093 -0.00349 -0.00263
K4 0.00043 0.00102 -0.00066
K5 -0.00071 -0.00293 0.00179
K6 -0.00695 0.02974 -0.00970
Rb1 0.00539 -0.00347 -0.00376
Rb2 0.00125 0.00188 0.00167
Rb3 -0.00003 -0.00013 0.00058
Rb4 0.00151 0.00367 -0.00314
Rb5 -0.00006 -0.00039 -0.00340
Rb6 0.00042 0.00116 0.00013
Tl1 -0.00177 -0.00655 -0.00512
Tl2 -0.00247 -0.01376 0.00801
Tl3 -0.00035 0.01469 -0.01703
Tl4 -0.00005 0.00860 0.00402
Tl5 -0.00043 -0.00070 -0.00055
Tl6 -0.00701 -0.00332 0.01871
Hg1 0.00096 0.00064 -0.00220
Hg2 0.00043 -0.00081 -0.00102
Hg3 0.00570 -0.00095 0.01266
Hg4 -0.00229 0.00141 0.00072
Hg5 0.00068 -0.00154 -0.00020
Hg6 -0.00002 0.00028 -0.00007
Hg7 -0.00156 0.00400 -0.00089
Au1 0.00060 0.00043 0.00014
Au2 0.00020 0.00008 0.00066
Au3 -0.00081 -0.00032 -0.00246
Au4 0.00037 -0.00067 0.00027
Au5 0.00023 0.00013 0.00026
Au6 0.00099 0.00148 0.00108
Au7 0.00003 0.00035 -0.00017
F1 0.00342 -0.00270 -0.00601
F2 -0.00015 -0.00028 0.00026
F3 0.00016 -0.00231 0.00339
F4 0.00398 -0.00302 0.00307
F5 0.00037 0.00012 0.00014
F6 0.00032 0.00011 -0.00041
F7 0.00035 0.00650 0.00102
F8 0.00044 -0.00021 0.00087
F9 0.00053 -0.00375 -0.00492
F10 -0.00026 -0.00051 0.00011
F11 -0.00338 -0.00369 0.00225
F12 0.00273 0.00321 0.00165
F13 0.00125 -0.00195 -0.00355
F14 0.00316 -0.00154 -0.00026
F15 -0.00561 -0.00638 0.01182
F16 -0.00054 -0.00121 -0.00086
F17 -0.00069 0.00078 0.00015
F18 -0.00116 -0.00038 -0.00176
F19 0.00014 0.00031 0.00083
F20 0.00075 0.00015 0.00088
F21 0.00164 -0.00524 0.00153
F22 0.00022 -0.00364 0.00107
F23 -0.00058 0.00010 0.00163
F24 0.00332 0.00351 -0.00167
F25 0.00094 -0.00298 0.00111
F26 0.00009 -0.00035 -0.00042
F27 0.00013 -0.00029 0.00071
F28 -0.00048 -0.00170 -0.00516
F29 -0.00473 0.00631 -0.00178
F30 -0.00306 -0.00604 -0.00141
F31 0.00067 0.00146 -0.00038
F32 0.00091 -0.00461 -0.00075

K6 moved by 0.00263 0.00471 0.01400
K1 -0.00019 0.00016 0.00062
K2 -0.00049 0.00039 -0.00023
K3 0.00117 0.00158 -0.00035
K4 0.00032 0.00094 0.00041
K5 -0.00073 -0.00164 0.00181
K6 -0.01441 -0.01621 -0.03668
Rb1 0.00457 0.00191 -0.00382
Rb2 0.00184 -0.00157 0.00057
Rb3 0.00012 -0.00084 0.00184
Rb4 0.00328 0.00224 -0.00569
Rb5 -0.00249 0.00107 -0.00260
Rb6 -0.00114 -0.00073 0.00381
Tl1 -0.00159 -0.00264 -0.00547
Tl2 0.00272 -0.00561 -0.00447
Tl3 0.00420 0.02043 -0.00767
Tl4 -0.00044 0.00960 0.00556
Tl5 -0.00027 -0.00056 0.00048
Tl6 -0.00330 0.00616 0.00231
Hg1 0.00082 0.00074 -0.00077
Hg2 0.00033 -0.00021 0.00114
Hg3 0.00384 -0.00549 0.00819
Hg4 -0.00194 0.00142 0.00161
Hg5 0.00053 -0.00206 0.00053
Hg6 0.00009 0.00044 0.00039
Hg7 0.00287 0.00005 0.01306
Au1 -0.00061 -0.00133 0.00125
Au2 0.00002 0.00000 0.00103
Au3 -0.00124 -0.00046 -0.00295
Au4 0.00059 -0.00119 0.00036
Au5 0.00062 0.00041 -0.00049
Au6 0.00088 0.00160 0.00137
Au7 0.00002 0.00054 0.00006
F1 0.00152 0.00440 0.00003
F2 -0.00029 0.00080 -0.00094
F3 -0.00127 -0.00058 0.00180
F4 0.00432 -0.00549 0.00091
F5 0.00047 -0.00022 -0.00086
F6 0.00037 0.00058 -0.00107
F7 -0.00087 0.00158 0.00999
F8 0.00028 -0.00056 0.00027
F9 0.00103 -0.00587 -0.00570
F10 -0.00023 -0.00008 -0.00019
F11 -0.00384 -0.00386 -0.00018
F12 0.00139 0.00046 0.00277
F13 0.00130 0.00171 -0.00009
F14 0.00297 -0.00333 0.00129
F15 -0.00622 -0.00855 0.01137
F16 -0.00134 -0.00249 -0.00311
F17 -0.00069 0.00095 -0.00039
F18 0.00316 0.00650 0.00043
F19 0.00077 -0.00056 -0.00069
F20 0.00045 -0.00026 0.00038
F21 -0.00167 0.00299 0.00511
F22 -0.00031 0.00080 0.00514
F23 -0.00029 -0.00050 0.00095
F24 0.00246 0.00259 -0.00061
F25 0.00098 -0.00298 0.00072
F26 0.00027 -0.00005 -0.00317
F27 0.00041 -0.00074 -0.00034
F28 0.00027 0.00066 -0.00245
F29 -0.00418 0.00356 -0.00039
F30 -0.00329 -0.00867 -0.00024
F31 0.00331 0.00418 0.00686
F32 -0.00125 0.00389 -0.00281

K6 moved by -0.00263 -0.00471 -0.01400
K1 0.00000 0.00078 -0.00126
K2 -0.00015 -0.00081 -0.00285
K3 0.00073 -0.00329 -0.00017
K4 0.00050 0.00102 -0.00187
K5 -0.00085 -0.00239 0.00069
K6 0.00198 -0.00498 0.03050
Rb1 0.00526 -0.00195 -0.00188
Rb2 -0.00127 0.00412 -0.00178
Rb3 -0.00015 0.00014 -0.00123
Rb4 0.00042 0.00082 0.00157
Rb5 -0.00062 -0.00195 0.00046
Rb6 0.00158 -0.00021 -0.00383
Tl1 -0.00174 -0.00354 -0.00249
Tl2 0.00354 0.00059 0.00446
Tl3 -0.00250 0.00874 -0.02125
Tl4 -0.00047 0.00922 0.00523
Tl5 -0.00048 -0.00021 -0.00358
Tl6 -0.00198 0.00906 0.01605
Hg1 0.00100 0.00049 -0.00260
Hg2 0.00054 -0.00143 -0.00330
Hg3 0.00222 0.00247 0.00939
Hg4 -0.00205 0.00073 0.00017
Hg5 0.00079 -0.00064 -0.00198
Hg6 0.00014 0.00082 -0.00075
Hg7 -0.00250 0.00192 -0.00763
Au1 0.00130 0.00019 -0.00238
Au2 -0.00006 0.00032 0.00050
Au3 -0.00098 -0.00041 -0.00209
Au4 0.00024 -0.00051 0.00019
Au5 0.00037 0.00035 -0.00034
Au6 0.00071 0.00153 0.00089
Au7 0.00028 0.00037 -0.00069
F1 -0.00013 0.00385 -0.00742
F2 0.00009 -0.00140 0.00285
F3 0.00063 -0.00161 0.00478
F4 0.00330 -0.00144 0.00347
F5 0.00020 0.00055 0.00120
F6 0.00010 -0.00112 0.00255
F7 -0.00075 0.00650 -0.00224
F8 0.00063 -0.00050 0.00169
F9 0.00075 -0.00422 -0.00732
F10 -0.00043 -0.00091 0.00109
F11 -0.00314 -0.00282 0.00225
F12 0.00109 0.00129 -0.00098
F13 0.00531 -0.00048 -0.00674
F14 0.00351 -0.00374 -0.00219
F15 -0.00496 -0.00542 0.01111
F16 0.00009 -0.00051 0.00112
F17 -0.00094 0.00046 0.00092
F18 -0.00575 0.00094 -0.00530
F19 -0.00056 0.00143 0.00244
F20 0.00156 0.00033 0.00246
F21 -0.00134 -0.00011 -0.00154
F22 -0.00035 -0.00350 -0.00126
F23 -0.00115 0.00010 0.00316
F24 0.00253 0.00174 -0.00081
F25 0.00109 -0.00299 0.00145
F26 0.00012 -0.00010 0.00185
F27 0.00030 -0.00060 0.00037
F28 -0.00120 -0.00371 -0.00196
F29 -0.00375 0.00375 -0.00143
F30 -0.00346 -0.00853 -0.00311
F31 -0.00015 0.00506 -0.00469
F32 0.00091 -0.00371 -0.00385

Rb1 moved by 0.01500 0.00002 0.00002
K1 -0.00057 0.00050 -0.00035
K2 -0.00061 -0.00021 -0.00118
K3 0.00088 -0.00050 -0.00043
K4 0.00038 0.00097 -0.00076
K5 0.00212 -0.00277 0.00025
K6 -0.00653 -0.01105 -0.00324
Rb1 -0.02646 0.00187 -0.00378
Rb2 0.00069 0.00122 -0.00062
Rb3 0.00002 -0.00033 0.00018
Rb4 0.00415 0.00398 -0.00116
Rb5 -0.00144 -0.00052 -0.00093
Rb6 -0.00023 -0.00040 -0.00015
Tl1 0.00977 -0.00446 -0.00256
Tl2 -0.00160 0.00035 -0.00047
Tl3 0.00712 0.01388 -0.01362
Tl4 -0.00041 0.00946 0.00564
Tl5 -0.00024 -0.00043 -0.00185
Tl6 -0.00075 0.00490 0.00107
Hg1 0.00093 0.00064 -0.00173
Hg2 0.00046 -0.00081 -0.00146
Hg3 0.00307 -0.00078 0.01038
Hg4 -0.00198 0.00104 0.00086
Hg5 0.00065 -0.00136 -0.00082
Hg6 0.00012 0.00064 -0.00018
Hg7 0.00012 0.00102 0.00298
Au1 0.00037 -0.00063 -0.00056
Au2 -0.00005 0.00014 0.00079
Au3 -0.00127 -0.00045 -0.00268
Au4 0.00036 -0.00082 0.00032
Au5 0.00065 0.00046 -0.00063
Au6 0.00076 0.00158 0.00116
Au7 0.00022 0.00047 -0.00033
F1 0.00248 0.00421 -0.00431
F2 -0.00007 -0.00033 0.00103
F3 -0.00039 -0.00182 0.00364
F4 0.00658 -0.00657 0.00824
F5 0.00033 0.00018 0.00014
F6 0.00017 -0.00024 0.00102
F7 0.00462 0.00028 0.00500
F8 0.00046 -0.00058 0.00102
F9 0.00089 -0.00500 -0.00711
F10 -0.00036 -0.00049 0.00052
F11 -0.00345 -0.00330 0.00102
F12 0.00246 0.00168 0.00081
F13 0.00287 0.00095 -0.00332
F14 0.00041 -0.00431 -0.00251
F15 -0.01010 -0.00882 0.01287
F16 -0.00111 -0.00129 -0.00038
F17 -0.00082 0.00069 0.00029
F18 -0.00098 0.00361 -0.00255
F19 0.00015 0.00045 0.00111
F20 0.00090 0.00001 0.00143
F21 -0.00208 0.00132 0.00221
F22 -0.00011 -0.00132 0.00192
F23 -0.00077 -0.00014 0.00261
F24 0.00450 0.00426 -0.00074
F25 0.00104 -0.00298 0.00109
F26 0.00012 0.00011 -0.00094
F27 0.00032 -0.00069 0.00005
F28 -0.00028 -0.00201 -0.00252
F29 0.00210 0.00643 0.00260
F30 -0.00111 -0.00715 -0.00556
F31 0.00071 0.00496 0.00027
F32 -0.00025 0.00026 -0.00309

Rb1 moved by -0.01500 -0.00002 -0.00002
K1 0.00038 0.00044 -0.00030
K2 -0.00004 -0.00022 -0.00193
K3 0.00101 -0.00119 -0.00010
K4 0.00044 0.00098 -0.00071
K5 -0.00370 -0.00125 0.00229
K6 -0.00567 -0.01018 -0.00297
Rb1 0.03588 -0.00196 -0.00176
Rb2 -0.00014 0.00136 -0.00059
Rb3 -0.00005 -0.00037 0.00042
Rb4 -0.00049 -0.00093 -0.00294
Rb5 -0.00166 -0.00037 -0.00125
Rb6 0.00070 -0.00054 0.00009
Tl1 -0.01323 -0.00158 -0.00553
Tl2 0.00780 -0.00551 0.00053
Tl3 -0.00555 0.01519 -0.01529
Tl4 -0.00050 0.00936 0.00513
Tl5 -0.00052 -0.00034 -0.00124
Tl6 -0.00455 0.01038 0.01720
Hg1 0.00089 0.00059 -0.00164
Hg2 0.00041 -0.00083 -0.00071
Hg3 0.00301 -0.00226 0.00718
Hg4 -0.00201 0.00111 0.00092
Hg5 0.00067 -0.00134 -0.00063
Hg6 0.00010 0.00063 -0.00017
Hg7 0.00031 0.00096 0.00261
Au1 0.00030 -0.00053 -0.00058
Au2 0.00001 0.00018 0.00074
Au3 -0.00095 -0.00042 -0.00237
Au4 0.00047 -0.00089 0.00024
Au5 0.00034 0.00030 -0.00020
Au6 0.00083 0.00155 0.00110
Au7 0.00008 0.00043 -0.00030
F1 -0.00109 0.00409 -0.00307
F2 -0.00013 -0.00028 0.00089
F3 -0.00025 -0.00036 0.00294
F4 0.00106 -0.00045 -0.00369
F5 0.00034 0.00015 0.00020
F6 0.00030 -0.00029 0.00046
F7 -0.00589 0.00735 0.00253
F8 0.00045 -0.00048 0.00094
F9 0.00089 -0.00509 -0.00588
F10 -0.00029 -0.00050 0.00038
F11 -0.00353 -0.00338 0.00104
F12 0.00001 0.00009 0.00099
F13 0.00368 0.00024 -0.00345
F14 0.00607 -0.00274 0.00165
F15 -0.00120 -0.00514 0.00962
F16 -0.00012 -0.00170 -0.00162
F17 -0.00081 0.00071 0.00025
F18 -0.00118 0.00382 -0.00198
F19 0.00006 0.00042 0.00065
F20 0.00112 0.00005 0.00142
F21 -0.00091 0.00154 0.00135
F22 -0.00054 -0.00135 0.00194
F23 -0.00068 -0.00025 0.00150
F24 0.00047 0.00010 -0.00068
F25 0.00102 -0.00299 0.00108
F26 0.00028 -0.00027 -0.00036
F27 0.00039 -0.00065 -0.00002
F28 -0.00066 -0.00105 -0.00191
F29 -0.00977 0.00123 -0.00427
F30 -0.00549 -0.00997 0.00195
F31 0.00202 0.00407 0.00101
F32 -0.00020 0.00026 -0.00306

Rb1 moved by 0.00121 0.01495 0.00001
K1 -0.00005 0.00108 0.00196
K2 -0.00025 -0.00123 -0.00203
K3 0.00161 0.00000 -0.00238
K4 0.00047 0.00111 -0.00101
K5 -0.00107 -0.00396 0.00321
K6 -0.00631 -0.00719 -0.00220
Rb1 0.00405 -0.03783 -0.00410
Rb2 0.00008 0.00357 -0.00008
Rb3 -0.00008 0.00016 0.00015
Rb4 0.00409 0.00487 -0.00085
Rb5 -0.00191 0.00114 -0.00189
Rb6 0.00033 0.00187 -0.00085
Tl1 -0.00263 -0.00523 -0.00770
Tl2 0.00621 0.01573 0.00095
Tl3 -0.00212 0.01642 -0.01862
Tl4 -0.00018 0.00900 0.00382
Tl5 -0.00034 -0.00053 -0.00029
Tl6 -0.00527 0.00232 0.01536
Hg1 0.00088 0.00073 -0.00205
Hg2 0.00030 -0.00136 -0.00159
Hg3 0.00474 -0.00121 0.01187
Hg4 -0.00204 0.00118 0.00070
Hg5 0.00064 -0.00132 -0.00039
Hg6 0.00001 0.00049 -0.00025
Hg7 -0.00003 0.00166 0.00275
Au1 0.00038 -0.00035 -0.00032
Au2 0.00015 0.00001 0.00073
Au3 -0.00100 -0.00035 -0.00260
Au4 0.00040 -0.00080 0.00035
Au5 0.00039 0.00024 -0.00002
Au6 0.00090 0.00157 0.00119
Au7 0.00008 0.00034 -0.00023
F1 0.00096 0.00998 -0.00292
F2 -0.00014 -0.00078 0.00055
F3 -0.00023 -0.00245 0.00377
F4 0.00188 0.00199 -0.00427
F5 0.00036 0.00020 0.00037
F6 0.00051 -0.00033 -0.00058
F7 -0.00361 0.00906 0.00141
F8 0.00049 -0.00039 0.00108
F9 0.00063 -0.00507 -0.00415
F10 -0.00033 -0.00063 0.00024
F11 -0.00352 -0.00370 0.00155
F12 0.00171 -0.00195 0.00231
F13 0.00333 -0.00004 -0.00449
F14 0.00248 -0.00070 -0.00075
F15 -0.00647 -0.00488 0.01186
F16 -0.00010 -0.00016 0.00031
F17 -0.00072 0.00068 0.00035
F18 -0.00119 0.00256 -0.00280
F19 -0.00012 0.00061 0.00149
F20 0.00059 0.00021 0.00052
F21 -0.00308 -0.00067 0.00276
F22 0.00059 -0.00525 0.00231
F23 -0.00050 0.00051 0.00121
F24 0.00355 0.00048 -0.00193
F25 0.00098 -0.00302 0.00120
F26 0.00015 -0.00065 0.00040
F27 0.00029 -0.00054 0.00064
F28 -0.00115 -0.00398 -0.00408
F29 0.00009 0.00832 0.00167
F30 -0.00189 -0.00304 -0.00195
F31 0.00204 0.00211 0.00097
F32 -0.00004 -0.00066 -0.00260

Rb1 moved by -0.00121 -0.01495 -0.00001
K1 -0.00013 -0.00013 -0.00259
K2 -0.00039 0.00080 -0.00107
K3 0.00029 -0.00169 0.00183
K4 0.00036 0.00084 -0.00045
K5 -0.00051 -0.00011 -0.00071
K6 -0.00588 -0.01406 -0.00403
Rb1 0.00513 0.03751 -0.00158
Rb2 0.00047 -0.00099 -0.00112
Rb3 0.00006 -0.00086 0.00045
Rb4 -0.00049 -0.00178 -0.00324
Rb5 -0.00119 -0.00204 -0.00030
Rb6 0.00014 -0.00281 0.00081
Tl1 -0.00070 -0.00102 -0.00027
Tl2 0.00009 -0.02054 -0.00086
Tl3 0.00377 0.01278 -0.01034
Tl4 -0.00073 0.00982 0.00696
Tl5 -0.00041 -0.00024 -0.00280
Tl6 0.00002 0.01302 0.00298
Hg1 0.00093 0.00050 -0.00132
Hg2 0.00057 -0.00028 -0.00058
Hg3 0.00131 -0.00181 0.00568
Hg4 -0.00195 0.00097 0.00108
Hg5 0.00068 -0.00138 -0.00105
Hg6 0.00022 0.00077 -0.00010
Hg7 0.00046 0.00032 0.00283
Au1 0.00030 -0.00081 -0.00082
Au2 -0.00018 0.00030 0.00081
Au3 -0.00122 -0.00052 -0.00244
Au4 0.00043 -0.00090 0.00020
Au5 0.00060 0.00052 -0.00080
Au6 0.00069 0.00155 0.00107
Au7 0.00022 0.00057 -0.00040
F1 0.00040 -0.00200 -0.00482
F2 -0.00007 0.00017 0.00135
F3 -0.00040 0.00025 0.00280
F4 0.00588 -0.00898 0.00893
F5 0.00031 0.00014 -0.00002
F6 -0.00004 -0.00021 0.00205
F7 0.00216 -0.00122 0.00618
F8 0.00042 -0.00067 0.00088
F9 0.00115 -0.00501 -0.00887
F10 -0.00032 -0.00037 0.00066
F11 -0.00346 -0.00298 0.00052
F12 0.00079 0.00380 -0.00054
F13 0.00321 0.00123 -0.00228
F14 0.00398 -0.00637 -0.00016
F15 -0.00477 -0.00912 0.01064
F16 -0.00113 -0.00282 -0.00228
F17 -0.00091 0.00072 0.00019
F18 -0.00097 0.00486 -0.00172
F19 0.00033 0.00025 0.00027
F20 0.00143 -0.00013 0.00233
F21 0.00006 0.00354 0.00081
F22 -0.00123 0.00256 0.00155
F23 -0.00094 -0.00089 0.00290
F24 0.00143 0.00398 0.00054
F25 0.00109 -0.00295 0.00097
F26 0.00024 0.00048 -0.00170
F27 0.00043 -0.00080 -0.00060
F28 0.00020 0.00091 -0.00037
F29 -0.00767 -0.00063 -0.00330
F30 -0.00483 -0.01417 -0.00146
F31 0.00065 0.00690 0.00029
F32 -0.00041 0.00118 -0.00354

Rb1 moved by 0.00263 0.00471 0.01400
K1 -0.00007 0.00209 0.00204
K2 -0.00006 -0.00044 0.00211
K3 0.00076 -0.00189 -0.00019
K4 0.00034 0.00072 0.00021
K5 -0.00135 -0.00097 0.00298
K6 -0.00649 -0.00872 -0.00405
Rb1 -0.00123 -0.01234 -0.04197
Rb2 0.00030 0.00190 -0.00092
Rb3 0.00010 -0.00068 0.00130
Rb4 0.00343 0.00369 -0.00411
Rb5 -0.00158 -0.00021 -0.00169
Rb6 -0.00012 -0.00139 0.00024
Tl1 0.00048 -0.00693 -0.00798
Tl2 0.00289 0.00586 -0.00723
Tl3 0.00595 0.00933 -0.01349
Tl4 -0.00029 0.00892 0.00578
Tl5 -0.00027 0.00014 0.00141
Tl6 -0.00927 0.01187 0.01776
Hg1 0.00087 0.00033 -0.00101
Hg2 0.00040 -0.00069 0.00183
Hg3 0.00502 0.00038 0.01329
Hg4 -0.00230 0.00150 0.00167
Hg5 0.00050 -0.00199 0.00061
Hg6 0.00006 0.00021 0.00056
Hg7 0.00003 0.00139 0.00295
Au1 0.00017 -0.00019 -0.00060
Au2 0.00008 0.00019 0.00073
Au3 -0.00076 -0.00036 -0.00236
Au4 0.00046 -0.00092 0.00033
Au5 0.00036 0.00015 -0.00001
Au6 0.00123 0.00153 0.00118
Au7 -0.00015 0.00039 -0.00018
F1 0.00165 0.00957 -0.00058
F2 -0.00031 0.00021 -0.00069
F3 -0.00044 -0.00076 0.00337
F4 0.00594 -0.00741 0.01356
F5 0.00046 -0.00009 -0.00126
F6 0.00056 -0.00015 -0.00111
F7 -0.00189 0.00548 0.00632
F8 0.00030 -0.00011 0.00031
F9 0.00097 -0.00491 -0.00586
F10 -0.00014 -0.00036 -0.00033
F11 -0.00347 -0.00348 0.00075
F12 0.00230 0.00270 0.00432
F13 0.00330 0.00014 -0.00354
F14 0.00064 -0.00330 -0.00191
F15 -0.00576 -0.00571 0.01356
F16 -0.00183 -0.00168 -0.00381
F17 -0.00061 0.00095 -0.00041
F18 -0.00112 0.00260 -0.00253
F19 0.00078 0.00025 -0.00062
F20 -0.00013 -0.00072 -0.00062
F21 -0.00244 0.00091 0.00342
F22 -0.00005 -0.00248 0.00307
F23 0.00057 -0.00058 -0.00082
F24 0.00304 -0.00049 0.00129
F25 0.00091 -0.00286 0.00067
F26 0.00019 0.00098 -0.00231
F27 0.00024 -0.00034 -0.00029
F28 -0.00078 -0.00269 -0.00273
F29 -0.00031 0.00565 0.00518
F30 -0.00352 -0.01012 0.00244
F31 0.00152 0.00579 0.00290
F32 -0.00010 0.00012 -0.00286

Rb1 moved by -0.00263 -0.00471 -0.01400
K1 -0.00012 -0.00111 -0.00268
K2 -0.00058 0.00000 -0.00517
K3 0.00114 0.00021 -0.00032
K4 0.00048 0.00123 -0.00168
K5 -0.00023 -0.00307 -0.00050
K6 -0.00570 -0.01253 -0.00214
Rb1 0.01028 0.01295 0.03645
Rb2 0.00024 0.00067 -0.00029
Rb3 -0.00013 -0.00002 -0.00071
Rb4 0.00021 -0.00060 0.00006
Rb5 -0.00152 -0.00069 -0.00048
Rb6 0.00059 0.00046 -0.00031
Tl1 -0.00381 0.00076 0.00008
Tl2 0.00333 -0.01098 0.00722
Tl3 -0.00427 0.01979 -0.01552
Tl4 -0.00062 0.00991 0.00502
Tl5 -0.00048 -0.00091 -0.00451
Tl6 0.00416 0.00340 0.00051
Hg1 0.00094 0.00090 -0.00235
Hg2 0.00046 -0.00096 -0.00400
Hg3 0.00101 -0.00344 0.00422
Hg4 -0.00168 0.00064 0.00011
Hg5 0.00083 -0.00070 -0.00206
Hg6 0.00017 0.00106 -0.00092
Hg7 0.00039 0.00058 0.00265
Au1 0.00051 -0.00097 -0.00053
Au2 -0.00011 0.00013 0.00081
Au3 -0.00147 -0.00051 -0.00268
Au4 0.00037 -0.00078 0.00022
Au5 0.00063 0.00062 -0.00082
Au6 0.00035 0.00160 0.00108
Au7 0.00045 0.00051 -0.00045
F1 -0.00032 -0.00187 -0.00733
F2 0.00010 -0.00083 0.00261
F3 -0.00020 -0.00144 0.00322
F4 0.00194 0.00007 -0.00865
F5 0.00020 0.00043 0.00160
F6 -0.00009 -0.00039 0.00260
F7 0.00029 0.00246 0.00134
F8 0.00061 -0.00095 0.00165
F9 0.00082 -0.00518 -0.00718
F10 -0.00051 -0.00063 0.00123
F11 -0.00351 -0.00320 0.00131
F12 0.00019 -0.00090 -0.00253
F13 0.00325 0.00106 -0.00325
F14 0.00586 -0.00378 0.00100
F15 -0.00547 -0.00827 0.00895
F16 0.00059 -0.00129 0.00184
F17 -0.00102 0.00046 0.00095
F18 -0.00104 0.00484 -0.00200
F19 -0.00057 0.00063 0.00238
F20 0.00214 0.00079 0.00346
F21 -0.00056 0.00197 0.00014
F22 -0.00060 -0.00019 0.00078
F23 -0.00200 0.00019 0.00491
F24 0.00194 0.00491 -0.00265
F25 0.00115 -0.00311 0.00150
F26 0.00020 -0.00114 0.00101
F27 0.00047 -0.00100 0.00032
F28 -0.00016 -0.00038 -0.00170
F29 -0.00735 0.00196 -0.00689
F30 -0.00309 -0.00701 -0.00599
F31 0.00119 0.00323 -0.00161
F32 -0.00036 0.00041 -0.00330

Rb2 moved by 0.01500 0.00002 0.00002
K1 0.00338 -0.00001 0.00049
K2 -0.00022 -0.00031 -0.00167
K3 0.00119 -0.00073 -0.00006
K4 0.00050 0.00094 -0.00089
K5 -0.00263 -0.00186 0.00114
K6 -0.00477 -0.01170 -0.00133
Rb1 0.00533 -0.00025 -0.00282
Rb2 -0.04011 0.00536 -0.00312
Rb3 -0.00076 0.00016 0.00143
Rb4 0.00118 0.00309 -0.00288
Rb5 -0.00257 -0.00052 -0.00185
Rb6 0.00535 -0.00165 -0.00063
Tl1 -0.00263 -0.00254 -0.00354
Tl2 0.02485 -0.00180 0.00221
Tl3 -0.00300 0.01395 -0.01608
Tl4 -0.00046 0.00941 0.00546
Tl5 -0.00122 -0.00092 -0.00074
Tl6 -0.00264 0.00759 0.00947
Hg1 0.00090 0.00061 -0.00167
Hg2 0.00038 -0.00087 -0.00107
Hg3 0.00306 -0.00143 0.00879
Hg4 -0.00199 0.00107 0.00086
Hg5 0.00075 -0.00132 -0.00086
Hg6 0.00010 0.00060 -0.00012
Hg7 0.00036 0.00094 0.00289
Au1 0.00031 -0.00055 -0.00055
Au2 -0.00003 0.00016 0.00076
Au3 -0.00111 -0.00043 -0.00251
Au4 0.00043 -0.00086 0.00028
Au5 0.00048 0.00038 -0.00041
Au6 0.00082 0.00159 0.00110
Au7 0.00013 0.00036 -0.00024
F1 0.00053 0.00422 -0.00376
F2 -0.00093 -0.00040 0.00108
F3 0.00394 0.00046 0.00463
F4 0.00326 -0.00291 0.00233
F5 0.00034 0.00018 0.00023
F6 0.00238 -0.00003 0.00044
F7 -0.00068 0.00423 0.00342
F8 0.00053 -0.00055 0.00090
F9 0.00101 -0.00500 -0.00666
F10 -0.00011 -0.00056 0.00052
F11 -0.00351 -0.00334 0.00102
F12 0.00062 0.00158 0.00197
F13 0.00348 0.00062 -0.00347
F14 0.00327 -0.00381 -0.00053
F15 -0.00532 -0.00723 0.01130
F16 -0.00046 -0.00165 -0.00109
F17 -0.00087 0.00073 0.00019
F18 -0.00130 0.00360 -0.00207
F19 -0.00010 0.00041 0.00091
F20 0.00124 -0.00010 0.00191
F21 -0.00094 0.00058 0.00240
F22 -0.00172 0.00123 0.00126
F23 -0.00071 0.00003 0.00188
F24 0.00402 -0.00207 0.00042
F25 0.00102 -0.00298 0.00109
F26 0.00069 0.00054 -0.00037
F27 0.00035 -0.00066 -0.00003
F28 0.00791 -0.00211 -0.00740
F29 -0.00536 0.00145 -0.00179
F30 -0.00331 -0.00862 -0.00172
F31 0.00563 0.00330 0.00266
F32 -0.00026 0.00037 -0.00348

Rb2 moved by -0.01500 -0.00002 -0.00002
K1 -0.00358 0.00092 -0.00109
K2 -0.00042 -0.00012 -0.00142
K3 0.00071 -0.00096 -0.00048
K4 0.00033 0.00101 -0.00057
K5 0.00106 -0.00215 0.00136
K6 -0.00741 -0.00951 -0.00490
Rb1 0.00450 0.00019 -0.00287
Rb2 0.04160 -0.00260 0.00209
Rb3 0.00071 -0.00087 -0.00086
Rb4 0.00244 0.00000 -0.00119
Rb5 -0.00054 -0.00037 -0.00032
Rb6 -0.00489 0.00079 0.00061
Tl1 -0.00069 -0.00365 -0.00443
Tl2 -0.01866 -0.00348 -0.00235
Tl3 0.00468 0.01511 -0.01289
Tl4 -0.00044 0.00941 0.00532
Tl5 0.00048 0.00017 -0.00239
Tl6 -0.00260 0.00770 0.00885
Hg1 0.00091 0.00062 -0.00171
Hg2 0.00048 -0.00078 -0.00110
Hg3 0.00300 -0.00159 0.00876
Hg4 -0.00200 0.00108 0.00092
Hg5 0.00058 -0.00138 -0.00058
Hg6 0.00013 0.00067 -0.00024
Hg7 0.00006 0.00104 0.00270
Au1 0.00036 -0.00060 -0.00059
Au2 -0.00001 0.00015 0.00078
Au3 -0.00112 -0.00044 -0.00254
Au4 0.00040 -0.00085 0.00027
Au5 0.00051 0.00039 -0.00042
Au6 0.00076 0.00153 0.00116
Au7 0.00018 0.00054 -0.00039
F1 0.00085 0.00405 -0.00362
F2 0.00073 -0.00020 0.00081
F3 -0.00455 -0.00248 0.00200
F4 0.00435 -0.00400 0.00207
F5 0.00032 0.00016 0.00011
F6 -0.00191 -0.00054 0.00109
F7 -0.00098 0.00376 0.00427
F8 0.00038 -0.00051 0.00106
F9 0.00078 -0.00509 -0.00635
F10 -0.00055 -0.00043 0.00039
F11 -0.00347 -0.00334 0.00104
F12 0.00188 0.00019 -0.00015
F13 0.00306 0.00057 -0.00330
F14 0.00321 -0.00326 -0.00037
F15 -0.00585 -0.00672 0.01116
F16 -0.00078 -0.00134 -0.00089
F17 -0.00075 0.00067 0.00035
F18 -0.00086 0.00383 -0.00245
F19 0.00031 0.00046 0.00085
F20 0.00076 0.00017 0.00093
F21 -0.00218 0.00225 0.00104
F22 0.00139 -0.00384 0.00243
F23 -0.00072 -0.00043 0.00223
F24 0.00123 0.00611 -0.00188
F25 0.00105 -0.00299 0.00109
F26 -0.00032 -0.00069 -0.00093
F27 0.00037 -0.00068 0.00007
F28 -0.01010 -0.00107 0.00323
F29 -0.00260 0.00591 -0.00003
F30 -0.00345 -0.00858 -0.00162
F31 -0.00297 0.00587 -0.00141
F32 -0.00020 0.00015 -0.00267

Rb2 moved by 0.00121 0.01495 0.00001
K1 -0.00075 0.00027 -0.00241
K2 -0.00052 0.00112 -0.00122
K3 0.00090 -0.00103 0.00041
K4 0.00027 0.00090 0.00020
K5 -0.00045 0.00582 -0.00157
K6 -0.00725 -0.01121 -0.00561
Rb1 0.00488 0.00225 -0.00295
Rb2 0.00083 -0.04246 0.00103
Rb3 0.00050 -0.00159 0.00344
Rb4 0.00312 0.00453 -0.00567
Rb5 -0.00164 -0.00196 -0.00103
Rb6 -0.00006 -0.00067 0.00162
Tl1 -0.00119 -0.00041 -0.00091
Tl2 0.00410 -0.00928 0.00496
Tl3 -0.00060 0.02991 -0.01063
Tl4 -0.00053 0.00951 0.00632
Tl5 -0.00023 0.00044 -0.00517
Tl6 -0.00258 0.00943 0.00825
Hg1 0.00101 0.00076 -0.00130
Hg2 0.00046 0.00059 -0.00025
Hg3 0.00282 -0.00107 0.00827
Hg4 -0.00204 0.00122 0.00117
Hg5 0.00082 -0.00184 -0.00064
Hg6 0.00001 0.00035 0.00022
Hg7 0.00035 0.00079 0.00250
Au1 0.00035 -0.00068 -0.00094
Au2 -0.00006 0.00021 0.00072
Au3 -0.00112 -0.00046 -0.00246
Au4 0.00038 -0.00089 0.00029
Au5 0.00054 0.00039 -0.00047
Au6 0.00066 0.00151 0.00102
Au7 0.00022 0.00076 -0.00047
F1 0.00059 0.00348 -0.00289
F2 -0.00028 0.00114 0.00056
F3 0.00428 0.00705 0.00563
F4 0.00500 -0.00604 0.00218
F5 0.00034 -0.00012 -0.00025
F6 -0.00026 0.00194 0.00132
F7 -0.00037 0.00242 0.00553
F8 0.00037 -0.00058 0.00031
F9 0.00106 -0.00477 -0.00794
F10 -0.00034 0.00014 0.00059
F11 -0.00347 -0.00328 0.00086
F12 0.00135 0.00121 -0.00070
F13 0.00334 0.00048 -0.00212
F14 0.00338 -0.00558 -0.00093
F15 -0.00689 -0.01083 0.01213
F16 -0.00118 -0.00408 -0.00209
F17 -0.00090 0.00096 -0.00029
F18 -0.00109 0.00385 -0.00150
F19 0.00043 -0.00083 -0.00039
F20 0.00114 -0.00052 0.00302
F21 -0.00131 0.00414 0.00186
F22 -0.00110 0.00414 0.00151
F23 -0.00070 -0.00137 0.00321
F24 0.00132 0.00806 -0.00200
F25 0.00106 -0.00302 0.00088
F26 0.00109 -0.00129 -0.00334
F27 0.00033 -0.00068 -0.00027
F28 0.00188 0.00248 -0.00235
F29 -0.00589 0.00151 -0.00245
F30 -0.00420 -0.00999 -0.00256
F31 -0.00194 0.01202 -0.00121
F32 -0.00026 0.00067 -0.00301

Rb2 moved by -0.00121 -0.01495 -0.00001
K1 0.00057 0.00071 0.00176
K2 -0.00013 -0.00154 -0.00186
K3 0.00100 -0.00065 -0.00093
K4 0.00056 0.00105 -0.00166
K5 -0.00114 -0.00996 0.00412
K6 -0.00496 -0.01006 -0.00061
Rb1 0.00496 -0.00229 -0.00275
Rb2 -0.00065 0.04382 -0.00251
Rb3 -0.00053 0.00087 -0.00283
Rb4 0.00055 -0.00141 0.00154
Rb5 -0.00146 0.00105 -0.00111
Rb6 0.00054 -0.00030 -0.00167
Tl1 -0.00214 -0.00578 -0.00707
Tl2 0.00215 0.00431 -0.00488
Tl3 0.00221 -0.00060 -0.01828
Tl4 -0.00038 0.00931 0.00446
Tl5 -0.00051 -0.00119 0.00206
Tl6 -0.00267 0.00586 0.01005
Hg1 0.00081 0.00047 -0.00206
Hg2 0.00041 -0.00222 -0.00190
Hg3 0.00323 -0.00196 0.00927
Hg4 -0.00195 0.00092 0.00061
Hg5 0.00050 -0.00085 -0.00081
Hg6 0.00022 0.00091 -0.00058
Hg7 0.00008 0.00118 0.00310
Au1 0.00033 -0.00047 -0.00020
Au2 0.00003 0.00010 0.00081
Au3 -0.00111 -0.00041 -0.00259
Au4 0.00045 -0.00082 0.00026
Au5 0.00045 0.00037 -0.00035
Au6 0.00093 0.00162 0.00124
Au7 0.00009 0.00014 -0.00017
F1 0.00078 0.00478 -0.00448
F2 0.00008 -0.00174 0.00137
F3 -0.00457 -0.00846 0.00125
F4 0.00264 -0.00088 0.00221
F5 0.00033 0.00045 0.00058
F6 0.00076 -0.00252 0.00030
F7 -0.00128 0.00556 0.00218
F8 0.00054 -0.00048 0.00164
F9 0.00072 -0.00533 -0.00507
F10 -0.00031 -0.00113 0.00032
F11 -0.00351 -0.00340 0.00120
F12 0.00113 0.00053 0.00249
F13 0.00321 0.00073 -0.00465
F14 0.00310 -0.00148 0.00004
F15 -0.00430 -0.00315 0.01034
F16 -0.00006 0.00108 0.00008
F17 -0.00073 0.00045 0.00083
F18 -0.00107 0.00359 -0.00303
F19 -0.00022 0.00170 0.00213
F20 0.00087 0.00057 -0.00018
F21 -0.00173 -0.00128 0.00165
F22 0.00049 -0.00679 0.00232
F23 -0.00074 0.00097 0.00089
F24 0.00400 -0.00408 0.00056
F25 0.00101 -0.00296 0.00130
F26 -0.00069 0.00113 0.00201
F27 0.00038 -0.00066 0.00030
F28 -0.00284 -0.00554 -0.00210
F29 -0.00200 0.00578 0.00064
F30 -0.00256 -0.00721 -0.00078
F31 0.00432 -0.00229 0.00236
F32 -0.00019 -0.00014 -0.00314

Rb2 moved by 0.00263 0.00471 0.01400
K1 0.00126 -0.00110 -0.00104
K2 -0.00041 0.00017 -0.00153
K3 0.00088 -0.00055 0.00127
K4 0.00033 0.00126 0.00014
K5 -0.00111 -0.00173 -0.00133
K6 -0.00507 -0.01318 -0.00191
Rb1 0.00495 0.00114 -0.00334
Rb2 -0.00809 -0.00988 -0.02553
Rb3 0.00104 0.00149 0.00521
Rb4 0.00171 0.00012 -0.00301
Rb5 -0.00215 -0.00123 0.00273
Rb6 0.00069 0.00037 -0.00104
Tl1 -0.00127 0.00042 -0.00144
Tl2 0.00790 -0.00030 -0.00439
Tl3 -0.00141 0.02154 -0.01749
Tl4 -0.00055 0.00977 0.00728
Tl5 -0.00092 -0.00335 0.00300
Tl6 -0.00242 0.00848 0.01062
Hg1 0.00091 0.00068 -0.00093
Hg2 0.00021 -0.00024 -0.00016
Hg3 0.00295 -0.00162 0.00979
Hg4 -0.00207 0.00120 0.00136
Hg5 0.00030 -0.00244 0.00086
Hg6 0.00006 0.00042 0.00094
Hg7 0.00032 0.00049 0.00416
Au1 0.00013 -0.00048 0.00004
Au2 -0.00007 0.00031 0.00081
Au3 -0.00098 -0.00041 -0.00242
Au4 0.00049 -0.00102 0.00029
Au5 0.00044 0.00040 -0.00032
Au6 0.00111 0.00158 0.00119
Au7 0.00000 0.00026 0.00007
F1 0.00083 0.00438 -0.00431
F2 -0.00069 0.00078 -0.00095
F3 0.00409 0.00356 0.00767
F4 0.00400 -0.00429 0.00295
F5 0.00047 -0.00017 -0.00036
F6 0.00191 0.00014 0.00470
F7 -0.00087 0.00389 0.00375
F8 0.00045 -0.00060 -0.00009
F9 0.00108 -0.00571 -0.00875
F10 0.00021 0.00021 -0.00116
F11 -0.00333 -0.00319 0.00009
F12 0.00130 -0.00024 -0.00032
F13 0.00324 0.00148 -0.00462
F14 0.00326 -0.00539 -0.00199
F15 -0.00629 -0.00847 0.01269
F16 -0.00082 -0.00248 -0.00138
F17 -0.00088 0.00098 -0.00089
F18 -0.00082 0.00462 -0.00345
F19 0.00021 -0.00071 0.00018
F20 0.00121 0.00063 0.00094
F21 -0.00224 0.00084 0.00527
F22 -0.00080 -0.00024 0.00447
F23 -0.00071 0.00021 0.00186
F24 0.00140 0.00354 0.00186
F25 0.00098 -0.00297 0.00073
F26 0.00090 -0.00208 -0.00105
F27 0.00028 -0.00066 -0.00073
F28 -0.00012 0.00028 0.00219
F29 -0.00486 0.00161 0.00025
F30 -0.00407 -0.01028 -0.00287
F31 0.00229 0.00659 0.00426
F32 -0.00083 0.00116 -0.00477

Rb2 moved by -0.00263 -0.00471 -0.01400
K1 -0.00143 0.00204 0.00038
K2 -0.00023 -0.00060 -0.00157
K3 0.00102 -0.00114 -0.00180
K4 0.00050 0.00070 -0.00161
K5 -0.00047 -0.00228 0.00382
K6 -0.00713 -0.00804 -0.00428
Rb1 0.00488 -0.00119 -0.00234
Rb2 0.00854 0.01233 0.02415
Rb3 -0.00105 -0.00215 -0.00455
Rb4 0.00193 0.00296 -0.00104
Rb5 -0.00093 0.00034 -0.00494
Rb6 -0.00020 -0.00132 0.00095
Tl1 -0.00206 -0.00665 -0.00654
Tl2 -0.00177 -0.00476 0.00456
Tl3 0.00305 0.00757 -0.01154
Tl4 -0.00036 0.00905 0.00350
Tl5 0.00017 0.00255 -0.00609
Tl6 -0.00282 0.00681 0.00771
Hg1 0.00090 0.00056 -0.00244
Hg2 0.00066 -0.00140 -0.00202
Hg3 0.00311 -0.00141 0.00776
Hg4 -0.00191 0.00095 0.00042
Hg5 0.00102 -0.00026 -0.00230
Hg6 0.00016 0.00084 -0.00128
Hg7 0.00010 0.00149 0.00143
Au1 0.00055 -0.00067 -0.00117
Au2 0.00004 0.00000 0.00073
Au3 -0.00125 -0.00046 -0.00263
Au4 0.00035 -0.00068 0.00026
Au5 0.00055 0.00036 -0.00050
Au6 0.00048 0.00155 0.00107
Au7 0.00031 0.00064 -0.00070
F1 0.00054 0.00389 -0.00308
F2 0.00048 -0.00138 0.00286
F3 -0.00455 -0.00532 -0.00099
F4 0.00362 -0.00261 0.00145
F5 0.00019 0.00051 0.00071
F6 -0.00135 -0.00092 -0.00275
F7 -0.00079 0.00411 0.00393
F8 0.00046 -0.00046 0.00204
F9 0.00071 -0.00437 -0.00426
F10 -0.00087 -0.00119 0.00205
F11 -0.00365 -0.00349 0.00197
F12 0.00118 0.00200 0.00211
F13 0.00330 -0.00029 -0.00217
F14 0.00322 -0.00166 0.00109
F15 -0.00488 -0.00548 0.00978
F16 -0.00041 -0.00051 -0.00059
F17 -0.00075 0.00043 0.00142
F18 -0.00134 0.00281 -0.00108
F19 -0.00001 0.00158 0.00159
F20 0.00080 -0.00056 0.00192
F21 -0.00101 0.00194 -0.00211
F22 0.00022 -0.00244 -0.00064
F23 -0.00073 -0.00060 0.00226
F24 0.00359 0.00080 -0.00328
F25 0.00108 -0.00300 0.00144
F26 -0.00050 0.00190 -0.00023
F27 0.00043 -0.00068 0.00077
F28 -0.00076 -0.00336 -0.00665
F29 -0.00306 0.00571 -0.00210
F30 -0.00268 -0.00692 -0.00048
F31 0.00045 0.00242 -0.00296
F32 0.00038 -0.00064 -0.00138

Rb3 moved by 0.01500 0.00002 0.00002
K1 0.00053 -0.00114 -0.00102
K2 0.00051 -0.00064 -0.00174
K3 0.00095 -0.00084 -0.00025
K4 0.01027 0.00185 -0.00017
K5 -0.00089 -0.00206 0.00129
K6 -0.00602 -0.01060 -0.00298
Rb1 0.00495 -0.00010 -0.00270
Rb2 -0.00045 0.00187 0.00049
Rb3 -0.04593 0.00507 0.00255
Rb4 0.00170 0.00157 -0.00190
Rb5 -0.00155 -0.00044 -0.00101
Rb6 0.00621 0.00071 -0.00328
Tl1 -0.00167 -0.00309 -0.00386
Tl2 0.00322 -0.00265 -0.00017
Tl3 -0.00136 0.01142 -0.00906
Tl4 -0.00042 0.00967 0.00631
Tl5 -0.00208 0.00288 -0.00178
Tl6 -0.00263 0.00764 0.00951
Hg1 -0.00014 -0.00087 -0.00275
Hg2 -0.00191 0.00119 -0.00067
Hg3 0.00308 -0.00150 0.00886
Hg4 -0.00180 0.00112 0.00068
Hg5 0.00598 -0.00427 0.00209
Hg6 -0.00326 0.00151 -0.00253
Hg7 0.00026 0.00086 0.00276
Au1 0.00032 -0.00054 -0.00054
Au2 -0.00016 0.00012 0.00102
Au3 -0.00103 -0.00036 -0.00261
Au4 0.00049 -0.00107 0.00060
Au5 0.00022 0.00043 -0.00050
Au6 0.00089 0.00176 0.00090
Au7 0.00032 0.00053 -0.00032
F1 0.00068 0.00414 -0.00380
F2 0.00622 -0.00251 -0.00155
F3 0.00218 -0.00172 0.00239
F4 0.00270 -0.00286 0.00176
F5 -0.00011 0.00044 0.00052
F6 0.00251 -0.00005 0.00113
F7 -0.00084 0.00405 0.00361
F8 0.00416 -0.00196 -0.00103
F9 0.00099 -0.00510 -0.00672
F10 0.00466 0.00283 -0.00217
F11 -0.00357 -0.00322 0.00112
F12 0.00123 0.00088 0.00086
F13 0.00327 0.00059 -0.00351
F14 0.00325 -0.00356 -0.00057
F15 -0.00543 -0.00699 0.01111
F16 0.00041 -0.00039 -0.00019
F17 0.00308 0.00113 0.00197
F18 -0.00106 0.00372 -0.00237
F19 0.00284 0.00000 -0.00018
F20 0.00078 -0.00006 0.00152
F21 -0.00160 0.00138 0.00171
F22 -0.00021 -0.00131 0.00199
F23 -0.00055 -0.00039 0.00202
F24 0.00268 0.00219 -0.00058
F25 0.00096 -0.00326 0.00081
F26 0.00937 -0.00538 0.00060
F27 0.00082 -0.00089 0.00025
F28 -0.00125 -0.00139 -0.00198
F29 -0.00403 0.00374 -0.00095
F30 -0.00338 -0.00864 -0.00176
F31 0.00087 0.00425 -0.00007
F32 -0.00024 0.00030 -0.00313

Rb3 moved by -0.01500 -0.00002 -0.00002
K1 -0.00073 0.00207 0.00037
K2 -0.00115 0.00022 -0.00135
K3 0.00095 -0.00085 -0.00028
K4 -0.00941 0.00019 -0.00121
K5 -0.00069 -0.00198 0.00121
K6 -0.00617 -0.01063 -0.00323
Rb1 0.00488 0.00005 -0.00298
Rb2 0.00102 0.00072 -0.00167
Rb3 0.04568 -0.00581 -0.00225
Rb4 0.00194 0.00152 -0.00217
Rb5 -0.00155 -0.00045 -0.00117
Rb6 -0.00572 -0.00161 0.00311
Tl1 -0.00166 -0.00310 -0.00410
Tl2 0.00301 -0.00245 0.00022
Tl3 0.00308 0.01767 -0.01990
Tl4 -0.00049 0.00915 0.00448
Tl5 0.00136 -0.00362 -0.00135
Tl6 -0.00261 0.00765 0.00881
Hg1 0.00196 0.00210 -0.00063
Hg2 0.00277 -0.00285 -0.00151
Hg3 0.00298 -0.00153 0.00870
Hg4 -0.00219 0.00103 0.00110
Hg5 -0.00463 0.00150 -0.00347
Hg6 0.00351 -0.00023 0.00213
Hg7 0.00017 0.00111 0.00283
Au1 0.00035 -0.00061 -0.00060
Au2 0.00012 0.00020 0.00052
Au3 -0.00120 -0.00051 -0.00244
Au4 0.00034 -0.00064 -0.00004
Au5 0.00076 0.00034 -0.00033
Au6 0.00069 0.00137 0.00136
Au7 -0.00001 0.00037 -0.00031
F1 0.00070 0.00413 -0.00358
F2 -0.00567 0.00156 0.00344
F3 -0.00284 -0.00044 0.00419
F4 0.00492 -0.00405 0.00264
F5 0.00077 -0.00012 -0.00018
F6 -0.00204 -0.00052 0.00037
F7 -0.00082 0.00395 0.00408
F8 -0.00331 0.00097 0.00317
F9 0.00080 -0.00499 -0.00629
F10 -0.00559 -0.00414 0.00332
F11 -0.00341 -0.00346 0.00094
F12 0.00126 0.00088 0.00094
F13 0.00327 0.00061 -0.00327
F14 0.00323 -0.00351 -0.00033
F15 -0.00574 -0.00696 0.01136
F16 -0.00166 -0.00260 -0.00179
F17 -0.00462 0.00025 -0.00126
F18 -0.00110 0.00371 -0.00216
F19 -0.00252 0.00103 0.00193
F20 0.00122 0.00013 0.00133
F21 -0.00140 0.00149 0.00185
F22 -0.00042 -0.00137 0.00187
F23 -0.00088 0.00000 0.00209
F24 0.00232 0.00214 -0.00085
F25 0.00111 -0.00271 0.00136
F26 -0.00952 0.00572 -0.00218
F27 -0.00010 -0.00045 -0.00021
F28 0.00031 -0.00167 -0.00243
F29 -0.00391 0.00359 -0.00088
F30 -0.00337 -0.00857 -0.00159
F31 0.00182 0.00477 0.00135
F32 -0.00022 0.00022 -0.00302

Rb3 moved by 0.00121 0.01495 0.00001
K1 -0.00144 0.00258 0.00070
K2 -0.00036 0.00170 -0.00128
K3 0.00095 -0.00086 -0.00021
K4 0.00155 -0.00096 0.00144
K5 -0.00061 -0.00020 0.00150
K6 -0.00614 -0.01083 -0.00353
Rb1 0.00494 0.00048 -0.00336
Rb2 0.00072 0.00007 0.00176
Rb3 0.00197 -0.03756 0.01108
Rb4 0.00190 0.00143 -0.00293
Rb5 -0.00159 -0.00050 -0.00111
Rb6 0.00165 -0.00325 -0.00156
Tl1 -0.00165 -0.00290 -0.00409
Tl2 0.00299 -0.00266 0.00089
Tl3 -0.00137 0.01883 -0.02299
Tl4 -0.00019 0.00865 0.00578
Tl5 0.00061 0.01067 -0.00589
Tl6 -0.00257 0.00767 0.00831
Hg1 0.00088 0.00174 0.00078
Hg2 -0.00049 0.00684 0.00238
Hg3 0.00294 -0.00147 0.00827
Hg4 -0.00229 0.00206 0.00202
Hg5 0.00133 0.00060 -0.00359
Hg6 0.00043 -0.00220 -0.00341
Hg7 0.00037 0.00108 0.00264
Au1 0.00039 -0.00087 -0.00043
Au2 0.00008 0.00001 0.00068
Au3 -0.00134 -0.00025 -0.00246
Au4 0.00042 -0.00066 0.00021
Au5 0.00060 0.00030 -0.00054
Au6 0.00055 0.00120 0.00101
Au7 0.00036 0.00162 -0.00058
F1 0.00069 0.00408 -0.00322
F2 -0.00272 0.00237 0.00225
F3 -0.00005 0.00149 0.00170
F4 0.00447 -0.00439 0.00299
F5 0.00058 -0.00087 -0.00135
F6 -0.00003 0.00089 0.00448
F7 -0.00074 0.00382 0.00475
F8 -0.00177 0.00204 0.00195
F9 0.00080 -0.00499 -0.00632
F10 0.00513 0.00383 -0.00166
F11 -0.00320 -0.00369 0.00054
F12 0.00124 0.00084 0.00082
F13 0.00329 0.00066 -0.00302
F14 0.00328 -0.00355 -0.00013
F15 -0.00597 -0.00789 0.01224
F16 -0.00056 -0.00403 -0.00117
F17 -0.00093 0.00232 0.00039
F18 -0.00096 0.00363 -0.00217
F19 0.00318 0.00092 -0.00180
F20 0.00037 -0.00148 0.00138
F21 -0.00155 0.00148 0.00163
F22 -0.00035 -0.00070 0.00191
F23 -0.00055 -0.00278 0.00230
F24 0.00271 0.00178 -0.00143
F25 0.00084 -0.00300 0.00015
F26 -0.00644 0.00531 -0.00203
F27 0.00008 -0.00009 -0.00033
F28 -0.00064 -0.00094 -0.00306
F29 -0.00389 0.00320 -0.00102
F30 -0.00343 -0.00858 -0.00151
F31 0.00173 0.00579 0.00216
F32 -0.00022 0.00014 -0.00286

Rb3 moved by -0.00121 -0.01495 -0.00001
K1 0.00128 -0.00164 -0.00135
K2 -0.00028 -0.00213 -0.00182
K3 0.00095 -0.00083 -0.00032
K4 -0.00072 0.00287 -0.00291
K5 -0.00097 -0.00384 0.00099
K6 -0.00605 -0.01041 -0.00267
Rb1 0.00489 -0.00053 -0.00233
Rb2 -0.00018 0.00253 -0.00297
Rb3 -0.00157 0.03730 -0.01033
Rb4 0.00175 0.00166 -0.00114
Rb5 -0.00151 -0.00040 -0.00106
Rb6 -0.00119 0.00229 0.00152
Tl1 -0.00168 -0.00329 -0.00388
Tl2 0.00325 -0.00243 -0.00083
Tl3 0.00299 0.01025 -0.00604
Tl4 -0.00073 0.01016 0.00498
Tl5 -0.00140 -0.01160 0.00286
Tl6 -0.00267 0.00762 0.01001
Hg1 0.00092 -0.00055 -0.00415
Hg2 0.00138 -0.00839 -0.00452
Hg3 0.00312 -0.00156 0.00928
Hg4 -0.00170 0.00008 -0.00024
Hg5 -0.00002 -0.00326 0.00213
Hg6 -0.00017 0.00352 0.00300
Hg7 0.00005 0.00090 0.00296
Au1 0.00029 -0.00028 -0.00071
Au2 -0.00011 0.00031 0.00086
Au3 -0.00089 -0.00062 -0.00259
Au4 0.00041 -0.00105 0.00034
Au5 0.00039 0.00047 -0.00028
Au6 0.00105 0.00193 0.00126
Au7 -0.00006 -0.00072 -0.00004
F1 0.00068 0.00419 -0.00416
F2 0.00261 -0.00302 -0.00032
F3 -0.00060 -0.00366 0.00481
F4 0.00315 -0.00251 0.00141
F5 0.00009 0.00121 0.00169
F6 0.00045 -0.00193 -0.00323
F7 -0.00092 0.00418 0.00295
F8 0.00265 -0.00311 0.00010
F9 0.00098 -0.00510 -0.00669
F10 -0.00616 -0.00509 0.00282
F11 -0.00378 -0.00299 0.00151
F12 0.00126 0.00092 0.00098
F13 0.00326 0.00054 -0.00376
F14 0.00320 -0.00352 -0.00077
F15 -0.00521 -0.00606 0.01024
F16 -0.00066 0.00103 -0.00079
F17 -0.00072 -0.00093 0.00016
F18 -0.00120 0.00380 -0.00236
F19 -0.00270 0.00034 0.00350
F20 0.00165 0.00155 0.00147
F21 -0.00145 0.00138 0.00193
F22 -0.00029 -0.00198 0.00195
F23 -0.00089 0.00238 0.00181
F24 0.00229 0.00255 0.00001
F25 0.00123 -0.00296 0.00202
F26 0.00654 -0.00534 0.00059
F27 0.00064 -0.00125 0.00037
F28 -0.00030 -0.00214 -0.00137
F29 -0.00404 0.00412 -0.00081
F30 -0.00332 -0.00862 -0.00184
F31 0.00098 0.00324 -0.00089
F32 -0.00024 0.00039 -0.00329

Rb3 moved by 0.00263 0.00471 0.01400
K1 -0.00106 0.00219 -0.00129
K2 0.00009 -0.00042 -0.00294
K3 0.00082 -0.00073 0.00077
K4 0.00301 0.00198 -0.00241
K5 -0.00076 -0.00145 0.00091
K6 -0.00601 -0.01096 -0.00161
Rb1 0.00482 -0.00001 -0.00192
Rb2 0.00135 0.00382 0.00399
Rb3 -0.00406 -0.00152 -0.04613
Rb4 0.00177 0.00095 -0.00014
Rb5 -0.00144 -0.00051 0.00000
Rb6 -0.00192 -0.00203 0.00042
Tl1 -0.00156 -0.00255 -0.00250
Tl2 0.00304 -0.00092 0.00278
Tl3 0.00380 0.00480 -0.01187
Tl4 0.00025 0.00978 0.00814
Tl5 0.00034 0.00222 -0.00819
Tl6 -0.00243 0.00778 0.01157
Hg1 0.00110 0.00462 0.00080
Hg2 0.00006 0.00149 -0.00365
Hg3 0.00322 -0.00161 0.01016
Hg4 -0.00189 0.00170 0.00101
Hg5 0.00207 -0.00263 -0.00275
Hg6 -0.00304 -0.00471 0.00924
Hg7 0.00024 0.00089 0.00360
Au1 0.00037 -0.00073 0.00008
Au2 -0.00015 0.00001 0.00059
Au3 -0.00097 -0.00068 -0.00219
Au4 0.00031 -0.00090 0.00038
Au5 0.00055 0.00011 0.00005
Au6 0.00047 0.00136 0.00107
Au7 0.00026 0.00115 -0.00046
F1 0.00085 0.00435 -0.00503
F2 0.00003 -0.00046 0.00511
F3 -0.00188 0.00006 0.01013
F4 0.00350 -0.00242 0.00224
F5 0.00047 -0.00051 0.00064
F6 0.00006 -0.00080 0.00713
F7 -0.00106 0.00444 0.00186
F8 -0.00425 0.00240 0.00669
F9 0.00105 -0.00529 -0.00824
F10 -0.00152 -0.00108 0.00292
F11 -0.00333 -0.00371 0.00037
F12 0.00099 0.00055 -0.00021
F13 0.00318 0.00101 -0.00451
F14 0.00325 -0.00417 -0.00175
F15 -0.00502 -0.00558 0.01032
F16 0.00027 -0.00003 0.00175
F17 0.00366 0.00223 0.00638
F18 -0.00097 0.00414 -0.00339
F19 0.00105 0.00181 0.00348
F20 0.00138 -0.00019 0.00303
F21 -0.00146 0.00114 0.00053
F22 0.00005 -0.00151 0.00062
F23 -0.00126 -0.00108 0.00381
F24 0.00285 0.00129 -0.00129
F25 0.00079 -0.00361 0.00044
F26 0.00278 -0.00110 0.00339
F27 0.00005 -0.00086 -0.00105
F28 -0.00108 -0.00272 -0.00341
F29 -0.00370 0.00307 -0.00142
F30 -0.00355 -0.00939 -0.00272
F31 0.00056 0.00498 -0.00143
F32 -0.00042 0.00050 -0.00391

Rb3 moved by -0.00263 -0.00471 -0.01400
K1 0.00088 -0.00124 0.00066
K2 -0.00073 -0.00002 -0.00015
K3 0.00108 -0.00096 -0.00129
K4 -0.00214 -0.00003 0.00091
K5 -0.00082 -0.00260 0.00160
K6 -0.00619 -0.01028 -0.00460
Rb1 0.00502 -0.00004 -0.00377
Rb2 -0.00083 -0.00128 -0.00526
Rb3 0.00401 0.00066 0.04618
Rb4 0.00188 0.00215 -0.00394
Rb5 -0.00166 -0.00039 -0.00218
Rb6 0.00240 0.00111 -0.00045
Tl1 -0.00177 -0.00364 -0.00547
Tl2 0.00319 -0.00418 -0.00272
Tl3 -0.00217 0.02437 -0.01705
Tl4 -0.00115 0.00903 0.00266
Tl5 -0.00110 -0.00294 0.00510
Tl6 -0.00282 0.00751 0.00675
Hg1 0.00070 -0.00334 -0.00414
Hg2 0.00082 -0.00315 0.00144
Hg3 0.00284 -0.00142 0.00738
Hg4 -0.00209 0.00045 0.00077
Hg5 -0.00072 -0.00005 0.00125
Hg6 0.00321 0.00587 -0.00945
Hg7 0.00019 0.00109 0.00199
Au1 0.00031 -0.00043 -0.00122
Au2 0.00012 0.00030 0.00094
Au3 -0.00126 -0.00019 -0.00285
Au4 0.00052 -0.00081 0.00018
Au5 0.00044 0.00065 -0.00087
Au6 0.00112 0.00177 0.00119
Au7 0.00005 -0.00024 -0.00017
F1 0.00053 0.00391 -0.00235
F2 -0.00027 -0.00015 -0.00316
F3 0.00131 -0.00203 -0.00412
F4 0.00411 -0.00449 0.00214
F5 0.00020 0.00085 -0.00029
F6 0.00039 -0.00001 -0.00575
F7 -0.00060 0.00355 0.00584
F8 0.00483 -0.00326 -0.00423
F9 0.00073 -0.00480 -0.00477
F10 0.00088 0.00009 -0.00203
F11 -0.00365 -0.00297 0.00169
F12 0.00150 0.00121 0.00201
F13 0.00337 0.00018 -0.00226
F14 0.00323 -0.00290 0.00085
F15 -0.00616 -0.00838 0.01215
F16 -0.00151 -0.00295 -0.00374
F17 -0.00494 -0.00092 -0.00525
F18 -0.00119 0.00328 -0.00114
F19 -0.00082 -0.00088 -0.00173
F20 0.00063 0.00026 -0.00018
F21 -0.00153 0.00173 0.00304
F22 -0.00070 -0.00117 0.00324
F23 -0.00018 0.00069 0.00030
F24 0.00215 0.00305 -0.00014
F25 0.00127 -0.00237 0.00173
F26 -0.00242 0.00101 -0.00470
F27 0.00066 -0.00048 0.00108
F28 0.00015 -0.00035 -0.00103
F29 -0.00424 0.00426 -0.00041
F30 -0.00320 -0.00781 -0.00063
F31 0.00216 0.00402 0.00271
F32 -0.00004 0.00002 -0.00224

Rb4 moved by 0.01500 0.00002 0.00002
K1 -0.00012 0.00038 -0.00010
K2 -0.00020 -0.00030 -0.00159
K3 0.00109 -0.00101 -0.00045
K4 0.00047 0.00101 -0.00073
K5 -0.00089 -0.00226 0.00128
K6 0.00477 -0.01123 -0.00346
Rb1 0.00723 0.00211 -0.00226
Rb2 -0.00034 0.00263 -0.00106
Rb3 -0.00013 -0.00027 0.00024
Rb4 -0.03828 0.01147 0.00058
Rb5 -0.00282 0.00009 -0.00110
Rb6 0.00159 -0.00071 0.00163
Tl1 -0.00211 -0.00400 -0.00403
Tl2 0.00479 -0.00513 0.00053
Tl3 0.00142 0.01152 -0.02441
Tl4 -0.00047 0.00937 0.00531
Tl5 -0.00036 -0.00041 -0.00150
Tl6 0.00362 0.00326 0.01651
Hg1 0.00092 0.00063 -0.00178
Hg2 0.00030 -0.00079 -0.00122
Hg3 0.00048 0.00058 0.00317
Hg4 -0.00210 0.00118 0.00080
Hg5 0.00071 -0.00135 -0.00060
Hg6 0.00012 0.00064 -0.00028
Hg7 0.00109 0.00066 0.00143
Au1 0.00037 -0.00035 0.00107
Au2 -0.00001 0.00027 0.00064
Au3 -0.00112 -0.00032 -0.00210
Au4 0.00046 -0.00090 0.00026
Au5 0.00018 0.00050 -0.00037
Au6 0.00080 0.00148 0.00112
Au7 0.00018 0.00045 -0.00039
F1 0.00264 0.00476 -0.00276
F2 -0.00010 -0.00024 0.00075
F3 0.00200 -0.00176 0.00304
F4 0.00197 -0.00294 0.00204
F5 0.00032 0.00017 0.00023
F6 0.00030 -0.00028 0.00071
F7 0.01049 -0.00209 0.00141
F8 0.00046 -0.00051 0.00102
F9 0.00089 -0.00497 -0.00653
F10 -0.00033 -0.00049 0.00043
F11 -0.00351 -0.00333 0.00123
F12 0.00151 0.00136 0.00142
F13 0.00695 0.00162 -0.00111
F14 0.00535 -0.00372 -0.00082
F15 -0.00356 -0.00769 0.01065
F16 -0.00050 -0.00127 -0.00072
F17 -0.00082 0.00070 0.00029
F18 -0.00040 0.00350 -0.00014
F19 0.00019 0.00035 0.00079
F20 0.00094 0.00008 0.00138
F21 -0.00259 0.00128 0.00194
F22 0.00098 -0.00159 0.00199
F23 -0.00066 -0.00014 0.00200
F24 0.00296 0.00244 -0.00111
F25 0.00104 -0.00303 0.00112
F26 -0.00026 -0.00037 -0.00008
F27 0.00034 -0.00069 0.00006
F28 -0.00109 -0.00149 -0.00279
F29 -0.00434 0.00374 -0.00101
F30 -0.00373 -0.00772 -0.00167
F31 0.00160 0.00491 0.00199
F32 -0.00075 0.00018 -0.00291

Rb4 moved by -0.01500 -0.00002 -0.00002
K1 -0.00007 0.00057 -0.00055
K2 -0.00043 -0.00013 -0.00150
K3 0.00081 -0.00068 -0.00008
K4 0.00036 0.00094 -0.00074
K5 -0.00069 -0.00178 0.00122
K6 -0.01692 -0.01012 -0.00281
Rb1 0.00259 -0.00212 -0.00341
Rb2 0.00091 -0.00005 -0.00015
Rb3 0.00011 -0.00043 0.00035
Rb4 0.04282 -0.00887 -0.00414
Rb5 -0.00026 -0.00097 -0.00106
Rb6 -0.00114 -0.00023 -0.00168
Tl1 -0.00121 -0.00220 -0.00393
Tl2 0.00141 0.00006 -0.00047
Tl3 0.00037 0.01763 -0.00450
Tl4 -0.00044 0.00945 0.00547
Tl5 -0.00039 -0.00036 -0.00160
Tl6 -0.00887 0.01212 0.00168
Hg1 0.00090 0.00060 -0.00159
Hg2 0.00057 -0.00085 -0.00096
Hg3 0.00551 -0.00361 0.01439
Hg4 -0.00189 0.00096 0.00098
Hg5 0.00061 -0.00134 -0.00085
Hg6 0.00011 0.00063 -0.00008
Hg7 -0.00067 0.00132 0.00416
Au1 0.00031 -0.00080 -0.00221
Au2 -0.00003 0.00005 0.00089
Au3 -0.00112 -0.00055 -0.00295
Au4 0.00037 -0.00081 0.00029
Au5 0.00081 0.00027 -0.00046
Au6 0.00078 0.00165 0.00114
Au7 0.00012 0.00045 -0.00024
F1 -0.00093 0.00367 -0.00482
F2 -0.00010 -0.00037 0.00116
F3 -0.00267 -0.00043 0.00357
F4 0.00565 -0.00398 0.00234
F5 0.00034 0.00017 0.00012
F6 0.00017 -0.00025 0.00078
F7 -0.01309 0.01067 0.00622
F8 0.00045 -0.00055 0.00094
F9 0.00089 -0.00512 -0.00649
F10 -0.00033 -0.00051 0.00047
F11 -0.00347 -0.00335 0.00083
F12 0.00098 0.00039 0.00037
F13 -0.00052 -0.00046 -0.00591
F14 0.00112 -0.00337 -0.00008
F15 -0.00764 -0.00630 0.01179
F16 -0.00074 -0.00171 -0.00125
F17 -0.00080 0.00071 0.00025
F18 -0.00172 0.00391 -0.00444
F19 0.00002 0.00053 0.00097
F20 0.00107 -0.00001 0.00147
F21 -0.00040 0.00161 0.00162
F22 -0.00158 -0.00121 0.00188
F23 -0.00078 -0.00025 0.00211
F24 0.00203 0.00189 -0.00032
F25 0.00102 -0.00295 0.00105
F26 0.00064 0.00022 -0.00123
F27 0.00037 -0.00066 -0.00003
F28 0.00015 -0.00158 -0.00164
F29 -0.00360 0.00357 -0.00082
F30 -0.00303 -0.00949 -0.00168
F31 0.00083 0.00405 -0.00059
F32 0.00029 0.00035 -0.00323

Rb4 moved by 0.00121 0.01495 0.00001
K1 -0.00008 0.00108 -0.00093
K2 -0.00035 -0.00020 -0.00125
K3 0.00068 0.00003 0.00023
K4 0.00041 0.00089 -0.00094
K5 -0.00085 -0.00052 0.00168
K6 -0.00687 -0.01265 -0.00138
Rb1 0.00757 0.00328 -0.00201
Rb2 0.00175 0.00423 -0.00339
Rb3 0.00000 -0.00046 -0.00031
Rb4 0.00874 -0.03896 -0.00459
Rb5 0.00004 0.00429 0.00284
Rb6 -0.00031 -0.00188 -0.00148
Tl1 -0.00202 0.00137 -0.00386
Tl2 0.00060 0.00564 -0.00127
Tl3 -0.00324 0.00510 -0.00960
Tl4 -0.00053 0.00989 0.00561
Tl5 -0.00030 0.00014 -0.00217
Tl6 -0.00633 0.00723 0.00252
Hg1 0.00080 0.00061 -0.00151
Hg2 0.00065 -0.00102 -0.00072
Hg3 0.00428 -0.00557 0.00267
Hg4 -0.00193 0.00101 0.00096
Hg5 0.00065 -0.00100 -0.00120
Hg6 0.00020 0.00088 -0.00045
Hg7 -0.00025 0.00059 0.00509
Au1 0.00040 -0.00089 0.00113
Au2 -0.00008 0.00009 0.00092
Au3 -0.00124 -0.00049 -0.00300
Au4 0.00046 -0.00091 0.00008
Au5 0.00068 0.00048 -0.00053
Au6 0.00064 0.00149 0.00124
Au7 0.00028 0.00053 -0.00023
F1 0.00306 0.00755 -0.00348
F2 -0.00003 -0.00058 0.00166
F3 -0.00134 0.00255 0.00482
F4 0.00368 -0.00255 0.00132
F5 0.00035 0.00020 0.00014
F6 0.00019 -0.00094 0.00182
F7 -0.00615 0.00911 0.00566
F8 0.00047 -0.00069 0.00117
F9 0.00059 -0.00647 -0.00639
F10 -0.00039 -0.00059 0.00075
F11 -0.00337 -0.00327 0.00035
F12 0.00076 -0.00145 0.00003
F13 0.00390 0.00373 -0.00382
F14 0.00380 0.00125 -0.00031
F15 -0.00440 0.00455 0.01657
F16 -0.00067 -0.00181 -0.00238
F17 -0.00091 0.00062 0.00051
F18 -0.00009 0.00652 -0.00551
F19 0.00000 0.00088 0.00094
F20 0.00110 -0.00020 0.00158
F21 -0.00133 -0.00070 0.00137
F22 -0.00087 0.00207 0.00150
F23 -0.00077 -0.00048 0.00200
F24 0.00199 0.00006 -0.00015
F25 0.00104 -0.00298 0.00109
F26 0.00029 0.00059 -0.00022
F27 0.00045 -0.00084 -0.00013
F28 -0.00021 -0.00215 -0.00089
F29 -0.00345 0.00165 -0.00101
F30 -0.00337 -0.00929 -0.00097
F31 0.00190 0.00878 0.00245
F32 -0.00069 0.00051 -0.00459

Rb4 moved by -0.00121 -0.01495 -0.00001
K1 -0.00010 -0.00013 0.00030
K2 -0.00029 -0.00023 -0.00184
K3 0.00122 -0.00172 -0.00077
K4 0.00041 0.00106 -0.00052
K5 -0.00073 -0.00353 0.00084
K6 -0.00532 -0.00852 -0.00482
Rb1 0.00231 -0.00332 -0.00366
Rb2 -0.00123 -0.00167 0.00222
Rb3 -0.00003 -0.00024 0.00091
Rb4 -0.00513 0.04189 0.00035
Rb5 -0.00316 -0.00524 -0.00509
Rb6 0.00077 0.00095 0.00142
Tl1 -0.00132 -0.00754 -0.00412
Tl2 0.00566 -0.01077 0.00135
Tl3 0.00491 0.02394 -0.01944
Tl4 -0.00038 0.00892 0.00515
Tl5 -0.00045 -0.00091 -0.00091
Tl6 0.00106 0.00799 0.01580
Hg1 0.00101 0.00062 -0.00186
Hg2 0.00022 -0.00062 -0.00145
Hg3 0.00178 0.00248 0.01490
Hg4 -0.00206 0.00114 0.00082
Hg5 0.00067 -0.00170 -0.00024
Hg6 0.00003 0.00038 0.00010
Hg7 0.00067 0.00139 0.00050
Au1 0.00028 -0.00026 -0.00224
Au2 0.00005 0.00022 0.00061
Au3 -0.00099 -0.00038 -0.00205
Au4 0.00037 -0.00079 0.00047
Au5 0.00031 0.00028 -0.00029
Au6 0.00095 0.00164 0.00103
Au7 0.00003 0.00037 -0.00040
F1 -0.00157 0.00077 -0.00400
F2 -0.00017 -0.00003 0.00025
F3 0.00070 -0.00475 0.00180
F4 0.00394 -0.00435 0.00307
F5 0.00032 0.00013 0.00021
F6 0.00028 0.00041 -0.00035
F7 0.00429 -0.00103 0.00200
F8 0.00044 -0.00037 0.00079
F9 0.00119 -0.00361 -0.00659
F10 -0.00027 -0.00041 0.00015
F11 -0.00361 -0.00341 0.00172
F12 0.00172 0.00321 0.00177
F13 0.00263 -0.00252 -0.00302
F14 0.00263 -0.00792 -0.00087
F15 -0.00685 -0.01804 0.00642
F16 -0.00056 -0.00118 0.00039
F17 -0.00072 0.00078 0.00003
F18 -0.00204 0.00087 0.00093
F19 0.00021 -0.00001 0.00081
F20 0.00091 0.00026 0.00126
F21 -0.00165 0.00357 0.00219
F22 0.00052 -0.00536 0.00247
F23 -0.00066 0.00010 0.00211
F24 0.00300 0.00427 -0.00129
F25 0.00102 -0.00299 0.00108
F26 0.00009 -0.00075 -0.00108
F27 0.00026 -0.00050 0.00017
F28 -0.00073 -0.00092 -0.00355
F29 -0.00448 0.00567 -0.00083
F30 -0.00338 -0.00789 -0.00237
F31 0.00078 0.00023 -0.00112
F32 0.00024 0.00000 -0.00155

Rb4 moved by 0.00263 0.00471 0.01400
K1 -0.00008 0.00044 0.00042
K2 -0.00057 0.00058 0.00014
K3 0.00093 -0.00039 -0.00069
K4 0.00033 0.00081 0.00058
K5 -0.00085 -0.00033 0.00211
K6 -0.00529 -0.01026 -0.00647
Rb1 0.00693 0.00239 -0.00511
Rb2 -0.00013 -0.00089 -0.00129
Rb3 0.00010 -0.00122 0.00226
Rb4 0.00048 -0.01244 -0.04818
Rb5 -0.00069 0.00456 -0.00014
Rb6 0.00195 -0.00234 0.00236
Tl1 -0.00171 -0.00296 -0.00633
Tl2 0.00302 -0.00202 -0.00273
Tl3 -0.01150 0.01746 0.00074
Tl4 -0.00016 0.00915 0.00551
Tl5 -0.00029 -0.00034 0.00064
Tl6 0.00130 0.00215 0.00912
Hg1 0.00081 0.00056 -0.00097
Hg2 0.00062 0.00008 0.00210
Hg3 -0.00013 -0.00679 0.01657
Hg4 -0.00230 0.00170 0.00157
Hg5 0.00053 -0.00212 0.00064
Hg6 0.00000 0.00008 0.00058
Hg7 -0.00082 0.00158 0.00518
Au1 0.00043 -0.00016 0.00287
Au2 0.00006 -0.00009 0.00113
Au3 -0.00123 -0.00023 -0.00252
Au4 0.00049 -0.00094 0.00030
Au5 0.00049 0.00046 -0.00045
Au6 0.00103 0.00143 0.00136
Au7 0.00005 0.00053 0.00005
F1 0.00053 0.00478 -0.00136
F2 -0.00038 0.00094 -0.00094
F3 0.00086 0.00038 0.00163
F4 0.00408 -0.00458 0.00140
F5 0.00056 -0.00033 -0.00112
F6 0.00039 0.00045 -0.00081
F7 0.00088 0.00377 0.00819
F8 0.00029 -0.00028 0.00010
F9 0.00057 -0.00583 -0.00555
F10 -0.00015 -0.00007 -0.00034
F11 -0.00335 -0.00365 0.00038
F12 0.00160 0.00035 0.00208
F13 0.00682 0.00402 0.00068
F14 0.00322 -0.00378 0.00213
F15 -0.00461 0.00268 0.01993
F16 -0.00143 -0.00352 -0.00519
F17 -0.00063 0.00106 -0.00058
F18 0.00031 0.00485 -0.00361
F19 0.00068 -0.00061 -0.00128
F20 0.00043 -0.00052 0.00020
F21 -0.00214 0.00071 0.00308
F22 -0.00047 -0.00013 0.00438
F23 -0.00026 -0.00081 0.00058
F24 0.00223 0.00181 -0.00035
F25 0.00088 -0.00291 0.00063
F26 0.00082 0.00040 -0.00316
F27 0.00023 -0.00043 -0.00014
F28 -0.00022 -0.00054 -0.00162
F29 -0.00404 0.00287 -0.00026
F30 -0.00336 -0.00784 -0.00037
F31 0.00238 0.00650 0.00353
F32 -0.00054 -0.00027 -0.00356

Rb4 moved by -0.00263 -0.00471 -0.01400
K1 -0.00010 0.00051 -0.00107
K2 -0.00007 -0.00100 -0.00323
K3 0.00097 -0.00129 0.00017
K4 0.00050 0.00115 -0.00204
K5 -0.00074 -0.00369 0.00039
K6 -0.00694 -0.01095 0.00031
Rb1 0.00292 -0.00243 -0.00061
Rb2 0.00068 0.00347 0.00006
Rb3 -0.00013 0.00052 -0.00166
Rb4 0.00379 0.01487 0.04411
Rb5 -0.00242 -0.00554 -0.00204
Rb6 -0.00146 0.00137 -0.00242
Tl1 -0.00161 -0.00325 -0.00164
Tl2 0.00319 -0.00303 0.00278
Tl3 0.01291 0.01167 -0.02952
Tl4 -0.00075 0.00967 0.00527
Tl5 -0.00046 -0.00043 -0.00374
Tl6 -0.00658 0.01320 0.00926
Hg1 0.00101 0.00067 -0.00240
Hg2 0.00026 -0.00172 -0.00426
Hg3 0.00626 0.00388 0.00090
Hg4 -0.00169 0.00044 0.00021
Hg5 0.00079 -0.00058 -0.00208
Hg6 0.00023 0.00118 -0.00093
Hg7 0.00125 0.00039 0.00040
Au1 0.00024 -0.00100 -0.00403
Au2 -0.00010 0.00041 0.00040
Au3 -0.00100 -0.00064 -0.00252
Au4 0.00034 -0.00077 0.00025
Au5 0.00050 0.00030 -0.00037
Au6 0.00056 0.00170 0.00090
Au7 0.00025 0.00037 -0.00068
F1 0.00086 0.00349 -0.00606
F2 0.00017 -0.00155 0.00285
F3 -0.00151 -0.00259 0.00512
F4 0.00353 -0.00233 0.00301
F5 0.00011 0.00067 0.00146
F6 0.00008 -0.00098 0.00230
F7 -0.00247 0.00420 -0.00050
F8 0.00062 -0.00078 0.00186
F9 0.00121 -0.00426 -0.00746
F10 -0.00051 -0.00093 0.00124
F11 -0.00363 -0.00303 0.00167
F12 0.00088 0.00140 -0.00030
F13 -0.00072 -0.00298 -0.00812
F14 0.00325 -0.00324 -0.00308
F15 -0.00667 -0.01588 0.00317
F16 0.00019 0.00052 0.00319
F17 -0.00100 0.00035 0.00112
F18 -0.00238 0.00247 -0.00114
F19 -0.00047 0.00147 0.00302
F20 0.00159 0.00058 0.00265
F21 -0.00085 0.00215 0.00048
F22 -0.00016 -0.00256 -0.00052
F23 -0.00118 0.00041 0.00353
F24 0.00276 0.00251 -0.00107
F25 0.00119 -0.00306 0.00154
F26 -0.00043 -0.00055 0.00185
F27 0.00049 -0.00092 0.00018
F28 -0.00072 -0.00253 -0.00280
F29 -0.00389 0.00445 -0.00157
F30 -0.00340 -0.00935 -0.00299
F31 0.00032 0.00254 -0.00218
F32 0.00009 0.00079 -0.00259

Rb5 moved by 0.01500 0.00002 0.00002
K1 -0.00004 0.00044 0.00002
K2 -0.00031 -0.00020 -0.00145
K3 0.00799 -0.00103 -0.00115
K4 0.00039 0.00095 -0.00062
K5 -0.00089 -0.00209 0.00130
K6 -0.00086 -0.01249 -0.00442
Rb1 0.00503 -0.00039 -0.00277
Rb2 -0.00073 0.00128 -0.00106
Rb3 -0.00001 -0.00039 0.00043
Rb4 0.00053 0.00326 -0.00145
Rb5 -0.03826 -0.00792 -0.00957
Rb6 0.00041 -0.00030 0.00025
Tl1 -0.00249 -0.00058 -0.00551
Tl2 0.01194 -0.00436 0.00427
Tl3 0.00059 0.01462 -0.01443
Tl4 -0.00135 0.01042 0.00761
Tl5 -0.00034 -0.00034 -0.00121
Tl6 -0.00213 0.00687 0.00889
Hg1 0.00166 0.00039 -0.00194
Hg2 0.00042 -0.00077 -0.00096
Hg3 0.00272 0.00083 0.00797
Hg4 -0.00259 0.00144 0.00053
Hg5 0.00062 -0.00149 -0.00053
Hg6 0.00022 0.00062 -0.00009
Hg7 0.00666 0.00059 0.00147
Au1 -0.00049 -0.00246 0.00185
Au2 -0.00008 0.00037 0.00063
Au3 -0.00120 -0.00026 -0.00245
Au4 0.00043 -0.00116 0.00056
Au5 0.00039 0.00037 -0.00047
Au6 0.00077 0.00153 0.00124
Au7 0.00016 0.00045 -0.00061
F1 0.00017 0.00378 -0.00360
F2 -0.00013 -0.00021 0.00071
F3 -0.00007 -0.00127 0.00307
F4 0.00370 -0.00341 0.00215
F5 0.00037 0.00008 0.00010
F6 0.00031 -0.00021 0.00045
F7 -0.00078 0.00412 0.00410
F8 0.00043 -0.00047 0.00096
F9 0.00452 0.00015 -0.00441
F10 -0.00026 -0.00043 0.00039
F11 -0.00477 -0.00406 0.00376
F12 0.00371 -0.00234 0.00114
F13 0.00559 -0.00084 -0.00358
F14 0.00342 -0.00398 -0.00057
F15 -0.00549 -0.00719 0.01117
F16 -0.00064 -0.00153 -0.00113
F17 -0.00087 0.00075 0.00018
F18 0.00501 0.00984 -0.00115
F19 0.00012 0.00041 0.00079
F20 0.00092 0.00000 0.00125
F21 -0.00363 0.00047 0.00317
F22 -0.00063 -0.00051 0.00044
F23 -0.00065 -0.00023 0.00190
F24 0.00331 0.00293 -0.00184
F25 0.00123 -0.00302 0.00083
F26 0.00018 -0.00008 -0.00075
F27 -0.00008 -0.00078 -0.00027
F28 -0.00108 -0.00138 -0.00225
F29 -0.00462 0.00363 -0.00084
F30 -0.00381 -0.00828 -0.00143
F31 0.00145 0.00481 0.00110
F32 0.00393 0.00107 -0.00217

Rb5 moved by -0.01500 -0.00002 -0.00002
K1 -0.00015 0.00051 -0.00066
K2 -0.00033 -0.00022 -0.00164
K3 -0.00610 -0.00074 0.00059
K4 0.00043 0.00101 -0.00084
K5 -0.00069 -0.00195 0.00120
K6 -0.01135 -0.00866 -0.00174
Rb1 0.00480 0.00035 -0.00292
Rb2 0.00129 0.00130 -0.00016
Rb3 -0.00001 -0.00031 0.00016
Rb4 0.00310 -0.00018 -0.00265
Rb5 0.03552 0.00676 0.00751
Rb6 0.00006 -0.00063 -0.00031
Tl1 -0.00080 -0.00560 -0.00246
Tl2 -0.00573 -0.00078 -0.00414
Tl3 0.00106 0.01451 -0.01454
Tl4 0.00046 0.00842 0.00320
Tl5 -0.00041 -0.00043 -0.00188
Tl6 -0.00310 0.00842 0.00942
Hg1 0.00015 0.00084 -0.00144
Hg2 0.00045 -0.00087 -0.00121
Hg3 0.00333 -0.00385 0.00958
Hg4 -0.00140 0.00070 0.00125
Hg5 0.00070 -0.00120 -0.00091
Hg6 0.00001 0.00064 -0.00026
Hg7 -0.00627 0.00143 0.00404
Au1 0.00120 0.00131 -0.00297
Au2 0.00005 -0.00006 0.00091
Au3 -0.00103 -0.00060 -0.00259
Au4 0.00040 -0.00054 -0.00001
Au5 0.00060 0.00040 -0.00036
Au6 0.00082 0.00160 0.00102
Au7 0.00015 0.00045 -0.00002
F1 0.00121 0.00448 -0.00378
F2 -0.00007 -0.00040 0.00120
F3 -0.00057 -0.00092 0.00351
F4 0.00392 -0.00351 0.00225
F5 0.00030 0.00026 0.00025
F6 0.00017 -0.00033 0.00102
F7 -0.00089 0.00387 0.00360
F8 0.00048 -0.00059 0.00100
F9 -0.00273 -0.01038 -0.00868
F10 -0.00040 -0.00056 0.00051
F11 -0.00217 -0.00262 -0.00172
F12 -0.00103 0.00385 0.00082
F13 0.00093 0.00211 -0.00323
F14 0.00306 -0.00309 -0.00034
F15 -0.00569 -0.00677 0.01130
F16 -0.00060 -0.00146 -0.00086
F17 -0.00076 0.00066 0.00036
F18 -0.00685 -0.00194 -0.00348
F19 0.00009 0.00046 0.00097
F20 0.00109 0.00007 0.00159
F21 0.00038 0.00235 0.00053
F22 0.00009 -0.00214 0.00351
F23 -0.00078 -0.00016 0.00221
F24 0.00169 0.00140 0.00041
F25 0.00084 -0.00295 0.00134
F26 0.00021 -0.00007 -0.00056
F27 0.00078 -0.00055 0.00032
F28 0.00014 -0.00169 -0.00219
F29 -0.00332 0.00370 -0.00099
F30 -0.00295 -0.00891 -0.00193
F31 0.00126 0.00421 0.00017
F32 -0.00510 -0.00043 -0.00427

Rb5 moved by 0.00121 0.01495 0.00001
K1 -0.00007 0.00041 -0.00097
K2 -0.00032 -0.00010 -0.00177
K3 0.00106 -0.00092 0.00159
K4 0.00038 0.00095 -0.00063
K5 -0.00083 -0.00167 0.00030
K6 -0.00743 -0.01070 -0.00130
Rb1 0.00485 0.00154 -0.00310
Rb2 0.00012 -0.00021 -0.00097
Rb3 -0.00001 -0.00040 0.00026
Rb4 0.00224 0.00644 0.00175
Rb5 -0.01176 -0.05893 -0.00099
Rb6 0.00031 -0.00070 0.00012
Tl1 0.00173 0.00512 -0.00741
Tl2 0.00223 -0.00697 -0.00506
Tl3 0.00073 0.01560 -0.01390
Tl4 -0.00120 0.01282 0.01402
Tl5 -0.00045 -0.00030 -0.00220
Tl6 -0.00321 0.01303 0.00972
Hg1 0.00105 0.00002 -0.00091
Hg2 0.00041 -0.00087 -0.00133
Hg3 0.00322 0.00281 0.00775
Hg4 -0.00189 -0.00013 0.00121
Hg5 0.00066 -0.00148 -0.00093
Hg6 0.00042 0.00126 0.00004
Hg7 0.00264 -0.00026 -0.00086
Au1 -0.00095 0.00177 -0.00781
Au2 -0.00061 0.00105 0.00042
Au3 -0.00107 -0.00050 -0.00218
Au4 0.00036 -0.00090 0.00025
Au5 0.00054 0.00070 -0.00051
Au6 0.00098 0.00185 0.00054
Au7 0.00015 0.00047 -0.00077
F1 0.00022 0.00275 -0.00360
F2 -0.00006 -0.00033 0.00132
F3 -0.00027 -0.00095 0.00292
F4 0.00403 -0.00395 0.00236
F5 0.00016 0.00051 0.00042
F6 0.00014 -0.00036 0.00140
F7 -0.00042 0.00237 0.00352
F8 0.00049 -0.00067 0.00091
F9 0.00862 0.01013 -0.00325
F10 -0.00029 -0.00057 0.00057
F11 -0.00286 -0.00136 0.00011
F12 -0.00062 0.00696 0.00157
F13 0.00234 0.00457 -0.00037
F14 0.00340 -0.00666 -0.00184
F15 -0.00563 -0.00835 0.01115
F16 -0.00056 -0.00165 -0.00071
F17 -0.00107 0.00047 -0.00002
F18 0.00579 0.01175 -0.00085
F19 0.00003 0.00051 0.00096
F20 0.00128 0.00006 0.00187
F21 -0.00165 0.00406 0.00250
F22 -0.00149 0.00364 0.00106
F23 -0.00085 -0.00025 0.00252
F24 0.00232 0.00225 0.00071
F25 0.00123 -0.00303 0.00074
F26 0.00023 -0.00009 -0.00072
F27 -0.00003 -0.00098 -0.00162
F28 -0.00055 -0.00085 -0.00170
F29 -0.00401 0.00324 0.00039
F30 -0.00420 -0.01169 -0.00292
F31 0.00154 0.00425 -0.00053
F32 -0.00157 0.00341 -0.00323

Rb5 moved by -0.00121 -0.01495 -0.00001
K1 -0.00011 0.00055 0.00032
K2 -0.00032 -0.00032 -0.00132
K3 0.00082 -0.00073 -0.00211
K4 0.00045 0.00101 -0.00083
K5 -0.00075 -0.00236 0.00220
K6 -0.00476 -0.01059 -0.00490
Rb1 0.00499 -0.00159 -0.00258
Rb2 0.00043 0.00279 -0.00027
Rb3 -0.00002 -0.00030 0.00033
Rb4 0.00142 -0.00329 -0.00576
Rb5 0.00865 0.05842 -0.00052
Rb6 0.00016 -0.00025 -0.00018
Tl1 -0.00513 -0.01144 -0.00045
Tl2 0.00399 0.00195 0.00508
Tl3 0.00092 0.01351 -0.01506
Tl4 0.00029 0.00598 -0.00331
Tl5 -0.00031 -0.00047 -0.00091
Tl6 -0.00204 0.00227 0.00859
Hg1 0.00076 0.00122 -0.00245
Hg2 0.00046 -0.00078 -0.00085
Hg3 0.00285 -0.00581 0.00978
Hg4 -0.00209 0.00227 0.00058
Hg5 0.00066 -0.00121 -0.00052
Hg6 -0.00019 0.00000 -0.00040
Hg7 -0.00218 0.00219 0.00647
Au1 0.00159 -0.00290 0.00657
Au2 0.00058 -0.00074 0.00111
Au3 -0.00116 -0.00037 -0.00287
Au4 0.00047 -0.00081 0.00030
Au5 0.00045 0.00006 -0.00031
Au6 0.00061 0.00128 0.00172
Au7 0.00015 0.00044 0.00013
F1 0.00115 0.00552 -0.00377
F2 -0.00015 -0.00028 0.00060
F3 -0.00037 -0.00123 0.00366
F4 0.00359 -0.00296 0.00203
F5 0.00051 -0.00017 -0.00008
F6 0.00033 -0.00018 0.00009
F7 -0.00123 0.00562 0.00418
F8 0.00042 -0.00039 0.00105
F9 -0.00739 -0.02142 -0.01036
F10 -0.00036 -0.00042 0.00033
F11 -0.00411 -0.00532 0.00191
F12 0.00337 -0.00547 0.00040
F13 0.00400 -0.00278 -0.00648
F14 0.00308 -0.00040 0.00095
F15 -0.00554 -0.00561 0.01131
F16 -0.00068 -0.00134 -0.00128
F17 -0.00055 0.00094 0.00056
F18 -0.00740 -0.00378 -0.00383
F19 0.00018 0.00036 0.00079
F20 0.00074 0.00001 0.00099
F21 -0.00142 -0.00123 0.00111
F22 0.00089 -0.00630 0.00285
F23 -0.00058 -0.00014 0.00159
F24 0.00267 0.00207 -0.00214
F25 0.00083 -0.00294 0.00144
F26 0.00016 -0.00006 -0.00058
F27 0.00074 -0.00037 0.00166
F28 -0.00039 -0.00221 -0.00272
F29 -0.00391 0.00406 -0.00222
F30 -0.00254 -0.00551 -0.00042
F31 0.00118 0.00479 0.00181
F32 0.00110 -0.00286 -0.00296

Rb5 moved by 0.00263 0.00471 0.01400
K1 -0.00011 0.00014 0.00105
K2 -0.00039 -0.00010 -0.00070
K3 0.00255 0.00011 -0.00264
K4 0.00035 0.00108 0.00009
K5 -0.00083 -0.00243 0.00205
K6 -0.00642 -0.00871 -0.00490
Rb1 0.00507 -0.00034 -0.00330
Rb2 -0.00065 0.00090 0.00318
Rb3 0.00006 -0.00041 0.00140
Rb4 0.00174 0.00709 -0.00107
Rb5 -0.01809 -0.01927 -0.02396
Rb6 0.00029 0.00014 0.00128
Tl1 -0.00200 -0.00372 -0.00837
Tl2 0.00753 -0.00901 0.00366
Tl3 0.00062 0.01646 -0.01220
Tl4 -0.00053 0.01358 0.01048
Tl5 -0.00028 -0.00058 0.00041
Tl6 -0.00288 0.00848 0.00621
Hg1 0.00059 0.00050 -0.00029
Hg2 0.00030 -0.00075 0.00047
Hg3 0.00306 -0.00040 0.00651
Hg4 -0.00204 0.00013 0.00262
Hg5 0.00052 -0.00182 0.00024
Hg6 0.00036 0.00093 0.00027
Hg7 0.00121 -0.00173 0.00221
Au1 0.00044 -0.00344 0.00001
Au2 -0.00035 0.00053 0.00082
Au3 -0.00120 -0.00058 -0.00254
Au4 0.00037 -0.00119 0.00037
Au5 0.00058 0.00050 -0.00053
Au6 0.00090 0.00144 0.00142
Au7 0.00031 0.00050 -0.00036
F1 0.00023 0.00329 -0.00189
F2 -0.00023 0.00015 -0.00040
F3 -0.00016 -0.00190 0.00216
F4 0.00386 -0.00379 0.00177
F5 0.00058 -0.00012 -0.00067
F6 0.00037 0.00054 -0.00139
F7 -0.00035 0.00307 0.00557
F8 0.00044 -0.00084 0.00051
F9 0.00705 0.00690 -0.00025
F10 -0.00029 -0.00020 -0.00001
F11 -0.00118 -0.00199 -0.00145
F12 0.00303 0.00136 0.00421
F13 0.00378 0.00070 -0.00025
F14 0.00337 -0.00320 0.00118
F15 -0.00544 -0.00764 0.01076
F16 -0.00096 -0.00187 -0.00236
F17 -0.00093 0.00065 -0.00038
F18 -0.00076 0.00420 0.00109
F19 0.00042 -0.00007 -0.00005
F20 0.00054 -0.00007 0.00044
F21 -0.00247 0.00276 0.00438
F22 -0.00135 0.00093 0.00267
F23 -0.00040 -0.00019 0.00107
F24 0.00278 0.00368 -0.00190
F25 0.00106 -0.00322 0.00025
F26 0.00029 -0.00015 -0.00178
F27 0.00003 -0.00111 -0.00076
F28 -0.00073 -0.00146 -0.00405
F29 -0.00475 0.00488 -0.00105
F30 -0.00320 -0.00811 -0.00011
F31 0.00162 0.00291 -0.00068
F32 0.00264 0.00179 -0.00051

Rb5 moved by -0.00263 -0.00471 -0.01400
K1 -0.00007 0.00081 -0.00169
K2 -0.00025 -0.00032 -0.00239
K3 -0.00069 -0.00178 0.00213
K4 0.00048 0.00087 -0.00155
K5 -0.00075 -0.00161 0.00045
K6 -0.00576 -0.01254 -0.00134
Rb1 0.00477 0.00029 -0.00240
Rb2 0.00118 0.00166 -0.00434
Rb3 -0.00009 -0.00029 -0.00080
Rb4 0.00191 -0.00392 -0.00301
Rb5 0.01530 0.01899 0.02169
Rb6 0.00018 -0.00108 -0.00133
Tl1 -0.00131 -0.00245 0.00041
Tl2 -0.00123 0.00386 -0.00362
Tl3 0.00102 0.01268 -0.01676
Tl4 -0.00038 0.00516 0.00025
Tl5 -0.00048 -0.00020 -0.00350
Tl6 -0.00236 0.00679 0.01210
Hg1 0.00122 0.00074 -0.00308
Hg2 0.00057 -0.00089 -0.00264
Hg3 0.00299 -0.00266 0.01104
Hg4 -0.00194 0.00203 -0.00087
Hg5 0.00080 -0.00088 -0.00168
Hg6 -0.00014 0.00032 -0.00062
Hg7 -0.00080 0.00370 0.00342
Au1 0.00023 0.00233 -0.00113
Au2 0.00032 -0.00022 0.00072
Au3 -0.00103 -0.00029 -0.00250
Au4 0.00046 -0.00052 0.00018
Au5 0.00041 0.00026 -0.00030
Au6 0.00069 0.00168 0.00084
Au7 -0.00001 0.00040 -0.00027
F1 0.00115 0.00499 -0.00548
F2 0.00003 -0.00075 0.00231
F3 -0.00048 -0.00029 0.00441
F4 0.00376 -0.00313 0.00263
F5 0.00009 0.00045 0.00102
F6 0.00010 -0.00107 0.00286
F7 -0.00131 0.00491 0.00214
F8 0.00047 -0.00022 0.00144
F9 -0.00555 -0.01770 -0.01290
F10 -0.00037 -0.00079 0.00090
F11 -0.00580 -0.00471 0.00347
F12 -0.00053 0.00039 -0.00240
F13 0.00276 0.00052 -0.00655
F14 0.00311 -0.00387 -0.00208
F15 -0.00574 -0.00633 0.01171
F16 -0.00028 -0.00112 0.00037
F17 -0.00069 0.00076 0.00092
F18 -0.00141 0.00322 -0.00564
F19 -0.00020 0.00094 0.00180
F20 0.00147 0.00013 0.00240
F21 -0.00060 0.00009 -0.00078
F22 0.00090 -0.00351 0.00147
F23 -0.00104 -0.00020 0.00304
F24 0.00221 0.00066 0.00046
F25 0.00100 -0.00275 0.00194
F26 0.00010 0.00000 0.00047
F27 0.00069 -0.00022 0.00080
F28 -0.00021 -0.00160 -0.00038
F29 -0.00318 0.00244 -0.00077
F30 -0.00356 -0.00910 -0.00324
F31 0.00110 0.00610 0.00196
F32 -0.00328 -0.00122 -0.00569

Rb6 moved by 0.01500 0.00002 0.00002
K1 -0.00087 0.00111 -0.00028
K2 -0.00115 0.00084 -0.00077
K3 0.00092 -0.00084 -0.00034
K4 -0.00136 0.00116 0.00082
K5 -0.00051 -0.00212 0.00130
K6 -0.00674 -0.01076 -0.00439
Rb1 0.00446 0.00011 -0.00318
Rb2 0.00538 0.00053 -0.00087
Rb3 0.00594 0.00057 -0.00340
Rb4 0.00319 0.00089 -0.00027
Rb5 -0.00138 -0.00039 -0.00108
Rb6 -0.08500 -0.00874 -0.00385
Tl1 -0.00156 -0.00320 -0.00412
Tl2 0.00112 -0.00201 -0.00102
Tl3 0.02570 0.02165 -0.01737
Tl4 -0.00048 0.00938 0.00532
Tl5 -0.00004 -0.00033 -0.00153
Tl6 -0.00258 0.00771 0.00861
Hg1 0.00103 0.00071 -0.00165
Hg2 0.00196 -0.00229 -0.00161
Hg3 0.00297 -0.00157 0.00878
Hg4 -0.00207 0.00111 0.00101
Hg5 0.00040 -0.00126 -0.00083
Hg6 0.00025 0.00068 -0.00031
Hg7 0.00016 0.00103 0.00274
Au1 0.00033 -0.00058 -0.00059
Au2 0.00000 0.00015 0.00076
Au3 -0.00113 -0.00046 -0.00255
Au4 0.00039 -0.00082 0.00026
Au5 0.00051 0.00039 -0.00044
Au6 0.00077 0.00156 0.00117
Au7 0.00012 0.00040 -0.00039
F1 0.00089 0.00414 -0.00360
F2 0.00198 -0.00053 0.00134
F3 0.02875 -0.00003 0.00837
F4 0.00593 -0.00469 0.00249
F5 0.00039 -0.00001 -0.00024
F6 -0.00057 -0.00075 0.00080
F7 -0.00113 0.00366 0.00476
F8 0.00013 -0.00040 0.00101
F9 0.00086 -0.00505 -0.00641
F10 -0.00064 -0.00044 0.00025
F11 -0.00354 -0.00333 0.00109
F12 0.00121 0.00065 0.00079
F13 0.00309 0.00056 -0.00337
F14 0.00316 -0.00337 -0.00044
F15 -0.00722 -0.00584 0.01100
F16 -0.00214 -0.00201 -0.00156
F17 -0.00067 0.00064 0.00059
F18 -0.00097 0.00371 -0.00230
F19 0.00132 0.00164 0.00197
F20 0.00084 -0.00002 0.00122
F21 -0.00143 0.00175 0.00214
F22 0.00066 -0.00327 0.00049
F23 -0.00058 -0.00003 0.00197
F24 0.00265 0.00210 -0.00085
F25 0.00110 -0.00299 0.00106
F26 0.01329 0.00558 0.01201
F27 0.00036 -0.00068 0.00005
F28 0.00204 -0.00484 -0.00258
F29 -0.00411 0.00388 -0.00078
F30 -0.00339 -0.00858 -0.00154
F31 0.00715 0.00366 -0.00672
F32 -0.00021 0.00025 -0.00292

Rb6 moved by -0.01500 -0.00002 -0.00002
K1 0.00070 -0.00014 -0.00037
K2 0.00050 -0.00127 -0.00233
K3 0.00097 -0.00084 -0.00019
K4 0.00217 0.00078 -0.00233
K5 -0.00107 -0.00191 0.00121
K6 -0.00547 -0.01048 -0.00181
Rb1 0.00538 -0.00016 -0.00251
Rb2 -0.00485 0.00197 -0.00038
Rb3 -0.00599 -0.00131 0.00412
Rb4 0.00046 0.00221 -0.00385
Rb5 -0.00173 -0.00051 -0.00110
Rb6 0.08662 0.00678 0.00402
Tl1 -0.00177 -0.00299 -0.00384
Tl2 0.00513 -0.00304 0.00114
Tl3 -0.02401 0.00782 -0.01167
Tl4 -0.00043 0.00944 0.00546
Tl5 -0.00072 -0.00044 -0.00156
Tl6 -0.00267 0.00759 0.00970
Hg1 0.00079 0.00052 -0.00171
Hg2 -0.00107 0.00064 -0.00054
Hg3 0.00308 -0.00146 0.00877
Hg4 -0.00192 0.00104 0.00077
Hg5 0.00091 -0.00141 -0.00065
Hg6 -0.00002 0.00058 -0.00004
Hg7 0.00026 0.00094 0.00285
Au1 0.00034 -0.00058 -0.00055
Au2 -0.00003 0.00016 0.00077
Au3 -0.00110 -0.00041 -0.00249
Au4 0.00044 -0.00088 0.00029
Au5 0.00048 0.00037 -0.00039
Au6 0.00081 0.00156 0.00109
Au7 0.00018 0.00050 -0.00024
F1 0.00049 0.00413 -0.00378
F2 -0.00219 -0.00012 0.00064
F3 -0.03188 -0.00196 -0.00219
F4 0.00176 -0.00219 0.00190
F5 0.00027 0.00035 0.00059
F6 0.00103 0.00023 0.00066
F7 -0.00052 0.00433 0.00295
F8 0.00079 -0.00066 0.00094
F9 0.00092 -0.00504 -0.00660
F10 0.00000 -0.00054 0.00064
F11 -0.00344 -0.00335 0.00096
F12 0.00128 0.00111 0.00101
F13 0.00346 0.00064 -0.00340
F14 0.00332 -0.00370 -0.00045
F15 -0.00397 -0.00815 0.01149
F16 0.00090 -0.00100 -0.00045
F17 -0.00097 0.00077 -0.00006
F18 -0.00119 0.00372 -0.00222
F19 -0.00116 -0.00072 -0.00017
F20 0.00118 0.00009 0.00163
F21 -0.00155 0.00112 0.00142
F22 -0.00135 0.00060 0.00335
F23 -0.00086 -0.00036 0.00214
F24 0.00232 0.00223 -0.00057
F25 0.00096 -0.00298 0.00111
F26 -0.01203 -0.00527 -0.01262
F27 0.00035 -0.00066 -0.00002
F28 -0.00302 0.00173 -0.00190
F29 -0.00381 0.00342 -0.00104
F30 -0.00336 -0.00862 -0.00181
F31 -0.00388 0.00546 0.00749
F32 -0.00025 0.00027 -0.00323

Rb6 moved by 0.00121 0.01495 0.00001
K1 0.00076 0.00523 -0.00216
K2 0.00060 0.00360 0.00115
K3 0.00085 -0.00068 0.00029
K4 0.00048 -0.00120 0.00117
K5 -0.00083 0.00039 0.00085
K6 -0.00646 -0.01223 -0.00287
Rb1 0.00495 0.00232 -0.00467
Rb2 -0.00053 0.00116 0.00053
Rb3 0.00163 -0.00312 -0.00096
Rb4 0.00171 0.00009 -0.00335
Rb5 -0.00137 -0.00068 -0.00039
Rb6 -0.01481 -0.03694 -0.01103
Tl1 -0.00164 -0.00197 -0.00358
Tl2 0.00401 0.00490 0.00757
Tl3 0.01297 0.01405 -0.01746
Tl4 -0.00042 0.00923 0.00590
Tl5 -0.00057 0.00147 -0.00294
Tl6 -0.00254 0.00799 0.00823
Hg1 0.00089 0.00020 -0.00111
Hg2 -0.00091 0.00194 0.00193
Hg3 0.00290 -0.00167 0.00850
Hg4 -0.00220 0.00150 0.00169
Hg5 0.00022 0.00036 -0.00378
Hg6 0.00022 0.00035 -0.00036
Hg7 0.00031 0.00083 0.00313
Au1 0.00032 -0.00073 -0.00040
Au2 -0.00009 0.00009 0.00067
Au3 -0.00124 -0.00036 -0.00249
Au4 0.00046 -0.00071 0.00013
Au5 0.00058 0.00035 -0.00052
Au6 0.00067 0.00144 0.00116
Au7 0.00018 0.00078 -0.00033
F1 0.00076 0.00425 -0.00298
F2 0.00020 0.00056 0.00398
F3 -0.00152 0.00106 0.00387
F4 0.00107 -0.00250 0.00282
F5 0.00034 -0.00018 -0.00124
F6 -0.00042 -0.00186 0.00275
F7 -0.00096 0.00385 0.00541
F8 0.00018 -0.00013 0.00080
F9 0.00088 -0.00523 -0.00686
F10 0.00022 -0.00080 0.00121
F11 -0.00338 -0.00338 0.00058
F12 0.00096 0.00013 0.00010
F13 0.00331 0.00092 -0.00330
F14 0.00326 -0.00402 -0.00042
F15 -0.00479 -0.00819 0.01262
F16 -0.00146 -0.00322 -0.00282
F17 -0.00099 0.00109 0.00066
F18 -0.00100 0.00409 -0.00259
F19 0.00186 0.00100 -0.00121
F20 0.00127 -0.00124 0.00187
F21 -0.00029 0.00125 0.00004
F22 -0.00160 -0.00041 -0.00108
F23 -0.00042 -0.00207 0.00184
F24 0.00126 -0.00019 -0.00077
F25 0.00098 -0.00286 0.00067
F26 0.00754 0.00527 0.00530
F27 0.00029 -0.00049 -0.00023
F28 -0.00523 0.01426 -0.00001
F29 -0.00298 0.00073 -0.00091
F30 -0.00362 -0.00919 -0.00169
F31 0.00351 0.00894 0.00059
F32 -0.00034 0.00051 -0.00347

Rb6 moved by -0.00121 -0.01495 -0.00001
K1 -0.00096 -0.00435 0.00154
K2 -0.00122 -0.00399 -0.00420
K3 0.00105 -0.00101 -0.00082
K4 0.00035 0.00314 -0.00267
K5 -0.00075 -0.00444 0.00165
K6 -0.00574 -0.00900 -0.00331
Rb1 0.00489 -0.00237 -0.00104
Rb2 0.00109 0.00145 -0.00175
Rb3 -0.00164 0.00246 0.00152
Rb4 0.00195 0.00299 -0.00070
Rb5 -0.00173 -0.00021 -0.00179
Rb6 0.01434 0.03715 0.01107
Tl1 -0.00169 -0.00422 -0.00439
Tl2 0.00221 -0.01004 -0.00761
Tl3 -0.01115 0.01493 -0.01152
Tl4 -0.00048 0.00958 0.00487
Tl5 -0.00018 -0.00224 -0.00013
Tl6 -0.00270 0.00729 0.01009
Hg1 0.00092 0.00103 -0.00226
Hg2 0.00179 -0.00360 -0.00409
Hg3 0.00315 -0.00136 0.00905
Hg4 -0.00179 0.00065 0.00009
Hg5 0.00110 -0.00305 0.00234
Hg6 0.00001 0.00092 0.00000
Hg7 0.00011 0.00115 0.00246
Au1 0.00035 -0.00043 -0.00074
Au2 0.00005 0.00022 0.00086
Au3 -0.00099 -0.00051 -0.00255
Au4 0.00037 -0.00100 0.00042
Au5 0.00041 0.00041 -0.00031
Au6 0.00091 0.00169 0.00111
Au7 0.00012 0.00012 -0.00030
F1 0.00062 0.00403 -0.00440
F2 -0.00041 -0.00132 -0.00192
F3 0.00105 -0.00326 0.00274
F4 0.00665 -0.00406 0.00151
F5 0.00033 0.00052 0.00158
F6 0.00090 0.00133 -0.00129
F7 -0.00070 0.00415 0.00229
F8 0.00074 -0.00093 0.00117
F9 0.00090 -0.00486 -0.00615
F10 -0.00088 -0.00020 -0.00031
F11 -0.00360 -0.00330 0.00148
F12 0.00154 0.00163 0.00171
F13 0.00324 0.00027 -0.00348
F14 0.00322 -0.00304 -0.00048
F15 -0.00637 -0.00574 0.00985
F16 0.00022 0.00025 0.00083
F17 -0.00064 0.00031 -0.00012
F18 -0.00116 0.00334 -0.00194
F19 -0.00172 0.00001 0.00311
F20 0.00073 0.00131 0.00096
F21 -0.00272 0.00161 0.00354
F22 0.00097 -0.00231 0.00494
F23 -0.00100 0.00169 0.00226
F24 0.00375 0.00454 -0.00065
F25 0.00108 -0.00311 0.00150
F26 -0.00696 -0.00544 -0.00647
F27 0.00042 -0.00085 0.00027
F28 0.00464 -0.01861 -0.00488
F29 -0.00496 0.00660 -0.00091
F30 -0.00314 -0.00801 -0.00165
F31 -0.00080 0.00006 0.00072
F32 -0.00012 0.00001 -0.00268

Rb6 moved by 0.00263 0.00471 0.01400
K1 0.00004 0.00141 -0.00268
K2 0.00044 0.00306 -0.00117
K3 0.00077 -0.00065 0.00085
K4 0.00140 0.00144 0.00659
K5 -0.00080 -0.00109 0.00005
K6 -0.00706 -0.01124 0.00076
Rb1 0.00475 -0.00004 -0.00291
Rb2 0.00021 0.00273 -0.00169
Rb3 -0.00158 -0.00230 0.00073
Rb4 0.00352 -0.00048 0.00042
Rb5 -0.00121 -0.00040 0.00035
Rb6 -0.02134 -0.02338 -0.03424
Tl1 -0.00156 -0.00229 -0.00290
Tl2 0.00282 0.00585 0.00402
Tl3 0.00705 0.01234 -0.02700
Tl4 -0.00047 0.00938 0.00711
Tl5 -0.00023 -0.00045 -0.00240
Tl6 -0.00256 0.00749 0.01170
Hg1 0.00107 0.00078 -0.00074
Hg2 -0.00174 0.00255 0.00073
Hg3 0.00318 -0.00177 0.01033
Hg4 -0.00224 0.00175 0.00184
Hg5 0.00078 -0.00313 0.00119
Hg6 -0.00011 0.00003 0.00081
Hg7 0.00024 0.00074 0.00410
Au1 0.00019 -0.00050 0.00024
Au2 0.00001 0.00022 0.00077
Au3 -0.00097 -0.00037 -0.00239
Au4 0.00045 -0.00102 0.00033
Au5 0.00044 0.00032 -0.00021
Au6 0.00090 0.00147 0.00110
Au7 0.00013 0.00076 -0.00010
F1 0.00092 0.00481 -0.00547
F2 0.00014 0.00169 0.00219
F3 0.00853 0.00029 0.00656
F4 0.00371 -0.00326 0.00542
F5 0.00028 -0.00090 -0.00122
F6 0.00004 -0.00037 0.00259
F7 -0.00102 0.00488 0.00227
F8 -0.00035 -0.00031 -0.00031
F9 0.00102 -0.00544 -0.00801
F10 -0.00052 0.00049 -0.00019
F11 -0.00340 -0.00342 0.00019
F12 0.00079 -0.00011 -0.00042
F13 0.00322 0.00115 -0.00512
F14 0.00312 -0.00399 -0.00174
F15 -0.00601 -0.00594 0.01226
F16 -0.00083 -0.00252 -0.00005
F17 -0.00028 0.00140 -0.00101
F18 -0.00092 0.00426 -0.00410
F19 0.00198 -0.00054 0.00153
F20 0.00103 -0.00031 0.00194
F21 -0.00046 0.00057 0.00030
F22 -0.00154 -0.00446 -0.00164
F23 -0.00054 -0.00137 0.00248
F24 0.00158 0.00042 0.00006
F25 0.00110 -0.00311 0.00027
F26 0.01365 0.00592 0.01460
F27 0.00030 -0.00056 -0.00060
F28 -0.00302 0.00709 0.00124
F29 -0.00319 0.00201 -0.00070
F30 -0.00349 -0.00951 -0.00261
F31 -0.00193 0.00724 0.00810
F32 -0.00049 0.00064 -0.00439

Rb6 moved by -0.00263 -0.00471 -0.01400
K1 -0.00022 -0.00044 0.00203
K2 -0.00108 -0.00345 -0.00193
K3 0.00112 -0.00104 -0.00138
K4 -0.00056 0.00052 -0.00791
K5 -0.00078 -0.00295 0.00245
K6 -0.00512 -0.00999 -0.00699
Rb1 0.00509 -0.00002 -0.00276
Rb2 0.00033 -0.00014 0.00050
Rb3 0.00156 0.00158 -0.00016
Rb4 0.00011 0.00360 -0.00449
Rb5 -0.00190 -0.00050 -0.00253
Rb6 0.02085 0.02231 0.03339
Tl1 -0.00177 -0.00391 -0.00506
Tl2 0.00343 -0.01102 -0.00395
Tl3 -0.00540 0.01671 -0.00204
Tl4 -0.00044 0.00944 0.00367
Tl5 -0.00052 -0.00032 -0.00071
Tl6 -0.00268 0.00780 0.00663
Hg1 0.00075 0.00046 -0.00263
Hg2 0.00260 -0.00418 -0.00291
Hg3 0.00287 -0.00126 0.00722
Hg4 -0.00175 0.00040 -0.00005
Hg5 0.00054 0.00043 -0.00265
Hg6 0.00034 0.00123 -0.00116
Hg7 0.00018 0.00124 0.00149
Au1 0.00049 -0.00065 -0.00138
Au2 -0.00004 0.00009 0.00076
Au3 -0.00126 -0.00050 -0.00265
Au4 0.00038 -0.00068 0.00022
Au5 0.00055 0.00044 -0.00061
Au6 0.00068 0.00166 0.00117
Au7 0.00017 0.00015 -0.00053
F1 0.00045 0.00345 -0.00191
F2 -0.00034 -0.00240 -0.00014
F3 -0.00928 -0.00241 0.00012
F4 0.00394 -0.00364 -0.00101
F5 0.00039 0.00123 0.00155
F6 0.00042 -0.00017 -0.00110
F7 -0.00064 0.00311 0.00541
F8 0.00125 -0.00075 0.00226
F9 0.00076 -0.00465 -0.00500
F10 -0.00014 -0.00148 0.00110
F11 -0.00358 -0.00326 0.00186
F12 0.00170 0.00188 0.00222
F13 0.00333 0.00004 -0.00166
F14 0.00336 -0.00308 0.00084
F15 -0.00516 -0.00800 0.01019
F16 -0.00041 -0.00046 -0.00191
F17 -0.00134 0.00002 0.00154
F18 -0.00124 0.00317 -0.00042
F19 -0.00189 0.00161 0.00046
F20 0.00098 0.00038 0.00091
F21 -0.00254 0.00231 0.00326
F22 0.00090 0.00181 0.00549
F23 -0.00090 0.00098 0.00164
F24 0.00341 0.00392 -0.00150
F25 0.00097 -0.00286 0.00189
F26 -0.01242 -0.00574 -0.01546
F27 0.00041 -0.00078 0.00064
F28 0.00219 -0.01058 -0.00572
F29 -0.00474 0.00532 -0.00113
F30 -0.00326 -0.00769 -0.00074
F31 0.00484 0.00182 -0.00692
F32 0.00004 -0.00011 -0.00176

Tl1 moved by 0.01500 0.00002 0.00002
K1 0.00038 0.00039 -0.00024
K2 -0.00029 -0.00018 -0.00154
K3 0.00446 -0.00493 0.00336
K4 0.00042 0.00100 -0.00071
K5 -0.00249 -0.00213 0.00196
K6 -0.00583 -0.01052 -0.00311
Rb1 0.01647 -0.00202 -0.00202
Rb2 -0.00070 0.00185 -0.00018
Rb3 -0.00002 -0.00034 0.00041
Rb4 0.00137 0.00125 -0.00191
Rb5 -0.00242 0.00307 -0.00250
Rb6 0.00034 -0.00045 0.00006
Tl1 -0.04541 -0.00603 -0.01847
Tl2 0.01636 -0.00560 0.00222
Tl3 -0.00006 0.01462 -0.01447
Tl4 -0.00085 0.00891 0.00269
Tl5 -0.00045 -0.00051 -0.00127
Tl6 -0.00527 0.02324 0.01582
Hg1 0.00096 0.00062 -0.00161
Hg2 0.00047 -0.00075 -0.00083
Hg3 0.00420 -0.00301 0.00700
Hg4 -0.00200 0.00121 0.00093
Hg5 0.00073 -0.00118 -0.00054
Hg6 0.00016 0.00061 -0.00005
Hg7 0.00046 0.00096 0.00240
Au1 0.00026 -0.00045 -0.00084
Au2 0.00019 0.00004 0.00081
Au3 -0.00068 -0.00056 -0.00237
Au4 0.00056 -0.00095 0.00020
Au5 0.00028 -0.00008 -0.00007
Au6 0.00079 0.00155 0.00108
Au7 -0.00009 0.00036 -0.00030
F1 -0.00057 0.00407 -0.00364
F2 -0.00013 -0.00034 0.00089
F3 -0.00031 -0.00108 0.00314
F4 0.00373 -0.00365 0.00224
F5 0.00029 0.00017 0.00018
F6 0.00034 -0.00019 0.00034
F7 -0.00046 0.00113 0.00360
F8 0.00039 -0.00054 0.00094
F9 0.00459 -0.00562 -0.00112
F10 -0.00034 -0.00048 0.00034
F11 -0.00386 -0.00340 0.00105
F12 -0.00497 -0.00096 -0.00203
F13 0.00374 0.00021 -0.00302
F14 0.00669 -0.00135 0.00148
F15 -0.00444 -0.00607 0.01039
F16 -0.00060 -0.00159 -0.00132
F17 -0.00068 0.00072 0.00030
F18 -0.00143 0.00351 -0.00192
F19 0.00016 0.00033 0.00074
F20 0.00097 0.00006 0.00142
F21 -0.00080 0.00155 0.00265
F22 -0.00073 -0.00258 0.00158
F23 -0.00064 -0.00012 0.00181
F24 0.00026 0.00114 -0.00269
F25 0.00103 -0.00310 0.00122
F26 0.00022 -0.00010 -0.00070
F27 0.00094 -0.00061 -0.00020
F28 -0.00081 -0.00086 -0.00171
F29 -0.00186 0.00617 -0.00331
F30 0.01528 -0.01140 0.00363
F31 0.00154 0.00438 0.00089
F32 0.00017 0.00054 -0.00308

Tl1 moved by -0.01500 -0.00002 -0.00002
K1 -0.00056 0.00056 -0.00038
K2 -0.00035 -0.00025 -0.00154
K3 -0.00254 0.00332 -0.00400
K4 0.00041 0.00096 -0.00074
K5 0.00091 -0.00191 0.00052
K6 -0.00637 -0.01071 -0.00310
Rb1 -0.00654 0.00180 -0.00354
Rb2 0.00125 0.00072 -0.00103
Rb3 -0.00001 -0.00036 0.00019
Rb4 0.00227 0.00186 -0.00218
Rb5 -0.00073 -0.00397 0.00031
Rb6 0.00013 -0.00049 -0.00011
Tl1 0.04374 0.00037 0.01113
Tl2 -0.01007 0.00068 -0.00202
Tl3 0.00174 0.01451 -0.01449
Tl4 -0.00006 0.00993 0.00817
Tl5 -0.00030 -0.00026 -0.00181
Tl6 0.00013 -0.00812 0.00242
Hg1 0.00085 0.00062 -0.00176
Hg2 0.00041 -0.00089 -0.00133
Hg3 0.00182 0.00001 0.01057
Hg4 -0.00199 0.00093 0.00085
Hg5 0.00059 -0.00153 -0.00090
Hg6 0.00007 0.00065 -0.00030
Hg7 -0.00004 0.00102 0.00318
Au1 0.00041 -0.00070 -0.00030
Au2 -0.00022 0.00028 0.00073
Au3 -0.00155 -0.00030 -0.00268
Au4 0.00027 -0.00075 0.00035
Au5 0.00071 0.00085 -0.00077
Au6 0.00081 0.00158 0.00118
Au7 0.00040 0.00054 -0.00033
F1 0.00196 0.00422 -0.00371
F2 -0.00007 -0.00027 0.00101
F3 -0.00033 -0.00111 0.00344
F4 0.00387 -0.00325 0.00214
F5 0.00037 0.00016 0.00016
F6 0.00013 -0.00034 0.00113
F7 -0.00123 0.00688 0.00411
F8 0.00052 -0.00052 0.00101
F9 -0.00275 -0.00448 -0.01195
F10 -0.00031 -0.00051 0.00056
F11 -0.00312 -0.00329 0.00102
F12 0.00756 0.00269 0.00374
F13 0.00280 0.00098 -0.00376
F14 -0.00020 -0.00576 -0.00242
F15 -0.00673 -0.00791 0.01210
F16 -0.00065 -0.00140 -0.00068
F17 -0.00094 0.00069 0.00024
F18 -0.00073 0.00392 -0.00260
F19 0.00006 0.00054 0.00101
F20 0.00104 0.00001 0.00142
F21 -0.00229 0.00138 0.00094
F22 0.00010 -0.00014 0.00228
F23 -0.00079 -0.00027 0.00229
F24 0.00478 0.00319 0.00123
F25 0.00103 -0.00288 0.00095
F26 0.00017 -0.00005 -0.00062
F27 -0.00024 -0.00073 0.00024
F28 -0.00014 -0.00222 -0.00274
F29 -0.00631 0.00118 0.00171
F30 -0.02371 -0.00630 -0.00783
F31 0.00117 0.00464 0.00039
F32 -0.00064 -0.00002 -0.00306

Tl1 moved by 0.00121 0.01495 0.00001
K1 -0.00014 0.00022 0.00131
K2 -0.00032 -0.00043 -0.00131
K3 -0.00114 -0.00227 -0.00380
K4 0.00042 0.00103 -0.00057
K5 -0.00089 -0.00424 0.00246
K6 -0.00614 -0.00715 -0.00378
Rb1 0.00443 -0.00213 -0.00595
Rb2 0.00074 0.00397 0.00223
Rb3 -0.00001 -0.00015 0.00082
Rb4 0.00089 0.00603 -0.00322
Rb5 0.00091 0.00797 -0.00511
Rb6 0.00014 0.00066 0.00048
Tl1 -0.00837 -0.04149 -0.01376
Tl2 -0.00125 -0.00138 0.00698
Tl3 0.00186 0.01716 -0.01629
Tl4 0.00048 0.00670 -0.00113
Tl5 -0.00037 -0.00081 0.00012
Tl6 0.00728 0.01893 0.01966
Hg1 0.00090 0.00089 -0.00224
Hg2 0.00041 -0.00070 -0.00071
Hg3 -0.00010 0.00404 0.01432
Hg4 -0.00217 0.00168 0.00075
Hg5 0.00067 -0.00166 0.00009
Hg6 -0.00014 -0.00022 0.00015
Hg7 -0.00029 0.00265 0.00112
Au1 0.00035 0.00021 -0.00102
Au2 0.00054 -0.00032 0.00068
Au3 -0.00100 -0.00025 -0.00157
Au4 0.00043 -0.00071 0.00052
Au5 0.00002 0.00013 -0.00048
Au6 0.00099 0.00163 0.00119
Au7 -0.00017 0.00030 -0.00020
F1 0.00140 0.00270 -0.00409
F2 -0.00019 -0.00016 -0.00008
F3 -0.00009 -0.00258 0.00320
F4 0.00365 -0.00357 0.00271
F5 0.00038 0.00002 -0.00004
F6 0.00040 0.00024 -0.00109
F7 -0.00330 0.00016 0.00306
F8 0.00039 -0.00012 0.00080
F9 -0.00014 0.00166 -0.00425
F10 -0.00026 -0.00046 -0.00010
F11 -0.00378 -0.00418 0.00225
F12 -0.00001 0.00187 0.00026
F13 0.00321 -0.00157 -0.00328
F14 0.00051 0.00737 0.00169
F15 -0.00596 -0.00786 0.01374
F16 -0.00069 -0.00110 -0.00086
F17 -0.00034 0.00099 0.00013
F18 -0.00142 0.00146 -0.00131
F19 0.00027 0.00013 0.00063
F20 0.00056 0.00011 0.00049
F21 0.00240 -0.00102 -0.00066
F22 0.00047 -0.00473 0.00174
F23 -0.00046 0.00017 0.00121
F24 0.00189 0.00284 -0.00286
F25 0.00087 -0.00295 0.00117
F26 0.00010 -0.00037 -0.00083
F27 0.00058 -0.00011 0.00134
F28 -0.00041 -0.00259 -0.00457
F29 -0.00354 0.00776 -0.00238
F30 0.00259 -0.00498 0.00038
F31 0.00099 0.00250 0.00060
F32 0.00092 -0.00193 -0.00069

Tl1 moved by -0.00121 -0.01495 -0.00001
K1 -0.00004 0.00072 -0.00197
K2 -0.00032 0.00001 -0.00179
K3 0.00304 0.00053 0.00329
K4 0.00040 0.00093 -0.00089
K5 -0.00070 0.00022 -0.00003
K6 -0.00607 -0.01408 -0.00243
Rb1 0.00543 0.00215 0.00027
Rb2 -0.00019 -0.00140 -0.00341
Rb3 -0.00002 -0.00055 -0.00023
Rb4 0.00277 -0.00298 -0.00084
Rb5 -0.00395 -0.00875 0.00286
Rb6 0.00033 -0.00160 -0.00054
Tl1 0.00505 0.03631 0.00703
Tl2 0.00747 -0.00387 -0.00683
Tl3 -0.00022 0.01199 -0.01265
Tl4 -0.00140 0.01213 0.01196
Tl5 -0.00039 0.00004 -0.00323
Tl6 -0.01275 -0.00366 -0.00150
Hg1 0.00092 0.00034 -0.00113
Hg2 0.00046 -0.00094 -0.00147
Hg3 0.00619 -0.00713 0.00316
Hg4 -0.00182 0.00046 0.00103
Hg5 0.00065 -0.00103 -0.00155
Hg6 0.00037 0.00149 -0.00050
Hg7 0.00071 -0.00068 0.00446
Au1 0.00033 -0.00136 -0.00013
Au2 -0.00058 0.00064 0.00086
Au3 -0.00123 -0.00063 -0.00348
Au4 0.00040 -0.00100 0.00003
Au5 0.00097 0.00063 -0.00035
Au6 0.00059 0.00149 0.00107
Au7 0.00047 0.00060 -0.00043
F1 -0.00003 0.00556 -0.00328
F2 -0.00001 -0.00045 0.00200
F3 -0.00055 0.00039 0.00337
F4 0.00398 -0.00336 0.00169
F5 0.00029 0.00032 0.00039
F6 0.00007 -0.00077 0.00257
F7 0.00170 0.00785 0.00466
F8 0.00053 -0.00094 0.00117
F9 0.00196 -0.01169 -0.00904
F10 -0.00040 -0.00054 0.00101
F11 -0.00320 -0.00250 -0.00019
F12 0.00254 -0.00006 0.00151
F13 0.00334 0.00276 -0.00347
F14 0.00625 -0.01562 -0.00328
F15 -0.00522 -0.00614 0.00872
F16 -0.00055 -0.00190 -0.00112
F17 -0.00129 0.00042 0.00041
F18 -0.00075 0.00596 -0.00321
F19 -0.00006 0.00074 0.00113
F20 0.00146 -0.00004 0.00237
F21 -0.00540 0.00407 0.00418
F22 -0.00112 0.00206 0.00211
F23 -0.00098 -0.00056 0.00291
F24 0.00311 0.00152 0.00145
F25 0.00120 -0.00302 0.00100
F26 0.00029 0.00021 -0.00047
F27 0.00012 -0.00123 -0.00131
F28 -0.00053 -0.00045 0.00014
F29 -0.00451 -0.00037 0.00061
F30 -0.00953 -0.01229 -0.00387
F31 0.00173 0.00652 0.00066
F32 -0.00136 0.00245 -0.00544

Tl1 moved by 0.00263 0.00471 0.01400
K1 -0.00026 0.00075 0.00308
K2 -0.00051 -0.00045 0.00028
K3 0.00512 -0.00534 -0.00090
K4 0.00033 0.00089 0.00053
K5 0.00000 -0.00366 0.01063
K6 -0.00606 -0.00845 -0.00517
Rb1 0.00789 -0.00458 -0.00682
Rb2 0.00068 0.00509 0.00187
Rb3 0.00010 -0.00040 0.00198
Rb4 0.00142 0.00305 -0.00478
Rb5 -0.00233 -0.00045 -0.00561
Rb6 0.00009 0.00028 0.00112
Tl1 -0.02375 -0.02401 -0.05471
Tl2 -0.00177 0.00607 -0.00244
Tl3 -0.00037 0.01274 -0.01201
Tl4 -0.00163 0.00976 0.01474
Tl5 -0.00016 -0.00041 0.00296
Tl6 0.00461 0.02269 0.01230
Hg1 0.00112 -0.00010 -0.00064
Hg2 0.00045 -0.00083 0.00196
Hg3 0.00070 0.00261 0.01117
Hg4 -0.00241 0.00111 0.00170
Hg5 0.00043 -0.00209 0.00133
Hg6 0.00044 0.00043 0.00095
Hg7 0.00016 0.00129 0.00185
Au1 0.00019 -0.00010 -0.00126
Au2 -0.00033 0.00088 0.00061
Au3 -0.00102 -0.00025 -0.00162
Au4 0.00057 -0.00103 0.00033
Au5 0.00028 0.00056 -0.00049
Au6 0.00124 0.00168 0.00131
Au7 -0.00009 0.00028 -0.00020
F1 0.00091 0.00320 -0.00165
F2 -0.00035 0.00023 -0.00151
F3 -0.00049 -0.00142 0.00256
F4 0.00376 -0.00251 0.00145
F5 0.00051 -0.00008 -0.00107
F6 0.00055 0.00036 -0.00315
F7 -0.00138 0.00281 0.00812
F8 0.00031 -0.00028 0.00011
F9 0.00355 -0.00692 0.00308
F10 -0.00018 -0.00031 -0.00073
F11 -0.00337 -0.00306 0.00080
F12 -0.00126 0.00032 0.00654
F13 0.00333 -0.00075 -0.00218
F14 0.00127 0.00614 0.00628
F15 -0.00486 -0.00280 0.00990
F16 -0.00119 -0.00129 -0.00413
F17 -0.00070 0.00078 -0.00103
F18 -0.00114 0.00251 -0.00079
F19 0.00061 -0.00015 -0.00064
F20 -0.00011 -0.00044 -0.00138
F21 0.00106 -0.00353 0.00451
F22 0.00042 -0.00436 0.00316
F23 -0.00006 0.00004 -0.00084
F24 0.00081 0.00063 -0.00283
F25 0.00097 -0.00262 0.00048
F26 0.00036 0.00016 -0.00213
F27 -0.00030 -0.00017 -0.00146
F28 -0.00051 -0.00406 -0.00507
F29 -0.00026 0.00195 -0.00045
F30 0.01122 -0.00655 0.01029
F31 0.00150 0.00358 0.00127
F32 -0.00010 0.00050 -0.00154

Tl1 moved by -0.00263 -0.00471 -0.01400
K1 0.00008 0.00020 -0.00370
K2 -0.00013 0.00002 -0.00336
K3 -0.00327 0.00369 0.00039
K4 0.00050 0.00106 -0.00199
K5 -0.00158 -0.00042 -0.00794
K6 -0.00613 -0.01279 -0.00105
Rb1 0.00195 0.00452 0.00108
Rb2 -0.00014 -0.00246 -0.00306
Rb3 -0.00013 -0.00030 -0.00138
Rb4 0.00223 0.00006 0.00069
Rb5 -0.00078 -0.00049 0.00345
Rb6 0.00038 -0.00122 -0.00118
Tl1 0.02133 0.01858 0.04806
Tl2 0.00801 -0.01110 0.00236
Tl3 0.00202 0.01638 -0.01696
Tl4 0.00075 0.00908 -0.00402
Tl5 -0.00059 -0.00037 -0.00602
Tl6 -0.00997 -0.00756 0.00601
Hg1 0.00069 0.00134 -0.00273
Hg2 0.00042 -0.00081 -0.00412
Hg3 0.00535 -0.00566 0.00636
Hg4 -0.00157 0.00104 0.00008
Hg5 0.00089 -0.00063 -0.00277
Hg6 -0.00021 0.00082 -0.00130
Hg7 0.00026 0.00069 0.00373
Au1 0.00049 -0.00105 0.00012
Au2 0.00030 -0.00057 0.00093
Au3 -0.00120 -0.00062 -0.00343
Au4 0.00026 -0.00068 0.00022
Au5 0.00072 0.00020 -0.00035
Au6 0.00036 0.00144 0.00095
Au7 0.00039 0.00062 -0.00043
F1 0.00048 0.00506 -0.00573
F2 0.00014 -0.00083 0.00341
F3 -0.00015 -0.00078 0.00402
F4 0.00386 -0.00440 0.00296
F5 0.00015 0.00041 0.00140
F6 -0.00008 -0.00089 0.00460
F7 -0.00029 0.00516 -0.00043
F8 0.00060 -0.00078 0.00185
F9 -0.00173 -0.00276 -0.01696
F10 -0.00047 -0.00068 0.00163
F11 -0.00361 -0.00362 0.00126
F12 0.00380 0.00149 -0.00466
F13 0.00321 0.00195 -0.00459
F14 0.00539 -0.01402 -0.00749
F15 -0.00631 -0.01113 0.01259
F16 -0.00004 -0.00168 0.00213
F17 -0.00092 0.00064 0.00156
F18 -0.00102 0.00492 -0.00374
F19 -0.00040 0.00102 0.00239
F20 0.00212 0.00050 0.00420
F21 -0.00405 0.00641 -0.00088
F22 -0.00107 0.00168 0.00071
F23 -0.00137 -0.00043 0.00492
F24 0.00414 0.00368 0.00142
F25 0.00110 -0.00336 0.00169
F26 0.00003 -0.00032 0.00083
F27 0.00101 -0.00118 0.00150
F28 -0.00043 0.00097 0.00063
F29 -0.00771 0.00538 -0.00125
F30 -0.01895 -0.01093 -0.01398
F31 0.00121 0.00543 0.00002
F32 -0.00035 0.00002 -0.00461

Tl2 moved by 0.01500 0.00002 0.00002
K1 -0.00643 -0.00042 -0.00314
K2 -0.00071 -0.00012 -0.00132
K3 -0.00346 -0.00250 -0.00193
K4 0.00040 0.00103 -0.00058
K5 0.00657 -0.00138 0.00196
K6 -0.00957 -0.00478 -0.00487
Rb1 0.00024 0.00348 -0.00336
Rb2 0.02203 0.00056 0.00081
Rb3 0.00009 -0.00048 0.00025
Rb4 0.00352 -0.00112 -0.00155
Rb5 0.00730 -0.00206 0.00245
Rb6 -0.00177 0.00059 -0.00033
Tl1 0.01156 -0.00855 -0.00991
Tl2 -0.26534 -0.01656 -0.04463
Tl3 0.00255 0.01428 -0.01390
Tl4 -0.00027 0.00944 0.00540
Tl5 0.00050 -0.00014 -0.00231
Tl6 -0.00303 0.00773 0.00889
Hg1 0.00086 0.00062 -0.00162
Hg2 0.00059 -0.00053 -0.00111
Hg3 0.00323 -0.00202 0.00883
Hg4 -0.00197 0.00101 0.00097
Hg5 0.00066 -0.00146 -0.00051
Hg6 0.00010 0.00067 -0.00014
Hg7 -0.00093 0.00132 0.00255
Au1 0.00046 -0.00052 -0.00060
Au2 -0.00003 0.00013 0.00082
Au3 -0.00108 -0.00046 -0.00258
Au4 0.00039 -0.00081 0.00021
Au5 0.00055 0.00040 -0.00037
Au6 0.00078 0.00152 0.00117
Au7 0.00017 0.00054 -0.00029
F1 0.00106 0.00379 -0.00393
F2 0.00027 0.00004 0.00036
F3 -0.00134 -0.00012 0.00406
F4 0.00449 -0.00319 0.00221
F5 0.00032 0.00015 0.00010
F6 -0.00131 -0.00004 0.00274
F7 -0.00094 0.00401 0.00405
F8 0.00042 -0.00057 0.00094
F9 -0.00034 -0.00532 -0.00535
F10 -0.00050 -0.00041 0.00043
F11 -0.00324 -0.00308 0.00066
F12 0.03794 0.02158 0.04844
F13 0.00263 0.00065 -0.00337
F14 0.00328 -0.00130 0.00075
F15 -0.00655 -0.00671 0.01134
F16 -0.00090 -0.00152 -0.00111
F17 -0.00078 0.00067 0.00021
F18 -0.00029 0.00452 -0.00370
F19 0.00025 0.00026 0.00075
F20 0.00082 -0.00001 0.00073
F21 0.06353 0.02361 -0.03462
F22 0.02862 -0.03403 0.00941
F23 -0.00110 -0.00062 0.00299
F24 0.05140 0.02669 -0.02844
F25 0.00104 -0.00297 0.00107
F26 0.00000 -0.00019 -0.00084
F27 0.00040 -0.00069 -0.00007
F28 0.02338 0.01705 0.03477
F29 0.03259 -0.03462 0.01831
F30 -0.00319 -0.00865 -0.00147
F31 -0.00013 0.00244 -0.00046
F32 0.00019 -0.00085 -0.00022

Tl2 moved by -0.01500 -0.00002 -0.00002
K1 0.00630 0.00141 0.00242
K2 0.00007 -0.00030 -0.00177
K3 0.00530 0.00081 0.00146
K4 0.00043 0.00092 -0.00089
K5 -0.00817 -0.00270 0.00057
K6 -0.00268 -0.01647 -0.00133
Rb1 0.00964 -0.00347 -0.00233
Rb2 -0.02149 0.00214 -0.00190
Rb3 -0.00011 -0.00021 0.00035
Rb4 0.00014 0.00421 -0.00253
Rb5 -0.01037 0.00117 -0.00468
Rb6 0.00224 -0.00158 0.00025
Tl1 -0.01489 0.00230 0.00187
Tl2 0.27011 0.01289 0.04629
Tl3 -0.00092 0.01487 -0.01505
Tl4 -0.00064 0.00938 0.00537
Tl5 -0.00126 -0.00064 -0.00078
Tl6 -0.00223 0.00756 0.00942
Hg1 0.00095 0.00061 -0.00175
Hg2 0.00028 -0.00111 -0.00106
Hg3 0.00283 -0.00102 0.00871
Hg4 -0.00201 0.00114 0.00081
Hg5 0.00066 -0.00122 -0.00095
Hg6 0.00013 0.00059 -0.00021
Hg7 0.00135 0.00066 0.00304
Au1 0.00022 -0.00063 -0.00054
Au2 -0.00001 0.00018 0.00072
Au3 -0.00115 -0.00041 -0.00247
Au4 0.00044 -0.00089 0.00034
Au5 0.00045 0.00036 -0.00046
Au6 0.00081 0.00161 0.00109
Au7 0.00013 0.00037 -0.00034
F1 0.00031 0.00448 -0.00346
F2 -0.00047 -0.00065 0.00158
F3 0.00068 -0.00209 0.00252
F4 0.00314 -0.00374 0.00218
F5 0.00034 0.00018 0.00024
F6 0.00178 -0.00048 -0.00131
F7 -0.00072 0.00398 0.00364
F8 0.00049 -0.00049 0.00102
F9 0.00211 -0.00478 -0.00762
F10 -0.00016 -0.00058 0.00047
F11 -0.00374 -0.00359 0.00139
F12 -0.03593 -0.02087 -0.04904
F13 0.00392 0.00055 -0.00341
F14 0.00320 -0.00569 -0.00160
F15 -0.00462 -0.00724 0.01112
F16 -0.00034 -0.00146 -0.00088
F17 -0.00085 0.00074 0.00033
F18 -0.00187 0.00292 -0.00084
F19 -0.00004 0.00061 0.00101
F20 0.00121 0.00008 0.00213
F21 -0.06206 -0.01875 0.03476
F22 -0.02960 0.03312 -0.00590
F23 -0.00035 0.00023 0.00112
F24 -0.04922 -0.02458 0.02968
F25 0.00103 -0.00300 0.00110
F26 0.00040 0.00004 -0.00046
F27 0.00031 -0.00065 0.00011
F28 -0.02466 -0.01967 -0.03832
F29 -0.03960 0.03952 -0.01913
F30 -0.00350 -0.00856 -0.00188
F31 0.00287 0.00654 0.00173
F32 -0.00063 0.00137 -0.00592

Tl2 moved by 0.00121 0.01495 0.00001
K1 -0.00188 -0.00675 -0.00500
K2 -0.00036 0.00142 -0.00292
K3 -0.00100 -0.00513 0.00220
K4 0.00042 0.00131 0.00027
K5 -0.00150 -0.00016 -0.00412
K6 -0.00095 0.00063 -0.01124
Rb1 0.00741 0.01805 -0.00049
Rb2 0.00287 -0.00569 0.00403
Rb3 -0.00010 -0.00048 0.00209
Rb4 -0.00065 0.00976 -0.00381
Rb5 -0.00261 -0.00492 -0.00587
Rb6 0.00057 0.00705 0.00640
Tl1 -0.00372 -0.00199 0.00480
Tl2 -0.03217 -0.25710 -0.01226
Tl3 0.00009 0.02726 -0.01301
Tl4 -0.00070 0.00951 0.00749
Tl5 -0.00054 -0.00206 -0.00269
Tl6 -0.00318 0.01541 0.01133
Hg1 0.00112 0.00062 -0.00151
Hg2 0.00015 0.00068 -0.00160
Hg3 0.00261 0.00145 0.00845
Hg4 -0.00204 0.00101 0.00088
Hg5 0.00084 -0.00256 0.00051
Hg6 0.00008 0.00056 0.00048
Hg7 0.00014 0.00130 -0.00049
Au1 0.00042 -0.00026 -0.00225
Au2 -0.00014 0.00049 0.00063
Au3 -0.00087 -0.00053 -0.00214
Au4 0.00035 -0.00089 0.00030
Au5 0.00043 0.00034 -0.00043
Au6 0.00087 0.00159 0.00082
Au7 0.00011 0.00049 -0.00036
F1 0.00055 0.00035 -0.00392
F2 0.00006 0.00148 -0.00180
F3 0.00206 -0.00507 0.00101
F4 0.00577 -0.00913 0.00402
F5 0.00027 -0.00003 0.00033
F6 -0.00049 0.00246 0.00087
F7 0.00071 -0.00057 0.00358
F8 0.00035 -0.00064 0.00042
F9 0.00101 -0.00264 -0.01053
F10 -0.00041 0.00011 -0.00003
F11 -0.00352 -0.00285 0.00126
F12 0.02663 0.02868 0.03847
F13 0.00301 -0.00121 -0.00018
F14 0.00316 -0.00774 -0.00210
F15 -0.00715 -0.01259 0.01201
F16 -0.00053 -0.00378 -0.00014
F17 -0.00077 0.00081 -0.00045
F18 -0.00098 0.00096 0.00297
F19 0.00069 -0.00132 -0.00017
F20 0.00170 0.00095 0.00326
F21 0.02411 0.02376 -0.01344
F22 -0.03277 0.07019 -0.00846
F23 -0.00114 -0.00056 0.00455
F24 0.03039 0.03307 -0.01994
F25 0.00111 -0.00301 0.00092
F26 -0.00052 -0.00192 -0.00196
F27 0.00032 -0.00068 -0.00072
F28 0.01951 0.03547 0.04391
F29 -0.03568 0.06236 -0.02423
F30 -0.00215 -0.01553 -0.00819
F31 -0.00158 -0.00205 -0.00238
F32 0.00017 0.00023 0.00062

Tl2 moved by -0.00121 -0.01495 -0.00001
K1 0.00171 0.00776 0.00428
K2 -0.00028 -0.00184 -0.00015
K3 0.00288 0.00347 -0.00265
K4 0.00041 0.00064 -0.00173
K5 -0.00006 -0.00385 0.00664
K6 -0.01117 -0.02179 0.00493
Rb1 0.00239 -0.01832 -0.00524
Rb2 -0.00233 0.00816 -0.00525
Rb3 0.00008 -0.00024 -0.00149
Rb4 0.00427 -0.00664 -0.00029
Rb5 -0.00049 0.00396 0.00372
Rb6 -0.00009 -0.00799 -0.00639
Tl1 0.00043 -0.00410 -0.01277
Tl2 0.03943 0.25040 0.01009
Tl3 0.00158 0.00187 -0.01591
Tl4 -0.00021 0.00931 0.00331
Tl5 -0.00021 0.00130 -0.00043
Tl6 -0.00205 -0.00012 0.00694
Hg1 0.00069 0.00061 -0.00186
Hg2 0.00072 -0.00231 -0.00056
Hg3 0.00343 -0.00448 0.00907
Hg4 -0.00195 0.00114 0.00090
Hg5 0.00049 -0.00013 -0.00197
Hg6 0.00015 0.00071 -0.00083
Hg7 0.00029 0.00066 0.00607
Au1 0.00026 -0.00089 0.00111
Au2 0.00010 -0.00017 0.00091
Au3 -0.00136 -0.00034 -0.00290
Au4 0.00048 -0.00081 0.00025
Au5 0.00056 0.00042 -0.00040
Au6 0.00072 0.00153 0.00145
Au7 0.00019 0.00042 -0.00027
F1 0.00083 0.00792 -0.00341
F2 -0.00027 -0.00207 0.00373
F3 -0.00268 0.00289 0.00555
F4 0.00183 0.00223 0.00034
F5 0.00039 0.00036 0.00001
F6 0.00096 -0.00300 0.00064
F7 -0.00238 0.00856 0.00416
F8 0.00056 -0.00043 0.00154
F9 0.00078 -0.00747 -0.00249
F10 -0.00025 -0.00110 0.00094
F11 -0.00345 -0.00382 0.00078
F12 -0.02477 -0.02650 -0.03772
F13 0.00352 0.00241 -0.00657
F14 0.00333 0.00066 0.00121
F15 -0.00401 -0.00137 0.01045
F16 -0.00071 0.00078 -0.00186
F17 -0.00086 0.00060 0.00099
F18 -0.00117 0.00647 -0.00746
F19 -0.00047 0.00219 0.00192
F20 0.00032 -0.00090 -0.00040
F21 -0.02643 -0.02118 0.01657
F22 0.02879 -0.06833 0.01117
F23 -0.00030 0.00016 -0.00044
F24 -0.02688 -0.02899 0.01964
F25 0.00096 -0.00296 0.00125
F26 0.00090 0.00177 0.00064
F27 0.00040 -0.00067 0.00074
F28 -0.01969 -0.03838 -0.04630
F29 0.03073 -0.05792 0.02412
F30 -0.00464 -0.00166 0.00490
F31 0.00425 0.01105 0.00363
F32 -0.00064 0.00033 -0.00678

Tl2 moved by 0.00263 0.00471 0.01400
K1 -0.00459 -0.00671 0.01612
K2 -0.00032 -0.00075 0.00000
K3 -0.00476 -0.00043 0.01335
K4 0.00045 0.00148 0.00151
K5 0.00016 -0.00553 0.00119
K6 -0.00649 -0.01354 -0.00762
Rb1 0.00455 0.00713 -0.00956
Rb2 0.00654 0.00341 -0.00536
Rb3 -0.00022 0.00042 0.00336
Rb4 0.00178 0.00245 -0.00493
Rb5 0.00333 -0.00713 0.00256
Rb6 -0.00099 0.00929 0.00370
Tl1 0.00162 0.00275 -0.00692
Tl2 -0.08978 -0.09216 -0.29753
Tl3 0.00172 0.02028 -0.01556
Tl4 -0.00113 0.01052 0.01056
Tl5 0.00032 -0.00187 0.00610
Tl6 -0.00328 0.01370 0.01111
Hg1 0.00077 -0.00003 0.00074
Hg2 -0.00032 -0.00053 0.00232
Hg3 0.00295 -0.00144 0.00975
Hg4 -0.00208 0.00100 0.00239
Hg5 0.00043 -0.00387 0.00443
Hg6 0.00025 0.00082 0.00181
Hg7 0.00067 -0.00137 0.00568
Au1 -0.00028 -0.00055 -0.00003
Au2 -0.00024 0.00071 0.00099
Au3 -0.00072 -0.00043 -0.00229
Au4 0.00060 -0.00139 0.00034
Au5 0.00037 0.00046 -0.00029
Au6 0.00167 0.00157 0.00131
Au7 -0.00019 0.00022 0.00014
F1 0.00083 0.00354 -0.00375
F2 -0.00041 0.00082 -0.00709
F3 0.00144 -0.00445 0.00332
F4 0.00414 -0.00498 0.00367
F5 0.00057 -0.00037 -0.00156
F6 0.00164 0.00224 -0.00574
F7 -0.00036 0.00226 0.00550
F8 0.00018 -0.00051 -0.00060
F9 0.00127 -0.00731 -0.01049
F10 -0.00030 0.00024 -0.00185
F11 -0.00336 -0.00190 -0.00229
F12 0.05836 0.04255 0.10221
F13 0.00313 0.00198 -0.00371
F14 0.00321 -0.00626 -0.00211
F15 -0.00674 -0.00857 0.01366
F16 -0.00125 -0.00165 -0.00269
F17 -0.00042 0.00086 -0.00177
F18 -0.00074 0.00617 -0.00324
F19 0.00133 -0.00148 -0.00147
F20 -0.00213 0.00081 -0.00311
F21 -0.01538 -0.00007 0.02348
F22 0.00148 0.00451 0.01596
F23 0.00121 0.00124 -0.00113
F24 -0.00904 -0.00122 0.02155
F25 0.00102 -0.00284 0.00022
F26 -0.00075 -0.00158 -0.00219
F27 0.00087 -0.00103 -0.00314
F28 0.04420 0.05635 0.11055
F29 0.00497 -0.00409 0.01769
F30 -0.00066 -0.01841 -0.00561
F31 -0.00051 0.00049 0.00303
F32 -0.00064 0.00417 -0.00662

Tl2 moved by -0.00263 -0.00471 -0.01400
K1 0.00432 0.00753 -0.01661
K2 -0.00031 0.00032 -0.00310
K3 0.00674 -0.00124 -0.01403
K4 0.00037 0.00048 -0.00297
K5 -0.00173 0.00150 0.00124
K6 -0.00573 -0.00777 0.00147
Rb1 0.00530 -0.00714 0.00396
Rb2 -0.00588 -0.00087 0.00404
Rb3 0.00019 -0.00111 -0.00277
Rb4 0.00189 0.00061 0.00086
Rb5 -0.00650 0.00629 -0.00471
Rb6 0.00145 -0.01013 -0.00376
Tl1 -0.00499 -0.00889 -0.00090
Tl2 0.09769 0.08586 0.29690
Tl3 -0.00006 0.00889 -0.01345
Tl4 0.00023 0.00830 0.00022
Tl5 -0.00106 0.00109 -0.00919
Tl6 -0.00195 0.00154 0.00724
Hg1 0.00105 0.00127 -0.00412
Hg2 0.00119 -0.00110 -0.00451
Hg3 0.00310 -0.00159 0.00783
Hg4 -0.00191 0.00115 -0.00061
Hg5 0.00089 0.00116 -0.00585
Hg6 -0.00002 0.00044 -0.00216
Hg7 -0.00025 0.00336 -0.00008
Au1 0.00096 -0.00060 -0.00109
Au2 0.00021 -0.00040 0.00055
Au3 -0.00151 -0.00044 -0.00276
Au4 0.00023 -0.00032 0.00022
Au5 0.00062 0.00030 -0.00053
Au6 -0.00008 0.00156 0.00095
Au7 0.00049 0.00068 -0.00076
F1 0.00055 0.00475 -0.00366
F2 0.00020 -0.00143 0.00895
F3 -0.00206 0.00225 0.00328
F4 0.00348 -0.00196 0.00074
F5 0.00009 0.00071 0.00191
F6 -0.00116 -0.00276 0.00722
F7 -0.00130 0.00574 0.00218
F8 0.00074 -0.00054 0.00256
F9 0.00050 -0.00277 -0.00255
F10 -0.00036 -0.00123 0.00275
F11 -0.00362 -0.00480 0.00437
F12 -0.06153 -0.04436 -0.10828
F13 0.00342 -0.00077 -0.00310
F14 0.00327 -0.00082 0.00118
F15 -0.00444 -0.00541 0.00883
F16 0.00001 -0.00134 0.00072
F17 -0.00120 0.00055 0.00230
F18 -0.00142 0.00125 -0.00132
F19 -0.00111 0.00234 0.00323
F20 0.00412 -0.00073 0.00595
F21 0.01255 0.00309 -0.01959
F22 -0.00197 -0.00750 -0.01207
F23 -0.00263 -0.00161 0.00526
F24 0.01385 0.00541 -0.02324
F25 0.00105 -0.00313 0.00195
F26 0.00112 0.00140 0.00090
F27 -0.00017 -0.00031 0.00321
F28 -0.04112 -0.05447 -0.10635
F29 -0.01300 0.01155 -0.01980
F30 -0.00616 0.00132 0.00227
F31 0.00320 0.00853 -0.00171
F32 0.00017 -0.00367 0.00045

Tl3 moved by 0.01500 0.00002 0.00002
K1 0.00057 -0.00039 -0.00050
K2 0.00339 -0.00725 -0.01274
K3 0.00087 -0.00083 -0.00022
K4 0.00230 0.00155 -0.00300
K5 -0.00285 0.00388 0.00253
K6 -0.00473 -0.00956 -0.00011
Rb1 0.01124 -0.00347 0.00257
Rb2 -0.00358 0.00024 -0.00190
Rb3 -0.00226 -0.00235 0.00458
Rb4 0.00231 -0.00258 -0.01383
Rb5 -0.00178 -0.00052 -0.00123
Rb6 0.02503 0.00949 -0.00143
Tl1 -0.00256 -0.00198 -0.00547
Tl2 0.00486 -0.00342 0.00095
Tl3 -0.29260 0.04209 0.03092
Tl4 -0.00037 0.00937 0.00493
Tl5 -0.00076 -0.00029 -0.00090
Tl6 -0.00330 0.00708 0.01124
Hg1 0.00023 0.00012 -0.00190
Hg2 0.00215 0.00087 0.00461
Hg3 0.00350 -0.00145 0.00818
Hg4 -0.00156 0.00080 0.00012
Hg5 0.00066 -0.00097 -0.00118
Hg6 -0.00001 0.00076 -0.00022
Hg7 0.00038 0.00090 0.00276
Au1 0.00035 -0.00066 -0.00071
Au2 -0.00003 0.00013 0.00073
Au3 -0.00108 -0.00035 -0.00245
Au4 0.00047 -0.00083 0.00027
Au5 0.00046 0.00032 -0.00031
Au6 0.00081 0.00154 0.00111
Au7 0.00003 0.00057 -0.00031
F1 -0.00046 0.00385 -0.00415
F2 -0.00077 -0.00117 0.00178
F3 0.05580 -0.05965 0.00377
F4 0.10227 -0.05001 0.01199
F5 0.00045 0.00044 0.00259
F6 0.00030 0.00009 0.00004
F7 0.00251 0.00524 -0.00114
F8 0.00109 -0.00069 0.00147
F9 0.00081 -0.00518 -0.00548
F10 0.00013 -0.00063 0.00044
F11 -0.00337 -0.00337 0.00101
F12 0.00095 0.00126 0.00088
F13 0.00415 0.00056 -0.00295
F14 0.00384 -0.00362 0.00083
F15 0.04716 0.03295 -0.02337
F16 0.01022 0.00763 0.00415
F17 -0.00116 0.00065 0.00017
F18 -0.00166 0.00383 -0.00174
F19 -0.00566 -0.00049 -0.00307
F20 0.00231 0.00021 0.00143
F21 -0.00119 0.00060 0.00151
F22 -0.00215 0.00032 0.00243
F23 -0.00296 -0.00036 0.00160
F24 0.00124 0.00219 -0.00053
F25 0.00076 -0.00296 0.00123
F26 0.02493 0.01122 -0.02979
F27 0.00036 -0.00057 0.00004
F28 -0.00092 -0.00313 -0.00295
F29 -0.00280 0.00511 -0.00171
F30 -0.00258 -0.00802 -0.00202
F31 0.02447 0.02069 0.01782
F32 -0.00022 0.00019 -0.00334

Tl3 moved by -0.01500 -0.00002 -0.00002
K1 -0.00075 0.00134 -0.00014
K2 -0.00398 0.00689 0.00975
K3 0.00102 -0.00085 -0.00031
K4 -0.00145 0.00040 0.00155
K5 0.00124 -0.00794 -0.00002
K6 -0.00745 -0.01169 -0.00609
Rb1 -0.00142 0.00347 -0.00832
Rb2 0.00410 0.00237 0.00069
Rb3 0.00218 0.00167 -0.00398
Rb4 0.00125 0.00567 0.00970
Rb5 -0.00132 -0.00038 -0.00095
Rb6 -0.02466 -0.01069 0.00142
Tl1 -0.00076 -0.00422 -0.00249
Tl2 0.00138 -0.00168 -0.00091
Tl3 0.29819 -0.01547 -0.05684
Tl4 -0.00054 0.00945 0.00585
Tl5 0.00000 -0.00049 -0.00220
Tl6 -0.00194 0.00820 0.00708
Hg1 0.00159 0.00111 -0.00147
Hg2 -0.00142 -0.00246 -0.00683
Hg3 0.00255 -0.00158 0.00936
Hg4 -0.00243 0.00135 0.00166
Hg5 0.00066 -0.00173 -0.00025
Hg6 0.00023 0.00050 -0.00014
Hg7 0.00005 0.00107 0.00283
Au1 0.00033 -0.00049 -0.00043
Au2 0.00000 0.00018 0.00081
Au3 -0.00115 -0.00052 -0.00260
Au4 0.00036 -0.00088 0.00029
Au5 0.00053 0.00044 -0.00052
Au6 0.00078 0.00159 0.00115
Au7 0.00027 0.00033 -0.00032
F1 0.00183 0.00442 -0.00322
F2 0.00057 0.00058 0.00011
F3 -0.05438 0.05364 0.00300
F4 -0.10231 0.04805 -0.00858
F5 0.00021 -0.00010 -0.00226
F6 0.00018 -0.00062 0.00144
F7 -0.00420 0.00277 0.00882
F8 -0.00017 -0.00037 0.00050
F9 0.00097 -0.00490 -0.00753
F10 -0.00078 -0.00036 0.00046
F11 -0.00361 -0.00331 0.00105
F12 0.00154 0.00050 0.00093
F13 0.00240 0.00064 -0.00382
F14 0.00265 -0.00345 -0.00173
F15 -0.05624 -0.04406 0.04333
F16 -0.01164 -0.01068 -0.00615
F17 -0.00047 0.00075 0.00037
F18 -0.00050 0.00360 -0.00278
F19 0.00591 0.00131 0.00469
F20 -0.00031 -0.00013 0.00142
F21 -0.00182 0.00226 0.00206
F22 0.00151 -0.00298 0.00144
F23 0.00156 -0.00004 0.00250
F24 0.00377 0.00214 -0.00090
F25 0.00131 -0.00301 0.00095
F26 -0.02453 -0.01191 0.02956
F27 0.00035 -0.00078 0.00000
F28 -0.00004 0.00010 -0.00146
F29 -0.00514 0.00221 -0.00012
F30 -0.00418 -0.00918 -0.00133
F31 -0.02167 -0.01245 -0.01722
F32 -0.00023 0.00033 -0.00281

Tl3 moved by 0.00121 0.01495 0.00001
K1 -0.00030 0.00497 -0.00087
K2 -0.00664 -0.00110 0.00702
K3 0.00082 -0.00012 0.00004
K4 0.00179 -0.00028 -0.00435
K5 0.00317 0.01510 0.00182
K6 -0.00427 -0.01081 0.00315
Rb1 0.00477 0.00155 -0.00850
Rb2 -0.00063 0.01645 0.00169
Rb3 -0.00329 0.00404 -0.01073
Rb4 -0.00120 -0.00792 0.00382
Rb5 -0.00152 0.00059 0.00056
Rb6 0.00908 -0.00062 -0.00343
Tl1 -0.00168 -0.00043 -0.00694
Tl2 0.00293 0.01011 0.00195
Tl3 0.00407 -0.28233 -0.02042
Tl4 -0.00038 0.00909 0.00457
Tl5 0.00044 0.00573 -0.00054
Tl6 -0.00278 0.00563 0.00804
Hg1 -0.00039 -0.00172 -0.00141
Hg2 0.01025 -0.00493 0.01321
Hg3 0.00316 -0.00266 0.00908
Hg4 -0.00207 0.00115 0.00168
Hg5 0.00043 0.00126 -0.00343
Hg6 0.00057 0.00138 -0.00207
Hg7 0.00035 0.00073 0.00422
Au1 0.00013 -0.00080 0.00046
Au2 -0.00007 0.00005 0.00085
Au3 -0.00128 -0.00018 -0.00263
Au4 0.00050 -0.00066 0.00009
Au5 0.00056 0.00042 -0.00059
Au6 0.00098 0.00145 0.00139
Au7 -0.00025 0.00078 -0.00095
F1 0.00111 0.00608 -0.00388
F2 0.00077 -0.00436 0.00517
F3 -0.04998 0.06904 0.00172
F4 -0.04318 0.03200 -0.00210
F5 0.00055 0.00136 -0.00121
F6 -0.00021 -0.00565 0.00326
F7 -0.00021 0.00959 0.00639
F8 0.00089 0.00040 0.00364
F9 0.00062 -0.00587 -0.00489
F10 -0.00074 -0.00289 0.00213
F11 -0.00336 -0.00333 0.00044
F12 0.00072 -0.00119 0.00049
F13 0.00337 0.00166 -0.00552
F14 0.00335 -0.00247 0.00047
F15 0.03884 0.04229 -0.01969
F16 0.00750 0.04448 0.02543
F17 -0.00072 0.00007 0.00259
F18 -0.00111 0.00425 -0.00432
F19 -0.00255 0.00889 0.00219
F20 0.00026 -0.00396 -0.00123
F21 -0.00211 -0.00222 0.00008
F22 0.00103 -0.00491 -0.00091
F23 -0.00099 -0.00349 -0.00185
F24 0.00181 -0.00327 0.00028
F25 0.00056 -0.00236 0.00101
F26 0.01454 0.02815 -0.02931
F27 0.00037 -0.00024 -0.00003
F28 -0.00271 -0.00797 -0.00427
F29 -0.00157 -0.00336 0.00165
F30 -0.00340 -0.00813 -0.00035
F31 0.01968 0.05122 0.03036
F32 -0.00044 0.00021 -0.00448

Tl3 moved by -0.00121 -0.01495 -0.00001
K1 0.00011 -0.00402 0.00024
K2 0.00596 0.00060 -0.01009
K3 0.00108 -0.00156 -0.00058
K4 -0.00096 0.00225 0.00287
K5 -0.00466 -0.01897 0.00070
K6 -0.00793 -0.01041 -0.00937
Rb1 0.00505 -0.00164 0.00281
Rb2 0.00120 -0.01399 -0.00293
Rb3 0.00328 -0.00472 0.01138
Rb4 0.00481 0.01109 -0.00782
Rb5 -0.00158 -0.00148 -0.00274
Rb6 -0.00871 -0.00024 0.00340
Tl1 -0.00164 -0.00578 -0.00105
Tl2 0.00328 -0.01518 -0.00193
Tl3 -0.00659 0.31407 -0.00786
Tl4 -0.00053 0.00973 0.00620
Tl5 -0.00119 -0.00651 -0.00251
Tl6 -0.00247 0.00964 0.01030
Hg1 0.00221 0.00296 -0.00197
Hg2 -0.00941 0.00326 -0.01539
Hg3 0.00290 -0.00038 0.00848
Hg4 -0.00192 0.00099 0.00010
Hg5 0.00089 -0.00396 0.00200
Hg6 -0.00035 -0.00012 0.00171
Hg7 0.00007 0.00124 0.00137
Au1 0.00055 -0.00035 -0.00160
Au2 0.00003 0.00027 0.00069
Au3 -0.00095 -0.00069 -0.00241
Au4 0.00033 -0.00105 0.00046
Au5 0.00043 0.00034 -0.00024
Au6 0.00061 0.00168 0.00087
Au7 0.00055 0.00012 0.00033
F1 0.00026 0.00219 -0.00350
F2 -0.00098 0.00375 -0.00328
F3 0.05348 -0.07470 0.00496
F4 0.04955 -0.03918 0.00643
F5 0.00011 -0.00101 0.00156
F6 0.00068 0.00513 -0.00183
F7 -0.00145 -0.00158 0.00128
F8 0.00002 -0.00147 -0.00168
F9 0.00116 -0.00422 -0.00811
F10 0.00009 0.00190 -0.00124
F11 -0.00362 -0.00335 0.00163
F12 0.00177 0.00296 0.00133
F13 0.00317 -0.00047 -0.00126
F14 0.00313 -0.00458 -0.00137
F15 -0.04727 -0.05488 0.04001
F16 -0.00787 -0.04533 -0.02433
F17 -0.00091 0.00134 -0.00205
F18 -0.00105 0.00318 -0.00021
F19 0.00277 -0.00802 -0.00042
F20 0.00174 0.00402 0.00404
F21 -0.00088 0.00508 0.00350
F22 -0.00168 0.00222 0.00479
F23 -0.00045 0.00313 0.00592
F24 0.00317 0.00760 -0.00169
F25 0.00151 -0.00362 0.00116
F26 -0.01472 -0.02826 0.02924
F27 0.00034 -0.00110 0.00008
F28 0.00179 0.00490 -0.00016
F29 -0.00634 0.01064 -0.00344
F30 -0.00335 -0.00906 -0.00299
F31 -0.01867 -0.04476 -0.03210
F32 -0.00001 0.00031 -0.00167

Tl3 moved by 0.00263 0.00471 0.01400
K1 -0.00008 0.00227 -0.00278
K2 -0.01067 0.00682 0.00150
K3 0.00080 -0.00076 0.00174
K4 -0.00143 -0.00116 0.00285
K5 0.00129 0.00533 -0.00603
K6 -0.00345 -0.00833 0.00499
Rb1 0.00660 -0.00399 -0.00156
Rb2 -0.00206 0.00962 -0.00399
Rb3 0.00368 -0.00762 0.00187
Rb4 -0.00825 0.00327 0.01305
Rb5 -0.00152 0.00040 0.00150
Rb6 0.00412 -0.00152 -0.01242
Tl1 -0.00179 -0.00379 -0.00207
Tl2 0.00386 0.00261 -0.00080
Tl3 0.00046 -0.08365 -0.21136
Tl4 -0.00020 0.00880 0.00868
Tl5 0.00039 0.00300 0.00000
Tl6 -0.00172 0.00473 0.02339
Hg1 0.00029 -0.00076 0.00158
Hg2 0.01153 0.00328 0.02028
Hg3 0.00341 -0.00173 0.01394
Hg4 -0.00284 0.00279 0.00397
Hg5 0.00008 -0.00220 0.00014
Hg6 0.00000 -0.00086 0.00149
Hg7 0.00024 0.00081 0.00594
Au1 -0.00029 -0.00019 0.00192
Au2 0.00004 0.00027 0.00067
Au3 -0.00065 0.00004 -0.00181
Au4 0.00059 -0.00099 0.00019
Au5 0.00017 0.00017 0.00035
Au6 0.00145 0.00118 0.00126
Au7 -0.00064 0.00145 -0.00023
F1 0.00046 0.00560 -0.00953
F2 -0.00025 0.00109 0.00166
F3 -0.00637 0.00982 0.01410
F4 0.01144 -0.00188 0.01477
F5 0.00140 -0.00161 -0.00456
F6 0.00008 -0.00139 0.00343
F7 -0.00337 0.00969 -0.01441
F8 -0.00036 0.00124 -0.00170
F9 0.00117 -0.00556 -0.00969
F10 0.00031 0.00018 -0.00055
F11 -0.00313 -0.00373 -0.00113
F12 0.00098 0.00032 -0.00028
F13 0.00325 0.00118 -0.00949
F14 0.00352 -0.00336 -0.00465
F15 -0.01713 -0.01262 0.03027
F16 0.00882 0.04651 0.04633
F17 -0.00054 0.00179 -0.00131
F18 -0.00045 0.00391 -0.00701
F19 -0.00327 0.00162 -0.00269
F20 0.00040 -0.00396 -0.00011
F21 -0.00202 -0.00098 0.00061
F22 0.00048 -0.00488 0.00162
F23 -0.00140 -0.00495 0.00058
F24 0.00183 0.00042 0.00127
F25 0.00050 -0.00247 -0.00070
F26 -0.01525 -0.01232 0.05099
F27 -0.00011 0.00030 -0.00159
F28 -0.00182 -0.00385 0.00007
F29 -0.00293 0.00308 0.00076
F30 -0.00340 -0.00911 -0.00440
F31 0.02452 0.04599 0.04493
F32 -0.00079 0.00063 -0.00585

Tl3 moved by -0.00263 -0.00471 -0.01400
K1 -0.00011 -0.00131 0.00212
K2 0.00989 -0.00721 -0.00464
K3 0.00109 -0.00093 -0.00226
K4 0.00226 0.00310 -0.00433
K5 -0.00286 -0.00937 0.00845
K6 -0.00878 -0.01295 -0.01123
Rb1 0.00321 0.00394 -0.00403
Rb2 0.00264 -0.00705 0.00283
Rb3 -0.00371 0.00691 -0.00134
Rb4 0.01210 -0.00019 -0.01724
Rb5 -0.00157 -0.00131 -0.00367
Rb6 -0.00366 0.00068 0.01238
Tl1 -0.00153 -0.00240 -0.00586
Tl2 0.00237 -0.00773 0.00090
Tl3 0.00359 0.11367 0.17845
Tl4 -0.00071 0.01002 0.00210
Tl5 -0.00114 -0.00374 -0.00312
Tl6 -0.00354 0.01062 -0.00516
Hg1 0.00152 0.00198 -0.00494
Hg2 -0.01058 -0.00487 -0.02230
Hg3 0.00264 -0.00130 0.00361
Hg4 -0.00114 -0.00064 -0.00219
Hg5 0.00124 -0.00048 -0.00161
Hg6 0.00023 0.00212 -0.00185
Hg7 0.00019 0.00116 -0.00035
Au1 0.00096 -0.00096 -0.00306
Au2 -0.00008 0.00004 0.00087
Au3 -0.00158 -0.00091 -0.00325
Au4 0.00024 -0.00072 0.00036
Au5 0.00083 0.00059 -0.00119
Au6 0.00013 0.00195 0.00100
Au7 0.00094 -0.00053 -0.00039
F1 0.00093 0.00265 0.00216
F2 0.00005 -0.00172 0.00029
F3 0.00535 -0.01164 -0.00741
F4 -0.00331 -0.00522 -0.01019
F5 -0.00073 0.00195 0.00489
F6 0.00039 0.00083 -0.00192
F7 0.00175 -0.00182 0.02234
F8 0.00128 -0.00230 0.00367
F9 0.00062 -0.00452 -0.00334
F10 -0.00097 -0.00119 0.00147
F11 -0.00385 -0.00295 0.00318
F12 0.00151 0.00144 0.00207
F13 0.00329 0.00002 0.00274
F14 0.00295 -0.00373 0.00374
F15 0.00568 -0.00144 -0.00728
F16 -0.00878 -0.04485 -0.04405
F17 -0.00109 -0.00038 0.00186
F18 -0.00171 0.00352 0.00249
F19 0.00341 -0.00072 0.00444
F20 0.00162 0.00401 0.00297
F21 -0.00097 0.00387 0.00294
F22 -0.00112 0.00221 0.00221
F23 -0.00004 0.00455 0.00354
F24 0.00316 0.00393 -0.00271
F25 0.00156 -0.00349 0.00287
F26 0.01431 0.01079 -0.05043
F27 0.00083 -0.00164 0.00162
F28 0.00089 0.00077 -0.00452
F29 -0.00499 0.00427 -0.00260
F30 -0.00335 -0.00811 0.00104
F31 -0.02411 -0.04120 -0.04676
F32 0.00033 -0.00010 -0.00030

Tl4 moved by 0.01500 0.00002 0.00002
K1 -0.00020 0.00042 -0.00070
K2 -0.00033 -0.00033 -0.00168
K3 0.00786 -0.00299 -0.00627
K4 -0.00020 0.00123 -0.00265
K5 -0.00077 -0.00204 0.00108
K6 -0.00607 -0.01102 -0.00295
Rb1 0.00496 0.00025 -0.00276
Rb2 0.00026 0.00121 -0.00068
Rb3 0.00002 -0.00008 0.00095
Rb4 0.00181 0.00148 -0.00170
Rb5 -0.00246 -0.00112 -0.00077
Rb6 0.00021 -0.00044 -0.00005
Tl1 -0.00205 -0.00212 -0.00552
Tl2 0.00331 -0.00281 -0.00063
Tl3 0.00091 0.01463 -0.01425
Tl4 -0.10916 0.08631 0.02178
Tl5 0.00026 -0.00012 -0.00190
Tl6 -0.00230 0.01018 0.01007
Hg1 0.01231 -0.01254 0.00971
Hg2 -0.00010 -0.00106 -0.00016
Hg3 0.00254 -0.00136 0.00953
Hg4 -0.00233 0.00033 -0.00089
Hg5 0.00046 0.00090 -0.00200
Hg6 0.01294 0.01519 0.00757
Hg7 0.00211 -0.00010 0.00352
Au1 -0.00022 -0.00153 0.00132
Au2 0.03043 -0.04270 -0.00746
Au3 -0.00112 -0.00022 -0.00384
Au4 0.00063 0.00122 0.00104
Au5 -0.00230 -0.00500 -0.00002
Au6 0.00021 0.00179 0.00086
Au7 -0.00067 -0.00010 -0.00085
F1 0.00056 0.00393 -0.00427
F2 0.00019 -0.00122 0.00151
F3 -0.00031 -0.00106 0.00319
F4 0.00379 -0.00347 0.00218
F5 -0.00020 0.00059 0.00068
F6 0.00022 -0.00032 0.00073
F7 -0.00088 0.00378 0.00347
F8 -0.00282 -0.00241 -0.00126
F9 0.01165 -0.01391 -0.02591
F10 -0.00145 -0.00080 0.00042
F11 -0.00952 -0.00535 0.00196
F12 0.00075 0.00078 0.00129
F13 0.00332 0.00125 -0.00434
F14 0.00342 -0.00384 -0.00092
F15 -0.00559 -0.00712 0.01120
F16 -0.00073 -0.00151 -0.00119
F17 0.00353 -0.00271 0.00536
F18 -0.00145 0.00488 -0.00270
F19 0.00030 0.00045 0.00074
F20 0.00091 0.00024 0.00183
F21 -0.00148 0.00167 0.00219
F22 -0.00038 -0.00108 0.00191
F23 -0.00054 0.00010 0.00196
F24 0.00252 0.00219 -0.00054
F25 0.00593 -0.00579 0.00551
F26 0.00007 -0.00007 -0.00070
F27 0.04491 -0.01566 -0.00741
F28 -0.00047 -0.00147 -0.00202
F29 -0.00407 0.00366 -0.00072
F30 -0.00370 -0.01051 -0.00096
F31 0.00135 0.00455 0.00053
F32 -0.00081 0.00277 -0.00338

Tl4 moved by -0.01500 -0.00002 -0.00002
K1 0.00002 0.00053 0.00005
K2 -0.00031 -0.00009 -0.00141
K3 -0.00600 0.00136 0.00588
K4 0.00099 0.00074 0.00119
K5 -0.00081 -0.00200 0.00142
K6 -0.00613 -0.01021 -0.00325
Rb1 0.00487 -0.00029 -0.00293
Rb2 0.00028 0.00136 -0.00054
Rb3 -0.00004 -0.00062 -0.00036
Rb4 0.00184 0.00162 -0.00238
Rb5 -0.00066 0.00020 -0.00142
Rb6 0.00026 -0.00050 -0.00001
Tl1 -0.00125 -0.00405 -0.00249
Tl2 0.00293 -0.00229 0.00070
Tl3 0.00074 0.01450 -0.01473
Tl4 0.11261 -0.06668 -0.01037
Tl5 -0.00101 -0.00066 -0.00120
Tl6 -0.00294 0.00507 0.00823
Hg1 -0.01057 0.01396 -0.01325
Hg2 0.00099 -0.00057 -0.00203
Hg3 0.00348 -0.00165 0.00803
Hg4 -0.00175 0.00174 0.00268
Hg5 0.00084 -0.00361 0.00056
Hg6 -0.01284 -0.01421 -0.00809
Hg7 -0.00169 0.00212 0.00208
Au1 0.00091 0.00040 -0.00246
Au2 -0.02974 0.04132 0.00872
Au3 -0.00107 -0.00072 -0.00117
Au4 0.00019 -0.00291 -0.00050
Au5 0.00335 0.00589 -0.00079
Au6 0.00138 0.00132 0.00139
Au7 0.00097 0.00102 0.00022
F1 0.00080 0.00434 -0.00312
F2 -0.00039 0.00062 0.00040
F3 -0.00033 -0.00112 0.00339
F4 0.00383 -0.00345 0.00222
F5 0.00089 -0.00025 -0.00035
F6 0.00025 -0.00021 0.00075
F7 -0.00078 0.00421 0.00423
F8 0.00373 0.00137 0.00325
F9 -0.00951 0.00375 0.01281
F10 0.00082 -0.00018 0.00050
F11 0.00255 -0.00145 0.00012
F12 0.00176 0.00098 0.00049
F13 0.00323 -0.00007 -0.00243
F14 0.00306 -0.00324 0.00002
F15 -0.00559 -0.00684 0.01128
F16 -0.00051 -0.00148 -0.00079
F17 -0.00512 0.00411 -0.00494
F18 -0.00070 0.00255 -0.00183
F19 -0.00010 0.00043 0.00102
F20 0.00111 -0.00017 0.00102
F21 -0.00153 0.00120 0.00137
F22 -0.00026 -0.00160 0.00195
F23 -0.00090 -0.00049 0.00215
F24 0.00248 0.00215 -0.00088
F25 -0.00374 -0.00065 -0.00299
F26 0.00032 -0.00009 -0.00060
F27 -0.04954 0.01587 0.00715
F28 -0.00047 -0.00159 -0.00241
F29 -0.00387 0.00367 -0.00110
F30 -0.00307 -0.00668 -0.00241
F31 0.00137 0.00448 0.00076
F32 0.00034 -0.00228 -0.00278

Tl4 moved by 0.00121 0.01495 0.00001
K1 -0.00003 0.00065 0.00022
K2 -0.00033 0.00020 -0.00210
K3 -0.00108 -0.00241 0.00155
K4 0.00114 -0.00252 -0.00279
K5 -0.00078 -0.00192 0.00154
K6 -0.00613 -0.00984 -0.00315
Rb1 0.00497 -0.00041 -0.00324
Rb2 0.00028 0.00138 -0.00027
Rb3 0.00025 -0.00111 0.00096
Rb4 0.00178 0.00203 -0.00244
Rb5 -0.00063 0.00283 0.00214
Rb6 0.00021 -0.00064 0.00000
Tl1 -0.00220 -0.00567 -0.00277
Tl2 0.00316 -0.00248 0.00112
Tl3 0.00079 0.01426 -0.01501
Tl4 0.06636 -0.15681 0.00879
Tl5 -0.00071 -0.00001 -0.00075
Tl6 -0.00211 0.00745 0.00609
Hg1 -0.00442 0.00189 -0.00550
Hg2 0.00043 0.00036 -0.00254
Hg3 0.00069 0.00238 0.00591
Hg4 0.00320 0.01980 -0.00122
Hg5 -0.00031 -0.00012 0.00207
Hg6 0.00720 -0.00152 0.00212
Hg7 0.00078 0.00561 0.00226
Au1 0.00089 -0.00100 -0.00097
Au2 -0.04356 0.05249 0.01035
Au3 -0.00096 -0.00016 -0.00196
Au4 0.00094 0.00208 0.00024
Au5 0.00920 0.01554 -0.00214
Au6 0.00107 0.00227 0.00043
Au7 -0.00014 0.00067 -0.00022
F1 0.00029 0.00372 -0.00303
F2 0.00003 0.00028 -0.00004
F3 -0.00035 -0.00096 0.00322
F4 0.00385 -0.00342 0.00240
F5 -0.00172 -0.00133 0.00205
F6 0.00023 -0.00034 0.00053
F7 -0.00072 0.00393 0.00501
F8 -0.00010 0.00189 0.00088
F9 -0.00634 0.01217 0.01907
F10 0.00001 -0.00100 -0.00032
F11 -0.00962 -0.00821 0.00205
F12 0.00098 0.00121 0.00001
F13 0.00344 -0.00067 -0.00307
F14 0.00259 -0.00279 0.00158
F15 -0.00562 -0.00678 0.01135
F16 -0.00047 -0.00145 -0.00039
F17 -0.00102 0.00102 0.00001
F18 -0.00100 0.00220 -0.00189
F19 0.00040 0.00052 0.00139
F20 0.00080 -0.00046 0.00080
F21 -0.00127 0.00138 0.00123
F22 -0.00042 -0.00170 0.00165
F23 -0.00068 -0.00097 0.00178
F24 0.00253 0.00220 -0.00107
F25 -0.00872 0.04748 -0.03641
F26 -0.00002 0.00018 -0.00045
F27 -0.01231 0.00982 -0.00047
F28 -0.00050 -0.00162 -0.00263
F29 -0.00381 0.00374 -0.00118
F30 -0.00296 -0.00689 -0.00086
F31 0.00135 0.00440 0.00076
F32 0.00116 -0.00283 -0.00270

Tl4 moved by -0.00121 -0.01495 -0.00001
K1 -0.00015 0.00030 -0.00086
K2 -0.00031 -0.00062 -0.00100
K3 0.00300 0.00068 -0.00211
K4 -0.00030 0.00447 0.00133
K5 -0.00080 -0.00212 0.00095
K6 -0.00606 -0.01140 -0.00305
Rb1 0.00487 0.00038 -0.00245
Rb2 0.00027 0.00119 -0.00095
Rb3 -0.00028 0.00041 -0.00037
Rb4 0.00187 0.00106 -0.00163
Rb5 -0.00247 -0.00376 -0.00429
Rb6 0.00026 -0.00030 -0.00006
Tl1 -0.00112 -0.00047 -0.00526
Tl2 0.00307 -0.00263 -0.00108
Tl3 0.00086 0.01487 -0.01397
Tl4 -0.06877 0.17603 0.00536
Tl5 -0.00006 -0.00075 -0.00235
Tl6 -0.00317 0.00786 0.01228
Hg1 0.00623 -0.00075 0.00218
Hg2 0.00043 -0.00201 0.00036
Hg3 0.00540 -0.00547 0.01171
Hg4 -0.00718 -0.01754 0.00296
Hg5 0.00164 -0.00264 -0.00356
Hg6 -0.00707 0.00291 -0.00247
Hg7 -0.00037 -0.00365 0.00334
Au1 -0.00021 -0.00017 -0.00016
Au2 0.04596 -0.05444 -0.00934
Au3 -0.00123 -0.00075 -0.00305
Au4 -0.00011 -0.00382 0.00027
Au5 -0.00864 -0.01578 0.00142
Au6 0.00053 0.00086 0.00181
Au7 0.00045 0.00024 -0.00042
F1 0.00109 0.00455 -0.00436
F2 -0.00024 -0.00088 0.00196
F3 -0.00029 -0.00122 0.00336
F4 0.00377 -0.00350 0.00200
F5 0.00238 0.00167 -0.00170
F6 0.00025 -0.00020 0.00096
F7 -0.00094 0.00405 0.00267
F8 0.00101 -0.00296 0.00105
F9 0.00803 -0.02256 -0.03171
F10 -0.00066 0.00000 0.00123
F11 0.00260 0.00158 0.00001
F12 0.00151 0.00056 0.00182
F13 0.00311 0.00187 -0.00371
F14 0.00389 -0.00430 -0.00251
F15 -0.00556 -0.00718 0.01112
F16 -0.00077 -0.00153 -0.00159
F17 -0.00055 0.00041 0.00056
F18 -0.00115 0.00523 -0.00265
F19 -0.00019 0.00035 0.00037
F20 0.00122 0.00053 0.00205
F21 -0.00173 0.00150 0.00234
F22 -0.00022 -0.00096 0.00221
F23 -0.00076 0.00059 0.00234
F24 0.00247 0.00213 -0.00035
F25 0.01022 -0.05001 0.03538
F26 0.00040 -0.00033 -0.00085
F27 0.01313 -0.01138 0.00040
F28 -0.00044 -0.00145 -0.00180
F29 -0.00413 0.00358 -0.00064
F30 -0.00380 -0.01035 -0.00249
F31 0.00137 0.00463 0.00052
F32 -0.00160 0.00336 -0.00347

Tl4 moved by 0.00263 0.00471 0.01400
K1 -0.00019 0.00066 0.00130
K2 -0.00046 -0.00073 -0.00028
K3 -0.00381 0.00079 -0.00125
K4 -0.00328 -0.00036 0.00734
K5 -0.00069 -0.00242 0.00356
K6 -0.00618 -0.00914 -0.00335
Rb1 0.00518 -0.00160 -0.00212
Rb2 0.00034 0.00217 0.00108
Rb3 0.00092 -0.00024 0.00307
Rb4 0.00173 0.00192 -0.00206
Rb5 0.00065 0.00848 0.00205
Rb6 0.00015 -0.00003 0.00154
Tl1 -0.00447 -0.00972 0.00809
Tl2 0.00317 -0.00060 0.00480
Tl3 0.00040 0.01375 -0.01099
Tl4 0.02021 -0.03221 -0.10571
Tl5 -0.00022 0.00054 0.00000
Tl6 -0.00395 0.00257 0.00399
Hg1 0.00588 -0.00497 -0.00210
Hg2 0.00110 -0.00178 0.00044
Hg3 0.00270 -0.00201 0.00541
Hg4 -0.00568 -0.00596 -0.00163
Hg5 -0.00142 0.00500 0.00129
Hg6 0.01373 0.00839 -0.00182
Hg7 -0.00017 0.00411 -0.00030
Au1 0.00075 0.00006 -0.00179
Au2 -0.01563 0.01780 0.00113
Au3 -0.00105 -0.00040 -0.00312
Au4 -0.00005 0.00030 0.00041
Au5 0.00381 0.00483 -0.00268
Au6 0.00033 0.00172 0.00141
Au7 -0.00046 0.00007 -0.00071
F1 -0.00005 0.00418 -0.00202
F2 0.00035 -0.00217 -0.00052
F3 -0.00037 -0.00112 0.00207
F4 0.00354 -0.00292 0.00111
F5 0.00143 0.00203 -0.00042
F6 0.00029 -0.00038 -0.00100
F7 -0.00049 0.00469 0.00555
F8 0.00092 -0.00017 0.00156
F9 -0.01568 0.02624 0.05843
F10 -0.00087 -0.00163 -0.00006
F11 -0.00624 -0.00600 0.00668
F12 -0.00055 0.00024 -0.00244
F13 0.00367 -0.00136 -0.00139
F14 0.00371 0.00143 0.00272
F15 -0.00502 -0.00555 0.00977
F16 -0.00097 -0.00147 -0.00281
F17 -0.00399 -0.00945 0.00311
F18 -0.00173 0.00136 -0.00028
F19 -0.00062 0.00160 -0.00033
F20 0.00069 -0.00004 0.00052
F21 -0.00057 0.00011 0.00003
F22 -0.00035 -0.00284 0.00101
F23 -0.00043 0.00024 0.00081
F24 0.00265 0.00207 -0.00271
F25 0.00461 -0.00780 0.01641
F26 0.00061 0.00056 -0.00281
F27 0.00363 -0.00094 0.00833
F28 -0.00067 -0.00246 -0.00420
F29 -0.00283 0.00351 -0.00297
F30 -0.00158 -0.00237 -0.00059
F31 0.00133 0.00388 -0.00021
F32 0.00226 -0.00446 -0.00030

Tl4 moved by -0.00263 -0.00471 -0.01400
K1 0.00001 0.00028 -0.00193
K2 -0.00018 0.00030 -0.00280
K3 0.00567 -0.00247 0.00068
K4 0.00419 0.00238 -0.00891
K5 -0.00089 -0.00162 -0.00104
K6 -0.00602 -0.01208 -0.00286
Rb1 0.00466 0.00154 -0.00357
Rb2 0.00021 0.00041 -0.00228
Rb3 -0.00096 -0.00045 -0.00250
Rb4 0.00191 0.00118 -0.00202
Rb5 -0.00373 -0.00927 -0.00419
Rb6 0.00031 -0.00090 -0.00160
Tl1 0.00111 0.00348 -0.01594
Tl2 0.00307 -0.00448 -0.00471
Tl3 0.00125 0.01539 -0.01797
Tl4 -0.01934 0.04874 0.11073
Tl5 -0.00053 -0.00132 -0.00306
Tl6 -0.00131 0.01269 0.01428
Hg1 -0.00402 0.00616 -0.00118
Hg2 -0.00025 0.00015 -0.00258
Hg3 0.00336 -0.00101 0.01209
Hg4 0.00164 0.00800 0.00342
Hg5 0.00279 -0.00783 -0.00276
Hg6 -0.01376 -0.00719 0.00159
Hg7 0.00058 -0.00214 0.00586
Au1 -0.00008 -0.00121 0.00064
Au2 0.01559 -0.01735 0.00060
Au3 -0.00119 -0.00046 -0.00192
Au4 0.00087 -0.00204 0.00013
Au5 -0.00281 -0.00405 0.00192
Au6 0.00127 0.00141 0.00084
Au7 0.00077 0.00084 0.00008
F1 0.00142 0.00409 -0.00533
F2 -0.00056 0.00161 0.00243
F3 -0.00027 -0.00107 0.00451
F4 0.00408 -0.00399 0.00328
F5 -0.00075 -0.00170 0.00074
F6 0.00018 -0.00014 0.00246
F7 -0.00116 0.00330 0.00217
F8 0.00001 -0.00093 0.00035
F9 0.01578 -0.03431 -0.06555
F10 0.00022 0.00066 0.00095
F11 -0.00073 -0.00064 -0.00456
F12 0.00302 0.00152 0.00421
F13 0.00288 0.00253 -0.00536
F14 0.00278 -0.00845 -0.00359
F15 -0.00615 -0.00840 0.01270
F16 -0.00027 -0.00152 0.00080
F17 0.00229 0.01086 -0.00309
F18 -0.00044 0.00605 -0.00422
F19 0.00084 -0.00076 0.00208
F20 0.00131 0.00010 0.00231
F21 -0.00242 0.00276 0.00353
F22 -0.00029 0.00016 0.00284
F23 -0.00100 -0.00063 0.00329
F24 0.00235 0.00227 0.00126
F25 -0.00255 0.00219 -0.01425
F26 -0.00022 -0.00072 0.00151
F27 -0.00276 -0.00043 -0.00826
F28 -0.00028 -0.00062 -0.00025
F29 -0.00509 0.00381 0.00112
F30 -0.00515 -0.01478 -0.00275
F31 0.00139 0.00514 0.00149
F32 -0.00268 0.00494 -0.00581

Tl5 moved by 0.01500 0.00002 0.00002
K1 0.01320 0.00037 -0.00209
K2 0.00455 0.00230 -0.00119
K3 0.00093 -0.00098 0.00001
K4 0.00096 -0.00013 -0.00092
K5 -0.00645 -0.00141 0.00307
K6 -0.00614 -0.01056 -0.00300
Rb1 0.00506 0.00000 -0.00277
Rb2 -0.00057 0.00149 -0.00108
Rb3 -0.00174 0.00078 0.00100
Rb4 0.00184 0.00162 -0.00197
Rb5 -0.00152 -0.00052 -0.00096
Rb6 0.00057 -0.00069 0.00014
Tl1 -0.00174 -0.00308 -0.00374
Tl2 0.00400 -0.00278 0.00069
Tl3 0.00045 0.01541 -0.01388
Tl4 0.00018 0.00903 0.00557
Tl5 -0.14323 -0.00183 -0.05745
Tl6 -0.00276 0.00775 0.00952
Hg1 -0.00047 -0.00063 -0.00201
Hg2 -0.00472 -0.00655 0.00034
Hg3 0.00340 -0.00132 0.00889
Hg4 -0.00087 0.00137 0.00052
Hg5 0.01929 -0.00430 -0.00619
Hg6 -0.00091 -0.00085 -0.00364
Hg7 0.00019 0.00227 0.00322
Au1 0.00179 0.00070 -0.00112
Au2 -0.00089 -0.00060 0.00031
Au3 -0.00209 -0.00076 -0.00262
Au4 0.00232 -0.00102 0.00143
Au5 0.00072 0.00076 -0.00070
Au6 0.03127 -0.00140 0.03602
Au7 -0.00180 -0.00288 0.00251
F1 0.00095 0.00410 -0.00354
F2 -0.00359 -0.00035 0.00082
F3 -0.00020 -0.00151 0.00331
F4 0.00358 -0.00373 0.00195
F5 0.00046 -0.00050 0.00126
F6 0.01092 0.00638 -0.01214
F7 -0.00080 0.00395 0.00375
F8 0.00122 0.00089 0.00211
F9 0.00070 -0.00484 -0.00639
F10 0.00487 -0.01227 0.00484
F11 -0.00271 -0.00319 0.00052
F12 0.00121 0.00094 0.00083
F13 0.00308 0.00025 -0.00362
F14 0.00324 -0.00367 -0.00073
F15 -0.00536 -0.00709 0.01112
F16 0.00158 -0.00339 -0.00067
F17 -0.00170 0.00140 0.00032
F18 -0.00116 0.00344 -0.00216
F19 -0.00068 0.00153 0.00111
F20 0.06989 0.01910 0.04332
F21 -0.00123 0.00161 0.00161
F22 -0.00053 -0.00130 0.00189
F23 0.00635 -0.00203 -0.00723
F24 0.00188 0.00220 -0.00004
F25 0.00039 -0.00233 0.00092
F26 0.00037 -0.00004 -0.00074
F27 -0.00032 0.00037 -0.00059
F28 -0.00098 -0.00131 -0.00306
F29 -0.00425 0.00391 -0.00196
F30 -0.00340 -0.00859 -0.00179
F31 0.00145 0.00432 0.00052
F32 -0.00009 0.00013 -0.00343

Tl5 moved by -0.01500 -0.00002 -0.00002
K1 -0.01337 0.00063 0.00131
K2 -0.00519 -0.00278 -0.00191
K3 0.00096 -0.00071 -0.00054
K4 -0.00013 0.00208 -0.00055
K5 0.00489 -0.00259 -0.00054
K6 -0.00605 -0.01068 -0.00320
Rb1 0.00478 -0.00005 -0.00293
Rb2 0.00113 0.00108 -0.00010
Rb3 0.00169 -0.00154 -0.00040
Rb4 0.00180 0.00147 -0.00210
Rb5 -0.00158 -0.00038 -0.00121
Rb6 -0.00010 -0.00025 -0.00020
Tl1 -0.00159 -0.00311 -0.00422
Tl2 0.00223 -0.00230 -0.00064
Tl3 0.00121 0.01369 -0.01510
Tl4 -0.00109 0.00978 0.00521
Tl5 0.14659 0.00324 0.05634
Tl6 -0.00248 0.00754 0.00880
Hg1 0.00229 0.00184 -0.00136
Hg2 0.00555 0.00494 -0.00246
Hg3 0.00266 -0.00171 0.00867
Hg4 -0.00312 0.00076 0.00128
Hg5 -0.01799 0.00174 0.00481
Hg6 0.00111 0.00208 0.00324
Hg7 0.00024 -0.00029 0.00239
Au1 -0.00112 -0.00182 -0.00004
Au2 0.00087 0.00093 0.00123
Au3 -0.00014 -0.00012 -0.00244
Au4 -0.00145 -0.00072 -0.00086
Au5 0.00026 0.00001 -0.00012
Au6 -0.02866 0.00435 -0.03196
Au7 0.00209 0.00385 -0.00322
F1 0.00042 0.00417 -0.00384
F2 0.00338 -0.00028 0.00107
F3 -0.00044 -0.00067 0.00326
F4 0.00404 -0.00318 0.00245
F5 0.00021 0.00084 -0.00093
F6 -0.01069 -0.00705 0.01370
F7 -0.00086 0.00404 0.00395
F8 -0.00031 -0.00194 -0.00015
F9 0.00108 -0.00525 -0.00662
F10 -0.00565 0.01183 -0.00377
F11 -0.00427 -0.00349 0.00153
F12 0.00128 0.00081 0.00097
F13 0.00347 0.00093 -0.00316
F14 0.00325 -0.00341 -0.00018
F15 -0.00582 -0.00686 0.01135
F16 -0.00283 0.00042 -0.00131
F17 0.00010 -0.00002 0.00021
F18 -0.00100 0.00399 -0.00237
F19 0.00090 -0.00065 0.00064
F20 -0.07292 -0.02115 -0.04407
F21 -0.00177 0.00126 0.00195
F22 -0.00011 -0.00137 0.00197
F23 -0.00751 0.00121 0.01100
F24 0.00313 0.00213 -0.00139
F25 0.00168 -0.00364 0.00125
F26 0.00001 -0.00010 -0.00057
F27 0.00103 -0.00171 0.00063
F28 0.00003 -0.00177 -0.00136
F29 -0.00368 0.00340 0.00014
F30 -0.00336 -0.00861 -0.00156
F31 0.00126 0.00471 0.00076
F32 -0.00036 0.00039 -0.00272

Tl5 moved by 0.00121 0.01495 0.00001
K1 0.00351 -0.00601 -0.00010
K2 -0.00076 0.00360 -0.00088
K3 0.00094 -0.00097 -0.00022
K4 -0.00043 0.00414 -0.00048
K5 -0.00093 -0.00497 0.00857
K6 -0.00614 -0.01030 -0.00338
Rb1 0.00489 -0.00016 -0.00222
Rb2 -0.00033 0.00215 -0.00398
Rb3 0.00310 0.01069 -0.00119
Rb4 0.00180 0.00208 -0.00216
Rb5 -0.00151 -0.00038 -0.00131
Rb6 0.00032 0.00136 -0.00073
Tl1 -0.00179 -0.00350 -0.00382
Tl2 0.00343 -0.00427 -0.00096
Tl3 0.00088 0.02075 -0.01293
Tl4 -0.00014 0.00973 0.00624
Tl5 -0.01374 -0.12329 0.03396
Tl6 -0.00238 0.00809 0.00882
Hg1 0.00198 0.00387 -0.00418
Hg2 0.00175 0.02000 -0.00484
Hg3 0.00314 -0.00144 0.00914
Hg4 -0.00162 0.00205 -0.00128
Hg5 -0.01274 -0.00691 0.00560
Hg6 0.00097 0.00454 0.01021
Hg7 -0.00022 0.00235 0.00274
Au1 0.00085 0.00098 -0.00186
Au2 0.00054 0.00013 0.00006
Au3 -0.00099 -0.00152 -0.00236
Au4 0.00075 -0.00186 0.00009
Au5 0.00128 0.00053 0.00120
Au6 -0.00616 -0.00214 -0.00260
Au7 0.00309 0.01396 -0.01670
F1 0.00051 0.00394 -0.00373
F2 -0.00002 0.00020 0.00032
F3 0.00016 -0.00357 0.00431
F4 0.00400 -0.00476 0.00118
F5 0.00008 -0.00099 0.00239
F6 0.00794 0.03542 -0.04256
F7 -0.00083 0.00373 0.00382
F8 -0.00020 -0.00297 -0.00162
F9 0.00097 -0.00496 -0.00687
F10 -0.00663 0.03237 -0.00731
F11 -0.00305 -0.00338 0.00093
F12 0.00128 0.00115 0.00103
F13 0.00338 -0.00028 -0.00354
F14 0.00353 -0.00350 -0.00033
F15 -0.00553 -0.00778 0.01033
F16 -0.00128 -0.00592 -0.00353
F17 -0.00136 0.00028 -0.00210
F18 -0.00175 0.00410 -0.00134
F19 0.00044 -0.00400 0.00032
F20 0.02559 0.01788 0.01890
F21 -0.00132 0.00178 0.00219
F22 -0.00054 -0.00151 0.00244
F23 -0.00610 0.00320 0.01166
F24 0.00199 0.00389 -0.00016
F25 0.00112 -0.00334 0.00150
F26 0.00043 -0.00336 0.00069
F27 0.00022 -0.00053 -0.00038
F28 0.00028 -0.00074 -0.00103
F29 -0.00455 0.00490 -0.00176
F30 -0.00340 -0.00808 -0.00150
F31 0.00141 0.00339 0.00075
F32 -0.00013 0.00015 -0.00341

Tl5 moved by -0.00121 -0.01495 -0.00001
K1 -0.00371 0.00694 -0.00051
K2 0.00013 -0.00400 -0.00222
K3 0.00096 -0.00071 -0.00031
K4 0.00125 -0.00217 -0.00096
K5 -0.00066 0.00100 -0.00607
K6 -0.00605 -0.01094 -0.00283
Rb1 0.00495 0.00012 -0.00347
Rb2 0.00088 0.00040 0.00277
Rb3 -0.00307 -0.01125 0.00173
Rb4 0.00185 0.00101 -0.00193
Rb5 -0.00160 -0.00052 -0.00086
Rb6 0.00015 -0.00231 0.00065
Tl1 -0.00153 -0.00268 -0.00414
Tl2 0.00280 -0.00083 0.00103
Tl3 0.00076 0.00838 -0.01608
Tl4 -0.00077 0.00909 0.00456
Tl5 0.01439 0.12085 -0.03544
Tl6 -0.00286 0.00720 0.00950
Hg1 -0.00018 -0.00267 0.00086
Hg2 -0.00084 -0.02202 0.00266
Hg3 0.00292 -0.00159 0.00840
Hg4 -0.00236 0.00011 0.00309
Hg5 0.01394 0.00412 -0.00700
Hg6 -0.00074 -0.00324 -0.01044
Hg7 0.00065 -0.00039 0.00284
Au1 -0.00019 -0.00215 0.00072
Au2 -0.00057 0.00018 0.00146
Au3 -0.00123 0.00065 -0.00270
Au4 0.00010 0.00016 0.00046
Au5 -0.00028 0.00023 -0.00202
Au6 0.00742 0.00531 0.00455
Au7 -0.00287 -0.01363 0.01711
F1 0.00087 0.00433 -0.00365
F2 -0.00018 -0.00077 0.00159
F3 -0.00080 0.00139 0.00229
F4 0.00363 -0.00217 0.00323
F5 0.00059 0.00132 -0.00207
F6 -0.00704 -0.03539 0.04198
F7 -0.00083 0.00426 0.00388
F8 0.00111 0.00190 0.00353
F9 0.00081 -0.00513 -0.00614
F10 0.00466 -0.03102 0.00873
F11 -0.00393 -0.00330 0.00113
F12 0.00121 0.00061 0.00077
F13 0.00317 0.00148 -0.00323
F14 0.00296 -0.00357 -0.00057
F15 -0.00565 -0.00619 0.01215
F16 0.00006 0.00295 0.00157
F17 -0.00028 0.00114 0.00261
F18 -0.00040 0.00333 -0.00320
F19 -0.00024 0.00487 0.00145
F20 -0.02423 -0.01768 -0.01644
F21 -0.00168 0.00110 0.00137
F22 -0.00010 -0.00116 0.00142
F23 0.00522 -0.00413 -0.00807
F24 0.00301 0.00044 -0.00128
F25 0.00094 -0.00263 0.00066
F26 -0.00004 0.00319 -0.00197
F27 0.00049 -0.00083 0.00042
F28 -0.00122 -0.00231 -0.00340
F29 -0.00338 0.00242 -0.00008
F30 -0.00336 -0.00912 -0.00185
F31 0.00130 0.00565 0.00054
F32 -0.00033 0.00037 -0.00273

Tl5 moved by 0.00263 0.00471 0.01400
K1 -0.00214 -0.00318 0.00074
K2 0.00029 0.00482 -0.00353
K3 0.00065 -0.00094 0.00169
K4 -0.00006 0.00220 -0.00307
K5 -0.00036 0.00556 0.01632
K6 -0.00609 -0.01145 -0.00083
Rb1 0.00464 0.00112 -0.00003
Rb2 0.00073 -0.00185 0.00382
Rb3 0.00051 -0.00081 -0.00529
Rb4 0.00186 0.00113 0.00031
Rb5 -0.00122 -0.00107 0.00097
Rb6 0.00033 -0.00124 -0.00062
Tl1 -0.00147 -0.00168 0.00002
Tl2 0.00262 -0.00412 0.00792
Tl3 0.00138 0.01749 -0.01274
Tl4 -0.00059 0.01024 0.00701
Tl5 -0.07922 -0.00200 -0.21092
Tl6 -0.00233 0.00883 0.01409
Hg1 0.00055 0.00087 -0.00394
Hg2 0.00281 0.00904 -0.01422
Hg3 0.00286 -0.00146 0.01166
Hg4 -0.00079 -0.00019 -0.00128
Hg5 -0.00465 -0.00156 -0.00738
Hg6 0.00101 0.00576 0.00411
Hg7 -0.00069 0.00063 0.00550
Au1 0.00173 -0.00054 0.00112
Au2 -0.00017 0.00052 0.00042
Au3 -0.00116 0.00008 0.00032
Au4 -0.00111 -0.00094 0.00072
Au5 0.00101 0.00102 0.00113
Au6 0.04323 -0.00209 0.04404
Au7 -0.00392 -0.01899 0.01839
F1 0.00084 0.00421 -0.00637
F2 0.00177 -0.00041 0.00847
F3 -0.00022 -0.00035 0.00343
F4 0.00400 -0.00463 0.00110
F5 0.00030 0.00008 0.00460
F6 -0.00788 -0.02426 0.06307
F7 -0.00107 0.00412 0.00035
F8 0.00064 -0.00059 0.00203
F9 0.00126 -0.00527 -0.01018
F10 -0.00042 0.00743 0.00322
F11 -0.00329 -0.00310 0.00027
F12 0.00056 0.00057 -0.00205
F13 0.00296 0.00101 -0.00524
F14 0.00306 -0.00531 -0.00311
F15 -0.00541 -0.00859 0.00923
F16 0.00033 -0.00663 0.00104
F17 -0.00152 -0.00025 0.00141
F18 -0.00108 0.00457 -0.00390
F19 -0.00111 -0.00018 0.00368
F20 0.06023 0.02193 0.05246
F21 -0.00081 0.00182 -0.00070
F22 -0.00038 0.00002 -0.00004
F23 -0.00949 0.00161 0.02375
F24 0.00446 0.00283 -0.00543
F25 0.00100 -0.00303 0.00191
F26 -0.00024 -0.00123 0.00131
F27 0.00029 -0.00081 -0.00093
F28 -0.00115 -0.00007 -0.00491
F29 -0.00442 0.00362 -0.00477
F30 -0.00383 -0.01073 -0.00415
F31 0.00106 0.00509 -0.00071
F32 -0.00069 0.00129 -0.00526

Tl5 moved by -0.00263 -0.00471 -0.01400
K1 0.00193 0.00415 -0.00134
K2 -0.00094 -0.00526 0.00046
K3 0.00125 -0.00075 -0.00222
K4 0.00089 -0.00024 0.00161
K5 -0.00122 -0.00972 -0.01408
K6 -0.00610 -0.00979 -0.00538
Rb1 0.00520 -0.00118 -0.00567
Rb2 -0.00017 0.00444 -0.00503
Rb3 -0.00054 0.00008 0.00588
Rb4 0.00179 0.00196 -0.00440
Rb5 -0.00188 0.00017 -0.00315
Rb6 0.00014 0.00030 0.00057
Tl1 -0.00186 -0.00451 -0.00800
Tl2 0.00360 -0.00095 -0.00788
Tl3 0.00025 0.01160 -0.01622
Tl4 -0.00032 0.00859 0.00376
Tl5 0.07891 0.00174 0.20997
Tl6 -0.00291 0.00646 0.00421
Hg1 0.00127 0.00035 0.00057
Hg2 -0.00194 -0.01060 0.01212
Hg3 0.00319 -0.00157 0.00589
Hg4 -0.00318 0.00232 0.00306
Hg5 0.00600 -0.00116 0.00586
Hg6 -0.00079 -0.00439 -0.00441
Hg7 0.00111 0.00132 0.00009
Au1 -0.00103 -0.00063 -0.00224
Au2 0.00014 -0.00020 0.00112
Au3 -0.00107 -0.00094 -0.00533
Au4 0.00197 -0.00078 -0.00016
Au5 0.00000 -0.00024 -0.00193
Au6 -0.03930 0.00479 -0.03974
Au7 0.00412 0.01937 -0.01878
F1 0.00054 0.00406 -0.00101
F2 -0.00196 -0.00020 -0.00654
F3 -0.00043 -0.00182 0.00314
F4 0.00362 -0.00228 0.00330
F5 0.00035 0.00026 -0.00426
F6 0.00931 0.02584 -0.06400
F7 -0.00058 0.00387 0.00736
F8 0.00027 -0.00050 -0.00007
F9 0.00052 -0.00482 -0.00281
F10 -0.00037 -0.00827 -0.00235
F11 -0.00370 -0.00358 0.00180
F12 0.00193 0.00118 0.00386
F13 0.00359 0.00019 -0.00153
F14 0.00342 -0.00175 0.00222
F15 -0.00576 -0.00534 0.01324
F16 -0.00158 0.00369 -0.00305
F17 -0.00011 0.00165 -0.00087
F18 -0.00108 0.00286 -0.00063
F19 0.00133 0.00104 -0.00194
F20 -0.06236 -0.02308 -0.05121
F21 -0.00220 0.00105 0.00426
F22 -0.00026 -0.00270 0.00390
F23 0.00862 -0.00258 -0.01999
F24 0.00052 0.00148 0.00401
F25 0.00108 -0.00295 0.00027
F26 0.00063 0.00109 -0.00262
F27 0.00043 -0.00056 0.00098
F28 0.00022 -0.00301 0.00048
F29 -0.00350 0.00370 0.00296
F30 -0.00292 -0.00647 0.00081
F31 0.00166 0.00394 0.00199
F32 0.00023 -0.00077 -0.00088

Tl6 moved by 0.01500 0.00002 0.00002
K1 -0.00010 0.00045 -0.00032
K2 -0.00036 -0.00027 -0.00151
K3 0.00049 -0.00223 -0.00003
K4 0.00042 0.00103 -0.00060
K5 -0.00070 -0.00204 0.00151
K6 -0.00851 -0.00597 -0.00492
Rb1 0.00686 -0.00281 -0.00941
Rb2 0.00025 0.00134 -0.00039
Rb3 -0.00002 -0.00030 0.00049
Rb4 0.00805 -0.00271 0.00247
Rb5 -0.00107 -0.00107 -0.00125
Rb6 0.00028 -0.00039 0.00000
Tl1 -0.00442 0.00725 0.00092
Tl2 0.00271 -0.00307 -0.00042
Tl3 0.00013 0.01446 -0.01335
Tl4 -0.00013 0.00992 0.00372
Tl5 -0.00052 -0.00013 -0.00129
Tl6 -0.09748 0.01316 0.01071
Hg1 0.00104 0.00033 -0.00164
Hg2 0.00054 -0.00105 -0.00073
Hg3 0.03619 -0.00834 0.01006
Hg4 -0.00178 0.00062 0.00134
Hg5 0.00077 -0.00080 -0.00035
Hg6 -0.00031 0.00054 0.00047
Hg7 -0.00002 0.00239 0.00342
Au1 -0.00033 -0.00370 -0.00784
Au2 0.00172 -0.00005 0.00115
Au3 0.00274 0.00070 0.00006
Au4 0.00039 -0.00077 0.00075
Au5 0.00539 0.00011 -0.01119
Au6 0.00098 0.00190 0.00077
Au7 -0.00018 -0.00032 -0.00060
F1 0.00981 0.00732 -0.02340
F2 -0.00009 -0.00044 0.00089
F3 -0.00033 -0.00101 0.00298
F4 0.00444 -0.00383 0.00242
F5 0.00020 0.00031 0.00013
F6 0.00022 -0.00032 0.00065
F7 0.00682 0.00168 0.00907
F8 0.00027 -0.00019 0.00074
F9 0.00097 -0.00563 -0.00484
F10 -0.00075 -0.00089 0.00023
F11 -0.00338 -0.00307 0.00102
F12 0.00067 0.00157 0.00133
F13 0.00754 -0.00520 0.00421
F14 0.02291 0.00658 0.01896
F15 -0.00577 -0.00694 0.01026
F16 -0.00065 -0.00153 -0.00132
F17 -0.00050 0.00056 0.00007
F18 -0.00305 0.00160 -0.00322
F19 0.00024 0.00025 0.00062
F20 0.00112 0.00007 0.00144
F21 -0.00064 0.00055 0.00183
F22 -0.00084 -0.00112 0.00201
F23 -0.00077 0.00005 0.00204
F24 0.00219 0.00242 -0.00073
F25 0.00104 -0.00273 0.00096
F26 0.00026 -0.00008 -0.00080
F27 0.00052 -0.00024 -0.00006
F28 -0.00044 -0.00160 -0.00232
F29 -0.00281 0.00398 -0.00114
F30 0.00497 -0.01558 -0.00378
F31 0.00180 0.00478 0.00048
F32 0.00096 0.00045 -0.00268

Tl6 moved by -0.01500 -0.00002 -0.00002
K1 -0.00008 0.00050 -0.00031
K2 -0.00028 -0.00015 -0.00158
K3 0.00141 0.00051 -0.00049
K4 0.00040 0.00093 -0.00086
K5 -0.00088 -0.00200 0.00100
K6 -0.00362 -0.01527 -0.00127
Rb1 0.00306 0.00280 0.00378
Rb2 0.00029 0.00124 -0.00081
Rb3 0.00000 -0.00040 0.00010
Rb4 -0.00445 0.00573 -0.00644
Rb5 -0.00203 0.00017 -0.00093
Rb6 0.00019 -0.00054 -0.00006
Tl1 0.00095 -0.01333 -0.00884
Tl2 0.00352 -0.00204 0.00048
Tl3 0.00149 0.01467 -0.01565
Tl4 -0.00079 0.00891 0.00704
Tl5 -0.00024 -0.00064 -0.00181
Tl6 0.09133 0.00263 0.00720
Hg1 0.00078 0.00091 -0.00172
Hg2 0.00033 -0.00059 -0.00145
Hg3 -0.03010 0.00502 0.00703
Hg4 -0.00223 0.00154 0.00044
Hg5 0.00055 -0.00190 -0.00109
Hg6 0.00060 0.00069 -0.00083
Hg7 0.00047 -0.00042 0.00212
Au1 0.00097 0.00255 0.00671
Au2 -0.00173 0.00041 0.00036
Au3 -0.00496 -0.00165 -0.00537
Au4 0.00042 -0.00097 -0.00025
Au5 -0.00437 0.00071 0.00987
Au6 0.00060 0.00125 0.00151
Au7 0.00049 0.00123 -0.00001
F1 -0.01055 0.00026 0.01729
F2 -0.00012 -0.00016 0.00101
F3 -0.00030 -0.00118 0.00359
F4 0.00318 -0.00308 0.00198
F5 0.00047 0.00003 0.00022
F6 0.00025 -0.00021 0.00082
F7 -0.00863 0.00644 -0.00216
F8 0.00065 -0.00090 0.00123
F9 0.00083 -0.00446 -0.00816
F10 0.00011 -0.00008 0.00068
F11 -0.00360 -0.00362 0.00104
F12 0.00181 0.00020 0.00048
F13 -0.00103 0.00620 -0.01102
F14 -0.01348 -0.01283 -0.01873
F15 -0.00538 -0.00702 0.01220
F16 -0.00059 -0.00146 -0.00067
F17 -0.00112 0.00086 0.00046
F18 0.00089 0.00588 -0.00126
F19 -0.00003 0.00062 0.00114
F20 0.00090 0.00000 0.00140
F21 -0.00235 0.00232 0.00173
F22 0.00019 -0.00154 0.00184
F23 -0.00067 -0.00045 0.00207
F24 0.00281 0.00191 -0.00071
F25 0.00102 -0.00325 0.00122
F26 0.00012 -0.00008 -0.00050
F27 0.00018 -0.00111 0.00009
F28 -0.00050 -0.00147 -0.00212
F29 -0.00511 0.00335 -0.00069
F30 -0.01155 -0.00195 0.00031
F31 0.00092 0.00422 0.00082
F32 -0.00141 0.00007 -0.00346

Tl6 moved by 0.00121 0.01495 0.00001
K1 -0.00012 0.00075 0.00080
K2 -0.00028 -0.00046 -0.00110
K3 0.00052 0.00759 -0.00439
K4 0.00047 0.00092 -0.00064
K5 -0.00078 -0.00255 0.00307
K6 -0.00139 0.00033 -0.00925
Rb1 0.00234 -0.00543 0.00340
Rb2 0.00021 0.00309 -0.00027
Rb3 -0.00002 -0.00032 0.00045
Rb4 -0.00208 0.00122 -0.00673
Rb5 -0.00228 0.00494 -0.00189
Rb6 0.00030 -0.00011 -0.00031
Tl1 0.01382 0.00781 0.00632
Tl2 0.00315 0.00518 0.00390
Tl3 0.00021 0.01260 -0.01678
Tl4 0.00214 0.00904 -0.00054
Tl5 -0.00029 0.00007 -0.00042
Tl6 -0.00448 -0.12716 -0.00657
Hg1 0.00045 0.00108 -0.00261
Hg2 0.00037 -0.00109 -0.00083
Hg3 0.00797 -0.00886 0.01139
Hg4 -0.00267 0.00229 0.00051
Hg5 0.00077 -0.00088 -0.00022
Hg6 -0.00047 -0.00011 -0.00201
Hg7 0.00114 0.00330 0.00644
Au1 -0.00135 0.00405 0.01712
Au2 0.00134 -0.00075 0.00089
Au3 0.00134 0.00151 0.00206
Au4 -0.00027 -0.00045 0.00107
Au5 0.00024 -0.00091 -0.00188
Au6 0.00044 0.00141 0.00267
Au7 0.00135 0.00082 0.00023
F1 0.00301 0.01335 -0.01141
F2 -0.00023 -0.00023 0.00018
F3 -0.00021 -0.00135 0.00372
F4 0.00290 -0.00205 0.00199
F5 0.00067 -0.00026 -0.00033
F6 0.00036 -0.00025 -0.00035
F7 -0.00283 0.01946 -0.01301
F8 0.00047 0.00035 0.00086
F9 -0.00240 -0.00756 -0.00069
F10 -0.00030 -0.00067 0.00010
F11 -0.00301 -0.00410 0.00190
F12 0.00125 -0.00377 -0.00103
F13 0.00024 0.01293 -0.02089
F14 0.00920 0.00951 0.00736
F15 -0.00451 -0.00456 0.01119
F16 -0.00062 -0.00113 -0.00133
F17 -0.00072 0.00084 0.00049
F18 -0.00019 0.00237 -0.00476
F19 0.00003 0.00067 0.00087
F20 0.00073 -0.00010 0.00068
F21 -0.00187 -0.00273 0.00182
F22 0.00017 -0.00513 0.00276
F23 -0.00060 -0.00030 0.00133
F24 0.00227 0.00116 -0.00253
F25 0.00064 -0.00273 0.00094
F26 0.00016 0.00004 -0.00056
F27 -0.00040 -0.00090 0.00269
F28 -0.00068 -0.00282 -0.00314
F29 -0.00340 0.00237 -0.00349
F30 -0.02218 0.05776 0.02189
F31 0.00176 0.00445 0.00315
F32 -0.00181 -0.00359 -0.00421

Tl6 moved by -0.00121 -0.01495 -0.00001
K1 -0.00006 0.00020 -0.00142
K2 -0.00036 0.00003 -0.00199
K3 0.00137 -0.00918 0.00381
K4 0.00035 0.00104 -0.00082
K5 -0.00080 -0.00150 -0.00054
K6 -0.01090 -0.02168 0.00318
Rb1 0.00751 0.00528 -0.00908
Rb2 0.00034 -0.00050 -0.00092
Rb3 0.00000 -0.00038 0.00015
Rb4 0.00572 0.00195 0.00268
Rb5 -0.00080 -0.00585 -0.00029
Rb6 0.00017 -0.00082 0.00026
Tl1 -0.01697 -0.01392 -0.01415
Tl2 0.00308 -0.01025 -0.00377
Tl3 0.00142 0.01654 -0.01223
Tl4 -0.00302 0.00977 0.01124
Tl5 -0.00047 -0.00085 -0.00266
Tl6 -0.00032 0.13837 0.02231
Hg1 0.00136 0.00016 -0.00077
Hg2 0.00051 -0.00055 -0.00134
Hg3 -0.00193 0.00596 0.00624
Hg4 -0.00131 -0.00015 0.00127
Hg5 0.00055 -0.00183 -0.00122
Hg6 0.00070 0.00133 0.00167
Hg7 -0.00076 -0.00131 -0.00093
Au1 0.00206 -0.00523 -0.01854
Au2 -0.00133 0.00106 0.00065
Au3 -0.00352 -0.00232 -0.00715
Au4 0.00109 -0.00126 -0.00052
Au5 0.00065 0.00162 0.00117
Au6 0.00115 0.00174 -0.00041
Au7 -0.00108 0.00006 -0.00087
F1 -0.00189 -0.00510 0.00408
F2 0.00002 -0.00037 0.00173
F3 -0.00043 -0.00085 0.00286
F4 0.00472 -0.00486 0.00242
F5 -0.00001 0.00060 0.00067
F6 0.00011 -0.00028 0.00181
F7 0.00121 -0.01119 0.02049
F8 0.00045 -0.00141 0.00110
F9 0.00414 -0.00255 -0.01225
F10 -0.00036 -0.00031 0.00080
F11 -0.00397 -0.00261 0.00018
F12 0.00123 0.00550 0.00281
F13 0.00705 -0.01335 0.01438
F14 -0.00251 -0.01661 -0.00826
F15 -0.00665 -0.00939 0.01128
F16 -0.00062 -0.00186 -0.00066
F17 -0.00090 0.00058 0.00005
F18 -0.00199 0.00502 0.00028
F19 0.00019 0.00019 0.00088
F20 0.00128 0.00017 0.00216
F21 -0.00112 0.00560 0.00173
F22 -0.00080 0.00244 0.00109
F23 -0.00084 -0.00008 0.00277
F24 0.00272 0.00318 0.00107
F25 0.00142 -0.00325 0.00124
F26 0.00023 -0.00020 -0.00074
F27 0.00110 -0.00044 -0.00262
F28 -0.00026 -0.00026 -0.00132
F29 -0.00453 0.00496 0.00164
F30 0.01422 -0.06944 -0.02290
F31 0.00095 0.00453 -0.00186
F32 0.00139 0.00410 -0.00187

Tl6 moved by 0.00263 0.00471 0.01400
K1 -0.00022 0.00063 0.00303
K2 -0.00067 0.00044 0.00176
K3 0.00108 0.00285 -0.00579
K4 0.00013 0.00068 0.00118
K5 -0.00060 -0.00117 0.00529
K6 -0.00772 -0.01523 -0.00876
Rb1 -0.00321 0.00429 0.00606
Rb2 0.00054 0.00099 0.00123
Rb3 0.00031 -0.00116 0.00301
Rb4 0.00849 -0.00601 -0.00195
Rb5 -0.00196 0.00172 -0.00446
Rb6 -0.00025 -0.00118 0.00281
Tl1 0.00906 0.01135 -0.00123
Tl2 0.00281 0.00190 0.00245
Tl3 0.00246 0.01269 -0.00066
Tl4 0.00128 0.00642 -0.00105
Tl5 -0.00004 -0.00055 0.00386
Tl6 -0.01576 -0.04651 -0.24165
Hg1 0.00113 0.00108 -0.00164
Hg2 0.00077 0.00020 0.00378
Hg3 0.00709 -0.00710 -0.00833
Hg4 -0.00311 0.00269 0.00185
Hg5 0.00056 -0.00250 0.00261
Hg6 0.00192 -0.00304 0.00345
Hg7 0.00113 0.00466 -0.00109
Au1 -0.00238 0.00573 0.00179
Au2 0.00226 -0.00054 0.00242
Au3 0.01659 0.01121 0.02728
Au4 -0.00024 -0.00133 -0.00013
Au5 -0.02222 -0.00532 0.02853
Au6 0.00093 0.00210 0.00237
Au7 -0.00030 -0.00017 0.00002
F1 -0.00332 0.00515 0.01384
F2 -0.00055 0.00120 -0.00267
F3 -0.00104 0.00006 0.00088
F4 0.00319 -0.00273 -0.00262
F5 0.00053 -0.00048 -0.00184
F6 0.00064 0.00097 -0.00357
F7 0.00710 -0.01343 0.12514
F8 0.00023 -0.00085 0.00022
F9 -0.00134 -0.00563 0.00366
F10 0.00053 0.00043 -0.00073
F11 -0.00332 -0.00464 0.00271
F12 0.00103 -0.00220 0.00179
F13 0.00356 0.00212 0.00317
F14 0.01675 0.00739 0.02285
F15 -0.00546 -0.00600 0.00650
F16 -0.00212 -0.00310 -0.00679
F17 -0.00015 0.00169 -0.00145
F18 -0.00138 0.00309 0.00294
F19 0.00114 -0.00088 -0.00200
F20 -0.00053 -0.00083 -0.00176
F21 -0.00166 -0.00040 0.00263
F22 -0.00022 -0.00100 0.00230
F23 0.00040 -0.00069 -0.00145
F24 0.00261 0.00093 -0.00315
F25 0.00050 -0.00284 0.00040
F26 0.00062 0.00077 -0.00434
F27 -0.00065 0.00036 0.00170
F28 -0.00056 -0.00208 -0.00459
F29 -0.00382 0.00103 -0.00313
F30 -0.01441 0.03816 0.02382
F31 0.00142 0.00727 -0.00330
F32 0.00037 -0.00269 0.00082

Tl6 moved by -0.00263 -0.00471 -0.01400
K1 0.00004 0.00032 -0.00364
K2 0.00003 -0.00086 -0.00482
K3 0.00082 -0.00454 0.00522
K4 0.00070 0.00127 -0.00263
K5 -0.00098 -0.00286 -0.00275
K6 -0.00448 -0.00599 0.00249
Rb1 0.01292 -0.00429 -0.01166
Rb2 0.00001 0.00158 -0.00242
Rb3 -0.00033 0.00046 -0.00239
Rb4 -0.00478 0.00903 -0.00215
Rb5 -0.00114 -0.00260 0.00226
Rb6 0.00072 0.00024 -0.00285
Tl1 -0.01230 -0.01737 -0.00677
Tl2 0.00341 -0.00695 -0.00239
Tl3 -0.00081 0.01641 -0.02820
Tl4 -0.00218 0.01241 0.01179
Tl5 -0.00072 -0.00022 -0.00691
Tl6 0.01007 0.06222 0.25528
Hg1 0.00069 0.00017 -0.00173
Hg2 0.00011 -0.00183 -0.00590
Hg3 -0.00110 0.00408 0.02592
Hg4 -0.00087 -0.00054 -0.00005
Hg5 0.00075 -0.00022 -0.00403
Hg6 -0.00172 0.00432 -0.00382
Hg7 -0.00073 -0.00271 0.00661
Au1 0.00309 -0.00696 -0.00302
Au2 -0.00228 0.00089 -0.00088
Au3 -0.01996 -0.01288 -0.03488
Au4 0.00104 -0.00041 0.00064
Au5 0.02416 0.00643 -0.03052
Au6 0.00068 0.00101 -0.00014
Au7 0.00057 0.00105 -0.00064
F1 0.00482 0.00309 -0.02133
F2 0.00034 -0.00178 0.00454
F3 0.00039 -0.00224 0.00568
F4 0.00442 -0.00417 0.00697
F5 0.00013 0.00081 0.00216
F6 -0.00017 -0.00150 0.00502
F7 -0.00834 0.01892 -0.10902
F8 0.00069 -0.00021 0.00173
F9 0.00312 -0.00446 -0.01657
F10 -0.00116 -0.00142 0.00162
F11 -0.00366 -0.00206 -0.00064
F12 0.00144 0.00394 0.00003
F13 0.00289 -0.00074 -0.00991
F14 -0.00946 -0.01430 -0.02367
F15 -0.00571 -0.00793 0.01591
F16 0.00087 0.00010 0.00475
F17 -0.00149 -0.00027 0.00199
F18 -0.00078 0.00432 -0.00743
F19 -0.00092 0.00173 0.00372
F20 0.00254 0.00089 0.00458
F21 -0.00133 0.00325 0.00094
F22 -0.00042 -0.00168 0.00157
F23 -0.00182 0.00031 0.00552
F24 0.00239 0.00338 0.00170
F25 0.00156 -0.00314 0.00177
F26 -0.00023 -0.00092 0.00301
F27 0.00135 -0.00170 -0.00166
F28 -0.00038 -0.00099 0.00013
F29 -0.00410 0.00625 0.00128
F30 0.00712 -0.05316 -0.02702
F31 0.00130 0.00177 0.00456
F32 -0.00081 0.00319 -0.00693

Hg1 moved by 0.01500 0.00002 0.00002
K1 0.00004 0.00062 -0.00039
K2 0.00021 -0.00091 0.00030
K3 -0.00118 0.00032 0.00007
K4 0.00614 0.00318 0.00115
K5 -0.00090 -0.00180 0.00094
K6 -0.00613 -0.01067 -0.00317
Rb1 0.00494 -0.00005 -0.00288
Rb2 0.00027 0.00139 -0.00063
Rb3 -0.00107 -0.00028 0.00070
Rb4 0.00183 0.00144 -0.00211
Rb5 -0.00079 -0.00036 -0.00158
Rb6 0.00035 -0.00049 0.00013
Tl1 -0.00161 -0.00311 -0.00375
Tl2 0.00307 -0.00233 -0.00018
Tl3 0.00015 0.01331 -0.01459
Tl4 0.01097 0.00301 0.01075
Tl5 -0.00174 0.00082 -0.00208
Tl6 -0.00249 0.00718 0.00953
Hg1 -0.05135 -0.03972 0.01366
Hg2 0.00708 0.00620 -0.02447
Hg3 0.00295 -0.00172 0.00886
Hg4 0.01515 -0.00279 -0.00364
Hg5 0.00104 -0.00062 -0.00110
Hg6 -0.00439 0.00253 -0.00535
Hg7 -0.00515 -0.00584 0.00048
Au1 0.00112 -0.00135 -0.00041
Au2 -0.00025 -0.00083 0.00065
Au3 -0.00179 -0.00026 -0.00250
Au4 0.00129 -0.00060 0.00027
Au5 0.00039 0.00029 -0.00083
Au6 0.00216 0.00220 0.00147
Au7 0.00134 0.01855 -0.00046
F1 0.00075 0.00421 -0.00371
F2 -0.00019 -0.00084 0.00107
F3 -0.00031 -0.00089 0.00318
F4 0.00405 -0.00343 0.00205
F5 0.00292 0.00544 0.00647
F6 0.00029 -0.00065 0.00112
F7 -0.00082 0.00405 0.00400
F8 0.01382 0.01313 0.01039
F9 -0.00013 -0.00494 -0.00723
F10 -0.00042 -0.00208 0.00046
F11 0.00510 0.00449 -0.00443
F12 0.00135 0.00075 0.00104
F13 0.00308 0.00082 -0.00359
F14 0.00319 -0.00335 -0.00035
F15 -0.00573 -0.00694 0.01152
F16 0.00146 -0.00039 0.00221
F17 -0.00052 0.00275 0.00057
F18 -0.00078 0.00439 -0.00241
F19 -0.00073 0.00067 0.00045
F20 0.00096 -0.00016 0.00120
F21 -0.00155 0.00134 0.00183
F22 -0.00028 -0.00138 0.00203
F23 -0.00257 -0.00273 0.00331
F24 0.00242 0.00206 -0.00060
F25 -0.00247 -0.00615 0.00092
F26 0.00064 0.00021 -0.00215
F27 0.00026 0.00463 -0.00071
F28 -0.00048 -0.00162 -0.00220
F29 -0.00389 0.00357 -0.00085
F30 -0.00339 -0.00851 -0.00187
F31 0.00136 0.00451 0.00058
F32 0.00099 -0.00034 -0.00310

Hg1 moved by -0.01500 -0.00002 -0.00002
K1 -0.00023 0.00033 -0.00025
K2 -0.00086 0.00049 -0.00343
K3 0.00308 -0.00201 -0.00062
K4 -0.00531 -0.00131 -0.00268
K5 -0.00067 -0.00224 0.00157
K6 -0.00606 -0.01057 -0.00303
Rb1 0.00490 0.00000 -0.00281
Rb2 0.00028 0.00119 -0.00057
Rb3 0.00103 -0.00041 -0.00009
Rb4 0.00181 0.00165 -0.00196
Rb5 -0.00231 -0.00053 -0.00058
Rb6 0.00011 -0.00044 -0.00019
Tl1 -0.00172 -0.00308 -0.00421
Tl2 0.00316 -0.00277 0.00025
Tl3 0.00151 0.01582 -0.01437
Tl4 -0.01190 0.01557 0.00023
Tl5 0.00102 -0.00157 -0.00102
Tl6 -0.00276 0.00812 0.00879
Hg1 0.05403 0.04099 -0.01682
Hg2 -0.00635 -0.00766 0.02201
Hg3 0.00310 -0.00131 0.00869
Hg4 -0.01924 0.00530 0.00554
Hg5 0.00031 -0.00207 -0.00035
Hg6 0.00457 -0.00112 0.00494
Hg7 0.00562 0.00781 0.00507
Au1 -0.00046 0.00020 -0.00072
Au2 0.00022 0.00114 0.00087
Au3 -0.00044 -0.00061 -0.00255
Au4 -0.00043 -0.00110 0.00028
Au5 0.00060 0.00046 0.00000
Au6 -0.00056 0.00095 0.00078
Au7 -0.00132 -0.01766 -0.00015
F1 0.00063 0.00405 -0.00368
F2 -0.00001 0.00023 0.00085
F3 -0.00033 -0.00130 0.00339
F4 0.00357 -0.00348 0.00235
F5 -0.00277 -0.00502 -0.00657
F6 0.00019 0.00013 0.00033
F7 -0.00083 0.00394 0.00370
F8 -0.01282 -0.01477 -0.00868
F9 0.00192 -0.00514 -0.00578
F10 -0.00026 0.00109 0.00045
F11 -0.01265 -0.01108 0.00725
F12 0.00114 0.00101 0.00076
F13 0.00347 0.00037 -0.00319
F14 0.00330 -0.00372 -0.00055
F15 -0.00545 -0.00702 0.01095
F16 -0.00271 -0.00260 -0.00420
F17 -0.00107 -0.00131 -0.00003
F18 -0.00138 0.00304 -0.00212
F19 0.00099 0.00015 0.00129
F20 0.00104 0.00022 0.00164
F21 -0.00145 0.00153 0.00173
F22 -0.00036 -0.00130 0.00183
F23 0.00115 0.00237 0.00077
F24 0.00258 0.00227 -0.00084
F25 0.00495 0.00009 0.00123
F26 -0.00026 -0.00037 0.00085
F27 0.00062 -0.00595 0.00074
F28 -0.00046 -0.00145 -0.00224
F29 -0.00404 0.00375 -0.00098
F30 -0.00336 -0.00869 -0.00148
F31 0.00135 0.00451 0.00070
F32 -0.00144 0.00086 -0.00306

Hg1 moved by 0.00121 0.01495 0.00001
K1 0.00011 0.00113 -0.00042
K2 -0.00022 -0.00057 -0.00227
K3 0.00176 -0.00220 -0.00349
K4 0.00489 -0.00026 0.00273
K5 -0.00086 -0.00162 0.00051
K6 -0.00609 -0.01065 -0.00297
Rb1 0.00494 0.00009 -0.00320
Rb2 0.00027 0.00144 -0.00059
Rb3 -0.00158 0.00091 0.00441
Rb4 0.00184 0.00153 -0.00211
Rb5 -0.00171 -0.00102 -0.00102
Rb6 0.00034 -0.00089 0.00027
Tl1 -0.00166 -0.00282 -0.00482
Tl2 0.00312 -0.00253 -0.00068
Tl3 0.00028 0.01218 -0.01508
Tl4 -0.01270 0.01130 0.00157
Tl5 -0.00170 0.00309 -0.00223
Tl6 -0.00290 0.00809 0.00957
Hg1 -0.04329 -0.19911 0.02399
Hg2 0.01427 0.00342 -0.03326
Hg3 0.00266 -0.00107 0.00848
Hg4 -0.00550 0.00071 0.00302
Hg5 0.00088 0.00053 -0.00103
Hg6 -0.00058 0.02560 -0.00599
Hg7 -0.00097 0.00606 0.01191
Au1 0.00064 -0.00020 -0.00008
Au2 -0.00144 0.00126 0.00161
Au3 -0.00084 0.00159 -0.00283
Au4 -0.00045 0.00068 -0.00001
Au5 -0.00036 0.00112 -0.00175
Au6 0.00107 0.00201 0.00136
Au7 0.01602 0.08173 -0.00825
F1 0.00079 0.00412 -0.00349
F2 0.00006 -0.00144 0.00069
F3 -0.00033 -0.00047 0.00286
F4 0.00389 -0.00313 0.00256
F5 0.00013 0.00223 -0.00229
F6 -0.00003 -0.00195 0.00240
F7 -0.00075 0.00390 0.00419
F8 0.02616 0.05455 0.02769
F9 0.00223 -0.00490 -0.00475
F10 -0.00002 -0.00469 -0.00019
F11 -0.00179 -0.00110 -0.00120
F12 0.00114 0.00097 0.00156
F13 0.00331 0.00038 -0.00379
F14 0.00293 -0.00362 -0.00043
F15 -0.00582 -0.00699 0.01182
F16 0.00108 -0.00045 0.00288
F17 0.00213 -0.00336 0.00050
F18 -0.00042 0.00292 -0.00300
F19 -0.00283 0.00543 0.00281
F20 0.00134 -0.00079 0.00149
F21 -0.00147 0.00159 0.00198
F22 -0.00035 -0.00122 0.00196
F23 -0.00134 -0.00216 0.00303
F24 0.00235 0.00199 -0.00035
F25 0.00195 0.00049 0.00026
F26 0.00034 0.00139 -0.00273
F27 0.00189 0.01677 -0.01657
F28 -0.00049 -0.00163 -0.00218
F29 -0.00394 0.00352 -0.00056
F30 -0.00320 -0.00952 -0.00144
F31 0.00134 0.00460 0.00058
F32 -0.00055 0.00105 -0.00362

Hg1 moved by -0.00121 -0.01495 -0.00001
K1 -0.00030 -0.00019 -0.00022
K2 -0.00043 0.00015 -0.00081
K3 0.00013 0.00054 0.00295
K4 -0.00410 0.00224 -0.00422
K5 -0.00072 -0.00243 0.00200
K6 -0.00610 -0.01059 -0.00323
Rb1 0.00489 -0.00014 -0.00249
Rb2 0.00028 0.00113 -0.00062
Rb3 0.00157 -0.00162 -0.00386
Rb4 0.00181 0.00156 -0.00197
Rb5 -0.00139 0.00012 -0.00116
Rb6 0.00013 -0.00004 -0.00034
Tl1 -0.00167 -0.00337 -0.00314
Tl2 0.00311 -0.00257 0.00074
Tl3 0.00137 0.01698 -0.01388
Tl4 0.01184 0.00754 0.00925
Tl5 0.00099 -0.00384 -0.00089
Tl6 -0.00234 0.00720 0.00875
Hg1 0.04513 0.20068 -0.02526
Hg2 -0.01316 -0.00510 0.03057
Hg3 0.00340 -0.00196 0.00907
Hg4 0.00152 0.00137 -0.00124
Hg5 0.00047 -0.00323 -0.00042
Hg6 0.00082 -0.02472 0.00572
Hg7 0.00132 -0.00409 -0.00611
Au1 0.00004 -0.00094 -0.00106
Au2 0.00141 -0.00093 -0.00009
Au3 -0.00140 -0.00246 -0.00220
Au4 0.00127 -0.00237 0.00058
Au5 0.00136 -0.00036 0.00093
Au6 0.00054 0.00118 0.00089
Au7 -0.01456 -0.07508 0.00694
F1 0.00059 0.00415 -0.00389
F2 -0.00027 0.00084 0.00124
F3 -0.00031 -0.00172 0.00372
F4 0.00373 -0.00379 0.00183
F5 0.00060 -0.00192 0.00266
F6 0.00050 0.00143 -0.00094
F7 -0.00091 0.00409 0.00350
F8 -0.02740 -0.06040 -0.02822
F9 -0.00045 -0.00519 -0.00826
F10 -0.00065 0.00374 0.00109
F11 -0.00517 -0.00547 0.00322
F12 0.00135 0.00079 0.00024
F13 0.00324 0.00083 -0.00298
F14 0.00355 -0.00346 -0.00048
F15 -0.00536 -0.00697 0.01064
F16 -0.00234 -0.00256 -0.00491
F17 -0.00379 0.00481 0.00003
F18 -0.00172 0.00452 -0.00155
F19 0.00305 -0.00459 -0.00106
F20 0.00068 0.00086 0.00136
F21 -0.00153 0.00128 0.00158
F22 -0.00029 -0.00146 0.00190
F23 -0.00006 0.00185 0.00103
F24 0.00264 0.00234 -0.00108
F25 0.00003 -0.00645 0.00189
F26 0.00004 -0.00157 0.00145
F27 -0.00050 -0.01930 0.01806
F28 -0.00045 -0.00143 -0.00225
F29 -0.00399 0.00380 -0.00127
F30 -0.00355 -0.00769 -0.00191
F31 0.00138 0.00443 0.00070
F32 0.00011 -0.00052 -0.00251

Hg1 moved by 0.00263 0.00471 0.01400
K1 -0.00012 0.00030 -0.00011
K2 -0.00023 -0.00117 0.00006
K3 0.00076 -0.00248 0.00528
K4 0.00576 0.00290 0.00102
K5 -0.00066 -0.00248 0.00191
K6 -0.00601 -0.01016 -0.00233
Rb1 0.00489 -0.00033 -0.00217
Rb2 0.00029 0.00170 0.00003
Rb3 -0.00165 0.00242 0.00350
Rb4 0.00174 0.00170 -0.00140
Rb5 -0.00172 0.00012 0.00005
Rb6 0.00031 -0.00007 0.00085
Tl1 -0.00158 -0.00354 -0.00301
Tl2 0.00317 -0.00235 0.00214
Tl3 0.00035 0.01391 -0.01149
Tl4 0.00810 0.00460 0.00397
Tl5 -0.00131 -0.00145 -0.00324
Tl6 -0.00265 0.00685 0.00967
Hg1 -0.00603 -0.04535 -0.07275
Hg2 -0.01116 -0.01401 0.02752
Hg3 0.00268 -0.00101 0.00879
Hg4 -0.00061 0.00191 -0.00878
Hg5 0.00144 0.00046 -0.00205
Hg6 -0.00428 0.01043 -0.01178
Hg7 0.00105 0.01387 0.00882
Au1 0.00178 -0.00029 -0.00084
Au2 0.00005 -0.00059 0.00086
Au3 -0.00068 0.00058 -0.00290
Au4 -0.00012 0.00029 0.00044
Au5 -0.00059 0.00080 -0.00159
Au6 0.00061 0.00236 0.00131
Au7 0.00358 0.01456 -0.01013
F1 0.00069 0.00403 -0.00385
F2 0.00012 -0.00206 0.00169
F3 -0.00018 -0.00117 0.00236
F4 0.00359 -0.00318 0.00137
F5 0.00164 0.00448 0.00697
F6 -0.00005 -0.00146 0.00218
F7 -0.00084 0.00413 0.00343
F8 0.01792 0.02731 0.02147
F9 -0.00045 -0.00381 -0.00670
F10 -0.00016 -0.00392 0.00081
F11 -0.01134 -0.01079 0.01612
F12 0.00133 0.00095 -0.00045
F13 0.00304 0.00025 -0.00281
F14 0.00305 -0.00321 -0.00036
F15 -0.00535 -0.00665 0.01053
F16 -0.00036 -0.00156 -0.00064
F17 0.00074 -0.00136 0.00262
F18 -0.00068 0.00241 -0.00261
F19 -0.00306 0.00249 0.00237
F20 0.00174 0.00078 0.00188
F21 -0.00140 0.00140 0.00090
F22 -0.00028 -0.00161 0.00135
F23 0.00025 0.00503 0.00022
F24 0.00266 0.00231 -0.00131
F25 -0.00077 -0.00366 0.00437
F26 0.00020 0.00020 -0.00361
F27 -0.00198 -0.00182 0.01050
F28 -0.00055 -0.00190 -0.00290
F29 -0.00398 0.00385 -0.00150
F30 -0.00356 -0.00755 -0.00223
F31 0.00122 0.00405 -0.00033
F32 -0.00036 -0.00245 -0.00344

Hg1 moved by -0.00263 -0.00471 -0.01400
K1 -0.00006 0.00065 -0.00053
K2 -0.00041 0.00076 -0.00316
K3 0.00113 0.00076 -0.00576
K4 -0.00501 -0.00097 -0.00249
K5 -0.00092 -0.00156 0.00060
K6 -0.00618 -0.01107 -0.00387
Rb1 0.00495 0.00028 -0.00352
Rb2 0.00026 0.00087 -0.00124
Rb3 0.00165 -0.00316 -0.00293
Rb4 0.00190 0.00140 -0.00268
Rb5 -0.00138 -0.00102 -0.00222
Rb6 0.00016 -0.00086 -0.00091
Tl1 -0.00174 -0.00265 -0.00496
Tl2 0.00306 -0.00274 -0.00208
Tl3 0.00131 0.01524 -0.01749
Tl4 -0.00904 0.01422 0.00677
Tl5 0.00056 0.00067 0.00016
Tl6 -0.00259 0.00844 0.00864
Hg1 0.00908 0.04867 0.07023
Hg2 0.01270 0.01315 -0.03059
Hg3 0.00337 -0.00202 0.00875
Hg4 -0.00339 0.00021 0.01057
Hg5 -0.00011 -0.00316 0.00061
Hg6 0.00452 -0.00918 0.01148
Hg7 -0.00066 -0.01169 -0.00309
Au1 -0.00110 -0.00085 -0.00030
Au2 -0.00008 0.00091 0.00066
Au3 -0.00155 -0.00145 -0.00214
Au4 0.00094 -0.00198 0.00011
Au5 0.00158 -0.00003 0.00077
Au6 0.00097 0.00077 0.00095
Au7 -0.00332 -0.01380 0.00917
F1 0.00069 0.00423 -0.00352
F2 -0.00033 0.00146 0.00022
F3 -0.00046 -0.00102 0.00422
F4 0.00403 -0.00374 0.00303
F5 -0.00117 -0.00407 -0.00671
F6 0.00052 0.00094 -0.00070
F7 -0.00082 0.00386 0.00428
F8 -0.01797 -0.03085 -0.02008
F9 0.00223 -0.00626 -0.00630
F10 -0.00050 0.00294 0.00008
F11 0.00354 0.00411 -0.01332
F12 0.00116 0.00081 0.00224
F13 0.00351 0.00094 -0.00396
F14 0.00343 -0.00385 -0.00053
F15 -0.00582 -0.00731 0.01194
F16 -0.00091 -0.00145 -0.00140
F17 -0.00236 0.00277 -0.00211
F18 -0.00146 0.00501 -0.00193
F19 0.00332 -0.00167 -0.00064
F20 0.00027 -0.00071 0.00096
F21 -0.00160 0.00147 0.00266
F22 -0.00036 -0.00106 0.00251
F23 -0.00168 -0.00541 0.00388
F24 0.00234 0.00203 -0.00012
F25 0.00290 -0.00232 -0.00217
F26 0.00019 -0.00036 0.00235
F27 0.00281 0.00007 -0.01029
F28 -0.00039 -0.00117 -0.00153
F29 -0.00395 0.00347 -0.00033
F30 -0.00320 -0.00964 -0.00111
F31 0.00150 0.00498 0.00162
F32 -0.00008 0.00294 -0.00269

Hg2 moved by 0.01500 0.00002 0.00002
K1 0.00095 0.00140 -0.00084
K2 0.01681 0.00092 -0.00489
K3 0.00100 -0.00073 -0.00069
K4 0.00500 -0.00209 0.00160
K5 -0.00296 -0.00407 0.00153
K6 -0.00605 -0.01062 -0.00323
Rb1 0.00494 -0.00016 -0.00283
Rb2 0.00022 0.00132 -0.00085
Rb3 -0.00234 -0.00107 0.00058
Rb4 0.00169 0.00178 -0.00190
Rb5 -0.00156 -0.00047 -0.00122
Rb6 0.00174 -0.00194 -0.00214
Tl1 -0.00163 -0.00312 -0.00396
Tl2 0.00327 -0.00284 -0.00071
Tl3 0.00260 0.02425 -0.00624
Tl4 -0.00100 0.00945 0.00620
Tl5 -0.00549 0.00132 0.00137
Tl6 -0.00252 0.00757 0.00952
Hg1 0.00768 0.01376 -0.01995
Hg2 -0.06753 0.02741 0.05522
Hg3 0.00292 -0.00174 0.00874
Hg4 -0.00108 0.00180 0.00294
Hg5 0.00115 -0.00193 0.00014
Hg6 0.00014 0.00118 0.00051
Hg7 0.00049 0.00017 0.00150
Au1 0.00112 0.00014 -0.00030
Au2 -0.00027 0.00030 0.00069
Au3 -0.00120 -0.00028 -0.00265
Au4 0.00147 -0.00133 0.00011
Au5 0.00027 0.00013 -0.00063
Au6 0.00115 0.00246 0.00100
Au7 0.00339 -0.01639 -0.01774
F1 0.00089 0.00420 -0.00383
F2 -0.00045 0.00095 0.00020
F3 0.00164 -0.00264 0.00412
F4 -0.00008 -0.00313 0.00219
F5 -0.00156 -0.00046 -0.00124
F6 0.00099 -0.00051 -0.00002
F7 -0.00093 0.00402 0.00335
F8 0.00015 -0.00019 0.00063
F9 0.00096 -0.00508 -0.00635
F10 -0.00016 0.00021 0.00024
F11 -0.00546 -0.00262 0.00211
F12 0.00126 0.00091 0.00109
F13 0.00303 0.00084 -0.00276
F14 0.00311 -0.00362 -0.00067
F15 -0.00355 -0.00665 0.00907
F16 0.00339 -0.00602 0.00268
F17 -0.00037 0.00133 -0.00086
F18 -0.00108 0.00377 -0.00221
F19 0.02863 -0.02695 -0.02415
F20 0.00064 0.00203 0.00170
F21 -0.00158 0.00146 0.00196
F22 -0.00024 -0.00139 0.00215
F23 0.01019 0.00281 -0.00509
F24 0.00264 0.00215 -0.00027
F25 0.00234 -0.00385 0.00032
F26 -0.00323 -0.00325 0.00007
F27 0.00167 -0.00352 0.00122
F28 -0.00061 -0.00114 -0.00165
F29 -0.00422 0.00400 -0.00093
F30 -0.00337 -0.00893 -0.00179
F31 0.00106 0.00416 0.00076
F32 -0.00015 0.00051 -0.00293

Hg2 moved by -0.01500 -0.00002 -0.00002
K1 -0.00115 -0.00045 0.00019
K2 -0.01740 -0.00131 0.00165
K3 0.00090 -0.00096 0.00016
K4 -0.00419 0.00400 -0.00307
K5 0.00141 0.00004 0.00098
K6 -0.00615 -0.01062 -0.00299
Rb1 0.00489 0.00012 -0.00286
Rb2 0.00032 0.00125 -0.00036
Rb3 0.00234 0.00039 0.00002
Rb4 0.00196 0.00132 -0.00219
Rb5 -0.00154 -0.00043 -0.00095
Rb6 -0.00129 0.00100 0.00208
Tl1 -0.00169 -0.00307 -0.00401
Tl2 0.00296 -0.00225 0.00076
Tl3 -0.00094 0.00481 -0.02280
Tl4 0.00009 0.00936 0.00458
Tl5 0.00480 -0.00217 -0.00448
Tl6 -0.00273 0.00773 0.00878
Hg1 -0.00571 -0.01265 0.01699
Hg2 0.06697 -0.02760 -0.05573
Hg3 0.00313 -0.00129 0.00881
Hg4 -0.00294 0.00037 -0.00109
Hg5 0.00016 -0.00077 -0.00159
Hg6 0.00009 0.00007 -0.00086
Hg7 -0.00007 0.00180 0.00409
Au1 -0.00044 -0.00128 -0.00083
Au2 0.00024 0.00002 0.00084
Au3 -0.00103 -0.00058 -0.00239
Au4 -0.00063 -0.00038 0.00044
Au5 0.00071 0.00063 -0.00019
Au6 0.00043 0.00066 0.00127
Au7 -0.00272 0.01720 0.01704
F1 0.00049 0.00407 -0.00354
F2 0.00025 -0.00156 0.00172
F3 -0.00229 0.00046 0.00245
F4 0.00771 -0.00378 0.00222
F5 0.00219 0.00077 0.00145
F6 -0.00053 -0.00002 0.00150
F7 -0.00073 0.00397 0.00436
F8 0.00076 -0.00086 0.00131
F9 0.00082 -0.00501 -0.00666
F10 -0.00050 -0.00120 0.00066
F11 -0.00155 -0.00405 -0.00003
F12 0.00123 0.00085 0.00071
F13 0.00352 0.00035 -0.00401
F14 0.00337 -0.00344 -0.00023
F15 -0.00764 -0.00731 0.01341
F16 -0.00472 0.00306 -0.00505
F17 -0.00125 0.00008 0.00140
F18 -0.00109 0.00367 -0.00231
F19 -0.02758 0.02611 0.02475
F20 0.00135 -0.00200 0.00114
F21 -0.00142 0.00141 0.00161
F22 -0.00041 -0.00128 0.00171
F23 -0.01147 -0.00265 0.00891
F24 0.00236 0.00218 -0.00116
F25 -0.00026 -0.00213 0.00186
F26 0.00362 0.00314 -0.00135
F27 -0.00096 0.00218 -0.00119
F28 -0.00033 -0.00193 -0.00279
F29 -0.00372 0.00332 -0.00089
F30 -0.00339 -0.00827 -0.00156
F31 0.00166 0.00487 0.00053
F32 -0.00031 0.00002 -0.00322

Hg2 moved by 0.00121 0.01495 0.00001
K1 0.00124 0.00316 -0.00147
K2 0.00110 -0.00730 -0.00243
K3 0.00091 -0.00064 -0.00057
K4 -0.00357 0.00429 -0.00424
K5 -0.00267 -0.00209 -0.00269
K6 -0.00607 -0.01064 -0.00245
Rb1 0.00493 -0.00058 -0.00251
Rb2 0.00022 0.00270 -0.00047
Rb3 0.00180 0.00701 -0.00010
Rb4 0.00184 0.00137 -0.00100
Rb5 -0.00150 -0.00050 -0.00101
Rb6 -0.00111 0.00231 0.00269
Tl1 -0.00159 -0.00298 -0.00403
Tl2 0.00342 -0.00110 -0.00028
Tl3 0.00264 0.01119 -0.00830
Tl4 -0.00074 0.01062 0.00407
Tl5 -0.00662 0.02146 0.00303
Tl6 -0.00285 0.00739 0.01041
Hg1 0.00827 0.00547 -0.02006
Hg2 0.02156 -0.10884 -0.04369
Hg3 0.00299 -0.00162 0.00915
Hg4 -0.00094 -0.00164 0.00025
Hg5 0.00052 0.00076 -0.00172
Hg6 0.00135 0.00265 -0.00156
Hg7 0.00029 0.00040 0.00284
Au1 0.00011 -0.00018 -0.00068
Au2 -0.00038 0.00043 0.00096
Au3 -0.00103 -0.00068 -0.00291
Au4 0.00088 -0.00085 0.00015
Au5 0.00019 0.00060 -0.00075
Au6 0.00291 0.00406 0.00226
Au7 -0.01022 0.01890 0.03455
F1 0.00098 0.00434 -0.00425
F2 0.00046 -0.00356 0.00206
F3 -0.00132 -0.00166 0.00114
F4 0.00400 -0.00195 0.00147
F5 0.00187 0.00256 0.00196
F6 0.00056 -0.00353 0.00078
F7 -0.00093 0.00437 0.00259
F8 0.00265 0.00174 0.00410
F9 0.00084 -0.00513 -0.00613
F10 0.00019 -0.00274 0.00098
F11 -0.00604 -0.00179 0.00362
F12 0.00124 0.00075 0.00105
F13 0.00318 0.00105 -0.00343
F14 0.00279 -0.00359 -0.00092
F15 -0.00544 -0.00561 0.01048
F16 0.00067 0.00416 0.00230
F17 -0.00121 -0.00145 0.00229
F18 -0.00097 0.00367 -0.00276
F19 -0.02701 0.04184 0.03315
F20 0.00163 -0.00132 0.00113
F21 -0.00151 0.00119 0.00167
F22 -0.00022 -0.00195 0.00161
F23 0.00923 0.01016 -0.01203
F24 0.00214 0.00140 0.00035
F25 0.00007 -0.00193 0.00198
F26 0.00005 0.00002 -0.00367
F27 0.00079 -0.00186 -0.00004
F28 -0.00068 -0.00313 -0.00233
F29 -0.00372 0.00346 -0.00043
F30 -0.00326 -0.00920 -0.00204
F31 0.00134 0.00396 -0.00088
F32 -0.00028 0.00057 -0.00322

Hg2 moved by -0.00121 -0.01495 -0.00001
K1 -0.00141 -0.00220 0.00081
K2 -0.00171 0.00683 -0.00066
K3 0.00099 -0.00104 0.00004
K4 0.00442 -0.00233 0.00278
K5 0.00107 -0.00198 0.00516
K6 -0.00613 -0.01060 -0.00375
Rb1 0.00491 0.00053 -0.00317
Rb2 0.00032 -0.00012 -0.00075
Rb3 -0.00184 -0.00778 0.00068
Rb4 0.00180 0.00173 -0.00307
Rb5 -0.00160 -0.00040 -0.00116
Rb6 0.00158 -0.00324 -0.00276
Tl1 -0.00173 -0.00321 -0.00393
Tl2 0.00282 -0.00399 0.00033
Tl3 -0.00097 0.01806 -0.02059
Tl4 -0.00017 0.00821 0.00671
Tl5 0.00574 -0.02176 -0.00612
Tl6 -0.00240 0.00791 0.00791
Hg1 -0.00661 -0.00404 0.01695
Hg2 -0.02297 0.10649 0.04224
Hg3 0.00307 -0.00141 0.00840
Hg4 -0.00303 0.00376 0.00151
Hg5 0.00079 -0.00346 0.00027
Hg6 -0.00113 -0.00138 0.00121
Hg7 0.00013 0.00158 0.00276
Au1 0.00057 -0.00097 -0.00045
Au2 0.00035 -0.00012 0.00058
Au3 -0.00120 -0.00018 -0.00212
Au4 -0.00005 -0.00085 0.00041
Au5 0.00079 0.00016 -0.00008
Au6 -0.00130 -0.00091 0.00002
Au7 0.01002 -0.01730 -0.03342
F1 0.00039 0.00393 -0.00313
F2 -0.00067 0.00296 -0.00015
F3 0.00069 -0.00055 0.00545
F4 0.00359 -0.00496 0.00291
F5 -0.00126 -0.00220 -0.00159
F6 -0.00008 0.00299 0.00070
F7 -0.00073 0.00362 0.00510
F8 -0.00176 -0.00289 -0.00216
F9 0.00095 -0.00496 -0.00689
F10 -0.00083 0.00172 -0.00010
F11 -0.00094 -0.00489 -0.00156
F12 0.00125 0.00101 0.00075
F13 0.00337 0.00014 -0.00335
F14 0.00370 -0.00348 0.00002
F15 -0.00572 -0.00834 0.01196
F16 -0.00182 -0.00712 -0.00417
F17 -0.00041 0.00287 -0.00177
F18 -0.00119 0.00376 -0.00176
F19 0.02930 -0.04262 -0.03325
F20 0.00038 0.00139 0.00171
F21 -0.00149 0.00168 0.00190
F22 -0.00042 -0.00073 0.00226
F23 -0.00979 -0.00946 0.01504
F24 0.00286 0.00293 -0.00177
F25 0.00201 -0.00404 0.00021
F26 0.00034 -0.00021 0.00240
F27 -0.00007 0.00050 0.00009
F28 -0.00026 0.00005 -0.00210
F29 -0.00421 0.00387 -0.00140
F30 -0.00349 -0.00799 -0.00131
F31 0.00137 0.00506 0.00216
F32 -0.00018 -0.00004 -0.00293

Hg2 moved by 0.00263 0.00471 0.01400
K1 -0.00004 -0.00038 -0.00161
K2 0.00061 -0.00405 -0.00672
K3 0.00083 -0.00107 0.00147
K4 -0.00078 0.00189 -0.00605
K5 -0.00108 -0.00844 0.00451
K6 -0.00597 -0.01070 -0.00070
Rb1 0.00458 -0.00066 0.00038
Rb2 0.00026 0.00250 0.00007
Rb3 0.00061 0.00506 -0.00346
Rb4 0.00169 0.00187 0.00138
Rb5 -0.00142 -0.00070 0.00052
Rb6 -0.00046 0.00303 0.00146
Tl1 -0.00141 -0.00273 -0.00112
Tl2 0.00321 -0.00263 0.00340
Tl3 0.00690 0.02781 0.00451
Tl4 0.00024 0.00836 0.00693
Tl5 -0.00176 0.00305 -0.01190
Tl6 -0.00235 0.00776 0.01430
Hg1 -0.01777 -0.02443 0.03283
Hg2 0.05022 -0.07500 -0.18561
Hg3 0.00278 -0.00118 0.01113
Hg4 0.00031 0.00173 0.00191
Hg5 0.00082 0.00073 -0.00398
Hg6 0.00064 0.00052 -0.00164
Hg7 -0.00011 0.00195 0.00577
Au1 0.00078 -0.00047 0.00082
Au2 -0.00011 0.00039 0.00064
Au3 -0.00124 -0.00058 -0.00259
Au4 0.00113 -0.00079 0.00030
Au5 0.00064 0.00025 -0.00047
Au6 0.00193 0.00290 0.00105
Au7 -0.01593 0.04535 0.05497
F1 0.00110 0.00432 -0.00638
F2 0.00067 -0.00329 0.00463
F3 0.00024 -0.00464 0.00148
F4 0.00127 -0.00299 -0.00086
F5 0.00256 0.00117 0.00471
F6 -0.00020 -0.00146 0.00440
F7 -0.00125 0.00447 -0.00069
F8 0.00167 0.00254 0.00394
F9 0.00091 -0.00492 -0.00886
F10 -0.00043 -0.00225 0.00226
F11 -0.00187 -0.00413 -0.00179
F12 0.00091 0.00079 -0.00084
F13 0.00300 0.00121 -0.00514
F14 0.00273 -0.00453 -0.00280
F15 -0.00373 -0.00600 0.00531
F16 0.01303 -0.00470 0.02908
F17 -0.00150 -0.00003 0.00247
F18 -0.00063 0.00384 -0.00433
F19 -0.03394 0.04669 0.04541
F20 0.00320 0.00315 0.00620
F21 -0.00108 0.00151 0.00034
F22 -0.00022 -0.00171 0.00059
F23 -0.00552 -0.00284 0.01644
F24 0.00308 0.00287 -0.00162
F25 0.00019 -0.00215 0.00065
F26 -0.00262 -0.00495 0.00095
F27 -0.00104 0.00161 -0.00160
F28 -0.00062 -0.00255 -0.00281
F29 -0.00420 0.00455 -0.00260
F30 -0.00355 -0.01034 -0.00399
F31 0.00087 0.00273 -0.00242
F32 -0.00077 0.00065 -0.00460

Hg2 moved by -0.00263 -0.00471 -0.01400
K1 -0.00015 0.00132 0.00098
K2 -0.00134 0.00365 0.00369
K3 0.00107 -0.00061 -0.00201
K4 0.00159 0.00007 0.00459
K5 -0.00049 0.00447 -0.00202
K6 -0.00623 -0.01053 -0.00552
Rb1 0.00526 0.00062 -0.00609
Rb2 0.00029 0.00006 -0.00128
Rb3 -0.00062 -0.00578 0.00409
Rb4 0.00196 0.00122 -0.00549
Rb5 -0.00168 -0.00019 -0.00271
Rb6 0.00094 -0.00399 -0.00152
Tl1 -0.00192 -0.00347 -0.00686
Tl2 0.00302 -0.00247 -0.00336
Tl3 -0.00537 0.00118 -0.03371
Tl4 -0.00116 0.01045 0.00386
Tl5 0.00102 -0.00387 0.00873
Tl6 -0.00290 0.00754 0.00399
Hg1 0.01889 0.02490 -0.03515
Hg2 -0.04761 0.07303 0.18258
Hg3 0.00327 -0.00186 0.00641
Hg4 -0.00423 0.00042 -0.00008
Hg5 0.00049 -0.00344 0.00254
Hg6 -0.00041 0.00074 0.00129
Hg7 0.00052 0.00003 -0.00015
Au1 -0.00009 -0.00066 -0.00195
Au2 0.00009 -0.00007 0.00089
Au3 -0.00098 -0.00029 -0.00245
Au4 -0.00030 -0.00090 0.00026
Au5 0.00034 0.00051 -0.00036
Au6 -0.00033 0.00025 0.00122
Au7 0.01499 -0.04164 -0.05219
F1 0.00027 0.00395 -0.00099
F2 -0.00088 0.00269 -0.00274
F3 -0.00088 0.00247 0.00512
F4 0.00635 -0.00392 0.00526
F5 -0.00190 -0.00083 -0.00438
F6 0.00067 0.00094 -0.00293
F7 -0.00041 0.00352 0.00842
F8 -0.00075 -0.00359 -0.00198
F9 0.00087 -0.00517 -0.00414
F10 -0.00021 0.00125 -0.00137
F11 -0.00515 -0.00254 0.00389
F12 0.00158 0.00097 0.00266
F13 0.00355 -0.00002 -0.00162
F14 0.00376 -0.00254 0.00192
F15 -0.00743 -0.00795 0.01720
F16 -0.01614 0.00201 -0.03401
F17 -0.00013 0.00144 -0.00194
F18 -0.00154 0.00359 -0.00017
F19 0.03627 -0.04796 -0.04437
F20 -0.00119 -0.00310 -0.00337
F21 -0.00192 0.00136 0.00323
F22 -0.00042 -0.00096 0.00328
F23 0.00414 0.00261 -0.01222
F24 0.00191 0.00146 0.00020
F25 0.00190 -0.00384 0.00151
F26 0.00305 0.00483 -0.00226
F27 0.00177 -0.00300 0.00166
F28 -0.00032 -0.00051 -0.00162
F29 -0.00372 0.00276 0.00078
F30 -0.00320 -0.00684 0.00066
F31 0.00185 0.00631 0.00372
F32 0.00032 -0.00013 -0.00155

Hg3 moved by 0.01500 0.00002 0.00002
K1 -0.00011 0.00050 -0.00026
K2 -0.00033 -0.00016 -0.00148
K3 0.00113 -0.00103 -0.00018
K4 0.00036 0.00077 -0.00064
K5 -0.00082 -0.00191 0.00112
K6 -0.00384 -0.01351 -0.00169
Rb1 0.00495 0.00170 -0.00127
Rb2 0.00030 0.00108 -0.00063
Rb3 0.00004 -0.00045 0.00053
Rb4 -0.00067 0.00299 -0.00548
Rb5 -0.00185 -0.00024 -0.00107
Rb6 0.00018 -0.00059 0.00019
Tl1 -0.00047 -0.00632 -0.00560
Tl2 0.00332 -0.00297 0.00006
Tl3 0.00130 0.01465 -0.01418
Tl4 -0.00092 0.00708 0.00590
Tl5 -0.00001 -0.00030 -0.00182
Tl6 0.03047 0.01002 0.00662
Hg1 0.00084 0.00025 -0.00192
Hg2 0.00033 -0.00085 -0.00132
Hg3 -0.09681 0.03302 -0.01818
Hg4 -0.00170 0.00149 0.00055
Hg5 0.00014 -0.00116 -0.00072
Hg6 0.00002 -0.00035 -0.00086
Hg7 0.00247 -0.00634 -0.00055
Au1 0.00246 0.00408 0.00452
Au2 -0.00488 0.00421 -0.00085
Au3 0.01623 0.00081 -0.01027
Au4 -0.00295 -0.00090 -0.00109
Au5 0.02638 -0.01314 0.01751
Au6 -0.00006 0.00248 0.00305
Au7 0.00123 0.00009 -0.00081
F1 0.02391 0.00272 0.04216
F2 -0.00006 -0.00029 0.00079
F3 -0.00036 -0.00104 0.00326
F4 0.00355 -0.00339 0.00187
F5 0.00024 0.00021 0.00024
F6 0.00023 -0.00024 0.00070
F7 -0.00464 0.00337 0.00418
F8 0.00060 0.00029 0.00086
F9 0.00095 -0.00455 -0.00749
F10 -0.00058 -0.00088 0.00000
F11 -0.00367 -0.00308 0.00114
F12 0.00153 0.00091 0.00090
F13 0.00074 -0.00024 -0.00698
F14 0.01306 -0.01770 -0.02320
F15 -0.00552 -0.00712 0.01146
F16 -0.00068 -0.00155 -0.00105
F17 0.00014 0.00130 -0.00043
F18 0.00119 -0.00229 0.00237
F19 0.00011 0.00054 0.00088
F20 0.00103 0.00002 0.00151
F21 -0.00191 0.00228 0.00173
F22 -0.00009 -0.00097 0.00173
F23 -0.00072 -0.00043 0.00195
F24 0.00270 0.00210 -0.00065
F25 0.00121 -0.00258 0.00134
F26 0.00018 0.00000 -0.00083
F27 0.00039 -0.00058 -0.00001
F28 -0.00048 -0.00141 -0.00223
F29 -0.00460 0.00352 -0.00063
F30 -0.00513 -0.00906 -0.00163
F31 0.00102 0.00449 0.00026
F32 -0.00111 0.00059 -0.00333

Hg3 moved by -0.01500 -0.00002 -0.00002
K1 -0.00008 0.00045 -0.00038
K2 -0.00031 -0.00027 -0.00161
K3 0.00076 -0.00065 -0.00034
K4 0.00046 0.00119 -0.00083
K5 -0.00076 -0.00212 0.00138
K6 -0.00837 -0.00775 -0.00450
Rb1 0.00488 -0.00174 -0.00441
Rb2 0.00024 0.00149 -0.00058
Rb3 -0.00006 -0.00026 0.00007
Rb4 0.00436 0.00010 0.00139
Rb5 -0.00124 -0.00066 -0.00111
Rb6 0.00029 -0.00035 -0.00025
Tl1 -0.00285 0.00014 -0.00236
Tl2 0.00291 -0.00212 0.00000
Tl3 0.00035 0.01447 -0.01478
Tl4 0.00001 0.01173 0.00488
Tl5 -0.00075 -0.00047 -0.00127
Tl6 -0.03580 0.00545 0.01190
Hg1 0.00098 0.00098 -0.00145
Hg2 0.00054 -0.00079 -0.00086
Hg3 0.10299 -0.03779 0.03474
Hg4 -0.00227 0.00066 0.00122
Hg5 0.00117 -0.00157 -0.00073
Hg6 0.00023 0.00159 0.00052
Hg7 -0.00212 0.00827 0.00617
Au1 -0.00184 -0.00535 -0.00578
Au2 0.00472 -0.00398 0.00246
Au3 -0.01738 -0.00173 0.00432
Au4 0.00373 -0.00072 0.00180
Au5 -0.02684 0.01492 -0.01988
Au6 0.00165 0.00066 -0.00078
Au7 -0.00093 0.00081 0.00018
F1 -0.02169 0.00562 -0.04732
F2 -0.00014 -0.00030 0.00112
F3 -0.00028 -0.00115 0.00332
F4 0.00407 -0.00352 0.00252
F5 0.00043 0.00012 0.00009
F6 0.00024 -0.00029 0.00078
F7 0.00301 0.00462 0.00353
F8 0.00031 -0.00136 0.00111
F9 0.00083 -0.00555 -0.00552
F10 -0.00007 -0.00010 0.00090
F11 -0.00330 -0.00360 0.00091
F12 0.00096 0.00085 0.00090
F13 0.00572 0.00138 0.00032
F14 -0.00680 0.01133 0.02314
F15 -0.00566 -0.00684 0.01101
F16 -0.00055 -0.00144 -0.00093
F17 -0.00174 0.00013 0.00095
F18 -0.00343 0.00981 -0.00697
F19 0.00010 0.00034 0.00088
F20 0.00099 0.00005 0.00133
F21 -0.00109 0.00059 0.00183
F22 -0.00056 -0.00170 0.00214
F23 -0.00072 0.00003 0.00216
F24 0.00230 0.00223 -0.00078
F25 0.00086 -0.00341 0.00084
F26 0.00021 -0.00016 -0.00048
F27 0.00032 -0.00076 0.00005
F28 -0.00046 -0.00166 -0.00221
F29 -0.00333 0.00380 -0.00120
F30 -0.00163 -0.00815 -0.00172
F31 0.00170 0.00453 0.00102
F32 0.00068 -0.00007 -0.00282

Hg3 moved by 0.00121 0.01495 0.00001
K1 -0.00013 0.00064 -0.00033
K2 -0.00033 -0.00029 -0.00147
K3 0.00076 0.00128 -0.00052
K4 0.00040 0.00104 -0.00080
K5 -0.00077 -0.00197 0.00166
K6 -0.00883 -0.01118 -0.00656
Rb1 0.00566 0.00034 -0.00090
Rb2 0.00035 0.00171 -0.00087
Rb3 0.00001 -0.00031 0.00020
Rb4 0.00372 -0.00250 -0.00698
Rb5 0.00073 0.00366 -0.00170
Rb6 0.00018 -0.00063 -0.00022
Tl1 -0.00309 0.00235 -0.00133
Tl2 0.00263 0.00041 -0.00079
Tl3 0.00093 0.01343 -0.01431
Tl4 -0.00035 0.01315 0.00353
Tl5 -0.00015 -0.00032 -0.00156
Tl6 -0.00665 0.00093 0.00653
Hg1 0.00069 0.00103 -0.00128
Hg2 0.00020 -0.00091 -0.00067
Hg3 0.03052 -0.06817 0.02437
Hg4 -0.00155 0.00161 0.00165
Hg5 0.00015 -0.00049 -0.00132
Hg6 0.00058 0.00171 -0.00187
Hg7 -0.01216 0.01142 0.01888
Au1 0.00282 0.00031 0.00559
Au2 0.00586 0.01396 -0.01746
Au3 -0.00187 -0.00348 -0.00345
Au4 0.00188 -0.00228 0.00359
Au5 -0.01400 0.00303 -0.00993
Au6 0.00019 0.00167 0.00205
Au7 0.00022 0.00052 0.00145
F1 -0.00037 0.00853 -0.00267
F2 -0.00015 -0.00021 0.00046
F3 -0.00043 -0.00090 0.00352
F4 0.00356 -0.00304 0.00182
F5 0.00010 0.00048 0.00052
F6 0.00024 -0.00034 0.00066
F7 -0.00035 0.00581 0.00304
F8 0.00039 -0.00095 0.00099
F9 0.00078 -0.00703 -0.00558
F10 -0.00051 -0.00055 0.00051
F11 -0.00386 -0.00436 -0.00088
F12 0.00093 -0.00073 0.00097
F13 -0.00031 0.00361 -0.00805
F14 -0.00298 0.00981 0.01937
F15 -0.00534 -0.00609 0.01077
F16 -0.00072 -0.00148 -0.00136
F17 -0.00075 0.00050 0.00085
F18 0.00220 0.02251 -0.02239
F19 0.00016 0.00048 0.00082
F20 0.00087 0.00004 0.00152
F21 -0.00133 -0.00022 0.00237
F22 -0.00006 -0.00283 0.00362
F23 -0.00061 -0.00017 0.00190
F24 0.00222 0.00155 -0.00083
F25 0.00100 -0.00189 0.00062
F26 0.00020 0.00002 -0.00064
F27 0.00058 -0.00119 0.00024
F28 -0.00039 -0.00182 -0.00201
F29 -0.00336 0.00291 -0.00139
F30 -0.00352 -0.00822 -0.00104
F31 0.00148 0.00515 0.00132
F32 0.00171 -0.00109 -0.00420

Hg3 moved by -0.00121 -0.01495 -0.00001
K1 -0.00006 0.00030 -0.00031
K2 -0.00031 -0.00013 -0.00162
K3 0.00114 -0.00298 -0.00002
K4 0.00042 0.00092 -0.00066
K5 -0.00081 -0.00208 0.00084
K6 -0.00333 -0.01002 0.00039
Rb1 0.00418 -0.00042 -0.00480
Rb2 0.00019 0.00086 -0.00033
Rb3 -0.00003 -0.00039 0.00040
Rb4 -0.00007 0.00567 0.00292
Rb5 -0.00387 -0.00462 -0.00047
Rb6 0.00029 -0.00030 0.00016
Tl1 -0.00025 -0.00855 -0.00663
Tl2 0.00361 -0.00553 0.00087
Tl3 0.00072 0.01570 -0.01465
Tl4 -0.00055 0.00571 0.00720
Tl5 -0.00060 -0.00045 -0.00153
Tl6 0.00130 0.01430 0.01181
Hg1 0.00112 0.00018 -0.00209
Hg2 0.00067 -0.00073 -0.00150
Hg3 -0.02409 0.06695 -0.00695
Hg4 -0.00246 0.00052 0.00012
Hg5 0.00118 -0.00220 -0.00011
Hg6 -0.00037 -0.00046 0.00151
Hg7 0.01288 -0.00965 -0.01361
Au1 -0.00220 -0.00145 -0.00683
Au2 -0.00569 -0.01326 0.01815
Au3 -0.00045 0.00264 -0.00154
Au4 -0.00104 0.00060 -0.00320
Au5 0.01484 -0.00232 0.00900
Au6 0.00140 0.00148 0.00023
Au7 0.00010 0.00039 -0.00211
F1 0.00156 -0.00025 -0.00507
F2 -0.00005 -0.00040 0.00145
F3 -0.00021 -0.00129 0.00306
F4 0.00406 -0.00387 0.00258
F5 0.00057 -0.00015 -0.00019
F6 0.00023 -0.00020 0.00081
F7 -0.00126 0.00217 0.00467
F8 0.00053 -0.00008 0.00096
F9 0.00100 -0.00305 -0.00738
F10 -0.00014 -0.00045 0.00037
F11 -0.00311 -0.00229 0.00298
F12 0.00156 0.00250 0.00083
F13 0.00687 -0.00248 0.00137
F14 0.00887 -0.01659 -0.01956
F15 -0.00584 -0.00787 0.01169
F16 -0.00052 -0.00151 -0.00063
F17 -0.00086 0.00091 -0.00033
F18 -0.00408 -0.01739 0.01899
F19 0.00004 0.00040 0.00094
F20 0.00114 0.00003 0.00132
F21 -0.00166 0.00310 0.00118
F22 -0.00058 0.00017 0.00021
F23 -0.00083 -0.00023 0.00220
F24 0.00277 0.00279 -0.00061
F25 0.00106 -0.00407 0.00153
F26 0.00019 -0.00018 -0.00067
F27 0.00012 -0.00015 -0.00019
F28 -0.00055 -0.00125 -0.00244
F29 -0.00457 0.00442 -0.00044
F30 -0.00323 -0.00896 -0.00231
F31 0.00123 0.00386 -0.00004
F32 -0.00218 0.00162 -0.00192

Hg3 moved by 0.00263 0.00471 0.01400
K1 -0.00018 0.00051 0.00129
K2 -0.00046 0.00012 -0.00003
K3 0.00115 -0.00009 -0.00235
K4 0.00033 0.00074 0.00035
K5 -0.00077 -0.00165 0.00304
K6 -0.00413 -0.01509 -0.00377
Rb1 0.00666 0.00315 0.00135
Rb2 0.00032 0.00092 0.00048
Rb3 0.00008 -0.00083 0.00184
Rb4 -0.00324 -0.00489 0.00654
Rb5 -0.00162 0.00001 -0.00311
Rb6 0.00022 -0.00080 0.00159
Tl1 -0.00361 0.00351 -0.00248
Tl2 0.00305 -0.00196 0.00082
Tl3 0.00036 0.01454 -0.00921
Tl4 0.00021 0.00746 0.00235
Tl5 -0.00016 0.00000 0.00117
Tl6 0.00259 0.00818 -0.01027
Hg1 0.00091 0.00041 -0.00149
Hg2 0.00031 -0.00050 0.00126
Hg3 -0.02875 -0.00157 -0.16305
Hg4 -0.00252 0.00275 0.00209
Hg5 0.00022 -0.00141 0.00200
Hg6 -0.00014 -0.00202 0.00152
Hg7 -0.00412 0.00957 0.00187
Au1 0.00422 0.00208 -0.00260
Au2 -0.00476 -0.01878 0.01685
Au3 -0.01708 -0.00017 0.00352
Au4 0.00009 0.00719 0.01877
Au5 0.02977 -0.01407 0.01358
Au6 0.00084 0.00267 0.00321
Au7 0.00071 0.00079 0.00033
F1 0.03171 0.00310 0.06648
F2 -0.00018 0.00032 -0.00084
F3 -0.00036 -0.00062 0.00166
F4 0.00328 -0.00320 0.00040
F5 0.00054 -0.00009 -0.00082
F6 0.00046 0.00038 -0.00151
F7 -0.00220 0.00360 0.00616
F8 0.00035 -0.00016 0.00036
F9 0.00035 -0.00529 -0.00175
F10 -0.00063 -0.00040 -0.00066
F11 -0.00321 -0.00387 0.00158
F12 0.00101 0.00007 0.00170
F13 0.00464 0.00062 0.00105
F14 -0.00686 0.01515 0.03298
F15 -0.00440 -0.00707 0.00871
F16 -0.00120 -0.00225 -0.00357
F17 0.00019 0.00156 -0.00096
F18 0.00036 -0.00015 0.00530
F19 0.00043 0.00009 -0.00037
F20 0.00018 -0.00041 0.00001
F21 -0.00134 0.00105 0.00221
F22 -0.00052 0.00011 0.00190
F23 -0.00030 -0.00078 0.00050
F24 0.00260 0.00175 -0.00181
F25 0.00070 -0.00322 0.00065
F26 0.00039 0.00029 -0.00244
F27 0.00004 0.00012 0.00072
F28 -0.00055 -0.00166 -0.00347
F29 -0.00381 0.00280 -0.00190
F30 -0.00393 -0.00659 0.00197
F31 0.00156 0.00470 -0.00097
F32 0.00020 -0.00075 -0.00070

Hg3 moved by -0.00263 -0.00471 -0.01400
K1 -0.00001 0.00044 -0.00192
K2 -0.00018 -0.00054 -0.00305
K3 0.00075 -0.00159 0.00181
K4 0.00049 0.00121 -0.00181
K5 -0.00081 -0.00238 -0.00052
K6 -0.00806 -0.00618 -0.00246
Rb1 0.00321 -0.00316 -0.00699
Rb2 0.00023 0.00165 -0.00169
Rb3 -0.00010 0.00013 -0.00124
Rb4 0.00680 0.00786 -0.01052
Rb5 -0.00147 -0.00089 0.00092
Rb6 0.00025 -0.00014 -0.00164
Tl1 0.00026 -0.00966 -0.00549
Tl2 0.00318 -0.00312 -0.00076
Tl3 0.00128 0.01458 -0.01973
Tl4 -0.00112 0.01136 0.00843
Tl5 -0.00061 -0.00075 -0.00424
Tl6 -0.00773 0.00708 0.02851
Hg1 0.00090 0.00082 -0.00188
Hg2 0.00056 -0.00114 -0.00342
Hg3 0.03312 -0.00321 0.17710
Hg4 -0.00148 -0.00063 -0.00031
Hg5 0.00108 -0.00134 -0.00349
Hg6 0.00035 0.00326 -0.00184
Hg7 0.00457 -0.00765 0.00384
Au1 -0.00366 -0.00331 0.00150
Au2 0.00492 0.01968 -0.01565
Au3 0.01517 -0.00067 -0.00863
Au4 0.00083 -0.00941 -0.01971
Au5 -0.02964 0.01547 -0.01474
Au6 0.00076 0.00046 -0.00097
Au7 -0.00039 0.00011 -0.00097
F1 -0.02678 0.00504 -0.06959
F2 -0.00002 -0.00090 0.00273
F3 -0.00028 -0.00156 0.00491
F4 0.00434 -0.00371 0.00398
F5 0.00013 0.00042 0.00115
F6 0.00001 -0.00092 0.00298
F7 0.00055 0.00438 0.00163
F8 0.00056 -0.00089 0.00159
F9 0.00143 -0.00481 -0.01122
F10 -0.00002 -0.00059 0.00156
F11 -0.00375 -0.00280 0.00047
F12 0.00148 0.00168 0.00011
F13 0.00187 0.00056 -0.00781
F14 0.01183 -0.02085 -0.03255
F15 -0.00676 -0.00689 0.01374
F16 -0.00004 -0.00074 0.00157
F17 -0.00180 -0.00014 0.00149
F18 -0.00251 0.00764 -0.00998
F19 -0.00022 0.00079 0.00212
F20 0.00185 0.00047 0.00282
F21 -0.00166 0.00181 0.00136
F22 -0.00012 -0.00277 0.00197
F23 -0.00114 0.00039 0.00361
F24 0.00240 0.00258 0.00037
F25 0.00136 -0.00276 0.00152
F26 0.00000 -0.00044 0.00113
F27 0.00067 -0.00145 -0.00068
F28 -0.00039 -0.00141 -0.00097
F29 -0.00412 0.00450 0.00006
F30 -0.00283 -0.01057 -0.00529
F31 0.00116 0.00432 0.00225
F32 -0.00064 0.00126 -0.00545

Hg4 moved by 0.01500 0.00002 0.00002
K1 -0.00017 0.00070 -0.00034
K2 -0.00099 0.00024 -0.00399
K3 0.00180 -0.00171 0.00033
K4 -0.00139 -0.00079 -0.00007
K5 -0.00073 -0.00191 0.00108
K6 -0.00591 -0.01034 -0.00317
Rb1 0.00493 -0.00007 -0.00316
Rb2 0.00028 0.00125 -0.00067
Rb3 0.00018 -0.00066 0.00048
Rb4 0.00172 0.00163 -0.00237
Rb5 -0.00214 -0.00030 -0.00108
Rb6 0.00016 -0.00067 -0.00020
Tl1 -0.00167 -0.00327 -0.00437
Tl2 0.00314 -0.00259 -0.00005
Tl3 0.00125 0.01445 -0.01543
Tl4 -0.00074 0.01469 -0.00029
Tl5 0.00073 -0.00010 -0.00059
Tl6 -0.00239 0.00695 0.00816
Hg1 0.01812 -0.00437 -0.00180
Hg2 0.00137 0.00014 0.00080
Hg3 0.00331 -0.00107 0.00802
Hg4 -0.08402 0.01971 0.05644
Hg5 0.00055 -0.00089 -0.00041
Hg6 0.00083 0.00000 0.00065
Hg7 0.00888 0.00621 0.00954
Au1 0.01480 -0.01987 -0.03526
Au2 -0.00057 -0.00132 0.00091
Au3 0.00031 0.00010 -0.00208
Au4 0.00450 0.01521 0.00385
Au5 0.00025 0.00070 -0.00062
Au6 0.00040 -0.00511 0.00501
Au7 0.00424 -0.00009 -0.00037
F1 0.00064 0.00401 -0.00311
F2 -0.00013 -0.00003 0.00062
F3 -0.00037 -0.00100 0.00341
F4 0.00369 -0.00330 0.00276
F5 0.02285 -0.02430 -0.04112
F6 0.00022 -0.00021 0.00049
F7 -0.00081 0.00405 0.00436
F8 -0.00036 0.00120 0.00053
F9 0.00069 -0.00479 -0.00565
F10 -0.00003 -0.00045 0.00014
F11 -0.00122 -0.01189 0.00569
F12 0.00133 0.00099 0.00080
F13 0.00300 -0.00015 0.00055
F14 0.00362 -0.00355 -0.00045
F15 -0.00566 -0.00702 0.01149
F16 -0.00133 -0.00158 -0.00140
F17 -0.00070 0.00014 -0.00043
F18 -0.00043 0.00267 -0.00287
F19 0.00068 0.00083 0.00099
F20 0.00035 -0.00065 0.00143
F21 -0.00156 0.00145 0.00177
F22 -0.00030 -0.00140 0.00197
F23 -0.00016 -0.00062 0.00178
F24 0.00252 0.00216 -0.00063
F25 0.01199 0.01703 0.00473
F26 -0.00011 0.00032 0.00004
F27 -0.00167 -0.00001 -0.00002
F28 -0.00046 -0.00149 -0.00214
F29 -0.00403 0.00368 -0.00075
F30 -0.00340 -0.00805 -0.00139
F31 0.00137 0.00462 0.00095
F32 -0.00128 0.00046 -0.00344

Hg4 moved by -0.01500 -0.00002 -0.00002
K1 -0.00001 0.00024 -0.00031
K2 0.00035 -0.00067 0.00095
K3 0.00009 0.00002 -0.00086
K4 0.00222 0.00279 -0.00137
K5 -0.00085 -0.00213 0.00142
K6 -0.00628 -0.01090 -0.00303
Rb1 0.00491 0.00002 -0.00253
Rb2 0.00027 0.00133 -0.00053
Rb3 -0.00020 -0.00004 0.00012
Rb4 0.00193 0.00147 -0.00171
Rb5 -0.00095 -0.00060 -0.00109
Rb6 0.00031 -0.00027 0.00015
Tl1 -0.00165 -0.00292 -0.00359
Tl2 0.00309 -0.00250 0.00012
Tl3 0.00039 0.01467 -0.01353
Tl4 -0.00014 0.00417 0.01102
Tl5 -0.00151 -0.00066 -0.00253
Tl6 -0.00285 0.00835 0.01017
Hg1 -0.01627 0.00545 -0.00160
Hg2 -0.00049 -0.00180 -0.00306
Hg3 0.00274 -0.00194 0.00952
Hg4 0.07943 -0.01717 -0.05463
Hg5 0.00076 -0.00180 -0.00103
Hg6 -0.00060 0.00127 -0.00101
Hg7 -0.00841 -0.00418 -0.00380
Au1 -0.01425 0.01965 0.03505
Au2 0.00055 0.00164 0.00065
Au3 -0.00251 -0.00095 -0.00295
Au4 -0.00359 -0.01616 -0.00318
Au5 0.00074 0.00006 -0.00021
Au6 0.00127 0.00828 -0.00273
Au7 -0.00401 0.00103 -0.00028
F1 0.00075 0.00426 -0.00427
F2 -0.00007 -0.00058 0.00129
F3 -0.00027 -0.00119 0.00316
F4 0.00394 -0.00362 0.00163
F5 -0.02201 0.02372 0.03986
F6 0.00025 -0.00033 0.00099
F7 -0.00085 0.00394 0.00333
F8 0.00129 -0.00226 0.00144
F9 0.00108 -0.00529 -0.00735
F10 -0.00063 -0.00054 0.00077
F11 -0.00546 0.00477 -0.00317
F12 0.00116 0.00077 0.00100
F13 0.00358 0.00133 -0.00731
F14 0.00286 -0.00352 -0.00045
F15 -0.00552 -0.00693 0.01098
F16 0.00010 -0.00140 -0.00057
F17 -0.00094 0.00126 0.00097
F18 -0.00173 0.00475 -0.00166
F19 -0.00049 0.00005 0.00077
F20 0.00166 0.00072 0.00142
F21 -0.00144 0.00142 0.00179
F22 -0.00034 -0.00128 0.00189
F23 -0.00129 0.00024 0.00234
F24 0.00248 0.00217 -0.00080
F25 -0.00992 -0.02382 -0.00257
F26 0.00050 -0.00048 -0.00136
F27 0.00236 -0.00133 0.00005
F28 -0.00048 -0.00158 -0.00230
F29 -0.00390 0.00364 -0.00108
F30 -0.00336 -0.00916 -0.00196
F31 0.00135 0.00440 0.00033
F32 0.00082 0.00007 -0.00273

Hg4 moved by 0.00121 0.01495 0.00001
K1 -0.00012 0.00045 -0.00061
K2 -0.00023 -0.00172 -0.00012
K3 0.00065 -0.00044 -0.00169
K4 -0.00038 0.00654 0.00372
K5 -0.00079 -0.00236 0.00125
K6 -0.00625 -0.01092 -0.00260
Rb1 0.00489 0.00008 -0.00244
Rb2 0.00027 0.00144 -0.00052
Rb3 0.00004 0.00062 0.00064
Rb4 0.00192 0.00148 -0.00139
Rb5 -0.00123 -0.00166 -0.00176
Rb6 0.00026 -0.00006 0.00053
Tl1 -0.00153 -0.00251 -0.00420
Tl2 0.00305 -0.00261 -0.00002
Tl3 0.00058 0.01466 -0.01270
Tl4 -0.00119 0.02846 -0.00862
Tl5 0.00001 0.00058 -0.00320
Tl6 -0.00307 0.00885 0.01047
Hg1 -0.00179 0.00025 -0.00005
Hg2 0.00123 -0.00350 0.00057
Hg3 0.00347 -0.00096 0.01027
Hg4 0.01092 -0.19593 -0.08405
Hg5 0.00128 0.00151 -0.00253
Hg6 0.00134 0.00445 -0.00129
Hg7 0.00088 -0.00533 0.00499
Au1 -0.02600 0.02716 0.04720
Au2 -0.00148 0.00176 0.00152
Au3 -0.00129 0.00013 -0.00235
Au4 0.02644 0.04231 0.00572
Au5 0.00020 0.00400 -0.00025
Au6 -0.00710 0.01761 -0.00782
Au7 -0.00270 -0.00083 -0.00233
F1 0.00070 0.00421 -0.00421
F2 -0.00007 -0.00188 0.00172
F3 -0.00028 -0.00128 0.00292
F4 0.00378 -0.00343 0.00159
F5 -0.02202 0.03206 0.04261
F6 0.00006 -0.00076 0.00124
F7 -0.00081 0.00390 0.00304
F8 0.00222 -0.00301 0.00166
F9 0.00113 -0.00578 -0.00589
F10 -0.00068 -0.00132 0.00076
F11 -0.00227 0.00734 -0.00126
F12 0.00121 0.00084 0.00126
F13 0.00280 -0.00007 -0.00742
F14 0.00315 -0.00422 -0.00121
F15 -0.00544 -0.00689 0.01077
F16 -0.00055 -0.00132 -0.00180
F17 -0.00166 -0.00218 0.00068
F18 -0.00136 0.00403 -0.00260
F19 -0.00129 0.00103 -0.00001
F20 0.00191 0.00059 0.00257
F21 -0.00144 0.00156 0.00176
F22 -0.00032 -0.00117 0.00180
F23 -0.00097 0.00129 0.00249
F24 0.00248 0.00217 -0.00068
F25 0.02400 0.04600 0.01156
F26 0.00070 -0.00022 -0.00188
F27 -0.00123 -0.00387 0.00101
F28 -0.00049 -0.00171 -0.00228
F29 -0.00395 0.00367 -0.00097
F30 -0.00335 -0.00975 -0.00200
F31 0.00132 0.00431 0.00006
F32 0.00040 0.00235 -0.00363

Hg4 moved by -0.00121 -0.01495 -0.00001
K1 -0.00006 0.00049 -0.00004
K2 -0.00040 0.00129 -0.00293
K3 0.00124 -0.00124 0.00117
K4 0.00123 -0.00462 -0.00526
K5 -0.00079 -0.00168 0.00126
K6 -0.00594 -0.01032 -0.00360
Rb1 0.00495 -0.00013 -0.00325
Rb2 0.00028 0.00114 -0.00068
Rb3 -0.00007 -0.00131 -0.00005
Rb4 0.00172 0.00162 -0.00269
Rb5 -0.00187 0.00076 -0.00042
Rb6 0.00021 -0.00087 -0.00059
Tl1 -0.00180 -0.00368 -0.00376
Tl2 0.00318 -0.00249 0.00008
Tl3 0.00106 0.01448 -0.01626
Tl4 0.00029 -0.00986 0.01956
Tl5 -0.00078 -0.00135 0.00007
Tl6 -0.00218 0.00644 0.00785
Hg1 0.00351 0.00104 -0.00335
Hg2 -0.00035 0.00187 -0.00274
Hg3 0.00260 -0.00204 0.00728
Hg4 -0.01350 0.19926 0.08534
Hg5 0.00006 -0.00417 0.00105
Hg6 -0.00112 -0.00319 0.00093
Hg7 -0.00048 0.00723 0.00058
Au1 0.02552 -0.02754 -0.04675
Au2 0.00148 -0.00147 0.00003
Au3 -0.00094 -0.00097 -0.00271
Au4 -0.02395 -0.04145 -0.00471
Au5 0.00078 -0.00324 -0.00056
Au6 0.00819 -0.01372 0.00980
Au7 0.00300 0.00170 0.00171
F1 0.00067 0.00405 -0.00316
F2 -0.00013 0.00127 0.00020
F3 -0.00036 -0.00091 0.00366
F4 0.00385 -0.00349 0.00280
F5 0.02366 -0.03177 -0.04379
F6 0.00041 0.00023 0.00023
F7 -0.00085 0.00409 0.00466
F8 -0.00133 0.00193 0.00030
F9 0.00064 -0.00430 -0.00712
F10 0.00001 0.00034 0.00015
F11 -0.00445 -0.01416 0.00358
F12 0.00128 0.00092 0.00054
F13 0.00376 0.00123 0.00067
F14 0.00334 -0.00285 0.00031
F15 -0.00574 -0.00707 0.01170
F16 -0.00068 -0.00167 -0.00019
F17 0.00005 0.00360 -0.00016
F18 -0.00080 0.00340 -0.00193
F19 0.00151 -0.00018 0.00177
F20 0.00011 -0.00051 0.00028
F21 -0.00156 0.00131 0.00180
F22 -0.00032 -0.00151 0.00206
F23 -0.00048 -0.00167 0.00162
F24 0.00251 0.00217 -0.00075
F25 -0.02455 -0.05681 -0.00951
F26 -0.00031 0.00005 0.00057
F27 0.00194 0.00254 -0.00097
F28 -0.00046 -0.00136 -0.00215
F29 -0.00398 0.00366 -0.00086
F30 -0.00341 -0.00744 -0.00135
F31 0.00139 0.00471 0.00122
F32 -0.00084 -0.00181 -0.00253

Hg4 moved by 0.00263 0.00471 0.01400
K1 -0.00002 -0.00018 -0.00023
K2 -0.00026 -0.00167 0.00537
K3 0.00149 -0.00156 0.00023
K4 0.00116 0.00841 0.00140
K5 -0.00085 -0.00271 0.00187
K6 -0.00601 -0.01052 -0.00231
Rb1 0.00488 -0.00017 -0.00192
Rb2 0.00025 0.00159 -0.00021
Rb3 -0.00016 0.00098 0.00023
Rb4 0.00175 0.00161 -0.00122
Rb5 -0.00188 -0.00049 0.00042
Rb6 0.00035 0.00037 0.00079
Tl1 -0.00158 -0.00307 -0.00326
Tl2 0.00317 -0.00259 0.00149
Tl3 0.00010 0.01537 -0.01113
Tl4 -0.00240 0.01447 -0.00155
Tl5 -0.00044 -0.00205 -0.00333
Tl6 -0.00231 0.00753 0.01042
Hg1 -0.00160 0.00210 -0.01082
Hg2 0.00269 -0.00225 0.00061
Hg3 0.00289 -0.00053 0.01015
Hg4 0.04089 -0.14138 -0.13930
Hg5 0.00119 -0.00079 -0.00221
Hg6 -0.00020 0.00314 -0.00120
Hg7 0.00770 0.00458 0.00724
Au1 -0.03313 0.04045 0.05364
Au2 -0.00041 0.00091 0.00060
Au3 -0.00008 0.00003 -0.00213
Au4 0.01136 0.02158 0.00200
Au5 0.00030 0.00213 -0.00031
Au6 -0.00170 0.00679 -0.00225
Au7 -0.00108 -0.00035 -0.00270
F1 0.00090 0.00415 -0.00438
F2 0.00000 -0.00222 0.00244
F3 -0.00018 -0.00159 0.00273
F4 0.00389 -0.00369 0.00065
F5 -0.03147 0.04177 0.07066
F6 0.00010 -0.00062 0.00158
F7 -0.00095 0.00421 0.00270
F8 0.00245 -0.00300 0.00261
F9 0.00125 -0.00460 -0.00691
F10 -0.00038 -0.00153 0.00087
F11 -0.00493 -0.00775 0.00753
F12 0.00111 0.00094 0.00020
F13 0.00206 0.00166 -0.00191
F14 0.00297 -0.00375 -0.00086
F15 -0.00527 -0.00673 0.01026
F16 0.00001 -0.00151 -0.00248
F17 -0.00097 -0.00118 0.00150
F18 -0.00102 0.00317 -0.00256
F19 -0.00249 0.00040 0.00022
F20 0.00282 0.00181 0.00226
F21 -0.00131 0.00150 0.00120
F22 -0.00035 -0.00142 0.00140
F23 -0.00263 0.00222 0.00244
F24 0.00261 0.00235 -0.00118
F25 0.01248 0.01911 0.01002
F26 0.00097 -0.00097 -0.00257
F27 -0.00026 -0.00172 0.00167
F28 -0.00052 -0.00182 -0.00268
F29 -0.00397 0.00388 -0.00149
F30 -0.00343 -0.00910 -0.00231
F31 0.00127 0.00400 -0.00037
F32 -0.00085 0.00031 -0.00355

Hg4 moved by -0.00263 -0.00471 -0.01400
K1 -0.00017 0.00114 -0.00041
K2 -0.00037 0.00125 -0.00852
K3 0.00041 -0.00014 -0.00075
K4 -0.00034 -0.00652 -0.00287
K5 -0.00073 -0.00132 0.00064
K6 -0.00619 -0.01072 -0.00390
Rb1 0.00495 0.00013 -0.00377
Rb2 0.00030 0.00098 -0.00100
Rb3 0.00014 -0.00169 0.00037
Rb4 0.00189 0.00148 -0.00286
Rb5 -0.00123 -0.00042 -0.00257
Rb6 0.00012 -0.00131 -0.00086
Tl1 -0.00175 -0.00312 -0.00470
Tl2 0.00306 -0.00250 -0.00143
Tl3 0.00156 0.01375 -0.01785
Tl4 0.00147 0.00446 0.01222
Tl5 -0.00032 0.00129 0.00026
Tl6 -0.00293 0.00775 0.00790
Hg1 0.00344 -0.00087 0.00749
Hg2 -0.00185 0.00063 -0.00279
Hg3 0.00316 -0.00248 0.00741
Hg4 -0.04650 0.14420 0.14258
Hg5 0.00013 -0.00193 0.00078
Hg6 0.00043 -0.00188 0.00085
Hg7 -0.00710 -0.00257 -0.00159
Au1 0.03162 -0.03929 -0.05259
Au2 0.00039 -0.00055 0.00096
Au3 -0.00212 -0.00090 -0.00291
Au4 -0.01015 -0.02247 -0.00163
Au5 0.00070 -0.00136 -0.00052
Au6 0.00335 -0.00382 0.00454
Au7 0.00142 0.00126 0.00209
F1 0.00049 0.00412 -0.00299
F2 -0.00020 0.00162 -0.00053
F3 -0.00046 -0.00060 0.00386
F4 0.00373 -0.00322 0.00376
F5 0.03548 -0.04413 -0.07452
F6 0.00037 0.00009 -0.00012
F7 -0.00071 0.00378 0.00500
F8 -0.00155 0.00194 -0.00067
F9 0.00054 -0.00548 -0.00609
F10 -0.00028 0.00056 0.00003
F11 -0.00191 0.00085 -0.00535
F12 0.00138 0.00083 0.00160
F13 0.00448 -0.00046 -0.00479
F14 0.00350 -0.00332 -0.00003
F15 -0.00591 -0.00723 0.01221
F16 -0.00126 -0.00147 0.00051
F17 -0.00066 0.00258 -0.00096
F18 -0.00114 0.00425 -0.00196
F19 0.00273 0.00047 0.00154
F20 -0.00083 -0.00175 0.00057
F21 -0.00169 0.00137 0.00237
F22 -0.00029 -0.00126 0.00245
F23 0.00121 -0.00262 0.00166
F24 0.00239 0.00199 -0.00025
F25 -0.01074 -0.02593 -0.00740
F26 -0.00059 0.00082 0.00127
F27 0.00094 0.00037 -0.00163
F28 -0.00042 -0.00124 -0.00175
F29 -0.00396 0.00344 -0.00033
F30 -0.00332 -0.00810 -0.00103
F31 0.00145 0.00503 0.00166
F32 0.00039 0.00022 -0.00260

Hg5 moved by 0.01500 0.00002 0.00002
K1 -0.00158 0.00217 0.00138
K2 -0.00063 -0.00066 -0.00156
K3 0.00097 -0.00081 -0.00029
K4 -0.00290 0.00181 -0.00069
K5 -0.00053 -0.00229 0.00057
K6 -0.00613 -0.01064 -0.00323
Rb1 0.00491 -0.00004 -0.00301
Rb2 0.00036 0.00144 -0.00106
Rb3 0.00531 -0.00008 0.00068
Rb4 0.00187 0.00154 -0.00218
Rb5 -0.00159 -0.00045 -0.00123
Rb6 -0.00002 -0.00090 0.00030
Tl1 -0.00159 -0.00309 -0.00424
Tl2 0.00312 -0.00237 -0.00027
Tl3 0.00082 0.01434 -0.01504
Tl4 -0.00063 0.00845 0.00352
Tl5 0.01839 -0.01544 -0.00585
Tl6 -0.00250 0.00775 0.00900
Hg1 0.00128 0.00079 -0.00098
Hg2 0.00093 -0.00100 -0.00094
Hg3 0.00251 -0.00198 0.00857
Hg4 -0.00210 0.00170 0.00127
Hg5 -0.10574 -0.03868 0.01567
Hg6 0.01087 0.00482 0.00403
Hg7 0.00011 0.00109 0.00287
Au1 0.00155 -0.00015 -0.00082
Au2 -0.00040 0.00256 0.00413
Au3 0.00003 -0.00089 -0.00132
Au4 0.00009 -0.00472 0.00247
Au5 0.00145 -0.00055 -0.00187
Au6 0.03911 0.03688 -0.01905
Au7 0.00003 -0.00089 0.00066
F1 0.00085 0.00419 -0.00352
F2 0.00648 -0.00831 0.01026
F3 -0.00053 -0.00105 0.00343
F4 0.00391 -0.00336 0.00236
F5 0.00086 -0.00011 -0.00018
F6 -0.00241 0.00021 0.00149
F7 -0.00085 0.00400 0.00384
F8 -0.00076 -0.00144 -0.00030
F9 0.00058 -0.00484 -0.00583
F10 0.03660 0.02255 -0.01723
F11 -0.00317 -0.00370 0.00061
F12 0.00131 0.00088 0.00107
F13 0.00298 0.00089 -0.00319
F14 0.00303 -0.00341 -0.00017
F15 -0.00564 -0.00691 0.01142
F16 -0.00077 -0.00113 -0.00096
F17 -0.00215 -0.00284 0.00453
F18 -0.00112 0.00378 -0.00193
F19 -0.00013 0.00068 0.00092
F20 -0.00041 0.00259 0.00248
F21 -0.00152 0.00143 0.00192
F22 -0.00036 -0.00139 0.00202
F23 -0.00131 0.00028 0.00229
F24 0.00230 0.00210 -0.00053
F25 0.00086 -0.00215 0.00100
F26 0.00028 -0.00026 -0.00032
F27 -0.00041 -0.00038 -0.00020
F28 -0.00017 -0.00172 -0.00230
F29 -0.00390 0.00359 -0.00063
F30 -0.00339 -0.00866 -0.00162
F31 0.00149 0.00456 0.00075
F32 0.00006 0.00020 -0.00295

Hg5 moved by -0.01500 -0.00002 -0.00002
K1 0.00143 -0.00117 -0.00197
K2 -0.00001 0.00023 -0.00153
K3 0.00092 -0.00088 -0.00023
K4 0.00369 0.00010 -0.00079
K5 -0.00105 -0.00175 0.00193
K6 -0.00606 -0.01060 -0.00297
Rb1 0.00493 0.00000 -0.00268
Rb2 0.00019 0.00113 -0.00016
Rb3 -0.00529 -0.00057 -0.00014
Rb4 0.00177 0.00156 -0.00189
Rb5 -0.00152 -0.00045 -0.00094
Rb6 0.00048 -0.00006 -0.00034
Tl1 -0.00174 -0.00309 -0.00372
Tl2 0.00312 -0.00272 0.00034
Tl3 0.00082 0.01478 -0.01394
Tl4 -0.00026 0.01037 0.00729
Tl5 -0.01892 0.01433 0.00258
Tl6 -0.00273 0.00755 0.00931
Hg1 0.00055 0.00044 -0.00239
Hg2 -0.00006 -0.00066 -0.00123
Hg3 0.00354 -0.00103 0.00898
Hg4 -0.00189 0.00045 0.00051
Hg5 0.10459 0.03652 -0.01757
Hg6 -0.01063 -0.00349 -0.00423
Hg7 0.00036 0.00087 0.00273
Au1 -0.00090 -0.00101 -0.00033
Au2 0.00033 -0.00224 -0.00249
Au3 -0.00230 0.00001 -0.00373
Au4 0.00061 0.00289 -0.00174
Au5 -0.00043 0.00130 0.00106
Au6 -0.03899 -0.03566 0.02257
Au7 0.00022 0.00176 -0.00127
F1 0.00053 0.00408 -0.00386
F2 -0.00644 0.00776 -0.00831
F3 -0.00012 -0.00114 0.00315
F4 0.00371 -0.00355 0.00204
F5 -0.00019 0.00044 0.00053
F6 0.00286 -0.00073 0.00001
F7 -0.00081 0.00399 0.00386
F8 0.00166 0.00034 0.00223
F9 0.00120 -0.00524 -0.00718
F10 -0.03348 -0.02208 0.01696
F11 -0.00381 -0.00297 0.00144
F12 0.00118 0.00088 0.00073
F13 0.00358 0.00030 -0.00360
F14 0.00346 -0.00366 -0.00074
F15 -0.00553 -0.00705 0.01105
F16 -0.00046 -0.00185 -0.00103
F17 0.00035 0.00453 -0.00394
F18 -0.00103 0.00366 -0.00262
F19 0.00034 0.00019 0.00084
F20 0.00246 -0.00252 0.00036
F21 -0.00148 0.00144 0.00164
F22 -0.00029 -0.00129 0.00184
F23 -0.00016 -0.00065 0.00185
F24 0.00269 0.00223 -0.00090
F25 0.00120 -0.00381 0.00116
F26 0.00012 0.00011 -0.00098
F27 0.00110 -0.00096 0.00022
F28 -0.00077 -0.00136 -0.00215
F29 -0.00403 0.00373 -0.00120
F30 -0.00337 -0.00854 -0.00173
F31 0.00123 0.00447 0.00053
F32 -0.00052 0.00031 -0.00319

Hg5 moved by 0.00121 0.01495 0.00001
K1 0.00046 -0.00283 0.00184
K2 -0.00019 0.00104 -0.00104
K3 0.00108 -0.00093 -0.00038
K4 0.00227 0.01345 -0.00051
K5 -0.00095 -0.00214 0.00139
K6 -0.00613 -0.01043 -0.00393
Rb1 0.00491 0.00001 -0.00356
Rb2 0.00031 0.00080 -0.00164
Rb3 -0.00247 0.00183 -0.00125
Rb4 0.00182 0.00190 -0.00299
Rb5 -0.00170 -0.00057 -0.00154
Rb6 0.00029 0.00119 -0.00249
Tl1 -0.00148 -0.00342 -0.00471
Tl2 0.00300 -0.00373 -0.00226
Tl3 0.00121 0.01712 -0.01640
Tl4 0.00178 0.01042 0.01135
Tl5 -0.00187 -0.00679 0.00023
Tl6 -0.00206 0.00809 0.00768
Hg1 0.00166 0.00244 -0.00043
Hg2 -0.00010 0.00133 0.00054
Hg3 0.00320 -0.00071 0.00840
Hg4 -0.00156 0.00390 0.00052
Hg5 -0.04414 -0.10943 0.08353
Hg6 -0.00345 -0.00189 0.00693
Hg7 0.00158 0.00156 0.00146
Au1 0.00143 0.00060 -0.00130
Au2 -0.00220 -0.00318 -0.00158
Au3 -0.00245 -0.00098 -0.00167
Au4 -0.00852 0.01775 -0.01760
Au5 0.00143 -0.00162 -0.00195
Au6 0.03929 0.03341 -0.01266
Au7 -0.00206 -0.00039 0.00018
F1 0.00145 0.00391 -0.00253
F2 -0.00752 0.02985 -0.03756
F3 0.00019 -0.00191 0.00437
F4 0.00390 -0.00422 0.00256
F5 0.00052 -0.00201 -0.00116
F6 0.00091 0.00264 -0.00035
F7 -0.00080 0.00371 0.00463
F8 -0.00084 -0.00188 -0.00182
F9 0.00037 -0.00436 -0.00518
F10 0.02113 0.01470 -0.00926
F11 -0.00343 -0.00348 0.00050
F12 0.00148 0.00112 0.00148
F13 0.00324 0.00017 -0.00344
F14 0.00286 -0.00322 0.00066
F15 -0.00578 -0.00752 0.01180
F16 -0.00092 -0.00259 -0.00189
F17 0.00174 0.00955 -0.00809
F18 -0.00113 0.00341 -0.00219
F19 0.00170 -0.00291 0.00021
F20 0.00325 0.00017 0.00003
F21 -0.00183 0.00161 0.00253
F22 -0.00024 -0.00134 0.00266
F23 -0.00053 -0.00058 0.00120
F24 0.00267 0.00261 -0.00018
F25 0.00094 -0.00196 -0.00081
F26 -0.00050 -0.00216 0.00110
F27 -0.00063 -0.00066 -0.00131
F28 -0.00037 -0.00043 -0.00014
F29 -0.00438 0.00416 -0.00046
F30 -0.00351 -0.00832 -0.00124
F31 0.00119 0.00444 0.00173
F32 0.00042 -0.00032 -0.00200

Hg5 moved by -0.00121 -0.01495 -0.00001
K1 -0.00065 0.00383 -0.00251
K2 -0.00045 -0.00148 -0.00206
K3 0.00082 -0.00076 -0.00014
K4 -0.00141 -0.01126 -0.00100
K5 -0.00063 -0.00190 0.00110
K6 -0.00607 -0.01081 -0.00228
Rb1 0.00493 -0.00005 -0.00214
Rb2 0.00024 0.00178 0.00043
Rb3 0.00243 -0.00254 0.00182
Rb4 0.00182 0.00120 -0.00109
Rb5 -0.00140 -0.00033 -0.00064
Rb6 0.00018 -0.00213 0.00243
Tl1 -0.00184 -0.00277 -0.00327
Tl2 0.00323 -0.00136 0.00230
Tl3 0.00044 0.01200 -0.01259
Tl4 -0.00266 0.00843 -0.00049
Tl5 0.00114 0.00614 -0.00333
Tl6 -0.00318 0.00721 0.01064
Hg1 0.00016 -0.00122 -0.00291
Hg2 0.00098 -0.00296 -0.00270
Hg3 0.00287 -0.00231 0.00913
Hg4 -0.00244 -0.00180 0.00129
Hg5 0.04752 0.10819 -0.08532
Hg6 0.00362 0.00308 -0.00726
Hg7 -0.00111 0.00039 0.00415
Au1 -0.00077 -0.00174 0.00016
Au2 0.00208 0.00332 0.00297
Au3 0.00019 0.00012 -0.00339
Au4 0.00970 -0.02025 0.01939
Au5 -0.00042 0.00237 0.00108
Au6 -0.03977 -0.03153 0.01596
Au7 0.00230 0.00127 -0.00078
F1 -0.00005 0.00436 -0.00484
F2 0.00677 -0.03013 0.03772
F3 -0.00083 -0.00027 0.00222
F4 0.00372 -0.00269 0.00184
F5 0.00016 0.00233 0.00148
F6 -0.00045 -0.00319 0.00183
F7 -0.00086 0.00428 0.00307
F8 0.00174 0.00082 0.00377
F9 0.00139 -0.00571 -0.00779
F10 -0.02116 -0.01596 0.01005
F11 -0.00354 -0.00319 0.00154
F12 0.00101 0.00064 0.00032
F13 0.00331 0.00103 -0.00333
F14 0.00361 -0.00385 -0.00155
F15 -0.00539 -0.00643 0.01068
F16 -0.00032 -0.00039 -0.00009
F17 -0.00365 -0.00772 0.00869
F18 -0.00103 0.00401 -0.00235
F19 -0.00148 0.00377 0.00156
F20 -0.00128 -0.00011 0.00285
F21 -0.00117 0.00126 0.00104
F22 -0.00041 -0.00133 0.00120
F23 -0.00090 0.00020 0.00291
F24 0.00232 0.00172 -0.00124
F25 0.00111 -0.00398 0.00294
F26 0.00088 0.00200 -0.00239
F27 0.00130 -0.00067 0.00132
F28 -0.00058 -0.00264 -0.00429
F29 -0.00356 0.00316 -0.00136
F30 -0.00325 -0.00888 -0.00211
F31 0.00152 0.00459 -0.00044
F32 -0.00086 0.00083 -0.00412

Hg5 moved by 0.00263 0.00471 0.01400
K1 0.00325 0.00656 0.00912
K2 -0.00015 0.00020 -0.00242
K3 0.00087 -0.00071 0.00051
K4 -0.00010 0.00018 -0.00526
K5 -0.00098 -0.00134 0.00163
K6 -0.00616 -0.01105 -0.00195
Rb1 0.00482 0.00029 -0.00185
Rb2 0.00017 0.00125 0.00058
Rb3 0.00260 -0.00252 -0.00163
Rb4 0.00195 0.00120 -0.00087
Rb5 -0.00143 -0.00069 -0.00026
Rb6 0.00013 -0.00287 0.00215
Tl1 -0.00143 -0.00245 -0.00248
Tl2 0.00328 -0.00175 0.00398
Tl3 0.00051 0.01283 -0.01336
Tl4 -0.00100 0.01235 0.00832
Tl5 -0.00320 0.00173 -0.00936
Tl6 -0.00209 0.00824 0.01178
Hg1 0.00085 0.00096 -0.00237
Hg2 0.00116 -0.00117 -0.00363
Hg3 0.00300 -0.00191 0.01158
Hg4 -0.00158 0.00037 -0.00015
Hg5 -0.01423 0.03572 -0.10190
Hg6 -0.00101 0.00181 0.00004
Hg7 0.00041 0.00039 0.00321
Au1 0.00161 -0.00175 0.00098
Au2 0.00550 0.00810 0.01478
Au3 -0.00021 -0.00124 -0.00050
Au4 0.00661 -0.02045 0.01930
Au5 -0.00142 0.00064 0.00181
Au6 -0.00991 -0.00215 0.00115
Au7 0.00057 0.00001 -0.00063
F1 0.00169 0.00430 -0.00447
F2 0.00625 -0.02647 0.05076
F3 -0.00101 -0.00019 0.00270
F4 0.00394 -0.00307 0.00187
F5 0.00027 0.00072 0.00166
F6 -0.00163 -0.00237 0.00305
F7 -0.00099 0.00422 0.00195
F8 0.00088 -0.00096 0.00243
F9 0.00096 -0.00505 -0.00776
F10 0.00042 -0.00016 0.00474
F11 -0.00359 -0.00324 0.00091
F12 0.00103 0.00066 -0.00016
F13 0.00276 0.00145 -0.00434
F14 0.00263 -0.00409 -0.00123
F15 -0.00546 -0.00678 0.01065
F16 -0.00010 -0.00133 0.00011
F17 0.00056 0.00188 0.00159
F18 -0.00115 0.00405 -0.00294
F19 -0.00078 0.00223 0.00224
F20 0.00661 -0.00187 0.00466
F21 -0.00103 0.00149 0.00067
F22 -0.00056 -0.00091 0.00088
F23 -0.00206 -0.00105 0.00396
F24 0.00212 0.00178 -0.00217
F25 0.00110 -0.00286 0.00154
F26 0.00063 0.00133 -0.00081
F27 0.00051 -0.00129 -0.00030
F28 -0.00043 -0.00205 -0.00542
F29 -0.00358 0.00305 -0.00190
F30 -0.00365 -0.00986 -0.00289
F31 0.00164 0.00485 -0.00043
F32 -0.00039 0.00077 -0.00385

Hg5 moved by -0.00263 -0.00471 -0.01400
K1 -0.00350 -0.00570 -0.01002
K2 -0.00049 -0.00063 -0.00067
K3 0.00103 -0.00097 -0.00104
K4 0.00092 0.00173 0.00378
K5 -0.00059 -0.00270 0.00087
K6 -0.00603 -0.01019 -0.00425
Rb1 0.00501 -0.00034 -0.00384
Rb2 0.00038 0.00133 -0.00179
Rb3 -0.00264 0.00181 0.00225
Rb4 0.00170 0.00190 -0.00321
Rb5 -0.00167 -0.00021 -0.00192
Rb6 0.00034 0.00194 -0.00220
Tl1 -0.00189 -0.00374 -0.00549
Tl2 0.00296 -0.00334 -0.00393
Tl3 0.00113 0.01629 -0.01560
Tl4 0.00007 0.00655 0.00250
Tl5 0.00240 -0.00235 0.00635
Tl6 -0.00315 0.00706 0.00654
Hg1 0.00097 0.00026 -0.00100
Hg2 -0.00028 -0.00047 0.00146
Hg3 0.00305 -0.00113 0.00600
Hg4 -0.00241 0.00178 0.00193
Hg5 0.01523 -0.04016 0.10134
Hg6 0.00123 -0.00057 -0.00046
Hg7 0.00004 0.00157 0.00239
Au1 -0.00093 0.00060 -0.00212
Au2 -0.00501 -0.00729 -0.01195
Au3 -0.00202 0.00035 -0.00455
Au4 -0.00566 0.01797 -0.01837
Au5 0.00236 0.00010 -0.00261
Au6 0.01180 0.00536 0.00096
Au7 -0.00030 0.00088 0.00000
F1 -0.00030 0.00397 -0.00291
F2 -0.00693 0.02792 -0.05117
F3 0.00037 -0.00200 0.00387
F4 0.00368 -0.00384 0.00253
F5 0.00041 -0.00038 -0.00132
F6 0.00212 0.00182 -0.00159
F7 -0.00067 0.00378 0.00575
F8 0.00004 -0.00009 -0.00045
F9 0.00082 -0.00503 -0.00523
F10 -0.00107 -0.00096 -0.00378
F11 -0.00338 -0.00344 0.00115
F12 0.00147 0.00110 0.00196
F13 0.00379 -0.00025 -0.00244
F14 0.00385 -0.00297 0.00033
F15 -0.00571 -0.00717 0.01182
F16 -0.00114 -0.00165 -0.00210
F17 -0.00218 -0.00046 -0.00105
F18 -0.00101 0.00337 -0.00160
F19 0.00099 -0.00135 -0.00048
F20 -0.00461 0.00192 -0.00187
F21 -0.00197 0.00138 0.00290
F22 -0.00008 -0.00177 0.00298
F23 0.00063 0.00066 0.00014
F24 0.00288 0.00255 0.00075
F25 0.00096 -0.00309 0.00063
F26 -0.00024 -0.00148 -0.00050
F27 0.00019 -0.00005 0.00034
F28 -0.00051 -0.00103 0.00100
F29 -0.00435 0.00427 0.00008
F30 -0.00311 -0.00734 -0.00045
F31 0.00108 0.00417 0.00171
F32 -0.00006 -0.00026 -0.00229

Hg6 moved by 0.01500 0.00002 0.00002
K1 -0.00015 0.00009 -0.00038
K2 -0.00033 0.00004 -0.00147
K3 0.00052 -0.00049 0.00047
K4 0.00506 0.00186 -0.00091
K5 -0.00075 -0.00199 0.00148
K6 -0.00616 -0.01048 -0.00317
Rb1 0.00493 -0.00013 -0.00287
Rb2 0.00026 0.00118 -0.00062
Rb3 -0.00341 0.00022 -0.00260
Rb4 0.00183 0.00163 -0.00219
Rb5 -0.00144 -0.00015 -0.00094
Rb6 0.00037 -0.00037 -0.00033
Tl1 -0.00162 -0.00336 -0.00355
Tl2 0.00310 -0.00258 0.00019
Tl3 0.00070 0.01504 -0.01475
Tl4 0.01248 0.01562 0.01576
Tl5 -0.00139 0.00056 -0.00070
Tl6 -0.00308 0.00709 0.01137
Hg1 -0.00358 0.00027 -0.00545
Hg2 0.00045 0.00042 -0.00094
Hg3 0.00291 -0.00104 0.00837
Hg4 -0.00128 0.00226 0.00002
Hg5 0.01144 -0.00582 -0.00249
Hg6 -0.14597 -0.02054 0.02300
Hg7 0.00072 0.00084 0.00194
Au1 0.00097 -0.00058 0.00032
Au2 0.05837 0.01071 -0.02188
Au3 -0.00541 0.00500 -0.00583
Au4 0.00280 0.00035 0.00143
Au5 0.01262 -0.01007 0.00931
Au6 -0.00004 0.00118 0.00027
Au7 -0.00012 0.00030 -0.00032
F1 0.00101 0.00404 -0.00361
F2 -0.00173 0.00108 0.00222
F3 -0.00025 -0.00132 0.00365
F4 0.00381 -0.00355 0.00222
F5 -0.00016 0.00019 0.00013
F6 0.00069 0.00038 0.00009
F7 -0.00074 0.00386 0.00466
F8 0.00918 -0.01508 0.01317
F9 0.00088 -0.00551 -0.00799
F10 0.00139 -0.00143 0.00740
F11 -0.00402 -0.00353 0.00141
F12 0.00127 0.00087 0.00066
F13 0.00291 0.00012 -0.00372
F14 0.00295 -0.00263 0.00003
F15 -0.00560 -0.00703 0.01128
F16 -0.00064 -0.00173 -0.00109
F17 0.04849 0.02350 -0.03311
F18 -0.00083 0.00304 -0.00212
F19 0.00028 -0.00058 0.00101
F20 0.00027 -0.00007 0.00120
F21 -0.00152 0.00138 0.00172
F22 -0.00031 -0.00142 0.00197
F23 -0.00038 -0.00065 0.00135
F24 0.00257 0.00223 -0.00082
F25 0.00019 -0.00369 0.00033
F26 0.00026 -0.00039 -0.00057
F27 0.00133 0.00216 0.00291
F28 -0.00049 -0.00143 -0.00215
F29 -0.00397 0.00372 -0.00101
F30 -0.00343 -0.00793 -0.00186
F31 0.00136 0.00447 0.00080
F32 0.00040 -0.00018 -0.00269

Hg6 moved by -0.01500 -0.00002 -0.00002
K1 -0.00004 0.00086 -0.00026
K2 -0.00031 -0.00046 -0.00161
K3 0.00138 -0.00120 -0.00101
K4 -0.00420 0.00014 -0.00059
K5 -0.00083 -0.00205 0.00102
K6 -0.00604 -0.01076 -0.00305
Rb1 0.00491 0.00008 -0.00282
Rb2 0.00029 0.00139 -0.00059
Rb3 0.00335 -0.00091 0.00320
Rb4 0.00182 0.00146 -0.00189
Rb5 -0.00166 -0.00074 -0.00124
Rb6 0.00010 -0.00056 0.00027
Tl1 -0.00171 -0.00283 -0.00441
Tl2 0.00313 -0.00252 -0.00014
Tl3 0.00094 0.01410 -0.01423
Tl4 -0.01332 0.00341 -0.00476
Tl5 0.00065 -0.00135 -0.00239
Tl6 -0.00217 0.00820 0.00693
Hg1 0.00538 0.00088 0.00208
Hg2 0.00041 -0.00206 -0.00122
Hg3 0.00313 -0.00201 0.00919
Hg4 -0.00271 -0.00010 0.00176
Hg5 -0.01011 0.00301 0.00098
Hg6 0.14529 0.02165 -0.02337
Hg7 -0.00029 0.00114 0.00365
Au1 -0.00031 -0.00056 -0.00147
Au2 -0.06244 -0.01144 0.02539
Au3 0.00326 -0.00572 0.00071
Au4 -0.00198 -0.00208 -0.00088
Au5 -0.01080 0.01013 -0.00928
Au6 0.00164 0.00193 0.00200
Au7 0.00042 0.00061 -0.00030
F1 0.00037 0.00423 -0.00377
F2 0.00151 -0.00166 -0.00031
F3 -0.00039 -0.00087 0.00293
F4 0.00381 -0.00336 0.00218
F5 0.00081 0.00014 0.00021
F6 -0.00021 -0.00091 0.00139
F7 -0.00092 0.00413 0.00304
F8 -0.00806 0.01432 -0.01141
F9 0.00092 -0.00459 -0.00504
F10 -0.00205 0.00036 -0.00672
F11 -0.00297 -0.00315 0.00065
F12 0.00122 0.00089 0.00114
F13 0.00364 0.00107 -0.00304
F14 0.00352 -0.00442 -0.00092
F15 -0.00558 -0.00692 0.01119
F16 -0.00060 -0.00126 -0.00091
F17 -0.04627 -0.02065 0.03117
F18 -0.00133 0.00439 -0.00240
F19 -0.00006 0.00144 0.00075
F20 0.00174 0.00014 0.00164
F21 -0.00148 0.00149 0.00185
F22 -0.00033 -0.00125 0.00189
F23 -0.00106 0.00026 0.00276
F24 0.00243 0.00210 -0.00061
F25 0.00187 -0.00231 0.00183
F26 0.00012 0.00023 -0.00073
F27 -0.00064 -0.00344 -0.00284
F28 -0.00045 -0.00163 -0.00228
F29 -0.00396 0.00360 -0.00082
F30 -0.00332 -0.00927 -0.00149
F31 0.00136 0.00455 0.00049
F32 -0.00085 0.00070 -0.00345

Hg6 moved by 0.00121 0.01495 0.00001
K1 0.00004 0.00039 0.00003
K2 -0.00038 0.00064 -0.00178
K3 0.00021 -0.00017 0.00288
K4 -0.00193 0.00111 -0.00302
K5 -0.00080 -0.00174 0.00135
K6 -0.00610 -0.01025 -0.00343
Rb1 0.00492 -0.00018 -0.00325
Rb2 0.00024 0.00101 -0.00073
Rb3 0.00060 -0.00325 -0.00474
Rb4 0.00183 0.00180 -0.00272
Rb5 -0.00155 0.00021 -0.00096
Rb6 0.00029 -0.00075 -0.00061
Tl1 -0.00168 -0.00397 -0.00386
Tl2 0.00315 -0.00263 0.00027
Tl3 0.00095 0.01534 -0.01638
Tl4 0.01533 0.00646 0.01293
Tl5 -0.00193 0.00369 0.00283
Tl6 -0.00274 0.00688 0.00568
Hg1 0.00230 0.02579 -0.00031
Hg2 0.00099 0.00125 -0.00197
Hg3 0.00206 -0.00033 0.00571
Hg4 -0.00258 0.00505 0.00232
Hg5 0.00565 -0.00448 0.00058
Hg6 -0.03215 -0.12472 0.06433
Hg7 0.00021 0.00253 0.00190
Au1 0.00008 0.00052 -0.00122
Au2 0.02740 0.00340 -0.00784
Au3 0.00484 0.02415 -0.01635
Au4 0.00159 0.00089 0.00101
Au5 -0.01560 0.00593 -0.01227
Au6 -0.00001 0.00222 0.00212
Au7 0.00021 0.00316 0.00036
F1 0.00071 0.00389 -0.00298
F2 -0.00143 0.00215 0.00022
F3 -0.00036 -0.00122 0.00406
F4 0.00401 -0.00375 0.00258
F5 0.00161 -0.00283 -0.00095
F6 0.00066 0.00031 0.00018
F7 -0.00079 0.00395 0.00469
F8 -0.01557 0.03187 -0.02533
F9 -0.00023 -0.00461 -0.00760
F10 -0.00174 -0.00098 -0.00091
F11 -0.00274 -0.00721 0.00004
F12 0.00144 0.00094 0.00041
F13 0.00313 0.00010 -0.00270
F14 0.00275 -0.00230 0.00124
F15 -0.00573 -0.00716 0.01165
F16 -0.00063 -0.00198 -0.00071
F17 0.01792 0.01596 -0.01237
F18 -0.00045 0.00298 -0.00230
F19 0.00067 -0.00106 0.00121
F20 0.00043 -0.00054 0.00069
F21 -0.00160 0.00137 0.00169
F22 -0.00031 -0.00147 0.00206
F23 -0.00058 -0.00161 0.00186
F24 0.00253 0.00224 -0.00081
F25 -0.00091 -0.00449 -0.00004
F26 0.00020 -0.00063 0.00128
F27 -0.00198 0.01720 0.00600
F28 -0.00046 -0.00131 -0.00220
F29 -0.00402 0.00373 -0.00091
F30 -0.00338 -0.00721 -0.00156
F31 0.00143 0.00467 0.00125
F32 -0.00007 -0.00102 -0.00256

Hg6 moved by -0.00121 -0.01495 -0.00001
K1 -0.00022 0.00056 -0.00067
K2 -0.00026 -0.00107 -0.00131
K3 0.00167 -0.00150 -0.00336
K4 0.00272 0.00082 0.00154
K5 -0.00078 -0.00230 0.00115
K6 -0.00610 -0.01098 -0.00277
Rb1 0.00491 0.00012 -0.00244
Rb2 0.00031 0.00157 -0.00047
Rb3 -0.00061 0.00251 0.00537
Rb4 0.00182 0.00129 -0.00136
Rb5 -0.00155 -0.00110 -0.00121
Rb6 0.00018 -0.00019 0.00055
Tl1 -0.00165 -0.00223 -0.00410
Tl2 0.00308 -0.00246 -0.00020
Tl3 0.00070 0.01378 -0.01260
Tl4 -0.01605 0.01229 -0.00215
Tl5 0.00118 -0.00450 -0.00600
Tl6 -0.00253 0.00840 0.01267
Hg1 -0.00053 -0.02417 -0.00313
Hg2 -0.00011 -0.00289 -0.00023
Hg3 0.00401 -0.00272 0.01184
Hg4 -0.00142 -0.00288 -0.00054
Hg5 -0.00438 0.00185 -0.00202
Hg6 0.03301 0.12323 -0.06471
Hg7 0.00022 -0.00054 0.00370
Au1 0.00061 -0.00167 0.00009
Au2 -0.02779 -0.00280 0.00951
Au3 -0.00746 -0.02640 0.01240
Au4 -0.00077 -0.00257 -0.00045
Au5 0.01680 -0.00509 0.01163
Au6 0.00163 0.00087 0.00010
Au7 0.00010 -0.00226 -0.00099
F1 0.00067 0.00438 -0.00438
F2 0.00123 -0.00277 0.00168
F3 -0.00028 -0.00096 0.00252
F4 0.00361 -0.00316 0.00181
F5 -0.00093 0.00316 0.00130
F6 -0.00019 -0.00085 0.00130
F7 -0.00086 0.00404 0.00303
F8 0.01519 -0.03055 0.02545
F9 0.00199 -0.00547 -0.00540
F10 0.00109 -0.00002 0.00182
F11 -0.00423 0.00050 0.00201
F12 0.00105 0.00082 0.00139
F13 0.00341 0.00110 -0.00408
F14 0.00373 -0.00476 -0.00215
F15 -0.00544 -0.00680 0.01082
F16 -0.00061 -0.00101 -0.00127
F17 -0.01883 -0.01465 0.01257
F18 -0.00171 0.00442 -0.00222
F19 -0.00046 0.00194 0.00056
F20 0.00159 0.00061 0.00216
F21 -0.00140 0.00149 0.00187
F22 -0.00033 -0.00121 0.00180
F23 -0.00086 0.00122 0.00225
F24 0.00246 0.00210 -0.00062
F25 0.00295 -0.00148 0.00220
F26 0.00019 0.00048 -0.00258
F27 0.00304 -0.01729 -0.00514
F28 -0.00048 -0.00177 -0.00224
F29 -0.00391 0.00359 -0.00092
F30 -0.00337 -0.00998 -0.00179
F31 0.00129 0.00436 0.00004
F32 -0.00038 0.00152 -0.00358

Hg6 moved by 0.00263 0.00471 0.01400
K1 -0.00002 0.00108 0.00016
K2 -0.00025 -0.00046 -0.00168
K3 0.00019 0.00059 0.00267
K4 0.00176 -0.00116 -0.00088
K5 -0.00081 -0.00184 0.00173
K6 -0.00601 -0.01059 -0.00263
Rb1 0.00491 -0.00016 -0.00221
Rb2 0.00031 0.00155 0.00033
Rb3 -0.00248 -0.00395 0.00892
Rb4 0.00173 0.00139 -0.00142
Rb5 -0.00146 0.00000 -0.00066
Rb6 0.00015 -0.00070 0.00081
Tl1 -0.00154 -0.00312 -0.00288
Tl2 0.00316 -0.00197 0.00191
Tl3 0.00081 0.01311 -0.01284
Tl4 0.01385 0.01098 0.00566
Tl5 -0.00421 0.01085 0.00146
Tl6 -0.00212 0.00553 0.01252
Hg1 -0.00414 0.00333 -0.01090
Hg2 0.00126 -0.00133 -0.00247
Hg3 0.00208 -0.00260 0.01006
Hg4 -0.00129 0.00140 0.00040
Hg5 0.00760 0.00334 -0.00314
Hg6 -0.01067 0.01678 -0.07175
Hg7 0.00029 0.00195 0.00265
Au1 0.00067 -0.00114 -0.00022
Au2 -0.00873 -0.00111 0.00630
Au3 -0.00421 -0.01069 0.00126
Au4 -0.00045 -0.00020 -0.00009
Au5 0.01437 -0.00711 0.00767
Au6 0.00169 0.00054 0.00005
Au7 0.00054 0.00128 -0.00048
F1 0.00006 0.00420 -0.00473
F2 -0.00045 -0.00169 0.00124
F3 -0.00043 -0.00048 0.00211
F4 0.00366 -0.00310 0.00182
F5 0.00001 0.00117 0.00102
F6 0.00063 -0.00219 0.00063
F7 -0.00091 0.00417 0.00401
F8 0.00768 -0.00938 0.01761
F9 -0.00032 -0.00496 -0.00745
F10 -0.00174 -0.00798 0.00965
F11 -0.00281 -0.00480 0.00191
F12 0.00125 0.00068 -0.00008
F13 0.00323 0.00062 -0.00304
F14 0.00372 -0.00322 -0.00097
F15 -0.00540 -0.00664 0.01074
F16 -0.00036 -0.00114 -0.00049
F17 -0.00754 -0.00093 0.01289
F18 -0.00097 0.00385 -0.00239
F19 -0.00037 0.00219 0.00130
F20 0.00123 -0.00077 0.00157
F21 -0.00142 0.00123 0.00114
F22 -0.00027 -0.00148 0.00145
F23 -0.00071 -0.00027 0.00235
F24 0.00261 0.00203 -0.00134
F25 -0.00025 -0.00404 0.00269
F26 -0.00008 0.00115 -0.00192
F27 -0.00005 0.00863 0.00838
F28 -0.00064 -0.00191 -0.00311
F29 -0.00385 0.00353 -0.00147
F30 -0.00372 -0.00769 -0.00268
F31 0.00127 0.00442 -0.00006
F32 -0.00006 -0.00083 -0.00303

Hg6 moved by -0.00263 -0.00471 -0.01400
K1 -0.00017 -0.00014 -0.00080
K2 -0.00039 0.00003 -0.00141
K3 0.00170 -0.00224 -0.00316
K4 -0.00095 0.00312 -0.00056
K5 -0.00077 -0.00220 0.00078
K6 -0.00619 -0.01065 -0.00358
Rb1 0.00492 0.00011 -0.00347
Rb2 0.00023 0.00102 -0.00154
Rb3 0.00252 0.00335 -0.00843
Rb4 0.00192 0.00171 -0.00266
Rb5 -0.00165 -0.00089 -0.00151
Rb6 0.00032 -0.00024 -0.00086
Tl1 -0.00178 -0.00308 -0.00508
Tl2 0.00308 -0.00312 -0.00184
Tl3 0.00084 0.01602 -0.01612
Tl4 -0.01451 0.00786 0.00503
Tl5 0.00353 -0.01185 -0.00464
Tl6 -0.00313 0.00973 0.00582
Hg1 0.00587 -0.00215 0.00737
Hg2 -0.00038 -0.00031 0.00030
Hg3 0.00401 -0.00043 0.00747
Hg4 -0.00269 0.00075 0.00136
Hg5 -0.00649 -0.00600 0.00177
Hg6 0.01042 -0.01618 0.07200
Hg7 0.00014 0.00002 0.00292
Au1 0.00000 0.00002 -0.00093
Au2 0.00878 0.00135 -0.00492
Au3 0.00195 0.00985 -0.00644
Au4 0.00129 -0.00147 0.00066
Au5 -0.01301 0.00748 -0.00828
Au6 -0.00014 0.00264 0.00225
Au7 -0.00025 -0.00041 -0.00014
F1 0.00134 0.00407 -0.00263
F2 0.00027 0.00107 0.00065
F3 -0.00021 -0.00171 0.00447
F4 0.00396 -0.00382 0.00257
F5 0.00065 -0.00081 -0.00067
F6 -0.00017 0.00168 0.00084
F7 -0.00074 0.00383 0.00370
F8 -0.00683 0.00873 -0.01555
F9 0.00207 -0.00512 -0.00555
F10 0.00070 0.00685 -0.00960
F11 -0.00416 -0.00190 0.00017
F12 0.00124 0.00108 0.00188
F13 0.00331 0.00058 -0.00373
F14 0.00275 -0.00384 0.00007
F15 -0.00578 -0.00731 0.01173
F16 -0.00088 -0.00185 -0.00151
F17 0.00617 0.00237 -0.01228
F18 -0.00118 0.00356 -0.00213
F19 0.00057 -0.00132 0.00044
F20 0.00078 0.00084 0.00127
F21 -0.00158 0.00164 0.00242
F22 -0.00037 -0.00120 0.00241
F23 -0.00072 -0.00011 0.00175
F24 0.00238 0.00230 -0.00009
F25 0.00230 -0.00192 -0.00050
F26 0.00047 -0.00132 0.00060
F27 0.00094 -0.00915 -0.00796
F28 -0.00030 -0.00116 -0.00132
F29 -0.00408 0.00379 -0.00036
F30 -0.00304 -0.00950 -0.00068
F31 0.00144 0.00460 0.00135
F32 -0.00038 0.00134 -0.00311

Hg7 moved by 0.01500 0.00002 0.00002
K1 -0.00010 0.00045 -0.00036
K2 -0.00034 -0.00031 -0.00132
K3 -0.00209 -0.00357 -0.00043
K4 0.00042 0.00123 -0.00053
K5 -0.00076 -0.00217 0.00125
K6 -0.00843 -0.00866 -0.00045
Rb1 0.00482 -0.00026 -0.00294
Rb2 0.00042 0.00141 -0.00055
Rb3 0.00003 -0.00019 0.00027
Rb4 0.00270 0.00102 -0.00313
Rb5 0.00490 0.00144 -0.00185
Rb6 0.00018 -0.00036 -0.00002
Tl1 -0.00142 -0.00362 -0.00391
Tl2 0.00197 -0.00253 0.00073
Tl3 0.00099 0.01469 -0.01453
Tl4 0.00145 0.00983 0.00449
Tl5 -0.00040 -0.00081 -0.00237
Tl6 -0.00288 0.00863 0.00988
Hg1 -0.00452 -0.00006 0.00054
Hg2 0.00072 -0.00076 -0.00149
Hg3 0.00535 -0.01421 0.00798
Hg4 0.00664 0.00100 0.00715
Hg5 0.00053 0.00002 -0.00096
Hg6 0.00061 0.00059 -0.00018
Hg7 -0.10109 0.02988 -0.01332
Au1 0.01452 0.00511 -0.00403
Au2 -0.00057 -0.00085 0.00113
Au3 -0.00272 0.01201 -0.00454
Au4 0.01475 -0.01942 0.01831
Au5 0.00182 0.00142 -0.00020
Au6 0.00305 0.00113 0.00083
Au7 0.00339 0.00269 -0.02169
F1 0.00223 0.00555 -0.00319
F2 -0.00021 -0.00020 0.00036
F3 -0.00036 -0.00119 0.00338
F4 0.00382 -0.00346 0.00217
F5 0.00116 -0.00031 -0.00070
F6 0.00013 -0.00046 0.00130
F7 -0.00084 0.00392 0.00369
F8 0.00096 -0.00084 0.00106
F9 -0.00036 -0.00395 -0.00602
F10 -0.00027 -0.00083 0.00051
F11 0.00588 0.01111 -0.00240
F12 0.00161 0.00088 0.00083
F13 0.00058 -0.00130 -0.00326
F14 0.00274 -0.00319 -0.00026
F15 -0.00566 -0.00681 0.01139
F16 -0.00067 -0.00148 -0.00115
F17 -0.00088 0.00052 0.00003
F18 0.01375 0.00634 -0.02667
F19 -0.00005 0.00042 0.00092
F20 0.00116 0.00030 0.00161
F21 -0.00128 0.00220 -0.00001
F22 0.00011 -0.00212 0.00251
F23 -0.00072 0.00020 0.00192
F24 0.00250 0.00218 -0.00069
F25 -0.00017 -0.00295 0.00111
F26 0.00022 -0.00015 -0.00069
F27 0.00050 -0.00056 0.00070
F28 -0.00039 -0.00163 -0.00236
F29 -0.00402 0.00393 -0.00103
F30 -0.00343 -0.00813 -0.00181
F31 0.00115 0.00430 0.00049
F32 0.03682 -0.03711 0.04257

Hg7 moved by -0.01500 -0.00002 -0.00002
K1 -0.00009 0.00050 -0.00028
K2 -0.00030 -0.00012 -0.00178
K3 0.00398 0.00192 -0.00011
K4 0.00041 0.00072 -0.00094
K5 -0.00082 -0.00187 0.00125
K6 -0.00379 -0.01258 -0.00578
Rb1 0.00501 0.00021 -0.00275
Rb2 0.00013 0.00116 -0.00065
Rb3 -0.00006 -0.00051 0.00033
Rb4 0.00095 0.00207 -0.00095
Rb5 -0.00801 -0.00235 -0.00029
Rb6 0.00029 -0.00058 -0.00004
Tl1 -0.00191 -0.00257 -0.00405
Tl2 0.00426 -0.00256 -0.00067
Tl3 0.00066 0.01443 -0.01444
Tl4 -0.00236 0.00898 0.00630
Tl5 -0.00035 0.00005 -0.00074
Tl6 -0.00239 0.00667 0.00844
Hg1 0.00629 0.00132 -0.00384
Hg2 0.00016 -0.00088 -0.00068
Hg3 0.00075 0.01121 0.00959
Hg4 -0.01066 0.00106 -0.00549
Hg5 0.00079 -0.00270 -0.00049
Hg6 -0.00040 0.00068 -0.00018
Hg7 0.10088 -0.02701 0.01676
Au1 -0.01333 -0.00609 0.00285
Au2 0.00055 0.00115 0.00040
Au3 0.00033 -0.01268 -0.00059
Au4 -0.01411 0.01859 -0.01854
Au5 -0.00084 -0.00066 -0.00063
Au6 -0.00147 0.00202 0.00140
Au7 -0.00335 -0.00167 0.02070
F1 -0.00086 0.00272 -0.00418
F2 0.00000 -0.00040 0.00154
F3 -0.00028 -0.00100 0.00320
F4 0.00380 -0.00345 0.00223
F5 -0.00051 0.00065 0.00103
F6 0.00034 -0.00007 0.00017
F7 -0.00081 0.00407 0.00401
F8 -0.00005 -0.00020 0.00089
F9 0.00215 -0.00613 -0.00700
F10 -0.00039 -0.00017 0.00040
F11 -0.01298 -0.01852 0.00430
F12 0.00088 0.00088 0.00098
F13 0.00599 0.00250 -0.00346
F14 0.00374 -0.00388 -0.00064
F15 -0.00552 -0.00715 0.01108
F16 -0.00056 -0.00151 -0.00083
F17 -0.00074 0.00088 0.00051
F18 -0.01632 0.00137 0.02338
F19 0.00025 0.00046 0.00084
F20 0.00085 -0.00023 0.00123
F21 -0.00171 0.00066 0.00358
F22 -0.00075 -0.00056 0.00135
F23 -0.00071 -0.00060 0.00219
F24 0.00250 0.00215 -0.00074
F25 0.00224 -0.00300 0.00106
F26 0.00017 0.00000 -0.00061
F27 0.00023 -0.00079 -0.00066
F28 -0.00055 -0.00144 -0.00207
F29 -0.00391 0.00339 -0.00080
F30 -0.00332 -0.00907 -0.00153
F31 0.00156 0.00472 0.00080
F32 -0.03594 0.03574 -0.04631

Hg7 moved by 0.00121 0.01495 0.00001
K1 -0.00020 0.00051 -0.00082
K2 -0.00027 -0.00032 -0.00154
K3 -0.00036 0.00778 -0.00466
K4 0.00062 0.00145 -0.00039
K5 -0.00079 -0.00184 0.00092
K6 -0.00532 -0.01355 -0.00305
Rb1 0.00494 0.00062 -0.00265
Rb2 0.00023 0.00110 -0.00106
Rb3 -0.00013 -0.00024 0.00017
Rb4 0.00157 0.00112 -0.00130
Rb5 -0.00145 -0.00147 -0.00356
Rb6 0.00027 -0.00063 -0.00025
Tl1 -0.00167 -0.00147 -0.00421
Tl2 0.00336 -0.00224 -0.00259
Tl3 0.00075 0.01432 -0.01458
Tl4 -0.00142 0.01416 0.00728
Tl5 0.00090 0.00085 -0.00265
Tl6 -0.00124 0.00992 0.01217
Hg1 -0.00630 0.00616 0.01144
Hg2 -0.00035 -0.00134 0.00023
Hg3 -0.00418 0.00863 0.01563
Hg4 0.00390 -0.00559 0.00650
Hg5 0.00074 -0.00066 -0.00160
Hg6 0.00000 0.00216 0.00036
Hg7 0.02069 -0.13619 0.06106
Au1 0.00475 -0.00380 0.00073
Au2 -0.00092 0.00273 0.00004
Au3 0.01388 0.03709 -0.00749
Au4 -0.02340 0.02010 -0.02386
Au5 0.00048 0.00161 -0.00013
Au6 0.00279 0.00155 0.00041
Au7 0.00511 -0.00573 -0.01124
F1 0.00029 0.00367 -0.00516
F2 0.00007 -0.00092 0.00203
F3 -0.00031 -0.00092 0.00338
F4 0.00382 -0.00348 0.00223
F5 0.00004 0.00083 -0.00027
F6 0.00024 -0.00015 0.00047
F7 -0.00096 0.00400 0.00307
F8 0.00084 -0.00304 0.00088
F9 0.00188 -0.00727 -0.00738
F10 -0.00122 -0.00018 0.00080
F11 0.01317 0.03103 -0.00634
F12 0.00098 0.00016 0.00271
F13 0.00390 0.00293 -0.00366
F14 0.00372 -0.00477 -0.00194
F15 -0.00559 -0.00714 0.01120
F16 -0.00045 -0.00143 -0.00073
F17 -0.00123 0.00003 0.00027
F18 -0.00265 0.00556 0.00209
F19 -0.00031 0.00101 0.00119
F20 0.00123 0.00011 0.00204
F21 -0.00164 0.00096 0.00357
F22 -0.00045 -0.00052 0.00235
F23 -0.00080 -0.00059 0.00232
F24 0.00229 0.00191 -0.00022
F25 0.00047 -0.00351 0.00050
F26 0.00021 -0.00007 -0.00062
F27 0.00229 -0.00382 -0.00189
F28 -0.00045 -0.00137 -0.00161
F29 -0.00376 0.00314 -0.00052
F30 -0.00320 -0.01126 -0.00187
F31 0.00146 0.00487 0.00076
F32 -0.03087 0.03339 -0.03894

Hg7 moved by -0.00121 -0.01495 -0.00001
K1 0.00002 0.00045 0.00018
K2 -0.00037 -0.00011 -0.00155
K3 0.00230 -0.00955 0.00423
K4 0.00020 0.00050 -0.00109
K5 -0.00079 -0.00220 0.00158
K6 -0.00690 -0.00771 -0.00321
Rb1 0.00490 -0.00067 -0.00304
Rb2 0.00031 0.00147 -0.00015
Rb3 0.00011 -0.00047 0.00041
Rb4 0.00209 0.00196 -0.00279
Rb5 -0.00166 0.00061 0.00140
Rb6 0.00020 -0.00032 0.00019
Tl1 -0.00165 -0.00471 -0.00374
Tl2 0.00288 -0.00283 0.00266
Tl3 0.00090 0.01479 -0.01440
Tl4 0.00051 0.00465 0.00351
Tl5 -0.00165 -0.00161 -0.00046
Tl6 -0.00398 0.00538 0.00618
Hg1 0.00822 -0.00497 -0.01500
Hg2 0.00123 -0.00030 -0.00243
Hg3 0.01007 -0.01159 0.00211
Hg4 -0.00788 0.00782 -0.00473
Hg5 0.00054 -0.00203 0.00013
Hg6 0.00023 -0.00092 -0.00071
Hg7 -0.01994 0.13756 -0.05440
Au1 -0.00406 0.00256 -0.00182
Au2 0.00088 -0.00241 0.00146
Au3 -0.01513 -0.03553 0.00191
Au4 0.02328 -0.02103 0.02331
Au5 0.00051 -0.00083 -0.00069
Au6 -0.00119 0.00158 0.00185
Au7 -0.00486 0.00660 0.01069
F1 0.00110 0.00462 -0.00223
F2 -0.00027 0.00034 -0.00015
F3 -0.00033 -0.00127 0.00321
F4 0.00380 -0.00343 0.00217
F5 0.00063 -0.00051 0.00061
F6 0.00023 -0.00038 0.00100
F7 -0.00070 0.00400 0.00462
F8 0.00009 0.00201 0.00109
F9 -0.00010 -0.00283 -0.00564
F10 0.00056 -0.00081 0.00011
F11 -0.02184 -0.04029 0.00788
F12 0.00151 0.00159 -0.00093
F13 0.00264 -0.00171 -0.00313
F14 0.00280 -0.00231 0.00101
F15 -0.00559 -0.00682 0.01127
F16 -0.00078 -0.00155 -0.00125
F17 -0.00041 0.00140 0.00028
F18 0.00056 0.00186 -0.00677
F19 0.00052 -0.00013 0.00058
F20 0.00078 -0.00004 0.00080
F21 -0.00136 0.00189 0.00000
F22 -0.00019 -0.00217 0.00152
F23 -0.00064 0.00019 0.00180
F24 0.00271 0.00242 -0.00121
F25 0.00160 -0.00246 0.00167
F26 0.00017 -0.00008 -0.00068
F27 -0.00160 0.00250 0.00194
F28 -0.00049 -0.00170 -0.00283
F29 -0.00417 0.00418 -0.00131
F30 -0.00356 -0.00592 -0.00148
F31 0.00126 0.00416 0.00053
F32 0.03175 -0.03295 0.03398

Hg7 moved by 0.00263 0.00471 0.01400
K1 -0.00027 0.00022 0.00075
K2 -0.00033 -0.00004 -0.00053
K3 -0.00035 -0.00491 -0.00287
K4 0.00059 0.00138 -0.00007
K5 -0.00074 -0.00208 0.00222
K6 -0.00286 -0.00804 0.00603
Rb1 0.00509 0.00009 -0.00266
Rb2 0.00037 0.00096 0.00071
Rb3 -0.00008 -0.00044 0.00112
Rb4 0.00059 0.00359 -0.00009
Rb5 -0.00175 -0.00383 -0.00125
Rb6 0.00019 -0.00019 0.00111
Tl1 -0.00199 -0.00420 -0.00440
Tl2 0.00279 -0.00552 0.00326
Tl3 0.00079 0.01585 -0.01182
Tl4 0.00020 0.01041 0.00284
Tl5 0.00041 -0.00014 0.00064
Tl6 -0.00161 0.01193 0.00508
Hg1 -0.00432 0.01072 0.00620
Hg2 -0.00097 -0.00085 0.00238
Hg3 -0.00205 0.01526 0.00515
Hg4 0.00730 0.00051 0.00630
Hg5 0.00072 -0.00219 -0.00022
Hg6 -0.00064 0.00032 0.00028
Hg7 -0.02236 0.01803 -0.15995
Au1 0.00391 0.00173 -0.00834
Au2 0.00006 0.00046 -0.00034
Au3 -0.00098 0.00192 -0.00665
Au4 0.01582 -0.01974 0.01715
Au5 0.00073 0.00095 -0.00027
Au6 0.00110 0.00148 0.00107
Au7 -0.01671 -0.00457 0.04216
F1 -0.00155 -0.00008 -0.00254
F2 -0.00008 -0.00012 0.00040
F3 -0.00031 -0.00125 0.00236
F4 0.00380 -0.00370 0.00155
F5 -0.00012 0.00011 -0.00080
F6 0.00053 0.00074 -0.00183
F7 -0.00081 0.00256 0.00566
F8 0.00048 -0.00282 0.00082
F9 0.00012 -0.00281 -0.00411
F10 -0.00123 0.00025 0.00042
F11 0.00542 0.01350 0.00105
F12 0.00142 0.00230 0.00056
F13 0.00372 -0.00438 0.00023
F14 0.00484 -0.00346 0.00094
F15 -0.00534 -0.00738 0.01046
F16 -0.00087 -0.00188 -0.00236
F17 -0.00083 0.00062 0.00018
F18 -0.02251 0.00100 0.04466
F19 0.00030 0.00028 0.00014
F20 0.00047 -0.00006 0.00062
F21 -0.00131 0.00344 -0.00027
F22 -0.00012 0.00004 -0.00024
F23 -0.00055 -0.00070 0.00131
F24 0.00295 0.00272 -0.00163
F25 0.00064 -0.00401 0.00147
F26 0.00027 -0.00011 -0.00175
F27 0.00134 -0.00172 0.00145
F28 -0.00061 -0.00153 -0.00364
F29 -0.00434 0.00438 -0.00150
F30 -0.00350 -0.00621 -0.00016
F31 0.00086 0.00347 -0.00120
F32 0.03427 -0.03227 0.04280

Hg7 moved by -0.00263 -0.00471 -0.01400
K1 0.00009 0.00073 -0.00138
K2 -0.00031 -0.00038 -0.00256
K3 0.00226 0.00326 0.00232
K4 0.00023 0.00057 -0.00139
K5 -0.00084 -0.00195 0.00028
K6 -0.00928 -0.01319 -0.01210
Rb1 0.00475 -0.00014 -0.00303
Rb2 0.00017 0.00161 -0.00191
Rb3 0.00006 -0.00026 -0.00052
Rb4 0.00305 -0.00049 -0.00398
Rb5 -0.00137 0.00292 -0.00094
Rb6 0.00028 -0.00075 -0.00117
Tl1 -0.00134 -0.00199 -0.00357
Tl2 0.00344 0.00040 -0.00320
Tl3 0.00086 0.01328 -0.01715
Tl4 -0.00111 0.00840 0.00796
Tl5 -0.00116 -0.00062 -0.00375
Tl6 -0.00362 0.00340 0.01320
Hg1 0.00620 -0.00978 -0.00972
Hg2 0.00187 -0.00081 -0.00461
Hg3 0.00805 -0.01820 0.01232
Hg4 -0.01144 0.00163 -0.00457
Hg5 0.00057 -0.00051 -0.00124
Hg6 0.00086 0.00092 -0.00062
Hg7 0.02291 -0.01497 0.16523
Au1 -0.00334 -0.00293 0.00716
Au2 -0.00009 -0.00016 0.00186
Au3 -0.00133 -0.00295 0.00151
Au4 -0.01542 0.01891 -0.01684
Au5 0.00025 -0.00019 -0.00056
Au6 0.00048 0.00167 0.00120
Au7 0.01823 0.00604 -0.04525
F1 0.00292 0.00831 -0.00482
F2 -0.00013 -0.00046 0.00148
F3 -0.00033 -0.00094 0.00421
F4 0.00382 -0.00322 0.00285
F5 0.00080 0.00021 0.00113
F6 -0.00006 -0.00127 0.00330
F7 -0.00085 0.00542 0.00206
F8 0.00045 0.00181 0.00114
F9 0.00167 -0.00729 -0.00890
F10 0.00058 -0.00125 0.00047
F11 -0.01280 -0.02099 0.00109
F12 0.00107 -0.00054 0.00124
F13 0.00283 0.00556 -0.00696
F14 0.00166 -0.00361 -0.00184
F15 -0.00584 -0.00658 0.01201
F16 -0.00036 -0.00111 0.00038
F17 -0.00080 0.00080 0.00036
F18 0.01836 0.00682 -0.04685
F19 -0.00009 0.00059 0.00161
F20 0.00154 0.00013 0.00222
F21 -0.00169 -0.00055 0.00384
F22 -0.00051 -0.00270 0.00409
F23 -0.00089 0.00030 0.00280
F24 0.00205 0.00162 0.00020
F25 0.00142 -0.00194 0.00069
F26 0.00012 -0.00005 0.00044
F27 -0.00064 0.00039 -0.00143
F28 -0.00033 -0.00154 -0.00080
F29 -0.00359 0.00295 -0.00033
F30 -0.00326 -0.01098 -0.00317
F31 0.00185 0.00555 0.00247
F32 -0.03300 0.03106 -0.04795

Au1 moved by 0.01500 0.00002 0.00002
K1 -0.00012 0.00055 -0.00059
K2 -0.00044 -0.00035 -0.00190
K3 0.00111 -0.00021 -0.00035
K4 0.00030 0.00078 -0.00068
K5 -0.00076 -0.00202 0.00093
K6 -0.00583 -0.01090 -0.00408
Rb1 0.00495 0.00001 -0.00305
Rb2 0.00025 0.00130 -0.00083
Rb3 -0.00003 -0.00030 0.00032
Rb4 0.00185 0.00160 -0.00196
Rb5 -0.00241 -0.00165 -0.00041
Rb6 0.00023 -0.00048 -0.00019
Tl1 -0.00174 -0.00308 -0.00414
Tl2 0.00324 -0.00248 -0.00068
Tl3 0.00084 0.01435 -0.01509
Tl4 -0.00102 0.01000 0.00575
Tl5 0.00106 0.00001 -0.00049
Tl6 -0.00323 0.00597 0.00691
Hg1 0.00169 0.00083 -0.00038
Hg2 0.00121 -0.00111 -0.00067
Hg3 0.00518 0.00088 0.01187
Hg4 0.01266 -0.02616 -0.02774
Hg5 0.00189 -0.00034 0.00007
Hg6 0.00074 0.00031 0.00018
Hg7 0.01387 0.00414 0.00299
Au1 -0.04237 0.02552 0.03919
Au2 -0.00131 0.00181 -0.00079
Au3 0.01610 -0.01726 -0.00195
Au4 0.01162 0.00333 -0.00323
Au5 -0.00290 0.00275 0.00042
Au6 -0.00500 0.00458 -0.00274
Au7 -0.00495 0.00206 0.00063
F1 -0.00017 0.00414 -0.00410
F2 -0.00017 -0.00073 0.00139
F3 -0.00032 -0.00107 0.00341
F4 0.00384 -0.00343 0.00242
F5 -0.00278 0.00260 0.00405
F6 0.00005 -0.00050 0.00108
F7 -0.00082 0.00389 0.00405
F8 0.00031 -0.00036 0.00095
F9 0.00118 -0.00537 -0.00671
F10 0.00064 -0.00076 -0.00012
F11 -0.00316 -0.00499 0.00063
F12 0.00123 0.00086 0.00113
F13 0.00451 0.00038 -0.01320
F14 0.00339 -0.00345 -0.00025
F15 -0.00566 -0.00700 0.01146
F16 -0.00054 -0.00134 -0.00048
F17 -0.00031 0.00073 -0.00012
F18 -0.00208 0.00360 -0.00056
F19 0.00035 0.00023 0.00063
F20 0.00159 0.00005 0.00208
F21 -0.00156 0.00131 0.00219
F22 -0.00037 -0.00132 0.00208
F23 -0.00080 -0.00005 0.00208
F24 0.00244 0.00213 -0.00046
F25 0.00082 -0.00485 0.00057
F26 0.00017 -0.00001 -0.00049
F27 0.00041 -0.00090 -0.00027
F28 -0.00046 -0.00151 -0.00193
F29 -0.00396 0.00361 -0.00067
F30 -0.00335 -0.00853 -0.00144
F31 0.00141 0.00458 0.00088
F32 -0.00257 0.00354 -0.00757

Au1 moved by -0.01500 -0.00002 -0.00002
K1 -0.00006 0.00040 -0.00006
K2 -0.00020 -0.00008 -0.00119
K3 0.00079 -0.00148 -0.00017
K4 0.00053 0.00118 -0.00078
K5 -0.00082 -0.00202 0.00157
K6 -0.00634 -0.01033 -0.00213
Rb1 0.00488 -0.00006 -0.00264
Rb2 0.00030 0.00128 -0.00038
Rb3 0.00000 -0.00039 0.00028
Rb4 0.00178 0.00149 -0.00213
Rb5 -0.00072 0.00076 -0.00176
Rb6 0.00024 -0.00045 0.00012
Tl1 -0.00159 -0.00312 -0.00383
Tl2 0.00300 -0.00262 0.00073
Tl3 0.00081 0.01478 -0.01389
Tl4 0.00012 0.00881 0.00504
Tl5 -0.00184 -0.00080 -0.00263
Tl6 -0.00192 0.00923 0.01140
Hg1 0.00011 0.00037 -0.00300
Hg2 -0.00036 -0.00052 -0.00151
Hg3 0.00087 -0.00382 0.00581
Hg4 -0.01641 0.02763 0.02872
Hg5 -0.00055 -0.00234 -0.00151
Hg6 -0.00054 0.00095 -0.00051
Hg7 -0.01398 -0.00244 0.00268
Au1 0.04353 -0.02689 -0.03883
Au2 0.00130 -0.00149 0.00231
Au3 -0.01936 0.01758 -0.00333
Au4 -0.01032 -0.00480 0.00336
Au5 0.00387 -0.00204 -0.00123
Au6 0.00660 -0.00142 0.00505
Au7 0.00533 -0.00120 -0.00135
F1 0.00152 0.00413 -0.00331
F2 -0.00003 0.00010 0.00055
F3 -0.00031 -0.00112 0.00318
F4 0.00378 -0.00349 0.00198
F5 0.00348 -0.00234 -0.00382
F6 0.00042 -0.00004 0.00042
F7 -0.00085 0.00411 0.00366
F8 0.00060 -0.00069 0.00100
F9 0.00060 -0.00471 -0.00629
F10 -0.00130 -0.00025 0.00101
F11 -0.00379 -0.00168 0.00145
F12 0.00126 0.00090 0.00067
F13 0.00224 0.00084 0.00614
F14 0.00310 -0.00359 -0.00064
F15 -0.00552 -0.00695 0.01101
F16 -0.00070 -0.00165 -0.00151
F17 -0.00132 0.00066 0.00064
F18 -0.00006 0.00377 -0.00396
F19 -0.00015 0.00064 0.00113
F20 0.00043 0.00003 0.00077
F21 -0.00144 0.00156 0.00137
F22 -0.00027 -0.00137 0.00178
F23 -0.00064 -0.00032 0.00204
F24 0.00255 0.00220 -0.00096
F25 0.00124 -0.00106 0.00160
F26 0.00022 -0.00015 -0.00081
F27 0.00028 -0.00043 0.00030
F28 -0.00048 -0.00156 -0.00249
F29 -0.00397 0.00372 -0.00115
F30 -0.00340 -0.00866 -0.00190
F31 0.00131 0.00444 0.00041
F32 0.00214 -0.00319 0.00157

Au1 moved by 0.00121 0.01495 0.00001
K1 -0.00023 0.00057 -0.00014
K2 -0.00035 -0.00018 -0.00120
K3 0.00122 0.00023 -0.00039
K4 0.00056 0.00113 -0.00092
K5 -0.00075 -0.00183 0.00142
K6 -0.00612 -0.01164 -0.00365
Rb1 0.00487 0.00021 -0.00251
Rb2 0.00029 0.00118 -0.00049
Rb3 0.00002 -0.00064 0.00023
Rb4 0.00204 0.00122 -0.00153
Rb5 -0.00347 0.00194 -0.00456
Rb6 0.00024 -0.00062 0.00009
Tl1 -0.00155 -0.00232 -0.00377
Tl2 0.00318 -0.00223 -0.00011
Tl3 0.00074 0.01433 -0.01403
Tl4 -0.00148 0.00912 0.00638
Tl5 0.00100 0.00110 -0.00215
Tl6 -0.00581 0.01237 0.01475
Hg1 0.00019 0.00106 -0.00129
Hg2 0.00121 -0.00051 -0.00119
Hg3 0.00796 -0.00084 0.01089
Hg4 -0.02019 0.02754 0.03456
Hg5 0.00121 -0.00012 -0.00239
Hg6 0.00014 0.00171 -0.00114
Hg7 0.00684 -0.00234 0.00544
Au1 0.02303 -0.06802 -0.02572
Au2 0.00116 -0.00066 0.00089
Au3 -0.02109 0.01151 -0.00395
Au4 0.00622 -0.00561 -0.00133
Au5 0.00507 0.02262 -0.00090
Au6 -0.00181 0.00155 -0.01248
Au7 -0.00044 -0.00035 -0.00019
F1 0.00073 0.00439 -0.00406
F2 -0.00027 0.00024 0.00014
F3 -0.00036 -0.00093 0.00317
F4 0.00384 -0.00346 0.00200
F5 0.00383 -0.00454 -0.00606
F6 0.00022 0.00015 -0.00044
F7 -0.00073 0.00396 0.00345
F8 0.00052 -0.00052 0.00120
F9 0.00097 -0.00557 -0.00645
F10 -0.00041 0.00023 0.00108
F11 -0.00495 -0.00333 0.00000
F12 0.00124 0.00053 0.00109
F13 0.00464 0.00233 0.01201
F14 0.00306 -0.00431 -0.00153
F15 -0.00555 -0.00701 0.01103
F16 -0.00043 -0.00152 -0.00070
F17 -0.00118 0.00080 0.00056
F18 -0.00162 0.00499 -0.00226
F19 -0.00019 0.00057 0.00098
F20 0.00133 -0.00007 0.00172
F21 -0.00156 0.00117 0.00220
F22 -0.00031 -0.00112 0.00203
F23 -0.00078 -0.00093 0.00191
F24 0.00248 0.00205 -0.00086
F25 0.00214 0.00120 0.00169
F26 0.00026 -0.00001 -0.00084
F27 0.00024 -0.00075 -0.00024
F28 -0.00048 -0.00152 -0.00231
F29 -0.00387 0.00343 -0.00102
F30 -0.00331 -0.00945 -0.00205
F31 0.00141 0.00468 0.00047
F32 -0.00485 0.00283 -0.00650

Au1 moved by -0.00121 -0.01495 -0.00001
K1 0.00005 0.00038 -0.00051
K2 -0.00029 -0.00025 -0.00188
K3 0.00067 -0.00193 -0.00013
K4 0.00027 0.00083 -0.00055
K5 -0.00083 -0.00222 0.00108
K6 -0.00606 -0.00958 -0.00256
Rb1 0.00496 -0.00026 -0.00317
Rb2 0.00025 0.00140 -0.00072
Rb3 -0.00005 -0.00005 0.00036
Rb4 0.00159 0.00187 -0.00258
Rb5 0.00041 -0.00284 0.00246
Rb6 0.00023 -0.00032 -0.00015
Tl1 -0.00178 -0.00387 -0.00419
Tl2 0.00305 -0.00286 0.00017
Tl3 0.00091 0.01479 -0.01494
Tl4 0.00053 0.00970 0.00439
Tl5 -0.00175 -0.00189 -0.00096
Tl6 0.00056 0.00282 0.00368
Hg1 0.00161 0.00016 -0.00209
Hg2 -0.00033 -0.00113 -0.00098
Hg3 -0.00180 -0.00222 0.00676
Hg4 0.01710 -0.02604 -0.03409
Hg5 0.00015 -0.00255 0.00092
Hg6 0.00005 -0.00043 0.00078
Hg7 -0.00656 0.00440 0.00009
Au1 -0.02264 0.06592 0.02638
Au2 -0.00117 0.00098 0.00061
Au3 0.01792 -0.01192 -0.00119
Au4 -0.00527 0.00382 0.00180
Au5 -0.00383 -0.02026 -0.00003
Au6 0.00333 0.00162 0.01435
Au7 0.00071 0.00125 -0.00043
F1 0.00065 0.00390 -0.00334
F2 0.00007 -0.00086 0.00178
F3 -0.00028 -0.00126 0.00341
F4 0.00378 -0.00345 0.00240
F5 -0.00312 0.00489 0.00635
F6 0.00025 -0.00068 0.00193
F7 -0.00093 0.00406 0.00425
F8 0.00039 -0.00053 0.00076
F9 0.00081 -0.00451 -0.00657
F10 -0.00024 -0.00123 -0.00018
F11 -0.00199 -0.00337 0.00209
F12 0.00126 0.00123 0.00071
F13 0.00187 -0.00133 -0.01875
F14 0.00342 -0.00274 0.00061
F15 -0.00563 -0.00695 0.01145
F16 -0.00081 -0.00146 -0.00129
F17 -0.00045 0.00058 -0.00002
F18 -0.00050 0.00242 -0.00229
F19 0.00040 0.00030 0.00078
F20 0.00069 0.00014 0.00113
F21 -0.00144 0.00169 0.00135
F22 -0.00033 -0.00157 0.00183
F23 -0.00066 0.00055 0.00220
F24 0.00251 0.00228 -0.00057
F25 -0.00011 -0.00730 0.00051
F26 0.00012 -0.00015 -0.00047
F27 0.00045 -0.00059 0.00028
F28 -0.00047 -0.00155 -0.00212
F29 -0.00406 0.00389 -0.00081
F30 -0.00344 -0.00775 -0.00131
F31 0.00131 0.00435 0.00083
F32 0.00445 -0.00237 0.00041

Au1 moved by 0.00263 0.00471 0.01400
K1 -0.00007 0.00031 0.00021
K2 -0.00043 -0.00016 -0.00070
K3 0.00101 -0.00146 -0.00105
K4 0.00041 0.00125 -0.00027
K5 -0.00077 -0.00205 0.00173
K6 -0.00889 -0.01142 -0.00092
Rb1 0.00492 0.00030 -0.00288
Rb2 0.00029 0.00091 0.00012
Rb3 0.00003 -0.00031 0.00089
Rb4 0.00343 0.00292 0.00084
Rb5 -0.00003 -0.00684 0.00039
Rb6 0.00021 -0.00036 0.00075
Tl1 -0.00189 -0.00325 -0.00445
Tl2 0.00313 -0.00402 0.00095
Tl3 0.00066 0.01544 -0.01223
Tl4 0.00092 0.00888 0.00438
Tl5 -0.00023 -0.00101 0.00058
Tl6 -0.01061 0.02630 0.00847
Hg1 0.00094 0.00123 -0.00182
Hg2 0.00103 -0.00090 0.00032
Hg3 0.00975 0.00454 0.00507
Hg4 -0.03753 0.05095 0.04990
Hg5 0.00078 -0.00147 0.00069
Hg6 0.00107 0.00023 0.00000
Hg7 0.00123 0.00189 -0.00397
Au1 0.03686 -0.04467 -0.13867
Au2 0.00016 -0.00060 0.00112
Au3 -0.00199 -0.00092 -0.00562
Au4 -0.00654 -0.00607 0.00018
Au5 0.00111 0.00449 -0.00325
Au6 0.00148 -0.01539 0.03092
Au7 0.00267 0.00260 0.00249
F1 0.00004 0.00257 -0.00132
F2 -0.00018 -0.00039 0.00052
F3 -0.00032 -0.00111 0.00252
F4 0.00389 -0.00369 0.00169
F5 0.00298 -0.00287 -0.00513
F6 0.00028 -0.00012 0.00027
F7 0.00035 0.00106 0.00464
F8 0.00052 -0.00112 0.00107
F9 0.00074 -0.00406 -0.00462
F10 0.00015 -0.00038 0.00014
F11 -0.00407 -0.00371 0.00147
F12 0.00108 0.00160 0.00098
F13 0.00142 -0.00321 0.05240
F14 0.00374 -0.00461 0.00110
F15 -0.00540 -0.00748 0.01052
F16 -0.00079 -0.00175 -0.00189
F17 -0.00059 0.00084 -0.00034
F18 -0.00424 0.00272 0.00183
F19 0.00040 -0.00015 0.00004
F20 0.00096 0.00001 0.00102
F21 -0.00112 0.00247 0.00144
F22 -0.00060 -0.00029 0.00119
F23 -0.00079 0.00008 0.00147
F24 0.00266 0.00246 -0.00107
F25 0.00167 0.00069 0.00100
F26 0.00032 -0.00009 -0.00148
F27 0.00020 -0.00049 0.00036
F28 -0.00050 -0.00146 -0.00285
F29 -0.00415 0.00394 -0.00110
F30 -0.00341 -0.00756 -0.00061
F31 0.00133 0.00397 -0.00076
F32 0.00027 0.00077 0.00134

Au1 moved by -0.00263 -0.00471 -0.01400
K1 -0.00011 0.00064 -0.00084
K2 -0.00021 -0.00027 -0.00238
K3 0.00089 -0.00024 0.00052
K4 0.00042 0.00071 -0.00119
K5 -0.00081 -0.00199 0.00078
K6 -0.00335 -0.00983 -0.00525
Rb1 0.00492 -0.00034 -0.00281
Rb2 0.00025 0.00166 -0.00132
Rb3 -0.00005 -0.00039 -0.00028
Rb4 0.00023 0.00020 -0.00487
Rb5 -0.00306 0.00584 -0.00254
Rb6 0.00026 -0.00058 -0.00080
Tl1 -0.00144 -0.00294 -0.00352
Tl2 0.00310 -0.00110 -0.00088
Tl3 0.00098 0.01370 -0.01671
Tl4 -0.00180 0.00992 0.00639
Tl5 -0.00053 0.00027 -0.00371
Tl6 0.00521 -0.01069 0.00989
Hg1 0.00087 -0.00002 -0.00157
Hg2 -0.00017 -0.00075 -0.00251
Hg3 -0.00356 -0.00746 0.01241
Hg4 0.03569 -0.05101 -0.05045
Hg5 0.00054 -0.00121 -0.00214
Hg6 -0.00083 0.00102 -0.00036
Hg7 -0.00077 0.00011 0.00958
Au1 -0.03781 0.04406 0.13647
Au2 -0.00022 0.00091 0.00042
Au3 -0.00018 -0.00009 0.00056
Au4 0.00738 0.00441 0.00037
Au5 -0.00013 -0.00363 0.00231
Au6 0.00020 0.01950 -0.03014
Au7 -0.00262 -0.00179 -0.00336
F1 0.00131 0.00567 -0.00602
F2 -0.00002 -0.00020 0.00137
F3 -0.00031 -0.00107 0.00404
F4 0.00373 -0.00323 0.00270
F5 -0.00226 0.00316 0.00547
F6 0.00020 -0.00040 0.00119
F7 -0.00199 0.00689 0.00309
F8 0.00040 0.00004 0.00090
F9 0.00104 -0.00601 -0.00836
F10 -0.00080 -0.00060 0.00076
F11 -0.00291 -0.00295 0.00060
F12 0.00141 0.00017 0.00083
F13 0.00475 0.00496 -0.05413
F14 0.00276 -0.00248 -0.00199
F15 -0.00578 -0.00648 0.01194
F16 -0.00046 -0.00124 -0.00012
F17 -0.00105 0.00057 0.00088
F18 0.00205 0.00468 -0.00629
F19 -0.00019 0.00102 0.00172
F20 0.00105 0.00006 0.00182
F21 -0.00187 0.00041 0.00212
F22 -0.00004 -0.00237 0.00265
F23 -0.00065 -0.00047 0.00264
F24 0.00234 0.00188 -0.00037
F25 0.00037 -0.00667 0.00118
F26 0.00007 -0.00006 0.00016
F27 0.00049 -0.00085 -0.00033
F28 -0.00044 -0.00161 -0.00160
F29 -0.00379 0.00339 -0.00073
F30 -0.00335 -0.00962 -0.00272
F31 0.00139 0.00504 0.00202
F32 -0.00076 -0.00027 -0.00746

Au2 moved by 0.01500 0.00002 0.00002
K1 0.00004 0.00060 -0.00012
K2 -0.00025 -0.00024 -0.00154
K3 0.00099 -0.00111 -0.00075
K4 0.00070 0.00100 -0.00016
K5 -0.00084 -0.00198 0.00112
K6 -0.00609 -0.01083 -0.00299
Rb1 0.00489 0.00015 -0.00279
Rb2 0.00026 0.00124 -0.00065
Rb3 -0.00015 -0.00024 0.00014
Rb4 0.00183 0.00148 -0.00194
Rb5 -0.00162 -0.00104 -0.00124
Rb6 0.00025 -0.00054 0.00002
Tl1 -0.00146 -0.00255 -0.00454
Tl2 0.00311 -0.00266 -0.00017
Tl3 0.00081 0.01452 -0.01440
Tl4 0.02922 -0.03686 -0.00092
Tl5 -0.00125 0.00023 -0.00176
Tl6 -0.00090 0.00884 0.01088
Hg1 0.00068 -0.00078 -0.00110
Hg2 0.00018 -0.00116 -0.00103
Hg3 -0.00172 0.00469 0.00233
Hg4 -0.00257 -0.00037 0.00105
Hg5 0.00031 -0.00351 0.00566
Hg6 0.06257 0.02399 -0.02959
Hg7 -0.00035 0.00013 0.00327
Au1 -0.00097 0.00067 -0.00055
Au2 -0.17107 0.03273 0.03812
Au3 0.02974 -0.03587 0.00736
Au4 -0.00342 -0.00203 -0.00173
Au5 0.06443 0.01614 -0.01318
Au6 0.00373 0.00344 0.00166
Au7 0.00068 0.00043 -0.00021
F1 0.00121 0.00426 -0.00428
F2 -0.00012 0.00089 0.00076
F3 -0.00033 -0.00107 0.00329
F4 0.00380 -0.00345 0.00219
F5 0.00033 0.00061 0.00019
F6 0.00024 -0.00050 0.00101
F7 -0.00091 0.00390 0.00367
F8 0.00062 0.00342 -0.00196
F9 0.00012 -0.00445 -0.00242
F10 -0.00074 -0.00146 -0.00148
F11 -0.00304 -0.00209 0.00082
F12 0.00131 0.00092 0.00118
F13 0.00317 0.00112 -0.00300
F14 0.00345 -0.00409 -0.00095
F15 -0.00560 -0.00705 0.01124
F16 -0.00056 -0.00146 -0.00094
F17 -0.00721 -0.00344 0.00535
F18 -0.00106 0.00385 -0.00245
F19 -0.00005 0.00065 0.00096
F20 0.00149 -0.00018 0.00134
F21 -0.00151 0.00155 0.00186
F22 -0.00033 -0.00119 0.00193
F23 -0.00090 0.00009 0.00244
F24 0.00247 0.00215 -0.00064
F25 0.00080 -0.00011 -0.00134
F26 0.00024 -0.00003 -0.00076
F27 -0.00158 0.00065 -0.00056
F28 -0.00046 -0.00151 -0.00222
F29 -0.00403 0.00364 -0.00083
F30 -0.00352 -0.00939 -0.00185
F31 0.00136 0.00455 0.00057
F32 -0.00048 0.00072 -0.00339

Au2 moved by -0.01500 -0.00002 -0.00002
K1 -0.00023 0.00035 -0.00053
K2 -0.00039 -0.00019 -0.00155
K3 0.00092 -0.00056 0.00023
K4 0.00012 0.00097 -0.00132
K5 -0.00074 -0.00206 0.00138
K6 -0.00611 -0.01041 -0.00322
Rb1 0.00495 -0.00019 -0.00289
Rb2 0.00028 0.00133 -0.00056
Rb3 0.00013 -0.00045 0.00045
Rb4 0.00182 0.00162 -0.00215
Rb5 -0.00149 0.00015 -0.00094
Rb6 0.00022 -0.00040 -0.00008
Tl1 -0.00187 -0.00364 -0.00343
Tl2 0.00313 -0.00243 0.00023
Tl3 0.00084 0.01461 -0.01457
Tl4 -0.03097 0.05759 0.01202
Tl5 0.00051 -0.00102 -0.00134
Tl6 -0.00434 0.00644 0.00747
Hg1 0.00115 0.00203 -0.00227
Hg2 0.00069 -0.00047 -0.00114
Hg3 0.00787 -0.00768 0.01508
Hg4 -0.00145 0.00251 0.00073
Hg5 0.00103 0.00075 -0.00722
Hg6 -0.05821 -0.02169 0.02730
Hg7 0.00077 0.00184 0.00232
Au1 0.00165 -0.00188 -0.00059
Au2 0.17088 -0.03200 -0.03666
Au3 -0.03056 0.03306 -0.01186
Au4 0.00427 0.00048 0.00234
Au5 -0.06789 -0.01693 0.01366
Au6 -0.00215 -0.00036 0.00057
Au7 -0.00038 0.00048 -0.00041
F1 0.00017 0.00401 -0.00309
F2 -0.00008 -0.00150 0.00115
F3 -0.00031 -0.00112 0.00329
F4 0.00382 -0.00346 0.00221
F5 0.00034 -0.00028 0.00016
F6 0.00023 -0.00003 0.00046
F7 -0.00075 0.00409 0.00403
F8 0.00024 -0.00447 0.00390
F9 0.00166 -0.00561 -0.01056
F10 0.00007 0.00049 0.00240
F11 -0.00394 -0.00460 0.00123
F12 0.00118 0.00084 0.00062
F13 0.00337 0.00008 -0.00378
F14 0.00301 -0.00296 0.00009
F15 -0.00558 -0.00691 0.01123
F16 -0.00068 -0.00153 -0.00105
F17 0.00551 0.00486 -0.00487
F18 -0.00110 0.00356 -0.00207
F19 0.00026 0.00022 0.00079
F20 0.00052 0.00025 0.00151
F21 -0.00149 0.00132 0.00170
F22 -0.00031 -0.00149 0.00193
F23 -0.00054 -0.00048 0.00166
F24 0.00253 0.00219 -0.00079
F25 0.00127 -0.00588 0.00352
F26 0.00014 -0.00013 -0.00054
F27 0.00223 -0.00195 0.00060
F28 -0.00048 -0.00156 -0.00222
F29 -0.00390 0.00368 -0.00100
F30 -0.00324 -0.00782 -0.00151
F31 0.00135 0.00447 0.00071
F32 0.00001 -0.00020 -0.00276

Au2 moved by 0.00121 0.01495 0.00001
K1 0.00001 0.00056 0.00013
K2 -0.00030 -0.00008 -0.00146
K3 0.00045 -0.00054 -0.00007
K4 0.00066 0.00093 -0.00113
K5 -0.00081 -0.00198 0.00151
K6 -0.00622 -0.01055 -0.00327
Rb1 0.00490 -0.00015 -0.00275
Rb2 0.00028 0.00134 -0.00047
Rb3 -0.00006 -0.00049 0.00018
Rb4 0.00193 0.00147 -0.00229
Rb5 -0.00134 0.00038 -0.00103
Rb6 0.00023 -0.00054 0.00006
Tl1 -0.00176 -0.00352 -0.00308
Tl2 0.00309 -0.00222 0.00049
Tl3 0.00080 0.01445 -0.01432
Tl4 -0.04116 0.06356 0.01268
Tl5 -0.00120 -0.00030 -0.00105
Tl6 -0.00270 0.00687 0.00890
Hg1 -0.00010 0.00169 -0.00265
Hg2 0.00055 -0.00058 -0.00095
Hg3 0.00665 0.01202 -0.01700
Hg4 -0.00353 0.00267 0.00138
Hg5 0.00299 -0.00492 0.00866
Hg6 0.01605 0.00453 -0.00660
Hg7 -0.00084 0.00356 0.00247
Au1 0.00189 -0.00145 -0.00136
Au2 0.01954 -0.12573 0.02195
Au3 -0.03980 0.02551 -0.01106
Au4 0.00577 0.02851 0.00739
Au5 0.02583 0.00148 -0.00511
Au6 0.00332 0.00280 0.00227
Au7 -0.00006 0.00157 0.00012
F1 0.00171 0.00473 -0.00355
F2 -0.00014 0.00086 0.00056
F3 -0.00035 -0.00106 0.00327
F4 0.00381 -0.00342 0.00211
F5 0.00009 0.00026 0.00055
F6 0.00025 -0.00022 0.00057
F7 -0.00077 0.00416 0.00377
F8 0.00092 0.00199 -0.00081
F9 0.00159 -0.00667 -0.01255
F10 -0.00042 -0.00058 0.00066
F11 -0.00380 -0.00411 0.00121
F12 0.00113 0.00073 0.00059
F13 0.00251 0.00107 -0.00319
F14 0.00318 -0.00293 -0.00055
F15 -0.00556 -0.00683 0.01113
F16 -0.00058 -0.00155 -0.00101
F17 -0.00211 0.00029 0.00242
F18 -0.00064 0.00191 -0.00161
F19 0.00006 0.00044 0.00093
F20 0.00124 -0.00021 0.00100
F21 -0.00143 0.00124 0.00164
F22 -0.00031 -0.00152 0.00193
F23 -0.00074 -0.00026 0.00203
F24 0.00248 0.00212 -0.00094
F25 0.00021 -0.00804 0.00341
F26 0.00021 -0.00004 -0.00069
F27 0.00864 -0.00094 0.00248
F28 -0.00048 -0.00160 -0.00244
F29 -0.00383 0.00359 -0.00115
F30 -0.00329 -0.00848 -0.00196
F31 0.00137 0.00453 0.00063
F32 -0.00004 -0.00033 -0.00299

Au2 moved by -0.00121 -0.01495 -0.00001
K1 -0.00019 0.00039 -0.00078
K2 -0.00034 -0.00035 -0.00163
K3 0.00145 -0.00115 -0.00046
K4 0.00016 0.00104 -0.00033
K5 -0.00077 -0.00206 0.00099
K6 -0.00598 -0.01069 -0.00293
Rb1 0.00494 0.00011 -0.00293
Rb2 0.00027 0.00123 -0.00074
Rb3 0.00004 -0.00021 0.00041
Rb4 0.00171 0.00162 -0.00178
Rb5 -0.00176 -0.00128 -0.00115
Rb6 0.00024 -0.00040 -0.00012
Tl1 -0.00156 -0.00266 -0.00489
Tl2 0.00314 -0.00287 -0.00044
Tl3 0.00085 0.01467 -0.01465
Tl4 0.03795 -0.04253 -0.00136
Tl5 0.00047 -0.00048 -0.00206
Tl6 -0.00253 0.00845 0.00947
Hg1 0.00191 -0.00044 -0.00071
Hg2 0.00032 -0.00106 -0.00122
Hg3 -0.00076 -0.01555 0.03559
Hg4 -0.00048 -0.00056 0.00040
Hg5 -0.00173 0.00233 -0.01026
Hg6 -0.01568 -0.00356 0.00623
Hg7 0.00125 -0.00161 0.00314
Au1 -0.00119 0.00025 0.00023
Au2 -0.01791 0.12774 -0.02181
Au3 0.03928 -0.02730 0.00643
Au4 -0.00531 -0.03258 -0.00743
Au5 -0.02549 -0.00064 0.00436
Au6 -0.00175 0.00033 -0.00002
Au7 0.00038 -0.00067 -0.00076
F1 -0.00033 0.00354 -0.00382
F2 -0.00006 -0.00148 0.00134
F3 -0.00029 -0.00112 0.00331
F4 0.00381 -0.00349 0.00228
F5 0.00058 0.00007 -0.00022
F6 0.00022 -0.00031 0.00091
F7 -0.00089 0.00382 0.00393
F8 0.00000 -0.00309 0.00276
F9 0.00016 -0.00338 -0.00039
F10 -0.00023 -0.00038 0.00028
F11 -0.00316 -0.00255 0.00086
F12 0.00136 0.00103 0.00122
F13 0.00403 0.00013 -0.00360
F14 0.00330 -0.00416 -0.00037
F15 -0.00561 -0.00712 0.01134
F16 -0.00066 -0.00144 -0.00097
F17 0.00054 0.00113 -0.00193
F18 -0.00151 0.00550 -0.00291
F19 0.00015 0.00044 0.00083
F20 0.00078 0.00028 0.00185
F21 -0.00157 0.00163 0.00193
F22 -0.00033 -0.00115 0.00194
F23 -0.00070 -0.00013 0.00208
F24 0.00252 0.00222 -0.00049
F25 0.00183 0.00212 -0.00127
F26 0.00018 -0.00012 -0.00062
F27 -0.00795 -0.00042 -0.00246
F28 -0.00047 -0.00147 -0.00199
F29 -0.00410 0.00374 -0.00068
F30 -0.00347 -0.00873 -0.00139
F31 0.00134 0.00449 0.00066
F32 -0.00043 0.00087 -0.00317

Au2 moved by 0.00263 0.00471 0.01400
K1 0.00009 0.00062 0.00029
K2 -0.00028 -0.00001 -0.00162
K3 0.00081 -0.00086 -0.00003
K4 0.00045 0.00069 -0.00111
K5 -0.00083 -0.00196 0.00136
K6 -0.00602 -0.01053 -0.00293
Rb1 0.00493 -0.00008 -0.00284
Rb2 0.00026 0.00125 -0.00051
Rb3 0.00018 -0.00048 0.00005
Rb4 0.00174 0.00167 -0.00177
Rb5 -0.00163 -0.00060 -0.00092
Rb6 0.00023 -0.00059 0.00004
Tl1 -0.00162 -0.00323 -0.00392
Tl2 0.00316 -0.00260 0.00040
Tl3 0.00078 0.01460 -0.01454
Tl4 -0.01597 0.02885 0.00493
Tl5 -0.00118 -0.00089 -0.00149
Tl6 -0.00202 0.00766 0.01091
Hg1 0.00045 0.00155 -0.00204
Hg2 0.00037 -0.00061 -0.00121
Hg3 0.00188 -0.01301 0.02175
Hg4 -0.00245 0.00204 0.00064
Hg5 0.00420 -0.00532 0.01614
Hg6 -0.00791 -0.00106 0.00553
Hg7 0.00014 0.00098 0.00183
Au1 -0.00080 -0.00041 -0.00028
Au2 0.01542 -0.01669 -0.03909
Au3 -0.00106 -0.00151 -0.00809
Au4 0.00267 0.01202 -0.00085
Au5 -0.00085 -0.00054 -0.00191
Au6 0.00386 0.00405 0.00140
Au7 0.00065 0.00129 0.00010
F1 0.00072 0.00354 -0.00284
F2 0.00021 0.00214 0.00023
F3 -0.00035 -0.00107 0.00329
F4 0.00383 -0.00347 0.00221
F5 -0.00007 0.00031 0.00063
F6 0.00017 -0.00021 0.00078
F7 -0.00073 0.00382 0.00469
F8 0.00033 -0.00199 0.00149
F9 0.00053 -0.00471 -0.00695
F10 -0.00211 0.00030 0.00560
F11 -0.00403 -0.00370 0.00106
F12 0.00122 0.00088 0.00074
F13 0.00376 0.00075 -0.00345
F14 0.00283 -0.00342 0.00044
F15 -0.00557 -0.00700 0.01121
F16 -0.00056 -0.00156 -0.00091
F17 0.00189 0.00063 0.00183
F18 -0.00204 0.00612 -0.00252
F19 0.00008 0.00049 0.00105
F20 0.00144 -0.00036 0.00092
F21 -0.00147 0.00147 0.00168
F22 -0.00035 -0.00128 0.00179
F23 -0.00079 -0.00027 0.00219
F24 0.00249 0.00218 -0.00086
F25 0.00091 -0.00737 0.00316
F26 0.00020 -0.00006 -0.00056
F27 0.00456 -0.00076 0.00073
F28 -0.00047 -0.00153 -0.00243
F29 -0.00395 0.00366 -0.00102
F30 -0.00354 -0.00841 -0.00199
F31 0.00138 0.00448 0.00060
F32 -0.00020 0.00008 -0.00297

Au2 moved by -0.00263 -0.00471 -0.01400
K1 -0.00028 0.00033 -0.00095
K2 -0.00036 -0.00041 -0.00147
K3 0.00109 -0.00082 -0.00049
K4 0.00037 0.00128 -0.00036
K5 -0.00074 -0.00208 0.00114
K6 -0.00618 -0.01070 -0.00328
Rb1 0.00491 0.00003 -0.00285
Rb2 0.00028 0.00132 -0.00070
Rb3 -0.00020 -0.00022 0.00054
Rb4 0.00191 0.00143 -0.00231
Rb5 -0.00148 -0.00031 -0.00126
Rb6 0.00024 -0.00035 -0.00011
Tl1 -0.00169 -0.00295 -0.00406
Tl2 0.00308 -0.00250 -0.00035
Tl3 0.00087 0.01453 -0.01443
Tl4 0.01500 -0.01000 0.00568
Tl5 0.00046 0.00011 -0.00162
Tl6 -0.00321 0.00764 0.00747
Hg1 0.00137 -0.00031 -0.00131
Hg2 0.00051 -0.00102 -0.00096
Hg3 0.00408 0.00954 -0.00398
Hg4 -0.00157 0.00008 0.00115
Hg5 -0.00335 0.00237 -0.01893
Hg6 0.00801 0.00223 -0.00566
Hg7 0.00028 0.00100 0.00376
Au1 0.00152 -0.00075 -0.00086
Au2 -0.01474 0.01798 0.04176
Au3 -0.00146 0.00091 0.00299
Au4 -0.00186 -0.01435 0.00142
Au5 0.00207 0.00139 0.00095
Au6 -0.00234 -0.00096 0.00090
Au7 -0.00035 -0.00038 -0.00071
F1 0.00073 0.00474 -0.00448
F2 -0.00043 -0.00281 0.00167
F3 -0.00029 -0.00112 0.00329
F4 0.00380 -0.00345 0.00219
F5 0.00075 0.00003 -0.00029
F6 0.00030 -0.00032 0.00070
F7 -0.00093 0.00417 0.00300
F8 0.00057 0.00087 0.00051
F9 0.00121 -0.00534 -0.00593
F10 0.00158 -0.00125 -0.00477
F11 -0.00294 -0.00297 0.00099
F12 0.00127 0.00088 0.00106
F13 0.00277 0.00046 -0.00334
F14 0.00360 -0.00363 -0.00130
F15 -0.00561 -0.00696 0.01126
F16 -0.00068 -0.00143 -0.00108
F17 -0.00340 0.00085 -0.00136
F18 -0.00013 0.00131 -0.00201
F19 0.00013 0.00038 0.00071
F20 0.00056 0.00043 0.00194
F21 -0.00153 0.00140 0.00189
F22 -0.00029 -0.00139 0.00207
F23 -0.00064 -0.00012 0.00192
F24 0.00251 0.00216 -0.00056
F25 0.00114 0.00142 -0.00102
F26 0.00019 -0.00010 -0.00075
F27 -0.00391 -0.00059 -0.00073
F28 -0.00047 -0.00154 -0.00200
F29 -0.00398 0.00366 -0.00080
F30 -0.00323 -0.00881 -0.00137
F31 0.00134 0.00454 0.00069
F32 -0.00025 0.00045 -0.00318

Au3 moved by 0.01500 0.00002 0.00002
K1 0.00002 0.00059 0.00003
K2 -0.00027 -0.00012 -0.00137
K3 0.00088 -0.00049 -0.00062
K4 0.00036 0.00072 -0.00071
K5 -0.00082 -0.00194 0.00147
K6 -0.00596 -0.01094 -0.00316
Rb1 0.00476 0.00010 -0.00248
Rb2 0.00028 0.00129 -0.00046
Rb3 0.00007 -0.00058 0.00052
Rb4 0.00183 0.00142 -0.00212
Rb5 -0.00164 -0.00040 -0.00118
Rb6 0.00022 -0.00059 0.00017
Tl1 -0.00123 -0.00302 -0.00399
Tl2 0.00315 -0.00230 0.00036
Tl3 0.00086 0.01440 -0.01394
Tl4 -0.00049 0.00955 0.00542
Tl5 -0.00136 -0.00019 -0.00148
Tl6 0.00119 0.00982 0.02753
Hg1 0.00023 0.00094 -0.00120
Hg2 0.00035 -0.00072 -0.00124
Hg3 0.01929 -0.00355 -0.01049
Hg4 -0.00059 0.00076 0.00181
Hg5 0.00185 -0.00275 0.00050
Hg6 -0.00427 0.00716 -0.00486
Hg7 -0.00125 0.01560 -0.00169
Au1 0.01857 -0.02218 0.00230
Au2 0.02948 -0.04089 0.00920
Au3 -0.17658 -0.01247 -0.02383
Au4 0.03741 0.01822 0.02243
Au5 0.07123 0.03347 0.00055
Au6 0.00598 0.00058 -0.00620
Au7 -0.00069 0.00300 0.00149
F1 0.00066 0.00440 -0.00664
F2 -0.00033 0.00011 0.00032
F3 -0.00036 -0.00100 0.00316
F4 0.00378 -0.00342 0.00198
F5 0.00037 -0.00005 -0.00042
F6 0.00027 -0.00029 0.00067
F7 -0.00117 0.00468 0.00258
F8 0.00077 -0.00073 0.00132
F9 0.00091 -0.00532 -0.00611
F10 0.00082 -0.00031 -0.00012
F11 -0.00362 -0.00460 0.00118
F12 0.00123 0.00069 0.00088
F13 0.00365 0.00109 0.00119
F14 0.00113 -0.00168 0.00134
F15 -0.00557 -0.00693 0.01107
F16 -0.00057 -0.00156 -0.00106
F17 0.00003 0.00178 0.00025
F18 -0.00038 0.00489 -0.00258
F19 -0.00016 0.00080 0.00104
F20 0.00105 -0.00021 0.00096
F21 -0.00152 0.00138 0.00177
F22 -0.00031 -0.00131 0.00186
F23 -0.00064 -0.00031 0.00203
F24 0.00249 0.00210 -0.00090
F25 0.00084 -0.00448 0.00123
F26 0.00024 0.00004 -0.00086
F27 0.00076 -0.00052 0.00015
F28 -0.00048 -0.00158 -0.00245
F29 -0.00396 0.00353 -0.00108
F30 -0.00340 -0.01087 -0.00279
F31 0.00135 0.00462 0.00044
F32 -0.00076 0.00052 -0.00313

Au3 moved by -0.01500 -0.00002 -0.00002
K1 -0.00020 0.00036 -0.00068
K2 -0.00037 -0.00031 -0.00172
K3 0.00102 -0.00120 0.00009
K4 0.00047 0.00124 -0.00075
K5 -0.00076 -0.00210 0.00103
K6 -0.00624 -0.01030 -0.00304
Rb1 0.00508 -0.00015 -0.00321
Rb2 0.00027 0.00129 -0.00075
Rb3 -0.00010 -0.00012 0.00008
Rb4 0.00182 0.00167 -0.00195
Rb5 -0.00146 -0.00051 -0.00099
Rb6 0.00025 -0.00034 -0.00024
Tl1 -0.00210 -0.00318 -0.00398
Tl2 0.00309 -0.00279 -0.00031
Tl3 0.00079 0.01473 -0.01504
Tl4 -0.00044 0.00928 0.00536
Tl5 0.00059 -0.00059 -0.00163
Tl6 -0.00647 0.00559 -0.00887
Hg1 0.00159 0.00027 -0.00215
Hg2 0.00053 -0.00090 -0.00094
Hg3 -0.01435 0.00057 0.02902
Hg4 -0.00341 0.00135 -0.00005
Hg5 -0.00048 0.00009 -0.00197
Hg6 0.00441 -0.00593 0.00454
Hg7 0.00181 -0.01385 0.00727
Au1 -0.01689 0.01980 -0.00321
Au2 -0.03085 0.04329 -0.00820
Au3 0.17372 0.00992 0.01926
Au4 -0.03903 -0.02123 -0.02338
Au5 -0.06587 -0.03035 -0.00123
Au6 -0.00432 0.00244 0.00816
Au7 0.00100 -0.00209 -0.00204
F1 0.00074 0.00386 -0.00071
F2 0.00012 -0.00074 0.00161
F3 -0.00027 -0.00119 0.00342
F4 0.00384 -0.00350 0.00241
F5 0.00029 0.00039 0.00077
F6 0.00020 -0.00025 0.00081
F7 -0.00049 0.00331 0.00514
F8 0.00013 -0.00032 0.00064
F9 0.00087 -0.00476 -0.00689
F10 -0.00147 -0.00069 0.00102
F11 -0.00338 -0.00210 0.00086
F12 0.00126 0.00107 0.00092
F13 0.00291 0.00008 -0.00790
F14 0.00538 -0.00541 -0.00224
F15 -0.00561 -0.00703 0.01140
F16 -0.00067 -0.00143 -0.00093
F17 -0.00163 -0.00039 0.00026
F18 -0.00178 0.00251 -0.00193
F19 0.00037 0.00007 0.00072
F20 0.00096 0.00028 0.00189
F21 -0.00148 0.00149 0.00179
F22 -0.00033 -0.00136 0.00200
F23 -0.00079 -0.00006 0.00208
F24 0.00250 0.00223 -0.00053
F25 0.00123 -0.00145 0.00093
F26 0.00015 -0.00020 -0.00044
F27 -0.00007 -0.00080 -0.00012
F28 -0.00046 -0.00149 -0.00198
F29 -0.00397 0.00379 -0.00075
F30 -0.00336 -0.00632 -0.00054
F31 0.00137 0.00440 0.00084
F32 0.00032 0.00000 -0.00299

Au3 moved by 0.00121 0.01495 0.00001
K1 -0.00008 0.00040 -0.00031
K2 -0.00037 -0.00021 -0.00150
K3 0.00079 -0.00055 -0.00034
K4 0.00022 0.00119 -0.00093
K5 -0.00079 -0.00207 0.00138
K6 -0.00623 -0.01074 -0.00308
Rb1 0.00489 0.00007 -0.00276
Rb2 0.00028 0.00126 -0.00056
Rb3 0.00007 -0.00018 -0.00002
Rb4 0.00194 0.00148 -0.00183
Rb5 -0.00139 -0.00052 -0.00126
Rb6 0.00021 -0.00040 0.00004
Tl1 -0.00176 -0.00289 -0.00383
Tl2 0.00309 -0.00262 0.00010
Tl3 0.00091 0.01480 -0.01403
Tl4 -0.00021 0.00971 0.00529
Tl5 -0.00078 -0.00142 -0.00058
Tl6 -0.00113 0.00959 0.02276
Hg1 0.00104 0.00264 -0.00129
Hg2 0.00058 -0.00108 -0.00119
Hg3 0.00570 -0.00484 0.00824
Hg4 -0.00136 0.00155 0.00119
Hg5 0.00032 -0.00196 -0.00121
Hg6 0.00525 0.02672 -0.02147
Hg7 0.01188 0.03624 -0.00891
Au1 -0.01515 0.01062 -0.00187
Au2 -0.03272 0.02637 -0.00341
Au3 -0.02591 -0.10739 0.00685
Au4 0.02472 0.00006 0.01401
Au5 0.03726 0.01140 0.00130
Au6 -0.00226 0.00009 0.00188
Au7 -0.00216 0.00271 0.00515
F1 0.00018 0.00377 -0.00357
F2 -0.00007 -0.00022 0.00101
F3 -0.00033 -0.00115 0.00324
F4 0.00379 -0.00348 0.00207
F5 0.00012 0.00030 0.00069
F6 0.00028 -0.00022 0.00079
F7 -0.00052 0.00419 0.00244
F8 0.00171 -0.00360 0.00240
F9 0.00080 -0.00500 -0.00678
F10 -0.00030 0.00005 0.00082
F11 -0.00620 -0.00782 -0.00072
F12 0.00123 0.00089 0.00091
F13 0.00236 0.00153 -0.00586
F14 0.00263 -0.00427 -0.00105
F15 -0.00555 -0.00699 0.01106
F16 -0.00086 -0.00159 -0.00151
F17 -0.00229 0.00091 0.00002
F18 -0.00026 0.00457 -0.00270
F19 0.00084 -0.00049 0.00030
F20 0.00074 0.00008 0.00123
F21 -0.00147 0.00146 0.00174
F22 -0.00034 -0.00127 0.00190
F23 -0.00062 0.00020 0.00193
F24 0.00251 0.00219 -0.00077
F25 0.00131 -0.00206 0.00128
F26 0.00018 -0.00019 -0.00061
F27 -0.00010 -0.00226 -0.00036
F28 -0.00047 -0.00153 -0.00227
F29 -0.00396 0.00367 -0.00097
F30 -0.00313 -0.00840 -0.00139
F31 0.00136 0.00452 0.00050
F32 -0.00042 0.00218 -0.00356

Au3 moved by -0.00121 -0.01495 -0.00001
K1 -0.00010 0.00055 -0.00033
K2 -0.00027 -0.00022 -0.00159
K3 0.00111 -0.00114 -0.00019
K4 0.00061 0.00077 -0.00053
K5 -0.00079 -0.00197 0.00112
K6 -0.00596 -0.01049 -0.00313
Rb1 0.00495 -0.00012 -0.00292
Rb2 0.00027 0.00132 -0.00065
Rb3 -0.00010 -0.00051 0.00062
Rb4 0.00171 0.00162 -0.00225
Rb5 -0.00171 -0.00038 -0.00092
Rb6 0.00026 -0.00053 -0.00010
Tl1 -0.00157 -0.00330 -0.00414
Tl2 0.00314 -0.00247 -0.00005
Tl3 0.00074 0.01433 -0.01493
Tl4 -0.00071 0.00913 0.00550
Tl5 0.00002 0.00066 -0.00251
Tl6 -0.00407 0.00562 -0.00428
Hg1 0.00080 -0.00143 -0.00210
Hg2 0.00028 -0.00057 -0.00097
Hg3 0.00046 0.00182 0.00923
Hg4 -0.00263 0.00058 0.00058
Hg5 0.00101 -0.00071 -0.00023
Hg6 -0.00470 -0.02404 0.01997
Hg7 -0.01242 -0.03679 0.01501
Au1 0.01675 -0.01223 0.00088
Au2 0.03116 -0.02520 0.00450
Au3 0.02434 0.10729 -0.01063
Au4 -0.02462 -0.00166 -0.01383
Au5 -0.03514 -0.01055 -0.00202
Au6 0.00385 0.00308 0.00038
Au7 0.00248 -0.00206 -0.00603
F1 0.00117 0.00449 -0.00383
F2 -0.00014 -0.00040 0.00091
F3 -0.00031 -0.00104 0.00334
F4 0.00383 -0.00343 0.00233
F5 0.00054 0.00004 -0.00034
F6 0.00019 -0.00032 0.00069
F7 -0.00113 0.00380 0.00528
F8 -0.00078 0.00254 -0.00045
F9 0.00098 -0.00508 -0.00623
F10 -0.00038 -0.00105 0.00006
F11 -0.00076 0.00118 0.00279
F12 0.00126 0.00087 0.00090
F13 0.00418 -0.00035 -0.00093
F14 0.00386 -0.00280 0.00015
F15 -0.00562 -0.00697 0.01141
F16 -0.00038 -0.00140 -0.00048
F17 0.00068 0.00050 0.00050
F18 -0.00194 0.00286 -0.00178
F19 -0.00062 0.00135 0.00145
F20 0.00128 0.00000 0.00163
F21 -0.00153 0.00141 0.00182
F22 -0.00031 -0.00140 0.00196
F23 -0.00081 -0.00057 0.00218
F24 0.00248 0.00215 -0.00066
F25 0.00076 -0.00390 0.00089
F26 0.00021 0.00004 -0.00070
F27 0.00082 0.00095 0.00039
F28 -0.00047 -0.00154 -0.00217
F29 -0.00397 0.00365 -0.00086
F30 -0.00363 -0.00878 -0.00194
F31 0.00136 0.00450 0.00078
F32 0.00001 -0.00171 -0.00254

Au3 moved by 0.00263 0.00471 0.01400
K1 -0.00009 0.00047 -0.00023
K2 -0.00035 -0.00026 -0.00139
K3 0.00085 -0.00037 -0.00068
K4 0.00048 0.00097 -0.00072
K5 -0.00078 -0.00205 0.00154
K6 -0.00637 -0.01074 -0.00347
Rb1 0.00474 -0.00004 -0.00256
Rb2 0.00029 0.00134 -0.00048
Rb3 -0.00005 -0.00026 0.00055
Rb4 0.00226 0.00103 -0.00190
Rb5 -0.00145 -0.00015 -0.00129
Rb6 0.00020 -0.00044 0.00015
Tl1 -0.00148 -0.00214 -0.00336
Tl2 0.00306 -0.00218 0.00022
Tl3 0.00093 0.01450 -0.01352
Tl4 -0.00162 0.01014 0.00480
Tl5 -0.00073 -0.00051 0.00151
Tl6 0.00143 0.01305 0.04662
Hg1 0.00087 0.00100 -0.00177
Hg2 0.00035 -0.00125 -0.00107
Hg3 -0.00052 -0.00321 0.01314
Hg4 -0.00120 0.00131 0.00140
Hg5 0.00185 -0.00102 0.00088
Hg6 -0.00200 -0.00363 0.00152
Hg7 0.00199 0.01048 -0.00392
Au1 -0.00136 -0.00142 -0.00333
Au2 0.00356 -0.00706 -0.00337
Au3 -0.05530 -0.02597 -0.04744
Au4 0.03218 0.01157 0.01491
Au5 0.02582 0.01210 -0.01145
Au6 -0.00257 0.00067 0.00256
Au7 -0.00069 0.00367 0.00334
F1 -0.00068 0.00457 0.00190
F2 -0.00017 -0.00069 0.00112
F3 -0.00036 -0.00107 0.00311
F4 0.00377 -0.00341 0.00190
F5 -0.00019 0.00057 0.00054
F6 0.00023 -0.00052 0.00085
F7 0.00015 0.00601 -0.00085
F8 -0.00017 0.00013 0.00022
F9 0.00099 -0.00548 -0.00645
F10 0.00019 -0.00024 0.00056
F11 -0.00432 -0.00459 0.00091
F12 0.00120 0.00064 0.00090
F13 0.00522 0.00129 -0.00084
F14 -0.00069 -0.00549 -0.00313
F15 -0.00555 -0.00686 0.01089
F16 -0.00084 -0.00156 -0.00159
F17 -0.00071 0.00067 0.00039
F18 -0.00197 0.00307 -0.00108
F19 0.00062 -0.00007 0.00040
F20 0.00097 0.00009 0.00124
F21 -0.00144 0.00120 0.00182
F22 -0.00031 -0.00142 0.00199
F23 -0.00064 0.00025 0.00189
F24 0.00248 0.00211 -0.00088
F25 0.00148 -0.00361 0.00158
F26 0.00019 -0.00005 -0.00091
F27 0.00127 -0.00023 0.00086
F28 -0.00048 -0.00161 -0.00236
F29 -0.00387 0.00355 -0.00112
F30 -0.00207 -0.01166 -0.00258
F31 0.00137 0.00467 0.00040
F32 -0.00001 0.00013 -0.00284

Au3 moved by -0.00263 -0.00471 -0.01400
K1 -0.00009 0.00048 -0.00042
K2 -0.00029 -0.00017 -0.00170
K3 0.00105 -0.00132 0.00015
K4 0.00034 0.00098 -0.00074
K5 -0.00080 -0.00199 0.00096
K6 -0.00582 -0.01049 -0.00273
Rb1 0.00510 -0.00001 -0.00313
Rb2 0.00026 0.00124 -0.00073
Rb3 0.00003 -0.00043 0.00004
Rb4 0.00139 0.00206 -0.00218
Rb5 -0.00165 -0.00076 -0.00088
Rb6 0.00027 -0.00050 -0.00021
Tl1 -0.00185 -0.00405 -0.00461
Tl2 0.00317 -0.00292 -0.00017
Tl3 0.00072 0.01463 -0.01545
Tl4 0.00072 0.00869 0.00600
Tl5 -0.00001 -0.00025 -0.00469
Tl6 -0.00565 0.00299 -0.02581
Hg1 0.00096 0.00021 -0.00161
Hg2 0.00052 -0.00040 -0.00109
Hg3 0.00639 0.00020 0.00445
Hg4 -0.00283 0.00082 0.00039
Hg5 -0.00052 -0.00163 -0.00233
Hg6 0.00224 0.00483 -0.00175
Hg7 -0.00153 -0.00844 0.00956
Au1 0.00206 0.00036 0.00223
Au2 -0.00334 0.00715 0.00497
Au3 0.05325 0.02536 0.04054
Au4 -0.03297 -0.01388 -0.01481
Au5 -0.02458 -0.01130 0.01029
Au6 0.00424 0.00249 -0.00034
Au7 0.00098 -0.00307 -0.00412
F1 0.00198 0.00366 -0.00915
F2 -0.00003 0.00006 0.00081
F3 -0.00028 -0.00112 0.00347
F4 0.00385 -0.00351 0.00250
F5 0.00086 -0.00023 -0.00018
F6 0.00024 -0.00002 0.00063
F7 -0.00179 0.00200 0.00852
F8 0.00107 -0.00118 0.00174
F9 0.00079 -0.00460 -0.00655
F10 -0.00085 -0.00076 0.00032
F11 -0.00267 -0.00211 0.00112
F12 0.00129 0.00112 0.00090
F13 0.00137 -0.00018 -0.00597
F14 0.00712 -0.00158 0.00224
F15 -0.00563 -0.00710 0.01158
F16 -0.00040 -0.00143 -0.00040
F17 -0.00089 0.00073 0.00013
F18 -0.00016 0.00434 -0.00346
F19 -0.00041 0.00093 0.00135
F20 0.00105 -0.00001 0.00163
F21 -0.00156 0.00167 0.00175
F22 -0.00033 -0.00126 0.00187
F23 -0.00080 -0.00063 0.00222
F24 0.00251 0.00223 -0.00055
F25 0.00058 -0.00234 0.00058
F26 0.00020 -0.00010 -0.00039
F27 -0.00058 -0.00110 -0.00084
F28 -0.00046 -0.00146 -0.00207
F29 -0.00406 0.00378 -0.00070
F30 -0.00466 -0.00551 -0.00073
F31 0.00134 0.00435 0.00089
F32 -0.00045 0.00041 -0.00331

Au4 moved by 0.01500 0.00002 0.00002
K1 -0.00019 0.00041 -0.00026
K2 -0.00042 -0.00016 -0.00152
K3 0.00097 -0.00088 -0.00015
K4 0.00021 0.00112 -0.00074
K5 -0.00075 -0.00199 0.00137
K6 -0.00612 -0.01057 -0.00293
Rb1 0.00486 -0.00003 -0.00278
Rb2 0.00029 0.00125 -0.00052
Rb3 0.00006 -0.00035 0.00017
Rb4 0.00187 0.00159 -0.00199
Rb5 -0.00154 -0.00051 -0.00112
Rb6 0.00021 -0.00042 0.00000
Tl1 -0.00152 -0.00309 -0.00385
Tl2 0.00309 -0.00261 0.00026
Tl3 0.00088 0.01464 -0.01433
Tl4 -0.00024 0.00994 0.00468
Tl5 0.00150 -0.00020 -0.00364
Tl6 -0.00263 0.00697 0.00872
Hg1 0.00178 -0.00032 -0.00210
Hg2 0.00150 -0.00044 -0.00065
Hg3 -0.00032 0.00020 0.00841
Hg4 0.00195 0.02573 0.00325
Hg5 0.00049 -0.01043 0.00900
Hg6 0.00249 0.00164 -0.00190
Hg7 0.01480 -0.02397 0.02541
Au1 0.01104 0.00410 -0.01148
Au2 -0.00391 0.00603 0.00193
Au3 0.03830 0.02183 0.01870
Au4 -0.13030 -0.00079 -0.05352
Au5 0.00510 -0.00444 -0.00326
Au6 0.05257 -0.00544 0.02980
Au7 0.01259 -0.00971 -0.01146
F1 0.00156 0.00392 -0.00308
F2 -0.00066 -0.00029 0.00102
F3 -0.00033 -0.00110 0.00326
F4 0.00383 -0.00348 0.00214
F5 0.00052 0.00115 0.00160
F6 0.00038 0.00032 -0.00011
F7 -0.00074 0.00420 0.00314
F8 0.00025 -0.00167 0.00152
F9 0.00074 -0.00497 -0.00644
F10 0.00008 -0.00038 0.00081
F11 -0.00384 -0.00379 0.00060
F12 0.00127 0.00089 0.00080
F13 0.00374 0.00049 -0.00446
F14 0.00237 -0.00345 -0.00034
F15 -0.00559 -0.00700 0.01117
F16 -0.00061 -0.00159 -0.00099
F17 -0.00065 0.00048 -0.00001
F18 -0.00130 0.00387 -0.00209
F19 0.00029 -0.00003 0.00053
F20 0.00065 -0.00018 0.00143
F21 -0.00149 0.00148 0.00169
F22 -0.00031 -0.00131 0.00186
F23 -0.00070 -0.00030 0.00179
F24 0.00254 0.00219 -0.00082
F25 -0.00021 -0.00663 0.00172
F26 0.00019 -0.00011 -0.00062
F27 -0.00021 -0.00112 0.00015
F28 -0.00047 -0.00152 -0.00228
F29 -0.00399 0.00368 -0.00098
F30 -0.00338 -0.00907 -0.00200
F31 0.00134 0.00451 0.00056
F32 -0.00393 0.00166 -0.00506

Au4 moved by -0.01500 -0.00002 -0.00002
K1 0.00001 0.00055 -0.00038
K2 -0.00022 -0.00027 -0.00158
K3 0.00093 -0.00080 -0.00038
K4 0.00061 0.00083 -0.00073
K5 -0.00083 -0.00205 0.00114
K6 -0.00608 -0.01067 -0.00328
Rb1 0.00497 -0.00001 -0.00290
Rb2 0.00025 0.00133 -0.00069
Rb3 -0.00008 -0.00035 0.00043
Rb4 0.00177 0.00150 -0.00209
Rb5 -0.00156 -0.00039 -0.00106
Rb6 0.00026 -0.00052 -0.00005
Tl1 -0.00181 -0.00309 -0.00412
Tl2 0.00314 -0.00249 -0.00020
Tl3 0.00077 0.01449 -0.01463
Tl4 -0.00069 0.00891 0.00609
Tl5 -0.00228 -0.00055 0.00049
Tl6 -0.00260 0.00833 0.00963
Hg1 0.00005 0.00154 -0.00127
Hg2 -0.00061 -0.00120 -0.00152
Hg3 0.00637 -0.00326 0.00904
Hg4 -0.00611 -0.02428 -0.00153
Hg5 0.00102 0.00780 -0.01037
Hg6 -0.00230 -0.00035 0.00154
Hg7 -0.01407 0.02522 -0.01917
Au1 -0.01091 -0.00566 0.01089
Au2 0.00381 -0.00580 -0.00043
Au3 -0.03814 -0.02151 -0.02226
Au4 0.13200 -0.00024 0.05391
Au5 -0.00420 0.00550 0.00259
Au6 -0.05471 0.00904 -0.02960
Au7 -0.01141 0.00982 0.01036
F1 -0.00018 0.00435 -0.00430
F2 0.00044 -0.00029 0.00084
F3 -0.00031 -0.00109 0.00332
F4 0.00379 -0.00344 0.00225
F5 0.00015 -0.00080 -0.00124
F6 0.00009 -0.00086 0.00158
F7 -0.00092 0.00379 0.00454
F8 0.00067 0.00061 0.00044
F9 0.00104 -0.00512 -0.00656
F10 -0.00070 -0.00059 0.00008
F11 -0.00314 -0.00287 0.00147
F12 0.00122 0.00087 0.00100
F13 0.00278 0.00073 -0.00229
F14 0.00410 -0.00362 -0.00056
F15 -0.00558 -0.00696 0.01129
F16 -0.00063 -0.00139 -0.00101
F17 -0.00103 0.00093 0.00056
F18 -0.00086 0.00356 -0.00246
F19 -0.00008 0.00089 0.00122
F20 0.00136 0.00024 0.00142
F21 -0.00151 0.00139 0.00188
F22 -0.00033 -0.00136 0.00200
F23 -0.00074 -0.00008 0.00232
F24 0.00245 0.00214 -0.00062
F25 0.00228 0.00060 0.00045
F26 0.00020 -0.00004 -0.00069
F27 0.00091 -0.00023 -0.00012
F28 -0.00047 -0.00155 -0.00216
F29 -0.00394 0.00364 -0.00085
F30 -0.00338 -0.00814 -0.00135
F31 0.00138 0.00451 0.00072
F32 0.00351 -0.00118 -0.00103

Au4 moved by 0.00121 0.01495 0.00001
K1 -0.00016 0.00016 -0.00072
K2 -0.00031 -0.00017 -0.00150
K3 0.00111 -0.00061 -0.00024
K4 0.00035 0.00148 -0.00036
K5 -0.00079 -0.00204 0.00120
K6 -0.00602 -0.01081 -0.00340
Rb1 0.00495 0.00002 -0.00294
Rb2 0.00027 0.00125 -0.00077
Rb3 -0.00021 -0.00014 0.00021
Rb4 0.00178 0.00150 -0.00210
Rb5 -0.00186 -0.00048 -0.00138
Rb6 0.00026 -0.00032 -0.00026
Tl1 -0.00175 -0.00294 -0.00419
Tl2 0.00316 -0.00259 -0.00052
Tl3 0.00085 0.01476 -0.01468
Tl4 0.00165 0.01226 0.00527
Tl5 -0.00038 -0.00138 -0.00144
Tl6 -0.00252 0.00799 0.00848
Hg1 0.00121 0.00204 -0.00105
Hg2 0.00005 -0.00075 -0.00093
Hg3 0.00268 -0.00284 0.01818
Hg4 0.01315 0.04237 0.00783
Hg5 -0.00334 0.01758 -0.02680
Hg6 0.00154 0.00235 -0.00044
Hg7 -0.01715 0.02074 -0.01949
Au1 0.00523 -0.00518 -0.00609
Au2 -0.00151 0.03244 0.00516
Au3 0.02185 0.00052 0.00942
Au4 -0.01040 -0.10292 0.00557
Au5 -0.00430 0.00189 0.00194
Au6 -0.00530 -0.00729 0.00234
Au7 -0.00574 0.00532 0.00518
F1 0.00007 0.00437 -0.00374
F2 0.00050 -0.00334 0.00566
F3 -0.00025 -0.00116 0.00339
F4 0.00380 -0.00351 0.00225
F5 -0.00061 0.00226 0.00276
F6 0.00038 -0.00007 0.00070
F7 -0.00083 0.00408 0.00371
F8 0.00063 -0.00093 0.00106
F9 0.00062 -0.00529 -0.00611
F10 0.00168 0.00027 0.00017
F11 -0.00317 -0.00026 0.00077
F12 0.00127 0.00086 0.00109
F13 0.00361 0.00126 -0.00378
F14 0.00428 -0.00408 -0.00088
F15 -0.00560 -0.00703 0.01129
F16 -0.00073 -0.00155 -0.00118
F17 -0.00025 -0.00001 -0.00020
F18 -0.00028 0.00332 -0.00425
F19 0.00009 0.00041 0.00095
F20 0.00065 0.00029 0.00130
F21 -0.00158 0.00135 0.00208
F22 -0.00032 -0.00130 0.00208
F23 -0.00057 -0.00033 0.00195
F24 0.00251 0.00218 -0.00056
F25 -0.00118 -0.00985 0.00130
F26 0.00014 -0.00022 -0.00052
F27 0.00054 -0.00145 -0.00008
F28 -0.00048 -0.00144 -0.00190
F29 -0.00398 0.00367 -0.00080
F30 -0.00338 -0.00842 -0.00134
F31 0.00135 0.00454 0.00079
F32 0.00272 -0.00288 0.00063

Au4 moved by -0.00121 -0.01495 -0.00001
K1 -0.00002 0.00079 0.00008
K2 -0.00033 -0.00026 -0.00159
K3 0.00079 -0.00108 -0.00028
K4 0.00047 0.00047 -0.00111
K5 -0.00079 -0.00200 0.00130
K6 -0.00618 -0.01043 -0.00280
Rb1 0.00489 -0.00007 -0.00275
Rb2 0.00028 0.00132 -0.00044
Rb3 0.00019 -0.00056 0.00039
Rb4 0.00186 0.00160 -0.00198
Rb5 -0.00125 -0.00043 -0.00079
Rb6 0.00021 -0.00062 0.00020
Tl1 -0.00157 -0.00325 -0.00377
Tl2 0.00308 -0.00250 0.00057
Tl3 0.00080 0.01437 -0.01428
Tl4 -0.00250 0.00662 0.00554
Tl5 -0.00039 0.00059 -0.00168
Tl6 -0.00272 0.00731 0.00985
Hg1 0.00059 -0.00081 -0.00231
Hg2 0.00082 -0.00090 -0.00127
Hg3 0.00341 -0.00024 -0.00053
Hg4 -0.01865 -0.04289 -0.00643
Hg5 0.00429 -0.01959 0.02422
Hg6 -0.00127 -0.00107 0.00004
Hg7 0.01840 -0.01949 0.02593
Au1 -0.00466 0.00411 0.00505
Au2 0.00171 -0.02982 -0.00308
Au3 -0.02362 -0.00151 -0.01417
Au4 0.01109 0.10171 -0.00550
Au5 0.00515 -0.00110 -0.00271
Au6 0.00718 0.01038 0.00011
Au7 0.00634 -0.00445 -0.00588
F1 0.00131 0.00390 -0.00362
F2 -0.00071 0.00272 -0.00375
F3 -0.00039 -0.00102 0.00319
F4 0.00382 -0.00340 0.00214
F5 0.00131 -0.00197 -0.00249
F6 0.00010 -0.00047 0.00078
F7 -0.00083 0.00391 0.00399
F8 0.00029 -0.00015 0.00091
F9 0.00115 -0.00479 -0.00687
F10 -0.00228 -0.00125 0.00074
F11 -0.00380 -0.00650 0.00131
F12 0.00122 0.00090 0.00072
F13 0.00294 -0.00007 -0.00301
F14 0.00222 -0.00300 -0.00003
F15 -0.00558 -0.00692 0.01118
F16 -0.00051 -0.00144 -0.00081
F17 -0.00142 0.00144 0.00076
F18 -0.00187 0.00410 -0.00030
F19 0.00012 0.00046 0.00081
F20 0.00135 -0.00023 0.00154
F21 -0.00142 0.00152 0.00149
F22 -0.00033 -0.00137 0.00178
F23 -0.00086 -0.00006 0.00216
F24 0.00249 0.00215 -0.00087
F25 0.00324 0.00398 0.00084
F26 0.00025 0.00007 -0.00078
F27 0.00016 0.00008 0.00011
F28 -0.00047 -0.00163 -0.00254
F29 -0.00395 0.00365 -0.00103
F30 -0.00338 -0.00878 -0.00201
F31 0.00136 0.00448 0.00049
F32 -0.00316 0.00342 -0.00674

Au4 moved by 0.00263 0.00471 0.01400
K1 -0.00013 0.00064 -0.00035
K2 -0.00036 -0.00028 -0.00168
K3 0.00097 -0.00101 -0.00025
K4 0.00016 0.00076 -0.00053
K5 -0.00077 -0.00201 0.00115
K6 -0.00619 -0.01066 -0.00308
Rb1 0.00496 0.00006 -0.00284
Rb2 0.00028 0.00129 -0.00063
Rb3 0.00023 -0.00037 0.00032
Rb4 0.00181 0.00136 -0.00196
Rb5 -0.00138 -0.00051 -0.00113
Rb6 0.00022 -0.00055 0.00000
Tl1 -0.00174 -0.00281 -0.00404
Tl2 0.00306 -0.00254 -0.00004
Tl3 0.00083 0.01446 -0.01454
Tl4 0.00094 0.01033 0.00526
Tl5 0.00095 -0.00094 -0.00151
Tl6 -0.00212 0.00837 0.00818
Hg1 0.00114 0.00065 -0.00129
Hg2 0.00032 -0.00085 -0.00089
Hg3 0.00097 0.00182 0.03075
Hg4 0.00672 0.02256 0.00322
Hg5 0.00133 -0.01406 0.01683
Hg6 0.00201 0.00192 -0.00130
Hg7 0.01417 -0.02019 0.02071
Au1 0.00049 -0.00254 -0.00314
Au2 -0.00299 0.01828 -0.00093
Au3 0.03397 0.01473 0.01152
Au4 -0.07298 -0.02440 -0.07608
Au5 -0.00421 0.00171 -0.00237
Au6 0.02856 0.00003 0.01369
Au7 -0.00162 0.00078 -0.00180
F1 -0.00069 0.00488 -0.00437
F2 -0.00037 0.00049 -0.00249
F3 -0.00034 -0.00105 0.00329
F4 0.00381 -0.00344 0.00223
F5 -0.00057 0.00193 0.00185
F6 0.00013 -0.00039 0.00093
F7 -0.00083 0.00402 0.00368
F8 0.00047 -0.00098 0.00115
F9 0.00041 -0.00464 -0.00555
F10 -0.00193 -0.00152 0.00157
F11 -0.00364 -0.00360 0.00040
F12 0.00127 0.00089 0.00097
F13 0.00337 0.00039 -0.00309
F14 0.00581 -0.00494 -0.00167
F15 -0.00560 -0.00699 0.01126
F16 -0.00066 -0.00143 -0.00095
F17 -0.00170 0.00127 0.00048
F18 -0.00147 0.00287 0.00069
F19 0.00003 0.00067 0.00095
F20 0.00087 0.00017 0.00183
F21 -0.00148 0.00147 0.00175
F22 -0.00031 -0.00134 0.00200
F23 -0.00082 -0.00027 0.00212
F24 0.00248 0.00215 -0.00067
F25 -0.00013 -0.00514 0.00053
F26 0.00021 -0.00001 -0.00065
F27 -0.00009 -0.00097 -0.00010
F28 -0.00045 -0.00155 -0.00224
F29 -0.00398 0.00365 -0.00086
F30 -0.00346 -0.00833 -0.00131
F31 0.00137 0.00454 0.00064
F32 -0.00138 0.00112 -0.00558

Au4 moved by -0.00263 -0.00471 -0.01400
K1 -0.00005 0.00032 -0.00029
K2 -0.00028 -0.00014 -0.00142
K3 0.00093 -0.00066 -0.00027
K4 0.00066 0.00119 -0.00094
K5 -0.00082 -0.00203 0.00136
K6 -0.00601 -0.01059 -0.00313
Rb1 0.00488 -0.00010 -0.00285
Rb2 0.00026 0.00129 -0.00057
Rb3 -0.00025 -0.00033 0.00027
Rb4 0.00184 0.00173 -0.00211
Rb5 -0.00172 -0.00039 -0.00105
Rb6 0.00025 -0.00039 -0.00006
Tl1 -0.00159 -0.00337 -0.00392
Tl2 0.00317 -0.00255 0.00011
Tl3 0.00082 0.01466 -0.01442
Tl4 -0.00187 0.00854 0.00550
Tl5 -0.00175 0.00015 -0.00161
Tl6 -0.00311 0.00694 0.01017
Hg1 0.00069 0.00059 -0.00208
Hg2 0.00056 -0.00079 -0.00130
Hg3 0.00496 -0.00443 -0.01182
Hg4 -0.01103 -0.02102 -0.00129
Hg5 -0.00012 0.01194 -0.01869
Hg6 -0.00175 -0.00066 0.00091
Hg7 -0.01336 0.02148 -0.01499
Au1 0.00021 0.00135 0.00194
Au2 0.00300 -0.01726 0.00244
Au3 -0.03449 -0.01500 -0.01614
Au4 0.07320 0.02153 0.07513
Au5 0.00508 -0.00090 0.00146
Au6 -0.02802 0.00332 -0.01156
Au7 0.00197 0.00014 0.00132
F1 0.00205 0.00341 -0.00301
F2 0.00014 -0.00104 0.00435
F3 -0.00030 -0.00113 0.00329
F4 0.00381 -0.00348 0.00217
F5 0.00124 -0.00160 -0.00150
F6 0.00034 -0.00015 0.00055
F7 -0.00083 0.00397 0.00402
F8 0.00045 -0.00012 0.00083
F9 0.00137 -0.00545 -0.00746
F10 0.00132 0.00056 -0.00065
F11 -0.00335 -0.00308 0.00165
F12 0.00121 0.00086 0.00083
F13 0.00318 0.00082 -0.00372
F14 0.00073 -0.00216 0.00074
F15 -0.00558 -0.00696 0.01121
F16 -0.00059 -0.00156 -0.00105
F17 0.00006 0.00014 0.00007
F18 -0.00067 0.00449 -0.00518
F19 0.00019 0.00020 0.00080
F20 0.00113 -0.00012 0.00099
F21 -0.00152 0.00140 0.00182
F22 -0.00033 -0.00134 0.00186
F23 -0.00062 -0.00011 0.00199
F24 0.00252 0.00219 -0.00076
F25 0.00218 -0.00087 0.00166
F26 0.00018 -0.00014 -0.00066
F27 0.00078 -0.00040 0.00013
F28 -0.00049 -0.00152 -0.00220
F29 -0.00395 0.00367 -0.00097
F30 -0.00330 -0.00887 -0.00204
F31 0.00135 0.00448 0.00064
F32 0.00100 -0.00065 -0.00050

Au5 moved by 0.01500 0.00002 0.00002
K1 -0.00013 0.00046 -0.00054
K2 -0.00031 -0.00035 -0.00164
K3 0.00102 -0.00097 -0.00015
K4 0.00078 0.00112 -0.00087
K5 -0.00079 -0.00210 0.00110
K6 -0.00584 -0.01037 -0.00310
Rb1 0.00507 -0.00014 -0.00298
Rb2 0.00026 0.00134 -0.00068
Rb3 -0.00028 -0.00022 0.00037
Rb4 0.00151 0.00176 -0.00205
Rb5 -0.00166 -0.00039 -0.00099
Rb6 0.00025 -0.00038 -0.00012
Tl1 -0.00188 -0.00356 -0.00402
Tl2 0.00317 -0.00262 -0.00009
Tl3 0.00079 0.01463 -0.01486
Tl4 -0.00334 0.01869 0.00637
Tl5 -0.00016 0.00039 -0.00131
Tl6 0.00221 0.00703 -0.01603
Hg1 0.00080 -0.00024 -0.00254
Hg2 0.00022 -0.00110 -0.00080
Hg3 0.03034 -0.01867 0.04198
Hg4 -0.00223 0.00081 0.00080
Hg5 0.00159 -0.00051 -0.00323
Hg6 0.01145 -0.01621 0.01762
Hg7 0.00155 0.00087 0.00284
Au1 -0.00306 0.00422 -0.00084
Au2 0.06839 0.02136 -0.02076
Au3 0.06524 0.02921 0.00115
Au4 0.00511 -0.00608 -0.00392
Au5 -0.16730 -0.02613 -0.00670
Au6 -0.00234 0.00262 0.00317
Au7 -0.00104 0.00055 0.00045
F1 -0.00391 0.00259 -0.00648
F2 -0.00015 -0.00054 0.00134
F3 -0.00028 -0.00116 0.00334
F4 0.00378 -0.00344 0.00233
F5 0.00015 0.00040 0.00040
F6 0.00025 -0.00045 0.00092
F7 -0.00048 0.00372 0.00622
F8 0.00023 0.00316 -0.00061
F9 0.00140 -0.00512 -0.00708
F10 -0.00120 -0.00180 -0.00116
F11 -0.00353 -0.00329 0.00100
F12 0.00124 0.00093 0.00085
F13 0.00416 -0.00081 -0.00395
F14 0.00193 -0.00154 0.00329
F15 -0.00555 -0.00696 0.01136
F16 -0.00064 -0.00140 -0.00102
F17 -0.00318 -0.00087 0.00257
F18 -0.00068 0.00489 -0.00289
F19 0.00026 0.00029 0.00079
F20 0.00122 0.00018 0.00181
F21 -0.00153 0.00147 0.00179
F22 -0.00032 -0.00138 0.00191
F23 -0.00079 0.00016 0.00223
F24 0.00251 0.00219 -0.00061
F25 0.00126 -0.00388 0.00131
F26 0.00015 -0.00011 -0.00061
F27 0.00089 -0.00129 -0.00001
F28 -0.00048 -0.00155 -0.00210
F29 -0.00398 0.00372 -0.00083
F30 -0.00298 -0.00763 -0.00152
F31 0.00135 0.00440 0.00079
F32 -0.00048 0.00011 -0.00302

Au5 moved by -0.01500 -0.00002 -0.00002
K1 -0.00005 0.00049 -0.00011
K2 -0.00033 -0.00008 -0.00145
K3 0.00088 -0.00072 -0.00037
K4 0.00004 0.00083 -0.00060
K5 -0.00079 -0.00194 0.00140
K6 -0.00636 -0.01086 -0.00310
Rb1 0.00477 0.00009 -0.00271
Rb2 0.00029 0.00124 -0.00053
Rb3 0.00026 -0.00048 0.00023
Rb4 0.00214 0.00134 -0.00203
Rb5 -0.00144 -0.00051 -0.00118
Rb6 0.00022 -0.00056 0.00006
Tl1 -0.00145 -0.00264 -0.00394
Tl2 0.00307 -0.00248 0.00015
Tl3 0.00086 0.01449 -0.01412
Tl4 0.00235 0.00030 0.00439
Tl5 -0.00062 -0.00115 -0.00180
Tl6 -0.00759 0.00818 0.03507
Hg1 0.00101 0.00147 -0.00083
Hg2 0.00066 -0.00054 -0.00139
Hg3 -0.02286 0.01465 -0.02290
Hg4 -0.00174 0.00134 0.00096
Hg5 -0.00029 -0.00221 0.00174
Hg6 -0.01197 0.01824 -0.01892
Hg7 -0.00112 0.00111 0.00274
Au1 0.00372 -0.00531 -0.00024
Au2 -0.06393 -0.01950 0.02105
Au3 -0.07186 -0.03242 -0.00637
Au4 -0.00419 0.00414 0.00435
Au5 0.16757 0.02793 0.00604
Au6 0.00395 0.00056 -0.00083
Au7 0.00136 0.00035 -0.00109
F1 0.00527 0.00567 -0.00090
F2 -0.00005 -0.00006 0.00056
F3 -0.00036 -0.00103 0.00324
F4 0.00385 -0.00348 0.00207
F5 0.00052 -0.00006 -0.00005
F6 0.00022 -0.00009 0.00057
F7 -0.00118 0.00428 0.00149
F8 0.00068 -0.00423 0.00258
F9 0.00038 -0.00496 -0.00593
F10 0.00054 0.00080 0.00204
F11 -0.00347 -0.00340 0.00105
F12 0.00125 0.00083 0.00095
F13 0.00241 0.00197 -0.00286
F14 0.00454 -0.00551 -0.00421
F15 -0.00563 -0.00700 0.01111
F16 -0.00059 -0.00158 -0.00096
F17 0.00164 0.00227 -0.00202
F18 -0.00147 0.00253 -0.00164
F19 -0.00005 0.00058 0.00097
F20 0.00079 -0.00011 0.00103
F21 -0.00147 0.00140 0.00178
F22 -0.00032 -0.00130 0.00195
F23 -0.00065 -0.00054 0.00189
F24 0.00249 0.00214 -0.00081
F25 0.00082 -0.00208 0.00087
F26 0.00024 -0.00004 -0.00069
F27 -0.00019 -0.00002 0.00005
F28 -0.00046 -0.00152 -0.00233
F29 -0.00395 0.00360 -0.00100
F30 -0.00377 -0.00953 -0.00181
F31 0.00137 0.00463 0.00050
F32 0.00003 0.00041 -0.00313

Au5 moved by 0.00121 0.01495 0.00001
K1 -0.00008 0.00049 -0.00020
K2 -0.00031 -0.00011 -0.00156
K3 0.00105 -0.00087 -0.00001
K4 0.00054 0.00098 -0.00145
K5 -0.00079 -0.00203 0.00126
K6 -0.00618 -0.01034 -0.00314
Rb1 0.00501 -0.00018 -0.00307
Rb2 0.00027 0.00130 -0.00059
Rb3 0.00001 -0.00043 0.00004
Rb4 0.00191 0.00166 -0.00201
Rb5 -0.00157 -0.00012 -0.00105
Rb6 0.00024 -0.00049 -0.00009
Tl1 -0.00215 -0.00334 -0.00364
Tl2 0.00314 -0.00259 0.00012
Tl3 0.00076 0.01461 -0.01474
Tl4 -0.00602 0.02675 0.00578
Tl5 0.00001 -0.00021 -0.00097
Tl6 -0.00252 0.00640 0.00127
Hg1 0.00081 0.00128 -0.00154
Hg2 0.00018 -0.00060 -0.00124
Hg3 -0.00864 0.00101 -0.00297
Hg4 -0.00168 0.00463 0.00146
Hg5 -0.00018 -0.00320 0.00019
Hg6 -0.00917 0.00554 -0.00681
Hg7 0.00135 0.00211 0.00283
Au1 0.00232 0.02025 -0.00375
Au2 0.02207 0.00146 -0.00497
Au3 0.03557 0.01046 0.00144
Au4 -0.00411 0.00062 0.00161
Au5 -0.03951 -0.06792 0.01448
Au6 0.00362 0.00628 0.01532
Au7 0.00162 0.00026 0.00021
F1 0.00136 0.00394 -0.00104
F2 -0.00010 0.00010 0.00065
F3 -0.00031 -0.00111 0.00335
F4 0.00384 -0.00348 0.00229
F5 0.00011 -0.00032 0.00024
F6 0.00022 -0.00026 0.00073
F7 -0.00036 0.00362 0.00440
F8 -0.00013 -0.00157 0.00103
F9 0.00261 -0.00503 -0.00872
F10 0.00060 0.00025 0.00095
F11 -0.00385 -0.00387 0.00130
F12 0.00115 0.00094 0.00073
F13 0.00410 0.00192 -0.00722
F14 0.00382 -0.00460 -0.00078
F15 -0.00559 -0.00695 0.01128
F16 -0.00061 -0.00150 -0.00096
F17 0.00052 0.00329 -0.00269
F18 -0.00153 0.00421 -0.00248
F19 0.00013 0.00041 0.00105
F20 0.00121 0.00000 0.00142
F21 -0.00145 0.00139 0.00174
F22 -0.00034 -0.00139 0.00189
F23 -0.00092 -0.00013 0.00221
F24 0.00249 0.00219 -0.00075
F25 0.00214 -0.00818 0.00370
F26 0.00016 -0.00012 -0.00050
F27 -0.00016 0.00291 -0.00018
F28 -0.00047 -0.00154 -0.00225
F29 -0.00387 0.00370 -0.00094
F30 -0.00328 -0.00678 -0.00062
F31 0.00138 0.00446 0.00074
F32 -0.00046 -0.00019 -0.00267

Au5 moved by -0.00121 -0.01495 -0.00001
K1 -0.00011 0.00046 -0.00045
K2 -0.00033 -0.00032 -0.00154
K3 0.00084 -0.00082 -0.00051
K4 0.00029 0.00097 -0.00002
K5 -0.00079 -0.00201 0.00124
K6 -0.00602 -0.01089 -0.00307
Rb1 0.00483 0.00013 -0.00262
Rb2 0.00028 0.00127 -0.00062
Rb3 -0.00004 -0.00027 0.00056
Rb4 0.00174 0.00144 -0.00207
Rb5 -0.00152 -0.00078 -0.00111
Rb6 0.00023 -0.00045 0.00003
Tl1 -0.00118 -0.00285 -0.00433
Tl2 0.00309 -0.00250 -0.00006
Tl3 0.00088 0.01451 -0.01423
Tl4 0.00532 -0.00692 0.00492
Tl5 -0.00077 -0.00058 -0.00214
Tl6 -0.00271 0.00896 0.01693
Hg1 0.00100 -0.00006 -0.00182
Hg2 0.00071 -0.00103 -0.00093
Hg3 0.01496 -0.00392 0.02063
Hg4 -0.00227 -0.00252 0.00029
Hg5 0.00151 0.00051 -0.00163
Hg6 0.00905 -0.00433 0.00628
Hg7 -0.00094 -0.00014 0.00276
Au1 -0.00186 -0.02302 0.00281
Au2 -0.02150 -0.00130 0.00648
Au3 -0.03899 -0.01131 -0.00652
Au4 0.00506 -0.00235 -0.00110
Au5 0.04114 0.06956 -0.01454
Au6 -0.00212 -0.00336 -0.01364
Au7 -0.00135 0.00065 -0.00084
F1 0.00001 0.00434 -0.00630
F2 -0.00011 -0.00071 0.00126
F3 -0.00032 -0.00108 0.00323
F4 0.00378 -0.00343 0.00211
F5 0.00056 0.00065 0.00010
F6 0.00025 -0.00027 0.00075
F7 -0.00129 0.00437 0.00332
F8 0.00104 0.00056 0.00091
F9 -0.00081 -0.00503 -0.00428
F10 -0.00125 -0.00124 -0.00004
F11 -0.00315 -0.00282 0.00076
F12 0.00134 0.00082 0.00107
F13 0.00245 -0.00076 0.00057
F14 0.00266 -0.00249 -0.00019
F15 -0.00559 -0.00700 0.01120
F16 -0.00063 -0.00149 -0.00102
F17 -0.00213 -0.00187 0.00315
F18 -0.00062 0.00317 -0.00205
F19 0.00008 0.00046 0.00071
F20 0.00079 0.00007 0.00143
F21 -0.00155 0.00148 0.00183
F22 -0.00030 -0.00129 0.00197
F23 -0.00051 -0.00026 0.00189
F24 0.00251 0.00214 -0.00068
F25 -0.00005 0.00215 -0.00147
F26 0.00023 -0.00004 -0.00080
F27 0.00078 -0.00416 0.00020
F28 -0.00047 -0.00153 -0.00218
F29 -0.00406 0.00362 -0.00089
F30 -0.00347 -0.01041 -0.00272
F31 0.00134 0.00457 0.00055
F32 0.00002 0.00072 -0.00348

Au5 moved by 0.00263 0.00471 0.01400
K1 -0.00004 0.00060 -0.00005
K2 -0.00030 -0.00020 -0.00145
K3 0.00100 -0.00090 -0.00034
K4 0.00073 0.00067 -0.00070
K5 -0.00081 -0.00196 0.00130
K6 -0.00606 -0.01112 -0.00298
Rb1 0.00477 0.00029 -0.00263
Rb2 0.00028 0.00124 -0.00050
Rb3 -0.00013 -0.00047 0.00074
Rb4 0.00185 0.00150 -0.00204
Rb5 -0.00162 -0.00043 -0.00114
Rb6 0.00022 -0.00056 0.00017
Tl1 -0.00153 -0.00332 -0.00398
Tl2 0.00318 -0.00260 0.00015
Tl3 0.00090 0.01442 -0.01381
Tl4 -0.00228 0.01443 0.00384
Tl5 -0.00050 0.00130 -0.00027
Tl6 -0.01219 0.00636 0.03498
Hg1 0.00048 -0.00052 -0.00247
Hg2 0.00012 -0.00109 -0.00101
Hg3 0.02121 -0.01384 0.02443
Hg4 -0.00213 0.00231 0.00114
Hg5 -0.00080 -0.00308 0.00208
Hg6 0.00743 -0.01213 0.01074
Hg7 0.00098 0.00156 0.00284
Au1 0.00125 0.00646 -0.00434
Au2 0.00413 0.00019 -0.00202
Au3 0.02157 0.00909 -0.01211
Au4 -0.00303 0.00124 -0.00209
Au5 -0.04274 -0.01049 -0.06184
Au6 0.00502 0.01019 0.01612
Au7 0.00146 0.00017 0.00011
F1 0.00409 0.00423 -0.00609
F2 -0.00019 0.00001 0.00057
F3 -0.00036 -0.00100 0.00312
F4 0.00378 -0.00342 0.00201
F5 0.00009 0.00046 0.00053
F6 0.00026 -0.00059 0.00077
F7 -0.00237 0.00441 0.00005
F8 0.00047 0.00381 -0.00110
F9 0.00134 -0.00482 -0.00667
F10 -0.00021 -0.00133 -0.00083
F11 -0.00335 -0.00293 0.00126
F12 0.00123 0.00088 0.00088
F13 0.00206 -0.00038 -0.00314
F14 0.00447 0.00095 0.01119
F15 -0.00561 -0.00700 0.01108
F16 -0.00065 -0.00149 -0.00116
F17 -0.00296 -0.00210 0.00496
F18 -0.00048 0.00453 -0.00224
F19 0.00010 0.00063 0.00086
F20 0.00150 -0.00014 0.00145
F21 -0.00155 0.00156 0.00177
F22 -0.00033 -0.00120 0.00184
F23 -0.00104 0.00009 0.00237
F24 0.00252 0.00213 -0.00078
F25 0.00141 -0.00459 0.00195
F26 0.00020 0.00007 -0.00095
F27 0.00094 0.00023 0.00017
F28 -0.00048 -0.00155 -0.00236
F29 -0.00401 0.00358 -0.00092
F30 -0.00423 -0.00900 -0.00101
F31 0.00134 0.00461 0.00038
F32 -0.00045 0.00002 -0.00279

Au5 moved by -0.00263 -0.00471 -0.01400
K1 -0.00014 0.00035 -0.00060
K2 -0.00034 -0.00023 -0.00165
K3 0.00089 -0.00079 -0.00018
K4 0.00010 0.00128 -0.00076
K5 -0.00077 -0.00208 0.00121
K6 -0.00614 -0.01011 -0.00322
Rb1 0.00507 -0.00034 -0.00307
Rb2 0.00027 0.00133 -0.00071
Rb3 0.00010 -0.00023 -0.00015
Rb4 0.00180 0.00160 -0.00204
Rb5 -0.00148 -0.00047 -0.00103
Rb6 0.00025 -0.00038 -0.00023
Tl1 -0.00181 -0.00286 -0.00398
Tl2 0.00306 -0.00250 -0.00010
Tl3 0.00075 0.01471 -0.01516
Tl4 0.00143 0.00445 0.00686
Tl5 -0.00026 -0.00210 -0.00285
Tl6 0.00600 0.00867 -0.01559
Hg1 0.00133 0.00176 -0.00091
Hg2 0.00076 -0.00055 -0.00117
Hg3 -0.01419 0.01018 -0.00655
Hg4 -0.00185 -0.00018 0.00062
Hg5 0.00218 0.00045 -0.00356
Hg6 -0.00768 0.01372 -0.01132
Hg7 -0.00054 0.00040 0.00275
Au1 -0.00059 -0.00764 0.00335
Au2 -0.00446 0.00002 0.00372
Au3 -0.02416 -0.01001 0.00731
Au4 0.00392 -0.00295 0.00272
Au5 0.04470 0.01268 0.06025
Au6 -0.00368 -0.00799 -0.01503
Au7 -0.00116 0.00073 -0.00074
F1 -0.00264 0.00405 -0.00121
F2 -0.00001 -0.00063 0.00135
F3 -0.00028 -0.00118 0.00346
F4 0.00384 -0.00349 0.00238
F5 0.00058 -0.00012 -0.00018
F6 0.00021 0.00005 0.00070
F7 0.00071 0.00357 0.00764
F8 0.00045 -0.00485 0.00307
F9 0.00043 -0.00526 -0.00632
F10 -0.00046 0.00032 0.00171
F11 -0.00364 -0.00374 0.00080
F12 0.00126 0.00088 0.00093
F13 0.00450 0.00152 -0.00365
F14 0.00212 -0.00793 -0.01184
F15 -0.00557 -0.00695 0.01139
F16 -0.00059 -0.00150 -0.00082
F17 0.00139 0.00359 -0.00448
F18 -0.00167 0.00288 -0.00230
F19 0.00010 0.00025 0.00090
F20 0.00049 0.00021 0.00140
F21 -0.00145 0.00131 0.00179
F22 -0.00031 -0.00148 0.00202
F23 -0.00039 -0.00048 0.00173
F24 0.00248 0.00220 -0.00065
F25 0.00066 -0.00136 0.00022
F26 0.00019 -0.00022 -0.00036
F27 -0.00024 -0.00160 -0.00014
F28 -0.00046 -0.00152 -0.00207
F29 -0.00392 0.00374 -0.00090
F30 -0.00253 -0.00812 -0.00228
F31 0.00137 0.00442 0.00091
F32 0.00000 0.00050 -0.00335

Au6 moved by 0.01500 0.00002 0.00002
K1 -0.00006 0.00028 0.00020
K2 -0.00023 0.00029 -0.00157
K3 0.00093 -0.00069 -0.00022
K4 0.00037 0.00119 -0.00118
K5 -0.00086 -0.00177 0.00208
K6 -0.00608 -0.01082 -0.00295
Rb1 0.00488 0.00008 -0.00240
Rb2 0.00030 0.00115 -0.00022
Rb3 0.00008 -0.00061 0.00002
Rb4 0.00183 0.00139 -0.00174
Rb5 -0.00158 -0.00026 -0.00103
Rb6 0.00022 -0.00059 0.00013
Tl1 -0.00167 -0.00289 -0.00358
Tl2 0.00310 -0.00247 0.00095
Tl3 0.00083 0.01475 -0.01384
Tl4 -0.00104 0.00974 0.00488
Tl5 0.02896 -0.00959 0.03925
Tl6 -0.00243 0.00727 0.00940
Hg1 0.00227 0.00078 -0.00218
Hg2 0.00080 0.00127 -0.00065
Hg3 0.00217 -0.00206 0.00917
Hg4 -0.00246 -0.00662 0.00087
Hg5 0.04059 0.03625 -0.03269
Hg6 -0.00074 -0.00010 0.00121
Hg7 0.00248 0.00279 0.00211
Au1 -0.00548 -0.00266 0.00177
Au2 0.00292 0.00248 0.00277
Au3 0.00399 -0.00389 -0.00585
Au4 0.05593 -0.01174 0.02507
Au5 -0.00267 0.00352 0.00379
Au6 -0.15747 -0.05477 -0.02888
Au7 0.03976 0.04193 -0.00654
F1 0.00061 0.00429 -0.00444
F2 0.00072 0.00212 -0.00057
F3 -0.00036 -0.00102 0.00317
F4 0.00381 -0.00351 0.00193
F5 0.00095 -0.00038 0.00064
F6 0.00104 0.00119 -0.00026
F7 -0.00091 0.00417 0.00319
F8 0.00038 0.00024 0.00093
F9 0.00118 -0.00547 -0.00724
F10 -0.00500 0.00106 0.00258
F11 -0.00376 -0.00308 0.00053
F12 0.00114 0.00075 0.00060
F13 0.00279 0.00139 -0.00336
F14 0.00292 -0.00346 -0.00067
F15 -0.00551 -0.00699 0.01089
F16 -0.00060 -0.00196 -0.00120
F17 -0.00097 0.00072 0.00114
F18 -0.00112 0.00410 -0.00236
F19 -0.00001 0.00030 0.00095
F20 -0.00421 -0.00168 -0.00128
F21 -0.00141 0.00138 0.00156
F22 -0.00033 -0.00124 0.00172
F23 0.00049 -0.00184 0.00180
F24 0.00257 0.00217 -0.00122
F25 0.00147 -0.00364 0.00164
F26 0.00018 -0.00012 -0.00063
F27 0.00106 -0.00048 0.00044
F28 -0.00050 -0.00150 -0.00267
F29 -0.00390 0.00359 -0.00137
F30 -0.00334 -0.00915 -0.00207
F31 0.00136 0.00456 0.00037
F32 -0.00044 -0.00016 -0.00287

Au6 moved by -0.01500 -0.00002 -0.00002
K1 -0.00011 0.00067 -0.00084
K2 -0.00041 -0.00071 -0.00153
K3 0.00096 -0.00099 -0.00031
K4 0.00046 0.00076 -0.00029
K5 -0.00072 -0.00226 0.00043
K6 -0.00612 -0.01042 -0.00326
Rb1 0.00495 -0.00013 -0.00328
Rb2 0.00024 0.00143 -0.00098
Rb3 -0.00011 -0.00009 0.00058
Rb4 0.00181 0.00170 -0.00234
Rb5 -0.00152 -0.00063 -0.00114
Rb6 0.00025 -0.00035 -0.00019
Tl1 -0.00165 -0.00330 -0.00438
Tl2 0.00313 -0.00262 -0.00089
Tl3 0.00081 0.01438 -0.01513
Tl4 0.00012 0.00910 0.00588
Tl5 -0.03098 0.00898 -0.04426
Tl6 -0.00282 0.00802 0.00894
Hg1 -0.00045 0.00047 -0.00118
Hg2 0.00008 -0.00291 -0.00153
Hg3 0.00388 -0.00099 0.00840
Hg4 -0.00160 0.00861 0.00098
Hg5 -0.03753 -0.03689 0.02992
Hg6 0.00095 0.00140 -0.00157
Hg7 -0.00203 -0.00083 0.00352
Au1 0.00612 0.00159 -0.00324
Au2 -0.00296 -0.00213 -0.00122
Au3 -0.00630 0.00307 0.00105
Au4 -0.05137 0.00954 -0.02260
Au5 0.00363 -0.00278 -0.00466
Au6 0.15742 0.05868 0.03232
Au7 -0.04182 -0.04364 0.00610
F1 0.00076 0.00398 -0.00295
F2 -0.00093 -0.00268 0.00245
F3 -0.00028 -0.00117 0.00341
F4 0.00381 -0.00340 0.00246
F5 -0.00030 0.00072 -0.00029
F6 -0.00057 -0.00173 0.00172
F7 -0.00075 0.00382 0.00451
F8 0.00054 -0.00131 0.00104
F9 0.00061 -0.00463 -0.00578
F10 0.00436 -0.00194 -0.00168
F11 -0.00322 -0.00360 0.00154
F12 0.00135 0.00101 0.00120
F13 0.00375 -0.00018 -0.00340
F14 0.00357 -0.00361 -0.00025
F15 -0.00567 -0.00697 0.01158
F16 -0.00064 -0.00104 -0.00078
F17 -0.00067 0.00068 -0.00059
F18 -0.00104 0.00334 -0.00217
F19 0.00021 0.00058 0.00081
F20 0.00620 0.00174 0.00408
F21 -0.00159 0.00149 0.00201
F22 -0.00031 -0.00143 0.00214
F23 -0.00190 0.00144 0.00230
F24 0.00243 0.00217 -0.00022
F25 0.00060 -0.00238 0.00055
F26 0.00021 -0.00003 -0.00068
F27 -0.00034 -0.00088 -0.00040
F28 -0.00045 -0.00157 -0.00177
F29 -0.00403 0.00374 -0.00047
F30 -0.00341 -0.00805 -0.00128
F31 0.00136 0.00447 0.00091
F32 -0.00002 0.00067 -0.00326

Au6 moved by 0.00121 0.01495 0.00001
K1 -0.00032 0.00060 -0.00038
K2 -0.00034 -0.00011 -0.00155
K3 0.00086 -0.00083 -0.00013
K4 0.00020 0.00106 -0.00082
K5 -0.00076 -0.00187 0.00130
K6 -0.00597 -0.01056 -0.00310
Rb1 0.00493 -0.00001 -0.00285
Rb2 0.00030 0.00122 -0.00054
Rb3 0.00019 -0.00075 0.00015
Rb4 0.00174 0.00146 -0.00212
Rb5 -0.00159 -0.00015 -0.00130
Rb6 0.00023 -0.00060 -0.00008
Tl1 -0.00168 -0.00301 -0.00384
Tl2 0.00307 -0.00251 0.00011
Tl3 0.00080 0.01447 -0.01480
Tl4 -0.00025 0.01014 0.00525
Tl5 -0.00068 -0.00467 0.00002
Tl6 -0.00228 0.00742 0.00978
Hg1 0.00164 0.00097 -0.00111
Hg2 0.00135 0.00175 -0.00063
Hg3 0.00387 -0.00154 0.00982
Hg4 -0.00855 0.01630 0.00244
Hg5 0.04093 0.03172 -0.02446
Hg6 -0.00034 0.00130 -0.00138
Hg7 -0.00004 0.00115 0.00272
Au1 0.00289 -0.00105 -0.01919
Au2 0.00211 0.00142 0.00289
Au3 -0.00164 -0.00215 -0.00315
Au4 -0.00249 -0.00992 0.00453
Au5 0.00129 0.00546 0.00808
Au6 -0.06837 -0.08263 0.02552
Au7 0.04000 0.03351 -0.00267
F1 0.00092 0.00413 -0.00358
F2 0.00062 0.00141 -0.00134
F3 -0.00034 -0.00101 0.00336
F4 0.00384 -0.00347 0.00226
F5 0.00097 0.00025 0.00038
F6 0.00044 0.00014 -0.00049
F7 -0.00091 0.00411 0.00385
F8 0.00073 0.00082 0.00131
F9 0.00084 -0.00508 -0.00672
F10 -0.00940 0.00067 0.00207
F11 -0.00059 -0.00435 0.00138
F12 0.00127 0.00085 0.00087
F13 0.00240 0.00263 -0.00023
F14 0.00374 -0.00376 -0.00075
F15 -0.00561 -0.00699 0.01130
F16 -0.00051 -0.00165 -0.00074
F17 -0.00081 0.00383 0.00041
F18 -0.00076 0.00396 -0.00257
F19 -0.00058 0.00079 0.00133
F20 0.00036 -0.00033 0.00132
F21 -0.00151 0.00141 0.00172
F22 -0.00029 -0.00134 0.00193
F23 -0.00078 -0.00018 0.00302
F24 0.00253 0.00213 -0.00077
F25 -0.00020 -0.00479 0.00079
F26 0.00021 -0.00004 -0.00048
F27 -0.00011 -0.00057 -0.00043
F28 -0.00047 -0.00153 -0.00225
F29 -0.00396 0.00363 -0.00093
F30 -0.00346 -0.00842 -0.00158
F31 0.00137 0.00458 0.00073
F32 -0.00110 0.00051 -0.00367

Au6 moved by -0.00121 -0.01495 -0.00001
K1 0.00014 0.00034 -0.00028
K2 -0.00030 -0.00031 -0.00154
K3 0.00103 -0.00085 -0.00039
K4 0.00062 0.00090 -0.00064
K5 -0.00082 -0.00217 0.00121
K6 -0.00622 -0.01067 -0.00310
Rb1 0.00490 -0.00004 -0.00284
Rb2 0.00024 0.00135 -0.00066
Rb3 -0.00022 0.00006 0.00044
Rb4 0.00191 0.00163 -0.00196
Rb5 -0.00151 -0.00075 -0.00088
Rb6 0.00024 -0.00033 0.00002
Tl1 -0.00164 -0.00318 -0.00412
Tl2 0.00316 -0.00259 -0.00005
Tl3 0.00085 0.01466 -0.01417
Tl4 -0.00062 0.00871 0.00554
Tl5 0.00015 0.00383 -0.00287
Tl6 -0.00295 0.00786 0.00856
Hg1 0.00018 0.00021 -0.00225
Hg2 -0.00049 -0.00341 -0.00157
Hg3 0.00220 -0.00150 0.00775
Hg4 0.00492 -0.01486 -0.00049
Hg5 -0.03758 -0.03328 0.02211
Hg6 0.00055 0.00000 0.00097
Hg7 0.00048 0.00081 0.00288
Au1 -0.00220 -0.00015 0.01856
Au2 -0.00214 -0.00111 -0.00134
Au3 -0.00061 0.00125 -0.00195
Au4 0.00322 0.00831 -0.00408
Au5 -0.00023 -0.00452 -0.00845
Au6 0.06992 0.08666 -0.02356
Au7 -0.04224 -0.03401 0.00219
F1 0.00047 0.00414 -0.00380
F2 -0.00083 -0.00202 0.00324
F3 -0.00030 -0.00118 0.00322
F4 0.00378 -0.00345 0.00213
F5 -0.00025 0.00004 -0.00007
F6 0.00004 -0.00066 0.00195
F7 -0.00075 0.00388 0.00385
F8 0.00018 -0.00193 0.00067
F9 0.00093 -0.00500 -0.00628
F10 0.00871 -0.00167 -0.00117
F11 -0.00641 -0.00232 0.00064
F12 0.00123 0.00091 0.00094
F13 0.00415 -0.00141 -0.00657
F14 0.00275 -0.00331 -0.00016
F15 -0.00557 -0.00697 0.01117
F16 -0.00073 -0.00134 -0.00125
F17 -0.00081 -0.00234 0.00009
F18 -0.00140 0.00347 -0.00196
F19 0.00080 0.00007 0.00042
F20 0.00157 0.00038 0.00149
F21 -0.00149 0.00146 0.00184
F22 -0.00035 -0.00134 0.00193
F23 -0.00064 -0.00024 0.00107
F24 0.00246 0.00220 -0.00066
F25 0.00227 -0.00119 0.00138
F26 0.00018 -0.00012 -0.00082
F27 0.00079 -0.00080 0.00046
F28 -0.00047 -0.00154 -0.00218
F29 -0.00398 0.00369 -0.00090
F30 -0.00330 -0.00878 -0.00177
F31 0.00135 0.00445 0.00056
F32 0.00064 0.00001 -0.00247

Au6 moved by 0.00263 0.00471 0.01400
K1 0.00018 0.00014 -0.00047
K2 -0.00013 0.00027 -0.00173
K3 0.00096 -0.00104 -0.00011
K4 0.00040 0.00079 -0.00082
K5 -0.00097 -0.00180 0.00186
K6 -0.00608 -0.01059 -0.00285
Rb1 0.00494 0.00005 -0.00275
Rb2 0.00026 0.00115 -0.00043
Rb3 -0.00015 -0.00062 0.00022
Rb4 0.00179 0.00159 -0.00182
Rb5 -0.00146 -0.00089 -0.00069
Rb6 0.00027 -0.00051 -0.00007
Tl1 -0.00172 -0.00297 -0.00370
Tl2 0.00314 -0.00282 0.00047
Tl3 0.00080 0.01481 -0.01443
Tl4 -0.00072 0.00907 0.00581
Tl5 0.03446 -0.00891 0.04204
Tl6 -0.00284 0.00899 0.01024
Hg1 0.00167 0.00095 -0.00151
Hg2 0.00066 0.00138 -0.00129
Hg3 0.00496 -0.00091 0.01069
Hg4 -0.00057 -0.00366 0.00013
Hg5 -0.00066 0.00243 -0.00496
Hg6 -0.00096 0.00175 -0.00165
Hg7 0.00021 0.00065 0.00286
Au1 -0.00344 -0.01382 0.02993
Au2 0.00161 0.00195 0.00154
Au3 -0.00732 -0.00026 -0.00092
Au4 0.03584 -0.00668 0.01306
Au5 0.00219 0.01638 0.01412
Au6 -0.07221 -0.00819 -0.09008
Au7 0.01326 0.01662 -0.00964
F1 0.00084 0.00399 -0.00340
F2 0.00011 -0.00127 0.00143
F3 -0.00030 -0.00107 0.00328
F4 0.00384 -0.00358 0.00214
F5 0.00027 0.00036 0.00065
F6 0.00173 0.00050 0.00073
F7 -0.00078 0.00378 0.00388
F8 0.00056 0.00016 0.00124
F9 0.00084 -0.00456 -0.00640
F10 -0.00189 0.00174 0.00084
F11 -0.00297 -0.00319 0.00125
F12 0.00120 0.00098 0.00074
F13 0.00398 -0.00165 -0.00401
F14 0.00413 -0.00413 -0.00101
F15 -0.00558 -0.00711 0.01115
F16 -0.00043 -0.00195 -0.00076
F17 -0.00128 0.00184 0.00021
F18 -0.00119 0.00363 -0.00273
F19 -0.00037 0.00078 0.00130
F20 -0.00668 -0.00254 -0.00266
F21 -0.00142 0.00154 0.00161
F22 -0.00036 -0.00122 0.00177
F23 0.00007 0.00039 0.00382
F24 0.00258 0.00226 -0.00091
F25 0.00088 -0.00318 0.00111
F26 0.00016 -0.00011 -0.00054
F27 0.00002 -0.00087 -0.00012
F28 -0.00051 -0.00143 -0.00237
F29 -0.00404 0.00374 -0.00114
F30 -0.00352 -0.00818 -0.00144
F31 0.00134 0.00449 0.00056
F32 0.00033 0.00054 -0.00324

Au6 moved by -0.00263 -0.00471 -0.01400
K1 -0.00036 0.00081 -0.00018
K2 -0.00050 -0.00069 -0.00137
K3 0.00093 -0.00064 -0.00042
K4 0.00043 0.00117 -0.00065
K5 -0.00061 -0.00223 0.00066
K6 -0.00612 -0.01066 -0.00336
Rb1 0.00489 -0.00010 -0.00293
Rb2 0.00029 0.00143 -0.00077
Rb3 0.00012 -0.00009 0.00037
Rb4 0.00186 0.00150 -0.00225
Rb5 -0.00164 -0.00001 -0.00149
Rb6 0.00020 -0.00043 0.00001
Tl1 -0.00161 -0.00321 -0.00425
Tl2 0.00309 -0.00227 -0.00040
Tl3 0.00085 0.01432 -0.01453
Tl4 -0.00018 0.00978 0.00497
Tl5 -0.03762 0.00844 -0.04723
Tl6 -0.00242 0.00630 0.00814
Hg1 0.00017 0.00028 -0.00183
Hg2 0.00023 -0.00299 -0.00088
Hg3 0.00113 -0.00215 0.00689
Hg4 -0.00345 0.00589 0.00163
Hg5 0.00166 -0.00538 0.00366
Hg6 0.00118 -0.00045 0.00125
Hg7 0.00023 0.00130 0.00271
Au1 0.00401 0.01169 -0.02961
Au2 -0.00162 -0.00160 -0.00001
Au3 0.00486 -0.00062 -0.00409
Au4 -0.03381 0.00466 -0.01243
Au5 -0.00101 -0.01451 -0.01379
Au6 0.07555 0.01146 0.09146
Au7 -0.01318 -0.01579 0.00921
F1 0.00054 0.00428 -0.00400
F2 -0.00031 0.00064 0.00050
F3 -0.00034 -0.00111 0.00330
F4 0.00378 -0.00334 0.00225
F5 0.00042 -0.00004 -0.00032
F6 -0.00125 -0.00098 0.00068
F7 -0.00088 0.00421 0.00381
F8 0.00035 -0.00123 0.00074
F9 0.00094 -0.00552 -0.00659
F10 0.00129 -0.00269 0.00007
F11 -0.00402 -0.00349 0.00081
F12 0.00129 0.00078 0.00106
F13 0.00256 0.00287 -0.00268
F14 0.00236 -0.00296 0.00008
F15 -0.00560 -0.00685 0.01132
F16 -0.00081 -0.00104 -0.00123
F17 -0.00036 -0.00044 0.00032
F18 -0.00097 0.00381 -0.00181
F19 0.00058 0.00009 0.00046
F20 0.00863 0.00262 0.00547
F21 -0.00157 0.00133 0.00195
F22 -0.00028 -0.00146 0.00209
F23 -0.00144 -0.00088 0.00018
F24 0.00241 0.00208 -0.00053
F25 0.00118 -0.00281 0.00106
F26 0.00022 -0.00005 -0.00077
F27 0.00067 -0.00049 0.00016
F28 -0.00043 -0.00164 -0.00206
F29 -0.00389 0.00358 -0.00070
F30 -0.00324 -0.00903 -0.00191
F31 0.00138 0.00454 0.00072
F32 -0.00077 -0.00002 -0.00290

Au7 moved by 0.01500 0.00002 0.00002
K1 -0.00002 0.00056 -0.00037
K2 -0.00053 -0.00033 -0.00137
K3 0.00103 -0.00098 -0.00017
K4 0.00028 0.00108 -0.00074
K5 -0.00072 -0.00206 0.00093
K6 -0.00619 -0.01049 -0.00326
Rb1 0.00499 -0.00010 -0.00315
Rb2 0.00025 0.00135 -0.00078
Rb3 0.00015 -0.00015 0.00031
Rb4 0.00185 0.00167 -0.00219
Rb5 -0.00154 -0.00045 -0.00091
Rb6 0.00020 -0.00044 -0.00005
Tl1 -0.00191 -0.00340 -0.00408
Tl2 0.00314 -0.00259 -0.00031
Tl3 0.00071 0.01417 -0.01517
Tl4 -0.00128 0.00918 0.00496
Tl5 -0.00233 0.00274 -0.00650
Tl6 -0.00294 0.00890 0.00835
Hg1 0.00240 0.01604 -0.00344
Hg2 0.00332 -0.01113 -0.01454
Hg3 0.00410 -0.00155 0.00919
Hg4 0.00215 -0.00220 -0.00015
Hg5 0.00058 -0.00350 0.00049
Hg6 -0.00017 0.00071 0.00027
Hg7 0.00364 0.00568 -0.01793
Au1 -0.00486 -0.00073 0.00338
Au2 0.00052 -0.00010 0.00129
Au3 -0.00197 -0.00265 -0.00247
Au4 0.01201 -0.00753 -0.00133
Au5 -0.00071 0.00196 0.00068
Au6 0.04272 0.04082 -0.00530
Au7 -0.06513 -0.03753 0.04053
F1 0.00026 0.00397 -0.00335
F2 -0.00009 0.00003 0.00067
F3 -0.00037 -0.00107 0.00336
F4 0.00397 -0.00345 0.00237
F5 0.00236 0.00061 0.00122
F6 -0.00014 -0.00060 0.00139
F7 -0.00071 0.00374 0.00447
F8 -0.00007 0.00051 0.00090
F9 0.00128 -0.00522 -0.00742
F10 0.00119 -0.00254 -0.00031
F11 -0.00315 -0.00185 -0.00025
F12 0.00123 0.00099 0.00096
F13 0.00504 -0.00058 -0.00501
F14 0.00402 -0.00364 -0.00029
F15 -0.00570 -0.00698 0.01151
F16 0.00012 -0.00146 0.00073
F17 -0.00094 0.00105 0.00048
F18 -0.00275 0.00408 -0.00115
F19 -0.00020 -0.00067 -0.00014
F20 0.00339 0.00052 0.00293
F21 -0.00149 0.00145 0.00186
F22 -0.00034 -0.00140 0.00201
F23 -0.00097 0.00140 0.00102
F24 0.00243 0.00218 -0.00052
F25 0.00231 -0.00466 0.00195
F26 0.00031 0.00001 -0.00064
F27 0.00130 -0.00211 0.00139
F28 -0.00044 -0.00156 -0.00209
F29 -0.00394 0.00369 -0.00073
F30 -0.00335 -0.00752 -0.00098
F31 0.00139 0.00448 0.00080
F32 0.00031 -0.00037 -0.00326

Au7 moved by -0.01500 -0.00002 -0.00002
K1 -0.00017 0.00040 -0.00028
K2 -0.00011 -0.00010 -0.00174
K3 0.00087 -0.00071 -0.00035
K4 0.00055 0.00086 -0.00073
K5 -0.00086 -0.00197 0.00158
K6 -0.00601 -0.01075 -0.00294
Rb1 0.00485 0.00005 -0.00253
Rb2 0.00030 0.00122 -0.00042
Rb3 -0.00018 -0.00055 0.00028
Rb4 0.00179 0.00142 -0.00189
Rb5 -0.00155 -0.00045 -0.00126
Rb6 0.00027 -0.00050 -0.00001
Tl1 -0.00142 -0.00279 -0.00387
Tl2 0.00309 -0.00250 0.00039
Tl3 0.00094 0.01495 -0.01379
Tl4 0.00036 0.00964 0.00582
Tl5 0.00156 -0.00357 0.00353
Tl6 -0.00227 0.00641 0.00999
Hg1 -0.00027 -0.01463 -0.00004
Hg2 -0.00276 0.00949 0.01249
Hg3 0.00195 -0.00150 0.00839
Hg4 -0.00611 0.00419 0.00193
Hg5 0.00077 0.00086 -0.00195
Hg6 0.00037 0.00055 -0.00063
Hg7 -0.00310 -0.00377 0.02385
Au1 0.00543 -0.00039 -0.00435
Au2 -0.00054 0.00043 0.00023
Au3 -0.00029 0.00185 -0.00253
Au4 -0.01196 0.00652 0.00231
Au5 0.00170 -0.00122 -0.00151
Au6 -0.03888 -0.03521 0.00726
Au7 0.06400 0.03534 -0.04182
F1 0.00111 0.00431 -0.00405
F2 -0.00011 -0.00064 0.00125
F3 -0.00027 -0.00111 0.00321
F4 0.00365 -0.00346 0.00202
F5 -0.00168 -0.00028 -0.00089
F6 0.00063 0.00011 0.00000
F7 -0.00095 0.00424 0.00323
F8 0.00096 -0.00162 0.00105
F9 0.00050 -0.00486 -0.00559
F10 -0.00189 0.00158 0.00123
F11 -0.00383 -0.00484 0.00227
F12 0.00126 0.00077 0.00083
F13 0.00153 0.00176 -0.00182
F14 0.00248 -0.00343 -0.00061
F15 -0.00547 -0.00697 0.01096
F16 -0.00136 -0.00153 -0.00271
F17 -0.00069 0.00036 0.00006
F18 0.00053 0.00339 -0.00330
F19 0.00047 0.00150 0.00186
F20 -0.00142 -0.00048 -0.00009
F21 -0.00150 0.00142 0.00169
F22 -0.00030 -0.00128 0.00185
F23 -0.00046 -0.00186 0.00308
F24 0.00257 0.00215 -0.00092
F25 -0.00023 -0.00137 0.00025
F26 0.00008 -0.00016 -0.00067
F27 -0.00059 0.00079 -0.00135
F28 -0.00050 -0.00151 -0.00235
F29 -0.00399 0.00363 -0.00110
F30 -0.00341 -0.00967 -0.00236
F31 0.00132 0.00454 0.00048
F32 -0.00079 0.00092 -0.00292

Au7 moved by 0.00121 0.01495 0.00001
K1 0.00046 0.00053 -0.00044
K2 -0.00012 -0.00077 -0.00141
K3 0.00103 -0.00108 -0.00021
K4 0.00039 0.00131 -0.00079
K5 -0.00102 -0.00259 0.00091
K6 -0.00611 -0.01051 -0.00305
Rb1 0.00495 -0.00015 -0.00289
Rb2 0.00018 0.00161 -0.00091
Rb3 0.00008 0.00084 0.00064
Rb4 0.00183 0.00164 -0.00199
Rb5 -0.00155 -0.00044 -0.00102
Rb6 0.00018 -0.00013 0.00019
Tl1 -0.00178 -0.00326 -0.00410
Tl2 0.00320 -0.00252 -0.00026
Tl3 0.00093 0.01485 -0.01360
Tl4 -0.00108 0.00965 0.00496
Tl5 -0.00384 0.01424 -0.02705
Tl6 -0.00342 0.00819 0.00844
Hg1 0.01846 0.07590 -0.01570
Hg2 -0.01596 0.01740 0.04021
Hg3 0.00275 -0.00142 0.00921
Hg4 -0.00222 -0.00041 0.00046
Hg5 -0.00064 -0.00224 -0.00061
Hg6 -0.00007 0.00338 -0.00014
Hg7 0.00270 -0.00493 -0.00294
Au1 0.00155 -0.00154 0.00210
Au2 -0.00001 0.00126 0.00133
Au3 0.00136 0.00169 -0.00001
Au4 -0.00854 0.00428 0.00047
Au5 0.00050 0.00031 -0.00057
Au6 0.04788 0.03562 -0.00039
Au7 -0.04193 -0.13631 -0.00019
F1 0.00040 0.00402 -0.00365
F2 -0.00001 -0.00032 0.00049
F3 -0.00031 -0.00140 0.00313
F4 0.00368 -0.00334 0.00206
F5 0.00151 0.00120 0.00225
F6 -0.00056 -0.00289 0.00551
F7 -0.00079 0.00400 0.00363
F8 -0.00206 -0.00661 -0.00165
F9 0.00104 -0.00505 -0.00645
F10 0.00129 -0.00264 -0.00030
F11 -0.00044 -0.00313 -0.00186
F12 0.00126 0.00096 0.00097
F13 0.00345 0.00031 -0.00349
F14 0.00322 -0.00352 -0.00037
F15 -0.00549 -0.00682 0.01106
F16 -0.00142 -0.00062 -0.00231
F17 -0.00103 0.00046 0.00057
F18 -0.00170 0.00366 -0.00155
F19 0.00374 -0.00273 -0.00096
F20 0.00130 0.00069 0.00059
F21 -0.00148 0.00146 0.00182
F22 -0.00034 -0.00147 0.00196
F23 -0.00242 0.00056 0.00374
F24 0.00235 0.00221 -0.00039
F25 0.00074 -0.00224 0.00162
F26 0.00017 -0.00025 -0.00103
F27 0.00076 0.00004 0.00140
F28 -0.00044 -0.00171 -0.00211
F29 -0.00397 0.00377 -0.00080
F30 -0.00328 -0.00825 -0.00136
F31 0.00136 0.00430 0.00049
F32 -0.00069 0.00087 -0.00365

Au7 moved by -0.00121 -0.01495 -0.00001
K1 -0.00064 0.00042 -0.00021
K2 -0.00053 0.00033 -0.00169
K3 0.00087 -0.00061 -0.00032
K4 0.00043 0.00065 -0.00069
K5 -0.00056 -0.00145 0.00159
K6 -0.00608 -0.01073 -0.00314
Rb1 0.00489 0.00010 -0.00279
Rb2 0.00036 0.00096 -0.00029
Rb3 -0.00010 -0.00152 -0.00004
Rb4 0.00182 0.00146 -0.00209
Rb5 -0.00155 -0.00046 -0.00115
Rb6 0.00028 -0.00080 -0.00024
Tl1 -0.00155 -0.00293 -0.00386
Tl2 0.00303 -0.00257 0.00033
Tl3 0.00072 0.01427 -0.01534
Tl4 0.00016 0.00917 0.00581
Tl5 0.00316 -0.01441 0.02293
Tl6 -0.00183 0.00710 0.00989
Hg1 -0.01767 -0.08048 0.01283
Hg2 0.01722 -0.01983 -0.04383
Hg3 0.00330 -0.00160 0.00835
Hg4 -0.00178 0.00255 0.00132
Hg5 0.00200 -0.00044 -0.00085
Hg6 0.00029 -0.00208 -0.00024
Hg7 -0.00218 0.00699 0.00821
Au1 -0.00087 0.00035 -0.00323
Au2 -0.00004 -0.00094 0.00020
Au3 -0.00357 -0.00231 -0.00480
Au4 0.00901 -0.00594 0.00022
Au5 0.00049 0.00045 -0.00025
Au6 -0.04386 -0.03113 0.00246
Au7 0.04062 0.14161 0.00161
F1 0.00097 0.00425 -0.00373
F2 -0.00019 -0.00030 0.00143
F3 -0.00033 -0.00079 0.00344
F4 0.00394 -0.00357 0.00234
F5 -0.00089 -0.00083 -0.00191
F6 0.00101 0.00232 -0.00399
F7 -0.00086 0.00399 0.00406
F8 0.00295 0.00548 0.00365
F9 0.00075 -0.00505 -0.00658
F10 -0.00194 0.00166 0.00120
F11 -0.00659 -0.00354 0.00398
F12 0.00123 0.00080 0.00083
F13 0.00309 0.00088 -0.00328
F14 0.00326 -0.00354 -0.00053
F15 -0.00569 -0.00713 0.01140
F16 0.00018 -0.00236 0.00029
F17 -0.00060 0.00094 -0.00002
F18 -0.00044 0.00377 -0.00300
F19 -0.00344 0.00354 0.00262
F20 0.00069 -0.00064 0.00224
F21 -0.00152 0.00141 0.00174
F22 -0.00031 -0.00121 0.00189
F23 0.00097 -0.00095 0.00037
F24 0.00264 0.00212 -0.00104
F25 0.00138 -0.00376 0.00059
F26 0.00022 0.00010 -0.00029
F27 -0.00004 -0.00143 -0.00134
F28 -0.00051 -0.00137 -0.00233
F29 -0.00396 0.00356 -0.00103
F30 -0.00348 -0.00895 -0.00199
F31 0.00135 0.00472 0.00078
F32 0.00022 -0.00035 -0.00250

Au7 moved by 0.00263 0.00471 0.01400
K1 -0.00029 0.00080 -0.00021
K2 -0.00033 -0.00065 -0.00139
K3 0.00108 -0.00096 -0.00034
K4 0.00025 0.00113 -0.00095
K5 -0.00082 -0.00180 0.00118
K6 -0.00590 -0.01072 -0.00273
Rb1 0.00493 0.00001 -0.00279
Rb2 0.00031 0.00125 -0.00030
Rb3 0.00004 -0.00020 0.00035
Rb4 0.00176 0.00168 -0.00170
Rb5 -0.00183 -0.00085 -0.00090
Rb6 0.00014 -0.00036 0.00026
Tl1 -0.00172 -0.00309 -0.00395
Tl2 0.00317 -0.00259 0.00034
Tl3 0.00085 0.01400 -0.01402
Tl4 -0.00127 0.00958 0.00485
Tl5 0.00093 -0.01123 0.01315
Tl6 -0.00320 0.00855 0.00901
Hg1 0.00672 0.02045 -0.01359
Hg2 -0.02005 0.03514 0.05396
Hg3 0.00263 0.00022 0.00914
Hg4 -0.00148 -0.00176 -0.00115
Hg5 0.00113 -0.00158 -0.00112
Hg6 0.00000 0.00215 -0.00048
Hg7 -0.01896 -0.00913 0.04947
Au1 0.00096 -0.00086 0.00371
Au2 0.00017 0.00087 0.00128
Au3 0.00118 0.00511 0.00004
Au4 -0.01081 0.00572 -0.00167
Au5 0.00104 0.00104 -0.00015
Au6 0.01559 0.01601 -0.00811
Au7 0.01583 -0.05139 -0.09896
F1 0.00059 0.00372 -0.00362
F2 -0.00003 -0.00042 0.00100
F3 -0.00042 -0.00098 0.00303
F4 0.00390 -0.00335 0.00210
F5 0.00129 0.00113 0.00179
F6 0.00079 0.00081 -0.00286
F7 -0.00078 0.00390 0.00364
F8 -0.00013 -0.00130 0.00039
F9 0.00111 -0.00502 -0.00660
F10 -0.00119 0.00032 0.00102
F11 -0.00410 -0.00472 -0.00033
F12 0.00120 0.00095 0.00083
F13 0.00439 0.00011 -0.00414
F14 0.00299 -0.00359 -0.00036
F15 -0.00561 -0.00694 0.01115
F16 -0.00035 -0.00018 0.00033
F17 -0.00107 0.00031 0.00078
F18 0.00166 0.00175 -0.00652
F19 0.00521 -0.00405 -0.00244
F20 0.00295 -0.00019 0.00319
F21 -0.00149 0.00148 0.00172
F22 -0.00034 -0.00119 0.00167
F23 -0.00307 -0.00379 0.00506
F24 0.00257 0.00209 -0.00083
F25 0.00187 -0.00333 0.00196
F26 0.00025 0.00008 -0.00106
F27 0.00121 -0.00149 0.00180
F28 -0.00054 -0.00165 -0.00240
F29 -0.00395 0.00361 -0.00095
F30 -0.00331 -0.00860 -0.00159
F31 0.00135 0.00449 0.00038
F32 0.00097 -0.00053 -0.00035

Au7 moved by -0.00263 -0.00471 -0.01400
K1 0.00010 0.00015 -0.00043
K2 -0.00032 0.00022 -0.00171
K3 0.00082 -0.00072 -0.00018
K4 0.00058 0.00082 -0.00052
K5 -0.00076 -0.00224 0.00132
K6 -0.00629 -0.01052 -0.00348
Rb1 0.00491 -0.00005 -0.00289
Rb2 0.00023 0.00132 -0.00090
Rb3 -0.00006 -0.00049 0.00024
Rb4 0.00189 0.00142 -0.00238
Rb5 -0.00128 -0.00005 -0.00127
Rb6 0.00033 -0.00057 -0.00032
Tl1 -0.00160 -0.00310 -0.00401
Tl2 0.00306 -0.00251 -0.00028
Tl3 0.00080 0.01514 -0.01493
Tl4 0.00037 0.00923 0.00593
Tl5 -0.00162 0.01091 -0.01657
Tl6 -0.00205 0.00676 0.00932
Hg1 -0.00480 -0.01919 0.01039
Hg2 0.02216 -0.03967 -0.05942
Hg3 0.00341 -0.00324 0.00843
Hg4 -0.00250 0.00390 0.00294
Hg5 0.00020 -0.00111 -0.00035
Hg6 0.00022 -0.00087 0.00011
Hg7 0.01814 0.01062 -0.04142
Au1 -0.00010 -0.00028 -0.00461
Au2 -0.00019 -0.00055 0.00026
Au3 -0.00339 -0.00566 -0.00490
Au4 0.01147 -0.00739 0.00212
Au5 -0.00003 -0.00026 -0.00067
Au6 -0.01378 -0.01283 0.01009
Au7 -0.01589 0.05479 0.09943
F1 0.00078 0.00455 -0.00376
F2 -0.00018 -0.00019 0.00091
F3 -0.00022 -0.00121 0.00355
F4 0.00371 -0.00356 0.00229
F5 -0.00064 -0.00078 -0.00144
F6 -0.00032 -0.00134 0.00436
F7 -0.00088 0.00409 0.00406
F8 0.00101 0.00015 0.00155
F9 0.00068 -0.00507 -0.00643
F10 0.00054 -0.00131 -0.00011
F11 -0.00288 -0.00201 0.00234
F12 0.00129 0.00081 0.00097
F13 0.00218 0.00109 -0.00264
F14 0.00348 -0.00348 -0.00054
F15 -0.00557 -0.00701 0.01131
F16 -0.00093 -0.00281 -0.00241
F17 -0.00056 0.00110 -0.00024
F18 -0.00381 0.00567 0.00197
F19 -0.00500 0.00495 0.00421
F20 -0.00100 0.00024 -0.00039
F21 -0.00151 0.00139 0.00184
F22 -0.00030 -0.00148 0.00219
F23 0.00170 0.00341 -0.00099
F24 0.00242 0.00225 -0.00060
F25 0.00020 -0.00263 0.00022
F26 0.00014 -0.00024 -0.00024
F27 -0.00053 0.00019 -0.00178
F28 -0.00041 -0.00142 -0.00204
F29 -0.00398 0.00371 -0.00088
F30 -0.00344 -0.00860 -0.00176
F31 0.00137 0.00453 0.00090
F32 -0.00139 0.00101 -0.00574

F1 moved by 0.01500 0.00002 0.00002
K1 -0.00013 0.00042 -0.00020
K2 -0.00036 -0.00024 -0.00149
K3 0.00107 -0.00098 -0.00044
K4 0.00039 0.00097 -0.00065
K5 -0.00079 -0.00208 0.00148
K6 -0.00293 -0.01385 -0.00173
Rb1 0.00671 0.00013 -0.00215
Rb2 0.00011 0.00120 -0.00039
Rb3 -0.00002 -0.00035 0.00047
Rb4 0.00343 0.00366 -0.00318
Rb5 -0.00208 -0.00088 -0.00134
Rb6 0.00044 -0.00042 0.00017
Tl1 -0.00293 -0.00229 -0.00379
Tl2 0.00349 -0.00272 0.00017
Tl3 -0.00032 0.01508 -0.01471
Tl4 -0.00058 0.00902 0.00476
Tl5 -0.00011 -0.00058 -0.00137
Tl6 0.00848 0.00959 0.00188
Hg1 0.00097 0.00071 -0.00173
Hg2 0.00063 -0.00054 -0.00077
Hg3 0.02539 -0.00437 0.03582
Hg4 -0.00205 0.00109 0.00111
Hg5 0.00081 -0.00061 0.00007
Hg6 0.00043 0.00062 -0.00093
Hg7 0.00176 0.00045 0.00027
Au1 -0.00052 -0.00046 -0.00113
Au2 0.00051 0.00114 0.00034
Au3 -0.00116 -0.00093 -0.00380
Au4 0.00129 -0.00154 -0.00112
Au5 -0.00414 0.00144 0.00371
Au6 0.00071 0.00180 0.00123
Au7 -0.00027 0.00020 -0.00025
F1 -0.07673 -0.00053 -0.03987
F2 -0.00008 -0.00055 0.00098
F3 -0.00007 -0.00115 0.00274
F4 0.00369 -0.00344 0.00239
F5 0.00012 0.00035 0.00033
F6 0.00026 -0.00015 0.00045
F7 0.02252 0.00646 0.01494
F8 0.00037 -0.00031 0.00098
F9 0.00095 -0.00489 -0.00582
F10 -0.00024 -0.00059 0.00023
F11 -0.00380 -0.00355 0.00140
F12 0.00111 0.00095 0.00096
F13 0.00386 0.00165 -0.00284
F14 0.02043 -0.01029 0.00244
F15 -0.00464 -0.00727 0.01071
F16 -0.00070 -0.00159 -0.00135
F17 -0.00083 0.00076 0.00011
F18 -0.00184 0.01281 0.00213
F19 0.00021 0.00021 0.00066
F20 0.00085 0.00010 0.00140
F21 -0.00135 0.00076 0.00192
F22 -0.00093 -0.00060 0.00171
F23 -0.00053 -0.00005 0.00175
F24 0.00249 0.00228 -0.00090
F25 0.00111 -0.00294 0.00115
F26 0.00020 -0.00012 -0.00075
F27 0.00016 -0.00082 0.00005
F28 -0.00054 -0.00159 -0.00240
F29 -0.00384 0.00366 -0.00112
F30 -0.00234 -0.00857 -0.00272
F31 0.00216 0.00413 0.00093
F32 -0.00029 0.00015 -0.00289

F1 moved by -0.01500 -0.00002 -0.00002
K1 -0.00006 0.00054 -0.00044
K2 -0.00028 -0.00019 -0.00159
K3 0.00083 -0.00070 -0.00009
K4 0.00044 0.00098 -0.00081
K5 -0.00079 -0.00196 0.00103
K6 -0.00922 -0.00756 -0.00443
Rb1 0.00315 -0.00017 -0.00352
Rb2 0.00044 0.00137 -0.00082
Rb3 0.00000 -0.00035 0.00013
Rb4 -0.00015 -0.00072 -0.00069
Rb5 -0.00103 -0.00002 -0.00084
Rb6 0.00003 -0.00053 -0.00022
Tl1 -0.00040 -0.00392 -0.00419
Tl2 0.00274 -0.00236 -0.00011
Tl3 0.00198 0.01404 -0.01428
Tl4 -0.00033 0.00979 0.00602
Tl5 -0.00064 -0.00018 -0.00172
Tl6 -0.01185 0.00628 0.01551
Hg1 0.00085 0.00052 -0.00164
Hg2 0.00024 -0.00110 -0.00140
Hg3 -0.02026 0.00129 -0.02028
Hg4 -0.00194 0.00106 0.00067
Hg5 0.00050 -0.00209 -0.00151
Hg6 -0.00022 0.00063 0.00057
Hg7 -0.00134 0.00152 0.00529
Au1 0.00118 -0.00068 -0.00002
Au2 -0.00053 -0.00082 0.00120
Au3 -0.00108 0.00005 -0.00131
Au4 -0.00047 -0.00016 0.00168
Au5 0.00507 -0.00066 -0.00452
Au6 0.00087 0.00133 0.00103
Au7 0.00058 0.00070 -0.00037
F1 0.07716 0.00830 0.03450
F2 -0.00012 -0.00005 0.00092
F3 -0.00056 -0.00103 0.00384
F4 0.00391 -0.00346 0.00199
F5 0.00055 -0.00002 0.00001
F6 0.00022 -0.00039 0.00102
F7 -0.02340 0.00161 -0.00656
F8 0.00055 -0.00075 0.00098
F9 0.00083 -0.00519 -0.00718
F10 -0.00041 -0.00041 0.00066
F11 -0.00318 -0.00313 0.00066
F12 0.00139 0.00080 0.00085
F13 0.00269 -0.00046 -0.00394
F14 -0.01438 0.00348 -0.00335
F15 -0.00651 -0.00668 0.01176
F16 -0.00055 -0.00140 -0.00064
F17 -0.00080 0.00065 0.00043
F18 -0.00023 -0.00545 -0.00660
F19 0.00001 0.00066 0.00110
F20 0.00116 -0.00004 0.00144
F21 -0.00165 0.00212 0.00165
F22 0.00030 -0.00207 0.00215
F23 -0.00091 -0.00034 0.00235
F24 0.00251 0.00204 -0.00054
F25 0.00095 -0.00304 0.00102
F26 0.00018 -0.00003 -0.00056
F27 0.00054 -0.00053 -0.00002
F28 -0.00040 -0.00148 -0.00204
F29 -0.00410 0.00365 -0.00071
F30 -0.00443 -0.00859 -0.00062
F31 0.00053 0.00488 0.00036
F32 -0.00016 0.00037 -0.00324

F1 moved by 0.00121 0.01495 0.00001
K1 -0.00012 0.00022 -0.00030
K2 -0.00036 -0.00010 -0.00160
K3 0.00092 -0.00200 -0.00016
K4 0.00040 0.00100 -0.00061
K5 -0.00071 -0.00210 0.00105
K6 -0.00814 -0.00381 -0.00462
Rb1 0.00512 0.00610 0.00146
Rb2 0.00034 0.00063 -0.00013
Rb3 -0.00001 -0.00040 0.00056
Rb4 0.00247 0.00505 -0.00265
Rb5 -0.00194 -0.00184 -0.00148
Rb6 0.00026 -0.00035 0.00067
Tl1 -0.00184 -0.00445 -0.00446
Tl2 0.00281 -0.00632 0.00071
Tl3 0.00044 0.01657 -0.01355
Tl4 -0.00067 0.00898 0.00558
Tl5 -0.00038 -0.00059 -0.00140
Tl6 0.00171 0.01673 0.00607
Hg1 0.00099 0.00060 -0.00180
Hg2 0.00052 -0.00060 -0.00095
Hg3 0.00362 0.00274 0.00904
Hg4 -0.00212 0.00116 0.00091
Hg5 0.00073 -0.00151 -0.00042
Hg6 0.00004 0.00040 -0.00007
Hg7 0.00174 0.00035 -0.00192
Au1 0.00028 -0.00032 -0.00233
Au2 0.00015 0.00083 -0.00012
Au3 -0.00087 -0.00086 -0.00203
Au4 0.00028 -0.00066 0.00090
Au5 -0.00142 0.00041 0.00032
Au6 0.00094 0.00156 0.00096
Au7 -0.00005 0.00033 -0.00069
F1 -0.01007 -0.03030 -0.01068
F2 -0.00010 -0.00022 0.00084
F3 -0.00026 -0.00122 0.00268
F4 0.00448 -0.00454 0.00273
F5 0.00031 0.00012 0.00012
F6 0.00024 -0.00006 0.00052
F7 0.00374 -0.00102 0.00643
F8 0.00042 -0.00038 0.00090
F9 0.00105 -0.00440 -0.00676
F10 -0.00034 -0.00046 0.00029
F11 -0.00353 -0.00326 0.00162
F12 0.00148 0.00223 0.00115
F13 0.00267 -0.00051 -0.00071
F14 -0.00113 -0.00408 -0.00142
F15 -0.00587 -0.00809 0.01119
F16 -0.00064 -0.00166 -0.00109
F17 -0.00074 0.00080 0.00008
F18 0.00392 0.01569 0.00812
F19 0.00019 0.00018 0.00067
F20 0.00098 0.00008 0.00139
F21 -0.00147 0.00369 0.00135
F22 -0.00014 0.00071 0.00103
F23 -0.00069 -0.00015 0.00205
F24 0.00254 0.00318 -0.00066
F25 0.00106 -0.00323 0.00118
F26 0.00022 -0.00023 -0.00094
F27 0.00031 -0.00058 -0.00003
F28 -0.00045 -0.00109 -0.00254
F29 -0.00371 0.00490 -0.00073
F30 -0.00006 -0.00805 -0.00316
F31 0.00096 0.00349 -0.00108
F32 -0.00051 0.00070 -0.00145

F1 moved by -0.00121 -0.01495 -0.00001
K1 -0.00006 0.00073 -0.00035
K2 -0.00028 -0.00033 -0.00151
K3 0.00097 0.00031 -0.00035
K4 0.00043 0.00096 -0.00086
K5 -0.00087 -0.00194 0.00145
K6 -0.00373 -0.01806 -0.00138
Rb1 0.00474 -0.00589 -0.00683
Rb2 0.00020 0.00195 -0.00109
Rb3 -0.00002 -0.00030 0.00003
Rb4 0.00110 -0.00200 -0.00137
Rb5 -0.00116 0.00095 -0.00068
Rb6 0.00022 -0.00059 -0.00074
Tl1 -0.00150 -0.00173 -0.00349
Tl2 0.00342 0.00123 -0.00067
Tl3 0.00120 0.01255 -0.01544
Tl4 -0.00024 0.00985 0.00522
Tl5 -0.00037 -0.00018 -0.00172
Tl6 -0.00689 -0.00142 0.01226
Hg1 0.00082 0.00063 -0.00157
Hg2 0.00035 -0.00104 -0.00123
Hg3 0.00277 -0.00581 0.00896
Hg4 -0.00186 0.00098 0.00086
Hg5 0.00059 -0.00117 -0.00104
Hg6 0.00018 0.00087 -0.00029
Hg7 -0.00134 0.00161 0.00758
Au1 0.00039 -0.00083 0.00122
Au2 -0.00019 -0.00051 0.00167
Au3 -0.00138 -0.00002 -0.00298
Au4 0.00056 -0.00105 -0.00036
Au5 0.00239 0.00039 -0.00117
Au6 0.00065 0.00157 0.00130
Au7 0.00036 0.00057 0.00006
F1 0.01105 0.03944 0.00257
F2 -0.00010 -0.00040 0.00109
F3 -0.00038 -0.00097 0.00391
F4 0.00315 -0.00238 0.00168
F5 0.00035 0.00022 0.00023
F6 0.00023 -0.00048 0.00097
F7 -0.00548 0.00894 0.00122
F8 0.00050 -0.00069 0.00106
F9 0.00074 -0.00570 -0.00628
F10 -0.00032 -0.00054 0.00062
F11 -0.00345 -0.00342 0.00042
F12 0.00101 -0.00047 0.00065
F13 0.00388 0.00173 -0.00610
F14 0.00759 -0.00307 0.00047
F15 -0.00531 -0.00587 0.01128
F16 -0.00060 -0.00132 -0.00089
F17 -0.00089 0.00061 0.00046
F18 -0.00628 -0.00862 -0.01294
F19 0.00002 0.00069 0.00109
F20 0.00104 -0.00001 0.00147
F21 -0.00152 -0.00085 0.00222
F22 -0.00051 -0.00339 0.00284
F23 -0.00075 -0.00024 0.00208
F24 0.00245 0.00116 -0.00076
F25 0.00100 -0.00274 0.00099
F26 0.00017 0.00007 -0.00035
F27 0.00040 -0.00077 0.00006
F28 -0.00049 -0.00198 -0.00188
F29 -0.00421 0.00243 -0.00110
F30 -0.00659 -0.00909 -0.00020
F31 0.00176 0.00555 0.00238
F32 0.00006 -0.00017 -0.00473

F1 moved by 0.00263 0.00471 0.01400
K1 -0.00009 0.00031 -0.00188
K2 -0.00022 -0.00057 -0.00330
K3 0.00075 -0.00144 0.00139
K4 0.00046 0.00110 -0.00174
K5 -0.00069 -0.00261 -0.00026
K6 -0.00670 -0.00673 -0.00032
Rb1 0.00468 0.00308 0.00199
Rb2 0.00021 0.00182 -0.00128
Rb3 -0.00012 0.00009 -0.00106
Rb4 0.00326 0.00315 -0.00031
Rb5 -0.00167 -0.00088 0.00050
Rb6 0.00036 0.00024 -0.00180
Tl1 -0.00188 -0.00378 -0.00193
Tl2 0.00285 -0.00400 0.00035
Tl3 0.00010 0.01515 -0.01993
Tl4 -0.00108 0.00989 0.00689
Tl5 -0.00020 -0.00053 -0.00417
Tl6 -0.01862 0.00509 0.03032
Hg1 0.00093 0.00082 -0.00195
Hg2 0.00036 -0.00122 -0.00349
Hg3 0.04656 -0.00275 0.07196
Hg4 -0.00150 0.00057 0.00031
Hg5 0.00086 -0.00022 -0.00168
Hg6 0.00021 0.00121 -0.00153
Hg7 0.00139 -0.00070 0.00245
Au1 -0.00017 -0.00079 0.00130
Au2 -0.00044 0.00069 0.00127
Au3 -0.00377 -0.00030 0.00330
Au4 0.00107 -0.00101 -0.00051
Au5 -0.00335 0.00318 -0.00241
Au6 0.00014 0.00176 0.00147
Au7 0.00035 0.00039 -0.00041
F1 -0.04748 -0.01114 -0.08955
F2 0.00014 -0.00135 0.00289
F3 -0.00019 -0.00169 0.00461
F4 0.00513 -0.00414 0.00478
F5 0.00003 0.00061 0.00140
F6 0.00004 -0.00078 0.00261
F7 0.01890 0.00594 0.00411
F8 0.00064 -0.00102 0.00179
F9 0.00138 -0.00509 -0.00958
F10 -0.00042 -0.00079 0.00121
F11 -0.00389 -0.00311 0.00070
F12 0.00100 0.00176 -0.00029
F13 0.00373 0.00096 -0.00742
F14 0.00392 -0.00760 -0.00880
F15 -0.00693 -0.00698 0.01318
F16 0.00011 -0.00065 0.00176
F17 -0.00113 0.00048 0.00088
F18 0.00142 0.01516 -0.00185
F19 -0.00036 0.00098 0.00230
F20 0.00167 0.00053 0.00298
F21 -0.00104 0.00122 0.00112
F22 -0.00035 -0.00252 0.00161
F23 -0.00120 0.00011 0.00362
F24 0.00211 0.00326 0.00005
F25 0.00133 -0.00305 0.00158
F26 0.00003 -0.00054 0.00124
F27 0.00051 -0.00137 -0.00049
F28 -0.00040 -0.00151 -0.00130
F29 -0.00276 0.00543 -0.00056
F30 -0.00091 -0.00889 -0.00537
F31 0.00159 0.00378 0.00207
F32 -0.00068 0.00099 -0.00477

F1 moved by -0.00263 -0.00471 -0.01400
K1 -0.00010 0.00064 0.00123
K2 -0.00042 0.00015 0.00020
K3 0.00115 -0.00024 -0.00191
K4 0.00036 0.00086 0.00027
K5 -0.00089 -0.00143 0.00275
K6 -0.00551 -0.01449 -0.00587
Rb1 0.00519 -0.00262 -0.00717
Rb2 0.00034 0.00075 0.00007
Rb3 0.00009 -0.00079 0.00165
Rb4 0.00038 -0.00006 -0.00375
Rb5 -0.00143 -0.00002 -0.00268
Rb6 0.00011 -0.00117 0.00173
Tl1 -0.00145 -0.00240 -0.00601
Tl2 0.00337 -0.00114 -0.00027
Tl3 0.00153 0.01400 -0.00904
Tl4 0.00017 0.00895 0.00390
Tl5 -0.00056 -0.00025 0.00106
Tl6 0.01358 0.01034 -0.01183
Hg1 0.00089 0.00042 -0.00142
Hg2 0.00051 -0.00042 0.00131
Hg3 -0.04393 0.00002 -0.05836
Hg4 -0.00249 0.00157 0.00146
Hg5 0.00045 -0.00248 0.00022
Hg6 0.00002 0.00006 0.00119
Hg7 -0.00097 0.00267 0.00314
Au1 0.00086 -0.00036 -0.00245
Au2 0.00041 -0.00036 0.00023
Au3 0.00162 -0.00057 -0.00849
Au4 -0.00025 -0.00072 0.00102
Au5 0.00444 -0.00249 0.00158
Au6 0.00146 0.00137 0.00079
Au7 -0.00005 0.00052 -0.00021
F1 0.05151 0.01879 0.08545
F2 -0.00034 0.00074 -0.00097
F3 -0.00044 -0.00050 0.00197
F4 0.00251 -0.00279 -0.00036
F5 0.00064 -0.00027 -0.00105
F6 0.00043 0.00024 -0.00112
F7 -0.02016 0.00201 0.00362
F8 0.00028 -0.00006 0.00018
F9 0.00040 -0.00500 -0.00344
F10 -0.00024 -0.00020 -0.00030
F11 -0.00309 -0.00357 0.00135
F12 0.00149 0.00001 0.00208
F13 0.00281 0.00021 0.00066
F14 0.00259 0.00056 0.00797
F15 -0.00426 -0.00699 0.00930
F16 -0.00134 -0.00234 -0.00373
F17 -0.00050 0.00093 -0.00033
F18 -0.00362 -0.00803 -0.00265
F19 0.00056 -0.00011 -0.00053
F20 0.00035 -0.00046 -0.00013
F21 -0.00196 0.00167 0.00244
F22 -0.00029 -0.00014 0.00224
F23 -0.00025 -0.00050 0.00050
F24 0.00288 0.00110 -0.00147
F25 0.00074 -0.00293 0.00059
F26 0.00035 0.00038 -0.00253
F27 0.00021 0.00002 0.00052
F28 -0.00054 -0.00156 -0.00313
F29 -0.00515 0.00192 -0.00127
F30 -0.00585 -0.00828 0.00201
F31 0.00113 0.00523 -0.00081
F32 0.00022 -0.00046 -0.00138

F2 moved by 0.01500 0.00002 0.00002
K1 0.00242 0.00096 0.00028
K2 -0.00021 -0.00022 -0.00128
K3 0.00097 -0.00084 -0.00035
K4 0.00252 0.00187 0.00017
K5 -0.00099 -0.00215 0.00123
K6 -0.00611 -0.01057 -0.00332
Rb1 0.00495 -0.00006 -0.00306
Rb2 -0.00055 0.00118 -0.00103
Rb3 0.00558 -0.00333 0.00041
Rb4 0.00183 0.00162 -0.00236
Rb5 -0.00158 -0.00040 -0.00123
Rb6 0.00232 -0.00033 -0.00020
Tl1 -0.00169 -0.00319 -0.00421
Tl2 0.00348 -0.00241 -0.00042
Tl3 0.00016 0.01548 -0.01481
Tl4 -0.00017 0.00952 0.00578
Tl5 -0.00386 0.00002 0.00097
Tl6 -0.00261 0.00752 0.00873
Hg1 0.00081 0.00078 -0.00149
Hg2 0.00009 -0.00024 -0.00040
Hg3 0.00307 -0.00157 0.00870
Hg4 -0.00202 0.00110 0.00099
Hg5 0.00704 -0.00897 0.00759
Hg6 -0.00150 -0.00057 0.00012
Hg7 0.00011 0.00116 0.00278
Au1 0.00026 -0.00074 -0.00059
Au2 -0.00003 0.00012 0.00114
Au3 -0.00134 -0.00038 -0.00258
Au4 -0.00014 -0.00023 -0.00008
Au5 0.00045 0.00039 -0.00050
Au6 0.00164 0.00224 0.00097
Au7 0.00016 0.00055 -0.00027
F1 0.00071 0.00413 -0.00344
F2 -0.02981 0.01021 -0.00947
F3 0.00006 -0.00209 0.00433
F4 0.00377 -0.00355 0.00225
F5 0.00046 0.00041 0.00010
F6 0.00405 0.00250 0.00028
F7 -0.00079 0.00396 0.00418
F8 0.00120 -0.00054 0.00013
F9 0.00088 -0.00502 -0.00633
F10 0.01059 -0.00294 0.00505
F11 -0.00341 -0.00344 0.00098
F12 0.00130 0.00092 0.00112
F13 0.00331 0.00058 -0.00319
F14 0.00328 -0.00343 -0.00026
F15 -0.00567 -0.00716 0.01144
F16 -0.00058 -0.00168 -0.00125
F17 -0.00023 0.00014 -0.00541
F18 -0.00110 0.00361 -0.00206
F19 -0.00027 -0.00082 0.00035
F20 0.00140 -0.00079 0.00114
F21 -0.00145 0.00145 0.00189
F22 -0.00045 -0.00126 0.00212
F23 -0.00045 -0.00004 0.00157
F24 0.00238 0.00223 -0.00020
F25 0.00085 -0.00306 0.00111
F26 0.00203 -0.00015 -0.00064
F27 0.00033 -0.00063 -0.00011
F28 -0.00129 -0.00184 -0.00303
F29 -0.00401 0.00361 -0.00073
F30 -0.00336 -0.00844 -0.00151
F31 0.00147 0.00458 0.00094
F32 -0.00027 0.00018 -0.00300

F2 moved by -0.01500 -0.00002 -0.00002
K1 -0.00260 0.00006 -0.00088
K2 -0.00043 -0.00022 -0.00181
K3 0.00093 -0.00085 -0.00018
K4 -0.00168 0.00011 -0.00163
K5 -0.00059 -0.00189 0.00128
K6 -0.00609 -0.01067 -0.00288
Rb1 0.00489 0.00002 -0.00263
Rb2 0.00110 0.00140 -0.00016
Rb3 -0.00630 0.00297 0.00019
Rb4 0.00182 0.00148 -0.00172
Rb5 -0.00152 -0.00050 -0.00094
Rb6 -0.00185 -0.00061 0.00016
Tl1 -0.00164 -0.00300 -0.00375
Tl2 0.00275 -0.00268 0.00048
Tl3 0.00150 0.01362 -0.01412
Tl4 -0.00075 0.00930 0.00499
Tl5 0.00311 -0.00071 -0.00411
Tl6 -0.00264 0.00777 0.00960
Hg1 0.00100 0.00044 -0.00189
Hg2 0.00078 -0.00141 -0.00179
Hg3 0.00298 -0.00146 0.00885
Hg4 -0.00196 0.00104 0.00078
Hg5 -0.00589 0.00642 -0.00930
Hg6 0.00173 0.00183 -0.00052
Hg7 0.00032 0.00080 0.00281
Au1 0.00041 -0.00041 -0.00055
Au2 0.00001 0.00020 0.00041
Au3 -0.00089 -0.00049 -0.00247
Au4 0.00096 -0.00153 0.00070
Au5 0.00054 0.00038 -0.00033
Au6 -0.00001 0.00092 0.00128
Au7 0.00015 0.00036 -0.00037
F1 0.00067 0.00414 -0.00395
F2 0.03027 -0.01133 0.01137
F3 -0.00069 -0.00008 0.00223
F4 0.00385 -0.00336 0.00215
F5 0.00020 -0.00007 0.00025
F6 -0.00363 -0.00311 0.00119
F7 -0.00087 0.00403 0.00350
F8 -0.00029 -0.00051 0.00187
F9 0.00090 -0.00507 -0.00669
F10 -0.01105 0.00185 -0.00396
F11 -0.00357 -0.00323 0.00109
F12 0.00118 0.00084 0.00068
F13 0.00324 0.00062 -0.00359
F14 0.00320 -0.00364 -0.00064
F15 -0.00551 -0.00679 0.01102
F16 -0.00065 -0.00130 -0.00073
F17 -0.00135 0.00128 0.00599
F18 -0.00106 0.00382 -0.00248
F19 0.00049 0.00170 0.00142
F20 0.00061 0.00084 0.00171
F21 -0.00155 0.00141 0.00167
F22 -0.00019 -0.00141 0.00173
F23 -0.00099 -0.00036 0.00255
F24 0.00262 0.00210 -0.00123
F25 0.00122 -0.00291 0.00107
F26 -0.00167 0.00004 -0.00070
F27 0.00039 -0.00072 0.00015
F28 0.00033 -0.00123 -0.00140
F29 -0.00392 0.00371 -0.00110
F30 -0.00339 -0.00876 -0.00184
F31 0.00124 0.00445 0.00033
F32 -0.00019 0.00034 -0.00315

F2 moved by 0.00121 0.01495 0.00001
K1 0.00115 0.01335 0.00582
K2 -0.00033 -0.00234 -0.00181
K3 0.00091 -0.00082 -0.00010
K4 0.00026 0.00251 -0.00196
K5 -0.00090 -0.00277 0.00102
K6 -0.00607 -0.01064 -0.00194
Rb1 0.00489 -0.00050 -0.00214
Rb2 0.00010 0.00273 0.00004
Rb3 -0.00161 0.00228 -0.00044
Rb4 0.00188 0.00127 -0.00065
Rb5 -0.00146 -0.00048 -0.00063
Rb6 0.00021 0.00057 0.00180
Tl1 -0.00170 -0.00296 -0.00348
Tl2 0.00348 -0.00080 0.00053
Tl3 -0.00010 0.01065 -0.01149
Tl4 -0.00134 0.01008 0.00335
Tl5 -0.00069 0.00011 -0.00162
Tl6 -0.00276 0.00772 0.01072
Hg1 0.00037 -0.00047 -0.00309
Hg2 0.00167 -0.00415 -0.00334
Hg3 0.00303 -0.00143 0.00939
Hg4 -0.00171 -0.00053 -0.00068
Hg5 -0.00660 0.02845 -0.03704
Hg6 0.00134 0.00289 -0.00266
Hg7 0.00031 0.00036 0.00317
Au1 -0.00008 0.00000 -0.00080
Au2 0.00116 0.00121 0.00284
Au3 -0.00071 -0.00037 -0.00303
Au4 0.00037 -0.00384 0.00211
Au5 0.00026 0.00081 -0.00017
Au6 0.00323 0.00313 -0.00085
Au7 0.00048 0.00042 -0.00048
F1 0.00045 0.00424 -0.00477
F2 0.00807 -0.04882 0.02428
F3 -0.00157 -0.00043 0.00188
F4 0.00381 -0.00189 0.00159
F5 0.00051 0.00269 0.00205
F6 0.00169 -0.00159 0.00154
F7 -0.00094 0.00433 0.00251
F8 0.00209 -0.00053 0.00384
F9 0.00107 -0.00524 -0.00707
F10 -0.00343 -0.00428 0.00212
F11 -0.00364 -0.00273 0.00150
F12 0.00113 0.00072 0.00061
F13 0.00333 0.00052 -0.00422
F14 0.00326 -0.00377 -0.00122
F15 -0.00529 -0.00600 0.01043
F16 -0.00017 0.00023 0.00009
F17 -0.00406 -0.00145 0.00715
F18 -0.00104 0.00402 -0.00305
F19 -0.00250 0.00560 0.00237
F20 0.00002 0.00101 0.00113
F21 -0.00136 0.00120 0.00125
F22 -0.00030 -0.00197 0.00118
F23 -0.00041 0.00130 0.00202
F24 0.00277 0.00171 0.00034
F25 0.00098 -0.00277 0.00281
F26 0.00206 0.00304 -0.00289
F27 0.00077 -0.00102 0.00061
F28 -0.00087 -0.00409 -0.00278
F29 -0.00393 0.00349 -0.00079
F30 -0.00334 -0.00891 -0.00211
F31 0.00210 0.00431 -0.00126
F32 -0.00032 0.00058 -0.00354

F2 moved by -0.00121 -0.01495 -0.00001
K1 -0.00144 -0.01324 -0.00707
K2 -0.00032 0.00191 -0.00128
K3 0.00098 -0.00086 -0.00043
K4 0.00070 -0.00012 0.00074
K5 -0.00068 -0.00128 0.00148
K6 -0.00612 -0.01059 -0.00426
Rb1 0.00494 0.00045 -0.00354
Rb2 0.00044 -0.00015 -0.00126
Rb3 0.00150 -0.00294 0.00103
Rb4 0.00176 0.00182 -0.00342
Rb5 -0.00164 -0.00042 -0.00155
Rb6 0.00028 -0.00137 -0.00198
Tl1 -0.00162 -0.00323 -0.00448
Tl2 0.00274 -0.00431 -0.00047
Tl3 0.00174 0.01847 -0.01745
Tl4 0.00044 0.00875 0.00743
Tl5 -0.00005 -0.00093 -0.00150
Tl6 -0.00248 0.00758 0.00761
Hg1 0.00144 0.00169 -0.00029
Hg2 -0.00078 0.00248 0.00114
Hg3 0.00302 -0.00160 0.00817
Hg4 -0.00227 0.00266 0.00244
Hg5 0.00838 -0.03159 0.03720
Hg6 -0.00112 -0.00162 0.00232
Hg7 0.00012 0.00161 0.00242
Au1 0.00076 -0.00114 -0.00035
Au2 -0.00121 -0.00092 -0.00134
Au3 -0.00152 -0.00050 -0.00202
Au4 0.00046 0.00211 -0.00150
Au5 0.00074 -0.00004 -0.00065
Au6 -0.00168 -0.00002 0.00314
Au7 -0.00019 0.00048 -0.00014
F1 0.00094 0.00403 -0.00261
F2 -0.00863 0.04892 -0.02347
F3 0.00093 -0.00177 0.00470
F4 0.00382 -0.00502 0.00280
F5 0.00016 -0.00232 -0.00169
F6 -0.00122 0.00107 -0.00006
F7 -0.00072 0.00366 0.00517
F8 -0.00115 -0.00054 -0.00187
F9 0.00071 -0.00485 -0.00595
F10 0.00272 0.00332 -0.00127
F11 -0.00334 -0.00394 0.00056
F12 0.00136 0.00104 0.00119
F13 0.00322 0.00067 -0.00257
F14 0.00321 -0.00329 0.00031
F15 -0.00589 -0.00795 0.01204
F16 -0.00107 -0.00321 -0.00208
F17 0.00245 0.00281 -0.00666
F18 -0.00112 0.00341 -0.00149
F19 0.00267 -0.00469 -0.00060
F20 0.00202 -0.00094 0.00173
F21 -0.00164 0.00167 0.00231
F22 -0.00034 -0.00071 0.00268
F23 -0.00104 -0.00168 0.00211
F24 0.00222 0.00264 -0.00179
F25 0.00108 -0.00319 -0.00062
F26 -0.00164 -0.00319 0.00157
F27 -0.00006 -0.00033 -0.00058
F28 -0.00007 0.00103 -0.00161
F29 -0.00400 0.00383 -0.00105
F30 -0.00342 -0.00830 -0.00124
F31 0.00062 0.00470 0.00253
F32 -0.00013 -0.00006 -0.00260

F2 moved by 0.00263 0.00471 0.01400
K1 0.00033 0.00525 0.00568
K2 -0.00029 -0.00081 0.00004
K3 0.00112 -0.00088 -0.00136
K4 0.00164 0.00536 0.00485
K5 -0.00084 -0.00308 0.00135
K6 -0.00603 -0.00997 -0.00489
Rb1 0.00499 -0.00055 -0.00419
Rb2 0.00022 0.00133 -0.00226
Rb3 -0.00192 0.00138 0.00418
Rb4 0.00165 0.00215 -0.00373
Rb5 -0.00175 -0.00010 -0.00239
Rb6 0.00086 0.00262 0.00066
Tl1 -0.00173 -0.00403 -0.00597
Tl2 0.00273 -0.00450 -0.00691
Tl3 0.00121 0.01737 -0.01438
Tl4 -0.00018 0.00866 0.00356
Tl5 -0.00112 -0.00077 0.00653
Tl6 -0.00271 0.00693 0.00624
Hg1 0.00083 0.00004 -0.00129
Hg2 0.00005 -0.00068 0.00176
Hg3 0.00288 -0.00195 0.00736
Hg4 -0.00222 0.00131 0.00171
Hg5 0.00815 -0.03004 0.05141
Hg6 0.00144 0.00039 -0.00057
Hg7 -0.00033 0.00188 0.00212
Au1 0.00059 -0.00122 -0.00087
Au2 0.00018 0.00014 0.00093
Au3 -0.00162 -0.00031 -0.00246
Au4 0.00040 0.00271 -0.00415
Au5 0.00078 0.00020 -0.00070
Au6 0.00028 0.00012 0.00189
Au7 -0.00001 0.00004 -0.00012
F1 0.00064 0.00405 -0.00203
F2 -0.01191 0.01025 -0.07159
F3 0.00128 -0.00293 0.00369
F4 0.00329 -0.00413 0.00229
F5 0.00073 0.00066 -0.00071
F6 0.00417 0.00319 -0.00339
F7 -0.00068 0.00374 0.00596
F8 0.00093 -0.00024 0.00016
F9 0.00061 -0.00478 -0.00450
F10 0.00851 -0.00174 -0.00098
F11 -0.00321 -0.00377 0.00108
F12 0.00165 0.00124 0.00249
F13 0.00329 0.00043 -0.00186
F14 0.00336 -0.00253 0.00108
F15 -0.00574 -0.00737 0.01188
F16 -0.00122 -0.00190 -0.00280
F17 -0.00688 0.00313 0.00732
F18 -0.00120 0.00308 -0.00069
F19 0.00046 -0.00085 -0.00141
F20 -0.00179 0.00094 -0.00189
F21 -0.00246 0.00139 0.00369
F22 0.00021 -0.00215 0.00375
F23 0.00109 0.00104 -0.00076
F24 0.00341 0.00304 0.00145
F25 0.00068 -0.00280 0.00107
F26 -0.00007 -0.00114 -0.00225
F27 -0.00001 -0.00013 0.00033
F28 -0.00115 0.00019 0.00461
F29 -0.00489 0.00500 0.00044
F30 -0.00319 -0.00734 -0.00031
F31 0.00062 0.00374 0.00201
F32 -0.00011 -0.00031 -0.00212

F2 moved by -0.00263 -0.00471 -0.01400
K1 -0.00059 -0.00498 -0.00671
K2 -0.00035 0.00040 -0.00314
K3 0.00078 -0.00080 0.00084
K4 -0.00069 -0.00301 -0.00611
K5 -0.00073 -0.00095 0.00114
K6 -0.00616 -0.01127 -0.00131
Rb1 0.00485 0.00051 -0.00149
Rb2 0.00033 0.00123 0.00106
Rb3 0.00194 -0.00209 -0.00360
Rb4 0.00200 0.00094 -0.00034
Rb5 -0.00135 -0.00080 0.00022
Rb6 -0.00039 -0.00350 -0.00084
Tl1 -0.00160 -0.00216 -0.00198
Tl2 0.00350 -0.00058 0.00702
Tl3 0.00044 0.01177 -0.01461
Tl4 -0.00074 0.01016 0.00721
Tl5 0.00037 -0.00003 -0.00964
Tl6 -0.00253 0.00836 0.01209
Hg1 0.00099 0.00120 -0.00208
Hg2 0.00081 -0.00094 -0.00394
Hg3 0.00317 -0.00109 0.01020
Hg4 -0.00176 0.00084 0.00007
Hg5 -0.00637 0.02532 -0.05059
Hg6 -0.00120 0.00088 0.00023
Hg7 0.00075 0.00009 0.00348
Au1 0.00008 0.00007 -0.00027
Au2 -0.00019 0.00018 0.00064
Au3 -0.00061 -0.00056 -0.00260
Au4 0.00043 -0.00441 0.00466
Au5 0.00021 0.00056 -0.00012
Au6 0.00130 0.00298 0.00037
Au7 0.00032 0.00087 -0.00050
F1 0.00074 0.00422 -0.00536
F2 0.01119 -0.00862 0.07146
F3 -0.00193 0.00075 0.00291
F4 0.00434 -0.00279 0.00211
F5 -0.00006 -0.00032 0.00106
F6 -0.00373 -0.00373 0.00490
F7 -0.00098 0.00425 0.00173
F8 -0.00002 -0.00082 0.00179
F9 0.00118 -0.00531 -0.00853
F10 -0.00906 0.00076 0.00182
F11 -0.00376 -0.00291 0.00097
F12 0.00084 0.00052 -0.00070
F13 0.00326 0.00077 -0.00492
F14 0.00312 -0.00454 -0.00199
F15 -0.00544 -0.00659 0.01059
F16 -0.00001 -0.00110 0.00082
F17 0.00508 -0.00164 -0.00660
F18 -0.00096 0.00436 -0.00384
F19 -0.00024 0.00170 0.00317
F20 0.00382 -0.00086 0.00475
F21 -0.00053 0.00148 -0.00014
F22 -0.00086 -0.00052 0.00010
F23 -0.00255 -0.00144 0.00489
F24 0.00158 0.00129 -0.00290
F25 0.00139 -0.00318 0.00111
F26 0.00046 0.00096 0.00098
F27 0.00072 -0.00121 -0.00029
F28 0.00024 -0.00328 -0.00913
F29 -0.00303 0.00231 -0.00228
F30 -0.00356 -0.00987 -0.00304
F31 0.00210 0.00529 -0.00073
F32 -0.00034 0.00083 -0.00403

F3 moved by 0.01500 0.00002 0.00002
K1 -0.00016 0.00154 -0.00061
K2 -0.00141 0.00012 -0.00130
K3 0.00089 -0.00080 -0.00022
K4 -0.00058 0.00060 -0.00098
K5 -0.00060 -0.00109 0.00137
K6 -0.00715 -0.01101 -0.00378
Rb1 0.00485 0.00007 -0.00299
Rb2 0.00450 0.00533 0.00183
Rb3 0.00250 -0.00027 -0.00190
Rb4 0.00416 0.00034 -0.00082
Rb5 -0.00130 -0.00042 -0.00097
Rb6 0.03174 -0.00432 0.00528
Tl1 -0.00165 -0.00287 -0.00424
Tl2 0.00211 -0.00009 0.00128
Tl3 0.05477 -0.03985 -0.01222
Tl4 -0.00044 0.00937 0.00534
Tl5 -0.00026 0.00008 -0.00161
Tl6 -0.00264 0.00776 0.00836
Hg1 0.00091 0.00061 -0.00153
Hg2 0.00240 -0.00199 -0.00047
Hg3 0.00299 -0.00162 0.00877
Hg4 -0.00205 0.00112 0.00104
Hg5 0.00046 -0.00082 -0.00160
Hg6 0.00018 0.00058 -0.00029
Hg7 0.00017 0.00100 0.00281
Au1 0.00033 -0.00062 -0.00056
Au2 -0.00003 0.00012 0.00075
Au3 -0.00116 -0.00044 -0.00255
Au4 0.00040 -0.00078 0.00023
Au5 0.00053 0.00038 -0.00046
Au6 0.00075 0.00155 0.00117
Au7 0.00010 0.00046 -0.00042
F1 0.00093 0.00418 -0.00362
F2 0.00027 -0.00161 0.00306
F3 -0.11745 0.05482 -0.01264
F4 0.00361 -0.00298 0.00173
F5 0.00046 0.00005 -0.00018
F6 -0.00021 -0.00074 0.00090
F7 -0.00091 0.00355 0.00523
F8 0.00033 -0.00036 0.00096
F9 0.00085 -0.00512 -0.00632
F10 -0.00030 -0.00066 0.00062
F11 -0.00350 -0.00333 0.00101
F12 0.00113 0.00050 0.00065
F13 0.00305 0.00060 -0.00339
F14 0.00315 -0.00337 -0.00035
F15 -0.01221 -0.01071 0.01463
F16 -0.00143 -0.00476 -0.00407
F17 -0.00089 0.00074 0.00042
F18 -0.00092 0.00377 -0.00238
F19 -0.00016 0.00305 0.00394
F20 0.00107 -0.00039 0.00129
F21 -0.00076 0.00171 0.00158
F22 0.00029 -0.00330 -0.00021
F23 -0.00085 -0.00035 0.00189
F24 0.00181 0.00159 -0.00063
F25 0.00103 -0.00294 0.00105
F26 0.01117 0.00216 -0.01002
F27 0.00034 -0.00064 0.00000
F28 0.00059 -0.00348 -0.00346
F29 -0.00360 0.00303 -0.00085
F30 -0.00333 -0.00867 -0.00153
F31 0.02133 0.00928 0.01504
F32 -0.00023 0.00030 -0.00299

F3 moved by -0.01500 -0.00002 -0.00002
K1 -0.00001 -0.00059 -0.00003
K2 0.00077 -0.00056 -0.00180
K3 0.00101 -0.00089 -0.00031
K4 0.00141 0.00135 -0.00051
K5 -0.00098 -0.00295 0.00113
K6 -0.00505 -0.01023 -0.00240
Rb1 0.00499 -0.00012 -0.00270
Rb2 -0.00398 -0.00288 -0.00309
Rb3 -0.00252 -0.00042 0.00248
Rb4 -0.00051 0.00276 -0.00330
Rb5 -0.00180 -0.00048 -0.00120
Rb6 -0.02890 0.00317 -0.00495
Tl1 -0.00167 -0.00332 -0.00372
Tl2 0.00413 -0.00498 -0.00119
Tl3 -0.05541 0.07262 -0.01684
Tl4 -0.00046 0.00945 0.00544
Tl5 -0.00050 -0.00086 -0.00148
Tl6 -0.00261 0.00754 0.00996
Hg1 0.00090 0.00063 -0.00184
Hg2 -0.00153 0.00035 -0.00169
Hg3 0.00307 -0.00141 0.00877
Hg4 -0.00194 0.00103 0.00074
Hg5 0.00086 -0.00187 0.00015
Hg6 0.00004 0.00068 -0.00006
Hg7 0.00025 0.00098 0.00278
Au1 0.00034 -0.00054 -0.00058
Au2 -0.00001 0.00019 0.00078
Au3 -0.00107 -0.00043 -0.00249
Au4 0.00043 -0.00092 0.00032
Au5 0.00046 0.00038 -0.00036
Au6 0.00083 0.00158 0.00109
Au7 0.00020 0.00044 -0.00021
F1 0.00044 0.00409 -0.00377
F2 -0.00048 0.00097 -0.00111
F3 0.11709 -0.06035 0.01936
F4 0.00409 -0.00389 0.00266
F5 0.00020 0.00029 0.00053
F6 0.00068 0.00022 0.00057
F7 -0.00074 0.00445 0.00246
F8 0.00059 -0.00070 0.00100
F9 0.00094 -0.00497 -0.00669
F10 -0.00034 -0.00033 0.00028
F11 -0.00348 -0.00335 0.00104
F12 0.00136 0.00126 0.00115
F13 0.00350 0.00060 -0.00339
F14 0.00334 -0.00370 -0.00054
F15 0.00106 -0.00326 0.00784
F16 0.00020 0.00178 0.00206
F17 -0.00075 0.00067 0.00011
F18 -0.00124 0.00366 -0.00215
F19 0.00033 -0.00217 -0.00217
F20 0.00095 0.00046 0.00155
F21 -0.00223 0.00115 0.00198
F22 -0.00096 0.00062 0.00406
F23 -0.00059 -0.00003 0.00222
F24 0.00318 0.00275 -0.00079
F25 0.00104 -0.00303 0.00112
F26 -0.01081 -0.00226 0.00894
F27 0.00037 -0.00070 0.00003
F28 -0.00152 0.00036 -0.00100
F29 -0.00433 0.00428 -0.00097
F30 -0.00343 -0.00853 -0.00182
F31 -0.01903 -0.00029 -0.01427
F32 -0.00022 0.00022 -0.00316

F3 moved by 0.00121 0.01495 0.00001
K1 0.00042 -0.00139 0.00061
K2 0.00046 -0.00116 -0.00236
K3 0.00106 -0.00103 -0.00064
K4 0.00084 0.00183 -0.00108
K5 -0.00088 -0.00595 0.00129
K6 -0.00577 -0.00948 -0.00310
Rb1 0.00418 -0.00130 -0.00192
Rb2 0.00191 0.00888 0.00135
Rb3 -0.00046 0.00227 0.00051
Rb4 0.00134 0.00517 -0.00150
Rb5 -0.00171 -0.00030 -0.00196
Rb6 0.00353 0.00129 0.00093
Tl1 -0.00164 -0.00456 -0.00384
Tl2 0.00402 -0.00641 -0.00225
Tl3 -0.05334 0.08815 -0.01801
Tl4 -0.00042 0.00954 0.00531
Tl5 -0.00078 -0.00279 0.00012
Tl6 -0.00254 0.00740 0.01039
Hg1 0.00112 0.00123 -0.00200
Hg2 -0.00095 -0.00133 -0.00440
Hg3 0.00308 -0.00133 0.00920
Hg4 -0.00191 0.00088 0.00042
Hg5 0.00069 -0.00213 0.00044
Hg6 -0.00010 0.00052 0.00055
Hg7 0.00011 0.00117 0.00259
Au1 0.00036 -0.00042 -0.00065
Au2 0.00000 0.00018 0.00078
Au3 -0.00103 -0.00050 -0.00249
Au4 0.00041 -0.00092 0.00034
Au5 0.00043 0.00037 -0.00030
Au6 0.00087 0.00164 0.00112
Au7 0.00017 0.00015 -0.00010
F1 0.00065 0.00401 -0.00427
F2 -0.00107 0.00036 -0.00091
F3 0.04984 -0.08601 0.00236
F4 0.00689 -0.00515 0.00260
F5 0.00023 0.00032 0.00094
F6 0.00072 0.00283 -0.00240
F7 -0.00123 0.00400 0.00208
F8 0.00087 -0.00109 0.00037
F9 0.00095 -0.00479 -0.00664
F10 0.00008 0.00016 -0.00039
F11 -0.00355 -0.00336 0.00129
F12 0.00159 0.00172 0.00172
F13 0.00322 0.00029 -0.00361
F14 0.00318 -0.00320 -0.00080
F15 -0.00044 0.00557 0.00292
F16 -0.00041 0.00456 0.00610
F17 -0.00114 0.00079 -0.00069
F18 -0.00114 0.00335 -0.00209
F19 0.00071 -0.00014 0.00309
F20 0.00104 0.00121 0.00144
F21 -0.00107 0.00188 0.00332
F22 -0.00223 -0.00062 0.00487
F23 -0.00062 0.00117 0.00248
F24 0.00192 0.00457 -0.00056
F25 0.00110 -0.00312 0.00130
F26 -0.00542 -0.00649 0.00711
F27 0.00034 -0.00080 0.00012
F28 0.00034 -0.00081 -0.00174
F29 -0.00439 0.00564 -0.00096
F30 -0.00328 -0.00824 -0.00182
F31 -0.00109 -0.00838 -0.00373
F32 -0.00013 0.00005 -0.00278

F3 moved by -0.00121 -0.01495 -0.00001
K1 -0.00062 0.00235 -0.00127
K2 -0.00110 0.00075 -0.00072
K3 0.00084 -0.00065 0.00012
K4 -0.00001 0.00012 -0.00037
K5 -0.00070 0.00192 0.00120
K6 -0.00643 -0.01177 -0.00313
Rb1 0.00565 0.00127 -0.00377
Rb2 -0.00168 -0.00705 -0.00286
Rb3 0.00043 -0.00299 0.00013
Rb4 0.00230 -0.00205 -0.00263
Rb5 -0.00139 -0.00061 -0.00021
Rb6 -0.00329 -0.00226 -0.00102
Tl1 -0.00168 -0.00162 -0.00410
Tl2 0.00221 0.00131 0.00234
Tl3 0.05093 -0.05566 -0.01115
Tl4 -0.00049 0.00928 0.00548
Tl5 0.00003 0.00203 -0.00325
Tl6 -0.00271 0.00791 0.00792
Hg1 0.00070 0.00001 -0.00137
Hg2 0.00180 -0.00028 0.00222
Hg3 0.00297 -0.00170 0.00835
Hg4 -0.00208 0.00127 0.00136
Hg5 0.00063 -0.00057 -0.00188
Hg6 0.00033 0.00074 -0.00090
Hg7 0.00031 0.00080 0.00300
Au1 0.00031 -0.00074 -0.00049
Au2 -0.00004 0.00013 0.00076
Au3 -0.00120 -0.00037 -0.00255
Au4 0.00042 -0.00079 0.00021
Au5 0.00056 0.00039 -0.00052
Au6 0.00072 0.00149 0.00114
Au7 0.00014 0.00076 -0.00053
F1 0.00073 0.00425 -0.00311
F2 0.00087 -0.00094 0.00282
F3 -0.04628 0.08114 0.00471
F4 0.00091 -0.00187 0.00183
F5 0.00043 0.00001 -0.00060
F6 -0.00026 -0.00339 0.00393
F7 -0.00042 0.00397 0.00563
F8 0.00004 0.00003 0.00159
F9 0.00083 -0.00530 -0.00639
F10 -0.00073 -0.00115 0.00129
F11 -0.00343 -0.00332 0.00076
F12 0.00090 0.00004 0.00007
F13 0.00333 0.00091 -0.00316
F14 0.00330 -0.00389 -0.00010
F15 -0.01062 -0.01928 0.01936
F16 -0.00082 -0.00747 -0.00797
F17 -0.00049 0.00062 0.00122
F18 -0.00102 0.00408 -0.00243
F19 -0.00049 0.00098 -0.00135
F20 0.00097 -0.00115 0.00141
F21 -0.00194 0.00100 0.00022
F22 0.00160 -0.00203 -0.00103
F23 -0.00081 -0.00157 0.00164
F24 0.00310 -0.00025 -0.00088
F25 0.00097 -0.00285 0.00087
F26 0.00579 0.00624 -0.00837
F27 0.00037 -0.00055 -0.00008
F28 -0.00130 -0.00224 -0.00269
F29 -0.00354 0.00167 -0.00087
F30 -0.00348 -0.00898 -0.00154
F31 0.00395 0.01732 0.00508
F32 -0.00033 0.00048 -0.00337

F3 moved by 0.00263 0.00471 0.01400
K1 -0.00011 0.00035 0.00076
K2 -0.00025 -0.00116 -0.00131
K3 0.00106 -0.00098 -0.00102
K4 0.00027 0.00111 -0.00186
K5 -0.00085 -0.00317 0.00236
K6 -0.00615 -0.01041 -0.00466
Rb1 0.00501 0.00001 -0.00271
Rb2 0.00262 0.00618 0.00383
Rb3 -0.00065 -0.00100 0.00803
Rb4 0.00178 0.00394 -0.00393
Rb5 -0.00176 -0.00072 -0.00232
Rb6 0.01077 -0.00036 0.00323
Tl1 -0.00179 -0.00359 -0.00467
Tl2 0.00397 -0.00557 0.00011
Tl3 -0.00675 0.02692 -0.00408
Tl4 -0.00053 0.00938 0.00417
Tl5 -0.00046 -0.00012 -0.00120
Tl6 -0.00288 0.00801 0.00693
Hg1 0.00088 0.00041 -0.00254
Hg2 0.00110 -0.00326 -0.00330
Hg3 0.00301 -0.00126 0.00721
Hg4 -0.00186 0.00066 0.00030
Hg5 0.00077 -0.00052 -0.00143
Hg6 0.00040 0.00128 -0.00145
Hg7 0.00026 0.00112 0.00177
Au1 0.00045 -0.00065 -0.00133
Au2 -0.00001 0.00014 0.00077
Au3 -0.00122 -0.00050 -0.00266
Au4 0.00038 -0.00076 0.00026
Au5 0.00053 0.00043 -0.00059
Au6 0.00070 0.00166 0.00112
Au7 0.00022 0.00020 -0.00048
F1 0.00020 0.00357 -0.00227
F2 0.00063 -0.00169 0.00135
F3 -0.01762 -0.01809 -0.02643
F4 0.00469 -0.00406 0.00065
F5 0.00022 0.00070 0.00091
F6 0.00007 -0.00059 -0.00094
F7 -0.00027 0.00299 0.00526
F8 0.00042 -0.00046 0.00245
F9 0.00081 -0.00475 -0.00544
F10 -0.00110 -0.00160 0.00116
F11 -0.00360 -0.00325 0.00167
F12 0.00151 0.00156 0.00175
F13 0.00361 0.00022 -0.00159
F14 0.00341 -0.00356 0.00081
F15 -0.00494 -0.00791 0.00843
F16 -0.00056 0.00165 0.00043
F17 -0.00052 0.00018 0.00175
F18 -0.00141 0.00345 -0.00066
F19 0.00133 0.00391 0.00465
F20 0.00097 0.00037 0.00122
F21 -0.00130 0.00208 0.00263
F22 -0.00252 0.00149 0.00377
F23 -0.00067 0.00062 0.00186
F24 0.00218 0.00331 -0.00122
F25 0.00112 -0.00297 0.00154
F26 -0.00535 0.00074 0.00078
F27 0.00046 -0.00079 0.00052
F28 0.00012 -0.00178 -0.00364
F29 -0.00410 0.00436 -0.00111
F30 -0.00327 -0.00804 -0.00101
F31 0.01659 0.00048 0.00357
F32 -0.00001 0.00002 -0.00217

F3 moved by -0.00263 -0.00471 -0.01400
K1 -0.00007 0.00060 -0.00140
K2 -0.00040 0.00074 -0.00177
K3 0.00084 -0.00071 0.00049
K4 0.00055 0.00084 0.00040
K5 -0.00073 -0.00085 0.00014
K6 -0.00605 -0.01083 -0.00155
Rb1 0.00483 -0.00005 -0.00299
Rb2 -0.00222 -0.00396 -0.00512
Rb3 0.00057 0.00010 -0.00693
Rb4 0.00188 -0.00084 -0.00029
Rb5 -0.00134 -0.00017 0.00015
Rb6 -0.01031 -0.00062 -0.00341
Tl1 -0.00153 -0.00260 -0.00330
Tl2 0.00226 0.00050 -0.00006
Tl3 0.00882 0.00164 -0.02503
Tl4 -0.00038 0.00943 0.00661
Tl5 -0.00029 -0.00064 -0.00189
Tl6 -0.00236 0.00728 0.01137
Hg1 0.00094 0.00082 -0.00083
Hg2 -0.00020 0.00159 0.00113
Hg3 0.00304 -0.00178 0.01034
Hg4 -0.00213 0.00149 0.00148
Hg5 0.00055 -0.00218 -0.00001
Hg6 -0.00016 -0.00002 0.00108
Hg7 0.00016 0.00085 0.00383
Au1 0.00022 -0.00050 0.00020
Au2 -0.00002 0.00017 0.00076
Au3 -0.00101 -0.00037 -0.00239
Au4 0.00045 -0.00094 0.00029
Au5 0.00046 0.00033 -0.00024
Au6 0.00089 0.00146 0.00115
Au7 0.00008 0.00070 -0.00015
F1 0.00118 0.00470 -0.00511
F2 -0.00083 0.00109 0.00055
F3 0.01713 0.01697 0.03298
F4 0.00290 -0.00285 0.00374
F5 0.00045 -0.00036 -0.00058
F6 0.00041 0.00005 0.00242
F7 -0.00139 0.00500 0.00246
F8 0.00048 -0.00059 -0.00049
F9 0.00097 -0.00534 -0.00756
F10 0.00043 0.00060 -0.00026
F11 -0.00338 -0.00343 0.00038
F12 0.00098 0.00019 0.00004
F13 0.00293 0.00097 -0.00520
F14 0.00307 -0.00350 -0.00171
F15 -0.00629 -0.00614 0.01410
F16 -0.00069 -0.00467 -0.00247
F17 -0.00110 0.00122 -0.00120
F18 -0.00075 0.00398 -0.00387
F19 -0.00107 -0.00298 -0.00282
F20 0.00104 -0.00031 0.00163
F21 -0.00170 0.00079 0.00093
F22 0.00191 -0.00420 0.00006
F23 -0.00077 -0.00101 0.00224
F24 0.00282 0.00101 -0.00021
F25 0.00095 -0.00300 0.00063
F26 0.00571 -0.00088 -0.00218
F27 0.00025 -0.00056 -0.00048
F28 -0.00106 -0.00128 -0.00079
F29 -0.00383 0.00296 -0.00071
F30 -0.00349 -0.00916 -0.00233
F31 -0.01418 0.00868 -0.00226
F32 -0.00044 0.00050 -0.00398

F4 moved by 0.01500 0.00002 0.00002
K1 -0.00002 0.00133 0.00021
K2 0.00241 -0.00045 0.00117
K3 0.00105 -0.00065 -0.00054
K4 0.00116 0.00082 -0.00097
K5 -0.00252 -0.00362 0.00150
K6 -0.00540 -0.01085 -0.00262
Rb1 0.00766 -0.00222 -0.00052
Rb2 -0.00028 0.00251 -0.00071
Rb3 -0.00113 0.00040 -0.00007
Rb4 -0.00001 0.00157 -0.00140
Rb5 -0.00166 -0.00022 -0.00109
Rb6 0.00231 -0.00346 0.00047
Tl1 -0.00173 -0.00326 -0.00397
Tl2 0.00378 -0.00062 -0.00039
Tl3 0.10691 -0.04272 -0.00696
Tl4 -0.00048 0.00946 0.00509
Tl5 -0.00060 -0.00018 -0.00137
Tl6 -0.00199 0.00669 0.00869
Hg1 0.00115 0.00068 -0.00199
Hg2 -0.00347 -0.00030 -0.00328
Hg3 0.00277 -0.00175 0.00833
Hg4 -0.00212 0.00105 0.00100
Hg5 0.00076 -0.00127 -0.00063
Hg6 0.00011 0.00083 -0.00040
Hg7 0.00022 0.00100 0.00278
Au1 0.00037 -0.00055 -0.00050
Au2 -0.00002 0.00015 0.00079
Au3 -0.00115 -0.00045 -0.00255
Au4 0.00043 -0.00087 0.00028
Au5 0.00046 0.00041 -0.00045
Au6 0.00079 0.00159 0.00115
Au7 0.00031 0.00031 -0.00019
F1 0.00058 0.00481 -0.00249
F2 -0.00014 -0.00030 0.00040
F3 -0.00065 0.00203 0.00328
F4 -0.11550 0.05857 -0.01637
F5 0.00006 0.00062 -0.00062
F6 0.00043 -0.00048 0.00071
F7 -0.00202 0.00479 0.00268
F8 0.00055 -0.00066 0.00142
F9 0.00084 -0.00508 -0.00628
F10 -0.00041 -0.00071 0.00057
F11 -0.00354 -0.00334 0.00115
F12 0.00129 0.00017 0.00117
F13 0.00330 0.00063 -0.00356
F14 0.00350 -0.00324 -0.00031
F15 0.00934 -0.00141 0.00548
F16 0.00669 0.00549 0.01219
F17 -0.00080 0.00059 0.00043
F18 -0.00112 0.00379 -0.00228
F19 0.00246 0.00039 -0.00131
F20 0.00035 0.00014 0.00137
F21 -0.00188 0.00087 0.00182
F22 -0.00008 -0.00170 0.00211
F23 0.00118 -0.00035 0.00086
F24 0.00300 0.00098 -0.00067
F25 0.00117 -0.00300 0.00122
F26 -0.00496 -0.00593 0.00937
F27 0.00041 -0.00079 0.00020
F28 -0.00104 -0.00141 -0.00187
F29 -0.00510 0.00304 -0.00101
F30 -0.00424 -0.00824 -0.00060
F31 -0.00356 -0.00586 -0.00679
F32 -0.00023 0.00016 -0.00309

F4 moved by -0.01500 -0.00002 -0.00002
K1 -0.00017 -0.00038 -0.00085
K2 -0.00306 -0.00001 -0.00434
K3 0.00085 -0.00104 0.00002
K4 -0.00033 0.00113 -0.00049
K5 0.00098 -0.00045 0.00100
K6 -0.00680 -0.01039 -0.00359
Rb1 0.00214 0.00224 -0.00528
Rb2 0.00082 0.00006 -0.00050
Rb3 0.00110 -0.00110 0.00067
Rb4 0.00367 0.00154 -0.00266
Rb5 -0.00144 -0.00068 -0.00108
Rb6 -0.00188 0.00248 -0.00052
Tl1 -0.00159 -0.00294 -0.00399
Tl2 0.00244 -0.00446 0.00044
Tl3 -0.09770 0.06687 -0.02120
Tl4 -0.00043 0.00936 0.00569
Tl5 -0.00014 -0.00059 -0.00172
Tl6 -0.00325 0.00861 0.00961
Hg1 0.00067 0.00055 -0.00138
Hg2 0.00432 -0.00135 0.00106
Hg3 0.00329 -0.00129 0.00922
Hg4 -0.00187 0.00110 0.00078
Hg5 0.00056 -0.00143 -0.00082
Hg6 0.00012 0.00043 0.00005
Hg7 0.00020 0.00097 0.00281
Au1 0.00031 -0.00061 -0.00063
Au2 -0.00001 0.00016 0.00075
Au3 -0.00108 -0.00042 -0.00249
Au4 0.00040 -0.00084 0.00027
Au5 0.00053 0.00035 -0.00038
Au6 0.00079 0.00154 0.00111
Au7 -0.00001 0.00059 -0.00043
F1 0.00080 0.00346 -0.00489
F2 -0.00006 -0.00031 0.00151
F3 -0.00016 -0.00400 0.00331
F4 0.11579 -0.06085 0.01994
F5 0.00060 -0.00028 0.00094
F6 0.00004 -0.00005 0.00077
F7 0.00034 0.00320 0.00505
F8 0.00036 -0.00040 0.00054
F9 0.00094 -0.00501 -0.00674
F10 -0.00025 -0.00028 0.00033
F11 -0.00344 -0.00334 0.00091
F12 0.00120 0.00159 0.00064
F13 0.00324 0.00057 -0.00322
F14 0.00298 -0.00382 -0.00059
F15 -0.02030 -0.01238 0.01683
F16 -0.00783 -0.00830 -0.01388
F17 -0.00083 0.00081 0.00011
F18 -0.00104 0.00364 -0.00225
F19 -0.00224 0.00048 0.00309
F20 0.00165 -0.00008 0.00147
F21 -0.00112 0.00200 0.00175
F22 -0.00056 -0.00098 0.00175
F23 -0.00260 -0.00003 0.00326
F24 0.00200 0.00336 -0.00076
F25 0.00090 -0.00297 0.00095
F26 0.00519 0.00574 -0.01052
F27 0.00031 -0.00056 -0.00017
F28 0.00010 -0.00166 -0.00256
F29 -0.00283 0.00425 -0.00080
F30 -0.00252 -0.00897 -0.00275
F31 0.00612 0.01475 0.00795
F32 -0.00023 0.00036 -0.00306

F4 moved by 0.00121 0.01495 0.00001
K1 0.00017 -0.00192 -0.00104
K2 -0.00097 0.00444 0.00285
K3 0.00089 -0.00113 0.00002
K4 -0.00002 0.00123 0.00067
K5 -0.00262 -0.00340 0.00059
K6 -0.00652 -0.01104 -0.00501
Rb1 0.00205 0.00555 -0.00809
Rb2 0.00078 -0.00124 -0.00073
Rb3 0.00049 -0.00128 0.00160
Rb4 0.00220 0.00240 -0.00358
Rb5 -0.00151 -0.00093 -0.00128
Rb6 -0.00090 0.00001 0.00019
Tl1 -0.00187 -0.00319 -0.00290
Tl2 0.00346 -0.00811 0.00026
Tl3 -0.03920 0.04974 -0.01619
Tl4 -0.00047 0.00946 0.00593
Tl5 -0.00067 -0.00164 -0.00231
Tl6 -0.00295 0.00901 0.00947
Hg1 0.00095 0.00094 -0.00153
Hg2 0.00045 0.00071 -0.00131
Hg3 0.00307 -0.00112 0.00885
Hg4 -0.00185 0.00109 0.00061
Hg5 0.00077 -0.00211 -0.00007
Hg6 0.00002 0.00036 0.00030
Hg7 0.00021 0.00097 0.00254
Au1 0.00037 -0.00058 -0.00081
Au2 -0.00001 0.00019 0.00074
Au3 -0.00108 -0.00046 -0.00247
Au4 0.00040 -0.00091 0.00032
Au5 0.00051 0.00036 -0.00038
Au6 0.00074 0.00156 0.00102
Au7 0.00017 0.00056 -0.00023
F1 0.00069 0.00311 -0.00395
F2 -0.00020 0.00127 -0.00031
F3 0.00012 -0.00252 0.00312
F4 0.05347 -0.05110 0.00852
F5 0.00057 -0.00054 0.00136
F6 0.00021 0.00076 0.00065
F7 -0.00041 0.00207 0.00446
F8 0.00025 -0.00060 0.00022
F9 0.00099 -0.00485 -0.00723
F10 -0.00032 0.00010 0.00014
F11 -0.00344 -0.00334 0.00099
F12 0.00115 0.00175 0.00049
F13 0.00325 0.00043 -0.00280
F14 0.00303 -0.00423 -0.00074
F15 -0.00797 -0.01092 0.01217
F16 0.00150 -0.00670 -0.00117
F17 -0.00076 0.00092 -0.00028
F18 -0.00104 0.00364 -0.00183
F19 0.00063 -0.00157 -0.00029
F20 0.00203 0.00098 0.00262
F21 -0.00108 0.00275 0.00180
F22 -0.00048 0.00005 0.00240
F23 -0.00213 0.00006 0.00358
F24 0.00212 0.00413 -0.00103
F25 0.00103 -0.00312 0.00096
F26 -0.00195 0.00368 -0.00994
F27 0.00032 -0.00067 -0.00015
F28 -0.00009 0.00131 -0.00102
F29 -0.00391 0.00788 -0.00304
F30 -0.00289 -0.00919 -0.00280
F31 -0.00155 0.01450 0.00792
F32 -0.00022 0.00042 -0.00286

F4 moved by -0.00121 -0.01495 -0.00001
K1 -0.00035 0.00286 0.00038
K2 0.00031 -0.00489 -0.00586
K3 0.00101 -0.00055 -0.00054
K4 0.00085 0.00072 -0.00213
K5 0.00101 -0.00063 0.00190
K6 -0.00568 -0.01021 -0.00120
Rb1 0.00769 -0.00554 0.00220
Rb2 -0.00023 0.00381 -0.00048
Rb3 -0.00051 0.00058 -0.00100
Rb4 0.00145 0.00068 -0.00050
Rb5 -0.00159 0.00003 -0.00089
Rb6 0.00126 -0.00127 -0.00018
Tl1 -0.00145 -0.00299 -0.00505
Tl2 0.00279 0.00299 -0.00018
Tl3 0.04203 -0.02051 -0.01269
Tl4 -0.00044 0.00936 0.00486
Tl5 -0.00009 0.00087 -0.00079
Tl6 -0.00230 0.00630 0.00884
Hg1 0.00086 0.00028 -0.00184
Hg2 0.00044 -0.00234 -0.00083
Hg3 0.00298 -0.00191 0.00869
Hg4 -0.00214 0.00106 0.00117
Hg5 0.00055 -0.00058 -0.00139
Hg6 0.00021 0.00090 -0.00066
Hg7 0.00022 0.00101 0.00305
Au1 0.00031 -0.00057 -0.00032
Au2 -0.00002 0.00012 0.00079
Au3 -0.00115 -0.00041 -0.00258
Au4 0.00044 -0.00080 0.00023
Au5 0.00048 0.00040 -0.00045
Au6 0.00085 0.00157 0.00124
Au7 0.00014 0.00035 -0.00040
F1 0.00069 0.00516 -0.00343
F2 0.00000 -0.00188 0.00224
F3 -0.00075 0.00035 0.00346
F4 -0.04692 0.04461 -0.00417
F5 0.00010 0.00088 -0.00102
F6 0.00026 -0.00130 0.00083
F7 -0.00125 0.00592 0.00328
F8 0.00066 -0.00046 0.00174
F9 0.00079 -0.00523 -0.00579
F10 -0.00034 -0.00109 0.00077
F11 -0.00354 -0.00334 0.00107
F12 0.00134 0.00001 0.00131
F13 0.00330 0.00077 -0.00398
F14 0.00345 -0.00285 -0.00016
F15 -0.00327 -0.00310 0.01036
F16 -0.00276 0.00365 -0.00087
F17 -0.00087 0.00049 0.00082
F18 -0.00112 0.00379 -0.00271
F19 -0.00041 0.00246 0.00204
F20 -0.00001 -0.00091 0.00024
F21 -0.00192 0.00013 0.00176
F22 -0.00017 -0.00272 0.00145
F23 0.00069 -0.00047 0.00054
F24 0.00287 0.00021 -0.00041
F25 0.00104 -0.00285 0.00121
F26 0.00240 -0.00383 0.00870
F27 0.00039 -0.00068 0.00018
F28 -0.00084 -0.00438 -0.00342
F29 -0.00401 -0.00052 0.00117
F30 -0.00386 -0.00802 -0.00056
F31 0.00439 -0.00560 -0.00672
F32 -0.00024 0.00011 -0.00329

F4 moved by 0.00263 0.00471 0.01400
K1 0.00010 -0.00091 0.00036
K2 -0.00123 0.00777 0.01959
K3 0.00103 -0.00064 -0.00093
K4 0.00073 0.00193 -0.00150
K5 -0.00183 -0.00317 0.00311
K6 -0.00621 -0.01159 -0.00462
Rb1 0.00989 -0.00505 0.00795
Rb2 0.00047 0.00064 0.00007
Rb3 -0.00043 0.00024 0.00053
Rb4 0.00154 0.00102 -0.00295
Rb5 -0.00160 -0.00041 -0.00162
Rb6 0.00047 -0.00013 0.00306
Tl1 -0.00170 -0.00268 -0.00457
Tl2 0.00333 -0.00230 0.00091
Tl3 0.01262 0.01278 -0.00177
Tl4 -0.00048 0.00962 0.00437
Tl5 -0.00073 -0.00170 -0.00250
Tl6 -0.00242 0.00771 0.00444
Hg1 0.00081 0.00109 -0.00261
Hg2 -0.00015 -0.00092 -0.00432
Hg3 0.00270 -0.00175 0.00711
Hg4 -0.00143 0.00046 -0.00064
Hg5 0.00086 -0.00125 -0.00096
Hg6 0.00010 0.00093 -0.00056
Hg7 0.00019 0.00101 0.00206
Au1 0.00056 -0.00077 -0.00111
Au2 -0.00003 0.00009 0.00080
Au3 -0.00131 -0.00055 -0.00273
Au4 0.00036 -0.00082 0.00031
Au5 0.00062 0.00045 -0.00064
Au6 0.00053 0.00165 0.00107
Au7 0.00034 0.00032 -0.00035
F1 0.00086 0.00438 -0.00122
F2 -0.00009 -0.00037 0.00074
F3 -0.00064 -0.00071 0.00164
F4 -0.01418 -0.00278 -0.05156
F5 0.00049 -0.00006 0.00363
F6 0.00028 0.00014 0.00026
F7 -0.00208 0.00392 0.00986
F8 0.00068 -0.00106 0.00147
F9 0.00075 -0.00501 -0.00542
F10 -0.00047 -0.00048 0.00070
F11 -0.00350 -0.00329 0.00163
F12 0.00121 0.00021 0.00115
F13 0.00319 0.00063 -0.00212
F14 0.00328 -0.00330 0.00081
F15 -0.00420 -0.00735 0.00871
F16 0.00697 -0.00074 0.00359
F17 -0.00092 0.00048 0.00058
F18 -0.00119 0.00377 -0.00130
F19 -0.00107 -0.00062 0.00152
F20 0.00225 0.00168 0.00226
F21 -0.00151 0.00156 0.00190
F22 -0.00027 -0.00087 0.00195
F23 -0.00248 0.00134 0.00293
F24 0.00275 0.00207 -0.00172
F25 0.00107 -0.00322 0.00161
F26 0.00214 -0.00654 0.00156
F27 0.00046 -0.00091 0.00048
F28 -0.00041 -0.00116 -0.00284
F29 -0.00452 0.00332 -0.00224
F30 -0.00397 -0.00820 -0.00008
F31 -0.00250 0.00997 0.00063
F32 -0.00010 0.00009 -0.00244

F4 moved by -0.00263 -0.00471 -0.01400
K1 -0.00028 0.00185 -0.00099
K2 0.00041 -0.00759 -0.02104
K3 0.00086 -0.00104 0.00040
K4 0.00009 0.00004 0.00005
K5 0.00025 -0.00085 -0.00059
K6 -0.00600 -0.00964 -0.00159
Rb1 -0.00028 0.00539 -0.01409
Rb2 0.00008 0.00191 -0.00128
Rb3 0.00041 -0.00095 0.00008
Rb4 0.00213 0.00208 -0.00115
Rb5 -0.00150 -0.00049 -0.00056
Rb6 -0.00002 -0.00082 -0.00313
Tl1 -0.00163 -0.00352 -0.00340
Tl2 0.00289 -0.00281 -0.00087
Tl3 -0.01166 0.01665 -0.02737
Tl4 -0.00043 0.00920 0.00641
Tl5 -0.00002 0.00091 -0.00059
Tl6 -0.00283 0.00758 0.01390
Hg1 0.00100 0.00015 -0.00076
Hg2 0.00104 -0.00070 0.00215
Hg3 0.00335 -0.00127 0.01044
Hg4 -0.00255 0.00168 0.00240
Hg5 0.00046 -0.00145 -0.00048
Hg6 0.00012 0.00033 0.00021
Hg7 0.00024 0.00096 0.00353
Au1 0.00012 -0.00038 -0.00003
Au2 0.00000 0.00023 0.00073
Au3 -0.00092 -0.00032 -0.00231
Au4 0.00047 -0.00089 0.00024
Au5 0.00037 0.00031 -0.00019
Au6 0.00106 0.00148 0.00120
Au7 -0.00004 0.00058 -0.00028
F1 0.00052 0.00388 -0.00617
F2 -0.00011 -0.00023 0.00116
F3 0.00002 -0.00150 0.00494
F4 0.02266 -0.00525 0.05492
F5 0.00019 0.00037 -0.00324
F6 0.00019 -0.00067 0.00121
F7 0.00046 0.00406 -0.00223
F8 0.00024 0.00000 0.00048
F9 0.00103 -0.00508 -0.00758
F10 -0.00018 -0.00051 0.00019
F11 -0.00348 -0.00339 0.00043
F12 0.00128 0.00156 0.00065
F13 0.00336 0.00056 -0.00466
F14 0.00320 -0.00377 -0.00171
F15 -0.00708 -0.00666 0.01382
F16 -0.00808 -0.00232 -0.00560
F17 -0.00071 0.00093 -0.00005
F18 -0.00097 0.00366 -0.00323
F19 0.00127 0.00147 0.00022
F20 -0.00023 -0.00160 0.00058
F21 -0.00149 0.00132 0.00167
F22 -0.00037 -0.00180 0.00192
F23 0.00102 -0.00172 0.00118
F24 0.00224 0.00227 0.00029
F25 0.00099 -0.00275 0.00057
F26 -0.00170 0.00635 -0.00296
F27 0.00025 -0.00043 -0.00044
F28 -0.00053 -0.00190 -0.00159
F29 -0.00340 0.00399 0.00042
F30 -0.00277 -0.00900 -0.00327
F31 0.00532 -0.00095 0.00074
F32 -0.00035 0.00043 -0.00370

F5 moved by 0.01500 0.00002 0.00002
K1 -0.00017 0.00041 -0.00031
K2 0.00072 -0.00192 0.00332
K3 0.00096 -0.00086 -0.00038
K4 0.00340 0.00491 -0.00019
K5 -0.00077 -0.00211 0.00153
K6 -0.00610 -0.01065 -0.00295
Rb1 0.00491 0.00000 -0.00272
Rb2 0.00028 0.00129 -0.00046
Rb3 -0.00045 -0.00007 0.00043
Rb4 0.00181 0.00157 -0.00181
Rb5 -0.00151 -0.00063 -0.00077
Rb6 0.00029 -0.00047 -0.00010
Tl1 -0.00170 -0.00305 -0.00380
Tl2 0.00311 -0.00260 0.00031
Tl3 0.00096 0.01477 -0.01345
Tl4 -0.00100 0.00740 0.00734
Tl5 -0.00024 -0.00065 -0.00150
Tl6 -0.00276 0.00800 0.00928
Hg1 0.00399 0.00005 -0.00037
Hg2 -0.00139 0.00092 0.00109
Hg3 0.00293 -0.00175 0.00909
Hg4 0.02030 -0.02315 -0.03007
Hg5 0.00118 -0.00122 -0.00094
Hg6 -0.00038 0.00194 -0.00086
Hg7 0.00105 0.00063 0.00226
Au1 -0.00280 0.00319 0.00159
Au2 -0.00002 -0.00009 0.00041
Au3 -0.00107 -0.00065 -0.00302
Au4 0.00059 -0.00184 -0.00039
Au5 0.00031 0.00017 -0.00057
Au6 0.00142 0.00214 0.00074
Au7 0.00219 0.00154 0.00000
F1 0.00047 0.00413 -0.00397
F2 0.00003 -0.00013 0.00130
F3 -0.00019 -0.00120 0.00318
F4 0.00354 -0.00319 0.00234
F5 -0.03968 0.01428 0.02901
F6 0.00031 -0.00007 0.00030
F7 -0.00083 0.00393 0.00372
F8 0.00144 -0.00502 0.00152
F9 0.00096 -0.00490 -0.00656
F10 -0.00074 -0.00013 0.00063
F11 -0.00510 -0.00216 0.00155
F12 0.00119 0.00090 0.00080
F13 0.00371 -0.00001 -0.00377
F14 0.00346 -0.00368 -0.00071
F15 -0.00548 -0.00696 0.01098
F16 -0.00061 -0.00161 -0.00167
F17 -0.00036 0.00072 0.00031
F18 -0.00132 0.00369 -0.00237
F19 0.00279 -0.00076 0.00077
F20 0.00091 0.00037 0.00129
F21 -0.00145 0.00146 0.00168
F22 -0.00033 -0.00130 0.00181
F23 0.00019 0.00091 0.00105
F24 0.00256 0.00220 -0.00085
F25 0.00951 0.00528 -0.00687
F26 -0.00011 -0.00055 -0.00144
F27 0.00133 -0.00181 0.00089
F28 -0.00050 -0.00154 -0.00231
F29 -0.00398 0.00368 -0.00102
F30 -0.00338 -0.00856 -0.00166
F31 0.00131 0.00445 0.00044
F32 0.00025 0.00034 -0.00306

F5 moved by -0.01500 -0.00002 -0.00002
K1 -0.00002 0.00054 -0.00034
K2 -0.00129 0.00146 -0.00634
K3 0.00094 -0.00082 -0.00015
K4 -0.00256 -0.00305 -0.00130
K5 -0.00081 -0.00193 0.00098
K6 -0.00609 -0.01059 -0.00326
Rb1 0.00492 -0.00005 -0.00297
Rb2 0.00026 0.00128 -0.00075
Rb3 0.00043 -0.00063 0.00017
Rb4 0.00183 0.00153 -0.00227
Rb5 -0.00159 -0.00027 -0.00140
Rb6 0.00017 -0.00047 0.00004
Tl1 -0.00162 -0.00314 -0.00417
Tl2 0.00312 -0.00249 -0.00025
Tl3 0.00071 0.01436 -0.01552
Tl4 0.00008 0.01142 0.00344
Tl5 -0.00049 -0.00012 -0.00159
Tl6 -0.00249 0.00730 0.00904
Hg1 -0.00173 0.00100 -0.00265
Hg2 0.00237 -0.00253 -0.00324
Hg3 0.00312 -0.00129 0.00846
Hg4 -0.02455 0.02605 0.03317
Hg5 0.00014 -0.00148 -0.00051
Hg6 0.00060 -0.00067 0.00051
Hg7 -0.00062 0.00135 0.00333
Au1 0.00346 -0.00426 -0.00268
Au2 -0.00001 0.00040 0.00112
Au3 -0.00115 -0.00023 -0.00203
Au4 0.00022 0.00011 0.00095
Au5 0.00067 0.00059 -0.00026
Au6 0.00017 0.00101 0.00152
Au7 -0.00185 -0.00055 -0.00061
F1 0.00090 0.00414 -0.00341
F2 -0.00023 -0.00047 0.00061
F3 -0.00045 -0.00099 0.00340
F4 0.00407 -0.00371 0.00208
F5 0.04005 -0.01435 -0.03054
F6 0.00016 -0.00046 0.00116
F7 -0.00083 0.00406 0.00398
F8 -0.00055 0.00386 0.00042
F9 0.00082 -0.00518 -0.00645
F10 0.00007 -0.00086 0.00027
F11 -0.00191 -0.00452 0.00052
F12 0.00130 0.00086 0.00100
F13 0.00284 0.00120 -0.00298
F14 0.00302 -0.00339 -0.00019
F15 -0.00570 -0.00700 0.01149
F16 -0.00065 -0.00138 -0.00035
F17 -0.00126 0.00069 0.00022
F18 -0.00084 0.00374 -0.00216
F19 -0.00257 0.00157 0.00094
F20 0.00108 -0.00032 0.00155
F21 -0.00155 0.00140 0.00189
F22 -0.00031 -0.00137 0.00205
F23 -0.00159 -0.00126 0.00303
F24 0.00243 0.00214 -0.00058
F25 -0.00752 -0.01137 0.00921
F26 0.00048 0.00040 0.00015
F27 -0.00061 0.00046 -0.00085
F28 -0.00045 -0.00153 -0.00212
F29 -0.00395 0.00364 -0.00080
F30 -0.00337 -0.00864 -0.00168
F31 0.00141 0.00458 0.00084
F32 -0.00070 0.00018 -0.00308

F5 moved by 0.00121 0.01495 0.00001
K1 0.00001 0.00006 -0.00015
K2 -0.00203 0.00396 -0.01080
K3 0.00097 -0.00077 -0.00009
K4 0.00304 0.01108 0.00118
K5 -0.00085 -0.00184 0.00128
K6 -0.00609 -0.01057 -0.00352
Rb1 0.00493 0.00001 -0.00312
Rb2 0.00029 0.00100 -0.00086
Rb3 0.00023 -0.00139 -0.00010
Rb4 0.00182 0.00158 -0.00257
Rb5 -0.00164 -0.00012 -0.00146
Rb6 0.00006 -0.00081 -0.00102
Tl1 -0.00166 -0.00324 -0.00418
Tl2 0.00310 -0.00274 -0.00046
Tl3 0.00111 0.01573 -0.01674
Tl4 -0.00008 0.00771 0.00797
Tl5 -0.00104 -0.00150 -0.00115
Tl6 -0.00249 0.00723 0.00860
Hg1 0.00631 0.00220 0.00141
Hg2 -0.00034 0.00174 -0.00056
Hg3 0.00306 -0.00122 0.00842
Hg4 -0.02455 0.03293 0.03789
Hg5 0.00043 -0.00347 0.00061
Hg6 0.00010 -0.00224 0.00181
Hg7 -0.00020 0.00166 0.00255
Au1 0.00253 -0.00518 -0.00240
Au2 0.00042 0.00020 0.00079
Au3 -0.00133 -0.00031 -0.00214
Au4 0.00140 0.00112 0.00124
Au5 0.00071 -0.00014 0.00001
Au6 0.00029 0.00176 0.00137
Au7 0.00076 0.00152 0.00032
F1 0.00085 0.00407 -0.00326
F2 0.00014 0.00218 0.00063
F3 -0.00043 -0.00094 0.00381
F4 0.00424 -0.00418 0.00215
F5 0.01207 -0.04750 -0.02797
F6 0.00037 0.00026 0.00051
F7 -0.00081 0.00400 0.00428
F8 -0.00431 0.00477 -0.00193
F9 0.00082 -0.00520 -0.00663
F10 -0.00036 0.00063 -0.00002
F11 -0.00307 -0.00507 -0.00034
F12 0.00131 0.00088 0.00103
F13 0.00292 0.00130 -0.00260
F14 0.00299 -0.00324 0.00005
F15 -0.00569 -0.00719 0.01159
F16 -0.00058 -0.00232 -0.00092
F17 0.00009 0.00229 -0.00118
F18 -0.00092 0.00387 -0.00189
F19 0.00275 -0.00143 0.00155
F20 0.00142 0.00062 0.00082
F21 -0.00158 0.00142 0.00200
F22 -0.00031 -0.00131 0.00219
F23 -0.00122 -0.00090 0.00210
F24 0.00248 0.00223 -0.00064
F25 0.00531 -0.00356 -0.00579
F26 -0.00093 -0.00016 0.00249
F27 0.00021 -0.00030 -0.00039
F28 -0.00042 -0.00120 -0.00193
F29 -0.00400 0.00370 -0.00082
F30 -0.00337 -0.00842 -0.00153
F31 0.00140 0.00471 0.00132
F32 -0.00071 -0.00003 -0.00279

F5 moved by -0.00121 -0.01495 -0.00001
K1 -0.00019 0.00089 -0.00049
K2 0.00139 -0.00450 0.00769
K3 0.00093 -0.00092 -0.00044
K4 -0.00258 -0.01021 -0.00291
K5 -0.00073 -0.00220 0.00122
K6 -0.00611 -0.01067 -0.00268
Rb1 0.00490 -0.00006 -0.00257
Rb2 0.00026 0.00157 -0.00035
Rb3 -0.00026 0.00070 0.00071
Rb4 0.00182 0.00151 -0.00151
Rb5 -0.00146 -0.00078 -0.00071
Rb6 0.00041 -0.00013 0.00097
Tl1 -0.00166 -0.00294 -0.00378
Tl2 0.00313 -0.00235 0.00052
Tl3 0.00054 0.01337 -0.01221
Tl4 -0.00083 0.01110 0.00279
Tl5 0.00027 0.00074 -0.00196
Tl6 -0.00275 0.00806 0.00972
Hg1 -0.00458 -0.00102 -0.00484
Hg2 0.00121 -0.00340 -0.00164
Hg3 0.00299 -0.00181 0.00914
Hg4 0.01995 -0.03082 -0.03511
Hg5 0.00089 0.00080 -0.00208
Hg6 0.00012 0.00354 -0.00220
Hg7 0.00063 0.00031 0.00305
Au1 -0.00192 0.00406 0.00132
Au2 -0.00046 0.00011 0.00075
Au3 -0.00090 -0.00056 -0.00291
Au4 -0.00057 -0.00280 -0.00069
Au5 0.00027 0.00090 -0.00084
Au6 0.00128 0.00137 0.00090
Au7 -0.00045 -0.00061 -0.00095
F1 0.00052 0.00420 -0.00413
F2 -0.00035 -0.00283 0.00128
F3 -0.00021 -0.00125 0.00276
F4 0.00338 -0.00273 0.00225
F5 -0.01030 0.04912 0.02754
F6 0.00010 -0.00080 0.00098
F7 -0.00084 0.00400 0.00341
F8 0.00533 -0.00597 0.00395
F9 0.00097 -0.00489 -0.00639
F10 -0.00029 -0.00164 0.00092
F11 -0.00392 -0.00161 0.00239
F12 0.00118 0.00088 0.00077
F13 0.00363 -0.00011 -0.00416
F14 0.00349 -0.00382 -0.00095
F15 -0.00549 -0.00677 0.01088
F16 -0.00066 -0.00065 -0.00105
F17 -0.00173 -0.00090 0.00174
F18 -0.00124 0.00356 -0.00264
F19 -0.00256 0.00234 0.00021
F20 0.00060 -0.00055 0.00201
F21 -0.00141 0.00144 0.00156
F22 -0.00033 -0.00137 0.00167
F23 -0.00022 0.00050 0.00201
F24 0.00251 0.00210 -0.00079
F25 -0.00331 -0.00235 0.00800
F26 0.00134 0.00002 -0.00383
F27 0.00051 -0.00104 0.00043
F28 -0.00052 -0.00187 -0.00250
F29 -0.00393 0.00362 -0.00101
F30 -0.00338 -0.00878 -0.00181
F31 0.00131 0.00431 -0.00004
F32 0.00025 0.00056 -0.00336

F5 moved by 0.00263 0.00471 0.01400
K1 -0.00032 0.00158 -0.00022
K2 0.00310 -0.00594 0.01757
K3 0.00092 -0.00060 -0.00083
K4 0.00102 0.00289 0.00272
K5 -0.00056 -0.00099 0.00059
K6 -0.00615 -0.01057 -0.00423
Rb1 0.00490 0.00017 -0.00439
Rb2 0.00034 0.00081 -0.00108
Rb3 0.00033 -0.00208 0.00108
Rb4 0.00187 0.00152 -0.00345
Rb5 -0.00164 -0.00013 -0.00207
Rb6 -0.00019 -0.00186 -0.00123
Tl1 -0.00166 -0.00334 -0.00518
Tl2 0.00305 -0.00246 -0.00185
Tl3 0.00319 0.01350 -0.01967
Tl4 0.00006 0.01028 0.00526
Tl5 0.00045 0.00123 0.00214
Tl6 -0.00264 0.00711 0.00717
Hg1 0.00930 -0.00184 0.00618
Hg2 -0.00135 0.00198 0.00355
Hg3 0.00309 -0.00113 0.00761
Hg4 -0.04516 0.05224 0.07475
Hg5 0.00033 -0.00321 0.00162
Hg6 0.00000 -0.00114 0.00156
Hg7 -0.00060 0.00080 0.00195
Au1 0.00424 -0.00761 -0.00478
Au2 0.00014 0.00049 0.00106
Au3 -0.00173 0.00010 -0.00219
Au4 0.00209 0.00200 0.00111
Au5 0.00074 0.00024 -0.00001
Au6 0.00116 0.00189 0.00150
Au7 0.00165 0.00284 0.00074
F1 0.00086 0.00405 -0.00238
F2 -0.00008 0.00226 -0.00055
F3 -0.00067 -0.00032 0.00399
F4 0.00318 -0.00248 0.00536
F5 0.02740 -0.04241 -0.10575
F6 0.00045 0.00025 -0.00073
F7 -0.00075 0.00389 0.00559
F8 -0.00193 0.00094 -0.00260
F9 0.00076 -0.00525 -0.00560
F10 -0.00045 0.00077 -0.00064
F11 -0.00121 -0.00396 0.00256
F12 0.00145 0.00088 0.00171
F13 0.00283 0.00122 -0.00284
F14 0.00290 -0.00289 0.00079
F15 -0.00603 -0.00733 0.01259
F16 -0.00333 -0.00192 -0.00114
F17 0.00028 0.00194 -0.00169
F18 -0.00089 0.00379 -0.00139
F19 0.00616 -0.00022 0.00026
F20 -0.00153 -0.00244 -0.00036
F21 -0.00176 0.00138 0.00251
F22 -0.00029 -0.00129 0.00261
F23 0.00278 -0.00261 0.00002
F24 0.00242 0.00190 -0.00013
F25 -0.00352 -0.01020 0.00074
F26 -0.00164 0.00203 0.00309
F27 -0.00042 -0.00028 -0.00033
F28 -0.00041 -0.00111 -0.00163
F29 -0.00404 0.00332 -0.00004
F30 -0.00332 -0.00813 -0.00089
F31 0.00148 0.00542 0.00229
F32 -0.00066 0.00001 -0.00234

F5 moved by -0.00263 -0.00471 -0.01400
K1 0.00014 -0.00064 -0.00043
K2 -0.00396 0.00609 -0.02205
K3 0.00098 -0.00108 0.00031
K4 -0.00029 -0.00126 -0.00424
K5 -0.00103 -0.00306 0.00191
K6 -0.00604 -0.01067 -0.00196
Rb1 0.00494 -0.00022 -0.00128
Rb2 0.00021 0.00177 -0.00013
Rb3 -0.00035 0.00140 -0.00049
Rb4 0.00177 0.00157 -0.00062
Rb5 -0.00146 -0.00077 -0.00010
Rb6 0.00067 0.00093 0.00118
Tl1 -0.00167 -0.00285 -0.00277
Tl2 0.00318 -0.00263 0.00192
Tl3 -0.00157 0.01564 -0.00925
Tl4 -0.00097 0.00851 0.00554
Tl5 -0.00120 -0.00200 -0.00526
Tl6 -0.00260 0.00819 0.01116
Hg1 -0.00714 0.00291 -0.00941
Hg2 0.00222 -0.00367 -0.00582
Hg3 0.00296 -0.00190 0.00995
Hg4 0.03798 -0.04734 -0.06887
Hg5 0.00098 0.00052 -0.00308
Hg6 0.00022 0.00238 -0.00191
Hg7 0.00102 0.00118 0.00366
Au1 -0.00358 0.00638 0.00362
Au2 -0.00017 -0.00017 0.00048
Au3 -0.00050 -0.00097 -0.00285
Au4 -0.00123 -0.00363 -0.00056
Au5 0.00025 0.00052 -0.00082
Au6 0.00042 0.00125 0.00077
Au7 -0.00130 -0.00188 -0.00135
F1 0.00052 0.00422 -0.00501
F2 -0.00013 -0.00288 0.00248
F3 0.00003 -0.00188 0.00258
F4 0.00446 -0.00445 -0.00099
F5 -0.02358 0.04000 0.10338
F6 0.00002 -0.00079 0.00222
F7 -0.00091 0.00410 0.00209
F8 0.00281 -0.00194 0.00456
F9 0.00103 -0.00484 -0.00743
F10 -0.00020 -0.00176 0.00155
F11 -0.00574 -0.00274 -0.00042
F12 0.00104 0.00088 0.00008
F13 0.00372 -0.00002 -0.00394
F14 0.00358 -0.00418 -0.00170
F15 -0.00514 -0.00663 0.00987
F16 0.00212 -0.00106 -0.00084
F17 -0.00192 -0.00053 0.00225
F18 -0.00127 0.00365 -0.00314
F19 -0.00601 0.00109 0.00150
F20 0.00356 0.00251 0.00323
F21 -0.00123 0.00149 0.00105
F22 -0.00035 -0.00139 0.00124
F23 -0.00425 0.00223 0.00413
F24 0.00257 0.00243 -0.00130
F25 0.00557 0.00416 0.00134
F26 0.00205 -0.00222 -0.00444
F27 0.00113 -0.00104 0.00036
F28 -0.00053 -0.00197 -0.00281
F29 -0.00389 0.00401 -0.00179
F30 -0.00343 -0.00907 -0.00246
F31 0.00124 0.00359 -0.00102
F32 0.00020 0.00051 -0.00381

F6 moved by 0.01500 0.00002 0.00002
K1 0.00914 -0.00277 -0.00243
K2 -0.00096 -0.00010 -0.00193
K3 0.00090 -0.00087 -0.00005
K4 0.00014 0.00087 -0.00101
K5 0.00145 -0.00219 0.00098
K6 -0.00616 -0.01070 -0.00292
Rb1 0.00485 0.00026 -0.00258
Rb2 0.00242 0.00060 0.00099
Rb3 0.00227 -0.00078 -0.00017
Rb4 0.00189 0.00150 -0.00187
Rb5 -0.00148 -0.00055 -0.00092
Rb6 -0.00056 -0.00108 0.00012
Tl1 -0.00156 -0.00294 -0.00371
Tl2 0.00157 -0.00314 0.00205
Tl3 0.00088 0.01411 -0.01451
Tl4 -0.00047 0.00940 0.00546
Tl5 0.01052 0.00632 -0.01508
Tl6 -0.00264 0.00777 0.00956
Hg1 0.00095 0.00034 -0.00191
Hg2 0.00120 -0.00056 -0.00179
Hg3 0.00302 -0.00151 0.00902
Hg4 -0.00201 0.00090 0.00080
Hg5 -0.00197 -0.00044 -0.00258
Hg6 0.00057 0.00102 0.00003
Hg7 0.00010 0.00100 0.00313
Au1 0.00015 -0.00057 -0.00049
Au2 -0.00002 0.00017 0.00069
Au3 -0.00108 -0.00040 -0.00255
Au4 0.00057 -0.00072 0.00009
Au5 0.00051 0.00037 -0.00039
Au6 0.00160 0.00170 0.00253
Au7 -0.00023 -0.00032 0.00063
F1 0.00071 0.00413 -0.00391
F2 0.00376 0.00086 0.00413
F3 -0.00077 -0.00056 0.00301
F4 0.00401 -0.00350 0.00222
F5 0.00041 0.00030 0.00035
F6 -0.03653 -0.00396 0.02051
F7 -0.00082 0.00399 0.00360
F8 0.00034 -0.00062 0.00126
F9 0.00090 -0.00505 -0.00676
F10 0.00180 -0.00218 -0.00484
F11 -0.00343 -0.00327 0.00087
F12 0.00115 0.00084 0.00033
F13 0.00330 0.00063 -0.00360
F14 0.00320 -0.00369 -0.00065
F15 -0.00563 -0.00671 0.01127
F16 -0.00072 -0.00109 -0.00088
F17 -0.00095 0.00067 0.00084
F18 -0.00108 0.00378 -0.00240
F19 0.00002 0.00069 0.00115
F20 0.00855 0.00555 -0.00145
F21 -0.00126 0.00152 0.00162
F22 -0.00054 -0.00101 0.00163
F23 -0.00243 -0.00444 0.00454
F24 0.00292 0.00159 -0.00410
F25 0.00101 -0.00290 0.00114
F26 0.00009 -0.00007 -0.00064
F27 0.00031 -0.00062 -0.00006
F28 0.00151 -0.00092 -0.00266
F29 -0.00313 0.00343 -0.00094
F30 -0.00341 -0.00884 -0.00192
F31 0.00143 0.00440 0.00050
F32 -0.00031 0.00038 -0.00331

F6 moved by -0.01500 -0.00002 -0.00002
K1 -0.00820 0.00338 0.00161
K2 0.00032 -0.00031 -0.00117
K3 0.00100 -0.00082 -0.00046
K4 0.00069 0.00108 -0.00046
K5 -0.00305 -0.00187 0.00151
K6 -0.00604 -0.01054 -0.00328
Rb1 0.00498 -0.00030 -0.00310
Rb2 -0.00186 0.00196 -0.00217
Rb3 -0.00229 0.00005 0.00075
Rb4 0.00176 0.00160 -0.00220
Rb5 -0.00162 -0.00035 -0.00125
Rb6 0.00103 0.00012 -0.00018
Tl1 -0.00177 -0.00325 -0.00424
Tl2 0.00467 -0.00195 -0.00193
Tl3 0.00076 0.01502 -0.01446
Tl4 -0.00044 0.00942 0.00533
Tl5 -0.01108 -0.00699 0.01180
Tl6 -0.00260 0.00752 0.00877
Hg1 0.00086 0.00088 -0.00147
Hg2 -0.00032 -0.00107 -0.00040
Hg3 0.00304 -0.00152 0.00853
Hg4 -0.00198 0.00125 0.00097
Hg5 0.00329 -0.00224 0.00106
Hg6 -0.00033 0.00024 -0.00039
Hg7 0.00032 0.00098 0.00248
Au1 0.00053 -0.00057 -0.00065
Au2 -0.00002 0.00014 0.00085
Au3 -0.00115 -0.00047 -0.00250
Au4 0.00027 -0.00098 0.00045
Au5 0.00048 0.00039 -0.00044
Au6 -0.00001 0.00143 -0.00027
Au7 0.00053 0.00119 -0.00121
F1 0.00067 0.00414 -0.00348
F2 -0.00391 -0.00143 -0.00213
F3 0.00013 -0.00162 0.00357
F4 0.00362 -0.00342 0.00217
F5 0.00026 0.00004 0.00000
F6 0.03576 0.00382 -0.01883
F7 -0.00084 0.00400 0.00409
F8 0.00057 -0.00044 0.00071
F9 0.00088 -0.00504 -0.00626
F10 -0.00245 0.00123 0.00582
F11 -0.00355 -0.00341 0.00118
F12 0.00134 0.00092 0.00146
F13 0.00324 0.00057 -0.00319
F14 0.00328 -0.00338 -0.00025
F15 -0.00555 -0.00725 0.01120
F16 -0.00051 -0.00191 -0.00110
F17 -0.00068 0.00074 -0.00029
F18 -0.00108 0.00366 -0.00213
F19 0.00018 0.00019 0.00062
F20 -0.00660 -0.00565 0.00442
F21 -0.00173 0.00136 0.00194
F22 -0.00011 -0.00165 0.00222
F23 0.00094 0.00403 -0.00042
F24 0.00205 0.00274 0.00264
F25 0.00105 -0.00306 0.00104
F26 0.00031 -0.00008 -0.00066
F27 0.00040 -0.00071 0.00009
F28 -0.00245 -0.00213 -0.00183
F29 -0.00479 0.00389 -0.00091
F30 -0.00335 -0.00837 -0.00144
F31 0.00129 0.00463 0.00078
F32 -0.00014 0.00015 -0.00285

F6 moved by 0.00121 0.01495 0.00001
K1 -0.00444 0.00562 -0.00043
K2 0.00000 -0.00163 -0.00207
K3 0.00089 -0.00083 0.00029
K4 0.00032 -0.00003 -0.00201
K5 -0.00092 -0.00042 0.00012
K6 -0.00603 -0.01101 -0.00206
Rb1 0.00494 -0.00007 -0.00268
Rb2 0.00069 0.00346 -0.00074
Rb3 0.00043 0.00124 -0.00058
Rb4 0.00181 0.00087 -0.00103
Rb5 -0.00149 -0.00055 -0.00019
Rb6 -0.00032 -0.00208 0.00050
Tl1 -0.00158 -0.00259 -0.00348
Tl2 0.00321 0.00013 0.00189
Tl3 0.00120 0.00909 -0.01390
Tl4 -0.00051 0.00934 0.00529
Tl5 0.00697 0.03475 -0.04137
Tl6 -0.00268 0.00768 0.01051
Hg1 0.00053 -0.00107 -0.00236
Hg2 0.00027 -0.00404 -0.00130
Hg3 0.00305 -0.00159 0.00951
Hg4 -0.00193 0.00055 0.00066
Hg5 0.00092 0.00161 -0.00417
Hg6 0.00080 0.00120 -0.00254
Hg7 0.00000 0.00112 0.00390
Au1 0.00009 -0.00014 -0.00052
Au2 -0.00025 0.00023 0.00084
Au3 -0.00113 -0.00038 -0.00281
Au4 0.00102 -0.00069 -0.00003
Au5 0.00031 0.00040 -0.00072
Au6 0.00231 0.00186 0.00167
Au7 -0.00024 -0.00219 0.00185
F1 0.00081 0.00434 -0.00435
F2 0.00301 -0.00179 0.00491
F3 -0.00084 0.00211 0.00194
F4 0.00361 -0.00241 0.00232
F5 0.00053 0.00070 0.00054
F6 -0.00627 -0.05262 0.04058
F7 -0.00092 0.00433 0.00290
F8 0.00035 0.00012 0.00326
F9 0.00089 -0.00515 -0.00701
F10 -0.00341 -0.00232 0.00589
F11 -0.00326 -0.00300 0.00058
F12 0.00111 0.00053 0.00040
F13 0.00327 0.00072 -0.00438
F14 0.00315 -0.00386 -0.00114
F15 -0.00529 -0.00541 0.01118
F16 -0.00011 0.00056 0.00002
F17 -0.00062 0.00016 0.00249
F18 -0.00102 0.00383 -0.00291
F19 0.00004 0.00349 0.00182
F20 0.00672 0.00216 -0.00066
F21 -0.00191 0.00088 0.00060
F22 0.00026 -0.00138 0.00086
F23 -0.00330 0.00805 -0.00182
F24 0.00192 0.00001 0.00008
F25 0.00087 -0.00258 0.00128
F26 -0.00061 0.00218 -0.00104
F27 0.00019 -0.00040 -0.00017
F28 -0.00132 -0.00290 -0.00347
F29 -0.00329 0.00257 -0.00048
F30 -0.00343 -0.00911 -0.00219
F31 0.00106 0.00573 -0.00013
F32 -0.00046 0.00058 -0.00391

F6 moved by -0.00121 -0.01495 -0.00001
K1 0.00426 -0.00462 -0.00021
K2 -0.00064 0.00119 -0.00103
K3 0.00100 -0.00085 -0.00081
K4 0.00050 0.00198 0.00053
K5 -0.00074 -0.00389 0.00223
K6 -0.00617 -0.01023 -0.00414
Rb1 0.00490 0.00001 -0.00301
Rb2 -0.00016 -0.00084 -0.00055
Rb3 -0.00040 -0.00148 0.00135
Rb4 0.00183 0.00222 -0.00304
Rb5 -0.00161 -0.00035 -0.00198
Rb6 0.00078 0.00114 -0.00055
Tl1 -0.00175 -0.00360 -0.00448
Tl2 0.00303 -0.00520 -0.00185
Tl3 0.00047 0.02000 -0.01504
Tl4 -0.00040 0.00947 0.00548
Tl5 -0.00813 -0.03605 0.04016
Tl6 -0.00257 0.00761 0.00782
Hg1 0.00128 0.00229 -0.00103
Hg2 0.00063 0.00240 -0.00091
Hg3 0.00300 -0.00144 0.00805
Hg4 -0.00205 0.00159 0.00111
Hg5 0.00040 -0.00429 0.00271
Hg6 -0.00056 0.00008 0.00216
Hg7 0.00042 0.00086 0.00171
Au1 0.00058 -0.00100 -0.00062
Au2 0.00022 0.00009 0.00069
Au3 -0.00110 -0.00049 -0.00224
Au4 -0.00018 -0.00102 0.00058
Au5 0.00068 0.00036 -0.00010
Au6 -0.00072 0.00128 0.00060
Au7 0.00053 0.00308 -0.00245
F1 0.00057 0.00393 -0.00304
F2 -0.00319 0.00114 -0.00298
F3 0.00020 -0.00427 0.00461
F4 0.00401 -0.00450 0.00207
F5 0.00014 -0.00036 -0.00018
F6 0.00722 0.05261 -0.04109
F7 -0.00073 0.00366 0.00479
F8 0.00056 -0.00117 -0.00126
F9 0.00090 -0.00494 -0.00601
F10 0.00275 0.00131 -0.00500
F11 -0.00372 -0.00367 0.00147
F12 0.00138 0.00123 0.00141
F13 0.00327 0.00047 -0.00240
F14 0.00333 -0.00321 0.00023
F15 -0.00588 -0.00854 0.01128
F16 -0.00113 -0.00354 -0.00200
F17 -0.00100 0.00123 -0.00192
F18 -0.00114 0.00360 -0.00162
F19 0.00017 -0.00258 -0.00005
F20 -0.00485 -0.00211 0.00353
F21 -0.00110 0.00198 0.00295
F22 -0.00090 -0.00130 0.00300
F23 0.00198 -0.00871 0.00602
F24 0.00306 0.00433 -0.00147
F25 0.00120 -0.00338 0.00090
F26 0.00098 -0.00231 -0.00028
F27 0.00052 -0.00094 0.00021
F28 0.00038 -0.00019 -0.00096
F29 -0.00465 0.00476 -0.00135
F30 -0.00333 -0.00810 -0.00116
F31 0.00165 0.00328 0.00140
F32 0.00001 -0.00006 -0.00224

F6 moved by 0.00263 0.00471 0.01400
K1 0.00195 0.00049 0.00364
K2 -0.00042 -0.00077 0.00012
K3 0.00117 -0.00074 -0.00196
K4 0.00040 0.00078 0.00019
K5 -0.00166 -0.00660 0.00201
K6 -0.00614 -0.00967 -0.00490
Rb1 0.00518 -0.00124 -0.00423
Rb2 0.00039 0.00245 0.00301
Rb3 0.00082 0.00373 0.00514
Rb4 0.00180 0.00234 -0.00358
Rb5 -0.00178 0.00014 -0.00306
Rb6 0.00001 0.00082 0.00135
Tl1 -0.00198 -0.00458 -0.00702
Tl2 0.00480 -0.00185 -0.00590
Tl3 0.00029 0.01521 -0.01234
Tl4 -0.00048 0.00919 0.00371
Tl5 -0.00890 -0.02784 0.06349
Tl6 -0.00272 0.00667 0.00571
Hg1 0.00116 0.00158 -0.00107
Hg2 -0.00022 -0.00171 0.00252
Hg3 0.00300 -0.00160 0.00683
Hg4 -0.00221 0.00137 0.00154
Hg5 0.00104 -0.00136 0.00049
Hg6 -0.00021 0.00039 -0.00071
Hg7 0.00066 0.00074 0.00062
Au1 0.00054 -0.00158 -0.00067
Au2 0.00016 0.00000 0.00083
Au3 -0.00118 -0.00036 -0.00251
Au4 -0.00016 -0.00076 0.00048
Au5 0.00060 0.00037 -0.00050
Au6 0.00049 0.00060 0.00210
Au7 0.00061 0.00392 -0.00474
F1 0.00046 0.00401 -0.00195
F2 0.00103 0.00019 -0.00168
F3 -0.00039 -0.00298 0.00213
F4 0.00375 -0.00322 0.00180
F5 0.00001 0.00017 -0.00103
F6 0.01160 0.02012 -0.07247
F7 -0.00068 0.00387 0.00607
F8 0.00026 -0.00058 0.00080
F9 0.00069 -0.00490 -0.00387
F10 -0.00393 -0.00005 0.00460
F11 -0.00397 -0.00374 0.00212
F12 0.00182 0.00132 0.00357
F13 0.00331 0.00041 -0.00145
F14 0.00336 -0.00201 0.00156
F15 -0.00552 -0.00574 0.01177
F16 -0.00105 -0.00059 -0.00381
F17 -0.00055 0.00077 0.00025
F18 -0.00115 0.00319 -0.00089
F19 0.00098 0.00033 -0.00074
F20 -0.00033 0.00076 -0.00559
F21 -0.00134 0.00153 0.00408
F22 -0.00091 -0.00275 0.00372
F23 -0.00046 0.00312 -0.00336
F24 -0.00217 0.00353 0.00535
F25 0.00131 -0.00332 0.00109
F26 0.00011 0.00019 -0.00261
F27 0.00067 -0.00113 0.00093
F28 0.00084 -0.00235 -0.00161
F29 -0.00394 0.00473 0.00087
F30 -0.00294 -0.00681 0.00020
F31 0.00183 0.00235 0.00080
F32 0.00027 -0.00056 -0.00119

F6 moved by -0.00263 -0.00471 -0.01400
K1 -0.00218 0.00047 -0.00431
K2 -0.00021 0.00034 -0.00322
K3 0.00072 -0.00095 0.00144
K4 0.00043 0.00118 -0.00165
K5 0.00002 0.00238 0.00034
K6 -0.00605 -0.01157 -0.00129
Rb1 0.00465 0.00120 -0.00145
Rb2 0.00009 0.00031 -0.00463
Rb3 -0.00082 -0.00415 -0.00445
Rb4 0.00185 0.00075 -0.00049
Rb5 -0.00132 -0.00104 0.00090
Rb6 0.00047 -0.00175 -0.00142
Tl1 -0.00134 -0.00159 -0.00093
Tl2 0.00141 -0.00326 0.00596
Tl3 0.00136 0.01392 -0.01665
Tl4 -0.00043 0.00963 0.00707
Tl5 0.00729 0.02515 -0.06438
Tl6 -0.00253 0.00862 0.01262
Hg1 0.00066 -0.00035 -0.00229
Hg2 0.00108 0.00005 -0.00468
Hg3 0.00306 -0.00143 0.01073
Hg4 -0.00177 0.00077 0.00025
Hg5 0.00029 -0.00134 -0.00191
Hg6 0.00044 0.00088 0.00036
Hg7 -0.00023 0.00123 0.00498
Au1 0.00013 0.00042 -0.00046
Au2 -0.00020 0.00031 0.00071
Au3 -0.00105 -0.00051 -0.00254
Au4 0.00100 -0.00095 0.00007
Au5 0.00039 0.00040 -0.00033
Au6 0.00114 0.00252 0.00022
Au7 -0.00032 -0.00299 0.00406
F1 0.00092 0.00426 -0.00543
F2 -0.00123 -0.00080 0.00356
F3 -0.00024 0.00079 0.00447
F4 0.00387 -0.00370 0.00261
F5 0.00066 0.00017 0.00136
F6 -0.01009 -0.01919 0.07228
F7 -0.00098 0.00412 0.00161
F8 0.00065 -0.00048 0.00115
F9 0.00109 -0.00519 -0.00916
F10 0.00315 -0.00088 -0.00361
F11 -0.00301 -0.00294 -0.00007
F12 0.00067 0.00043 -0.00179
F13 0.00323 0.00079 -0.00533
F14 0.00311 -0.00507 -0.00248
F15 -0.00566 -0.00823 0.01070
F16 -0.00018 -0.00240 0.00184
F17 -0.00107 0.00064 0.00029
F18 -0.00100 0.00424 -0.00364
F19 -0.00077 0.00054 0.00250
F20 0.00235 -0.00064 0.00839
F21 -0.00166 0.00134 -0.00053
F22 0.00028 0.00008 0.00014
F23 -0.00098 -0.00341 0.00744
F24 0.00726 0.00078 -0.00687
F25 0.00076 -0.00266 0.00108
F26 0.00027 -0.00035 0.00131
F27 0.00004 -0.00021 -0.00089
F28 -0.00180 -0.00072 -0.00279
F29 -0.00400 0.00259 -0.00271
F30 -0.00382 -0.01040 -0.00356
F31 0.00088 0.00670 0.00050
F32 -0.00073 0.00109 -0.00497

F7 moved by 0.01500 0.00002 0.00002
K1 -0.00009 0.00059 -0.00034
K2 -0.00025 -0.00029 -0.00156
K3 0.00099 -0.00067 -0.00025
K4 0.00041 0.00099 -0.00088
K5 -0.00090 -0.00235 0.00108
K6 -0.00497 -0.01188 -0.00297
Rb1 0.01000 -0.00319 -0.00380
Rb2 0.00042 0.00173 -0.00082
Rb3 -0.00002 -0.00026 0.00001
Rb4 0.01405 -0.00491 -0.00032
Rb5 -0.00149 -0.00005 -0.00071
Rb6 -0.00007 -0.00057 -0.00015
Tl1 -0.00126 -0.00565 -0.00376
Tl2 0.00300 -0.00099 0.00004
Tl3 0.00419 0.01493 -0.01802
Tl4 -0.00050 0.00953 0.00573
Tl5 -0.00035 -0.00039 -0.00183
Tl6 0.00517 0.00495 0.01733
Hg1 0.00091 0.00070 -0.00173
Hg2 0.00034 -0.00092 -0.00150
Hg3 -0.00078 -0.00073 0.00782
Hg4 -0.00198 0.00109 0.00075
Hg5 0.00064 -0.00131 -0.00091
Hg6 0.00020 0.00066 -0.00030
Hg7 0.00019 0.00086 0.00288
Au1 0.00036 -0.00048 0.00065
Au2 -0.00009 0.00022 0.00087
Au3 -0.00147 -0.00011 -0.00156
Au4 0.00050 -0.00086 0.00026
Au5 0.00086 0.00082 -0.00230
Au6 0.00071 0.00149 0.00123
Au7 0.00028 0.00048 -0.00030
F1 0.02328 0.00684 0.01171
F2 -0.00006 -0.00042 0.00115
F3 -0.00041 -0.00150 0.00405
F4 0.00264 -0.00294 0.00090
F5 0.00033 0.00018 0.00026
F6 0.00024 -0.00037 0.00094
F7 -0.05735 0.01417 -0.00553
F8 0.00050 -0.00073 0.00115
F9 0.00083 -0.00507 -0.00718
F10 -0.00030 -0.00047 0.00062
F11 -0.00350 -0.00333 0.00099
F12 0.00145 0.00035 0.00082
F13 0.00261 -0.00154 -0.00779
F14 0.01463 0.00140 -0.01158
F15 -0.00366 -0.00602 0.01503
F16 -0.00068 -0.00121 -0.00031
F17 -0.00086 0.00068 0.00038
F18 -0.00036 0.00444 -0.00277
F19 0.00009 0.00057 0.00112
F20 0.00101 0.00008 0.00154
F21 -0.00174 0.00172 0.00164
F22 0.00064 -0.00312 0.00208
F23 -0.00070 -0.00017 0.00217
F24 0.00265 0.00140 -0.00079
F25 0.00106 -0.00301 0.00115
F26 0.00001 -0.00005 -0.00043
F27 0.00031 -0.00079 0.00000
F28 -0.00047 -0.00170 -0.00211
F29 -0.00460 0.00317 -0.00100
F30 -0.00512 -0.01081 -0.00040
F31 -0.00103 0.00452 0.00067
F32 -0.00049 0.00028 -0.00308

F7 moved by -0.01500 -0.00002 -0.00002
K1 -0.00010 0.00036 -0.00032
K2 -0.00039 -0.00014 -0.00155
K3 0.00091 -0.00101 -0.00026
K4 0.00041 0.00097 -0.00059
K5 -0.00068 -0.00169 0.00141
K6 -0.00728 -0.00941 -0.00323
Rb1 -0.00051 0.00344 -0.00173
Rb2 0.00013 0.00085 -0.00039
Rb3 0.00000 -0.00044 0.00057
Rb4 -0.00951 0.00746 -0.00364
Rb5 -0.00160 -0.00084 -0.00145
Rb6 0.00053 -0.00036 0.00007
Tl1 -0.00203 -0.00055 -0.00418
Tl2 0.00322 -0.00409 0.00003
Tl3 -0.00251 0.01420 -0.01099
Tl4 -0.00041 0.00930 0.00506
Tl5 -0.00041 -0.00038 -0.00129
Tl6 -0.01027 0.01026 0.00167
Hg1 0.00090 0.00054 -0.00165
Hg2 0.00053 -0.00073 -0.00069
Hg3 0.00687 -0.00227 0.00985
Hg4 -0.00201 0.00105 0.00103
Hg5 0.00068 -0.00138 -0.00055
Hg6 0.00003 0.00060 -0.00005
Hg7 0.00022 0.00112 0.00274
Au1 0.00032 -0.00067 -0.00178
Au2 0.00006 0.00009 0.00067
Au3 -0.00078 -0.00077 -0.00354
Au4 0.00032 -0.00085 0.00029
Au5 0.00015 -0.00006 0.00143
Au6 0.00087 0.00164 0.00104
Au7 0.00003 0.00042 -0.00033
F1 -0.02263 0.00134 -0.01967
F2 -0.00014 -0.00019 0.00077
F3 -0.00024 -0.00070 0.00254
F4 0.00499 -0.00397 0.00351
F5 0.00033 0.00015 0.00009
F6 0.00023 -0.00017 0.00056
F7 0.05545 -0.00582 0.01304
F8 0.00042 -0.00034 0.00082
F9 0.00095 -0.00502 -0.00585
F10 -0.00036 -0.00052 0.00029
F11 -0.00348 -0.00334 0.00106
F12 0.00104 0.00141 0.00097
F13 0.00389 0.00275 0.00101
F14 -0.00793 -0.00830 0.01039
F15 -0.00750 -0.00792 0.00752
F16 -0.00056 -0.00177 -0.00165
F17 -0.00077 0.00073 0.00016
F18 -0.00180 0.00297 -0.00180
F19 0.00011 0.00031 0.00065
F20 0.00101 0.00000 0.00132
F21 -0.00125 0.00114 0.00192
F22 -0.00127 0.00040 0.00178
F23 -0.00075 -0.00022 0.00196
F24 0.00234 0.00294 -0.00064
F25 0.00100 -0.00296 0.00103
F26 0.00037 -0.00011 -0.00086
F27 0.00040 -0.00056 0.00004
F28 -0.00047 -0.00137 -0.00232
F29 -0.00332 0.00416 -0.00083
F30 -0.00161 -0.00646 -0.00293
F31 0.00374 0.00453 0.00057
F32 0.00003 0.00024 -0.00308

F7 moved by 0.00121 0.01495 0.00001
K1 -0.00010 0.00017 -0.00041
K2 -0.00038 0.00007 -0.00150
K3 0.00099 -0.00204 0.00024
K4 0.00038 0.00097 -0.00042
K5 -0.00085 -0.00211 0.00055
K6 -0.00767 -0.01308 -0.00467
Rb1 0.00171 0.00520 -0.00243
Rb2 0.00052 -0.00026 -0.00025
Rb3 0.00004 -0.00052 0.00080
Rb4 -0.00350 0.00661 -0.00280
Rb5 -0.00142 -0.00206 -0.00150
Rb6 -0.00012 -0.00060 0.00101
Tl1 -0.00452 -0.00693 -0.00345
Tl2 0.00313 -0.00698 -0.00031
Tl3 0.00230 0.02005 -0.01071
Tl4 -0.00068 0.00938 0.00622
Tl5 -0.00042 -0.00065 -0.00135
Tl6 -0.00440 0.02282 -0.01196
Hg1 0.00096 0.00052 -0.00152
Hg2 0.00045 -0.00046 -0.00075
Hg3 0.00209 0.00041 0.00777
Hg4 -0.00194 0.00098 0.00113
Hg5 0.00066 -0.00163 -0.00041
Hg6 -0.00001 0.00060 0.00003
Hg7 0.00014 0.00098 0.00130
Au1 0.00024 -0.00061 -0.00353
Au2 -0.00012 0.00034 0.00055
Au3 -0.00047 -0.00028 -0.00050
Au4 0.00062 -0.00079 0.00024
Au5 0.00026 0.00006 0.00003
Au6 0.00096 0.00166 0.00084
Au7 -0.00009 0.00048 -0.00038
F1 0.00503 -0.00079 0.00099
F2 -0.00013 0.00002 0.00060
F3 -0.00077 -0.00107 0.00235
F4 0.00451 -0.00540 0.00254
F5 0.00027 0.00017 0.00008
F6 0.00023 0.00006 0.00051
F7 0.00462 -0.02827 0.02982
F8 0.00040 -0.00038 0.00073
F9 0.00129 -0.00445 -0.00798
F10 -0.00031 -0.00040 0.00023
F11 -0.00356 -0.00328 0.00105
F12 0.00170 0.00236 0.00132
F13 0.00079 0.00331 0.00668
F14 0.01034 -0.00477 -0.00609
F15 -0.00536 -0.00958 0.01263
F16 -0.00076 -0.00191 -0.00114
F17 -0.00077 0.00075 0.00004
F18 -0.00110 0.00355 -0.00037
F19 0.00026 0.00006 0.00050
F20 0.00095 0.00005 0.00142
F21 -0.00159 0.00371 0.00174
F22 -0.00045 0.00113 0.00150
F23 -0.00065 -0.00024 0.00208
F24 0.00257 0.00325 -0.00032
F25 0.00107 -0.00301 0.00102
F26 0.00030 -0.00024 -0.00155
F27 0.00037 -0.00059 -0.00027
F28 -0.00026 -0.00058 -0.00215
F29 -0.00426 0.00521 -0.00036
F30 -0.00439 -0.00108 -0.00858
F31 0.00079 0.00917 -0.00896
F32 0.00008 0.00091 -0.00192

F7 moved by -0.00121 -0.01495 -0.00001
K1 -0.00008 0.00078 -0.00025
K2 -0.00025 -0.00050 -0.00160
K3 0.00091 0.00035 -0.00075
K4 0.00045 0.00099 -0.00105
K5 -0.00073 -0.00192 0.00194
K6 -0.00463 -0.00840 -0.00157
Rb1 0.00792 -0.00511 -0.00318
Rb2 0.00002 0.00284 -0.00097
Rb3 -0.00006 -0.00017 -0.00021
Rb4 0.00733 -0.00356 -0.00125
Rb5 -0.00168 0.00116 -0.00066
Rb6 0.00060 -0.00034 -0.00108
Tl1 0.00114 0.00072 -0.00449
Tl2 0.00311 0.00190 0.00035
Tl3 -0.00066 0.00903 -0.01826
Tl4 -0.00023 0.00945 0.00458
Tl5 -0.00034 -0.00012 -0.00176
Tl6 -0.00090 -0.00780 0.03060
Hg1 0.00085 0.00071 -0.00185
Hg2 0.00042 -0.00118 -0.00143
Hg3 0.00396 -0.00346 0.00978
Hg4 -0.00205 0.00117 0.00065
Hg5 0.00066 -0.00107 -0.00104
Hg6 0.00024 0.00066 -0.00038
Hg7 0.00029 0.00098 0.00432
Au1 0.00044 -0.00054 0.00243
Au2 0.00008 -0.00003 0.00099
Au3 -0.00177 -0.00060 -0.00457
Au4 0.00020 -0.00092 0.00031
Au5 0.00075 0.00070 -0.00090
Au6 0.00062 0.00147 0.00142
Au7 0.00039 0.00042 -0.00026
F1 -0.00353 0.00912 -0.00830
F2 -0.00007 -0.00063 0.00133
F3 0.00014 -0.00111 0.00424
F4 0.00312 -0.00151 0.00185
F5 0.00039 0.00016 0.00027
F6 0.00024 -0.00060 0.00098
F7 -0.00623 0.03671 -0.02238
F8 0.00051 -0.00070 0.00124
F9 0.00050 -0.00564 -0.00507
F10 -0.00034 -0.00059 0.00068
F11 -0.00342 -0.00340 0.00099
F12 0.00080 -0.00060 0.00047
F13 0.00582 -0.00214 -0.01362
F14 -0.00381 -0.00237 0.00515
F15 -0.00583 -0.00439 0.00983
F16 -0.00047 -0.00107 -0.00084
F17 -0.00086 0.00065 0.00050
F18 -0.00107 0.00390 -0.00418
F19 -0.00005 0.00082 0.00126
F20 0.00107 0.00002 0.00144
F21 -0.00141 -0.00085 0.00182
F22 -0.00021 -0.00381 0.00236
F23 -0.00079 -0.00015 0.00204
F24 0.00243 0.00108 -0.00110
F25 0.00100 -0.00296 0.00116
F26 0.00009 0.00009 0.00026
F27 0.00034 -0.00076 0.00030
F28 -0.00068 -0.00249 -0.00227
F29 -0.00367 0.00211 -0.00146
F30 -0.00242 -0.01589 0.00503
F31 0.00192 -0.00026 0.01047
F32 -0.00055 -0.00038 -0.00426

F7 moved by 0.00263 0.00471 0.01400
K1 -0.00002 0.00027 -0.00205
K2 0.00003 -0.00099 -0.00429
K3 0.00080 -0.00092 0.00129
K4 0.00051 0.00128 -0.00229
K5 -0.00111 -0.00375 -0.00091
K6 -0.00528 -0.00905 0.00144
Rb1 0.00585 -0.00120 0.00021
Rb2 -0.00002 0.00246 -0.00107
Rb3 -0.00022 0.00047 -0.00182
Rb4 -0.00038 0.00413 0.00210
Rb5 -0.00127 -0.00123 0.00061
Rb6 0.00092 0.00088 -0.00191
Tl1 -0.00273 -0.00540 0.00079
Tl2 0.00330 -0.00401 0.00166
Tl3 -0.00286 0.01921 -0.03233
Tl4 -0.00089 0.01054 0.00707
Tl5 -0.00047 -0.00048 -0.00501
Tl6 0.00296 -0.00307 0.12111
Hg1 0.00107 0.00091 -0.00220
Hg2 -0.00004 -0.00186 -0.00513
Hg3 0.00247 -0.00159 0.01075
Hg4 -0.00149 0.00025 -0.00003
Hg5 0.00065 -0.00070 -0.00280
Hg6 0.00084 0.00135 -0.00036
Hg7 0.00004 0.00025 0.00439
Au1 0.00049 -0.00096 -0.00045
Au2 -0.00023 0.00017 0.00161
Au3 -0.00214 -0.00155 -0.00578
Au4 -0.00016 -0.00091 0.00024
Au5 0.00265 0.00068 -0.00484
Au6 0.00022 0.00163 0.00119
Au7 0.00067 0.00021 -0.00057
F1 0.01533 0.00461 -0.00202
F2 0.00021 -0.00149 0.00335
F3 0.00083 -0.00292 0.00485
F4 0.00271 -0.00336 0.00820
F5 0.00019 0.00059 0.00179
F6 0.00000 -0.00105 0.00326
F7 -0.01575 0.01953 -0.11533
F8 0.00077 -0.00191 0.00227
F9 0.00123 -0.00509 -0.01041
F10 -0.00044 -0.00066 0.00196
F11 -0.00340 -0.00272 0.00071
F12 0.00129 0.00143 -0.00069
F13 0.00042 0.00555 -0.00011
F14 0.00041 -0.00734 -0.00463
F15 -0.00117 -0.00661 0.01691
F16 0.00075 0.00024 0.00401
F17 -0.00119 0.00031 0.00112
F18 -0.00093 0.00455 -0.00421
F19 -0.00065 0.00135 0.00318
F20 0.00206 0.00078 0.00345
F21 -0.00128 0.00201 0.00057
F22 0.00002 -0.00213 0.00115
F23 -0.00161 0.00035 0.00447
F24 0.00244 0.00300 -0.00023
F25 0.00121 -0.00310 0.00156
F26 -0.00030 -0.00113 0.00266
F27 0.00049 -0.00125 -0.00034
F28 -0.00064 -0.00185 -0.00156
F29 -0.00386 0.00588 -0.00117
F30 -0.00363 -0.01191 -0.00612
F31 0.00075 -0.00385 0.00520
F32 -0.00040 0.00111 -0.00441

F7 moved by -0.00263 -0.00471 -0.01400
K1 -0.00017 0.00068 0.00141
K2 -0.00067 0.00056 0.00119
K3 0.00110 -0.00077 -0.00182
K4 0.00032 0.00068 0.00082
K5 -0.00048 -0.00031 0.00341
K6 -0.00699 -0.01236 -0.00768
Rb1 0.00393 0.00121 -0.00583
Rb2 0.00057 0.00011 -0.00012
Rb3 0.00019 -0.00117 0.00242
Rb4 0.00399 -0.00101 -0.00616
Rb5 -0.00183 0.00032 -0.00279
Rb6 -0.00045 -0.00180 0.00186
Tl1 -0.00058 -0.00076 -0.00873
Tl2 0.00294 -0.00110 -0.00158
Tl3 0.00446 0.01006 0.00321
Tl4 -0.00002 0.00828 0.00370
Tl5 -0.00028 -0.00029 0.00191
Tl6 -0.00852 0.02056 -0.11086
Hg1 0.00075 0.00032 -0.00118
Hg2 0.00091 0.00021 0.00294
Hg3 0.00359 -0.00146 0.00674
Hg4 -0.00250 0.00190 0.00181
Hg5 0.00067 -0.00200 0.00135
Hg6 -0.00062 -0.00008 0.00000
Hg7 0.00039 0.00172 0.00118
Au1 0.00018 -0.00018 -0.00069
Au2 0.00020 0.00015 -0.00008
Au3 -0.00008 0.00070 0.00072
Au4 0.00099 -0.00080 0.00031
Au5 -0.00172 0.00009 0.00407
Au6 0.00137 0.00149 0.00108
Au7 -0.00037 0.00069 -0.00006
F1 -0.01430 0.00365 -0.00528
F2 -0.00041 0.00088 -0.00144
F3 -0.00146 0.00071 0.00172
F4 0.00485 -0.00355 -0.00371
F5 0.00048 -0.00025 -0.00144
F6 0.00047 0.00051 -0.00178
F7 0.01488 -0.01355 0.13083
F8 0.00014 0.00085 -0.00031
F9 0.00055 -0.00500 -0.00259
F10 -0.00021 -0.00033 -0.00105
F11 -0.00358 -0.00396 0.00135
F12 0.00120 0.00033 0.00249
F13 0.00623 -0.00454 -0.00675
F14 0.00602 0.00025 0.00388
F15 -0.00984 -0.00733 0.00564
F16 -0.00198 -0.00322 -0.00597
F17 -0.00044 0.00109 -0.00057
F18 -0.00122 0.00288 -0.00029
F19 0.00086 -0.00048 -0.00141
F20 -0.00005 -0.00071 -0.00060
F21 -0.00172 0.00087 0.00299
F22 -0.00066 -0.00052 0.00270
F23 0.00017 -0.00073 -0.00036
F24 0.00256 0.00134 -0.00121
F25 0.00086 -0.00287 0.00062
F26 0.00068 0.00096 -0.00396
F27 0.00022 -0.00009 0.00038
F28 -0.00031 -0.00122 -0.00289
F29 -0.00407 0.00146 -0.00067
F30 -0.00313 -0.00529 0.00288
F31 0.00193 0.01275 -0.00400
F32 -0.00005 -0.00059 -0.00172

F8 moved by 0.01500 0.00002 0.00002
K1 -0.00022 0.00039 -0.00031
K2 -0.00043 0.00063 -0.00200
K3 0.00118 -0.00093 -0.00054
K4 0.01956 -0.00072 0.00870
K5 -0.00073 -0.00192 0.00130
K6 -0.00612 -0.01060 -0.00329
Rb1 0.00493 0.00001 -0.00302
Rb2 0.00034 0.00119 -0.00059
Rb3 0.00375 -0.00289 -0.00448
Rb4 0.00183 0.00156 -0.00222
Rb5 -0.00158 -0.00041 -0.00111
Rb6 -0.00009 -0.00072 -0.00073
Tl1 -0.00173 -0.00316 -0.00410
Tl2 0.00308 -0.00265 -0.00023
Tl3 0.00145 0.01495 -0.01560
Tl4 -0.00373 0.00912 0.00657
Tl5 0.00039 -0.00111 -0.00125
Tl6 -0.00281 0.00767 0.00894
Hg1 0.01412 0.02667 0.00651
Hg2 0.00014 0.00141 -0.00050
Hg3 0.00318 -0.00160 0.00866
Hg4 -0.00282 0.00290 0.00256
Hg5 -0.00056 -0.00252 0.00035
Hg6 0.00865 -0.01561 0.01148
Hg7 0.00071 0.00132 0.00260
Au1 0.00019 -0.00050 -0.00050
Au2 0.00019 0.00062 0.00044
Au3 -0.00080 0.00078 -0.00365
Au4 0.00020 -0.00067 0.00026
Au5 0.00029 -0.00019 -0.00014
Au6 0.00071 0.00185 0.00116
Au7 -0.00037 -0.00202 0.00001
F1 0.00060 0.00410 -0.00347
F2 0.00064 0.00125 0.00080
F3 -0.00045 -0.00067 0.00314
F4 0.00390 -0.00367 0.00249
F5 0.00133 -0.00471 -0.00090
F6 0.00012 -0.00037 0.00059
F7 -0.00079 0.00394 0.00419
F8 -0.05465 -0.00169 -0.03336
F9 0.00124 -0.00532 -0.00680
F10 -0.00148 0.00326 0.00062
F11 -0.00439 -0.00406 0.00080
F12 0.00122 0.00089 0.00101
F13 0.00336 0.00056 -0.00329
F14 0.00327 -0.00345 -0.00031
F15 -0.00560 -0.00703 0.01136
F16 -0.00096 -0.00203 -0.00141
F17 0.00769 -0.00274 0.00029
F18 -0.00131 0.00372 -0.00200
F19 0.00224 -0.00130 0.00167
F20 0.00078 -0.00001 0.00126
F21 -0.00152 0.00144 0.00188
F22 -0.00031 -0.00131 0.00203
F23 -0.00008 0.00031 0.00134
F24 0.00252 0.00218 -0.00069
F25 0.00232 -0.00299 -0.00023
F26 -0.00099 -0.00051 0.00158
F27 0.00496 -0.00140 0.00861
F28 -0.00045 -0.00137 -0.00207
F29 -0.00398 0.00366 -0.00085
F30 -0.00334 -0.00848 -0.00149
F31 0.00133 0.00466 0.00099
F32 -0.00019 0.00024 -0.00298

F8 moved by -0.01500 -0.00002 -0.00002
K1 0.00004 0.00056 -0.00033
K2 -0.00022 -0.00107 -0.00109
K3 0.00072 -0.00076 0.00002
K4 -0.02019 0.00280 -0.01097
K5 -0.00085 -0.00212 0.00120
K6 -0.00608 -0.01064 -0.00291
Rb1 0.00491 -0.00006 -0.00266
Rb2 0.00020 0.00138 -0.00061
Rb3 -0.00372 0.00213 0.00493
Rb4 0.00182 0.00153 -0.00185
Rb5 -0.00153 -0.00049 -0.00106
Rb6 0.00056 -0.00022 0.00069
Tl1 -0.00160 -0.00303 -0.00386
Tl2 0.00315 -0.00245 0.00029
Tl3 0.00019 0.01417 -0.01335
Tl4 0.00284 0.00970 0.00416
Tl5 -0.00115 0.00035 -0.00185
Tl6 -0.00243 0.00762 0.00938
Hg1 -0.01248 -0.02509 -0.00966
Hg2 0.00076 -0.00308 -0.00171
Hg3 0.00288 -0.00143 0.00889
Hg4 -0.00116 -0.00079 -0.00080
Hg5 0.00186 -0.00012 -0.00181
Hg6 -0.00859 0.01660 -0.01168
Hg7 -0.00030 0.00065 0.00300
Au1 0.00048 -0.00066 -0.00064
Au2 -0.00020 -0.00028 0.00108
Au3 -0.00143 -0.00165 -0.00139
Au4 0.00062 -0.00104 0.00029
Au5 0.00074 0.00095 -0.00065
Au6 0.00087 0.00127 0.00110
Au7 0.00065 0.00296 -0.00064
F1 0.00078 0.00417 -0.00391
F2 -0.00085 -0.00190 0.00112
F3 -0.00019 -0.00152 0.00343
F4 0.00372 -0.00324 0.00191
F5 -0.00066 0.00511 0.00125
F6 0.00035 -0.00018 0.00090
F7 -0.00087 0.00406 0.00349
F8 0.05709 0.00049 0.03583
F9 0.00055 -0.00476 -0.00620
F10 0.00086 -0.00425 0.00028
F11 -0.00257 -0.00262 0.00125
F12 0.00127 0.00087 0.00079
F13 0.00318 0.00064 -0.00349
F14 0.00321 -0.00363 -0.00060
F15 -0.00558 -0.00692 0.01111
F16 -0.00028 -0.00096 -0.00058
F17 -0.00913 0.00398 0.00029
F18 -0.00085 0.00371 -0.00253
F19 -0.00208 0.00223 0.00007
F20 0.00124 0.00008 0.00159
F21 -0.00148 0.00143 0.00168
F22 -0.00033 -0.00136 0.00183
F23 -0.00136 -0.00070 0.00278
F24 0.00248 0.00215 -0.00074
F25 -0.00027 -0.00297 0.00243
F26 0.00140 0.00037 -0.00290
F27 -0.00426 0.00009 -0.00845
F28 -0.00049 -0.00170 -0.00237
F29 -0.00395 0.00366 -0.00098
F30 -0.00342 -0.00873 -0.00186
F31 0.00138 0.00437 0.00029
F32 -0.00027 0.00028 -0.00317

F8 moved by 0.00121 0.01495 0.00001
K1 -0.00024 -0.00002 -0.00033
K2 -0.00033 -0.00044 -0.00062
K3 0.00093 -0.00061 -0.00134
K4 0.00102 0.00239 -0.00047
K5 -0.00069 -0.00232 0.00170
K6 -0.00607 -0.01094 -0.00305
Rb1 0.00487 0.00012 -0.00245
Rb2 0.00026 0.00122 -0.00067
Rb3 -0.00115 0.00212 0.00227
Rb4 0.00184 0.00138 -0.00174
Rb5 -0.00149 -0.00059 -0.00139
Rb6 0.00033 -0.00010 -0.00002
Tl1 -0.00168 -0.00269 -0.00387
Tl2 0.00307 -0.00266 0.00006
Tl3 0.00072 0.01556 -0.01300
Tl4 -0.00261 0.01196 0.00540
Tl5 0.00109 -0.00299 -0.00097
Tl6 -0.00229 0.00850 0.00844
Hg1 0.01675 0.06142 0.00951
Hg2 0.00076 0.00171 0.00139
Hg3 0.00386 -0.00203 0.00916
Hg4 -0.00033 -0.00137 -0.00106
Hg5 -0.00031 -0.00275 -0.00049
Hg6 -0.01334 0.03060 -0.01622
Hg7 -0.00005 -0.00151 0.00119
Au1 0.00050 -0.00057 -0.00121
Au2 0.00389 0.00241 -0.00226
Au3 -0.00128 -0.00341 -0.00084
Au4 -0.00073 -0.00113 0.00014
Au5 0.00411 -0.00102 0.00395
Au6 0.00156 0.00291 0.00129
Au7 0.00120 -0.00588 0.00083
F1 0.00090 0.00427 -0.00427
F2 -0.00007 -0.00014 0.00124
F3 -0.00016 -0.00164 0.00352
F4 0.00369 -0.00354 0.00171
F5 -0.00407 0.00553 0.00049
F6 0.00014 0.00039 0.00046
F7 -0.00101 0.00416 0.00239
F8 -0.00649 -0.09712 -0.00853
F9 0.00145 -0.00537 -0.00660
F10 0.00068 0.01071 0.00267
F11 -0.00538 -0.00117 0.00408
F12 0.00117 0.00081 0.00105
F13 0.00313 0.00146 -0.00257
F14 0.00346 -0.00438 -0.00123
F15 -0.00545 -0.00700 0.01075
F16 -0.00104 -0.00200 -0.00255
F17 -0.00715 0.00026 0.00124
F18 -0.00172 0.00515 -0.00181
F19 0.00034 -0.00092 0.00045
F20 0.00116 0.00074 0.00154
F21 -0.00145 0.00144 0.00183
F22 -0.00033 -0.00122 0.00190
F23 0.00022 0.00277 0.00059
F24 0.00253 0.00226 -0.00086
F25 0.00164 -0.00387 0.00197
F26 0.00020 -0.00095 -0.00141
F27 0.00608 -0.00814 0.00633
F28 -0.00044 -0.00150 -0.00220
F29 -0.00396 0.00369 -0.00109
F30 -0.00336 -0.00946 -0.00170
F31 0.00135 0.00442 0.00034
F32 -0.00025 0.00100 -0.00306

F8 moved by -0.00121 -0.01495 -0.00001
K1 0.00006 0.00096 -0.00031
K2 -0.00032 0.00004 -0.00247
K3 0.00097 -0.00107 0.00082
K4 -0.00012 -0.00042 -0.00094
K5 -0.00089 -0.00171 0.00080
K6 -0.00612 -0.01030 -0.00317
Rb1 0.00497 -0.00017 -0.00325
Rb2 0.00029 0.00134 -0.00055
Rb3 0.00119 -0.00286 -0.00177
Rb4 0.00180 0.00171 -0.00235
Rb5 -0.00161 -0.00031 -0.00079
Rb6 0.00013 -0.00084 -0.00007
Tl1 -0.00165 -0.00350 -0.00410
Tl2 0.00316 -0.00244 -0.00001
Tl3 0.00094 0.01360 -0.01602
Tl4 0.00171 0.00685 0.00543
Tl5 -0.00186 0.00222 -0.00210
Tl6 -0.00296 0.00679 0.00987
Hg1 -0.01307 -0.05549 -0.01085
Hg2 0.00016 -0.00323 -0.00359
Hg3 0.00220 -0.00101 0.00837
Hg4 -0.00366 0.00355 0.00285
Hg5 0.00166 0.00001 -0.00093
Hg6 0.01464 -0.03157 0.01753
Hg7 0.00049 0.00345 0.00436
Au1 0.00019 -0.00058 0.00007
Au2 -0.00400 -0.00210 0.00382
Au3 -0.00093 0.00250 -0.00419
Au4 0.00157 -0.00056 0.00043
Au5 -0.00320 0.00181 -0.00487
Au6 0.00003 0.00024 0.00097
Au7 -0.00086 0.00680 -0.00140
F1 0.00048 0.00400 -0.00310
F2 -0.00015 -0.00041 0.00065
F3 -0.00048 -0.00055 0.00308
F4 0.00394 -0.00338 0.00270
F5 0.00463 -0.00513 -0.00022
F6 0.00034 -0.00090 0.00100
F7 -0.00064 0.00382 0.00533
F8 0.00447 0.09372 0.00710
F9 0.00033 -0.00472 -0.00642
F10 -0.00141 -0.01201 -0.00197
F11 -0.00166 -0.00551 -0.00195
F12 0.00133 0.00095 0.00076
F13 0.00341 -0.00026 -0.00420
F14 0.00302 -0.00268 0.00034
F15 -0.00573 -0.00696 0.01173
F16 -0.00021 -0.00101 0.00055
F17 0.00560 0.00127 -0.00079
F18 -0.00044 0.00228 -0.00271
F19 -0.00011 0.00172 0.00131
F20 0.00085 -0.00068 0.00129
F21 -0.00155 0.00143 0.00174
F22 -0.00031 -0.00146 0.00197
F23 -0.00163 -0.00314 0.00349
F24 0.00246 0.00208 -0.00057
F25 0.00045 -0.00213 0.00018
F26 0.00018 0.00076 0.00018
F27 -0.00541 0.00668 -0.00631
F28 -0.00050 -0.00157 -0.00222
F29 -0.00397 0.00364 -0.00074
F30 -0.00340 -0.00773 -0.00165
F31 0.00137 0.00461 0.00096
F32 -0.00019 -0.00048 -0.00307

F8 moved by 0.00263 0.00471 0.01400
K1 -0.00011 -0.00022 -0.00028
K2 -0.00059 0.00109 -0.00124
K3 0.00118 -0.00093 -0.00156
K4 0.01076 0.00092 0.00554
K5 -0.00071 -0.00192 0.00126
K6 -0.00616 -0.01061 -0.00384
Rb1 0.00494 0.00012 -0.00345
Rb2 0.00021 0.00064 -0.00146
Rb3 -0.00165 0.00099 0.00549
Rb4 0.00187 0.00167 -0.00291
Rb5 -0.00156 -0.00055 -0.00163
Rb6 0.00025 -0.00057 -0.00135
Tl1 -0.00171 -0.00314 -0.00476
Tl2 0.00306 -0.00312 -0.00139
Tl3 0.00134 0.01737 -0.01775
Tl4 -0.00377 0.01027 0.00655
Tl5 0.00125 -0.00379 0.00036
Tl6 -0.00277 0.00783 0.00822
Hg1 0.01690 0.04960 0.01348
Hg2 0.00016 0.00323 0.00180
Hg3 0.00320 -0.00166 0.00829
Hg4 -0.00202 0.00124 0.00202
Hg5 -0.00100 -0.00447 0.00200
Hg6 0.00849 -0.01684 0.01891
Hg7 0.00028 0.00014 0.00213
Au1 0.00034 -0.00036 -0.00074
Au2 -0.00147 -0.00051 0.00124
Au3 -0.00081 0.00011 -0.00342
Au4 0.00053 -0.00089 0.00028
Au5 0.00015 0.00002 -0.00084
Au6 0.00097 0.00233 0.00134
Au7 0.00034 -0.00441 0.00035
F1 0.00074 0.00410 -0.00301
F2 -0.00078 0.00269 -0.00054
F3 -0.00031 -0.00177 0.00499
F4 0.00420 -0.00425 0.00275
F5 -0.00038 -0.00169 -0.00261
F6 0.00044 0.00200 -0.00029
F7 -0.00073 0.00379 0.00477
F8 -0.04238 -0.03636 -0.05881
F9 0.00148 -0.00518 -0.00572
F10 0.00092 0.01062 0.00064
F11 -0.00481 -0.00115 0.00273
F12 0.00131 0.00097 0.00156
F13 0.00330 0.00051 -0.00296
F14 0.00322 -0.00339 0.00004
F15 -0.00578 -0.00747 0.01179
F16 -0.00132 -0.00289 -0.00235
F17 -0.00025 0.00211 -0.00370
F18 -0.00131 0.00373 -0.00163
F19 0.00165 -0.00330 0.00048
F20 0.00042 0.00017 0.00070
F21 -0.00160 0.00154 0.00235
F22 -0.00037 -0.00118 0.00247
F23 0.00003 0.00007 0.00081
F24 0.00245 0.00234 -0.00041
F25 0.00192 -0.00300 -0.00014
F26 0.00025 -0.00216 0.00391
F27 0.01200 -0.00412 0.01370
F28 -0.00032 -0.00094 -0.00153
F29 -0.00407 0.00376 -0.00057
F30 -0.00330 -0.00854 -0.00114
F31 0.00152 0.00483 0.00187
F32 -0.00005 0.00052 -0.00275

F8 moved by -0.00263 -0.00471 -0.01400
K1 -0.00007 0.00118 -0.00037
K2 -0.00005 -0.00153 -0.00185
K3 0.00072 -0.00076 0.00102
K4 -0.01038 0.00112 -0.00710
K5 -0.00087 -0.00212 0.00124
K6 -0.00603 -0.01063 -0.00236
Rb1 0.00489 -0.00017 -0.00223
Rb2 0.00034 0.00194 0.00026
Rb3 0.00190 -0.00187 -0.00533
Rb4 0.00178 0.00142 -0.00116
Rb5 -0.00154 -0.00035 -0.00055
Rb6 0.00022 -0.00037 0.00131
Tl1 -0.00161 -0.00304 -0.00319
Tl2 0.00317 -0.00197 0.00146
Tl3 0.00031 0.01172 -0.01117
Tl4 0.00279 0.00857 0.00425
Tl5 -0.00202 0.00307 -0.00347
Tl6 -0.00247 0.00747 0.01010
Hg1 -0.01416 -0.04580 -0.01643
Hg2 0.00071 -0.00490 -0.00400
Hg3 0.00286 -0.00137 0.00927
Hg4 -0.00196 0.00089 -0.00024
Hg5 0.00234 0.00180 -0.00348
Hg6 -0.00825 0.01780 -0.01940
Hg7 0.00014 0.00181 0.00347
Au1 0.00033 -0.00080 -0.00039
Au2 0.00145 0.00084 0.00027
Au3 -0.00143 -0.00101 -0.00161
Au4 0.00030 -0.00082 0.00027
Au5 0.00088 0.00073 0.00005
Au6 0.00062 0.00080 0.00092
Au7 -0.00003 0.00527 -0.00098
F1 0.00064 0.00417 -0.00438
F2 0.00059 -0.00333 0.00249
F3 -0.00033 -0.00041 0.00156
F4 0.00342 -0.00265 0.00164
F5 0.00103 0.00201 0.00296
F6 0.00003 -0.00257 0.00178
F7 -0.00093 0.00421 0.00290
F8 0.04224 0.03335 0.06051
F9 0.00032 -0.00491 -0.00729
F10 -0.00161 -0.01181 0.00025
F11 -0.00221 -0.00549 -0.00062
F12 0.00118 0.00079 0.00024
F13 0.00325 0.00070 -0.00382
F14 0.00326 -0.00369 -0.00095
F15 -0.00539 -0.00648 0.01067
F16 0.00009 -0.00009 0.00038
F17 -0.00146 -0.00068 0.00426
F18 -0.00085 0.00371 -0.00291
F19 -0.00145 0.00421 0.00128
F20 0.00159 -0.00011 0.00215
F21 -0.00139 0.00133 0.00121
F22 -0.00027 -0.00149 0.00138
F23 -0.00147 -0.00046 0.00331
F24 0.00255 0.00199 -0.00102
F25 0.00016 -0.00297 0.00232
F26 0.00013 0.00204 -0.00528
F27 -0.01088 0.00271 -0.01318
F28 -0.00062 -0.00214 -0.00291
F29 -0.00386 0.00356 -0.00126
F30 -0.00345 -0.00867 -0.00222
F31 0.00119 0.00419 -0.00060
F32 -0.00041 0.00002 -0.00340

F9 moved by 0.01500 0.00002 0.00002
K1 -0.00006 0.00053 -0.00001
K2 -0.00033 -0.00019 -0.00138
K3 0.00725 -0.00182 0.00034
K4 0.00027 0.00077 -0.00052
K5 -0.00083 -0.00200 0.00170
K6 -0.00607 -0.01027 -0.00308
Rb1 0.00492 -0.00028 -0.00268
Rb2 0.00039 0.00145 -0.00049
Rb3 0.00008 -0.00045 0.00048
Rb4 0.00183 0.00124 -0.00228
Rb5 0.00205 0.00734 0.00242
Rb6 0.00021 -0.00048 0.00011
Tl1 0.00199 -0.00440 -0.00145
Tl2 0.00188 -0.00234 0.00056
Tl3 0.00074 0.01430 -0.01409
Tl4 0.00996 0.00148 -0.01053
Tl5 -0.00056 -0.00029 -0.00116
Tl6 -0.00255 0.00439 0.00788
Hg1 -0.00012 0.00205 -0.00340
Hg2 0.00051 -0.00088 -0.00106
Hg3 0.00309 -0.00163 0.00824
Hg4 -0.00218 0.00133 0.00123
Hg5 0.00036 -0.00183 -0.00043
Hg6 0.00009 -0.00047 -0.00108
Hg7 -0.00104 0.00206 0.00185
Au1 0.00063 -0.00052 -0.00080
Au2 -0.00076 0.00090 0.00028
Au3 -0.00110 -0.00053 -0.00239
Au4 0.00027 -0.00111 -0.00012
Au5 0.00101 0.00205 -0.00058
Au6 0.00108 0.00150 0.00105
Au7 0.00054 0.00056 -0.00019
F1 0.00075 0.00429 -0.00324
F2 -0.00011 -0.00012 0.00060
F3 -0.00036 -0.00103 0.00320
F4 0.00377 -0.00336 0.00203
F5 0.00040 0.00009 0.00004
F6 0.00025 -0.00027 0.00053
F7 -0.00089 0.00439 0.00408
F8 0.00080 0.00000 0.00136
F9 -0.02860 -0.00396 0.00002
F10 -0.00010 -0.00048 0.00036
F11 -0.00205 -0.00381 0.00120
F12 0.00353 0.00106 0.00207
F13 0.00293 0.00089 -0.00342
F14 0.00295 -0.00281 0.00047
F15 -0.00544 -0.00656 0.01095
F16 -0.00065 -0.00151 -0.00122
F17 -0.00245 0.00023 -0.00155
F18 -0.00045 0.00358 -0.00233
F19 0.00010 0.00049 0.00078
F20 0.00101 -0.00009 0.00115
F21 -0.00109 0.00078 0.00022
F22 0.00007 -0.00149 0.00219
F23 -0.00071 -0.00026 0.00190
F24 0.00215 0.00184 -0.00085
F25 0.00089 -0.00389 0.00188
F26 0.00022 0.00000 -0.00083
F27 0.00365 0.00038 0.00894
F28 -0.00046 -0.00169 -0.00257
F29 -0.00399 0.00367 -0.00085
F30 -0.00149 -0.00406 -0.00401
F31 0.00134 0.00451 0.00061
F32 0.00049 -0.00328 -0.00207

F9 moved by -0.01500 -0.00002 -0.00002
K1 -0.00012 0.00042 -0.00063
K2 -0.00031 -0.00024 -0.00171
K3 -0.00641 0.00032 -0.00084
K4 0.00055 0.00119 -0.00095
K5 -0.00075 -0.00203 0.00080
K6 -0.00613 -0.01097 -0.00313
Rb1 0.00492 0.00024 -0.00302
Rb2 0.00016 0.00112 -0.00072
Rb3 -0.00011 -0.00025 0.00011
Rb4 0.00182 0.00185 -0.00180
Rb5 -0.00519 -0.00816 -0.00455
Rb6 0.00026 -0.00046 -0.00018
Tl1 -0.00536 -0.00173 -0.00664
Tl2 0.00433 -0.00276 -0.00057
Tl3 0.00090 0.01482 -0.01488
Tl4 -0.01119 0.01746 0.02148
Tl5 -0.00019 -0.00048 -0.00194
Tl6 -0.00271 0.01095 0.01046
Hg1 0.00193 -0.00082 0.00005
Hg2 0.00036 -0.00076 -0.00111
Hg3 0.00296 -0.00140 0.00932
Hg4 -0.00180 0.00081 0.00056
Hg5 0.00097 -0.00086 -0.00102
Hg6 0.00013 0.00175 0.00073
Hg7 0.00147 -0.00012 0.00376
Au1 0.00005 -0.00063 -0.00033
Au2 0.00076 -0.00065 0.00125
Au3 -0.00113 -0.00035 -0.00266
Au4 0.00057 -0.00060 0.00068
Au5 -0.00001 -0.00129 -0.00024
Au6 0.00051 0.00163 0.00122
Au7 -0.00024 0.00034 -0.00044
F1 0.00063 0.00398 -0.00415
F2 -0.00009 -0.00049 0.00132
F3 -0.00028 -0.00116 0.00338
F4 0.00386 -0.00356 0.00237
F5 0.00026 0.00025 0.00030
F6 0.00022 -0.00026 0.00095
F7 -0.00076 0.00360 0.00362
F8 0.00011 -0.00106 0.00060
F9 0.03184 -0.00652 -0.01310
F10 -0.00056 -0.00051 0.00054
F11 -0.00492 -0.00282 0.00081
F12 -0.00102 0.00071 -0.00016
F13 0.00361 0.00032 -0.00336
F14 0.00353 -0.00426 -0.00137
F15 -0.00574 -0.00739 0.01151
F16 -0.00059 -0.00148 -0.00077
F17 0.00085 0.00118 0.00210
F18 -0.00172 0.00385 -0.00221
F19 0.00011 0.00038 0.00098
F20 0.00101 0.00015 0.00170
F21 -0.00189 0.00209 0.00337
F22 -0.00071 -0.00117 0.00168
F23 -0.00073 -0.00013 0.00221
F24 0.00283 0.00248 -0.00057
F25 0.00119 -0.00208 0.00029
F26 0.00016 -0.00016 -0.00047
F27 -0.00298 -0.00171 -0.00906
F28 -0.00048 -0.00138 -0.00185
F29 -0.00391 0.00364 -0.00097
F30 -0.00530 -0.01324 0.00072
F31 0.00138 0.00452 0.00067
F32 -0.00094 0.00384 -0.00410

F9 moved by 0.00121 0.01495 0.00001
K1 -0.00012 0.00060 -0.00060
K2 -0.00032 -0.00027 -0.00154
K3 0.00109 0.00235 -0.00031
K4 0.00046 0.00127 -0.00120
K5 -0.00076 -0.00194 0.00176
K6 -0.00585 -0.01191 -0.00359
Rb1 0.00496 -0.00008 -0.00268
Rb2 0.00033 0.00158 -0.00142
Rb3 -0.00006 -0.00030 0.00004
Rb4 0.00190 0.00007 -0.00243
Rb5 0.00420 0.01608 0.00648
Rb6 0.00023 -0.00066 -0.00038
Tl1 -0.00194 0.00351 -0.00805
Tl2 0.00274 -0.00007 -0.00313
Tl3 0.00068 0.01372 -0.01471
Tl4 -0.00845 0.02700 0.03188
Tl5 -0.00019 -0.00031 -0.00182
Tl6 -0.00318 0.00493 0.00938
Hg1 0.00092 0.00087 -0.00058
Hg2 0.00040 -0.00091 -0.00091
Hg3 0.00353 -0.00355 0.00907
Hg4 -0.00176 0.00033 0.00160
Hg5 0.00084 -0.00073 -0.00097
Hg6 -0.00035 0.00100 -0.00024
Hg7 0.00120 -0.00124 0.00571
Au1 0.00003 -0.00109 0.00070
Au2 0.00052 -0.00150 0.00152
Au3 -0.00139 -0.00038 -0.00295
Au4 0.00048 -0.00113 0.00075
Au5 0.00045 0.00050 -0.00018
Au6 0.00040 0.00155 0.00172
Au7 0.00000 0.00048 -0.00025
F1 0.00084 0.00479 -0.00395
F2 -0.00008 -0.00049 0.00128
F3 -0.00040 -0.00083 0.00353
F4 0.00377 -0.00326 0.00216
F5 0.00048 0.00000 -0.00002
F6 0.00023 -0.00038 0.00091
F7 -0.00086 0.00463 0.00362
F8 0.00020 -0.00079 0.00102
F9 -0.00047 -0.04722 -0.03485
F10 -0.00058 -0.00049 0.00050
F11 -0.00233 -0.00234 -0.00142
F12 0.00206 -0.00070 0.00294
F13 0.00273 0.00303 -0.00470
F14 0.00348 -0.00228 -0.00122
F15 -0.00549 -0.00625 0.01100
F16 -0.00061 -0.00141 -0.00105
F17 0.00008 0.00098 0.00099
F18 0.00015 0.00662 -0.00395
F19 0.00014 0.00040 0.00092
F20 0.00098 0.00009 0.00157
F21 -0.00281 0.00054 0.00405
F22 0.00054 -0.00131 0.00349
F23 -0.00075 -0.00018 0.00206
F24 0.00179 0.00132 -0.00045
F25 0.00170 -0.00472 -0.00010
F26 0.00018 -0.00006 -0.00044
F27 0.00054 -0.00283 -0.00022
F28 -0.00042 -0.00171 -0.00159
F29 -0.00217 0.00227 -0.00123
F30 -0.00141 -0.00739 -0.00314
F31 0.00145 0.00505 0.00114
F32 -0.00402 0.00509 -0.00549

F9 moved by -0.00121 -0.01495 -0.00001
K1 -0.00007 0.00035 -0.00004
K2 -0.00032 -0.00015 -0.00155
K3 0.00085 -0.00403 -0.00021
K4 0.00037 0.00069 -0.00028
K5 -0.00082 -0.00210 0.00075
K6 -0.00634 -0.00934 -0.00263
Rb1 0.00488 0.00003 -0.00300
Rb2 0.00022 0.00100 0.00020
Rb3 0.00003 -0.00040 0.00055
Rb4 0.00174 0.00300 -0.00166
Rb5 -0.00683 -0.01587 -0.00808
Rb6 0.00024 -0.00028 0.00031
Tl1 -0.00140 -0.00973 0.00026
Tl2 0.00348 -0.00499 0.00318
Tl3 0.00096 0.01539 -0.01426
Tl4 0.00760 -0.00786 -0.02145
Tl5 -0.00056 -0.00047 -0.00128
Tl6 -0.00204 0.01036 0.00894
Hg1 0.00089 0.00038 -0.00279
Hg2 0.00047 -0.00073 -0.00126
Hg3 0.00252 0.00052 0.00849
Hg4 -0.00223 0.00181 0.00019
Hg5 0.00049 -0.00197 -0.00048
Hg6 0.00056 0.00025 -0.00012
Hg7 -0.00077 0.00320 -0.00008
Au1 0.00065 -0.00008 -0.00181
Au2 -0.00051 0.00177 0.00001
Au3 -0.00083 -0.00049 -0.00209
Au4 0.00035 -0.00058 -0.00019
Au5 0.00053 0.00022 -0.00065
Au6 0.00119 0.00158 0.00054
Au7 0.00030 0.00043 -0.00038
F1 0.00053 0.00349 -0.00344
F2 -0.00013 -0.00012 0.00064
F3 -0.00024 -0.00136 0.00306
F4 0.00385 -0.00366 0.00223
F5 0.00019 0.00034 0.00037
F6 0.00024 -0.00016 0.00057
F7 -0.00080 0.00337 0.00408
F8 0.00071 -0.00027 0.00094
F9 0.00166 0.03574 0.02133
F10 -0.00007 -0.00050 0.00040
F11 -0.00464 -0.00434 0.00346
F12 0.00043 0.00243 -0.00116
F13 0.00381 -0.00180 -0.00210
F14 0.00300 -0.00482 0.00035
F15 -0.00569 -0.00770 0.01147
F16 -0.00063 -0.00157 -0.00094
F17 -0.00168 0.00044 -0.00041
F18 -0.00228 0.00085 -0.00061
F19 0.00007 0.00047 0.00083
F20 0.00104 -0.00002 0.00128
F21 -0.00021 0.00231 -0.00047
F22 -0.00116 -0.00138 0.00040
F23 -0.00069 -0.00021 0.00205
F24 0.00321 0.00301 -0.00098
F25 0.00035 -0.00123 0.00225
F26 0.00020 -0.00009 -0.00086
F27 0.00020 0.00150 0.00031
F28 -0.00052 -0.00137 -0.00284
F29 -0.00575 0.00504 -0.00060
F30 -0.00538 -0.00982 -0.00017
F31 0.00126 0.00398 0.00016
F32 0.00350 -0.00450 -0.00068

F9 moved by 0.00263 0.00471 0.01400
K1 -0.00006 0.00034 -0.00295
K2 -0.00018 -0.00018 -0.00316
K3 0.00277 -0.00073 0.00479
K4 0.00066 0.00151 -0.00287
K5 -0.00095 -0.00171 -0.00276
K6 -0.00588 -0.01246 -0.00196
Rb1 0.00435 0.00217 -0.00276
Rb2 0.00017 0.00007 -0.00261
Rb3 -0.00021 -0.00016 -0.00152
Rb4 0.00183 0.00114 -0.00127
Rb5 0.00285 0.00927 0.00671
Rb6 0.00032 -0.00087 -0.00153
Tl1 0.00384 0.00047 0.00391
Tl2 0.00389 -0.00559 -0.00373
Tl3 0.00173 0.01570 -0.01833
Tl4 -0.01876 0.03792 0.06546
Tl5 -0.00024 -0.00069 -0.00516
Tl6 -0.00127 0.01153 0.01708
Hg1 0.00008 0.00260 -0.00225
Hg2 0.00058 -0.00051 -0.00353
Hg3 0.00227 -0.00127 0.01338
Hg4 -0.00117 0.00140 0.00042
Hg5 0.00130 -0.00006 -0.00254
Hg6 -0.00141 -0.00033 -0.00072
Hg7 0.00078 -0.00038 0.00614
Au1 0.00009 -0.00066 0.00168
Au2 0.00383 -0.00623 0.00169
Au3 -0.00083 -0.00072 -0.00256
Au4 0.00046 -0.00063 0.00119
Au5 0.00003 -0.00137 0.00024
Au6 0.00004 0.00140 0.00157
Au7 -0.00069 0.00061 -0.00024
F1 0.00139 0.00409 -0.00680
F2 0.00007 -0.00087 0.00316
F3 -0.00018 -0.00113 0.00442
F4 0.00401 -0.00407 0.00343
F5 0.00034 -0.00001 0.00105
F6 0.00000 -0.00076 0.00360
F7 -0.00147 0.00294 0.00046
F8 0.00015 -0.00059 0.00191
F9 0.00146 -0.04390 -0.09065
F10 -0.00069 -0.00063 0.00123
F11 -0.00312 -0.00260 -0.00156
F12 0.00379 0.00139 0.00239
F13 0.00240 0.00334 -0.00645
F14 0.00303 -0.00896 -0.00666
F15 -0.00640 -0.00988 0.01359
F16 -0.00006 -0.00124 0.00182
F17 0.00210 0.00164 0.00365
F18 0.00040 0.00706 -0.00560
F19 -0.00022 0.00068 0.00230
F20 0.00168 0.00057 0.00357
F21 -0.00317 0.00347 0.00354
F22 -0.00018 0.00050 0.00267
F23 -0.00122 -0.00019 0.00411
F24 0.00292 0.00284 0.00179
F25 0.00094 -0.00247 0.00018
F26 -0.00004 -0.00045 0.00114
F27 0.00595 -0.00099 0.00609
F28 -0.00025 -0.00029 0.00031
F29 -0.00721 0.00497 0.00210
F30 -0.00569 -0.01436 -0.00659
F31 0.00125 0.00511 0.00111
F32 -0.00224 0.00320 -0.00709

F9 moved by -0.00263 -0.00471 -0.01400
K1 -0.00013 0.00061 0.00232
K2 -0.00046 -0.00024 0.00007
K3 -0.00090 -0.00093 -0.00529
K4 0.00016 0.00044 0.00141
K5 -0.00063 -0.00233 0.00526
K6 -0.00632 -0.00877 -0.00424
Rb1 0.00548 -0.00223 -0.00292
Rb2 0.00038 0.00250 0.00141
Rb3 0.00019 -0.00054 0.00211
Rb4 0.00181 0.00196 -0.00280
Rb5 -0.00567 -0.00943 -0.00869
Rb6 0.00015 -0.00007 0.00147
Tl1 -0.00717 -0.00694 -0.01116
Tl2 0.00236 0.00050 0.00384
Tl3 -0.00007 0.01344 -0.01064
Tl4 0.01949 -0.02105 -0.06033
Tl5 -0.00052 -0.00008 0.00206
Tl6 -0.00399 0.00368 0.00124
Hg1 0.00174 -0.00138 -0.00114
Hg2 0.00029 -0.00113 0.00135
Hg3 0.00379 -0.00177 0.00416
Hg4 -0.00283 0.00076 0.00134
Hg5 0.00002 -0.00266 0.00109
Hg6 0.00162 0.00159 0.00037
Hg7 -0.00038 0.00240 -0.00058
Au1 0.00060 -0.00050 -0.00281
Au2 -0.00388 0.00657 -0.00023
Au3 -0.00138 -0.00016 -0.00249
Au4 0.00036 -0.00108 -0.00065
Au5 0.00097 0.00211 -0.00108
Au6 0.00156 0.00173 0.00068
Au7 0.00099 0.00030 -0.00038
F1 -0.00001 0.00418 -0.00057
F2 -0.00027 0.00027 -0.00126
F3 -0.00046 -0.00106 0.00216
F4 0.00361 -0.00284 0.00096
F5 0.00033 0.00035 -0.00070
F6 0.00047 0.00022 -0.00212
F7 -0.00020 0.00505 0.00723
F8 0.00077 -0.00046 0.00005
F9 -0.00134 0.03530 0.08268
F10 0.00005 -0.00036 -0.00033
F11 -0.00388 -0.00412 0.00368
F12 -0.00128 0.00036 -0.00063
F13 0.00414 -0.00214 -0.00033
F14 0.00346 0.00194 0.00574
F15 -0.00478 -0.00410 0.00889
F16 -0.00117 -0.00175 -0.00380
F17 -0.00373 -0.00021 -0.00309
F18 -0.00254 0.00036 0.00107
F19 0.00042 0.00019 -0.00054
F20 0.00034 -0.00050 -0.00072
F21 0.00016 -0.00059 0.00003
F22 -0.00046 -0.00318 0.00118
F23 -0.00022 -0.00020 0.00000
F24 0.00208 0.00150 -0.00323
F25 0.00113 -0.00351 0.00196
F26 0.00043 0.00029 -0.00245
F27 -0.00551 -0.00032 -0.00621
F28 -0.00069 -0.00278 -0.00475
F29 -0.00073 0.00237 -0.00393
F30 -0.00104 -0.00275 0.00319
F31 0.00146 0.00391 0.00017
F32 0.00182 -0.00277 0.00097

F10 moved by 0.01500 0.00002 0.00002
K1 -0.00110 -0.00043 -0.00111
K2 -0.00041 -0.00029 -0.00156
K3 0.00090 -0.00082 -0.00048
K4 0.00008 0.00315 -0.00060
K5 -0.00054 -0.00182 0.00167
K6 -0.00611 -0.01068 -0.00297
Rb1 0.00488 -0.00003 -0.00264
Rb2 0.00049 0.00126 -0.00006
Rb3 0.00526 0.00507 -0.00385
Rb4 0.00183 0.00149 -0.00183
Rb5 -0.00148 -0.00042 -0.00107
Rb6 -0.00009 0.00010 -0.00037
Tl1 -0.00168 -0.00303 -0.00385
Tl2 0.00295 -0.00261 0.00011
Tl3 0.00128 0.01410 -0.01373
Tl4 -0.00159 0.00983 0.00487
Tl5 0.00499 -0.00674 -0.00060
Tl6 -0.00305 0.00771 0.01012
Hg1 0.00083 0.00093 -0.00159
Hg2 0.00061 -0.00033 -0.00140
Hg3 0.00278 -0.00168 0.00854
Hg4 -0.00170 0.00070 0.00091
Hg5 0.03398 0.01639 -0.01214
Hg6 0.00189 -0.00090 -0.00119
Hg7 0.00028 0.00009 0.00212
Au1 0.00129 -0.00074 -0.00019
Au2 -0.00041 0.00010 -0.00108
Au3 0.00003 -0.00048 -0.00216
Au4 0.00081 0.00107 -0.00217
Au5 -0.00038 0.00137 -0.00045
Au6 -0.00382 -0.00709 0.00325
Au7 0.00167 0.00194 -0.00203
F1 0.00077 0.00412 -0.00379
F2 0.01058 -0.00419 0.00949
F3 -0.00030 -0.00068 0.00232
F4 0.00373 -0.00344 0.00205
F5 -0.00007 0.00017 0.00011
F6 0.00234 -0.00353 -0.00239
F7 -0.00080 0.00401 0.00371
F8 -0.00073 0.00061 0.00215
F9 0.00112 -0.00532 -0.00685
F10 -0.05705 -0.00825 0.01301
F11 -0.00387 -0.00327 0.00173
F12 0.00118 0.00082 0.00080
F13 0.00286 0.00092 -0.00325
F14 0.00278 -0.00334 -0.00048
F15 -0.00551 -0.00689 0.01098
F16 -0.00075 -0.00151 -0.00102
F17 0.00130 -0.00005 0.00104
F18 -0.00098 0.00372 -0.00234
F19 0.00075 0.00111 0.00112
F20 0.00058 0.00172 0.00226
F21 -0.00153 0.00139 0.00171
F22 -0.00022 -0.00136 0.00185
F23 0.00105 -0.00101 0.00059
F24 0.00279 0.00217 -0.00098
F25 0.00146 -0.00340 0.00133
F26 -0.00067 0.00005 -0.00077
F27 0.00130 -0.00024 0.00044
F28 -0.00055 -0.00145 -0.00184
F29 -0.00397 0.00369 -0.00104
F30 -0.00328 -0.00885 -0.00185
F31 0.00116 0.00447 0.00042
F32 0.00003 0.00056 -0.00296

F10 moved by -0.01500 -0.00002 -0.00002
K1 0.00091 0.00140 0.00048
K2 -0.00023 -0.00014 -0.00153
K3 0.00100 -0.00087 -0.00005
K4 0.00069 -0.00118 -0.00087
K5 -0.00104 -0.00222 0.00083
K6 -0.00609 -0.01056 -0.00323
Rb1 0.00495 -0.00002 -0.00305
Rb2 0.00006 0.00132 -0.00116
Rb3 -0.00499 -0.00544 0.00419
Rb4 0.00182 0.00161 -0.00225
Rb5 -0.00162 -0.00048 -0.00111
Rb6 0.00055 -0.00105 0.00031
Tl1 -0.00165 -0.00316 -0.00412
Tl2 0.00329 -0.00248 -0.00005
Tl3 0.00037 0.01502 -0.01524
Tl4 0.00068 0.00898 0.00590
Tl5 -0.00552 0.00532 -0.00266
Tl6 -0.00219 0.00758 0.00819
Hg1 0.00100 0.00030 -0.00177
Hg2 0.00026 -0.00133 -0.00077
Hg3 0.00328 -0.00135 0.00899
Hg4 -0.00229 0.00144 0.00087
Hg5 -0.03611 -0.02046 0.01185
Hg6 -0.00157 0.00222 0.00104
Hg7 0.00015 0.00188 0.00348
Au1 -0.00063 -0.00041 -0.00096
Au2 0.00040 0.00023 0.00266
Au3 -0.00226 -0.00038 -0.00288
Au4 0.00002 -0.00284 0.00279
Au5 0.00138 -0.00063 -0.00037
Au6 0.00551 0.01032 -0.00097
Au7 -0.00140 -0.00105 0.00140
F1 0.00061 0.00415 -0.00359
F2 -0.01105 0.00376 -0.00794
F3 -0.00035 -0.00150 0.00425
F4 0.00389 -0.00347 0.00235
F5 0.00074 0.00017 0.00023
F6 -0.00191 0.00298 0.00379
F7 -0.00086 0.00398 0.00398
F8 0.00160 -0.00172 -0.00025
F9 0.00066 -0.00477 -0.00616
F10 0.05956 0.00864 -0.01272
F11 -0.00310 -0.00341 0.00032
F12 0.00131 0.00094 0.00100
F13 0.00369 0.00028 -0.00352
F14 0.00371 -0.00373 -0.00042
F15 -0.00567 -0.00707 0.01149
F16 -0.00049 -0.00148 -0.00096
F17 -0.00292 0.00149 -0.00046
F18 -0.00118 0.00371 -0.00219
F19 -0.00054 -0.00023 0.00064
F20 0.00142 -0.00163 0.00056
F21 -0.00146 0.00148 0.00185
F22 -0.00042 -0.00131 0.00201
F23 -0.00251 0.00068 0.00356
F24 0.00221 0.00216 -0.00044
F25 0.00060 -0.00256 0.00083
F26 0.00105 -0.00021 -0.00053
F27 -0.00060 -0.00111 -0.00042
F28 -0.00039 -0.00162 -0.00259
F29 -0.00396 0.00363 -0.00078
F30 -0.00347 -0.00835 -0.00150
F31 0.00156 0.00455 0.00086
F32 -0.00049 -0.00004 -0.00318

F10 moved by 0.00121 0.01495 0.00001
K1 -0.00002 0.00150 -0.00056
K2 -0.00027 -0.00125 -0.00184
K3 0.00093 -0.00100 -0.00013
K4 0.00333 -0.00310 -0.00148
K5 -0.00083 -0.00219 0.00064
K6 -0.00612 -0.01061 -0.00265
Rb1 0.00492 -0.00015 -0.00264
Rb2 0.00022 0.00193 -0.00002
Rb3 0.00402 0.00438 -0.00282
Rb4 0.00183 0.00145 -0.00153
Rb5 -0.00148 -0.00053 -0.00075
Rb6 0.00025 -0.00072 0.00109
Tl1 -0.00165 -0.00305 -0.00379
Tl2 0.00319 -0.00196 0.00060
Tl3 0.00073 0.01214 -0.01285
Tl4 -0.00085 0.00897 0.00434
Tl5 -0.01138 0.03065 -0.00208
Tl6 -0.00306 0.00751 0.01035
Hg1 -0.00069 -0.00348 -0.00370
Hg2 0.00116 -0.00306 -0.00234
Hg3 0.00262 -0.00155 0.00894
Hg4 -0.00192 0.00020 0.00005
Hg5 0.02537 0.01375 -0.00992
Hg6 -0.00064 0.00015 -0.00790
Hg7 -0.00011 0.00125 0.00349
Au1 0.00016 0.00017 -0.00063
Au2 -0.00102 0.00013 0.00161
Au3 -0.00083 0.00009 -0.00243
Au4 0.00056 0.00005 -0.00130
Au5 -0.00087 0.00132 -0.00134
Au6 0.00189 0.00188 0.00305
Au7 -0.00176 -0.00142 0.00148
F1 0.00061 0.00418 -0.00402
F2 -0.00156 -0.00426 0.00201
F3 -0.00048 -0.00039 0.00184
F4 0.00359 -0.00284 0.00203
F5 0.00066 0.00128 0.00108
F6 -0.00130 -0.00217 0.00181
F7 -0.00080 0.00409 0.00362
F8 0.00412 0.01081 0.00872
F9 0.00092 -0.00506 -0.00668
F10 -0.01389 -0.05671 0.00822
F11 -0.00347 -0.00278 0.00065
F12 0.00119 0.00082 0.00072
F13 0.00327 0.00034 -0.00404
F14 0.00292 -0.00340 -0.00064
F15 -0.00546 -0.00653 0.01101
F16 -0.00024 -0.00032 -0.00011
F17 0.00035 -0.00055 0.00217
F18 -0.00103 0.00339 -0.00239
F19 -0.00062 0.00324 0.00158
F20 0.00115 0.00152 0.00178
F21 -0.00143 0.00136 0.00150
F22 -0.00029 -0.00148 0.00163
F23 -0.00294 0.00272 0.00521
F24 0.00241 0.00194 -0.00062
F25 0.00071 -0.00234 0.00157
F26 0.00009 0.00202 -0.00251
F27 0.00055 0.00013 0.00018
F28 -0.00064 -0.00212 -0.00272
F29 -0.00384 0.00351 -0.00091
F30 -0.00330 -0.00877 -0.00193
F31 0.00128 0.00440 -0.00008
F32 -0.00023 0.00048 -0.00356

F10 moved by -0.00121 -0.01495 -0.00001
K1 -0.00017 -0.00057 -0.00009
K2 -0.00036 0.00082 -0.00125
K3 0.00097 -0.00069 -0.00039
K4 -0.00247 0.00506 0.00002
K5 -0.00076 -0.00186 0.00186
K6 -0.00608 -0.01063 -0.00355
Rb1 0.00492 0.00011 -0.00305
Rb2 0.00033 0.00065 -0.00119
Rb3 -0.00373 -0.00482 0.00320
Rb4 0.00181 0.00164 -0.00254
Rb5 -0.00162 -0.00037 -0.00142
Rb6 0.00021 -0.00020 -0.00115
Tl1 -0.00167 -0.00314 -0.00417
Tl2 0.00304 -0.00314 -0.00055
Tl3 0.00092 0.01698 -0.01609
Tl4 -0.00006 0.00986 0.00643
Tl5 0.01192 -0.03369 -0.00159
Tl6 -0.00218 0.00779 0.00797
Hg1 0.00247 0.00464 0.00028
Hg2 -0.00029 0.00142 0.00017
Hg3 0.00344 -0.00148 0.00861
Hg4 -0.00206 0.00193 0.00173
Hg5 -0.02467 -0.01628 0.00861
Hg6 0.00083 0.00120 0.00751
Hg7 0.00054 0.00072 0.00210
Au1 0.00052 -0.00132 -0.00051
Au2 0.00099 0.00018 -0.00013
Au3 -0.00139 -0.00097 -0.00262
Au4 0.00028 -0.00177 0.00186
Au5 0.00187 -0.00055 0.00052
Au6 -0.00035 0.00118 -0.00074
Au7 0.00210 0.00231 -0.00209
F1 0.00077 0.00409 -0.00337
F2 0.00145 0.00360 -0.00005
F3 -0.00016 -0.00179 0.00473
F4 0.00403 -0.00407 0.00236
F5 0.00000 -0.00093 -0.00073
F6 0.00177 0.00170 -0.00035
F7 -0.00086 0.00390 0.00407
F8 -0.00312 -0.01149 -0.00660
F9 0.00086 -0.00502 -0.00633
F10 0.01209 0.05732 -0.00672
F11 -0.00351 -0.00389 0.00141
F12 0.00130 0.00094 0.00108
F13 0.00327 0.00086 -0.00274
F14 0.00356 -0.00367 -0.00026
F15 -0.00572 -0.00742 0.01145
F16 -0.00100 -0.00267 -0.00188
F17 -0.00196 0.00195 -0.00163
F18 -0.00113 0.00404 -0.00214
F19 0.00083 -0.00235 0.00018
F20 0.00084 -0.00153 0.00103
F21 -0.00157 0.00151 0.00207
F22 -0.00035 -0.00119 0.00223
F23 0.00150 -0.00311 -0.00112
F24 0.00259 0.00240 -0.00080
F25 0.00135 -0.00363 0.00061
F26 0.00030 -0.00217 0.00119
F27 0.00017 -0.00150 -0.00013
F28 -0.00030 -0.00095 -0.00171
F29 -0.00409 0.00382 -0.00092
F30 -0.00345 -0.00844 -0.00141
F31 0.00144 0.00462 0.00136
F32 -0.00023 0.00004 -0.00259

F10 moved by 0.00263 0.00471 0.01400
K1 -0.00061 -0.00033 -0.00071
K2 -0.00052 -0.00058 -0.00116
K3 0.00100 -0.00107 -0.00069
K4 0.00089 0.00119 0.00090
K5 -0.00070 -0.00284 0.00058
K6 -0.00613 -0.01030 -0.00368
Rb1 0.00498 -0.00026 -0.00347
Rb2 0.00035 0.00160 -0.00199
Rb3 -0.00059 -0.00001 0.00235
Rb4 0.00181 0.00179 -0.00273
Rb5 -0.00158 -0.00035 -0.00146
Rb6 0.00002 0.00026 -0.00059
Tl1 -0.00176 -0.00358 -0.00489
Tl2 0.00310 -0.00282 -0.00192
Tl3 0.00085 0.01532 -0.01541
Tl4 -0.00079 0.00861 0.00473
Tl5 0.00086 0.00083 0.00316
Tl6 -0.00304 0.00730 0.00865
Hg1 0.00040 -0.00123 -0.00173
Hg2 0.00050 -0.00092 0.00014
Hg3 0.00244 -0.00145 0.00772
Hg4 -0.00222 0.00105 0.00100
Hg5 -0.00206 -0.00156 0.00438
Hg6 0.00700 -0.00152 0.00657
Hg7 0.00017 0.00126 0.00277
Au1 -0.00009 0.00027 -0.00095
Au2 -0.00227 0.00045 0.00623
Au3 -0.00138 0.00011 -0.00233
Au4 0.00086 -0.00055 0.00055
Au5 -0.00158 0.00143 -0.00191
Au6 0.00241 0.00169 0.00162
Au7 -0.00095 -0.00057 0.00092
F1 0.00048 0.00401 -0.00297
F2 0.00523 -0.00087 0.00000
F3 -0.00021 -0.00161 0.00364
F4 0.00384 -0.00357 0.00246
F5 0.00055 0.00006 -0.00053
F6 -0.00483 0.00411 0.00373
F7 -0.00066 0.00380 0.00531
F8 0.00158 0.00542 0.00301
F9 0.00085 -0.00504 -0.00583
F10 -0.00153 -0.01366 -0.02613
F11 -0.00348 -0.00309 0.00083
F12 0.00138 0.00102 0.00151
F13 0.00339 -0.00016 -0.00327
F14 0.00311 -0.00271 0.00038
F15 -0.00569 -0.00700 0.01167
F16 -0.00087 -0.00134 -0.00144
F17 0.00105 0.00088 -0.00139
F18 -0.00091 0.00291 -0.00180
F19 0.00009 -0.00025 0.00035
F20 0.00035 0.00366 0.00067
F21 -0.00166 0.00144 0.00238
F22 -0.00029 -0.00162 0.00249
F23 -0.00081 0.00079 0.00201
F24 0.00228 0.00238 0.00012
F25 0.00088 -0.00258 0.00068
F26 0.00023 -0.00087 -0.00057
F27 0.00037 0.00160 0.00005
F28 -0.00011 -0.00138 -0.00100
F29 -0.00406 0.00394 -0.00031
F30 -0.00319 -0.00789 -0.00109
F31 0.00137 0.00426 0.00122
F32 -0.00011 0.00013 -0.00281

F10 moved by -0.00263 -0.00471 -0.01400
K1 0.00045 0.00128 0.00007
K2 -0.00012 0.00017 -0.00193
K3 0.00090 -0.00062 0.00016
K4 -0.00008 0.00080 -0.00235
K5 -0.00089 -0.00119 0.00193
K6 -0.00606 -0.01094 -0.00252
Rb1 0.00486 0.00022 -0.00222
Rb2 0.00019 0.00096 0.00079
Rb3 0.00055 -0.00071 -0.00173
Rb4 0.00184 0.00130 -0.00135
Rb5 -0.00152 -0.00055 -0.00071
Rb6 0.00046 -0.00120 0.00052
Tl1 -0.00157 -0.00261 -0.00307
Tl2 0.00313 -0.00228 0.00199
Tl3 0.00079 0.01382 -0.01357
Tl4 -0.00012 0.01020 0.00605
Tl5 -0.00144 -0.00192 -0.00632
Tl6 -0.00222 0.00799 0.00968
Hg1 0.00140 0.00244 -0.00164
Hg2 0.00038 -0.00070 -0.00232
Hg3 0.00361 -0.00158 0.00981
Hg4 -0.00177 0.00110 0.00078
Hg5 0.00353 -0.00104 -0.00593
Hg6 -0.00622 0.00292 -0.00622
Hg7 0.00026 0.00071 0.00282
Au1 0.00078 -0.00141 -0.00019
Au2 0.00211 -0.00015 -0.00459
Au3 -0.00084 -0.00101 -0.00267
Au4 -0.00002 -0.00112 0.00000
Au5 0.00253 -0.00063 0.00105
Au6 -0.00086 0.00138 0.00068
Au7 0.00124 0.00146 -0.00152
F1 0.00090 0.00426 -0.00440
F2 -0.00547 0.00030 0.00196
F3 -0.00043 -0.00058 0.00295
F4 0.00378 -0.00335 0.00194
F5 0.00012 0.00027 0.00087
F6 0.00546 -0.00467 -0.00241
F7 -0.00099 0.00419 0.00239
F8 -0.00066 -0.00627 -0.00105
F9 0.00093 -0.00505 -0.00718
F10 0.00016 0.01266 0.02646
F11 -0.00350 -0.00359 0.00122
F12 0.00111 0.00074 0.00029
F13 0.00315 0.00135 -0.00352
F14 0.00336 -0.00435 -0.00128
F15 -0.00549 -0.00696 0.01080
F16 -0.00037 -0.00165 -0.00055
F17 -0.00263 0.00054 0.00188
F18 -0.00125 0.00451 -0.00272
F19 0.00012 0.00111 0.00141
F20 0.00164 -0.00371 0.00214
F21 -0.00133 0.00143 0.00118
F22 -0.00035 -0.00105 0.00137
F23 -0.00066 -0.00116 0.00213
F24 0.00272 0.00195 -0.00156
F25 0.00118 -0.00338 0.00148
F26 0.00016 0.00070 -0.00072
F27 0.00032 -0.00293 -0.00003
F28 -0.00084 -0.00169 -0.00344
F29 -0.00387 0.00338 -0.00152
F30 -0.00356 -0.00931 -0.00226
F31 0.00135 0.00477 0.00007
F32 -0.00034 0.00039 -0.00334

F11 moved by 0.01500 0.00002 0.00002
K1 -0.00018 0.00048 -0.00034
K2 -0.00031 -0.00033 -0.00202
K3 0.00426 -0.00197 0.00150
K4 0.00046 0.00058 -0.00154
K5 -0.00078 -0.00208 0.00136
K6 -0.00611 -0.01073 -0.00344
Rb1 0.00496 -0.00006 -0.00282
Rb2 0.00025 0.00131 -0.00044
Rb3 -0.00009 -0.00005 0.00039
Rb4 0.00180 0.00167 -0.00193
Rb5 -0.00287 0.00028 0.00139
Rb6 0.00019 -0.00035 0.00004
Tl1 -0.00203 -0.00336 -0.00370
Tl2 0.00337 -0.00260 0.00015
Tl3 0.00094 0.01468 -0.01416
Tl4 -0.00649 0.00381 0.00547
Tl5 0.00040 0.00000 -0.00160
Tl6 -0.00251 0.00812 0.00916
Hg1 0.01007 0.00158 -0.01202
Hg2 -0.00152 -0.00323 0.00185
Hg3 0.00284 -0.00188 0.00922
Hg4 0.00000 0.00212 -0.00153
Hg5 0.00098 -0.00132 -0.00090
Hg6 -0.00041 0.00142 0.00038
Hg7 0.00972 0.01816 0.00520
Au1 0.00064 -0.00207 -0.00073
Au2 0.00044 -0.00020 0.00022
Au3 -0.00123 -0.00316 -0.00247
Au4 0.00007 -0.00050 0.00007
Au5 0.00046 0.00003 -0.00013
Au6 0.00052 0.00449 0.00075
Au7 0.00050 0.00353 -0.00207
F1 0.00038 0.00412 -0.00406
F2 -0.00002 -0.00046 0.00129
F3 -0.00033 -0.00115 0.00319
F4 0.00376 -0.00340 0.00218
F5 -0.00125 0.00071 0.00271
F6 0.00030 -0.00004 0.00013
F7 -0.00084 0.00393 0.00397
F8 -0.00046 -0.00232 0.00037
F9 0.00232 -0.00401 -0.00671
F10 -0.00072 -0.00044 0.00052
F11 -0.03388 -0.01345 -0.00065
F12 0.00071 0.00107 0.00074
F13 0.00364 0.00043 -0.00337
F14 0.00354 -0.00336 -0.00034
F15 -0.00554 -0.00693 0.01110
F16 -0.00081 -0.00141 -0.00148
F17 -0.00029 0.00059 0.00066
F18 -0.00264 0.00368 -0.00136
F19 0.00131 -0.00028 0.00001
F20 0.00085 -0.00002 0.00155
F21 -0.00123 0.00146 0.00192
F22 -0.00053 -0.00139 0.00172
F23 -0.00062 -0.00048 0.00205
F24 0.00254 0.00220 -0.00082
F25 0.00688 -0.00024 0.00403
F26 0.00008 -0.00011 -0.00065
F27 0.00646 -0.00620 0.00019
F28 -0.00050 -0.00158 -0.00228
F29 -0.00395 0.00368 -0.00098
F30 -0.00323 -0.00877 -0.00131
F31 0.00138 0.00446 0.00059
F32 0.00430 0.00130 -0.00019

F11 moved by -0.01500 -0.00002 -0.00002
K1 -0.00001 0.00047 -0.00030
K2 -0.00033 -0.00009 -0.00107
K3 -0.00225 0.00018 -0.00187
K4 0.00036 0.00137 0.00007
K5 -0.00080 -0.00196 0.00115
K6 -0.00609 -0.01051 -0.00276
Rb1 0.00488 0.00001 -0.00286
Rb2 0.00030 0.00126 -0.00077
Rb3 0.00007 -0.00065 0.00021
Rb4 0.00184 0.00142 -0.00215
Rb5 -0.00027 -0.00118 -0.00356
Rb6 0.00028 -0.00058 -0.00010
Tl1 -0.00129 -0.00283 -0.00427
Tl2 0.00287 -0.00249 -0.00008
Tl3 0.00071 0.01445 -0.01480
Tl4 0.00558 0.01511 0.00530
Tl5 -0.00115 -0.00076 -0.00149
Tl6 -0.00273 0.00717 0.00916
Hg1 -0.00770 -0.00040 0.00793
Hg2 0.00239 0.00157 -0.00401
Hg3 0.00321 -0.00114 0.00832
Hg4 -0.00423 0.00024 0.00314
Hg5 0.00034 -0.00137 -0.00055
Hg6 0.00065 -0.00015 -0.00074
Hg7 -0.00912 -0.01550 0.00049
Au1 0.00001 0.00095 -0.00039
Au2 -0.00047 0.00051 0.00132
Au3 -0.00100 0.00230 -0.00257
Au4 0.00077 -0.00120 0.00048
Au5 0.00052 0.00073 -0.00070
Au6 0.00106 -0.00139 0.00151
Au7 -0.00018 -0.00258 0.00142
F1 0.00100 0.00415 -0.00332
F2 -0.00018 -0.00015 0.00063
F3 -0.00031 -0.00104 0.00339
F4 0.00386 -0.00351 0.00221
F5 0.00194 -0.00039 -0.00238
F6 0.00018 -0.00049 0.00134
F7 -0.00082 0.00407 0.00373
F8 0.00136 0.00125 0.00159
F9 -0.00055 -0.00609 -0.00628
F10 0.00005 -0.00055 0.00038
F11 0.02639 0.00614 0.00339
F12 0.00178 0.00069 0.00105
F13 0.00290 0.00077 -0.00340
F14 0.00293 -0.00371 -0.00056
F15 -0.00564 -0.00703 0.01136
F16 -0.00044 -0.00158 -0.00052
F17 -0.00133 0.00081 -0.00012
F18 0.00048 0.00372 -0.00317
F19 -0.00110 0.00114 0.00174
F20 0.00117 0.00008 0.00130
F21 -0.00178 0.00141 0.00164
F22 -0.00011 -0.00128 0.00214
F23 -0.00082 0.00010 0.00206
F24 0.00246 0.00214 -0.00062
F25 -0.00497 -0.00582 -0.00198
F26 0.00031 -0.00005 -0.00066
F27 -0.00567 0.00472 -0.00013
F28 -0.00044 -0.00149 -0.00215
F29 -0.00398 0.00364 -0.00085
F30 -0.00353 -0.00843 -0.00205
F31 0.00134 0.00456 0.00069
F32 -0.00471 -0.00076 -0.00589

F11 moved by 0.00121 0.01495 0.00001
K1 -0.00012 0.00047 -0.00007
K2 -0.00036 0.00003 -0.00152
K3 0.00219 0.00004 0.00158
K4 0.00005 0.00056 -0.00170
K5 -0.00078 -0.00199 0.00146
K6 -0.00620 -0.01027 -0.00379
Rb1 0.00496 -0.00039 -0.00288
Rb2 0.00027 0.00135 -0.00045
Rb3 0.00010 -0.00069 0.00001
Rb4 0.00183 0.00163 -0.00239
Rb5 -0.00239 0.00164 0.00003
Rb6 0.00024 -0.00050 -0.00010
Tl1 -0.00175 -0.00396 -0.00337
Tl2 0.00339 -0.00209 0.00138
Tl3 0.00081 0.01458 -0.01488
Tl4 -0.00282 0.00422 0.00451
Tl5 -0.00017 -0.00041 -0.00131
Tl6 -0.00233 0.00692 0.00798
Hg1 0.00938 0.00217 -0.01239
Hg2 0.00100 0.00050 -0.00236
Hg3 0.00328 -0.00261 0.00855
Hg4 -0.01031 0.01265 -0.00632
Hg5 0.00031 -0.00146 -0.00052
Hg6 -0.00011 -0.00315 -0.00034
Hg7 0.01642 0.03805 0.00729
Au1 -0.00131 -0.00054 -0.00073
Au2 0.00127 -0.00075 0.00040
Au3 -0.00237 -0.00510 -0.00212
Au4 -0.00009 0.00238 -0.00102
Au5 0.00055 -0.00016 0.00021
Au6 0.00103 0.00077 0.00157
Au7 0.00170 0.00077 -0.00225
F1 0.00045 0.00423 -0.00347
F2 -0.00020 0.00030 0.00033
F3 -0.00031 -0.00112 0.00339
F4 0.00381 -0.00345 0.00225
F5 0.00139 -0.00162 0.00012
F6 0.00031 0.00008 0.00015
F7 -0.00082 0.00405 0.00451
F8 -0.00034 0.00156 0.00263
F9 0.00051 -0.00392 -0.00597
F10 -0.00028 0.00005 0.00052
F11 -0.01629 -0.05113 0.00801
F12 0.00137 0.00085 -0.00075
F13 0.00357 0.00027 -0.00329
F14 0.00376 -0.00277 0.00027
F15 -0.00559 -0.00688 0.01132
F16 -0.00062 -0.00159 -0.00092
F17 -0.00092 0.00169 0.00081
F18 -0.00249 0.00542 0.00001
F19 -0.00004 0.00043 0.00123
F20 0.00072 -0.00009 0.00114
F21 -0.00168 0.00104 0.00147
F22 -0.00028 -0.00186 0.00191
F23 -0.00063 -0.00063 0.00183
F24 0.00264 0.00225 -0.00107
F25 0.00300 -0.00301 0.00213
F26 0.00015 -0.00012 -0.00040
F27 -0.00594 0.00368 0.00130
F28 -0.00049 -0.00158 -0.00241
F29 -0.00404 0.00380 -0.00115
F30 -0.00375 -0.00593 -0.00147
F31 0.00138 0.00447 0.00085
F32 0.00395 -0.00317 0.00032

F11 moved by -0.00121 -0.01495 -0.00001
K1 -0.00006 0.00048 -0.00057
K2 -0.00028 -0.00045 -0.00158
K3 -0.00023 -0.00181 -0.00203
K4 0.00078 0.00138 0.00025
K5 -0.00080 -0.00204 0.00104
K6 -0.00600 -0.01096 -0.00242
Rb1 0.00488 0.00034 -0.00282
Rb2 0.00027 0.00122 -0.00076
Rb3 -0.00013 -0.00002 0.00059
Rb4 0.00181 0.00147 -0.00169
Rb5 -0.00074 -0.00254 -0.00218
Rb6 0.00023 -0.00044 0.00004
Tl1 -0.00158 -0.00224 -0.00460
Tl2 0.00284 -0.00301 -0.00132
Tl3 0.00084 0.01454 -0.01410
Tl4 0.00202 0.01461 0.00630
Tl5 -0.00059 -0.00036 -0.00179
Tl6 -0.00291 0.00838 0.01032
Hg1 -0.00758 -0.00111 0.00907
Hg2 -0.00010 -0.00210 0.00014
Hg3 0.00278 -0.00043 0.00900
Hg4 0.00596 -0.01034 0.00779
Hg5 0.00100 -0.00124 -0.00092
Hg6 0.00034 0.00441 0.00001
Hg7 -0.01454 -0.03358 -0.00122
Au1 0.00194 -0.00060 -0.00041
Au2 -0.00131 0.00107 0.00114
Au3 0.00012 0.00414 -0.00290
Au4 0.00089 -0.00399 0.00152
Au5 0.00045 0.00095 -0.00103
Au6 0.00055 0.00236 0.00070
Au7 -0.00135 0.00011 0.00155
F1 0.00092 0.00404 -0.00391
F2 0.00000 -0.00090 0.00157
F3 -0.00033 -0.00106 0.00319
F4 0.00381 -0.00347 0.00215
F5 -0.00072 0.00195 0.00022
F6 0.00016 -0.00062 0.00134
F7 -0.00083 0.00394 0.00320
F8 0.00126 -0.00262 -0.00068
F9 0.00127 -0.00616 -0.00704
F10 -0.00036 -0.00106 0.00038
F11 0.00800 0.04200 -0.00627
F12 0.00112 0.00092 0.00255
F13 0.00298 0.00091 -0.00348
F14 0.00273 -0.00429 -0.00117
F15 -0.00559 -0.00708 0.01116
F16 -0.00061 -0.00139 -0.00106
F17 -0.00071 -0.00027 -0.00028
F18 0.00029 0.00203 -0.00447
F19 0.00023 0.00045 0.00054
F20 0.00130 0.00016 0.00171
F21 -0.00131 0.00183 0.00210
F22 -0.00036 -0.00082 0.00195
F23 -0.00081 0.00024 0.00228
F24 0.00235 0.00209 -0.00036
F25 -0.00095 -0.00295 0.00002
F26 0.00024 -0.00003 -0.00091
F27 0.00672 -0.00501 -0.00128
F28 -0.00045 -0.00149 -0.00203
F29 -0.00389 0.00352 -0.00068
F30 -0.00300 -0.01126 -0.00187
F31 0.00133 0.00455 0.00044
F32 -0.00434 0.00361 -0.00640

F11 moved by 0.00263 0.00471 0.01400
K1 0.00001 0.00068 -0.00087
K2 -0.00027 0.00007 -0.00243
K3 0.00146 0.00032 0.00279
K4 0.00014 -0.00004 -0.00155
K5 -0.00082 -0.00173 0.00049
K6 -0.00637 -0.01165 -0.00417
Rb1 0.00493 0.00034 -0.00329
Rb2 0.00026 0.00116 -0.00142
Rb3 0.00010 -0.00087 -0.00030
Rb4 0.00201 0.00093 -0.00259
Rb5 0.00056 -0.00072 -0.00294
Rb6 0.00029 -0.00089 -0.00074
Tl1 -0.00173 -0.00226 -0.00436
Tl2 0.00290 -0.00215 -0.00289
Tl3 0.00082 0.01403 -0.01652
Tl4 -0.00128 0.00780 0.01026
Tl5 -0.00066 -0.00039 -0.00214
Tl6 -0.00253 0.00829 0.01020
Hg1 -0.00030 -0.00036 0.00943
Hg2 0.00132 0.00157 -0.00485
Hg3 0.00319 -0.00374 0.00992
Hg4 -0.00019 0.00232 0.00477
Hg5 0.00022 -0.00183 -0.00058
Hg6 0.00032 -0.00139 0.00097
Hg7 0.00353 0.00867 0.00721
Au1 -0.00051 -0.00174 0.00019
Au2 0.00027 -0.00001 0.00058
Au3 -0.00137 -0.00396 -0.00197
Au4 -0.00020 -0.00001 -0.00063
Au5 0.00048 0.00041 -0.00003
Au6 0.00035 0.00214 0.00139
Au7 -0.00049 -0.00162 -0.00140
F1 0.00092 0.00470 -0.00425
F2 -0.00017 0.00030 0.00074
F3 -0.00033 -0.00086 0.00387
F4 0.00391 -0.00349 0.00281
F5 0.00089 -0.00161 0.00232
F6 0.00012 -0.00053 0.00172
F7 -0.00086 0.00403 0.00374
F8 -0.00014 0.00266 0.00215
F9 0.00118 -0.00683 -0.00826
F10 0.00029 -0.00073 0.00031
F11 -0.01407 -0.01292 -0.02355
F12 0.00125 0.00027 0.00271
F13 0.00326 0.00191 -0.00435
F14 0.00336 -0.00392 -0.00099
F15 -0.00581 -0.00710 0.01188
F16 -0.00035 -0.00143 0.00039
F17 -0.00096 0.00150 0.00000
F18 -0.00184 0.00894 -0.00106
F19 -0.00076 0.00131 0.00230
F20 0.00122 -0.00017 0.00170
F21 -0.00171 0.00115 0.00298
F22 -0.00026 -0.00111 0.00286
F23 -0.00078 -0.00056 0.00257
F24 0.00217 0.00188 0.00009
F25 0.00458 -0.00133 0.00087
F26 0.00011 0.00003 0.00019
F27 -0.00162 0.00135 -0.00324
F28 -0.00037 -0.00131 -0.00138
F29 -0.00375 0.00324 -0.00029
F30 -0.00316 -0.01026 -0.00153
F31 0.00147 0.00498 0.00141
F32 0.00576 0.00251 -0.00119

F11 moved by -0.00263 -0.00471 -0.01400
K1 -0.00019 0.00027 0.00022
K2 -0.00037 -0.00050 -0.00066
K3 0.00057 -0.00212 -0.00314
K4 0.00069 0.00200 0.00009
K5 -0.00076 -0.00231 0.00201
K6 -0.00583 -0.00960 -0.00205
Rb1 0.00491 -0.00039 -0.00240
Rb2 0.00029 0.00142 0.00021
Rb3 -0.00012 0.00018 0.00090
Rb4 0.00164 0.00216 -0.00149
Rb5 -0.00365 -0.00016 0.00079
Rb6 0.00018 -0.00005 0.00068
Tl1 -0.00160 -0.00392 -0.00360
Tl2 0.00333 -0.00293 0.00293
Tl3 0.00083 0.01509 -0.01244
Tl4 0.00035 0.01100 0.00048
Tl5 -0.00009 -0.00038 -0.00096
Tl6 -0.00272 0.00700 0.00813
Hg1 0.00261 0.00159 -0.01340
Hg2 -0.00043 -0.00322 0.00269
Hg3 0.00287 0.00069 0.00764
Hg4 -0.00396 0.00000 -0.00315
Hg5 0.00111 -0.00086 -0.00087
Hg6 -0.00009 0.00266 -0.00133
Hg7 -0.00281 -0.00611 -0.00162
Au1 0.00119 0.00058 -0.00131
Au2 -0.00030 0.00032 0.00096
Au3 -0.00086 0.00307 -0.00307
Au4 0.00102 -0.00169 0.00118
Au5 0.00050 0.00035 -0.00080
Au6 0.00123 0.00099 0.00087
Au7 0.00079 0.00252 0.00078
F1 0.00047 0.00358 -0.00314
F2 -0.00003 -0.00092 0.00119
F3 -0.00030 -0.00133 0.00271
F4 0.00371 -0.00342 0.00159
F5 -0.00025 0.00198 -0.00209
F6 0.00035 -0.00001 -0.00024
F7 -0.00080 0.00396 0.00395
F8 0.00107 -0.00379 -0.00022
F9 0.00061 -0.00326 -0.00477
F10 -0.00094 -0.00027 0.00060
F11 0.00635 0.00562 0.02616
F12 0.00124 0.00148 -0.00090
F13 0.00328 -0.00070 -0.00243
F14 0.00312 -0.00315 0.00008
F15 -0.00537 -0.00686 0.01059
F16 -0.00089 -0.00156 -0.00238
F17 -0.00066 -0.00010 0.00055
F18 -0.00034 -0.00141 -0.00341
F19 0.00097 -0.00045 -0.00055
F20 0.00080 0.00024 0.00115
F21 -0.00129 0.00172 0.00059
F22 -0.00038 -0.00156 0.00101
F23 -0.00066 0.00018 0.00154
F24 0.00282 0.00245 -0.00151
F25 -0.00261 -0.00468 0.00130
F26 0.00028 -0.00019 -0.00150
F27 0.00230 -0.00269 0.00332
F28 -0.00057 -0.00176 -0.00305
F29 -0.00418 0.00408 -0.00154
F30 -0.00359 -0.00696 -0.00183
F31 0.00125 0.00405 -0.00012
F32 -0.00610 -0.00197 -0.00491

F12 moved by 0.01500 0.00002 0.00002
K1 -0.00003 0.00040 -0.00125
K2 -0.00029 -0.00013 -0.00182
K3 0.00998 0.00026 -0.00973
K4 0.00043 0.00099 -0.00092
K5 -0.00117 -0.00158 0.00112
K6 -0.00640 -0.01208 -0.00239
Rb1 0.00615 0.00032 -0.00205
Rb2 -0.00036 0.00145 -0.00048
Rb3 -0.00002 -0.00036 0.00004
Rb4 0.00208 0.00105 -0.00154
Rb5 0.00073 -0.00253 0.00104
Rb6 0.00020 -0.00075 -0.00042
Tl1 -0.00795 -0.00386 -0.00522
Tl2 0.04029 0.02078 0.05089
Tl3 0.00053 0.01406 -0.01454
Tl4 -0.00096 0.00919 0.00365
Tl5 -0.00041 -0.00035 -0.00229
Tl6 -0.00318 0.00770 0.00903
Hg1 0.00101 0.00050 -0.00158
Hg2 0.00045 -0.00083 -0.00145
Hg3 0.00331 -0.00185 0.00859
Hg4 -0.00191 0.00103 0.00074
Hg5 0.00072 -0.00112 -0.00105
Hg6 0.00014 0.00082 -0.00024
Hg7 0.00058 0.00069 0.00302
Au1 0.00032 -0.00058 -0.00074
Au2 0.00005 0.00003 0.00077
Au3 -0.00113 -0.00045 -0.00257
Au4 0.00044 -0.00083 0.00030
Au5 0.00049 0.00029 -0.00040
Au6 0.00069 0.00159 0.00110
Au7 0.00014 0.00047 -0.00037
F1 0.00055 0.00439 -0.00400
F2 -0.00004 -0.00043 0.00142
F3 -0.00044 -0.00074 0.00348
F4 0.00385 -0.00355 0.00218
F5 0.00028 0.00024 0.00038
F6 0.00014 -0.00039 0.00141
F7 -0.00063 0.00443 0.00371
F8 0.00043 -0.00061 0.00108
F9 0.00315 -0.00441 -0.00445
F10 -0.00039 -0.00054 0.00062
F11 -0.00402 -0.00317 0.00108
F12 -0.05544 -0.01778 -0.04062
F13 0.00369 -0.00010 -0.00337
F14 0.00297 -0.00215 0.00056
F15 -0.00547 -0.00651 0.01071
F16 -0.00052 -0.00158 -0.00075
F17 -0.00076 0.00065 0.00045
F18 -0.00174 0.00344 -0.00245
F19 0.00002 0.00054 0.00108
F20 0.00122 0.00009 0.00191
F21 0.01025 0.00566 -0.00017
F22 -0.00604 0.00325 0.00049
F23 -0.00085 -0.00027 0.00247
F24 -0.00325 -0.00016 -0.00083
F25 0.00109 -0.00300 0.00119
F26 0.00020 -0.00006 -0.00042
F27 0.00103 -0.00109 -0.00087
F28 -0.00157 -0.00268 -0.00397
F29 0.00258 -0.00248 0.00206
F30 0.00250 -0.01137 -0.00076
F31 0.00153 0.00501 0.00083
F32 0.00075 0.00103 -0.00366

F12 moved by -0.01500 -0.00002 -0.00002
K1 -0.00015 0.00054 0.00062
K2 -0.00035 -0.00029 -0.00126
K3 -0.00776 -0.00191 0.00864
K4 0.00040 0.00097 -0.00054
K5 -0.00042 -0.00247 0.00138
K6 -0.00578 -0.00915 -0.00382
Rb1 0.00370 -0.00040 -0.00363
Rb2 0.00090 0.00112 -0.00074
Rb3 0.00000 -0.00034 0.00057
Rb4 0.00156 0.00206 -0.00255
Rb5 -0.00400 0.00185 -0.00337
Rb6 0.00027 -0.00018 0.00036
Tl1 0.00459 -0.00232 -0.00269
Tl2 -0.03357 -0.02490 -0.04860
Tl3 0.00112 0.01507 -0.01442
Tl4 0.00005 0.00964 0.00715
Tl5 -0.00034 -0.00043 -0.00080
Tl6 -0.00205 0.00761 0.00930
Hg1 0.00081 0.00073 -0.00179
Hg2 0.00042 -0.00081 -0.00072
Hg3 0.00274 -0.00117 0.00896
Hg4 -0.00208 0.00112 0.00104
Hg5 0.00060 -0.00158 -0.00039
Hg6 0.00009 0.00044 -0.00011
Hg7 -0.00015 0.00128 0.00257
Au1 0.00036 -0.00057 -0.00039
Au2 -0.00008 0.00028 0.00077
Au3 -0.00110 -0.00042 -0.00248
Au4 0.00040 -0.00087 0.00025
Au5 0.00050 0.00048 -0.00043
Au6 0.00090 0.00154 0.00117
Au7 0.00016 0.00043 -0.00026
F1 0.00083 0.00388 -0.00337
F2 -0.00016 -0.00018 0.00049
F3 -0.00020 -0.00145 0.00310
F4 0.00377 -0.00336 0.00221
F5 0.00039 0.00009 -0.00004
F6 0.00033 -0.00014 0.00005
F7 -0.00103 0.00355 0.00399
F8 0.00048 -0.00045 0.00088
F9 -0.00140 -0.00568 -0.00860
F10 -0.00026 -0.00045 0.00028
F11 -0.00296 -0.00351 0.00098
F12 0.05731 0.01850 0.04104
F13 0.00286 0.00130 -0.00341
F14 0.00352 -0.00495 -0.00148
F15 -0.00570 -0.00745 0.01177
F16 -0.00072 -0.00141 -0.00124
F17 -0.00087 0.00076 0.00008
F18 -0.00041 0.00398 -0.00207
F19 0.00019 0.00033 0.00067
F20 0.00079 -0.00002 0.00093
F21 -0.01316 -0.00272 0.00374
F22 0.00541 -0.00600 0.00332
F23 -0.00058 -0.00012 0.00163
F24 0.00830 0.00450 -0.00066
F25 0.00097 -0.00298 0.00098
F26 0.00019 -0.00009 -0.00089
F27 -0.00031 -0.00025 0.00090
F28 0.00058 -0.00042 -0.00052
F29 -0.01053 0.00977 -0.00384
F30 -0.00931 -0.00591 -0.00266
F31 0.00119 0.00401 0.00046
F32 -0.00121 -0.00051 -0.00249

F12 moved by 0.00121 0.01495 0.00001
K1 -0.00013 0.00087 -0.00087
K2 -0.00031 -0.00025 -0.00146
K3 0.00301 0.00194 -0.00265
K4 0.00042 0.00096 -0.00091
K5 -0.00075 -0.00156 0.00168
K6 -0.00695 -0.01300 -0.00258
Rb1 0.00581 -0.00297 -0.00001
Rb2 0.00092 0.00159 -0.00202
Rb3 -0.00001 -0.00039 -0.00006
Rb4 0.00234 -0.00086 -0.00185
Rb5 -0.00457 0.00595 -0.00207
Rb6 0.00000 -0.00123 -0.00084
Tl1 -0.00398 -0.00206 -0.00474
Tl2 0.02747 0.02502 0.03830
Tl3 0.00118 0.01242 -0.01445
Tl4 -0.00059 0.00972 0.00446
Tl5 -0.00031 -0.00012 -0.00203
Tl6 -0.00198 0.00297 0.00733
Hg1 0.00078 0.00071 -0.00162
Hg2 0.00047 -0.00095 -0.00118
Hg3 0.00308 -0.00316 0.00845
Hg4 -0.00188 0.00102 0.00093
Hg5 0.00067 -0.00108 -0.00107
Hg6 0.00011 0.00071 -0.00042
Hg7 0.00023 0.00025 0.00457
Au1 0.00031 -0.00092 0.00031
Au2 0.00003 -0.00001 0.00082
Au3 -0.00130 -0.00041 -0.00276
Au4 0.00043 -0.00088 0.00030
Au5 0.00055 0.00043 -0.00044
Au6 0.00065 0.00154 0.00127
Au7 0.00026 0.00052 -0.00029
F1 0.00075 0.00549 -0.00325
F2 -0.00006 -0.00048 0.00143
F3 -0.00071 -0.00020 0.00382
F4 0.00311 -0.00254 0.00131
F5 0.00035 0.00017 0.00019
F6 0.00019 -0.00062 0.00139
F7 -0.00134 0.00555 0.00401
F8 0.00047 -0.00061 0.00110
F9 0.00125 -0.00657 -0.00529
F10 -0.00040 -0.00055 0.00064
F11 -0.00334 -0.00338 0.00037
F12 -0.02145 -0.03814 -0.03978
F13 0.00306 0.00195 -0.00444
F14 0.00325 -0.00216 0.00030
F15 -0.00511 -0.00590 0.01072
F16 -0.00065 -0.00143 -0.00109
F17 -0.00081 0.00068 0.00048
F18 -0.00073 0.00562 -0.00397
F19 0.00004 0.00067 0.00104
F20 0.00109 -0.00005 0.00158
F21 0.00525 0.00091 0.00091
F22 -0.00227 0.01048 0.00751
F23 -0.00078 -0.00032 0.00214
F24 -0.00006 -0.00293 -0.00051
F25 0.00103 -0.00304 0.00114
F26 0.00022 0.00019 -0.00047
F27 0.00054 -0.00085 0.00000
F28 -0.00063 -0.00328 -0.00263
F29 -0.00240 0.00041 -0.00169
F30 -0.00636 -0.00243 0.00267
F31 0.00154 0.00570 0.00124
F32 -0.00102 0.00084 -0.00494

F12 moved by -0.00121 -0.01495 -0.00001
K1 -0.00005 0.00009 0.00024
K2 -0.00033 -0.00018 -0.00163
K3 -0.00117 -0.00367 0.00218
K4 0.00041 0.00100 -0.00056
K5 -0.00083 -0.00250 0.00083
K6 -0.00526 -0.00823 -0.00363
Rb1 0.00402 0.00285 -0.00567
Rb2 -0.00037 0.00100 0.00082
Rb3 -0.00001 -0.00031 0.00066
Rb4 0.00131 0.00396 -0.00223
Rb5 0.00123 -0.00663 -0.00027
Rb6 0.00046 0.00029 0.00078
Tl1 0.00067 -0.00416 -0.00324
Tl2 -0.02069 -0.03042 -0.03727
Tl3 0.00046 0.01671 -0.01452
Tl4 -0.00031 0.00909 0.00631
Tl5 -0.00044 -0.00065 -0.00105
Tl6 -0.00327 0.01234 0.01101
Hg1 0.00103 0.00052 -0.00176
Hg2 0.00040 -0.00069 -0.00099
Hg3 0.00297 0.00013 0.00911
Hg4 -0.00211 0.00112 0.00085
Hg5 0.00066 -0.00161 -0.00038
Hg6 0.00012 0.00055 0.00006
Hg7 0.00019 0.00173 0.00102
Au1 0.00036 -0.00023 -0.00144
Au2 -0.00006 0.00032 0.00072
Au3 -0.00092 -0.00046 -0.00229
Au4 0.00040 -0.00083 0.00025
Au5 0.00044 0.00033 -0.00039
Au6 0.00094 0.00158 0.00099
Au7 0.00004 0.00038 -0.00034
F1 0.00062 0.00277 -0.00414
F2 -0.00015 -0.00013 0.00048
F3 0.00007 -0.00199 0.00277
F4 0.00452 -0.00438 0.00311
F5 0.00031 0.00016 0.00016
F6 0.00029 0.00009 0.00008
F7 -0.00031 0.00243 0.00368
F8 0.00044 -0.00045 0.00086
F9 0.00053 -0.00351 -0.00772
F10 -0.00026 -0.00044 0.00026
F11 -0.00363 -0.00331 0.00170
F12 0.02365 0.03987 0.04060
F13 0.00348 -0.00076 -0.00233
F14 0.00322 -0.00489 -0.00119
F15 -0.00607 -0.00805 0.01176
F16 -0.00059 -0.00155 -0.00090
F17 -0.00081 0.00073 0.00006
F18 -0.00143 0.00181 -0.00056
F19 0.00017 0.00021 0.00071
F20 0.00093 0.00012 0.00125
F21 -0.00825 0.00193 0.00266
F22 0.00163 -0.01296 -0.00347
F23 -0.00066 -0.00006 0.00196
F24 0.00509 0.00730 -0.00101
F25 0.00104 -0.00293 0.00103
F26 0.00016 -0.00034 -0.00084
F27 0.00016 -0.00048 0.00005
F28 -0.00031 0.00019 -0.00179
F29 -0.00560 0.00700 -0.00015
F30 -0.00031 -0.01482 -0.00606
F31 0.00118 0.00331 0.00004
F32 0.00056 -0.00033 -0.00121

F12 moved by 0.00263 0.00471 0.01400
K1 -0.00063 0.00031 -0.00359
K2 -0.00028 0.00003 -0.00264
K3 -0.00296 0.00014 0.00700
K4 0.00044 0.00096 -0.00160
K5 -0.00043 -0.00040 -0.00027
K6 -0.00681 -0.01225 -0.00065
Rb1 0.00530 0.00043 0.00117
Rb2 0.00138 -0.00017 -0.00190
Rb3 -0.00005 -0.00044 -0.00093
Rb4 0.00252 -0.00015 -0.00052
Rb5 -0.00198 0.00174 0.00205
Rb6 0.00005 -0.00149 -0.00139
Tl1 -0.00603 -0.00325 0.00179
Tl2 0.06442 0.04337 0.10938
Tl3 0.00087 0.01342 -0.01551
Tl4 -0.00019 0.00860 0.00175
Tl5 -0.00042 -0.00017 -0.00480
Tl6 -0.00210 0.00433 0.00996
Hg1 0.00101 0.00123 -0.00322
Hg2 0.00063 -0.00074 -0.00300
Hg3 0.00308 -0.00202 0.00941
Hg4 -0.00204 0.00139 0.00009
Hg5 0.00083 -0.00070 -0.00215
Hg6 -0.00011 0.00025 -0.00105
Hg7 0.00020 0.00242 0.00248
Au1 0.00054 -0.00053 -0.00034
Au2 0.00026 -0.00023 0.00068
Au3 -0.00120 -0.00042 -0.00260
Au4 0.00033 -0.00068 0.00032
Au5 0.00046 0.00023 -0.00038
Au6 0.00045 0.00155 0.00106
Au7 0.00025 0.00054 -0.00042
F1 0.00074 0.00483 -0.00487
F2 0.00013 -0.00066 0.00283
F3 -0.00070 0.00003 0.00412
F4 0.00384 -0.00358 0.00225
F5 0.00024 0.00031 0.00100
F6 -0.00032 -0.00083 0.00398
F7 -0.00103 0.00496 0.00216
F8 0.00056 -0.00044 0.00163
F9 0.00235 -0.00360 -0.00513
F10 -0.00045 -0.00069 0.00122
F11 -0.00367 -0.00485 0.00317
F12 -0.05518 -0.05041 -0.13148
F13 0.00344 0.00016 -0.00432
F14 0.00328 -0.00342 -0.00118
F15 -0.00556 -0.00686 0.01076
F16 -0.00027 -0.00164 0.00049
F17 -0.00085 0.00072 0.00110
F18 -0.00131 0.00327 -0.00350
F19 -0.00027 0.00092 0.00187
F20 0.00187 0.00019 0.00323
F21 0.01100 0.00474 -0.00527
F22 -0.00621 0.01596 0.00081
F23 -0.00134 -0.00057 0.00399
F24 -0.00810 -0.00466 0.01383
F25 0.00100 -0.00315 0.00150
F26 0.00016 -0.00003 0.00035
F27 -0.00010 -0.00026 0.00242
F28 -0.00113 -0.00333 -0.00507
F29 0.00558 -0.00473 0.00234
F30 -0.00675 -0.00377 -0.00185
F31 0.00147 0.00580 0.00073
F32 -0.00026 -0.00177 -0.00325

F12 moved by -0.00263 -0.00471 -0.01400
K1 0.00044 0.00063 0.00294
K2 -0.00036 -0.00046 -0.00045
K3 0.00524 -0.00177 -0.00791
K4 0.00038 0.00100 0.00014
K5 -0.00114 -0.00363 0.00277
K6 -0.00538 -0.00898 -0.00555
Rb1 0.00454 -0.00053 -0.00682
Rb2 -0.00083 0.00274 0.00070
Rb3 0.00003 -0.00026 0.00153
Rb4 0.00113 0.00324 -0.00356
Rb5 -0.00116 -0.00263 -0.00424
Rb6 0.00041 0.00055 0.00133
Tl1 0.00271 -0.00294 -0.00982
Tl2 -0.05258 -0.04484 -0.10121
Tl3 0.00078 0.01571 -0.01344
Tl4 -0.00071 0.01022 0.00906
Tl5 -0.00033 -0.00060 0.00170
Tl6 -0.00314 0.01093 0.00833
Hg1 0.00080 -0.00001 -0.00015
Hg2 0.00024 -0.00090 0.00082
Hg3 0.00297 -0.00101 0.00813
Hg4 -0.00195 0.00075 0.00169
Hg5 0.00049 -0.00199 0.00070
Hg6 0.00033 0.00102 0.00070
Hg7 0.00022 -0.00045 0.00310
Au1 0.00013 -0.00063 -0.00080
Au2 -0.00030 0.00055 0.00085
Au3 -0.00103 -0.00045 -0.00244
Au4 0.00050 -0.00103 0.00024
Au5 0.00053 0.00054 -0.00044
Au6 0.00113 0.00158 0.00120
Au7 0.00006 0.00036 -0.00021
F1 0.00064 0.00344 -0.00251
F2 -0.00033 0.00006 -0.00091
F3 0.00006 -0.00221 0.00246
F4 0.00378 -0.00333 0.00214
F5 0.00043 0.00003 -0.00065
F6 0.00079 0.00030 -0.00249
F7 -0.00063 0.00304 0.00554
F8 0.00035 -0.00062 0.00033
F9 -0.00063 -0.00649 -0.00791
F10 -0.00021 -0.00031 -0.00032
F11 -0.00331 -0.00182 -0.00112
F12 0.05187 0.04856 0.12559
F13 0.00311 0.00103 -0.00245
F14 0.00319 -0.00362 0.00030
F15 -0.00562 -0.00710 0.01170
F16 -0.00097 -0.00135 -0.00247
F17 -0.00078 0.00068 -0.00056
F18 -0.00085 0.00415 -0.00102
F19 0.00048 -0.00005 -0.00011
F20 0.00015 -0.00012 -0.00037
F21 -0.01379 -0.00182 0.00869
F22 0.00540 -0.01829 0.00296
F23 -0.00010 0.00017 0.00013
F24 0.01280 0.00881 -0.01493
F25 0.00107 -0.00281 0.00068
F26 0.00023 -0.00013 -0.00165
F27 0.00081 -0.00108 -0.00239
F28 0.00012 0.00011 0.00037
F29 -0.01334 0.01188 -0.00409
F30 0.00002 -0.01337 -0.00142
F31 0.00125 0.00323 0.00055
F32 -0.00019 0.00229 -0.00289

F13 moved by 0.01500 0.00002 0.00002
K1 -0.00010 0.00047 -0.00039
K2 -0.00028 -0.00021 -0.00155
K3 0.00073 -0.00103 -0.00007
K4 0.00044 0.00103 -0.00080
K5 -0.00078 -0.00205 0.00117
K6 -0.00108 -0.00905 -0.00662
Rb1 0.00451 0.00006 -0.00277
Rb2 0.00048 0.00134 -0.00070
Rb3 -0.00001 -0.00033 0.00019
Rb4 0.00561 0.00190 0.00129
Rb5 0.00078 -0.00148 -0.00063
Rb6 0.00005 -0.00042 -0.00008
Tl1 -0.00119 -0.00320 -0.00397
Tl2 0.00247 -0.00274 0.00006
Tl3 0.00170 0.01459 -0.01469
Tl4 -0.00041 0.00956 0.00575
Tl5 -0.00058 -0.00027 -0.00189
Tl6 0.00166 0.00399 0.01000
Hg1 0.00071 0.00066 -0.00191
Hg2 0.00020 -0.00090 -0.00131
Hg3 0.00054 -0.00496 0.01189
Hg4 -0.00225 0.00059 -0.00018
Hg5 0.00036 -0.00136 -0.00122
Hg6 -0.00025 0.00052 -0.00011
Hg7 -0.00251 0.00185 0.00353
Au1 0.00140 0.00081 -0.00283
Au2 -0.00011 -0.00060 0.00158
Au3 -0.00074 -0.00138 -0.00023
Au4 0.00089 -0.00055 0.00019
Au5 0.00136 0.00113 -0.00215
Au6 0.00031 0.00075 0.00225
Au7 0.00190 0.00049 0.00053
F1 0.00127 0.00350 -0.00309
F2 -0.00007 -0.00025 0.00095
F3 -0.00055 -0.00114 0.00371
F4 0.00384 -0.00348 0.00211
F5 0.00077 -0.00022 -0.00026
F6 0.00026 -0.00027 0.00079
F7 -0.00146 0.00154 0.00170
F8 0.00055 -0.00067 0.00104
F9 0.00056 -0.00555 -0.00720
F10 -0.00074 -0.00046 0.00064
F11 -0.00312 -0.00308 0.00086
F12 0.00166 0.00064 0.00108
F13 -0.02696 0.00664 -0.00400
F14 0.00360 -0.00132 -0.00116
F15 -0.00604 -0.00648 0.01179
F16 -0.00061 -0.00143 -0.00084
F17 -0.00078 0.00072 0.00034
F18 0.01180 0.00101 -0.00537
F19 0.00003 0.00056 0.00105
F20 0.00098 0.00005 0.00145
F21 -0.00169 0.00220 0.00153
F22 0.00083 -0.00159 0.00211
F23 -0.00078 -0.00026 0.00220
F24 0.00251 0.00213 -0.00063
F25 0.00099 -0.00304 0.00122
F26 0.00016 -0.00010 -0.00061
F27 0.00044 -0.00061 0.00009
F28 -0.00041 -0.00149 -0.00220
F29 -0.00403 0.00369 -0.00089
F30 -0.00305 -0.01019 -0.00286
F31 0.00065 0.00426 0.00003
F32 0.00355 0.00543 0.00011

F13 moved by -0.01500 -0.00002 -0.00002
K1 -0.00008 0.00048 -0.00026
K2 -0.00036 -0.00021 -0.00154
K3 0.00117 -0.00065 -0.00045
K4 0.00038 0.00092 -0.00067
K5 -0.00080 -0.00199 0.00133
K6 -0.01152 -0.01235 0.00075
Rb1 0.00532 -0.00012 -0.00291
Rb2 0.00006 0.00124 -0.00051
Rb3 -0.00001 -0.00036 0.00041
Rb4 -0.00187 0.00123 -0.00517
Rb5 -0.00387 0.00053 -0.00153
Rb6 0.00042 -0.00052 0.00001
Tl1 -0.00213 -0.00299 -0.00399
Tl2 0.00376 -0.00233 -0.00001
Tl3 -0.00005 0.01453 -0.01429
Tl4 -0.00050 0.00925 0.00503
Tl5 -0.00018 -0.00051 -0.00121
Tl6 -0.00691 0.01149 0.00835
Hg1 0.00111 0.00057 -0.00146
Hg2 0.00068 -0.00074 -0.00086
Hg3 0.00553 0.00184 0.00569
Hg4 -0.00169 0.00152 0.00198
Hg5 0.00096 -0.00134 -0.00023
Hg6 0.00048 0.00074 -0.00024
Hg7 0.00291 0.00015 0.00214
Au1 -0.00085 -0.00185 0.00192
Au2 0.00009 0.00091 -0.00002
Au3 -0.00149 0.00051 -0.00487
Au4 -0.00007 -0.00115 0.00037
Au5 -0.00038 -0.00039 0.00132
Au6 0.00127 0.00242 -0.00001
Au7 -0.00160 0.00042 -0.00115
F1 0.00010 0.00482 -0.00430
F2 -0.00014 -0.00036 0.00097
F3 -0.00009 -0.00105 0.00287
F4 0.00378 -0.00343 0.00229
F5 -0.00010 0.00056 0.00060
F6 0.00021 -0.00026 0.00070
F7 -0.00017 0.00645 0.00601
F8 0.00037 -0.00038 0.00092
F9 0.00123 -0.00453 -0.00581
F10 0.00009 -0.00053 0.00026
F11 -0.00386 -0.00361 0.00119
F12 0.00083 0.00112 0.00072
F13 0.03347 -0.00523 -0.00355
F14 0.00286 -0.00571 0.00028
F15 -0.00514 -0.00747 0.01069
F16 -0.00063 -0.00156 -0.00115
F17 -0.00083 0.00069 0.00019
F18 -0.01353 0.00626 0.00076
F19 0.00018 0.00031 0.00071
F20 0.00104 0.00002 0.00140
F21 -0.00130 0.00066 0.00203
F22 -0.00148 -0.00111 0.00176
F23 -0.00066 -0.00013 0.00191
F24 0.00249 0.00220 -0.00079
F25 0.00108 -0.00293 0.00095
F26 0.00022 -0.00006 -0.00069
F27 0.00027 -0.00073 -0.00005
F28 -0.00053 -0.00158 -0.00223
F29 -0.00390 0.00363 -0.00094
F30 -0.00372 -0.00705 -0.00051
F31 0.00208 0.00477 0.00126
F32 -0.00398 -0.00503 -0.00630

F13 moved by 0.00121 0.01495 0.00001
K1 -0.00008 0.00029 0.00015
K2 -0.00037 -0.00019 -0.00139
K3 0.00099 -0.00228 -0.00100
K4 0.00038 0.00090 -0.00043
K5 -0.00078 -0.00230 0.00156
K6 -0.00542 -0.00796 -0.00311
Rb1 0.00524 -0.00068 -0.00317
Rb2 0.00031 0.00116 0.00037
Rb3 -0.00002 -0.00029 0.00072
Rb4 0.00316 0.00461 0.00076
Rb5 -0.00274 0.00298 -0.00192
Rb6 0.00018 -0.00014 0.00045
Tl1 -0.00199 -0.00523 -0.00464
Tl2 0.00311 -0.00438 0.00209
Tl3 0.00085 0.01564 -0.01423
Tl4 0.00021 0.00810 0.00367
Tl5 -0.00073 -0.00123 -0.00079
Tl6 -0.00834 0.02166 0.00727
Hg1 0.00112 0.00037 -0.00202
Hg2 0.00067 -0.00039 -0.00064
Hg3 0.00204 0.00134 0.00814
Hg4 -0.00272 0.00041 0.00229
Hg5 0.00093 -0.00181 0.00024
Hg6 -0.00039 0.00016 0.00010
Hg7 -0.00188 0.00352 -0.00294
Au1 0.00015 0.00144 -0.00565
Au2 0.00050 0.00053 0.00075
Au3 -0.00057 0.00038 -0.00196
Au4 0.00032 -0.00016 -0.00016
Au5 -0.00082 0.00191 -0.00185
Au6 0.00154 0.00347 -0.00200
Au7 -0.00089 0.00026 -0.00049
F1 0.00181 0.00287 -0.00304
F2 -0.00012 -0.00037 0.00080
F3 -0.00034 -0.00141 0.00303
F4 0.00384 -0.00363 0.00228
F5 -0.00024 0.00089 0.00065
F6 0.00027 -0.00014 0.00049
F7 -0.00306 0.00671 0.00857
F8 0.00042 0.00033 0.00060
F9 0.00114 -0.00270 -0.00450
F10 -0.00004 -0.00078 -0.00031
F11 -0.00363 -0.00363 0.00254
F12 0.00059 0.00226 0.00012
F13 0.00722 -0.04340 -0.00421
F14 0.00300 0.00005 -0.00027
F15 -0.00549 -0.00713 0.01128
F16 -0.00076 -0.00160 -0.00140
F17 -0.00053 0.00059 -0.00012
F18 -0.00411 0.00060 0.00022
F19 0.00022 0.00016 0.00056
F20 0.00074 0.00007 0.00098
F21 -0.00066 0.00301 0.00071
F22 -0.00055 -0.00109 0.00076
F23 -0.00050 0.00016 0.00158
F24 0.00274 0.00267 -0.00117
F25 0.00085 -0.00298 0.00086
F26 0.00019 -0.00015 -0.00099
F27 0.00003 -0.00022 0.00048
F28 -0.00052 -0.00155 -0.00297
F29 -0.00430 0.00443 -0.00117
F30 -0.00270 -0.00583 -0.00005
F31 0.00105 0.00333 -0.00032
F32 0.00944 0.00631 0.00386

F13 moved by -0.00121 -0.01495 -0.00001
K1 -0.00010 0.00065 -0.00079
K2 -0.00027 -0.00024 -0.00170
K3 0.00091 0.00061 0.00047
K4 0.00045 0.00106 -0.00103
K5 -0.00080 -0.00174 0.00094
K6 -0.00685 -0.01330 -0.00304
Rb1 0.00460 0.00064 -0.00251
Rb2 0.00023 0.00141 -0.00158
Rb3 0.00000 -0.00041 -0.00011
Rb4 0.00050 -0.00153 -0.00480
Rb5 -0.00015 -0.00445 -0.00019
Rb6 0.00029 -0.00080 -0.00051
Tl1 -0.00131 -0.00095 -0.00333
Tl2 0.00311 -0.00072 -0.00205
Tl3 0.00079 0.01350 -0.01472
Tl4 -0.00112 0.01072 0.00713
Tl5 -0.00002 0.00045 -0.00230
Tl6 0.00238 -0.00491 0.01107
Hg1 0.00070 0.00085 -0.00134
Hg2 0.00022 -0.00124 -0.00153
Hg3 0.00406 -0.00432 0.00935
Hg4 -0.00121 0.00168 -0.00048
Hg5 0.00039 -0.00090 -0.00168
Hg6 0.00061 0.00110 -0.00045
Hg7 0.00234 -0.00158 0.00851
Au1 0.00043 -0.00251 0.00455
Au2 -0.00052 -0.00021 0.00079
Au3 -0.00164 -0.00126 -0.00311
Au4 0.00049 -0.00155 0.00071
Au5 0.00181 -0.00111 0.00091
Au6 0.00005 -0.00031 0.00426
Au7 0.00116 0.00064 -0.00014
F1 -0.00040 0.00538 -0.00434
F2 -0.00009 -0.00023 0.00111
F3 -0.00030 -0.00078 0.00354
F4 0.00378 -0.00328 0.00211
F5 0.00090 -0.00055 -0.00032
F6 0.00020 -0.00039 0.00098
F7 0.00136 0.00130 -0.00072
F8 0.00049 -0.00138 0.00136
F9 0.00063 -0.00740 -0.00852
F10 -0.00060 -0.00021 0.00120
F11 -0.00335 -0.00306 -0.00049
F12 0.00192 -0.00052 0.00171
F13 0.00010 0.04378 -0.00265
F14 0.00351 -0.00700 -0.00062
F15 -0.00568 -0.00684 0.01118
F16 -0.00048 -0.00139 -0.00059
F17 -0.00110 0.00082 0.00066
F18 0.00187 0.00687 -0.00471
F19 -0.00001 0.00070 0.00119
F20 0.00127 -0.00001 0.00186
F21 -0.00235 -0.00014 0.00286
F22 -0.00009 -0.00156 0.00311
F23 -0.00094 -0.00055 0.00252
F24 0.00225 0.00167 -0.00026
F25 0.00121 -0.00299 0.00131
F26 0.00020 -0.00001 -0.00032
F27 0.00067 -0.00112 -0.00045
F28 -0.00043 -0.00152 -0.00146
F29 -0.00363 0.00289 -0.00065
F30 -0.00403 -0.01147 -0.00335
F31 0.00166 0.00569 0.00159
F32 -0.01013 -0.00597 -0.01011

F13 moved by 0.00263 0.00471 0.01400
K1 0.00000 0.00060 -0.00144
K2 -0.00023 -0.00052 -0.00275
K3 0.00072 -0.00084 0.00083
K4 0.00047 0.00093 -0.00143
K5 -0.00083 -0.00236 0.00020
K6 -0.00566 -0.00938 -0.00026
Rb1 0.00502 -0.00126 -0.00274
Rb2 0.00024 0.00245 -0.00192
Rb3 -0.00012 0.00003 -0.00082
Rb4 0.00526 0.00208 0.00381
Rb5 -0.00177 0.00342 0.00094
Rb6 0.00020 -0.00027 -0.00165
Tl1 -0.00136 -0.00374 -0.00306
Tl2 0.00303 -0.00016 -0.00061
Tl3 0.00139 0.01288 -0.01997
Tl4 -0.00113 0.00939 0.00692
Tl5 -0.00073 -0.00075 -0.00314
Tl6 0.00346 -0.00576 0.01976
Hg1 0.00076 0.00019 -0.00111
Hg2 0.00105 -0.00079 -0.00283
Hg3 -0.00104 -0.00522 0.01553
Hg4 0.00138 -0.00325 0.00323
Hg5 0.00089 -0.00155 -0.00146
Hg6 -0.00042 0.00113 0.00009
Hg7 -0.00080 0.00165 0.00473
Au1 -0.00840 0.01494 0.04503
Au2 0.00049 0.00032 0.00071
Au3 0.00332 -0.00295 0.00064
Au4 -0.00054 -0.00087 0.00070
Au5 -0.00028 -0.00261 0.00045
Au6 0.00098 0.00497 -0.00137
Au7 -0.00140 0.00042 -0.00073
F1 0.00162 0.00612 -0.00838
F2 0.00009 -0.00111 0.00267
F3 -0.00037 -0.00141 0.00516
F4 0.00367 -0.00295 0.00333
F5 -0.00014 0.00109 0.00062
F6 0.00005 -0.00114 0.00295
F7 -0.00581 0.01441 0.00587
F8 0.00055 0.00046 0.00104
F9 0.00090 -0.00558 -0.00862
F10 -0.00018 -0.00119 0.00056
F11 -0.00346 -0.00330 0.00049
F12 0.00111 0.00030 0.00006
F13 -0.00056 -0.01275 -0.07210
F14 0.00297 -0.00028 -0.00405
F15 -0.00621 -0.00548 0.01322
F16 -0.00003 -0.00072 0.00139
F17 -0.00070 0.00031 0.00035
F18 0.00120 0.00291 -0.00769
F19 -0.00048 0.00114 0.00212
F20 0.00164 0.00032 0.00242
F21 -0.00174 0.00005 0.00157
F22 0.00030 -0.00411 0.00265
F23 -0.00119 0.00033 0.00312
F24 0.00227 0.00182 -0.00010
F25 0.00108 -0.00289 0.00116
F26 0.00000 -0.00020 0.00096
F27 0.00047 -0.00056 -0.00038
F28 -0.00044 -0.00185 -0.00117
F29 -0.00378 0.00360 -0.00068
F30 -0.00313 -0.01051 -0.00371
F31 0.00101 0.00502 0.00344
F32 0.00528 0.00501 -0.00450

F13 moved by -0.00263 -0.00471 -0.01400
K1 -0.00019 0.00035 0.00079
K2 -0.00041 0.00009 -0.00034
K3 0.00118 -0.00086 -0.00135
K4 0.00035 0.00103 -0.00004
K5 -0.00075 -0.00169 0.00231
K6 -0.00662 -0.01187 -0.00587
Rb1 0.00482 0.00120 -0.00294
Rb2 0.00031 0.00013 0.00071
Rb3 0.00010 -0.00073 0.00141
Rb4 -0.00118 0.00117 -0.00724
Rb5 -0.00132 -0.00435 -0.00308
Rb6 0.00026 -0.00066 0.00158
Tl1 -0.00197 -0.00247 -0.00489
Tl2 0.00319 -0.00493 0.00070
Tl3 0.00028 0.01624 -0.00904
Tl4 0.00022 0.00943 0.00385
Tl5 -0.00002 -0.00001 0.00003
Tl6 -0.00868 0.02118 -0.00120
Hg1 0.00106 0.00105 -0.00228
Hg2 -0.00019 -0.00087 0.00064
Hg3 0.00716 0.00229 0.00206
Hg4 -0.00540 0.00546 -0.00156
Hg5 0.00043 -0.00113 0.00001
Hg6 0.00065 0.00013 -0.00045
Hg7 0.00116 0.00031 0.00080
Au1 0.00956 -0.01688 -0.05080
Au2 -0.00053 -0.00001 0.00083
Au3 -0.00561 0.00212 -0.00573
Au4 0.00139 -0.00084 -0.00019
Au5 0.00129 0.00342 -0.00128
Au6 0.00062 -0.00190 0.00360
Au7 0.00170 0.00048 0.00008
F1 -0.00027 0.00213 0.00098
F2 -0.00029 0.00049 -0.00076
F3 -0.00028 -0.00078 0.00144
F4 0.00396 -0.00396 0.00108
F5 0.00083 -0.00078 -0.00028
F6 0.00042 0.00061 -0.00148
F7 0.00402 -0.00621 0.00203
F8 0.00036 -0.00154 0.00094
F9 0.00089 -0.00448 -0.00439
F10 -0.00048 0.00021 0.00036
F11 -0.00352 -0.00338 0.00158
F12 0.00137 0.00147 0.00172
F13 0.00653 0.01423 0.06905
F14 0.00357 -0.00674 0.00314
F15 -0.00498 -0.00846 0.00927
F16 -0.00121 -0.00226 -0.00336
F17 -0.00094 0.00110 0.00020
F18 -0.00348 0.00453 0.00319
F19 0.00069 -0.00027 -0.00035
F20 0.00037 -0.00025 0.00043
F21 -0.00124 0.00284 0.00198
F22 -0.00093 0.00141 0.00120
F23 -0.00025 -0.00072 0.00100
F24 0.00273 0.00251 -0.00134
F25 0.00099 -0.00309 0.00102
F26 0.00039 0.00004 -0.00225
F27 0.00025 -0.00079 0.00042
F28 -0.00050 -0.00123 -0.00327
F29 -0.00416 0.00374 -0.00116
F30 -0.00363 -0.00672 0.00032
F31 0.00169 0.00399 -0.00216
F32 -0.00580 -0.00456 -0.00158

F14 moved by 0.01500 0.00002 0.00002
K1 -0.00006 0.00048 -0.00043
K2 -0.00030 -0.00024 -0.00162
K3 0.00080 -0.00078 -0.00027
K4 0.00042 0.00099 -0.00073
K5 -0.00079 -0.00212 0.00112
K6 -0.00684 -0.01047 -0.00330
Rb1 0.00210 -0.00055 -0.00495
Rb2 0.00030 0.00143 -0.00064
Rb3 0.00000 -0.00031 0.00029
Rb4 0.00394 0.00196 -0.00259
Rb5 -0.00137 -0.00030 -0.00104
Rb6 0.00015 -0.00044 -0.00016
Tl1 0.00177 -0.00621 -0.00577
Tl2 0.00315 -0.00264 0.00001
Tl3 0.00141 0.01463 -0.01432
Tl4 -0.00027 0.00874 0.00607
Tl5 -0.00039 -0.00010 -0.00183
Tl6 0.01425 0.01172 0.01788
Hg1 0.00085 0.00031 -0.00177
Hg2 0.00031 -0.00127 -0.00146
Hg3 0.01309 -0.00849 -0.00114
Hg4 -0.00162 0.00095 0.00058
Hg5 0.00045 -0.00170 -0.00121
Hg6 -0.00017 0.00016 0.00056
Hg7 -0.00029 0.00149 0.00442
Au1 0.00048 -0.00077 -0.00002
Au2 0.00021 0.00009 0.00033
Au3 -0.00320 -0.00089 -0.00616
Au4 -0.00046 0.00024 0.00279
Au5 -0.00079 0.00106 0.00086
Au6 0.00047 0.00208 0.00197
Au7 0.00092 0.00037 -0.00069
F1 0.01832 -0.00176 -0.00429
F2 -0.00006 -0.00028 0.00106
F3 -0.00041 -0.00115 0.00350
F4 0.00408 -0.00369 0.00228
F5 0.00056 -0.00010 -0.00014
F6 0.00020 -0.00036 0.00091
F7 0.01034 0.01007 -0.00317
F8 0.00049 -0.00032 0.00088
F9 0.00060 -0.00478 -0.00676
F10 -0.00079 -0.00078 0.00050
F11 -0.00318 -0.00285 0.00094
F12 0.00097 0.00092 0.00099
F13 0.00365 0.00031 -0.00367
F14 -0.05487 0.00415 0.01053
F15 -0.00637 -0.00711 0.01183
F16 -0.00054 -0.00136 -0.00064
F17 -0.00024 0.00089 -0.00020
F18 -0.00101 0.00223 -0.00279
F19 0.00007 0.00056 0.00099
F20 0.00131 0.00005 0.00156
F21 -0.00123 0.00139 0.00175
F22 -0.00019 -0.00172 0.00203
F23 -0.00097 -0.00028 0.00232
F24 0.00218 0.00221 -0.00074
F25 0.00099 -0.00285 0.00109
F26 0.00020 -0.00008 -0.00060
F27 0.00042 -0.00034 0.00002
F28 -0.00043 -0.00150 -0.00210
F29 -0.00404 0.00405 -0.00054
F30 0.00047 -0.01021 -0.00131
F31 0.00115 0.00488 0.00034
F32 -0.00021 0.00033 -0.00333

F14 moved by -0.01500 -0.00002 -0.00002
K1 -0.00013 0.00047 -0.00020
K2 -0.00034 -0.00019 -0.00147
K3 0.00109 -0.00092 -0.00027
K4 0.00041 0.00096 -0.00073
K5 -0.00078 -0.00193 0.00141
K6 -0.00536 -0.01074 -0.00291
Rb1 0.00776 0.00048 -0.00077
Rb2 0.00024 0.00116 -0.00056
Rb3 -0.00002 -0.00039 0.00031
Rb4 -0.00029 0.00112 -0.00148
Rb5 -0.00172 -0.00059 -0.00115
Rb6 0.00032 -0.00049 0.00010
Tl1 -0.00514 0.00005 -0.00221
Tl2 0.00306 -0.00245 0.00005
Tl3 0.00021 0.01449 -0.01464
Tl4 -0.00063 0.01007 0.00467
Tl5 -0.00037 -0.00067 -0.00124
Tl6 -0.02217 0.00285 -0.00050
Hg1 0.00096 0.00092 -0.00160
Hg2 0.00057 -0.00037 -0.00069
Hg3 -0.00672 0.00490 0.01795
Hg4 -0.00238 0.00121 0.00121
Hg5 0.00088 -0.00099 -0.00022
Hg6 0.00040 0.00110 -0.00090
Hg7 0.00071 0.00050 0.00116
Au1 0.00019 -0.00038 -0.00115
Au2 -0.00024 0.00024 0.00119
Au3 0.00103 0.00001 0.00112
Au4 0.00128 -0.00196 -0.00223
Au5 0.00181 -0.00030 -0.00173
Au6 0.00112 0.00104 0.00029
Au7 -0.00062 0.00053 0.00007
F1 -0.01650 0.00981 -0.00301
F2 -0.00015 -0.00032 0.00084
F3 -0.00022 -0.00104 0.00307
F4 0.00355 -0.00322 0.00213
F5 0.00011 0.00044 0.00048
F6 0.00028 -0.00017 0.00055
F7 -0.01221 -0.00230 0.01127
F8 0.00042 -0.00074 0.00108
F9 0.00117 -0.00531 -0.00619
F10 0.00014 -0.00021 0.00039
F11 -0.00379 -0.00384 0.00113
F12 0.00151 0.00085 0.00083
F13 0.00291 0.00088 -0.00308
F14 0.06352 -0.00964 -0.01017
F15 -0.00479 -0.00683 0.01061
F16 -0.00070 -0.00163 -0.00137
F17 -0.00139 0.00052 0.00074
F18 -0.00115 0.00518 -0.00173
F19 0.00014 0.00031 0.00076
F20 0.00070 0.00002 0.00127
F21 -0.00173 0.00144 0.00181
F22 -0.00045 -0.00095 0.00183
F23 -0.00046 -0.00011 0.00178
F24 0.00280 0.00212 -0.00071
F25 0.00108 -0.00314 0.00109
F26 0.00019 -0.00007 -0.00071
F27 0.00029 -0.00100 0.00002
F28 -0.00051 -0.00158 -0.00235
F29 -0.00385 0.00327 -0.00131
F30 -0.00737 -0.00680 -0.00201
F31 0.00157 0.00413 0.00096
F32 -0.00024 0.00018 -0.00281

F14 moved by 0.00121 0.01495 0.00001
K1 0.00000 0.00037 -0.00194
K2 -0.00025 -0.00007 -0.00233
K3 0.00130 -0.00190 0.00208
K4 0.00040 0.00103 -0.00106
K5 -0.00098 -0.00116 -0.00138
K6 -0.00609 -0.01261 -0.00224
Rb1 0.00391 0.00285 -0.00357
Rb2 0.00000 -0.00074 -0.00188
Rb3 -0.00004 -0.00036 -0.00038
Rb4 0.00184 0.00599 -0.00373
Rb5 -0.00198 -0.00355 0.00041
Rb6 0.00039 -0.00098 -0.00040
Tl1 0.00071 0.00845 0.00270
Tl2 0.00534 -0.00694 -0.00183
Tl3 0.00079 0.01562 -0.01462
Tl4 -0.00075 0.01014 0.01055
Tl5 -0.00051 -0.00031 -0.00348
Tl6 0.00832 0.02032 0.01551
Hg1 0.00109 0.00049 -0.00135
Hg2 0.00034 -0.00091 -0.00216
Hg3 -0.01043 0.01216 0.02477
Hg4 -0.00198 0.00038 0.00087
Hg5 0.00077 -0.00107 -0.00149
Hg6 0.00099 0.00175 -0.00034
Hg7 0.00051 -0.00024 0.00338
Au1 0.00042 -0.00139 -0.00138
Au2 -0.00057 0.00082 0.00073
Au3 0.00056 -0.00136 -0.00498
Au4 0.00043 -0.00131 -0.00085
Au5 0.00237 -0.00077 0.00451
Au6 0.00084 0.00138 0.00064
Au7 0.00011 0.00046 -0.00039
F1 -0.00474 0.00375 -0.00683
F2 0.00001 -0.00055 0.00212
F3 -0.00016 -0.00076 0.00314
F4 0.00412 -0.00419 0.00264
F5 0.00020 0.00045 0.00076
F6 0.00008 -0.00059 0.00254
F7 0.00492 0.00294 -0.00116
F8 0.00055 -0.00138 0.00141
F9 0.00160 -0.00379 -0.01293
F10 -0.00018 -0.00040 0.00126
F11 -0.00329 -0.00255 0.00032
F12 0.00262 0.00213 0.00032
F13 0.00544 0.00386 -0.00154
F14 0.00546 -0.04633 -0.02137
F15 -0.00594 -0.00900 0.01154
F16 -0.00038 -0.00165 0.00015
F17 -0.00161 0.00030 0.00051
F18 -0.00127 0.00546 -0.00219
F19 -0.00011 0.00068 0.00143
F20 0.00156 0.00020 0.00267
F21 -0.00419 0.00628 0.00187
F22 -0.00125 0.00173 0.00153
F23 -0.00104 -0.00028 0.00337
F24 0.00347 0.00285 0.00117
F25 0.00116 -0.00260 0.00090
F26 0.00019 -0.00017 -0.00015
F27 0.00015 -0.00111 -0.00109
F28 -0.00041 -0.00024 -0.00058
F29 -0.00778 0.00397 0.00250
F30 -0.00802 -0.01252 -0.00441
F31 0.00159 0.00514 0.00002
F32 -0.00063 0.00180 -0.00430

F14 moved by -0.00121 -0.01495 -0.00001
K1 -0.00018 0.00058 0.00127
K2 -0.00039 -0.00035 -0.00077
K3 0.00060 0.00021 -0.00258
K4 0.00043 0.00093 -0.00041
K5 -0.00061 -0.00286 0.00385
K6 -0.00611 -0.00865 -0.00396
Rb1 0.00594 -0.00286 -0.00209
Rb2 0.00054 0.00329 0.00065
Rb3 0.00001 -0.00034 0.00097
Rb4 0.00186 -0.00329 -0.00004
Rb5 -0.00113 0.00263 -0.00256
Rb6 0.00008 0.00003 0.00033
Tl1 -0.00419 -0.01368 -0.01013
Tl2 0.00093 0.00182 0.00187
Tl3 0.00086 0.01349 -0.01435
Tl4 -0.00016 0.00869 0.00028
Tl5 -0.00025 -0.00045 0.00036
Tl6 -0.01391 -0.00496 0.00272
Hg1 0.00073 0.00074 -0.00202
Hg2 0.00053 -0.00074 -0.00003
Hg3 0.01702 -0.01550 -0.00797
Hg4 -0.00201 0.00176 0.00091
Hg5 0.00055 -0.00162 0.00003
Hg6 -0.00075 -0.00048 -0.00002
Hg7 -0.00009 0.00220 0.00224
Au1 0.00025 0.00022 0.00029
Au2 0.00053 -0.00050 0.00081
Au3 -0.00282 0.00048 -0.00010
Au4 0.00040 -0.00039 0.00138
Au5 -0.00138 0.00156 -0.00529
Au6 0.00074 0.00176 0.00163
Au7 0.00020 0.00044 -0.00024
F1 0.00616 0.00458 -0.00054
F2 -0.00021 -0.00006 -0.00019
F3 -0.00048 -0.00142 0.00345
F4 0.00350 -0.00272 0.00176
F5 0.00046 -0.00011 -0.00041
F6 0.00039 0.00005 -0.00103
F7 -0.00656 0.00513 0.00887
F8 0.00037 0.00031 0.00055
F9 0.00018 -0.00627 -0.00013
F10 -0.00048 -0.00060 -0.00035
F11 -0.00368 -0.00412 0.00173
F12 -0.00013 -0.00038 0.00146
F13 0.00101 -0.00278 -0.00532
F14 0.00103 0.03889 0.02039
F15 -0.00524 -0.00496 0.01091
F16 -0.00085 -0.00133 -0.00212
F17 -0.00002 0.00111 0.00003
F18 -0.00086 0.00195 -0.00237
F19 0.00032 0.00020 0.00033
F20 0.00046 -0.00013 0.00020
F21 0.00115 -0.00335 0.00169
F22 0.00061 -0.00439 0.00232
F23 -0.00041 -0.00011 0.00075
F24 0.00154 0.00149 -0.00257
F25 0.00091 -0.00336 0.00127
F26 0.00020 0.00001 -0.00115
F27 0.00056 -0.00023 0.00112
F28 -0.00053 -0.00282 -0.00382
F29 -0.00021 0.00334 -0.00428
F30 0.00123 -0.00472 0.00105
F31 0.00112 0.00390 0.00126
F32 0.00017 -0.00126 -0.00188

F14 moved by 0.00263 0.00471 0.01400
K1 0.00001 0.00043 -0.00267
K2 -0.00013 -0.00040 -0.00326
K3 0.00115 -0.00157 0.00279
K4 0.00048 0.00111 -0.00168
K5 -0.00094 -0.00183 -0.00194
K6 -0.00605 -0.01142 -0.00109
Rb1 0.00222 0.00069 -0.00443
Rb2 0.00012 0.00022 -0.00239
Rb3 -0.00013 -0.00004 -0.00130
Rb4 0.00179 0.00333 -0.00011
Rb5 -0.00177 -0.00270 0.00148
Rb6 0.00028 -0.00060 -0.00146
Tl1 0.00139 0.00237 0.00371
Tl2 0.00493 -0.00559 -0.00186
Tl3 0.00210 0.01569 -0.01917
Tl4 -0.00097 0.01149 0.00968
Tl5 -0.00067 -0.00019 -0.00486
Tl6 0.02054 0.01805 0.03048
Hg1 0.00105 0.00055 -0.00153
Hg2 0.00018 -0.00133 -0.00366
Hg3 -0.02071 0.02110 0.04194
Hg4 -0.00193 0.00013 0.00066
Hg5 0.00092 -0.00030 -0.00221
Hg6 0.00079 0.00245 -0.00123
Hg7 0.00041 -0.00071 0.00504
Au1 0.00056 -0.00188 0.00110
Au2 -0.00063 0.00032 0.00165
Au3 0.00075 -0.00149 -0.00659
Au4 0.00039 -0.00125 -0.00080
Au5 0.00432 -0.00043 0.01218
Au6 0.00056 0.00133 0.00069
Au7 0.00041 0.00050 -0.00035
F1 0.00425 0.00206 -0.01328
F2 0.00012 -0.00111 0.00308
F3 -0.00019 -0.00134 0.00462
F4 0.00408 -0.00401 0.00368
F5 0.00008 0.00071 0.00144
F6 -0.00001 -0.00101 0.00360
F7 -0.00753 0.00015 0.00031
F8 0.00062 -0.00151 0.00182
F9 0.00194 -0.00543 -0.01467
F10 -0.00037 -0.00068 0.00161
F11 -0.00328 -0.00235 0.00002
F12 0.00259 0.00190 -0.00040
F13 0.00336 0.00182 -0.00637
F14 0.00473 -0.03567 -0.05431
F15 -0.00707 -0.00860 0.01466
F16 0.00003 -0.00089 0.00212
F17 -0.00185 0.00001 0.00123
F18 -0.00028 0.00520 -0.00517
F19 -0.00041 0.00114 0.00238
F20 0.00188 0.00046 0.00344
F21 -0.00412 0.00594 0.00169
F22 -0.00031 -0.00065 0.00167
F23 -0.00128 -0.00004 0.00427
F24 0.00315 0.00275 0.00135
F25 0.00124 -0.00260 0.00101
F26 -0.00001 -0.00038 0.00105
F27 0.00031 -0.00141 -0.00116
F28 -0.00038 -0.00055 -0.00010
F29 -0.00673 0.00420 0.00213
F30 -0.00605 -0.01266 -0.00629
F31 0.00096 0.00467 0.00114
F32 -0.00095 0.00180 -0.00537

F14 moved by -0.00263 -0.00471 -0.01400
K1 -0.00020 0.00052 0.00202
K2 -0.00051 -0.00003 0.00017
K3 0.00075 -0.00011 -0.00331
K4 0.00035 0.00084 0.00021
K5 -0.00064 -0.00221 0.00444
K6 -0.00615 -0.00984 -0.00511
Rb1 0.00759 -0.00072 -0.00124
Rb2 0.00043 0.00234 0.00117
Rb3 0.00011 -0.00066 0.00190
Rb4 0.00187 -0.00030 -0.00392
Rb5 -0.00134 0.00179 -0.00364
Rb6 0.00019 -0.00034 0.00140
Tl1 -0.00480 -0.00799 -0.01141
Tl2 0.00133 0.00048 0.00191
Tl3 -0.00044 0.01346 -0.00978
Tl4 0.00005 0.00734 0.00107
Tl5 -0.00008 -0.00058 0.00175
Tl6 -0.02699 -0.00298 -0.01226
Hg1 0.00077 0.00069 -0.00184
Hg2 0.00069 -0.00031 0.00148
Hg3 0.02832 -0.02548 -0.02573
Hg4 -0.00206 0.00202 0.00112
Hg5 0.00039 -0.00240 0.00076
Hg6 -0.00055 -0.00121 0.00089
Hg7 0.00001 0.00270 0.00055
Au1 0.00010 0.00072 -0.00225
Au2 0.00062 0.00002 -0.00015
Au3 -0.00302 0.00061 0.00156
Au4 0.00044 -0.00047 0.00131
Au5 -0.00345 0.00124 -0.01339
Au6 0.00102 0.00181 0.00159
Au7 -0.00010 0.00040 -0.00028
F1 -0.00297 0.00624 0.00594
F2 -0.00032 0.00050 -0.00117
F3 -0.00044 -0.00085 0.00195
F4 0.00354 -0.00291 0.00072
F5 0.00058 -0.00037 -0.00109
F6 0.00048 0.00048 -0.00211
F7 0.00594 0.00784 0.00731
F8 0.00029 0.00044 0.00014
F9 -0.00015 -0.00470 0.00163
F10 -0.00028 -0.00031 -0.00070
F11 -0.00370 -0.00433 0.00204
F12 -0.00010 -0.00015 0.00219
F13 0.00319 -0.00062 -0.00039
F14 0.00160 0.02966 0.05494
F15 -0.00413 -0.00538 0.00784
F16 -0.00126 -0.00210 -0.00410
F17 0.00024 0.00141 -0.00070
F18 -0.00189 0.00223 0.00065
F19 0.00062 -0.00027 -0.00062
F20 0.00014 -0.00039 -0.00059
F21 0.00108 -0.00302 0.00188
F22 -0.00034 -0.00201 0.00219
F23 -0.00016 -0.00035 -0.00016
F24 0.00184 0.00158 -0.00278
F25 0.00083 -0.00338 0.00117
F26 0.00040 0.00023 -0.00235
F27 0.00040 0.00007 0.00119
F28 -0.00057 -0.00251 -0.00433
F29 -0.00120 0.00311 -0.00394
F30 -0.00064 -0.00459 0.00291
F31 0.00175 0.00436 0.00013
F32 0.00049 -0.00127 -0.00079

F15 moved by 0.01500 0.00002 0.00002
K1 -0.00029 0.00023 -0.00065
K2 -0.00191 0.00032 -0.00101
K3 0.00093 -0.00103 0.00006
K4 0.00032 0.00087 -0.00045
K5 0.00236 -0.00389 -0.00100
K6 -0.00669 -0.01055 -0.00369
Rb1 0.00052 -0.00050 -0.00200
Rb2 0.00054 -0.00004 -0.00096
Rb3 0.00015 -0.00075 0.00102
Rb4 0.00386 0.00266 -0.00164
Rb5 -0.00145 -0.00051 -0.00093
Rb6 -0.00139 0.00047 -0.00050
Tl1 -0.00052 -0.00355 -0.00327
Tl2 0.00215 -0.00406 -0.00051
Tl3 0.05151 0.05231 -0.04838
Tl4 -0.00045 0.00938 0.00600
Tl5 -0.00014 -0.00035 -0.00142
Tl6 -0.00283 0.00874 0.00897
Hg1 0.00077 0.00040 -0.00133
Hg2 0.00248 -0.00085 0.00052
Hg3 0.00310 -0.00126 0.00994
Hg4 -0.00206 0.00123 0.00119
Hg5 0.00061 -0.00154 -0.00051
Hg6 0.00011 0.00049 0.00007
Hg7 0.00014 0.00099 0.00307
Au1 0.00027 -0.00053 -0.00037
Au2 -0.00003 0.00018 0.00078
Au3 -0.00109 -0.00040 -0.00250
Au4 0.00041 -0.00087 0.00027
Au5 0.00053 0.00037 -0.00044
Au6 0.00087 0.00154 0.00114
Au7 0.00004 0.00056 -0.00035
F1 0.00162 0.00378 -0.00519
F2 -0.00018 0.00000 0.00071
F3 -0.00695 0.00456 0.00335
F4 0.01856 -0.00699 0.00216
F5 0.00044 0.00006 -0.00029
F6 0.00019 0.00003 0.00072
F7 0.00109 0.00406 0.00808
F8 0.00044 -0.00039 0.00073
F9 0.00104 -0.00495 -0.00743
F10 -0.00025 -0.00037 0.00029
F11 -0.00344 -0.00334 0.00078
F12 0.00135 0.00136 0.00075
F13 0.00283 0.00073 -0.00400
F14 0.00245 -0.00382 -0.00177
F15 -0.06599 -0.04641 0.04855
F16 -0.00380 -0.00651 -0.01144
F17 -0.00081 0.00080 0.00004
F18 -0.00082 0.00359 -0.00277
F19 -0.00019 0.00035 0.00132
F20 0.00089 -0.00044 0.00133
F21 -0.00149 0.00199 0.00203
F22 -0.00021 -0.00146 0.00227
F23 -0.00104 -0.00039 0.00281
F24 0.00277 0.00366 -0.00058
F25 0.00094 -0.00290 0.00088
F26 -0.00004 -0.00014 0.00021
F27 0.00029 -0.00055 -0.00022
F28 -0.00009 -0.00092 -0.00182
F29 -0.00328 0.00368 -0.00015
F30 -0.00316 -0.00937 -0.00283
F31 0.00428 0.00983 0.00354
F32 -0.00028 0.00038 -0.00318

F15 moved by -0.01500 -0.00002 -0.00002
K1 0.00010 0.00071 0.00000
K2 0.00126 -0.00075 -0.00211
K3 0.00096 -0.00066 -0.00058
K4 0.00050 0.00109 -0.00101
K5 -0.00391 -0.00014 0.00350
K6 -0.00550 -0.01069 -0.00251
Rb1 0.00942 0.00047 -0.00370
Rb2 0.00000 0.00261 -0.00025
Rb3 -0.00017 0.00005 -0.00042
Rb4 -0.00020 0.00049 -0.00240
Rb5 -0.00165 -0.00039 -0.00125
Rb6 0.00186 -0.00138 0.00042
Tl1 -0.00281 -0.00263 -0.00471
Tl2 0.00408 -0.00106 0.00057
Tl3 -0.05190 -0.02587 0.02187
Tl4 -0.00046 0.00943 0.00478
Tl5 -0.00061 -0.00043 -0.00167
Tl6 -0.00243 0.00656 0.00936
Hg1 0.00105 0.00084 -0.00204
Hg2 -0.00160 -0.00080 -0.00268
Hg3 0.00296 -0.00176 0.00761
Hg4 -0.00192 0.00092 0.00059
Hg5 0.00072 -0.00116 -0.00093
Hg6 0.00012 0.00078 -0.00043
Hg7 0.00028 0.00098 0.00252
Au1 0.00041 -0.00062 -0.00077
Au2 -0.00001 0.00013 0.00075
Au3 -0.00114 -0.00047 -0.00255
Au4 0.00042 -0.00084 0.00028
Au5 0.00046 0.00039 -0.00039
Au6 0.00072 0.00159 0.00113
Au7 0.00027 0.00034 -0.00028
F1 -0.00025 0.00448 -0.00221
F2 -0.00002 -0.00061 0.00120
F3 0.00634 -0.00676 0.00322
F4 -0.01109 0.00013 0.00227
F5 0.00022 0.00027 0.00063
F6 0.00027 -0.00057 0.00075
F7 -0.00275 0.00391 -0.00045
F8 0.00047 -0.00067 0.00123
F9 0.00074 -0.00514 -0.00557
F10 -0.00040 -0.00062 0.00061
F11 -0.00354 -0.00334 0.00127
F12 0.00113 0.00041 0.00105
F13 0.00372 0.00046 -0.00277
F14 0.00402 -0.00324 0.00088
F15 0.05672 0.03501 -0.02839
F16 0.00265 0.00358 0.00947
F17 -0.00082 0.00061 0.00050
F18 -0.00134 0.00384 -0.00176
F19 0.00039 0.00052 0.00044
F20 0.00113 0.00050 0.00151
F21 -0.00150 0.00087 0.00153
F22 -0.00044 -0.00121 0.00159
F23 -0.00041 0.00000 0.00130
F24 0.00222 0.00068 -0.00085
F25 0.00113 -0.00307 0.00129
F26 0.00048 0.00001 -0.00160
F27 0.00042 -0.00079 0.00026
F28 -0.00085 -0.00215 -0.00261
F29 -0.00463 0.00366 -0.00167
F30 -0.00357 -0.00783 -0.00053
F31 -0.00158 -0.00090 -0.00230
F32 -0.00018 0.00015 -0.00297

F15 moved by 0.00121 0.01495 0.00001
K1 -0.00026 -0.00060 -0.00099
K2 -0.00096 0.00113 -0.00140
K3 0.00110 -0.00131 0.00032
K4 0.00039 0.00093 0.00002
K5 -0.00089 0.00194 0.00080
K6 -0.00631 -0.01119 -0.00460
Rb1 0.00273 0.00224 -0.00183
Rb2 0.00005 -0.00264 -0.00089
Rb3 -0.00002 -0.00130 0.00216
Rb4 0.00131 0.01275 0.00396
Rb5 -0.00175 -0.00181 -0.00128
Rb6 0.00125 -0.00173 0.00126
Tl1 -0.00065 -0.00406 0.00070
Tl2 0.00331 -0.00831 0.00015
Tl3 0.04194 0.06249 -0.04470
Tl4 -0.00059 0.00962 0.00692
Tl5 -0.00047 -0.00116 -0.00300
Tl6 -0.00260 0.01015 0.00933
Hg1 0.00094 0.00058 -0.00131
Hg2 0.00094 0.00052 -0.00041
Hg3 0.00289 -0.00059 0.00849
Hg4 -0.00205 0.00118 0.00116
Hg5 0.00073 -0.00191 -0.00033
Hg6 0.00006 0.00045 0.00027
Hg7 0.00038 0.00081 0.00242
Au1 0.00031 -0.00060 -0.00107
Au2 -0.00009 0.00031 0.00072
Au3 -0.00106 -0.00045 -0.00240
Au4 0.00039 -0.00091 0.00028
Au5 0.00052 0.00041 -0.00046
Au6 0.00079 0.00155 0.00100
Au7 0.00014 0.00062 -0.00033
F1 0.00047 0.00302 -0.00338
F2 -0.00030 0.00071 0.00022
F3 -0.00455 0.01198 -0.00119
F4 0.01047 -0.00810 0.00226
F5 0.00036 -0.00005 -0.00018
F6 0.00050 0.00130 0.00151
F7 0.00030 0.00134 0.00534
F8 0.00040 -0.00053 0.00045
F9 0.00132 -0.00434 -0.01000
F10 -0.00023 -0.00005 0.00026
F11 -0.00344 -0.00324 0.00084
F12 0.00172 0.00195 0.00058
F13 0.00373 0.00043 -0.00188
F14 0.00304 -0.00557 -0.00156
F15 -0.04969 -0.07355 0.03327
F16 -0.00313 -0.00971 -0.00410
F17 -0.00087 0.00089 -0.00025
F18 -0.00139 0.00384 -0.00105
F19 0.00027 -0.00077 -0.00029
F20 0.00088 0.00011 0.00278
F21 -0.00164 0.00340 0.00208
F22 -0.00125 0.00149 0.00225
F23 -0.00061 -0.00072 0.00413
F24 0.00381 0.00504 -0.00120
F25 0.00102 -0.00298 0.00084
F26 0.00023 -0.00113 -0.00082
F27 0.00024 -0.00063 -0.00037
F28 -0.00005 0.00071 -0.00135
F29 -0.00552 0.00601 -0.00166
F30 -0.00419 -0.01041 -0.00332
F31 0.00594 0.00978 0.00384
F32 -0.00029 0.00065 -0.00296

F15 moved by -0.00121 -0.01495 -0.00001
K1 0.00007 0.00154 0.00033
K2 0.00032 -0.00154 -0.00168
K3 0.00080 -0.00038 -0.00083
K4 0.00044 0.00102 -0.00148
K5 -0.00078 -0.00541 0.00200
K6 -0.00588 -0.01006 -0.00161
Rb1 0.00713 -0.00222 -0.00388
Rb2 0.00050 0.00521 -0.00031
Rb3 0.00000 0.00059 -0.00156
Rb4 0.00242 -0.01012 -0.00858
Rb5 -0.00135 0.00090 -0.00089
Rb6 -0.00079 0.00076 -0.00132
Tl1 -0.00266 -0.00211 -0.00861
Tl2 0.00292 0.00320 -0.00008
Tl3 -0.04301 -0.03479 0.01795
Tl4 -0.00031 0.00920 0.00387
Tl5 -0.00029 0.00040 -0.00012
Tl6 -0.00264 0.00516 0.00895
Hg1 0.00088 0.00064 -0.00205
Hg2 -0.00005 -0.00215 -0.00172
Hg3 0.00316 -0.00244 0.00906
Hg4 -0.00194 0.00097 0.00063
Hg5 0.00060 -0.00078 -0.00112
Hg6 0.00017 0.00081 -0.00062
Hg7 0.00005 0.00116 0.00318
Au1 0.00037 -0.00055 -0.00006
Au2 0.00005 0.00000 0.00082
Au3 -0.00117 -0.00042 -0.00265
Au4 0.00044 -0.00080 0.00027
Au5 0.00048 0.00036 -0.00037
Au6 0.00080 0.00158 0.00126
Au7 0.00017 0.00029 -0.00030
F1 0.00091 0.00525 -0.00399
F2 0.00009 -0.00132 0.00169
F3 0.00397 -0.01437 0.00786
F4 -0.00285 0.00118 0.00214
F5 0.00031 0.00038 0.00051
F6 -0.00003 -0.00183 -0.00001
F7 -0.00192 0.00666 0.00242
F8 0.00051 -0.00053 0.00151
F9 0.00047 -0.00574 -0.00305
F10 -0.00042 -0.00094 0.00065
F11 -0.00354 -0.00344 0.00121
F12 0.00077 -0.00019 0.00122
F13 0.00281 0.00077 -0.00490
F14 0.00344 -0.00151 0.00068
F15 0.04112 0.06108 -0.01273
F16 0.00193 0.00670 0.00201
F17 -0.00076 0.00052 0.00079
F18 -0.00076 0.00359 -0.00349
F19 -0.00005 0.00165 0.00202
F20 0.00113 -0.00005 0.00009
F21 -0.00136 -0.00052 0.00148
F22 0.00061 -0.00415 0.00161
F23 -0.00082 0.00031 -0.00001
F24 0.00121 -0.00069 -0.00024
F25 0.00104 -0.00299 0.00132
F26 0.00018 0.00103 -0.00056
F27 0.00047 -0.00071 0.00041
F28 -0.00089 -0.00376 -0.00307
F29 -0.00243 0.00131 -0.00018
F30 -0.00258 -0.00682 -0.00004
F31 -0.00328 -0.00080 -0.00260
F32 -0.00017 -0.00013 -0.00319

F15 moved by 0.00263 0.00471 0.01400
K1 -0.00024 -0.00022 -0.00035
K2 -0.00002 -0.00043 -0.00274
K3 0.00090 -0.00077 -0.00060
K4 0.00042 0.00135 -0.00137
K5 -0.00117 0.00043 0.00553
K6 -0.00602 -0.01135 -0.00339
Rb1 0.00507 0.00105 -0.00054
Rb2 0.00030 0.00067 0.00041
Rb3 -0.00011 0.00023 -0.00021
Rb4 0.00145 0.00975 0.00656
Rb5 -0.00166 -0.00094 -0.00156
Rb6 0.00008 0.00058 0.00095
Tl1 -0.00198 -0.00106 -0.00442
Tl2 0.00313 -0.00386 0.00213
Tl3 -0.00903 0.01037 0.00337
Tl4 -0.00053 0.00958 0.00447
Tl5 -0.00047 -0.00147 -0.00368
Tl6 -0.00354 0.00862 0.00466
Hg1 0.00116 0.00110 -0.00245
Hg2 -0.00112 -0.00092 -0.00603
Hg3 0.00320 -0.00163 0.00647
Hg4 -0.00178 0.00068 0.00015
Hg5 0.00084 -0.00104 -0.00135
Hg6 0.00013 0.00094 -0.00063
Hg7 0.00039 0.00089 0.00193
Au1 0.00053 -0.00079 -0.00137
Au2 -0.00003 0.00011 0.00076
Au3 -0.00125 -0.00059 -0.00275
Au4 0.00035 -0.00082 0.00029
Au5 0.00062 0.00042 -0.00062
Au6 0.00048 0.00164 0.00104
Au7 0.00039 0.00034 -0.00039
F1 0.00027 0.00373 -0.00179
F2 0.00002 -0.00070 0.00155
F3 0.00050 -0.00399 0.00110
F4 0.00289 -0.00419 0.00021
F5 0.00011 0.00043 0.00127
F6 0.00035 0.00022 0.00152
F7 0.00326 0.00418 0.00954
F8 0.00055 -0.00098 0.00146
F9 0.00078 -0.00501 -0.00527
F10 -0.00052 -0.00052 0.00090
F11 -0.00359 -0.00323 0.00157
F12 0.00092 0.00084 0.00055
F13 0.00386 0.00057 -0.00114
F14 0.00362 -0.00397 0.00220
F15 0.00680 -0.01554 -0.03288
F16 -0.00472 -0.00008 0.01362
F17 -0.00091 0.00048 0.00071
F18 -0.00175 0.00399 -0.00045
F19 0.00024 -0.00001 0.00244
F20 0.00125 0.00106 0.00284
F21 -0.00118 0.00147 0.00137
F22 -0.00105 0.00052 0.00108
F23 -0.00081 0.00088 0.00426
F24 0.00340 0.00316 -0.00205
F25 0.00121 -0.00314 0.00153
F26 -0.00045 -0.00133 -0.00075
F27 0.00051 -0.00095 0.00042
F28 -0.00055 -0.00148 -0.00298
F29 -0.00444 0.00385 -0.00245
F30 -0.00321 -0.00852 -0.00108
F31 0.00224 0.00511 -0.00094
F32 -0.00010 0.00023 -0.00261

F15 moved by -0.00263 -0.00471 -0.01400
K1 0.00006 0.00117 -0.00029
K2 -0.00063 0.00001 -0.00033
K3 0.00099 -0.00091 0.00007
K4 0.00041 0.00061 -0.00009
K5 -0.00047 -0.00411 -0.00286
K6 -0.00618 -0.00988 -0.00283
Rb1 0.00477 -0.00109 -0.00518
Rb2 0.00025 0.00188 -0.00163
Rb3 0.00008 -0.00094 0.00083
Rb4 0.00229 -0.00735 -0.01123
Rb5 -0.00144 0.00006 -0.00061
Rb6 0.00039 -0.00154 -0.00100
Tl1 -0.00135 -0.00514 -0.00356
Tl2 0.00309 -0.00122 -0.00209
Tl3 0.01086 0.01886 -0.03273
Tl4 -0.00037 0.00923 0.00631
Tl5 -0.00028 0.00070 0.00059
Tl6 -0.00170 0.00665 0.01368
Hg1 0.00065 0.00013 -0.00092
Hg2 0.00199 -0.00071 0.00385
Hg3 0.00285 -0.00140 0.01110
Hg4 -0.00221 0.00147 0.00163
Hg5 0.00048 -0.00165 -0.00009
Hg6 0.00009 0.00032 0.00028
Hg7 0.00002 0.00109 0.00366
Au1 0.00015 -0.00036 0.00024
Au2 0.00000 0.00020 0.00077
Au3 -0.00098 -0.00028 -0.00230
Au4 0.00048 -0.00089 0.00026
Au5 0.00036 0.00035 -0.00021
Au6 0.00111 0.00149 0.00122
Au7 -0.00008 0.00056 -0.00024
F1 0.00111 0.00455 -0.00560
F2 -0.00022 0.00010 0.00035
F3 -0.00118 0.00191 0.00545
F4 0.00482 -0.00275 0.00417
F5 0.00055 -0.00010 -0.00094
F6 0.00013 -0.00075 -0.00004
F7 -0.00501 0.00379 -0.00192
F8 0.00036 -0.00008 0.00049
F9 0.00100 -0.00508 -0.00774
F10 -0.00013 -0.00047 -0.00001
F11 -0.00339 -0.00345 0.00049
F12 0.00157 0.00092 0.00125
F13 0.00268 0.00063 -0.00566
F14 0.00286 -0.00309 -0.00313
F15 -0.01797 0.00177 0.05599
F16 0.00329 -0.00296 -0.01536
F17 -0.00071 0.00093 -0.00018
F18 -0.00039 0.00343 -0.00410
F19 -0.00002 0.00087 -0.00070
F20 0.00076 -0.00099 0.00001
F21 -0.00181 0.00140 0.00220
F22 0.00042 -0.00322 0.00280
F23 -0.00063 -0.00127 -0.00015
F24 0.00160 0.00118 0.00062
F25 0.00085 -0.00283 0.00064
F26 0.00082 0.00116 -0.00056
F27 0.00020 -0.00039 -0.00039
F28 -0.00039 -0.00157 -0.00144
F29 -0.00349 0.00346 0.00062
F30 -0.00354 -0.00867 -0.00226
F31 0.00051 0.00398 0.00230
F32 -0.00035 0.00029 -0.00354

F16 moved by 0.01500 0.00002 0.00002
K1 -0.00083 0.00091 0.00005
K2 0.01320 -0.00160 -0.00385
K3 0.00099 -0.00081 -0.00067
K4 -0.00079 0.00073 0.00028
K5 0.00201 0.00256 -0.00113
K6 -0.00618 -0.01069 -0.00384
Rb1 0.00443 0.00054 -0.00424
Rb2 0.00044 0.00070 -0.00066
Rb3 0.00103 -0.00039 0.00108
Rb4 0.00195 0.00148 -0.00293
Rb5 -0.00157 -0.00039 -0.00147
Rb6 -0.00129 -0.00119 0.00028
Tl1 -0.00164 -0.00317 -0.00459
Tl2 0.00284 -0.00244 -0.00064
Tl3 0.01181 0.02153 -0.00926
Tl4 -0.00056 0.00957 0.00497
Tl5 0.00184 -0.00126 -0.00065
Tl6 -0.00265 0.00765 0.00754
Hg1 0.00300 0.00218 -0.00232
Hg2 0.00453 0.00011 0.01381
Hg3 0.00296 -0.00161 0.00819
Hg4 -0.00271 0.00119 0.00165
Hg5 0.00051 -0.00164 -0.00004
Hg6 0.00009 0.00062 0.00011
Hg7 0.00016 0.00116 0.00247
Au1 0.00042 -0.00039 -0.00083
Au2 0.00004 0.00019 0.00081
Au3 -0.00107 -0.00068 -0.00269
Au4 0.00042 -0.00096 0.00027
Au5 0.00047 0.00039 -0.00044
Au6 0.00081 0.00167 0.00130
Au7 0.00090 -0.00041 0.00015
F1 0.00061 0.00412 -0.00289
F2 -0.00007 0.00015 0.00015
F3 -0.00117 -0.00077 0.00342
F4 0.01106 -0.00197 0.00831
F5 0.00036 0.00021 -0.00275
F6 0.00013 0.00026 0.00011
F7 -0.00089 0.00385 0.00539
F8 0.00012 -0.00092 0.00042
F9 0.00086 -0.00503 -0.00590
F10 -0.00046 -0.00010 0.00008
F11 -0.00367 -0.00333 0.00135
F12 0.00134 0.00084 0.00128
F13 0.00329 0.00045 -0.00270
F14 0.00332 -0.00330 0.00016
F15 -0.00887 -0.00929 0.00837
F16 -0.05356 -0.01994 -0.01893
F17 -0.00074 0.00068 0.00002
F18 -0.00128 0.00373 -0.00159
F19 0.00903 -0.00560 0.00260
F20 -0.00062 -0.00295 -0.00051
F21 -0.00163 0.00144 0.00213
F22 -0.00032 -0.00119 0.00221
F23 0.00623 0.00506 0.00380
F24 0.00280 0.00219 -0.00081
F25 0.00176 -0.00321 0.00141
F26 0.00336 0.01097 -0.00352
F27 0.00045 -0.00106 0.00035
F28 -0.00038 -0.00127 -0.00213
F29 -0.00420 0.00302 -0.00041
F30 -0.00343 -0.00820 -0.00100
F31 0.00114 0.00540 0.00163
F32 -0.00014 0.00016 -0.00275

F16 moved by -0.01500 -0.00002 -0.00002
K1 0.00064 0.00002 -0.00069
K2 -0.01524 0.00137 0.00117
K3 0.00090 -0.00088 0.00013
K4 0.00161 0.00124 -0.00175
K5 -0.00364 -0.00660 0.00366
K6 -0.00602 -0.01055 -0.00237
Rb1 0.00541 -0.00058 -0.00145
Rb2 0.00011 0.00187 -0.00055
Rb3 -0.00104 -0.00031 -0.00047
Rb4 0.00170 0.00161 -0.00117
Rb5 -0.00153 -0.00051 -0.00071
Rb6 0.00176 0.00026 -0.00033
Tl1 -0.00169 -0.00302 -0.00339
Tl2 0.00340 -0.00266 0.00069
Tl3 -0.01006 0.00770 -0.01959
Tl4 -0.00035 0.00925 0.00580
Tl5 -0.00257 0.00047 -0.00244
Tl6 -0.00260 0.00764 0.01076
Hg1 -0.00118 -0.00093 -0.00107
Hg2 -0.00354 -0.00174 -0.01533
Hg3 0.00309 -0.00142 0.00935
Hg4 -0.00127 0.00095 0.00011
Hg5 0.00081 -0.00105 -0.00141
Hg6 0.00014 0.00064 -0.00047
Hg7 0.00027 0.00082 0.00312
Au1 0.00026 -0.00076 -0.00031
Au2 -0.00008 0.00012 0.00073
Au3 -0.00116 -0.00019 -0.00236
Au4 0.00041 -0.00075 0.00028
Au5 0.00052 0.00037 -0.00039
Au6 0.00078 0.00146 0.00097
Au7 -0.00059 0.00131 -0.00078
F1 0.00076 0.00415 -0.00448
F2 -0.00014 -0.00076 0.00176
F3 0.00048 -0.00135 0.00315
F4 -0.00349 -0.00503 -0.00406
F5 0.00031 0.00012 0.00313
F6 0.00034 -0.00079 0.00136
F7 -0.00076 0.00414 0.00232
F8 0.00080 -0.00014 0.00154
F9 0.00092 -0.00506 -0.00710
F10 -0.00020 -0.00089 0.00082
F11 -0.00330 -0.00335 0.00071
F12 0.00115 0.00092 0.00053
F13 0.00326 0.00074 -0.00407
F14 0.00316 -0.00376 -0.00105
F15 -0.00240 -0.00470 0.01415
F16 0.05339 0.01680 0.01573
F17 -0.00089 0.00072 0.00052
F18 -0.00088 0.00370 -0.00293
F19 -0.00867 0.00629 -0.00078
F20 0.00266 0.00301 0.00335
F21 -0.00136 0.00143 0.00143
F22 -0.00033 -0.00148 0.00165
F23 -0.00760 -0.00525 0.00037
F24 0.00219 0.00214 -0.00062
F25 0.00031 -0.00277 0.00077
F26 -0.00290 -0.01122 0.00218
F27 0.00026 -0.00028 -0.00031
F28 -0.00056 -0.00180 -0.00231
F29 -0.00373 0.00430 -0.00142
F30 -0.00332 -0.00900 -0.00234
F31 0.00159 0.00362 -0.00035
F32 -0.00032 0.00036 -0.00339

F16 moved by 0.00121 0.01495 0.00001
K1 0.00010 -0.00117 0.00009
K2 0.00018 0.00351 -0.00062
K3 0.00096 -0.00086 -0.00048
K4 -0.00046 0.00090 0.00143
K5 0.00269 0.01318 -0.00612
K6 -0.00619 -0.01090 -0.00411
Rb1 0.00508 0.00134 -0.00365
Rb2 0.00014 -0.00133 -0.00076
Rb3 0.00116 -0.00297 0.00259
Rb4 0.00206 0.00121 -0.00420
Rb5 -0.00159 -0.00060 -0.00146
Rb6 -0.00038 -0.00223 -0.00044
Tl1 -0.00176 -0.00269 -0.00393
Tl2 0.00306 -0.00483 0.00060
Tl3 0.01035 0.05828 0.01680
Tl4 -0.00047 0.00946 0.00537
Tl5 -0.00211 -0.00475 -0.00523
Tl6 -0.00265 0.00802 0.00721
Hg1 0.00217 0.00169 -0.00232
Hg2 -0.00377 0.00529 -0.00473
Hg3 0.00296 -0.00150 0.00793
Hg4 -0.00214 0.00127 0.00089
Hg5 0.00101 -0.00250 -0.00019
Hg6 -0.00012 0.00016 0.00043
Hg7 0.00022 0.00106 0.00234
Au1 0.00050 -0.00060 -0.00087
Au2 0.00002 0.00010 0.00071
Au3 -0.00118 -0.00054 -0.00256
Au4 0.00032 -0.00091 0.00038
Au5 0.00058 0.00037 -0.00042
Au6 0.00033 0.00146 0.00078
Au7 0.00024 0.00126 0.00083
F1 0.00059 0.00397 -0.00265
F2 -0.00029 0.00147 -0.00008
F3 -0.00362 0.00517 0.00516
F4 0.01126 -0.00903 0.00419
F5 0.00022 -0.00065 -0.00023
F6 0.00063 0.00179 0.00091
F7 -0.00055 0.00354 0.00592
F8 -0.00010 -0.00101 -0.00030
F9 0.00087 -0.00496 -0.00622
F10 -0.00036 0.00071 0.00020
F11 -0.00342 -0.00345 0.00114
F12 0.00117 0.00094 0.00077
F13 0.00334 0.00048 -0.00249
F14 0.00338 -0.00369 0.00028
F15 -0.01086 -0.01493 0.01614
F16 -0.02279 -0.08133 -0.02619
F17 -0.00076 0.00111 -0.00051
F18 -0.00123 0.00375 -0.00150
F19 -0.00207 -0.00163 -0.00268
F20 0.00029 0.00666 0.00551
F21 -0.00139 0.00185 0.00193
F22 -0.00063 -0.00022 0.00237
F23 0.00478 0.00318 0.00596
F24 0.00391 0.00343 -0.00204
F25 0.00148 -0.00335 0.00120
F26 0.01203 0.01578 -0.00699
F27 0.00038 -0.00085 0.00019
F28 -0.00029 0.00012 -0.00195
F29 -0.00508 0.00412 -0.00237
F30 -0.00354 -0.00850 -0.00122
F31 0.00144 0.00512 0.00201
F32 -0.00014 0.00019 -0.00270

F16 moved by -0.00121 -0.01495 -0.00001
K1 -0.00028 0.00212 -0.00075
K2 -0.00073 -0.00394 -0.00250
K3 0.00093 -0.00083 -0.00004
K4 0.00130 0.00104 -0.00291
K5 -0.00397 -0.01628 0.00790
K6 -0.00600 -0.01034 -0.00209
Rb1 0.00476 -0.00138 -0.00204
Rb2 0.00041 0.00390 -0.00044
Rb3 -0.00120 0.00228 -0.00201
Rb4 0.00159 0.00188 0.00013
Rb5 -0.00151 -0.00030 -0.00071
Rb6 0.00086 0.00128 0.00038
Tl1 -0.00157 -0.00349 -0.00401
Tl2 0.00316 -0.00028 -0.00051
Tl3 -0.00947 -0.03115 -0.04851
Tl4 -0.00043 0.00935 0.00541
Tl5 0.00132 0.00395 0.00206
Tl6 -0.00259 0.00728 0.01113
Hg1 -0.00038 -0.00049 -0.00104
Hg2 0.00463 -0.00688 0.00235
Hg3 0.00309 -0.00153 0.00963
Hg4 -0.00185 0.00089 0.00090
Hg5 0.00032 -0.00019 -0.00127
Hg6 0.00035 0.00109 -0.00079
Hg7 0.00020 0.00091 0.00326
Au1 0.00017 -0.00055 -0.00026
Au2 -0.00006 0.00021 0.00082
Au3 -0.00105 -0.00032 -0.00248
Au4 0.00051 -0.00080 0.00017
Au5 0.00041 0.00040 -0.00041
Au6 0.00125 0.00167 0.00148
Au7 0.00005 -0.00033 -0.00146
F1 0.00079 0.00430 -0.00474
F2 0.00009 -0.00208 0.00201
F3 0.00306 -0.00745 0.00139
F4 -0.00370 0.00219 0.00023
F5 0.00045 0.00099 0.00056
F6 -0.00016 -0.00233 0.00060
F7 -0.00110 0.00445 0.00177
F8 0.00102 -0.00004 0.00227
F9 0.00091 -0.00513 -0.00681
F10 -0.00030 -0.00171 0.00071
F11 -0.00356 -0.00324 0.00091
F12 0.00132 0.00082 0.00102
F13 0.00321 0.00072 -0.00430
F14 0.00310 -0.00339 -0.00119
F15 -0.00028 0.00105 0.00636
F16 0.02220 0.07947 0.02760
F17 -0.00087 0.00030 0.00106
F18 -0.00092 0.00368 -0.00304
F19 0.00227 0.00257 0.00446
F20 0.00167 -0.00644 -0.00256
F21 -0.00160 0.00103 0.00163
F22 -0.00001 -0.00245 0.00148
F23 -0.00607 -0.00355 -0.00178
F24 0.00111 0.00092 0.00059
F25 0.00058 -0.00261 0.00096
F26 -0.01203 -0.01641 0.00583
F27 0.00033 -0.00049 -0.00016
F28 -0.00066 -0.00318 -0.00249
F29 -0.00287 0.00320 0.00052
F30 -0.00322 -0.00871 -0.00214
F31 0.00131 0.00398 -0.00069
F32 -0.00032 0.00034 -0.00345

F16 moved by 0.00263 0.00471 0.01400
K1 -0.00026 -0.00013 0.00185
K2 -0.00310 0.00229 0.00468
K3 0.00108 -0.00065 -0.00191
K4 -0.00087 0.00183 0.00167
K5 -0.00131 -0.00300 0.00742
K6 -0.00625 -0.01083 -0.00559
Rb1 0.00547 0.00165 -0.00663
Rb2 0.00017 -0.00063 -0.00070
Rb3 0.00126 -0.00143 0.00384
Rb4 0.00217 0.00012 -0.00664
Rb5 -0.00169 -0.00021 -0.00270
Rb6 -0.00071 -0.00280 0.00146
Tl1 -0.00199 -0.00284 -0.00719
Tl2 0.00295 -0.00242 -0.00187
Tl3 0.00971 0.05025 0.03100
Tl4 -0.00066 0.01003 0.00336
Tl5 -0.00027 -0.00428 0.00028
Tl6 -0.00293 0.00748 0.00269
Hg1 0.00463 0.00462 -0.00329
Hg2 0.00400 0.00390 0.03134
Hg3 0.00294 -0.00186 0.00597
Hg4 -0.00254 0.00043 -0.00017
Hg5 0.00078 -0.00260 0.00095
Hg6 -0.00005 0.00076 0.00049
Hg7 0.00006 0.00129 0.00117
Au1 0.00088 -0.00031 -0.00176
Au2 0.00006 0.00012 0.00084
Au3 -0.00119 -0.00098 -0.00298
Au4 0.00039 -0.00106 0.00041
Au5 0.00049 0.00041 -0.00059
Au6 0.00046 0.00180 0.00123
Au7 0.00191 -0.00077 0.00169
F1 0.00031 0.00401 -0.00041
F2 -0.00040 0.00137 -0.00162
F3 -0.00434 0.00769 0.00360
F4 0.01923 -0.00606 0.00642
F5 -0.00031 0.00002 -0.00050
F6 0.00045 0.00140 -0.00248
F7 -0.00014 0.00363 0.00967
F8 -0.00016 -0.00216 -0.00034
F9 0.00066 -0.00506 -0.00346
F10 -0.00038 0.00077 -0.00041
F11 -0.00395 -0.00327 0.00255
F12 0.00147 0.00079 0.00240
F13 0.00344 0.00014 -0.00052
F14 0.00363 -0.00251 0.00257
F15 -0.01733 -0.01183 0.02917
F16 -0.03205 -0.05121 -0.09659
F17 -0.00070 0.00076 -0.00061
F18 -0.00177 0.00368 0.00034
F19 0.00714 -0.00769 -0.00401
F20 -0.00053 0.00358 0.00047
F21 -0.00176 0.00132 0.00296
F22 -0.00066 -0.00047 0.00303
F23 0.00521 0.00557 0.00028
F24 0.00217 0.00165 -0.00087
F25 0.00264 -0.00415 0.00245
F26 0.00727 0.00917 -0.01486
F27 0.00075 -0.00202 0.00130
F28 -0.00025 -0.00061 -0.00257
F29 -0.00386 0.00223 -0.00004
F30 -0.00326 -0.00691 0.00094
F31 0.00172 0.00617 0.00253
F32 0.00014 -0.00019 -0.00169

F16 moved by -0.00263 -0.00471 -0.01400
K1 0.00007 0.00110 -0.00249
K2 0.00244 -0.00273 -0.00778
K3 0.00082 -0.00103 0.00137
K4 0.00169 0.00012 -0.00311
K5 -0.00023 -0.00098 -0.00492
K6 -0.00595 -0.01040 -0.00063
Rb1 0.00436 -0.00171 0.00094
Rb2 0.00039 0.00322 -0.00051
Rb3 -0.00128 0.00071 -0.00322
Rb4 0.00148 0.00299 0.00257
Rb5 -0.00141 -0.00069 0.00052
Rb6 0.00117 0.00186 -0.00154
Tl1 -0.00134 -0.00337 -0.00079
Tl2 0.00328 -0.00265 0.00190
Tl3 -0.00930 -0.02577 -0.06428
Tl4 -0.00025 0.00880 0.00742
Tl5 -0.00045 0.00353 -0.00330
Tl6 -0.00231 0.00781 0.01563
Hg1 -0.00277 -0.00335 -0.00004
Hg2 -0.00174 -0.00563 -0.03069
Hg3 0.00311 -0.00117 0.01157
Hg4 -0.00147 0.00172 0.00196
Hg5 0.00054 -0.00010 -0.00237
Hg6 0.00028 0.00051 -0.00084
Hg7 0.00036 0.00068 0.00442
Au1 -0.00020 -0.00083 0.00062
Au2 -0.00009 0.00019 0.00069
Au3 -0.00104 0.00012 -0.00206
Au4 0.00043 -0.00064 0.00014
Au5 0.00050 0.00036 -0.00023
Au6 0.00113 0.00133 0.00103
Au7 -0.00159 0.00169 -0.00222
F1 0.00107 0.00426 -0.00697
F2 0.00019 -0.00196 0.00351
F3 0.00375 -0.01001 0.00298
F4 -0.01197 -0.00073 -0.00205
F5 0.00098 0.00031 0.00079
F6 0.00002 -0.00194 0.00393
F7 -0.00152 0.00436 -0.00197
F8 0.00107 0.00109 0.00228
F9 0.00112 -0.00503 -0.00955
F10 -0.00027 -0.00176 0.00130
F11 -0.00304 -0.00341 -0.00048
F12 0.00103 0.00097 -0.00058
F13 0.00311 0.00105 -0.00625
F14 0.00285 -0.00455 -0.00347
F15 0.00650 -0.00194 -0.00708
F16 0.03029 0.05258 0.09629
F17 -0.00092 0.00065 0.00113
F18 -0.00039 0.00375 -0.00486
F19 -0.00686 0.00846 0.00561
F20 0.00250 -0.00354 0.00231
F21 -0.00124 0.00155 0.00061
F22 0.00002 -0.00222 0.00084
F23 -0.00652 -0.00588 0.00371
F24 0.00281 0.00267 -0.00054
F25 -0.00055 -0.00184 -0.00027
F26 -0.00687 -0.00924 0.01382
F27 -0.00003 0.00065 -0.00125
F28 -0.00069 -0.00246 -0.00186
F29 -0.00406 0.00509 -0.00176
F30 -0.00349 -0.01028 -0.00428
F31 0.00107 0.00297 -0.00114
F32 -0.00060 0.00072 -0.00445

F17 moved by 0.01500 0.00002 0.00002
K1 0.00023 0.00087 0.00016
K2 -0.00036 -0.00041 -0.00142
K3 0.00091 -0.00072 0.00012
K4 0.00369 0.00330 -0.00384
K5 -0.00084 -0.00200 0.00129
K6 -0.00607 -0.01075 -0.00294
Rb1 0.00491 0.00007 -0.00266
Rb2 0.00021 0.00121 -0.00064
Rb3 0.00379 -0.00075 0.00421
Rb4 0.00181 0.00145 -0.00181
Rb5 -0.00161 -0.00071 -0.00112
Rb6 0.00039 -0.00066 0.00057
Tl1 -0.00153 -0.00263 -0.00405
Tl2 0.00315 -0.00251 0.00043
Tl3 0.00048 0.01469 -0.01416
Tl4 0.00390 0.00885 0.00149
Tl5 -0.00129 -0.00086 -0.00197
Tl6 -0.00231 0.00771 0.00980
Hg1 0.00115 0.00356 -0.00107
Hg2 0.00087 -0.00125 -0.00175
Hg3 0.00396 -0.00154 0.00966
Hg4 -0.00187 0.00021 0.00099
Hg5 -0.00049 0.00137 0.00003
Hg6 0.04569 0.01460 -0.02029
Hg7 0.00014 0.00058 0.00293
Au1 0.00084 -0.00098 -0.00029
Au2 -0.00633 -0.00068 0.00510
Au3 -0.00030 -0.00199 -0.00206
Au4 0.00061 -0.00029 -0.00089
Au5 -0.00191 0.00191 -0.00280
Au6 0.00065 0.00158 0.00066
Au7 0.00003 0.00025 -0.00049
F1 0.00067 0.00422 -0.00405
F2 0.00043 -0.00359 -0.00448
F3 -0.00039 -0.00142 0.00372
F4 0.00382 -0.00340 0.00206
F5 0.00078 0.00105 0.00097
F6 0.00010 -0.00006 0.00097
F7 -0.00088 0.00404 0.00344
F8 0.00877 -0.00750 0.00240
F9 -0.00076 -0.00402 -0.00340
F10 0.00176 0.00047 0.00167
F11 -0.00297 -0.00349 0.00082
F12 0.00130 0.00088 0.00085
F13 0.00330 0.00088 -0.00336
F14 0.00382 -0.00437 -0.00139
F15 -0.00559 -0.00703 0.01115
F16 -0.00054 -0.00145 -0.00091
F17 -0.06135 -0.00886 0.02190
F18 -0.00114 0.00418 -0.00240
F19 -0.00106 0.00124 0.00060
F20 0.00201 -0.00031 0.00115
F21 -0.00146 0.00147 0.00170
F22 -0.00037 -0.00123 0.00182
F23 -0.00104 -0.00026 0.00236
F24 0.00244 0.00215 -0.00083
F25 0.00093 -0.00195 0.00274
F26 0.00132 -0.00010 -0.00142
F27 0.00030 -0.00309 -0.00300
F28 -0.00044 -0.00162 -0.00261
F29 -0.00395 0.00361 -0.00101
F30 -0.00356 -0.00886 -0.00188
F31 0.00145 0.00451 0.00048
F32 -0.00024 0.00038 -0.00322

F17 moved by -0.01500 -0.00002 -0.00002
K1 -0.00041 0.00007 -0.00080
K2 -0.00028 -0.00002 -0.00167
K3 0.00098 -0.00097 -0.00065
K4 -0.00249 -0.00105 0.00213
K5 -0.00074 -0.00204 0.00122
K6 -0.00613 -0.01049 -0.00327
Rb1 0.00492 -0.00012 -0.00303
Rb2 0.00033 0.00136 -0.00058
Rb3 -0.00391 0.00009 -0.00385
Rb4 0.00183 0.00164 -0.00228
Rb5 -0.00149 -0.00019 -0.00105
Rb6 0.00009 -0.00028 -0.00064
Tl1 -0.00179 -0.00356 -0.00392
Tl2 0.00308 -0.00259 -0.00037
Tl3 0.00116 0.01445 -0.01481
Tl4 -0.00476 0.01002 0.00949
Tl5 0.00051 0.00008 -0.00112
Tl6 -0.00293 0.00759 0.00851
Hg1 0.00061 -0.00232 -0.00231
Hg2 -0.00001 -0.00037 -0.00042
Hg3 0.00208 -0.00150 0.00788
Hg4 -0.00211 0.00195 0.00079
Hg5 0.00202 -0.00425 -0.00149
Hg6 -0.04908 -0.01471 0.02212
Hg7 0.00029 0.00139 0.00266
Au1 -0.00017 -0.00016 -0.00086
Au2 0.00640 0.00095 -0.00352
Au3 -0.00196 0.00113 -0.00298
Au4 0.00022 -0.00143 0.00144
Au5 0.00290 -0.00114 0.00198
Au6 0.00095 0.00155 0.00160
Au7 0.00027 0.00066 -0.00013
F1 0.00070 0.00405 -0.00333
F2 -0.00070 0.00301 0.00631
F3 -0.00025 -0.00078 0.00287
F4 0.00380 -0.00351 0.00233
F5 -0.00011 -0.00070 -0.00062
F6 0.00037 -0.00047 0.00050
F7 -0.00078 0.00395 0.00426
F8 -0.00806 0.00666 -0.00050
F9 0.00256 -0.00606 -0.00960
F10 -0.00245 -0.00151 -0.00081
F11 -0.00401 -0.00320 0.00124
F12 0.00119 0.00088 0.00095
F13 0.00325 0.00031 -0.00341
F14 0.00266 -0.00269 0.00050
F15 -0.00559 -0.00693 0.01132
F16 -0.00069 -0.00154 -0.00108
F17 0.06308 0.01123 -0.02312
F18 -0.00102 0.00325 -0.00212
F19 0.00126 -0.00039 0.00116
F20 0.00001 0.00037 0.00169
F21 -0.00154 0.00140 0.00187
F22 -0.00027 -0.00145 0.00204
F23 -0.00040 -0.00014 0.00175
F24 0.00256 0.00219 -0.00060
F25 0.00110 -0.00406 -0.00059
F26 -0.00092 -0.00007 0.00011
F27 0.00044 0.00180 0.00305
F28 -0.00051 -0.00144 -0.00183
F29 -0.00398 0.00371 -0.00082
F30 -0.00319 -0.00834 -0.00146
F31 0.00126 0.00451 0.00081
F32 -0.00021 0.00014 -0.00293

F17 moved by 0.00121 0.01495 0.00001
K1 -0.00024 0.00041 -0.00065
K2 -0.00043 -0.00102 -0.00139
K3 0.00101 -0.00090 -0.00067
K4 0.00192 0.00373 -0.00224
K5 -0.00076 -0.00222 0.00127
K6 -0.00610 -0.01071 -0.00280
Rb1 0.00491 -0.00004 -0.00256
Rb2 0.00030 0.00153 -0.00040
Rb3 0.00074 0.00121 0.00172
Rb4 0.00182 0.00146 -0.00162
Rb5 -0.00151 -0.00070 -0.00108
Rb6 0.00019 -0.00009 0.00064
Tl1 -0.00164 -0.00278 -0.00401
Tl2 0.00309 -0.00244 0.00020
Tl3 0.00074 0.01395 -0.01308
Tl4 -0.00352 0.00999 -0.00537
Tl5 0.00026 -0.00092 -0.00256
Tl6 -0.00275 0.00779 0.01023
Hg1 0.00299 -0.00341 -0.00279
Hg2 0.00110 -0.00307 -0.00129
Hg3 0.00369 -0.00177 0.00973
Hg4 -0.00254 -0.00186 -0.00005
Hg5 -0.00292 0.00758 -0.00178
Hg6 0.02566 0.01543 -0.01221
Hg7 0.00003 0.00027 0.00297
Au1 0.00042 -0.00050 -0.00045
Au2 -0.00469 0.00001 0.00181
Au3 0.00004 -0.00045 -0.00276
Au4 0.00021 -0.00152 0.00107
Au5 -0.00126 0.00321 -0.00424
Au6 0.00078 0.00460 0.00128
Au7 0.00049 0.00016 -0.00072
F1 0.00074 0.00423 -0.00400
F2 -0.00064 -0.00262 0.00388
F3 -0.00029 -0.00104 0.00274
F4 0.00370 -0.00322 0.00189
F5 0.00038 0.00183 0.00102
F6 0.00019 -0.00078 0.00101
F7 -0.00086 0.00405 0.00339
F8 -0.00222 -0.00136 0.00330
F9 0.00029 -0.00466 -0.00529
F10 -0.00092 -0.00159 0.00127
F11 -0.00356 -0.00237 0.00156
F12 0.00119 0.00086 0.00094
F13 0.00329 0.00050 -0.00377
F14 0.00347 -0.00402 -0.00117
F15 -0.00549 -0.00681 0.01091
F16 -0.00064 -0.00108 -0.00106
F17 -0.01586 -0.02908 0.01319
F18 -0.00117 0.00386 -0.00246
F19 -0.00087 0.00265 0.00018
F20 0.00071 0.00054 0.00208
F21 -0.00145 0.00144 0.00168
F22 -0.00030 -0.00135 0.00178
F23 -0.00073 0.00050 0.00220
F24 0.00252 0.00214 -0.00073
F25 0.00360 0.00158 0.00574
F26 0.00070 0.00041 -0.00212
F27 -0.00091 0.00031 0.00410
F28 -0.00051 -0.00175 -0.00227
F29 -0.00393 0.00365 -0.00100
F30 -0.00340 -0.00902 -0.00185
F31 0.00130 0.00436 0.00017
F32 -0.00037 0.00083 -0.00346

F17 moved by -0.00121 -0.01495 -0.00001
K1 0.00006 0.00053 0.00000
K2 -0.00021 0.00059 -0.00170
K3 0.00088 -0.00078 0.00014
K4 -0.00087 -0.00163 0.00063
K5 -0.00082 -0.00182 0.00123
K6 -0.00610 -0.01053 -0.00341
Rb1 0.00493 -0.00001 -0.00313
Rb2 0.00025 0.00104 -0.00081
Rb3 -0.00075 -0.00190 -0.00108
Rb4 0.00183 0.00164 -0.00246
Rb5 -0.00159 -0.00019 -0.00110
Rb6 0.00029 -0.00084 -0.00070
Tl1 -0.00169 -0.00341 -0.00395
Tl2 0.00315 -0.00266 -0.00014
Tl3 0.00090 0.01519 -0.01588
Tl4 0.00255 0.00891 0.01610
Tl5 -0.00101 0.00014 -0.00053
Tl6 -0.00250 0.00750 0.00808
Hg1 -0.00113 0.00462 -0.00058
Hg2 -0.00022 0.00142 -0.00087
Hg3 0.00237 -0.00127 0.00782
Hg4 -0.00145 0.00397 0.00182
Hg5 0.00466 -0.01072 0.00021
Hg6 -0.02586 -0.01400 0.01208
Hg7 0.00040 0.00169 0.00262
Au1 0.00027 -0.00065 -0.00069
Au2 0.00461 0.00031 -0.00026
Au3 -0.00226 -0.00044 -0.00228
Au4 0.00063 -0.00019 -0.00051
Au5 0.00224 -0.00245 0.00346
Au6 0.00078 -0.00158 0.00099
Au7 -0.00019 0.00073 0.00010
F1 0.00064 0.00404 -0.00338
F2 0.00041 0.00207 -0.00197
F3 -0.00034 -0.00115 0.00385
F4 0.00392 -0.00369 0.00250
F5 0.00029 -0.00149 -0.00068
F6 0.00028 0.00025 0.00047
F7 -0.00080 0.00394 0.00431
F8 0.00312 0.00025 -0.00133
F9 0.00151 -0.00544 -0.00775
F10 0.00028 0.00062 -0.00037
F11 -0.00342 -0.00432 0.00051
F12 0.00130 0.00090 0.00086
F13 0.00326 0.00069 -0.00300
F14 0.00301 -0.00305 0.00027
F15 -0.00568 -0.00715 0.01155
F16 -0.00061 -0.00191 -0.00093
F17 0.01404 0.03050 -0.01279
F18 -0.00099 0.00357 -0.00207
F19 0.00107 -0.00177 0.00156
F20 0.00130 -0.00047 0.00077
F21 -0.00154 0.00143 0.00188
F22 -0.00034 -0.00133 0.00208
F23 -0.00071 -0.00089 0.00190
F24 0.00248 0.00220 -0.00069
F25 -0.00146 -0.00736 -0.00348
F26 -0.00030 -0.00057 0.00081
F27 0.00157 -0.00164 -0.00400
F28 -0.00043 -0.00132 -0.00216
F29 -0.00400 0.00367 -0.00083
F30 -0.00335 -0.00818 -0.00150
F31 0.00141 0.00466 0.00112
F32 -0.00008 -0.00031 -0.00269

F17 moved by 0.00263 0.00471 0.01400
K1 -0.00009 -0.00058 -0.00067
K2 -0.00031 0.00020 -0.00123
K3 0.00100 -0.00116 -0.00095
K4 0.00106 0.00224 0.00150
K5 -0.00079 -0.00208 0.00102
K6 -0.00613 -0.01055 -0.00367
Rb1 0.00493 0.00006 -0.00344
Rb2 0.00020 0.00084 -0.00151
Rb3 0.00214 0.00010 0.00659
Rb4 0.00184 0.00173 -0.00280
Rb5 -0.00163 -0.00083 -0.00163
Rb6 0.00055 -0.00004 -0.00117
Tl1 -0.00160 -0.00306 -0.00526
Tl2 0.00305 -0.00317 -0.00165
Tl3 0.00066 0.01655 -0.01629
Tl4 0.00417 0.00896 0.00403
Tl5 -0.00025 -0.00282 -0.00007
Tl6 -0.00280 0.00792 0.00784
Hg1 0.00187 0.00000 0.00032
Hg2 -0.00036 0.00039 0.00048
Hg3 0.00273 -0.00099 0.00791
Hg4 -0.00281 0.00047 0.00182
Hg5 0.00326 -0.00624 0.00237
Hg6 -0.01463 -0.00181 0.01409
Hg7 -0.00008 0.00071 0.00282
Au1 0.00009 -0.00032 -0.00113
Au2 0.00231 0.00163 0.00191
Au3 -0.00062 -0.00091 -0.00231
Au4 0.00012 -0.00141 0.00075
Au5 0.00171 -0.00144 0.00333
Au6 0.00157 0.00262 0.00087
Au7 0.00044 0.00059 -0.00008
F1 0.00055 0.00401 -0.00315
F2 -0.00543 0.00531 0.00661
F3 -0.00018 -0.00203 0.00492
F4 0.00393 -0.00390 0.00255
F5 0.00046 -0.00055 -0.00096
F6 0.00072 0.00161 0.00006
F7 -0.00074 0.00380 0.00454
F8 0.00091 -0.00091 -0.00237
F9 -0.00127 -0.00398 -0.00222
F10 0.00050 0.00102 -0.00144
F11 -0.00306 -0.00257 0.00065
F12 0.00141 0.00105 0.00164
F13 0.00335 0.00024 -0.00333
F14 0.00296 -0.00355 0.00013
F15 -0.00578 -0.00740 0.01176
F16 -0.00085 -0.00207 -0.00158
F17 0.00613 0.00023 -0.03766
F18 -0.00096 0.00343 -0.00203
F19 0.00050 -0.00195 0.00037
F20 0.00053 0.00022 0.00096
F21 -0.00166 0.00159 0.00235
F22 -0.00033 -0.00124 0.00245
F23 -0.00046 -0.00022 0.00155
F24 0.00247 0.00235 -0.00022
F25 0.00203 -0.00150 0.00158
F26 0.00095 -0.00169 0.00036
F27 -0.00156 0.00167 0.00315
F28 -0.00037 -0.00102 -0.00123
F29 -0.00414 0.00385 -0.00046
F30 -0.00326 -0.00870 -0.00120
F31 0.00143 0.00458 0.00148
F32 -0.00040 0.00065 -0.00304

F17 moved by -0.00263 -0.00471 -0.01400
K1 -0.00010 0.00154 0.00003
K2 -0.00033 -0.00062 -0.00187
K3 0.00089 -0.00053 0.00043
K4 -0.00022 -0.00029 -0.00299
K5 -0.00079 -0.00196 0.00148
K6 -0.00607 -0.01069 -0.00253
Rb1 0.00490 -0.00011 -0.00225
Rb2 0.00035 0.00174 0.00031
Rb3 -0.00249 -0.00072 -0.00657
Rb4 0.00180 0.00136 -0.00127
Rb5 -0.00147 -0.00007 -0.00054
Rb6 -0.00008 -0.00090 0.00112
Tl1 -0.00172 -0.00313 -0.00270
Tl2 0.00318 -0.00192 0.00172
Tl3 0.00099 0.01255 -0.01267
Tl4 -0.00483 0.01008 0.00716
Tl5 -0.00049 0.00208 -0.00304
Tl6 -0.00245 0.00737 0.01049
Hg1 -0.00006 0.00126 -0.00366
Hg2 0.00122 -0.00203 -0.00266
Hg3 0.00332 -0.00204 0.00965
Hg4 -0.00119 0.00168 -0.00003
Hg5 -0.00190 0.00350 -0.00388
Hg6 0.01483 0.00305 -0.01458
Hg7 0.00050 0.00125 0.00278
Au1 0.00060 -0.00084 0.00000
Au2 -0.00238 -0.00133 -0.00033
Au3 -0.00158 0.00001 -0.00272
Au4 0.00072 -0.00030 -0.00020
Au5 -0.00074 0.00215 -0.00412
Au6 0.00000 0.00051 0.00139
Au7 -0.00013 0.00032 -0.00055
F1 0.00082 0.00426 -0.00423
F2 0.00539 -0.00599 -0.00490
F3 -0.00046 -0.00015 0.00163
F4 0.00370 -0.00301 0.00185
F5 0.00021 0.00087 0.00130
F6 -0.00026 -0.00217 0.00142
F7 -0.00092 0.00420 0.00315
F8 0.00006 -0.00019 0.00433
F9 0.00302 -0.00611 -0.01078
F10 -0.00116 -0.00202 0.00236
F11 -0.00391 -0.00410 0.00140
F12 0.00108 0.00071 0.00016
F13 0.00320 0.00095 -0.00346
F14 0.00352 -0.00352 -0.00104
F15 -0.00540 -0.00655 0.01071
F16 -0.00039 -0.00091 -0.00040
F17 -0.00776 0.00101 0.03850
F18 -0.00120 0.00400 -0.00251
F19 -0.00028 0.00282 0.00141
F20 0.00148 -0.00015 0.00190
F21 -0.00134 0.00128 0.00121
F22 -0.00031 -0.00144 0.00140
F23 -0.00098 -0.00018 0.00257
F24 0.00253 0.00198 -0.00122
F25 0.00005 -0.00445 0.00059
F26 -0.00058 0.00156 -0.00166
F27 0.00218 -0.00293 -0.00301
F28 -0.00058 -0.00205 -0.00321
F29 -0.00379 0.00347 -0.00137
F30 -0.00349 -0.00851 -0.00215
F31 0.00128 0.00445 -0.00020
F32 -0.00006 -0.00012 -0.00311

F18 moved by 0.01500 0.00002 0.00002
K1 -0.00009 0.00042 -0.00017
K2 -0.00036 -0.00024 -0.00141
K3 0.00122 0.00015 -0.00058
K4 0.00039 0.00110 -0.00078
K5 -0.00079 -0.00207 0.00150
K6 -0.00013 -0.01099 0.00092
Rb1 0.00502 -0.00014 -0.00287
Rb2 0.00005 0.00129 -0.00029
Rb3 0.00001 -0.00023 0.00037
Rb4 0.00246 0.00248 -0.00101
Rb5 0.00424 0.00550 -0.00386
Rb6 0.00035 -0.00040 0.00009
Tl1 -0.00201 -0.00340 -0.00388
Tl2 0.00391 -0.00251 0.00023
Tl3 0.00024 0.01458 -0.01372
Tl4 -0.00083 0.00952 0.00473
Tl5 -0.00046 -0.00106 -0.00130
Tl6 -0.00459 0.00868 0.00886
Hg1 0.00121 0.00125 -0.00154
Hg2 0.00044 -0.00072 -0.00064
Hg3 0.00535 0.00143 0.00891
Hg4 -0.00135 0.00074 0.00094
Hg5 0.00062 -0.00139 -0.00077
Hg6 0.00037 0.00124 -0.00032
Hg7 0.01542 -0.00190 -0.02145
Au1 -0.00065 -0.00106 -0.00355
Au2 0.00000 0.00060 -0.00041
Au3 -0.00041 0.00037 -0.00389
Au4 0.00020 -0.00004 -0.00038
Au5 0.00088 -0.00011 0.00031
Au6 0.00075 0.00188 0.00092
Au7 -0.00150 -0.00005 0.00310
F1 -0.00014 0.00934 -0.00257
F2 -0.00012 -0.00027 0.00082
F3 -0.00016 -0.00117 0.00293
F4 0.00377 -0.00341 0.00208
F5 0.00010 0.00035 0.00036
F6 0.00024 -0.00021 0.00064
F7 -0.00011 0.00393 0.00389
F8 0.00023 -0.00115 0.00099
F9 0.00152 -0.00389 -0.00545
F10 -0.00022 -0.00045 0.00060
F11 -0.00505 -0.00461 0.00096
F12 0.00058 0.00128 0.00064
F13 0.01572 -0.00335 -0.00191
F14 0.00331 -0.00374 0.00046
F15 -0.00533 -0.00731 0.01057
F16 -0.00082 -0.00163 -0.00165
F17 -0.00088 0.00062 0.00044
F18 -0.04923 -0.00090 0.01866
F19 0.00043 -0.00002 0.00049
F20 0.00090 0.00011 0.00130
F21 -0.00076 0.00075 0.00190
F22 -0.00171 -0.00091 0.00129
F23 -0.00056 0.00020 0.00175
F24 0.00254 0.00229 -0.00094
F25 0.00117 -0.00327 0.00135
F26 0.00021 -0.00013 -0.00075
F27 0.00061 -0.00098 0.00011
F28 -0.00057 -0.00162 -0.00243
F29 -0.00395 0.00369 -0.00104
F30 -0.00324 -0.00840 -0.00144
F31 0.00211 0.00489 0.00130
F32 0.00940 -0.00500 -0.00335

F18 moved by -0.01500 -0.00002 -0.00002
K1 -0.00009 0.00053 -0.00047
K2 -0.00028 -0.00019 -0.00168
K3 0.00068 -0.00183 0.00006
K4 0.00044 0.00086 -0.00068
K5 -0.00079 -0.00197 0.00100
K6 -0.01163 -0.01026 -0.00673
Rb1 0.00482 0.00010 -0.00281
Rb2 0.00049 0.00128 -0.00093
Rb3 -0.00003 -0.00047 0.00023
Rb4 0.00114 0.00063 -0.00303
Rb5 -0.00764 -0.00681 0.00181
Rb6 0.00012 -0.00054 -0.00015
Tl1 -0.00131 -0.00278 -0.00409
Tl2 0.00233 -0.00258 -0.00018
Tl3 0.00140 0.01454 -0.01526
Tl4 -0.00009 0.00931 0.00606
Tl5 -0.00030 0.00029 -0.00180
Tl6 -0.00063 0.00656 0.00946
Hg1 0.00060 -0.00001 -0.00183
Hg2 0.00043 -0.00093 -0.00154
Hg3 0.00075 -0.00453 0.00870
Hg4 -0.00264 0.00141 0.00083
Hg5 0.00071 -0.00130 -0.00067
Hg6 -0.00013 0.00002 -0.00004
Hg7 -0.01466 0.00369 0.02600
Au1 0.00135 -0.00010 0.00248
Au2 -0.00004 -0.00027 0.00193
Au3 -0.00182 -0.00121 -0.00116
Au4 0.00064 -0.00167 0.00094
Au5 0.00009 0.00086 -0.00115
Au6 0.00083 0.00124 0.00135
Au7 0.00179 0.00096 -0.00371
F1 0.00144 -0.00108 -0.00481
F2 -0.00008 -0.00035 0.00110
F3 -0.00048 -0.00102 0.00365
F4 0.00385 -0.00350 0.00232
F5 0.00057 -0.00001 -0.00002
F6 0.00024 -0.00033 0.00084
F7 -0.00155 0.00407 0.00380
F8 0.00068 0.00009 0.00097
F9 0.00026 -0.00622 -0.00758
F10 -0.00043 -0.00053 0.00030
F11 -0.00194 -0.00208 0.00111
F12 0.00191 0.00048 0.00116
F13 -0.00960 0.00471 -0.00486
F14 0.00318 -0.00332 -0.00137
F15 -0.00585 -0.00664 0.01190
F16 -0.00042 -0.00135 -0.00034
F17 -0.00075 0.00079 0.00011
F18 0.04690 0.00902 -0.02279
F19 -0.00021 0.00088 0.00127
F20 0.00111 -0.00004 0.00154
F21 -0.00225 0.00210 0.00167
F22 0.00106 -0.00175 0.00255
F23 -0.00088 -0.00059 0.00236
F24 0.00245 0.00204 -0.00049
F25 0.00090 -0.00271 0.00083
F26 0.00018 -0.00002 -0.00055
F27 0.00011 -0.00037 -0.00008
F28 -0.00038 -0.00145 -0.00200
F29 -0.00398 0.00362 -0.00079
F30 -0.00351 -0.00881 -0.00191
F31 0.00061 0.00414 0.00001
F32 -0.00969 0.00538 -0.00284

F18 moved by 0.00121 0.01495 0.00001
K1 -0.00008 0.00039 0.00035
K2 -0.00033 -0.00021 -0.00139
K3 0.00197 -0.00402 -0.00127
K4 0.00040 0.00075 -0.00041
K5 -0.00078 -0.00229 0.00158
K6 -0.00442 -0.00665 -0.00140
Rb1 0.00482 -0.00117 -0.00365
Rb2 0.00014 0.00142 0.00036
Rb3 -0.00001 -0.00043 0.00079
Rb4 0.00165 0.00448 -0.00157
Rb5 0.00452 0.00708 -0.00426
Rb6 0.00024 -0.00009 0.00043
Tl1 -0.00189 -0.00535 -0.00448
Tl2 0.00398 -0.00537 0.00346
Tl3 0.00089 0.01509 -0.01441
Tl4 0.00069 0.00782 0.00316
Tl5 -0.00066 -0.00002 -0.00070
Tl6 -0.00493 0.00659 0.00928
Hg1 0.00160 -0.00020 -0.00290
Hg2 0.00049 -0.00086 -0.00091
Hg3 -0.00309 0.02022 -0.00161
Hg4 -0.00298 0.00144 0.00038
Hg5 0.00072 -0.00166 -0.00027
Hg6 -0.00054 0.00001 0.00032
Hg7 0.00384 0.00239 -0.00313
Au1 0.00017 0.00067 -0.00229
Au2 0.00012 -0.00163 0.00385
Au3 0.00016 0.00039 -0.00381
Au4 0.00055 -0.00121 -0.00054
Au5 0.00171 0.00078 0.00017
Au6 0.00117 0.00181 0.00087
Au7 0.00038 0.00034 -0.00220
F1 0.00987 0.01615 0.00340
F2 -0.00020 0.00001 0.00018
F3 -0.00025 -0.00147 0.00309
F4 0.00389 -0.00354 0.00226
F5 0.00029 0.00034 0.00021
F6 0.00030 -0.00016 0.00012
F7 -0.00003 0.00375 0.00469
F8 0.00044 0.00086 0.00051
F9 0.00080 -0.00207 -0.00380
F10 -0.00032 -0.00082 -0.00029
F11 -0.00363 -0.00175 0.00596
F12 0.00093 0.00283 -0.00018
F13 0.00171 -0.00268 -0.00265
F14 0.00176 -0.00166 0.00087
F15 -0.00570 -0.00687 0.01146
F16 -0.00062 -0.00147 -0.00109
F17 -0.00035 0.00081 -0.00015
F18 -0.00942 -0.04583 0.00580
F19 0.00006 0.00052 0.00074
F20 0.00093 -0.00010 0.00097
F21 -0.00096 0.00239 0.00034
F22 -0.00060 -0.00081 -0.00162
F23 -0.00070 -0.00022 0.00181
F24 0.00290 0.00287 -0.00141
F25 0.00083 -0.00195 0.00051
F26 0.00020 -0.00006 -0.00098
F27 -0.00016 0.00045 0.00081
F28 -0.00069 -0.00166 -0.00330
F29 -0.00433 0.00457 -0.00126
F30 -0.00303 -0.00707 -0.00130
F31 0.00111 0.00375 0.00028
F32 -0.00556 0.00034 0.00023

F18 moved by -0.00121 -0.01495 -0.00001
K1 -0.00010 0.00056 -0.00099
K2 -0.00031 -0.00022 -0.00170
K3 -0.00009 0.00235 0.00076
K4 0.00042 0.00120 -0.00105
K5 -0.00080 -0.00175 0.00092
K6 -0.00779 -0.01460 -0.00481
Rb1 0.00501 0.00113 -0.00206
Rb2 0.00041 0.00114 -0.00157
Rb3 -0.00002 -0.00027 -0.00019
Rb4 0.00196 -0.00134 -0.00244
Rb5 -0.00817 -0.00850 0.00226
Rb6 0.00023 -0.00085 -0.00049
Tl1 -0.00143 -0.00083 -0.00350
Tl2 0.00225 0.00026 -0.00343
Tl3 0.00076 0.01404 -0.01455
Tl4 -0.00159 0.01102 0.00764
Tl5 -0.00010 -0.00073 -0.00240
Tl6 -0.00034 0.00873 0.00906
Hg1 0.00020 0.00141 -0.00046
Hg2 0.00038 -0.00078 -0.00126
Hg3 0.00864 -0.02111 0.01818
Hg4 -0.00101 0.00069 0.00141
Hg5 0.00061 -0.00104 -0.00117
Hg6 0.00076 0.00124 -0.00066
Hg7 -0.00351 -0.00048 0.00889
Au1 0.00050 -0.00183 0.00112
Au2 -0.00016 0.00192 -0.00226
Au3 -0.00233 -0.00126 -0.00127
Au4 0.00028 -0.00053 0.00107
Au5 -0.00071 0.00001 -0.00099
Au6 0.00042 0.00133 0.00139
Au7 -0.00006 0.00058 0.00151
F1 -0.00816 -0.00752 -0.01044
F2 0.00000 -0.00062 0.00174
F3 -0.00039 -0.00072 0.00348
F4 0.00374 -0.00338 0.00214
F5 0.00038 0.00000 0.00013
F6 0.00018 -0.00038 0.00136
F7 -0.00161 0.00423 0.00302
F8 0.00048 -0.00190 0.00145
F9 0.00098 -0.00804 -0.00923
F10 -0.00034 -0.00018 0.00118
F11 -0.00333 -0.00494 -0.00396
F12 0.00157 -0.00108 0.00200
F13 0.00490 0.00382 -0.00410
F14 0.00469 -0.00537 -0.00175
F15 -0.00548 -0.00710 0.01101
F16 -0.00062 -0.00152 -0.00089
F17 -0.00127 0.00060 0.00068
F18 0.00805 0.05123 -0.00999
F19 0.00014 0.00036 0.00102
F20 0.00108 0.00017 0.00187
F21 -0.00206 0.00049 0.00324
F22 -0.00005 -0.00182 0.00548
F23 -0.00074 -0.00018 0.00230
F24 0.00210 0.00147 -0.00002
F25 0.00123 -0.00401 0.00165
F26 0.00019 -0.00009 -0.00033
F27 0.00087 -0.00179 -0.00078
F28 -0.00025 -0.00140 -0.00113
F29 -0.00360 0.00275 -0.00056
F30 -0.00372 -0.01014 -0.00205
F31 0.00160 0.00526 0.00098
F32 0.00510 0.00025 -0.00641

F18 moved by 0.00263 0.00471 0.01400
K1 -0.00003 0.00071 -0.00141
K2 -0.00020 -0.00041 -0.00256
K3 0.00081 -0.00101 0.00132
K4 0.00046 0.00084 -0.00132
K5 -0.00081 -0.00204 0.00031
K6 -0.00403 -0.00995 0.00112
Rb1 0.00464 -0.00089 -0.00315
Rb2 0.00038 0.00204 -0.00171
Rb3 -0.00011 -0.00026 -0.00068
Rb4 0.00385 -0.00053 -0.00219
Rb5 0.00243 0.00424 0.00020
Rb6 0.00022 -0.00063 -0.00160
Tl1 -0.00147 -0.00300 -0.00299
Tl2 0.00217 0.00157 -0.00123
Tl3 0.00126 0.01276 -0.01854
Tl4 -0.00056 0.00931 0.00650
Tl5 -0.00038 0.00049 -0.00320
Tl6 -0.00457 0.00518 0.01530
Hg1 0.00103 -0.00020 -0.00213
Hg2 0.00050 -0.00129 -0.00290
Hg3 0.00594 -0.01427 0.01924
Hg4 -0.00277 0.00087 0.00062
Hg5 0.00100 -0.00139 -0.00134
Hg6 0.00008 0.00048 -0.00019
Hg7 -0.01895 0.00684 0.04437
Au1 0.00169 -0.00037 0.00222
Au2 -0.00015 0.00029 0.00111
Au3 -0.00092 -0.00046 -0.00174
Au4 0.00059 -0.00267 0.00342
Au5 0.00035 0.00027 0.00007
Au6 0.00081 0.00141 0.00067
Au7 0.00099 0.00094 -0.00499
F1 0.00753 0.01830 -0.00493
F2 0.00006 -0.00095 0.00248
F3 -0.00038 -0.00106 0.00475
F4 0.00381 -0.00306 0.00303
F5 0.00018 0.00060 0.00099
F6 0.00013 -0.00082 0.00213
F7 -0.00093 0.00574 0.00162
F8 0.00066 0.00020 0.00130
F9 0.00091 -0.00548 -0.00829
F10 -0.00038 -0.00070 0.00076
F11 -0.00294 -0.00104 0.00289
F12 0.00087 -0.00002 -0.00016
F13 0.00187 0.00150 -0.00870
F14 0.00230 -0.00285 -0.00277
F15 -0.00606 -0.00580 0.01273
F16 -0.00003 -0.00084 0.00114
F17 -0.00081 0.00055 0.00049
F18 0.00725 -0.00642 -0.05793
F19 -0.00050 0.00136 0.00212
F20 0.00151 0.00007 0.00231
F21 -0.00083 -0.00015 0.00144
F22 -0.00014 -0.00593 0.00574
F23 -0.00117 -0.00050 0.00323
F24 0.00208 0.00152 0.00003
F25 0.00107 -0.00280 0.00094
F26 0.00007 -0.00007 0.00068
F27 0.00021 -0.00051 -0.00038
F28 -0.00021 -0.00177 -0.00087
F29 -0.00362 0.00334 -0.00068
F30 -0.00326 -0.00944 -0.00310
F31 0.00161 0.00548 0.00308
F32 -0.00514 0.00263 -0.00861

F18 moved by -0.00263 -0.00471 -0.01400
K1 -0.00015 0.00024 0.00076
K2 -0.00044 -0.00002 -0.00054
K3 0.00109 -0.00069 -0.00184
K4 0.00036 0.00112 -0.00016
K5 -0.00077 -0.00201 0.00219
K6 -0.00777 -0.01130 -0.00701
Rb1 0.00520 0.00084 -0.00254
Rb2 0.00017 0.00054 0.00050
Rb3 0.00008 -0.00044 0.00127
Rb4 -0.00028 0.00371 -0.00168
Rb5 -0.00552 -0.00512 -0.00233
Rb6 0.00025 -0.00030 0.00153
Tl1 -0.00186 -0.00320 -0.00496
Tl2 0.00406 -0.00664 0.00131
Tl3 0.00040 0.01635 -0.01046
Tl4 -0.00035 0.00951 0.00427
Tl5 -0.00037 -0.00127 0.00008
Tl6 -0.00069 0.01012 0.00306
Hg1 0.00078 0.00145 -0.00123
Hg2 0.00037 -0.00035 0.00071
Hg3 0.00019 0.01126 -0.00147
Hg4 -0.00121 0.00127 0.00114
Hg5 0.00032 -0.00129 -0.00011
Hg6 0.00015 0.00078 -0.00017
Hg7 0.02104 -0.00520 -0.04095
Au1 -0.00107 -0.00078 -0.00340
Au2 0.00011 0.00003 0.00040
Au3 -0.00131 -0.00040 -0.00330
Au4 0.00022 0.00102 -0.00293
Au5 0.00063 0.00048 -0.00090
Au6 0.00076 0.00171 0.00160
Au7 -0.00066 -0.00003 0.00442
F1 -0.00604 -0.00977 -0.00248
F2 -0.00026 0.00033 -0.00056
F3 -0.00025 -0.00113 0.00184
F4 0.00381 -0.00385 0.00137
F5 0.00049 -0.00027 -0.00065
F6 0.00034 0.00028 -0.00064
F7 -0.00074 0.00227 0.00605
F8 0.00025 -0.00128 0.00067
F9 0.00088 -0.00459 -0.00472
F10 -0.00028 -0.00029 0.00016
F11 -0.00406 -0.00572 -0.00087
F12 0.00161 0.00179 0.00194
F13 0.00477 -0.00033 0.00192
F14 0.00418 -0.00421 0.00185
F15 -0.00512 -0.00813 0.00975
F16 -0.00121 -0.00214 -0.00312
F17 -0.00082 0.00086 0.00006
F18 -0.01160 0.01390 0.05483
F19 0.00071 -0.00049 -0.00036
F20 0.00050 0.00000 0.00055
F21 -0.00216 0.00301 0.00211
F22 -0.00050 0.00319 -0.00185
F23 -0.00027 0.00012 0.00088
F24 0.00292 0.00281 -0.00146
F25 0.00100 -0.00318 0.00124
F26 0.00031 -0.00009 -0.00197
F27 0.00050 -0.00084 0.00042
F28 -0.00073 -0.00130 -0.00355
F29 -0.00431 0.00398 -0.00115
F30 -0.00350 -0.00776 -0.00025
F31 0.00110 0.00354 -0.00177
F32 0.00471 -0.00213 0.00255

F19 moved by 0.01500 0.00002 0.00002
K1 0.00019 0.00034 -0.00054
K2 0.00004 -0.00107 -0.00171
K3 0.00094 -0.00091 0.00010
K4 0.00756 -0.00418 0.00463
K5 -0.00076 -0.00186 0.00091
K6 -0.00610 -0.01065 -0.00238
Rb1 0.00496 -0.00025 -0.00206
Rb2 0.00007 0.00163 -0.00057
Rb3 0.00261 0.00230 -0.00011
Rb4 0.00191 0.00144 -0.00141
Rb5 -0.00154 -0.00053 -0.00073
Rb6 0.00150 0.00120 0.00122
Tl1 -0.00162 -0.00294 -0.00351
Tl2 0.00326 -0.00198 0.00112
Tl3 -0.00499 0.01238 -0.01620
Tl4 -0.00025 0.00969 0.00448
Tl5 -0.00116 0.00001 -0.00285
Tl6 -0.00249 0.00755 0.01027
Hg1 0.00004 -0.00226 -0.00395
Hg2 0.02819 -0.03039 -0.03304
Hg3 0.00303 -0.00146 0.00910
Hg4 -0.00140 -0.00038 -0.00154
Hg5 0.00043 0.00027 -0.00216
Hg6 0.00028 0.00118 -0.00090
Hg7 0.00006 0.00059 0.00316
Au1 0.00059 -0.00089 -0.00020
Au2 -0.00017 0.00012 0.00078
Au3 -0.00138 0.00032 -0.00217
Au4 0.00060 -0.00088 0.00017
Au5 0.00065 0.00039 -0.00045
Au6 0.00068 0.00088 0.00087
Au7 -0.00019 0.00407 0.00399
F1 0.00079 0.00422 -0.00423
F2 -0.00048 -0.00286 0.00226
F3 -0.00054 -0.00048 0.00442
F4 0.00616 -0.00313 0.00038
F5 0.00302 0.00262 0.00539
F6 0.00016 -0.00032 0.00171
F7 -0.00084 0.00415 0.00298
F8 0.00263 -0.00048 0.00221
F9 0.00089 -0.00501 -0.00686
F10 0.00032 -0.00127 0.00058
F11 -0.00229 -0.00357 -0.00004
F12 0.00116 0.00082 0.00054
F13 0.00320 0.00072 -0.00404
F14 0.00321 -0.00375 -0.00092
F15 -0.00587 -0.00680 0.01136
F16 0.00817 -0.00435 0.00575
F17 -0.00197 -0.00017 0.00119
F18 -0.00076 0.00365 -0.00295
F19 -0.05283 0.03733 0.01829
F20 0.00227 0.00071 0.00215
F21 -0.00131 0.00139 0.00139
F22 -0.00046 -0.00149 0.00146
F23 -0.00344 -0.00113 0.00369
F24 0.00230 0.00209 -0.00078
F25 0.00032 -0.00278 0.00269
F26 0.00644 -0.00040 -0.00285
F27 0.00009 -0.00009 -0.00008
F28 -0.00041 -0.00276 -0.00285
F29 -0.00377 0.00361 -0.00116
F30 -0.00340 -0.00899 -0.00218
F31 0.00209 0.00431 -0.00037
F32 -0.00039 0.00041 -0.00341

F19 moved by -0.01500 -0.00002 -0.00002
K1 -0.00037 0.00060 -0.00010
K2 -0.00042 0.00088 -0.00143
K3 0.00096 -0.00078 -0.00063
K4 -0.00640 0.00578 -0.00569
K5 -0.00083 -0.00218 0.00160
K6 -0.00610 -0.01059 -0.00382
Rb1 0.00488 0.00020 -0.00363
Rb2 0.00048 0.00095 -0.00064
Rb3 -0.00274 -0.00317 0.00072
Rb4 0.00174 0.00166 -0.00267
Rb5 -0.00156 -0.00037 -0.00144
Rb6 -0.00098 -0.00218 -0.00132
Tl1 -0.00171 -0.00325 -0.00445
Tl2 0.00297 -0.00311 -0.00105
Tl3 0.00658 0.01676 -0.01269
Tl4 -0.00065 0.00913 0.00630
Tl5 0.00040 -0.00078 -0.00025
Tl6 -0.00275 0.00774 0.00806
Hg1 0.00175 0.00347 0.00063
Hg2 -0.02805 0.03037 0.03206
Hg3 0.00302 -0.00157 0.00844
Hg4 -0.00258 0.00252 0.00331
Hg5 0.00090 -0.00295 0.00072
Hg6 -0.00006 0.00008 0.00054
Hg7 0.00036 0.00139 0.00242
Au1 0.00009 -0.00026 -0.00094
Au2 0.00014 0.00019 0.00075
Au3 -0.00085 -0.00119 -0.00287
Au4 0.00023 -0.00083 0.00039
Au5 0.00034 0.00037 -0.00038
Au6 0.00090 0.00224 0.00139
Au7 0.00052 -0.00317 -0.00463
F1 0.00059 0.00405 -0.00315
F2 0.00027 0.00225 -0.00035
F3 -0.00007 -0.00172 0.00216
F4 0.00145 -0.00379 0.00399
F5 -0.00232 -0.00226 -0.00500
F6 0.00031 -0.00021 -0.00023
F7 -0.00082 0.00384 0.00471
F8 -0.00169 -0.00057 -0.00024
F9 0.00090 -0.00508 -0.00615
F10 -0.00097 0.00028 0.00033
F11 -0.00470 -0.00310 0.00210
F12 0.00133 0.00094 0.00126
F13 0.00334 0.00048 -0.00274
F14 0.00327 -0.00332 0.00002
F15 -0.00529 -0.00716 0.01110
F16 -0.00951 0.00147 -0.00785
F17 0.00034 0.00158 -0.00066
F18 -0.00140 0.00378 -0.00158
F19 0.05324 -0.03784 -0.01801
F20 -0.00024 -0.00063 0.00071
F21 -0.00168 0.00148 0.00217
F22 -0.00018 -0.00118 0.00240
F23 0.00200 0.00072 0.00041
F24 0.00269 0.00225 -0.00065
F25 0.00174 -0.00319 -0.00053
F26 -0.00598 0.00021 0.00150
F27 0.00063 -0.00126 0.00012
F28 -0.00053 -0.00031 -0.00158
F29 -0.00416 0.00371 -0.00067
F30 -0.00335 -0.00822 -0.00117
F31 0.00063 0.00471 0.00165
F32 -0.00007 0.00011 -0.00274

F19 moved by 0.00121 0.01495 0.00001
K1 -0.00031 -0.00143 0.00014
K2 0.00213 0.00569 -0.00139
K3 0.00095 -0.00082 -0.00063
K4 -0.00269 0.00688 -0.00318
K5 -0.00046 -0.00278 0.00236
K6 -0.00611 -0.01049 -0.00415
Rb1 0.00494 0.00014 -0.00305
Rb2 0.00023 0.00005 -0.00139
Rb3 -0.00042 0.00003 0.00170
Rb4 0.00174 0.00199 -0.00324
Rb5 -0.00157 -0.00038 -0.00162
Rb6 0.00154 0.00001 -0.00149
Tl1 -0.00176 -0.00338 -0.00444
Tl2 0.00296 -0.00424 -0.00131
Tl3 -0.00057 0.02290 -0.01609
Tl4 -0.00043 0.00951 0.00655
Tl5 0.00066 -0.00487 -0.00100
Tl6 -0.00280 0.00790 0.00780
Hg1 0.00108 0.00536 -0.00138
Hg2 -0.02484 0.04194 0.03790
Hg3 0.00313 -0.00148 0.00840
Hg4 -0.00156 0.00154 0.00039
Hg5 0.00089 -0.00457 0.00214
Hg6 -0.00088 -0.00074 0.00230
Hg7 0.00018 0.00152 0.00247
Au1 0.00016 -0.00045 -0.00117
Au2 0.00019 0.00014 0.00079
Au3 -0.00077 -0.00132 -0.00278
Au4 -0.00003 -0.00084 0.00060
Au5 0.00036 0.00037 -0.00018
Au6 0.00064 0.00188 0.00138
Au7 -0.00097 -0.00229 -0.00353
F1 0.00047 0.00390 -0.00303
F2 -0.00138 0.00472 -0.00182
F3 0.00226 -0.00180 0.00682
F4 0.00395 -0.00544 0.00163
F5 -0.00062 -0.00143 0.00070
F6 0.00047 0.00273 -0.00035
F7 -0.00070 0.00362 0.00487
F8 -0.00112 -0.00170 -0.00220
F9 0.00094 -0.00508 -0.00627
F10 0.00038 0.00217 -0.00130
F11 -0.00410 -0.00331 0.00200
F12 0.00135 0.00110 0.00130
F13 0.00339 0.00033 -0.00262
F14 0.00336 -0.00332 0.00017
F15 -0.00569 -0.00817 0.01120
F16 -0.00583 -0.00337 -0.00744
F17 -0.00009 0.00278 -0.00307
F18 -0.00150 0.00382 -0.00128
F19 0.03431 -0.06410 -0.02654
F20 0.00118 0.00125 0.00124
F21 -0.00166 0.00166 0.00235
F22 -0.00032 -0.00089 0.00274
F23 -0.00123 0.00700 0.00147
F24 0.00269 0.00287 -0.00088
F25 0.00144 -0.00388 -0.00003
F26 -0.00095 -0.00297 0.00118
F27 0.00045 -0.00118 -0.00003
F28 -0.00034 0.00043 -0.00122
F29 -0.00423 0.00422 -0.00097
F30 -0.00332 -0.00802 -0.00111
F31 0.00090 0.00419 0.00229
F32 -0.00007 0.00005 -0.00266

F19 moved by -0.00121 -0.01495 -0.00001
K1 0.00012 0.00238 -0.00078
K2 -0.00245 -0.00584 -0.00175
K3 0.00094 -0.00087 0.00011
K4 0.00372 -0.00502 0.00190
K5 -0.00112 -0.00125 0.00014
K6 -0.00609 -0.01075 -0.00205
Rb1 0.00490 -0.00018 -0.00264
Rb2 0.00031 0.00253 0.00019
Rb3 0.00018 -0.00106 -0.00108
Rb4 0.00191 0.00110 -0.00084
Rb5 -0.00153 -0.00052 -0.00055
Rb6 -0.00102 -0.00106 0.00132
Tl1 -0.00156 -0.00281 -0.00352
Tl2 0.00328 -0.00085 0.00138
Tl3 0.00219 0.00619 -0.01291
Tl4 -0.00048 0.00930 0.00423
Tl5 -0.00140 0.00411 -0.00212
Tl6 -0.00245 0.00740 0.01052
Hg1 0.00072 -0.00415 -0.00200
Hg2 0.02378 -0.04189 -0.03818
Hg3 0.00293 -0.00155 0.00915
Hg4 -0.00243 0.00062 0.00140
Hg5 0.00043 0.00189 -0.00362
Hg6 0.00111 0.00201 -0.00267
Hg7 0.00025 0.00045 0.00313
Au1 0.00052 -0.00070 0.00004
Au2 -0.00022 0.00018 0.00074
Au3 -0.00146 0.00046 -0.00227
Au4 0.00085 -0.00086 -0.00005
Au5 0.00063 0.00039 -0.00065
Au6 0.00094 0.00124 0.00088
Au7 0.00124 0.00322 0.00293
F1 0.00091 0.00437 -0.00435
F2 0.00120 -0.00537 0.00376
F3 -0.00291 -0.00036 -0.00026
F4 0.00365 -0.00147 0.00278
F5 0.00127 0.00176 -0.00037
F6 0.00000 -0.00329 0.00184
F7 -0.00096 0.00438 0.00283
F8 0.00204 0.00064 0.00417
F9 0.00084 -0.00501 -0.00674
F10 -0.00105 -0.00319 0.00222
F11 -0.00287 -0.00337 0.00005
F12 0.00114 0.00066 0.00050
F13 0.00316 0.00087 -0.00416
F14 0.00312 -0.00375 -0.00107
F15 -0.00548 -0.00579 0.01127
F16 0.00457 0.00034 0.00539
F17 -0.00153 -0.00137 0.00363
F18 -0.00066 0.00361 -0.00325
F19 -0.03238 0.06344 0.02645
F20 0.00083 -0.00119 0.00161
F21 -0.00134 0.00121 0.00121
F22 -0.00032 -0.00179 0.00111
F23 -0.00020 -0.00725 0.00260
F24 0.00231 0.00146 -0.00055
F25 0.00062 -0.00209 0.00219
F26 0.00131 0.00286 -0.00248
F27 0.00026 -0.00016 0.00007
F28 -0.00060 -0.00350 -0.00322
F29 -0.00370 0.00310 -0.00086
F30 -0.00344 -0.00918 -0.00224
F31 0.00183 0.00484 -0.00101
F32 -0.00039 0.00047 -0.00349

F19 moved by 0.00263 0.00471 0.01400
K1 -0.00018 -0.00020 0.00069
K2 0.00196 0.00340 0.00238
K3 0.00101 -0.00078 -0.00122
K4 0.00836 -0.00473 0.00962
K5 -0.00089 -0.00080 0.00178
K6 -0.00614 -0.01053 -0.00490
Rb1 0.00515 0.00054 -0.00451
Rb2 0.00026 -0.00023 -0.00116
Rb3 -0.00070 -0.00218 0.00426
Rb4 0.00173 0.00174 -0.00447
Rb5 -0.00164 -0.00035 -0.00214
Rb6 0.00186 -0.00223 0.00067
Tl1 -0.00181 -0.00338 -0.00547
Tl2 0.00297 -0.00396 -0.00223
Tl3 -0.00405 0.01835 -0.01865
Tl4 -0.00055 0.00998 0.00427
Tl5 0.00005 -0.00229 0.00139
Tl6 -0.00290 0.00773 0.00608
Hg1 0.00042 0.00353 -0.00095
Hg2 -0.02678 0.04162 0.04450
Hg3 0.00306 -0.00155 0.00748
Hg4 -0.00166 0.00016 -0.00003
Hg5 0.00073 -0.00276 0.00154
Hg6 -0.00005 0.00057 0.00081
Hg7 0.00022 0.00138 0.00191
Au1 0.00008 -0.00047 -0.00153
Au2 0.00010 0.00019 0.00091
Au3 -0.00089 -0.00115 -0.00287
Au4 -0.00002 -0.00076 0.00046
Au5 0.00039 0.00055 -0.00041
Au6 0.00079 0.00198 0.00144
Au7 -0.00119 -0.00144 -0.00328
F1 0.00043 0.00390 -0.00205
F2 -0.00106 0.00233 -0.00240
F3 0.00326 0.00059 0.00711
F4 0.00217 -0.00495 0.00309
F5 0.00037 0.00067 0.00030
F6 0.00054 0.00153 -0.00141
F7 -0.00057 0.00353 0.00641
F8 0.00102 -0.00135 -0.00023
F9 0.00081 -0.00500 -0.00507
F10 0.00022 0.00087 -0.00087
F11 -0.00432 -0.00298 0.00262
F12 0.00146 0.00108 0.00188
F13 0.00345 0.00023 -0.00194
F14 0.00338 -0.00299 0.00098
F15 -0.00526 -0.00843 0.01311
F16 0.00065 -0.00597 -0.00591
F17 -0.00102 0.00061 -0.00091
F18 -0.00153 0.00364 -0.00072
F19 0.02039 -0.04083 -0.05335
F20 0.00030 0.00000 -0.00007
F21 -0.00180 0.00161 0.00276
F22 -0.00035 -0.00072 0.00310
F23 0.00030 0.00125 -0.00085
F24 0.00254 0.00241 -0.00060
F25 0.00128 -0.00316 0.00171
F26 -0.00019 -0.00035 -0.00234
F27 0.00051 -0.00133 0.00046
F28 -0.00039 0.00077 -0.00127
F29 -0.00420 0.00376 -0.00042
F30 -0.00327 -0.00763 -0.00038
F31 0.00113 0.00503 0.00310
F32 0.00003 -0.00005 -0.00220

F19 moved by -0.00263 -0.00471 -0.01400
K1 0.00000 0.00116 -0.00134
K2 -0.00256 -0.00380 -0.00551
K3 0.00088 -0.00091 0.00069
K4 -0.00727 0.00642 -0.01097
K5 -0.00069 -0.00324 0.00072
K6 -0.00606 -0.01071 -0.00130
Rb1 0.00469 -0.00060 -0.00117
Rb2 0.00029 0.00281 -0.00005
Rb3 0.00066 0.00146 -0.00369
Rb4 0.00192 0.00135 0.00041
Rb5 -0.00146 -0.00055 -0.00003
Rb6 -0.00131 0.00113 -0.00094
Tl1 -0.00152 -0.00281 -0.00248
Tl2 0.00326 -0.00112 0.00230
Tl3 0.00579 0.01071 -0.01034
Tl4 -0.00036 0.00884 0.00651
Tl5 -0.00081 0.00152 -0.00448
Tl6 -0.00235 0.00756 0.01225
Hg1 0.00136 -0.00230 -0.00237
Hg2 0.02587 -0.04140 -0.04590
Hg3 0.00299 -0.00149 0.01008
Hg4 -0.00233 0.00198 0.00181
Hg5 0.00059 0.00006 -0.00298
Hg6 0.00028 0.00068 -0.00116
Hg7 0.00021 0.00059 0.00368
Au1 0.00059 -0.00068 0.00040
Au2 -0.00013 0.00012 0.00062
Au3 -0.00133 0.00029 -0.00217
Au4 0.00084 -0.00094 0.00009
Au5 0.00060 0.00021 -0.00042
Au6 0.00080 0.00114 0.00082
Au7 0.00146 0.00241 0.00269
F1 0.00095 0.00438 -0.00534
F2 0.00086 -0.00294 0.00432
F3 -0.00398 -0.00283 -0.00061
F4 0.00547 -0.00195 0.00131
F5 0.00032 -0.00033 0.00004
F6 -0.00007 -0.00207 0.00290
F7 -0.00109 0.00447 0.00127
F8 -0.00012 0.00030 0.00218
F9 0.00097 -0.00509 -0.00795
F10 -0.00087 -0.00186 0.00177
F11 -0.00267 -0.00370 -0.00056
F12 0.00103 0.00068 -0.00008
F13 0.00309 0.00097 -0.00485
F14 0.00310 -0.00408 -0.00189
F15 -0.00593 -0.00551 0.00935
F16 -0.00189 0.00300 0.00397
F17 -0.00060 0.00082 0.00144
F18 -0.00063 0.00380 -0.00382
F19 -0.01873 0.04027 0.05439
F20 0.00171 0.00007 0.00292
F21 -0.00119 0.00126 0.00080
F22 -0.00030 -0.00196 0.00075
F23 -0.00172 -0.00166 0.00494
F24 0.00246 0.00192 -0.00083
F25 0.00078 -0.00281 0.00047
F26 0.00057 0.00021 0.00108
F27 0.00021 -0.00002 -0.00043
F28 -0.00056 -0.00387 -0.00317
F29 -0.00373 0.00355 -0.00140
F30 -0.00348 -0.00957 -0.00297
F31 0.00159 0.00399 -0.00184
F32 -0.00049 0.00057 -0.00395

F20 moved by 0.01500 0.00002 0.00002
K1 0.00695 -0.00231 0.00469
K2 -0.00068 -0.00398 -0.00121
K3 0.00102 -0.00079 -0.00085
K4 0.00049 0.00078 0.00006
K5 0.00269 -0.00249 -0.00058
K6 -0.00606 -0.01036 -0.00379
Rb1 0.00481 -0.00044 -0.00390
Rb2 0.00052 0.00140 -0.00047
Rb3 -0.00023 -0.00098 0.00096
Rb4 0.00176 0.00165 -0.00269
Rb5 -0.00164 -0.00017 -0.00166
Rb6 0.00006 -0.00019 -0.00006
Tl1 -0.00169 -0.00354 -0.00503
Tl2 0.00291 -0.00183 -0.00352
Tl3 0.00213 0.01369 -0.01511
Tl4 -0.00055 0.00921 0.00514
Tl5 0.07345 0.01981 0.04610
Tl6 -0.00251 0.00736 0.00758
Hg1 0.00086 0.00094 -0.00100
Hg2 0.00011 -0.00017 0.00114
Hg3 0.00304 -0.00166 0.00792
Hg4 -0.00265 0.00203 0.00265
Hg5 -0.00080 0.00102 0.00475
Hg6 -0.00063 0.00010 0.00038
Hg7 0.00037 0.00120 0.00212
Au1 0.00092 -0.00030 -0.00082
Au2 0.00046 0.00035 0.00108
Au3 -0.00107 -0.00071 -0.00248
Au4 0.00007 -0.00118 0.00031
Au5 0.00071 0.00058 0.00002
Au6 -0.00444 0.00140 -0.00607
Au7 0.00256 0.00055 0.00134
F1 0.00053 0.00412 -0.00295
F2 0.00030 -0.00133 -0.00177
F3 -0.00026 -0.00106 0.00323
F4 0.00317 -0.00238 0.00329
F5 0.00026 0.00059 -0.00269
F6 0.00785 0.00501 -0.00395
F7 -0.00083 0.00394 0.00501
F8 0.00022 -0.00035 0.00033
F9 0.00089 -0.00507 -0.00577
F10 -0.00076 -0.00029 -0.00023
F11 -0.00364 -0.00362 0.00138
F12 0.00146 0.00094 0.00176
F13 0.00324 0.00033 -0.00261
F14 0.00355 -0.00300 0.00025
F15 -0.00571 -0.00709 0.01157
F16 -0.00228 -0.00200 -0.00212
F17 0.00019 0.00033 -0.00030
F18 -0.00118 0.00365 -0.00168
F19 0.00136 0.00051 -0.00014
F20 -0.09225 -0.02013 -0.04498
F21 -0.00200 0.00121 0.00254
F22 -0.00004 -0.00185 0.00251
F23 0.00526 -0.00036 0.00049
F24 0.00367 0.00222 0.00113
F25 0.00115 -0.00304 0.00080
F26 -0.00025 0.00052 -0.00089
F27 0.00064 -0.00048 0.00027
F28 -0.00099 -0.00266 -0.00021
F29 -0.00450 0.00364 0.00088
F30 -0.00333 -0.00777 -0.00083
F31 0.00127 0.00461 0.00113
F32 0.00004 -0.00012 -0.00243

F20 moved by -0.01500 -0.00002 -0.00002
K1 -0.00792 0.00369 -0.00581
K2 -0.00007 0.00346 -0.00188
K3 0.00088 -0.00089 0.00032
K4 0.00033 0.00118 -0.00153
K5 -0.00414 -0.00160 0.00289
K6 -0.00614 -0.01087 -0.00242
Rb1 0.00502 0.00039 -0.00179
Rb2 0.00004 0.00117 -0.00074
Rb3 0.00021 0.00028 -0.00036
Rb4 0.00189 0.00145 -0.00139
Rb5 -0.00147 -0.00072 -0.00051
Rb6 0.00041 -0.00076 0.00001
Tl1 -0.00163 -0.00265 -0.00294
Tl2 0.00330 -0.00326 0.00359
Tl3 -0.00050 0.01540 -0.01388
Tl4 -0.00035 0.00961 0.00564
Tl5 -0.06935 -0.01868 -0.04570
Tl6 -0.00273 0.00793 0.01073
Hg1 0.00095 0.00028 -0.00237
Hg2 0.00082 -0.00148 -0.00329
Hg3 0.00301 -0.00138 0.00962
Hg4 -0.00134 0.00012 -0.00087
Hg5 0.00208 -0.00374 -0.00622
Hg6 0.00085 0.00115 -0.00073
Hg7 0.00006 0.00078 0.00347
Au1 -0.00024 -0.00085 -0.00032
Au2 -0.00050 -0.00004 0.00045
Au3 -0.00116 -0.00016 -0.00257
Au4 0.00077 -0.00053 0.00024
Au5 0.00028 0.00019 -0.00085
Au6 0.00596 0.00177 0.00827
Au7 -0.00225 0.00033 -0.00191
F1 0.00084 0.00415 -0.00443
F2 -0.00049 0.00074 0.00370
F3 -0.00038 -0.00112 0.00335
F4 0.00447 -0.00454 0.00111
F5 0.00042 -0.00025 0.00303
F6 -0.00730 -0.00538 0.00530
F7 -0.00083 0.00405 0.00270
F8 0.00069 -0.00070 0.00162
F9 0.00089 -0.00501 -0.00724
F10 0.00007 -0.00068 0.00112
F11 -0.00333 -0.00306 0.00068
F12 0.00103 0.00082 0.00004
F13 0.00330 0.00086 -0.00417
F14 0.00293 -0.00406 -0.00115
F15 -0.00547 -0.00686 0.01091
F16 0.00101 -0.00092 0.00014
F17 -0.00181 0.00108 0.00084
F18 -0.00097 0.00378 -0.00285
F19 -0.00116 0.00036 0.00190
F20 0.09012 0.01786 0.04518
F21 -0.00100 0.00166 0.00102
F22 -0.00060 -0.00082 0.00135
F23 -0.00667 -0.00009 0.00362
F24 0.00132 0.00210 -0.00259
F25 0.00092 -0.00293 0.00137
F26 0.00065 -0.00067 -0.00042
F27 0.00007 -0.00086 -0.00024
F28 0.00008 -0.00041 -0.00423
F29 -0.00341 0.00367 -0.00269
F30 -0.00342 -0.00943 -0.00251
F31 0.00145 0.00441 0.00015
F32 -0.00049 0.00065 -0.00372

F20 moved by 0.00121 0.01495 0.00001
K1 -0.00575 0.00574 -0.00310
K2 -0.00210 -0.00099 -0.00138
K3 0.00098 -0.00081 -0.00043
K4 0.00038 -0.00031 -0.00020
K5 0.00070 0.00099 -0.00051
K6 -0.00612 -0.01071 -0.00343
Rb1 0.00489 0.00011 -0.00379
Rb2 0.00015 0.00077 0.00025
Rb3 -0.00013 -0.00191 0.00063
Rb4 0.00187 0.00132 -0.00261
Rb5 -0.00160 -0.00040 -0.00124
Rb6 0.00017 -0.00171 0.00004
Tl1 -0.00164 -0.00306 -0.00460
Tl2 0.00305 -0.00155 0.00026
Tl3 0.00111 0.01051 -0.01745
Tl4 -0.00026 0.00888 0.00543
Tl5 0.02568 0.01724 0.01720
Tl6 -0.00258 0.00749 0.00816
Hg1 0.00071 -0.00016 -0.00054
Hg2 0.00240 -0.00229 0.00254
Hg3 0.00301 -0.00152 0.00824
Hg4 -0.00273 0.00175 0.00285
Hg5 0.00310 -0.00121 -0.00277
Hg6 -0.00005 0.00002 -0.00079
Hg7 0.00049 0.00106 0.00257
Au1 0.00039 -0.00066 -0.00058
Au2 -0.00019 -0.00006 0.00049
Au3 -0.00136 -0.00040 -0.00244
Au4 0.00018 -0.00061 0.00038
Au5 0.00065 0.00035 -0.00057
Au6 -0.00131 0.00133 -0.00180
Au7 0.00083 0.00108 -0.00072
F1 0.00074 0.00417 -0.00313
F2 -0.00089 0.00065 0.00150
F3 -0.00074 0.00012 0.00332
F4 0.00386 -0.00244 0.00369
F5 0.00067 0.00076 -0.00294
F6 0.00648 0.00185 -0.00054
F7 -0.00079 0.00400 0.00473
F8 0.00039 0.00020 0.00085
F9 0.00077 -0.00498 -0.00588
F10 0.00131 0.00095 0.00360
F11 -0.00355 -0.00348 0.00089
F12 0.00132 0.00080 0.00116
F13 0.00328 0.00062 -0.00304
F14 0.00328 -0.00332 0.00000
F15 -0.00606 -0.00686 0.01239
F16 -0.00370 0.00518 0.00096
F17 -0.00108 0.00120 0.00031
F18 -0.00101 0.00357 -0.00215
F19 0.00086 0.00161 0.00025
F20 -0.02548 -0.03145 -0.01214
F21 -0.00156 0.00129 0.00184
F22 -0.00036 -0.00117 0.00193
F23 0.00008 -0.00190 0.00012
F24 0.00221 0.00133 -0.00089
F25 0.00094 -0.00256 0.00051
F26 0.00033 0.00173 -0.00118
F27 0.00025 -0.00035 -0.00004
F28 -0.00089 -0.00148 -0.00328
F29 -0.00364 0.00266 -0.00006
F30 -0.00337 -0.00837 -0.00128
F31 0.00146 0.00528 0.00119
F32 -0.00011 0.00006 -0.00274

F20 moved by -0.00121 -0.01495 -0.00001
K1 0.00548 -0.00483 0.00241
K2 0.00131 0.00030 -0.00174
K3 0.00092 -0.00088 -0.00009
K4 0.00045 0.00227 -0.00128
K5 -0.00228 -0.00506 0.00301
K6 -0.00607 -0.01053 -0.00277
Rb1 0.00495 -0.00016 -0.00189
Rb2 0.00039 0.00182 -0.00145
Rb3 0.00009 0.00122 -0.00004
Rb4 0.00178 0.00177 -0.00146
Rb5 -0.00151 -0.00050 -0.00093
Rb6 0.00030 0.00078 -0.00009
Tl1 -0.00168 -0.00313 -0.00336
Tl2 0.00318 -0.00353 -0.00020
Tl3 0.00054 0.01865 -0.01146
Tl4 -0.00065 0.00994 0.00535
Tl5 -0.02588 -0.01817 -0.01993
Tl6 -0.00267 0.00780 0.01018
Hg1 0.00110 0.00140 -0.00285
Hg2 -0.00156 0.00065 -0.00476
Hg3 0.00304 -0.00151 0.00931
Hg4 -0.00125 0.00038 -0.00109
Hg5 -0.00176 -0.00146 0.00130
Hg6 0.00028 0.00124 0.00042
Hg7 -0.00007 0.00091 0.00302
Au1 0.00028 -0.00049 -0.00055
Au2 0.00015 0.00037 0.00105
Au3 -0.00087 -0.00047 -0.00261
Au4 0.00065 -0.00110 0.00017
Au5 0.00033 0.00041 -0.00026
Au6 0.00293 0.00179 0.00409
Au7 -0.00055 -0.00018 0.00008
F1 0.00063 0.00410 -0.00426
F2 0.00067 -0.00126 0.00042
F3 0.00010 -0.00232 0.00326
F4 0.00376 -0.00448 0.00068
F5 -0.00001 -0.00043 0.00332
F6 -0.00589 -0.00236 0.00196
F7 -0.00087 0.00399 0.00296
F8 0.00053 -0.00126 0.00112
F9 0.00101 -0.00510 -0.00714
F10 -0.00195 -0.00185 -0.00260
F11 -0.00343 -0.00320 0.00117
F12 0.00117 0.00096 0.00064
F13 0.00326 0.00058 -0.00374
F14 0.00320 -0.00375 -0.00091
F15 -0.00510 -0.00708 0.01006
F16 0.00253 -0.00831 -0.00302
F17 -0.00055 0.00020 0.00023
F18 -0.00115 0.00386 -0.00239
F19 -0.00067 -0.00074 0.00152
F20 0.02699 0.03201 0.01477
F21 -0.00143 0.00158 0.00172
F22 -0.00028 -0.00151 0.00193
F23 -0.00153 0.00153 0.00399
F24 0.00279 0.00300 -0.00053
F25 0.00112 -0.00341 0.00167
F26 0.00006 -0.00191 -0.00012
F27 0.00046 -0.00100 0.00008
F28 -0.00006 -0.00161 -0.00115
F29 -0.00429 0.00467 -0.00177
F30 -0.00338 -0.00883 -0.00207
F31 0.00125 0.00374 0.00008
F32 -0.00035 0.00046 -0.00341

F20 moved by 0.00263 0.00471 0.01400
K1 0.00200 0.00070 0.00437
K2 -0.00227 -0.00333 0.00186
K3 0.00111 -0.00079 -0.00146
K4 0.00040 0.00031 0.00072
K5 0.00221 -0.00245 -0.00008
K6 -0.00608 -0.01010 -0.00452
Rb1 0.00490 -0.00088 -0.00506
Rb2 0.00072 0.00259 -0.00139
Rb3 0.00001 -0.00099 0.00211
Rb4 0.00179 0.00165 -0.00358
Rb5 -0.00173 0.00003 -0.00231
Rb6 0.00000 -0.00038 0.00039
Tl1 -0.00166 -0.00403 -0.00682
Tl2 0.00242 -0.00037 -0.00542
Tl3 0.00111 0.01070 -0.01623
Tl4 -0.00003 0.00860 0.00461
Tl5 0.06104 0.02185 0.05169
Tl6 -0.00257 0.00686 0.00567
Hg1 0.00063 0.00049 -0.00074
Hg2 0.00127 -0.00150 0.00523
Hg3 0.00311 -0.00145 0.00704
Hg4 -0.00233 0.00250 0.00227
Hg5 0.00218 -0.00232 0.00305
Hg6 -0.00025 -0.00031 0.00013
Hg7 0.00050 0.00161 0.00160
Au1 0.00106 -0.00033 -0.00121
Au2 -0.00007 -0.00027 0.00036
Au3 -0.00162 -0.00061 -0.00255
Au4 0.00030 -0.00094 0.00078
Au5 0.00094 0.00037 -0.00043
Au6 -0.00315 0.00159 -0.00453
Au7 0.00215 -0.00024 0.00166
F1 0.00066 0.00410 -0.00183
F2 -0.00054 -0.00042 -0.00247
F3 -0.00056 -0.00068 0.00310
F4 0.00368 -0.00186 0.00331
F5 0.00031 -0.00012 -0.00284
F6 0.00055 -0.00057 -0.00626
F7 -0.00072 0.00397 0.00631
F8 0.00024 -0.00014 0.00010
F9 0.00059 -0.00487 -0.00406
F10 0.00092 0.00028 0.00036
F11 -0.00341 -0.00370 0.00138
F12 0.00175 0.00098 0.00278
F13 0.00330 0.00015 -0.00204
F14 0.00343 -0.00225 0.00140
F15 -0.00585 -0.00571 0.01265
F16 -0.00364 0.00446 -0.00242
F17 -0.00100 0.00144 -0.00044
F18 -0.00119 0.00325 -0.00110
F19 0.00121 0.00059 -0.00101
F20 -0.06474 -0.02251 -0.05028
F21 -0.00226 0.00091 0.00332
F22 -0.00004 -0.00222 0.00302
F23 0.00065 -0.00013 -0.00322
F24 0.00223 0.00119 0.00161
F25 0.00090 -0.00271 0.00050
F26 0.00035 0.00125 -0.00192
F27 0.00024 -0.00018 0.00028
F28 -0.00028 -0.00316 -0.00050
F29 -0.00340 0.00291 0.00323
F30 -0.00314 -0.00699 0.00011
F31 0.00146 0.00466 0.00159
F32 0.00017 -0.00050 -0.00182

F20 moved by -0.00263 -0.00471 -0.01400
K1 -0.00237 0.00036 -0.00509
K2 0.00158 0.00282 -0.00500
K3 0.00078 -0.00090 0.00094
K4 0.00042 0.00165 -0.00218
K5 -0.00367 -0.00166 0.00235
K6 -0.00611 -0.01114 -0.00168
Rb1 0.00494 0.00084 -0.00062
Rb2 -0.00018 -0.00003 0.00017
Rb3 -0.00003 0.00029 -0.00151
Rb4 0.00186 0.00145 -0.00049
Rb5 -0.00137 -0.00093 0.00014
Rb6 0.00047 -0.00056 -0.00045
Tl1 -0.00167 -0.00216 -0.00113
Tl2 0.00382 -0.00475 0.00550
Tl3 0.00053 0.01845 -0.01275
Tl4 -0.00088 0.01022 0.00618
Tl5 -0.05799 -0.02151 -0.05321
Tl6 -0.00268 0.00843 0.01266
Hg1 0.00118 0.00073 -0.00262
Hg2 -0.00039 -0.00017 -0.00741
Hg3 0.00294 -0.00158 0.01052
Hg4 -0.00167 -0.00035 -0.00047
Hg5 -0.00089 -0.00031 -0.00442
Hg6 0.00048 0.00157 -0.00049
Hg7 -0.00007 0.00037 0.00399
Au1 -0.00038 -0.00082 0.00006
Au2 0.00004 0.00058 0.00117
Au3 -0.00061 -0.00025 -0.00250
Au4 0.00055 -0.00077 -0.00021
Au5 0.00005 0.00040 -0.00040
Au6 0.00474 0.00154 0.00676
Au7 -0.00182 0.00110 -0.00222
F1 0.00072 0.00417 -0.00555
F2 0.00035 -0.00020 0.00438
F3 -0.00007 -0.00151 0.00348
F4 0.00395 -0.00507 0.00109
F5 0.00036 0.00047 0.00317
F6 -0.00016 0.00001 0.00771
F7 -0.00094 0.00402 0.00138
F8 0.00067 -0.00092 0.00186
F9 0.00119 -0.00522 -0.00896
F10 -0.00157 -0.00123 0.00056
F11 -0.00356 -0.00297 0.00067
F12 0.00073 0.00078 -0.00099
F13 0.00325 0.00105 -0.00475
F14 0.00305 -0.00483 -0.00231
F15 -0.00533 -0.00827 0.00981
F16 0.00242 -0.00747 0.00047
F17 -0.00062 -0.00003 0.00098
F18 -0.00097 0.00418 -0.00343
F19 -0.00100 0.00028 0.00278
F20 0.06310 0.02150 0.05179
F21 -0.00074 0.00196 0.00024
F22 -0.00060 -0.00045 0.00083
F23 -0.00211 -0.00026 0.00734
F24 0.00277 0.00315 -0.00304
F25 0.00117 -0.00326 0.00166
F26 0.00003 -0.00141 0.00063
F27 0.00047 -0.00116 -0.00025
F28 -0.00066 0.00010 -0.00392
F29 -0.00454 0.00443 -0.00510
F30 -0.00362 -0.01021 -0.00347
F31 0.00126 0.00436 -0.00031
F32 -0.00063 0.00102 -0.00434

F21 moved by 0.01500 0.00002 0.00002
K1 -0.00092 -0.00006 0.00133
K2 -0.00033 -0.00037 -0.00117
K3 0.00336 -0.00073 -0.00203
K4 0.00043 0.00102 -0.00047
K5 -0.00015 -0.00207 0.00142
K6 -0.00225 -0.01390 -0.00289
Rb1 0.00433 -0.00155 -0.00323
Rb2 0.00095 0.00147 -0.00137
Rb3 -0.00011 -0.00039 0.00037
Rb4 0.00073 0.00178 -0.00261
Rb5 -0.00343 -0.00038 -0.00180
Rb6 0.00029 0.00074 0.00066
Tl1 -0.00089 0.00075 -0.00269
Tl2 0.06364 0.01681 -0.03193
Tl3 0.00115 0.01391 -0.01489
Tl4 -0.00043 0.00964 0.00629
Tl5 -0.00011 -0.00023 -0.00091
Tl6 -0.00176 0.00719 0.00897
Hg1 0.00085 0.00065 -0.00159
Hg2 0.00036 -0.00082 -0.00062
Hg3 0.00262 -0.00132 0.00896
Hg4 -0.00205 0.00114 0.00108
Hg5 0.00064 -0.00167 -0.00010
Hg6 0.00010 0.00054 -0.00006
Hg7 0.00041 0.00084 0.00301
Au1 0.00028 -0.00063 -0.00014
Au2 -0.00003 0.00023 0.00078
Au3 -0.00113 -0.00040 -0.00247
Au4 0.00042 -0.00093 0.00032
Au5 0.00046 0.00043 -0.00048
Au6 0.00089 0.00154 0.00120
Au7 0.00016 0.00047 -0.00031
F1 0.00084 0.00414 -0.00323
F2 -0.00005 -0.00017 -0.00013
F3 0.00041 -0.00071 0.00324
F4 0.00343 -0.00300 0.00211
F5 0.00038 0.00008 -0.00009
F6 0.00047 -0.00070 0.00102
F7 -0.00107 0.00393 0.00415
F8 0.00044 -0.00048 0.00085
F9 0.00128 -0.00639 -0.00792
F10 -0.00036 -0.00042 0.00026
F11 -0.00321 -0.00355 0.00082
F12 0.01285 0.00662 0.00993
F13 0.00307 0.00146 -0.00391
F14 0.00350 -0.00623 -0.00237
F15 -0.00558 -0.00712 0.01162
F16 -0.00075 -0.00137 -0.00128
F17 -0.00077 0.00075 0.00008
F18 -0.00032 0.00422 -0.00186
F19 0.00029 0.00026 0.00058
F20 0.00051 0.00001 0.00071
F21 -0.07825 -0.01799 0.04058
F22 0.01035 -0.01038 0.00196
F23 -0.00044 -0.00010 0.00152
F24 0.00428 0.00214 -0.00085
F25 0.00101 -0.00301 0.00098
F26 -0.00005 -0.00013 -0.00075
F27 0.00010 -0.00059 0.00023
F28 -0.00379 -0.00563 -0.01238
F29 -0.01078 0.01201 -0.00480
F30 -0.00482 -0.00754 -0.00140
F31 0.00073 0.00559 0.00155
F32 -0.00218 0.00055 -0.00382

F21 moved by -0.01500 -0.00002 -0.00002
K1 0.00073 0.00101 -0.00197
K2 -0.00031 -0.00006 -0.00192
K3 -0.00151 -0.00099 0.00144
K4 0.00040 0.00093 -0.00099
K5 -0.00143 -0.00197 0.00108
K6 -0.00993 -0.00726 -0.00334
Rb1 0.00550 0.00151 -0.00246
Rb2 -0.00029 0.00114 0.00029
Rb3 0.00009 -0.00031 0.00023
Rb4 0.00292 0.00129 -0.00147
Rb5 0.00058 -0.00048 -0.00052
Rb6 0.00017 -0.00168 -0.00072
Tl1 -0.00237 -0.00694 -0.00528
Tl2 -0.06194 -0.02389 0.03535
Tl3 0.00051 0.01521 -0.01407
Tl4 -0.00048 0.00918 0.00449
Tl5 -0.00064 -0.00054 -0.00219
Tl6 -0.00348 0.00810 0.00935
Hg1 0.00096 0.00058 -0.00178
Hg2 0.00052 -0.00082 -0.00155
Hg3 0.00343 -0.00171 0.00859
Hg4 -0.00193 0.00100 0.00070
Hg5 0.00068 -0.00102 -0.00134
Hg6 0.00013 0.00073 -0.00030
Hg7 -0.00002 0.00115 0.00257
Au1 0.00040 -0.00052 -0.00100
Au2 -0.00001 0.00008 0.00076
Au3 -0.00110 -0.00047 -0.00257
Au4 0.00041 -0.00077 0.00023
Au5 0.00053 0.00033 -0.00035
Au6 0.00070 0.00158 0.00106
Au7 0.00015 0.00043 -0.00032
F1 0.00054 0.00411 -0.00414
F2 -0.00015 -0.00044 0.00204
F3 -0.00106 -0.00147 0.00334
F4 0.00420 -0.00391 0.00229
F5 0.00029 0.00026 0.00043
F6 0.00000 0.00016 0.00047
F7 -0.00059 0.00406 0.00355
F8 0.00048 -0.00058 0.00111
F9 0.00048 -0.00372 -0.00510
F10 -0.00029 -0.00057 0.00064
F11 -0.00376 -0.00313 0.00123
F12 -0.01053 -0.00501 -0.00832
F13 0.00346 -0.00026 -0.00286
F14 0.00299 -0.00084 0.00147
F15 -0.00560 -0.00684 0.01085
F16 -0.00049 -0.00161 -0.00070
F17 -0.00085 0.00066 0.00046
F18 -0.00181 0.00323 -0.00267
F19 -0.00008 0.00061 0.00118
F20 0.00150 0.00006 0.00213
F21 0.07938 0.02265 -0.04020
F22 -0.01111 0.00790 0.00191
F23 -0.00099 -0.00029 0.00259
F24 0.00084 0.00226 -0.00065
F25 0.00106 -0.00296 0.00119
F26 0.00044 -0.00003 -0.00055
F27 0.00061 -0.00075 -0.00019
F28 0.00294 0.00262 0.00806
F29 0.00297 -0.00473 0.00299
F30 -0.00194 -0.00965 -0.00195
F31 0.00197 0.00342 -0.00029
F32 0.00172 -0.00006 -0.00225

F21 moved by 0.00121 0.01495 0.00001
K1 -0.00043 0.00087 0.00055
K2 -0.00033 -0.00054 -0.00129
K3 0.00111 0.00123 -0.00229
K4 0.00044 0.00098 -0.00086
K5 -0.00012 -0.00226 0.00272
K6 -0.00725 -0.00414 -0.00339
Rb1 0.00477 -0.00225 -0.00271
Rb2 -0.00051 0.00409 -0.00202
Rb3 -0.00007 -0.00030 -0.00002
Rb4 0.00157 -0.00056 -0.00211
Rb5 -0.00265 0.00230 -0.00046
Rb6 0.00056 -0.00057 -0.00090
Tl1 -0.00149 -0.00541 -0.00833
Tl2 0.02890 0.01996 -0.01509
Tl3 0.00002 0.01093 -0.01576
Tl4 -0.00022 0.00934 0.00402
Tl5 -0.00018 -0.00005 -0.00122
Tl6 -0.00343 0.00351 0.00875
Hg1 0.00081 0.00078 -0.00176
Hg2 0.00045 -0.00107 -0.00089
Hg3 0.00384 -0.00323 0.00882
Hg4 -0.00199 0.00120 0.00093
Hg5 0.00065 -0.00120 -0.00067
Hg6 0.00006 0.00057 -0.00036
Hg7 0.00099 0.00045 0.00498
Au1 0.00021 -0.00083 0.00068
Au2 0.00009 -0.00004 0.00085
Au3 -0.00117 -0.00040 -0.00277
Au4 0.00046 -0.00094 0.00034
Au5 0.00052 0.00034 -0.00027
Au6 0.00075 0.00154 0.00127
Au7 0.00017 0.00048 -0.00028
F1 0.00002 0.00648 -0.00456
F2 -0.00008 -0.00053 0.00090
F3 0.00002 -0.00065 0.00378
F4 0.00322 -0.00206 0.00197
F5 0.00037 0.00015 0.00009
F6 0.00034 -0.00086 0.00103
F7 -0.00056 0.00626 0.00367
F8 0.00046 -0.00052 0.00107
F9 0.00026 -0.00598 -0.00403
F10 -0.00038 -0.00056 0.00047
F11 -0.00344 -0.00376 0.00084
F12 0.00637 0.00052 0.00465
F13 0.00403 0.00219 -0.00559
F14 0.00322 0.00105 0.00255
F15 -0.00503 -0.00508 0.01056
F16 -0.00062 -0.00107 -0.00128
F17 -0.00078 0.00071 0.00041
F18 -0.00170 0.00475 -0.00414
F19 0.00007 0.00065 0.00097
F20 0.00074 -0.00009 0.00089
F21 -0.02760 -0.03528 0.02550
F22 -0.00086 -0.00583 0.00342
F23 -0.00063 -0.00012 0.00157
F24 0.00280 0.00076 -0.00125
F25 0.00099 -0.00302 0.00112
F26 0.00012 0.00012 -0.00016
F27 0.00030 -0.00065 0.00056
F28 -0.00238 -0.00592 -0.00409
F29 -0.00427 0.01077 -0.00737
F30 -0.00284 -0.00578 0.00014
F31 0.00251 0.00786 0.00390
F32 -0.00123 0.00067 -0.00800

F21 moved by -0.00121 -0.01495 -0.00001
K1 0.00024 0.00006 -0.00118
K2 -0.00031 0.00011 -0.00180
K3 0.00077 -0.00295 0.00171
K4 0.00038 0.00098 -0.00060
K5 -0.00146 -0.00179 -0.00021
K6 -0.00517 -0.01626 -0.00299
Rb1 0.00507 0.00219 -0.00298
Rb2 0.00107 -0.00149 0.00083
Rb3 0.00005 -0.00040 0.00062
Rb4 0.00207 0.00365 -0.00198
Rb5 -0.00044 -0.00316 -0.00174
Rb6 -0.00008 -0.00035 0.00084
Tl1 -0.00180 -0.00092 0.00038
Tl2 -0.02330 -0.02484 0.01557
Tl3 0.00162 0.01820 -0.01323
Tl4 -0.00069 0.00947 0.00675
Tl5 -0.00057 -0.00073 -0.00186
Tl6 -0.00182 0.01177 0.00959
Hg1 0.00100 0.00045 -0.00162
Hg2 0.00042 -0.00057 -0.00128
Hg3 0.00222 0.00020 0.00875
Hg4 -0.00200 0.00095 0.00085
Hg5 0.00067 -0.00150 -0.00077
Hg6 0.00017 0.00069 0.00001
Hg7 -0.00057 0.00153 0.00062
Au1 0.00047 -0.00032 -0.00181
Au2 -0.00013 0.00035 0.00069
Au3 -0.00106 -0.00047 -0.00227
Au4 0.00037 -0.00076 0.00021
Au5 0.00047 0.00043 -0.00055
Au6 0.00084 0.00159 0.00100
Au7 0.00013 0.00043 -0.00035
F1 0.00135 0.00182 -0.00284
F2 -0.00012 -0.00008 0.00100
F3 -0.00065 -0.00155 0.00280
F4 0.00440 -0.00485 0.00243
F5 0.00030 0.00019 0.00025
F6 0.00014 0.00033 0.00043
F7 -0.00109 0.00175 0.00402
F8 0.00045 -0.00054 0.00088
F9 0.00151 -0.00410 -0.00896
F10 -0.00028 -0.00043 0.00043
F11 -0.00354 -0.00292 0.00122
F12 -0.00386 0.00129 -0.00282
F13 0.00253 -0.00098 -0.00121
F14 0.00325 -0.00814 -0.00347
F15 -0.00614 -0.00888 0.01192
F16 -0.00061 -0.00191 -0.00071
F17 -0.00085 0.00070 0.00012
F18 -0.00047 0.00267 -0.00041
F19 0.00014 0.00022 0.00078
F20 0.00127 0.00016 0.00195
F21 0.02542 0.03736 -0.02221
F22 0.00026 0.00305 0.00047
F23 -0.00081 -0.00026 0.00254
F24 0.00221 0.00361 -0.00019
F25 0.00107 -0.00295 0.00105
F26 0.00026 -0.00028 -0.00114
F27 0.00041 -0.00069 -0.00052
F28 0.00145 0.00282 -0.00044
F29 -0.00372 -0.00351 0.00567
F30 -0.00391 -0.01142 -0.00349
F31 0.00022 0.00118 -0.00257
F32 0.00077 -0.00018 0.00185

F21 moved by 0.00263 0.00471 0.01400
K1 0.00037 0.00141 -0.00188
K2 -0.00025 -0.00028 -0.00220
K3 -0.00050 -0.00285 -0.00374
K4 0.00044 0.00090 -0.00148
K5 -0.00117 -0.00102 0.00084
K6 -0.00589 -0.00891 0.00009
Rb1 0.00518 -0.00008 -0.00160
Rb2 0.00087 0.00228 0.00256
Rb3 -0.00011 -0.00048 -0.00099
Rb4 0.00172 0.00053 -0.00074
Rb5 -0.00096 0.00097 0.00116
Rb6 0.00069 -0.00199 -0.00118
Tl1 -0.00072 -0.00555 -0.00186
Tl2 -0.01156 -0.00393 0.02146
Tl3 0.00037 0.01173 -0.01552
Tl4 0.00001 0.00888 0.00346
Tl5 -0.00043 0.00014 -0.00394
Tl6 -0.00270 0.00632 0.00981
Hg1 0.00092 0.00086 -0.00264
Hg2 0.00059 -0.00102 -0.00238
Hg3 0.00317 -0.00146 0.00904
Hg4 -0.00201 0.00110 0.00036
Hg5 0.00079 -0.00066 -0.00198
Hg6 0.00004 0.00052 -0.00082
Hg7 -0.00118 0.00260 0.00117
Au1 0.00067 -0.00030 -0.00065
Au2 0.00009 -0.00004 0.00072
Au3 -0.00114 -0.00046 -0.00255
Au4 0.00034 -0.00061 0.00019
Au5 0.00050 0.00033 -0.00038
Au6 0.00058 0.00151 0.00107
Au7 0.00024 0.00049 -0.00039
F1 0.00063 0.00445 -0.00443
F2 0.00002 -0.00086 0.00284
F3 -0.00029 0.00058 0.00383
F4 0.00360 -0.00293 0.00221
F5 0.00025 0.00036 0.00079
F6 0.00015 -0.00161 0.00358
F7 -0.00091 0.00467 0.00267
F8 0.00055 -0.00049 0.00153
F9 -0.00070 -0.00332 -0.00467
F10 -0.00042 -0.00077 0.00113
F11 -0.00330 -0.00381 0.00221
F12 0.00280 0.00098 -0.00290
F13 0.00325 0.00023 -0.00398
F14 0.00324 -0.00239 0.00010
F15 -0.00517 -0.00614 0.01053
F16 -0.00032 -0.00123 -0.00005
F17 -0.00088 0.00062 0.00090
F18 -0.00105 0.00275 -0.00268
F19 -0.00024 0.00104 0.00172
F20 0.00155 -0.00001 0.00255
F21 0.01587 0.00627 -0.03216
F22 -0.00200 -0.00012 -0.00104
F23 -0.00108 -0.00036 0.00298
F24 0.00289 0.00088 -0.00178
F25 0.00101 -0.00301 0.00138
F26 0.00020 0.00024 0.00031
F27 0.00004 -0.00045 0.00127
F28 -0.00390 -0.00111 0.00521
F29 -0.00359 -0.00197 -0.00134
F30 -0.00369 -0.00673 -0.00202
F31 0.00179 0.00748 0.00124
F32 0.00070 -0.00422 0.00306

F21 moved by -0.00263 -0.00471 -0.01400
K1 -0.00056 -0.00045 0.00124
K2 -0.00039 -0.00015 -0.00088
K3 0.00237 0.00113 0.00312
K4 0.00038 0.00105 0.00002
K5 -0.00040 -0.00301 0.00167
K6 -0.00629 -0.01236 -0.00631
Rb1 0.00465 0.00002 -0.00409
Rb2 -0.00008 0.00039 -0.00340
Rb3 0.00008 -0.00022 0.00158
Rb4 0.00192 0.00257 -0.00334
Rb5 -0.00212 -0.00186 -0.00337
Rb6 -0.00021 0.00105 0.00112
Tl1 -0.00264 -0.00063 -0.00616
Tl2 0.01780 -0.00125 -0.02172
Tl3 0.00128 0.01737 -0.01344
Tl4 -0.00092 0.00995 0.00733
Tl5 -0.00032 -0.00091 0.00084
Tl6 -0.00255 0.00898 0.00849
Hg1 0.00090 0.00037 -0.00072
Hg2 0.00028 -0.00062 0.00022
Hg3 0.00288 -0.00157 0.00849
Hg4 -0.00197 0.00104 0.00142
Hg5 0.00053 -0.00203 0.00054
Hg6 0.00019 0.00075 0.00046
Hg7 0.00162 -0.00064 0.00443
Au1 0.00000 -0.00086 -0.00050
Au2 -0.00013 0.00035 0.00081
Au3 -0.00109 -0.00041 -0.00250
Au4 0.00049 -0.00110 0.00036
Au5 0.00048 0.00043 -0.00045
Au6 0.00100 0.00162 0.00119
Au7 0.00007 0.00041 -0.00024
F1 0.00075 0.00381 -0.00294
F2 -0.00022 0.00025 -0.00092
F3 -0.00034 -0.00275 0.00274
F4 0.00402 -0.00398 0.00218
F5 0.00041 -0.00002 -0.00044
F6 0.00032 0.00107 -0.00209
F7 -0.00075 0.00332 0.00504
F8 0.00036 -0.00057 0.00043
F9 0.00252 -0.00679 -0.00836
F10 -0.00024 -0.00022 -0.00023
F11 -0.00368 -0.00287 -0.00016
F12 -0.00030 0.00081 0.00482
F13 0.00329 0.00096 -0.00278
F14 0.00324 -0.00466 -0.00098
F15 -0.00600 -0.00781 0.01193
F16 -0.00092 -0.00175 -0.00194
F17 -0.00075 0.00079 -0.00036
F18 -0.00111 0.00467 -0.00184
F19 0.00045 -0.00017 0.00003
F20 0.00046 0.00008 0.00029
F21 -0.01906 -0.00339 0.03583
F22 0.00141 -0.00260 0.00487
F23 -0.00036 -0.00003 0.00113
F24 0.00212 0.00345 0.00033
F25 0.00106 -0.00296 0.00080
F26 0.00019 -0.00039 -0.00162
F27 0.00068 -0.00089 -0.00125
F28 0.00284 -0.00200 -0.00957
F29 -0.00438 0.00933 -0.00054
F30 -0.00306 -0.01049 -0.00132
F31 0.00092 0.00156 0.00004
F32 -0.00116 0.00482 -0.00930

F22 moved by 0.01500 0.00002 0.00002
K1 0.00064 0.00092 -0.00124
K2 -0.00036 -0.00007 -0.00161
K3 0.00080 -0.00064 0.00091
K4 0.00038 0.00092 -0.00078
K5 -0.00092 -0.00195 0.00109
K6 -0.00432 -0.01127 -0.00321
Rb1 0.00513 0.00086 -0.00289
Rb2 -0.00140 0.00059 -0.00056
Rb3 0.00009 -0.00038 0.00069
Rb4 0.00309 0.00081 -0.00218
Rb5 -0.00195 -0.00162 -0.00188
Rb6 0.00125 -0.00184 -0.00106
Tl1 -0.00209 -0.00227 -0.00338
Tl2 0.03243 -0.03649 0.00775
Tl3 -0.00101 0.01605 -0.01379
Tl4 -0.00052 0.00931 0.00540
Tl5 -0.00058 -0.00059 -0.00150
Tl6 -0.00314 0.00816 0.00919
Hg1 0.00095 0.00058 -0.00164
Hg2 0.00052 -0.00073 -0.00103
Hg3 0.00326 -0.00127 0.00844
Hg4 -0.00198 0.00107 0.00085
Hg5 0.00063 -0.00126 -0.00100
Hg6 0.00012 0.00064 -0.00013
Hg7 0.00064 0.00082 0.00298
Au1 0.00029 -0.00057 -0.00086
Au2 -0.00003 0.00017 0.00073
Au3 -0.00111 -0.00045 -0.00251
Au4 0.00043 -0.00085 0.00028
Au5 0.00050 0.00036 -0.00041
Au6 0.00078 0.00159 0.00108
Au7 0.00013 0.00044 -0.00033
F1 0.00007 0.00437 -0.00368
F2 -0.00024 -0.00028 0.00155
F3 0.00032 -0.00306 0.00147
F4 0.00405 -0.00363 0.00226
F5 0.00032 0.00018 0.00020
F6 0.00002 0.00033 -0.00005
F7 0.00013 0.00381 0.00409
F8 0.00047 -0.00054 0.00093
F9 0.00128 -0.00422 -0.00670
F10 -0.00023 -0.00048 0.00046
F11 -0.00370 -0.00328 0.00112
F12 -0.00447 -0.00055 -0.00370
F13 0.00443 0.00028 -0.00285
F14 0.00337 -0.00447 -0.00014
F15 -0.00547 -0.00791 0.01075
F16 -0.00061 -0.00181 -0.00125
F17 -0.00086 0.00073 0.00026
F18 -0.00246 0.00354 -0.00175
F19 -0.00004 0.00045 0.00088
F20 0.00129 -0.00003 0.00169
F21 0.00926 -0.00004 -0.00160
F22 -0.04174 0.04038 -0.00684
F23 -0.00088 -0.00031 0.00223
F24 -0.00153 0.00186 0.00068
F25 0.00104 -0.00297 0.00109
F26 0.00067 -0.00001 -0.00089
F27 0.00042 -0.00069 -0.00015
F28 0.00535 -0.00179 0.00863
F29 -0.00403 0.00335 -0.00107
F30 -0.00325 -0.00932 -0.00203
F31 0.00393 0.00466 0.00103
F32 0.00042 0.00036 -0.00395

F22 moved by -0.01500 -0.00002 -0.00002
K1 -0.00082 0.00003 0.00061
K2 -0.00027 -0.00035 -0.00148
K3 0.00111 -0.00104 -0.00145
K4 0.00044 0.00103 -0.00068
K5 -0.00067 -0.00209 0.00141
K6 -0.00759 -0.00982 -0.00314
Rb1 0.00471 -0.00092 -0.00280
Rb2 0.00171 0.00193 -0.00050
Rb3 -0.00012 -0.00032 -0.00010
Rb4 0.00053 0.00238 -0.00191
Rb5 -0.00124 0.00070 -0.00039
Rb6 -0.00075 0.00091 0.00102
Tl1 -0.00124 -0.00392 -0.00458
Tl2 -0.02579 0.02973 -0.00733
Tl3 0.00265 0.01306 -0.01519
Tl4 -0.00039 0.00951 0.00538
Tl5 -0.00017 -0.00018 -0.00159
Tl6 -0.00211 0.00712 0.00913
Hg1 0.00087 0.00065 -0.00173
Hg2 0.00035 -0.00091 -0.00114
Hg3 0.00279 -0.00175 0.00911
Hg4 -0.00201 0.00107 0.00093
Hg5 0.00070 -0.00144 -0.00044
Hg6 0.00011 0.00062 -0.00022
Hg7 -0.00021 0.00115 0.00261
Au1 0.00038 -0.00059 -0.00027
Au2 0.00000 0.00014 0.00080
Au3 -0.00113 -0.00042 -0.00253
Au4 0.00040 -0.00086 0.00027
Au5 0.00049 0.00040 -0.00041
Au6 0.00081 0.00154 0.00118
Au7 0.00018 0.00046 -0.00030
F1 0.00130 0.00390 -0.00370
F2 0.00003 -0.00033 0.00036
F3 -0.00093 0.00087 0.00511
F4 0.00357 -0.00328 0.00213
F5 0.00034 0.00016 0.00014
F6 0.00046 -0.00087 0.00154
F7 -0.00178 0.00419 0.00360
F8 0.00045 -0.00052 0.00103
F9 0.00050 -0.00587 -0.00631
F10 -0.00043 -0.00051 0.00045
F11 -0.00328 -0.00340 0.00094
F12 0.00696 0.00238 0.00555
F13 0.00212 0.00093 -0.00394
F14 0.00311 -0.00259 -0.00076
F15 -0.00570 -0.00604 0.01173
F16 -0.00063 -0.00118 -0.00074
F17 -0.00077 0.00068 0.00028
F18 0.00031 0.00387 -0.00275
F19 0.00025 0.00042 0.00088
F20 0.00072 0.00009 0.00115
F21 -0.01218 0.00283 0.00512
F22 0.04066 -0.04160 0.01033
F23 -0.00056 -0.00008 0.00188
F24 0.00658 0.00250 -0.00215
F25 0.00102 -0.00300 0.00108
F26 -0.00029 -0.00014 -0.00041
F27 0.00029 -0.00065 0.00019
F28 -0.00632 -0.00131 -0.01297
F29 -0.00394 0.00399 -0.00077
F30 -0.00350 -0.00787 -0.00131
F31 -0.00122 0.00439 0.00027
F32 -0.00088 0.00017 -0.00220

F22 moved by 0.00121 0.01495 0.00001
K1 -0.00011 0.00017 0.00225
K2 -0.00022 -0.00093 -0.00152
K3 0.00209 -0.00043 -0.00276
K4 0.00044 0.00107 -0.00105
K5 -0.00138 -0.00381 0.00242
K6 -0.00809 -0.00820 -0.00124
Rb1 0.00495 -0.00386 -0.00276
Rb2 0.00263 0.00650 -0.00165
Rb3 0.00003 0.00028 -0.00007
Rb4 0.00160 0.00551 -0.00202
Rb5 -0.00080 0.00435 -0.00061
Rb6 -0.00161 0.00055 -0.00347
Tl1 -0.00289 -0.00633 -0.00583
Tl2 -0.02648 0.06445 -0.01028
Tl3 0.00233 0.01099 -0.01729
Tl4 -0.00020 0.00901 0.00387
Tl5 -0.00036 -0.00059 -0.00003
Tl6 -0.00245 0.00388 0.01078
Hg1 0.00087 0.00074 -0.00201
Hg2 0.00039 -0.00142 -0.00127
Hg3 0.00341 -0.00302 0.01074
Hg4 -0.00206 0.00125 0.00075
Hg5 0.00061 -0.00134 -0.00028
Hg6 0.00003 0.00051 -0.00027
Hg7 -0.00053 0.00186 0.00411
Au1 0.00036 -0.00035 0.00044
Au2 0.00013 -0.00004 0.00086
Au3 -0.00109 -0.00037 -0.00263
Au4 0.00044 -0.00082 0.00026
Au5 0.00046 0.00033 -0.00024
Au6 0.00089 0.00156 0.00124
Au7 0.00009 0.00033 -0.00011
F1 0.00137 0.00615 -0.00578
F2 -0.00004 -0.00094 0.00033
F3 -0.00223 -0.00040 0.00627
F4 0.00347 -0.00205 0.00229
F5 0.00037 0.00020 0.00021
F6 0.00054 -0.00028 -0.00088
F7 -0.00252 0.00660 0.00245
F8 0.00048 -0.00041 0.00110
F9 0.00076 -0.00492 -0.00454
F10 -0.00034 -0.00064 0.00020
F11 -0.00356 -0.00385 0.00146
F12 0.00531 0.01198 0.01397
F13 0.00313 0.00082 -0.00634
F14 0.00286 -0.00051 -0.00068
F15 -0.00571 -0.00422 0.01228
F16 -0.00048 -0.00042 -0.00047
F17 -0.00071 0.00069 0.00036
F18 -0.00077 0.00415 -0.00733
F19 -0.00006 0.00090 0.00142
F20 0.00052 0.00025 0.00052
F21 -0.00970 -0.00235 0.00577
F22 0.03595 -0.09198 0.01546
F23 -0.00041 0.00044 0.00117
F24 0.00791 0.00899 -0.00731
F25 0.00097 -0.00299 0.00117
F26 0.00020 -0.00003 0.00033
F27 0.00025 -0.00052 0.00067
F28 -0.00570 -0.00813 -0.01266
F29 -0.00411 0.00399 -0.00091
F30 -0.00321 -0.00567 -0.00025
F31 0.00173 0.00446 0.00252
F32 0.00022 -0.00116 -0.00311

F22 moved by -0.00121 -0.01495 -0.00001
K1 -0.00007 0.00077 -0.00289
K2 -0.00042 0.00050 -0.00157
K3 -0.00020 -0.00128 0.00224
K4 0.00038 0.00088 -0.00041
K5 -0.00018 -0.00023 0.00008
K6 -0.00399 -0.01293 -0.00503
Rb1 0.00488 0.00380 -0.00293
Rb2 -0.00216 -0.00392 0.00049
Rb3 -0.00005 -0.00098 0.00067
Rb4 0.00179 -0.00182 -0.00217
Rb5 -0.00235 -0.00526 -0.00163
Rb6 0.00208 -0.00145 0.00342
Tl1 -0.00041 0.00013 -0.00214
Tl2 0.03599 -0.07415 0.01148
Tl3 -0.00067 0.01815 -0.01170
Tl4 -0.00071 0.00980 0.00691
Tl5 -0.00039 -0.00019 -0.00305
Tl6 -0.00280 0.01141 0.00757
Hg1 0.00095 0.00049 -0.00136
Hg2 0.00048 -0.00022 -0.00090
Hg3 0.00265 0.00000 0.00683
Hg4 -0.00193 0.00090 0.00102
Hg5 0.00071 -0.00135 -0.00117
Hg6 0.00020 0.00075 -0.00008
Hg7 0.00095 0.00012 0.00147
Au1 0.00032 -0.00080 -0.00158
Au2 -0.00017 0.00035 0.00067
Au3 -0.00114 -0.00050 -0.00241
Au4 0.00039 -0.00089 0.00029
Au5 0.00053 0.00043 -0.00059
Au6 0.00070 0.00157 0.00102
Au7 0.00021 0.00058 -0.00052
F1 0.00001 0.00212 -0.00162
F2 -0.00017 0.00033 0.00158
F3 0.00159 -0.00181 0.00033
F4 0.00416 -0.00486 0.00211
F5 0.00030 0.00014 0.00013
F6 -0.00007 -0.00024 0.00235
F7 0.00083 0.00141 0.00523
F8 0.00043 -0.00065 0.00086
F9 0.00102 -0.00515 -0.00847
F10 -0.00031 -0.00035 0.00070
F11 -0.00342 -0.00283 0.00060
F12 -0.00292 -0.01047 -0.01251
F13 0.00342 0.00036 -0.00045
F14 0.00362 -0.00654 -0.00024
F15 -0.00548 -0.00973 0.01021
F16 -0.00076 -0.00257 -0.00151
F17 -0.00092 0.00072 0.00018
F18 -0.00139 0.00324 0.00280
F19 0.00027 -0.00003 0.00034
F20 0.00150 -0.00018 0.00232
F21 0.00680 0.00529 -0.00225
F22 -0.03943 0.09323 -0.01237
F23 -0.00103 -0.00083 0.00294
F24 -0.00303 -0.00476 0.00601
F25 0.00110 -0.00298 0.00100
F26 0.00019 -0.00013 -0.00164
F27 0.00046 -0.00082 -0.00063
F28 0.00480 0.00521 0.00833
F29 -0.00391 0.00348 -0.00098
F30 -0.00354 -0.01154 -0.00310
F31 0.00099 0.00454 -0.00123
F32 -0.00067 0.00167 -0.00302

F22 moved by 0.00263 0.00471 0.01400
K1 0.00011 0.00159 -0.00142
K2 -0.00027 -0.00055 -0.00213
K3 0.00179 -0.00168 -0.00141
K4 0.00042 0.00091 -0.00165
K5 -0.00085 -0.00185 0.00127
K6 -0.00584 -0.00920 0.00030
Rb1 0.00495 -0.00075 -0.00180
Rb2 0.00024 0.00249 0.00183
Rb3 0.00007 -0.00018 -0.00107
Rb4 0.00204 0.00210 0.00056
Rb5 -0.00287 0.00014 -0.00007
Rb6 -0.00153 -0.00307 -0.00368
Tl1 -0.00244 -0.00414 -0.00315
Tl2 0.00465 0.00480 0.01366
Tl3 0.00149 0.01094 -0.01472
Tl4 -0.00040 0.00901 0.00409
Tl5 -0.00044 0.00000 -0.00318
Tl6 -0.00256 0.00731 0.00975
Hg1 0.00099 0.00067 -0.00239
Hg2 0.00064 -0.00132 -0.00241
Hg3 0.00299 -0.00035 0.00879
Hg4 -0.00197 0.00100 0.00035
Hg5 0.00073 -0.00065 -0.00192
Hg6 0.00013 0.00072 -0.00073
Hg7 0.00058 0.00158 0.00086
Au1 0.00048 -0.00043 -0.00108
Au2 0.00003 0.00009 0.00065
Au3 -0.00117 -0.00044 -0.00247
Au4 0.00036 -0.00070 0.00030
Au5 0.00046 0.00033 -0.00043
Au6 0.00063 0.00158 0.00103
Au7 0.00021 0.00044 -0.00054
F1 0.00061 0.00398 -0.00434
F2 0.00008 -0.00122 0.00288
F3 -0.00285 0.00177 0.00521
F4 0.00390 -0.00260 0.00207
F5 0.00023 0.00043 0.00081
F6 0.00003 -0.00117 0.00228
F7 -0.00107 0.00437 0.00279
F8 0.00056 -0.00054 0.00155
F9 0.00114 -0.00347 -0.00570
F10 -0.00039 -0.00081 0.00104
F11 -0.00374 -0.00350 0.00214
F12 0.00039 0.00936 0.00182
F13 0.00356 -0.00049 -0.00316
F14 0.00324 -0.00310 -0.00062
F15 -0.00529 -0.00597 0.01047
F16 -0.00031 -0.00081 0.00005
F17 -0.00089 0.00057 0.00089
F18 -0.00177 0.00058 0.00120
F19 -0.00041 0.00138 0.00204
F20 0.00144 0.00005 0.00218
F21 -0.00250 0.00140 -0.00086
F22 -0.00245 -0.01077 -0.01974
F23 -0.00103 -0.00016 0.00271
F24 0.00241 0.00055 -0.00249
F25 0.00107 -0.00301 0.00139
F26 0.00054 0.00043 0.00051
F27 0.00035 -0.00064 0.00057
F28 0.00429 -0.00685 0.00103
F29 -0.00372 0.00290 -0.00213
F30 -0.00352 -0.00772 -0.00166
F31 0.00201 0.00533 -0.00034
F32 0.00042 -0.00068 -0.00178

F22 moved by -0.00263 -0.00471 -0.01400
K1 -0.00029 -0.00063 0.00079
K2 -0.00037 0.00012 -0.00095
K3 0.00010 0.00001 0.00087
K4 0.00041 0.00105 0.00018
K5 -0.00074 -0.00220 0.00124
K6 -0.00637 -0.01204 -0.00651
Rb1 0.00489 0.00069 -0.00389
Rb2 0.00029 0.00009 -0.00302
Rb3 -0.00010 -0.00052 0.00166
Rb4 0.00162 0.00095 -0.00463
Rb5 -0.00039 -0.00110 -0.00238
Rb6 0.00198 0.00213 0.00361
Tl1 -0.00088 -0.00206 -0.00483
Tl2 0.00127 -0.00934 -0.01367
Tl3 0.00016 0.01816 -0.01423
Tl4 -0.00051 0.00981 0.00669
Tl5 -0.00031 -0.00078 0.00010
Tl6 -0.00268 0.00798 0.00855
Hg1 0.00082 0.00056 -0.00098
Hg2 0.00023 -0.00033 0.00024
Hg3 0.00306 -0.00269 0.00875
Hg4 -0.00202 0.00114 0.00143
Hg5 0.00060 -0.00204 0.00047
Hg6 0.00010 0.00055 0.00037
Hg7 -0.00017 0.00039 0.00474
Au1 0.00020 -0.00073 -0.00006
Au2 -0.00006 0.00022 0.00088
Au3 -0.00106 -0.00043 -0.00257
Au4 0.00047 -0.00101 0.00025
Au5 0.00053 0.00043 -0.00039
Au6 0.00096 0.00155 0.00123
Au7 0.00010 0.00046 -0.00009
F1 0.00077 0.00429 -0.00303
F2 -0.00028 0.00061 -0.00097
F3 0.00217 -0.00392 0.00139
F4 0.00372 -0.00430 0.00232
F5 0.00043 -0.00010 -0.00047
F6 0.00044 0.00063 -0.00081
F7 -0.00058 0.00362 0.00491
F8 0.00036 -0.00052 0.00041
F9 0.00064 -0.00664 -0.00731
F10 -0.00027 -0.00018 -0.00014
F11 -0.00324 -0.00318 -0.00009
F12 0.00217 -0.00775 0.00005
F13 0.00298 0.00169 -0.00361
F14 0.00324 -0.00396 -0.00027
F15 -0.00588 -0.00798 0.01199
F16 -0.00093 -0.00218 -0.00203
F17 -0.00074 0.00084 -0.00035
F18 -0.00038 0.00689 -0.00577
F19 0.00062 -0.00051 -0.00028
F20 0.00057 0.00002 0.00066
F21 -0.00057 0.00147 0.00447
F22 0.00222 0.00786 0.02387
F23 -0.00041 -0.00022 0.00139
F24 0.00262 0.00383 0.00101
F25 0.00100 -0.00296 0.00078
F26 -0.00014 -0.00058 -0.00181
F27 0.00037 -0.00070 -0.00054
F28 -0.00514 0.00363 -0.00548
F29 -0.00421 0.00442 0.00031
F30 -0.00323 -0.00947 -0.00168
F31 0.00071 0.00369 0.00161
F32 -0.00089 0.00121 -0.00437

F23 moved by 0.01500 0.00002 0.00002
K1 0.00095 -0.00147 -0.00020
K2 0.00861 -0.00555 -0.00250
K3 0.00087 -0.00084 0.00015
K4 0.00043 0.00168 -0.00157
K5 0.00453 -0.00280 0.00592
K6 -0.00612 -0.01076 -0.00259
Rb1 0.00487 0.00020 -0.00153
Rb2 0.00028 0.00131 -0.00060
Rb3 0.00015 -0.00020 -0.00036
Rb4 0.00188 0.00149 -0.00154
Rb5 -0.00149 -0.00059 -0.00071
Rb6 0.00038 -0.00019 0.00004
Tl1 -0.00159 -0.00284 -0.00338
Tl2 0.00274 -0.00293 0.00230
Tl3 -0.00145 0.01447 -0.01475
Tl4 -0.00028 0.00944 0.00565
Tl5 0.00638 -0.00633 -0.01024
Tl6 -0.00267 0.00777 0.01032
Hg1 -0.00096 0.00011 -0.00011
Hg2 0.01119 0.00764 -0.01107
Hg3 0.00302 -0.00140 0.00919
Hg4 -0.00142 0.00078 -0.00118
Hg5 0.00009 -0.00112 -0.00214
Hg6 0.00046 0.00074 -0.00027
Hg7 0.00021 0.00091 0.00301
Au1 0.00026 -0.00063 -0.00061
Au2 -0.00020 0.00015 0.00072
Au3 -0.00104 -0.00034 -0.00248
Au4 0.00044 -0.00071 0.00012
Au5 0.00042 0.00018 -0.00068
Au6 0.00198 0.00139 0.00176
Au7 -0.00009 -0.00123 -0.00225
F1 0.00088 0.00415 -0.00424
F2 0.00017 -0.00001 0.00277
F3 -0.00045 -0.00099 0.00334
F4 0.00570 -0.00503 0.00048
F5 0.00123 -0.00041 0.00398
F6 -0.00143 -0.00278 0.00217
F7 -0.00080 0.00406 0.00286
F8 0.00109 0.00035 0.00137
F9 0.00090 -0.00507 -0.00703
F10 0.00145 -0.00288 0.00084
F11 -0.00338 -0.00326 0.00091
F12 0.00111 0.00083 0.00028
F13 0.00321 0.00083 -0.00396
F14 0.00298 -0.00383 -0.00090
F15 -0.00590 -0.00684 0.01115
F16 0.00627 0.00334 0.00232
F17 -0.00114 0.00072 0.00061
F18 -0.00092 0.00372 -0.00278
F19 -0.00263 0.00017 0.00256
F20 0.00695 0.00039 0.00168
F21 -0.00122 0.00150 0.00132
F22 -0.00048 -0.00101 0.00152
F23 -0.04486 0.00719 0.01349
F24 0.00183 0.00274 -0.00229
F25 0.00037 -0.00296 0.00107
F26 0.00116 -0.00085 -0.00081
F27 0.00018 -0.00053 -0.00040
F28 0.00014 -0.00084 -0.00359
F29 -0.00299 0.00354 -0.00150
F30 -0.00336 -0.00920 -0.00231
F31 0.00141 0.00422 0.00013
F32 -0.00034 0.00044 -0.00342

F23 moved by -0.01500 -0.00002 -0.00002
K1 -0.00099 0.00258 -0.00052
K2 -0.00845 0.00453 -0.00064
K3 0.00102 -0.00084 -0.00067
K4 0.00040 0.00029 0.00010
K5 -0.00632 -0.00119 -0.00373
K6 -0.00608 -0.01048 -0.00361
Rb1 0.00497 -0.00025 -0.00415
Rb2 0.00027 0.00127 -0.00061
Rb3 -0.00018 -0.00050 0.00096
Rb4 0.00177 0.00161 -0.00254
Rb5 -0.00161 -0.00031 -0.00146
Rb6 0.00010 -0.00074 -0.00010
Tl1 -0.00173 -0.00335 -0.00458
Tl2 0.00350 -0.00216 -0.00222
Tl3 0.00307 0.01467 -0.01419
Tl4 -0.00063 0.00938 0.00513
Tl5 -0.00749 0.00610 0.00753
Tl6 -0.00257 0.00752 0.00801
Hg1 0.00277 0.00111 -0.00323
Hg2 -0.01047 -0.00969 0.00917
Hg3 0.00303 -0.00162 0.00836
Hg4 -0.00256 0.00136 0.00295
Hg5 0.00123 -0.00158 0.00068
Hg6 -0.00022 0.00052 -0.00008
Hg7 0.00022 0.00107 0.00259
Au1 0.00042 -0.00052 -0.00052
Au2 0.00016 0.00016 0.00081
Au3 -0.00119 -0.00052 -0.00256
Au4 0.00040 -0.00100 0.00044
Au5 0.00056 0.00058 -0.00015
Au6 -0.00040 0.00172 0.00047
Au7 0.00041 0.00212 0.00165
F1 0.00050 0.00412 -0.00314
F2 -0.00037 -0.00060 -0.00084
F3 -0.00019 -0.00120 0.00324
F4 0.00192 -0.00190 0.00389
F5 -0.00055 0.00074 -0.00360
F6 0.00195 0.00223 -0.00071
F7 -0.00086 0.00393 0.00483
F8 -0.00018 -0.00141 0.00060
F9 0.00088 -0.00501 -0.00598
F10 -0.00210 0.00186 0.00006
F11 -0.00359 -0.00342 0.00114
F12 0.00138 0.00093 0.00152
F13 0.00333 0.00037 -0.00282
F14 0.00350 -0.00324 0.00000
F15 -0.00527 -0.00711 0.01131
F16 -0.00755 -0.00645 -0.00438
F17 -0.00049 0.00069 -0.00007
F18 -0.00124 0.00371 -0.00175
F19 0.00281 0.00074 -0.00081
F20 -0.00497 -0.00025 0.00120
F21 -0.00177 0.00137 0.00224
F22 -0.00016 -0.00167 0.00234
F23 0.04320 -0.00718 -0.00958
F24 0.00315 0.00159 0.00086
F25 0.00170 -0.00301 0.00110
F26 -0.00076 0.00067 -0.00049
F27 0.00053 -0.00082 0.00044
F28 -0.00108 -0.00223 -0.00086
F29 -0.00494 0.00379 -0.00034
F30 -0.00340 -0.00801 -0.00104
F31 0.00130 0.00480 0.00115
F32 -0.00012 0.00008 -0.00274

F23 moved by 0.00121 0.01495 0.00001
K1 0.00048 0.00324 -0.00096
K2 -0.00643 0.00659 -0.00092
K3 0.00092 -0.00077 -0.00012
K4 0.00080 -0.00046 0.00013
K5 -0.00057 0.00190 0.00089
K6 -0.00611 -0.01093 -0.00328
Rb1 0.00497 0.00069 -0.00341
Rb2 0.00050 0.00011 0.00019
Rb3 -0.00019 -0.00290 0.00020
Rb4 0.00188 0.00125 -0.00256
Rb5 -0.00158 -0.00051 -0.00103
Rb6 0.00041 -0.00234 -0.00067
Tl1 -0.00158 -0.00272 -0.00382
Tl2 0.00267 -0.00289 0.00192
Tl3 0.00050 0.01125 -0.01842
Tl4 -0.00015 0.00861 0.00609
Tl5 -0.00170 0.00320 -0.00077
Tl6 -0.00238 0.00753 0.00870
Hg1 -0.00178 -0.00122 0.00507
Hg2 0.00370 0.00898 -0.00805
Hg3 0.00280 -0.00146 0.00820
Hg4 -0.00238 0.00256 0.00288
Hg5 0.00108 -0.00175 -0.00169
Hg6 -0.00031 -0.00073 0.00027
Hg7 0.00061 0.00055 0.00234
Au1 0.00047 -0.00133 -0.00005
Au2 0.00025 0.00007 0.00066
Au3 -0.00123 -0.00003 -0.00217
Au4 0.00031 -0.00097 0.00024
Au5 0.00083 0.00040 -0.00021
Au6 -0.00073 0.00172 0.00215
Au7 0.00176 0.00096 -0.00482
F1 0.00085 0.00417 -0.00344
F2 0.00008 0.00119 0.00190
F3 -0.00049 0.00030 0.00373
F4 0.00380 -0.00329 0.00364
F5 0.00148 -0.00065 -0.00206
F6 -0.00420 0.00840 0.00214
F7 -0.00081 0.00395 0.00436
F8 0.00101 0.00244 0.00022
F9 0.00083 -0.00502 -0.00653
F10 -0.00101 0.00227 0.00067
F11 -0.00377 -0.00374 0.00082
F12 0.00116 0.00075 0.00052
F13 0.00320 0.00098 -0.00298
F14 0.00314 -0.00363 -0.00028
F15 -0.00580 -0.00746 0.01259
F16 0.00499 0.00184 0.00337
F17 -0.00090 0.00140 0.00005
F18 -0.00067 0.00367 -0.00269
F19 -0.00101 0.00752 0.00029
F20 0.00134 -0.00167 0.00209
F21 -0.00138 0.00150 0.00153
F22 -0.00045 -0.00067 0.00173
F23 0.00336 -0.04315 0.00310
F24 0.00263 0.00217 -0.00257
F25 0.00019 -0.00270 -0.00002
F26 0.00028 0.00150 -0.00059
F27 0.00040 -0.00003 -0.00048
F28 -0.00006 -0.00028 -0.00360
F29 -0.00373 0.00308 -0.00135
F30 -0.00349 -0.00898 -0.00180
F31 0.00145 0.00550 0.00136
F32 -0.00017 0.00012 -0.00270

F23 moved by -0.00121 -0.01495 -0.00001
K1 -0.00039 -0.00192 0.00014
K2 0.00611 -0.00715 -0.00217
K3 0.00098 -0.00091 -0.00041
K4 0.00002 0.00242 -0.00160
K5 -0.00103 -0.00593 0.00160
K6 -0.00608 -0.01031 -0.00293
Rb1 0.00487 -0.00074 -0.00229
Rb2 0.00004 0.00247 -0.00138
Rb3 0.00017 0.00220 0.00039
Rb4 0.00177 0.00184 -0.00152
Rb5 -0.00152 -0.00038 -0.00115
Rb6 0.00005 0.00140 0.00062
Tl1 -0.00174 -0.00347 -0.00415
Tl2 0.00357 -0.00218 -0.00186
Tl3 0.00116 0.01786 -0.01051
Tl4 -0.00076 0.01022 0.00468
Tl5 0.00044 -0.00342 -0.00191
Tl6 -0.00287 0.00776 0.00961
Hg1 0.00361 0.00246 -0.00849
Hg2 -0.00347 -0.01158 0.00687
Hg3 0.00326 -0.00157 0.00934
Hg4 -0.00160 -0.00043 -0.00109
Hg5 0.00023 -0.00093 0.00024
Hg6 0.00054 0.00201 -0.00064
Hg7 -0.00019 0.00141 0.00324
Au1 0.00021 0.00017 -0.00108
Au2 -0.00029 0.00025 0.00088
Au3 -0.00099 -0.00084 -0.00289
Au4 0.00053 -0.00073 0.00031
Au5 0.00015 0.00036 -0.00062
Au6 0.00234 0.00141 0.00018
Au7 -0.00146 -0.00003 0.00422
F1 0.00053 0.00410 -0.00393
F2 -0.00028 -0.00181 0.00002
F3 -0.00015 -0.00248 0.00284
F4 0.00381 -0.00360 0.00076
F5 -0.00083 0.00100 0.00239
F6 0.00454 -0.00863 -0.00078
F7 -0.00085 0.00404 0.00334
F8 -0.00010 -0.00354 0.00174
F9 0.00095 -0.00507 -0.00647
F10 0.00040 -0.00333 0.00022
F11 -0.00321 -0.00294 0.00124
F12 0.00133 0.00101 0.00129
F13 0.00335 0.00022 -0.00379
F14 0.00334 -0.00343 -0.00062
F15 -0.00537 -0.00648 0.00988
F16 -0.00638 -0.00485 -0.00548
F17 -0.00073 0.00000 0.00049
F18 -0.00149 0.00376 -0.00183
F19 0.00129 -0.00685 0.00142
F20 0.00065 0.00169 0.00072
F21 -0.00162 0.00137 0.00203
F22 -0.00019 -0.00201 0.00213
F23 -0.00400 0.04300 0.00005
F24 0.00236 0.00213 0.00115
F25 0.00189 -0.00327 0.00220
F26 0.00010 -0.00165 -0.00072
F27 0.00031 -0.00132 0.00052
F28 -0.00088 -0.00279 -0.00086
F29 -0.00419 0.00423 -0.00046
F30 -0.00327 -0.00822 -0.00154
F31 0.00127 0.00353 -0.00008
F32 -0.00028 0.00040 -0.00345

F23 moved by 0.00263 0.00471 0.01400
K1 0.00175 0.00354 0.00197
K2 0.00080 -0.00054 0.00198
K3 0.00107 -0.00075 -0.00133
K4 0.00062 0.00050 0.00064
K5 0.00044 -0.00098 0.00489
K6 -0.00610 -0.01034 -0.00432
Rb1 0.00544 -0.00059 -0.00549
Rb2 0.00018 0.00201 -0.00090
Rb3 -0.00008 -0.00090 0.00186
Rb4 0.00180 0.00140 -0.00358
Rb5 -0.00170 -0.00004 -0.00212
Rb6 0.00023 -0.00121 0.00027
Tl1 -0.00185 -0.00371 -0.00641
Tl2 0.00379 -0.00046 -0.00316
Tl3 -0.00003 0.00992 -0.01597
Tl4 -0.00042 0.00891 0.00452
Tl5 -0.00854 0.00992 0.01759
Tl6 -0.00256 0.00696 0.00594
Hg1 0.00095 0.00079 -0.00162
Hg2 -0.00337 -0.00848 0.01462
Hg3 0.00286 -0.00161 0.00717
Hg4 -0.00229 0.00193 0.00151
Hg5 0.00091 -0.00226 0.00091
Hg6 -0.00063 0.00008 0.00043
Hg7 0.00021 0.00109 0.00188
Au1 0.00038 -0.00096 -0.00095
Au2 0.00041 0.00008 0.00081
Au3 -0.00117 -0.00041 -0.00253
Au4 0.00014 -0.00095 0.00038
Au5 0.00075 0.00049 -0.00014
Au6 0.00027 0.00254 0.00313
Au7 -0.00036 0.00200 0.00063
F1 0.00049 0.00415 -0.00209
F2 -0.00046 0.00021 -0.00122
F3 -0.00054 -0.00024 0.00314
F4 0.00297 -0.00213 0.00297
F5 -0.00009 -0.00006 -0.00189
F6 0.00095 -0.00185 -0.00312
F7 -0.00072 0.00400 0.00625
F8 0.00006 -0.00075 0.00011
F9 0.00073 -0.00503 -0.00452
F10 -0.00167 0.00311 -0.00025
F11 -0.00357 -0.00367 0.00153
F12 0.00159 0.00089 0.00252
F13 0.00338 0.00030 -0.00217
F14 0.00342 -0.00241 0.00130
F15 -0.00501 -0.00525 0.01309
F16 0.00376 0.00376 -0.00226
F17 -0.00060 0.00105 -0.00035
F18 -0.00121 0.00349 -0.00119
F19 0.00086 0.00202 -0.00200
F20 0.00056 -0.00214 -0.00276
F21 -0.00192 0.00105 0.00279
F22 -0.00022 -0.00191 0.00272
F23 0.00524 -0.01236 -0.03460
F24 0.00121 -0.00014 0.00175
F25 0.00115 -0.00307 0.00073
F26 0.00051 0.00132 -0.00215
F27 0.00059 -0.00054 0.00054
F28 -0.00062 -0.00208 -0.00222
F29 -0.00320 0.00269 0.00127
F30 -0.00317 -0.00726 -0.00007
F31 0.00157 0.00508 0.00163
F32 0.00003 -0.00025 -0.00204

F23 moved by -0.00263 -0.00471 -0.01400
K1 -0.00193 -0.00260 -0.00265
K2 -0.00151 0.00016 -0.00509
K3 0.00082 -0.00094 0.00081
K4 0.00021 0.00145 -0.00210
K5 -0.00238 -0.00297 -0.00286
K6 -0.00610 -0.01090 -0.00188
Rb1 0.00438 0.00055 -0.00017
Rb2 0.00036 0.00056 -0.00032
Rb3 0.00006 0.00021 -0.00126
Rb4 0.00185 0.00170 -0.00050
Rb5 -0.00140 -0.00086 -0.00005
Rb6 0.00024 0.00027 -0.00034
Tl1 -0.00148 -0.00248 -0.00154
Tl2 0.00244 -0.00466 0.00322
Tl3 0.00169 0.01923 -0.01302
Tl4 -0.00049 0.00991 0.00627
Tl5 0.00713 -0.01010 -0.02037
Tl6 -0.00268 0.00833 0.01239
Hg1 0.00084 0.00042 -0.00169
Hg2 0.00419 0.00673 -0.01693
Hg3 0.00319 -0.00142 0.01038
Hg4 -0.00170 0.00022 0.00029
Hg5 0.00041 -0.00044 -0.00234
Hg6 0.00086 0.00118 -0.00077
Hg7 0.00021 0.00088 0.00371
Au1 0.00029 -0.00019 -0.00018
Au2 -0.00043 0.00024 0.00072
Au3 -0.00106 -0.00046 -0.00252
Au4 0.00070 -0.00076 0.00017
Au5 0.00024 0.00027 -0.00068
Au6 0.00135 0.00062 -0.00078
Au7 0.00064 -0.00112 -0.00124
F1 0.00089 0.00411 -0.00529
F2 0.00025 -0.00082 0.00312
F3 -0.00009 -0.00196 0.00345
F4 0.00466 -0.00479 0.00143
F5 0.00076 0.00039 0.00222
F6 -0.00045 0.00125 0.00461
F7 -0.00094 0.00399 0.00144
F8 0.00086 -0.00029 0.00184
F9 0.00106 -0.00506 -0.00850
F10 0.00102 -0.00409 0.00115
F11 -0.00341 -0.00301 0.00053
F12 0.00090 0.00088 -0.00073
F13 0.00317 0.00090 -0.00462
F14 0.00306 -0.00466 -0.00220
F15 -0.00618 -0.00874 0.00937
F16 -0.00508 -0.00680 0.00032
F17 -0.00102 0.00037 0.00088
F18 -0.00095 0.00394 -0.00335
F19 -0.00066 -0.00112 0.00378
F20 0.00145 0.00219 0.00560
F21 -0.00108 0.00182 0.00077
F22 -0.00042 -0.00076 0.00114
F23 -0.00545 0.01144 0.03882
F24 0.00380 0.00450 -0.00319
F25 0.00091 -0.00290 0.00144
F26 -0.00013 -0.00148 0.00086
F27 0.00013 -0.00081 -0.00051
F28 -0.00033 -0.00098 -0.00219
F29 -0.00475 0.00465 -0.00311
F30 -0.00359 -0.00995 -0.00328
F31 0.00114 0.00394 -0.00034
F32 -0.00048 0.00078 -0.00411

F24 moved by 0.01500 0.00002 0.00002
K1 0.00603 0.00199 0.00493
K2 -0.00039 -0.00008 -0.00169
K3 0.00009 -0.00068 0.00087
K4 0.00038 0.00088 -0.00078
K5 0.00157 -0.00116 -0.00042
K6 -0.00672 -0.01139 -0.00276
Rb1 0.00695 0.00084 -0.00295
Rb2 0.00156 -0.00003 -0.00153
Rb3 0.00016 -0.00015 0.00057
Rb4 0.00229 0.00100 -0.00223
Rb5 -0.00075 -0.00069 -0.00085
Rb6 0.00040 -0.00174 -0.00062
Tl1 -0.00393 -0.00352 -0.00518
Tl2 0.05489 0.02327 -0.03134
Tl3 -0.00043 0.01398 -0.01476
Tl4 -0.00043 0.00944 0.00554
Tl5 -0.00100 -0.00085 0.00083
Tl6 -0.00293 0.00744 0.00940
Hg1 0.00083 0.00048 -0.00145
Hg2 0.00057 -0.00120 -0.00036
Hg3 0.00322 -0.00181 0.00894
Hg4 -0.00198 0.00105 0.00101
Hg5 0.00046 -0.00115 -0.00116
Hg6 0.00018 0.00066 -0.00008
Hg7 0.00021 0.00077 0.00335
Au1 0.00028 -0.00059 -0.00038
Au2 -0.00005 0.00014 0.00077
Au3 -0.00112 -0.00042 -0.00254
Au4 0.00046 -0.00085 0.00024
Au5 0.00050 0.00037 -0.00039
Au6 0.00086 0.00159 0.00120
Au7 0.00009 0.00031 -0.00018
F1 0.00068 0.00419 -0.00411
F2 -0.00022 -0.00002 0.00187
F3 -0.00100 -0.00162 0.00326
F4 0.00430 -0.00387 0.00251
F5 0.00040 0.00015 0.00009
F6 0.00068 -0.00087 -0.00417
F7 -0.00068 0.00406 0.00374
F8 0.00048 -0.00050 0.00091
F9 0.00055 -0.00572 -0.00577
F10 -0.00004 -0.00061 0.00020
F11 -0.00345 -0.00320 0.00063
F12 -0.00457 -0.00126 -0.00851
F13 0.00328 0.00084 -0.00372
F14 0.00293 -0.00255 -0.00002
F15 -0.00531 -0.00570 0.01171
F16 -0.00032 -0.00013 -0.00185
F17 -0.00087 0.00073 0.00024
F18 -0.00103 0.00412 -0.00285
F19 -0.00009 0.00065 0.00089
F20 0.00218 -0.00035 0.00104
F21 0.00017 0.00158 0.00183
F22 -0.00439 0.00449 0.00061
F23 -0.00137 0.00000 0.00073
F24 -0.07744 -0.02643 0.03430
F25 0.00099 -0.00293 0.00103
F26 0.00059 0.00012 -0.00065
F27 0.00041 -0.00067 -0.00025
F28 0.00733 0.00669 0.00516
F29 0.01269 -0.00485 -0.00080
F30 -0.00120 -0.00857 -0.00141
F31 0.00232 0.00369 0.00101
F32 -0.00029 0.00060 -0.00361

F24 moved by -0.01500 -0.00002 -0.00002
K1 -0.00612 -0.00100 -0.00529
K2 -0.00024 -0.00035 -0.00140
K3 0.00181 -0.00101 -0.00140
K4 0.00044 0.00108 -0.00069
K5 -0.00357 -0.00315 0.00316
K6 -0.00547 -0.00984 -0.00345
Rb1 0.00292 -0.00095 -0.00277
Rb2 -0.00123 0.00286 0.00035
Rb3 -0.00019 -0.00054 0.00002
Rb4 0.00135 0.00210 -0.00185
Rb5 -0.00236 -0.00021 -0.00133
Rb6 0.00007 0.00080 0.00056
Tl1 0.00059 -0.00266 -0.00274
Tl2 -0.04573 -0.02619 0.02877
Tl3 0.00209 0.01515 -0.01421
Tl4 -0.00047 0.00938 0.00525
Tl5 0.00024 0.00007 -0.00393
Tl6 -0.00231 0.00785 0.00892
Hg1 0.00099 0.00075 -0.00192
Hg2 0.00029 -0.00045 -0.00182
Hg3 0.00283 -0.00122 0.00861
Hg4 -0.00201 0.00109 0.00077
Hg5 0.00086 -0.00154 -0.00028
Hg6 0.00005 0.00060 -0.00028
Hg7 0.00021 0.00120 0.00224
Au1 0.00039 -0.00056 -0.00076
Au2 0.00002 0.00017 0.00077
Au3 -0.00111 -0.00045 -0.00250
Au4 0.00037 -0.00086 0.00031
Au5 0.00048 0.00040 -0.00043
Au6 0.00073 0.00153 0.00106
Au7 0.00022 0.00059 -0.00045
F1 0.00070 0.00409 -0.00326
F2 0.00002 -0.00059 0.00004
F3 0.00037 -0.00056 0.00333
F4 0.00331 -0.00304 0.00188
F5 0.00027 0.00019 0.00026
F6 -0.00018 0.00034 0.00566
F7 -0.00099 0.00394 0.00396
F8 0.00044 -0.00056 0.00105
F9 0.00124 -0.00435 -0.00726
F10 -0.00062 -0.00038 0.00070
F11 -0.00353 -0.00348 0.00143
F12 0.00695 0.00297 0.01029
F13 0.00326 0.00035 -0.00306
F14 0.00355 -0.00454 -0.00088
F15 -0.00585 -0.00827 0.01075
F16 -0.00092 -0.00289 -0.00012
F17 -0.00075 0.00068 0.00029
F18 -0.00112 0.00331 -0.00167
F19 0.00030 0.00023 0.00087
F20 -0.00018 0.00042 0.00181
F21 -0.00327 0.00128 0.00177
F22 0.00372 -0.00715 0.00324
F23 -0.00005 -0.00038 0.00337
F24 0.07989 0.02868 -0.03377
F25 0.00107 -0.00304 0.00114
F26 -0.00020 -0.00027 -0.00065
F27 0.00030 -0.00067 0.00029
F28 -0.00821 -0.00963 -0.00945
F29 -0.02031 0.01199 -0.00107
F30 -0.00557 -0.00863 -0.00194
F31 0.00039 0.00535 0.00027
F32 -0.00016 -0.00008 -0.00253

F24 moved by 0.00121 0.01495 0.00001
K1 0.00204 0.00487 0.00155
K2 0.00004 -0.00093 -0.00045
K3 0.00036 -0.00033 0.00048
K4 0.00041 0.00073 -0.00094
K5 0.00009 0.00116 0.00070
K6 -0.00666 -0.01198 -0.00209
Rb1 0.00716 -0.00193 -0.00549
Rb2 -0.00386 0.00773 -0.00058
Rb3 0.00003 -0.00071 -0.00050
Rb4 0.00214 -0.00062 -0.00176
Rb5 -0.00073 -0.00043 0.00039
Rb6 0.00018 -0.00293 -0.00115
Tl1 -0.00286 -0.00240 -0.00577
Tl2 0.03337 0.02856 -0.02098
Tl3 0.00076 0.00909 -0.01456
Tl4 -0.00043 0.00945 0.00527
Tl5 -0.00040 0.00129 -0.00122
Tl6 -0.00239 0.00660 0.00818
Hg1 0.00079 0.00044 -0.00145
Hg2 0.00043 -0.00161 -0.00002
Hg3 0.00298 -0.00215 0.00857
Hg4 -0.00200 0.00107 0.00109
Hg5 0.00058 -0.00088 -0.00131
Hg6 0.00019 0.00070 -0.00035
Hg7 0.00023 0.00072 0.00351
Au1 0.00030 -0.00069 -0.00020
Au2 -0.00004 0.00011 0.00080
Au3 -0.00118 -0.00041 -0.00259
Au4 0.00044 -0.00084 0.00024
Au5 0.00052 0.00040 -0.00046
Au6 0.00080 0.00153 0.00124
Au7 0.00016 0.00049 -0.00041
F1 0.00080 0.00514 -0.00294
F2 -0.00005 -0.00076 0.00211
F3 -0.00096 0.00132 0.00380
F4 0.00267 -0.00144 0.00165
F5 0.00037 0.00023 -0.00014
F6 -0.00029 -0.00243 0.00261
F7 -0.00158 0.00514 0.00448
F8 0.00047 -0.00044 0.00113
F9 0.00054 -0.00592 -0.00539
F10 -0.00030 -0.00074 0.00074
F11 -0.00345 -0.00325 0.00067
F12 -0.00154 -0.00423 -0.00491
F13 0.00324 0.00112 -0.00395
F14 0.00325 -0.00277 -0.00002
F15 -0.00409 -0.00414 0.01113
F16 -0.00057 -0.00013 -0.00202
F17 -0.00084 0.00068 0.00048
F18 -0.00095 0.00443 -0.00326
F19 0.00001 0.00116 0.00092
F20 0.00116 -0.00083 0.00062
F21 -0.00144 0.00002 0.00091
F22 -0.00097 0.00606 -0.00223
F23 -0.00020 -0.00020 -0.00062
F24 -0.03165 -0.03884 0.02220
F25 0.00100 -0.00293 0.00106
F26 0.00039 0.00087 -0.00046
F27 0.00043 -0.00070 -0.00011
F28 0.00543 0.00183 0.00299
F29 -0.00309 -0.00404 0.00199
F30 -0.00247 -0.00823 -0.00039
F31 0.00158 0.00737 0.00106
F32 -0.00038 0.00054 -0.00378

F24 moved by -0.00121 -0.01495 -0.00001
K1 -0.00222 -0.00395 -0.00220
K2 -0.00069 0.00050 -0.00265
K3 0.00155 -0.00136 -0.00102
K4 0.00042 0.00122 -0.00053
K5 -0.00187 -0.00533 0.00194
K6 -0.00554 -0.00925 -0.00411
Rb1 0.00269 0.00176 -0.00023
Rb2 0.00409 -0.00483 -0.00060
Rb3 -0.00005 0.00002 0.00109
Rb4 0.00151 0.00372 -0.00231
Rb5 -0.00238 -0.00045 -0.00257
Rb6 0.00028 0.00199 0.00108
Tl1 -0.00046 -0.00381 -0.00219
Tl2 -0.02571 -0.03337 0.02002
Tl3 0.00089 0.02006 -0.01442
Tl4 -0.00047 0.00937 0.00550
Tl5 -0.00036 -0.00208 -0.00186
Tl6 -0.00286 0.00869 0.01016
Hg1 0.00102 0.00079 -0.00193
Hg2 0.00044 -0.00003 -0.00216
Hg3 0.00307 -0.00088 0.00899
Hg4 -0.00199 0.00107 0.00069
Hg5 0.00074 -0.00181 -0.00013
Hg6 0.00004 0.00057 0.00000
Hg7 0.00020 0.00126 0.00208
Au1 0.00038 -0.00046 -0.00094
Au2 0.00001 0.00021 0.00074
Au3 -0.00105 -0.00046 -0.00246
Au4 0.00039 -0.00087 0.00031
Au5 0.00047 0.00036 -0.00036
Au6 0.00079 0.00160 0.00102
Au7 0.00014 0.00042 -0.00022
F1 0.00057 0.00313 -0.00446
F2 -0.00016 0.00014 -0.00020
F3 0.00032 -0.00351 0.00278
F4 0.00496 -0.00548 0.00275
F5 0.00030 0.00011 0.00049
F6 0.00079 0.00189 -0.00118
F7 -0.00007 0.00284 0.00320
F8 0.00044 -0.00062 0.00083
F9 0.00124 -0.00417 -0.00761
F10 -0.00035 -0.00025 0.00016
F11 -0.00352 -0.00343 0.00140
F12 0.00400 0.00596 0.00678
F13 0.00331 0.00007 -0.00284
F14 0.00322 -0.00428 -0.00088
F15 -0.00710 -0.00983 0.01134
F16 -0.00067 -0.00285 0.00005
F17 -0.00079 0.00073 0.00006
F18 -0.00121 0.00299 -0.00128
F19 0.00020 -0.00029 0.00084
F20 0.00084 0.00091 0.00223
F21 -0.00161 0.00283 0.00268
F22 0.00033 -0.00867 0.00602
F23 -0.00124 -0.00017 0.00474
F24 0.03578 0.04280 -0.02277
F25 0.00106 -0.00304 0.00112
F26 -0.00001 -0.00103 -0.00083
F27 0.00028 -0.00064 0.00015
F28 -0.00629 -0.00489 -0.00736
F29 -0.00490 0.01142 -0.00381
F30 -0.00427 -0.00896 -0.00296
F31 0.00113 0.00165 0.00022
F32 -0.00008 -0.00002 -0.00236

F24 moved by 0.00263 0.00471 0.01400
K1 0.00364 0.00207 0.00953
K2 -0.00061 0.00079 -0.00182
K3 0.00158 -0.00039 -0.00181
K4 0.00037 0.00081 -0.00109
K5 -0.00043 -0.00085 0.00413
K6 -0.00587 -0.01031 -0.00302
Rb1 0.00591 -0.00167 -0.00135
Rb2 0.00031 0.00176 0.00205
Rb3 0.00016 -0.00112 -0.00028
Rb4 0.00162 0.00135 -0.00175
Rb5 -0.00222 0.00094 -0.00205
Rb6 0.00011 -0.00147 0.00036
Tl1 -0.00419 -0.00481 -0.00590
Tl2 -0.00713 -0.00542 0.02219
Tl3 0.00078 0.01366 -0.01289
Tl4 -0.00028 0.00908 0.00348
Tl5 0.00016 0.00056 -0.00610
Tl6 -0.00260 0.00561 0.00702
Hg1 0.00097 0.00087 -0.00230
Hg2 0.00087 -0.00016 -0.00195
Hg3 0.00310 -0.00187 0.00767
Hg4 -0.00191 0.00110 0.00048
Hg5 0.00078 -0.00069 -0.00263
Hg6 0.00005 0.00058 -0.00080
Hg7 0.00024 0.00133 0.00203
Au1 0.00055 -0.00077 -0.00077
Au2 0.00004 -0.00008 0.00069
Au3 -0.00131 -0.00046 -0.00266
Au4 0.00034 -0.00070 0.00027
Au5 0.00060 0.00035 -0.00050
Au6 0.00034 0.00154 0.00108
Au7 0.00033 0.00073 -0.00057
F1 0.00055 0.00452 -0.00274
F2 0.00037 0.00056 0.00323
F3 -0.00055 -0.00027 0.00287
F4 0.00357 -0.00317 0.00115
F5 0.00023 0.00027 0.00064
F6 -0.00306 -0.00006 0.00701
F7 -0.00111 0.00473 0.00442
F8 0.00048 -0.00064 0.00136
F9 0.00060 -0.00516 -0.00359
F10 -0.00053 -0.00049 0.00136
F11 -0.00357 -0.00362 0.00178
F12 -0.00053 -0.00077 0.01187
F13 0.00334 0.00036 -0.00286
F14 0.00318 -0.00139 0.00123
F15 -0.00495 -0.00634 0.01007
F16 -0.00065 -0.00208 -0.00120
F17 -0.00094 0.00069 0.00086
F18 -0.00125 0.00337 -0.00166
F19 -0.00001 0.00054 0.00107
F20 0.00299 -0.00062 0.00322
F21 -0.00131 0.00053 0.00065
F22 0.00020 -0.00451 0.00058
F23 -0.00213 -0.00180 0.00430
F24 0.01153 0.00361 -0.04363
F25 0.00107 -0.00305 0.00134
F26 0.00023 0.00017 -0.00085
F27 0.00040 -0.00068 0.00078
F28 0.00216 -0.00025 -0.00671
F29 -0.00601 0.00433 -0.00559
F30 -0.00193 -0.00585 0.00061
F31 0.00129 0.00513 0.00005
F32 -0.00001 -0.00044 -0.00234

F24 moved by -0.00263 -0.00471 -0.01400
K1 -0.00332 -0.00101 -0.00923
K2 -0.00003 -0.00120 -0.00126
K3 0.00032 -0.00129 0.00127
K4 0.00045 0.00114 -0.00037
K5 -0.00113 -0.00318 -0.00161
K6 -0.00632 -0.01092 -0.00320
Rb1 0.00395 0.00154 -0.00439
Rb2 0.00025 0.00081 -0.00326
Rb3 -0.00018 0.00041 0.00088
Rb4 0.00202 0.00176 -0.00234
Rb5 -0.00089 -0.00184 -0.00013
Rb6 0.00035 0.00054 -0.00040
Tl1 0.00089 -0.00139 -0.00210
Tl2 0.01333 0.00036 -0.02186
Tl3 0.00087 0.01547 -0.01606
Tl4 -0.00062 0.00974 0.00730
Tl5 -0.00091 -0.00132 0.00298
Tl6 -0.00264 0.00969 0.01128
Hg1 0.00084 0.00036 -0.00107
Hg2 0.00000 -0.00147 -0.00022
Hg3 0.00295 -0.00116 0.00987
Hg4 -0.00208 0.00105 0.00130
Hg5 0.00054 -0.00200 0.00117
Hg6 0.00017 0.00068 0.00045
Hg7 0.00019 0.00064 0.00355
Au1 0.00012 -0.00038 -0.00037
Au2 -0.00008 0.00039 0.00085
Au3 -0.00092 -0.00041 -0.00238
Au4 0.00049 -0.00101 0.00028
Au5 0.00039 0.00041 -0.00033
Au6 0.00125 0.00158 0.00119
Au7 -0.00003 0.00017 -0.00006
F1 0.00082 0.00375 -0.00463
F2 -0.00057 -0.00115 -0.00130
F3 -0.00009 -0.00192 0.00370
F4 0.00406 -0.00374 0.00324
F5 0.00044 0.00007 -0.00030
F6 0.00346 -0.00046 -0.00545
F7 -0.00054 0.00325 0.00329
F8 0.00043 -0.00043 0.00060
F9 0.00119 -0.00492 -0.00941
F10 -0.00013 -0.00050 -0.00045
F11 -0.00341 -0.00306 0.00028
F12 0.00315 0.00262 -0.01026
F13 0.00321 0.00083 -0.00391
F14 0.00330 -0.00567 -0.00212
F15 -0.00623 -0.00761 0.01241
F16 -0.00059 -0.00091 -0.00081
F17 -0.00069 0.00072 -0.00032
F18 -0.00091 0.00406 -0.00286
F19 0.00023 0.00033 0.00068
F20 -0.00094 0.00067 -0.00036
F21 -0.00169 0.00235 0.00294
F22 -0.00083 0.00178 0.00331
F23 0.00068 0.00139 -0.00019
F24 -0.00709 0.00056 0.04127
F25 0.00099 -0.00292 0.00083
F26 0.00016 -0.00032 -0.00047
F27 0.00031 -0.00066 -0.00075
F28 -0.00308 -0.00284 0.00215
F29 -0.00201 0.00305 0.00378
F30 -0.00485 -0.01135 -0.00396
F31 0.00142 0.00387 0.00123
F32 -0.00045 0.00096 -0.00380

F25 moved by 0.01500 0.00002 0.00002
K1 0.00001 0.00056 -0.00028
K2 -0.00021 -0.00038 -0.00094
K3 0.00043 -0.00060 0.00041
K4 0.00232 0.00075 -0.00139
K5 -0.00084 -0.00192 0.00109
K6 -0.00611 -0.01053 -0.00319
Rb1 0.00493 -0.00008 -0.00296
Rb2 0.00026 0.00132 -0.00066
Rb3 -0.00009 -0.00054 0.00012
Rb4 0.00183 0.00156 -0.00221
Rb5 -0.00136 -0.00026 -0.00116
Rb6 0.00031 -0.00052 0.00004
Tl1 -0.00166 -0.00326 -0.00399
Tl2 0.00312 -0.00247 -0.00001
Tl3 0.00055 0.01411 -0.01484
Tl4 0.00428 -0.00027 0.01156
Tl5 -0.00101 -0.00024 -0.00152
Tl6 -0.00261 0.00726 0.00873
Hg1 -0.00298 0.00190 -0.00338
Hg2 0.00172 -0.00187 -0.00190
Hg3 0.00320 -0.00155 0.00841
Hg4 0.00896 0.02494 0.00339
Hg5 0.00050 -0.00141 -0.00060
Hg6 -0.00072 -0.00122 -0.00075
Hg7 -0.00099 0.00050 0.00275
Au1 0.00013 0.00057 -0.00022
Au2 -0.00023 -0.00066 0.00093
Au3 -0.00131 -0.00015 -0.00211
Au4 -0.00082 -0.00296 -0.00001
Au5 0.00071 0.00144 -0.00042
Au6 0.00124 0.00028 0.00132
Au7 0.00140 0.00005 0.00048
F1 0.00077 0.00416 -0.00340
F2 -0.00028 -0.00034 0.00063
F3 -0.00033 -0.00103 0.00336
F4 0.00394 -0.00347 0.00222
F5 0.00890 0.00386 -0.00763
F6 0.00021 -0.00043 0.00109
F7 -0.00080 0.00403 0.00402
F8 0.00175 -0.00006 0.00150
F9 0.00074 -0.00437 -0.00680
F10 0.00010 -0.00085 0.00034
F11 0.00250 -0.00180 0.00331
F12 0.00131 0.00087 0.00085
F13 0.00323 0.00042 -0.00328
F14 0.00319 -0.00341 -0.00026
F15 -0.00568 -0.00698 0.01144
F16 0.00010 -0.00111 0.00044
F17 -0.00089 0.00325 0.00049
F18 -0.00095 0.00352 -0.00218
F19 -0.00060 0.00089 0.00112
F20 0.00112 -0.00006 0.00129
F21 -0.00153 0.00139 0.00178
F22 -0.00031 -0.00140 0.00198
F23 -0.00138 -0.00098 0.00257
F24 0.00246 0.00214 -0.00066
F25 -0.03726 -0.02977 0.00415
F26 0.00053 0.00007 -0.00102
F27 0.01054 0.00894 -0.00692
F28 -0.00047 -0.00155 -0.00221
F29 -0.00395 0.00365 -0.00087
F30 -0.00339 -0.00833 -0.00165
F31 0.00138 0.00452 0.00072
F32 0.00006 -0.00015 -0.00307

F25 moved by -0.01500 -0.00002 -0.00002
K1 -0.00020 0.00039 -0.00037
K2 -0.00042 -0.00004 -0.00215
K3 0.00147 -0.00109 -0.00095
K4 -0.00147 0.00118 -0.00014
K5 -0.00074 -0.00212 0.00142
K6 -0.00609 -0.01071 -0.00301
Rb1 0.00491 0.00003 -0.00273
Rb2 0.00029 0.00126 -0.00054
Rb3 0.00006 -0.00016 0.00048
Rb4 0.00181 0.00154 -0.00187
Rb5 -0.00174 -0.00064 -0.00101
Rb6 0.00016 -0.00041 -0.00010
Tl1 -0.00166 -0.00292 -0.00396
Tl2 0.00311 -0.00262 0.00007
Tl3 0.00110 0.01502 -0.01411
Tl4 -0.00540 0.01944 -0.00094
Tl5 0.00028 -0.00053 -0.00158
Tl6 -0.00264 0.00804 0.00960
Hg1 0.00445 -0.00065 0.00001
Hg2 -0.00087 0.00028 -0.00030
Hg3 0.00285 -0.00147 0.00915
Hg4 -0.01294 -0.02211 -0.00163
Hg5 0.00083 -0.00127 -0.00086
Hg6 0.00095 0.00253 0.00040
Hg7 0.00141 0.00144 0.00283
Au1 0.00055 -0.00174 -0.00092
Au2 0.00023 0.00093 0.00057
Au3 -0.00092 -0.00073 -0.00295
Au4 0.00167 0.00129 0.00057
Au5 0.00028 -0.00071 -0.00041
Au6 0.00035 0.00285 0.00094
Au7 -0.00114 0.00090 -0.00112
F1 0.00061 0.00411 -0.00399
F2 0.00008 -0.00027 0.00130
F3 -0.00031 -0.00116 0.00322
F4 0.00368 -0.00344 0.00218
F5 -0.00815 -0.00341 0.00780
F6 0.00026 -0.00010 0.00038
F7 -0.00086 0.00396 0.00367
F8 -0.00084 -0.00104 0.00044
F9 0.00104 -0.00573 -0.00620
F10 -0.00076 -0.00014 0.00057
F11 -0.00935 -0.00480 -0.00116
F12 0.00118 0.00089 0.00095
F13 0.00332 0.00078 -0.00351
F14 0.00329 -0.00366 -0.00064
F15 -0.00549 -0.00698 0.01102
F16 -0.00135 -0.00189 -0.00245
F17 -0.00072 -0.00186 0.00005
F18 -0.00121 0.00393 -0.00235
F19 0.00082 -0.00003 0.00063
F20 0.00089 0.00014 0.00156
F21 -0.00147 0.00147 0.00179
F22 -0.00033 -0.00127 0.00187
F23 -0.00005 0.00062 0.00153
F24 0.00254 0.00219 -0.00077
F25 0.03989 0.02288 -0.00181
F26 -0.00014 -0.00023 -0.00028
F27 -0.01012 -0.01063 0.00725
F28 -0.00048 -0.00152 -0.00223
F29 -0.00398 0.00367 -0.00096
F30 -0.00336 -0.00887 -0.00170
F31 0.00134 0.00450 0.00056
F32 -0.00051 0.00067 -0.00308

F25 moved by 0.00121 0.01495 0.00001
K1 -0.00018 0.00022 -0.00041
K2 -0.00014 -0.00022 -0.00059
K3 0.00075 -0.00025 0.00020
K4 0.00084 0.00334 -0.00044
K5 -0.00078 -0.00213 0.00143
K6 -0.00605 -0.01062 -0.00311
Rb1 0.00493 -0.00006 -0.00272
Rb2 0.00028 0.00126 -0.00059
Rb3 -0.00029 -0.00037 -0.00033
Rb4 0.00178 0.00156 -0.00197
Rb5 -0.00157 -0.00047 -0.00132
Rb6 0.00023 -0.00035 -0.00021
Tl1 -0.00178 -0.00307 -0.00358
Tl2 0.00313 -0.00257 0.00018
Tl3 0.00082 0.01515 -0.01420
Tl4 -0.00248 0.05592 -0.01409
Tl5 0.00022 -0.00078 -0.00157
Tl6 -0.00237 0.00784 0.00913
Hg1 -0.00259 0.00445 -0.00322
Hg2 -0.00033 0.00023 -0.00049
Hg3 0.00345 -0.00045 0.00807
Hg4 0.02027 0.05504 0.00471
Hg5 0.00146 -0.00042 -0.00105
Hg6 -0.00065 -0.00100 -0.00073
Hg7 0.00013 0.00044 0.00187
Au1 -0.00162 0.00399 0.00230
Au2 0.00287 -0.00526 -0.00266
Au3 -0.00261 0.00063 -0.00322
Au4 -0.00331 -0.00773 0.00084
Au5 -0.00035 -0.00460 -0.00024
Au6 0.00021 -0.00028 0.00165
Au7 -0.00141 0.00133 -0.00061
F1 0.00073 0.00388 -0.00365
F2 -0.00019 -0.00007 0.00107
F3 -0.00027 -0.00123 0.00336
F4 0.00381 -0.00359 0.00200
F5 0.00940 -0.00091 -0.00936
F6 0.00031 0.00011 0.00027
F7 -0.00085 0.00398 0.00376
F8 0.00054 -0.00134 0.00129
F9 -0.00002 -0.00666 -0.00524
F10 -0.00071 0.00015 0.00070
F11 -0.00023 -0.00352 0.00256
F12 0.00124 0.00083 0.00074
F13 0.00322 0.00057 -0.00325
F14 0.00339 -0.00315 -0.00017
F15 -0.00552 -0.00698 0.01108
F16 -0.00077 -0.00182 -0.00194
F17 0.00021 0.00523 0.00016
F18 -0.00135 0.00474 -0.00236
F19 0.00026 -0.00044 0.00099
F20 0.00096 0.00045 0.00157
F21 -0.00153 0.00140 0.00177
F22 -0.00031 -0.00135 0.00191
F23 -0.00075 0.00001 0.00191
F24 0.00255 0.00222 -0.00081
F25 -0.02936 -0.10418 0.03072
F26 -0.00001 -0.00058 -0.00033
F27 0.00892 0.00273 -0.00458
F28 -0.00047 -0.00150 -0.00219
F29 -0.00396 0.00371 -0.00102
F30 -0.00347 -0.00813 -0.00164
F31 0.00134 0.00446 0.00063
F32 -0.00006 0.00016 -0.00294

F25 moved by -0.00121 -0.01495 -0.00001
K1 0.00000 0.00073 -0.00023
K2 -0.00050 -0.00020 -0.00251
K3 0.00114 -0.00146 -0.00071
K4 0.00006 -0.00149 -0.00117
K5 -0.00080 -0.00191 0.00106
K6 -0.00615 -0.01061 -0.00310
Rb1 0.00491 0.00001 -0.00298
Rb2 0.00027 0.00132 -0.00062
Rb3 0.00027 -0.00034 0.00093
Rb4 0.00186 0.00154 -0.00212
Rb5 -0.00153 -0.00041 -0.00084
Rb6 0.00024 -0.00060 0.00014
Tl1 -0.00155 -0.00313 -0.00439
Tl2 0.00310 -0.00253 -0.00013
Tl3 0.00082 0.01397 -0.01480
Tl4 0.00198 -0.04037 0.02757
Tl5 -0.00099 0.00001 -0.00152
Tl6 -0.00289 0.00743 0.00914
Hg1 0.00424 -0.00321 -0.00018
Hg2 0.00118 -0.00185 -0.00173
Hg3 0.00260 -0.00256 0.00949
Hg4 -0.02210 -0.04829 -0.00273
Hg5 -0.00015 -0.00229 -0.00038
Hg6 0.00087 0.00220 0.00040
Hg7 0.00028 0.00157 0.00374
Au1 0.00222 -0.00500 -0.00337
Au2 -0.00286 0.00548 0.00421
Au3 0.00043 -0.00150 -0.00180
Au4 0.00408 0.00586 -0.00036
Au5 0.00140 0.00540 -0.00056
Au6 0.00139 0.00342 0.00060
Au7 0.00167 -0.00038 -0.00002
F1 0.00062 0.00438 -0.00372
F2 -0.00001 -0.00051 0.00083
F3 -0.00037 -0.00096 0.00323
F4 0.00382 -0.00333 0.00241
F5 -0.00857 0.00105 0.00949
F6 0.00016 -0.00065 0.00121
F7 -0.00081 0.00401 0.00396
F8 0.00035 0.00032 0.00065
F9 0.00180 -0.00342 -0.00776
F10 0.00006 -0.00115 0.00018
F11 -0.00675 -0.00326 -0.00050
F12 0.00125 0.00094 0.00107
F13 0.00334 0.00058 -0.00350
F14 0.00311 -0.00391 -0.00072
F15 -0.00566 -0.00698 0.01140
F16 -0.00046 -0.00117 -0.00002
F17 -0.00187 -0.00395 0.00031
F18 -0.00081 0.00267 -0.00217
F19 -0.00004 0.00131 0.00079
F20 0.00105 -0.00039 0.00127
F21 -0.00147 0.00147 0.00179
F22 -0.00034 -0.00132 0.00195
F23 -0.00069 -0.00043 0.00221
F24 0.00245 0.00211 -0.00062
F25 0.02913 0.09734 -0.03117
F26 0.00040 0.00043 -0.00096
F27 -0.00844 -0.00397 0.00468
F28 -0.00047 -0.00157 -0.00224
F29 -0.00397 0.00362 -0.00081
F30 -0.00329 -0.00905 -0.00169
F31 0.00137 0.00456 0.00067
F32 -0.00039 0.00034 -0.00322

F25 moved by 0.00263 0.00471 0.01400
K1 -0.00006 0.00050 -0.00035
K2 -0.00019 0.00057 -0.00211
K3 0.00118 -0.00066 -0.00051
K4 0.00129 0.00070 -0.00006
K5 -0.00080 -0.00174 0.00092
K6 -0.00611 -0.01063 -0.00346
Rb1 0.00493 0.00006 -0.00327
Rb2 0.00027 0.00109 -0.00090
Rb3 -0.00036 -0.00123 -0.00023
Rb4 0.00184 0.00156 -0.00250
Rb5 -0.00176 -0.00074 -0.00188
Rb6 0.00022 -0.00082 -0.00074
Tl1 -0.00157 -0.00304 -0.00451
Tl2 0.00311 -0.00269 -0.00074
Tl3 0.00092 0.01460 -0.01622
Tl4 0.00355 -0.01098 0.02572
Tl5 -0.00044 -0.00008 -0.00085
Tl6 -0.00266 0.00753 0.00848
Hg1 -0.00085 0.00125 0.00113
Hg2 -0.00030 0.00022 -0.00161
Hg3 0.00342 -0.00163 0.00817
Hg4 0.00979 0.03062 0.00711
Hg5 0.00081 -0.00280 0.00024
Hg6 -0.00094 -0.00114 0.00160
Hg7 0.00003 0.00018 0.00307
Au1 -0.00078 0.00160 0.00019
Au2 -0.00141 0.00071 0.00143
Au3 -0.00149 0.00011 -0.00227
Au4 -0.00033 -0.00313 -0.00032
Au5 0.00045 0.00136 -0.00034
Au6 0.00119 0.00047 0.00136
Au7 0.00065 0.00107 0.00029
F1 0.00078 0.00414 -0.00318
F2 -0.00014 0.00135 0.00039
F3 -0.00034 -0.00092 0.00371
F4 0.00396 -0.00363 0.00267
F5 -0.00303 -0.00543 -0.00083
F6 0.00030 0.00000 0.00058
F7 -0.00078 0.00392 0.00432
F8 -0.00056 0.00022 -0.00014
F9 0.00132 -0.00663 -0.00677
F10 -0.00015 0.00008 -0.00007
F11 0.00128 -0.00238 0.00085
F12 0.00135 0.00090 0.00122
F13 0.00338 0.00035 -0.00321
F14 0.00328 -0.00357 -0.00036
F15 -0.00577 -0.00719 0.01176
F16 -0.00026 -0.00145 0.00019
F17 0.00102 0.00666 -0.00092
F18 -0.00090 0.00346 -0.00229
F19 0.00154 -0.00091 0.00166
F20 0.00075 -0.00036 0.00110
F21 -0.00161 0.00146 0.00207
F22 -0.00031 -0.00127 0.00221
F23 -0.00084 -0.00128 0.00208
F24 0.00246 0.00215 -0.00046
F25 -0.01143 -0.00983 -0.02549
F26 -0.00037 -0.00029 0.00055
F27 -0.00147 -0.00171 -0.00270
F28 -0.00043 -0.00130 -0.00189
F29 -0.00404 0.00365 -0.00062
F30 -0.00341 -0.00858 -0.00148
F31 0.00139 0.00472 0.00119
F32 -0.00056 0.00077 -0.00296

F25 moved by -0.00263 -0.00471 -0.01400
K1 -0.00012 0.00045 -0.00029
K2 -0.00046 -0.00101 -0.00098
K3 0.00072 -0.00102 -0.00001
K4 -0.00035 0.00110 -0.00165
K5 -0.00078 -0.00230 0.00158
K6 -0.00609 -0.01061 -0.00274
Rb1 0.00491 -0.00011 -0.00242
Rb2 0.00027 0.00149 -0.00031
Rb3 0.00034 0.00054 0.00084
Rb4 0.00180 0.00154 -0.00157
Rb5 -0.00134 -0.00016 -0.00031
Rb6 0.00025 -0.00011 0.00069
Tl1 -0.00175 -0.00314 -0.00346
Tl2 0.00312 -0.00240 0.00080
Tl3 0.00073 0.01452 -0.01273
Tl4 -0.00448 0.02946 -0.01502
Tl5 -0.00031 -0.00069 -0.00226
Tl6 -0.00258 0.00777 0.00986
Hg1 0.00271 -0.00003 -0.00452
Hg2 0.00122 -0.00189 -0.00057
Hg3 0.00263 -0.00140 0.00939
Hg4 -0.01360 -0.02811 -0.00568
Hg5 0.00050 0.00014 -0.00170
Hg6 0.00119 0.00242 -0.00199
Hg7 0.00039 0.00178 0.00252
Au1 0.00145 -0.00276 -0.00131
Au2 0.00140 -0.00041 0.00009
Au3 -0.00074 -0.00099 -0.00278
Au4 0.00119 0.00146 0.00085
Au5 0.00054 -0.00061 -0.00048
Au6 0.00040 0.00266 0.00090
Au7 -0.00035 -0.00018 -0.00092
F1 0.00060 0.00413 -0.00421
F2 -0.00006 -0.00198 0.00153
F3 -0.00030 -0.00126 0.00286
F4 0.00366 -0.00328 0.00172
F5 0.00372 0.00579 0.00126
F6 0.00017 -0.00054 0.00090
F7 -0.00088 0.00407 0.00337
F8 0.00148 -0.00128 0.00212
F9 0.00045 -0.00350 -0.00620
F10 -0.00051 -0.00108 0.00098
F11 -0.00816 -0.00427 0.00122
F12 0.00114 0.00086 0.00058
F13 0.00317 0.00085 -0.00357
F14 0.00320 -0.00350 -0.00054
F15 -0.00541 -0.00677 0.01070
F16 -0.00098 -0.00154 -0.00218
F17 -0.00270 -0.00537 0.00147
F18 -0.00126 0.00398 -0.00224
F19 -0.00135 0.00181 0.00007
F20 0.00127 0.00044 0.00175
F21 -0.00139 0.00141 0.00149
F22 -0.00033 -0.00140 0.00165
F23 -0.00060 0.00089 0.00203
F24 0.00254 0.00218 -0.00097
F25 0.01300 0.00403 0.02833
F26 0.00077 0.00014 -0.00187
F27 0.00224 0.00040 0.00269
F28 -0.00051 -0.00177 -0.00255
F29 -0.00389 0.00368 -0.00121
F30 -0.00335 -0.00863 -0.00187
F31 0.00132 0.00430 0.00009
F32 0.00010 -0.00023 -0.00319

F26 moved by 0.01500 0.00002 0.00002
K1 -0.00040 0.00027 -0.00031
K2 0.00099 0.00268 -0.00142
K3 0.00095 -0.00086 -0.00021
K4 0.00229 0.00102 -0.00105
K5 -0.00092 -0.00283 0.00153
K6 -0.00590 -0.01053 -0.00310
Rb1 0.00484 -0.00006 -0.00283
Rb2 0.00078 0.00213 -0.00024
Rb3 0.00968 -0.00787 0.00390
Rb4 0.00137 0.00168 -0.00133
Rb5 -0.00157 -0.00042 -0.00100
Rb6 0.01252 0.00558 0.00917
Tl1 -0.00163 -0.00319 -0.00378
Tl2 0.00292 -0.00324 -0.00070
Tl3 0.02557 0.02749 -0.03968
Tl4 -0.00057 0.00921 0.00592
Tl5 -0.00019 -0.00016 -0.00212
Tl6 -0.00255 0.00760 0.00961
Hg1 0.00136 0.00073 -0.00181
Hg2 -0.00297 -0.00071 -0.00353
Hg3 0.00301 -0.00151 0.00898
Hg4 -0.00230 0.00160 0.00160
Hg5 0.00074 -0.00204 -0.00004
Hg6 0.00019 0.00063 -0.00049
Hg7 0.00024 0.00101 0.00286
Au1 0.00032 -0.00050 -0.00045
Au2 0.00003 0.00017 0.00076
Au3 -0.00107 -0.00045 -0.00253
Au4 0.00041 -0.00091 0.00031
Au5 0.00045 0.00035 -0.00039
Au6 0.00078 0.00158 0.00110
Au7 0.00027 0.00042 -0.00027
F1 0.00070 0.00416 -0.00387
F2 0.00176 0.00139 -0.00025
F3 0.01070 -0.00761 -0.00258
F4 -0.00121 -0.00525 0.00580
F5 0.00005 -0.00094 -0.00138
F6 0.00012 -0.00106 0.00093
F7 -0.00101 0.00411 0.00333
F8 -0.00074 -0.00043 0.00123
F9 0.00092 -0.00506 -0.00675
F10 -0.00119 -0.00053 0.00066
F11 -0.00360 -0.00338 0.00097
F12 0.00125 0.00091 0.00085
F13 0.00324 0.00060 -0.00359
F14 0.00324 -0.00354 -0.00066
F15 -0.00585 -0.00693 0.01058
F16 0.00247 0.01038 0.00199
F17 0.00030 0.00111 0.00075
F18 -0.00107 0.00372 -0.00239
F19 0.00628 -0.00118 -0.00013
F20 0.00056 0.00020 0.00162
F21 -0.00175 0.00139 0.00185
F22 0.00016 -0.00137 0.00221
F23 0.00024 -0.00018 0.00221
F24 0.00289 0.00233 -0.00081
F25 0.00137 -0.00322 0.00050
F26 -0.05947 -0.01617 0.01632
F27 0.00043 -0.00071 0.00002
F28 -0.00081 0.00007 -0.00122
F29 -0.00420 0.00397 -0.00096
F30 -0.00342 -0.00863 -0.00178
F31 -0.00180 0.00267 -0.00076
F32 -0.00023 0.00026 -0.00314

F26 moved by -0.01500 -0.00002 -0.00002
K1 0.00021 0.00069 -0.00033
K2 -0.00169 -0.00306 -0.00165
K3 0.00094 -0.00083 -0.00032
K4 -0.00160 0.00089 -0.00021
K5 -0.00065 -0.00120 0.00097
K6 -0.00630 -0.01071 -0.00312
Rb1 0.00500 0.00002 -0.00287
Rb2 -0.00022 0.00043 -0.00097
Rb3 -0.00921 0.00669 -0.00303
Rb4 0.00228 0.00141 -0.00275
Rb5 -0.00153 -0.00048 -0.00118
Rb6 -0.01281 -0.00694 -0.00986
Tl1 -0.00169 -0.00300 -0.00418
Tl2 0.00331 -0.00184 0.00077
Tl3 -0.02387 0.00207 0.00977
Tl4 -0.00033 0.00961 0.00485
Tl5 -0.00056 -0.00060 -0.00097
Tl6 -0.00269 0.00769 0.00870
Hg1 0.00046 0.00050 -0.00156
Hg2 0.00388 -0.00097 0.00136
Hg3 0.00304 -0.00152 0.00857
Hg4 -0.00169 0.00054 0.00018
Hg5 0.00057 -0.00064 -0.00142
Hg6 0.00005 0.00063 0.00013
Hg7 0.00018 0.00097 0.00273
Au1 0.00036 -0.00065 -0.00068
Au2 -0.00007 0.00014 0.00078
Au3 -0.00116 -0.00042 -0.00252
Au4 0.00042 -0.00080 0.00024
Au5 0.00054 0.00041 -0.00044
Au6 0.00081 0.00155 0.00116
Au7 0.00004 0.00049 -0.00037
F1 0.00068 0.00411 -0.00351
F2 -0.00194 -0.00202 0.00218
F3 -0.01130 0.00541 0.00903
F4 0.00894 -0.00169 -0.00140
F5 0.00063 0.00128 0.00171
F6 0.00034 0.00052 0.00054
F7 -0.00065 0.00387 0.00438
F8 0.00165 -0.00063 0.00071
F9 0.00086 -0.00503 -0.00626
F10 0.00053 -0.00047 0.00024
F11 -0.00338 -0.00331 0.00109
F12 0.00124 0.00085 0.00095
F13 0.00330 0.00060 -0.00319
F14 0.00323 -0.00353 -0.00023
F15 -0.00534 -0.00702 0.01188
F16 -0.00377 -0.01328 -0.00402
F17 -0.00193 0.00029 -0.00019
F18 -0.00109 0.00371 -0.00213
F19 -0.00614 0.00210 0.00192
F20 0.00145 -0.00014 0.00122
F21 -0.00125 0.00149 0.00171
F22 -0.00080 -0.00131 0.00164
F23 -0.00168 -0.00021 0.00189
F24 0.00210 0.00200 -0.00062
F25 0.00070 -0.00275 0.00168
F26 0.06018 0.01641 -0.01644
F27 0.00028 -0.00063 0.00001
F28 -0.00012 -0.00316 -0.00322
F29 -0.00373 0.00335 -0.00087
F30 -0.00334 -0.00857 -0.00156
F31 0.00453 0.00640 0.00210
F32 -0.00022 0.00026 -0.00301

F26 moved by 0.00121 0.01495 0.00001
K1 -0.00016 -0.00137 -0.00043
K2 0.00189 -0.00078 -0.00341
K3 0.00094 -0.00090 -0.00020
K4 0.00053 0.00416 -0.00021
K5 -0.00122 -0.00416 0.00197
K6 -0.00599 -0.01035 -0.00319
Rb1 0.00510 -0.00060 -0.00155
Rb2 0.00093 0.00009 -0.00238
Rb3 -0.00467 0.00478 -0.00139
Rb4 0.00150 0.00225 -0.00166
Rb5 -0.00156 -0.00046 -0.00116
Rb6 0.00658 0.00496 0.00425
Tl1 -0.00169 -0.00339 -0.00361
Tl2 0.00299 -0.00444 -0.00098
Tl3 0.01454 0.04288 -0.04062
Tl4 -0.00045 0.00965 0.00602
Tl5 -0.00033 -0.00365 -0.00174
Tl6 -0.00262 0.00777 0.01005
Hg1 0.00123 0.00208 -0.00194
Hg2 -0.00303 -0.00042 -0.00604
Hg3 0.00310 -0.00142 0.00913
Hg4 -0.00162 0.00095 -0.00003
Hg5 0.00049 -0.00346 0.00156
Hg6 -0.00019 0.00010 0.00135
Hg7 0.00014 0.00100 0.00278
Au1 0.00041 -0.00051 -0.00061
Au2 0.00004 0.00019 0.00077
Au3 -0.00099 -0.00056 -0.00248
Au4 0.00038 -0.00100 0.00040
Au5 0.00045 0.00034 -0.00024
Au6 0.00075 0.00160 0.00109
Au7 0.00024 0.00027 -0.00009
F1 0.00064 0.00399 -0.00413
F2 -0.00006 0.00295 -0.00129
F3 0.00274 -0.00812 0.00548
F4 -0.00242 0.00063 -0.00477
F5 -0.00017 0.00002 0.00243
F6 0.00023 0.00191 0.00029
F7 -0.00081 0.00384 0.00275
F8 -0.00007 -0.00134 -0.00089
F9 0.00097 -0.00503 -0.00694
F10 -0.00027 0.00158 -0.00109
F11 -0.00353 -0.00339 0.00116
F12 0.00126 0.00115 0.00086
F13 0.00325 0.00053 -0.00350
F14 0.00324 -0.00362 -0.00076
F15 -0.00569 -0.00806 0.01023
F16 0.01083 0.01487 0.00185
F17 -0.00074 0.00123 -0.00159
F18 -0.00113 0.00374 -0.00226
F19 0.00031 -0.00260 0.00151
F20 0.00156 0.00182 0.00215
F21 -0.00157 0.00164 0.00207
F22 -0.00022 -0.00129 0.00246
F23 -0.00140 0.00144 0.00316
F24 0.00272 0.00312 -0.00082
F25 0.00121 -0.00352 0.00095
F26 -0.02117 -0.04944 0.03203
F27 0.00035 -0.00092 -0.00009
F28 0.00003 0.00008 -0.00070
F29 -0.00425 0.00486 -0.00131
F30 -0.00330 -0.00865 -0.00201
F31 -0.00006 0.00067 0.00053
F32 -0.00023 0.00028 -0.00311

F26 moved by -0.00121 -0.01495 -0.00001
K1 -0.00002 0.00232 -0.00021
K2 -0.00260 0.00058 0.00035
K3 0.00096 -0.00078 -0.00032
K4 0.00029 -0.00222 -0.00124
K5 -0.00036 0.00012 0.00055
K6 -0.00621 -0.01089 -0.00302
Rb1 0.00474 0.00056 -0.00414
Rb2 -0.00039 0.00247 0.00120
Rb3 0.00488 -0.00559 0.00210
Rb4 0.00216 0.00085 -0.00243
Rb5 -0.00154 -0.00044 -0.00102
Rb6 -0.00626 -0.00588 -0.00442
Tl1 -0.00164 -0.00280 -0.00435
Tl2 0.00324 -0.00066 0.00105
Tl3 -0.01241 -0.01371 0.01063
Tl4 -0.00045 0.00917 0.00475
Tl5 -0.00043 0.00288 -0.00137
Tl6 -0.00263 0.00753 0.00826
Hg1 0.00059 -0.00085 -0.00142
Hg2 0.00388 -0.00119 0.00385
Hg3 0.00295 -0.00161 0.00841
Hg4 -0.00237 0.00120 0.00181
Hg5 0.00084 0.00078 -0.00302
Hg6 0.00042 0.00116 -0.00171
Hg7 0.00028 0.00097 0.00281
Au1 0.00027 -0.00065 -0.00053
Au2 -0.00007 0.00012 0.00077
Au3 -0.00124 -0.00031 -0.00257
Au4 0.00045 -0.00071 0.00015
Au5 0.00054 0.00042 -0.00059
Au6 0.00084 0.00152 0.00117
Au7 0.00006 0.00064 -0.00053
F1 0.00073 0.00428 -0.00324
F2 -0.00016 -0.00358 0.00322
F3 -0.00343 0.00600 0.00111
F4 0.01000 -0.00753 0.00907
F5 0.00083 0.00030 -0.00209
F6 0.00025 -0.00245 0.00119
F7 -0.00085 0.00415 0.00496
F8 0.00098 0.00028 0.00284
F9 0.00081 -0.00505 -0.00607
F10 -0.00038 -0.00259 0.00201
F11 -0.00345 -0.00329 0.00090
F12 0.00123 0.00062 0.00094
F13 0.00329 0.00067 -0.00327
F14 0.00324 -0.00344 -0.00014
F15 -0.00550 -0.00592 0.01223
F16 -0.01174 -0.01743 -0.00389
F17 -0.00089 0.00018 0.00213
F18 -0.00103 0.00369 -0.00227
F19 -0.00008 0.00345 0.00022
F20 0.00046 -0.00175 0.00070
F21 -0.00143 0.00124 0.00150
F22 -0.00042 -0.00138 0.00140
F23 -0.00004 -0.00183 0.00096
F24 0.00227 0.00121 -0.00062
F25 0.00086 -0.00245 0.00122
F26 0.02084 0.04861 -0.03223
F27 0.00036 -0.00043 0.00013
F28 -0.00097 -0.00314 -0.00375
F29 -0.00368 0.00246 -0.00052
F30 -0.00345 -0.00856 -0.00133
F31 0.00280 0.00840 0.00079
F32 -0.00022 0.00024 -0.00304

F26 moved by 0.00263 0.00471 0.01400
K1 -0.00023 -0.00001 0.00104
K2 0.00117 -0.00248 0.00228
K3 0.00105 -0.00088 -0.00123
K4 0.00111 0.00177 0.00164
K5 -0.00061 -0.00166 0.00229
K6 -0.00646 -0.01070 -0.00549
Rb1 0.00469 0.00080 -0.00439
Rb2 0.00082 -0.00148 -0.00072
Rb3 0.00120 -0.00115 0.00451
Rb4 0.00219 0.00214 -0.00454
Rb5 -0.00164 -0.00050 -0.00219
Rb6 0.01519 0.00657 0.01389
Tl1 -0.00170 -0.00336 -0.00526
Tl2 0.00288 -0.00444 -0.00151
Tl3 -0.01824 0.00088 0.03722
Tl4 -0.00051 0.00965 0.00345
Tl5 -0.00041 -0.00013 -0.00013
Tl6 -0.00275 0.00777 0.00582
Hg1 -0.00032 -0.00075 -0.00389
Hg2 -0.00051 -0.00358 -0.00054
Hg3 0.00289 -0.00145 0.00715
Hg4 -0.00126 -0.00009 -0.00094
Hg5 0.00092 -0.00051 -0.00065
Hg6 0.00010 0.00228 -0.00163
Hg7 0.00016 0.00103 0.00170
Au1 0.00051 -0.00073 -0.00135
Au2 -0.00010 0.00014 0.00089
Au3 -0.00126 -0.00042 -0.00275
Au4 0.00043 -0.00079 0.00028
Au5 0.00052 0.00051 -0.00070
Au6 0.00080 0.00174 0.00117
Au7 0.00021 0.00004 -0.00053
F1 0.00059 0.00382 -0.00187
F2 0.00023 -0.00110 -0.00086
F3 -0.00653 0.00364 0.00358
F4 0.01033 -0.01187 0.00427
F5 -0.00063 0.00299 0.00356
F6 0.00022 -0.00005 -0.00122
F7 -0.00065 0.00310 0.00699
F8 0.00221 -0.00170 0.00497
F9 0.00075 -0.00483 -0.00492
F10 -0.00055 -0.00156 0.00066
F11 -0.00351 -0.00312 0.00183
F12 0.00147 0.00112 0.00179
F13 0.00330 0.00026 -0.00175
F14 0.00329 -0.00310 0.00095
F15 -0.00485 -0.00753 0.01065
F16 0.00075 -0.00043 -0.01156
F17 -0.00134 -0.00039 0.00134
F18 -0.00119 0.00342 -0.00084
F19 -0.00092 0.00111 -0.00105
F20 0.00089 0.00014 0.00060
F21 -0.00165 0.00195 0.00271
F22 -0.00044 -0.00039 0.00302
F23 -0.00094 0.00040 0.00092
F24 0.00263 0.00266 -0.00101
F25 0.00079 -0.00287 0.00213
F26 -0.00017 0.01048 -0.07402
F27 0.00060 -0.00088 0.00079
F28 -0.00015 0.00039 -0.00196
F29 -0.00429 0.00376 -0.00072
F30 -0.00336 -0.00792 -0.00052
F31 0.00233 0.00823 0.00868
F32 -0.00003 0.00002 -0.00205

F26 moved by -0.00263 -0.00471 -0.01400
K1 0.00005 0.00096 -0.00169
K2 -0.00182 0.00211 -0.00532
K3 0.00085 -0.00081 0.00070
K4 -0.00043 0.00014 -0.00288
K5 -0.00096 -0.00237 0.00021
K6 -0.00573 -0.01054 -0.00071
Rb1 0.00514 -0.00084 -0.00131
Rb2 -0.00027 0.00406 -0.00049
Rb3 -0.00121 0.00043 -0.00392
Rb4 0.00146 0.00094 0.00046
Rb5 -0.00146 -0.00039 0.00001
Rb6 -0.01559 -0.00786 -0.01436
Tl1 -0.00163 -0.00282 -0.00271
Tl2 0.00336 -0.00064 0.00156
Tl3 0.02128 0.02967 -0.06798
Tl4 -0.00039 0.00917 0.00732
Tl5 -0.00034 -0.00064 -0.00295
Tl6 -0.00250 0.00752 0.01249
Hg1 0.00212 0.00197 0.00050
Hg2 0.00137 0.00192 -0.00159
Hg3 0.00317 -0.00158 0.01039
Hg4 -0.00272 0.00223 0.00271
Hg5 0.00040 -0.00219 -0.00078
Hg6 0.00012 -0.00100 0.00127
Hg7 0.00027 0.00094 0.00389
Au1 0.00017 -0.00042 0.00021
Au2 0.00006 0.00017 0.00065
Au3 -0.00097 -0.00045 -0.00229
Au4 0.00040 -0.00092 0.00027
Au5 0.00047 0.00026 -0.00012
Au6 0.00079 0.00139 0.00109
Au7 0.00009 0.00086 -0.00010
F1 0.00079 0.00445 -0.00551
F2 -0.00043 0.00051 0.00276
F3 0.00594 -0.00587 0.00302
F4 -0.00279 0.00504 0.00015
F5 0.00128 -0.00262 -0.00318
F6 0.00025 -0.00048 0.00269
F7 -0.00100 0.00489 0.00072
F8 -0.00127 0.00061 -0.00295
F9 0.00103 -0.00525 -0.00808
F10 -0.00010 0.00058 0.00023
F11 -0.00347 -0.00356 0.00023
F12 0.00102 0.00064 0.00001
F13 0.00325 0.00094 -0.00502
F14 0.00319 -0.00397 -0.00185
F15 -0.00640 -0.00648 0.01187
F16 -0.00203 -0.00261 0.00952
F17 -0.00029 0.00179 -0.00081
F18 -0.00097 0.00401 -0.00369
F19 0.00115 -0.00025 0.00277
F20 0.00112 -0.00008 0.00223
F21 -0.00135 0.00091 0.00086
F22 -0.00020 -0.00229 0.00084
F23 -0.00050 -0.00079 0.00318
F24 0.00237 0.00167 -0.00042
F25 0.00127 -0.00310 0.00005
F26 0.00035 -0.01157 0.07471
F27 0.00011 -0.00047 -0.00075
F28 -0.00079 -0.00346 -0.00247
F29 -0.00364 0.00356 -0.00111
F30 -0.00340 -0.00928 -0.00283
F31 0.00038 0.00074 -0.00753
F32 -0.00043 0.00050 -0.00410

F27 moved by 0.01500 0.00002 0.00002
K1 0.00003 0.00056 -0.00019
K2 -0.00033 -0.00015 -0.00155
K3 0.00366 -0.00316 -0.00610
K4 -0.00056 0.00094 -0.00020
K5 -0.00083 -0.00199 0.00105
K6 -0.00606 -0.01040 -0.00313
Rb1 0.00488 -0.00009 -0.00294
Rb2 0.00026 0.00126 -0.00068
Rb3 0.00045 -0.00067 -0.00001
Rb4 0.00181 0.00164 -0.00221
Rb5 -0.00198 -0.00080 -0.00125
Rb6 0.00024 -0.00054 -0.00007
Tl1 -0.00107 -0.00291 -0.00486
Tl2 0.00316 -0.00259 0.00059
Tl3 0.00083 0.01457 -0.01500
Tl4 0.04918 -0.00794 0.00567
Tl5 -0.00105 -0.00047 -0.00148
Tl6 -0.00245 0.00688 0.00832
Hg1 0.00063 0.00189 -0.00470
Hg2 0.00177 -0.00050 -0.00295
Hg3 0.00306 -0.00128 0.00835
Hg4 -0.00401 -0.00038 0.00112
Hg5 -0.00010 -0.00227 -0.00010
Hg6 0.00111 -0.00198 -0.00005
Hg7 0.00033 0.00292 0.00318
Au1 0.00040 -0.00069 -0.00070
Au2 -0.00196 0.00872 0.00284
Au3 -0.00069 -0.00095 -0.00143
Au4 -0.00014 -0.00061 -0.00017
Au5 0.00104 -0.00013 0.00029
Au6 0.00150 0.00105 0.00081
Au7 0.00110 0.00079 0.00034
F1 0.00050 0.00410 -0.00348
F2 -0.00014 0.00012 0.00043
F3 -0.00033 -0.00111 0.00341
F4 0.00386 -0.00350 0.00231
F5 0.00132 -0.00005 -0.00078
F6 0.00019 -0.00043 0.00115
F7 -0.00087 0.00401 0.00399
F8 0.00507 0.00485 0.01048
F9 0.00422 -0.00514 -0.00084
F10 0.00063 -0.00038 0.00028
F11 0.00255 -0.01010 0.00010
F12 0.00192 0.00102 0.00024
F13 0.00336 0.00027 -0.00318
F14 0.00331 -0.00375 -0.00044
F15 -0.00565 -0.00709 0.01145
F16 -0.00052 -0.00147 -0.00059
F17 -0.00089 -0.00052 -0.00131
F18 -0.00083 0.00318 -0.00229
F19 -0.00017 0.00056 0.00105
F20 0.00130 -0.00009 0.00129
F21 -0.00175 0.00140 0.00150
F22 -0.00026 -0.00145 0.00194
F23 -0.00090 -0.00014 0.00232
F24 0.00255 0.00224 -0.00070
F25 0.01149 0.00506 -0.00565
F26 0.00027 -0.00009 -0.00040
F27 -0.07640 0.00914 0.00210
F28 -0.00046 -0.00150 -0.00223
F29 -0.00420 0.00382 -0.00082
F30 -0.00383 -0.00773 -0.00201
F31 0.00136 0.00451 0.00076
F32 -0.00093 -0.00050 -0.00288

F27 moved by -0.01500 -0.00002 -0.00002
K1 -0.00021 0.00040 -0.00045
K2 -0.00031 -0.00028 -0.00154
K3 -0.00174 0.00149 0.00570
K4 0.00138 0.00102 -0.00125
K5 -0.00075 -0.00205 0.00145
K6 -0.00614 -0.01084 -0.00308
Rb1 0.00495 0.00004 -0.00275
Rb2 0.00028 0.00131 -0.00053
Rb3 -0.00047 -0.00003 0.00061
Rb4 0.00184 0.00145 -0.00187
Rb5 -0.00112 -0.00010 -0.00093
Rb6 0.00023 -0.00040 0.00001
Tl1 -0.00225 -0.00328 -0.00311
Tl2 0.00307 -0.00250 -0.00053
Tl3 0.00082 0.01455 -0.01398
Tl4 -0.04525 0.02522 0.00539
Tl5 0.00029 -0.00030 -0.00163
Tl6 -0.00279 0.00840 0.01000
Hg1 0.00097 -0.00057 0.00119
Hg2 -0.00087 -0.00115 0.00076
Hg3 0.00299 -0.00174 0.00919
Hg4 0.00001 0.00248 0.00068
Hg5 0.00141 -0.00045 -0.00134
Hg6 -0.00089 0.00316 -0.00037
Hg7 0.00007 -0.00094 0.00240
Au1 0.00028 -0.00047 -0.00044
Au2 0.00187 -0.00824 -0.00125
Au3 -0.00152 0.00005 -0.00360
Au4 0.00098 -0.00109 0.00072
Au5 -0.00004 0.00089 -0.00112
Au6 0.00010 0.00206 0.00144
Au7 -0.00077 0.00013 -0.00095
F1 0.00088 0.00417 -0.00390
F2 -0.00007 -0.00072 0.00148
F3 -0.00031 -0.00108 0.00317
F4 0.00376 -0.00342 0.00208
F5 -0.00062 0.00040 0.00110
F6 0.00028 -0.00010 0.00034
F7 -0.00079 0.00398 0.00370
F8 -0.00413 -0.00591 -0.00869
F9 -0.00242 -0.00492 -0.01196
F10 -0.00126 -0.00061 0.00065
F11 -0.00959 0.00356 0.00199
F12 0.00058 0.00074 0.00155
F13 0.00319 0.00092 -0.00360
F14 0.00317 -0.00332 -0.00046
F15 -0.00553 -0.00687 0.01102
F16 -0.00071 -0.00151 -0.00138
F17 -0.00075 0.00195 0.00183
F18 -0.00133 0.00425 -0.00224
F19 0.00037 0.00032 0.00071
F20 0.00072 0.00016 0.00156
F21 -0.00125 0.00147 0.00206
F22 -0.00039 -0.00123 0.00192
F23 -0.00055 -0.00026 0.00180
F24 0.00244 0.00209 -0.00073
F25 -0.00917 -0.01069 0.00754
F26 0.00012 -0.00006 -0.00090
F27 0.07220 -0.00954 -0.00211
F28 -0.00048 -0.00157 -0.00221
F29 -0.00373 0.00350 -0.00101
F30 -0.00292 -0.00946 -0.00135
F31 0.00135 0.00451 0.00053
F32 0.00048 0.00100 -0.00327

F27 moved by 0.00121 0.01495 0.00001
K1 -0.00022 0.00033 -0.00048
K2 -0.00025 -0.00041 -0.00132
K3 -0.00045 0.00151 0.00383
K4 0.00060 0.00193 -0.00080
K5 -0.00077 -0.00216 0.00139
K6 -0.00606 -0.01098 -0.00306
Rb1 0.00489 0.00010 -0.00254
Rb2 0.00028 0.00128 -0.00059
Rb3 -0.00020 0.00022 -0.00009
Rb4 0.00181 0.00138 -0.00173
Rb5 -0.00170 -0.00077 -0.00146
Rb6 0.00022 -0.00029 0.00003
Tl1 -0.00155 -0.00253 -0.00370
Tl2 0.00310 -0.00255 -0.00029
Tl3 0.00093 0.01499 -0.01364
Tl4 -0.01227 0.02003 0.00410
Tl5 0.00061 -0.00033 -0.00189
Tl6 -0.00218 0.00732 0.01019
Hg1 0.00595 0.01883 -0.01040
Hg2 -0.00231 -0.00174 0.00209
Hg3 0.00312 -0.00202 0.00974
Hg4 -0.00150 -0.00229 0.00076
Hg5 0.00089 -0.00144 -0.00139
Hg6 0.00276 0.01687 0.00276
Hg7 0.00034 -0.00203 0.00274
Au1 0.00011 -0.00065 -0.00033
Au2 0.00112 0.00042 0.00071
Au3 -0.00095 -0.00210 -0.00146
Au4 -0.00006 -0.00156 0.00027
Au5 -0.00008 0.00387 -0.00045
Au6 0.00104 0.00163 0.00084
Au7 -0.00122 0.00137 -0.00118
F1 0.00053 0.00424 -0.00442
F2 -0.00006 -0.00062 0.00160
F3 -0.00029 -0.00122 0.00321
F4 0.00370 -0.00345 0.00196
F5 -0.00071 0.00061 0.00057
F6 0.00028 -0.00001 0.00017
F7 -0.00094 0.00409 0.00323
F8 0.00011 -0.00744 0.00075
F9 0.00216 -0.00730 -0.00588
F10 0.00017 0.00030 0.00251
F11 -0.00850 0.00090 0.00255
F12 0.00088 0.00074 0.00140
F13 0.00334 0.00102 -0.00341
F14 0.00358 -0.00401 -0.00114
F15 -0.00547 -0.00695 0.01092
F16 -0.00100 -0.00164 -0.00228
F17 -0.00323 0.00179 0.00265
F18 -0.00136 0.00482 -0.00241
F19 0.00067 -0.00012 0.00027
F20 0.00122 0.00033 0.00180
F21 -0.00144 0.00144 0.00197
F22 -0.00034 -0.00120 0.00192
F23 -0.00059 0.00044 0.00198
F24 0.00250 0.00214 -0.00072
F25 0.01168 0.00020 -0.00332
F26 0.00016 -0.00032 -0.00076
F27 0.00403 -0.04668 0.00014
F28 -0.00048 -0.00155 -0.00216
F29 -0.00394 0.00359 -0.00096
F30 -0.00346 -0.00923 -0.00218
F31 0.00135 0.00450 0.00046
F32 -0.00057 0.00235 -0.00302

F27 moved by -0.00121 -0.01495 -0.00001
K1 0.00003 0.00062 -0.00016
K2 -0.00038 -0.00001 -0.00177
K3 0.00234 -0.00325 -0.00436
K4 0.00023 0.00003 -0.00067
K5 -0.00081 -0.00188 0.00112
K6 -0.00614 -0.01025 -0.00315
Rb1 0.00494 -0.00015 -0.00315
Rb2 0.00026 0.00130 -0.00061
Rb3 0.00017 -0.00092 0.00068
Rb4 0.00184 0.00171 -0.00235
Rb5 -0.00140 -0.00011 -0.00072
Rb6 0.00025 -0.00064 -0.00009
Tl1 -0.00177 -0.00367 -0.00424
Tl2 0.00313 -0.00254 0.00038
Tl3 0.00072 0.01415 -0.01531
Tl4 0.01155 -0.00105 0.00669
Tl5 -0.00135 -0.00045 -0.00120
Tl6 -0.00307 0.00796 0.00811
Hg1 -0.00452 -0.01657 0.00592
Hg2 0.00315 0.00011 -0.00425
Hg3 0.00294 -0.00101 0.00780
Hg4 -0.00250 0.00445 0.00101
Hg5 0.00044 -0.00125 -0.00006
Hg6 -0.00293 -0.01676 -0.00379
Hg7 0.00009 0.00400 0.00284
Au1 0.00057 -0.00050 -0.00082
Au2 -0.00117 -0.00022 0.00080
Au3 -0.00129 0.00121 -0.00360
Au4 0.00091 -0.00014 0.00029
Au5 0.00111 -0.00322 -0.00035
Au6 0.00053 0.00152 0.00144
Au7 0.00151 -0.00039 0.00053
F1 0.00085 0.00403 -0.00295
F2 -0.00014 0.00001 0.00031
F3 -0.00035 -0.00097 0.00336
F4 0.00392 -0.00347 0.00243
F5 0.00139 -0.00028 -0.00021
F6 0.00020 -0.00052 0.00129
F7 -0.00071 0.00390 0.00446
F8 0.00081 0.00638 0.00126
F9 -0.00047 -0.00279 -0.00719
F10 -0.00084 -0.00128 -0.00161
F11 0.00142 -0.00756 -0.00043
F12 0.00161 0.00102 0.00038
F13 0.00321 0.00018 -0.00336
F14 0.00290 -0.00304 0.00026
F15 -0.00571 -0.00700 0.01155
F16 -0.00024 -0.00135 0.00027
F17 0.00167 -0.00036 -0.00216
F18 -0.00080 0.00261 -0.00211
F19 -0.00045 0.00098 0.00148
F20 0.00079 -0.00026 0.00104
F21 -0.00156 0.00142 0.00158
F22 -0.00030 -0.00149 0.00194
F23 -0.00084 -0.00083 0.00212
F24 0.00250 0.00219 -0.00072
F25 -0.00948 -0.00619 0.00540
F26 0.00022 0.00016 -0.00054
F27 -0.00273 0.04547 0.00179
F28 -0.00047 -0.00152 -0.00228
F29 -0.00399 0.00373 -0.00087
F30 -0.00330 -0.00794 -0.00117
F31 0.00137 0.00452 0.00082
F32 0.00011 -0.00183 -0.00310

F27 moved by 0.00263 0.00471 0.01400
K1 0.00000 0.00051 -0.00091
K2 -0.00029 -0.00012 -0.00193
K3 -0.00531 0.00480 0.01884
K4 -0.00006 0.00121 -0.00098
K5 -0.00085 -0.00185 0.00043
K6 -0.00610 -0.01135 -0.00323
Rb1 0.00494 0.00059 -0.00327
Rb2 0.00023 0.00102 -0.00127
Rb3 0.00022 -0.00056 -0.00085
Rb4 0.00186 0.00137 -0.00209
Rb5 -0.00194 -0.00213 -0.00144
Rb6 0.00027 -0.00066 -0.00057
Tl1 -0.00175 -0.00162 -0.00590
Tl2 0.00304 -0.00323 -0.00294
Tl3 0.00088 0.01464 -0.01589
Tl4 -0.00403 0.01041 0.01457
Tl5 -0.00074 -0.00070 -0.00239
Tl6 -0.00253 0.00993 0.01023
Hg1 0.00177 -0.00954 0.01114
Hg2 0.00091 -0.00121 -0.00217
Hg3 0.00303 -0.00144 0.00966
Hg4 -0.00217 0.00074 0.00222
Hg5 0.00042 -0.00272 -0.00072
Hg6 0.00369 0.01010 0.00669
Hg7 0.00091 -0.00153 0.00480
Au1 0.00000 -0.00084 -0.00004
Au2 -0.00049 0.00386 0.00109
Au3 -0.00088 -0.00139 -0.00109
Au4 0.00030 -0.00114 0.00010
Au5 0.00036 0.00125 -0.00010
Au6 0.00137 0.00106 0.00093
Au7 0.00113 0.00194 0.00067
F1 0.00065 0.00412 -0.00439
F2 -0.00021 0.00022 0.00122
F3 -0.00033 -0.00104 0.00376
F4 0.00396 -0.00363 0.00263
F5 0.00097 -0.00017 -0.00019
F6 0.00017 -0.00039 0.00161
F7 -0.00089 0.00376 0.00340
F8 0.00879 0.00336 0.01227
F9 0.01031 -0.00671 -0.00046
F10 0.00038 -0.00012 0.00100
F11 -0.00398 -0.00185 -0.00237
F12 0.00039 0.00090 0.00353
F13 0.00337 0.00112 -0.00393
F14 0.00336 -0.00476 -0.00150
F15 -0.00579 -0.00734 0.01173
F16 -0.00042 -0.00140 -0.00015
F17 -0.00436 0.00482 0.00299
F18 -0.00104 0.00473 -0.00299
F19 0.00014 0.00025 0.00119
F20 0.00136 0.00003 0.00177
F21 -0.00132 0.00192 0.00287
F22 -0.00048 -0.00068 0.00230
F23 -0.00110 -0.00042 0.00281
F24 0.00226 0.00206 0.00014
F25 -0.00073 -0.00461 -0.00142
F26 0.00020 -0.00026 0.00016
F27 -0.00705 -0.01458 -0.06575
F28 -0.00039 -0.00124 -0.00145
F29 -0.00400 0.00348 -0.00017
F30 -0.00310 -0.01186 -0.00117
F31 0.00142 0.00479 0.00104
F32 -0.00076 0.00406 -0.00407

F27 moved by -0.00263 -0.00471 -0.01400
K1 -0.00019 0.00044 0.00026
K2 -0.00034 -0.00031 -0.00117
K3 0.00664 -0.00613 -0.01807
K4 0.00089 0.00073 -0.00049
K5 -0.00073 -0.00219 0.00206
K6 -0.00610 -0.00990 -0.00298
Rb1 0.00490 -0.00063 -0.00242
Rb2 0.00032 0.00155 0.00006
Rb3 -0.00024 -0.00013 0.00145
Rb4 0.00179 0.00173 -0.00199
Rb5 -0.00117 0.00121 -0.00073
Rb6 0.00020 -0.00028 0.00050
Tl1 -0.00158 -0.00455 -0.00209
Tl2 0.00319 -0.00187 0.00296
Tl3 0.00077 0.01448 -0.01308
Tl4 0.00291 0.00848 -0.00370
Tl5 -0.00001 -0.00007 -0.00072
Tl6 -0.00271 0.00539 0.00811
Hg1 -0.00014 0.01123 -0.01474
Hg2 -0.00002 -0.00042 -0.00004
Hg3 0.00302 -0.00159 0.00790
Hg4 -0.00181 0.00143 -0.00045
Hg5 0.00089 0.00004 -0.00074
Hg6 -0.00373 -0.00969 -0.00738
Hg7 -0.00047 0.00349 0.00082
Au1 0.00067 -0.00032 -0.00109
Au2 0.00045 -0.00360 0.00043
Au3 -0.00135 0.00052 -0.00397
Au4 0.00053 -0.00057 0.00046
Au5 0.00063 -0.00048 -0.00072
Au6 0.00021 0.00207 0.00134
Au7 -0.00084 -0.00107 -0.00130
F1 0.00073 0.00415 -0.00300
F2 0.00001 -0.00084 0.00070
F3 -0.00031 -0.00114 0.00282
F4 0.00367 -0.00328 0.00177
F5 -0.00030 0.00052 0.00054
F6 0.00030 -0.00015 -0.00012
F7 -0.00077 0.00423 0.00428
F8 -0.00825 -0.00443 -0.01079
F9 -0.00829 -0.00339 -0.01231
F10 -0.00102 -0.00088 -0.00008
F11 -0.00299 -0.00486 0.00440
F12 0.00208 0.00086 -0.00168
F13 0.00318 0.00009 -0.00286
F14 0.00312 -0.00232 0.00059
F15 -0.00539 -0.00663 0.01074
F16 -0.00082 -0.00159 -0.00182
F17 0.00287 -0.00352 -0.00257
F18 -0.00112 0.00271 -0.00155
F19 0.00006 0.00064 0.00058
F20 0.00066 0.00004 0.00108
F21 -0.00167 0.00095 0.00071
F22 -0.00017 -0.00199 0.00156
F23 -0.00034 0.00003 0.00130
F24 0.00274 0.00227 -0.00156
F25 0.00270 -0.00140 0.00365
F26 0.00019 0.00011 -0.00146
F27 0.00905 0.01342 0.06529
F28 -0.00055 -0.00183 -0.00298
F29 -0.00393 0.00384 -0.00165
F30 -0.00365 -0.00538 -0.00218
F31 0.00130 0.00423 0.00024
F32 0.00030 -0.00349 -0.00209

F28 moved by 0.01500 0.00002 0.00002
K1 0.00609 0.00703 -0.00634
K2 -0.00012 -0.00051 -0.00149
K3 0.00112 -0.00082 -0.00050
K4 0.00052 0.00091 -0.00089
K5 -0.00216 -0.00076 0.00143
K6 -0.00520 -0.01067 -0.00247
Rb1 0.00511 -0.00072 -0.00298
Rb2 0.00984 0.00300 -0.00260
Rb3 -0.00079 -0.00046 -0.00019
Rb4 0.00120 0.00185 -0.00176
Rb5 -0.00216 -0.00047 -0.00124
Rb6 0.00280 -0.00561 -0.00156
Tl1 -0.00199 -0.00301 -0.00400
Tl2 0.02727 0.01508 0.03508
Tl3 0.00039 0.01231 -0.01510
Tl4 -0.00045 0.00938 0.00518
Tl5 -0.00088 0.00042 -0.00247
Tl6 -0.00259 0.00743 0.00912
Hg1 0.00089 0.00060 -0.00176
Hg2 0.00030 -0.00102 -0.00116
Hg3 0.00302 -0.00144 0.00866
Hg4 -0.00199 0.00106 0.00084
Hg5 0.00097 -0.00126 -0.00077
Hg6 0.00009 0.00064 -0.00036
Hg7 0.00029 0.00100 0.00262
Au1 0.00035 -0.00058 -0.00060
Au2 -0.00001 0.00015 0.00077
Au3 -0.00113 -0.00043 -0.00253
Au4 0.00041 -0.00086 0.00030
Au5 0.00049 0.00039 -0.00042
Au6 0.00077 0.00156 0.00109
Au7 0.00018 0.00049 -0.00040
F1 0.00062 0.00416 -0.00361
F2 -0.00091 -0.00065 0.00048
F3 0.00073 -0.00033 0.00347
F4 0.00324 -0.00303 0.00222
F5 0.00031 0.00022 0.00022
F6 0.00222 -0.00130 0.00215
F7 -0.00083 0.00421 0.00360
F8 0.00048 -0.00051 0.00113
F9 0.00090 -0.00500 -0.00628
F10 -0.00041 -0.00066 0.00092
F11 -0.00352 -0.00336 0.00115
F12 0.00017 0.00080 0.00044
F13 0.00334 0.00055 -0.00335
F14 0.00328 -0.00347 -0.00037
F15 -0.00520 -0.00658 0.01094
F16 -0.00053 -0.00131 -0.00084
F17 -0.00078 0.00066 0.00039
F18 -0.00117 0.00350 -0.00189
F19 0.00017 0.00057 0.00092
F20 0.00047 -0.00034 0.00186
F21 -0.00493 -0.00024 -0.00062
F22 0.00556 -0.00710 0.00776
F23 -0.00011 0.00017 0.00166
F24 0.01028 0.00737 -0.00117
F25 0.00104 -0.00299 0.00113
F26 -0.00016 0.00046 -0.00042
F27 0.00037 -0.00068 0.00011
F28 -0.04681 -0.02243 -0.02747
F29 -0.00876 0.00302 -0.00396
F30 -0.00337 -0.00830 -0.00148
F31 0.00188 0.00768 0.00048
F32 -0.00022 0.00021 -0.00305

F28 moved by -0.01500 -0.00002 -0.00002
K1 -0.00630 -0.00626 0.00590
K2 -0.00052 0.00008 -0.00159
K3 0.00078 -0.00087 -0.00003
K4 0.00031 0.00104 -0.00058
K5 0.00059 -0.00326 0.00107
K6 -0.00699 -0.01055 -0.00374
Rb1 0.00472 0.00067 -0.00271
Rb2 -0.00815 -0.00030 0.00120
Rb3 0.00076 -0.00025 0.00077
Rb4 0.00244 0.00123 -0.00231
Rb5 -0.00094 -0.00042 -0.00093
Rb6 -0.00227 0.00463 0.00149
Tl1 -0.00132 -0.00318 -0.00398
Tl2 -0.02078 -0.02050 -0.03567
Tl3 0.00127 0.01677 -0.01387
Tl4 -0.00045 0.00944 0.00559
Tl5 0.00013 -0.00118 -0.00065
Tl6 -0.00266 0.00786 0.00919
Hg1 0.00092 0.00064 -0.00161
Hg2 0.00057 -0.00062 -0.00101
Hg3 0.00303 -0.00159 0.00889
Hg4 -0.00200 0.00109 0.00094
Hg5 0.00036 -0.00143 -0.00067
Hg6 0.00013 0.00062 0.00000
Hg7 0.00013 0.00097 0.00297
Au1 0.00033 -0.00057 -0.00054
Au2 -0.00003 0.00016 0.00076
Au3 -0.00110 -0.00044 -0.00251
Au4 0.00042 -0.00085 0.00025
Au5 0.00050 0.00038 -0.00041
Au6 0.00082 0.00156 0.00117
Au7 0.00012 0.00042 -0.00023
F1 0.00076 0.00411 -0.00377
F2 0.00071 0.00004 0.00142
F3 -0.00136 -0.00181 0.00311
F4 0.00438 -0.00388 0.00217
F5 0.00036 0.00011 0.00012
F6 -0.00174 0.00073 -0.00062
F7 -0.00083 0.00379 0.00409
F8 0.00043 -0.00056 0.00083
F9 0.00088 -0.00509 -0.00673
F10 -0.00025 -0.00033 -0.00001
F11 -0.00346 -0.00332 0.00091
F12 0.00233 0.00095 0.00133
F13 0.00321 0.00065 -0.00342
F14 0.00320 -0.00359 -0.00053
F15 -0.00597 -0.00737 0.01153
F16 -0.00071 -0.00167 -0.00115
F17 -0.00085 0.00075 0.00015
F18 -0.00099 0.00393 -0.00264
F19 0.00005 0.00030 0.00084
F20 0.00154 0.00041 0.00099
F21 0.00182 0.00307 0.00420
F22 -0.00614 0.00443 -0.00401
F23 -0.00133 -0.00056 0.00245
F24 -0.00528 -0.00315 -0.00032
F25 0.00103 -0.00298 0.00104
F26 0.00054 -0.00061 -0.00089
F27 0.00034 -0.00067 -0.00007
F28 0.04453 0.01978 0.02386
F29 0.00075 0.00440 0.00214
F30 -0.00339 -0.00890 -0.00186
F31 0.00082 0.00137 0.00079
F32 -0.00023 0.00031 -0.00309

F28 moved by 0.00121 0.01495 0.00001
K1 0.00639 0.01213 -0.00900
K2 -0.00031 -0.00190 -0.00160
K3 0.00094 -0.00074 -0.00105
K4 0.00037 0.00080 -0.00215
K5 0.00011 -0.00394 0.00273
K6 -0.00607 -0.01045 -0.00076
Rb1 0.00446 -0.00250 -0.00318
Rb2 0.00045 0.00548 -0.00006
Rb3 0.00007 0.00024 -0.00124
Rb4 0.00182 0.00096 -0.00075
Rb5 -0.00145 0.00022 -0.00129
Rb6 -0.00303 0.01641 0.00452
Tl1 -0.00101 -0.00422 -0.00642
Tl2 0.02293 0.03422 0.04583
Tl3 -0.00083 0.00806 -0.01457
Tl4 -0.00039 0.00932 0.00440
Tl5 -0.00019 0.00044 -0.00035
Tl6 -0.00268 0.00635 0.00901
Hg1 0.00082 0.00052 -0.00204
Hg2 0.00082 -0.00247 -0.00172
Hg3 0.00315 -0.00180 0.00870
Hg4 -0.00194 0.00089 0.00063
Hg5 0.00050 -0.00022 -0.00162
Hg6 0.00021 0.00086 -0.00068
Hg7 0.00012 0.00116 0.00274
Au1 0.00037 -0.00057 -0.00050
Au2 0.00001 0.00009 0.00079
Au3 -0.00116 -0.00043 -0.00260
Au4 0.00043 -0.00076 0.00023
Au5 0.00048 0.00038 -0.00042
Au6 0.00083 0.00157 0.00123
Au7 0.00013 0.00028 -0.00039
F1 0.00063 0.00458 -0.00380
F2 -0.00047 -0.00288 0.00368
F3 -0.00217 -0.00017 0.00310
F4 0.00389 -0.00057 0.00161
F5 0.00032 0.00051 0.00053
F6 0.00100 -0.00175 0.00033
F7 -0.00099 0.00499 0.00319
F8 0.00063 -0.00051 0.00160
F9 0.00074 -0.00520 -0.00507
F10 -0.00025 -0.00110 0.00084
F11 -0.00354 -0.00338 0.00131
F12 0.00006 -0.00074 -0.00019
F13 0.00333 0.00057 -0.00372
F14 0.00328 -0.00224 0.00017
F15 -0.00495 -0.00475 0.01040
F16 -0.00035 0.00016 -0.00059
F17 -0.00090 0.00050 0.00092
F18 -0.00118 0.00357 -0.00242
F19 -0.00113 0.00253 0.00291
F20 -0.00015 0.00017 -0.00013
F21 -0.00590 -0.00273 0.00423
F22 -0.00005 -0.00851 -0.00090
F23 0.00002 0.00103 0.00090
F24 0.01122 0.00530 -0.00182
F25 0.00102 -0.00295 0.00134
F26 0.00178 0.00145 0.00064
F27 0.00039 -0.00069 0.00034
F28 -0.02437 -0.07585 -0.04789
F29 -0.00953 0.01754 0.00423
F30 -0.00308 -0.00740 -0.00067
F31 0.00444 0.00824 -0.00067
F32 -0.00011 -0.00015 -0.00282

F28 moved by -0.00121 -0.01495 -0.00001
K1 -0.00693 -0.01152 0.00893
K2 -0.00033 0.00146 -0.00150
K3 0.00096 -0.00095 0.00051
K4 0.00045 0.00116 0.00067
K5 -0.00170 -0.00012 -0.00022
K6 -0.00612 -0.01076 -0.00544
Rb1 0.00538 0.00244 -0.00249
Rb2 0.00005 -0.00289 -0.00113
Rb3 -0.00009 -0.00092 0.00182
Rb4 0.00183 0.00215 -0.00332
Rb5 -0.00165 -0.00111 -0.00090
Rb6 0.00319 -0.01616 -0.00414
Tl1 -0.00233 -0.00199 -0.00154
Tl2 -0.01739 -0.03953 -0.04759
Tl3 0.00244 0.02103 -0.01439
Tl4 -0.00051 0.00950 0.00637
Tl5 -0.00056 -0.00122 -0.00273
Tl6 -0.00256 0.00893 0.00931
Hg1 0.00099 0.00071 -0.00134
Hg2 0.00006 0.00081 -0.00047
Hg3 0.00290 -0.00123 0.00885
Hg4 -0.00204 0.00126 0.00115
Hg5 0.00082 -0.00248 0.00018
Hg6 0.00002 0.00041 0.00033
Hg7 0.00030 0.00082 0.00284
Au1 0.00031 -0.00059 -0.00064
Au2 -0.00005 0.00022 0.00075
Au3 -0.00107 -0.00044 -0.00245
Au4 0.00040 -0.00094 0.00032
Au5 0.00051 0.00038 -0.00040
Au6 0.00076 0.00156 0.00103
Au7 0.00017 0.00062 -0.00024
F1 0.00075 0.00369 -0.00358
F2 0.00027 0.00225 -0.00178
F3 0.00150 -0.00204 0.00347
F4 0.00374 -0.00632 0.00278
F5 0.00034 -0.00017 -0.00018
F6 -0.00053 0.00123 0.00113
F7 -0.00066 0.00301 0.00450
F8 0.00029 -0.00055 0.00037
F9 0.00104 -0.00489 -0.00793
F10 -0.00041 0.00011 0.00006
F11 -0.00344 -0.00330 0.00076
F12 0.00247 0.00255 0.00204
F13 0.00322 0.00062 -0.00306
F14 0.00320 -0.00482 -0.00106
F15 -0.00622 -0.00919 0.01206
F16 -0.00088 -0.00313 -0.00139
F17 -0.00073 0.00091 -0.00038
F18 -0.00099 0.00385 -0.00210
F19 0.00132 -0.00163 -0.00112
F20 0.00217 -0.00009 0.00297
F21 0.00288 0.00561 -0.00062
F22 -0.00057 0.00574 0.00478
F23 -0.00146 -0.00142 0.00321
F24 -0.00630 -0.00096 0.00038
F25 0.00105 -0.00302 0.00084
F26 -0.00137 -0.00159 -0.00192
F27 0.00032 -0.00065 -0.00030
F28 0.02476 0.07239 0.04435
F29 0.00169 -0.01050 -0.00625
F30 -0.00367 -0.00979 -0.00267
F31 -0.00167 0.00083 0.00192
F32 -0.00034 0.00067 -0.00331

F28 moved by 0.00263 0.00471 0.01400
K1 -0.00022 0.00022 0.00529
K2 -0.00042 -0.00050 -0.00147
K3 0.00094 -0.00127 -0.00250
K4 0.00032 0.00026 -0.00222
K5 -0.00096 -0.00191 0.00421
K6 -0.00537 -0.00788 -0.00355
Rb1 0.00452 -0.00262 -0.00286
Rb2 -0.00329 0.00313 0.00455
Rb3 0.00010 -0.00099 -0.00121
Rb4 0.00119 0.00269 -0.00134
Rb5 -0.00165 0.00024 -0.00316
Rb6 -0.00074 0.00638 0.00390
Tl1 -0.00103 -0.00567 -0.00693
Tl2 0.04500 0.04874 0.10444
Tl3 -0.00045 0.01033 -0.01154
Tl4 -0.00025 0.00898 0.00317
Tl5 -0.00119 0.00118 -0.00424
Tl6 -0.00272 0.00637 0.00705
Hg1 0.00090 0.00061 -0.00250
Hg2 0.00107 -0.00152 -0.00194
Hg3 0.00306 -0.00139 0.00742
Hg4 -0.00190 0.00095 0.00034
Hg5 0.00059 0.00098 -0.00487
Hg6 0.00021 0.00072 -0.00128
Hg7 0.00006 0.00163 0.00117
Au1 0.00061 -0.00069 -0.00119
Au2 -0.00001 -0.00008 0.00063
Au3 -0.00135 -0.00046 -0.00264
Au4 0.00037 -0.00052 0.00015
Au5 0.00060 0.00034 -0.00057
Au6 0.00038 0.00156 0.00108
Au7 0.00027 0.00050 -0.00059
F1 0.00050 0.00398 -0.00266
F2 -0.00113 -0.00166 0.00897
F3 -0.00188 -0.00016 0.00186
F4 0.00407 -0.00139 0.00097
F5 0.00024 0.00056 0.00081
F6 0.00040 -0.00203 0.00185
F7 -0.00078 0.00439 0.00424
F8 0.00065 -0.00052 0.00186
F9 0.00051 -0.00448 -0.00363
F10 0.00004 -0.00121 0.00197
F11 -0.00357 -0.00353 0.00204
F12 -0.00081 0.00013 -0.00170
F13 0.00331 -0.00013 -0.00220
F14 0.00337 -0.00161 0.00134
F15 -0.00496 -0.00545 0.00983
F16 -0.00044 -0.00071 -0.00129
F17 -0.00120 0.00061 0.00156
F18 -0.00132 0.00264 -0.00055
F19 -0.00087 0.00210 0.00225
F20 0.00243 -0.00113 0.00274
F21 -0.01277 -0.00102 0.01157
F22 0.01061 -0.01491 0.00684
F23 -0.00166 -0.00093 0.00225
F24 0.01314 0.00820 -0.00819
F25 0.00104 -0.00295 0.00149
F26 0.00157 0.00184 -0.00060
F27 0.00036 -0.00062 0.00088
F28 -0.03684 -0.06699 -0.12385
F29 -0.01238 0.01888 -0.00423
F30 -0.00300 -0.00639 0.00004
F31 0.00239 0.00507 -0.00223
F32 0.00032 -0.00094 -0.00099

F28 moved by -0.00263 -0.00471 -0.01400
K1 -0.00004 0.00061 -0.00585
K2 -0.00022 0.00007 -0.00162
K3 0.00096 -0.00041 0.00197
K4 0.00051 0.00168 0.00075
K5 -0.00061 -0.00215 -0.00170
K6 -0.00683 -0.01336 -0.00269
Rb1 0.00532 0.00257 -0.00283
Rb2 0.00380 -0.00055 -0.00574
Rb3 -0.00014 0.00029 0.00181
Rb4 0.00246 0.00040 -0.00275
Rb5 -0.00146 -0.00113 0.00099
Rb6 0.00110 -0.00693 -0.00391
Tl1 -0.00231 -0.00051 -0.00102
Tl2 -0.04286 -0.05869 -0.11312
Tl3 0.00210 0.01883 -0.01740
Tl4 -0.00066 0.00984 0.00760
Tl5 0.00043 -0.00194 0.00116
Tl6 -0.00252 0.00892 0.01127
Hg1 0.00092 0.00062 -0.00087
Hg2 -0.00020 -0.00012 -0.00023
Hg3 0.00300 -0.00164 0.01013
Hg4 -0.00209 0.00120 0.00144
Hg5 0.00073 -0.00366 0.00341
Hg6 0.00002 0.00054 0.00092
Hg7 0.00036 0.00035 0.00443
Au1 0.00007 -0.00047 0.00005
Au2 -0.00003 0.00039 0.00090
Au3 -0.00088 -0.00041 -0.00241
Au4 0.00047 -0.00119 0.00040
Au5 0.00039 0.00042 -0.00026
Au6 0.00120 0.00157 0.00118
Au7 0.00003 0.00041 -0.00004
F1 0.00088 0.00429 -0.00471
F2 0.00089 0.00104 -0.00697
F3 0.00124 -0.00205 0.00471
F4 0.00355 -0.00553 0.00343
F5 0.00043 -0.00022 -0.00046
F6 0.00009 0.00150 -0.00040
F7 -0.00088 0.00360 0.00347
F8 0.00026 -0.00054 0.00010
F9 0.00128 -0.00561 -0.00938
F10 -0.00069 0.00022 -0.00106
F11 -0.00341 -0.00315 0.00002
F12 0.00349 0.00172 0.00380
F13 0.00323 0.00133 -0.00458
F14 0.00311 -0.00545 -0.00224
F15 -0.00622 -0.00852 0.01264
F16 -0.00080 -0.00228 -0.00070
F17 -0.00043 0.00080 -0.00102
F18 -0.00083 0.00479 -0.00398
F19 0.00108 -0.00122 -0.00050
F20 -0.00043 0.00120 0.00010
F21 0.01010 0.00398 -0.00823
F22 -0.01148 0.01259 -0.00302
F23 0.00023 0.00055 0.00185
F24 -0.00835 -0.00396 0.00694
F25 0.00103 -0.00302 0.00068
F26 -0.00118 -0.00199 -0.00072
F27 0.00035 -0.00072 -0.00084
F28 0.03995 0.06840 0.12761
F29 0.00467 -0.01185 0.00257
F30 -0.00376 -0.01081 -0.00338
F31 0.00030 0.00390 0.00351
F32 -0.00078 0.00146 -0.00516

F29 moved by 0.01500 0.00002 0.00002
K1 0.00028 0.00052 0.00277
K2 -0.00002 -0.00028 -0.00124
K3 0.00190 -0.00114 -0.00133
K4 0.00042 0.00106 -0.00052
K5 0.00258 -0.00356 0.00395
K6 -0.00592 -0.00986 -0.00362
Rb1 0.01073 0.00324 -0.00141
Rb2 -0.00109 -0.00057 -0.00069
Rb3 -0.00007 -0.00027 0.00057
Rb4 0.00145 0.00210 -0.00224
Rb5 -0.00220 -0.00045 -0.00181
Rb6 0.00008 0.00054 0.00050
Tl1 0.00065 -0.00280 -0.00056
Tl2 0.03871 -0.03757 0.01458
Tl3 0.00201 0.01686 -0.01436
Tl4 -0.00056 0.00958 0.00657
Tl5 -0.00066 -0.00095 -0.00180
Tl6 -0.00147 0.00811 0.00892
Hg1 0.00098 0.00064 -0.00172
Hg2 0.00019 -0.00055 -0.00139
Hg3 0.00238 -0.00086 0.00884
Hg4 -0.00206 0.00109 0.00089
Hg5 0.00072 -0.00177 -0.00018
Hg6 0.00011 0.00058 -0.00003
Hg7 0.00016 0.00120 0.00233
Au1 0.00035 -0.00048 -0.00079
Au2 -0.00008 0.00030 0.00075
Au3 -0.00111 -0.00043 -0.00242
Au4 0.00039 -0.00087 0.00027
Au5 0.00048 0.00047 -0.00049
Au6 0.00086 0.00157 0.00104
Au7 0.00017 0.00044 -0.00030
F1 0.00082 0.00438 -0.00251
F2 -0.00015 -0.00027 -0.00005
F3 0.00005 -0.00155 0.00323
F4 0.00267 -0.00330 0.00176
F5 0.00032 0.00013 0.00010
F6 0.00107 0.00035 0.00042
F7 -0.00147 0.00376 0.00417
F8 0.00044 -0.00053 0.00086
F9 0.00086 -0.00323 -0.01060
F10 -0.00034 -0.00037 0.00031
F11 -0.00347 -0.00341 0.00129
F12 0.00777 0.00194 0.00941
F13 0.00321 0.00027 -0.00306
F14 0.00315 -0.00734 -0.00213
F15 -0.00491 -0.00859 0.01113
F16 -0.00086 -0.00259 -0.00048
F17 -0.00080 0.00074 0.00007
F18 -0.00106 0.00335 -0.00178
F19 0.00030 0.00015 0.00069
F20 0.00045 0.00040 0.00201
F21 -0.00839 0.00170 0.00341
F22 -0.00034 -0.00147 0.00224
F23 0.00026 -0.00005 0.00266
F24 0.01885 0.00179 -0.00579
F25 0.00105 -0.00298 0.00100
F26 -0.00004 -0.00035 -0.00087
F27 0.00012 -0.00063 0.00001
F28 -0.00518 -0.00678 -0.00869
F29 -0.06027 0.04304 -0.02073
F30 -0.00523 -0.00848 -0.00113
F31 0.00093 0.00394 0.00052
F32 -0.00018 0.00002 -0.00251

F29 moved by -0.01500 -0.00002 -0.00002
K1 -0.00051 0.00043 -0.00338
K2 -0.00063 -0.00015 -0.00184
K3 0.00000 -0.00055 0.00079
K4 0.00041 0.00090 -0.00094
K5 -0.00374 -0.00061 -0.00111
K6 -0.00627 -0.01136 -0.00259
Rb1 -0.00114 -0.00360 -0.00443
Rb2 0.00166 0.00312 -0.00052
Rb3 0.00005 -0.00043 0.00003
Rb4 0.00220 0.00101 -0.00185
Rb5 -0.00090 -0.00046 -0.00037
Rb6 0.00039 -0.00146 -0.00055
Tl1 -0.00380 -0.00341 -0.00749
Tl2 -0.03349 0.03476 -0.01546
Tl3 -0.00033 0.01228 -0.01459
Tl4 -0.00035 0.00924 0.00422
Tl5 -0.00009 0.00018 -0.00130
Tl6 -0.00376 0.00718 0.00938
Hg1 0.00083 0.00059 -0.00165
Hg2 0.00069 -0.00109 -0.00078
Hg3 0.00366 -0.00216 0.00871
Hg4 -0.00193 0.00106 0.00089
Hg5 0.00060 -0.00093 -0.00126
Hg6 0.00012 0.00068 -0.00032
Hg7 0.00026 0.00078 0.00326
Au1 0.00033 -0.00067 -0.00035
Au2 0.00005 0.00002 0.00079
Au3 -0.00112 -0.00044 -0.00262
Au4 0.00044 -0.00084 0.00028
Au5 0.00051 0.00029 -0.00034
Au6 0.00073 0.00156 0.00122
Au7 0.00013 0.00046 -0.00033
F1 0.00056 0.00389 -0.00487
F2 -0.00005 -0.00034 0.00195
F3 -0.00068 -0.00064 0.00335
F4 0.00495 -0.00359 0.00263
F5 0.00035 0.00020 0.00024
F6 -0.00059 -0.00088 0.00107
F7 -0.00019 0.00423 0.00354
F8 0.00047 -0.00053 0.00109
F9 0.00092 -0.00683 -0.00246
F10 -0.00032 -0.00062 0.00059
F11 -0.00350 -0.00327 0.00077
F12 -0.00530 -0.00019 -0.00767
F13 0.00334 0.00093 -0.00371
F14 0.00333 0.00023 0.00122
F15 -0.00627 -0.00539 0.01133
F16 -0.00039 -0.00041 -0.00151
F17 -0.00083 0.00067 0.00047
F18 -0.00109 0.00407 -0.00275
F19 -0.00009 0.00072 0.00107
F20 0.00154 -0.00033 0.00083
F21 0.00535 0.00113 0.00019
F22 -0.00025 -0.00127 0.00163
F23 -0.00168 -0.00035 0.00147
F24 -0.01414 0.00264 0.00443
F25 0.00101 -0.00299 0.00117
F26 0.00043 0.00019 -0.00044
F27 0.00059 -0.00071 0.00002
F28 0.00430 0.00363 0.00426
F29 0.05327 -0.03744 0.01967
F30 -0.00155 -0.00871 -0.00218
F31 0.00178 0.00508 0.00077
F32 -0.00028 0.00050 -0.00363

F29 moved by 0.00121 0.01495 0.00001
K1 0.00049 0.00343 -0.00216
K2 -0.00066 -0.00061 0.00014
K3 0.00054 0.00017 0.00106
K4 0.00036 0.00069 -0.00084
K5 0.00052 0.00125 0.00190
K6 -0.00603 -0.01321 -0.00236
Rb1 0.00782 0.00435 -0.00275
Rb2 -0.00206 -0.00080 -0.00172
Rb3 0.00006 -0.00080 -0.00017
Rb4 0.00188 -0.00042 -0.00223
Rb5 -0.00164 -0.00085 0.00031
Rb6 0.00046 -0.00334 -0.00081
Tl1 0.00098 0.00078 -0.00730
Tl2 -0.03246 0.05917 -0.02225
Tl3 0.00236 0.00765 -0.01300
Tl4 -0.00046 0.00950 0.00529
Tl5 -0.00015 0.00079 -0.00207
Tl6 -0.00222 0.00636 0.00675
Hg1 0.00082 0.00048 -0.00143
Hg2 0.00076 -0.00103 -0.00014
Hg3 0.00284 -0.00221 0.00815
Hg4 -0.00198 0.00108 0.00112
Hg5 0.00060 -0.00088 -0.00149
Hg6 0.00017 0.00069 -0.00034
Hg7 0.00048 0.00046 0.00366
Au1 0.00029 -0.00079 -0.00021
Au2 -0.00004 0.00009 0.00079
Au3 -0.00124 -0.00042 -0.00262
Au4 0.00043 -0.00085 0.00026
Au5 0.00055 0.00042 -0.00053
Au6 0.00072 0.00154 0.00123
Au7 0.00018 0.00055 -0.00040
F1 0.00070 0.00539 -0.00214
F2 -0.00016 -0.00047 0.00238
F3 -0.00092 0.00090 0.00347
F4 0.00311 0.00078 0.00050
F5 0.00035 0.00021 -0.00022
F6 0.00008 -0.00130 0.00226
F7 -0.00138 0.00556 0.00578
F8 0.00045 -0.00050 0.00107
F9 0.00090 -0.00629 -0.00496
F10 -0.00030 -0.00064 0.00078
F11 -0.00347 -0.00321 0.00055
F12 -0.00434 -0.00184 -0.00520
F13 0.00330 0.00134 -0.00370
F14 0.00362 -0.00353 -0.00016
F15 -0.00552 -0.00477 0.01065
F16 -0.00127 -0.00106 -0.00253
F17 -0.00087 0.00070 0.00047
F18 -0.00104 0.00459 -0.00288
F19 0.00007 0.00098 0.00080
F20 0.00095 -0.00094 0.00099
F21 0.00636 0.00799 -0.00797
F22 -0.00063 -0.00112 0.00111
F23 -0.00076 -0.00075 0.00127
F24 -0.00456 -0.00496 0.00352
F25 0.00102 -0.00294 0.00105
F26 0.00048 0.00108 -0.00101
F27 0.00050 -0.00075 -0.00017
F28 -0.00160 0.01228 0.00921
F29 0.03330 -0.07996 0.02180
F30 -0.00416 -0.00848 0.00064
F31 0.00195 0.00744 0.00141
F32 -0.00057 0.00099 -0.00451

F29 moved by -0.00121 -0.01495 -0.00001
K1 -0.00069 -0.00245 0.00156
K2 0.00002 0.00017 -0.00324
K3 0.00136 -0.00184 -0.00159
K4 0.00046 0.00126 -0.00063
K5 -0.00210 -0.00531 0.00061
K6 -0.00617 -0.00803 -0.00383
Rb1 0.00169 -0.00473 -0.00310
Rb2 0.00260 0.00341 0.00051
Rb3 -0.00008 0.00011 0.00077
Rb4 0.00177 0.00352 -0.00184
Rb5 -0.00147 -0.00004 -0.00248
Rb6 0.00001 0.00240 0.00074
Tl1 -0.00435 -0.00701 -0.00067
Tl2 0.03575 -0.06125 0.02060
Tl3 -0.00074 0.02151 -0.01600
Tl4 -0.00044 0.00931 0.00548
Tl5 -0.00060 -0.00156 -0.00102
Tl6 -0.00304 0.00892 0.01160
Hg1 0.00099 0.00075 -0.00195
Hg2 0.00011 -0.00062 -0.00203
Hg3 0.00322 -0.00083 0.00941
Hg4 -0.00201 0.00107 0.00066
Hg5 0.00073 -0.00181 0.00004
Hg6 0.00006 0.00057 -0.00002
Hg7 -0.00005 0.00151 0.00194
Au1 0.00039 -0.00036 -0.00093
Au2 0.00001 0.00022 0.00074
Au3 -0.00099 -0.00045 -0.00243
Au4 0.00040 -0.00086 0.00029
Au5 0.00044 0.00034 -0.00029
Au6 0.00086 0.00159 0.00104
Au7 0.00012 0.00035 -0.00022
F1 0.00067 0.00288 -0.00526
F2 -0.00004 -0.00015 -0.00046
F3 0.00028 -0.00310 0.00311
F4 0.00451 -0.00774 0.00392
F5 0.00032 0.00013 0.00057
F6 0.00040 0.00075 -0.00079
F7 -0.00028 0.00242 0.00189
F8 0.00046 -0.00056 0.00089
F9 0.00088 -0.00381 -0.00802
F10 -0.00036 -0.00035 0.00012
F11 -0.00351 -0.00347 0.00151
F12 0.00678 0.00358 0.00698
F13 0.00325 -0.00014 -0.00308
F14 0.00286 -0.00349 -0.00072
F15 -0.00565 -0.00920 0.01183
F16 0.00004 -0.00191 0.00055
F17 -0.00076 0.00071 0.00008
F18 -0.00112 0.00284 -0.00165
F19 0.00014 -0.00010 0.00097
F20 0.00106 0.00101 0.00184
F21 -0.00922 -0.00500 0.01134
F22 0.00002 -0.00167 0.00276
F23 -0.00068 0.00036 0.00283
F24 0.00955 0.00921 -0.00491
F25 0.00104 -0.00303 0.00112
F26 -0.00009 -0.00124 -0.00028
F27 0.00022 -0.00059 0.00021
F28 0.00062 -0.01503 -0.01337
F29 -0.03797 0.08436 -0.02189
F30 -0.00259 -0.00870 -0.00399
F31 0.00077 0.00158 -0.00013
F32 0.00011 -0.00046 -0.00165

F29 moved by 0.00263 0.00471 0.01400
K1 0.00313 -0.00116 -0.00391
K2 0.00002 0.00093 -0.00272
K3 0.00120 -0.00019 -0.00174
K4 0.00042 0.00098 -0.00122
K5 0.00119 -0.00136 0.00471
K6 -0.00614 -0.01050 -0.00269
Rb1 0.00984 0.00384 0.00213
Rb2 -0.00149 -0.00103 0.00084
Rb3 -0.00003 -0.00058 -0.00028
Rb4 0.00170 0.00093 -0.00144
Rb5 -0.00161 0.00064 -0.00132
Rb6 0.00040 -0.00123 0.00000
Tl1 -0.00279 -0.00306 -0.00332
Tl2 0.01538 -0.01313 0.01928
Tl3 0.00075 0.01517 -0.01299
Tl4 -0.00029 0.00920 0.00354
Tl5 -0.00133 -0.00081 -0.00520
Tl6 -0.00253 0.00494 0.00700
Hg1 0.00095 0.00091 -0.00232
Hg2 0.00048 -0.00038 -0.00267
Hg3 0.00314 -0.00210 0.00771
Hg4 -0.00185 0.00102 0.00037
Hg5 0.00092 -0.00086 -0.00206
Hg6 0.00004 0.00066 -0.00075
Hg7 0.00018 0.00124 0.00230
Au1 0.00055 -0.00074 -0.00068
Au2 0.00005 -0.00007 0.00072
Au3 -0.00131 -0.00047 -0.00270
Au4 0.00035 -0.00074 0.00030
Au5 0.00059 0.00037 -0.00048
Au6 0.00036 0.00158 0.00100
Au7 0.00034 0.00057 -0.00044
F1 0.00052 0.00475 -0.00269
F2 0.00004 -0.00024 0.00255
F3 -0.00040 -0.00058 0.00314
F4 0.00333 -0.00405 0.00094
F5 0.00023 0.00027 0.00090
F6 0.00029 -0.00009 0.00283
F7 -0.00118 0.00498 0.00410
F8 0.00051 -0.00069 0.00138
F9 0.00094 -0.00546 -0.00352
F10 -0.00044 -0.00051 0.00116
F11 -0.00354 -0.00353 0.00163
F12 0.00324 -0.00074 0.00331
F13 0.00329 0.00053 -0.00311
F14 0.00370 -0.00096 0.00130
F15 -0.00476 -0.00727 0.00962
F16 -0.00039 -0.00292 -0.00016
F17 -0.00092 0.00064 0.00080
F18 -0.00119 0.00362 -0.00202
F19 -0.00011 0.00052 0.00137
F20 0.00257 0.00045 0.00502
F21 -0.00373 -0.00230 0.00126
F22 -0.00057 -0.00123 0.00051
F23 -0.00113 -0.00072 0.00432
F24 0.00295 0.00258 -0.00580
F25 0.00108 -0.00307 0.00139
F26 0.00021 -0.00012 -0.00048
F27 0.00045 -0.00074 0.00070
F28 -0.00443 0.00718 -0.00428
F29 -0.02029 0.00603 -0.02621
F30 -0.00424 -0.00557 0.00176
F31 0.00135 0.00494 -0.00011
F32 -0.00005 -0.00032 -0.00252

F29 moved by -0.00263 -0.00471 -0.01400
K1 -0.00328 0.00210 0.00329
K2 -0.00066 -0.00134 -0.00037
K3 0.00070 -0.00151 0.00121
K4 0.00041 0.00098 -0.00024
K5 -0.00252 -0.00278 -0.00202
K6 -0.00605 -0.01072 -0.00353
Rb1 -0.00027 -0.00417 -0.00790
Rb2 0.00203 0.00361 -0.00202
Rb3 0.00000 -0.00012 0.00088
Rb4 0.00195 0.00217 -0.00264
Rb5 -0.00149 -0.00153 -0.00086
Rb6 0.00007 0.00030 -0.00006
Tl1 -0.00046 -0.00318 -0.00476
Tl2 -0.00893 0.00789 -0.01884
Tl3 0.00091 0.01397 -0.01597
Tl4 -0.00061 0.00961 0.00723
Tl5 0.00056 0.00003 0.00209
Tl6 -0.00272 0.01037 0.01132
Hg1 0.00086 0.00032 -0.00105
Hg2 0.00039 -0.00125 0.00050
Hg3 0.00292 -0.00093 0.00983
Hg4 -0.00214 0.00113 0.00141
Hg5 0.00041 -0.00184 0.00061
Hg6 0.00018 0.00060 0.00040
Hg7 0.00024 0.00074 0.00328
Au1 0.00013 -0.00041 -0.00046
Au2 -0.00008 0.00038 0.00081
Au3 -0.00092 -0.00040 -0.00234
Au4 0.00048 -0.00097 0.00025
Au5 0.00040 0.00039 -0.00035
Au6 0.00122 0.00155 0.00126
Au7 -0.00004 0.00033 -0.00019
F1 0.00086 0.00351 -0.00469
F2 -0.00024 -0.00036 -0.00064
F3 -0.00024 -0.00161 0.00344
F4 0.00430 -0.00286 0.00345
F5 0.00043 0.00007 -0.00055
F6 0.00018 -0.00044 -0.00135
F7 -0.00048 0.00301 0.00360
F8 0.00040 -0.00037 0.00058
F9 0.00084 -0.00462 -0.00947
F10 -0.00021 -0.00048 -0.00026
F11 -0.00344 -0.00315 0.00043
F12 -0.00072 0.00254 -0.00145
F13 0.00325 0.00066 -0.00366
F14 0.00278 -0.00609 -0.00219
F15 -0.00642 -0.00669 0.01285
F16 -0.00085 -0.00008 -0.00183
F17 -0.00071 0.00077 -0.00026
F18 -0.00097 0.00381 -0.00250
F19 0.00032 0.00034 0.00039
F20 -0.00054 -0.00038 -0.00214
F21 0.00068 0.00513 0.00238
F22 -0.00007 -0.00146 0.00335
F23 -0.00031 0.00033 -0.00020
F24 0.00217 0.00176 0.00431
F25 0.00099 -0.00290 0.00079
F26 0.00018 -0.00003 -0.00083
F27 0.00026 -0.00060 -0.00066
F28 0.00339 -0.01013 -0.00027
F29 0.01200 0.00173 0.02408
F30 -0.00250 -0.01167 -0.00518
F31 0.00137 0.00408 0.00139
F32 -0.00041 0.00084 -0.00361

F30 moved by 0.01500 0.00002 0.00002
K1 -0.00015 0.00051 -0.00063
K2 -0.00029 -0.00013 -0.00154
K3 0.00286 -0.00083 0.00001
K4 0.00041 0.00096 -0.00081
K5 -0.00065 -0.00158 -0.00008
K6 -0.00590 -0.01096 -0.00293
Rb1 0.00703 0.00126 -0.00383
Rb2 0.00034 0.00045 -0.00109
Rb3 -0.00001 -0.00040 0.00012
Rb4 0.00149 0.00158 -0.00196
Rb5 -0.00197 -0.00127 -0.00053
Rb6 0.00022 -0.00071 -0.00008
Tl1 0.01854 0.00167 0.00743
Tl2 0.00323 -0.00134 0.00252
Tl3 0.00162 0.01448 -0.01464
Tl4 -0.00077 0.00987 0.00723
Tl5 -0.00040 -0.00040 -0.00204
Tl6 0.00554 -0.01108 0.00255
Hg1 0.00089 0.00079 -0.00193
Hg2 0.00044 -0.00071 -0.00133
Hg3 0.00128 -0.00150 0.00855
Hg4 -0.00201 0.00110 0.00082
Hg5 0.00065 -0.00148 -0.00097
Hg6 0.00006 0.00064 -0.00053
Hg7 0.00015 0.00117 0.00263
Au1 0.00036 -0.00051 -0.00062
Au2 -0.00016 0.00025 0.00060
Au3 -0.00115 -0.00018 -0.00124
Au4 0.00041 -0.00085 0.00019
Au5 0.00090 0.00046 -0.00144
Au6 0.00082 0.00148 0.00101
Au7 0.00019 0.00055 -0.00028
F1 0.00172 0.00729 -0.00232
F2 -0.00008 -0.00027 0.00115
F3 -0.00027 -0.00100 0.00337
F4 0.00296 -0.00291 0.00154
F5 0.00033 0.00017 0.00024
F6 0.00021 -0.00032 0.00125
F7 -0.00259 0.00319 0.00417
F8 0.00050 -0.00052 0.00105
F9 0.00282 -0.00318 -0.01002
F10 -0.00023 -0.00043 0.00062
F11 -0.00334 -0.00372 0.00136
F12 0.00717 -0.00256 -0.00264
F13 0.00359 0.00127 -0.00342
F14 0.00724 -0.00857 -0.00244
F15 -0.00539 -0.00782 0.01166
F16 -0.00067 -0.00165 -0.00079
F17 -0.00100 0.00069 0.00044
F18 -0.00094 0.00405 -0.00229
F19 0.00007 0.00050 0.00098
F20 0.00106 0.00004 0.00168
F21 -0.00294 0.00210 0.00148
F22 -0.00020 -0.00116 0.00170
F23 -0.00070 -0.00031 0.00233
F24 0.00469 0.00290 0.00022
F25 0.00102 -0.00307 0.00109
F26 0.00015 0.00000 -0.00064
F27 -0.00010 -0.00072 0.00041
F28 -0.00046 -0.00124 -0.00190
F29 -0.00581 0.00302 -0.00128
F30 -0.04344 0.00644 -0.00168
F31 0.00126 0.00478 0.00067
F32 -0.00064 -0.00032 -0.00310

F30 moved by -0.01500 -0.00002 -0.00002
K1 -0.00003 0.00044 -0.00003
K2 -0.00035 -0.00029 -0.00157
K3 -0.00095 -0.00091 -0.00049
K4 0.00042 0.00100 -0.00066
K5 -0.00092 -0.00245 0.00255
K6 -0.00630 -0.01028 -0.00326
Rb1 0.00266 -0.00136 -0.00167
Rb2 0.00021 0.00211 -0.00013
Rb3 -0.00001 -0.00029 0.00046
Rb4 0.00218 0.00152 -0.00211
Rb5 -0.00112 0.00035 -0.00163
Rb6 0.00025 -0.00023 0.00001
Tl1 -0.02042 -0.00735 -0.01458
Tl2 0.00294 -0.00377 -0.00246
Tl3 0.00003 0.01465 -0.01434
Tl4 -0.00013 0.00896 0.00357
Tl5 -0.00036 -0.00037 -0.00107
Tl6 -0.01103 0.02647 0.01588
Hg1 0.00092 0.00044 -0.00144
Hg2 0.00043 -0.00093 -0.00086
Hg3 0.00478 -0.00149 0.00906
Hg4 -0.00197 0.00104 0.00096
Hg5 0.00067 -0.00122 -0.00049
Hg6 0.00017 0.00063 0.00017
Hg7 0.00027 0.00080 0.00298
Au1 0.00031 -0.00064 -0.00051
Au2 0.00013 0.00006 0.00094
Au3 -0.00110 -0.00069 -0.00384
Au4 0.00042 -0.00085 0.00037
Au5 0.00010 0.00032 0.00059
Au6 0.00076 0.00165 0.00126
Au7 0.00012 0.00036 -0.00035
F1 -0.00036 0.00091 -0.00507
F2 -0.00012 -0.00034 0.00078
F3 -0.00037 -0.00119 0.00321
F4 0.00468 -0.00402 0.00287
F5 0.00034 0.00016 0.00011
F6 0.00026 -0.00022 0.00025
F7 0.00092 0.00487 0.00350
F8 0.00042 -0.00055 0.00091
F9 -0.00101 -0.00687 -0.00304
F10 -0.00042 -0.00057 0.00029
F11 -0.00364 -0.00295 0.00070
F12 -0.00466 0.00443 0.00446
F13 0.00293 -0.00003 -0.00338
F14 -0.00062 0.00136 0.00152
F15 -0.00580 -0.00615 0.01082
F16 -0.00056 -0.00134 -0.00117
F17 -0.00063 0.00071 0.00011
F18 -0.00121 0.00338 -0.00226
F19 0.00013 0.00037 0.00079
F20 0.00096 0.00003 0.00118
F21 -0.00007 0.00078 0.00206
F22 -0.00044 -0.00149 0.00216
F23 -0.00074 -0.00008 0.00180
F24 0.00033 0.00145 -0.00161
F25 0.00104 -0.00289 0.00108
F26 0.00023 -0.00016 -0.00065
F27 0.00081 -0.00063 -0.00037
F28 -0.00048 -0.00183 -0.00252
F29 -0.00213 0.00429 -0.00056
F30 0.03550 -0.02422 -0.00277
F31 0.00145 0.00425 0.00061
F32 0.00017 0.00084 -0.00306

F30 moved by 0.00121 0.01495 0.00001
K1 -0.00002 0.00049 -0.00230
K2 -0.00021 -0.00012 -0.00249
K3 -0.00250 0.01074 -0.00399
K4 0.00043 0.00100 -0.00114
K5 -0.00084 -0.00127 -0.00147
K6 -0.00648 -0.01317 -0.00224
Rb1 0.00646 0.00552 -0.00663
Rb2 0.00026 -0.00016 -0.00197
Rb3 -0.00005 -0.00033 -0.00056
Rb4 0.00267 0.00077 -0.00113
Rb5 -0.00127 -0.00362 0.00047
Rb6 0.00025 -0.00108 -0.00081
Tl1 -0.00257 0.00117 -0.00153
Tl2 0.00312 -0.00936 -0.00799
Tl3 0.00146 0.01497 -0.01528
Tl4 -0.00240 0.01133 0.01188
Tl5 -0.00037 0.00014 -0.00403
Tl6 -0.00836 0.06761 0.03599
Hg1 0.00100 -0.00030 -0.00029
Hg2 0.00011 -0.00139 -0.00272
Hg3 0.00243 -0.00113 0.01082
Hg4 -0.00144 -0.00012 0.00065
Hg5 0.00060 -0.00107 -0.00217
Hg6 0.00077 0.00196 0.00018
Hg7 0.00068 -0.00172 0.00615
Au1 0.00040 -0.00142 0.00079
Au2 -0.00080 0.00036 0.00106
Au3 -0.00337 -0.00005 -0.00542
Au4 -0.00005 -0.00064 0.00057
Au5 0.00147 0.00212 -0.00175
Au6 0.00025 0.00178 0.00160
Au7 0.00123 0.00072 -0.00060
F1 0.00075 0.00490 -0.00408
F2 0.00006 -0.00061 0.00240
F3 -0.00038 -0.00071 0.00378
F4 0.00410 -0.00402 0.00270
F5 0.00037 0.00035 0.00061
F6 -0.00001 -0.00076 0.00290
F7 -0.00311 0.01139 -0.00166
F8 0.00058 -0.00141 0.00133
F9 0.00565 -0.00405 -0.01413
F10 -0.00056 -0.00063 0.00131
F11 -0.00366 -0.00069 -0.00158
F12 -0.00108 0.00701 0.00411
F13 0.00172 0.00363 -0.00609
F14 0.00188 -0.00766 -0.00333
F15 -0.00633 -0.00877 0.01207
F16 -0.00023 -0.00143 0.00071
F17 -0.00109 0.00030 0.00036
F18 -0.00087 0.00526 -0.00371
F19 -0.00028 0.00105 0.00178
F20 0.00184 0.00019 0.00295
F21 -0.00056 0.00423 0.00266
F22 -0.00104 0.00166 0.00198
F23 -0.00131 -0.00054 0.00373
F24 0.00269 0.00257 0.00217
F25 0.00130 -0.00256 0.00091
F26 0.00016 -0.00011 0.00010
F27 0.00118 -0.00139 -0.00333
F28 -0.00018 -0.00034 -0.00028
F29 -0.00400 0.00370 0.00226
F30 0.00843 -0.10434 -0.01061
F31 0.00134 0.00560 0.00008
F32 -0.00029 0.00444 -0.00573

F30 moved by -0.00121 -0.01495 -0.00001
K1 -0.00016 0.00047 0.00167
K2 -0.00043 -0.00031 -0.00059
K3 0.00418 -0.01141 0.00282
K4 0.00039 0.00096 -0.00032
K5 -0.00074 -0.00277 0.00400
K6 -0.00571 -0.00807 -0.00397
Rb1 0.00331 -0.00560 0.00106
Rb2 0.00028 0.00275 0.00077
Rb3 0.00002 -0.00037 0.00116
Rb4 0.00096 0.00232 -0.00295
Rb5 -0.00183 0.00274 -0.00266
Rb6 0.00021 0.00014 0.00075
Tl1 -0.00060 -0.00727 -0.00637
Tl2 0.00315 0.00430 0.00801
Tl3 0.00018 0.01414 -0.01368
Tl4 0.00149 0.00750 -0.00113
Tl5 -0.00038 -0.00090 0.00095
Tl6 0.00419 -0.05765 -0.02002
Hg1 0.00081 0.00153 -0.00308
Hg2 0.00076 -0.00025 0.00056
Hg3 0.00363 -0.00193 0.00670
Hg4 -0.00255 0.00227 0.00114
Hg5 0.00072 -0.00163 0.00073
Hg6 -0.00055 -0.00070 -0.00054
Hg7 -0.00025 0.00368 -0.00057
Au1 0.00026 0.00029 -0.00196
Au2 0.00078 -0.00004 0.00049
Au3 0.00117 -0.00085 0.00034
Au4 0.00087 -0.00107 -0.00002
Au5 -0.00048 -0.00138 0.00089
Au6 0.00134 0.00135 0.00066
Au7 -0.00092 0.00017 -0.00002
F1 0.00057 0.00334 -0.00329
F2 -0.00026 0.00001 -0.00050
F3 -0.00025 -0.00148 0.00279
F4 0.00351 -0.00287 0.00168
F5 0.00029 -0.00001 -0.00027
F6 0.00048 0.00023 -0.00144
F7 0.00153 -0.00362 0.00966
F8 0.00033 0.00035 0.00063
F9 -0.00382 -0.00605 0.00114
F10 -0.00008 -0.00036 -0.00042
F11 -0.00333 -0.00599 0.00362
F12 0.00344 -0.00525 -0.00228
F13 0.00480 -0.00237 -0.00064
F14 0.00463 0.00066 0.00245
F15 -0.00483 -0.00517 0.01039
F16 -0.00102 -0.00156 -0.00272
F17 -0.00054 0.00111 0.00018
F18 -0.00130 0.00217 -0.00081
F19 0.00050 -0.00018 -0.00004
F20 0.00017 -0.00013 -0.00011
F21 -0.00242 -0.00136 0.00093
F22 0.00039 -0.00435 0.00189
F23 -0.00012 0.00015 0.00037
F24 0.00229 0.00174 -0.00361
F25 0.00076 -0.00342 0.00126
F26 0.00022 -0.00004 -0.00141
F27 -0.00047 0.00004 0.00337
F28 -0.00077 -0.00273 -0.00416
F29 -0.00392 0.00360 -0.00410
F30 -0.01615 0.09159 0.00983
F31 0.00138 0.00342 0.00121
F32 -0.00014 -0.00390 -0.00042

F30 moved by 0.00263 0.00471 0.01400
K1 0.00000 0.00031 -0.00282
K2 -0.00017 -0.00022 -0.00326
K3 0.00147 -0.00487 0.00585
K4 0.00048 0.00104 -0.00164
K5 -0.00082 -0.00160 -0.00219
K6 -0.00620 -0.01173 -0.00129
Rb1 0.00215 0.00194 0.00074
Rb2 0.00024 -0.00013 -0.00201
Rb3 -0.00010 -0.00019 -0.00108
Rb4 0.00205 0.00196 -0.00065
Rb5 -0.00129 -0.00276 0.00141
Rb6 0.00037 -0.00073 -0.00123
Tl1 0.00663 0.00057 0.00920
Tl2 0.00335 -0.01068 -0.00402
Tl3 0.00083 0.01594 -0.01783
Tl4 -0.00044 0.01079 0.00841
Tl5 -0.00048 -0.00005 -0.00492
Tl6 -0.00508 0.04455 0.03552
Hg1 0.00076 0.00059 -0.00189
Hg2 0.00023 -0.00131 -0.00383
Hg3 0.00261 -0.00081 0.01279
Hg4 -0.00155 0.00038 0.00022
Hg5 0.00069 -0.00088 -0.00258
Hg6 0.00014 0.00117 -0.00112
Hg7 0.00022 0.00000 0.00540
Au1 0.00057 -0.00119 0.00098
Au2 -0.00044 -0.00002 0.00064
Au3 -0.00288 0.00006 -0.00411
Au4 -0.00004 -0.00045 0.00066
Au5 0.00100 0.00191 -0.00072
Au6 0.00026 0.00174 0.00152
Au7 0.00114 0.00079 -0.00052
F1 -0.00010 0.00356 -0.00666
F2 0.00010 -0.00082 0.00292
F3 -0.00020 -0.00110 0.00414
F4 0.00478 -0.00468 0.00404
F5 0.00035 0.00035 0.00106
F6 -0.00007 -0.00090 0.00357
F7 -0.00064 -0.00019 -0.00044
F8 0.00068 -0.00084 0.00162
F9 0.00045 -0.00567 -0.01349
F10 -0.00055 -0.00076 0.00145
F11 -0.00317 -0.00241 0.00030
F12 0.00231 0.00630 -0.00038
F13 0.00173 0.00330 -0.00659
F14 0.00370 -0.00814 -0.00544
F15 -0.00687 -0.00912 0.01284
F16 0.00011 -0.00112 0.00194
F17 -0.00113 0.00043 0.00089
F18 -0.00078 0.00459 -0.00430
F19 -0.00049 0.00121 0.00237
F20 0.00206 0.00039 0.00348
F21 -0.00116 0.00409 0.00104
F22 -0.00087 0.00100 0.00152
F23 -0.00150 -0.00040 0.00437
F24 0.00313 0.00359 0.00218
F25 0.00114 -0.00284 0.00122
F26 0.00008 -0.00039 0.00086
F27 0.00024 -0.00134 -0.00026
F28 -0.00021 -0.00019 -0.00019
F29 -0.00376 0.00573 0.00273
F30 -0.00536 -0.04576 -0.03786
F31 0.00127 0.00468 0.00060
F32 -0.00099 0.00133 -0.00512

F30 moved by -0.00263 -0.00471 -0.01400
K1 -0.00018 0.00064 0.00217
K2 -0.00047 -0.00021 0.00017
K3 0.00044 0.00321 -0.00633
K4 0.00034 0.00092 0.00017
K5 -0.00076 -0.00243 0.00469
K6 -0.00600 -0.00952 -0.00492
Rb1 0.00752 -0.00206 -0.00623
Rb2 0.00031 0.00270 0.00080
Rb3 0.00008 -0.00051 0.00168
Rb4 0.00161 0.00113 -0.00342
Rb5 -0.00181 0.00186 -0.00358
Rb6 0.00010 -0.00021 0.00117
Tl1 -0.00924 -0.00654 -0.01685
Tl2 0.00291 0.00553 0.00409
Tl3 0.00082 0.01319 -0.01111
Tl4 -0.00046 0.00803 0.00234
Tl5 -0.00027 -0.00072 0.00182
Tl6 0.00031 -0.03137 -0.01746
Hg1 0.00106 0.00065 -0.00149
Hg2 0.00064 -0.00033 0.00166
Hg3 0.00344 -0.00223 0.00472
Hg4 -0.00244 0.00177 0.00156
Hg5 0.00063 -0.00183 0.00114
Hg6 0.00009 0.00008 0.00078
Hg7 0.00021 0.00198 0.00017
Au1 0.00009 0.00006 -0.00215
Au2 0.00042 0.00033 0.00091
Au3 0.00065 -0.00095 -0.00101
Au4 0.00086 -0.00126 -0.00011
Au5 0.00001 -0.00115 -0.00016
Au6 0.00133 0.00139 0.00074
Au7 -0.00084 0.00011 -0.00011
F1 0.00149 0.00472 -0.00070
F2 -0.00031 0.00021 -0.00101
F3 -0.00044 -0.00109 0.00244
F4 0.00284 -0.00223 0.00035
F5 0.00031 -0.00002 -0.00071
F6 0.00054 0.00036 -0.00210
F7 -0.00104 0.00824 0.00812
F8 0.00024 -0.00022 0.00034
F9 0.00129 -0.00444 0.00051
F10 -0.00010 -0.00023 -0.00054
F11 -0.00380 -0.00429 0.00178
F12 0.00019 -0.00453 0.00213
F13 0.00479 -0.00206 -0.00016
F14 0.00272 0.00112 0.00456
F15 -0.00431 -0.00484 0.00962
F16 -0.00135 -0.00187 -0.00393
F17 -0.00050 0.00099 -0.00035
F18 -0.00139 0.00284 -0.00022
F19 0.00070 -0.00034 -0.00062
F20 -0.00004 -0.00032 -0.00063
F21 -0.00183 -0.00121 0.00251
F22 0.00022 -0.00366 0.00233
F23 0.00006 0.00001 -0.00026
F24 0.00186 0.00075 -0.00360
F25 0.00093 -0.00313 0.00095
F26 0.00031 0.00023 -0.00217
F27 0.00047 0.00001 0.00031
F28 -0.00074 -0.00287 -0.00424
F29 -0.00415 0.00163 -0.00448
F30 -0.00237 0.03043 0.03429
F31 0.00144 0.00435 0.00067
F32 0.00053 -0.00083 -0.00102

F31 moved by 0.01500 0.00002 0.00002
K1 -0.00039 0.00011 -0.00016
K2 -0.00011 -0.00028 -0.00165
K3 0.00095 -0.00103 -0.00040
K4 0.00063 0.00114 -0.00047
K5 -0.00065 -0.00256 0.00095
K6 -0.00367 -0.01012 -0.00195
Rb1 0.00426 0.00072 -0.00280
Rb2 0.00459 -0.00226 0.00077
Rb3 -0.00048 0.00007 -0.00062
Rb4 0.00234 0.00211 -0.00125
Rb5 -0.00146 -0.00028 -0.00089
Rb6 0.00550 0.00122 -0.00505
Tl1 -0.00148 -0.00348 -0.00373
Tl2 0.00161 -0.00534 -0.00073
Tl3 0.02388 0.03232 0.00176
Tl4 -0.00046 0.00940 0.00536
Tl5 -0.00028 -0.00034 -0.00190
Tl6 -0.00218 0.00802 0.00900
Hg1 0.00091 0.00060 -0.00183
Hg2 0.00014 -0.00082 -0.00156
Hg3 0.00269 -0.00136 0.00901
Hg4 -0.00199 0.00104 0.00080
Hg5 0.00079 -0.00152 -0.00039
Hg6 0.00012 0.00070 -0.00029
Hg7 0.00001 0.00110 0.00226
Au1 0.00039 -0.00053 -0.00062
Au2 -0.00001 0.00017 0.00078
Au3 -0.00112 -0.00043 -0.00251
Au4 0.00040 -0.00085 0.00029
Au5 0.00048 0.00040 -0.00044
Au6 0.00079 0.00157 0.00111
Au7 0.00019 0.00045 -0.00034
F1 0.00151 0.00367 -0.00345
F2 0.00001 0.00042 -0.00009
F3 0.02009 -0.00529 0.01762
F4 -0.00099 -0.00602 -0.00020
F5 0.00029 0.00022 0.00029
F6 0.00030 -0.00057 0.00133
F7 -0.00321 0.00359 0.00383
F8 0.00043 -0.00054 0.00117
F9 0.00087 -0.00495 -0.00665
F10 -0.00053 -0.00056 0.00052
F11 -0.00347 -0.00332 0.00114
F12 0.00142 0.00105 0.00093
F13 0.00256 0.00035 -0.00354
F14 0.00303 -0.00328 -0.00092
F15 -0.00266 -0.00257 0.01012
F16 -0.00085 -0.00142 -0.00064
F17 -0.00072 0.00064 0.00035
F18 -0.00033 0.00340 -0.00203
F19 0.00083 -0.00008 0.00068
F20 0.00092 0.00015 0.00151
F21 -0.00211 0.00265 0.00196
F22 0.00224 -0.00119 0.00208
F23 -0.00066 -0.00011 0.00224
F24 0.00346 0.00232 -0.00101
F25 0.00105 -0.00300 0.00113
F26 -0.00297 -0.00126 0.00138
F27 0.00036 -0.00068 0.00009
F28 0.00007 0.00148 -0.00222
F29 -0.00439 0.00429 -0.00105
F30 -0.00347 -0.00861 -0.00174
F31 -0.04919 -0.01118 -0.02510
F32 -0.00028 0.00042 -0.00223

F31 moved by -0.01500 -0.00002 -0.00002
K1 0.00021 0.00085 -0.00048
K2 -0.00054 -0.00014 -0.00143
K3 0.00095 -0.00066 -0.00012
K4 0.00019 0.00081 -0.00100
K5 -0.00093 -0.00147 0.00156
K6 -0.00858 -0.01114 -0.00439
Rb1 0.00557 -0.00077 -0.00290
Rb2 -0.00401 0.00470 -0.00194
Rb3 0.00047 -0.00077 0.00121
Rb4 0.00157 0.00104 -0.00297
Rb5 -0.00164 -0.00062 -0.00129
Rb6 -0.00551 -0.00224 0.00542
Tl1 -0.00185 -0.00271 -0.00423
Tl2 0.00461 0.00029 0.00079
Tl3 -0.02227 -0.00258 -0.03013
Tl4 -0.00044 0.00942 0.00542
Tl5 -0.00047 -0.00043 -0.00119
Tl6 -0.00307 0.00727 0.00929
Hg1 0.00090 0.00064 -0.00154
Hg2 0.00074 -0.00083 -0.00060
Hg3 0.00337 -0.00167 0.00855
Hg4 -0.00200 0.00111 0.00098
Hg5 0.00053 -0.00117 -0.00106
Hg6 0.00011 0.00056 -0.00006
Hg7 0.00042 0.00087 0.00334
Au1 0.00029 -0.00062 -0.00051
Au2 -0.00002 0.00014 0.00075
Au3 -0.00111 -0.00044 -0.00254
Au4 0.00043 -0.00085 0.00026
Au5 0.00051 0.00036 -0.00039
Au6 0.00079 0.00155 0.00116
Au7 0.00012 0.00045 -0.00029
F1 -0.00012 0.00461 -0.00395
F2 -0.00021 -0.00104 0.00202
F3 -0.02030 0.00310 -0.01058
F4 0.00872 -0.00091 0.00461
F5 0.00038 0.00012 0.00004
F6 0.00016 0.00004 0.00014
F7 0.00155 0.00435 0.00396
F8 0.00048 -0.00052 0.00079
F9 0.00091 -0.00514 -0.00636
F10 -0.00013 -0.00043 0.00038
F11 -0.00351 -0.00336 0.00092
F12 0.00107 0.00071 0.00087
F13 0.00399 0.00085 -0.00325
F14 0.00344 -0.00378 0.00002
F15 -0.00853 -0.01136 0.01234
F16 -0.00041 -0.00159 -0.00138
F17 -0.00091 0.00077 0.00019
F18 -0.00183 0.00403 -0.00251
F19 -0.00063 0.00097 0.00109
F20 0.00110 -0.00008 0.00134
F21 -0.00087 0.00022 0.00160
F22 -0.00290 -0.00152 0.00177
F23 -0.00077 -0.00029 0.00186
F24 0.00153 0.00202 -0.00041
F25 0.00101 -0.00297 0.00105
F26 0.00338 0.00112 -0.00274
F27 0.00035 -0.00066 -0.00005
F28 -0.00100 -0.00457 -0.00221
F29 -0.00354 0.00303 -0.00077
F30 -0.00328 -0.00859 -0.00160
F31 0.05165 0.01984 0.02512
F32 -0.00018 0.00010 -0.00393

F31 moved by 0.00121 0.01495 0.00001
K1 -0.00018 -0.00076 0.00081
K2 0.00004 -0.00137 -0.00366
K3 0.00102 -0.00136 -0.00103
K4 0.00079 0.00145 -0.00122
K5 -0.00092 -0.00517 0.00140
K6 -0.00638 -0.00750 -0.00445
Rb1 0.00531 -0.00239 -0.00073
Rb2 -0.00051 0.00793 -0.00040
Rb3 -0.00032 0.00098 0.00035
Rb4 0.00230 0.00584 -0.00138
Rb5 -0.00124 -0.00074 -0.00273
Rb6 -0.00022 0.00418 0.00109
Tl1 -0.00178 -0.00512 -0.00424
Tl2 0.00097 -0.00915 -0.00177
Tl3 0.01992 0.06386 0.01599
Tl4 -0.00042 0.00930 0.00475
Tl5 -0.00057 -0.00150 -0.00056
Tl6 -0.00231 0.00763 0.01204
Hg1 0.00091 0.00070 -0.00222
Hg2 0.00006 -0.00133 -0.00279
Hg3 0.00297 -0.00086 0.00877
Hg4 -0.00188 0.00086 0.00038
Hg5 0.00072 -0.00144 -0.00032
Hg6 0.00007 0.00080 -0.00033
Hg7 -0.00001 0.00137 0.00155
Au1 0.00042 -0.00041 -0.00122
Au2 0.00002 0.00018 0.00072
Au3 -0.00101 -0.00044 -0.00237
Au4 0.00041 -0.00082 0.00030
Au5 0.00038 0.00034 -0.00028
Au6 0.00084 0.00163 0.00107
Au7 0.00012 0.00025 -0.00026
F1 0.00038 0.00309 -0.00403
F2 -0.00003 -0.00044 0.00010
F3 0.00607 -0.01473 0.00354
F4 -0.00700 0.00731 0.00616
F5 0.00026 0.00037 0.00111
F6 0.00013 0.00094 -0.00191
F7 -0.00102 0.00871 -0.00669
F8 0.00060 -0.00064 0.00134
F9 0.00089 -0.00450 -0.00606
F10 -0.00038 -0.00060 0.00023
F11 -0.00354 -0.00337 0.00156
F12 0.00175 0.00205 0.00179
F13 0.00296 -0.00058 -0.00239
F14 0.00359 -0.00293 -0.00059
F15 0.00005 -0.00172 0.00908
F16 0.00025 -0.00103 0.00038
F17 -0.00080 0.00055 0.00039
F18 -0.00065 0.00291 -0.00101
F19 -0.00003 0.00008 0.00156
F20 0.00110 0.00081 0.00132
F21 -0.00048 0.00478 0.00364
F22 0.00002 -0.00136 0.00280
F23 -0.00101 0.00082 0.00240
F24 0.00176 0.00509 -0.00090
F25 0.00105 -0.00304 0.00133
F26 -0.00193 -0.00391 0.00514
F27 0.00036 -0.00068 0.00032
F28 0.00268 0.00214 -0.00333
F29 -0.00457 0.00668 -0.00136
F30 -0.00312 -0.00754 -0.00191
F31 -0.01892 -0.06621 -0.02967
F32 0.00002 0.00003 -0.00156

F31 moved by -0.00121 -0.01495 -0.00001
K1 0.00000 0.00171 -0.00147
K2 -0.00068 0.00095 0.00056
K3 0.00088 -0.00033 0.00051
K4 0.00003 0.00050 -0.00023
K5 -0.00066 0.00115 0.00109
K6 -0.00583 -0.01377 -0.00180
Rb1 0.00452 0.00236 -0.00494
Rb2 0.00137 -0.00602 -0.00067
Rb3 0.00029 -0.00169 0.00025
Rb4 0.00140 -0.00273 -0.00274
Rb5 -0.00186 -0.00017 0.00056
Rb6 0.00072 -0.00512 -0.00117
Tl1 -0.00155 -0.00105 -0.00370
Tl2 0.00528 0.00407 0.00187
Tl3 -0.01667 -0.03227 -0.04217
Tl4 -0.00049 0.00953 0.00604
Tl5 -0.00018 0.00073 -0.00255
Tl6 -0.00293 0.00769 0.00626
Hg1 0.00091 0.00053 -0.00115
Hg2 0.00081 -0.00030 0.00063
Hg3 0.00307 -0.00217 0.00876
Hg4 -0.00211 0.00128 0.00140
Hg5 0.00061 -0.00126 -0.00113
Hg6 0.00015 0.00047 -0.00003
Hg7 0.00044 0.00060 0.00403
Au1 0.00026 -0.00074 0.00007
Au2 -0.00006 0.00014 0.00081
Au3 -0.00122 -0.00043 -0.00267
Au4 0.00042 -0.00088 0.00025
Au5 0.00061 0.00043 -0.00055
Au6 0.00075 0.00150 0.00119
Au7 0.00018 0.00066 -0.00037
F1 0.00099 0.00516 -0.00333
F2 -0.00018 -0.00015 0.00181
F3 -0.00679 0.01243 0.00292
F4 0.01438 -0.01404 -0.00167
F5 0.00040 -0.00004 -0.00076
F6 0.00034 -0.00148 0.00343
F7 -0.00063 -0.00066 0.01423
F8 0.00031 -0.00042 0.00061
F9 0.00090 -0.00559 -0.00696
F10 -0.00027 -0.00039 0.00067
F11 -0.00344 -0.00331 0.00050
F12 0.00073 -0.00029 0.00000
F13 0.00358 0.00178 -0.00436
F14 0.00289 -0.00416 -0.00031
F15 -0.01111 -0.01216 0.01334
F16 -0.00150 -0.00204 -0.00243
F17 -0.00082 0.00086 0.00014
F18 -0.00151 0.00453 -0.00351
F19 0.00025 0.00078 0.00019
F20 0.00092 -0.00074 0.00154
F21 -0.00253 -0.00193 -0.00011
F22 -0.00066 -0.00128 0.00104
F23 -0.00043 -0.00121 0.00172
F24 0.00326 -0.00078 -0.00054
F25 0.00102 -0.00293 0.00084
F26 0.00230 0.00371 -0.00641
F27 0.00036 -0.00066 -0.00029
F28 -0.00368 -0.00525 -0.00107
F29 -0.00336 0.00063 -0.00047
F30 -0.00363 -0.00967 -0.00144
F31 0.01992 0.07339 0.02837
F32 -0.00048 0.00050 -0.00459

F31 moved by 0.00263 0.00471 0.01400
K1 -0.00017 0.00012 0.00011
K2 0.00023 -0.00216 -0.00392
K3 0.00096 -0.00141 -0.00097
K4 0.00105 0.00139 -0.00280
K5 -0.00092 -0.00431 0.00151
K6 -0.00436 -0.00882 0.00140
Rb1 0.00459 -0.00031 0.00003
Rb2 0.00252 0.00114 0.00349
Rb3 -0.00084 0.00162 -0.00227
Rb4 0.00325 0.00455 0.00037
Rb5 -0.00101 -0.00164 -0.00259
Rb6 -0.00584 0.00170 0.00820
Tl1 -0.00144 -0.00384 -0.00343
Tl2 0.00120 -0.00778 0.00279
Tl3 0.02753 0.06239 0.03203
Tl4 -0.00055 0.00950 0.00431
Tl5 -0.00053 -0.00062 -0.00265
Tl6 -0.00262 0.01005 0.00534
Hg1 0.00085 0.00059 -0.00282
Hg2 0.00039 -0.00242 -0.00430
Hg3 0.00261 -0.00062 0.00704
Hg4 -0.00167 0.00044 -0.00016
Hg5 0.00080 -0.00040 -0.00197
Hg6 0.00025 0.00125 -0.00116
Hg7 -0.00003 0.00124 0.00049
Au1 0.00059 -0.00070 -0.00214
Au2 -0.00007 0.00015 0.00073
Au3 -0.00127 -0.00055 -0.00264
Au4 0.00033 -0.00070 0.00025
Au5 0.00059 0.00045 -0.00069
Au6 0.00056 0.00169 0.00104
Au7 0.00030 0.00024 -0.00054
F1 0.00098 0.00210 -0.00182
F2 0.00022 -0.00203 0.00244
F3 0.01861 -0.01136 0.00760
F4 -0.00728 0.00699 0.00179
F5 0.00011 0.00089 0.00196
F6 0.00008 -0.00063 0.00039
F7 -0.00119 -0.00368 0.00825
F8 0.00082 -0.00088 0.00240
F9 0.00086 -0.00440 -0.00606
F10 -0.00058 -0.00120 0.00122
F11 -0.00355 -0.00316 0.00192
F12 0.00160 0.00182 0.00106
F13 0.00250 -0.00066 0.00008
F14 0.00303 -0.00386 0.00019
F15 -0.00065 -0.00185 0.00732
F16 0.00053 -0.00018 0.00071
F17 -0.00095 0.00021 0.00133
F18 -0.00025 0.00304 0.00059
F19 -0.00078 0.00186 0.00316
F20 0.00148 0.00078 0.00210
F21 -0.00042 0.00561 0.00185
F22 0.00051 0.00040 0.00062
F23 -0.00128 0.00085 0.00302
F24 0.00274 0.00349 -0.00159
F25 0.00111 -0.00303 0.00171
F26 -0.00233 -0.00151 0.00994
F27 0.00046 -0.00085 0.00057
F28 0.00048 -0.00110 -0.00500
F29 -0.00434 0.00544 -0.00205
F30 -0.00328 -0.00880 -0.00162
F31 -0.03662 -0.04701 -0.07756
F32 0.00002 0.00044 -0.00057

F31 moved by -0.00263 -0.00471 -0.01400
K1 -0.00002 0.00082 -0.00074
K2 -0.00087 0.00173 0.00082
K3 0.00094 -0.00027 0.00044
K4 -0.00021 0.00057 0.00133
K5 -0.00066 0.00026 0.00099
K6 -0.00826 -0.01261 -0.00849
Rb1 0.00524 0.00027 -0.00572
Rb2 -0.00197 0.00145 -0.00473
Rb3 0.00081 -0.00231 0.00287
Rb4 0.00045 -0.00145 -0.00451
Rb5 -0.00210 0.00075 0.00042
Rb6 0.00608 -0.00268 -0.00814
Tl1 -0.00189 -0.00235 -0.00454
Tl2 0.00505 0.00269 -0.00279
Tl3 -0.02348 -0.02889 -0.05784
Tl4 -0.00036 0.00932 0.00647
Tl5 -0.00022 -0.00015 -0.00043
Tl6 -0.00263 0.00523 0.01295
Hg1 0.00096 0.00064 -0.00055
Hg2 0.00049 0.00077 0.00214
Hg3 0.00345 -0.00242 0.01051
Hg4 -0.00232 0.00171 0.00194
Hg5 0.00052 -0.00230 0.00053
Hg6 -0.00002 0.00001 0.00080
Hg7 0.00046 0.00073 0.00513
Au1 0.00008 -0.00045 0.00102
Au2 0.00003 0.00016 0.00081
Au3 -0.00096 -0.00032 -0.00241
Au4 0.00050 -0.00101 0.00031
Au5 0.00040 0.00032 -0.00014
Au6 0.00103 0.00144 0.00122
Au7 0.00000 0.00066 -0.00009
F1 0.00039 0.00618 -0.00556
F2 -0.00042 0.00143 -0.00054
F3 -0.01885 0.00891 -0.00102
F4 0.01467 -0.01378 0.00255
F5 0.00055 -0.00056 -0.00161
F6 0.00039 0.00011 0.00107
F7 -0.00045 0.01169 -0.00045
F8 0.00009 -0.00018 -0.00044
F9 0.00093 -0.00569 -0.00695
F10 -0.00008 0.00020 -0.00033
F11 -0.00343 -0.00353 0.00013
F12 0.00089 -0.00006 0.00075
F13 0.00406 0.00187 -0.00688
F14 0.00345 -0.00321 -0.00108
F15 -0.01048 -0.01205 0.01514
F16 -0.00179 -0.00290 -0.00281
F17 -0.00068 0.00119 -0.00080
F18 -0.00194 0.00440 -0.00515
F19 0.00099 -0.00100 -0.00141
F20 0.00053 -0.00071 0.00074
F21 -0.00259 -0.00278 0.00173
F22 -0.00118 -0.00308 0.00327
F23 -0.00016 -0.00124 0.00108
F24 0.00224 0.00086 0.00017
F25 0.00095 -0.00294 0.00046
F26 0.00264 0.00130 -0.01104
F27 0.00025 -0.00049 -0.00053
F28 -0.00140 -0.00193 0.00059
F29 -0.00360 0.00188 0.00023
F30 -0.00347 -0.00841 -0.00173
F31 0.03744 0.05205 0.07646
F32 -0.00048 0.00008 -0.00561

F32 moved by 0.01500 0.00002 0.00002
K1 -0.00007 0.00053 -0.00067
K2 -0.00030 -0.00026 -0.00170
K3 0.00670 0.00889 -0.00044
K4 0.00037 0.00102 -0.00079
K5 -0.00081 -0.00194 0.00091
K6 -0.00324 -0.01196 -0.00431
Rb1 0.00489 0.00016 -0.00277
Rb2 0.00024 0.00126 -0.00124
Rb3 -0.00002 -0.00034 0.00009
Rb4 0.00130 0.00111 -0.00214
Rb5 0.00331 -0.00222 0.00197
Rb6 0.00025 -0.00058 -0.00028
Tl1 -0.00125 -0.00198 -0.00430
Tl2 0.00350 -0.00217 -0.00061
Tl3 0.00083 0.01435 -0.01501
Tl4 -0.00102 0.01084 0.00766
Tl5 -0.00024 -0.00029 -0.00210
Tl6 -0.00143 0.00593 0.01014
Hg1 0.00212 0.00019 -0.00193
Hg2 0.00052 -0.00087 -0.00167
Hg3 0.00213 0.00049 0.00871
Hg4 -0.00304 0.00178 0.00018
Hg5 0.00095 -0.00072 -0.00117
Hg6 0.00074 0.00074 -0.00016
Hg7 0.03589 -0.03248 0.04244
Au1 -0.00202 -0.00510 0.00194
Au2 -0.00026 0.00037 0.00077
Au3 -0.00166 -0.00060 -0.00213
Au4 -0.00330 0.00240 -0.00140
Au5 0.00024 0.00016 -0.00053
Au6 0.00058 0.00071 0.00205
Au7 0.00070 -0.00005 0.00102
F1 0.00063 0.00386 -0.00406
F2 -0.00014 -0.00039 0.00111
F3 -0.00032 -0.00099 0.00348
F4 0.00381 -0.00345 0.00233
F5 0.00081 -0.00035 -0.00021
F6 0.00015 -0.00050 0.00137
F7 -0.00109 0.00433 0.00359
F8 0.00050 -0.00056 0.00118
F9 0.00160 -0.00889 -0.00753
F10 -0.00006 -0.00051 0.00053
F11 0.00098 0.00041 0.00524
F12 0.00224 0.00000 0.00097
F13 0.00703 0.01021 -0.00131
F14 0.00325 -0.00393 -0.00109
F15 -0.00564 -0.00703 0.01140
F16 -0.00053 -0.00141 -0.00064
F17 -0.00083 0.00056 0.00014
F18 0.00841 -0.00232 -0.00725
F19 -0.00006 0.00061 0.00113
F20 0.00127 0.00013 0.00177
F21 -0.00346 0.00060 0.00340
F22 0.00034 -0.00094 0.00239
F23 -0.00083 -0.00013 0.00233
F24 0.00243 0.00202 -0.00042
F25 0.00132 -0.00284 0.00063
F26 0.00019 -0.00008 -0.00044
F27 -0.00036 -0.00095 -0.00031
F28 -0.00047 -0.00142 -0.00167
F29 -0.00391 0.00332 -0.00062
F30 -0.00379 -0.00864 -0.00240
F31 0.00130 0.00477 0.00083
F32 -0.06143 0.02516 -0.04840

F32 moved by -0.01500 -0.00002 -0.00002
K1 -0.00012 0.00042 0.00003
K2 -0.00034 -0.00017 -0.00139
K3 -0.00479 -0.01084 -0.00006
K4 0.00045 0.00094 -0.00067
K5 -0.00077 -0.00209 0.00160
K6 -0.00894 -0.00925 -0.00186
Rb1 0.00494 -0.00021 -0.00292
Rb2 0.00031 0.00132 0.00003
Rb3 0.00000 -0.00036 0.00051
Rb4 0.00234 0.00197 -0.00195
Rb5 -0.00572 0.00118 -0.00383
Rb6 0.00021 -0.00036 0.00022
Tl1 -0.00206 -0.00420 -0.00367
Tl2 0.00269 -0.00293 0.00067
Tl3 0.00082 0.01478 -0.01395
Tl4 0.00013 0.00799 0.00312
Tl5 -0.00051 -0.00048 -0.00100
Tl6 -0.00380 0.00935 0.00818
Hg1 -0.00032 0.00104 -0.00145
Hg2 0.00035 -0.00076 -0.00050
Hg3 0.00392 -0.00355 0.00883
Hg4 -0.00094 0.00036 0.00160
Hg5 0.00037 -0.00196 -0.00028
Hg6 -0.00050 0.00052 -0.00020
Hg7 -0.03687 0.03630 -0.03913
Au1 0.00267 0.00386 -0.00307
Au2 0.00023 -0.00006 0.00077
Au3 -0.00058 -0.00026 -0.00292
Au4 0.00415 -0.00410 0.00194
Au5 0.00075 0.00060 -0.00030
Au6 0.00101 0.00242 0.00022
Au7 -0.00040 0.00095 -0.00165
F1 0.00076 0.00441 -0.00331
F2 -0.00006 -0.00021 0.00079
F3 -0.00032 -0.00120 0.00309
F4 0.00381 -0.00347 0.00207
F5 -0.00014 0.00068 0.00055
F6 0.00032 -0.00004 0.00011
F7 -0.00057 0.00366 0.00411
F8 0.00041 -0.00050 0.00078
F9 0.00016 -0.00124 -0.00548
F10 -0.00059 -0.00048 0.00038
F11 -0.00801 -0.00717 -0.00325
F12 0.00028 0.00174 0.00084
F13 -0.00049 -0.00884 -0.00537
F14 0.00323 -0.00313 0.00019
F15 -0.00554 -0.00692 0.01108
F16 -0.00071 -0.00157 -0.00135
F17 -0.00080 0.00085 0.00040
F18 -0.01070 0.00990 0.00280
F19 0.00026 0.00026 0.00063
F20 0.00074 -0.00006 0.00108
F21 0.00044 0.00230 0.00010
F22 -0.00096 -0.00173 0.00149
F23 -0.00061 -0.00026 0.00178
F24 0.00256 0.00231 -0.00101
F25 0.00074 -0.00313 0.00154
F26 0.00020 -0.00007 -0.00087
F27 0.00106 -0.00038 0.00036
F28 -0.00047 -0.00165 -0.00277
F29 -0.00402 0.00401 -0.00121
F30 -0.00297 -0.00856 -0.00095
F31 0.00140 0.00425 0.00044
F32 0.06186 -0.02623 0.04410

F32 moved by 0.00121 0.01495 0.00001
K1 -0.00012 0.00043 0.00046
K2 -0.00035 -0.00016 -0.00124
K3 0.00846 0.01492 -0.00118
K4 0.00041 0.00084 -0.00075
K5 -0.00075 -0.00222 0.00196
K6 -0.00660 -0.00581 -0.00056
Rb1 0.00492 -0.00093 -0.00268
Rb2 0.00038 0.00168 0.00015
Rb3 0.00003 -0.00048 0.00058
Rb4 0.00170 0.00178 -0.00269
Rb5 -0.00045 0.00247 -0.00043
Rb6 0.00022 -0.00023 0.00027
Tl1 -0.00135 -0.00522 -0.00306
Tl2 0.00204 -0.00249 0.00435
Tl3 0.00075 0.01450 -0.01411
Tl4 0.00201 0.00624 0.00121
Tl5 -0.00050 -0.00048 -0.00044
Tl6 -0.00233 0.00366 0.00737
Hg1 0.00042 0.00141 -0.00474
Hg2 0.00069 -0.00054 -0.00086
Hg3 0.00328 -0.00273 0.00810
Hg4 -0.00188 0.00319 0.00015
Hg5 0.00063 -0.00186 -0.00001
Hg6 -0.00027 -0.00058 -0.00084
Hg7 -0.03369 0.03437 -0.03355
Au1 0.00355 0.00143 -0.00127
Au2 0.00042 -0.00046 0.00070
Au3 -0.00090 0.00149 -0.00334
Au4 0.00151 -0.00384 0.00189
Au5 0.00032 -0.00008 -0.00050
Au6 0.00036 0.00178 0.00148
Au7 -0.00045 0.00108 -0.00113
F1 0.00057 0.00455 -0.00308
F2 -0.00019 0.00001 0.00026
F3 -0.00028 -0.00131 0.00312
F4 0.00372 -0.00330 0.00199
F5 0.00045 -0.00017 -0.00004
F6 0.00034 0.00002 -0.00021
F7 -0.00083 0.00466 0.00452
F8 0.00044 0.00020 0.00102
F9 -0.00258 -0.00030 -0.00445
F10 -0.00001 -0.00030 0.00020
F11 -0.00210 -0.00649 0.00473
F12 0.00209 0.00134 -0.00157
F13 0.00888 0.00719 -0.00096
F14 0.00331 -0.00205 0.00060
F15 -0.00548 -0.00660 0.01107
F16 -0.00071 -0.00155 -0.00141
F17 -0.00070 0.00126 0.00045
F18 -0.00548 0.00366 0.00069
F19 0.00024 0.00023 0.00061
F20 0.00065 -0.00013 0.00077
F21 -0.00134 0.00178 -0.00309
F22 -0.00017 -0.00273 0.00141
F23 -0.00055 -0.00034 0.00155
F24 0.00283 0.00241 -0.00158
F25 0.00065 -0.00303 0.00168
F26 0.00020 -0.00005 -0.00090
F27 -0.00045 0.00144 0.00342
F28 -0.00052 -0.00193 -0.00331
F29 -0.00420 0.00438 -0.00171
F30 -0.00399 -0.00442 -0.00188
F31 0.00152 0.00428 0.00091
F32 0.02123 -0.06592 0.02990

F32 moved by -0.00121 -0.01495 -0.00001
K1 -0.00006 0.00052 -0.00110
K2 -0.00029 -0.00027 -0.00185
K3 -0.00728 -0.01805 0.00077
K4 0.00042 0.00112 -0.00071
K5 -0.00083 -0.00182 0.00054
K6 -0.00564 -0.01533 -0.00546
Rb1 0.00492 0.00088 -0.00301
Rb2 0.00017 0.00089 -0.00136
Rb3 -0.00005 -0.00022 0.00002
Rb4 0.00195 0.00132 -0.00139
Rb5 -0.00268 -0.00340 -0.00176
Rb6 0.00025 -0.00071 -0.00033
Tl1 -0.00198 -0.00096 -0.00492
Tl2 0.00419 -0.00263 -0.00431
Tl3 0.00090 0.01463 -0.01485
Tl4 -0.00295 0.01260 0.00961
Tl5 -0.00026 -0.00029 -0.00266
Tl6 -0.00292 0.01165 0.01096
Hg1 0.00141 -0.00020 0.00139
Hg2 0.00018 -0.00110 -0.00131
Hg3 0.00277 -0.00028 0.00945
Hg4 -0.00210 -0.00105 0.00163
Hg5 0.00070 -0.00082 -0.00144
Hg6 0.00050 0.00186 0.00049
Hg7 0.03297 -0.03230 0.03808
Au1 -0.00277 -0.00251 0.00004
Au2 -0.00046 0.00078 0.00084
Au3 -0.00133 -0.00233 -0.00171
Au4 -0.00072 0.00216 -0.00138
Au5 0.00067 0.00084 -0.00033
Au6 0.00122 0.00135 0.00078
Au7 0.00075 -0.00017 0.00050
F1 0.00081 0.00371 -0.00431
F2 -0.00002 -0.00062 0.00165
F3 -0.00036 -0.00088 0.00346
F4 0.00391 -0.00362 0.00240
F5 0.00022 0.00051 0.00038
F6 0.00013 -0.00056 0.00169
F7 -0.00083 0.00332 0.00318
F8 0.00047 -0.00127 0.00094
F9 0.00442 -0.00984 -0.00857
F10 -0.00064 -0.00069 0.00070
F11 -0.00489 -0.00015 -0.00268
F12 0.00039 0.00044 0.00340
F13 -0.00214 -0.00580 -0.00569
F14 0.00317 -0.00503 -0.00151
F15 -0.00570 -0.00736 0.01140
F16 -0.00052 -0.00143 -0.00058
F17 -0.00093 0.00015 0.00008
F18 0.00333 0.00372 -0.00521
F19 -0.00003 0.00064 0.00114
F20 0.00137 0.00019 0.00208
F21 -0.00164 0.00112 0.00667
F22 -0.00047 0.00006 0.00244
F23 -0.00089 -0.00004 0.00257
F24 0.00216 0.00192 0.00016
F25 0.00142 -0.00294 0.00049
F26 0.00019 -0.00010 -0.00041
F27 0.00117 -0.00281 -0.00343
F28 -0.00042 -0.00114 -0.00113
F29 -0.00374 0.00295 -0.00011
F30 -0.00275 -0.01284 -0.00145
F31 0.00120 0.00474 0.00037
F32 -0.02006 0.06746 -0.03531

F32 moved by 0.00263 0.00471 0.01400
K1 0.00004 0.00068 -0.00148
K2 -0.00025 -0.00037 -0.00228
K3 0.00427 0.00782 0.00194
K4 0.00041 0.00095 -0.00128
K5 -0.00087 -0.00186 0.00034
K6 -0.00615 -0.01140 -0.00095
Rb1 0.00490 0.00016 -0.00271
Rb2 -0.00008 0.00150 -0.00212
Rb3 -0.00005 -0.00018 -0.00054
Rb4 0.00186 0.00011 -0.00228
Rb5 0.00052 0.00000 0.00206
Rb6 0.00038 -0.00080 -0.00119
Tl1 -0.00152 -0.00137 -0.00294
Tl2 0.00551 0.00080 -0.00384
Tl3 0.00056 0.01321 -0.01675
Tl4 -0.00004 0.00900 0.00708
Tl5 -0.00072 -0.00069 -0.00332
Tl6 -0.00199 0.00499 0.01295
Hg1 0.00092 0.00028 -0.00288
Hg2 0.00066 -0.00089 -0.00261
Hg3 0.00274 -0.00265 0.01134
Hg4 -0.00245 0.00136 0.00030
Hg5 0.00080 -0.00044 -0.00170
Hg6 0.00044 0.00071 -0.00056
Hg7 0.03589 -0.03041 0.04739
Au1 -0.00327 -0.00350 0.00579
Au2 -0.00021 0.00010 0.00087
Au3 -0.00120 -0.00033 -0.00231
Au4 -0.00168 0.00231 -0.00284
Au5 0.00045 0.00058 -0.00031
Au6 0.00081 0.00093 0.00137
Au7 -0.00011 0.00004 0.00251
F1 0.00080 0.00576 -0.00580
F2 -0.00006 -0.00067 0.00186
F3 -0.00023 -0.00088 0.00407
F4 0.00376 -0.00320 0.00272
F5 0.00045 0.00025 0.00070
F6 0.00004 -0.00098 0.00272
F7 -0.00087 0.00537 0.00230
F8 0.00055 -0.00031 0.00133
F9 0.00084 -0.00643 -0.00944
F10 -0.00008 -0.00090 0.00079
F11 0.00025 -0.00086 0.00320
F12 0.00111 -0.00082 0.00061
F13 0.00860 0.01043 -0.00651
F14 0.00303 -0.00424 -0.00209
F15 -0.00566 -0.00675 0.01165
F16 -0.00034 -0.00117 0.00015
F17 -0.00091 0.00051 0.00049
F18 -0.00125 0.00590 -0.00869
F19 -0.00019 0.00081 0.00163
F20 0.00154 0.00026 0.00233
F21 -0.00249 -0.00319 0.00839
F22 -0.00100 -0.00170 0.00328
F23 -0.00100 0.00014 0.00291
F24 0.00209 0.00159 0.00009
F25 0.00096 -0.00285 0.00128
F26 0.00013 -0.00010 0.00035
F27 0.00018 -0.00003 0.00002
F28 -0.00047 -0.00142 -0.00047
F29 -0.00350 0.00245 -0.00021
F30 -0.00365 -0.00976 -0.00307
F31 0.00220 0.00584 0.00269
F32 -0.04541 0.01625 -0.05827

F32 moved by -0.00263 -0.00471 -0.01400
K1 -0.00022 0.00028 0.00083
K2 -0.00039 -0.00006 -0.00081
K3 -0.00239 -0.00954 -0.00236
K4 0.00042 0.00100 -0.00019
K5 -0.00071 -0.00218 0.00215
K6 -0.00615 -0.00954 -0.00478
Rb1 0.00494 -0.00021 -0.00298
Rb2 0.00062 0.00108 0.00090
Rb3 0.00002 -0.00052 0.00113
Rb4 0.00179 0.00297 -0.00179
Rb5 -0.00347 -0.00093 -0.00419
Rb6 0.00009 -0.00014 0.00112
Tl1 -0.00181 -0.00481 -0.00501
Tl2 0.00075 -0.00586 0.00389
Tl3 0.00109 0.01590 -0.01224
Tl4 -0.00086 0.00981 0.00368
Tl5 -0.00004 -0.00007 0.00021
Tl6 -0.00325 0.01027 0.00541
Hg1 0.00090 0.00094 -0.00049
Hg2 0.00021 -0.00076 0.00043
Hg3 0.00332 -0.00038 0.00623
Hg4 -0.00154 0.00078 0.00148
Hg5 0.00051 -0.00226 0.00024
Hg6 -0.00022 0.00055 0.00021
Hg7 -0.03691 0.03395 -0.04267
Au1 0.00397 0.00240 -0.00689
Au2 0.00018 0.00021 0.00067
Au3 -0.00104 -0.00054 -0.00273
Au4 0.00250 -0.00398 0.00342
Au5 0.00054 0.00019 -0.00051
Au6 0.00077 0.00221 0.00088
Au7 0.00043 0.00086 -0.00318
F1 0.00057 0.00253 -0.00160
F2 -0.00014 0.00006 0.00006
F3 -0.00041 -0.00131 0.00252
F4 0.00386 -0.00371 0.00168
F5 0.00022 0.00009 -0.00034
F6 0.00043 0.00044 -0.00124
F7 -0.00078 0.00264 0.00539
F8 0.00037 -0.00076 0.00063
F9 0.00092 -0.00364 -0.00358
F10 -0.00057 -0.00009 0.00012
F11 -0.00729 -0.00586 -0.00117
F12 0.00137 0.00257 0.00117
F13 -0.00196 -0.00911 -0.00033
F14 0.00345 -0.00283 0.00118
F15 -0.00551 -0.00720 0.01082
F16 -0.00090 -0.00181 -0.00213
F17 -0.00071 0.00090 0.00005
F18 -0.00089 0.00150 0.00413
F19 0.00040 0.00007 0.00013
F20 0.00048 -0.00020 0.00052
F21 -0.00052 0.00597 -0.00472
F22 0.00035 -0.00099 0.00059
F23 -0.00044 -0.00053 0.00121
F24 0.00291 0.00274 -0.00152
F25 0.00111 -0.00312 0.00089
F26 0.00025 -0.00006 -0.00165
F27 0.00053 -0.00132 0.00002
F28 -0.00047 -0.00165 -0.00395
F29 -0.00442 0.00486 -0.00162
F30 -0.00311 -0.00744 -0.00029
F31 0.00053 0.00320 -0.00138
F32 0.04631 -0.01757 0.05235
```

### The modes' shifts

Each relaxed mode's eigenvector was applied to the two cells' dynamical matrices, which gives its frequency in each to first order and keeps the modes paired. The bulk modulus from the two cells is 0.6910/0.02400 = 28.8 GPa. For the highest mode the slope is (445.02 − 441.51)/0.6910 = 5.07 cm⁻¹ per GPa, and its Grüneisen parameter, the modulus times the slope over the frequency, is 28.8 × 5.07/443.6 = 0.33. An error bar is half the difference between the slopes from squeezing and from stretching, so it holds both the noise and the curvature.

| cm⁻¹ | Symmetry | Squeezed | Stretched | Slope (cm⁻¹ per GPa) | Grüneisen parameter | Kinetic energy and motion |
| --- | --- | --- | --- | --- | --- | --- |
| 19.05 | A | 19.35 | 22.07 | -3.94 ± 4.84 | -5.95 | Tl 26%, F 20%, Au 19% |
| 20.39 | A | 20.43 | 20.96 | -0.76 ± 0.90 | -1.08 | Hg 27%, Tl 26%, Au 25% |
| 22.62 | A | 22.72 | 22.77 | -0.08 ± 0.38 | -0.11 | Au 37%, Hg 22%, Tl 21% |
| 23.74 | A | 23.78 | 23.96 | -0.26 ± 0.39 | -0.31 | Tl 29%, Au 26%, Hg 19% |
| 23.95 | A | 24.08 | 24.48 | -0.58 ± 0.98 | -0.70 | Tl 35%, Au 20%, Hg 18% |
| 26.07 | A | 26.21 | 26.23 | -0.02 ± 0.43 | -0.03 | Hg 31%, Au 27%, Tl 24% |
| 28.37 | A | 28.19 | 29.95 | -2.54 ± 2.08 | -2.58 | Hg 33%, Au 28%, Tl 18% |
| 31.23 | A | 31.51 | 31.24 | 0.40 ± 0.41 | 0.36 | Tl 24%, Au 21%, Rb 20% |
| 32.60 | A | 33.41 | 32.19 | 1.77 ± 0.58 | 1.57 | Tl 34%, Au 21%, Hg 15% |
| 33.56 | A | 34.01 | 33.55 | 0.66 ± 0.64 | 0.56 | Hg 27%, Tl 23%, Au 21% |
| 33.90 | A | 34.78 | 33.87 | 1.32 ± 1.23 | 1.12 | Au 41%, Hg 26%, Tl 18% |
| 35.00 | A | 34.83 | 35.26 | -0.62 ± 0.15 | -0.51 | Au 51%, Hg 27% |
| 38.32 | A | 39.23 | 37.96 | 1.83 ± 0.78 | 1.38 | Tl 35%, Hg 23%, Au 18% |
| 39.46 | A | 39.79 | 39.31 | 0.70 ± 0.24 | 0.51 | Hg 37%, Tl 23%, Au 18% |
| 40.69 | A | 41.51 | 40.29 | 1.76 ± 0.59 | 1.24 | Tl 31%, Hg 30% |
| 41.49 | A | 42.28 | 41.30 | 1.41 ± 0.87 | 0.98 | Hg 30%, Au 24%, Tl 18% |
| 42.59 | A | 42.96 | 42.45 | 0.74 ± 0.32 | 0.50 | Tl 37%, Hg 28%, Au 20% |
| 43.46 | A | 43.94 | 43.53 | 0.60 ± 0.78 | 0.40 | Hg 36%, Tl 26% |
| 43.51 | A | 43.91 | 43.40 | 0.74 ± 0.41 | 0.49 | Hg 28%, Tl 25%, Au 20% |
| 44.05 | A | 44.89 | 43.99 | 1.31 ± 1.13 | 0.85 | Tl 27%, Rb 19%, Hg 18% |
| 46.21 | A | 46.28 | 46.35 | -0.10 ± 0.30 | -0.06 | Hg 39%, Au 20%, Tl 17% |
| 47.72 | A | 48.37 | 47.79 | 0.83 ± 1.04 | 0.50 | Hg 35%, Tl 20%, Rb 18% |
| 48.31 | A | 48.98 | 47.79 | 1.72 ± 0.19 | 1.02 | Tl 32%, Rb 19%, Hg 19% |
| 49.84 | A | 50.25 | 49.79 | 0.67 ± 0.52 | 0.39 | Au 32%, Hg 29%, Tl 16% |
| 50.66 | A | 50.89 | 50.92 | -0.04 ± 0.69 | -0.03 | Au 34%, Tl 21%, Hg 18% |
| 51.64 | A | 51.74 | 51.68 | 0.09 ± 0.19 | 0.05 | Au 33%, Hg 25%, Tl 21% |
| 52.73 | A | 53.35 | 52.33 | 1.48 ± 0.29 | 0.81 | Tl 29%, Hg 24%, Au 21% |
| 54.02 | A | 55.26 | 53.18 | 3.01 ± 0.55 | 1.60 | Tl 40%, Hg 19% |
| 56.16 | A | 56.67 | 55.93 | 1.07 ± 0.40 | 0.55 | Hg 34%, Tl 25% |
| 57.09 | A | 57.57 | 56.72 | 1.22 ± 0.16 | 0.62 | Tl 30%, Hg 22%, Au 19% |
| 58.40 | A | 59.18 | 57.81 | 1.98 ± 0.26 | 0.98 | Hg 37%, Au 23%, Rb 16% |
| 58.99 | A | 59.86 | 58.43 | 2.06 ± 0.42 | 1.00 | Tl 34%, Rb 24% |
| 60.18 | A | 60.85 | 60.00 | 1.24 ± 0.70 | 0.59 | Hg 39%, Tl 20% |
| 61.16 | A | 62.15 | 60.36 | 2.58 ± 0.27 | 1.22 | Hg 28%, Au 24%, Tl 21% |
| 63.04 | A | 63.32 | 62.85 | 0.68 ± 0.14 | 0.31 | Au 29%, Hg 24%, Rb 19% |
| 63.06 | A | 63.71 | 62.56 | 1.67 ± 0.20 | 0.76 | Au 29%, Tl 24%, Hg 20% |
| 64.19 | A | 65.35 | 63.30 | 2.96 ± 0.36 | 1.33 | Rb 37%, Hg 19%, Tl 16% |
| 64.88 | A | 65.98 | 63.94 | 2.96 ± 0.20 | 1.31 | Rb 28%, Tl 18%, Au 18% |
| 66.30 | A | 67.46 | 65.52 | 2.81 ± 0.51 | 1.22 | Rb 24%, Au 20%, Hg 19% |
| 67.67 | A | 68.67 | 66.84 | 2.65 ± 0.24 | 1.13 | Hg 26%, Au 25%, Rb 19% |
| 68.07 | A | 68.90 | 67.38 | 2.21 ± 0.18 | 0.93 | Rb 22%, Hg 22%, Au 22% |
| 69.39 | A | 71.23 | 68.12 | 4.51 ± 0.79 | 1.87 | Rb 35%, F 20%, Au 16% |
| 71.22 | A | 72.44 | 70.63 | 2.63 ± 0.90 | 1.06 | Hg 27%, Au 25%, Rb 17% |
| 73.04 | A | 74.29 | 72.12 | 3.15 ± 0.44 | 1.24 | Tl 28%, Hg 20%, Au 18% |
| 73.99 | A | 74.48 | 73.77 | 1.03 ± 0.39 | 0.40 | Hg 38%, Au 18%, Tl 17% |
| 75.17 | A | 76.49 | 75.17 | 1.92 ± 1.89 | 0.74 | Rb 39%, F 19%, Hg 17% |
| 76.53 | A | 77.61 | 75.74 | 2.70 ± 0.38 | 1.02 | Rb 27%, Hg 21%, F 16% |
| 78.22 | A | 79.10 | 77.65 | 2.10 ± 0.44 | 0.77 | Rb 27%, F 19%, K 16% |
| 79.93 | A | 82.40 | 77.95 | 6.44 ± 0.63 | 2.32 | Rb 33%, F 19%, Tl 17% |
| 81.34 | A | 82.42 | 80.39 | 2.94 ± 0.15 | 1.04 | Hg 38%, F 18% |
| 82.08 | A | 83.42 | 80.95 | 3.58 ± 0.25 | 1.26 | Rb 25%, F 20%, Hg 17% |
| 82.72 | A | 84.90 | 80.99 | 5.65 ± 0.60 | 1.97 | Rb 30%, F 24%, K 18% |
| 83.96 | A | 85.28 | 83.57 | 2.49 ± 1.31 | 0.85 | Rb 27%, Tl 18%, F 18% |
| 86.00 | A | 87.53 | 85.03 | 3.62 ± 0.79 | 1.21 | Rb 36%, F 20%, Hg 19% |
| 86.68 | A | 87.93 | 85.64 | 3.31 ± 0.28 | 1.10 | Rb 42%, F 15% |
| 87.35 | A | 88.75 | 86.14 | 3.78 ± 0.25 | 1.25 | Hg 43%, F 16%, Rb 15% |
| 89.76 | A | 91.14 | 88.45 | 3.89 ± 0.07 | 1.25 | Au 21%, Rb 21%, Tl 19% |
| 90.32 | A | 92.26 | 88.71 | 5.14 ± 0.41 | 1.64 | Rb 29%, F 28%, K 26% |
| 90.78 | A | 92.65 | 89.42 | 4.67 ± 0.68 | 1.48 | F 34%, Rb 24% |
| 93.02 | A | 94.90 | 91.33 | 5.17 ± 0.23 | 1.60 | Rb 29%, F 19%, Au 19% |
| 93.98 | A | 96.59 | 91.80 | 6.93 ± 0.55 | 2.12 | Rb 41%, F 27%, K 19% |
| 94.74 | A | 95.99 | 93.86 | 3.07 ± 0.51 | 0.93 | Rb 39%, Hg 20%, F 18% |
| 94.86 | A | 96.78 | 93.75 | 4.39 ± 1.13 | 1.33 | Au 28%, F 22%, Rb 16% |
| 97.22 | A | 98.98 | 95.72 | 4.71 ± 0.32 | 1.39 | F 26%, Rb 24%, K 23% |
| 100.24 | A | 102.33 | 98.40 | 5.68 ± 0.30 | 1.63 | Au 28%, F 27%, Rb 19% |
| 100.82 | A | 102.93 | 99.01 | 5.66 ± 0.36 | 1.62 | F 37%, Rb 18% |
| 102.73 | A | 105.21 | 100.61 | 6.65 ± 0.45 | 1.86 | F 37%, Rb 22% |
| 103.77 | A | 106.13 | 101.72 | 6.38 ± 0.37 | 1.77 | F 33%, Rb 25% |
| 104.53 | A | 106.61 | 102.81 | 5.50 ± 0.47 | 1.51 | F 35%, K 16%, Rb 16% |
| 106.30 | A | 107.57 | 105.24 | 3.38 ± 0.27 | 0.91 | Rb 24%, F 19%, K 16% |
| 106.75 | A | 109.50 | 104.25 | 7.59 ± 0.28 | 2.05 | F 34%, K 24%, Rb 19% |
| 107.27 | A | 108.87 | 105.80 | 4.43 ± 0.13 | 1.19 | Au 25%, F 19%, Rb 18% |
| 108.55 | A | 110.69 | 106.74 | 5.71 ± 0.43 | 1.51 | F 40%, Rb 30% |
| 109.47 | A | 110.65 | 108.37 | 3.29 ± 0.09 | 0.87 | Au 44%, F 18% |
| 110.00 | A | 112.18 | 108.15 | 5.83 ± 0.40 | 1.53 | F 31%, Au 21%, Hg 15% |
| 111.25 | A | 113.90 | 109.28 | 6.68 ± 0.90 | 1.73 | F 39%, Rb 21% |
| 113.15 | A | 115.68 | 111.05 | 6.70 ± 0.55 | 1.71 | K 30%, F 26%, Rb 18% |
| 113.90 | A | 116.45 | 111.54 | 7.10 ± 0.20 | 1.79 | F 43%, K 19% |
| 116.00 | A | 118.01 | 114.26 | 5.42 ± 0.31 | 1.35 | F 40%, K 29% |
| 116.91 | A | 118.95 | 115.26 | 5.34 ± 0.49 | 1.31 | F 38%, Au 20%, K 19% |
| 118.30 | A | 120.02 | 116.80 | 4.65 ± 0.26 | 1.13 | F 38%, Hg 17%, Au 16% |
| 120.37 | A | 122.50 | 118.54 | 5.73 ± 0.38 | 1.37 | K 32%, F 31% |
| 121.03 | A | 122.83 | 119.61 | 4.66 ± 0.51 | 1.11 | F 34%, K 26% |
| 122.86 | A | 124.72 | 121.31 | 4.93 ± 0.38 | 1.15 | F 51%, K 20% |
| 124.64 | A | 127.48 | 122.08 | 7.82 ± 0.30 | 1.81 | F 44%, K 24%, Rb 16% |
| 126.79 | A | 129.32 | 124.47 | 7.01 ± 0.21 | 1.59 | F 39%, K 27%, Rb 17% |
| 127.07 | A | 129.81 | 124.63 | 7.50 ± 0.36 | 1.70 | F 37%, K 17% |
| 128.63 | A | 131.94 | 126.09 | 8.46 ± 1.03 | 1.89 | F 48%, K 26% |
| 129.81 | A | 131.57 | 128.32 | 4.71 ± 0.33 | 1.05 | F 56%, Au 15% |
| 131.95 | A | 133.66 | 130.55 | 4.50 ± 0.40 | 0.98 | F 60%, K 16% |
| 132.45 | A | 134.10 | 131.39 | 3.92 ± 0.79 | 0.85 | F 59%, K 23% |
| 134.55 | A | 137.32 | 132.08 | 7.58 ± 0.36 | 1.62 | F 58%, K 21% |
| 136.10 | A | 137.84 | 134.57 | 4.72 ± 0.26 | 1.00 | F 45%, K 32% |
| 138.04 | A | 139.30 | 137.04 | 3.28 ± 0.35 | 0.68 | F 55%, Au 19% |
| 138.59 | A | 141.38 | 136.00 | 7.78 ± 0.20 | 1.62 | F 52%, K 28% |
| 140.79 | A | 142.20 | 139.60 | 3.76 ± 0.27 | 0.77 | F 46%, K 17%, Au 16% |
| 142.28 | A | 144.53 | 140.20 | 6.27 ± 0.17 | 1.27 | F 56%, K 16% |
| 143.73 | A | 146.95 | 141.06 | 8.53 ± 0.70 | 1.71 | F 61%, K 19% |
| 144.80 | A | 147.90 | 141.90 | 8.68 ± 0.19 | 1.73 | F 50%, K 24% |
| 146.92 | A | 150.26 | 143.88 | 9.23 ± 0.34 | 1.81 | F 55%, K 21% |
| 147.95 | A | 150.74 | 145.39 | 7.74 ± 0.25 | 1.51 | F 55%, K 18% |
| 148.53 | A | 151.17 | 146.01 | 7.48 ± 0.10 | 1.45 | F 37%, Au 29%, Hg 18% |
| 149.72 | A | 152.62 | 146.99 | 8.14 ± 0.17 | 1.57 | F 52%, K 22% |
| 152.59 | A | 155.75 | 149.62 | 8.86 ± 0.18 | 1.67 | F 50%, Au 18% |
| 152.80 | A | 155.81 | 150.09 | 8.28 ± 0.34 | 1.56 | F 50%, K 20% |
| 153.98 | A | 156.16 | 151.89 | 6.18 ± 0.07 | 1.16 | F 54%, Au 21% |
| 155.61 | A | 158.98 | 152.63 | 9.19 ± 0.46 | 1.70 | F 63%, K 17% |
| 155.97 | A | 159.14 | 153.13 | 8.71 ± 0.37 | 1.61 | F 57% |
| 158.74 | A | 161.33 | 156.53 | 6.94 ± 0.48 | 1.26 | F 55%, K 25% |
| 159.56 | A | 161.59 | 157.65 | 5.69 ± 0.10 | 1.03 | F 59% |
| 161.52 | A | 165.23 | 158.07 | 10.36 ± 0.27 | 1.85 | F 67%, K 21% |
| 162.36 | A | 165.72 | 159.35 | 9.21 ± 0.40 | 1.63 | F 63%, K 18% |
| 164.74 | A | 167.91 | 161.73 | 8.95 ± 0.14 | 1.56 | F 66% |
| 166.29 | A | 168.87 | 163.88 | 7.23 ± 0.18 | 1.25 | F 53%, K 24% |
| 167.13 | A | 169.74 | 164.67 | 7.34 ± 0.13 | 1.26 | F 58%, Au 19% |
| 170.03 | A | 172.32 | 167.84 | 6.48 ± 0.08 | 1.10 | F 41%, Au 29%, K 15% |
| 170.16 | A | 171.80 | 168.59 | 4.64 ± 0.05 | 0.79 | F 53%, Au 27% |
| 172.29 | A | 173.43 | 171.43 | 2.89 ± 0.36 | 0.48 | F 79% |
| 173.60 | A | 175.61 | 171.62 | 5.78 ± 0.03 | 0.96 | Au 60%, F 23% |
| 174.21 | A | 176.32 | 172.38 | 5.71 ± 0.34 | 0.94 | F 71% |
| 176.99 | A | 180.12 | 174.05 | 8.79 ± 0.17 | 1.43 | F 75% |
| 178.17 | A | 180.39 | 176.25 | 5.99 ± 0.37 | 0.97 | F 78% |
| 179.52 | A | 182.23 | 177.05 | 7.49 ± 0.27 | 1.20 | F 62%, K 24% |
| 180.93 | A | 185.15 | 177.00 | 11.80 ± 0.27 | 1.88 | F 73%, K 20% |
| 184.79 | A | 186.65 | 183.12 | 5.10 ± 0.24 | 0.80 | F 82% |
| 186.17 | A | 189.00 | 183.42 | 8.07 ± 0.03 | 1.25 | F 66%, K 25% |
| 186.51 | A | 189.09 | 183.89 | 7.52 ± 0.14 | 1.16 | F 78% |
| 189.69 | A | 192.80 | 186.70 | 8.83 ± 0.07 | 1.34 | F 80% |
| 190.95 | A | 193.26 | 188.73 | 6.55 ± 0.04 | 0.99 | F 72%, K 20% |
| 194.09 | A | 197.72 | 190.88 | 9.90 ± 0.48 | 1.47 | F 79% |
| 196.55 | A | 199.65 | 193.51 | 8.89 ± 0.04 | 1.30 | F 82% |
| 198.00 | A | 201.34 | 194.70 | 9.61 ± 0.04 | 1.40 | F 84% |
| 200.26 | A | 203.71 | 196.86 | 9.92 ± 0.05 | 1.43 | F 74%, K 18% |
| 202.70 | A | 204.71 | 200.80 | 5.65 ± 0.09 | 0.80 | F 87% |
| 203.69 | A | 206.59 | 200.88 | 8.26 ± 0.04 | 1.17 | F 83% |
| 205.18 | A | 208.43 | 201.99 | 9.32 ± 0.04 | 1.31 | F 87% |
| 206.30 | A | 210.82 | 201.81 | 13.04 ± 0.13 | 1.82 | F 87% |
| 209.82 | A | 212.47 | 207.27 | 7.53 ± 0.04 | 1.03 | F 89% |
| 213.54 | A | 216.04 | 211.11 | 7.13 ± 0.02 | 0.96 | F 87% |
| 216.85 | A | 219.20 | 214.45 | 6.87 ± 0.14 | 0.91 | F 79% |
| 219.15 | A | 220.11 | 218.28 | 2.66 ± 0.12 | 0.35 | F 94% |
| 220.19 | A | 220.76 | 219.54 | 1.77 ± 0.15 | 0.23 | F 85% |
| 222.97 | A | 226.24 | 219.82 | 9.29 ± 0.05 | 1.20 | F 92% |
| 224.77 | A | 223.43 | 225.90 | -3.58 ± 0.25 | -0.46 | F 87%; stretches Hg–F |
| 227.85 | A | 230.20 | 225.39 | 6.95 ± 0.26 | 0.88 | F 84% |
| 230.10 | A | 232.84 | 227.41 | 7.86 ± 0.03 | 0.98 | F 86% |
| 232.30 | A | 232.06 | 232.34 | -0.41 ± 0.29 | -0.05 | F 85% |
| 232.73 | A | 233.96 | 231.31 | 3.84 ± 0.32 | 0.47 | F 89% |
| 236.29 | A | 240.49 | 232.08 | 12.17 ± 0.16 | 1.48 | F 87% |
| 240.06 | A | 242.09 | 237.79 | 6.23 ± 0.42 | 0.75 | F 90% |
| 241.12 | A | 245.28 | 236.62 | 12.53 ± 0.65 | 1.50 | F 93% |
| 244.28 | A | 247.85 | 240.75 | 10.27 ± 0.06 | 1.21 | F 88% |
| 245.46 | A | 247.79 | 243.28 | 6.54 ± 0.14 | 0.77 | F 87% |
| 249.60 | A | 252.31 | 246.98 | 7.71 ± 0.04 | 0.89 | F 90%; stretches Tl–F |
| 254.70 | A | 256.64 | 252.74 | 5.64 ± 0.11 | 0.64 | F 90% |
| 258.47 | A | 261.06 | 255.87 | 7.51 ± 0.12 | 0.84 | F 89% |
| 259.71 | A | 263.72 | 255.64 | 11.69 ± 0.24 | 1.30 | F 88% |
| 268.32 | A | 271.75 | 264.89 | 9.93 ± 0.14 | 1.07 | F 91%; stretches Hg–F |
| 276.09 | A | 280.41 | 271.79 | 12.47 ± 0.14 | 1.30 | F 91% |
| 279.46 | A | 280.20 | 278.47 | 2.50 ± 0.41 | 0.26 | F 93% |
| 282.13 | A | 284.65 | 279.30 | 7.74 ± 0.53 | 0.79 | F 90% |
| 289.24 | A | 292.04 | 286.30 | 8.31 ± 0.30 | 0.83 | F 96% |
| 291.04 | A | 294.41 | 287.65 | 9.79 ± 0.16 | 0.97 | F 91%; stretches Hg–F |
| 293.23 | A | 295.87 | 290.29 | 8.07 ± 0.54 | 0.79 | F 95%; stretches Hg–F and Tl–F |
| 294.12 | A | 296.85 | 290.99 | 8.47 ± 0.69 | 0.83 | F 96% |
| 303.03 | A | 306.91 | 298.82 | 11.70 ± 0.62 | 1.11 | F 97%; stretches Tl–F |
| 310.48 | A | 312.43 | 308.44 | 5.77 ± 0.20 | 0.54 | F 96%; stretches Tl–F |
| 312.51 | A | 315.10 | 309.01 | 8.81 ± 1.42 | 0.81 | F 96%; stretches Tl–F |
| 317.91 | A | 320.13 | 315.51 | 6.69 ± 0.34 | 0.61 | F 92%; stretches Hg–F |
| 324.39 | A | 326.28 | 321.38 | 7.10 ± 1.71 | 0.63 | F 95%; stretches Tl–F |
| 327.13 | A | 330.18 | 323.75 | 9.31 ± 0.60 | 0.82 | F 92%; stretches Hg–F |
| 334.30 | A | 338.15 | 330.10 | 11.65 ± 0.65 | 1.00 | F 94%; stretches Hg–F |
| 338.12 | A | 340.70 | 334.25 | 9.33 ± 2.00 | 0.79 | F 94%; stretches Tl–F |
| 342.56 | A | 343.86 | 340.75 | 4.50 ± 0.78 | 0.38 | F 93%; stretches Tl–F and Hg–F |
| 346.53 | A | 349.27 | 343.62 | 8.18 ± 0.36 | 0.68 | F 93%; stretches Tl–F |
| 353.03 | A | 355.28 | 350.47 | 6.96 ± 0.55 | 0.57 | F 93%; stretches Tl–F and Hg–F |
| 354.52 | A | 357.00 | 351.48 | 8.00 ± 0.90 | 0.65 | F 91%; stretches Tl–F |
| 356.65 | A | 356.94 | 355.13 | 2.62 ± 1.81 | 0.21 | F 92%; stretches Hg–F and Tl–F |
| 366.13 | A | 366.22 | 364.91 | 1.90 ± 1.68 | 0.15 | F 93%; stretches Tl–F and Hg–F |
| 368.74 | A | 372.02 | 364.58 | 10.75 ± 1.40 | 0.84 | F 90%; stretches Tl–F |
| 378.96 | A | 381.31 | 375.82 | 7.96 ± 1.24 | 0.60 | F 90%; stretches Tl–F and Hg–F |
| 381.57 | A | 384.00 | 378.31 | 8.22 ± 1.30 | 0.62 | F 90%; stretches Tl–F |
| 387.99 | A | 388.45 | 386.64 | 2.62 ± 1.34 | 0.19 | F 92%; stretches Hg–F |
| 389.73 | A | 389.56 | 388.91 | 0.94 ± 1.44 | 0.07 | F 91%; stretches Hg–F and Tl–F |
| 411.23 | A | 410.30 | 410.62 | -0.46 ± 2.23 | -0.03 | F 91%; stretches Tl–F |
| 418.09 | A | 420.30 | 415.41 | 7.07 ± 0.78 | 0.49 | F 88%; stretches Tl–F |
| 426.20 | A | 427.73 | 424.23 | 5.07 ± 0.70 | 0.34 | F 88%; stretches Tl–F |
| 438.74 | A | 441.98 | 435.05 | 10.03 ± 0.79 | 0.66 | F 99%; stretches Tl–F |
| 443.57 | A | 445.02 | 441.51 | 5.07 ± 0.94 | 0.33 | F 99%; stretches Tl–F |

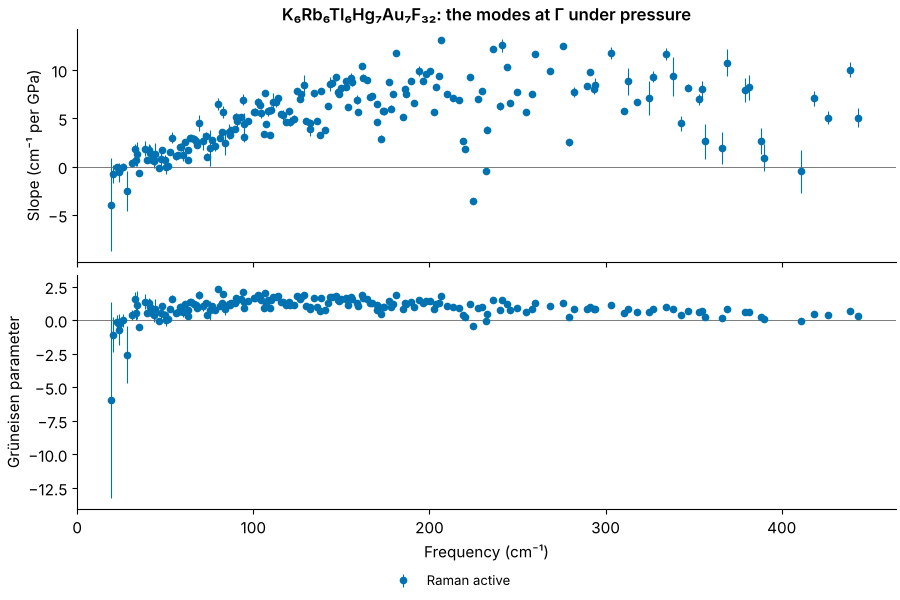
The slope with pressure (top) and the Grüneisen parameter (bottom) of each mode at Γ of ordering F1-27 (P1). An error bar is half the difference between the slopes from squeezing and from stretching.

The error bars are numerical, and rounded up. They leave out the functional's own error, which is usually the larger, and all effects of temperature.

```
Our DFT code, r²SCAN+rVV10, the stress and forces of a strained cell: 64 atoms (P1 at rest), 6×4×3 k-points, 500 eV, 20 s (median of 12 runs) on one NVIDIA H100 GPU
Our DFT code, r²SCAN+rVV10, the forces in the squeezed cell: 64 atoms (P1 at rest), 5×4×3 k-points, 500 eV, 9 s (median of 385 runs) on one NVIDIA H100 GPU
Our DFT code, r²SCAN+rVV10, the forces in the stretched cell: 64 atoms (P1 at rest), 5×4×3 k-points, 500 eV, 9 s (median of 385 runs) on one NVIDIA H100 GPU
```

